# Simulated properties of KRbTa3AuO9, polymorph F1 (part 1 of 4)

The nominal charges in KRbTa3AuO9 are K +1, Rb +1, Ta +5, Au +1 and O -2. A structure search gave the polymorphs and their orderings their names. “The learned potential” is the interatomic potential of that search. PET-MAD and PET-OMat are open learned potentials, and are named wherever they're used. Our DFT code, like VASP, is a plane-wave DFT code. These logs supplement a report on the compound, whose other calculations supply the inputs that aren't derived here.

F1-1, one ordering of polymorph F1, as relaxed in r²SCAN+rVV10 with no U, in fractional coordinates:
P-1; a 9.479, b 9.900, c 11.644, α 101.9, β 90.2, γ 118.4
K 2i 0.540 0.818 0.085
K 2i 0.095 0.152 0.649
Rb 2i 0.249 0.430 0.960
Rb 2i 0.099 0.521 0.250
Ta 2i 0.469 0.445 0.265
Ta 2i 0.583 0.174 0.213
Ta 2i 0.175 0.847 0.046
Ta 2i 0.950 0.902 0.866
Ta 2i 0.727 0.457 0.465
Ta 2i 0.152 0.810 0.595
Au 2i 0.442 0.875 0.389
Au 2i 0.327 0.112 0.432
O 2i 0.847 0.948 0.011
O 2i 0.484 0.576 0.174
O 2i 0.375 0.508 0.404
O 2i 0.256 0.264 0.209
O 2i 0.620 0.041 0.313
O 2i 0.434 0.664 0.845
O 2i 0.011 0.252 0.077
O 2i 0.265 0.720 0.473
O 2i 0.313 0.871 0.913
O 2i 0.377 0.007 0.151
O 2i 0.168 0.673 0.074
O 2i 0.798 0.337 0.326
O 2i 0.504 0.278 0.362
O 2i 0.160 0.947 0.504
O 2i 0.066 0.888 0.726
O 2i 0.943 0.625 0.524
O 2i 0.314 0.433 0.637
O 2i 0.049 0.905 0.161
Rb has 5 or 6 O at 2.69–3.20 Å (uncounted ones from 3.24); K has 5 or 7 O at 2.59–3.10 Å; Ta has 5 or 6 O at 1.79–2.33 Å (uncounted ones from 2.36); Au has 2 O at 2.01–2.07 Å.
By those neighbours, the Rb polyhedra share edges with one another and form isolated groups; the K polyhedra share edges with one another and form isolated groups; the Ta polyhedra share corners and edges with one another and form sheets; no two Au share an anion. All the bonds between cations and anions together form a three-dimensional network.

F1-8, an ordering of polymorph F1, as relaxed in r²SCAN+rVV10 with no U, in fractional coordinates:
P1; a 9.484, b 9.946, c 11.601, α 77.9, β 89.9, γ 61.7
K 0.275 0.179 0.087
K 0.591 0.512 0.750
K 0.053 0.850 0.646
K 0.946 0.153 0.351
Rb 0.193 0.561 0.958
Rb 0.417 0.483 0.250
Rb 0.808 0.433 0.044
Rb 0.729 0.814 0.912
Ta 0.975 0.556 0.266
Ta 0.591 0.825 0.213
Ta 0.408 0.175 0.787
Ta 0.675 0.153 0.047
Ta 0.326 0.846 0.950
Ta 0.950 0.098 0.865
Ta 0.728 0.545 0.466
Ta 0.026 0.440 0.735
Ta 0.657 0.192 0.595
Ta 0.270 0.458 0.536
Ta 0.050 0.902 0.134
Ta 0.342 0.810 0.406
Au 0.433 0.126 0.389
Au 0.564 0.876 0.611
Au 0.783 0.891 0.431
Au 0.215 0.113 0.568
O 0.101 0.052 0.009
O 0.091 0.426 0.174
O 0.132 0.493 0.406
O 0.008 0.737 0.209
O 0.423 0.958 0.314
O 0.230 0.331 0.847
O 0.238 0.749 0.074
O 0.453 0.283 0.472
O 0.556 0.134 0.912
O 0.629 0.992 0.149
O 0.513 0.326 0.078
O 0.538 0.663 0.327
O 0.461 0.339 0.675
O 0.483 0.672 0.915
O 0.445 0.864 0.086
O 0.371 0.006 0.849
O 0.760 0.253 0.922
O 0.544 0.717 0.532
O 0.574 0.045 0.684
O 0.770 0.663 0.158
O 0.865 0.512 0.596
O 0.994 0.258 0.784
O 0.911 0.560 0.832
O 0.898 0.950 0.990
O 0.772 0.724 0.363
O 0.784 0.058 0.502
O 0.820 0.108 0.727
O 0.681 0.377 0.527
O 0.121 0.565 0.641
O 0.859 0.094 0.162
O 0.879 0.435 0.364
O 0.140 0.906 0.837
O 0.180 0.888 0.273
O 0.316 0.626 0.476
O 0.213 0.947 0.496
O 0.227 0.278 0.637
Rb has 6 O at 2.66–3.22 Å (uncounted ones from 3.25); K has 5 or 6 O at 2.60–3.15 Å (uncounted ones from 3.22); Ta has 5 or 6 O at 1.79–2.34 Å (uncounted ones from 2.38); Au has 2 O at 2.01–2.08 Å.
By those neighbours, the Rb polyhedra share corners and edges with one another and form isolated groups; the K polyhedra share edges with one another and form isolated groups; the Ta polyhedra share corners and edges with one another and form sheets; no two Au share an anion. All the bonds between cations and anions together form a three-dimensional network.

A calculation below may use another cell or other axes, or relax the structure again.

## Charges and bonding of KRbTa3AuO9 in polymorph F1

Values are weighted means over 2 orderings of this polymorph, ordering F1-1 (P-1) (68%) and ordering F1-8 (P1) (28%), which together stand for 96% of its weight at 300 K. Each one's share includes the orderings that it stands for, which have no DFT of their own.

Bader's analysis divides space at the surfaces across which the electron density has no gradient, so that each nucleus has a basin. The basins were found in the density of all electrons, rebuilt from the projector-augmented waves, with the weights of Yu and Trinkle in critic2. The smooth valence density was then added up in them, since a grid can't resolve the cusps at the nuclei.

### Ordering F1-1 (P-1)

The cell has 60 atoms, and these vectors in Å, which fix the axes x, y and z and all fractional coordinates: a₁ = (9.4786, -0.0251, 0.0096); a₂ = (-4.7479, 8.7223, -0.0142); a₃ = (0.0141, -2.7438, 11.3157). The density is that of r²SCAN+rVV10 in VASP at 600 eV, on a 2×2×2 mesh of k-points, and is tabulated on a grid of 144×144×180 points.

```
       N       E                     dE             d eps       ncg     rms          rms(c)
DAV:   1    -0.126937963116E+04   -0.12694E+04   -0.21714E+01  7616   0.202E+01    0.128E+02
DAV:   2    -0.126931778042E+04    0.61851E-01   -0.13481E+00  9584   0.833E+00    0.840E+01
DAV:   3    -0.126932096218E+04   -0.31818E-02   -0.67674E-01  9576   0.522E+00    0.699E+00
DAV:   4    -0.126929395062E+04    0.27012E-01   -0.16986E-01  9552   0.256E+00    0.136E+00
DAV:   5    -0.126929288394E+04    0.10667E-02   -0.63581E-02 10112   0.114E+00    0.982E-01
DAV:   6    -0.126929338490E+04   -0.50096E-03   -0.10276E-02 10088   0.624E-01    0.580E-01
DAV:   7    -0.126929318234E+04    0.20256E-03   -0.33389E-03 10040   0.230E-01    0.425E-01
DAV:   8    -0.126929313771E+04    0.44623E-04   -0.13204E-03 10112   0.160E-01    0.161E-01
DAV:   9    -0.126929316418E+04   -0.26465E-04   -0.39903E-04  9560   0.790E-02    0.204E-01
DAV:  10    -0.126929315873E+04    0.54474E-05   -0.11464E-04  5920   0.621E-02
   1 F= -.12692932E+04 E0= -.12692932E+04  d E =-.598041E-78
```

This is critic2's table, with the atoms in order of atomic number. Volumes are in bohr³, each of 0.14818 Å³. The last column has the valence electrons in each basin, and the columns cp, ncp and mult, which label the sites, aren't used. Nor are Pop and Lap, the sums of the whole density and its Laplacian, which the cusps spoil.

```
* Integrated atomic properties
# Integrable properties 1 to 4
# Id   cp   ncp   Name  Z   mult     Volume            Pop             Lap          electrons
  1    1    1      O    8   --   9.54365412E+01  9.31101640E+00 -3.45161115E-01  7.30506707E+00
  2    2    2      O    8   --   1.30445803E+02  9.18775458E+00  1.03662480E+01  7.17702224E+00
  3    3    3      O    8   --   1.00011279E+02  9.21179985E+00  6.44527064E-01  7.19325875E+00
  4    4    4      O    8   --   1.01053682E+02  9.20580766E+00 -1.15710187E+00  7.20206468E+00
  5    5    5      O    8   --   8.64058906E+01  9.17821767E+00  1.99544889E+00  7.19530645E+00
  6    6    6      O    8   --   9.94051730E+01  9.24405810E+00 -7.79960017E-01  7.24057452E+00
  7    7    7      O    8   --   8.95200444E+01  9.24023218E+00  1.02125700E+01  7.24359474E+00
  8    8    8      O    8   --   8.11442551E+01  9.19216031E+00 -1.48277200E-01  7.19379559E+00
  9    9    9      O    8   --   9.55190207E+01  9.21042279E+00 -5.96865004E+00  7.21376254E+00
  10   10   10     O    8   --   9.56628136E+01  9.26220764E+00  4.39645915E+00  7.20888881E+00
  11   11   11     O    8   --   1.30900704E+02  9.17548335E+00 -7.30169426E+00  7.15957131E+00
  12   12   12     O    8   --   9.06635427E+01  9.30134883E+00  7.63226490E+00  7.30840507E+00
  13   13   12     O    8   --   9.06635427E+01  9.30134883E+00  7.63226490E+00  7.30840507E+00
  14   14   11     O    8   --   1.30900704E+02  9.17548335E+00 -7.30169425E+00  7.15957131E+00
  15   15   9      O    8   --   9.55190207E+01  9.21042279E+00 -5.96865004E+00  7.21376254E+00
  16   16   10     O    8   --   9.56628136E+01  9.26220764E+00  4.39645915E+00  7.20888881E+00
  17   17   7      O    8   --   8.95200444E+01  9.24023218E+00  1.02125700E+01  7.24359474E+00
  18   18   8      O    8   --   8.11442551E+01  9.19216031E+00 -1.48277201E-01  7.19379559E+00
  19   19   5      O    8   --   8.64058906E+01  9.17821767E+00  1.99544889E+00  7.19530645E+00
  20   20   6      O    8   --   9.94051730E+01  9.24405810E+00 -7.79960018E-01  7.24057452E+00
  21   21   3      O    8   --   1.00011279E+02  9.21179985E+00  6.44527064E-01  7.19325875E+00
  22   22   4      O    8   --   1.01053682E+02  9.20580766E+00 -1.15710187E+00  7.20206468E+00
  23   23   2      O    8   --   1.30445803E+02  9.18775458E+00  1.03662480E+01  7.17702224E+00
  24   24   1      O    8   --   9.54365412E+01  9.31101640E+00 -3.45161113E-01  7.30506707E+00
  25   25   13     O    8   --   7.41619959E+01  9.23419972E+00 -1.58901800E+00  7.23326607E+00
  26   26   14     O    8   --   9.69009494E+01  9.11330265E+00 -9.59442310E+00  7.11488673E+00
  27   27   15     O    8   --   1.09004861E+02  9.23092295E+00 -6.53978212E+00  7.23313502E+00
  28   28   16     O    8   --   1.08244817E+02  9.24639905E+00  5.74366540E+00  7.22370435E+00
  29   29   17     O    8   --   1.06766627E+02  9.22726697E+00  6.57926782E-01  7.22662592E+00
  30   30   18     O    8   --   1.09146672E+02  9.31972867E+00 -5.61392392E-02  7.26394449E+00
  31   31   17     O    8   --   1.06766627E+02  9.22726697E+00  6.57926780E-01  7.22662592E+00
  32   32   18     O    8   --   1.09146672E+02  9.31972867E+00 -5.61392386E-02  7.26394449E+00
  33   33   15     O    8   --   1.09004861E+02  9.23092295E+00 -6.53978211E+00  7.23313502E+00
  34   34   16     O    8   --   1.08244817E+02  9.24639905E+00  5.74366540E+00  7.22370435E+00
  35   35   14     O    8   --   9.69009494E+01  9.11330265E+00 -9.59442310E+00  7.11488673E+00
  36   36   13     O    8   --   7.41619959E+01  9.23419972E+00 -1.58901800E+00  7.23326607E+00
  37   37   19     K    19  --   1.29551033E+02  1.82453064E+01  8.49793692E-01  8.13452909E+00
  38   38   19     K    19  --   1.29551033E+02  1.82453064E+01  8.49793698E-01  8.13452909E+00
  39   39   20     K    19  --   1.39284671E+02  1.86478641E+01 -3.09696314E+00  8.13753692E+00
  40   40   20     K    19  --   1.39284671E+02  1.86478641E+01 -3.09696314E+00  8.13753692E+00
  41   41   21     Rb   37  --   1.78619798E+02  4.56139841E+01  2.65482977E+00  8.12770208E+00
  42   42   22     Rb   37  --   1.77837536E+02  4.62020307E+01 -2.04389224E+01  8.12827621E+00
  43   43   22     Rb   37  --   1.77837536E+02  4.62020307E+01 -2.04389224E+01  8.12827621E+00
  44   44   21     Rb   37  --   1.78619798E+02  4.56139841E+01  2.65482978E+00  8.12770208E+00
  45   45   23     Ta   73  --   6.56804258E+01  6.67707638E+01  1.30168254E+00  1.00942884E+01
  46   46   24     Ta   73  --   6.29108548E+01  6.89266498E+01 -2.68770871E+00  1.00719149E+01
  47   47   24     Ta   73  --   6.29108548E+01  6.89266498E+01 -2.68770871E+00  1.00719149E+01
  48   48   25     Ta   73  --   6.55199260E+01  7.12256222E+01  3.27812722E+00  1.01158778E+01
  49   49   25     Ta   73  --   6.55199260E+01  7.12256222E+01  3.27812722E+00  1.01158778E+01
  50   50   26     Ta   73  --   6.29183502E+01  8.03746601E+01  2.67543461E+00  1.00407027E+01
  51   51   27     Ta   73  --   6.42896662E+01  6.96898314E+01 -4.23420756E+00  1.00581361E+01
  52   52   23     Ta   73  --   6.56804258E+01  6.67707638E+01  1.30168254E+00  1.00942884E+01
  53   53   28     Ta   73  --   6.44333378E+01  6.91618409E+01  2.82080460E+00  1.00600460E+01
  54   54   27     Ta   73  --   6.42896662E+01  6.96898314E+01 -4.23420756E+00  1.00581361E+01
  55   55   26     Ta   73  --   6.29183502E+01  8.03746601E+01  2.67543461E+00  1.00407027E+01
  56   56   28     Ta   73  --   6.44333378E+01  6.91618409E+01  2.82080460E+00  1.00600460E+01
  57   57   29     Au   79  --   1.64596243E+02  7.93262648E+01 -6.25811641E+00  1.85578482E+01
  58   58   29     Au   79  --   1.64596243E+02  7.93262648E+01 -6.25811641E+00  1.85578482E+01
  59   59   30     Au   79  --   1.75185227E+02  7.81586268E+01  1.49663425E+01  1.85362675E+01
  60   60   30     Au   79  --   1.75185227E+02  7.81586268E+01  1.49663425E+01  1.85362675E+01
------------------------------------------------------------------------------------------------
  Sum                            6.30244348E+03  1.75687155E+03 -6.05897554E-11  5.20000000E+02
```

critic2 took 26.9 s, reading the grids included, with 16 threads (AMD EPYC).

The basins hold 520.000 of the cell's 520 valence electrons, and fill 933.93 of its 933.93 Å³. An atom's charge is the valence count that the calculation gives it, less the electrons N in its basin. Its radius is that of a sphere of the basin's volume.

| Site | Atoms | Fractional position | Valence | N | Charge (e) | Volume (Å³) | Radius (Å) |
| --- | --- | --- | --- | --- | --- | --- | --- |
| K1 | 2 | 0.722 0.182 0.915 | 9 | 8.134 | +0.866 | 19.20 | 1.66 |
| K2 | 2 | 0.944 0.848 0.351 | 9 | 8.137 | +0.863 | 20.64 | 1.70 |
| Rb1 | 2 | 0.820 0.570 0.040 | 9 | 8.128 | +0.872 | 26.47 | 1.85 |
| Rb2 | 2 | 0.577 0.479 0.750 | 9 | 8.128 | +0.872 | 26.35 | 1.85 |
| Ta1 | 2 | 0.025 0.555 0.735 | 13 | 10.094 | +2.906 | 9.73 | 1.32 |
| Ta2 | 2 | 0.408 0.826 0.787 | 13 | 10.072 | +2.928 | 9.32 | 1.31 |
| Ta3 | 2 | 0.328 0.153 0.954 | 13 | 10.116 | +2.884 | 9.71 | 1.32 |
| Ta4 | 2 | 0.049 0.098 0.134 | 13 | 10.041 | +2.959 | 9.32 | 1.31 |
| Ta5 | 2 | 0.270 0.543 0.535 | 13 | 10.058 | +2.942 | 9.53 | 1.32 |
| Ta6 | 2 | 0.342 0.190 0.405 | 13 | 10.060 | +2.940 | 9.55 | 1.32 |
| Au1 | 2 | 0.567 0.125 0.611 | 19 | 18.558 | +0.442 | 24.39 | 1.80 |
| Au2 | 2 | 0.214 0.888 0.568 | 19 | 18.536 | +0.464 | 25.96 | 1.84 |
| O1 | 2 | 0.900 0.052 0.989 | 6 | 7.305 | -1.305 | 14.14 | 1.50 |
| O2 | 2 | 0.908 0.424 0.826 | 6 | 7.177 | -1.177 | 19.33 | 1.66 |
| O3 | 2 | 0.867 0.492 0.596 | 6 | 7.193 | -1.193 | 14.82 | 1.52 |
| O4 | 2 | 0.992 0.736 0.791 | 6 | 7.202 | -1.202 | 14.97 | 1.53 |
| O5 | 2 | 0.579 0.959 0.687 | 6 | 7.195 | -1.195 | 12.80 | 1.45 |
| O6 | 2 | 0.770 0.336 0.155 | 6 | 7.241 | -1.241 | 14.73 | 1.52 |
| O7 | 2 | 0.759 0.748 0.923 | 6 | 7.244 | -1.244 | 13.27 | 1.47 |
| O8 | 2 | 0.546 0.280 0.527 | 6 | 7.194 | -1.194 | 12.02 | 1.42 |
| O9 | 2 | 0.442 0.129 0.087 | 6 | 7.214 | -1.214 | 14.15 | 1.50 |
| O10 | 2 | 0.370 0.993 0.849 | 6 | 7.209 | -1.209 | 14.18 | 1.50 |
| O11 | 2 | 0.495 0.327 0.926 | 6 | 7.160 | -1.160 | 19.40 | 1.67 |
| O12 | 2 | 0.461 0.663 0.674 | 6 | 7.308 | -1.308 | 13.44 | 1.47 |
| O13 | 2 | 0.226 0.722 0.638 | 6 | 7.233 | -1.233 | 10.99 | 1.38 |
| O14 | 2 | 0.213 0.053 0.496 | 6 | 7.115 | -1.115 | 14.36 | 1.51 |
| O15 | 2 | 0.178 0.112 0.274 | 6 | 7.233 | -1.233 | 16.15 | 1.57 |
| O16 | 2 | 0.318 0.375 0.476 | 6 | 7.224 | -1.224 | 16.04 | 1.56 |
| O17 | 2 | 0.881 0.567 0.363 | 6 | 7.227 | -1.227 | 15.82 | 1.56 |
| O18 | 2 | 0.144 0.095 0.839 | 6 | 7.264 | -1.264 | 16.17 | 1.57 |

For an error bar the charges were found again in r²SCAN with lighter settings: 500 eV, a 1×1×1 mesh, a grid of 120×120×144 points and no rVV10.

```
* Integrated atomic properties
# Integrable properties 1 to 4
# Id   cp   ncp   Name  Z   mult     Volume            Pop             Lap          electrons
  1    1    1      O    8   --   9.54064955E+01  9.28322167E+00  1.22496144E+00  7.30559744E+00
  2    2    2      O    8   --   1.30097321E+02  9.50192333E+00  7.51883871E-01  7.17536734E+00
  3    3    3      O    8   --   9.98474962E+01  9.42769401E+00 -7.17506358E+00  7.19103385E+00
  4    4    4      O    8   --   1.01137886E+02  9.24639442E+00 -1.63960680E+01  7.20084160E+00
  5    5    5      O    8   --   8.64703357E+01  9.20037863E+00 -1.73727648E+02  7.19690522E+00
  6    6    6      O    8   --   9.91064255E+01  9.22368760E+00 -4.50375246E-01  7.23834744E+00
  7    7    7      O    8   --   8.94157430E+01  9.37116354E+00 -4.22348255E-01  7.24285920E+00
  8    8    8      O    8   --   8.10629133E+01  9.19379289E+00 -1.14185430E+02  7.19423458E+00
  9    9    9      O    8   --   9.53760810E+01  9.15930717E+00 -1.11594734E+01  7.21127160E+00
  10   10   10     O    8   --   9.55644995E+01  9.20229636E+00 -9.06482979E+00  7.20715904E+00
  11   11   11     O    8   --   1.30881168E+02  9.12200032E+00  5.07346145E-01  7.15815568E+00
  12   12   12     O    8   --   9.06239231E+01  9.31178081E+00 -1.01555932E+01  7.30927273E+00
  13   13   12     O    8   --   9.06239231E+01  9.31178081E+00 -1.01555932E+01  7.30927273E+00
  14   14   11     O    8   --   1.30881168E+02  9.12200032E+00  5.07346124E-01  7.15815568E+00
  15   15   9      O    8   --   9.53760810E+01  9.15930717E+00 -1.11594734E+01  7.21127160E+00
  16   16   10     O    8   --   9.55644995E+01  9.20229636E+00 -9.06482971E+00  7.20715904E+00
  17   17   7      O    8   --   8.94157430E+01  9.37116354E+00 -4.22348261E-01  7.24285920E+00
  18   18   8      O    8   --   8.10629133E+01  9.19379289E+00 -1.14185430E+02  7.19423458E+00
  19   19   5      O    8   --   8.64703357E+01  9.20037863E+00 -1.73727648E+02  7.19690522E+00
  20   20   6      O    8   --   9.91064255E+01  9.22368760E+00 -4.50375245E-01  7.23834744E+00
  21   21   3      O    8   --   9.98474962E+01  9.42769401E+00 -7.17506358E+00  7.19103385E+00
  22   22   4      O    8   --   1.01137886E+02  9.24639442E+00 -1.63960680E+01  7.20084160E+00
  23   23   2      O    8   --   1.30097321E+02  9.50192333E+00  7.51883871E-01  7.17536734E+00
  24   24   1      O    8   --   9.54064955E+01  9.28322167E+00  1.22496144E+00  7.30559744E+00
  25   25   13     O    8   --   7.41538270E+01  9.23580414E+00  6.23788070E-01  7.23499495E+00
  26   26   14     O    8   --   9.69010128E+01  9.06366501E+00  8.76585944E+00  7.11513785E+00
  27   27   15     O    8   --   1.08593632E+02  9.20062098E+00  2.03487309E+00  7.23059960E+00
  28   28   16     O    8   --   1.08291488E+02  9.22174840E+00  2.40049487E+00  7.22241360E+00
  29   29   17     O    8   --   1.06604467E+02  9.25288169E+00  1.61615607E+00  7.22540267E+00
  30   30   18     O    8   --   1.08870036E+02  9.24425616E+00 -4.05243575E+00  7.26276806E+00
  31   31   17     O    8   --   1.06604467E+02  9.25288169E+00  1.61615607E+00  7.22540267E+00
  32   32   18     O    8   --   1.08870036E+02  9.24425616E+00 -4.05243575E+00  7.26276806E+00
  33   33   15     O    8   --   1.08593632E+02  9.20062098E+00  2.03487309E+00  7.23059960E+00
  34   34   16     O    8   --   1.08291488E+02  9.22174840E+00  2.40049483E+00  7.22241360E+00
  35   35   14     O    8   --   9.69010128E+01  9.06366501E+00  8.76585945E+00  7.11513785E+00
  36   36   13     O    8   --   7.41538270E+01  9.23580414E+00  6.23788070E-01  7.23499495E+00
  37   37   19     K    19  --   1.29911317E+02  1.85065691E+01  1.86793943E+00  8.13330477E+00
  38   38   19     K    19  --   1.29911317E+02  1.85065691E+01  1.86793947E+00  8.13330477E+00
  39   39   20     K    19  --   1.39579495E+02  1.74076823E+01 -8.29589224E+00  8.13668855E+00
  40   40   20     K    19  --   1.39579495E+02  1.74076823E+01 -8.29589224E+00  8.13668855E+00
  41   41   21     Rb   37  --   1.78775763E+02  3.45512373E+01 -2.42994844E+00  8.12567718E+00
  42   42   22     Rb   37  --   1.77935395E+02  3.50258315E+01  1.43283073E+01  8.12680991E+00
  43   43   22     Rb   37  --   1.77935395E+02  3.50258315E+01  1.43283073E+01  8.12680991E+00
  44   44   21     Rb   37  --   1.78775763E+02  3.45512373E+01 -2.42994844E+00  8.12567718E+00
  45   45   23     Ta   73  --   6.59496071E+01  7.09891484E+01  1.53770485E+01  1.00993435E+01
  46   46   24     Ta   73  --   6.31158814E+01  7.58979043E+01  1.21825295E+01  1.00763296E+01
  47   47   24     Ta   73  --   6.31158814E+01  7.58979043E+01  1.21825295E+01  1.00763296E+01
  48   48   25     Ta   73  --   6.58483524E+01  6.56549028E+01  7.85886639E-02  1.01210700E+01
  49   49   25     Ta   73  --   6.58483524E+01  6.56549028E+01  7.85886635E-02  1.01210700E+01
  50   50   26     Ta   73  --   6.30807989E+01  6.77593000E+01  7.83070360E-01  1.00432898E+01
  51   51   27     Ta   73  --   6.44715052E+01  7.23579480E+01  3.60771481E+00  1.00616676E+01
  52   52   23     Ta   73  --   6.59496071E+01  7.09891484E+01  1.53770485E+01  1.00993435E+01
  53   53   28     Ta   73  --   6.46989981E+01  6.98390280E+01  3.79775130E+00  1.00641277E+01
  54   54   27     Ta   73  --   6.44715052E+01  7.23579480E+01  3.60771481E+00  1.00616676E+01
  55   55   26     Ta   73  --   6.30807989E+01  6.77593000E+01  7.83070360E-01  1.00432898E+01
  56   56   28     Ta   73  --   6.46989981E+01  6.98390280E+01  3.79775131E+00  1.00641277E+01
  57   57   29     Au   79  --   1.64387830E+02  3.87200193E+02  2.79129572E+02  1.85550622E+01
  58   58   29     Au   79  --   1.64387830E+02  3.87200193E+02  2.79129572E+02  1.85550622E+01
  59   59   30     Au   79  --   1.75062046E+02  7.54552022E+01  8.43722191E+00  1.85342642E+01
  60   60   30     Au   79  --   1.75062046E+02  7.54552022E+01  8.43722190E+00  1.85342642E+01
------------------------------------------------------------------------------------------------
  Sum                            6.30244348E+03  2.31421513E+03 -2.93862712E-11  5.19999995E+02
```

critic2 took 8.1 s, reading the grids included, with 16 threads (AMD EPYC).

Then they were found with those settings in the hybrid HSE06.

```
       N       E                     dE             d eps       ncg     rms          rms(c)
DAV:   1    -0.624544987590E+03   -0.62454E+03   -0.14875E+01   880   0.148E+01    0.289E+02
DAV:   2    -0.624734089746E+03   -0.18910E+00   -0.18213E+00  1168   0.509E+00    0.340E+02
DAV:   3    -0.624705543975E+03    0.28546E-01   -0.26862E-01  1168   0.199E+00    0.323E+02
DAV:   4    -0.624700034853E+03    0.55091E-02   -0.62065E-02  1072   0.855E-01    0.267E+02
DAV:   5    -0.624703883919E+03   -0.38491E-02   -0.24661E-02   928   0.498E-01    0.219E+02
DAV:   6    -0.624708644733E+03   -0.47608E-02   -0.10488E-02   736   0.352E-01    0.174E+02
DAV:   7    -0.624712368310E+03   -0.37236E-02   -0.44202E-03   544   0.331E-01    0.136E+02
DAV:   8    -0.624715130159E+03   -0.27618E-02   -0.44773E-03   528   0.319E-01    0.107E+02
DAV:   9    -0.624717174870E+03   -0.20447E-02   -0.42855E-03   512   0.338E-01    0.879E+01
DAV:  10    -0.624718645675E+03   -0.14708E-02   -0.33673E-03   464   0.266E-01    0.712E+01
DAV:  11    -0.624719730677E+03   -0.10850E-02   -0.32124E-03   448   0.252E-01    0.593E+01
DAV:  12    -0.624720438805E+03   -0.70813E-03   -0.87539E-04   400   0.207E-01    0.456E+01
DAV:  13    -0.624720882545E+03   -0.44374E-03   -0.77838E-04   400   0.224E-01    0.354E+01
DAV:  14    -0.624721187067E+03   -0.30452E-03   -0.75282E-04   400   0.205E-01
   1 F= -.62472119E+03 E0= -.62472119E+03  d E =-.320494E-45
```

```
* Integrated atomic properties
# Integrable properties 1 to 4
# Id   cp   ncp   Name  Z   mult     Volume            Pop             Lap          electrons
  1    1    1      O    8   --   9.53733042E+01  9.29881157E+00  5.79608820E-01  7.32111510E+00
  2    2    2      O    8   --   1.30458451E+02  9.51781272E+00  7.24200587E-01  7.19130171E+00
  3    3    3      O    8   --   1.00168642E+02  9.44718195E+00 -6.64467197E+00  7.21048071E+00
  4    4    4      O    8   --   1.01350127E+02  9.26487398E+00 -1.62907111E+01  7.21913017E+00
  5    5    5      O    8   --   8.67327286E+01  9.22025843E+00 -1.66139029E+02  7.21669969E+00
  6    6    6      O    8   --   9.91386036E+01  9.24038141E+00 -5.10998511E-01  7.25488442E+00
  7    7    7      O    8   --   8.94701305E+01  9.38808888E+00 -6.34113227E-01  7.25964211E+00
  8    8    8      O    8   --   8.13137633E+01  9.21450294E+00 -1.10368081E+02  7.21483731E+00
  9    9    9      O    8   --   9.54571059E+01  9.17615194E+00 -1.04598875E+01  7.22783244E+00
  10   10   10     O    8   --   9.58299018E+01  9.22082142E+00 -1.00308269E+01  7.22548530E+00
  11   11   11     O    8   --   1.31097725E+02  9.13704259E+00 -1.16662300E-01  7.17284652E+00
  12   12   12     O    8   --   9.06311903E+01  9.32873804E+00 -1.02428816E+01  7.32631762E+00
  13   13   12     O    8   --   9.06312388E+01  9.32874092E+00 -1.02429532E+01  7.32631972E+00
  14   14   11     O    8   --   1.31097760E+02  9.13704412E+00 -1.16510945E-01  7.17284647E+00
  15   15   9      O    8   --   9.54570712E+01  9.17615107E+00 -1.04595079E+01  7.22783268E+00
  16   16   10     O    8   --   9.58299212E+01  9.22082173E+00 -1.00308816E+01  7.22548564E+00
  17   17   7      O    8   --   8.94701547E+01  9.38809114E+00 -6.34222641E-01  7.25964264E+00
  18   18   8      O    8   --   8.13138044E+01  9.21450421E+00 -1.10368254E+02  7.21483793E+00
  19   19   5      O    8   --   8.67326945E+01  9.22025744E+00 -1.66138199E+02  7.21669950E+00
  20   20   6      O    8   --   9.91386239E+01  9.24038215E+00 -5.11033229E-01  7.25488478E+00
  21   21   3      O    8   --   1.00168640E+02  9.44718227E+00 -6.64453775E+00  7.21048034E+00
  22   22   4      O    8   --   1.01350104E+02  9.26487318E+00 -1.62908467E+01  7.21912981E+00
  23   23   2      O    8   --   1.30458461E+02  9.51781504E+00  7.24262364E-01  7.19130249E+00
  24   24   1      O    8   --   9.53733101E+01  9.29881212E+00  5.79727955E-01  7.32111566E+00
  25   25   13     O    8   --   7.43569404E+01  9.25463113E+00  1.45201628E-02  7.25363191E+00
  26   26   14     O    8   --   9.73000573E+01  9.08428626E+00  2.49743918E+00  7.13526091E+00
  27   27   15     O    8   --   1.08834615E+02  9.21906977E+00  1.69352099E+00  7.24898115E+00
  28   28   16     O    8   --   1.08485103E+02  9.23987653E+00  1.98768992E+00  7.24050624E+00
  29   29   17     O    8   --   1.06776256E+02  9.27173434E+00  1.69753956E+00  7.24430204E+00
  30   30   18     O    8   --   1.09029138E+02  9.26208213E+00 -3.96959322E+00  7.28049893E+00
  31   31   17     O    8   --   1.06776203E+02  9.27173400E+00  1.69750453E+00  7.24430160E+00
  32   32   18     O    8   --   1.09029126E+02  9.26208153E+00 -3.96956145E+00  7.28049891E+00
  33   33   15     O    8   --   1.08834625E+02  9.21906848E+00  1.69360595E+00  7.24898129E+00
  34   34   16     O    8   --   1.08485070E+02  9.23987612E+00  1.98753403E+00  7.24050588E+00
  35   35   14     O    8   --   9.73000880E+01  9.08428907E+00  2.49783372E+00  7.13526169E+00
  36   36   13     O    8   --   7.43569366E+01  9.25462998E+00  1.45157694E-02  7.25363193E+00
  37   37   19     K    19  --   1.30087870E+02  1.85035099E+01  4.78812105E+00  8.13051201E+00
  38   38   19     K    19  --   1.30087862E+02  1.85035105E+01  4.78778461E+00  8.13051167E+00
  39   39   20     K    19  --   1.39952870E+02  1.74049052E+01 -6.44226154E+00  8.13445970E+00
  40   40   20     K    19  --   1.39952883E+02  1.74049051E+01 -6.44210800E+00  8.13445967E+00
  41   41   21     Rb   37  --   1.78948675E+02  3.45485048E+01 -2.01368315E+00  8.12306746E+00
  42   42   22     Rb   37  --   1.78402162E+02  3.50232637E+01  1.66337614E+01  8.12455291E+00
  43   43   22     Rb   37  --   1.78402135E+02  3.50233529E+01  1.66336170E+01  8.12455215E+00
  44   44   21     Rb   37  --   1.78948612E+02  3.45484955E+01 -2.01365372E+00  8.12306716E+00
  45   45   23     Ta   73  --   6.56252678E+01  7.09474197E+01  1.51368733E+01  1.00574599E+01
  46   46   24     Ta   73  --   6.27850717E+01  7.58519124E+01  1.20614206E+01  1.00300008E+01
  47   47   24     Ta   73  --   6.27850600E+01  7.58519128E+01  1.20614997E+01  1.00299995E+01
  48   48   25     Ta   73  --   6.55404085E+01  6.56134637E+01  1.96145765E-01  1.00798603E+01
  49   49   25     Ta   73  --   6.55404083E+01  6.56134540E+01  1.96130205E-01  1.00798597E+01
  50   50   26     Ta   73  --   6.27367668E+01  6.77136879E+01  1.15162144E+00  9.99764622E+00
  51   51   27     Ta   73  --   6.40856454E+01  7.23105645E+01  4.38308662E+00  1.00138354E+01
  52   52   23     Ta   73  --   6.56252640E+01  7.09474370E+01  1.51369642E+01  1.00574607E+01
  53   53   28     Ta   73  --   6.42882012E+01  6.97899516E+01  3.71256625E+00  1.00151984E+01
  54   54   27     Ta   73  --   6.40856336E+01  7.23105891E+01  4.38319373E+00  1.00138343E+01
  55   55   26     Ta   73  --   6.27367858E+01  6.77136878E+01  1.15164781E+00  9.99764740E+00
  56   56   28     Ta   73  --   6.42881928E+01  6.97899589E+01  3.71209759E+00  1.00151988E+01
  57   57   29     Au   79  --   1.63111649E+02  3.87176327E+02  2.65340269E+02  1.85338782E+01
  58   58   29     Au   79  --   1.63111604E+02  3.87176327E+02  2.65339684E+02  1.85338786E+01
  59   59   30     Au   79  --   1.73853426E+02  7.54359153E+01  1.12654321E+01  1.85157701E+01
  60   60   30     Au   79  --   1.73853409E+02  7.54359146E+01  1.12642507E+01  1.85157703E+01
------------------------------------------------------------------------------------------------
  Sum                            6.30244348E+03  2.31421167E+03 -1.68611791E-11  5.19999995E+02
```

The error bar is the root of the sum of the squares of the two changes in each element's mean. It covers the settings and the choice between these two functionals, and not the choice of how to divide space.

| Element | First run (e) | Lighter settings (e) | HSE06 (e) | ± |
| --- | --- | --- | --- | --- |
| Rb | +0.872 | +0.874 | +0.876 | 0.003 |
| K | +0.864 | +0.865 | +0.868 | 0.003 |
| Ta | +2.927 | +2.922 | +2.968 | 0.045 |
| Au | +0.453 | +0.455 | +0.475 | 0.020 |
| O | -1.219 | -1.218 | -1.236 | 0.018 |

Hirshfeld's rule divides space otherwise. It shares the density at each point among the atoms in proportion to their free, neutral densities, and usually gives smaller charges. Here it was applied to the smooth valence density of the first run.

```
* Integrated atomic properties
# Integrable properties 1 to 4
# Id   cp   ncp   Name  Z   mult     Volume            Pop             Lap          electrons
  1    1    1      O    8   --   5.68907610E+01  8.34141533E+00 -2.57096412E+00  6.32822294E+00
  2    2    2      O    8   --   7.33805778E+01  8.39631857E+00 -2.01208687E+00  6.37498049E+00
  3    3    3      O    8   --   5.96273156E+01  8.32902209E+00 -2.33599406E+00  6.29732019E+00
  4    4    4      O    8   --   5.91982197E+01  8.30901939E+00 -2.37032256E+00  6.29246704E+00
  5    5    5      O    8   --   5.41322071E+01  8.29739048E+00 -2.35124397E+00  6.30717985E+00
  6    6    6      O    8   --   5.93125792E+01  8.34534449E+00 -2.38763279E+00  6.33149917E+00
  7    7    7      O    8   --   5.68636301E+01  8.35320677E+00 -2.36728836E+00  6.34594309E+00
  8    8    8      O    8   --   5.28549478E+01  8.32433945E+00 -2.32869715E+00  6.31865925E+00
  9    9    9      O    8   --   5.67903468E+01  8.30441181E+00 -2.40543284E+00  6.29540445E+00
  10   10   10     O    8   --   5.80354655E+01  8.36404590E+00 -2.38252155E+00  6.29795853E+00
  11   11   11     O    8   --   7.38929427E+01  8.39367638E+00 -1.98598575E+00  6.36641567E+00
  12   12   12     O    8   --   5.44947018E+01  8.32413829E+00 -2.62434026E+00  6.32331320E+00
  13   13   12     O    8   --   5.44947018E+01  8.32413829E+00 -2.62434026E+00  6.32331320E+00
  14   14   11     O    8   --   7.38929427E+01  8.39367638E+00 -1.98598575E+00  6.36641567E+00
  15   15   9      O    8   --   5.67903468E+01  8.30441181E+00 -2.40543284E+00  6.29540445E+00
  16   16   10     O    8   --   5.80354655E+01  8.36404590E+00 -2.38252155E+00  6.29795853E+00
  17   17   7      O    8   --   5.68636301E+01  8.35320677E+00 -2.36728836E+00  6.34594309E+00
  18   18   8      O    8   --   5.28549478E+01  8.32433945E+00 -2.32869715E+00  6.31865925E+00
  19   19   5      O    8   --   5.41322071E+01  8.29739048E+00 -2.35124397E+00  6.30717985E+00
  20   20   6      O    8   --   5.93125792E+01  8.34534449E+00 -2.38763279E+00  6.33149917E+00
  21   21   3      O    8   --   5.96273156E+01  8.32902209E+00 -2.33599406E+00  6.29732019E+00
  22   22   4      O    8   --   5.91982197E+01  8.30901939E+00 -2.37032256E+00  6.29246704E+00
  23   23   2      O    8   --   7.33805778E+01  8.39631857E+00 -2.01208687E+00  6.37498049E+00
  24   24   1      O    8   --   5.68907610E+01  8.34141533E+00 -2.57096412E+00  6.32822294E+00
  25   25   13     O    8   --   4.81346913E+01  8.29342450E+00 -2.52832549E+00  6.28572750E+00
  26   26   14     O    8   --   6.03799583E+01  8.34081109E+00 -1.97851755E+00  6.33267249E+00
  27   27   15     O    8   --   6.07186865E+01  8.31484255E+00 -2.41626069E+00  6.30592335E+00
  28   28   16     O    8   --   6.07370669E+01  8.33039297E+00 -2.43406164E+00  6.29637694E+00
  29   29   17     O    8   --   6.20400283E+01  8.34467069E+00 -2.32005712E+00  6.33361045E+00
  30   30   18     O    8   --   6.27127827E+01  8.41362151E+00 -2.36306768E+00  6.34870522E+00
  31   31   17     O    8   --   6.20400283E+01  8.34467069E+00 -2.32005712E+00  6.33361045E+00
  32   32   18     O    8   --   6.27127827E+01  8.41362151E+00 -2.36306768E+00  6.34870522E+00
  33   33   15     O    8   --   6.07186865E+01  8.31484255E+00 -2.41626069E+00  6.30592335E+00
  34   34   16     O    8   --   6.07370669E+01  8.33039297E+00 -2.43406164E+00  6.29637694E+00
  35   35   14     O    8   --   6.03799583E+01  8.34081109E+00 -1.97851755E+00  6.33267249E+00
  36   36   13     O    8   --   4.81346913E+01  8.29342450E+00 -2.52832549E+00  6.28572750E+00
  37   37   19     K    19  --   1.75953791E+02  1.88184787E+01  1.88385276E+00  8.69427595E+00
  38   38   19     K    19  --   1.75953791E+02  1.88184787E+01  1.88385276E+00  8.69427595E+00
  39   39   20     K    19  --   1.96689465E+02  1.92281290E+01  1.89924416E+00  8.70683777E+00
  40   40   20     K    19  --   1.96689465E+02  1.92281290E+01  1.89924416E+00  8.70683777E+00
  41   41   21     Rb   37  --   2.22453299E+02  4.61132745E+01  1.80231678E+00  8.62139220E+00
  42   42   22     Rb   37  --   2.19942599E+02  4.67521851E+01  1.97352517E+00  8.66880435E+00
  43   43   22     Rb   37  --   2.19942599E+02  4.67521851E+01  1.97352517E+00  8.66880435E+00
  44   44   21     Rb   37  --   2.22453299E+02  4.61132745E+01  1.80231678E+00  8.62139220E+00
  45   45   23     Ta   73  --   1.65430378E+02  6.89927598E+01  5.62349610E+00  1.23533498E+01
  46   46   24     Ta   73  --   1.46819062E+02  7.11734440E+01  5.72904199E+00  1.23544355E+01
  47   47   24     Ta   73  --   1.46819062E+02  7.11734440E+01  5.72904199E+00  1.23544355E+01
  48   48   25     Ta   73  --   1.63643356E+02  7.34342404E+01  5.50131417E+00  1.23635543E+01
  49   49   25     Ta   73  --   1.63643356E+02  7.34342404E+01  5.50131417E+00  1.23635543E+01
  50   50   26     Ta   73  --   1.53336600E+02  8.26205087E+01  5.59664306E+00  1.23207013E+01
  51   51   27     Ta   73  --   1.55346926E+02  7.19324827E+01  5.74765860E+00  1.23336873E+01
  52   52   23     Ta   73  --   1.65430378E+02  6.89927598E+01  5.62349610E+00  1.23533498E+01
  53   53   28     Ta   73  --   1.57350451E+02  7.14083829E+01  5.78064816E+00  1.23407987E+01
  54   54   27     Ta   73  --   1.55346926E+02  7.19324827E+01  5.74765860E+00  1.23336873E+01
  55   55   26     Ta   73  --   1.53336600E+02  8.26205087E+01  5.59664306E+00  1.23207013E+01
  56   56   28     Ta   73  --   1.57350451E+02  7.14083829E+01  5.78064816E+00  1.23407987E+01
  57   57   29     Au   79  --   1.58180544E+02  7.95015088E+01  3.04123001E-01  1.87371131E+01
  58   58   29     Au   79  --   1.58180544E+02  7.95015088E+01  3.04123001E-01  1.87371131E+01
  59   59   30     Au   79  --   1.65878358E+02  7.83402880E+01  3.20936538E-01  1.87226702E+01
  60   60   30     Au   79  --   1.65878358E+02  7.83402880E+01  3.20936538E-01  1.87226702E+01
------------------------------------------------------------------------------------------------
  Sum                            6.30244348E+03  1.75687155E+03 -7.66196218E-10  5.20000000E+02
```

critic2 took 53.7 s, reading the grids included, with 16 threads (AMD EPYC).

| Element | Valence | Mean N | Hirshfeld charge (e) | Bader charge (e) |
| --- | --- | --- | --- | --- |
| Rb | 9 | 8.645 | +0.355 | +0.872 |
| K | 9 | 8.701 | +0.299 | +0.864 |
| Ta | 13 | 12.344 | +0.656 | +2.927 |
| Au | 19 | 18.730 | +0.270 | +0.453 |
| O | 6 | 6.321 | -0.321 | -1.219 |

The nominal charges are oxidation states that were assumed with the composition, and not calculated, so they need not be this structure's. Against them the mean Bader charges are Rb +0.87 for +1 (87%), K +0.86 for +1 (86%), Ta +2.93 for +5 (59%), Au +0.45 for +1 (45%) and O -1.22 for -2 (61%).

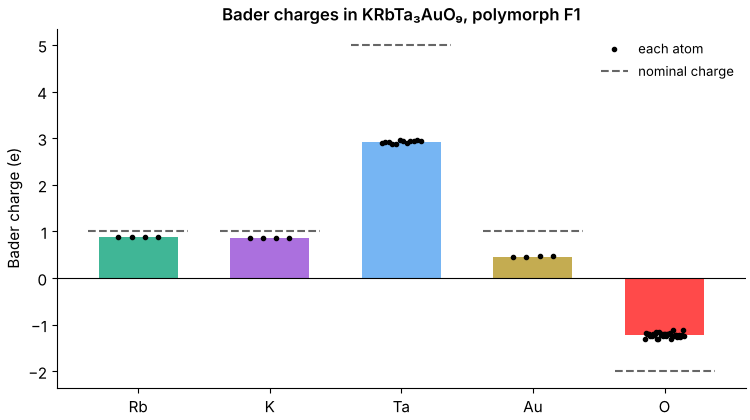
Ordering F1-1 (P-1). The Bader charge of each atom (dots) and each element's mean (bars), with the assumed nominal charges (dashed).

Neighbours are pairs with no third atom in the sphere that they span, and within 1.2 times either atom's nearest distance, with each distance scaled by the two covalent radii. A contact with under a fifth of the density of the densest one between the same elements is left out, as is one whose line dips twice. Along each pair's straight line the density of all electrons was interpolated, and its least value found. That lies close to the bond critical point of an unbent bond. It is low where closed shells touch, and higher where electrons are shared. Its place divides the distance into two radii.

| Pair | Distance (Å) | In the cell | Least density (e/Å³) | First radius (Å) | Second radius (Å) |
| --- | --- | --- | --- | --- | --- |
| Ta3–O11 | 1.792 | 2 | 1.467 | 0.95 | 0.84 |
| Ta1–O2 | 1.802 | 2 | 1.430 | 0.96 | 0.85 |
| Ta6–O14 | 1.860 | 2 | 1.195 | 0.99 | 0.87 |
| Ta5–O3 | 1.866 | 2 | 1.170 | 0.99 | 0.88 |
| Ta2–O9 | 1.867 | 2 | 1.165 | 0.99 | 0.88 |
| Ta2–O10 | 1.869 | 2 | 1.165 | 0.99 | 0.88 |
| Ta4–O4 | 1.900 | 2 | 1.070 | 1.01 | 0.89 |
| Ta5–O16 | 1.923 | 2 | 1.012 | 1.02 | 0.90 |
| Ta5–O17 | 1.923 | 2 | 1.047 | 1.02 | 0.90 |
| Ta6–O15 | 1.925 | 2 | 1.012 | 1.02 | 0.90 |
| Ta2–O6 | 1.928 | 2 | 1.036 | 1.02 | 0.91 |
| Ta1–O4 | 1.948 | 2 | 0.955 | 1.03 | 0.92 |
| Ta4–O7 | 1.960 | 2 | 0.957 | 1.04 | 0.92 |
| Ta3–O7 | 1.966 | 2 | 0.939 | 1.04 | 0.92 |
| Ta6–O16 | 1.972 | 2 | 0.897 | 1.05 | 0.93 |
| Ta3–O18 | 1.977 | 2 | 0.916 | 1.03 | 0.95 |
| Ta4–O15 | 1.977 | 2 | 0.886 | 1.05 | 0.93 |
| Ta1–O3 | 1.982 | 2 | 0.868 | 1.05 | 0.93 |
| Ta3–O10 | 1.992 | 2 | 0.847 | 1.06 | 0.94 |
| Ta4–O18 | 2.001 | 2 | 0.865 | 1.04 | 0.96 |
| Ta1–O6 | 2.005 | 2 | 0.853 | 1.04 | 0.96 |
| Ta1–O17 | 2.008 | 2 | 0.844 | 1.04 | 0.96 |
| Ta3–O9 | 2.010 | 2 | 0.816 | 1.05 | 0.96 |
| Ta4–O1 | 2.034 | 2 | 0.810 | 1.06 | 0.98 |
| Ta5–O8 | 2.059 | 2 | 0.755 | 1.07 | 0.99 |
| Ta6–O5 | 2.071 | 2 | 0.736 | 1.08 | 0.99 |
| Ta2–O5 | 2.075 | 2 | 0.720 | 1.08 | 1.00 |
| Ta4–O1 | 2.082 | 2 | 0.723 | 1.08 | 1.00 |
| Ta6–O12 | 2.098 | 2 | 0.689 | 1.09 | 1.01 |
| Ta6–O8 | 2.098 | 2 | 0.690 | 1.09 | 1.01 |
| Ta5–O12 | 2.113 | 2 | 0.661 | 1.10 | 1.01 |
| Ta2–O12 | 2.116 | 2 | 0.653 | 1.10 | 1.02 |
| Ta5–O13 | 2.143 | 2 | 0.615 | 1.11 | 1.03 |
| Ta2–O13 | 2.146 | 2 | 0.612 | 1.12 | 1.03 |
| Ta1–O13 | 2.325 | 2 | 0.392 | 1.19 | 1.14 |
| Ta3–O1 | 2.361 | 2 | 0.367 | 1.20 | 1.16 |
| Au2–O14 | 2.007 | 2 | 0.827 | 1.06 | 0.94 |
| Au2–O13 | 2.023 | 2 | 0.806 | 1.07 | 0.95 |
| Au1–O5 | 2.072 | 2 | 0.716 | 1.10 | 0.97 |
| Au1–O8 | 2.074 | 2 | 0.716 | 1.10 | 0.97 |
| Au1–Au1 | 2.955 | 1 | 0.237 | 1.48 | 1.48 |
| Au1–Au2 | 2.964 | 2 | 0.235 | 1.48 | 1.48 |
| Au1–Au2 | 2.985 | 2 | 0.226 | 1.49 | 1.49 |
| Rb2–O11 | 2.692 | 2 | 0.157 | 1.43 | 1.27 |
| Rb1–O7 | 2.699 | 2 | 0.160 | 1.43 | 1.27 |
| Rb2–O7 | 2.744 | 2 | 0.142 | 1.45 | 1.29 |
| Rb1–O6 | 2.775 | 2 | 0.135 | 1.47 | 1.30 |
| Rb2–O12 | 2.819 | 2 | 0.122 | 1.49 | 1.32 |
| Rb2–O8 | 2.826 | 2 | 0.124 | 1.50 | 1.33 |
| K2–O17 | 2.594 | 2 | 0.151 | 1.32 | 1.27 |
| K2–O18 | 2.623 | 2 | 0.143 | 1.34 | 1.29 |
| K1–O2 | 2.628 | 2 | 0.141 | 1.34 | 1.29 |
| K2–O14 | 2.643 | 2 | 0.135 | 1.35 | 1.30 |
| K2–O14 | 2.660 | 2 | 0.134 | 1.36 | 1.30 |
| K2–O15 | 2.825 | 2 | 0.093 | 1.44 | 1.38 |
| Rb2–Au1 | 3.505 | 2 | 0.064 | 1.68 | 1.82 |
| K1–Rb1 | 3.477 | 2 | 0.031 | 1.67 | 1.81 |
| K1–Rb1 | 3.793 | 2 | 0.017 | 1.82 | 1.97 |
| K2–Rb1 | 3.857 | 2 | 0.015 | 1.85 | 2.01 |
| Rb1–Rb2 | 3.774 | 2 | 0.026 | 1.89 | 1.89 |
| Rb1–Rb2 | 4.367 | 2 | 0.007 | 2.18 | 2.18 |

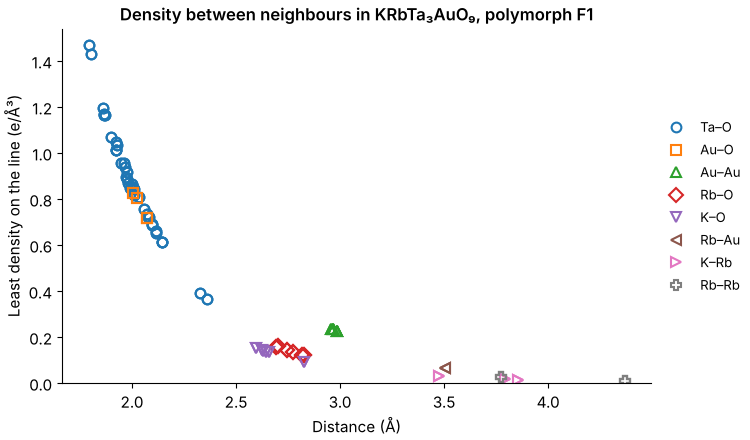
Ordering F1-1 (P-1). The least electron density on the straight line between each pair of neighbours, against their distance.

This is the density in e/Å³ along the densest contact of each pair of elements, against the share of the way from the first atom to the second.

| Share | Ta–O, 1.79 Å | Au–O, 2.01 Å | Au–Au, 2.95 Å | Rb–O, 2.70 Å | K–O, 2.59 Å | Rb–Au, 3.51 Å | K–Rb, 3.48 Å | Rb–Rb, 3.77 Å |
| --- | --- | --- | --- | --- | --- | --- | --- | --- |
| 0.15 | 137 | 80.7 | 17.6 | 12.4 | 5.17 | 4.11 | 3.64 | 3.33 |
| 0.20 | 43.4 | 24.4 | 7.41 | 3.79 | 3.62 | 2.02 | 1.95 | 1.67 |
| 0.25 | 16.7 | 12.2 | 3.19 | 2.21 | 2.33 | 1.05 | 0.851 | 0.784 |
| 0.30 | 8.54 | 6.51 | 1.44 | 1.35 | 1.3 | 0.493 | 0.345 | 0.333 |
| 0.35 | 4.89 | 3.42 | 0.719 | 0.778 | 0.683 | 0.224 | 0.139 | 0.138 |
| 0.40 | 2.95 | 1.87 | 0.404 | 0.433 | 0.357 | 0.11 | 0.0607 | 0.0605 |
| 0.45 | 1.96 | 1.15 | 0.273 | 0.25 | 0.204 | 0.0693 | 0.0342 | 0.0323 |
| 0.50 | 1.53 | 0.87 | 0.237 | 0.172 | 0.152 | 0.0669 | 0.0323 | 0.0256 |
| 0.55 | 1.48 | 0.839 | 0.273 | 0.166 | 0.169 | 0.0928 | 0.0507 | 0.0327 |
| 0.60 | 1.73 | 0.998 | 0.404 | 0.229 | 0.253 | 0.155 | 0.104 | 0.0613 |
| 0.65 | 2.21 | 1.36 | 0.719 | 0.379 | 0.432 | 0.291 | 0.23 | 0.14 |
| 0.70 | 3 | 1.98 | 1.44 | 0.689 | 0.789 | 0.621 | 0.512 | 0.336 |
| 0.75 | 4.14 | 2.95 | 3.19 | 1.31 | 1.48 | 1.5 | 1.08 | 0.786 |
| 0.80 | 5.61 | 4.34 | 7.41 | 2.48 | 2.75 | 4.01 | 2.07 | 1.67 |
| 0.85 | 7.57 | 6.12 | 17.6 | 4.48 | 4.82 | 11 | 4.22 | 3.33 |

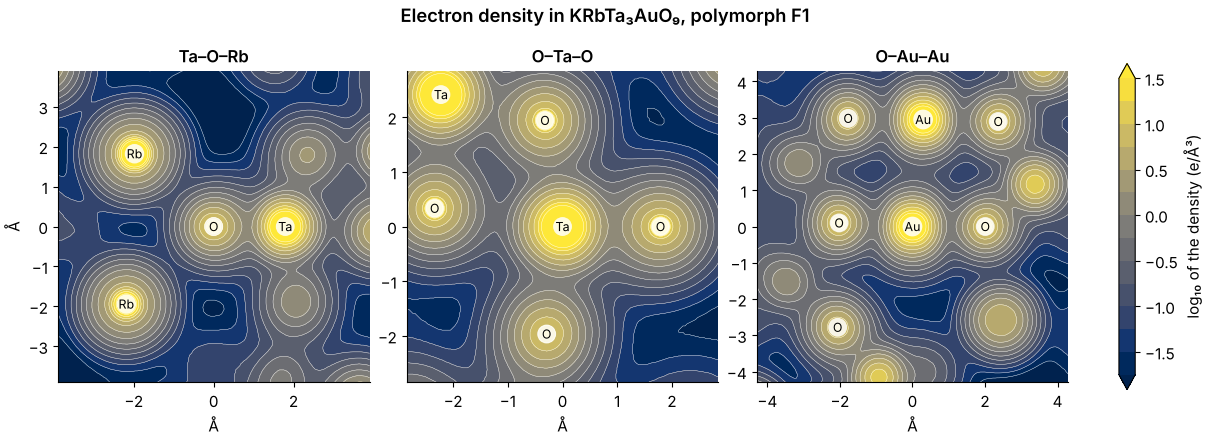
Ordering F1-1 (P-1). The density of all electrons in planes through Ta–O–Rb, O–Ta–O and O–Au–Au, with contours a quarter of a decade apart. Atoms within 0.35 Å of a plane are labelled.

The electron localisation function, ELF, is near 1 where electrons pair, 0.5 in a uniform gas, and near 0 between closed shells. It was found from the smooth valence orbitals on a grid of 60×60×70 points, so it is only qualitative near a nucleus, and means nothing inside the cores. These are its values along the same lines.

| Share | Ta–O | Au–O | Au–Au | Rb–O | K–O | Rb–Au | K–Rb | Rb–Rb |
| --- | --- | --- | --- | --- | --- | --- | --- | --- |
| 0.25 | 0.83 | 0.60 | 0.54 | 0.89 | 0.87 | 0.88 | 0.84 | 0.87 |
| 0.30 | 0.80 | 0.53 | 0.45 | 0.88 | 0.85 | 0.79 | 0.72 | 0.74 |
| 0.35 | 0.71 | 0.41 | 0.37 | 0.83 | 0.73 | 0.52 | 0.36 | 0.44 |
| 0.40 | 0.53 | 0.28 | 0.28 | 0.61 | 0.42 | 0.14 | 0.06 | 0.07 |
| 0.45 | 0.36 | 0.19 | 0.18 | 0.25 | 0.13 | 0.03 | 0.01 | 0.01 |
| 0.50 | 0.30 | 0.17 | 0.15 | 0.07 | 0.03 | 0.04 | 0.01 | 0.01 |
| 0.55 | 0.40 | 0.29 | 0.18 | 0.07 | 0.10 | 0.09 | 0.04 | 0.01 |
| 0.60 | 0.60 | 0.53 | 0.28 | 0.24 | 0.34 | 0.20 | 0.33 | 0.09 |
| 0.65 | 0.76 | 0.74 | 0.37 | 0.57 | 0.67 | 0.27 | 0.67 | 0.42 |
| 0.70 | 0.81 | 0.82 | 0.45 | 0.77 | 0.82 | 0.35 | 0.83 | 0.75 |
| 0.75 | 0.78 | 0.81 | 0.54 | 0.83 | 0.86 | 0.47 | 0.89 | 0.87 |

| Pair | Mean ELF where the density is least |
| --- | --- |
| Ta–O | 0.26 |
| Au–O | 0.22 |
| Au–Au | 0.14 |
| Rb–O | 0.05 |
| K–O | 0.04 |
| Rb–Au | 0.03 |
| K–Rb | 0.01 |
| Rb–Rb | 0.01 |

Its maxima above 0.6 that lie over 0.45 Å from every nucleus mark bonding pairs, lone pairs, or the closed outer shell of an anion or a cation. One this close to a heavy atom can lie inside its core. In a void with almost no density the function is unreliable. Those over 0.5 Å beyond the nearest atom's covalent radius aren't listed. This is the highest beside each site.

| Nearest site | ELF | Fractional position | Distance (Å) | Next nearest | Its distance (Å) |
| --- | --- | --- | --- | --- | --- |
| K2 | 0.99 | 0.850 0.150 0.729 | 2.16 | O5 | 2.31 |
| Rb2 | 0.90 | 0.533 0.500 0.800 | 0.77 | O11 | 2.39 |
| Rb1 | 0.90 | 0.833 0.500 0.029 | 0.75 | O6 | 2.29 |
| O11 | 0.88 | 0.450 0.617 0.086 | 0.60 | Rb2 | 2.27 |
| O2 | 0.88 | 0.867 0.383 0.857 | 0.59 | K1 | 2.06 |
| K1 | 0.88 | 0.767 0.167 0.871 | 0.70 | O2 | 2.42 |
| O13 | 0.87 | 0.167 0.683 0.657 | 0.59 | Ta1 | 1.75 |
| Ta5 | 0.87 | 0.250 0.583 0.543 | 0.51 | O13 | 1.68 |
| Ta3 | 0.87 | 0.367 0.183 0.986 | 0.46 | O11 | 1.65 |
| Ta2 | 0.87 | 0.600 0.167 0.171 | 0.49 | O9 | 1.63 |
| Ta1 | 0.87 | 0.017 0.583 0.771 | 0.48 | O4 | 1.62 |
| O12 | 0.87 | 0.467 0.617 0.700 | 0.62 | Rb2 | 2.24 |
| O7 | 0.87 | 0.733 0.683 0.900 | 0.57 | Rb2 | 2.24 |
| Ta6 | 0.86 | 0.300 0.200 0.414 | 0.46 | O16 | 1.67 |
| O5 | 0.86 | 0.633 0.000 0.729 | 0.62 | Ta2 | 2.22 |
| O1 | 0.86 | 0.133 0.917 0.029 | 0.59 | K1 | 2.20 |
| O6 | 0.86 | 0.767 0.367 0.114 | 0.63 | Rb1 | 2.20 |
| O18 | 0.86 | 0.850 0.867 0.200 | 0.63 | K2 | 2.05 |
| O17 | 0.86 | 0.083 0.367 0.643 | 0.60 | K2 | 2.04 |
| Ta4 | 0.86 | 0.050 0.050 0.114 | 0.49 | O1 | 1.63 |
| O8 | 0.86 | 0.533 0.317 0.571 | 0.61 | Au1 | 2.21 |
| O14 | 0.86 | 0.150 0.050 0.500 | 0.58 | Ta6 | 2.16 |
| O10 | 0.85 | 0.650 0.967 0.171 | 0.61 | Ta3 | 1.76 |
| O3 | 0.85 | 0.133 0.550 0.371 | 0.62 | Ta1 | 1.68 |
| O9 | 0.85 | 0.617 0.883 0.943 | 0.61 | Ta3 | 1.48 |
| O4 | 0.85 | 0.017 0.800 0.786 | 0.58 | Ta4 | 1.57 |
| O15 | 0.84 | 0.817 0.933 0.700 | 0.61 | Ta6 | 1.69 |
| O16 | 0.84 | 0.350 0.350 0.500 | 0.58 | Ta6 | 1.71 |
| Au2 | 0.65 | 0.167 0.833 0.571 | 0.52 | O13 | 1.76 |
| Au1 | 0.64 | 0.600 0.183 0.614 | 0.50 | O8 | 1.76 |

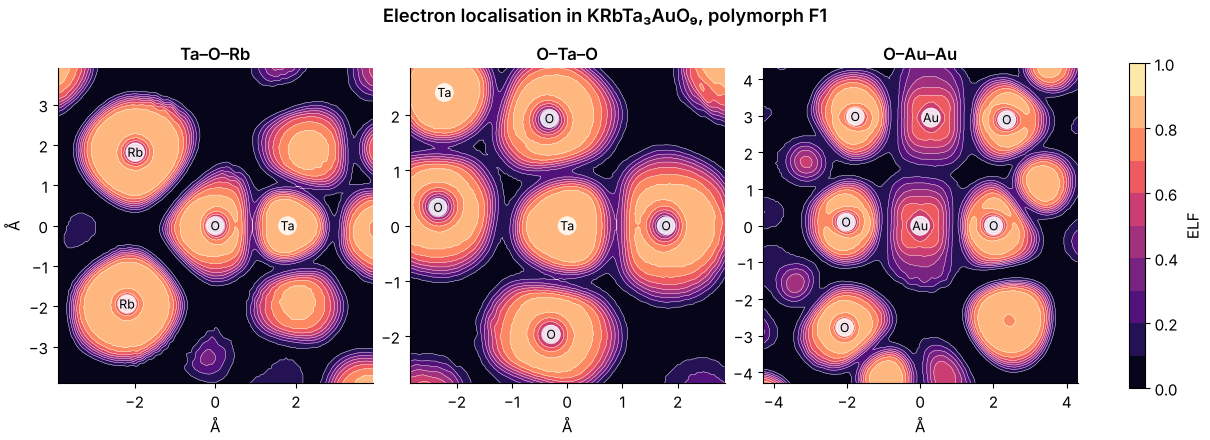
Ordering F1-1 (P-1). The electron localisation function of the valence electrons in planes through Ta–O–Rb, O–Ta–O and O–Au–Au. Atoms within 0.35 Å of a plane are labelled, and values inside their cores mean nothing. Any specks or ragged edges where the density is low are numerical noise.

VASP averages an electron's electrostatic energy in the smooth density over a small sphere round each nucleus. Between atoms of one element, a lower energy tends to bind the core electrons more tightly. It isn't a core level, which also feels exchange and correlation, and the true shape of the atom's own shells inside its sphere. So calculated core levels can split by more or less. These are VASP's values in eV, with the atoms in order of atomic number.

```
 average (electrostatic) potential at core
       1-119.2555       2-119.2225       3-119.8725       4-119.6731       5-120.0025
       6-119.5940       7-119.3048       8-119.9350       9-119.7775      10-119.7284
      11-118.9899      12-119.8191      13-119.8191      14-118.9899      15-119.7775
      16-119.7284      17-119.3048      18-119.9350      19-120.0025      20-119.5940
      21-119.8725      22-119.6731      23-119.2225      24-119.2555      25-120.0967
      26-120.1571      27-119.8584      28-120.1073      29-119.6741      30-119.3909
      31-119.6741      32-119.3909      33-119.8584      34-120.1073      35-120.1571
      36-120.0967      37 -81.2021      38 -81.2021      39 -81.1836      40 -81.1836
      41 -56.1548      42 -55.8315      43 -55.8315      44 -56.1548      45 -96.6407
      46 -96.9543      47 -96.9543      48 -96.3875      49 -96.3875      50 -96.9408
      51 -97.1796      52 -96.6407      53 -97.2398      54 -97.1796      55 -96.9408
      56 -97.2398      57 -94.3856      58 -94.3856      59 -94.4333      60 -94.4333
```

| Site | Energy at the core (eV) | Below the element's mean (eV) | Madelung potential of the Bader charges (V) | Of the nominal charges (V) |
| --- | --- | --- | --- | --- |
| K1 | -81.202 | +0.01 | -8.89 | -12.96 |
| K2 | -81.184 | -0.01 | -8.97 | -12.80 |
| Rb1 | -56.155 | +0.16 | -8.41 | -13.38 |
| Rb2 | -55.831 | -0.16 | -8.61 | -12.13 |
| Ta1 | -96.641 | -0.25 | -30.10 | -50.80 |
| Ta2 | -96.954 | +0.06 | -29.84 | -48.91 |
| Ta3 | -96.388 | -0.50 | -29.89 | -50.91 |
| Ta4 | -96.941 | +0.05 | -30.13 | -49.04 |
| Ta5 | -97.180 | +0.29 | -29.91 | -48.53 |
| Ta6 | -97.240 | +0.35 | -30.07 | -49.69 |
| Au1 | -94.386 | -0.02 | -7.02 | -11.93 |
| Au2 | -94.433 | +0.02 | -7.58 | -12.70 |
| O1 | -119.255 | -0.44 | +17.02 | +28.06 |
| O2 | -119.222 | -0.47 | +13.44 | +20.80 |
| O3 | -119.873 | +0.18 | +15.73 | +28.07 |
| O4 | -119.673 | -0.02 | +15.68 | +27.22 |
| O5 | -120.002 | +0.31 | +14.35 | +25.99 |
| O6 | -119.594 | -0.10 | +16.07 | +26.18 |
| O7 | -119.305 | -0.39 | +16.06 | +26.14 |
| O8 | -119.935 | +0.24 | +14.38 | +26.09 |
| O9 | -119.778 | +0.09 | +15.97 | +27.00 |
| O10 | -119.728 | +0.04 | +15.94 | +27.68 |
| O11 | -118.990 | -0.70 | +12.83 | +20.14 |
| O12 | -119.819 | +0.13 | +17.64 | +29.64 |
| O13 | -120.097 | +0.40 | +15.44 | +28.43 |
| O14 | -120.157 | +0.46 | +12.75 | +22.69 |
| O15 | -119.858 | +0.17 | +16.03 | +26.97 |
| O16 | -120.107 | +0.42 | +16.17 | +27.71 |
| O17 | -119.674 | -0.02 | +15.97 | +27.13 |
| O18 | -119.391 | -0.30 | +16.14 | +26.50 |

The Madelung potentials are Ewald sums over point charges at the other nuclei. A higher one binds electrons more tightly, but it leaves out the atom's own charge and the shapes of its neighbours, so it need not follow small shifts. Their energy, E = ½ Σ qV, is -15.05 eV per atom with the Bader charges and -41.84 with the nominal ones.

### Ordering F1-8 (P1)

The cell has 60 atoms, and these vectors in Å, which fix the axes x, y and z and all fractional coordinates: a₁ = (9.4836, -0.0237, 0.0092); a₂ = (-4.6877, 8.7719, -0.0091); a₃ = (0.0020, -2.7340, 11.2745). The density is that of r²SCAN+rVV10 in VASP at 600 eV, on a 2×2×2 mesh of k-points, and is tabulated on a grid of 144×144×180 points.

```
       N       E                     dE             d eps       ncg     rms          rms(c)
DAV:   1    -0.126927186594E+04   -0.12693E+04   -0.20612E+01  7164   0.188E+01    0.128E+02
DAV:   2    -0.126923405082E+04    0.37815E-01   -0.12692E+00  9752   0.763E+00    0.829E+01
DAV:   3    -0.126924541323E+04   -0.11362E-01   -0.56769E-01  9536   0.486E+00    0.518E+00
DAV:   4    -0.126922368295E+04    0.21730E-01   -0.14241E-01  9728   0.225E+00    0.124E+00
DAV:   5    -0.126922299380E+04    0.68915E-03   -0.53456E-02 10040   0.108E+00    0.149E+00
DAV:   6    -0.126922345188E+04   -0.45808E-03   -0.80906E-03 10080   0.490E-01    0.112E+00
DAV:   7    -0.126922333642E+04    0.11546E-03   -0.26727E-03 10080   0.206E-01    0.585E-01
DAV:   8    -0.126922330353E+04    0.32890E-04   -0.97237E-04 10112   0.141E-01    0.113E-01
DAV:   9    -0.126922331435E+04   -0.10823E-04   -0.36817E-04  9616   0.788E-02    0.792E-02
DAV:  10    -0.126922331094E+04    0.34066E-05   -0.10696E-04  6024   0.572E-02
   1 F= -.12692233E+04 E0= -.12692233E+04  d E =-.988086E-79
```

This is critic2's table, with the atoms in order of atomic number. Volumes are in bohr³, each of 0.14818 Å³. The last column has the valence electrons in each basin, and the columns cp, ncp and mult, which label the sites, aren't used. Nor are Pop and Lap, the sums of the whole density and its Laplacian, which the cusps spoil.

```
* Integrated atomic properties
# Integrable properties 1 to 4
# Id   cp   ncp   Name  Z   mult     Volume            Pop             Lap          electrons
  1    1    1      O    8   --   9.63683143E+01  9.29781718E+00  2.68771290E+00  7.30554435E+00
  2    2    2      O    8   --   1.33254217E+02  9.16052709E+00  3.35478050E+00  7.17641410E+00
  3    3    3      O    8   --   1.00230040E+02  9.41952088E+00  1.41219425E+00  7.19397649E+00
  4    4    4      O    8   --   1.01786557E+02  9.22793565E+00  1.91570610E+00  7.20259367E+00
  5    5    5      O    8   --   8.61842853E+01  9.19934232E+00 -8.01397090E-01  7.19749785E+00
  6    6    6      O    8   --   9.78406763E+01  9.23349977E+00  9.14876346E-01  7.23914645E+00
  7    7    7      O    8   --   8.95804335E+01  9.24175632E+00 -1.44417672E+00  7.24333855E+00
  8    8    8      O    8   --   8.13929047E+01  9.27231320E+00  1.08189742E+00  7.19370105E+00
  9    9    9      O    8   --   9.55784864E+01  9.21244333E+00 -7.58945400E-01  7.21084586E+00
  10   10   10     O    8   --   9.61257004E+01  9.20723575E+00 -1.27330448E+00  7.21036581E+00
  11   11   11     O    8   --   1.31321581E+02  9.30629722E+00  6.57790126E+00  7.16087951E+00
  12   12   12     O    8   --   9.05066494E+01  9.30746646E+00  1.73452145E+00  7.30877262E+00
  13   13   13     O    8   --   9.52950302E+01  9.29055657E+00 -7.59897665E-01  7.30954297E+00
  14   14   14     O    8   --   1.35995672E+02  9.14956672E+00  2.66729812E+00  7.16119753E+00
  15   15   15     O    8   --   9.73423586E+01  9.19520656E+00 -9.71786974E+00  7.21641950E+00
  16   16   16     O    8   --   9.47603780E+01  9.22034275E+00 -3.35569000E+00  7.20984018E+00
  17   17   17     O    8   --   9.23874331E+01  9.24738873E+00  4.23029676E+00  7.24778082E+00
  18   18   18     O    8   --   8.47425594E+01  9.17937757E+00  3.95224019E+00  7.19507583E+00
  19   19   19     O    8   --   8.33625748E+01  9.19607021E+00  6.76292232E+00  7.19480861E+00
  20   20   20     O    8   --   9.59241934E+01  9.21653174E+00  1.53938061E+00  7.23764990E+00
  21   21   21     O    8   --   1.00676290E+02  9.17741782E+00 -1.71440742E+00  7.19452354E+00
  22   22   22     O    8   --   1.00676104E+02  9.23800228E+00 -2.74697101E+00  7.19782611E+00
  23   23   23     O    8   --   1.28989620E+02  9.17166551E+00  2.97441305E+00  7.17484280E+00
  24   24   24     O    8   --   9.20374823E+01  9.35231960E+00  2.71720937E-01  7.30479483E+00
  25   25   25     O    8   --   7.46160077E+01  9.21556808E+00 -3.70442586E+00  7.23147080E+00
  26   26   26     O    8   --   9.78694967E+01  9.10419591E+00 -9.50696612E+00  7.11640269E+00
  27   27   27     O    8   --   1.07810859E+02  9.24590232E+00 -2.18003317E+00  7.23392426E+00
  28   28   28     O    8   --   1.09323990E+02  9.23820767E+00  5.90797778E+00  7.22416159E+00
  29   29   29     O    8   --   1.09128873E+02  9.21234250E+00  9.34631607E-01  7.22891414E+00
  30   30   30     O    8   --   1.08608559E+02  9.25764318E+00  6.26291663E-02  7.26434471E+00
  31   31   31     O    8   --   1.07052104E+02  9.20411040E+00  1.80759196E+00  7.22694836E+00
  32   32   32     O    8   --   1.08507749E+02  9.23667858E+00  2.76053810E+00  7.25927229E+00
  33   33   33     O    8   --   1.09108098E+02  9.29522826E+00 -8.31583212E+00  7.23439509E+00
  34   34   34     O    8   --   1.09344295E+02  9.22003528E+00  1.80377539E+00  7.22177802E+00
  35   35   35     O    8   --   9.70964651E+01  9.10828976E+00 -8.76570298E+00  7.11446190E+00
  36   36   36     O    8   --   7.36385513E+01  9.24003469E+00 -3.25026762E+00  7.23423949E+00
  37   37   37     K    19  --   1.31756150E+02  1.75814665E+01 -7.25901568E-02  8.13224447E+00
  38   38   38     K    19  --   1.42550237E+02  1.88077678E+01  8.52954083E-01  8.12558534E+00
  39   39   39     K    19  --   1.40479997E+02  1.77520372E+01 -3.07188949E+00  8.13722599E+00
  40   40   40     K    19  --   1.39602498E+02  1.84660702E+01 -3.54557006E+00  8.13725707E+00
  41   41   41     Rb   37  --   1.80297347E+02  3.47491115E+01  5.52551019E+00  8.12499104E+00
  42   42   42     Rb   37  --   1.76393978E+02  3.56536342E+01 -4.17281304E+00  8.12951626E+00
  43   43   43     Rb   37  --   1.78881993E+02  3.47556085E+01 -1.04634411E+01  8.12703355E+00
  44   44   44     Rb   37  --   1.61363697E+02  3.63475133E+01  1.23874707E+01  8.13726296E+00
  45   45   45     Ta   73  --   6.58764948E+01  6.89590314E+01 -3.57398388E+00  1.00952392E+01
  46   46   46     Ta   73  --   6.31162554E+01  7.27297611E+01 -2.66137899E+00  1.00752738E+01
  47   47   47     Ta   73  --   6.28693079E+01  6.92197123E+01 -1.49194956E+00  1.00748287E+01
  48   48   48     Ta   73  --   6.53921471E+01  6.92400913E+01  1.17795574E+00  1.01133279E+01
  49   49   49     Ta   73  --   6.57883918E+01  7.72820525E+01 -2.77877185E+00  1.01168860E+01
  50   50   50     Ta   73  --   6.26647099E+01  7.14863390E+01  2.62512757E+00  1.00395084E+01
  51   51   51     Ta   73  --   6.42184845E+01  6.82893214E+01 -1.57582952E+00  1.00555865E+01
  52   52   52     Ta   73  --   6.54485498E+01  6.87201720E+01  1.60640425E-01  1.00938319E+01
  53   53   53     Ta   73  --   6.44782677E+01  6.77404183E+01 -1.80383698E+00  1.00599977E+01
  54   54   54     Ta   73  --   6.42386080E+01  6.84710077E+01 -2.64803247E+00  1.00575882E+01
  55   55   55     Ta   73  --   6.29935191E+01  8.24801848E+01  2.85797352E+00  1.00391533E+01
  56   56   56     Ta   73  --   6.44094143E+01  7.11427730E+01  1.78314914E+00  1.00589457E+01
  57   57   57     Au   79  --   1.65359399E+02  7.76402237E+01 -3.27939055E+00  1.85584458E+01
  58   58   58     Au   79  --   1.66927688E+02  8.22645538E+01 -1.22839429E+01  1.85603077E+01
  59   59   59     Au   79  --   1.76311771E+02  7.53445093E+01  1.40123927E+01  1.85399135E+01
  60   60   60     Au   79  --   1.74248043E+02  7.91143929E+01  1.49811277E+01  1.85323565E+01
------------------------------------------------------------------------------------------------
  Sum                            6.32013154E+03  1.71653659E+03 -3.94457800E-11  5.20000000E+02
```

critic2 took 11.9 s, reading the grids included, with 16 threads (AMD EPYC).

The basins hold 520.000 of the cell's 520 valence electrons, and fill 936.55 of its 936.55 Å³. An atom's charge is the valence count that the calculation gives it, less the electrons N in its basin. Its radius is that of a sphere of the basin's volume.

| Site | Atoms | Fractional position | Valence | N | Charge (e) | Volume (Å³) | Radius (Å) |
| --- | --- | --- | --- | --- | --- | --- | --- |
| K1 | 1 | 0.725 0.179 0.913 | 9 | 8.132 | +0.868 | 19.52 | 1.67 |
| K2 | 1 | 0.409 0.512 0.250 | 9 | 8.126 | +0.874 | 21.12 | 1.71 |
| K3 | 1 | 0.947 0.850 0.354 | 9 | 8.137 | +0.863 | 20.82 | 1.71 |
| K4 | 1 | 0.054 0.153 0.649 | 9 | 8.137 | +0.863 | 20.69 | 1.70 |
| Rb1 | 1 | 0.807 0.561 0.042 | 9 | 8.125 | +0.875 | 26.72 | 1.85 |
| Rb2 | 1 | 0.583 0.483 0.750 | 9 | 8.130 | +0.870 | 26.14 | 1.84 |
| Rb3 | 1 | 0.192 0.433 0.956 | 9 | 8.127 | +0.873 | 26.51 | 1.85 |
| Rb4 | 1 | 0.271 0.814 0.088 | 9 | 8.137 | +0.863 | 23.91 | 1.79 |
| Ta1 | 1 | 0.025 0.556 0.734 | 13 | 10.095 | +2.905 | 9.76 | 1.33 |
| Ta2 | 1 | 0.409 0.825 0.787 | 13 | 10.075 | +2.925 | 9.35 | 1.31 |
| Ta3 | 1 | 0.592 0.175 0.213 | 13 | 10.075 | +2.925 | 9.32 | 1.31 |
| Ta4 | 1 | 0.325 0.153 0.953 | 13 | 10.113 | +2.887 | 9.69 | 1.32 |
| Ta5 | 1 | 0.674 0.846 0.050 | 13 | 10.117 | +2.883 | 9.75 | 1.33 |
| Ta6 | 1 | 0.050 0.098 0.135 | 13 | 10.040 | +2.960 | 9.29 | 1.30 |
| Ta7 | 1 | 0.272 0.545 0.534 | 13 | 10.056 | +2.944 | 9.52 | 1.31 |
| Ta8 | 1 | 0.974 0.440 0.265 | 13 | 10.094 | +2.906 | 9.70 | 1.32 |
| Ta9 | 1 | 0.343 0.192 0.405 | 13 | 10.060 | +2.940 | 9.55 | 1.32 |
| Ta10 | 1 | 0.730 0.458 0.464 | 13 | 10.058 | +2.942 | 9.52 | 1.31 |
| Ta11 | 1 | 0.950 0.902 0.866 | 13 | 10.039 | +2.961 | 9.33 | 1.31 |
| Ta12 | 1 | 0.658 0.810 0.594 | 13 | 10.059 | +2.941 | 9.54 | 1.32 |
| Au1 | 1 | 0.567 0.126 0.611 | 19 | 18.558 | +0.442 | 24.50 | 1.80 |
| Au2 | 1 | 0.436 0.876 0.389 | 19 | 18.560 | +0.440 | 24.74 | 1.81 |
| Au3 | 1 | 0.217 0.891 0.569 | 19 | 18.540 | +0.460 | 26.13 | 1.84 |
| Au4 | 1 | 0.785 0.113 0.432 | 19 | 18.532 | +0.468 | 25.82 | 1.83 |
| O1 | 1 | 0.899 0.052 0.991 | 6 | 7.306 | -1.306 | 14.28 | 1.51 |
| O2 | 1 | 0.909 0.426 0.826 | 6 | 7.176 | -1.176 | 19.75 | 1.68 |
| O3 | 1 | 0.868 0.493 0.594 | 6 | 7.194 | -1.194 | 14.85 | 1.52 |
| O4 | 1 | 0.992 0.737 0.791 | 6 | 7.203 | -1.203 | 15.08 | 1.53 |
| O5 | 1 | 0.577 0.958 0.686 | 6 | 7.197 | -1.197 | 12.77 | 1.45 |
| O6 | 1 | 0.770 0.331 0.153 | 6 | 7.239 | -1.239 | 14.50 | 1.51 |
| O7 | 1 | 0.762 0.749 0.926 | 6 | 7.243 | -1.243 | 13.27 | 1.47 |
| O8 | 1 | 0.547 0.283 0.528 | 6 | 7.194 | -1.194 | 12.06 | 1.42 |
| O9 | 1 | 0.444 0.134 0.088 | 6 | 7.211 | -1.211 | 14.16 | 1.50 |
| O10 | 1 | 0.371 0.992 0.851 | 6 | 7.210 | -1.210 | 14.24 | 1.50 |
| O11 | 1 | 0.487 0.326 0.922 | 6 | 7.161 | -1.161 | 19.46 | 1.67 |
| O12 | 1 | 0.462 0.663 0.673 | 6 | 7.309 | -1.309 | 13.41 | 1.47 |
| O13 | 1 | 0.539 0.339 0.325 | 6 | 7.309 | -1.309 | 14.12 | 1.50 |
| O14 | 1 | 0.517 0.672 0.085 | 6 | 7.161 | -1.161 | 20.15 | 1.69 |
| O15 | 1 | 0.555 0.864 0.914 | 6 | 7.216 | -1.216 | 14.42 | 1.51 |
| O16 | 1 | 0.629 0.006 0.151 | 6 | 7.210 | -1.210 | 14.04 | 1.50 |
| O17 | 1 | 0.240 0.253 0.078 | 6 | 7.248 | -1.248 | 13.69 | 1.48 |
| O18 | 1 | 0.456 0.717 0.468 | 6 | 7.195 | -1.195 | 12.56 | 1.44 |
| O19 | 1 | 0.426 0.045 0.316 | 6 | 7.195 | -1.195 | 12.35 | 1.43 |
| O20 | 1 | 0.230 0.663 0.842 | 6 | 7.238 | -1.238 | 14.21 | 1.50 |
| O21 | 1 | 0.135 0.512 0.404 | 6 | 7.194 | -1.194 | 14.92 | 1.53 |
| O22 | 1 | 0.006 0.258 0.216 | 6 | 7.198 | -1.198 | 14.92 | 1.53 |
| O23 | 1 | 0.089 0.560 0.168 | 6 | 7.175 | -1.175 | 19.11 | 1.66 |
| O24 | 1 | 0.102 0.950 0.010 | 6 | 7.305 | -1.305 | 13.64 | 1.48 |
| O25 | 1 | 0.228 0.724 0.637 | 6 | 7.231 | -1.231 | 11.06 | 1.38 |
| O26 | 1 | 0.216 0.058 0.498 | 6 | 7.116 | -1.116 | 14.50 | 1.51 |
| O27 | 1 | 0.180 0.108 0.273 | 6 | 7.234 | -1.234 | 15.98 | 1.56 |
| O28 | 1 | 0.319 0.377 0.473 | 6 | 7.224 | -1.224 | 16.20 | 1.57 |
| O29 | 1 | 0.879 0.565 0.359 | 6 | 7.229 | -1.229 | 16.17 | 1.57 |
| O30 | 1 | 0.141 0.094 0.838 | 6 | 7.264 | -1.264 | 16.09 | 1.57 |
| O31 | 1 | 0.121 0.435 0.636 | 6 | 7.227 | -1.227 | 15.86 | 1.56 |
| O32 | 1 | 0.860 0.906 0.163 | 6 | 7.259 | -1.259 | 16.08 | 1.57 |
| O33 | 1 | 0.820 0.888 0.727 | 6 | 7.234 | -1.234 | 16.17 | 1.57 |
| O34 | 1 | 0.684 0.626 0.524 | 6 | 7.222 | -1.222 | 16.20 | 1.57 |
| O35 | 1 | 0.787 0.947 0.504 | 6 | 7.114 | -1.114 | 14.39 | 1.51 |
| O36 | 1 | 0.773 0.278 0.363 | 6 | 7.234 | -1.234 | 10.91 | 1.38 |

For an error bar the charges were found again in r²SCAN with lighter settings: 500 eV, a 1×1×1 mesh, a grid of 120×120×144 points and no rVV10.

```
* Integrated atomic properties
# Integrable properties 1 to 4
# Id   cp   ncp   Name  Z   mult     Volume            Pop             Lap          electrons
  1    1    1      O    8   --   9.63062709E+01  9.27640181E+00 -2.39549611E+00  7.30606814E+00
  2    2    2      O    8   --   1.32862738E+02  9.38961428E+00 -5.35814115E+01  7.17451991E+00
  3    3    3      O    8   --   1.00040959E+02  9.19224674E+00 -1.10839284E+01  7.19167825E+00
  4    4    4      O    8   --   1.01872388E+02  9.19510655E+00 -1.15085099E+01  7.20139174E+00
  5    5    5      O    8   --   8.62558262E+01  9.24713560E+00 -8.34478138E+01  7.19892820E+00
  6    6    6      O    8   --   9.75305828E+01  9.22574348E+00  1.42641316E-01  7.23691743E+00
  7    7    7      O    8   --   8.94476945E+01  9.21344967E+00 -3.10935205E+00  7.24263593E+00
  8    8    8      O    8   --   8.12977928E+01  9.27524109E+00 -6.53139544E+01  7.19398531E+00
  9    9    9      O    8   --   9.53886633E+01  9.18639342E+00 -1.58343131E+01  7.20832526E+00
  10   10   10     O    8   --   9.60441676E+01  9.15982917E+00 -5.33418385E+00  7.20876141E+00
  11   11   11     O    8   --   1.31379115E+02  9.15219117E+00 -1.11785565E+01  7.15941871E+00
  12   12   12     O    8   --   9.04780804E+01  9.30112796E+00  4.13603469E+01  7.30969315E+00
  13   13   13     O    8   --   9.51831766E+01  9.31939470E+00 -3.84967988E+00  7.31032597E+00
  14   14   14     O    8   --   1.35980580E+02  9.14740959E+00  4.01313403E+00  7.15976789E+00
  15   15   15     O    8   --   9.71487118E+01  9.18241561E+00  8.48668280E+00  7.21419529E+00
  16   16   16     O    8   --   9.46579723E+01  9.18532743E+00 -8.66549732E+00  7.20802862E+00
  17   17   17     O    8   --   9.22467269E+01  9.21318074E+00  2.15489825E+00  7.24724903E+00
  18   18   18     O    8   --   8.46780256E+01  9.16295648E+00 -4.37462379E+00  7.19562792E+00
  19   19   19     O    8   --   8.34039257E+01  9.15019053E+00 -7.22336406E+00  7.19622942E+00
  20   20   20     O    8   --   9.56754626E+01  9.20411714E+00 -1.26120274E-01  7.23576217E+00
  21   21   21     O    8   --   1.00500136E+02  9.23296607E+00 -3.21753554E+00  7.19211010E+00
  22   22   22     O    8   --   1.00761152E+02  9.28707631E+00 -1.65035089E+01  7.19640827E+00
  23   23   23     O    8   --   1.28669624E+02  9.16634064E+00  1.00202252E+00  7.17286517E+00
  24   24   24     O    8   --   9.19634006E+01  9.28034182E+00 -2.56823200E-02  7.30525559E+00
  25   25   25     O    8   --   7.46094371E+01  9.20316398E+00  9.44817209E+00  7.23319463E+00
  26   26   26     O    8   --   9.78694987E+01  9.21284319E+00  2.20606743E+01  7.11642726E+00
  27   27   27     O    8   --   1.07444801E+02  9.21792773E+00  4.87798518E-01  7.23141890E+00
  28   28   28     O    8   --   1.09383766E+02  9.32041151E+00  1.00443373E+00  7.22289463E+00
  29   29   29     O    8   --   1.09014693E+02  9.19980477E+00  3.13314029E+00  7.22767446E+00
  30   30   30     O    8   --   1.08302953E+02  9.23397152E+00 -2.85908898E+00  7.26319877E+00
  31   31   31     O    8   --   1.06908674E+02  9.17043469E+00 -9.12182728E-01  7.22567561E+00
  32   32   32     O    8   --   1.08157519E+02  9.19974728E+00  5.47638354E-01  7.25780536E+00
  33   33   33     O    8   --   1.08710710E+02  9.18592204E+00  1.11541425E+00  7.23202369E+00
  34   34   34     O    8   --   1.09365917E+02  9.22752649E+00  2.39056035E+01  7.22038247E+00
  35   35   35     O    8   --   9.71033796E+01  9.06024801E+00 -2.17761442E+00  7.11445601E+00
  36   36   36     O    8   --   7.36321841E+01  9.20209977E+00  4.78710313E-01  7.23598746E+00
  37   37   37     K    19  --   1.32132846E+02  1.73224827E+01  5.99208833E+00  8.13122628E+00
  38   38   38     K    19  --   1.42682934E+02  1.81633820E+01  1.00913195E+00  8.12403084E+00
  39   39   39     K    19  --   1.40923867E+02  1.86292657E+01 -4.30595840E+00  8.13633399E+00
  40   40   40     K    19  --   1.39907202E+02  1.73945444E+01 -5.55598545E-01  8.13631750E+00
  41   41   41     Rb   37  --   1.80553411E+02  3.46959443E+01 -3.03899558E-02  8.12348249E+00
  42   42   42     Rb   37  --   1.76524814E+02  1.10578695E+02 -2.31570712E+01  8.12816470E+00
  43   43   43     Rb   37  --   1.79079660E+02  3.59776524E+01  6.94913272E+00  8.12553216E+00
  44   44   44     Rb   37  --   1.61623828E+02  3.46501745E+01 -5.97824941E+00  8.13604255E+00
  45   45   45     Ta   73  --   6.61527122E+01  6.88626024E+01 -3.06508445E+00  1.01005051E+01
  46   46   46     Ta   73  --   6.33291757E+01  6.98030366E+01  6.60883894E+00  1.00795958E+01
  47   47   47     Ta   73  --   6.30691735E+01  7.15065765E+01  8.79095438E+00  1.00791409E+01
  48   48   48     Ta   73  --   6.57198976E+01  7.07429027E+01 -6.76843719E-01  1.01187262E+01
  49   49   49     Ta   73  --   6.61300053E+01  6.51522677E+01  1.06222869E+00  1.01224860E+01
  50   50   50     Ta   73  --   6.28267273E+01  6.57660234E+01 -1.55648901E+00  1.00422424E+01
  51   51   51     Ta   73  --   6.44084132E+01  6.57592380E+01  1.22179658E+01  1.00591230E+01
  52   52   52     Ta   73  --   6.57178752E+01  7.17966626E+01  1.72685431E+01  1.00991023E+01
  53   53   53     Ta   73  --   6.47421949E+01  6.91365807E+01  8.51395365E-01  1.00640163E+01
  54   54   54     Ta   73  --   6.44229480E+01  6.71593461E+01  6.19219001E+00  1.00610692E+01
  55   55   55     Ta   73  --   6.31566426E+01  6.99651026E+01 -3.45231322E-01  1.00416908E+01
  56   56   56     Ta   73  --   6.46769107E+01  6.55854204E+01  2.79182499E+00  1.00629699E+01
  57   57   57     Au   79  --   1.65141407E+02  2.55686126E+02  1.85040751E+02  1.85553478E+01
  58   58   58     Au   79  --   1.66602647E+02  8.45463038E+01  1.91519276E+01  1.85571196E+01
  59   59   59     Au   79  --   1.76198234E+02  1.08108223E+02 -4.59324984E+01  1.85379363E+01
  60   60   60     Au   79  --   1.74131307E+02  7.41836790E+01  5.05754849E+00  1.85305126E+01
------------------------------------------------------------------------------------------------
  Sum                            6.32013154E+03  1.96295253E+03 -6.63682442E-11  5.20000003E+02
```

critic2 took 5.5 s, reading the grids included, with 16 threads (Intel(R) Xeon(R) Processor).

Then they were found with those settings in the hybrid HSE06.

```
       N       E                     dE             d eps       ncg     rms          rms(c)
DAV:   1    -0.624526906579E+03   -0.62453E+03   -0.14905E+01   864   0.148E+01    0.298E+02
DAV:   2    -0.624712886781E+03   -0.18598E+00   -0.18036E+00  1168   0.501E+00    0.344E+02
DAV:   3    -0.624683363381E+03    0.29523E-01   -0.25998E-01  1168   0.201E+00    0.321E+02
DAV:   4    -0.624677852797E+03    0.55106E-02   -0.60998E-02  1072   0.842E-01    0.266E+02
DAV:   5    -0.624681621431E+03   -0.37686E-02   -0.24375E-02   928   0.496E-01    0.217E+02
DAV:   6    -0.624686238768E+03   -0.46173E-02   -0.93119E-03   672   0.347E-01    0.173E+02
DAV:   7    -0.624689946598E+03   -0.37078E-02   -0.55165E-03   576   0.349E-01    0.135E+02
DAV:   8    -0.624692708886E+03   -0.27623E-02   -0.48104E-03   560   0.329E-01    0.109E+02
DAV:   9    -0.624694684225E+03   -0.19753E-02   -0.29349E-03   448   0.336E-01    0.860E+01
DAV:  10    -0.624696177204E+03   -0.14930E-02   -0.41699E-03   496   0.297E-01    0.697E+01
DAV:  11    -0.624697053688E+03   -0.87648E-03   -0.12236E-03   400   0.271E-01    0.534E+01
DAV:  12    -0.624697847126E+03   -0.79344E-03   -0.34456E-03   448   0.246E-01    0.465E+01
DAV:  13    -0.624698352728E+03   -0.50560E-03   -0.84618E-04   400   0.230E-01    0.360E+01
DAV:  14    -0.624698738782E+03   -0.38605E-03   -0.13678E-03   432   0.210E-01
   1 F= -.62469874E+03 E0= -.62469874E+03  d E =-.280113E-49
```

```
* Integrated atomic properties
# Integrable properties 1 to 4
# Id   cp   ncp   Name  Z   mult     Volume            Pop             Lap          electrons
  1    1    1      O    8   --   9.62713076E+01  9.29215834E+00 -2.88839536E+00  7.32144571E+00
  2    2    2      O    8   --   1.33232324E+02  9.40556972E+00 -5.42160450E+01  7.19061059E+00
  3    3    3      O    8   --   1.00367580E+02  9.21198544E+00 -1.11680286E+01  7.21111677E+00
  4    4    4      O    8   --   1.02091782E+02  9.21374567E+00 -1.14764898E+01  7.21968795E+00
  5    5    5      O    8   --   8.65186453E+01  9.26708243E+00 -8.03467422E+01  7.21891343E+00
  6    6    6      O    8   --   9.75563853E+01  9.24247942E+00  1.59201909E-01  7.25331264E+00
  7    7    7      O    8   --   8.95052068E+01  9.23061354E+00 -3.14648278E+00  7.25931547E+00
  8    8    8      O    8   --   8.15522799E+01  9.29610309E+00 -6.38678926E+01  7.21483531E+00
  9    9    9      O    8   --   9.54717457E+01  9.20345131E+00 -1.61956211E+01  7.22496586E+00
  10   10   10     O    8   --   9.63120451E+01  9.17854269E+00 -5.76798707E+00  7.22713175E+00
  11   11   11     O    8   --   1.31613520E+02  9.16703157E+00 -1.09507722E+01  7.17415445E+00
  12   12   12     O    8   --   9.04818827E+01  9.31831031E+00  3.70294081E+01  7.32657737E+00
  13   13   13     O    8   --   9.51641802E+01  9.33649876E+00 -3.35108881E+00  7.32721356E+00
  14   14   14     O    8   --   1.36248531E+02  9.16246474E+00  4.14596337E+00  7.17470498E+00
  15   15   15     O    8   --   9.72469607E+01  9.19951105E+00  8.43623957E+00  7.23089263E+00
  16   16   16     O    8   --   9.49277175E+01  9.20421883E+00 -8.80347160E+00  7.22651171E+00
  17   17   17     O    8   --   9.22792786E+01  9.23001587E+00  2.01032446E+00  7.26363693E+00
  18   18   18     O    8   --   8.49292647E+01  9.18357275E+00 -3.84436982E+00  7.21639762E+00
  19   19   19     O    8   --   8.36594252E+01  9.17011343E+00 -8.01167416E+00  7.21617560E+00
  20   20   20     O    8   --   9.57271201E+01  9.22135688E+00  9.26822253E-03  7.25264407E+00
  21   21   21     O    8   --   1.00815776E+02  9.25250588E+00 -3.03701934E+00  7.21138547E+00
  22   22   22     O    8   --   1.00972295E+02  9.30550503E+00 -1.67437777E+01  7.21457702E+00
  23   23   23     O    8   --   1.29021696E+02  9.18212198E+00  1.06443244E+00  7.18868591E+00
  24   24   24     O    8   --   9.19509206E+01  9.29606814E+00  1.47456776E-02  7.32057952E+00
  25   25   25     O    8   --   7.48175102E+01  9.22229405E+00  7.87705278E+00  7.25207438E+00
  26   26   26     O    8   --   9.82769260E+01  9.23328002E+00  2.11030844E+01  7.13686284E+00
  27   27   27     O    8   --   1.07658817E+02  9.23636538E+00 -8.15835375E-01  7.24967012E+00
  28   28   28     O    8   --   1.09575307E+02  9.33855587E+00  1.12280171E+00  7.24089297E+00
  29   29   29     O    8   --   1.09165831E+02  9.21872985E+00  3.45276067E+00  7.24640104E+00
  30   30   30     O    8   --   1.08459212E+02  9.25195720E+00 -2.54601885E+00  7.28086780E+00
  31   31   31     O    8   --   1.07078688E+02  9.18950304E+00 -1.27322103E+00  7.24451029E+00
  32   32   32     O    8   --   1.08297644E+02  9.21772695E+00  6.25790567E-01  7.27549090E+00
  33   33   33     O    8   --   1.08945298E+02  9.20447069E+00  1.48738395E+00  7.25037559E+00
  34   34   34     O    8   --   1.09552976E+02  9.24587726E+00  2.35508450E+01  7.23847799E+00
  35   35   35     O    8   --   9.75029763E+01  9.08073470E+00  2.94069483E+00  7.13486909E+00
  36   36   36     O    8   --   7.38325255E+01  9.22083080E+00  1.32544934E-01  7.25452141E+00
  37   37   37     K    19  --   1.32343070E+02  1.73193937E+01  7.46199950E+00  8.12831561E+00
  38   38   38     K    19  --   1.43230371E+02  1.81606676E+01  8.57105773E-01  8.12159873E+00
  39   39   39     K    19  --   1.41362778E+02  1.86265540E+01 -4.30535466E+00  8.13427431E+00
  40   40   40     K    19  --   1.40297764E+02  1.73916782E+01  4.60576441E-01  8.13419896E+00
  41   41   41     Rb   37  --   1.80726718E+02  3.46933522E+01 -6.06088461E-01  8.12053490E+00
  42   42   42     Rb   37  --   1.76950778E+02  1.10577938E+02 -8.49481982E+00  8.12570662E+00
  43   43   43     Rb   37  --   1.79238190E+02  3.59750169E+01  7.07169080E+00  8.12256028E+00
  44   44   44     Rb   37  --   1.61737184E+02  3.46475680E+01 -6.08486968E+00  8.13321300E+00
  45   45   45     Ta   73  --   6.58233905E+01  6.88204837E+01 -2.21856854E+00  1.00584875E+01
  46   46   46     Ta   73  --   6.29927591E+01  6.97564552E+01  6.27934855E+00  1.00330180E+01
  47   47   47     Ta   73  --   6.27313268E+01  7.14600623E+01  8.44963682E+00  1.00325759E+01
  48   48   48     Ta   73  --   6.54167284E+01  7.07016149E+01 -5.13930525E-01  1.00773912E+01
  49   49   49     Ta   73  --   6.58183173E+01  6.51105403E+01  1.04787475E+00  1.00808608E+01
  50   50   50     Ta   73  --   6.24927142E+01  6.57205465E+01 -1.40479857E+00  9.99695689E+00
  51   51   51     Ta   73  --   6.40229172E+01  6.57114592E+01  1.21184337E+01  1.00115927E+01
  52   52   52     Ta   73  --   6.53992521E+01  7.17551894E+01  1.72698332E+01  1.00576311E+01
  53   53   53     Ta   73  --   6.43291581E+01  6.90875899E+01  1.28220843E+00  1.00151397E+01
  54   54   54     Ta   73  --   6.40304672E+01  6.71113837E+01  6.34535917E+00  1.00133551E+01
  55   55   55     Ta   73  --   6.28081968E+01  6.99193014E+01  3.65384730E-02  9.99602851E+00
  56   56   56     Ta   73  --   6.42631128E+01  6.55361554E+01  2.77324222E+00  1.00139453E+01
  57   57   57     Au   79  --   1.63847982E+02  2.55662797E+02  1.71150335E+02  1.85342178E+01
  58   58   58     Au   79  --   1.65288983E+02  8.45238496E+01  1.96316901E+01  1.85360799E+01
  59   59   59     Au   79  --   1.74979642E+02  1.08087770E+02 -5.18555900E+01  1.85195055E+01
  60   60   60     Au   79  --   1.72918155E+02  7.41643637E+01  6.53653817E+00  1.85123278E+01
------------------------------------------------------------------------------------------------
  Sum                            6.32013154E+03  1.96295308E+03  1.49125157E-11  5.20000003E+02
```

The error bar is the root of the sum of the squares of the two changes in each element's mean. It covers the settings and the choice between these two functionals, and not the choice of how to divide space.

| Element | First run (e) | Lighter settings (e) | HSE06 (e) | ± |
| --- | --- | --- | --- | --- |
| Rb | +0.870 | +0.872 | +0.874 | 0.003 |
| K | +0.867 | +0.868 | +0.870 | 0.003 |
| Ta | +2.927 | +2.922 | +2.968 | 0.045 |
| Au | +0.452 | +0.455 | +0.474 | 0.020 |
| O | -1.219 | -1.218 | -1.236 | 0.018 |

Hirshfeld's rule divides space otherwise. It shares the density at each point among the atoms in proportion to their free, neutral densities, and usually gives smaller charges. Here it was applied to the smooth valence density of the first run.

```
* Integrated atomic properties
# Integrable properties 1 to 4
# Id   cp   ncp   Name  Z   mult     Volume            Pop             Lap          electrons
  1    1    1      O    8   --   5.71087882E+01  8.33002433E+00 -2.56668101E+00  6.33059116E+00
  2    2    2      O    8   --   7.43435902E+01  8.36738045E+00 -2.00817777E+00  6.37273478E+00
  3    3    3      O    8   --   5.97025954E+01  8.53634230E+00 -2.36193810E+00  6.29765413E+00
  4    4    4      O    8   --   5.94099879E+01  8.33091019E+00 -2.37022671E+00  6.29284863E+00
  5    5    5      O    8   --   5.40891428E+01  8.31771749E+00 -2.35134306E+00  6.30862717E+00
  6    6    6      O    8   --   5.89545356E+01  8.33781155E+00 -2.37578466E+00  6.33289736E+00
  7    7    7      O    8   --   5.68467507E+01  8.35532413E+00 -2.36051883E+00  6.34630947E+00
  8    8    8      O    8   --   5.29877913E+01  8.40528316E+00 -2.33620593E+00  6.31938525E+00
  9    9    9      O    8   --   5.66661270E+01  8.30836144E+00 -2.40928543E+00  6.29416740E+00
  10   10   10     O    8   --   5.82546134E+01  8.30869815E+00 -2.37683534E+00  6.29922735E+00
  11   11   11     O    8   --   7.39759653E+01  8.52420293E+00 -2.00112893E+00  6.36746994E+00
  12   12   12     O    8   --   5.43968760E+01  8.32976407E+00 -2.62458629E+00  6.32308649E+00
  13   13   13     O    8   --   5.57712120E+01  8.31022619E+00 -2.62130911E+00  6.32165316E+00
  14   14   14     O    8   --   7.54434669E+01  8.36562342E+00 -1.96700362E+00  6.36628972E+00
  15   15   15     O    8   --   5.74345240E+01  8.28777796E+00 -2.40077406E+00  6.29704812E+00
  16   16   16     O    8   --   5.77626684E+01  8.32371161E+00 -2.37707148E+00  6.30049265E+00
  17   17   17     O    8   --   5.77993634E+01  8.35664532E+00 -2.37321629E+00  6.34694368E+00
  18   18   18     O    8   --   5.40666162E+01  8.30892594E+00 -2.32433713E+00  6.31757672E+00
  19   19   19     O    8   --   5.31839873E+01  8.31830501E+00 -2.34927816E+00  6.30952792E+00
  20   20   20     O    8   --   5.82867531E+01  8.32352196E+00 -2.37516816E+00  6.33391717E+00
  21   21   21     O    8   --   5.97677627E+01  8.29246910E+00 -2.33566270E+00  6.29630310E+00
  22   22   22     O    8   --   5.90038679E+01  8.34295933E+00 -2.37581759E+00  6.28960459E+00
  23   23   23     O    8   --   7.24202772E+01  8.38261120E+00 -2.01278546E+00  6.37467591E+00
  24   24   24     O    8   --   5.56610269E+01  8.38450374E+00 -2.58221880E+00  6.32928437E+00
  25   25   25     O    8   --   4.83856375E+01  8.27770457E+00 -2.51937592E+00  6.28691550E+00
  26   26   26     O    8   --   6.06449363E+01  8.33093047E+00 -1.97910057E+00  6.33346347E+00
  27   27   27     O    8   --   6.04870787E+01  8.32981531E+00 -2.42439080E+00  6.30670824E+00
  28   28   28     O    8   --   6.09059990E+01  8.32087225E+00 -2.43664481E+00  6.29544058E+00
  29   29   29     O    8   --   6.25850776E+01  8.32796236E+00 -2.32217603E+00  6.33420889E+00
  30   30   30     O    8   --   6.26380669E+01  8.35213227E+00 -2.35852660E+00  6.34976433E+00
  31   31   31     O    8   --   6.21452159E+01  8.32128161E+00 -2.31968212E+00  6.33370601E+00
  32   32   32     O    8   --   6.25812934E+01  8.33334289E+00 -2.35170000E+00  6.34662609E+00
  33   33   33     O    8   --   6.07626725E+01  8.37779000E+00 -2.42181478E+00  6.30586221E+00
  34   34   34     O    8   --   6.08025715E+01  8.30527748E+00 -2.42661399E+00  6.29548693E+00
  35   35   35     O    8   --   6.03773716E+01  8.33651016E+00 -1.97248635E+00  6.33291007E+00
  36   36   36     O    8   --   4.78539857E+01  8.29739005E+00 -2.53279028E+00  6.28462767E+00
  37   37   37     K    19  --   1.78627137E+02  1.81528090E+01  1.88021419E+00  8.69029711E+00
  38   38   38     K    19  --   1.93776210E+02  1.93765778E+01  1.87453873E+00  8.68213886E+00
  39   39   39     K    19  --   1.98774730E+02  1.83309853E+01  1.89726628E+00  8.70531457E+00
  40   40   40     K    19  --   1.97399498E+02  1.90462859E+01  1.89873925E+00  8.70663627E+00
  41   41   41     Rb   37  --   2.25088576E+02  3.52470694E+01  1.78930166E+00  8.61706181E+00
  42   42   42     Rb   37  --   2.18916642E+02  3.62048598E+01  1.98002905E+00  8.67106656E+00
  43   43   43     Rb   37  --   2.23482546E+02  3.52546883E+01  1.79027224E+00  8.62026297E+00
  44   44   44     Rb   37  --   2.03143556E+02  3.69006349E+01  1.99775786E+00  8.68073672E+00
  45   45   45     Ta   73  --   1.66107618E+02  7.11795635E+01  5.61969476E+00  1.23527820E+01
  46   46   46     Ta   73  --   1.47087208E+02  7.49764428E+01  5.68838433E+00  1.23573778E+01
  47   47   47     Ta   73  --   1.46109258E+02  7.14672151E+01  5.71167694E+00  1.23575900E+01
  48   48   48     Ta   73  --   1.63462583E+02  7.14520650E+01  5.52536232E+00  1.23638667E+01
  49   49   49     Ta   73  --   1.64278867E+02  7.94901077E+01  5.45219858E+00  1.23633365E+01
  50   50   50     Ta   73  --   1.53130132E+02  7.37341479E+01  5.66207660E+00  1.23217820E+01
  51   51   51     Ta   73  --   1.56138659E+02  7.05318522E+01  5.76661638E+00  1.23314387E+01
  52   52   52     Ta   73  --   1.65785082E+02  7.09419683E+01  5.60841000E+00  1.23532318E+01
  53   53   53     Ta   73  --   1.57752528E+02  6.99864701E+01  5.78668907E+00  1.23404348E+01
  54   54   54     Ta   73  --   1.56155005E+02  7.07128466E+01  5.77138185E+00  1.23323617E+01
  55   55   55     Ta   73  --   1.53987979E+02  8.47255931E+01  5.58245261E+00  1.23187064E+01
  56   56   56     Ta   73  --   1.57786006E+02  7.33898615E+01  5.77118612E+00  1.23402409E+01
  57   57   57     Au   79  --   1.58713041E+02  7.78140291E+01  3.03418121E-01  1.87362172E+01
  58   58   58     Au   79  --   1.59108011E+02  8.24369662E+01  2.99600557E-01  1.87367759E+01
  59   59   59     Au   79  --   1.66553822E+02  7.55250981E+01  3.17768908E-01  1.87252481E+01
  60   60   60     Au   79  --   1.65258645E+02  7.92983437E+01  3.27620471E-01  1.87210581E+01
------------------------------------------------------------------------------------------------
  Sum                            6.32013154E+03  1.71653659E+03 -3.57485819E-09  5.20000000E+02
```

critic2 took 25.6 s, reading the grids included, with 16 threads (AMD EPYC).

| Element | Valence | Mean N | Hirshfeld charge (e) | Bader charge (e) |
| --- | --- | --- | --- | --- |
| Rb | 9 | 8.647 | +0.353 | +0.870 |
| K | 9 | 8.696 | +0.304 | +0.867 |
| Ta | 13 | 12.344 | +0.656 | +2.927 |
| Au | 19 | 18.730 | +0.270 | +0.452 |
| O | 6 | 6.322 | -0.321 | -1.219 |

The nominal charges are oxidation states that were assumed with the composition, and not calculated, so they need not be this structure's. Against them the mean Bader charges are Rb +0.87 for +1 (87%), K +0.87 for +1 (87%), Ta +2.93 for +5 (59%), Au +0.45 for +1 (45%) and O -1.22 for -2 (61%).

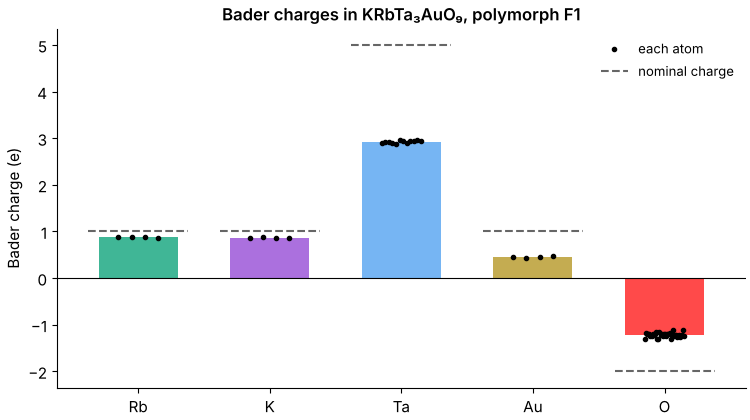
Ordering F1-8 (P1). The Bader charge of each atom (dots) and each element's mean (bars), with the assumed nominal charges (dashed).

Neighbours are pairs with no third atom in the sphere that they span, and within 1.2 times either atom's nearest distance, with each distance scaled by the two covalent radii. A contact with under a fifth of the density of the densest one between the same elements is left out, as is one whose line dips twice. Along each pair's straight line the density of all electrons was interpolated, and its least value found. That lies close to the bond critical point of an unbent bond. It is low where closed shells touch, and higher where electrons are shared. Its place divides the distance into two radii.

| Pair | Distance (Å) | In the cell | Least density (e/Å³) | First radius (Å) | Second radius (Å) |
| --- | --- | --- | --- | --- | --- |
| Ta4–O11 | 1.792 | 1 | 1.467 | 0.95 | 0.84 |
| Ta5–O14 | 1.795 | 1 | 1.455 | 0.95 | 0.84 |
| Ta8–O23 | 1.796 | 1 | 1.454 | 0.95 | 0.84 |
| Ta1–O2 | 1.802 | 1 | 1.428 | 0.96 | 0.85 |
| Ta12–O35 | 1.859 | 1 | 1.198 | 0.99 | 0.87 |
| Ta9–O26 | 1.861 | 1 | 1.194 | 0.99 | 0.87 |
| Ta3–O9 | 1.862 | 1 | 1.177 | 0.99 | 0.88 |
| Ta7–O21 | 1.865 | 1 | 1.174 | 0.99 | 0.88 |
| Ta2–O15 | 1.868 | 1 | 1.162 | 0.99 | 0.88 |
| Ta10–O3 | 1.868 | 1 | 1.163 | 0.99 | 0.88 |
| Ta2–O10 | 1.873 | 1 | 1.153 | 0.99 | 0.88 |
| Ta3–O16 | 1.875 | 1 | 1.145 | 0.99 | 0.88 |
| Ta6–O22 | 1.893 | 1 | 1.090 | 1.00 | 0.89 |
| Ta11–O4 | 1.901 | 1 | 1.067 | 1.01 | 0.89 |
| Ta3–O6 | 1.920 | 1 | 1.058 | 1.02 | 0.90 |
| Ta10–O34 | 1.920 | 1 | 1.018 | 1.02 | 0.90 |
| Ta7–O28 | 1.922 | 1 | 1.012 | 1.02 | 0.90 |
| Ta2–O20 | 1.923 | 1 | 1.048 | 1.02 | 0.90 |
| Ta7–O31 | 1.923 | 1 | 1.049 | 1.02 | 0.90 |
| Ta9–O27 | 1.924 | 1 | 1.016 | 1.02 | 0.90 |
| Ta10–O29 | 1.926 | 1 | 1.042 | 1.02 | 0.91 |
| Ta12–O33 | 1.928 | 1 | 1.008 | 1.02 | 0.91 |
| Ta8–O22 | 1.944 | 1 | 0.966 | 1.03 | 0.91 |
| Ta1–O4 | 1.950 | 1 | 0.952 | 1.03 | 0.92 |
| Ta11–O7 | 1.958 | 1 | 0.962 | 1.04 | 0.92 |
| Ta6–O17 | 1.964 | 1 | 0.950 | 1.04 | 0.92 |
| Ta5–O32 | 1.968 | 1 | 0.937 | 1.04 | 0.92 |
| Ta12–O34 | 1.968 | 1 | 0.906 | 1.04 | 0.92 |
| Ta5–O7 | 1.970 | 1 | 0.933 | 1.04 | 0.93 |
| Ta9–O28 | 1.970 | 1 | 0.903 | 1.04 | 0.93 |
| Ta4–O30 | 1.975 | 1 | 0.919 | 1.03 | 0.95 |
| Ta11–O33 | 1.976 | 1 | 0.888 | 1.05 | 0.93 |
| Ta4–O17 | 1.978 | 1 | 0.914 | 1.03 | 0.95 |
| Ta6–O27 | 1.978 | 1 | 0.883 | 1.05 | 0.93 |
| Ta8–O21 | 1.978 | 1 | 0.875 | 1.05 | 0.93 |
| Ta1–O3 | 1.980 | 1 | 0.873 | 1.05 | 0.93 |
| Ta5–O16 | 1.986 | 1 | 0.860 | 1.05 | 0.93 |
| Ta4–O10 | 1.994 | 1 | 0.843 | 1.06 | 0.94 |
| Ta1–O20 | 2.000 | 1 | 0.860 | 1.04 | 0.96 |
| Ta6–O32 | 2.002 | 1 | 0.862 | 1.04 | 0.96 |
| Ta11–O30 | 2.005 | 1 | 0.859 | 1.06 | 0.94 |
| Ta8–O6 | 2.007 | 1 | 0.846 | 1.04 | 0.96 |
| Ta1–O31 | 2.010 | 1 | 0.841 | 1.05 | 0.96 |
| Ta8–O29 | 2.010 | 1 | 0.840 | 1.05 | 0.96 |
| Ta4–O9 | 2.012 | 1 | 0.810 | 1.05 | 0.97 |
| Ta5–O15 | 2.029 | 1 | 0.777 | 1.06 | 0.97 |
| Ta11–O24 | 2.029 | 1 | 0.820 | 1.06 | 0.97 |
| Ta6–O1 | 2.033 | 1 | 0.813 | 1.06 | 0.98 |
| Ta10–O8 | 2.060 | 1 | 0.753 | 1.07 | 0.99 |
| Ta9–O19 | 2.063 | 1 | 0.750 | 1.07 | 0.99 |
| Ta7–O18 | 2.067 | 1 | 0.741 | 1.07 | 0.99 |
| Ta12–O5 | 2.071 | 1 | 0.736 | 1.08 | 0.99 |
| Ta6–O24 | 2.073 | 1 | 0.736 | 1.08 | 1.00 |
| Ta3–O19 | 2.076 | 1 | 0.718 | 1.08 | 1.00 |
| Ta2–O5 | 2.078 | 1 | 0.715 | 1.08 | 1.00 |
| Ta11–O1 | 2.085 | 1 | 0.719 | 1.08 | 1.00 |
| Ta12–O12 | 2.098 | 1 | 0.687 | 1.09 | 1.01 |
| Ta9–O8 | 2.099 | 1 | 0.688 | 1.09 | 1.01 |
| Ta12–O18 | 2.102 | 1 | 0.684 | 1.09 | 1.01 |
| Ta7–O12 | 2.107 | 1 | 0.670 | 1.10 | 1.01 |
| Ta9–O13 | 2.107 | 1 | 0.673 | 1.10 | 1.01 |
| Ta10–O13 | 2.114 | 1 | 0.660 | 1.10 | 1.01 |
| Ta2–O12 | 2.116 | 1 | 0.652 | 1.10 | 1.02 |
| Ta3–O13 | 2.121 | 1 | 0.646 | 1.10 | 1.02 |
| Ta10–O36 | 2.135 | 1 | 0.626 | 1.11 | 1.02 |
| Ta7–O25 | 2.138 | 1 | 0.622 | 1.11 | 1.03 |
| Ta3–O36 | 2.148 | 1 | 0.609 | 1.12 | 1.03 |
| Ta2–O25 | 2.156 | 1 | 0.599 | 1.12 | 1.03 |
| Ta8–O36 | 2.311 | 1 | 0.406 | 1.20 | 1.11 |
| Ta1–O25 | 2.341 | 1 | 0.378 | 1.19 | 1.15 |
| Ta4–O24 | 2.341 | 1 | 0.383 | 1.22 | 1.12 |
| Ta5–O1 | 2.377 | 1 | 0.353 | 1.21 | 1.16 |
| Au4–O35 | 2.005 | 1 | 0.830 | 1.06 | 0.94 |
| Au3–O26 | 2.009 | 1 | 0.823 | 1.06 | 0.94 |
| Au3–O25 | 2.022 | 1 | 0.809 | 1.07 | 0.95 |
| Au4–O36 | 2.023 | 1 | 0.806 | 1.07 | 0.95 |
| Au2–O18 | 2.070 | 1 | 0.723 | 1.10 | 0.97 |
| Au2–O19 | 2.072 | 1 | 0.714 | 1.10 | 0.97 |
| Au1–O5 | 2.078 | 1 | 0.705 | 1.10 | 0.98 |
| Au1–O8 | 2.079 | 1 | 0.709 | 1.10 | 0.98 |
| Au1–Au4 | 2.957 | 1 | 0.239 | 1.48 | 1.48 |
| Au1–Au2 | 2.960 | 1 | 0.234 | 1.48 | 1.48 |
| Au2–Au3 | 2.975 | 1 | 0.231 | 1.49 | 1.49 |
| Au1–Au3 | 2.980 | 1 | 0.228 | 1.49 | 1.49 |
| Au2–Au4 | 2.981 | 1 | 0.227 | 1.49 | 1.49 |
| Rb4–O23 | 2.662 | 1 | 0.170 | 1.41 | 1.25 |
| Rb2–O11 | 2.687 | 1 | 0.159 | 1.42 | 1.26 |
| Rb3–O17 | 2.697 | 1 | 0.162 | 1.43 | 1.27 |
| Rb1–O7 | 2.704 | 1 | 0.159 | 1.43 | 1.27 |
| Rb2–O7 | 2.745 | 1 | 0.142 | 1.45 | 1.29 |
| Rb1–O6 | 2.746 | 1 | 0.143 | 1.46 | 1.29 |
| Rb3–O20 | 2.754 | 1 | 0.141 | 1.46 | 1.29 |
| Rb4–O24 | 2.790 | 1 | 0.128 | 1.48 | 1.31 |
| Rb2–O8 | 2.814 | 1 | 0.128 | 1.49 | 1.32 |
| Rb2–O12 | 2.818 | 1 | 0.122 | 1.49 | 1.32 |
| Rb4–O19 | 2.949 | 1 | 0.097 | 1.56 | 1.39 |
| K4–O31 | 2.602 | 1 | 0.148 | 1.33 | 1.27 |
| K3–O29 | 2.605 | 1 | 0.147 | 1.33 | 1.28 |
| K3–O32 | 2.614 | 1 | 0.145 | 1.33 | 1.28 |
| K4–O30 | 2.617 | 1 | 0.145 | 1.33 | 1.28 |
| K3–O35 | 2.638 | 1 | 0.137 | 1.35 | 1.29 |
| K4–O26 | 2.642 | 1 | 0.135 | 1.35 | 1.29 |
| K2–O14 | 2.643 | 1 | 0.135 | 1.35 | 1.30 |
| K4–O35 | 2.659 | 1 | 0.134 | 1.36 | 1.30 |
| K2–O17 | 2.669 | 1 | 0.129 | 1.36 | 1.31 |
| K3–O26 | 2.678 | 1 | 0.129 | 1.37 | 1.31 |
| K1–O1 | 2.748 | 1 | 0.107 | 1.40 | 1.35 |
| K2–O18 | 2.787 | 1 | 0.103 | 1.42 | 1.37 |
| K2–O13 | 2.796 | 1 | 0.097 | 1.43 | 1.37 |
| K3–O27 | 2.831 | 1 | 0.092 | 1.44 | 1.39 |
| K4–O33 | 2.851 | 1 | 0.088 | 1.45 | 1.40 |
| Rb3–Rb4 | 3.488 | 1 | 0.042 | 1.74 | 1.74 |
| Rb1–Rb2 | 3.733 | 1 | 0.027 | 1.87 | 1.87 |
| Rb1–Rb4 | 3.869 | 1 | 0.020 | 1.93 | 1.93 |
| Rb2–Rb3 | 4.297 | 1 | 0.009 | 2.15 | 2.15 |
| K1–Rb1 | 3.487 | 1 | 0.030 | 1.67 | 1.81 |
| K2–Rb3 | 3.726 | 1 | 0.022 | 1.79 | 1.94 |
| K4–Rb3 | 3.822 | 1 | 0.016 | 1.83 | 1.99 |
| K1–Rb3 | 3.888 | 1 | 0.015 | 1.87 | 2.02 |
| K3–Rb1 | 3.894 | 1 | 0.014 | 1.87 | 2.02 |

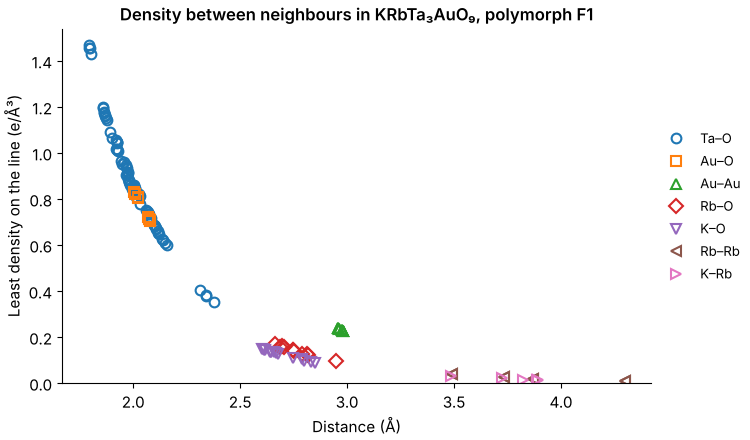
Ordering F1-8 (P1). The least electron density on the straight line between each pair of neighbours, against their distance.

This is the density in e/Å³ along the densest contact of each pair of elements, against the share of the way from the first atom to the second.

| Share | Ta–O, 1.79 Å | Au–O, 2.01 Å | Au–Au, 2.96 Å | Rb–O, 2.66 Å | K–O, 2.60 Å | Rb–Rb, 3.49 Å | K–Rb, 3.49 Å |
| --- | --- | --- | --- | --- | --- | --- | --- |
| 0.15 | 137 | 81 | 17.6 | 13.3 | 5.13 | 4.18 | 3.62 |
| 0.20 | 43.4 | 24.5 | 7.42 | 3.94 | 3.61 | 2.05 | 1.93 |
| 0.25 | 16.7 | 12.2 | 3.19 | 2.26 | 2.32 | 1.07 | 0.839 |
| 0.30 | 8.54 | 6.53 | 1.45 | 1.4 | 1.29 | 0.505 | 0.339 |
| 0.35 | 4.89 | 3.43 | 0.718 | 0.816 | 0.674 | 0.227 | 0.136 |
| 0.40 | 2.95 | 1.88 | 0.404 | 0.46 | 0.351 | 0.104 | 0.0591 |
| 0.45 | 1.96 | 1.16 | 0.274 | 0.267 | 0.201 | 0.0542 | 0.0332 |
| 0.50 | 1.53 | 0.873 | 0.239 | 0.182 | 0.15 | 0.0416 | 0.0314 |
| 0.55 | 1.48 | 0.842 | 0.277 | 0.175 | 0.167 | 0.0554 | 0.0495 |
| 0.60 | 1.73 | 1 | 0.409 | 0.24 | 0.25 | 0.107 | 0.102 |
| 0.65 | 2.22 | 1.36 | 0.725 | 0.399 | 0.426 | 0.232 | 0.226 |
| 0.70 | 3 | 1.98 | 1.45 | 0.729 | 0.78 | 0.512 | 0.505 |
| 0.75 | 4.14 | 2.96 | 3.19 | 1.39 | 1.47 | 1.08 | 1.07 |
| 0.80 | 5.62 | 4.35 | 7.39 | 2.63 | 2.73 | 2.06 | 2.06 |
| 0.85 | 7.58 | 6.12 | 17.6 | 4.72 | 4.8 | 4.18 | 4.18 |

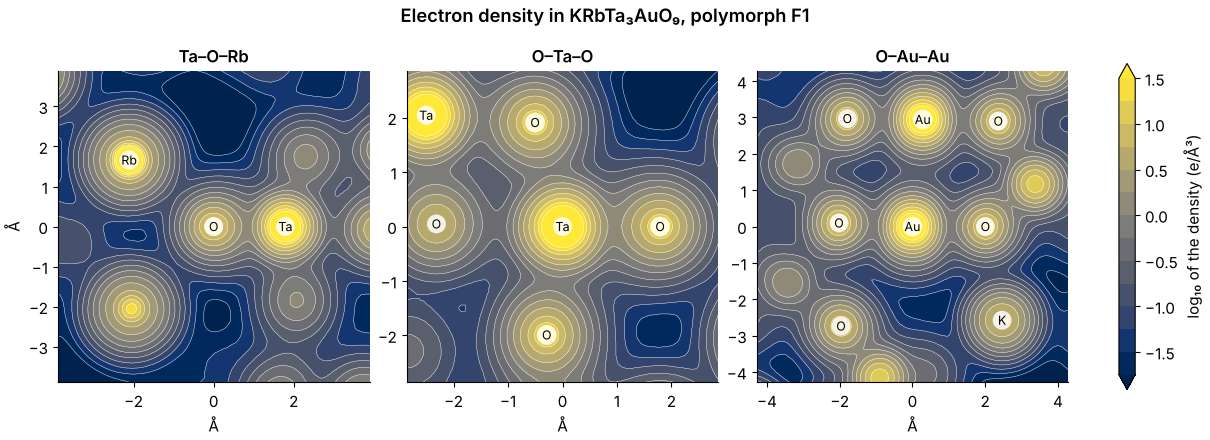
Ordering F1-8 (P1). The density of all electrons in planes through Ta–O–Rb, O–Ta–O and O–Au–Au, with contours a quarter of a decade apart. Atoms within 0.35 Å of a plane are labelled.

The electron localisation function, ELF, is near 1 where electrons pair, 0.5 in a uniform gas, and near 0 between closed shells. It was found from the smooth valence orbitals on a grid of 60×60×70 points, so it is only qualitative near a nucleus, and means nothing inside the cores. These are its values along the same lines.

| Share | Ta–O | Au–O | Au–Au | Rb–O | K–O | Rb–Rb | K–Rb |
| --- | --- | --- | --- | --- | --- | --- | --- |
| 0.25 | 0.83 | 0.60 | 0.54 | 0.88 | 0.87 | 0.89 | 0.84 |
| 0.30 | 0.80 | 0.53 | 0.46 | 0.88 | 0.85 | 0.83 | 0.72 |
| 0.35 | 0.71 | 0.41 | 0.37 | 0.82 | 0.73 | 0.64 | 0.35 |
| 0.40 | 0.54 | 0.29 | 0.27 | 0.63 | 0.42 | 0.26 | 0.06 |
| 0.45 | 0.36 | 0.19 | 0.18 | 0.26 | 0.12 | 0.03 | 0.01 |
| 0.50 | 0.30 | 0.17 | 0.15 | 0.07 | 0.03 | 0.01 | 0.01 |
| 0.55 | 0.40 | 0.29 | 0.20 | 0.06 | 0.10 | 0.03 | 0.05 |
| 0.60 | 0.60 | 0.53 | 0.29 | 0.24 | 0.34 | 0.27 | 0.32 |
| 0.65 | 0.76 | 0.74 | 0.38 | 0.60 | 0.67 | 0.64 | 0.67 |
| 0.70 | 0.81 | 0.82 | 0.46 | 0.81 | 0.82 | 0.83 | 0.83 |
| 0.75 | 0.79 | 0.81 | 0.54 | 0.87 | 0.86 | 0.89 | 0.89 |

| Pair | Mean ELF where the density is least |
| --- | --- |
| Ta–O | 0.26 |
| Au–O | 0.22 |
| Au–Au | 0.14 |
| Rb–O | 0.05 |
| K–O | 0.03 |
| Rb–Rb | 0.01 |
| K–Rb | 0.01 |

Its maxima above 0.6 that lie over 0.45 Å from every nucleus mark bonding pairs, lone pairs, or the closed outer shell of an anion or a cation. One this close to a heavy atom can lie inside its core. In a void with almost no density the function is unreliable. Those over 0.5 Å beyond the nearest atom's covalent radius aren't listed. This is the highest beside each site.

| Nearest site | ELF | Fractional position | Distance (Å) | Next nearest | Its distance (Å) |
| --- | --- | --- | --- | --- | --- |
| Rb4 | 0.90 | 0.300 0.867 0.043 | 0.77 | O9 | 2.28 |
| Rb2 | 0.90 | 0.550 0.517 0.800 | 0.75 | O7 | 2.39 |
| Rb3 | 0.90 | 0.200 0.517 0.971 | 0.78 | O20 | 2.23 |
| Rb1 | 0.90 | 0.800 0.483 0.014 | 0.75 | O6 | 2.37 |
| O11 | 0.88 | 0.550 0.383 0.914 | 0.63 | Rb2 | 2.29 |
| K4 | 0.88 | 0.050 0.083 0.643 | 0.66 | O26 | 2.36 |
| O14 | 0.88 | 0.467 0.617 0.100 | 0.60 | K2 | 2.15 |
| K3 | 0.88 | 0.950 0.917 0.357 | 0.65 | O35 | 2.37 |
| O2 | 0.88 | 0.867 0.383 0.857 | 0.61 | K1 | 2.08 |
| K2 | 0.88 | 0.433 0.483 0.200 | 0.68 | O17 | 2.30 |
| O23 | 0.88 | 0.117 0.583 0.129 | 0.56 | Rb4 | 2.22 |
| K1 | 0.88 | 0.783 0.167 0.886 | 0.68 | O1 | 2.40 |
| O25 | 0.87 | 0.167 0.683 0.657 | 0.61 | Ta1 | 1.75 |
| O36 | 0.87 | 0.833 0.317 0.343 | 0.60 | Ta8 | 1.73 |
| Ta7 | 0.87 | 0.250 0.583 0.543 | 0.51 | O25 | 1.68 |
| Ta2 | 0.87 | 0.400 0.833 0.829 | 0.48 | O15 | 1.64 |
| Ta3 | 0.87 | 0.600 0.167 0.171 | 0.48 | O9 | 1.63 |
| Ta4 | 0.87 | 0.367 0.183 0.986 | 0.48 | O9 | 1.66 |
| Ta5 | 0.87 | 0.700 0.817 0.057 | 0.48 | O32 | 1.70 |
| Ta10 | 0.87 | 0.750 0.417 0.457 | 0.52 | O36 | 1.67 |
| Ta8 | 0.87 | 0.000 0.417 0.243 | 0.46 | O22 | 1.57 |
| O13 | 0.87 | 0.533 0.383 0.300 | 0.59 | K2 | 2.26 |
| Ta1 | 0.87 | 0.017 0.583 0.771 | 0.49 | O4 | 1.62 |
| Ta9 | 0.87 | 0.300 0.200 0.414 | 0.47 | O28 | 1.67 |
| O7 | 0.87 | 0.733 0.683 0.900 | 0.59 | Rb2 | 2.21 |
| Ta12 | 0.86 | 0.700 0.800 0.586 | 0.46 | O34 | 1.66 |
| O12 | 0.86 | 0.483 0.633 0.700 | 0.57 | Rb2 | 2.27 |
| O19 | 0.86 | 0.383 0.000 0.271 | 0.60 | Ta3 | 2.15 |
| O32 | 0.86 | 0.850 0.867 0.200 | 0.61 | K3 | 2.08 |
| O18 | 0.86 | 0.450 0.667 0.429 | 0.58 | Ta7 | 2.12 |
| O30 | 0.86 | 0.150 0.133 0.800 | 0.63 | K4 | 2.07 |
| O17 | 0.86 | 0.267 0.317 0.100 | 0.56 | K2 | 2.18 |
| O6 | 0.86 | 0.767 0.333 0.100 | 0.63 | K1 | 2.29 |
| O1 | 0.86 | 0.867 0.083 0.971 | 0.60 | K1 | 2.15 |
| O8 | 0.86 | 0.550 0.333 0.571 | 0.62 | Ta10 | 2.15 |
| O24 | 0.86 | 0.133 0.917 0.029 | 0.61 | Rb4 | 2.18 |
| O5 | 0.86 | 0.617 0.000 0.729 | 0.57 | Ta2 | 2.15 |
| O26 | 0.86 | 0.150 0.050 0.500 | 0.60 | Ta9 | 2.18 |
| Ta11 | 0.86 | 0.950 0.950 0.886 | 0.49 | O1 | 1.64 |
| O29 | 0.86 | 0.917 0.633 0.357 | 0.61 | K3 | 2.04 |
| O31 | 0.86 | 0.083 0.367 0.629 | 0.58 | K4 | 2.08 |
| O20 | 0.86 | 0.217 0.633 0.886 | 0.62 | Rb3 | 2.22 |
| Ta6 | 0.86 | 0.050 0.050 0.114 | 0.49 | O24 | 1.63 |
| O35 | 0.86 | 0.850 0.950 0.500 | 0.59 | Ta12 | 2.16 |
| O16 | 0.85 | 0.650 0.967 0.171 | 0.60 | Ta5 | 1.74 |
| O21 | 0.85 | 0.133 0.550 0.371 | 0.59 | Ta8 | 1.70 |
| O10 | 0.85 | 0.350 0.033 0.843 | 0.55 | Ta4 | 1.65 |
| O15 | 0.85 | 0.617 0.883 0.943 | 0.60 | Ta5 | 1.54 |
| O3 | 0.85 | 0.883 0.467 0.629 | 0.57 | Ta1 | 1.58 |
| O9 | 0.85 | 0.383 0.117 0.057 | 0.61 | Ta4 | 1.50 |
| O22 | 0.85 | 0.017 0.217 0.243 | 0.61 | Ta6 | 1.67 |
| O4 | 0.85 | 0.000 0.783 0.757 | 0.64 | Ta11 | 1.76 |
| O27 | 0.84 | 0.183 0.067 0.300 | 0.58 | Ta9 | 1.71 |
| O33 | 0.84 | 0.817 0.933 0.700 | 0.61 | Ta12 | 1.70 |
| O28 | 0.84 | 0.350 0.350 0.500 | 0.60 | Ta9 | 1.70 |
| O34 | 0.84 | 0.650 0.650 0.500 | 0.58 | Ta12 | 1.70 |
| Au3 | 0.65 | 0.183 0.917 0.571 | 0.50 | O26 | 1.70 |
| Au4 | 0.65 | 0.833 0.167 0.429 | 0.52 | O36 | 1.76 |
| Au2 | 0.64 | 0.400 0.817 0.386 | 0.52 | O18 | 1.76 |
| Au1 | 0.64 | 0.600 0.183 0.614 | 0.50 | O8 | 1.77 |

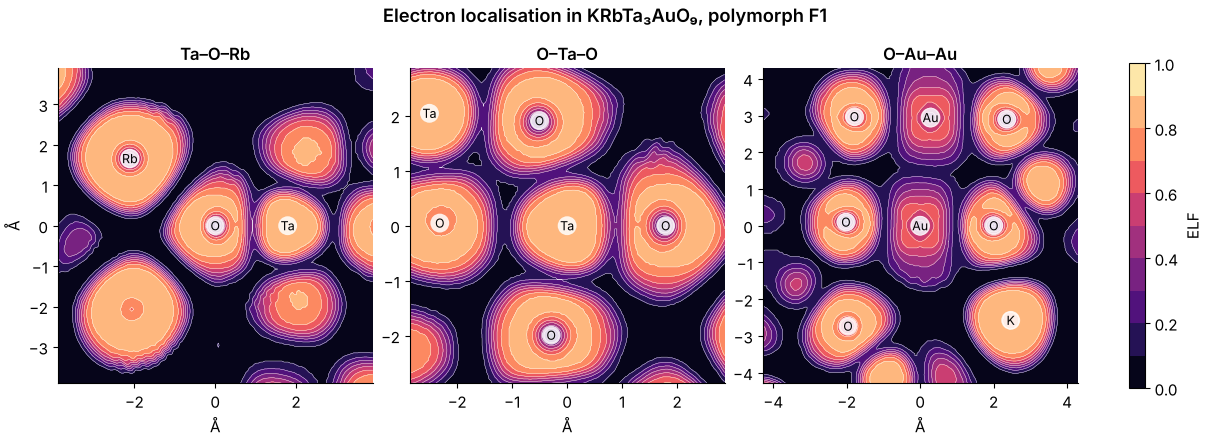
Ordering F1-8 (P1). The electron localisation function of the valence electrons in planes through Ta–O–Rb, O–Ta–O and O–Au–Au. Atoms within 0.35 Å of a plane are labelled, and values inside their cores mean nothing. Any specks or ragged edges where the density is low are numerical noise.

VASP averages an electron's electrostatic energy in the smooth density over a small sphere round each nucleus. Between atoms of one element, a lower energy tends to bind the core electrons more tightly. It isn't a core level, which also feels exchange and correlation, and the true shape of the atom's own shells inside its sphere. So calculated core levels can split by more or less. These are VASP's values in eV, with the atoms in order of atomic number.

```
 average (electrostatic) potential at core
       1-119.2598       2-119.2479       3-119.8915       4-119.6954       5-120.0497
       6-119.6055       7-119.3277       8-119.9543       9-119.7894      10-119.7549
      11-119.0176      12-119.8621      13-119.8263      14-119.0314      15-119.7789
      16-119.7446      17-119.3158      18-119.9715      19-120.0221      20-119.6164
      21-119.9007      22-119.7087      23-119.2090      24-119.2970      25-120.0894
      26-120.1647      27-119.8579      28-120.1397      29-119.7044      30-119.4009
      31-119.6946      32-119.4095      33-119.8879      34-120.1461      35-120.1971
      36-120.1455      37 -81.2904      38 -81.2834      39 -81.2101      40 -81.2230
      41 -56.2038      42 -55.8458      43 -56.1939      44 -55.7575      45 -96.6627
      46 -96.9825      47 -96.9573      48 -96.4318      49 -96.4376      50 -96.9315
      51 -97.2084      52 -96.6169      53 -97.2542      54 -97.2110      55 -96.9670
      56 -97.2824      57 -94.4199      58 -94.4255      59 -94.4644      60 -94.4658
```

| Site | Energy at the core (eV) | Below the element's mean (eV) | Madelung potential of the Bader charges (V) | Of the nominal charges (V) |
| --- | --- | --- | --- | --- |
| K1 | -81.290 | +0.04 | -8.82 | -12.76 |
| K2 | -81.283 | +0.03 | -8.95 | -12.65 |
| K3 | -81.210 | -0.04 | -8.97 | -12.78 |
| K4 | -81.223 | -0.03 | -8.94 | -12.77 |
| Rb1 | -56.204 | +0.20 | -8.42 | -13.38 |
| Rb2 | -55.846 | -0.15 | -8.60 | -12.12 |
| Rb3 | -56.194 | +0.19 | -8.37 | -13.31 |
| Rb4 | -55.758 | -0.24 | -8.59 | -12.47 |
| Ta1 | -96.663 | -0.25 | -30.09 | -50.79 |
| Ta2 | -96.983 | +0.07 | -29.80 | -48.84 |
| Ta3 | -96.957 | +0.05 | -29.84 | -48.91 |
| Ta4 | -96.432 | -0.48 | -29.91 | -50.86 |
| Ta5 | -96.438 | -0.47 | -29.87 | -50.86 |
| Ta6 | -96.931 | +0.02 | -30.16 | -49.08 |
| Ta7 | -97.208 | +0.30 | -29.95 | -48.59 |
| Ta8 | -96.617 | -0.30 | -30.13 | -50.85 |
| Ta9 | -97.254 | +0.34 | -30.08 | -49.69 |
| Ta10 | -97.211 | +0.30 | -29.91 | -48.54 |
| Ta11 | -96.967 | +0.06 | -30.15 | -49.03 |
| Ta12 | -97.282 | +0.37 | -30.07 | -49.66 |
| Au1 | -94.420 | -0.02 | -6.98 | -11.85 |
| Au2 | -94.425 | -0.02 | -7.01 | -11.91 |
| Au3 | -94.464 | +0.02 | -7.52 | -12.63 |
| Au4 | -94.466 | +0.02 | -7.63 | -12.75 |
| O1 | -119.260 | -0.45 | +17.01 | +28.04 |
| O2 | -119.248 | -0.47 | +13.39 | +20.77 |
| O3 | -119.891 | +0.18 | +15.76 | +28.08 |
| O4 | -119.695 | -0.02 | +15.68 | +27.23 |
| O5 | -120.050 | +0.34 | +14.45 | +26.17 |
| O6 | -119.606 | -0.11 | +16.08 | +26.22 |
| O7 | -119.328 | -0.39 | +16.06 | +26.15 |
| O8 | -119.954 | +0.24 | +14.35 | +26.03 |
| O9 | -119.789 | +0.08 | +15.89 | +26.99 |
| O10 | -119.755 | +0.04 | +15.91 | +27.68 |
| O11 | -119.018 | -0.70 | +12.87 | +20.18 |
| O12 | -119.862 | +0.15 | +17.69 | +29.72 |
| O13 | -119.826 | +0.11 | +17.52 | +29.40 |
| O14 | -119.031 | -0.68 | +12.81 | +20.11 |
| O15 | -119.779 | +0.06 | +15.88 | +26.89 |
| O16 | -119.745 | +0.03 | +15.90 | +27.69 |
| O17 | -119.316 | -0.40 | +16.06 | +26.00 |
| O18 | -119.972 | +0.26 | +14.30 | +25.87 |
| O19 | -120.022 | +0.31 | +14.40 | +26.20 |
| O20 | -119.616 | -0.10 | +16.11 | +26.37 |
| O21 | -119.901 | +0.19 | +15.80 | +28.07 |
| O22 | -119.709 | -0.01 | +15.71 | +27.37 |
| O23 | -119.209 | -0.51 | +13.46 | +20.84 |
| O24 | -119.297 | -0.42 | +17.18 | +28.39 |
| O25 | -120.089 | +0.38 | +15.34 | +28.30 |
| O26 | -120.165 | +0.45 | +12.76 | +22.71 |
| O27 | -119.858 | +0.14 | +16.03 | +26.93 |
| O28 | -120.140 | +0.43 | +16.19 | +27.69 |
| O29 | -119.704 | -0.01 | +16.00 | +27.10 |
| O30 | -119.401 | -0.31 | +16.15 | +26.52 |
| O31 | -119.695 | -0.02 | +15.97 | +27.08 |
| O32 | -119.409 | -0.30 | +16.07 | +26.46 |
| O33 | -119.888 | +0.17 | +16.07 | +27.02 |
| O34 | -120.146 | +0.43 | +16.17 | +27.72 |
| O35 | -120.197 | +0.48 | +12.78 | +22.73 |
| O36 | -120.145 | +0.43 | +15.53 | +28.53 |

The Madelung potentials are Ewald sums over point charges at the other nuclei. A higher one binds electrons more tightly, but it leaves out the atom's own charge and the shapes of its neighbours, so it need not follow small shifts. Their energy, E = ½ Σ qV, is -15.05 eV per atom with the Bader charges and -41.84 with the nominal ones.

### Means over the orderings

The weights are scaled to add to one: 0.706 and 0.294. The spread is the weighted standard deviation.

| Element | Bader charge (e) | Spread between orderings (e) | Volume (Å³) |
| --- | --- | --- | --- |
| Rb | +0.872 | 0.001 | 26.24 |
| K | +0.865 | 0.001 | 20.10 |
| Ta | +2.927 | 0.000 | 9.53 |
| Au | +0.453 | 0.000 | 25.21 |
| O | -1.219 | 0.000 | 14.84 |

| Pair | Distance (Å) | Least density (e/Å³) | Orderings that have it |
| --- | --- | --- | --- |
| Ta–O | 2.005 | 0.884 | F1-1 (P-1) and F1-8 (P1) |
| Au–O | 2.044 | 0.766 | F1-1 (P-1) and F1-8 (P1) |
| Au–Au | 2.971 | 0.232 | F1-1 (P-1) and F1-8 (P1) |
| Rb–O | 2.760 | 0.140 | F1-1 (P-1) and F1-8 (P1) |
| K–O | 2.671 | 0.131 | F1-1 (P-1) and F1-8 (P1) |
| Rb–Au | 3.505 | 0.064 | F1-1 (P-1) |
| K–Rb | 3.725 | 0.020 | F1-1 (P-1) and F1-8 (P1) |
| Rb–Rb | 4.005 | 0.019 | F1-1 (P-1) and F1-8 (P1) |

## Elastic constants of KRbTa3AuO9, polymorph F1

The elastic tensor says how hard the crystal is to deform in each way, and so whether it is mechanically stable, how stiff a polycrystal or a film of it would be, and how fast sound travels in it. It is found here by straining the cell a little, relaxing the atoms and reading the stress.

This polymorph has several orderings, and the values are for one of them: F1-1, 60 atoms in P-1, standing for 68% of the weight at 300 K.

### The set-up

The calculations are in VASP, with the projector augmented-wave method, plane waves up to 600 eV and r²SCAN+rVV10. The cell has 60 atoms, and its k-mesh is 2×2×2, centred on Γ. There is no spin polarisation or spin–orbit coupling. Every distorted cell keeps that mesh and the same Fourier grids, of which the finer is 144×144×180, so that the errors of the grids cancel between cells. VASP calculates one fixed geometry at a time, which is called a point, and a quasi-Newton optimiser outside it moves the atoms between points, with a first guess at the curvatures that it corrects as it goes. The first point of a run starts from rough orbitals in PBE.

These settings move the minimum a little, so the cell was relaxed again, from where an earlier relaxation had ended, and then the atoms alone. The points' volumes were 933.93, 916.40, 933.65, 933.65, 933.65, 933.65, 933.65, 933.65 and 933.65 Å³. The second is a deliberate change, which tests the stress against the energy. A soft crystal's stress depends strongly on where its atoms sit, so the limit on forces is 3 meV/Å, or 6 after eight points. VASP's input for the last of these points was:

```
ENCUT = 600
PREC = Normal
LASPH = True
GGA_COMPAT = False
LMAXMIX = 6
LREAL = False
ISIF = 2
ALGO = Normal
EDIFF = 3e-06
NELM = 100
NELMIN = 14
NBANDS = 314
ISMEAR = 0
SIGMA = 0.03
NGXF = 144
NGYF = 144
NGZF = 180
NGX = 60
NGY = 64
NGZ = 72
AMIX = 0.4
AMIX_MAG = 0.6
BMIX_MAG = 0.3
AMIN = 0.1
METAGGA = R2SCAN
LUSE_VDW = True
IVDW_NL = 2
BPARAM = 11.95
CPARAM = 0.0093
```

At the first point the electrons settled in these cycles, whose columns are the step, the energy in eV, its change, the change of the band energy, the number of evaluations, and the residuals of the orbitals and of the density:

```
DAV:   1    -0.126937990368E+04   -0.12694E+04   -0.21715E+01  7616   0.202E+01    0.128E+02
DAV:   2    -0.126931782857E+04    0.62075E-01   -0.13482E+00  9584   0.834E+00    0.840E+01
DAV:   3    -0.126932101431E+04   -0.31857E-02   -0.67674E-01  9576   0.522E+00    0.699E+00
DAV:   4    -0.126929395881E+04    0.27056E-01   -0.16987E-01  9552   0.256E+00    0.136E+00
DAV:   5    -0.126929290212E+04    0.10567E-02   -0.63582E-02 10112   0.114E+00    0.982E-01
DAV:   6    -0.126929340744E+04   -0.50532E-03   -0.10277E-02 10088   0.624E-01    0.580E-01
DAV:   7    -0.126929321120E+04    0.19623E-03   -0.33386E-03 10040   0.230E-01    0.425E-01
DAV:   8    -0.126929316761E+04    0.43589E-04   -0.13202E-03 10112   0.160E-01    0.161E-01
DAV:   9    -0.126929319495E+04   -0.27336E-04   -0.40530E-04 10072   0.790E-02    0.207E-01
DAV:  10    -0.126929319498E+04   -0.34190E-07   -0.16464E-04  9912   0.607E-02    0.153E-01
DAV:  11    -0.126929320419E+04   -0.92060E-05   -0.83004E-05  9720   0.372E-02    0.510E-02
DAV:  12    -0.126929320429E+04   -0.98422E-07   -0.29298E-05  7600   0.265E-02
```

For each point the next listing has VASP's last cycle, its energy in eV and its stress, and then the largest force. The stress is in kbar, in the order xx, yy, zz, xy, yz, zx, and is positive in compression. Below, stresses are multiplied by −0.1, to be in GPa and positive in tension, and are put in the order xx, yy, zz, yz, xz, xy.

```
point 1
DAV:  12    -0.126929320429E+04   -0.98422E-07   -0.29298E-05  7600   0.265E-02
   1 F= -.12692932E+04 E0= -.12692932E+04  d E =-.742085E-72
  in kB      -1.84339    -1.94115    -1.81177     0.01778    -0.11458     0.07219
  largest force 34.0 meV/Å
point 2
DAV:  13    -0.126920678333E+04    0.24461E-05   -0.10585E-05  4472   0.140E-02
   1 F= -.12692068E+04 E0= -.12692068E+04  d E =-.246432E-57
  in kB      13.49491    13.50228    13.71749     0.00233    -0.48496     0.10746
  largest force 57.0 meV/Å
point 3
DAV:  15    -0.126929394668E+04   -0.21988E-05   -0.15970E-05  3960   0.157E-02
   1 F= -.12692939E+04 E0= -.12692939E+04  d E =-.127871E-25
  in kB      -1.57433    -1.63007    -1.54817     0.00326     0.02864    -0.02936
  largest force 8.7 meV/Å
point 4
DAV:   5    -0.126929395222E+04   -0.23295E-06   -0.12421E-06  3248   0.621E-03
   1 F= -.12692940E+04 E0= -.12692940E+04  d E =-.738303E-23
  in kB      -1.58443    -1.62407    -1.56062     0.00081     0.01669    -0.02410
  largest force 8.7 meV/Å
point 5
DAV:   9    -0.126929403463E+04   -0.36562E-07   -0.17739E-05  4976   0.176E-02
   1 F= -.12692940E+04 E0= -.12692940E+04  d E =-.190665E-19
  in kB      -1.56873    -1.62042    -1.55038    -0.04162    -0.12853    -0.02733
  largest force 5.9 meV/Å
point 6
DAV:   9    -0.126929409130E+04   -0.30341E-06   -0.70183E-06  4136   0.125E-02
   1 F= -.12692941E+04 E0= -.12692941E+04  d E =-.100166E-17
  in kB      -1.63425    -1.64506    -1.60208    -0.03102    -0.05760    -0.00956
  largest force 3.4 meV/Å
point 7
DAV:   6    -0.126929409672E+04    0.37308E-06   -0.26625E-05  6192   0.190E-02
   1 F= -.12692941E+04 E0= -.12692941E+04  d E =-.363655E-17
  in kB      -1.56292    -1.63152    -1.51432    -0.03887    -0.04603     0.00099
  largest force 11.8 meV/Å
point 8
DAV:  14    -0.126929408852E+04   -0.60492E-07   -0.45544E-07  2816   0.446E-03
   1 F= -.12692941E+04 E0= -.12692941E+04  d E =-.148002E-16
  in kB      -1.63208    -1.63245    -1.59835    -0.01732    -0.10206    -0.02710
  largest force 2.3 meV/Å
point 9
DAV:  14    -0.126929408869E+04   -0.75379E-08   -0.66284E-08  2792   0.157E-03
   1 F= -.12692941E+04 E0= -.12692941E+04  d E =-.355272E-16
  in kB      -1.63378    -1.63207    -1.60000    -0.01882    -0.10394    -0.02692
  largest force 2.3 meV/Å
```

The last point's cell, and its atoms' positions in Å and forces in eV/Å, follow. The atoms are in the order 36 O, 4 K, 4 Rb, 12 Ta and 4 Au.

```
  volume of cell :      933.65
      direct lattice vectors                 reciprocal lattice vectors
     9.479595540  0.004221888 -0.000120597     0.105515331 -0.057869182 -0.013765663
    -4.775435063 -8.707125972 -0.000534294     0.000050806 -0.114874608 -0.027959511
     0.034236008  2.753769136-11.314089331    -0.000001127  0.000006042 -0.088383905

 POSITION                                       TOTAL-FORCE (eV/Angst)
 -----------------------------------------------------------------------------------
      8.31399      2.27127    -11.18803        -0.000090     -0.000077     -0.000180
      6.59812     -1.41610     -9.35138         0.000467      0.000950      0.000458
      5.88819     -2.63760     -6.74268        -0.000280     -0.000202      0.000583
      5.91126     -4.22919     -8.94689        -0.000461      0.000527     -0.000765
      0.93315     -6.45817     -7.77071        -0.000466      0.000286     -0.000400
      5.70398     -2.49017     -1.75530         0.000623     -0.000241      0.000066
      3.65479     -3.96859    -10.44687         0.000589      0.000278     -0.001041
      3.84964     -0.98682     -5.96822         0.000376      0.000196      0.000267
      3.57687     -0.88450     -0.99130        -0.000237     -0.001407      0.000256
     -1.20098     -6.30764     -9.61567         0.000543      0.000237     -0.000496
      3.15571     -0.30260    -10.47981        -0.000904     -0.000156      0.001895
      1.22885     -3.91172     -7.62689        -0.000205     -0.000111      0.000119
      3.50955     -2.03742     -3.68786         0.000205      0.000111     -0.000119
      1.58268     -5.64654     -0.83494         0.000904      0.000156     -0.001895
      1.16152     -5.06464    -10.32344         0.000237      0.001407     -0.000256
      5.93938      0.35851     -1.69907        -0.000543     -0.000237      0.000496
      1.08361     -1.98055     -0.86788        -0.000589     -0.000278      0.001041
      0.88875     -4.96231     -5.34652        -0.000376     -0.000196     -0.000267
      3.80524      0.50903     -3.54404         0.000466     -0.000286      0.000400
     -0.96558     -3.45896     -9.55944        -0.000623      0.000241     -0.000066
     -1.14979     -3.31153     -4.57206         0.000280      0.000202     -0.000583
     -1.17286     -1.71994     -2.36785         0.000461     -0.000527      0.000765
     -1.85973     -4.53304     -1.96336        -0.000467     -0.000950     -0.000458
     -3.57559     -8.22041     -0.12672         0.000090      0.000077      0.000180
     -1.28032     -4.53151     -7.21672        -0.000079      0.000300     -0.000033
      1.77748      0.90839     -5.60151         0.000059      0.000650      0.000900
      1.16317     -0.21825     -3.09181         0.000415     -0.000686     -0.000022
      1.23762     -1.95275     -5.39022         0.000023      0.000918     -0.000516
      5.65661     -3.93673     -4.10075         0.000460     -0.000151      0.000146
      0.94133      1.48011     -9.48995         0.000133      0.000916      0.000888
     -0.91822     -2.01241     -7.21400        -0.000460      0.000151     -0.000146
      3.79707     -7.42924     -1.82479        -0.000133     -0.000916     -0.000888
      3.57523     -5.73088     -8.22293        -0.000415      0.000686      0.000022
      3.50078     -3.99639     -5.92453        -0.000023     -0.000918      0.000516
      2.96091     -6.85753     -5.71324        -0.000059     -0.000650     -0.000900
      6.01872     -1.41763     -4.09802         0.000079     -0.000300      0.000033
      6.01641      0.94095    -10.35213        -0.000915      0.000735     -0.001793
     -1.27801     -6.89009     -0.96261         0.000915     -0.000735      0.001793
      4.89698     -6.41356     -3.97665         0.001701      0.000187      0.001562
     -0.15859      0.46442     -7.33810        -0.001701     -0.000187     -0.001562
      5.04533     -4.85217     -0.45498         0.000495      0.000839      0.000989
      3.21500     -2.10290     -8.48469         0.000577     -0.000808     -0.000248
      1.52340     -3.84624     -2.83005        -0.000577      0.000808      0.000248
     -0.30694     -1.09696    -10.85977        -0.000495     -0.000839     -0.000989
     -2.39622     -2.81176     -8.31420        -0.000328     -0.000693     -0.000668
     -0.04750     -5.02235     -8.90096        -0.000491      0.001027     -0.001385
      4.78590     -0.92679     -2.41378         0.000491     -0.001027      0.001385
      2.41255      1.29572    -10.79874        -0.000199     -0.000523      0.000196
      2.32585     -7.24486     -0.51600         0.000199      0.000523     -0.000196
     -0.00461     -0.48490     -1.51900         0.000115      0.000644      0.001073
     -0.01540     -3.25225     -6.05293         0.000375      0.000919     -0.001527
      7.13462     -3.13737     -3.00054         0.000328      0.000693      0.000668
      2.34567     -0.53723     -4.57741         0.000799     -0.000686      0.000458
      4.75380     -2.69689     -5.26182        -0.000375     -0.000919      0.001527
      4.74301     -5.46424     -9.79574        -0.000115     -0.000644     -0.001073
      2.39273     -5.41191     -6.73733        -0.000799      0.000686     -0.000458
      4.79709      0.59891     -6.91050         0.000213     -0.000118     -0.000101
     -0.05870     -6.54805     -4.40424        -0.000213      0.000118      0.000101
     -2.18723     -6.16045     -6.43015         0.000728     -0.000268     -0.000763
      6.92563      0.21132     -4.88459        -0.000728      0.000268      0.000763
 -----------------------------------------------------------------------------------
    total drift:                                0.000000      0.000000     -0.000000
```

This is the unstrained structure of polymorph F1. Reduced by its symmetry, with the conventional cell in Å and degrees and one atom of each site, it is:

```
P-1; a 9.480, b 9.893, c 11.644, α 101.9, β 90.2, γ 118.4
K 2i 0.541 0.818 0.085
K 2i 0.094 0.152 0.649
Rb 2i 0.249 0.430 0.960
Rb 2i 0.099 0.521 0.250
Ta 2i 0.469 0.445 0.265
Ta 2i 0.582 0.174 0.213
Ta 2i 0.175 0.847 0.046
Ta 2i 0.950 0.902 0.866
Ta 2i 0.727 0.457 0.465
Ta 2i 0.152 0.810 0.595
Au 2i 0.442 0.875 0.389
Au 2i 0.327 0.113 0.432
O 2i 0.848 0.948 0.011
O 2i 0.482 0.576 0.174
O 2i 0.375 0.508 0.404
O 2i 0.255 0.264 0.209
O 2i 0.620 0.041 0.313
O 2i 0.435 0.665 0.845
O 2i 0.011 0.252 0.077
O 2i 0.265 0.720 0.473
O 2i 0.313 0.870 0.912
O 2i 0.377 0.007 0.150
O 2i 0.167 0.672 0.074
O 2i 0.798 0.337 0.326
O 2i 0.504 0.278 0.362
O 2i 0.160 0.948 0.505
O 2i 0.066 0.888 0.727
O 2i 0.943 0.625 0.524
O 2i 0.314 0.433 0.638
O 2i 0.049 0.905 0.161
Rb has 5 or 6 O at 2.69–3.20 Å; K has 5 or 7 O at 2.59–3.12 Å; Ta has 5 or 6 O at 1.79–2.33 Å, not counting any longer bonds; Au has 2 O at 2.01–2.07 Å.
```

Tensors and directions refer to the frame that has x along a and y in the plane of a and b. In it the conventional cell's vectors, in Å, are:

```
a = 9.4796 0.0042 -0.0001
b = -4.7042 8.7029 0.0007
c = -0.0342 -2.7538 11.3141
```

### The strained cells

Hooke's law in Voigt's notation is σ = C ε, where the indices 1 to 6 stand for xx, yy, zz, yz, xz and xy, and a shear is the engineering strain, twice the tensor's entry. The symmetry of this cell leaves 21 independent constants. Each strain gives six stresses, and 6 strains fix them all. Each is taken with both signs, and half the difference of the two stresses is used, which cancels the stress at rest and the term of second order. In each run the first point has the atoms carried along by the strain, and the later ones relax them at a fixed cell. The last geometry is calculated again, from its own orbitals, since the stress settles later than the energy. The forces' change between such repeats is their noise, and can take them a little over the limit.

Strain 1 is ε₁ = 1%.

```
point 1
DAV:  13    -0.126922707548E+04   -0.14371E-05   -0.81297E-06  4712   0.158E-02
   1 F= -.12692271E+04 E0= -.12692271E+04  d E =-.341070E-42
  in kB     -24.85795   -13.67014   -14.18661    -0.72153    -0.68289     0.57251
  largest force 205.0 meV/Å
point 2
DAV:  10    -0.126925494144E+04    0.17015E-05   -0.10139E-05  4552   0.183E-02
   1 F= -.12692549E+04 E0= -.12692549E+04  d E =-.162855E-22
  in kB     -14.78944    -7.51355    -7.92351    -0.87314    -0.17677     0.55857
  largest force 19.8 meV/Å
point 3
DAV:   8    -0.126925514831E+04    0.57107E-06   -0.21090E-05  6008   0.163E-02
   1 F= -.12692551E+04 E0= -.12692551E+04  d E =-.143531E-18
  in kB     -15.32071    -7.55348    -8.18719    -0.93808    -0.22692     0.61453
  largest force 8.4 meV/Å
point 4
DAV:   9    -0.126925519113E+04   -0.56732E-06   -0.80972E-06  4312   0.121E-02
   1 F= -.12692552E+04 E0= -.12692552E+04  d E =-.720235E-16
  in kB     -15.43779    -7.65902    -8.27851    -0.96775    -0.28453     0.58441
  largest force 5.5 meV/Å
point 5
DAV:  14    -0.126925520031E+04   -0.21108E-07   -0.28368E-07  2816   0.316E-03
   1 F= -.12692552E+04 E0= -.12692552E+04  d E =-.527259E-14
  in kB     -15.41719    -7.68529    -8.29207    -0.93551    -0.25604     0.56941
  largest force 3.7 meV/Å
point 6
DAV:  14    -0.126925519759E+04   -0.36867E-07   -0.43079E-07  2816   0.443E-03
   1 F= -.12692552E+04 E0= -.12692552E+04  d E =-.442075E-13
  in kB     -15.35354    -7.68916    -8.25778    -0.91040    -0.23427     0.57214
  largest force 4.9 meV/Å
point 7
DAV:  14    -0.126925519241E+04   -0.13653E-06   -0.54915E-07  2816   0.494E-03
   1 F= -.12692552E+04 E0= -.12692552E+04  d E =-.154149E-32
  in kB     -15.34219    -7.66207    -8.22902    -0.91333    -0.25377     0.57902
  largest force 2.5 meV/Å
point 8
DAV:  14    -0.126924562644E+04   -0.77074E-07   -0.15481E-06  3704   0.101E-02
   1 F= -.12692456E+04 E0= -.12692456E+04  d E =-.938492E-29
  in kB     -15.15844    -7.38332    -7.59855    -0.91228    -0.71048     0.63839
  largest force 69.7 meV/Å
point 9
DAV:  14    -0.126925516966E+04   -0.16620E-06   -0.14234E-06  3688   0.771E-03
   1 F= -.12692552E+04 E0= -.12692552E+04  d E =-.166061E-31
  in kB     -15.36694    -7.62750    -8.20723    -0.93622    -0.29237     0.58072
  largest force 5.1 meV/Å
point 10
DAV:  14    -0.126925517009E+04   -0.92696E-08   -0.97167E-08  2816   0.212E-03
   1 F= -.12692552E+04 E0= -.12692552E+04  d E =-.389306E-31
  in kB     -15.38342    -7.64423    -8.22316    -0.93564    -0.29231     0.57989
  largest force 5.3 meV/Å
```

The last point's cell, positions and forces are:

```
  volume of cell :      942.99
      direct lattice vectors                 reciprocal lattice vectors
     9.574391500  0.004221900 -0.000120600     0.104470624 -0.057869182 -0.013765663
    -4.823189500 -8.707126000 -0.000534300     0.000050303 -0.114874607 -0.027959511
     0.034578400  2.753769100-11.314089300    -0.000001116  0.000006042 -0.088383906

 POSITION                                       TOTAL-FORCE (eV/Angst)
 -----------------------------------------------------------------------------------
      8.41281      2.26387    -11.17998        -0.000176     -0.001113      0.000146
      6.68744     -1.41960     -9.34410         0.001984      0.001441     -0.001439
      5.94414     -2.64039     -6.74565         0.000326      0.000448     -0.000268
      5.97310     -4.22365     -8.95363         0.000300      0.000587     -0.001512
      0.94166     -6.45533     -7.77182         0.000885     -0.000420     -0.000743
      5.76290     -2.48698     -1.76358        -0.000131     -0.000330      0.000682
      3.69594     -3.97096    -10.45629         0.000496      0.000074     -0.000732
      3.88590     -0.98894     -5.96958         0.000246      0.000828     -0.000350
      3.60176     -0.89856     -1.00465         0.000772      0.000593      0.000497
     -1.20090     -6.29843     -9.63740         0.000372     -0.000338     -0.000590
      3.16243     -0.29558    -10.47241         0.001342     -0.000943      0.000666
      1.23248     -3.90725     -7.62265        -0.000971      0.000497     -0.000001
      3.55330     -2.04188     -3.69210         0.000971     -0.000497      0.000001
      1.62335     -5.65356     -0.84234        -0.001342      0.000943     -0.000666
      1.18402     -5.05058    -10.31009        -0.000772     -0.000593     -0.000497
      5.98668      0.34929     -1.67735        -0.000372      0.000338      0.000590
      1.08984     -1.97817     -0.85845        -0.000496     -0.000074      0.000732
      0.89988     -4.96019     -5.34517        -0.000246     -0.000828      0.000350
      3.84412      0.50620     -3.54292        -0.000885      0.000420      0.000743
     -0.97712     -3.46216     -9.55116         0.000131      0.000330     -0.000682
     -1.15836     -3.30874     -4.56909        -0.000326     -0.000448      0.000268
     -1.18732     -1.72548     -2.36112        -0.000300     -0.000587      0.001512
     -1.90166     -4.52954     -1.97064        -0.001984     -0.001441      0.001439
     -3.62702     -8.21301     -0.13477         0.000176      0.001113     -0.000146
     -1.27951     -4.53929     -7.21347        -0.000068     -0.000206     -0.000542
      1.81483      0.90527     -5.58909        -0.001454     -0.000351     -0.000909
      1.17973     -0.23447     -3.08825        -0.000107      0.000253     -0.000360
      1.25040     -1.95357     -5.38782         0.000338     -0.000994      0.000185
      5.72048     -3.93034     -4.11352         0.000687     -0.000822      0.000081
      0.96693      1.50120     -9.48217         0.000267      0.000241      0.001435
     -0.93470     -2.01880     -7.20122        -0.000687      0.000822     -0.000081
      3.81885     -7.45033     -1.83258        -0.000267     -0.000241     -0.001435
      3.60605     -5.71467     -8.22649         0.000107     -0.000253      0.000360
      3.53538     -3.99557     -5.92693        -0.000338      0.000994     -0.000185
      2.97095     -6.85441     -5.72566         0.001454      0.000351      0.000909
      6.06529     -1.40985     -4.10127         0.000068      0.000206      0.000542
      6.09010      0.94679    -10.34993        -0.000096      0.000106     -0.000860
     -1.30432     -6.89592     -0.96482         0.000096     -0.000106      0.000860
      4.93377     -6.41898     -3.99138         0.001891      0.000179      0.001531
     -0.14799      0.46985     -7.32336        -0.001891     -0.000179     -0.001531
      5.09335     -4.84445     -0.44625        -0.000382      0.000523     -0.001521
      3.23989     -2.11007     -8.48501         0.000693     -0.000536      0.000097
      1.54589     -3.83906     -2.82973        -0.000693      0.000536     -0.000097
     -0.30757     -1.10468    -10.86849         0.000382     -0.000523      0.001521
     -2.41447     -2.81861     -8.30655        -0.000223     -0.000240      0.001211
     -0.04682     -5.02283     -8.90209         0.000660      0.000301     -0.002276
      4.83260     -0.92630     -2.41265        -0.000660     -0.000301      0.002276
      2.43176      1.30488    -10.80142         0.002355      0.004290     -0.001963
      2.35402     -7.25401     -0.51332        -0.002355     -0.004290      0.001963
     -0.00817     -0.49142     -1.51939         0.000613      0.000106     -0.000216
     -0.01394     -3.25116     -6.04529         0.001413      0.002621     -0.001078
      7.20025     -3.13053     -3.00819         0.000223      0.000240     -0.001211
      2.37618     -0.54688     -4.56851         0.000094     -0.001942      0.002022
      4.79972     -2.69798     -5.26945        -0.001413     -0.002621      0.001078
      4.79396     -5.45771     -9.79535        -0.000613     -0.000106      0.000216
      2.40960     -5.40226     -6.74624        -0.000094      0.001942     -0.002022
      4.84126      0.60006     -6.91060         0.001269      0.001632     -0.000085
     -0.05548     -6.54920     -4.40414        -0.001269     -0.001632      0.000085
     -2.18800     -6.16712     -6.42174        -0.003158     -0.001350     -0.001287
      6.97378      0.21798     -4.89301         0.003158      0.001350      0.001287
 -----------------------------------------------------------------------------------
    total drift:                                0.000000      0.000000     -0.000000
```

Strain 1 reversed is ε₁ = −1%.

```
point 1
DAV:  12    -0.126922318368E+04   -0.80874E-06   -0.26657E-05  6448   0.232E-02
   1 F= -.12692232E+04 E0= -.12692232E+04  d E =-.640874E-82
  in kB      22.41417    11.10232    11.86933     0.81841     0.61060    -0.71478
  largest force 210.5 meV/Å
point 2
DAV:  10    -0.126924996806E+04    0.89451E-06   -0.19538E-05  5360   0.207E-02
   1 F= -.12692500E+04 E0= -.12692500E+04  d E =-.608397E-63
  in kB      11.22480     4.33644     4.38857     0.53595     0.05626    -0.52189
  largest force 28.1 meV/Å
point 3
DAV:  13    -0.126925038708E+04   -0.52727E-06   -0.75886E-06  4536   0.139E-02
   1 F= -.12692504E+04 E0= -.12692504E+04  d E =-.140074E-36
  in kB      12.41606     4.67349     5.54276     0.92787    -0.12818    -0.69017
  largest force 20.8 meV/Å
point 4
DAV:  10    -0.126925183903E+04   -0.67575E-06   -0.72912E-06  4200   0.143E-02
   1 F= -.12692518E+04 E0= -.12692518E+04  d E =-.164494E-33
  in kB      12.75943     5.03132     5.49289     0.79258     0.05650    -0.62011
  largest force 7.5 meV/Å
point 5
DAV:  14    -0.126925176054E+04   -0.66568E-07   -0.10069E-06  2896   0.682E-03
   1 F= -.12692518E+04 E0= -.12692518E+04  d E =-.162193E-29
  in kB      12.52426     4.82431     5.43247     0.77696     0.00805    -0.63101
  largest force 6.4 meV/Å
point 6
DAV:  14    -0.126925186363E+04   -0.25684E-07   -0.38141E-07  2816   0.386E-03
   1 F= -.12692519E+04 E0= -.12692519E+04  d E =-.373906E-26
  in kB      12.50154     4.80960     5.39569     0.80397     0.02232    -0.65796
  largest force 3.0 meV/Å
point 7
DAV:  14    -0.126925189301E+04   -0.22381E-07   -0.30374E-07  2816   0.394E-03
   1 F= -.12692519E+04 E0= -.12692519E+04  d E =-.139616E-22
  in kB      12.49749     4.86301     5.33853     0.77803     0.04124    -0.59579
  largest force 1.4 meV/Å
point 8
DAV:  14    -0.126925189314E+04   -0.39290E-08   -0.52837E-08  2792   0.118E-03
   1 F= -.12692519E+04 E0= -.12692519E+04  d E =-.102400E-21
  in kB      12.50102     4.86702     5.34134     0.77792     0.04032    -0.59584
  largest force 1.2 meV/Å
```

The last point's cell, positions and forces are:

```
  volume of cell :      924.32
      direct lattice vectors                 reciprocal lattice vectors
     9.384799500  0.004221900 -0.000120600     0.106581143 -0.057869182 -0.013765664
    -4.727680700 -8.707126000 -0.000534300     0.000051319 -0.114874607 -0.027959511
     0.033893600  2.753769100-11.314089300    -0.000001139  0.000006042 -0.088383906

 POSITION                                       TOTAL-FORCE (eV/Angst)
 -----------------------------------------------------------------------------------
      8.21556      2.27866    -11.19648        -0.000146     -0.000075      0.000250
      6.50911     -1.41006     -9.35592        -0.000801      0.000082     -0.000078
      5.83292     -2.63542     -6.73842        -0.000130      0.000080      0.000754
      5.84719     -4.23198     -8.94077         0.000355     -0.000392      0.000707
      0.92383     -6.46038     -7.77072        -0.000722      0.000011     -0.000045
      5.64728     -2.49338     -1.74617         0.000207     -0.000155      0.000100
      3.61261     -3.96592    -10.43873         0.000351     -0.000197      0.000122
      3.81404     -0.98488     -5.96654        -0.000286     -0.000001      0.000260
      3.55372     -0.87419     -0.97553        -0.000003     -0.000004     -0.000727
     -1.20059     -6.31739     -9.59330         0.000047      0.000463     -0.000158
      3.14314     -0.31178    -10.48168         0.000930      0.000013     -0.000149
      1.22510     -3.91641     -7.63168         0.000000     -0.000286     -0.000080
      3.46591     -2.03273     -3.68307        -0.000000      0.000286      0.000080
      1.54787     -5.63736     -0.83307        -0.000930     -0.000013      0.000149
      1.13730     -5.07494    -10.33921         0.000003      0.000004      0.000727
      5.89161      0.36826     -1.72145        -0.000047     -0.000463      0.000158
      1.07840     -1.98322     -0.87601        -0.000351      0.000197     -0.000122
      0.87697     -4.96426     -5.34820         0.000286      0.000001     -0.000260
      3.76718      0.51124     -3.54403         0.000722     -0.000011      0.000045
     -0.95626     -3.45575     -9.56858        -0.000207      0.000155     -0.000100
     -1.14190     -3.31371     -4.57632         0.000130     -0.000080     -0.000754
     -1.15618     -1.71716     -2.37397        -0.000355      0.000392     -0.000707
     -1.81810     -4.53908     -1.95882         0.000801     -0.000082      0.000078
     -3.52455     -8.22780     -0.11826         0.000146      0.000075     -0.000250
     -1.28080     -4.52338     -7.22070        -0.000104      0.000025      0.000290
      1.74096      0.91281     -5.61243         0.000055      0.000186      0.000090
      1.14752     -0.20337     -3.09479         0.000204      0.000444      0.000357
      1.22493     -1.95108     -5.39333         0.000348      0.000671      0.000404
      5.59153     -3.94292     -4.08665        -0.000116      0.000225      0.000102
      0.91449      1.46058     -9.49721        -0.000151     -0.000309     -0.000188
     -0.90051     -2.00621     -7.22810         0.000116     -0.000225     -0.000102
      3.77652     -7.40972     -1.81753         0.000151      0.000309      0.000188
      3.54349     -5.74577     -8.21995        -0.000204     -0.000444     -0.000357
      3.46608     -3.99806     -5.92141        -0.000348     -0.000671     -0.000404
      2.95005     -6.86194     -5.70232        -0.000055     -0.000186     -0.000090
      5.97182     -1.42576     -4.09404         0.000104     -0.000025     -0.000290
      5.94850      0.93842    -10.35400        -0.000163      0.000227     -0.000069
     -1.25748     -6.88756     -0.96074         0.000163     -0.000227      0.000069
      4.86029     -6.40795     -3.96144         0.000217      0.000056      0.000167
     -0.16928      0.45882     -7.35331        -0.000217     -0.000056     -0.000167
      4.99653     -4.85660     -0.45969         0.001095      0.000608      0.000004
      3.18865     -2.09795     -8.48244         0.000074     -0.000027     -0.000181
      1.50236     -3.85119     -2.83231        -0.000074      0.000027      0.000181
     -0.30552     -1.09254    -10.85505        -0.001095     -0.000608     -0.000004
     -2.37837     -2.80403     -8.32143        -0.000076     -0.000082     -0.000234
     -0.04827     -5.02085     -8.90116        -0.000663      0.000071     -0.000405
      4.73929     -0.92829     -2.41358         0.000663     -0.000071      0.000405
      2.39267      1.28559    -10.79352        -0.000318     -0.000170     -0.000641
      2.29834     -7.23472     -0.52122         0.000318      0.000170      0.000641
     -0.00050     -0.47969     -1.51806        -0.000063      0.000379      0.000314
     -0.01657     -3.25313     -6.06110        -0.000044      0.000878     -0.000441
      7.06938     -3.14511     -2.99331         0.000076      0.000082      0.000234
      2.31560     -0.52708     -4.58619        -0.000072      0.000102      0.000200
      4.70759     -2.69600     -5.25365         0.000044     -0.000878      0.000441
      4.69151     -5.46944     -9.79669         0.000063     -0.000379     -0.000314
      2.37541     -5.42205     -6.72855         0.000072     -0.000102     -0.000200
      4.75265      0.59786     -6.91099         0.000319     -0.000165      0.000068
     -0.06164     -6.54699     -4.40376        -0.000319      0.000165     -0.000068
     -2.18545     -6.15298     -6.43788        -0.000188      0.000550     -0.000298
      6.87646      0.20385     -4.87687         0.000188     -0.000550      0.000298
 -----------------------------------------------------------------------------------
    total drift:                               -0.000000      0.000000     -0.000000
```

Strain 2 is ε₂ = 1%.

```
point 1
DAV:  12    -0.126920785962E+04   -0.20600E-05   -0.28876E-05  7192   0.225E-02
   1 F= -.12692079E+04 E0= -.12692079E+04  d E =-.167263E-81
  in kB     -13.63202   -31.34718   -12.22312    -0.11576     2.29684    -2.22038
  largest force 552.6 meV/Å
point 2
DAV:  16    -0.126925807053E+04    0.13271E-05   -0.34942E-06  3768   0.135E-02
   1 F= -.12692581E+04 E0= -.12692581E+04  d E =-.880975E-34
  in kB      -7.38947   -12.74523    -9.27555    -2.45799     1.78533     1.29013
  largest force 48.1 meV/Å
point 3
DAV:  12    -0.126925607776E+04   -0.13782E-05   -0.71207E-06  4400   0.119E-02
   1 F= -.12692561E+04 E0= -.12692561E+04  d E =-.291160E-22
  in kB      -7.23547   -12.45787    -9.14517    -2.63809     0.78946     1.51527
  largest force 83.8 meV/Å
point 4
DAV:  11    -0.126926005172E+04   -0.10830E-05   -0.11553E-05  4520   0.125E-02
   1 F= -.12692601E+04 E0= -.12692601E+04  d E =-.882503E-16
  in kB      -7.45368   -13.40154    -9.20061    -2.53110     1.48387     1.27372
  largest force 10.6 meV/Å
point 5
DAV:  14    -0.126926020416E+04   -0.84983E-07   -0.55368E-07  3160   0.502E-03
   1 F= -.12692602E+04 E0= -.12692602E+04  d E =-.114999E-31
  in kB      -7.68965   -13.78761    -9.36267    -2.48084     1.26032     1.19018
  largest force 9.0 meV/Å
point 6
DAV:  14    -0.126926029553E+04   -0.53849E-07   -0.50719E-07  2824   0.443E-03
   1 F= -.12692603E+04 E0= -.12692603E+04  d E =-.107486E-30
  in kB      -7.61660   -13.61234    -9.32069    -2.48551     1.34111     1.22526
  largest force 2.6 meV/Å
point 7
DAV:  14    -0.126926029581E+04   -0.79162E-08   -0.73235E-08  2816   0.149E-03
   1 F= -.12692603E+04 E0= -.12692603E+04  d E =-.228874E-30
  in kB      -7.61691   -13.61410    -9.32087    -2.48459     1.34207     1.22527
  largest force 2.2 meV/Å
```

The last point's cell, positions and forces are:

```
  volume of cell :      942.99
      direct lattice vectors                 reciprocal lattice vectors
     9.479595500  0.004264100 -0.000120600     0.105515331 -0.057296220 -0.013765663
    -4.775435100 -8.794197300 -0.000534300     0.000050805 -0.113737234 -0.027959511
     0.034236000  2.781306800-11.314089300    -0.000001127  0.000005982 -0.088383906

 POSITION                                       TOTAL-FORCE (eV/Angst)
 -----------------------------------------------------------------------------------
      8.31273      2.30712    -11.18717         0.000045      0.000146      0.000058
      6.60962     -1.45747     -9.35816         0.000091      0.000231     -0.000051
      5.88378     -2.67016     -6.74974        -0.000136     -0.000044      0.000206
      5.91212     -4.27480     -8.95071        -0.000102     -0.000162     -0.000044
      0.93113     -6.51476     -7.75509        -0.000250     -0.000067      0.000306
      5.69983     -2.49393     -1.75952         0.000211      0.000021      0.000342
      3.66321     -4.01643    -10.45837        -0.000018     -0.000314     -0.000043
      3.85294     -0.99928     -5.98089        -0.000050     -0.000060     -0.000078
      3.56991     -0.89571     -0.99708        -0.000019      0.000357     -0.000163
     -1.19240     -6.36759     -9.61847        -0.000202     -0.000195      0.000029
      3.13388     -0.28320    -10.46197        -0.000114      0.000260      0.000987
      1.23104     -3.96583     -7.61881         0.000274      0.000022     -0.000071
      3.50735     -2.04280     -3.69594        -0.000274     -0.000022      0.000071
      1.60452     -5.72543     -0.85278         0.000114     -0.000260     -0.000987
      1.16848     -5.11291    -10.31766         0.000019     -0.000357      0.000163
      5.93079      0.35896     -1.69628         0.000202      0.000195     -0.000029
      1.07518     -1.99219     -0.85637         0.000018      0.000314      0.000043
      0.88545     -5.00935     -5.33385         0.000050      0.000060      0.000078
      3.80726      0.50613     -3.55965         0.000250      0.000067     -0.000306
     -0.96144     -3.51470     -9.55522        -0.000211     -0.000021     -0.000342
     -1.14539     -3.33846     -4.56500         0.000136      0.000044     -0.000206
     -1.17372     -1.73382     -2.36403         0.000102      0.000162      0.000044
     -1.87122     -4.55116     -1.95658        -0.000091     -0.000231      0.000051
     -3.57433     -8.31575     -0.12757        -0.000045     -0.000146     -0.000058
     -1.28038     -4.58499     -7.20785         0.000124     -0.000435     -0.000185
      1.78702      0.90708     -5.61285         0.000150      0.000130      0.000080
      1.16405     -0.23428     -3.09903         0.000082      0.000407      0.000036
      1.23732     -1.97594     -5.39875         0.000111     -0.000035      0.000193
      5.65342     -3.94908     -4.09814        -0.000124     -0.000347      0.000348
      0.94045      1.51847     -9.48046         0.000102     -0.000268     -0.000168
     -0.91503     -2.05955     -7.21660         0.000124      0.000347     -0.000348
      3.79794     -7.52710     -1.83429        -0.000102      0.000268      0.000168
      3.57435     -5.77434     -8.21571        -0.000082     -0.000407     -0.000036
      3.50108     -4.03269     -5.91600        -0.000111      0.000035     -0.000193
      2.95138     -6.91571     -5.70190        -0.000150     -0.000130     -0.000080
      6.01877     -1.42364     -4.10690        -0.000124      0.000435      0.000185
      6.03473      0.95287    -10.33893        -0.000077     -0.000163      0.000084
     -1.29633     -6.96149     -0.97582         0.000077      0.000163     -0.000084
      4.92184     -6.46875     -3.97629        -0.000065     -0.000204     -0.000340
     -0.18345      0.46012     -7.33846         0.000065      0.000204      0.000340
      5.00448     -4.86231     -0.45506         0.000274     -0.000344     -0.000269
      3.21234     -2.13926     -8.49261         0.000340      0.000845      0.000011
      1.52606     -3.86936     -2.82214        -0.000340     -0.000845     -0.000011
     -0.26608     -1.14631    -10.85968        -0.000274      0.000344      0.000269
     -2.39374     -2.85651     -8.31886        -0.000771     -0.001930      0.000725
     -0.04385     -5.08029     -8.89574        -0.000442     -0.001287      0.000400
      4.78225     -0.92833     -2.41900         0.000442      0.001287     -0.000400
      2.40767      1.32312    -10.79193        -0.000483      0.000029     -0.001537
      2.33073     -7.33174     -0.52281         0.000483     -0.000029      0.001537
     -0.00403     -0.49493     -1.52055        -0.000315      0.001351     -0.000530
     -0.01221     -3.29317     -6.04848         0.000409      0.000254      0.000461
      7.13213     -3.15211     -2.99588         0.000771      0.001930     -0.000725
      2.34345     -0.54841     -4.59129         0.000077      0.000552      0.000331
      4.75060     -2.71545     -5.26627        -0.000409     -0.000254     -0.000461
      4.74243     -5.51370     -9.79420         0.000315     -0.001351      0.000530
      2.39495     -5.46021     -6.72346        -0.000077     -0.000552     -0.000331
      4.79818      0.60799     -6.90907         0.000552     -0.000357      0.001178
     -0.05978     -6.61661     -4.40567        -0.000552      0.000357     -0.001178
     -2.17933     -6.23190     -6.43119        -0.000525     -0.001074     -0.000530
      6.91773      0.22327     -4.88355         0.000525      0.001074      0.000530
 -----------------------------------------------------------------------------------
    total drift:                               -0.000000     -0.000000      0.000000
```

Strain 2 reversed is ε₂ = −1%.

```
point 1
DAV:  12    -0.126920228000E+04    0.10409E-05   -0.17280E-05  5992   0.213E-02
   1 F= -.12692023E+04 E0= -.12692023E+04  d E =-.987715E-89
  in kB      11.29105    29.83580     9.77597    -0.03887    -2.94127     2.46919
  largest force 594.3 meV/Å
point 2
DAV:  12    -0.126925657289E+04   -0.12125E-05   -0.14651E-05  4576   0.120E-02
   1 F= -.12692566E+04 E0= -.12692566E+04  d E =-.607143E-39
  in kB       4.58963    10.25812     7.04297     2.24310    -1.88235    -1.35369
  largest force 32.6 meV/Å
point 3
DAV:  34    -0.126925396409E+04   -0.67887E-05   -0.47180E-05  4232   0.502E-02
   1 F= -.12692540E+04 E0= -.12692540E+04  d E =-.763540E-59
  in kB       4.49241     8.78881     7.17347     2.72190    -1.68745    -1.57072
  largest force 36.0 meV/Å
point 4
DAV:  33    -0.126925666403E+04   -0.13548E-05   -0.14602E-04  7200   0.523E-02
   1 F= -.12692567E+04 E0= -.12692567E+04  d E =-.388265E-77
  in kB       4.64101    10.05121     6.95606     2.54589    -1.71828    -1.38781
  largest force 14.7 meV/Å
point 5
DAV:  14    -0.126925674571E+04   -0.10521E-07   -0.54949E-07  3128   0.468E-03
   1 F= -.12692567E+04 E0= -.12692567E+04  d E =-.626805E-50
  in kB       4.91207    10.32017     7.02091     2.62798    -1.59110    -1.41559
  largest force 13.6 meV/Å
point 6
DAV:  14    -0.126925674485E+04   -0.10039E-05   -0.40368E-06  4112   0.138E-02
   1 F= -.12692567E+04 E0= -.12692567E+04  d E =-.424292E-76
  in kB       4.90487    10.31581     7.01572     2.63314    -1.59232    -1.41581
  largest force 13.4 meV/Å
point 7
DAV:  14    -0.126925705319E+04    0.42688E-06   -0.24998E-06  3576   0.941E-03
   1 F= -.12692571E+04 E0= -.12692571E+04  d E =-.129826E-49
  in kB       4.78239    10.66548     6.78314     2.48846    -1.62157    -1.33906
  largest force 7.9 meV/Å
point 8
DAV:  14    -0.126925711587E+04   -0.69282E-07   -0.67950E-07  2992   0.535E-03
   1 F= -.12692571E+04 E0= -.12692571E+04  d E =-.842692E-31
  in kB       4.86877    10.64214     6.91037     2.48909    -1.66750    -1.31905
  largest force 6.4 meV/Å
point 9
DAV:  14    -0.126925712421E+04   -0.48334E-07   -0.39847E-07  2816   0.475E-03
   1 F= -.12692571E+04 E0= -.12692571E+04  d E =-.362250E-26
  in kB       4.82742    10.62974     6.86584     2.49786    -1.65653    -1.33986
  largest force 2.6 meV/Å
point 10
DAV:  14    -0.126925712430E+04   -0.45402E-08   -0.41604E-08  2816   0.129E-03
   1 F= -.12692571E+04 E0= -.12692571E+04  d E =-.472347E-23
  in kB       4.82545    10.62864     6.86490     2.49652    -1.65692    -1.33994
  largest force 2.4 meV/Å
```

The last point's cell, positions and forces are:

```
  volume of cell :      924.32
      direct lattice vectors                 reciprocal lattice vectors
     9.479595500  0.004179700 -0.000120600     0.105515331 -0.058453720 -0.013765663
    -4.775435100 -8.620054700 -0.000534300     0.000050806 -0.116034958 -0.027959511
     0.034236000  2.726231400-11.314089300    -0.000001127  0.000006103 -0.088383906

 POSITION                                       TOTAL-FORCE (eV/Angst)
 -----------------------------------------------------------------------------------
      8.31506      2.23602    -11.18823         0.000165      0.000063      0.000575
      6.58462     -1.37189     -9.34103         0.000890      0.001031      0.000205
      5.89178     -2.60528     -6.73428        -0.000456      0.000041     -0.000814
      5.90871     -4.18126     -8.94376         0.000266      0.001171     -0.001253
      0.93387     -6.40052     -7.78909         0.000483      0.000056     -0.000337
      5.71088     -2.48841     -1.75092        -0.000743     -0.001050     -0.000421
      3.64832     -3.91888    -10.43867        -0.000682      0.000153      0.000012
      3.84675     -0.97383     -5.95433         0.000081      0.000307     -0.000161
      3.58352     -0.87989     -0.98588         0.000030     -0.000228      0.000346
     -1.20844     -6.24594     -9.61677        -0.000196      0.000908     -0.000141
      3.17576     -0.32366    -10.49344         0.000265      0.000262      0.000117
      1.22598     -3.85617     -7.63522         0.000292      0.000135      0.000670
      3.51242     -2.03348     -3.67952        -0.000292     -0.000135     -0.000670
      1.56263     -5.56599     -0.82131        -0.000265     -0.000262     -0.000117
      1.15487     -5.00975    -10.32886        -0.000030      0.000228     -0.000346
      5.94684      0.35630     -1.69797         0.000196     -0.000908      0.000141
      1.09008     -1.97076     -0.87608         0.000682     -0.000153     -0.000012
      0.89165     -4.91581     -5.36041        -0.000081     -0.000307      0.000161
      3.80452      0.51088     -3.52565        -0.000483     -0.000056      0.000337
     -0.97248     -3.40124     -9.56383         0.000743      0.001050      0.000421
     -1.15338     -3.28437     -4.58047         0.000456     -0.000041      0.000814
     -1.17031     -1.70838     -2.37099        -0.000266     -0.001171      0.001253
     -1.84622     -4.51775     -1.97371        -0.000890     -0.001031     -0.000205
     -3.57667     -8.12567     -0.12652        -0.000165     -0.000063     -0.000575
     -1.28040     -4.47743     -7.22651        -0.000181     -0.000031      0.000055
      1.76890      0.91170     -5.58630        -0.000190      0.000206      0.000012
      1.16395     -0.20478     -3.08270        -0.000774     -0.001120     -0.000337
      1.23842     -1.92826     -5.38197         0.000637     -0.000413     -0.000555
      5.66086     -3.92501     -4.10414         0.000043     -0.000373     -0.001187
      0.94339      1.44445     -9.49726        -0.000199      0.000473      0.000404
     -0.92247     -1.96463     -7.21061        -0.000043      0.000373      0.001187
      3.79501     -7.33409     -1.81749         0.000199     -0.000473     -0.000404
      3.57445     -5.68486     -8.23204         0.000774      0.001120      0.000337
      3.49998     -3.96139     -5.93278        -0.000637      0.000413      0.000555
      2.96949     -6.80134     -5.72845         0.000190     -0.000206     -0.000012
      6.01879     -1.41221     -4.08823         0.000181      0.000031     -0.000055
      5.99604      0.93370    -10.36972         0.000366      0.000096      0.000324
     -1.25765     -6.82335     -0.94502        -0.000366     -0.000096     -0.000324
      4.86863     -6.35919     -3.97653         0.000110     -0.000114     -0.000175
     -0.13024      0.46955     -7.33821        -0.000110      0.000114      0.000175
      5.09222     -4.84153     -0.45011        -0.001925      0.001378     -0.000642
      3.22031     -2.06954     -8.47538        -0.000383     -0.000404      0.000315
      1.51808     -3.82011     -2.83936         0.000383      0.000404     -0.000315
     -0.35382     -1.04811    -10.86463         0.001925     -0.001378      0.000642
     -2.40032     -2.76550     -8.30833         0.000300     -0.000433     -0.000226
     -0.05253     -4.96208     -8.90716         0.000324      0.000282     -0.000074
      4.79093     -0.92757     -2.40758        -0.000324     -0.000282      0.000074
      2.41665      1.26610    -10.80448        -0.000485      0.000254      0.000418
      2.32175     -7.15575     -0.51027         0.000485     -0.000254     -0.000418
     -0.00492     -0.47563     -1.51693        -0.000290      0.000087      0.000186
     -0.01742     -3.20980     -6.05839        -0.000151     -0.000096     -0.000742
      7.13871     -3.12414     -3.00641        -0.000300      0.000433      0.000226
      2.34968     -0.52540     -4.56234         0.000272      0.000118      0.000150
      4.75582     -2.67984     -5.25635         0.000151      0.000096      0.000742
      4.74331     -5.41401     -9.79782         0.000290     -0.000087     -0.000186
      2.38872     -5.36425     -6.75240        -0.000272     -0.000118     -0.000150
      4.79511      0.59092     -6.91266         0.000418      0.000603      0.000674
     -0.05672     -6.48056     -4.40208        -0.000418     -0.000603     -0.000674
     -2.19440     -6.08781     -6.42793         0.000673     -0.000352      0.000446
      6.93280      0.19817     -4.88682        -0.000673      0.000352     -0.000446
 -----------------------------------------------------------------------------------
    total drift:                               -0.000000     -0.000000     -0.000000
```

Strain 3 is ε₃ = 1%.

```
point 1
DAV:  12    -0.126921967378E+04   -0.12424E-05   -0.20531E-05  6080   0.190E-02
   1 F= -.12692197E+04 E0= -.12692197E+04  d E =-.372331E-66
  in kB     -14.25180   -12.32957   -27.33848    -0.28006     0.53660     2.57806
  largest force 254.9 meV/Å
point 2
DAV:  11    -0.126925564194E+04   -0.11376E-05   -0.23538E-05  5944   0.183E-02
   1 F= -.12692556E+04 E0= -.12692556E+04  d E =-.117333E-37
  in kB      -7.95553    -9.57025   -14.01564    -1.23894    -1.10556     0.88325
  largest force 32.4 meV/Å
point 3
DAV:   9    -0.126925614845E+04   -0.92785E-06   -0.85815E-06  4232   0.112E-02
   1 F= -.12692561E+04 E0= -.12692561E+04  d E =-.380781E-25
  in kB      -8.15844    -9.37692   -14.82813    -1.29196    -0.94672     0.87632
  largest force 7.8 meV/Å
point 4
DAV:   7    -0.126925625654E+04   -0.25905E-05   -0.95186E-06  3952   0.918E-03
   1 F= -.12692563E+04 E0= -.12692563E+04  d E =-.136062E-16
  in kB      -8.25671    -9.43534   -15.04224    -1.30413    -0.95916     0.90706
  largest force 9.4 meV/Å
point 5
DAV:  14    -0.126925615951E+04   -0.35790E-07   -0.37067E-07  2816   0.451E-03
   1 F= -.12692562E+04 E0= -.12692562E+04  d E =-.132971E-31
  in kB      -8.38734    -9.49686   -15.13932    -1.27306    -0.94703     0.92968
  largest force 7.7 meV/Å
point 6
DAV:  14    -0.126925620933E+04   -0.56163E-07   -0.58363E-07  2816   0.527E-03
   1 F= -.12692562E+04 E0= -.12692562E+04  d E =-.298448E-28
  in kB      -8.20224    -9.39907   -14.84709    -1.29177    -0.94239     0.88701
  largest force 4.2 meV/Å
point 7
DAV:  14    -0.126925624000E+04    0.19769E-07   -0.38320E-07  2816   0.389E-03
   1 F= -.12692562E+04 E0= -.12692562E+04  d E =-.382090E-27
  in kB      -8.21789    -9.39926   -14.89221    -1.29345    -0.92822     0.90424
  largest force 5.5 meV/Å
point 8
DAV:  14    -0.126925624061E+04   -0.34765E-07   -0.33756E-07  2824   0.404E-03
   1 F= -.12692562E+04 E0= -.12692562E+04  d E =-.600430E-27
  in kB      -8.31653    -9.46551   -15.08645    -1.27803    -0.88200     0.94627
  largest force 6.0 meV/Å
point 9
DAV:  14    -0.126925628402E+04   -0.37369E-07   -0.33366E-07  2816   0.356E-03
   1 F= -.12692563E+04 E0= -.12692563E+04  d E =-.203461E-26
  in kB      -8.25726    -9.43935   -14.99672    -1.28566    -0.92847     0.91107
  largest force 2.2 meV/Å
point 10
DAV:  14    -0.126925628421E+04   -0.23938E-08   -0.45187E-08  2764   0.115E-03
   1 F= -.12692563E+04 E0= -.12692563E+04  d E =-.355416E-26
  in kB      -8.25837    -9.43786   -14.99724    -1.28649    -0.93005     0.91069
  largest force 1.9 meV/Å
```

The last point's cell, positions and forces are:

```
  volume of cell :      942.99
      direct lattice vectors                 reciprocal lattice vectors
     9.479595500  0.004221900 -0.000121800     0.105515331 -0.057869182 -0.013629370
    -4.775435100 -8.707126000 -0.000539600     0.000050806 -0.114874607 -0.027682684
     0.034236000  2.753769100-11.427230200    -0.000001127  0.000006041 -0.087508818

 POSITION                                       TOTAL-FORCE (eV/Angst)
 -----------------------------------------------------------------------------------
      8.31497      2.27004    -11.30233         0.000637      0.000490      0.000009
      6.59797     -1.41469     -9.41687        -0.000330     -0.001033      0.000519
      5.88149     -2.64158     -6.80633        -0.000069     -0.000197      0.000041
      5.90785     -4.22455     -9.04246         0.000006      0.000180      0.000252
      0.92779     -6.45565     -7.85198        -0.000055     -0.000535      0.000352
      5.70080     -2.49950     -1.80155         0.000105      0.000094     -0.000634
      3.65788     -3.96649    -10.56473        -0.000441      0.000228     -0.000673
      3.84652     -0.98095     -6.01166        -0.000208     -0.000114      0.000214
      3.57196     -0.90033     -1.01490         0.000105      0.000009     -0.000560
     -1.19433     -6.29255     -9.73507         0.000154      0.000159      0.000518
      3.15755     -0.29198    -10.57606        -0.000457     -0.000562      0.000055
      1.23020     -3.90857     -7.69597         0.000056     -0.000167      0.000718
      3.50820     -2.04057     -3.73192        -0.000056      0.000167     -0.000718
      1.58084     -5.65716     -0.85184         0.000457      0.000562     -0.000055
      1.16643     -5.04880    -10.41299        -0.000105     -0.000009      0.000560
      5.93272      0.34342     -1.69283        -0.000154     -0.000159     -0.000518
      1.08051     -1.98264     -0.86316         0.000441     -0.000228      0.000673
      0.89188     -4.96819     -5.41623         0.000208      0.000114     -0.000214
      3.81060      0.50652     -3.57591         0.000055      0.000535     -0.000352
     -0.96240     -3.44963     -9.62634        -0.000105     -0.000094      0.000634
     -1.14310     -3.30756     -4.62156         0.000069      0.000197     -0.000041
     -1.16946     -1.72458     -2.38543        -0.000006     -0.000180     -0.000252
     -1.85957     -4.53444     -2.01102         0.000330      0.001033     -0.000519
     -3.57657     -8.21918     -0.12556        -0.000637     -0.000490     -0.000009
     -1.27907     -4.53956     -7.29043        -0.000099     -0.000093     -0.000276
      1.78161      0.91727     -5.62126         0.000011      0.000035     -0.000274
      1.16405     -0.23559     -3.10965        -0.000288      0.000220     -0.000315
      1.23287     -1.94979     -5.44154        -0.000077      0.000035     -0.000237
      5.66259     -3.93093     -4.15700        -0.000488      0.000004     -0.000460
      0.94411      1.48784     -9.59928         0.000031     -0.000305      0.000243
     -0.92420     -2.01820     -7.27090         0.000488     -0.000004      0.000460
      3.79428     -7.43697     -1.82861        -0.000031      0.000305     -0.000243
      3.57434     -5.71354     -8.31824         0.000288     -0.000220      0.000315
      3.50553     -3.99935     -5.98635         0.000077     -0.000035      0.000237
      2.95679     -6.86641     -5.80663        -0.000011     -0.000035      0.000274
      6.01747     -1.40958     -4.13746         0.000099      0.000093      0.000276
      6.01226      0.94460    -10.46428         0.000039      0.000343      0.000264
     -1.27386     -6.89373     -0.96362        -0.000039     -0.000343     -0.000264
      4.86533     -6.41522     -4.01442        -0.000232     -0.000181     -0.000135
     -0.12693      0.46609     -7.41347         0.000232      0.000181      0.000135
      5.05144     -4.84470     -0.45221         0.000180     -0.000785      0.000421
      3.24443     -2.10569     -8.56702         0.000386     -0.000167      0.000441
      1.49396     -3.84345     -2.86087        -0.000386      0.000167     -0.000441
     -0.31304     -1.10444    -10.97568        -0.000180      0.000785     -0.000421
     -2.39906     -2.81378     -8.38149        -0.000180      0.001465      0.000742
     -0.04363     -5.02021     -8.98658         0.001484      0.000928      0.000393
      4.78203     -0.92892     -2.44131        -0.001484     -0.000928     -0.000393
      2.41458      1.30355    -10.91262        -0.000048      0.000950     -0.000450
      2.32382     -7.25268     -0.51527         0.000048     -0.000950      0.000450
     -0.00453     -0.49019     -1.52611         0.000514     -0.001360      0.000111
     -0.01475     -3.25551     -6.11166        -0.001163     -0.000553      0.001457
      7.13745     -3.13536     -3.04640         0.000180     -0.001465     -0.000742
      2.34072     -0.54122     -4.60736        -0.000276     -0.000341      0.000054
      4.75314     -2.69362     -5.31623         0.001163      0.000553     -0.001457
      4.74293     -5.45895     -9.90178        -0.000514      0.001360     -0.000111
      2.39767     -5.40792     -6.82053         0.000276      0.000341     -0.000054
      4.79021      0.60465     -6.97156         0.000217      0.000006      0.000186
     -0.05181     -6.55379     -4.45633        -0.000217     -0.000006     -0.000186
     -2.18298     -6.16011     -6.47694        -0.000175     -0.000832     -0.000489
      6.92138      0.21098     -4.95095         0.000175      0.000832      0.000489
 -----------------------------------------------------------------------------------
    total drift:                               -0.000000     -0.000000     -0.000000
```

Strain 3 reversed is ε₃ = −1%.

```
point 1
DAV:  12    -0.126921449675E+04   -0.16360E-05   -0.17123E-05  5432   0.198E-02
   1 F= -.12692145E+04 E0= -.12692145E+04  d E =-.567909E-14
  in kB      11.94819     9.65531    25.34245     0.26533    -0.65399    -3.06424
  largest force 271.9 meV/Å
point 2
DAV:  11    -0.126924994940E+04   -0.78994E-06   -0.16799E-05  4720   0.154E-02
   1 F= -.12692499E+04 E0= -.12692499E+04  d E =-.112578E-70
  in kB       4.54412     6.45811    10.69944     0.84389     0.90719    -0.93301
  largest force 28.9 meV/Å
point 3
DAV:  10    -0.126925017937E+04    0.14201E-05   -0.17992E-05  5080   0.200E-02
   1 F= -.12692502E+04 E0= -.12692502E+04  d E =-.906585E-47
  in kB       5.42064     6.71187    11.83694     1.51836     0.85310    -0.94276
  largest force 41.9 meV/Å
point 4
DAV:  10    -0.126925227995E+04   -0.69191E-06   -0.58599E-06  4224   0.105E-02
   1 F= -.12692523E+04 E0= -.12692523E+04  d E =-.256186E-36
  in kB       5.47510     6.80842    12.38938     1.25030     0.85767    -0.99788
  largest force 8.0 meV/Å
point 5
DAV:  14    -0.126925229815E+04    0.97140E-06   -0.21790E-06  3064   0.120E-02
   1 F= -.12692523E+04 E0= -.12692523E+04  d E =-.364965E-31
  in kB       5.31020     6.64643    12.10405     1.17241     0.75392    -1.03704
  largest force 12.0 meV/Å
point 6
DAV:  14    -0.126925232147E+04   -0.46122E-07   -0.46876E-07  2816   0.487E-03
   1 F= -.12692523E+04 E0= -.12692523E+04  d E =-.252251E-29
  in kB       5.33519     6.73538    12.10128     1.19290     0.85478    -0.99043
  largest force 4.5 meV/Å
point 7
DAV:  14    -0.126925236088E+04   -0.58579E-07   -0.65757E-07  2816   0.574E-03
   1 F= -.12692524E+04 E0= -.12692524E+04  d E =-.499367E-28
  in kB       5.38650     6.76149    12.15967     1.23443     0.82941    -0.99268
  largest force 3.2 meV/Å
point 8
DAV:  14    -0.126925230385E+04   -0.57094E-07   -0.53018E-07  2816   0.466E-03
   1 F= -.12692523E+04 E0= -.12692523E+04  d E =-.817693E-27
  in kB       5.37262     6.72262    12.13686     1.24341     0.76951    -1.01949
  largest force 2.9 meV/Å
point 9
DAV:  14    -0.126925236603E+04   -0.31738E-07   -0.31542E-07  2800   0.346E-03
   1 F= -.12692524E+04 E0= -.12692524E+04  d E =-.272390E-26
  in kB       5.34712     6.73264    12.10245     1.21209     0.77128    -1.01730
  largest force 2.2 meV/Å
point 10
DAV:  14    -0.126925236618E+04   -0.45693E-08   -0.41356E-08  2696   0.105E-03
   1 F= -.12692524E+04 E0= -.12692524E+04  d E =-.824191E-26
  in kB       5.34762     6.73424    12.10325     1.21276     0.77169    -1.01613
  largest force 1.6 meV/Å
```

The last point's cell, positions and forces are:

```
  volume of cell :      924.32
      direct lattice vectors                 reciprocal lattice vectors
     9.479595500  0.004221900 -0.000119400     0.105515331 -0.057869182 -0.013904710
    -4.775435100 -8.707126000 -0.000529000     0.000050806 -0.114874607 -0.028241930
     0.034236000  2.753769100-11.200948400    -0.000001127  0.000006042 -0.089276672

 POSITION                                       TOTAL-FORCE (eV/Angst)
 -----------------------------------------------------------------------------------
      8.31251      2.27274    -11.07447        -0.000010     -0.000038     -0.000101
      6.59606     -1.41934     -9.28512         0.000707      0.000419     -0.000053
      5.89661     -2.63443     -6.67672        -0.001030      0.000586     -0.000668
      5.91407     -4.23616     -8.84845        -0.000359      0.000831     -0.000644
      0.93703     -6.46063     -7.68884         0.000075      0.000294     -0.000375
      5.70944     -2.47875     -1.70866        -0.000101     -0.000354      0.000176
      3.65324     -3.97071    -10.32890         0.000536      0.000035      0.000052
      3.85318     -0.99401     -5.92475         0.000489      0.000205     -0.000365
      3.58129     -0.86910     -0.96830         0.000359     -0.000118      0.000246
     -1.20670     -6.32473     -9.49652        -0.000272      0.000464     -0.000136
      3.15216     -0.31381    -10.38574        -0.000049      0.000425      0.001077
      1.22695     -3.91526     -7.55844         0.000180      0.000127      0.000137
      3.51144     -2.03387     -3.64316        -0.000180     -0.000127     -0.000137
      1.58624     -5.63532     -0.81585         0.000049     -0.000425     -0.001077
      1.15710     -5.08003    -10.23330        -0.000359      0.000118     -0.000246
      5.94510      0.37559     -1.70508         0.000272     -0.000464      0.000136
      1.08516     -1.97842     -0.87270        -0.000536     -0.000035     -0.000052
      0.88521     -4.95513     -5.27684        -0.000489     -0.000205      0.000365
      3.80136      0.51149     -3.51275        -0.000075     -0.000294      0.000375
     -0.97104     -3.47038     -9.49293         0.000101      0.000354     -0.000176
     -1.15822     -3.31471     -4.52487         0.001030     -0.000586      0.000668
     -1.17567     -1.71297     -2.35314         0.000359     -0.000831      0.000644
     -1.85767     -4.52979     -1.91647        -0.000707     -0.000419      0.000053
     -3.57412     -8.22188     -0.12713         0.000010      0.000038      0.000101
     -1.28181     -4.52374     -7.14290        -0.000003      0.000179      0.000022
      1.77391      0.89896     -5.58202        -0.000184     -0.000064     -0.000349
      1.16434     -0.19963     -3.07309        -0.000248     -0.000529     -0.000423
      1.24236     -1.95509     -5.33828         0.000399     -0.000196      0.000191
      5.64930     -3.94195     -4.04163         0.000931     -0.000339     -0.000434
      0.93870      1.47188     -9.38048         0.000138      0.000266      0.000624
     -0.91090     -2.00718     -7.15996        -0.000931      0.000339      0.000434
      3.79970     -7.42101     -1.82111        -0.000138     -0.000266     -0.000624
      3.57405     -5.74950     -8.12851         0.000248      0.000529      0.000423
      3.49603     -3.99404     -5.86331        -0.000399      0.000196     -0.000191
      2.96449     -6.84810     -5.61958         0.000184      0.000064      0.000349
      6.02020     -1.42539     -4.05870         0.000003     -0.000179     -0.000022
      6.02202      0.93780    -10.23691         0.000102     -0.000189     -0.000326
     -1.28363     -6.88694     -0.96468        -0.000102      0.000189      0.000326
      4.93071     -6.41189     -3.93938         0.000388      0.000018      0.000032
     -0.19231      0.46276     -7.26222        -0.000388     -0.000018     -0.000032
      5.03601     -4.85702     -0.46062         0.000724      0.000230     -0.000313
      3.18296     -2.09994     -8.40366         0.000416      0.000251     -0.000486
      1.55544     -3.84919     -2.79794        -0.000416     -0.000251      0.000486
     -0.29761     -1.09212    -10.74098        -0.000724     -0.000230      0.000313
     -2.39422     -2.81112     -8.24625        -0.000595     -0.000277      0.000046
     -0.05242     -5.02515     -8.81605        -0.001500     -0.000413     -0.000551
      4.79081     -0.92399     -2.38554         0.001500      0.000413      0.000551
      2.40990      1.28783    -10.68580        -0.000105     -0.000456     -0.000811
      2.32850     -7.23696     -0.51580         0.000105      0.000456      0.000811
     -0.00489     -0.47900     -1.51242        -0.000662     -0.000081     -0.000194
     -0.01560     -3.24812     -5.99483         0.000535      0.000504      0.000867
      7.13262     -3.13801     -2.95535         0.000595      0.000277     -0.000046
      2.35143     -0.53306     -4.54716         0.000100      0.000205      0.000136
      4.75400     -2.70102     -5.20676        -0.000535     -0.000504     -0.000867
      4.74328     -5.47013     -9.68918         0.000662      0.000081      0.000194
      2.38696     -5.41608     -6.65444        -0.000100     -0.000205     -0.000136
      4.80358      0.59242     -6.84904         0.000884     -0.000348      0.000238
     -0.06518     -6.54156     -4.35256        -0.000884      0.000348     -0.000238
     -2.19113     -6.16092     -6.38274        -0.000196     -0.000218     -0.000221
      6.92953      0.21178     -4.81886         0.000196      0.000218      0.000221
 -----------------------------------------------------------------------------------
    total drift:                                0.000000      0.000000     -0.000000
```

Strain 4 is ε₄ = 1.5%.

```
point 1
DAV:  12    -0.126922881707E+04   -0.41546E-06   -0.18840E-05  5872   0.183E-02
   1 F= -.12692288E+04 E0= -.12692288E+04  d E =-.121670E-72
  in kB      -2.24957     2.80118    -0.35019    -3.26442   -14.87841    -0.66272
  largest force 566.2 meV/Å
point 2
DAV:  12    -0.126926818648E+04   -0.26093E-05   -0.20872E-05  4880   0.131E-02
   1 F= -.12692682E+04 E0= -.12692682E+04  d E =-.290805E-40
  in kB      -1.59001     1.12343    -3.02197     1.29123    -5.43872    -0.14015
  largest force 27.9 meV/Å
point 3
DAV:  10    -0.126926850706E+04   -0.63628E-07   -0.11853E-05  4560   0.142E-02
   1 F= -.12692685E+04 E0= -.12692685E+04  d E =-.152024E-28
  in kB      -1.67500     0.69419    -3.09072     1.42538    -5.53982    -0.34105
  largest force 9.1 meV/Å
point 4
DAV:   9    -0.126926703027E+04    0.62490E-06   -0.25994E-05  5904   0.192E-02
   1 F= -.12692670E+04 E0= -.12692670E+04  d E =-.132911E-23
  in kB      -1.70087     0.24071    -2.87464     1.47389    -5.84338    -0.44570
  largest force 20.2 meV/Å
point 5
DAV:  14    -0.126926851179E+04   -0.11584E-06   -0.57627E-07  3200   0.483E-03
   1 F= -.12692685E+04 E0= -.12692685E+04  d E =-.361071E-22
  in kB      -1.70012     0.58008    -2.93026     1.39391    -5.78030    -0.36256
  largest force 7.6 meV/Å
point 6
DAV:  14    -0.126926863793E+04   -0.54104E-07   -0.39986E-07  2816   0.444E-03
   1 F= -.12692686E+04 E0= -.12692686E+04  d E =-.306625E-21
  in kB      -1.73195     0.56227    -2.91999     1.35436    -5.88907    -0.37961
  largest force 6.7 meV/Å
point 7
DAV:  14    -0.126926875248E+04   -0.22352E-07   -0.40404E-07  2816   0.388E-03
   1 F= -.12692688E+04 E0= -.12692688E+04  d E =-.288336E-20
  in kB      -1.69407     0.67278    -2.95895     1.31249    -5.80770    -0.33860
  largest force 3.7 meV/Å
point 8
DAV:  14    -0.126926875423E+04   -0.48887E-07   -0.43848E-07  2816   0.424E-03
   1 F= -.12692688E+04 E0= -.12692688E+04  d E =-.138682E-19
  in kB      -1.70326     0.67514    -2.97672     1.35118    -5.79826    -0.34763
  largest force 2.3 meV/Å
point 9
DAV:  14    -0.126926875437E+04   -0.55879E-08   -0.57548E-08  2768   0.130E-03
   1 F= -.12692688E+04 E0= -.12692688E+04  d E =-.642912E-19
  in kB      -1.70202     0.67518    -2.97613     1.35090    -5.79872    -0.34726
  largest force 1.6 meV/Å
```

The last point's cell, positions and forces are:

```
  volume of cell :      933.60
      direct lattice vectors                 reciprocal lattice vectors
     9.479595500  0.004221000 -0.000088900     0.105515331 -0.057769189 -0.013332394
    -4.775435100 -8.707130000 -0.065837700     0.000050806 -0.114671362 -0.027099476
     0.034236000  2.668913400-11.293436000    -0.000001127  0.000668958 -0.088388923

 POSITION                                       TOTAL-FORCE (eV/Angst)
 -----------------------------------------------------------------------------------
      8.31479      2.18150    -11.16263        -0.000163      0.000064     -0.000493
      6.58826     -1.47996     -9.36966        -0.000735      0.000141     -0.000045
      5.88668     -2.69613     -6.76034         0.000529     -0.000373      0.000407
      5.90364     -4.28698     -8.99047        -0.000342     -0.000720      0.000340
      0.93830     -6.50191     -7.80632        -0.000355     -0.000127     -0.000225
      5.71367     -2.51221     -1.76802         0.000890      0.000869      0.000582
      3.65077     -4.05134    -10.50569         0.000224     -0.000199      0.000117
      3.84479     -1.03531     -5.97757         0.000447     -0.000351      0.000283
      3.58134     -0.90351     -0.99362         0.000252     -0.000384      0.000203
     -1.20002     -6.36450     -9.66254         0.000251     -0.000891      0.000015
      3.16302     -0.37270    -10.44440        -0.001068      0.000147     -0.000191
      1.22809     -3.95560     -7.66638        -0.000244     -0.000277     -0.000207
      3.51030     -2.07839     -3.69298         0.000244      0.000277      0.000207
      1.57538     -5.66130     -0.91496         0.001068     -0.000147      0.000191
      1.15706     -5.13048    -10.36575        -0.000252      0.000384     -0.000203
      5.93842      0.33050     -1.69683        -0.000251      0.000891     -0.000015
      1.08763     -1.98266     -0.85367        -0.000224      0.000199     -0.000117
      0.89360     -4.99869     -5.38179        -0.000447      0.000351     -0.000283
      3.80010      0.46792     -3.55304         0.000355      0.000127      0.000225
     -0.97528     -3.52178     -9.59134        -0.000890     -0.000869     -0.000582
     -1.14828     -3.33786     -4.59903        -0.000529      0.000373     -0.000407
     -1.16524     -1.74702     -2.36889         0.000342      0.000720     -0.000340
     -1.84986     -4.55403     -1.98971         0.000735     -0.000141      0.000045
     -3.57639     -8.21549     -0.19673         0.000163     -0.000064      0.000493
     -1.27763     -4.58067     -7.24903         0.000115     -0.000281     -0.000570
      1.76939      0.85956     -5.60156         0.000337      0.000531     -0.000024
      1.15997     -0.26409     -3.09644         0.000471      0.000231      0.000145
      1.23472     -1.99574     -5.41283         0.000098      0.000092     -0.000107
      5.65881     -3.96930     -4.10924         0.000385     -0.000185      0.000761
      0.94488      1.41610     -9.46068        -0.000247      0.000322     -0.000244
     -0.92042     -2.06470     -7.25012        -0.000385      0.000185     -0.000761
      3.79352     -7.45010     -1.89868         0.000247     -0.000322      0.000244
      3.57843     -5.76990     -8.26292        -0.000471     -0.000231     -0.000145
      3.50368     -4.03826     -5.94653        -0.000098     -0.000092      0.000107
      2.96901     -6.89356     -5.75780        -0.000337     -0.000531      0.000024
      6.01602     -1.45333     -4.11033        -0.000115      0.000281      0.000570
      5.99940      0.87316    -10.34374         0.000057     -0.000250      0.000102
     -1.26101     -6.90715     -1.01562        -0.000057      0.000250     -0.000102
      4.91024     -6.44396     -4.03522        -0.000021      0.000214      0.000084
     -0.17185      0.40996     -7.32414         0.000021     -0.000214     -0.000084
      5.05198     -4.85520     -0.49514        -0.000546      0.000646     -0.000459
      3.26399     -2.19577     -8.50026         0.000927     -0.001046      0.000192
      1.47441     -3.83823     -2.85910        -0.000927      0.001046     -0.000192
     -0.31358     -1.17879    -10.86422         0.000546     -0.000646      0.000459
     -2.40243     -2.87683     -8.33770         0.000017     -0.000440      0.000346
     -0.04720     -5.08004     -8.93948         0.000258     -0.000044     -0.000315
      4.78559     -0.95396     -2.41988        -0.000258      0.000044      0.000315
      2.41570      1.22108    -10.76986         0.000130     -0.001305      0.000880
      2.32270     -7.25508     -0.58951        -0.000130      0.001305     -0.000880
     -0.00889     -0.50051     -1.51637         0.000532      0.000724     -0.000330
     -0.01465     -3.29538     -6.08448         0.000081      0.000336     -0.000662
      7.14082     -3.15717     -3.02167        -0.000017      0.000440     -0.000346
      2.33964     -0.58658     -4.58227         0.000099     -0.000119      0.000106
      4.75304     -2.73861     -5.27489        -0.000081     -0.000336      0.000662
      4.74729     -5.53349     -9.84299        -0.000532     -0.000724      0.000330
      2.39876     -5.44742     -6.77709        -0.000099      0.000119     -0.000106
      4.79667      0.55249     -6.90148         0.000181     -0.000596     -0.000048
     -0.05827     -6.58649     -4.45789        -0.000181      0.000596      0.000048
     -2.19071     -6.20898     -6.47932         0.000407     -0.000026     -0.000043
      6.92911      0.17499     -4.88004        -0.000407      0.000026      0.000043
 -----------------------------------------------------------------------------------
    total drift:                                0.000000     -0.000000      0.000000
```

Strain 4 reversed is ε₄ = −1.5%.

```
point 1
DAV:  12    -0.126923079800E+04   -0.19723E-06   -0.14060E-05  5584   0.196E-02
   1 F= -.12692308E+04 E0= -.12692308E+04  d E =-.341899E-82
  in kB      -0.39064    -5.13555    -2.21668     3.25367    14.50356     0.80537
  largest force 545.9 meV/Å
point 2
DAV:  12    -0.126926897608E+04   -0.24384E-05   -0.13204E-05  4472   0.107E-02
   1 F= -.12692690E+04 E0= -.12692690E+04  d E =-.148198E-27
  in kB      -1.57710    -4.14813    -0.26280    -1.35921     4.86106     0.22225
  largest force 27.8 meV/Å
point 3
DAV:   9    -0.126926987757E+04   -0.97761E-06   -0.10807E-05  4512   0.156E-02
   1 F= -.12692699E+04 E0= -.12692699E+04  d E =-.734056E-24
  in kB      -1.27552    -3.72912    -0.34725    -1.55933     5.24664     0.24762
  largest force 9.0 meV/Å
point 4
DAV:   9    -0.126926999782E+04   -0.60590E-06   -0.10240E-05  4168   0.129E-02
   1 F= -.12692700E+04 E0= -.12692700E+04  d E =-.468012E-22
  in kB      -1.25630    -3.80019    -0.40664    -1.39650     5.43186     0.23896
  largest force 4.8 meV/Å
point 5
DAV:  14    -0.126926999624E+04   -0.21711E-07   -0.22468E-07  2816   0.306E-03
   1 F= -.12692700E+04 E0= -.12692700E+04  d E =-.528865E-20
  in kB      -1.31126    -3.84806    -0.47832    -1.35273     5.51805     0.27284
  largest force 5.2 meV/Å
point 6
DAV:  14    -0.126927002780E+04   -0.56440E-07   -0.48492E-07  2816   0.467E-03
   1 F= -.12692700E+04 E0= -.12692700E+04  d E =-.376863E-18
  in kB      -1.27450    -3.80681    -0.40231    -1.38843     5.45620     0.27069
  largest force 2.4 meV/Å
point 7
DAV:  14    -0.126926993312E+04   -0.19267E-07   -0.51933E-07  2816   0.512E-03
   1 F= -.12692699E+04 E0= -.12692699E+04  d E =-.613917E-17
  in kB      -1.18060    -3.79998    -0.28125    -1.44292     5.43767     0.25911
  largest force 5.2 meV/Å
point 8
DAV:  14    -0.126927002294E+04   -0.12536E-07   -0.49848E-07  2816   0.483E-03
   1 F= -.12692700E+04 E0= -.12692700E+04  d E =-.262269E-16
  in kB      -1.24389    -3.82307    -0.36971    -1.40503     5.44876     0.26510
  largest force 1.9 meV/Å
point 9
DAV:  14    -0.126927002314E+04   -0.55807E-08   -0.61172E-08  2768   0.137E-03
   1 F= -.12692700E+04 E0= -.12692700E+04  d E =-.948859E-16
  in kB      -1.24436    -3.82198    -0.36957    -1.40573     5.44734     0.26574
  largest force 1.4 meV/Å
```

The last point's cell, positions and forces are:

```
  volume of cell :      933.60
      direct lattice vectors                 reciprocal lattice vectors
     9.479595500  0.004222800 -0.000152300     0.105515331 -0.057975686 -0.014200481
    -4.775435100 -8.707122000  0.064769100     0.000050806 -0.115090777 -0.028822692
     0.034236000  2.838624800-11.334742600    -0.000001127 -0.000656874 -0.088388832

 POSITION                                       TOTAL-FORCE (eV/Angst)
 -----------------------------------------------------------------------------------
      8.31386      2.36137    -11.21222         0.000099     -0.000116      0.000362
      6.61332     -1.34801     -9.33110        -0.000902     -0.000109     -0.000481
      5.88969     -2.57908     -6.72596         0.000583     -0.000533      0.000422
      5.92081     -4.16846     -8.90792         0.000142     -0.000281      0.000250
      0.92827     -6.41413     -7.73462         0.000041      0.000255      0.000176
      5.69212     -2.46995     -1.74370         0.000517      0.000171      0.000580
      3.65865     -3.88528    -10.38765        -0.000308     -0.000053     -0.000739
      3.85361     -0.93877     -5.96098        -0.000016      0.000253      0.000255
      3.57064     -0.86657     -0.99089         0.000307      0.000218      0.000406
     -1.20137     -6.24844     -9.57186         0.000203     -0.000109      0.000676
      3.14967     -0.23039    -10.51488         0.000511     -0.000022     -0.000603
      1.22960     -3.86797     -7.58580        -0.000261      0.000167     -0.000262
      3.50880     -1.99630     -3.68432         0.000261     -0.000167      0.000262
      1.58873     -5.63388     -0.75524        -0.000511      0.000022      0.000603
      1.16776     -4.99771    -10.27924        -0.000307     -0.000218     -0.000406
      5.93977      0.38417     -1.69827        -0.000203      0.000109     -0.000676
      1.07974     -1.97900     -0.88247         0.000308      0.000053      0.000739
      0.88479     -4.92550     -5.30914         0.000016     -0.000253     -0.000255
      3.81013      0.54985     -3.53551        -0.000041     -0.000255     -0.000176
     -0.95373     -3.39432     -9.52642        -0.000517     -0.000171     -0.000580
     -1.15130     -3.28519     -4.54417        -0.000583      0.000533     -0.000422
     -1.18241     -1.69581     -2.36220        -0.000142      0.000281     -0.000250
     -1.87493     -4.51626     -1.93903         0.000902      0.000109      0.000481
     -3.57546     -8.22564     -0.05791        -0.000099      0.000116     -0.000362
     -1.28257     -4.48210     -7.18393        -0.000226     -0.000038      0.000067
      1.78498      0.95729     -5.60225        -0.000192     -0.000294     -0.000512
      1.16528     -0.17435     -3.08798         0.000059      0.000092     -0.000051
      1.24089     -1.90922     -5.36832         0.000023     -0.000002     -0.000459
      5.65398     -3.90428     -4.09386        -0.000200      0.000104      0.000630
      0.93875      1.54580     -9.51853        -0.000131     -0.000136      0.000257
     -0.91559     -1.95999     -7.17627         0.000200     -0.000104     -0.000630
      3.79964     -7.41007     -1.75160         0.000131      0.000136     -0.000257
      3.57312     -5.68992     -8.18215        -0.000059     -0.000092      0.000051
      3.49751     -3.95506     -5.90180        -0.000023      0.000002      0.000459
      2.95342     -6.82156     -5.66788         0.000192      0.000294      0.000512
      6.02097     -1.38217     -4.08620         0.000226      0.000038     -0.000067
      6.03195      1.01070    -10.36384        -0.000598     -0.000252     -0.000279
     -1.29356     -6.87498     -0.90629         0.000598      0.000252      0.000279
      4.88718     -6.38333     -3.91630         0.000260     -0.000061      0.000027
     -0.14879      0.51906     -7.35382        -0.000260      0.000061     -0.000027
      5.04636     -4.85288     -0.40785        -0.000453      0.000815      0.001003
      3.15421     -2.00715     -8.47154         0.000067     -0.001062      0.000749
      1.58419     -3.85712     -2.79858        -0.000067      0.001062     -0.000749
     -0.30796     -1.01140    -10.86228         0.000453     -0.000815     -0.001003
     -2.38873     -2.74516     -8.29031         0.000596      0.000238     -0.000006
     -0.04753     -4.96387     -8.86212        -0.000545     -0.000171      0.000167
      4.78592     -0.90040     -2.40801         0.000545      0.000171     -0.000167
      2.40894      1.37130    -10.82821         0.000186     -0.000105      0.000197
      2.32946     -7.23557     -0.44192        -0.000186      0.000105     -0.000197
     -0.00046     -0.47031     -1.52203        -0.000334     -0.000954      0.000589
     -0.01563     -3.20905     -6.02004         0.000341     -0.000195      0.000368
      7.12712     -3.11912     -2.97982        -0.000596     -0.000238      0.000006
      2.35188     -0.48764     -4.57334         0.000298      0.000820      0.000084
      4.75402     -2.65522     -5.25009        -0.000341      0.000195     -0.000368
      4.73885     -5.39396     -9.74810         0.000334      0.000954     -0.000589
      2.38651     -5.37664     -6.69678        -0.000298     -0.000820     -0.000084
      4.79750      0.64506     -6.92032         0.000427      0.000288      0.000850
     -0.05910     -6.50933     -4.34980        -0.000427     -0.000288     -0.000850
     -2.18337     -6.11213     -6.38157        -0.000098     -0.000162     -0.000614
      6.92176      0.24786     -4.88856         0.000098      0.000162      0.000614
 -----------------------------------------------------------------------------------
    total drift:                               -0.000000     -0.000000      0.000000
```

Strain 5 is ε₅ = 1.5%.

```
point 1
DAV:  12    -0.126920822705E+04    0.46541E-06   -0.20378E-05  6400   0.192E-02
   1 F= -.12692082E+04 E0= -.12692082E+04  d E =-.990722E-11
  in kB      -0.12410    -4.84379     3.25621    -1.68735    -0.80549   -19.65931
  largest force 572.0 meV/Å
point 2
DAV:  13    -0.126926455436E+04    0.10833E-05   -0.44999E-06  4160   0.120E-02
   1 F= -.12692646E+04 E0= -.12692646E+04  d E =-.407592E-51
  in kB      -0.54174     0.33472     0.07118    -0.45670    -0.29183    -5.99072
  largest force 26.4 meV/Å
point 3
DAV:  11    -0.126926344517E+04   -0.12259E-05   -0.12877E-05  4136   0.156E-02
   1 F= -.12692634E+04 E0= -.12692634E+04  d E =-.292981E-37
  in kB      -0.68207     0.26843    -0.34401    -0.41191    -0.72930    -6.70329
  largest force 27.0 meV/Å
point 4
DAV:  10    -0.126926504500E+04   -0.11810E-05   -0.16922E-05  4472   0.153E-02
   1 F= -.12692650E+04 E0= -.12692650E+04  d E =-.402290E-33
  in kB      -0.66140     0.26455    -0.15168    -0.50781    -0.36376    -6.69690
  largest force 6.6 meV/Å
point 5
DAV:  14    -0.126926499601E+04   -0.63359E-07   -0.65951E-07  2816   0.505E-03
   1 F= -.12692650E+04 E0= -.12692650E+04  d E =-.217273E-31
  in kB      -0.62647     0.28855    -0.15765    -0.52466    -0.45844    -6.62734
  largest force 7.2 meV/Å
point 6
DAV:  14    -0.126926506265E+04   -0.29009E-07   -0.53997E-07  2816   0.547E-03
   1 F= -.12692651E+04 E0= -.12692651E+04  d E =-.979563E-31
  in kB      -0.65664     0.29687    -0.16489    -0.52929    -0.43529    -6.61855
  largest force 2.0 meV/Å
point 7
DAV:  14    -0.126926506050E+04   -0.67783E-07   -0.64968E-07  2816   0.498E-03
   1 F= -.12692651E+04 E0= -.12692651E+04  d E =-.260684E-30
  in kB      -0.62067     0.34410    -0.11391    -0.51188    -0.37975    -6.63412
  largest force 6.1 meV/Å
point 8
DAV:  14    -0.126926507322E+04   -0.50437E-07   -0.53713E-07  2816   0.477E-03
   1 F= -.12692651E+04 E0= -.12692651E+04  d E =-.314047E-30
  in kB      -0.66498     0.33132    -0.17098    -0.52761    -0.39935    -6.62229
  largest force 2.0 meV/Å
point 9
DAV:  14    -0.126926507344E+04   -0.11809E-07   -0.69220E-08  2744   0.163E-03
   1 F= -.12692651E+04 E0= -.12692651E+04  d E =-.590843E-30
  in kB      -0.66558     0.33198    -0.17121    -0.52858    -0.40094    -6.62163
  largest force 1.7 meV/Å
```

The last point's cell, positions and forces are:

```
  volume of cell :      933.60
      direct lattice vectors                 reciprocal lattice vectors
     9.479594600  0.004221900  0.070976400     0.105624515 -0.057869182 -0.014557847
    -4.775439100 -8.707126000 -0.036350100     0.000260517 -0.114874607 -0.027961465
    -0.050619700  2.753769100-11.313832500     0.000661790  0.000006042 -0.088388869

 POSITION                                       TOTAL-FORCE (eV/Angst)
 -----------------------------------------------------------------------------------
      8.22931      2.26830    -11.11377        -0.000249     -0.000334      0.000257
      6.53945     -1.41485     -9.30070         0.000820      0.000788      0.000248
      5.85063     -2.65475     -6.68772         0.000155     -0.000373      0.000613
      5.83888     -4.21115     -8.91768         0.000239      0.000115     -0.000912
      0.87821     -6.45713     -7.76103        -0.000251     -0.000049     -0.000225
      5.67491     -2.47849     -1.71233        -0.000390     -0.000253     -0.000631
      3.56567     -3.96495    -10.42500        -0.000124      0.000336     -0.000758
      3.82908     -1.00032     -5.93485        -0.000004      0.000189      0.000283
      3.56849     -0.86583     -0.96117        -0.000213      0.000036     -0.000118
     -1.27744     -6.31692     -9.61594        -0.000043      0.000052      0.000071
      3.06399     -0.30347    -10.45173        -0.000435     -0.000016      0.000116
      1.17524     -3.91157     -7.62645        -0.000412     -0.000110     -0.000191
      3.47830     -2.03756     -3.65275         0.000412      0.000110      0.000191
      1.58955     -5.64567     -0.82748         0.000435      0.000016     -0.000116
      1.08504     -5.08331    -10.31804         0.000213     -0.000036      0.000118
      5.93097      0.36779     -1.66326         0.000043     -0.000052     -0.000071
      1.08786     -1.98419     -0.85421         0.000124     -0.000336      0.000758
      0.82446     -4.94882     -5.34436         0.000004     -0.000189     -0.000283
      3.77532      0.50800     -3.51818         0.000251      0.000049      0.000225
     -1.02137     -3.47064     -9.56688         0.000390      0.000253      0.000631
     -1.19709     -3.29439     -4.59149        -0.000155      0.000373     -0.000613
     -1.18535     -1.73798     -2.36152        -0.000239     -0.000115      0.000912
     -1.88591     -4.53429     -1.97850        -0.000820     -0.000788     -0.000248
     -3.57577     -8.21743     -0.16543         0.000249      0.000334     -0.000257
     -1.33905     -4.52328     -7.22263        -0.000433     -0.000016      0.000392
      1.74825      0.89938     -5.58868         0.000035     -0.000238      0.000295
      1.14079     -0.23282     -3.08570        -0.000010     -0.000214     -0.000047
      1.20202     -1.94802     -5.39620         0.000162      0.000400     -0.000406
      5.61982     -3.94586     -4.04118         0.000080     -0.000286     -0.000176
      0.85755      1.49587     -9.48286         0.000023      0.000497      0.000453
     -0.96628     -2.00327     -7.23802        -0.000080      0.000286      0.000176
      3.79598     -7.44501     -1.79635        -0.000023     -0.000497     -0.000453
      3.51274     -5.71631     -8.19350         0.000010      0.000214      0.000047
      3.45151     -4.00111     -5.88301        -0.000162     -0.000400      0.000406
      2.90529     -6.84852     -5.69053        -0.000035      0.000238     -0.000295
      5.99258     -1.42585     -4.05657         0.000433      0.000016     -0.000392
      5.94177      0.93021    -10.32003        -0.000354     -0.000098      0.000079
     -1.28824     -6.87934     -0.95918         0.000354      0.000098     -0.000079
      4.85207     -6.42670     -3.94743        -0.000136      0.000355      0.000071
     -0.19853      0.47757     -7.33178         0.000136     -0.000355     -0.000071
      5.03210     -4.84468     -0.42138        -0.000133      0.000477      0.000217
      3.17396     -2.09850     -8.44594         0.001235     -0.000898      0.000814
      1.47958     -3.85063     -2.83327        -0.001235      0.000898     -0.000814
     -0.37856     -1.10446    -10.85782         0.000133     -0.000477     -0.000217
     -2.45191     -2.81213     -8.33816        -0.000135      0.001096     -0.000736
     -0.11944     -5.04271     -8.89178         0.000000      0.001169     -0.000198
      4.77298     -0.90642     -2.38743        -0.000000     -0.001169      0.000198
      2.32970      1.29690    -10.77938        -0.000305      0.000043      0.001520
      2.32383     -7.24604     -0.49983         0.000305     -0.000043     -0.001520
     -0.01569     -0.50501     -1.50928         0.000459     -0.000155      0.000557
     -0.06141     -3.23041     -6.07162        -0.001279      0.000572     -0.000891
      7.10544     -3.13701     -2.94105         0.000135     -0.001096      0.000736
      2.32027     -0.54659     -4.56623         0.000275      0.000684     -0.000087
      4.71494     -2.71873     -5.20759         0.001279     -0.000572      0.000891
      4.66923     -5.44412     -9.76992        -0.000459      0.000155     -0.000557
      2.33327     -5.40255     -6.71298        -0.000275     -0.000684      0.000087
      4.76371      0.59036     -6.87192         0.000610      0.000790     -0.000549
     -0.11018     -6.53950     -4.40729        -0.000610     -0.000790      0.000549
     -2.23086     -6.16008     -6.44096         0.000900      0.000839     -0.000122
      6.88440      0.21095     -4.83825        -0.000900     -0.000839      0.000122
 -----------------------------------------------------------------------------------
    total drift:                                0.000000     -0.000000     -0.000000
```

Strain 5 reversed is ε₅ = −1.5%.

```
point 1
DAV:  12    -0.126920969586E+04    0.70140E-08   -0.29418E-05  7264   0.213E-02
   1 F= -.12692097E+04 E0= -.12692097E+04  d E =-.348457E-69
  in kB      -1.96369     2.26691    -5.12720     1.69905     0.67017    19.30996
  largest force 554.2 meV/Å
point 2
DAV:  12    -0.126926504908E+04    0.97117E-06   -0.71801E-06  4720   0.124E-02
   1 F= -.12692650E+04 E0= -.12692650E+04  d E =-.240656E-38
  in kB      -2.22760    -3.40021    -2.71270     0.39626     0.05826     6.03053
  largest force 31.7 meV/Å
point 3
DAV:  10    -0.126926536708E+04   -0.27230E-06   -0.91505E-06  4040   0.121E-02
   1 F= -.12692654E+04 E0= -.12692654E+04  d E =-.632487E-29
  in kB      -2.45347    -3.44842    -2.98519     0.47239     0.34834     6.59278
  largest force 9.9 meV/Å
point 4
DAV:   9    -0.126926545102E+04   -0.98679E-06   -0.15732E-05  4544   0.139E-02
   1 F= -.12692655E+04 E0= -.12692655E+04  d E =-.957205E-24
  in kB      -2.42276    -3.52088    -2.99537     0.49313     0.27883     6.70330
  largest force 9.4 meV/Å
point 5
DAV:  14    -0.126926549513E+04   -0.49316E-07   -0.33129E-07  2816   0.371E-03
   1 F= -.12692655E+04 E0= -.12692655E+04  d E =-.175757E-19
  in kB      -2.44452    -3.52839    -2.98745     0.51202     0.23863     6.57656
  largest force 3.2 meV/Å
point 6
DAV:  14    -0.126926549991E+04   -0.31781E-07   -0.39745E-07  2816   0.469E-03
   1 F= -.12692655E+04 E0= -.12692655E+04  d E =-.185180E-17
  in kB      -2.41661    -3.49097    -2.97377     0.49044     0.24592     6.58383
  largest force 2.0 meV/Å
point 7
DAV:  14    -0.126926550012E+04   -0.62864E-08   -0.56562E-08  2816   0.134E-03
   1 F= -.12692655E+04 E0= -.12692655E+04  d E =-.630875E-16
  in kB      -2.41803    -3.49099    -2.97471     0.49110     0.24587     6.58383
  largest force 1.5 meV/Å
```

The last point's cell, positions and forces are:

```
  volume of cell :      933.60
      direct lattice vectors                 reciprocal lattice vectors
     9.479596400  0.004221900 -0.071217600     0.105418018 -0.057869182 -0.012975028
    -4.775431100 -8.707126000  0.035281500    -0.000158900 -0.114874607 -0.027960703
     0.119091700  2.753769100-11.314346100    -0.000664044  0.000006042 -0.088388886

 POSITION                                       TOTAL-FORCE (eV/Angst)
 -----------------------------------------------------------------------------------
      8.39883      2.27467    -11.26110        -0.000293     -0.000036     -0.000001
      6.65770     -1.41414     -9.39983        -0.000604      0.000069      0.000171
      5.92522     -2.62187     -6.79763        -0.000064     -0.000156      0.000004
      5.98286     -4.24492     -8.97820        -0.000521     -0.000110      0.000603
      0.98820     -6.45822     -7.78097        -0.000133     -0.000024      0.000253
      5.73470     -2.50197     -1.79831        -0.000431      0.000023     -0.000338
      3.74427     -3.97129    -10.47059        -0.000204      0.000181      0.000640
      3.87081     -0.97356     -6.00191         0.000127     -0.000325     -0.000303
      3.58573     -0.90760     -1.02107        -0.000365      0.000101     -0.000054
     -1.12308     -6.29810     -9.61722        -0.000394     -0.000004     -0.000113
      3.24415     -0.30327    -10.50307         0.000110     -0.000235     -0.000164
      1.28261     -3.91142     -7.62665         0.000299      0.000079     -0.000340
      3.54065     -2.03772     -3.72364        -0.000299     -0.000079      0.000340
      1.57911     -5.64586     -0.84721        -0.000110      0.000235      0.000164
      1.23753     -5.04154    -10.32921         0.000365     -0.000101      0.000054
      5.94634      0.34896     -1.73306         0.000394      0.000004      0.000113
      1.07899     -1.97784     -0.87970         0.000204     -0.000181     -0.000640
      0.95245     -4.97558     -5.34837        -0.000127      0.000325      0.000303
      3.83506      0.50908     -3.56932         0.000133      0.000024     -0.000253
     -0.91145     -3.44716     -9.55197         0.000431     -0.000023      0.000338
     -1.10196     -3.32726     -4.55265         0.000064      0.000156     -0.000004
     -1.15960     -1.70421     -2.37208         0.000521      0.000110     -0.000603
     -1.83445     -4.53500     -1.95045         0.000604     -0.000069     -0.000171
     -3.57557     -8.22381     -0.08918         0.000293      0.000036      0.000001
     -1.22145     -4.53917     -7.21094         0.000144     -0.000122      0.000555
      1.80701      0.91809     -5.61397        -0.000118     -0.000032      0.000090
      1.18558     -0.20619     -3.09803         0.000213      0.000104     -0.000038
      1.27342     -1.95657     -5.38652        -0.000068      0.000440      0.000619
      5.69384     -3.92788     -4.16026         0.000544     -0.000395      0.000450
      1.02574      1.46663     -9.49561        -0.000012     -0.000179      0.000107
     -0.87058     -2.02126     -7.19002        -0.000544      0.000395     -0.000450
      3.79751     -7.41576     -1.85468         0.000012      0.000179     -0.000107
      3.63768     -5.74294     -8.25225        -0.000213     -0.000104      0.000038
      3.54984     -3.99256     -5.96376         0.000068     -0.000440     -0.000619
      3.01625     -6.86723     -5.73631         0.000118      0.000032     -0.000090
      6.04471     -1.40996     -4.13935        -0.000144      0.000122     -0.000555
      6.09176      0.95403    -10.38667         0.000133     -0.000010      0.000368
     -1.26850     -6.90317     -0.96361        -0.000133      0.000010     -0.000368
      4.94335     -6.40003     -4.00479        -0.000155     -0.000018     -0.000281
     -0.12009      0.45090     -7.34549         0.000155      0.000018      0.000281
      5.05653     -4.85717     -0.48776         0.001046     -0.000433     -0.000927
      3.25671     -2.10988     -8.52271        -0.000534      0.000419     -0.000503
      1.56655     -3.83925     -2.82757         0.000534     -0.000419      0.000503
     -0.23327     -1.09196    -10.86253        -0.001046      0.000433      0.000927
     -2.34134     -2.81043     -8.29022        -0.000259     -0.001195     -0.000138
      0.02408     -5.00136     -8.91038        -0.000770     -0.000086      0.000835
      4.79917     -0.94778     -2.43990         0.000770      0.000086     -0.000835
      2.49486      1.29340    -10.81670        -0.000788     -0.000077      0.000097
      2.32839     -7.24254     -0.53359         0.000788      0.000077     -0.000097
      0.00711     -0.46564     -1.52845         0.000174      0.000290      0.000327
      0.03065     -3.27384     -6.03476         0.000616      0.000089     -0.000973
      7.16459     -3.13870     -3.06007         0.000259      0.001195      0.000138
      2.37123     -0.52822     -4.58954         0.000501     -0.000193      0.000097
      4.79261     -2.67529     -5.31553        -0.000616     -0.000089      0.000973
      4.81615     -5.48350     -9.82183        -0.000174     -0.000290     -0.000327
      2.45203     -5.42092     -6.76074        -0.000501      0.000193     -0.000097
      4.83082      0.60788     -6.94967         0.000123     -0.000407     -0.000255
     -0.00757     -6.55702     -4.40061        -0.000123      0.000407      0.000255
     -2.14304     -6.16056     -6.41942         0.000118      0.000352      0.000034
      6.96630      0.21142     -4.93086        -0.000118     -0.000352     -0.000034
 -----------------------------------------------------------------------------------
    total drift:                               -0.000000      0.000000     -0.000000
```

Strain 6 is ε₆ = 1.5%.

```
point 1
DAV:  12    -0.126921814677E+04   -0.10627E-05   -0.11013E-05  5040   0.164E-02
   1 F= -.12692181E+04 E0= -.12692181E+04  d E =-.294963E-65
  in kB      -2.43195    -1.15048    -1.77601   -17.34593    -3.35684    -1.61163
  largest force 468.4 meV/Å
point 2
DAV:  11    -0.126927273585E+04   -0.72592E-07   -0.43486E-06  4160   0.123E-02
   1 F= -.12692727E+04 E0= -.12692727E+04  d E =-.208237E-34
  in kB      -2.75800    -4.86529    -3.32631    -4.42522     1.26107    -0.39322
  largest force 28.2 meV/Å
point 3
DAV:   8    -0.126927316697E+04   -0.20826E-05   -0.25873E-05  6304   0.168E-02
   1 F= -.12692732E+04 E0= -.12692732E+04  d E =-.364869E-27
  in kB      -2.82670    -5.33443    -3.40475    -4.74867     1.36847    -0.49994
  largest force 12.1 meV/Å
point 4
DAV:   8    -0.126927320339E+04    0.25889E-05   -0.29268E-05  6280   0.210E-02
   1 F= -.12692732E+04 E0= -.12692732E+04  d E =-.950753E-24
  in kB      -2.94607    -5.47222    -3.45956    -4.79526     1.30849    -0.57834
  largest force 8.6 meV/Å
point 5
DAV:  14    -0.126927317499E+04   -0.25146E-07   -0.26101E-07  2816   0.318E-03
   1 F= -.12692732E+04 E0= -.12692732E+04  d E =-.165368E-20
  in kB      -2.92265    -5.38288    -3.49565    -4.81633     1.33059    -0.55718
  largest force 10.6 meV/Å
point 6
DAV:  14    -0.126927321541E+04   -0.20576E-07   -0.21087E-07  2816   0.355E-03
   1 F= -.12692732E+04 E0= -.12692732E+04  d E =-.231570E-18
  in kB      -2.86497    -5.32742    -3.45235    -4.76992     1.31847    -0.53044
  largest force 3.3 meV/Å
point 7
DAV:  14    -0.126927321782E+04   -0.31047E-07   -0.31358E-07  2816   0.346E-03
   1 F= -.12692732E+04 E0= -.12692732E+04  d E =-.137169E-16
  in kB      -2.88765    -5.35971    -3.45846    -4.78008     1.31653    -0.54356
  largest force 2.3 meV/Å
point 8
DAV:  14    -0.126927321795E+04   -0.49840E-08   -0.38493E-08  2816   0.107E-03
   1 F= -.12692732E+04 E0= -.12692732E+04  d E =-.388804E-14
  in kB      -2.88892    -5.35986    -3.46029    -4.78008     1.31592    -0.54285
  largest force 2.2 meV/Å
```

The last point's cell, positions and forces are:

```
  volume of cell :      933.60
      direct lattice vectors                 reciprocal lattice vectors
     9.479627200  0.075318900 -0.000120600     0.105955310 -0.058663846 -0.013765663
    -4.840738500 -8.742941800 -0.000534300     0.000912417 -0.114881450 -0.027959511
     0.054889300  2.754025900-11.314089300    -0.000001172  0.000006051 -0.088383906

 POSITION                                       TOTAL-FORCE (eV/Angst)
 -----------------------------------------------------------------------------------
      8.33937      2.33764    -11.18128        -0.000143     -0.000183      0.000095
      6.55881     -1.36678     -9.35542        -0.000327      0.000034     -0.000254
      5.85567     -2.61065     -6.74444        -0.000375     -0.000038      0.000383
      5.87527     -4.17886     -8.96037         0.000003     -0.000077      0.000281
      0.90123     -6.46086     -7.75976        -0.000507      0.000182     -0.000431
      5.69017     -2.44437     -1.75915         0.000390     -0.000181     -0.000019
      3.60885     -3.93363    -10.44985         0.000616     -0.000069      0.000010
      3.83869     -0.95837     -5.97277        -0.000009     -0.000220      0.000074
      3.56613     -0.85131     -1.00283         0.000255     -0.000158     -0.000265
     -1.23479     -6.31624     -9.62651        -0.000154     -0.000179     -0.000087
      3.19434     -0.27864    -10.48700         0.000168      0.000196     -0.000108
      1.19885     -3.90774     -7.62341         0.000224     -0.000369     -0.000103
      3.49492     -2.00586     -3.69134        -0.000224      0.000369      0.000103
      1.49943     -5.63496     -0.82774        -0.000168     -0.000196      0.000108
      1.12765     -5.06229    -10.31191        -0.000255      0.000158      0.000265
      5.92856      0.40264     -1.68823         0.000154      0.000179      0.000087
      1.08492     -1.97997     -0.86489        -0.000616      0.000069     -0.000010
      0.85509     -4.95523     -5.34197         0.000009      0.000220     -0.000074
      3.79255      0.54726     -3.55499         0.000507     -0.000182      0.000431
     -0.99639     -3.46922     -9.55559        -0.000390      0.000181      0.000019
     -1.16189     -3.30294     -4.57030         0.000375      0.000038     -0.000383
     -1.18150     -1.73474     -2.35438        -0.000003      0.000077     -0.000281
     -1.86503     -4.54681     -1.95932         0.000327     -0.000034      0.000254
     -3.64559     -8.25123     -0.13347         0.000143      0.000183     -0.000095
     -1.30885     -4.53857     -7.21173         0.000029      0.000253      0.000308
      1.77905      0.94369     -5.60187         0.000050      0.000208      0.000552
      1.14894     -0.21517     -3.09885         0.000093     -0.000062      0.000184
      1.21648     -1.92470     -5.41351         0.000281      0.000441      0.000149
      5.65302     -3.89940     -4.09735         0.000371     -0.000204     -0.000059
      0.97690      1.49162     -9.48726         0.000331      0.000212      0.000189
     -0.95925     -2.01420     -7.21740        -0.000371      0.000204      0.000059
      3.71688     -7.40521     -1.82748        -0.000331     -0.000212     -0.000189
      3.54484     -5.69843     -8.21589        -0.000093      0.000062     -0.000184
      3.47730     -3.98890     -5.90124        -0.000281     -0.000441     -0.000149
      2.91473     -6.85728     -5.71287        -0.000050     -0.000208     -0.000552
      6.00263     -1.37503     -4.10302        -0.000029     -0.000253     -0.000308
      6.02965      0.98366    -10.37704         0.000319      0.000120      0.000019
     -1.33587     -6.89726     -0.93771        -0.000319     -0.000120     -0.000019
      4.83087     -6.36478     -3.96931        -0.000148     -0.000033     -0.000064
     -0.13709      0.45118     -7.34544         0.000148      0.000033      0.000064
      5.01261     -4.82693     -0.46076        -0.000602      0.000482     -0.000109
      3.18403     -2.07496     -8.48004         0.000598     -0.000890      0.000104
      1.50975     -3.83863     -2.83471        -0.000598      0.000890     -0.000104
     -0.31883     -1.08667    -10.85398         0.000602     -0.000482      0.000109
     -2.43111     -2.83165     -8.31904         0.000416      0.000395     -0.000141
     -0.08589     -5.03967     -8.89126        -0.000248      0.000484     -0.000538
      4.77967     -0.87393     -2.42349         0.000248     -0.000484      0.000538
      2.43854      1.31399    -10.80647        -0.000409     -0.000403     -0.000623
      2.25524     -7.22758     -0.50828         0.000409      0.000403      0.000623
     -0.01067     -0.49126     -1.52029         0.000512     -0.000180      0.000405
     -0.03729     -3.23730     -6.05807         0.001229      0.000896     -0.000544
      7.12489     -3.08195     -2.99570        -0.000416     -0.000395      0.000141
      2.33399     -0.51490     -4.58739        -0.000139      0.000303      0.000511
      4.73107     -2.67629     -5.25667        -0.001229     -0.000896      0.000544
      4.70444     -5.42234     -9.79445        -0.000512      0.000180     -0.000405
      2.35979     -5.39869     -6.72736         0.000139     -0.000303     -0.000511
      4.80786      0.62937     -6.90693        -0.000980     -0.000050     -0.000162
     -0.11408     -6.54297     -4.40781         0.000980      0.000050      0.000162
     -2.23390     -6.16330     -6.42709         0.000647      0.001407      0.001512
      6.92768      0.24970     -4.88766        -0.000647     -0.001407     -0.001512
 -----------------------------------------------------------------------------------
    total drift:                               -0.000000     -0.000000      0.000000
```

Strain 6 reversed is ε₆ = −1.5%.

```
point 1
DAV:  12    -0.126921841091E+04   -0.14013E-05   -0.20618E-05  5960   0.181E-02
   1 F= -.12692184E+04 E0= -.12692184E+04  d E =-.436409E-82
  in kB      -0.19278    -1.06937    -0.98977    17.34668     3.14842     1.78469
  largest force 457.9 meV/Å
point 2
DAV:  12    -0.126927362052E+04    0.62164E-06   -0.44386E-06  4152   0.145E-02
   1 F= -.12692736E+04 E0= -.12692736E+04  d E =-.630828E-38
  in kB      -0.58962     1.95099    -0.13462     4.00192    -1.36474     0.47503
  largest force 25.1 meV/Å
point 3
DAV:   8    -0.126927400723E+04   -0.11820E-05   -0.15908E-05  5680   0.170E-02
   1 F= -.12692740E+04 E0= -.12692740E+04  d E =-.857511E-34
  in kB      -0.17123     2.13642     0.55319     4.61769    -1.52256     0.44136
  largest force 9.2 meV/Å
point 4
DAV:   8    -0.126927423026E+04   -0.12591E-05   -0.95494E-06  4760   0.124E-02
   1 F= -.12692742E+04 E0= -.12692742E+04  d E =-.897456E-33
  in kB      -0.25438     2.10187     0.36210     4.63784    -1.39598     0.48458
  largest force 4.1 meV/Å
point 5
DAV:  14    -0.126927422794E+04   -0.21028E-07   -0.56516E-07  2816   0.517E-03
   1 F= -.12692742E+04 E0= -.12692742E+04  d E =-.683583E-32
  in kB      -0.38262     2.01645     0.21277     4.53973    -1.41688     0.49421
  largest force 4.4 meV/Å
point 6
DAV:  14    -0.126927425292E+04    0.82116E-07   -0.39780E-07  2816   0.438E-03
   1 F= -.12692743E+04 E0= -.12692743E+04  d E =-.357661E-31
  in kB      -0.33218     2.07285     0.28815     4.52401    -1.43149     0.48810
  largest force 1.7 meV/Å
point 7
DAV:  14    -0.126927384152E+04   -0.61365E-07   -0.65634E-07  3056   0.552E-03
   1 F= -.12692738E+04 E0= -.12692738E+04  d E =-.255741E-30
  in kB      -0.01674     2.25167     0.68058     4.56215    -1.44280     0.48168
  largest force 11.4 meV/Å
point 8
DAV:  14    -0.126927425449E+04   -0.49251E-07   -0.65826E-07  2968   0.534E-03
   1 F= -.12692743E+04 E0= -.12692743E+04  d E =-.211455E-30
  in kB      -0.27991     2.09326     0.34414     4.54680    -1.41673     0.49366
  largest force 1.7 meV/Å
point 9
DAV:  14    -0.126927425475E+04   -0.78799E-08   -0.75795E-08  2792   0.179E-03
   1 F= -.12692743E+04 E0= -.12692743E+04  d E =-.458843E-30
  in kB      -0.28352     2.09086     0.34136     4.54563    -1.41847     0.49442
  largest force 0.9 meV/Å
```

The last point's cell, positions and forces are:

```
  volume of cell :      933.60
      direct lattice vectors                 reciprocal lattice vectors
     9.479563800 -0.066875100 -0.000120600     0.105087224 -0.057081029 -0.013765664
    -4.710131700 -8.671310200 -0.000534300    -0.000810800 -0.114880689 -0.027959511
     0.013582700  2.753512300-11.314089300    -0.000001082  0.000006034 -0.088383906

 POSITION                                       TOTAL-FORCE (eV/Angst)
 -----------------------------------------------------------------------------------
      8.28895      2.20494    -11.19459         0.000204      0.000194      0.000309
      6.63936     -1.46101     -9.34443        -0.000494     -0.000142     -0.000261
      5.92048     -2.66491     -6.74085         0.000322      0.000093      0.000099
      5.94512     -4.27532     -8.93635         0.000449     -0.000062      0.000354
      0.96531     -6.45412     -7.78310         0.000220     -0.000120     -0.000120
      5.71835     -2.53798     -1.75194         0.000042     -0.000297      0.000185
      3.69992     -4.00304    -10.44602        -0.000379      0.000111     -0.000176
      3.86167     -1.01458     -5.96290        -0.000065      0.000233     -0.000106
      3.58803     -0.92225     -0.97870        -0.000222      0.000106      0.000213
     -1.16645     -6.29666     -9.60614        -0.000070     -0.000239      0.000514
      3.11321     -0.32672    -10.46591         0.000278     -0.000755     -0.000362
      1.25844     -3.91446     -7.62983        -0.000118      0.000282      0.000006
      3.52457     -2.07021     -3.68492         0.000118     -0.000282     -0.000006
      1.66981     -5.65796     -0.84883        -0.000278      0.000755      0.000362
      1.19499     -5.06242    -10.33604         0.000222     -0.000106     -0.000213
      5.94946      0.31199     -1.70861         0.000070      0.000239     -0.000514
      1.08309     -1.98163     -0.86872         0.000379     -0.000111      0.000176
      0.92134     -4.97009     -5.35185         0.000065     -0.000233      0.000106
      3.81771      0.46945     -3.53164        -0.000220      0.000120      0.000120
     -0.93534     -3.44669     -9.56280        -0.000042      0.000297     -0.000185
     -1.13746     -3.31976     -4.57389        -0.000322     -0.000093     -0.000099
     -1.16210     -1.70935     -2.37839        -0.000449      0.000062     -0.000354
     -1.85634     -4.52367     -1.97031         0.000494      0.000142      0.000261
     -3.50594     -8.18961     -0.12015        -0.000204     -0.000194     -0.000309
     -1.25264     -4.52434     -7.22276        -0.000070      0.000012      0.000236
      1.77522      0.87177     -5.60301        -0.000008      0.000478     -0.000501
      1.17815     -0.22341     -3.08490        -0.000201      0.000390      0.000281
      1.25911     -1.98112     -5.36740         0.000360     -0.000365      0.000297
      5.66100     -3.97466     -4.10565        -0.000250      0.000129      0.000682
      0.90562      1.47125     -9.49060        -0.000232     -0.000400     -0.000058
     -0.87799     -2.01001     -7.20909         0.000250     -0.000129     -0.000682
      3.87740     -7.45593     -1.82414         0.000232      0.000400      0.000058
      3.60486     -5.76126     -8.22985         0.000201     -0.000390     -0.000281
      3.52390     -4.00356     -5.94734        -0.000360      0.000365     -0.000297
      3.00779     -6.85644     -5.71173         0.000008     -0.000478      0.000501
      6.03566     -1.46034     -4.09199         0.000070     -0.000012     -0.000236
      6.00304      0.90168    -10.33041        -0.000050     -0.000211      0.000002
     -1.22002     -6.88635     -0.98433         0.000050      0.000211     -0.000002
      4.96749     -6.46242     -3.98194         0.000277     -0.000190      0.000110
     -0.18447      0.47775     -7.33280        -0.000277      0.000190     -0.000110
      5.08097     -4.87729     -0.44475         0.000263      0.000185      0.000755
      3.24827     -2.13238     -8.48851         0.000056     -0.000898      0.000250
      1.53475     -3.85229     -2.82623        -0.000056      0.000898     -0.000250
     -0.29795     -1.10738    -10.87000        -0.000263     -0.000185     -0.000755
     -2.36178     -2.79041     -8.30917         0.000061      0.000446      0.000021
     -0.00861     -5.00316     -8.91113         0.000019      0.000782      0.000322
      4.79163     -0.98151     -2.40361        -0.000019     -0.000782     -0.000322
      2.38595      1.27747    -10.78862        -0.000292      0.000466      0.000041
      2.39706     -7.26214     -0.52612         0.000292     -0.000466     -0.000041
      0.00271     -0.47949     -1.51754        -0.000122     -0.000646      0.000159
      0.00604     -3.26664     -6.04829         0.000390     -0.000069      0.000247
      7.14480     -3.19427     -3.00557        -0.000061     -0.000446     -0.000021
      2.35780     -0.55970     -4.56872         0.000317     -0.000334     -0.000060
      4.77698     -2.71803     -5.26645        -0.000390      0.000069     -0.000247
      4.78030     -5.50518     -9.79720         0.000122      0.000646     -0.000159
      2.42521     -5.42497     -6.74603        -0.000317      0.000334      0.000060
      4.78736      0.56926     -6.91423         0.000076      0.000088      0.000102
     -0.00435     -6.55393     -4.40052        -0.000076     -0.000088     -0.000102
     -2.14076     -6.15883     -6.43541        -0.000050      0.000032     -0.000139
      6.92377      0.17416     -4.87933         0.000050     -0.000032      0.000139
 -----------------------------------------------------------------------------------
    total drift:                               -0.000000     -0.000000      0.000000
```

### From the stresses to their changes

With a finite basis, VASP's normal stresses carry an offset, which its energies don't, and which falls as one over the volume. It can be read from any strain that changes the volume, provided that both its cells settled and stayed in the same state. Between the two signs, Simpson's rule gives the work per volume as (σ₊ + 4σ₀ + σ₋)·ε/3, and the excess of that over the rise in energy per volume, divided by the change in relative volume, is the offset.

| strain | work (MPa) | rise in energy (MPa) | change in relative volume | offset (GPa) |
| --- | --- | --- | --- | --- |
| 1 | 3.14 | -0.56 | 0.020 | 0.185 |
| 2 | 3.17 | -0.54 | 0.020 | 0.186 |
| 3 | 3.10 | -0.67 | 0.020 | 0.189 |

Their median, 0.186 GPa, times the unstrained volume over the cell's own, is taken off every normal stress from here on. The values span 0.003 GPa. That leaves the unstrained cell with a stress of -0.022 -0.023 -0.026 0.010 0.003 0.002 GPa.

Strain 1. Less the offset, the relaxed stress is 1.354 0.580 0.638 0.029 -0.058 0.094 GPa, and the opposite strain's -1.438 -0.674 -0.722 -0.004 0.060 -0.078. Half their difference is 1.396 0.627 0.680 0.017 -0.059 0.086 GPa. From the first points, with the atoms clamped, it is 2.365 1.240 1.305 0.065 -0.064 0.077 GPa. The atoms relaxed away from where the strain put them. Taking half the difference between the two signs, the root mean square and the largest shift of each element are, in mÅ: O 17.1 and 27.4; K 16.4 and 20.1; Rb 9.1 and 9.3; Ta 10.1 and 14.9; Au 16.6 and 23.2.

Strain 2. Less the offset, the relaxed stress is 0.578 1.177 0.748 -0.134 -0.123 0.248 GPa, and the opposite strain's -0.670 -1.251 -0.874 0.166 0.134 -0.250. Half their difference is 0.624 1.214 0.811 -0.150 -0.128 0.249 GPa. From the first points, with the atoms clamped, it is 1.248 3.061 1.102 -0.262 0.234 0.004 GPa. The atoms relaxed away from where the strain put them. Taking half the difference between the two signs, the root mean square and the largest shift of each element are, in mÅ: O 19.1 and 35.0; K 26.5 and 28.2; Rb 42.8 and 58.2; Ta 14.0 and 18.5; Au 9.5 and 13.0.

Strain 3. Less the offset, the relaxed stress is 0.642 0.760 1.316 0.093 -0.091 0.129 GPa, and the opposite strain's -0.722 -0.861 -1.398 -0.077 0.102 -0.121. Half their difference is 0.682 0.810 1.357 0.085 -0.096 0.125 GPa. From the first points, with the atoms clamped, it is 1.312 1.101 2.636 -0.060 -0.282 0.027 GPa. The atoms relaxed away from where the strain put them. Taking half the difference between the two signs, the root mean square and the largest shift of each element are, in mÅ: O 19.3 and 37.7; K 24.6 and 32.8; Rb 23.8 and 31.0; Ta 11.5 and 17.1; Au 15.1 and 17.7.

Strain 4. Less the offset, the relaxed stress is -0.016 -0.253 0.112 0.580 0.035 -0.135 GPa, and the opposite strain's -0.061 0.196 -0.149 -0.545 -0.027 0.141. Half their difference is 0.023 -0.225 0.130 0.562 0.031 -0.138 GPa. From the first points, with the atoms clamped, it is 0.093 -0.397 -0.093 1.469 0.073 0.326 GPa. The atoms relaxed away from where the strain put them. Taking half the difference between the two signs, the root mean square and the largest shift of each element are, in mÅ: O 18.2 and 38.8; K 17.5 and 18.8; Rb 44.8 and 62.9; Ta 12.7 and 20.6; Au 6.2 and 7.4.

Strain 5. Less the offset, the relaxed stress is -0.119 -0.219 -0.169 0.040 0.662 0.053 GPa, and the opposite strain's 0.056 0.163 0.112 -0.025 -0.658 -0.049. Half their difference is -0.088 -0.191 -0.140 0.032 0.660 0.051 GPa. From the first points, with the atoms clamped, it is -0.092 0.356 -0.419 0.074 1.948 0.169 GPa. The atoms relaxed away from where the strain put them. Taking half the difference between the two signs, the root mean square and the largest shift of each element are, in mÅ: O 16.9 and 27.8; K 19.8 and 22.2; Rb 20.9 and 27.0; Ta 18.8 and 28.4; Au 15.3 and 20.5.

Strain 6. Less the offset, the relaxed stress is 0.103 0.350 0.160 -0.132 0.054 0.478 GPa, and the opposite strain's -0.157 -0.395 -0.220 0.142 -0.049 -0.455. Half their difference is 0.130 0.373 0.190 -0.137 0.052 0.466 GPa. From the first points, with the atoms clamped, it is 0.112 0.004 0.039 0.325 0.170 1.735 GPa. The atoms relaxed away from where the strain put them. Taking half the difference between the two signs, the root mean square and the largest shift of each element are, in mÅ: O 21.3 and 44.1; K 24.4 and 24.5; Rb 16.4 and 17.5; Ta 15.6 and 20.5; Au 12.2 and 14.8.

### Checks

The energies give a second estimate of each strain's stiffness, ε·Cε/|ε|², which owes nothing to the stresses. It can be much noisier, since the number of plane waves changes in steps with the cell, and so is only a check against gross errors. The sag is the work done on a cell, by the trapezoid rule, less its rise in energy, as a mean over the two signs. It is near zero if the response is linear, and large if the atoms or electrons fell into another state.

| strain | stiffness from the stresses (GPa) | from the energies (GPa) | mean sag (meV/atom) | largest shift of an atom (mÅ) | largest stress that the fit misses (GPa) |
| --- | --- | --- | --- | --- | --- |
| 1 | 139.6 | 139.2 | 0.002 | 27.7 | 0.002 |
| 2 | 121.4 | 121.4 | 0.000 | 60.5 | 0.002 |
| 3 | 135.7 | 136.5 | -0.004 | 37.9 | 0.002 |
| 4 | 37.5 | 37.7 | -0.002 | 68.8 | 0.001 |
| 5 | 44.0 | 43.9 | 0.001 | 28.7 | 0.001 |
| 6 | 31.1 | 31.0 | 0.000 | 46.9 | 0.001 |

To test the k-mesh, strain 1's relaxed cells were calculated again on a 3×3×2 mesh, without relaxing further. Less the offset, the stress came out, in GPa, as:

```
strain 1          1.3540 0.5803 0.6377 0.0291 -0.0579 0.0933
strain 1 reversed -1.4377 -0.6745 -0.7218 -0.0040 0.0596 -0.0779
```

Divided by the strain's smallest component, 1%, the change in half their difference moves a constant by at most 0.04 GPa.

To test the strain's size, strain 6 was repeated at half of it.

For ε₆ = 0.75%, the points were:

```
point 1
DAV:  13    -0.126927504021E+04   -0.49702E-06   -0.83828E-06  4712   0.147E-02
   1 F= -.12692750E+04 E0= -.12692750E+04  d E =-.255492E-48
  in kB      -2.13553    -1.54227    -1.76380    -8.68065    -1.73267    -0.84824
  largest force 232.3 meV/Å
point 2
DAV:   9    -0.126928872313E+04   -0.96944E-06   -0.11548E-05  4824   0.192E-02
   1 F= -.12692887E+04 E0= -.12692887E+04  d E =-.323993E-29
  in kB      -2.16396    -3.28489    -2.41680    -2.22097     0.58242    -0.22374
  largest force 12.0 meV/Å
point 3
DAV:   8    -0.126928866046E+04   -0.12894E-05   -0.84135E-06  4496   0.144E-02
   1 F= -.12692887E+04 E0= -.12692887E+04  d E =-.468220E-25
  in kB      -2.17360    -3.45180    -2.55575    -2.61342     0.66204    -0.31221
  largest force 7.0 meV/Å
point 4
DAV:   6    -0.126928878632E+04   -0.18429E-05   -0.24712E-05  5472   0.172E-02
   1 F= -.12692888E+04 E0= -.12692888E+04  d E =-.176565E-23
  in kB      -2.25832    -3.48782    -2.52741    -2.52306     0.60747    -0.30823
  largest force 8.2 meV/Å
point 5
DAV:  14    -0.126928875014E+04   -0.33819E-07   -0.36334E-07  2840   0.396E-03
   1 F= -.12692888E+04 E0= -.12692888E+04  d E =-.244138E-21
  in kB      -2.21823    -3.49541    -2.48866    -2.41919     0.57910    -0.25956
  largest force 5.5 meV/Å
point 6
DAV:  14    -0.126928879015E+04   -0.43554E-07   -0.42872E-07  2816   0.446E-03
   1 F= -.12692888E+04 E0= -.12692888E+04  d E =-.610360E-20
  in kB      -2.21362    -3.45264    -2.53826    -2.43628     0.63911    -0.27118
  largest force 2.2 meV/Å
point 7
DAV:  14    -0.126928879036E+04   -0.59517E-08   -0.53899E-08  2816   0.132E-03
   1 F= -.12692888E+04 E0= -.12692888E+04  d E =-.112966E-18
  in kB      -2.21364    -3.45123    -2.53731    -2.43653     0.63695    -0.27007
  largest force 2.2 meV/Å
```

For ε₆ = −0.75%, the points were:

```
point 1
DAV:  12    -0.126927518988E+04   -0.11109E-05   -0.21908E-05  5952   0.178E-02
   1 F= -.12692752E+04 E0= -.12692752E+04  d E =-.120029E-73
  in kB      -1.03475    -1.51581    -1.38873     8.66705     1.51709     0.84849
  largest force 231.2 meV/Å
point 2
DAV:  11    -0.126928904064E+04   -0.74234E-06   -0.66126E-06  4296   0.132E-02
   1 F= -.12692890E+04 E0= -.12692890E+04  d E =-.325396E-30
  in kB      -1.02561     0.14077    -0.75054     2.05625    -0.69669     0.21915
  largest force 8.0 meV/Å
point 3
DAV:   6    -0.126928913544E+04   -0.18174E-05   -0.16821E-05  5024   0.171E-02
   1 F= -.12692891E+04 E0= -.12692891E+04  d E =-.533364E-25
  in kB      -0.91025     0.32757    -0.63018     2.13259    -0.75328     0.23483
  largest force 11.0 meV/Å
point 4
DAV:   8    -0.126928906458E+04    0.47985E-07   -0.20758E-05  6144   0.149E-02
   1 F= -.12692891E+04 E0= -.12692891E+04  d E =-.935970E-22
  in kB      -0.89251     0.31455    -0.58616     2.18409    -0.76462     0.28052
  largest force 8.1 meV/Å
point 5
DAV:  14    -0.126928908581E+04   -0.34328E-07   -0.47384E-07  2848   0.470E-03
   1 F= -.12692891E+04 E0= -.12692891E+04  d E =-.562353E-20
  in kB      -1.09105     0.12567    -0.75480     2.22761    -0.71035     0.26800
  largest force 4.3 meV/Å
point 6
DAV:  14    -0.126928914169E+04   -0.21173E-07   -0.30805E-07  2816   0.356E-03
   1 F= -.12692891E+04 E0= -.12692891E+04  d E =-.235444E-19
  in kB      -1.01445     0.19351    -0.65537     2.29650    -0.73653     0.26951
  largest force 3.1 meV/Å
point 7
DAV:  14    -0.126928915806E+04    0.12500E-07   -0.34333E-07  2816   0.377E-03
   1 F= -.12692892E+04 E0= -.12692892E+04  d E =-.402044E-19
  in kB      -0.93769     0.23338    -0.60230     2.28465    -0.73566     0.25848
  largest force 2.4 meV/Å
point 8
DAV:  14    -0.126928915813E+04    0.16735E-09   -0.46750E-08  2792   0.112E-03
   1 F= -.12692892E+04 E0= -.12692892E+04  d E =-.634106E-19
  in kB      -0.93278     0.23688    -0.59765     2.28491    -0.73547     0.25769
  largest force 1.9 meV/Å
```

Less the offset, the relaxed stress is 0.036 0.159 0.068 -0.064 0.027 0.244 GPa, and the opposite strain's -0.092 -0.209 -0.126 0.074 -0.026 -0.228. Half their difference is 0.064 0.184 0.097 -0.069 0.026 0.236 GPa. Doubled, that is 0.128 0.369 0.194 -0.137 0.053 0.472 GPa, against the whole strain's 0.130 0.373 0.190 -0.137 0.052 0.466. The difference has a part of 0.0007 GPa that is common to the three normal stresses, and at most 0.0059 GPa besides. The first is read as noise in the pressure, which any strain would have, and over a normal strain of 1% it is 0.07 GPa in a constant. The second holds noise as well as any curvature, and over the whole strain's smallest component, 1.5%, it is 0.39 GPa.

### The tensor

A least-squares fit of a tensor with the crystal's symmetry to all these stresses has 15 to spare. It leaves at most 0.20 GPa unexplained in a constant, and a standard deviation of 0.12 GPa. With the atoms relaxed it is, in GPa:

```
   139.6     62.6     68.1      1.6     -5.9      8.6
    62.6    121.4     81.1    -15.0    -12.8     24.9
    68.1     81.1    135.7      8.6     -9.4     12.6
     1.6    -15.0      8.6     37.5      2.1     -9.2
    -5.9    -12.8     -9.4      2.1     44.0      3.4
     8.6     24.9     12.6     -9.2      3.4     31.1
```

With the atoms clamped it is:

```
   236.5    124.4    130.8      6.3     -6.2      7.5
   124.4    306.1    110.1    -26.4     23.6      0.3
   130.8    110.1    263.6     -6.1    -28.0      2.7
     6.3    -26.4     -6.1     97.9      4.9     21.7
    -6.2     23.6    -28.0      4.9    129.9     11.3
     7.5      0.3      2.7     21.7     11.3    115.6
```

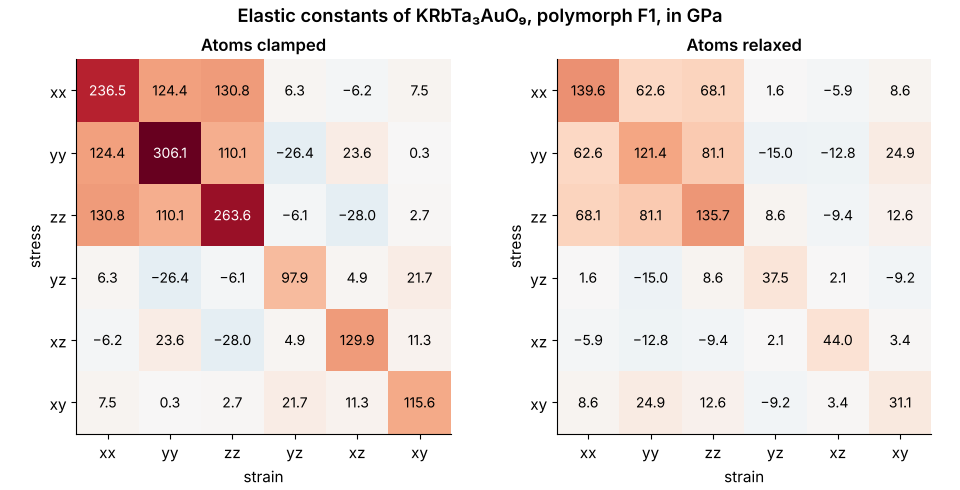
The elastic constants of polymorph F1 in GPa, with the atoms carried along by the strain (left) and after they relax (right). The atoms' own relaxation lowers the six diagonal constants by 41 to 73%.

The error bar of a constant is taken as the root of the summed squares of the fit's scatter, the change with the mesh and the change with the size of the strain, which is √(0.12² + 0.04² + 0.39²) = 0.41 GPa. A constant with an index of 1, 2 or 3 also has the noise in the pressure, which makes √(0.41² + 0.07²) = 0.41 GPa. It covers those alone, as far as the runs here test them. It leaves out the cutoff, the Fourier grids, the limit on forces, the stress left in the unstrained cell, the functional's error and the effect of temperature.

A crystal is mechanically stable if every strain costs energy, which needs all six eigenvalues to be positive in Kelvin's form, where each shear's row and column is multiplied by √2. They are 31.5, 41.1, 74.7, 89.4, 102.4 and 282.8 GPa. It is mechanically stable, since the tensor's least eigenvalue is 31.5 GPa, for a strain in the proportions ε₁ = −0.11, ε₂ = 1, ε₃ = −0.66, ε₄ = 0.64, ε₅ = 0.25, ε₆ = −0.69. This tests uniform strains only. The atoms relax within each strained cell's own size and symmetry, so an unstable vibration need not show.

### A polycrystal's moduli

The compliance is the tensor's inverse. In 1/TPa it is:

```
   10.18    -3.58    -3.04    -0.88    -0.38     1.05
   -3.58    19.34    -9.18     7.63     3.50    -8.88
   -3.04    -9.18    14.85    -6.97     0.44     0.05
   -0.88     7.63    -6.97    33.14    -1.52     6.90
   -0.38     3.50     0.44    -1.52    24.32    -6.00
    1.05    -8.88     0.05     6.90    -6.00    41.65
```

Voigt's bound gives every grain the same strain. With A = C₁₁ + C₂₂ + C₃₃ = 396.7, B = C₁₂ + C₁₃ + C₂₃ = 211.8 and D = C₄₄ + C₅₅ + C₆₆ = 112.6 GPa, the bulk modulus is (A + 2B)/9 = 91.1 GPa and the shear modulus (A − B + 3D)/15 = 34.8 GPa. Reuss's bound gives every grain the same stress. The same sums of the compliance are A′ = 44.37, B′ = -15.79 and D′ = 99.11 per TPa, so the bulk modulus is 1/(A′ + 2B′) = 78.3 GPa and the shear modulus 15/(4A′ − 4B′ + 3D′) = 27.9 GPa.

Hill's means of the two bounds are K = 84.7 GPa and G = 31.4 GPa. Young's modulus is then 9KG/(3K + G) = 83.8 GPa, and Poisson's ratio (3K − 2G)/(6K + 2G) = 0.335. The universal index of anisotropy comes from the ratios of the bounds, as 5 × 34.847/27.883 + 91.136/78.254 − 6 = 1.41, where an isotropic solid has 0.

Pugh's ratio K/G is 2.70. The larger it is, the more easily the crystal shears for its resistance to compression.

### How it depends on direction

Written with four indices, C_ijkl is the entry of Voigt's matrix, and S_ijkl is that of the compliance above, halved for each of its two pairs of indices that is a shear. Along a unit vector n, Young's modulus is 1/(S_ijkl n_i n_j n_k n_l), and the linear compressibility, by which a pressure shortens that direction, is S_ijkk n_i n_j. The shear modulus and Poisson's ratio also depend on a second direction at right angles, so the table has their ranges. The squares of the three sound speeds are the eigenvalues of C_ijkl n_j n_l over the density. The directions are those of the conventional cell.

| direction | Young's modulus (GPa) | linear compressibility (1/TPa) | shear modulus (GPa) | Poisson's ratio | sound speeds (km/s) |
| --- | --- | --- | --- | --- | --- |
| [1 0 0] | 98.2 | 3.56 | 23.0 to 44.6 | 0.27 to 0.38 | 2.02, 2.50, 4.43 |
| [0 1 0] | 42.2 | 9.16 | 24.7 to 47.7 | 0.18 to 0.43 | 1.99, 2.61, 3.51 |
| [0 0 1] | 59.2 | 2.89 | 31.3 to 46.7 | 0.16 to 0.66 | 2.25, 2.57, 4.31 |
| [1 1 0] | 79.7 | 2.60 | 20.4 to 35.9 | 0.12 to 0.67 | 1.80, 2.34, 4.77 |
| [1 −1 0] | 66.0 | 7.86 | 21.6 to 36.2 | 0.17 to 0.31 | 1.75, 2.36, 3.99 |
| [1 0 1] | 73.1 | 5.76 | 25.4 to 31.5 | 0.12 to 0.46 | 1.95, 2.23, 4.12 |
| [1 0 −1] | 80.2 | 0.57 | 29.7 to 47.6 | 0.09 to 0.87 | 2.12, 2.64, 4.80 |
| [0 1 1] | 116.2 | 3.57 | 16.6 to 39.5 | 0.23 to 0.35 | 1.61, 2.36, 4.64 |
| [0 1 −1] | 61.6 | 6.80 | 17.6 to 41.2 | 0.10 to 0.48 | 1.66, 2.36, 4.17 |
| [1 1 1] | 103.9 | 3.27 | 18.1 to 41.9 | 0.24 to 0.43 | 1.62, 2.44, 4.49 |
| [1 1 −1] | 113.6 | 2.44 | 20.4 to 23.3 | 0.19 to 0.53 | 1.82, 1.96, 5.00 |
| [1 −1 1] | 56.5 | 8.22 | 21.8 to 39.1 | 0.13 to 0.40 | 1.92, 2.43, 3.71 |
| [1 −1 −1] | 117.7 | 3.72 | 18.4 to 38.0 | 0.21 to 0.35 | 1.82, 2.30, 4.65 |

Over all directions, given as Cartesian unit vectors, Young's modulus runs from 41.7 GPa along (-0.38, 0.92, 0.05) to 144.5 GPa along (0.37, 0.80, -0.48), and the linear compressibility runs from 0.08 per TPa along (0.75, 0.44, -0.50) to 9.43 per TPa along (-0.58, 0.80, -0.16). The shear modulus runs from 16.2 to 50.4 GPa, and Poisson's ratio from 0.08 to 0.89.

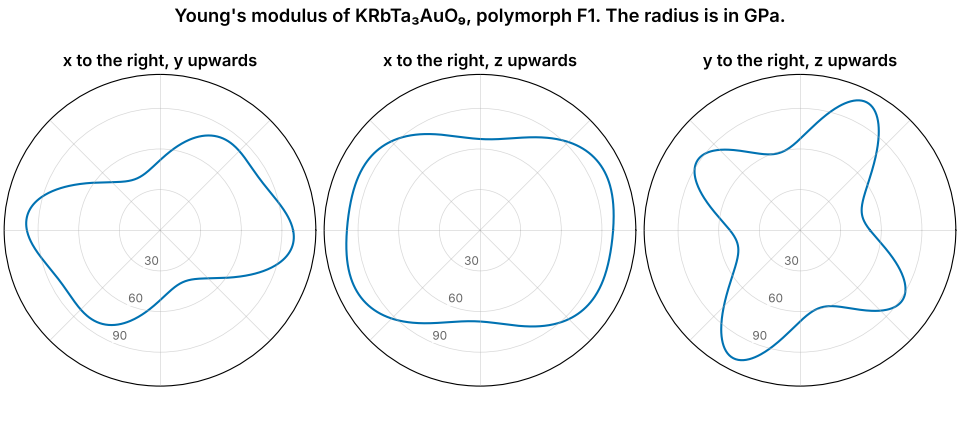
Young's modulus of polymorph F1 along each direction in the three Cartesian planes. An isotropic solid would give three equal circles. Over all directions, in these planes or not, it runs from 41.7 to 144.5 GPa.

### Sound and the Debye temperature

With the standard atomic masses, the cell's 4033.47 u in 933.65 Å³ make a density ρ of 7.174 g/cm³. In a polycrystal the longitudinal speed is √((K + 4G/3)/ρ) = 4.200 km/s and the transverse √(G/ρ) = 2.091 km/s. With these as v_l and v_t, Debye's mean speed is v = [(2/v_t³ + 1/v_l³)/3]^(−1/3) = 2.346 km/s. Averaging the single crystal's own 1/v³ over directions gives 2.302 km/s instead. With 60 atoms in the cell, Debye's wave number is k_D = (6π² N/V)^(1/3) = 1.5612 per Å, and the Debye temperature is ħ k_D v/k_B = 280 K. It governs the lattice's heat capacity at low temperatures, and ignores the optical branches.

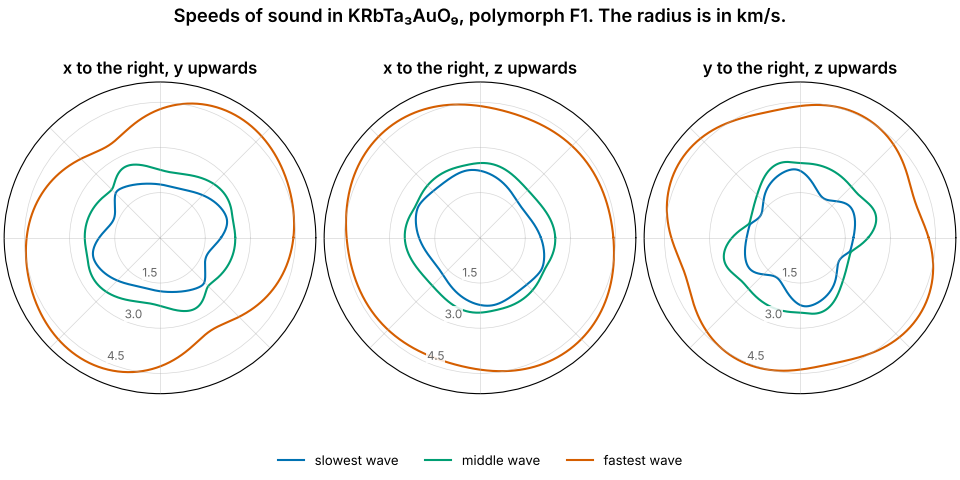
The phase speeds of the three sound waves of polymorph F1 along each direction in the three Cartesian planes. In these planes the slowest falls to 1.50 km/s, and the fastest reaches 4.79 km/s.

For error bars, the working above was repeated on 1,000 tensors. In each, every independent constant was shifted by a Gaussian draw with a standard deviation of 0.41 GPa. The noise in the pressure, 0.07 GPa, was drawn once for all the constants whose indices are both at most 3, and separately for each that has one such index. Half the range that holds the middle 68% of the results gives K = 84.7 ± 0.3 GPa, G = 31.4 ± 0.2 GPa, a Young's modulus of 83.8 ± 0.5 GPa, a Poisson's ratio of 0.335 ± 0.001, a longitudinal speed of 4.20 ± 0.01 km/s, a transverse speed of 2.09 ± 0.01 km/s and a Debye temperature of 280 ± 1 K. These leave out the uncertainty of Hill's mean itself, which the bounds put within ±6.4 GPa for K and ±3.5 GPa for G.

### Films

A film that is held to a substrate has an equal strain e in its plane and no stress on its faces. Its energy per volume is M e², where M is the plane's biaxial modulus, and its strain along the normal is proportional to e. The tensor gives these for the low-index planes:

| plane | biaxial modulus (GPa) | normal strain over e | energy at a misfit of 2% (meV/atom) |
| --- | --- | --- | --- |
| (1 0 0) | 104.1 | -0.98 | 4.0 |
| (0 1 0) | 100.2 | -1.35 | 3.9 |
| (0 0 1) | 103.4 | -1.13 | 4.0 |
| (1 1 0) | 103.3 | -1.06 | 4.0 |
| (1 0 1) | 145.1 | -0.85 | 5.6 |
| (1 0 −1) | 102.0 | -0.90 | 4.0 |
| (1 −1 0) | 174.7 | -1.03 | 6.8 |
| (0 1 1) | 131.7 | -1.08 | 5.1 |
| (0 1 −1) | 160.5 | -0.88 | 6.2 |
| (1 1 1) | 110.4 | -1.08 | 4.3 |
| (1 1 −1) | 119.1 | -0.80 | 4.6 |
| (1 −1 1) | 160.7 | -1.24 | 6.2 |
| (1 −1 −1) | 153.0 | -0.70 | 5.9 |

### How far to trust it

These are the constants of a perfect crystal at 0 K without vibrations. Warming usually softens a crystal, and pores soften a polycrystal much more. No error bar here covers the functional's own error.

## Compression and biaxial strain of KRbTa3AuO9, polymorph F1

The elastic constants hold for small strains. These calculations go further, to see how the crystal stiffens under pressure, which of its bonds give way, and what it would cost to hold it to a substrate. They also follow its gap.

This polymorph has several orderings, and the values are for one of them: F1-1, 60 atoms in P-1, standing for 68% of the weight at 300 K.

### The set-up

The settings and the unstrained structure are those of the elastic constants: VASP with plane waves up to 600 eV and r²SCAN+rVV10, in a cell of 60 atoms with a 2×2×2 k-mesh. There is no spin polarisation or spin–orbit coupling. Normal stresses first have the finite basis's offset taken off, which the strained cells put at 0.186 GPa, with tension positive, times the unstrained volume over the cell's own. The unstrained cell keeps a stress of -0.022 -0.023 -0.026 0.010 0.003 0.002 GPa, with tension positive and in the order xx, yy, zz, yz, xz, xy. All pressures, stresses and energies here are counted from the unstrained cell's. A gap is the least over the k-mesh and the two k-points at which an earlier k-mesh had its band edges, so an edge that moved elsewhere, or to another k-point that was equivalent before the strain, would be missed. The k-points are in the calculated cell's reciprocal vectors. A relaxation starts from a guess in the open learned potential PET-OMat, as far as that stays near the start, and DFT takes it to forces under 10 meV/Å, or 20 after eight points. One that doesn't get there may end by repeating its best geometry. For each point the listings have VASP's last cycle, its energy in eV and its stress, and then the largest force. The stress is in kbar, in the order xx, yy, zz, xy, yz, zx, and is positive in compression, so a tenth of the mean of the first three is a pressure in GPa. The unstrained cell's last point was:

```
DAV:  14    -0.126929408869E+04   -0.75379E-08   -0.66284E-08  2792   0.157E-03
   1 F= -.12692941E+04 E0= -.12692941E+04  d E =-.355272E-16
  in kB      -1.63378    -1.63207    -1.60000    -0.01882    -0.10394    -0.02692
```

The levels, in eV, are:

```
on the mesh  k = 0.0000 0.0000 0.5000  highest filled 3.8652  lowest empty 6.4074
on the mesh  k = 0.5000 0.5000 0.0000  highest filled 3.8215  lowest empty 6.2840
at an edge   k = 0.0000 0.0000 0.5000  highest filled 3.8653  lowest empty 6.4074
at an edge   k = -0.3333 0.3333 0.0000  highest filled 3.8322  lowest empty 6.3082
```

The gap is 6.2840 − 3.8653 = 2.4187 eV.

### Under pressure

At each pressure the cell and the atoms relax to the least enthalpy, E + PV. The cell keeps its atoms and whatever symmetry it has, so a transition that needs a larger or less symmetric one would not show. Space groups are those found within 0.01 Å.

At a target of 1.50 GPa the points were:

```
point 1
DAV:  12    -0.126921750940E+04   -0.14703E-05   -0.25163E-05  6608   0.208E-02
   1 F= -.12692175E+04 E0= -.12692175E+04  d E =-.939060E-20
  in kB      12.51229    12.48593    12.47793    -0.14469    -0.21692     0.03583
  largest force 27.8 meV/Å
point 2
DAV:  10    -0.126921286862E+04   -0.36689E-06   -0.47261E-06  4168   0.106E-02
   1 F= -.12692129E+04 E0= -.12692129E+04  d E =-.105358E-70
  in kB      13.38356    13.33924    13.37935    -0.02250    -0.05192    -0.01752
  largest force 4.9 meV/Å
```

The last point's cell, positions and forces are:

```
  volume of cell :      916.64
      direct lattice vectors                 reciprocal lattice vectors
     9.431395723  0.058014002 -0.024474090     0.106356899 -0.059044873 -0.013541803
    -4.800590096 -8.650009414  0.012024069     0.000640727 -0.116001408 -0.028060376
     0.078788392  2.727693021-11.274465682    -0.000230191  0.000004458 -0.088696529

 POSITION                                       TOTAL-FORCE (eV/Angst)
 -----------------------------------------------------------------------------------
      8.31248      2.29409    -11.17155         0.000888     -0.000021      0.001510
      6.53254     -1.33213     -9.34075        -0.001439     -0.000764     -0.001800
      5.85191     -2.57748     -6.73185         0.000471      0.000547     -0.000215
      5.87709     -4.15287     -8.92864         0.001743      0.000448     -0.000174
      0.92613     -6.40711     -7.75476        -0.000563     -0.001265     -0.000330
      5.68184     -2.45587     -1.74946        -0.000061     -0.001559      0.002228
      3.62400     -3.89306    -10.40352        -0.000083     -0.001367     -0.001047
      3.82803     -0.94857     -5.95445        -0.000708      0.000045      0.000630
      3.56703     -0.85277     -0.99038        -0.000650      0.000486      0.000441
     -1.20846     -6.26220     -9.57331        -0.000365      0.000463      0.000264
      3.22460     -0.31466    -10.47568         0.002531      0.002199     -0.000650
      1.21969     -3.85892     -7.60980        -0.001833      0.001240     -0.000327
      3.48991     -2.00539     -3.67711         0.001833     -0.001240      0.000327
      1.48499     -5.54964     -0.81124        -0.002531     -0.002199      0.000650
      1.14257     -5.01153    -10.29653         0.000650     -0.000486     -0.000441
      5.91806      0.39790     -1.71360         0.000365     -0.000463     -0.000264
      1.08560     -1.97124     -0.88340         0.000083      0.001367      0.001047
      0.88156     -4.91573     -5.33246         0.000708     -0.000045     -0.000630
      3.78346      0.54281     -3.53215         0.000563      0.001265      0.000330
     -0.97225     -3.40843     -9.53746         0.000061      0.001559     -0.002228
     -1.14232     -3.28682     -4.55506        -0.000471     -0.000547      0.000215
     -1.16749     -1.71143     -2.35827        -0.001743     -0.000448      0.000174
     -1.82295     -4.53217     -1.94617         0.001439      0.000764      0.001800
     -3.60288     -8.15840     -0.11536        -0.000888      0.000021     -0.001510
     -1.28195     -4.48022     -7.19498         0.000455     -0.000649     -0.000960
      1.76015      0.94277     -5.58741         0.000104      0.000351     -0.000907
      1.15117     -0.18739     -3.08577         0.000795      0.001955      0.001983
      1.23064     -1.90870     -5.38341         0.000451     -0.000223     -0.000630
      5.63662     -3.89918     -4.09690        -0.000266      0.000782      0.001392
      0.98588      1.43791     -9.46179        -0.000566     -0.000283     -0.000685
     -0.92702     -1.96512     -7.19001         0.000266     -0.000782     -0.001392
      3.72371     -7.30222     -1.82512         0.000566      0.000283      0.000685
      3.55842     -5.67692     -8.20114        -0.000795     -0.001955     -0.001983
      3.47895     -3.95560     -5.90351        -0.000451      0.000223      0.000630
      2.94945     -6.80707     -5.69951        -0.000104     -0.000351      0.000907
      5.99155     -1.38408     -4.09193        -0.000455      0.000649      0.000960
      6.00527      0.97033    -10.35916         0.000839      0.001066     -0.000483
     -1.29567     -6.83463     -0.92775        -0.000839     -0.001066      0.000483
      4.82378     -6.31466     -3.95990        -0.000409     -0.000090      0.001098
     -0.11419      0.45035     -7.32702         0.000409      0.000090     -0.001098
      5.03631     -4.82525     -0.47313        -0.000988     -0.000156     -0.000001
      3.18456     -2.04762     -8.45508        -0.001625      0.003426     -0.000415
      1.52503     -3.81669     -2.83183         0.001625     -0.003426      0.000415
     -0.32672     -1.03905    -10.81379         0.000988      0.000156      0.000001
     -2.39709     -2.77574     -8.28361         0.000671     -0.000070      0.001388
     -0.05919     -4.97081     -8.87193         0.001891      0.000502      0.001711
      4.76879     -0.89349     -2.41499        -0.001891     -0.000502     -0.001711
      2.45322      1.27213    -10.77514        -0.003853     -0.002456     -0.001746
      2.25638     -7.13643     -0.51178         0.003853      0.002456      0.001746
     -0.00544     -0.47050     -1.51816         0.002002     -0.000011      0.000901
     -0.01839     -3.20701     -6.03848         0.002510      0.001570      0.000578
      7.10668     -3.08857     -3.00331        -0.000671      0.000070     -0.001388
      2.33552     -0.49873     -4.56783        -0.000737     -0.001749      0.000801
      4.72798     -2.65729     -5.24843        -0.002510     -0.001570     -0.000578
      4.71503     -5.39380     -9.76875        -0.002002      0.000011     -0.000901
      2.37407     -5.36557     -6.71909         0.000737      0.001749     -0.000801
      4.79380      0.61489     -6.90253         0.002030      0.000803     -0.000798
     -0.08421     -6.47920     -4.38438        -0.002030     -0.000803      0.000798
     -2.21485     -6.08717     -6.40650        -0.000822     -0.000287     -0.000871
      6.92445      0.22286     -4.88041         0.000822      0.000287      0.000871
 -----------------------------------------------------------------------------------
    total drift:                                0.000000      0.000000     -0.000000
```

The levels, in eV, are:

```
on the mesh  k = 0.0000 0.0000 0.5000  highest filled 4.0503  lowest empty 6.5735
on the mesh  k = 0.5000 0.5000 0.0000  highest filled 4.0078  lowest empty 6.4558
at an edge   k = 0.0000 0.0000 0.5000  highest filled 4.0503  lowest empty 6.5734
at an edge   k = -0.3333 0.3333 0.0000  highest filled 4.0182  lowest empty 6.4795
```

The gap is 6.4558 − 4.0503 = 2.4055 eV.

At a target of 3.00 GPa the points were:

```
point 1
DAV:  12    -0.126900876403E+04   -0.11472E-05   -0.18692E-05  5968   0.189E-02
   1 F= -.12690088E+04 E0= -.12690088E+04  d E =-.556246E-11
  in kB      26.95563    26.84933    26.90117    -0.22785    -0.20159     0.02120
  largest force 41.2 meV/Å
point 2
DAV:  10    -0.126899081536E+04   -0.19436E-05   -0.71938E-06  4328   0.134E-02
   1 F= -.12689908E+04 E0= -.12689908E+04  d E =-.193707E-76
  in kB      28.16925    28.11005    28.03930    -0.03789    -0.06698    -0.05332
  largest force 9.0 meV/Å
point 3
DAV:   9    -0.126898449427E+04   -0.68559E-06   -0.73953E-06  4128   0.144E-02
   1 F= -.12689845E+04 E0= -.12689845E+04  d E =-.106254E-62
  in kB      28.42370    28.39104    28.48257     0.06843    -0.07114    -0.08187
  largest force 6.6 meV/Å
```

The last point's cell, positions and forces are:

```
  volume of cell :      900.49
      direct lattice vectors                 reciprocal lattice vectors
     9.387768479  0.114225782 -0.050358986     0.107184411 -0.060341736 -0.013307404
    -4.830235134 -8.586443393  0.029682322     0.001275802 -0.117277769 -0.028181853
     0.125959824  2.704780476-11.250144531    -0.000476423 -0.000039318 -0.088902534

 POSITION                                       TOTAL-FORCE (eV/Angst)
 -----------------------------------------------------------------------------------
      8.31831      2.32247    -11.17134        -0.001734     -0.001057     -0.001023
      6.45880     -1.24709     -9.33620         0.001574      0.002141      0.000360
      5.81775     -2.50881     -6.72479        -0.000072     -0.001021     -0.001373
      5.85045     -4.07636     -8.90928        -0.000068      0.001980     -0.002080
      0.91470     -6.34916     -7.74769         0.001456     -0.003462     -0.001258
      5.66693     -2.41738     -1.74981        -0.002301     -0.000489     -0.000557
      3.60438     -3.80433    -10.37056        -0.002831     -0.000143      0.002504
      3.80377     -0.90514     -5.94520         0.001018      0.002376     -0.000738
      3.55279     -0.82513     -1.00122        -0.000018      0.002119      0.002116
     -1.21301     -6.20771     -9.55295        -0.002474      0.000080      0.004807
      3.29603     -0.32456    -10.49578         0.002610      0.001037     -0.000851
      1.21146     -3.79771     -7.59997         0.000585      0.000510      0.000655
      3.47203     -1.96973     -3.67085        -0.000585     -0.000510     -0.000655
      1.38747     -5.44288     -0.77505        -0.002610     -0.001037      0.000851
      1.13070     -4.94231    -10.26960         0.000018     -0.002119     -0.002116
      5.89651      0.44027     -1.71787         0.002474     -0.000080     -0.004807
      1.07911     -1.96310     -0.90026         0.002831      0.000143     -0.002504
      0.87972     -4.86230     -5.32562        -0.001018     -0.002376      0.000738
      3.76879      0.58173     -3.52314        -0.001456      0.003462      0.001258
     -0.98344     -3.35006     -9.52102         0.002301      0.000489      0.000557
     -1.13426     -3.25863     -4.54603         0.000072      0.001021      0.001373
     -1.16695     -1.69107     -2.36154         0.000068     -0.001980      0.002080
     -1.77531     -4.52035     -1.93462        -0.001574     -0.002141     -0.000360
     -3.63482     -8.08991     -0.09948         0.001734      0.001057      0.001023
     -1.28027     -4.42478     -7.17830        -0.001518     -0.001635      0.000394
      1.74555      0.98788     -5.56472         0.001868     -0.000173     -0.002583
      1.14363     -0.14956     -3.07476        -0.001260     -0.000538     -0.003797
      1.22256     -1.85460     -5.37932         0.000575     -0.000712      0.000863
      5.62028     -3.85454     -4.09939         0.000900      0.000294     -0.002184
      1.03846      1.39711     -9.45117        -0.000538     -0.000551     -0.000772
     -0.93678     -1.91289     -7.17143        -0.000900     -0.000294      0.002184
      3.64504     -7.16454     -1.81965         0.000538      0.000551      0.000772
      3.53986     -5.61788     -8.19606         0.001260      0.000538      0.003797
      3.46093     -3.91284     -5.89150        -0.000575      0.000712     -0.000863
      2.93795     -6.75532     -5.70610        -0.001868      0.000173      0.002583
      5.96376     -1.34266     -4.09252         0.001518      0.001635     -0.000394
      6.00896      1.00954    -10.38151        -0.000116      0.000423      0.000469
     -1.32547     -6.77697     -0.88931         0.000116     -0.000423     -0.000469
      4.72881     -6.20395     -3.94615        -0.001649      0.000538      0.000867
     -0.04532      0.43651     -7.32467         0.001649     -0.000538     -0.000867
      5.03232     -4.79192     -0.49393        -0.001131      0.000785      0.001089
      3.15281     -1.97795     -8.43761        -0.004149      0.001842     -0.000113
      1.53068     -3.78949     -2.83321         0.004149     -0.001842      0.000113
     -0.34883     -0.97551    -10.77689         0.001131     -0.000785     -0.001089
     -2.40102     -2.73400     -8.25458         0.002805      0.001054     -0.004063
     -0.07483     -4.91208     -8.85097         0.001394      0.000332      0.002202
      4.75832     -0.85536     -2.41985        -0.001394     -0.000332     -0.002202
      2.49656      1.24963    -10.77549        -0.003185     -0.001200      0.005671
      2.18693     -7.01707     -0.49533         0.003185      0.001200     -0.005671
     -0.01095     -0.45447     -1.51857        -0.000101      0.001760      0.002522
     -0.01722     -3.15505     -6.02958         0.000955     -0.001755      0.000548
      7.08451     -3.03344     -3.01624        -0.002805     -0.001054      0.004063
      2.32706     -0.45350     -4.55461         0.001173     -0.001404     -0.001642
      4.70072     -2.61239     -5.24124        -0.000955      0.001755     -0.000548
      4.69444     -5.31297     -9.75225         0.000101     -0.001760     -0.002522
      2.35643     -5.31394     -6.71621        -0.001173      0.001404      0.001642
      4.78826      0.63454     -6.90344        -0.001681     -0.000238      0.001875
     -0.10476     -6.40198     -4.36738         0.001681      0.000238     -0.001875
     -2.24172     -6.00316     -6.37873         0.000067     -0.000081     -0.002877
      6.92521      0.23572     -4.89209        -0.000067      0.000081      0.002877
 -----------------------------------------------------------------------------------
    total drift:                                0.000000      0.000000      0.000000
```

The levels, in eV, are:

```
on the mesh  k = 0.0000 0.0000 0.5000  highest filled 4.2412  lowest empty 6.7397
on the mesh  k = 0.5000 0.5000 0.0000  highest filled 4.2002  lowest empty 6.6286
at an edge   k = 0.0000 0.0000 0.5000  highest filled 4.2411  lowest empty 6.7398
at an edge   k = -0.3333 0.3333 0.0000  highest filled 4.2103  lowest empty 6.6516
```

The gap is 6.6286 − 4.2412 = 2.3874 eV.

At a target of 7.00 GPa the points were:

```
point 1
DAV:  13    -0.126779271775E+04    0.20086E-05   -0.10988E-05  5096   0.167E-02
   1 F= -.12677927E+04 E0= -.12677927E+04  d E =-.268293E-19
  in kB      64.03365    64.29345    65.05790     0.34080    -0.89575    -0.17988
  largest force 86.1 meV/Å
point 2
DAV:  16    -0.126770367690E+04    0.10645E-07   -0.56684E-06  4096   0.133E-02
   1 F= -.12677037E+04 E0= -.12677037E+04  d E =-.782611E-82
  in kB      67.44495    66.41424    67.14650    -0.31766    -0.05941    -0.10296
  largest force 79.0 meV/Å
point 3
DAV:  11    -0.126765165050E+04   -0.12326E-05   -0.12256E-05  5112   0.164E-02
   1 F= -.12676517E+04 E0= -.12676517E+04  d E =-.237248E-64
  in kB      68.84874    68.61904    68.87719     0.12543    -0.19246    -0.15728
  largest force 21.9 meV/Å
point 4
DAV:   8    -0.126764506184E+04   -0.20183E-05   -0.95771E-06  4440   0.149E-02
   1 F= -.12676451E+04 E0= -.12676451E+04  d E =-.304719E-57
  in kB      68.36239    68.26619    68.51103    -0.01685    -0.18550    -0.05924
  largest force 11.4 meV/Å
point 5
DAV:   7    -0.126765896113E+04   -0.11311E-05   -0.94018E-06  4776   0.152E-02
   1 F= -.12676590E+04 E0= -.12676590E+04  d E =-.133999E-53
  in kB      67.95495    68.19479    67.95836    -0.15077    -0.07607     0.07459
  largest force 10.8 meV/Å
point 6
DAV:   8    -0.126765773954E+04   -0.92644E-06   -0.92696E-06  4592   0.133E-02
   1 F= -.12676577E+04 E0= -.12676577E+04  d E =-.224941E-51
  in kB      68.14355    68.19481    68.15001    -0.03376    -0.08625    -0.01961
  largest force 5.1 meV/Å
```

The last point's cell, positions and forces are:

```
  volume of cell :      858.14
      direct lattice vectors                 reciprocal lattice vectors
     9.288749100  0.277948749 -0.142718756     0.109403413 -0.064784352 -0.012513283
    -4.930482296 -8.348642622  0.115861862     0.003212430 -0.122074944 -0.028665654
     0.282782029  2.656746971-11.282276182    -0.001350944 -0.000434122 -0.088770684

 POSITION                                       TOTAL-FORCE (eV/Angst)
 -----------------------------------------------------------------------------------
      8.38226      2.43223    -11.28893         0.000711     -0.000099      0.000697
      6.25858     -0.93392     -9.34371         0.002943     -0.003797      0.001790
      5.73299     -2.26790     -6.75784        -0.000335     -0.000825     -0.000725
      5.82399     -3.79948     -8.91746         0.000868     -0.000202     -0.001954
      0.88677     -6.12961     -7.80085         0.001338     -0.000002     -0.000736
      5.65584     -2.30817     -1.80225        -0.000652     -0.000240     -0.000446
      3.60523     -3.47377    -10.35169        -0.001504     -0.000454     -0.000280
      3.73079     -0.73649     -5.95530         0.000717      0.000546      0.000284
      3.50545     -0.78312     -1.08447        -0.000149     -0.000061      0.000762
      3.73359      2.37782     -9.72777         0.000101      0.000480      0.000337
      3.49595     -0.34123    -10.66627        -0.000257      0.000442      0.000374
      1.20446     -3.56573     -7.61382        -0.000019     -0.000607      0.000241
      3.43659     -1.84822     -3.69532         0.000019      0.000607     -0.000241
      1.14510     -5.07272     -0.64286         0.000257     -0.000442     -0.000374
      1.13560     -4.63083    -10.22466         0.000149      0.000061     -0.000762
      0.90746     -7.79176     -1.58136        -0.000101     -0.000480     -0.000337
      1.03582     -1.94018     -0.95744         0.001504      0.000454      0.000280
      0.91026     -4.67746     -5.35383        -0.000717     -0.000546     -0.000284
      3.75428      0.71566     -3.50828        -0.001338      0.000002      0.000736
     -1.01479     -3.10577     -9.50688         0.000652      0.000240      0.000446
     -1.09194     -3.14604     -4.55130         0.000335      0.000825      0.000725
     -1.18294     -1.61446     -2.39167        -0.000868      0.000202      0.001954
     -1.61753     -4.48002     -1.96542        -0.002943      0.003797     -0.001790
     -3.74122     -7.84617     -0.02020        -0.000711      0.000099     -0.000697
     -1.25302     -4.22637     -7.17277        -0.000065     -0.000799     -0.000478
      1.71290      1.17359     -5.47781         0.000126     -0.000338     -0.000899
      1.12415     -0.02328     -3.04333        -0.000807     -0.001111      0.000271
      1.21018     -1.65521     -5.38726         0.001077     -0.000221     -0.001054
      5.60442     -3.69764     -4.18433         0.001548      0.001191     -0.000125
      1.23154      1.29576     -9.52580        -0.000718     -0.000316      0.000184
     -0.96337     -1.71631     -7.12480        -0.001548     -0.001191      0.000125
      3.40951     -6.70971     -1.78334         0.000718      0.000316     -0.000184
      3.51690     -5.39067     -8.26581         0.000807      0.001111     -0.000271
      3.43086     -3.75873     -5.92188        -0.001077      0.000221      0.001054
      2.92815     -6.58753     -5.83133        -0.000126      0.000338      0.000899
      5.89407     -1.18758     -4.13636         0.000065      0.000799      0.000478
      6.07935      1.16954    -10.56987        -0.000021      0.000484     -0.000653
     -1.43831     -6.58348     -0.73926         0.000021     -0.000484      0.000653
      4.36516     -5.81073     -3.92762        -0.000999     -0.001138      0.001166
      0.27589      0.39679     -7.38152         0.000999      0.001138     -0.001166
      5.05051     -4.64193     -0.52235        -0.001832      0.000157      0.001136
      3.06342     -1.70562     -8.46733        -0.000881     -0.000957      0.001833
      1.57763     -3.70833     -2.84181         0.000881      0.000957     -0.001833
     -0.40946     -0.77202    -10.78678         0.001832     -0.000157     -0.001136
     -2.40730     -2.54752     -8.19247         0.001096      0.004915     -0.000454
     -0.11318     -4.67623     -8.84783        -0.000128      0.002024     -0.000026
      4.75423     -0.73772     -2.46131         0.000128     -0.002024      0.000026
      2.63919      1.20075    -10.90471         0.001179      0.000484     -0.002969
      2.00186     -6.61470     -0.40442        -0.001179     -0.000484      0.002969
     -0.04158     -0.40590     -1.52838        -0.001576     -0.000175     -0.000364
      0.01123     -2.97063     -6.03256         0.000797      0.000808     -0.000720
      7.04835     -2.86643     -3.11667        -0.001096     -0.004915      0.000454
      2.31249     -0.28246     -4.51584         0.000265      0.001083      0.000183
      4.62982     -2.44331     -5.27657        -0.000797     -0.000808      0.000720
      4.68263     -5.00804     -9.78076         0.001576      0.000175      0.000364
      2.32856     -5.13149     -6.79330        -0.000265     -0.001083     -0.000183
      4.77686      0.71933     -6.97043        -0.003796     -0.000827      0.000412
     -0.13581     -6.13328     -4.33870         0.003796      0.000827     -0.000412
     -2.30584     -5.69468     -6.30386        -0.001835     -0.000796      0.001241
      6.94689      0.28074     -5.00527         0.001835      0.000796     -0.001241
 -----------------------------------------------------------------------------------
    total drift:                                0.000000     -0.000000      0.000000
```

The levels, in eV, are:

```
on the mesh  k = 0.0000 0.0000 0.5000  highest filled 4.8257  lowest empty 7.2196
on the mesh  k = 0.5000 0.5000 0.0000  highest filled 4.7957  lowest empty 7.1251
at an edge   k = 0.0000 0.0000 0.5000  highest filled 4.8255  lowest empty 7.2195
at an edge   k = -0.3333 0.3333 0.0000  highest filled 4.8033  lowest empty 7.1411
```

The gap is 7.1251 − 4.8257 = 2.2994 eV.

Together, the points are:

| pressure (GPa) | volume (Å³/atom) | energy (meV/atom) | a, b, c (Å) | space group | gap (eV) | Au–O (Å) | K–O (Å) | Rb–O (Å) | Ta–O (Å) |
| --- | --- | --- | --- | --- | --- | --- | --- | --- | --- |
| 0.000 | 15.561 | 0.00 | 9.4796, 9.8929, 11.6444 | P-1 | 2.419 | 2.0439 | 2.7699 | 2.8898 | 2.0048 |
| 1.502 | 15.277 | 1.35 | 9.4316, 9.7605, 11.6000 | P-1 | 2.405 | 2.0379 | 2.7354 | 2.8682 | 2.0001 |
| 3.012 | 15.008 | 5.16 | 9.3886, 9.6203, 11.5714 | P-1 | 2.387 | 2.0325 | 2.7047 | 2.8507 | 1.9958 |
| 6.995 | 14.302 | 27.27 | 9.2940, 9.1723, 11.5943 | P-1 | 2.299 | 2.0246 | 2.6445 | 2.8268 | 1.9864 |

By 6.99 GPa the crystal's lengths have changed by -2.77% on average, and its mean bond lengths by -0.95% for Au–O, -4.53% for K–O, -2.18% for Rb–O and -0.92% for Ta–O. The columns of bonds follow the same pairs of atoms at every pressure, those that at rest are within 1.2 times an atom's nearest distance and under 1 Å longer than the sum of the covalent radii, or else under 1.1 times that sum, counting only a cation's distances to anions.

The Birch–Murnaghan equation of third order is P = (3K/2)(x⁷ − x⁵)[1 + (3/4)(K′ − 4)(x² − 1)], with x = (V₀/V)^(1/3). With V₀ held at 15.561 Å³/atom, a fit to 4 points gives K = 82.3 ± 0.8 GPa and K′ = 0.57 ± 0.21, where the error bars are the standard errors of the fit. It returns the pressures 0.000 1.521 3.000 6.996 GPa, and misses none by more than 0.018. A single crystal under pressure has the same stress everywhere, so K should equal Reuss's bound from the elastic tensor, which is 78.3 GPa.

The parabola through the three points nearest to zero pressure gives the gap a slope of -7.2 ± 1.7 meV/GPa. Against the logarithm of the volume the slope, which is the gap's deformation potential, is +0.57 ± 0.10 eV. The error bar is the largest change as further points join the fit.

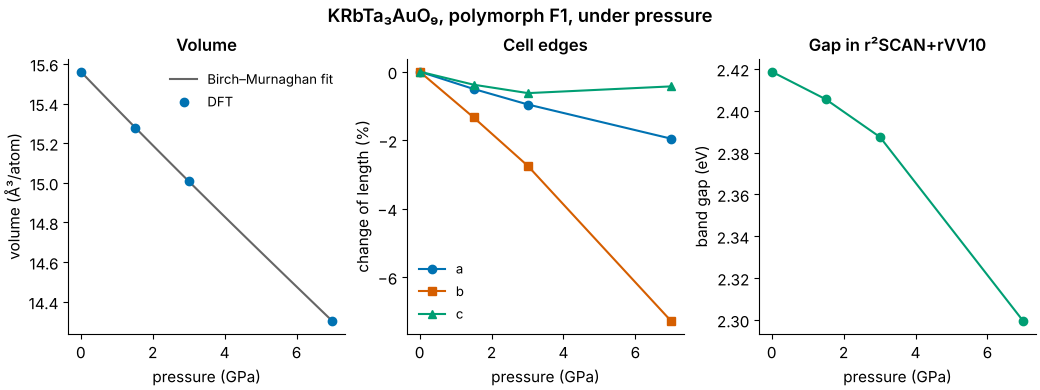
The volume of polymorph F1 against pressure (left), and the change in its cell's edges (middle) and its gap in DFT (right). That is the conventional P-1 cell of these runs, whose a, b and c at rest are 9.48, 9.89 and 11.64 Å. At 6.99 GPa the volume is 8.1% smaller than at rest.

### As a strained film

The (0 0 1) planes are the lattice's most widely spaced, with the normal (0.00, 0.00, 1.00), and are the one orientation tried for a film. That plane is stretched or squeezed equally in all directions, as a substrate would hold it, with a positive misfit for a stretch, while the atoms, the thickness and the tilt of the cell's third axis relax. The cell is bulk crystal, with no surface or interface.

At a misfit of -2.0% the points were:

```
point 1
DAV:  12    -0.126904583408E+04   -0.10671E-05   -0.11733E-05  5032   0.173E-02
   1 F= -.12690458E+04 E0= -.12690458E+04  d E =-.102404E-55
  in kB      22.22935    11.18008    -3.47707     1.66383    -0.17425    -0.18693
  largest force 42.6 meV/Å
point 2
DAV:  11    -0.126904944285E+04   -0.87698E-06   -0.13180E-05  5304   0.188E-02
   1 F= -.12690494E+04 E0= -.12690494E+04  d E =-.143851E-29
  in kB      23.79613    14.09871    -1.98696     2.67775    -0.12661    -0.09131
  largest force 15.2 meV/Å
point 3
DAV:   9    -0.126905007673E+04   -0.16196E-05   -0.74664E-06  4360   0.134E-02
   1 F= -.12690501E+04 E0= -.12690501E+04  d E =-.443992E-24
  in kB      24.23274    14.31247    -1.29237     2.74890    -0.10591    -0.08536
  largest force 13.6 meV/Å
point 4
DAV:   9    -0.126904992105E+04   -0.22609E-06   -0.83978E-06  4600   0.144E-02
   1 F= -.12690499E+04 E0= -.12690499E+04  d E =-.487460E-23
  in kB      23.94037    14.17368    -1.59686     2.69440    -0.13057    -0.07262
  largest force 9.1 meV/Å
point 5
DAV:   8    -0.126905012998E+04   -0.63350E-06   -0.38920E-06  4160   0.109E-02
   1 F= -.12690501E+04 E0= -.12690501E+04  d E =-.147207E-22
  in kB      24.03331    14.16129    -1.36042     2.68498    -0.10803    -0.01589
  largest force 9.6 meV/Å
```

The last point's cell, positions and forces are:

```
  volume of cell :      916.84
      direct lattice vectors                 reciprocal lattice vectors
     9.290003197  0.004128647 -0.013886356     0.107648440 -0.059135949 -0.013668147
    -4.679924700 -8.532941117  0.059772320     0.000010227 -0.117395064 -0.028061573
     0.050311418  2.769449059-11.585919858    -0.000128970 -0.000534769 -0.086440051

 POSITION                                       TOTAL-FORCE (eV/Angst)
 -----------------------------------------------------------------------------------
      8.13856      2.28963    -11.49538         0.000960      0.002166      0.001860
      6.41655     -1.25730     -9.47986         0.003419      0.006801     -0.005240
      5.77612     -2.52339     -6.85957        -0.006596      0.002380     -0.004288
      5.79808     -4.08317     -9.11493         0.004091      0.006396     -0.002169
      0.90903     -6.30757     -7.96083         0.000664      0.002890     -0.000699
      5.58891     -2.50045     -1.83499         0.000853     -0.007729      0.004832
      3.59087     -3.78861    -10.63641         0.001026     -0.000060      0.000404
      3.76730     -0.89890     -6.03698        -0.002464      0.001404     -0.004749
      3.52504     -0.87755     -1.01314         0.000511     -0.000649      0.000199
     -1.18543     -6.11954     -9.80870        -0.002759      0.001901     -0.002991
      3.18652     -0.27995    -10.76743         0.002953     -0.002394      0.001993
      1.23134     -3.76898     -7.77364        -0.000002      0.002450      0.002842
      3.42905     -1.99038     -3.76639         0.000002     -0.002450     -0.002842
      1.47387     -5.47942     -0.77260        -0.002953      0.002394     -0.001993
      1.13535     -4.88181    -10.52689        -0.000511      0.000649     -0.000199
      5.84582      0.36018     -1.73133         0.002759     -0.001901      0.002991
      1.06952     -1.97076     -0.90362        -0.001026      0.000060     -0.000404
      0.89309     -4.86047     -5.50306         0.002464     -0.001404      0.004749
      3.75136      0.54821     -3.57921        -0.000664     -0.002890      0.000699
     -0.92852     -3.25891     -9.70505        -0.000853      0.007729     -0.004832
     -1.11573     -3.23597     -4.68047         0.006596     -0.002380      0.004288
     -1.13769     -1.67619     -2.42510        -0.004091     -0.006396      0.002169
     -1.75616     -4.50207     -2.06017        -0.003419     -0.006801      0.005240
     -3.47817     -8.04899     -0.04466        -0.000960     -0.002166     -0.001860
     -1.26731     -4.38628     -7.37970         0.006068     -0.003806     -0.002168
      1.70592      0.99565     -5.63141        -0.000590     -0.001414     -0.001754
      1.13906     -0.15900     -3.11527        -0.001914     -0.002140      0.000658
      1.21160     -1.85601     -5.47544         0.001701     -0.000414     -0.001465
      5.55183     -3.88406     -4.21653        -0.003874     -0.004100     -0.003104
      0.91477      1.43942     -9.79114         0.002327      0.003638     -0.001578
     -0.89144     -1.87530     -7.32350         0.003874      0.004100      0.003104
      3.74562     -7.19878     -1.74890        -0.002327     -0.003638      0.001578
      3.52133     -5.60036     -8.42477         0.001914      0.002140     -0.000658
      3.44879     -3.90336     -6.06460        -0.001701      0.000414      0.001465
      2.95447     -6.75502     -5.90862         0.000590      0.001414      0.001754
      5.92770     -1.37309     -4.16034        -0.006068      0.003806      0.002168
      5.87608      0.98808    -10.65296        -0.000530      0.001333      0.000013
     -1.21569     -6.74744     -0.88707         0.000530     -0.001333     -0.000013
      4.66869     -6.26461     -3.98779         0.003409     -0.001794     -0.000549
     -0.00830      0.50524     -7.55225        -0.003409      0.001794      0.000549
      5.05689     -4.81473     -0.41405         0.001654     -0.000773      0.000017
      3.18856     -1.95430     -8.65085         0.002637     -0.001447      0.004397
      1.47183     -3.80506     -2.88918        -0.002637      0.001447     -0.004397
     -0.39650     -0.94463    -11.12598        -0.001654      0.000773     -0.000017
     -2.35530     -2.65052     -8.44150         0.004836     -0.005171      0.006546
     -0.03668     -4.84362     -9.07435         0.003654     -0.000881      0.007461
      4.69707     -0.91574     -2.46569        -0.003654      0.000881     -0.007461
      2.39865      1.29626    -11.08771        -0.004354      0.004488     -0.000347
      2.26174     -7.05562     -0.45232         0.004354     -0.004488      0.000347
      0.00310     -0.45440     -1.53301         0.005239      0.006075      0.004721
     -0.00805     -3.14743     -6.17957        -0.001197      0.000682     -0.005290
      7.01569     -3.10884     -3.09853        -0.004836      0.005171     -0.006546
      2.28931     -0.45412     -4.62767        -0.000022     -0.003213      0.003104
      4.66844     -2.61193     -5.36046         0.001197     -0.000682      0.005290
      4.65729     -5.30496    -10.00703        -0.005239     -0.006075     -0.004721
      2.37108     -5.30525     -6.91236         0.000022      0.003213     -0.003104
      4.68952      0.63557     -7.06699         0.004154     -0.000622     -0.005806
     -0.02913     -6.39493     -4.47305        -0.004154      0.000622      0.005806
     -2.17729     -5.95437     -6.49767        -0.001369      0.005356     -0.000868
      6.83768      0.19501     -5.04236         0.001369     -0.005356      0.000868
 -----------------------------------------------------------------------------------
    total drift:                                0.000000     -0.000000     -0.000000
```

The levels, in eV, are:

```
on the mesh  k = 0.0000 0.0000 0.0000  highest filled 4.0385  lowest empty 6.5825
on the mesh  k = 0.5000 0.5000 0.0000  highest filled 3.9910  lowest empty 6.4840
at an edge   k = 0.0000 0.0000 0.5000  highest filled 4.0381  lowest empty 6.5751
at an edge   k = -0.3333 0.3333 0.0000  highest filled 4.0032  lowest empty 6.4999
```

The gap is 6.4840 − 4.0385 = 2.4455 eV.

At a misfit of +2.0% the points were:

```
point 1
DAV:  13    -0.126905190198E+04   -0.14764E-05   -0.88273E-06  4744   0.153E-02
   1 F= -.12690519E+04 E0= -.12690519E+04  d E =-.402734E-46
  in kB     -24.37009   -16.52943    -0.06571    -2.28229     0.01942     0.21734
  largest force 29.1 meV/Å
point 2
DAV:  15    -0.126905559868E+04   -0.23999E-05   -0.28117E-05  6704   0.170E-02
   1 F= -.12690556E+04 E0= -.12690556E+04  d E =-.152993E-28
  in kB     -25.85675   -19.01149    -1.68011    -3.16757    -0.08434    -0.00469
  largest force 19.5 meV/Å
point 3
DAV:  10    -0.126905650331E+04   -0.97323E-07   -0.83970E-06  4008   0.112E-02
   1 F= -.12690565E+04 E0= -.12690565E+04  d E =-.645248E-21
  in kB     -25.61278   -18.47003    -1.62125    -3.22679    -0.10833     0.00103
  largest force 6.5 meV/Å
```

The last point's cell, positions and forces are:

```
  volume of cell :      949.79
      direct lattice vectors                 reciprocal lattice vectors
     9.669176486  0.004287358  0.016861813     0.103470843 -0.056655072 -0.013933605
    -4.870909554 -8.881208621 -0.059683169     0.000098586 -0.112463614 -0.027937352
     0.014977298  2.744245375-11.047083977     0.000157401  0.000521122 -0.090391958

 POSITION                                       TOTAL-FORCE (eV/Angst)
 -----------------------------------------------------------------------------------
      8.48803      2.26289    -10.87720        -0.001653      0.000027      0.000138
      6.78856     -1.55173     -9.20157        -0.001487     -0.000264     -0.001251
      5.99591     -2.74514     -6.62298         0.000197     -0.000552      0.000423
      6.02551     -4.35438     -8.78593        -0.001897      0.000132      0.001003
      0.94795     -6.60526     -7.58729         0.000151      0.000489      0.000567
      5.81902     -2.48544     -1.67918         0.001241      0.000319      0.001696
      3.72826     -4.13308    -10.27151         0.001532      0.001142     -0.000175
      3.92423     -1.06654     -5.90052         0.000086     -0.001673     -0.001383
      3.62169     -0.91069     -0.97492        -0.000653      0.000160      0.000408
     -1.21521     -6.48820     -9.43802        -0.001934     -0.001472     -0.001702
      3.10423     -0.32539    -10.18154         0.000148     -0.006458      0.000184
      1.22357     -4.05306     -7.47821         0.000131     -0.000369     -0.001144
      3.58967     -2.07961     -3.61169        -0.000131      0.000369      0.001144
      1.70901     -5.80728     -0.90837        -0.000148      0.006458     -0.000184
      1.19155     -5.22199    -10.11499         0.000653     -0.000160     -0.000408
      6.02845      0.35553     -1.65188         0.001934      0.001472      0.001702
      1.08498     -1.99959     -0.81840        -0.001532     -0.001142      0.000175
      0.88901     -5.06613     -5.18939        -0.000086      0.001673      0.001383
      3.86530      0.47259     -3.50261        -0.000151     -0.000489     -0.000567
     -1.00577     -3.64724     -9.41073        -0.001241     -0.000319     -0.001696
     -1.18267     -3.38754     -4.46692        -0.000197      0.000552     -0.000423
     -1.21227     -1.77830     -2.30398         0.001897     -0.000132     -0.001003
     -1.97532     -4.58094     -1.88834         0.001487      0.000264      0.001251
     -3.67478     -8.39557     -0.21270         0.001653     -0.000027     -0.000138
     -1.29273     -4.67363     -7.05481        -0.000217      0.000894      0.001533
      1.84693      0.84517     -5.54604         0.001190     -0.000564     -0.000504
      1.18743     -0.28420     -3.05833        -0.000490     -0.001494      0.000249
      1.26477     -2.04058     -5.30446        -0.001334      0.000950      0.001045
      5.75271     -3.98758     -3.99256         0.000253     -0.000366      0.001478
      0.97195      1.54285     -9.18755         0.000466      0.001073      0.001344
     -0.93947     -2.14510     -7.09735        -0.000253      0.000366     -0.001478
      3.84130     -7.67553     -1.90236        -0.000466     -0.001073     -0.001344
      3.62581     -5.84848     -8.03157         0.000490      0.001494     -0.000249
      3.54847     -4.09210     -5.78545         0.001334     -0.000950     -0.001045
      2.96632     -6.97784     -5.54386        -0.001190      0.000564      0.000504
      6.10597     -1.45905     -4.03510         0.000217     -0.000894     -0.001533
      6.20290      0.91775    -10.05109         0.001875      0.000364     -0.000061
     -1.38965     -7.05043     -1.03882        -0.001875     -0.000364      0.000061
      5.07414     -6.55411     -3.95570        -0.000583     -0.001311     -0.000445
     -0.26089      0.42144     -7.13421         0.000583      0.001311      0.000445
      5.05110     -4.86094     -0.45485         0.000457     -0.002308      0.000569
      3.20674     -2.25457     -8.32688        -0.001011      0.000707      0.000273
      1.60650     -3.87811     -2.76302         0.001011     -0.000707     -0.000273
     -0.23786     -1.27174    -10.63506        -0.000457      0.002308     -0.000569
     -2.43472     -2.95668     -8.17878        -0.000483     -0.002138     -0.000613
     -0.06546     -5.19353     -8.73090         0.000823     -0.000837      0.003024
      4.87870     -0.93914     -2.35900        -0.000823      0.000837     -0.003024
      2.41938      1.29533    -10.51325        -0.004870      0.001806     -0.002719
      2.39386     -7.42801     -0.57665         0.004870     -0.001806      0.002719
     -0.02248     -0.52763     -1.50201        -0.002182     -0.001161     -0.000994
     -0.01348     -3.35468     -5.92380         0.002171     -0.000871      0.000133
      7.24797     -3.17599     -2.91113         0.000483      0.002138      0.000613
      2.40166     -0.60632     -4.51815        -0.001290      0.002016      0.000775
      4.82673     -2.77800     -5.16610        -0.002171      0.000871     -0.000133
      4.83572     -5.60505     -9.58790         0.002182      0.001161      0.000994
      2.41159     -5.52635     -6.57176         0.001290     -0.002016     -0.000775
      4.89067      0.57119     -6.75577         0.004621     -0.001037      0.003205
     -0.07743     -6.70386     -4.33414        -0.004621      0.001037     -0.003205
     -2.19694     -6.35223     -6.34768        -0.000981      0.002089      0.002636
      7.01019      0.21955     -4.74222         0.000981     -0.002089     -0.002636
 -----------------------------------------------------------------------------------
    total drift:                                0.000000      0.000000     -0.000000
```

The levels, in eV, are:

```
on the mesh  k = 0.0000 0.0000 0.5000  highest filled 3.7207  lowest empty 6.2415
on the mesh  k = 0.5000 0.5000 0.0000  highest filled 3.6780  lowest empty 6.0992
at an edge   k = 0.0000 0.0000 0.5000  highest filled 3.7206  lowest empty 6.2416
at an edge   k = -0.3333 0.3333 0.0000  highest filled 3.6874  lowest empty 6.1301
```

The gap is 6.0992 − 3.7207 = 2.3785 eV.

The stress that the unstrained cell keeps does work on any strain, which would favour one sign. So the strain energy is the energy less V₀ σ₀:ε, where ε is the whole strain of the relaxed cell. Together, the points are:

| misfit (%) | energy (meV/atom) | strain energy (meV/atom) | from the elastic tensor (meV/atom) | mean tension in the plane (GPa) | strain along the normal (%) | space group | gap (eV) |
| --- | --- | --- | --- | --- | --- | --- | --- |
| -2.0 | 4.07 | 4.05 | 4.02 | -2.076 | 2.25 | P-1 | 2.446 |
| 0.0 | 0.00 | 0.00 | 0.00 | 0.000 | 0.00 | P-1 | 2.419 |
| 2.0 | 3.96 | 3.98 | 4.02 | 2.044 | -2.22 | P-1 | 2.378 |

The elastic tensor gives this plane a biaxial modulus M of 103.4 GPa, an energy of M e² per volume, and a strain along the normal of -1.13 e. The strain energies depart from that as the response stops being linear.

A strain can split a band edge or change which band it is, so the gap's slope is given for each side, from the unstrained point and the nearest other. For each 1% by which the misfit rises it is -13 meV when squeezed and -20 meV when stretched.

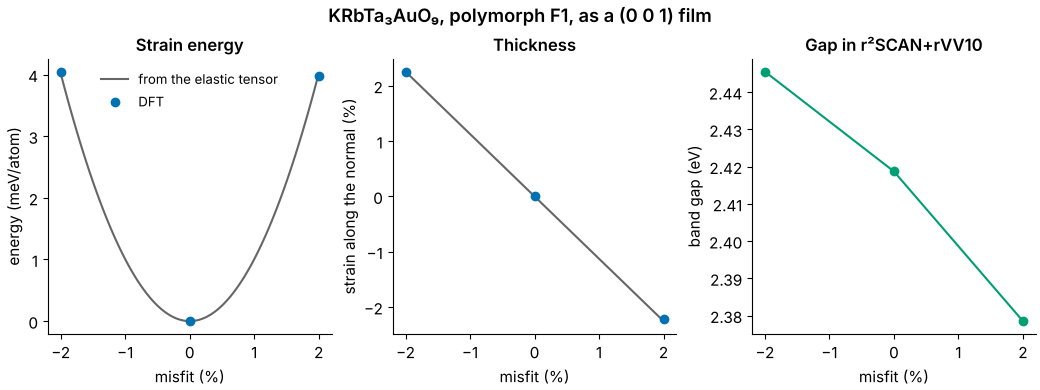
The strain energy of polymorph F1 when its (0 0 1) plane is stretched or squeezed equally in all directions (left), and its strain along the normal (middle) and its gap in DFT (right). The grey lines are what the elastic tensor predicts.

### How far to trust it

The error bars are those of the fits, and leave out the functional's error and the effect of temperature. These runs follow this polymorph alone, in its own cell and symmetry, so they would miss most transitions. These gaps are those of r²SCAN+rVV10, which are usually too small, so their changes mean more than their sizes.

Further known sources of error: the form of the fit or interpolation.

## Ideal strength of KRbTa3AuO9, polymorph F1

The ideal strength is the highest stress that a perfect crystal bears before it gives way. A real one fails at its flaws far sooner, but the ideal strength sets the limit, and shows which bonds go first and whether shear or tension is the easier way to fail.

This polymorph has several orderings, and the values are for one of them: F1-1, 60 atoms in P-1, standing for 68% of the weight at 300 K.

The settings and the unstrained structure are those of the elastic constants: VASP with plane waves up to 600 eV and r²SCAN+rVV10, in a cell of 60 atoms with a 2×2×2 k-mesh. There is no spin polarisation or spin–orbit coupling. A load is applied in steps, each to the last one's relaxed cell. One strain is imposed, and the other five and the atoms relax until those stresses match the unstrained cell's, to forces under 10 meV/Å, or 20 after eight points. A relaxation starts from a guess in the open learned potential PET-OMat, where that stays near the start. That guess could break a bond too soon, so where the stress falls by over 3% straight after its highest, the step is done again without it. A load ends once its stress has fallen by about 2% from its highest, or after twelve steps, or at a step that doesn't settle. So only the first peak is found, which may be a slip or a change of structure rather than a fracture. The first pull is across the most widely spaced planes. The shear slides the most widely spaced planes along their shortest repeat, in one sense only. The cell keeps whatever symmetry the load leaves it, so a weaker way of failing that breaks that symmetry, or needs a larger cell, would be missed. The numbers of k-points and of points in the Fourier grids stay as they were, so along a stretch the k-mesh gets finer and the grids coarser.

For each point the listings have VASP's last cycle, its energy in eV and its stress, and then the largest force. The stress is in kbar, in the order xx, yy, zz, xy, yz, zx, and is positive in compression. In the tables it is multiplied by −0.1 and resolved on the load. It is the true stress, and the strain is the engineering one. Normal stresses first have the finite basis's offset taken off, which is 0.186 GPa, with tension positive, times the unstrained volume over the cell's own. The unstrained cell keeps a stress of -0.022 -0.023 -0.026 0.010 0.003 0.002 GPa, with tension positive and in the order xx, yy, zz, yz, xz, xy. Indices are the conventional cell's, and Cartesian directions refer to the frame that has x along a and y in the plane of a and b. The unstrained cell's last point was:

```
DAV:  14    -0.126929408869E+04   -0.75379E-08   -0.66284E-08  2792   0.157E-03
   1 F= -.12692941E+04 E0= -.12692941E+04  d E =-.355272E-16
  in kB      -1.63378    -1.63207    -1.60000    -0.01882    -0.10394    -0.02692
```

Gaps are followed on the k-mesh alone, whose points are in the calculated cell's reciprocal vectors, so the true one may be smaller.

The levels, in eV, are:

```
on the mesh  k = 0.0000 0.0000 0.5000  highest filled 3.8652  lowest empty 6.4074
on the mesh  k = 0.5000 0.5000 0.0000  highest filled 3.8215  lowest empty 6.2840
```

The gap is 6.2840 − 3.8652 = 2.4188 eV.

### The pull across (0 0 1)

In Cartesian axes the pull is along (0.00, 0.00, 1.00). Each step adds a strain of 4% to the last cell.

Step 1:

```
point 1
DAV:  12    -0.126897169401E+04   -0.17372E-05   -0.23058E-05  6504   0.192E-02
   1 F= -.12689717E+04 E0= -.12689717E+04  d E =-.233136E-64
  in kB      -0.72195    -0.85267   -26.73175     0.44091     0.17416    -0.29935
  largest force 58.1 meV/Å
point 2
DAV:  10    -0.126897790337E+04   -0.29584E-05   -0.24548E-05  6512   0.199E-02
   1 F= -.12689779E+04 E0= -.12689779E+04  d E =-.978629E-25
  in kB      -1.62508    -1.53032   -30.22168     0.01569    -0.02684    -0.01712
  largest force 18.1 meV/Å
point 3
DAV:   9    -0.126897877391E+04   -0.27961E-05   -0.25950E-05  6248   0.209E-02
   1 F= -.12689788E+04 E0= -.12689788E+04  d E =-.475494E-29
  in kB      -1.62603    -1.59515   -29.92077    -0.06806    -0.13372     0.04014
  largest force 7.2 meV/Å
```

The last point's cell, positions and forces are:

```
  volume of cell :      939.10
      direct lattice vectors                 reciprocal lattice vectors
     9.401342551  0.000933257  0.004624478     0.106380456 -0.059411130 -0.013766807
    -4.732951008 -8.490280041  0.067092346     0.000025406 -0.118015846 -0.027832375
     0.027094536  2.780192485-11.788648326     0.000041876 -0.000694966 -0.084991169

 POSITION                                       TOTAL-FORCE (eV/Angst)
 -----------------------------------------------------------------------------------
      8.23182      2.28390    -11.67328         0.001364     -0.001306     -0.001100
      6.51160     -1.22568     -9.57000        -0.003007     -0.000291     -0.002126
      5.82330     -2.50786     -6.95777         0.001868     -0.002697      0.004069
      5.85403     -4.02947     -9.27193         0.000817     -0.004747      0.001840
      0.90188     -6.26090     -8.09355        -0.001939     -0.003776     -0.000149
      5.63484     -2.50344     -1.91472         0.002106      0.000915      0.004066
      3.62128     -3.74365    -10.82763         0.000451     -0.002729     -0.000678
      3.80018     -0.87671     -6.10118        -0.000738      0.000237      0.001915
      3.54019     -0.89848     -1.06314         0.000065      0.001004     -0.000879
     -1.19456     -6.03581    -10.02670         0.001073     -0.003452      0.002389
      3.18784     -0.23505    -10.94350         0.002511     -0.004280     -0.001847
      1.22498     -3.72090     -7.87841        -0.000068      0.000918     -0.000406
      3.47051     -1.98826     -3.83853         0.000068     -0.000918      0.000406
      1.50764     -5.47411     -0.77343        -0.002511      0.004280      0.001847
      1.15529     -4.81068    -10.65379        -0.000065     -0.001004      0.000879
      5.89004      0.32665     -1.69023        -0.001073      0.003452     -0.002389
      1.07421     -1.96550     -0.88931        -0.000451      0.002729      0.000678
      0.89531     -4.83244     -5.61576         0.000738     -0.000237     -0.001915
      3.79361      0.55175     -3.62338         0.001939      0.003776      0.000149
     -0.93936     -3.20571     -9.80221        -0.002106     -0.000915     -0.004066
     -1.12782     -3.20130     -4.75916        -0.001868      0.002697     -0.004069
     -1.15855     -1.67968     -2.44500        -0.000817      0.004747     -0.001840
     -1.81612     -4.48347     -2.14693         0.003007      0.000291      0.002126
     -3.53633     -7.99305     -0.04365        -0.001364      0.001306      0.001100
     -1.27966     -4.37001     -7.49981         0.001202     -0.002774     -0.001120
      1.74407      1.01047     -5.65813        -0.000326     -0.001102      0.000794
      1.15115     -0.19540     -3.14321         0.001786      0.001863     -0.000980
      1.21153     -1.83319     -5.55462         0.000466     -0.000005      0.000568
      5.62922     -3.85570     -4.31571        -0.004769     -0.000055      0.004246
      0.92696      1.48178     -9.98001        -0.000851     -0.002429     -0.001414
     -0.93374     -1.85345     -7.40122         0.004769      0.000055     -0.004246
      3.76853     -7.19093     -1.73693         0.000851      0.002429      0.001414
      3.54433     -5.51375     -8.57372        -0.001786     -0.001863      0.000980
      3.48396     -3.87596     -6.16231        -0.000466      0.000005     -0.000568
      2.95141     -6.71962     -6.05880         0.000326      0.001102     -0.000794
      5.97514     -1.33915     -4.21712        -0.001202      0.002774      0.001120
      5.92181      1.00123    -10.83821        -0.002697     -0.000420      0.005816
     -1.22632     -6.71039     -0.87872         0.002697      0.000420     -0.005816
      4.65520     -6.24726     -4.04956        -0.000914      0.000745      0.000447
      0.04028      0.53810     -7.66737         0.000914     -0.000745     -0.000447
      5.12141     -4.78965     -0.40409        -0.003421      0.002639     -0.003457
      3.25072     -1.93000     -8.78502        -0.001284      0.001326     -0.000813
      1.44476     -3.77915     -2.93192         0.001284     -0.001326      0.000813
     -0.42593     -0.91951    -11.31285         0.003421     -0.002639      0.003457
     -2.39055     -2.62356     -8.55053        -0.002180     -0.001693      0.004072
     -0.04253     -4.80290     -9.21164         0.005859     -0.001702      0.002050
      4.73802     -0.90625     -2.50529        -0.005859      0.001702     -0.002050
      2.40366      1.33619    -11.29507        -0.002890      0.000705     -0.003356
      2.29182     -7.04535     -0.42187         0.002890     -0.000705      0.003356
     -0.00199     -0.46766     -1.54614         0.002412     -0.000634     -0.000281
     -0.02118     -3.11740     -6.26923        -0.001847      0.001929     -0.000446
      7.08604     -3.08559     -3.16641         0.002180      0.001693     -0.004072
      2.31060     -0.45960     -4.66676        -0.000491     -0.001184      0.000250
      4.71666     -2.59176     -5.44770         0.001847     -0.001929      0.000446
      4.69748     -5.24150    -10.17080        -0.002412      0.000634      0.000281
      2.38488     -5.24955     -7.05017         0.000491      0.001184     -0.000250
      4.72537      0.65136     -7.16478         0.000157      0.002943     -0.006515
     -0.02989     -6.36052     -4.55216        -0.000157     -0.002943      0.006515
     -2.18490     -5.91800     -6.56506         0.000064     -0.000377     -0.001416
      6.88038      0.20885     -5.15187        -0.000064      0.000377      0.001416
 -----------------------------------------------------------------------------------
    total drift:                               -0.000000     -0.000000     -0.000000
```

The levels, in eV, are:

```
on the mesh  k = 0.0000 0.0000 0.5000  highest filled 3.8467  lowest empty 6.3449
on the mesh  k = 0.5000 0.5000 0.0000  highest filled 3.8015  lowest empty 6.2435
```

The gap is 6.2435 − 3.8467 = 2.3968 eV.

Step 2:

```
point 1
DAV:  13    -0.126796236871E+04    0.19951E-06   -0.71663E-06  4584   0.139E-02
   1 F= -.12679624E+04 E0= -.12679624E+04  d E =-.327721E-34
  in kB      -0.39570    -0.36451   -56.96572     1.13851    -0.48862    -0.38442
  largest force 90.9 meV/Å
point 2
DAV:  14    -0.126796631867E+04    0.25781E-06   -0.36240E-06  3776   0.116E-02
   1 F= -.12679663E+04 E0= -.12679663E+04  d E =-.596449E-25
  in kB      -2.43972    -2.05538   -60.64247     0.92354    -0.22517     0.46720
  largest force 68.8 meV/Å
point 3
DAV:  10    -0.126797104510E+04    0.18658E-05   -0.28399E-05  7120   0.239E-02
   1 F= -.12679710E+04 E0= -.12679710E+04  d E =-.348088E-15
  in kB      -2.41638    -1.91378   -60.18250     0.18525    -0.10521     0.34346
  largest force 72.0 meV/Å
point 4
DAV:  10    -0.126797266659E+04    0.39493E-06   -0.46186E-06  4096   0.139E-02
   1 F= -.12679727E+04 E0= -.12679727E+04  d E =-.677692E-12
  in kB      -2.02776    -1.71630   -59.39429     0.45067    -0.23356     0.25712
  largest force 60.0 meV/Å
point 5
DAV:   9    -0.126797427672E+04    0.90872E-06   -0.57709E-06  4064   0.112E-02
   1 F= -.12679743E+04 E0= -.12679743E+04  d E =-.186290E-11
  in kB      -1.89131    -1.62781   -59.33278     0.47168    -0.22882     0.14304
  largest force 50.7 meV/Å
point 6
DAV:  13    -0.126797450427E+04   -0.13732E-05   -0.51873E-06  4216   0.128E-02
   1 F= -.12679745E+04 E0= -.12679745E+04  d E =-.184607E-95
  in kB      -1.85129    -1.72067   -60.02550    -0.20409    -0.16383    -0.03537
  largest force 25.0 meV/Å
point 7
DAV:  10    -0.126797722776E+04    0.20185E-05   -0.55780E-06  4272   0.165E-02
   1 F= -.12679772E+04 E0= -.12679772E+04  d E =-.119593E-94
  in kB      -1.56391    -1.45370   -59.44391    -0.10466    -0.15274     0.00556
  largest force 8.3 meV/Å
```

The last point's cell, positions and forces are:

```
  volume of cell :      946.21
      direct lattice vectors                 reciprocal lattice vectors
     9.309796361 -0.037799168  0.024961420     0.107205829 -0.060357708 -0.013857535
    -4.651281510 -8.287937527  0.115202716    -0.000416624 -0.120806416 -0.027550277
    -0.010604691  2.800145418-12.278319768     0.000214037 -0.001256185 -0.081731034

 POSITION                                       TOTAL-FORCE (eV/Angst)
 -----------------------------------------------------------------------------------
      8.09784      2.25642    -12.16849         0.000005     -0.000067      0.002339
      6.42856     -1.09892     -9.76379         0.002500      0.001491     -0.001603
      5.76415     -2.42171     -7.16138        -0.000322      0.001639      0.001038
      5.79407     -3.89381     -9.58424        -0.000663     -0.000276      0.000065
      0.87085     -6.10293     -8.41982         0.000146      0.000843      0.001507
      5.55628     -2.52520     -2.08907        -0.002059     -0.001918     -0.000118
      3.60137     -3.57375    -11.23820         0.001258     -0.001620      0.000502
      3.74198     -0.79623     -6.23971         0.000288     -0.000097      0.000800
      3.48954     -0.91714     -1.14330         0.000341      0.000667     -0.001551
     -1.17783     -5.81265    -10.44143        -0.001950      0.001683     -0.001320
      3.16666     -0.18032    -11.43378         0.001428      0.001184      0.002181
      1.22671     -3.57213     -8.14786         0.000514      0.000720      0.000500
      3.42120     -1.95346     -3.99029        -0.000514     -0.000720     -0.000500
      1.48125     -5.34527     -0.70437        -0.001428     -0.001184     -0.002181
      1.15838     -4.60845    -10.99486        -0.000341     -0.000667      0.001551
      5.82574      0.28706     -1.69673         0.001950     -0.001683      0.001320
      1.04654     -1.95184     -0.89995        -0.001258      0.001620     -0.000502
      0.90593     -4.72936     -5.89845        -0.000288      0.000097     -0.000800
      3.77706      0.57734     -3.71834        -0.000146     -0.000843     -0.001507
     -0.90837     -3.00039    -10.04909         0.002059      0.001918      0.000118
     -1.11624     -3.10388     -4.97677         0.000322     -0.001639     -0.001038
     -1.14616     -1.63178     -2.55391         0.000663      0.000276     -0.000065
     -1.78065     -4.42667     -2.37437        -0.002500     -0.001491      0.001603
     -3.44993     -7.78201      0.03034        -0.000005      0.000067     -0.002339
     -1.27584     -4.24053     -7.78898         0.000635      0.001115      0.001175
      1.69513      1.08481     -5.73354         0.001663     -0.001529      0.000032
      1.14051     -0.17689     -3.19696         0.001347     -0.000908     -0.000024
      1.18794     -1.74495     -5.71583        -0.001650     -0.001148      0.004676
      5.56330     -3.80093     -4.51930        -0.001363      0.000691     -0.000725
      0.88080      1.48273    -10.48039        -0.001587      0.000550      0.001139
     -0.91539     -1.72466     -7.61886         0.001363     -0.000691      0.000725
      3.76711     -7.00832     -1.65776         0.001587     -0.000550     -0.001139
      3.50740     -5.34870     -8.94120        -0.001347      0.000908      0.000024
      3.45997     -3.78064     -6.42232         0.001650      0.001148     -0.004676
      2.95278     -6.61040     -6.40461        -0.001663      0.001529     -0.000032
      5.92375     -1.28506     -4.34918        -0.000635     -0.001115     -0.001175
      5.83537      1.00765    -11.19236         0.001264      0.000839      0.000711
     -1.18746     -6.53324     -0.94580        -0.001264     -0.000839     -0.000711
      4.46598     -6.13280     -4.13001        -0.002545      0.002103      0.000582
      0.18193      0.60721     -8.00815         0.002545     -0.002103     -0.000582
      5.11650     -4.70525     -0.43692         0.000992     -0.001944      0.000056
      3.26884     -1.81356     -9.13703        -0.004696      0.005918      0.000492
      1.37907     -3.71203     -3.00113         0.004696     -0.005918     -0.000492
     -0.46859     -0.82034    -11.70124        -0.000992      0.001944     -0.000056
     -2.37073     -2.46775     -8.78491        -0.000532     -0.003149      0.001608
     -0.03405     -4.62239     -9.53714         0.001103      0.001547      0.002033
      4.68196     -0.90321     -2.60102        -0.001103     -0.001547     -0.002033
      2.36258      1.37852    -11.80482        -0.002485      0.001610     -0.001433
      2.28533     -6.90411     -0.33334         0.002485     -0.001610      0.001433
     -0.01847     -0.46567     -1.57563         0.000433      0.002960      0.003196
     -0.01074     -3.01258     -6.49907         0.004321     -0.000104     -0.001171
      7.01864     -3.05784     -3.35324         0.000532      0.003149     -0.001608
      2.26219     -0.39810     -4.75959         0.001819     -0.005961      0.000084
      4.65865     -2.51301     -5.63909        -0.004321      0.000104      0.001171
      4.66638     -5.05992    -10.56253        -0.000433     -0.002960     -0.003196
      2.38572     -5.12749     -7.37856        -0.001819      0.005961     -0.000084
      4.62849      0.67575     -7.41499        -0.005100     -0.002437      0.004140
      0.01942     -6.20134     -4.72316         0.005100      0.002437     -0.004140
     -2.16938     -5.70915     -6.71766         0.003359     -0.005321     -0.005418
      6.81729      0.18356     -5.42050        -0.003359      0.005321      0.005418
 -----------------------------------------------------------------------------------
    total drift:                                0.000000      0.000000     -0.000000
```

The levels, in eV, are:

```
on the mesh  k = 0.0000 0.0000 0.0000  highest filled 3.8231  lowest empty 6.2712
on the mesh  k = 0.0000 0.5000 0.0000  highest filled 3.7214  lowest empty 6.1952
```

The gap is 6.1952 − 3.8231 = 2.3721 eV.

Step 3:

```
point 1
DAV:  13    -0.126634026549E+04    0.43974E-06   -0.71360E-06  4552   0.138E-02
   1 F= -.12663403E+04 E0= -.12663403E+04  d E =-.131274E-20
  in kB       0.38419    -0.28235   -80.77695     0.65289    -0.53746    -0.43182
  largest force 67.5 meV/Å
point 2
DAV:  12    -0.126634748929E+04   -0.19719E-05   -0.28374E-06  4024   0.899E-03
   1 F= -.12663475E+04 E0= -.12663475E+04  d E =-.349853E-85
  in kB      -1.51168    -1.54831   -82.13485     0.01583    -0.05088     0.11905
  largest force 23.4 meV/Å
point 3
DAV:  11    -0.126634840700E+04   -0.75511E-06   -0.63456E-06  3992   0.110E-02
   1 F= -.12663484E+04 E0= -.12663484E+04  d E =-.158005E-71
  in kB      -1.84823    -1.81022   -81.67790    -0.13058    -0.01758     0.11622
  largest force 17.1 meV/Å
point 4
DAV:   7    -0.126634869649E+04   -0.21004E-05   -0.11848E-05  5096   0.181E-02
   1 F= -.12663487E+04 E0= -.12663487E+04  d E =-.802184E-68
  in kB      -1.69866    -1.64821   -81.24933    -0.06681    -0.05581    -0.00903
  largest force 6.1 meV/Å
```

The last point's cell, positions and forces are:

```
  volume of cell :      960.07
      direct lattice vectors                 reciprocal lattice vectors
     9.210196756 -0.157659931  0.088518423     0.107689397 -0.059884329 -0.014481660
    -4.493659797 -8.116857474  0.148674233    -0.001837057 -0.122684698 -0.027370676
    -0.132108381  2.855364111-12.789848413     0.000723963 -0.001840594 -0.078605404

 POSITION                                       TOTAL-FORCE (eV/Angst)
 -----------------------------------------------------------------------------------
      7.85654      2.18032    -12.65559         0.001866     -0.000060      0.001000
      6.42474     -1.01618     -9.87449         0.001241     -0.002378     -0.001358
      5.70726     -2.38482     -7.33484         0.000392     -0.000268      0.000551
      5.72648     -3.79285     -9.88684         0.001584     -0.000454      0.002314
      0.82739     -5.98725     -8.73448         0.000199     -0.000872      0.002418
      5.43903     -2.59463     -2.27973         0.000987      0.001568      0.001560
      3.57743     -3.47275    -11.66543        -0.000685     -0.001769      0.000550
      3.67379     -0.75379     -6.36988        -0.002567     -0.000435      0.001420
      3.42510     -0.95686     -1.22326         0.000943      0.001387     -0.001682
     -1.17625     -5.61001    -10.84712         0.002769     -0.002505      0.001944
      3.03303     -0.09861    -11.92047        -0.000710     -0.002364     -0.001647
      1.22573     -3.47048     -8.41765        -0.001173     -0.000311      0.002527
      3.35870     -1.94868     -4.13501         0.001173      0.000311     -0.002527
      1.55140     -5.32054     -0.63219         0.000710      0.002364      0.001647
      1.15932     -4.46229    -11.32939        -0.000943     -0.001387      0.001682
      5.76067      0.19086     -1.70553        -0.002769      0.002505     -0.001944
      1.00700     -1.94640     -0.88722         0.000685      0.001769     -0.000550
      0.91064     -4.66536     -6.18277         0.002567      0.000435     -0.001420
      3.75704      0.56809     -3.81817        -0.000199      0.000872     -0.002418
     -0.85460     -2.82453    -10.27293        -0.000987     -0.001568     -0.001560
     -1.12283     -3.03434     -5.21782        -0.000392      0.000268     -0.000551
     -1.14205     -1.62631     -2.66581        -0.001584      0.000454     -0.002314
     -1.84032     -4.40297     -2.67817        -0.001241      0.002378      0.001358
     -3.27211     -7.59947      0.10293        -0.001866      0.000060     -0.001000
     -1.28911     -4.13749     -8.07228         0.000531      0.000017     -0.000449
      1.63218      1.11685     -5.81690        -0.000236     -0.001667     -0.002034
      1.12301     -0.18379     -3.25164        -0.001635      0.001055      0.000207
      1.16696     -1.70802     -5.85569         0.001228     -0.000063      0.001149
      5.44822     -3.79990     -4.71927        -0.001816      0.001294     -0.000607
      0.74817      1.54749    -10.99374         0.000336     -0.001281     -0.000547
     -0.86379     -1.61925     -7.83339         0.001816     -0.001294      0.000607
      3.83626     -6.96664     -1.55891        -0.000336      0.001281      0.000547
      3.46142     -5.23537     -9.30102         0.001635     -0.001055     -0.000207
      3.41747     -3.71114     -6.69696        -0.001228      0.000063     -0.001149
      2.95225     -6.53601     -6.73576         0.000236      0.001667      0.002034
      5.87354     -1.28166     -4.48038        -0.000531     -0.000017      0.000449
      5.74060      0.96583    -11.36957        -0.002644     -0.002449      0.002734
     -1.15617     -6.38498     -1.18309         0.002644      0.002449     -0.002734
      4.42024     -6.12710     -4.13557        -0.000016      0.000241     -0.000560
      0.16419      0.70795     -8.41709         0.000016     -0.000241      0.000560
      5.04337     -4.62101     -0.51281        -0.002555      0.002623     -0.000116
      3.23263     -1.75165     -9.52394         0.000580      0.000127      0.000574
      1.35180     -3.66750     -3.02872        -0.000580     -0.000127     -0.000574
     -0.45895     -0.79815    -12.03985         0.002555     -0.002623      0.000116
     -2.32751     -2.31291     -9.00553        -0.001728     -0.001163     -0.002946
     -0.03176     -4.47949     -9.85593         0.000076     -0.003520     -0.002763
      4.61619     -0.93966     -2.69672        -0.000076      0.003520      0.002763
      2.24206      1.46408    -12.32317         0.001393      0.001496     -0.001337
      2.34237     -6.88323     -0.22949        -0.001393     -0.001496      0.001337
     -0.06921     -0.50303     -1.60240        -0.000172      0.001464      0.001410
      0.01306     -2.94272     -6.72937        -0.002506      0.000607     -0.001659
      6.91194     -3.10625     -3.54713         0.001728      0.001163      0.002946
      2.19939     -0.36892     -4.84714        -0.000779     -0.000126     -0.000846
      4.57137     -2.47644     -5.82328         0.002506     -0.000607      0.001659
      4.65364     -4.91612    -10.95026         0.000172     -0.001464     -0.001410
      2.38504     -5.05023     -7.70552         0.000779      0.000126      0.000846
      4.47571      0.66887     -7.65265         0.002078     -0.000146     -0.005748
      0.10872     -6.08803     -4.90001        -0.002078      0.000146      0.005748
     -2.13586     -5.55825     -6.88680        -0.000183      0.000522     -0.000957
      6.72029      0.13909     -5.66586         0.000183     -0.000522      0.000957
 -----------------------------------------------------------------------------------
    total drift:                               -0.000000     -0.000000      0.000000
```

The levels, in eV, are:

```
on the mesh  k = 0.0000 0.0000 0.0000  highest filled 3.7299  lowest empty 6.0754
on the mesh  k = 0.0000 0.5000 0.0000  highest filled 3.6346  lowest empty 6.0427
```

The gap is 6.0427 − 3.7299 = 2.3128 eV.

Step 4:

```
point 1
DAV:  14    -0.126331111186E+04   -0.16058E-06   -0.29272E-06  4064   0.106E-02
   1 F= -.12633111E+04 E0= -.12633111E+04  d E =-.151490E-21
  in kB     -42.37193   -41.18287  -170.93153    -1.72653     5.15724     5.98567
  largest force 895.0 meV/Å
point 2
DAV:  14    -0.126403204582E+04    0.26789E-06   -0.26924E-06  4016   0.138E-02
   1 F= -.12640320E+04 E0= -.12640320E+04  d E =-.149112E-19
  in kB      -9.07242   -10.47494  -124.70524    -1.38258     0.52673     0.92970
  largest force 217.8 meV/Å
point 3
DAV:  22    -0.126421578940E+04    0.26540E-05   -0.94452E-06  4752   0.148E-02
   1 F= -.12642158E+04 E0= -.12642158E+04  d E =-.107278E-12
  in kB      -0.98454    -1.89188  -103.21442    -1.42262    -1.02434    -0.76515
  largest force 171.6 meV/Å
point 4
DAV:  14    -0.126423172691E+04   -0.29329E-06   -0.33890E-06  4000   0.116E-02
   1 F= -.12642317E+04 E0= -.12642317E+04  d E =-.228569E-20
  in kB      -0.16616     0.08817   -97.97782    -1.21208    -0.44008     0.39202
  largest force 406.8 meV/Å
point 5
DAV:  27    -0.126422797631E+04   -0.40913E-06   -0.27407E-06  3368   0.896E-03
   1 F= -.12642280E+04 E0= -.12642280E+04  d E =-.240454E-18
  in kB       0.10465    -1.16432   -88.17466     1.50394     2.74411    -1.05692
  largest force 767.7 meV/Å
point 6
DAV:  19    -0.126426283493E+04    0.26720E-05   -0.97666E-06  4584   0.123E-02
   1 F= -.12642628E+04 E0= -.12642628E+04  d E =-.376354E-14
  in kB      -2.43195    -2.02970   -98.50738    -0.52035     0.09308    -0.08674
  largest force 158.6 meV/Å
point 7
DAV:  14    -0.126428313934E+04   -0.95890E-06   -0.24422E-05  7280   0.215E-02
   1 F= -.12642831E+04 E0= -.12642831E+04  d E =-.165421E-18
  in kB      -1.65599    -1.86347   -94.85822     0.14101     0.56764    -0.36309
  largest force 175.8 meV/Å
point 8
DAV:  15    -0.126429535799E+04   -0.68093E-06   -0.12041E-05  4336   0.153E-02
   1 F= -.12642954E+04 E0= -.12642954E+04  d E =-.305178E-24
  in kB      -0.96982    -1.76728   -90.93838     0.35321     0.97124    -0.87584
  largest force 157.6 meV/Å
point 9
DAV:  17    -0.126431730767E+04    0.15535E-05   -0.71569E-06  3960   0.139E-02
   1 F= -.12643173E+04 E0= -.12643173E+04  d E =-.520840E-16
  in kB       0.60855    -1.15196   -87.14187     0.54367     1.07187    -0.69432
  largest force 105.4 meV/Å
point 10
DAV:  20    -0.126433978470E+04   -0.24407E-05   -0.67628E-06  3840   0.117E-02
   1 F= -.12643398E+04 E0= -.12643398E+04  d E =-.338283E-17
  in kB       0.86650    -1.12550   -84.81731     0.57504     0.40567    -0.51160
  largest force 122.3 meV/Å
point 11
DAV:  14    -0.126435442289E+04    0.11201E-05   -0.42569E-06  4184   0.114E-02
   1 F= -.12643544E+04 E0= -.12643544E+04  d E =-.100062E-15
  in kB      -2.68749     0.07812   -84.35630    -0.31500    -1.20359    -0.06529
  largest force 270.1 meV/Å
point 12
DAV:  14    -0.126439021219E+04   -0.86347E-06   -0.83249E-06  4912   0.163E-02
   1 F= -.12643902E+04 E0= -.12643902E+04  d E =-.145727E-29
  in kB      -2.13757     0.62526   -79.53683    -0.11028    -0.39150     0.21718
  largest force 225.6 meV/Å
point 13
DAV:  34    -0.126428196179E+04   -0.20631E-05   -0.82462E-06  5080   0.124E-02
   1 F= -.12642820E+04 E0= -.12642820E+04  d E =-.115185E-17
  in kB       0.81122    -6.52056   -69.47147     1.21120     2.53016    -5.33098
  largest force 1489.3 meV/Å
point 14
DAV:  16    -0.126439023068E+04    0.90389E-07   -0.19267E-06  3936   0.111E-02
   1 F= -.12643902E+04 E0= -.12643902E+04  d E =-.181170E-18
  in kB      -2.11549     0.63445   -79.52976    -0.11532    -0.38316     0.23024
  largest force 228.0 meV/Å
point 15
DAV:  16    -0.126447561340E+04   -0.25633E-06   -0.13157E-05  5736   0.149E-02
   1 F= -.12644756E+04 E0= -.12644756E+04  d E =-.135293E-12
  in kB      -2.09323    -1.73894   -74.89616     0.22756     0.13711     0.80714
  largest force 117.7 meV/Å
point 16
DAV:  20    -0.126453342484E+04    0.11562E-06   -0.39350E-06  4080   0.102E-02
   1 F= -.12645334E+04 E0= -.12645334E+04  d E =-.145009E-31
  in kB      -2.83543    -3.52945   -71.21032     0.02399     0.51917     0.49383
  largest force 166.1 meV/Å
point 17
DAV:  14    -0.126457783318E+04   -0.71597E-06   -0.22517E-06  4000   0.923E-03
   1 F= -.12645778E+04 E0= -.12645778E+04  d E =-.193645E-13
  in kB      -3.76864    -4.11250   -67.73298    -0.33293     0.11207    -0.04454
  largest force 166.7 meV/Å
point 18
DAV:  15    -0.126458658674E+04    0.27591E-05   -0.16837E-05  6112   0.191E-02
   1 F= -.12645866E+04 E0= -.12645866E+04  d E =-.599118E-13
  in kB      -3.42618    -1.36563   -63.23165    -1.26185    -0.49330     0.39526
  largest force 215.4 meV/Å
point 19
DAV:  13    -0.126458264529E+04   -0.16422E-05   -0.98926E-06  4608   0.113E-02
   1 F= -.12645826E+04 E0= -.12645826E+04  d E =-.130055E-27
  in kB       1.93170     5.07427   -59.99993    -0.96318    -0.69061     0.39709
  largest force 619.9 meV/Å
point 20
DAV:  13    -0.126458661111E+04   -0.22576E-05   -0.88923E-06  4584   0.121E-02
   1 F= -.12645866E+04 E0= -.12645866E+04  d E =-.110628E-24
  in kB      -3.45697    -1.34546   -63.24531    -1.28173    -0.50167     0.44547
  largest force 215.7 meV/Å
```

The last point's cell, positions and forces are:

```
  volume of cell :      994.39
      direct lattice vectors                 reciprocal lattice vectors
     9.154415809 -0.431485694  0.396729491     0.107341750 -0.056573409 -0.017799618
    -4.218639678 -8.022243598  0.056714877    -0.004605006 -0.122421871 -0.026887697
    -0.654241111  2.951481000-13.326282324     0.003176014 -0.002205227 -0.075684016

 POSITION                                       TOTAL-FORCE (eV/Angst)
 -----------------------------------------------------------------------------------
      7.33223     -1.27467     -0.21001         0.144297      0.062454      0.019425
      6.76628     -0.93087     -9.65581         0.003530     -0.097680      0.019348
      5.70319     -2.36988     -7.23653         0.045009     -0.008491     -0.060707
      5.41810     -3.46394     -9.78501         0.004157     -0.022746     -0.109886
      0.70514     -5.98740     -8.99650         0.025215     -0.007040     -0.018367
      5.22690     -2.66591     -2.36364         0.040430     -0.015084     -0.000191
      3.39409     -3.85716    -12.03141        -0.081673      0.035354     -0.043238
      3.47062     -0.80946     -6.47585         0.000931      0.004340      0.010435
      3.38255     -0.94612     -1.15483        -0.006252      0.019780     -0.043508
     -1.45724     -5.65768    -11.03136        -0.007893     -0.026077     -0.043995
      2.18053      0.05530    -12.33835        -0.031115     -0.021377     -0.009835
      1.07813     -3.51908     -8.64910         0.011811     -0.014270      0.007469
      3.20340     -1.98317     -4.22374        -0.011811      0.014270     -0.007469
      2.10101     -5.55755     -0.53448         0.031115      0.021377      0.009835
      0.89898     -4.55613    -11.71801         0.006252     -0.019780      0.043508
      5.73877      0.15543     -1.84148         0.007893      0.026077      0.043995
      0.88745     -1.64509     -0.84142         0.081673     -0.035354      0.043238
      0.81092     -4.69278     -6.39699        -0.000931     -0.004340     -0.010435
      3.57639      0.48515     -3.87634        -0.025215      0.007040      0.018367
     -0.94536     -2.83634    -10.50920        -0.040430      0.015084      0.000191
     -1.42166     -3.13237     -5.63631        -0.045009      0.008491      0.060707
     -1.13656     -2.03831     -3.08783        -0.004157      0.022746      0.109886
     -2.48475     -4.57137     -3.21703        -0.003530      0.097680     -0.019348
     -3.05070     -4.22758    -12.66283        -0.144297     -0.062454     -0.019425
     -1.44552     -4.11278     -8.37605        -0.019084      0.021075      0.051871
      1.41764      1.01380     -5.94220         0.002090     -0.021593      0.010068
      0.91795     -0.28938     -3.41546        -0.031407      0.000253      0.063762
      1.00523     -1.85138     -5.89723        -0.003467      0.002260      0.012951
      5.03538     -3.94563     -4.82053         0.021719      0.020204      0.003398
      0.04857      1.82095    -11.56149         0.045383     -0.053100     -0.024970
     -0.75385     -1.55662     -8.05230        -0.021719     -0.020204     -0.003398
      4.23296     -7.32320     -1.31135        -0.045383      0.053100      0.024970
      3.36358     -5.21286     -9.45738         0.031407     -0.000253     -0.063762
      3.27630     -3.65087     -6.97560         0.003467     -0.002260     -0.012951
      2.86390     -6.51605     -6.93064        -0.002090      0.021593     -0.010068
      5.72705     -1.38946     -4.49678         0.019084     -0.021075     -0.051871
      6.10037      0.95547    -11.12878         0.071300      0.031839     -0.035385
     -1.81884     -6.45771     -1.74406        -0.071300     -0.031839      0.035385
      4.51748     -6.38341     -3.94509        -0.022649      0.008832     -0.024764
     -0.23594      0.88116     -8.92775         0.022649     -0.008832      0.024764
      4.70330     -4.41492     -0.40745        -0.005782     -0.018633      0.034738
      2.83607     -1.75513     -9.83835         0.002604      0.021860      0.005543
      1.44547     -3.74712     -3.03449        -0.002604     -0.021860     -0.005543
     -0.42177     -1.08733    -12.46538         0.005782      0.018633     -0.034738
     -2.27108     -2.07787     -9.20732        -0.002893      0.049600     -0.045717
     -0.24446     -4.55881    -10.13411         0.031844      0.011835     -0.016799
      4.52599     -0.94343     -2.73873        -0.031844     -0.011835      0.016799
      1.70557      1.74673    -12.75807        -0.049267      0.033145      0.034334
      2.57596     -7.24898     -0.11477         0.049267     -0.033145     -0.034334
     -0.40128     -0.79114     -1.88927        -0.134670     -0.127688     -0.110015
     -0.08536     -2.98467     -6.95085         0.010144      0.005248     -0.031639
      6.55262     -3.42438     -3.66552         0.002893     -0.049600      0.045717
      2.01226     -0.46021     -4.96890         0.023465     -0.022964     -0.049670
      4.36690     -2.51757     -5.92199        -0.010144     -0.005248      0.031639
      4.68282     -4.71111    -10.98357         0.134670      0.127688      0.110015
      2.26928     -5.04204     -7.90394        -0.023465      0.022964      0.049670
      4.16808      0.57229     -7.80984        -0.013209      0.009493     -0.005714
      0.11346     -6.07454     -5.06300         0.013209     -0.009493      0.005714
     -2.20667     -5.56872     -7.16225        -0.014479     -0.014773      0.006146
      6.48821      0.06647     -5.71059         0.014479      0.014773     -0.006146
 -----------------------------------------------------------------------------------
    total drift:                               -0.000000      0.000000     -0.000000
```

The levels, in eV, are:

```
on the mesh  k = 0.0000 0.0000 0.5000  highest filled 3.4278  lowest empty 5.8665
on the mesh  k = 0.5000 0.0000 0.0000  highest filled 3.3478  lowest empty 5.7761
```

The gap is 5.7761 − 3.4278 = 2.3483 eV.

The table follows the longest of each kind of bond that the unstrained crystal has, which are the contacts within 1.2 times an atom's nearest distance and under 1 Å longer than the sum of the covalent radii, or else under 1.1 times that sum, counting only a cation's distances to anions. Together, the steps are:

| strain (%) | stress (GPa) | energy (meV/atom) | volume (Å³/atom) | space group | gap on the mesh (eV) | longest Au–O (Å) | longest K–O (Å) | longest Rb–O (Å) | longest Ta–O (Å) |
| --- | --- | --- | --- | --- | --- | --- | --- | --- | --- |
| 0.00 | -0.026 | 0.00 | 15.561 | P-1 | 2.419 | 2.074 | 3.122 | 3.197 | 2.363 |
| 4.00 | 2.807 | 5.26 | 15.652 | P-1 | 2.397 | 2.079 | 3.002 | 3.274 | 2.351 |
| 8.16 | 5.761 | 21.95 | 15.770 | P-1 | 2.372 | 2.082 | 3.271 | 3.358 | 2.324 |
| 12.50 | 7.944 | 49.09 | 16.001 | P-1 | 2.313 | 2.089 | 3.791 | 3.822 | 2.297 |
| 17.08 | 6.150 | 78.46 | 16.573 | P-1 | 2.348 | 2.063 | 4.857 | 4.929 | 3.721 |

At step 4 the atoms were still moving when the relaxation stopped, with a force of 216 meV/Å, so that row is no relaxed state. In the relaxed steps the other five stresses stay within 0.015 GPa of the unstrained cell's. The first step's rise in stress over its strain is 70.8 GPa, where the elastic tensor, calculated separately, gives 67.3 for a very small one. The work of a step is the mean of stress times volume at its two ends, times its logarithmic strain, summed over the components. Up to step 3 that comes to 48.6 meV per atom, against a rise in energy of 49.1.

The stress was at its highest in the last relaxed step, and the next step did not settle, so that stress, 7.94 GPa at a strain of 12.5%, is only a lower bound on this path's strength.

### The shear on (0 0 1) along [1 0 0]

In Cartesian axes the plane's normal is (0.00, 0.00, 1.00), and the side that it faces slides along (1.00, 0.00, 0.00). Each step adds a strain of 5.3% to the last cell.

Step 1:

```
point 1
DAV:  12    -0.126895519189E+04   -0.16015E-05   -0.26741E-05  6376   0.215E-02
   1 F= -.12689552E+04 E0= -.12689552E+04  d E =-.130443E-77
  in kB      -1.09355    -0.28508    -1.72407     0.67309     0.14752   -19.22968
  largest force 61.4 meV/Å
point 2
DAV:  11    -0.126896124694E+04   -0.26209E-05   -0.26154E-05  5668   0.165E-02
   1 F= -.12689612E+04 E0= -.12689612E+04  d E =-.205076E-48
  in kB      -1.61275    -1.70137    -1.87836    -0.11722    -0.09582   -21.24976
  largest force 19.1 meV/Å
point 3
DAV:   9    -0.126896176834E+04   -0.21597E-05   -0.25346E-05  5224   0.182E-02
   1 F= -.12689618E+04 E0= -.12689618E+04  d E =-.100875E-46
  in kB      -1.59316    -1.58728    -1.45031    -0.04508    -0.10647   -21.02990
  largest force 6.5 meV/Å
```

The last point's cell, positions and forces are:

```
  volume of cell :      941.05
      direct lattice vectors                 reciprocal lattice vectors
     9.468706694 -0.060340352 -0.000094110     0.105249058 -0.056773118 -0.019467073
    -4.710613320 -8.738397039  0.016357326    -0.000727381 -0.114098012 -0.028130446
    -0.587307400  2.799480192-11.339597056    -0.000001923 -0.000164115 -0.088226972

 POSITION                                       TOTAL-FORCE (eV/Angst)
 -----------------------------------------------------------------------------------
      7.68125      2.25673    -11.17630        -0.000869      0.000649      0.002232
      6.19037     -1.45918     -9.34838        -0.002110     -0.000614     -0.000630
      5.59103     -2.73172     -6.71848         0.000056     -0.000695      0.001746
      5.44456     -4.21984     -9.00364        -0.000303     -0.001152     -0.000313
      0.55645     -6.47971     -7.76412         0.005548      0.000317     -0.000916
      5.55292     -2.48648     -1.76152        -0.003024      0.001692      0.000657
      3.10518     -3.99360    -10.48112        -0.002595     -0.001966      0.001809
      3.62315     -1.05233     -5.96641         0.002265     -0.001096     -0.002899
      3.51918     -0.85494     -0.97601         0.001869      0.003650     -0.003275
     -1.68566     -6.35850     -9.58369        -0.002727     -0.002460      0.001101
      2.48420     -0.29094    -10.46061         0.000835     -0.003212     -0.003931
      0.86628     -3.94121     -7.65430         0.000396     -0.001228     -0.002116
      3.30451     -2.05805     -3.66904        -0.000396      0.001228      0.002116
      1.68658     -5.70832     -0.86272        -0.000835      0.003212      0.003931
      0.65160     -5.14432    -10.34732        -0.001869     -0.003650      0.003275
      5.85645      0.35924     -1.73965         0.002727      0.002460     -0.001101
      1.06561     -2.00565     -0.84222         0.002595      0.001966     -0.001809
      0.54764     -4.94693     -5.35693        -0.002265      0.001096      0.002899
      3.61434      0.48045     -3.55921        -0.005548     -0.000317      0.000916
     -1.38213     -3.51277     -9.56181         0.003024     -0.001692     -0.000657
     -1.42024     -3.26753     -4.60486        -0.000056      0.000695     -0.001746
     -1.27377     -1.77942     -2.31969         0.000303      0.001152      0.000313
     -2.01958     -4.54007     -1.97496         0.002110      0.000614      0.000630
     -3.51047     -8.25599     -0.14703         0.000869     -0.000649     -0.002232
     -1.65211     -4.52275     -7.20448        -0.000544      0.000477      0.002804
      1.52503      0.86851     -5.60710        -0.000013     -0.002590     -0.005907
      1.01167     -0.28293     -3.10125        -0.002265      0.004971      0.000885
      0.98360     -1.96173     -5.43929         0.000204     -0.002200      0.001812
      5.41084     -3.99994     -4.05141         0.001844      0.000627      0.000646
      0.35574      1.57969     -9.51128        -0.001690     -0.001159      0.000012
     -1.24005     -1.99932     -7.27192        -0.001844     -0.000627     -0.000646
      3.81504     -7.57895     -1.81206         0.001690      0.001159     -0.000012
      3.15912     -5.71633     -8.22208         0.002265     -0.004971     -0.000885
      3.18719     -4.03752     -5.88405        -0.000204      0.002200     -0.001812
      2.64576     -6.86777     -5.71624         0.000013      0.002590      0.005907
      5.82290     -1.47650     -4.11885         0.000544     -0.000477     -0.002804
      5.48533      0.88989    -10.38612        -0.000363      0.000444      0.002047
     -1.31455     -6.88915     -0.93722         0.000363     -0.000444     -0.002047
      4.68147     -6.52654     -3.99628         0.003053     -0.002540     -0.000966
     -0.51069      0.52728     -7.32705        -0.003053      0.002540      0.000966
      4.94283     -4.84389     -0.47517         0.000737     -0.001135      0.001102
      2.85955     -2.11378     -8.45615        -0.000550      0.001267     -0.001687
      1.31123     -3.88547     -2.86718         0.000550     -0.001267      0.001687
     -0.77205     -1.15537    -10.84816        -0.000737      0.001135     -0.001102
     -2.77808     -2.80684     -8.33927         0.002250     -0.000266      0.001103
     -0.49806     -5.10367     -8.87623        -0.000992     -0.004357      0.004141
      4.66885     -0.89559     -2.44710         0.000992      0.004357     -0.004141
      1.80056      1.33031    -10.80517        -0.000115      0.001014     -0.001157
      2.37023     -7.32957     -0.51816         0.000115     -0.001014      0.001157
     -0.07504     -0.55958     -1.48424        -0.001571     -0.000498     -0.001015
     -0.31767     -3.20912     -6.11242        -0.000668     -0.000075     -0.001363
      6.94886     -3.19241     -2.98406        -0.002250      0.000266     -0.001103
      2.13579     -0.58207     -4.60805         0.000870      0.000209      0.000524
      4.48846     -2.79014     -5.21091         0.000668      0.000075      0.001363
      4.24582     -5.43968     -9.83909         0.001571      0.000498      0.001015
      2.03500     -5.41718     -6.71528        -0.000870     -0.000209     -0.000524
      4.47832      0.56442     -6.91878        -0.001148     -0.000902     -0.001361
     -0.30753     -6.56367     -4.40455         0.001148      0.000902      0.001361
     -2.46251     -6.18986     -6.40357        -0.001302      0.004323     -0.000949
      6.63330      0.19061     -4.91976         0.001302     -0.004323      0.000949
 -----------------------------------------------------------------------------------
    total drift:                                0.000000     -0.000000      0.000000
```

The levels, in eV, are:

```
on the mesh  k = 0.0000 0.0000 0.5000  highest filled 3.7039  lowest empty 6.3730
on the mesh  k = 0.5000 0.5000 0.0000  highest filled 3.6565  lowest empty 6.2690
```

The gap is 6.2690 − 3.7039 = 2.5651 eV.

Step 2:

```
point 1
DAV:  12    -0.126722128157E+04   -0.11981E-06   -0.16427E-05  5656   0.196E-02
   1 F= -.12672213E+04 E0= -.12672213E+04  d E =-.688304E-55
  in kB       2.43590    -9.44859    28.12602    -6.06284    -1.73792   -90.34043
  largest force 2039.2 meV/Å
point 2
DAV:  20    -0.126799802403E+04    0.14997E-05   -0.61239E-06  3792   0.125E-02
   1 F= -.12679980E+04 E0= -.12679980E+04  d E =-.926439E-39
  in kB      -0.31325    -1.39140     2.07743    -0.85468    -0.22874   -40.67579
  largest force 250.6 meV/Å
point 3
DAV:  16    -0.126801515147E+04   -0.23621E-05   -0.24368E-05  4600   0.185E-02
   1 F= -.12680152E+04 E0= -.12680152E+04  d E =-.203921E-38
  in kB      -1.69966    -1.45843    -2.75973     0.01870     0.33062   -37.07826
  largest force 272.6 meV/Å
point 4
DAV:  17    -0.126802660514E+04   -0.27018E-05   -0.12659E-05  4504   0.147E-02
   1 F= -.12680266E+04 E0= -.12680266E+04  d E =-.614224E-24
  in kB      -0.83963    -2.25857    -4.19299     0.67432     0.88771   -36.63895
  largest force 198.6 meV/Å
point 5
DAV:  12    -0.126802538224E+04   -0.76710E-06   -0.17831E-05  5480   0.146E-02
   1 F= -.12680254E+04 E0= -.12680254E+04  d E =-.462247E-20
  in kB      -2.10522    -3.82941    -2.65223    -0.04783     0.12292   -36.54063
  largest force 226.8 meV/Å
point 6
DAV:  35    -0.126804965926E+04   -0.62790E-05   -0.56036E-05  4232   0.391E-02
   1 F= -.12680497E+04 E0= -.12680497E+04  d E =-.392851E-45
  in kB      -1.21443    -0.84835    -1.23471     0.07654    -0.24639   -36.47051
  largest force 84.8 meV/Å
point 7
DAV:  13    -0.126805356604E+04    0.83519E-06   -0.86868E-06  4832   0.127E-02
   1 F= -.12680536E+04 E0= -.12680536E+04  d E =-.218986E-30
  in kB      -1.22947    -2.24230    -1.89345    -0.01819    -0.07765   -35.70112
  largest force 79.1 meV/Å
point 8
DAV:  11    -0.126805471164E+04    0.20481E-05   -0.17145E-05  5384   0.167E-02
   1 F= -.12680547E+04 E0= -.12680547E+04  d E =-.699195E-28
  in kB      -1.88881    -1.78324    -1.96339     0.03458     0.26165   -36.07710
  largest force 66.7 meV/Å
point 9
DAV:  11    -0.126805612040E+04   -0.81529E-06   -0.43087E-06  4152   0.105E-02
   1 F= -.12680561E+04 E0= -.12680561E+04  d E =-.978429E-25
  in kB      -1.59082    -1.51517    -1.58318    -0.00062     0.14824   -35.86057
  largest force 41.1 meV/Å
point 10
DAV:  10    -0.126805656327E+04   -0.16486E-05   -0.10684E-05  4328   0.128E-02
   1 F= -.12680566E+04 E0= -.12680566E+04  d E =-.196006E-23
  in kB      -1.49988    -1.80254    -1.47817    -0.02838    -0.08359   -35.55642
  largest force 42.9 meV/Å
point 11
DAV:  10    -0.126805737023E+04    0.44762E-06   -0.92300E-06  4376   0.136E-02
   1 F= -.12680574E+04 E0= -.12680574E+04  d E =-.507613E-23
  in kB      -1.60914    -1.56945    -1.66693     0.04053    -0.00618   -35.90177
  largest force 17.5 meV/Å
```

The last point's cell, positions and forces are:

```
  volume of cell :      951.24
      direct lattice vectors                 reciprocal lattice vectors
     9.481611784 -0.129729474  0.000033679     0.104705730 -0.055667856 -0.025131287
    -4.652268551 -8.765960639  0.034342108    -0.001550987 -0.113365171 -0.028251965
    -1.214057752  2.850988621-11.373361967    -0.000004373 -0.000342473 -0.088010131

 POSITION                                       TOTAL-FORCE (eV/Angst)
 -----------------------------------------------------------------------------------
      7.06717      2.26198    -11.15678         0.001010     -0.002444     -0.001878
      5.89488     -1.46250     -9.29034         0.001107      0.004071     -0.001888
      5.30045     -2.83636     -6.70441         0.007856     -0.000206     -0.000204
      4.99746     -4.16765     -9.10028         0.002663      0.005562      0.003279
      0.19928     -6.50399     -7.75594        -0.003921      0.000292      0.000752
      5.42031     -2.45192     -1.78090        -0.003021      0.000783      0.002856
      2.58696     -3.98505    -10.56663         0.004688     -0.003983      0.002134
      3.38486     -1.11597     -5.97993        -0.002603      0.000379     -0.000378
      3.45145     -0.82192     -0.97650         0.007592     -0.005786      0.004365
      2.50151      2.34890     -9.59192        -0.001500     -0.000186     -0.001660
      1.79678     -0.25496    -10.43171         0.000763     -0.008400      0.000882
      0.51645     -3.96717     -7.68079        -0.001788      0.002356      0.000555
      3.09883     -2.07754     -3.65820         0.001788     -0.002356     -0.000555
      1.81851     -5.78974     -0.90728        -0.000763      0.008400     -0.000882
      0.16384     -5.22278    -10.36248        -0.007592      0.005786     -0.004365
      1.11378     -8.39360     -1.74706         0.001500      0.000186      0.001660
      1.02832     -2.05965     -0.77235        -0.004688      0.003983     -0.002134
      0.23042     -4.92873     -5.35905         0.002603     -0.000379      0.000378
      3.41600      0.45929     -3.58305         0.003921     -0.000292     -0.000752
     -1.80502     -3.59278     -9.55809         0.003021     -0.000783     -0.002856
     -1.68516     -3.20834     -4.63457        -0.007856      0.000206      0.000204
     -1.38217     -1.87705     -2.23871        -0.002663     -0.005562     -0.003279
     -2.27960     -4.58220     -2.04864        -0.001107     -0.004071      0.001888
     -3.45189     -8.30668     -0.18220        -0.001010      0.002444      0.001878
     -2.00276     -4.52453     -7.18289        -0.000741      0.003382     -0.001766
      1.25892      0.85001     -5.57967        -0.001780      0.004660      0.000645
      0.85441     -0.40642     -3.09707         0.000750      0.003761     -0.006762
      0.73270     -1.96341     -5.50007         0.002754      0.004327      0.003227
      5.15817     -4.04828     -4.01047        -0.005631     -0.000264     -0.001571
     -0.21055      1.73119     -9.52236         0.000792      0.001969      0.001237
     -1.54288     -1.99642     -7.32852         0.005631      0.000264      0.001571
      3.82583     -7.77589     -1.81663        -0.000792     -0.001969     -0.001237
      2.76088     -5.63828     -8.24192        -0.000750     -0.003761      0.006762
      2.88259     -4.08129     -5.83892        -0.002754     -0.004327     -0.003227
      2.35637     -6.89472     -5.75932         0.001780     -0.004660     -0.000645
      5.61805     -1.52017     -4.15609         0.000741     -0.003382      0.001766
      5.00313      0.78705    -10.43607         0.000582      0.000527      0.002135
     -1.38785     -6.83175     -0.90292        -0.000582     -0.000527     -0.002135
      4.44472     -6.62410     -4.01086        -0.000514      0.000093     -0.000285
     -0.82943      0.57940     -7.32813         0.000514     -0.000093      0.000285
      4.57712     -4.78088     -0.73183        -0.011475     -0.003734     -0.004522
      2.56033     -2.13246     -8.46566         0.003292     -0.002917     -0.000925
      1.05496     -3.91224     -2.87333        -0.003292      0.002917      0.000925
     -0.96184     -1.26382    -10.60716         0.011475      0.003734      0.004522
     -3.14840     -2.79910     -8.35063        -0.004021      0.000623      0.006502
     -0.93549     -5.19353     -8.85043         0.007172     -0.009792      0.009498
      4.55078     -0.85118     -2.48855        -0.007172      0.009792     -0.009498
      1.18918      1.39746    -10.81302         0.000562      0.017310      0.002750
      2.42610     -7.44216     -0.52596        -0.000562     -0.017310     -0.002750
     -0.15125     -0.66920     -1.43449         0.007634      0.004461      0.013976
     -0.60368     -3.17483     -6.16564         0.000634     -0.009070     -0.007230
      6.76368     -3.24560     -2.98836         0.004021     -0.000623     -0.006502
      1.91923     -0.62110     -4.63464         0.005548     -0.007054      0.010458
      4.21897     -2.86987     -5.17334        -0.000634      0.009070      0.007230
      3.76654     -5.37550     -9.90449        -0.007634     -0.004461     -0.013976
      1.69605     -5.42360     -6.70434        -0.005548      0.007054     -0.010458
      4.16033      0.53345     -6.93307        -0.003379     -0.000154      0.001365
     -0.54504     -6.57815     -4.40591         0.003379      0.000154     -0.001365
     -2.73618     -6.21013     -6.35566        -0.002690      0.002502      0.000180
      6.35146      0.16543     -4.98333         0.002690     -0.002502     -0.000180
 -----------------------------------------------------------------------------------
    total drift:                               -0.000000     -0.000000      0.000000
```

The levels, in eV, are:

```
on the mesh  k = 0.0000 0.0000 0.5000  highest filled 3.5137  lowest empty 6.3331
on the mesh  k = 0.5000 0.5000 0.0000  highest filled 3.4631  lowest empty 6.2320
```

The gap is 6.2320 − 3.5137 = 2.7183 eV.

Step 3:

```
point 1
DAV:  12    -0.126586131077E+04   -0.22021E-05   -0.22467E-05  6296   0.185E-02
   1 F= -.12658613E+04 E0= -.12658613E+04  d E =-.344860E-65
  in kB       0.17752    -7.24980    31.40058    -6.56052    -1.48826  -102.93260
  largest force 1966.6 meV/Å
point 2
DAV:  17    -0.126662769126E+04    0.86146E-06   -0.15488E-05  4576   0.182E-02
   1 F= -.12666277E+04 E0= -.12666277E+04  d E =-.205790E-41
  in kB       0.47385    -1.06724     1.65695    -0.63011    -0.12034   -53.16437
  largest force 281.0 meV/Å
point 3
DAV:  18    -0.126660583201E+04    0.87846E-06   -0.28013E-05  6392   0.190E-02
   1 F= -.12666058E+04 E0= -.12666058E+04  d E =-.194158E-65
  in kB      -2.42543    -1.08313    -5.77528     0.22375    -0.18936   -49.04988
  largest force 506.0 meV/Å
point 4
DAV:  15    -0.126666455076E+04   -0.48931E-06   -0.19439E-05  4968   0.142E-02
   1 F= -.12666646E+04 E0= -.12666646E+04  d E =-.114262E-36
  in kB      -1.19229    -1.82791    -1.38800    -0.85542     0.24926   -54.32037
  largest force 102.2 meV/Å
point 5
DAV:  12    -0.126669052876E+04    0.18208E-05   -0.26664E-05  6168   0.232E-02
   1 F= -.12666905E+04 E0= -.12666905E+04  d E =-.864535E-42
  in kB      -2.08737    -2.16314    -3.17417    -0.47955    -0.04376   -51.70250
  largest force 78.5 meV/Å
point 6
DAV:  14    -0.126670247203E+04    0.23127E-05   -0.23688E-06  3904   0.981E-03
   1 F= -.12667025E+04 E0= -.12667025E+04  d E =-.252343E-42
  in kB      -2.57692    -2.43054    -5.78357     0.19545    -0.14743   -47.64706
  largest force 221.4 meV/Å
point 7
DAV:  20    -0.126669234240E+04    0.34415E-06   -0.34708E-06  3520   0.123E-02
   1 F= -.12666923E+04 E0= -.12666923E+04  d E =-.108142E-53
  in kB      -4.64265    -3.13967    -9.92409     1.44634     0.47023   -41.81455
  largest force 486.5 meV/Å
point 8
DAV:  15    -0.126671499921E+04   -0.26512E-06   -0.36120E-06  4144   0.108E-02
   1 F= -.12667150E+04 E0= -.12667150E+04  d E =-.337618E-36
  in kB      -1.29434    -0.99458    -0.76400     0.56085     0.00289   -48.65031
  largest force 152.2 meV/Å
point 9
DAV:  12    -0.126672222287E+04    0.16546E-05   -0.14941E-05  5128   0.152E-02
   1 F= -.12667222E+04 E0= -.12667222E+04  d E =-.604396E-40
  in kB      -1.30031    -1.40549    -1.88196     0.07184     0.18449   -47.56026
  largest force 73.2 meV/Å
point 10
DAV:  19    -0.126671807801E+04   -0.43074E-06   -0.28613E-06  3496   0.969E-03
   1 F= -.12667181E+04 E0= -.12667181E+04  d E =-.116171E-44
  in kB      -3.35516    -3.24933    -6.50804    -0.25911     0.24584   -44.31517
  largest force 313.9 meV/Å
point 11
DAV:  22    -0.126672892509E+04   -0.10559E-05   -0.23988E-05  6272   0.189E-02
   1 F= -.12667289E+04 E0= -.12667289E+04  d E =-.660471E-37
  in kB      -1.61758    -1.58371    -1.89506     0.07202     0.06787   -47.23282
  largest force 31.3 meV/Å
point 12
DAV:  13    -0.126673254325E+04    0.14241E-05   -0.76414E-06  4744   0.119E-02
   1 F= -.12667325E+04 E0= -.12667325E+04  d E =-.224218E-38
  in kB      -1.69797    -1.86586    -2.16284     0.09536     0.04413   -46.17392
  largest force 39.9 meV/Å
point 13
DAV:  13    -0.126673328094E+04   -0.20578E-05   -0.76481E-06  4624   0.122E-02
   1 F= -.12667333E+04 E0= -.12667333E+04  d E =-.375107E-41
  in kB      -1.97206    -1.90663    -2.39484     0.00354     0.23225   -44.87007
  largest force 81.9 meV/Å
point 14
DAV:  11    -0.126673394587E+04   -0.24314E-05   -0.22671E-05  5488   0.152E-02
   1 F= -.12667339E+04 E0= -.12667339E+04  d E =-.272387E-43
  in kB      -2.07799    -2.27244    -2.41943    -0.01423     0.08070   -44.47076
  largest force 50.9 meV/Å
point 15
DAV:  10    -0.126673510849E+04    0.22182E-05   -0.29618E-05  6256   0.230E-02
   1 F= -.12667351E+04 E0= -.12667351E+04  d E =-.251431E-41
  in kB      -1.34125    -1.26650    -1.03096     0.06445     0.01601   -45.52411
  largest force 36.7 meV/Å
point 16
DAV:  10    -0.126673555696E+04    0.95351E-06   -0.14569E-05  4680   0.174E-02
   1 F= -.12667356E+04 E0= -.12667356E+04  d E =-.109063E-41
  in kB      -1.53313    -1.50818    -1.49240    -0.00915     0.18149   -45.08011
  largest force 13.8 meV/Å
```

The last point's cell, positions and forces are:

```
  volume of cell :      955.98
      direct lattice vectors                 reciprocal lattice vectors
     9.514725495 -0.225220349  0.000051130     0.103822128 -0.054002858 -0.031036667
    -4.579156877 -8.824078854  0.035689111    -0.002652505 -0.112064954 -0.028474456
    -1.854996008  2.904832705-11.259550096    -0.000007936 -0.000355455 -0.088903891

 POSITION                                       TOTAL-FORCE (eV/Angst)
 -----------------------------------------------------------------------------------
      6.47891      2.25768    -10.93980         0.000787      0.000601     -0.001636
      5.65121     -1.47528     -9.17611         0.002587      0.003208      0.000314
      4.94573     -2.98678     -6.68320         0.002847     -0.011226      0.001806
      4.59250     -4.07592     -9.23824        -0.001222     -0.002050      0.002204
     -0.13052     -6.56369     -7.68218        -0.000025     -0.002104      0.001137
      5.31024     -2.47006     -1.76596         0.004664      0.002005      0.001969
      2.08097     -4.00352    -10.63346         0.003449      0.002714     -0.000794
      3.12584     -1.20484     -5.93431        -0.000838      0.001169     -0.002635
      3.41578     -0.85674     -0.91666         0.002168     -0.000686      0.004125
     -2.60723     -6.47594     -9.38336        -0.003082     -0.003940     -0.003155
      1.10503     -0.18597    -10.10567        -0.001573     -0.003998      0.003087
      0.13614     -4.02049     -7.63251         0.003953     -0.001288      0.000318
      2.94444     -2.12398     -3.59130        -0.003953      0.001288     -0.000318
      1.97554     -5.95849     -1.11814         0.001573      0.003998     -0.003087
     -0.33521     -5.28773    -10.30715        -0.002168      0.000686     -0.004125
      5.68780      0.33147     -1.84045         0.003082      0.003940      0.003155
      0.99960     -2.14095     -0.59035        -0.003449     -0.002714      0.000794
     -0.04526     -4.93962     -5.28950         0.000838     -0.001169      0.002635
      3.21109      0.41922     -3.54163         0.000025      0.002104     -0.001137
     -2.22967     -3.67441     -9.45785        -0.004664     -0.002005     -0.001969
     -1.86516     -3.15769     -4.54061        -0.002847      0.011226     -0.001806
     -1.51193     -2.06854     -1.98557         0.001222      0.002050     -0.002204
     -2.57064     -4.66918     -2.04770        -0.002587     -0.003208     -0.000314
     -3.39834     -8.40214     -0.28401        -0.000787     -0.000601      0.001636
     -2.35450     -4.54910     -7.06050         0.000320     -0.003031      0.002308
      0.95278      0.90308     -5.31586         0.005325     -0.009326     -0.001688
      0.69383     -0.80029     -3.05583         0.000140      0.006343      0.002955
      0.49127     -1.92534     -5.59917         0.002280      0.000764      0.001426
      4.96683     -4.12531     -3.94554         0.004667     -0.004560      0.005062
     -0.77055      1.99937     -9.32590         0.001205     -0.000231     -0.005242
     -1.88625     -2.01916     -7.27827        -0.004667      0.004560     -0.005062
      3.85112     -8.14383     -1.89791        -0.001205      0.000231      0.005242
      2.38674     -5.34418     -8.16798        -0.000140     -0.006343     -0.002955
      2.58931     -4.21912     -5.62464        -0.002280     -0.000764     -0.001426
      2.12779     -7.04755     -5.90795        -0.005325      0.009326      0.001688
      5.43507     -1.59536     -4.16331        -0.000320      0.003031     -0.002308
      4.53435      0.70111    -10.31554         0.000430     -0.000879      0.001498
     -1.45378     -6.84557     -0.90827        -0.000430      0.000879     -0.001498
      4.03602     -6.63365     -3.97916         0.000128     -0.001063      0.001888
     -0.95545      0.48918     -7.24465        -0.000128      0.001063     -0.001888
      4.36030     -4.67357     -0.70452         0.000820     -0.009197     -0.007031
      2.20624     -2.23216     -8.35662         0.007007     -0.001479     -0.002756
      0.87433     -3.91231     -2.86719        -0.007007      0.001479      0.002756
     -1.27972     -1.47090    -10.51929        -0.000820      0.009197      0.007031
     -3.53645     -2.77956     -8.30604         0.010839      0.008453      0.000829
     -1.35704     -5.26591     -8.73128         0.003986     -0.004121      0.007923
      4.43762     -0.87856     -2.49252        -0.003986      0.004121     -0.007923
      0.55673      1.46497    -10.60612         0.001930      0.002542      0.007176
      2.52385     -7.60944     -0.61769        -0.001930     -0.002542     -0.007176
     -0.22202     -0.81979     -1.33491         0.002369      0.002387     -0.005434
     -0.87956     -3.14951     -6.15022        -0.000683     -0.006219     -0.003300
      6.61703     -3.36490     -2.91777        -0.010839     -0.008453     -0.000829
      1.72028     -0.64240     -4.60203        -0.002859      0.006281     -0.004206
      3.96013     -2.99496     -5.07359         0.000683      0.006219      0.003300
      3.30259     -5.32468     -9.88890        -0.002369     -0.002387      0.005434
      1.36029     -5.50207     -6.62178         0.002859     -0.006281      0.004206
      3.80570      0.50042     -6.87073         0.005502     -0.003191      0.001943
     -0.72512     -6.64489     -4.35308        -0.005502      0.003191     -0.001943
     -3.01194     -6.21888     -6.14891         0.003129     -0.001817     -0.008197
      6.09251      0.07441     -5.07490        -0.003129      0.001817      0.008197
 -----------------------------------------------------------------------------------
    total drift:                               -0.000000     -0.000000      0.000000
```

The levels, in eV, are:

```
on the mesh  k = 0.0000 0.0000 0.0000  highest filled 3.3595  lowest empty 6.3056
on the mesh  k = 0.5000 0.5000 0.5000  highest filled 3.3076  lowest empty 6.2501
```

The gap is 6.2501 − 3.3595 = 2.8906 eV.

Step 4:

```
point 1
DAV:  12    -0.126427999321E+04    0.21684E-05   -0.16554E-05  5824   0.211E-02
   1 F= -.12642800E+04 E0= -.12642800E+04  d E =-.318975E-92
  in kB      -3.08561    -5.03754    33.87871    -7.00471    -1.83198  -109.16759
  largest force 1868.4 meV/Å
point 2
DAV:  21    -0.126504227961E+04   -0.10476E-05   -0.42400E-06  3592   0.101E-02
   1 F= -.12650423E+04 E0= -.12650423E+04  d E =-.511212E-58
  in kB      -0.64160    -1.57211     0.42069    -0.95659     0.12111   -60.39069
  largest force 238.1 meV/Å
point 3
DAV:  23    -0.126504503431E+04   -0.17436E-05   -0.18128E-05  5128   0.183E-02
   1 F= -.12650450E+04 E0= -.12650450E+04  d E =-.271551E-67
  in kB      -1.93259    -1.34184    -8.28025    -0.49895    -0.30328   -55.54795
  largest force 581.1 meV/Å
point 4
DAV:  17    -0.126509340317E+04   -0.89040E-06   -0.41034E-06  4048   0.120E-02
   1 F= -.12650934E+04 E0= -.12650934E+04  d E =-.538243E-50
  in kB      -1.49643    -1.77664    -2.62774    -1.00901     0.48123   -60.97871
  largest force 120.8 meV/Å
point 5
DAV:  16    -0.126512556122E+04    0.67730E-06   -0.21259E-06  3560   0.956E-03
   1 F= -.12651256E+04 E0= -.12651256E+04  d E =-.109320E-47
  in kB      -1.86910    -1.82213    -4.67706    -0.84359     0.37237   -57.86791
  largest force 112.2 meV/Å
point 6
DAV:  14    -0.126512836832E+04    0.21446E-05   -0.24937E-05  6648   0.209E-02
   1 F= -.12651284E+04 E0= -.12651284E+04  d E =-.141224E-50
  in kB      -1.69014    -1.18690    -1.81827     0.91127     0.22635   -56.14548
  largest force 161.1 meV/Å
point 7
DAV:  15    -0.126509969861E+04    0.18687E-05   -0.84022E-06  4872   0.142E-02
   1 F= -.12650997E+04 E0= -.12650997E+04  d E =-.429075E-47
  in kB      -1.71863    -3.13620     1.50932     2.08160    -0.32914   -53.87471
  largest force 438.4 meV/Å
point 8
DAV:  16    -0.126514618688E+04    0.19618E-05   -0.64505E-06  4288   0.142E-02
   1 F= -.12651462E+04 E0= -.12651462E+04  d E =-.177073E-42
  in kB      -1.91881    -1.79435    -1.50751     0.38262     0.14868   -56.62846
  largest force 72.2 meV/Å
point 9
DAV:  13    -0.126515497193E+04    0.12355E-05   -0.86777E-06  4760   0.138E-02
   1 F= -.12651550E+04 E0= -.12651550E+04  d E =-.634696E-40
  in kB      -2.34142    -2.54453    -2.11902    -0.12880     0.18619   -54.92242
  largest force 52.8 meV/Å
point 10
DAV:  10    -0.126515625163E+04   -0.24936E-05   -0.19465E-05  5088   0.192E-02
   1 F= -.12651563E+04 E0= -.12651563E+04  d E =-.595739E-37
  in kB      -1.27666    -1.88206    -0.94077     0.02503     0.16612   -54.34067
  largest force 77.4 meV/Å
point 11
DAV:   8    -0.126515814566E+04    0.24609E-05   -0.14109E-05  5312   0.205E-02
   1 F= -.12651581E+04 E0= -.12651581E+04  d E =-.100281E-38
  in kB      -1.35632    -1.41918    -1.33622     0.09020     0.28131   -54.42111
  largest force 27.4 meV/Å
point 12
DAV:  12    -0.126515913769E+04   -0.40666E-06   -0.66134E-06  4432   0.148E-02
   1 F= -.12651591E+04 E0= -.12651591E+04  d E =-.152446E-38
  in kB      -1.42056    -1.49836    -1.69292     0.03621     0.53610   -54.61623
  largest force 35.7 meV/Å
point 13
DAV:   9    -0.126516021255E+04   -0.10259E-05   -0.17072E-05  5144   0.150E-02
   1 F= -.12651602E+04 E0= -.12651602E+04  d E =-.755093E-38
  in kB      -1.61118    -1.63926    -1.62772     0.13843     0.36690   -54.62171
  largest force 51.4 meV/Å
point 14
DAV:  12    -0.126516020976E+04   -0.39420E-06   -0.11285E-05  5192   0.167E-02
   1 F= -.12651602E+04 E0= -.12651602E+04  d E =-.314783E-13
  in kB      -1.68930    -1.69642    -1.64915     0.13994     0.35035   -54.63807
  largest force 52.4 meV/Å
point 15
DAV:  11    -0.126516197475E+04    0.18028E-05   -0.11922E-05  4848   0.166E-02
   1 F= -.12651620E+04 E0= -.12651620E+04  d E =-.514128E-63
  in kB      -1.44012    -1.62853    -1.57313    -0.11627    -0.08213   -54.65003
  largest force 24.1 meV/Å
point 16
DAV:   9    -0.126516179651E+04   -0.17892E-05   -0.42942E-06  4176   0.119E-02
   1 F= -.12651618E+04 E0= -.12651618E+04  d E =-.312588E-53
  in kB      -1.58360    -1.60376    -1.61202    -0.13489    -0.22212   -54.69993
  largest force 24.0 meV/Å
point 17
DAV:   7    -0.126516222467E+04   -0.26450E-05   -0.19893E-05  5888   0.207E-02
   1 F= -.12651622E+04 E0= -.12651622E+04  d E =-.338456E-46
  in kB      -1.58192    -1.52866    -1.42091    -0.10846    -0.16391   -54.66647
  largest force 8.6 meV/Å
```

The last point's cell, positions and forces are:

```
  volume of cell :      953.76
      direct lattice vectors                 reciprocal lattice vectors
     9.508380814 -0.375570053  0.000262804     0.103119117 -0.051958081 -0.037029419
    -4.434863991 -8.835762307  0.047799658    -0.004388686 -0.111129375 -0.028786172
    -2.498273841  2.986156153-11.147210651    -0.000016388 -0.000477752 -0.089832850

 POSITION                                       TOTAL-FORCE (eV/Angst)
 -----------------------------------------------------------------------------------
      5.85836      2.22628    -10.74462        -0.001116      0.000818     -0.000678
      5.38747     -1.51725     -9.12365        -0.000946      0.001424      0.002665
      4.56568     -3.10724     -6.69398        -0.000222     -0.008474      0.001277
      4.21609     -4.03584     -9.34942        -0.000939      0.000650     -0.000688
     -0.41210     -6.58088     -7.62656        -0.001043      0.000647      0.000497
      5.17261     -2.53068     -1.77357         0.002750     -0.000087      0.001856
      1.60088     -4.03221    -10.63803         0.001981      0.000307     -0.001449
      2.86895     -1.26041     -5.86705         0.002721     -0.001765     -0.000277
      3.38948     -0.90039     -0.84696        -0.001585     -0.003824     -0.000847
     -3.02941     -6.48862     -9.19406         0.001097     -0.000751     -0.001975
      0.37390     -0.10408     -9.79019        -0.003143     -0.000214      0.002737
     -0.20742     -4.03938     -7.57849        -0.000430     -0.000024     -0.000823
      2.78267     -2.18579     -3.52065         0.000430      0.000024      0.000823
      2.20134     -6.12110     -1.30896         0.003143      0.000214     -0.002737
     -0.81424     -5.32479    -10.25219         0.001585      0.003824      0.000847
      5.60465      0.26345     -1.90509        -0.001097      0.000751      0.001975
      0.97436     -2.19296     -0.46111        -0.001981     -0.000307      0.001449
     -0.29371     -4.96476     -5.23210        -0.002721      0.001765      0.000277
      2.98734      0.35570     -3.47259         0.001043     -0.000647     -0.000497
     -2.59737     -3.69449     -9.32558        -0.002750      0.000087     -0.001856
     -1.99043     -3.11793     -4.40517         0.000222      0.008474     -0.001277
     -1.64085     -2.18933     -1.74973         0.000939     -0.000650      0.000688
     -2.81223     -4.70793     -1.97549         0.000946     -0.001424     -0.002665
     -3.28312     -8.45146     -0.35452         0.001116     -0.000818      0.000678
     -2.65317     -4.57937     -6.90482         0.000116      0.002096     -0.000851
      0.64387      0.87049     -5.10843         0.002345     -0.000406     -0.001382
      0.50271     -1.09138     -3.02388         0.001816      0.000709     -0.000568
      0.24154     -1.91902     -5.64106         0.003094      0.001368     -0.000708
      4.81376     -4.19802     -3.91535         0.000904     -0.000558      0.001681
     -1.35299      2.23734     -9.16864        -0.000441      0.002013      0.002158
     -2.23851     -2.02715     -7.18380        -0.000904      0.000558     -0.001681
      3.92823     -8.46251     -1.93051         0.000441     -0.002013     -0.002158
      2.07254     -5.13379     -8.07527        -0.001816     -0.000709      0.000568
      2.33370     -4.30616     -5.45809        -0.003094     -0.001368      0.000708
      1.93137     -7.09567     -5.99071        -0.002345      0.000406      0.001382
      5.22842     -1.64580     -4.19433        -0.000116     -0.002096      0.000851
      4.03668      0.60128    -10.17205         0.001994      0.000608      0.001226
     -1.46143     -6.82646     -0.92710        -0.001994     -0.000608     -0.001226
      3.76955     -6.69359     -3.88551         0.001079     -0.000423     -0.001285
     -1.19430      0.46841     -7.21364        -0.001079      0.000423      0.001285
      4.26098     -4.62274     -0.51188        -0.001166      0.005764      0.004522
      1.83418     -2.24163     -8.23597         0.001264      0.000932      0.000516
      0.74106     -3.98355     -2.86318        -0.001264     -0.000932     -0.000516
     -1.68574     -1.60244    -10.58726         0.001166     -0.005764     -0.004522
     -3.89376     -2.70104     -8.28307         0.000804      0.000156      0.001889
     -1.73355     -5.30145     -8.60327        -0.000330      0.001244     -0.000705
      4.30879     -0.92373     -2.49587         0.000330     -0.001244      0.000705
     -0.09433      1.53785    -10.41154        -0.003717     -0.001875      0.001097
      2.66957     -7.76303     -0.68761         0.003717      0.001875     -0.001097
     -0.28272     -0.92639     -1.25023        -0.001449     -0.002925      0.001208
     -1.16681     -3.14032     -6.11455         0.001296      0.000471      0.000411
      6.46900     -3.52414     -2.81608        -0.000804     -0.000156     -0.001889
      1.48548     -0.69540     -4.55076         0.001846     -0.001653      0.001659
      3.74206     -3.08485     -4.98460        -0.001296     -0.000471     -0.000411
      2.85796     -5.29879     -9.84892         0.001449      0.002925     -0.001208
      1.08976     -5.52978     -6.54839        -0.001846      0.001653     -0.001659
      3.44965      0.47596     -6.81353        -0.004430      0.003132     -0.000885
     -0.87441     -6.70113     -4.28562         0.004430     -0.003132      0.000885
     -3.22680     -6.25885     -5.96125         0.004807     -0.004641      0.001865
      5.80204      0.03368     -5.13789        -0.004807      0.004641     -0.001865
 -----------------------------------------------------------------------------------
    total drift:                                0.000000     -0.000000      0.000000
```

The levels, in eV, are:

```
on the mesh  k = 0.0000 0.0000 0.0000  highest filled 3.3326  lowest empty 6.3324
on the mesh  k = 0.5000 0.0000 0.0000  highest filled 3.2904  lowest empty 6.3062
```

The gap is 6.3062 − 3.3326 = 2.9736 eV.

Step 5:

```
point 1
DAV:  12    -0.126314486624E+04   -0.12354E-05   -0.12828E-05  5272   0.168E-02
   1 F= -.12631449E+04 E0= -.12631449E+04  d E =-.133471E-18
  in kB      -2.98271    -3.58457    -3.90875     0.22978    -0.85655   -63.71413
  largest force 128.0 meV/Å
point 2
DAV:  17    -0.126322339946E+04    0.18549E-05   -0.15791E-05  6192   0.163E-02
   1 F= -.12632234E+04 E0= -.12632234E+04  d E =-.111442E-67
  in kB      -2.82118    -3.24908    -4.28524    -0.64052    -0.12327   -65.22548
  largest force 139.0 meV/Å
point 3
DAV:  16    -0.126324298055E+04    0.84450E-06   -0.88150E-06  3824   0.126E-02
   1 F= -.12632430E+04 E0= -.12632430E+04  d E =-.205717E-48
  in kB      -2.20603    -1.56911    -1.89395    -0.57497     0.04518   -65.85796
  largest force 73.9 meV/Å
point 4
DAV:  14    -0.126325491979E+04    0.15488E-05   -0.20678E-05  5600   0.179E-02
   1 F= -.12632549E+04 E0= -.12632549E+04  d E =-.205243E-39
  in kB      -2.78164    -2.48727    -2.00118    -0.42431    -0.17254   -65.12742
  largest force 63.0 meV/Å
point 5
DAV:  20    -0.126325643785E+04    0.15600E-05   -0.83293E-06  3856   0.996E-03
   1 F= -.12632564E+04 E0= -.12632564E+04  d E =-.110754E-33
  in kB      -2.24693    -3.48817    -2.02134    -0.17006     0.27825   -63.95502
  largest force 76.3 meV/Å
point 6
DAV:  12    -0.126326073937E+04   -0.23957E-05   -0.17273E-05  4848   0.124E-02
   1 F= -.12632607E+04 E0= -.12632607E+04  d E =-.669296E-33
  in kB      -0.39536    -0.25010    -0.69069     0.36183     0.45046   -65.01942
  largest force 120.4 meV/Å
point 7
DAV:  10    -0.126326492360E+04    0.25648E-06   -0.12221E-05  4360   0.147E-02
   1 F= -.12632649E+04 E0= -.12632649E+04  d E =-.194358E-33
  in kB      -1.76042    -1.79101    -1.57991    -0.06160     0.20180   -65.23693
  largest force 28.1 meV/Å
point 8
DAV:  11    -0.126326614585E+04    0.53442E-07   -0.10810E-05  4712   0.133E-02
   1 F= -.12632661E+04 E0= -.12632661E+04  d E =-.931113E-32
  in kB      -1.72420    -1.82110    -1.53735    -0.00312     0.36693   -65.12606
  largest force 24.5 meV/Å
point 9
DAV:  14    -0.126326823988E+04   -0.16478E-05   -0.52845E-06  4336   0.130E-02
   1 F= -.12632682E+04 E0= -.12632682E+04  d E =-.917542E-34
  in kB      -1.81395    -1.77588    -2.05324     0.07825     0.59346   -64.60997
  largest force 48.2 meV/Å
point 10
DAV:  13    -0.126326704640E+04   -0.15328E-05   -0.96083E-06  4408   0.146E-02
   1 F= -.12632670E+04 E0= -.12632670E+04  d E =-.256906E-33
  in kB      -1.63843    -1.60356    -1.53375    -0.00033     0.34029   -65.15889
  largest force 26.7 meV/Å
point 11
DAV:  12    -0.126326788311E+04    0.79778E-06   -0.47674E-06  4224   0.158E-02
   1 F= -.12632679E+04 E0= -.12632679E+04  d E =-.791957E-36
  in kB      -1.37080    -1.19028    -1.33231    -0.20411     0.20134   -65.20938
  largest force 47.3 meV/Å
point 12
DAV:  15    -0.126326883067E+04    0.78428E-07   -0.74617E-06  4192   0.140E-02
   1 F= -.12632688E+04 E0= -.12632688E+04  d E =-.134356E-38
  in kB      -1.41436    -0.89372    -1.50126    -0.12240     0.31668   -65.25637
  largest force 59.5 meV/Å
point 13
DAV:   9    -0.126326978180E+04   -0.17212E-06   -0.29172E-05  5392   0.169E-02
   1 F= -.12632698E+04 E0= -.12632698E+04  d E =-.368291E-38
  in kB      -1.67630    -1.32792    -1.58109    -0.17884     0.23188   -65.28226
  largest force 38.6 meV/Å
point 14
DAV:  18    -0.126327139682E+04    0.10309E-05   -0.91330E-06  3784   0.169E-02
   1 F= -.12632714E+04 E0= -.12632714E+04  d E =-.233960E-37
  in kB      -1.66791    -2.39164    -2.16517     0.69501     0.61985   -64.93437
  largest force 109.4 meV/Å
point 15
DAV:  17    -0.126327473075E+04    0.10171E-05   -0.43568E-06  3672   0.140E-02
   1 F= -.12632747E+04 E0= -.12632747E+04  d E =-.206012E-33
  in kB      -2.06165    -4.09307    -3.05066     1.25622     1.05422   -64.21408
  largest force 209.1 meV/Å
point 16
DAV:  12    -0.126328182255E+04   -0.96475E-06   -0.33659E-06  4296   0.102E-02
   1 F= -.12632818E+04 E0= -.12632818E+04  d E =-.118871E-32
  in kB      -1.81744    -4.33867    -2.57352     1.54103     1.19104   -63.87468
  largest force 235.0 meV/Å
point 17
DAV:  37    -0.126331410695E+04   -0.94531E-06   -0.23518E-05  3564   0.318E-02
   1 F= -.12633141E+04 E0= -.12633141E+04  d E =-.237306E-47
  in kB      -2.41183    -5.42933    -3.27724     1.75684     1.45234   -62.35896
  largest force 292.7 meV/Å
point 18
DAV:  16    -0.126331409927E+04   -0.41366E-06   -0.13112E-05  5272   0.146E-02
   1 F= -.12633141E+04 E0= -.12633141E+04  d E =-.396549E-75
  in kB      -1.98166    -5.13344    -2.85570     1.72413     1.53295   -62.36023
  largest force 293.7 meV/Å
point 19
DAV:  16    -0.126338530539E+04   -0.29535E-06   -0.17728E-05  5744   0.177E-02
   1 F= -.12633853E+04 E0= -.12633853E+04  d E =-.229047E-52
  in kB      -1.97891    -2.59599    -1.93063    -1.27117    -0.30518   -61.94108
  largest force 69.5 meV/Å
```

The last point's cell, positions and forces are:

```
  volume of cell :      967.80
      direct lattice vectors                 reciprocal lattice vectors
     9.432867777 -0.710855135  0.005458469     0.102366410 -0.048705096 -0.042333452
    -4.076328054 -8.718576274  0.173858365    -0.008375691 -0.111369785 -0.029495446
    -3.172522157  3.265262031-11.428186865    -0.000078527 -0.001717545 -0.087971882

 POSITION                                       TOTAL-FORCE (eV/Angst)
 -----------------------------------------------------------------------------------
      5.09741      2.27572    -11.02033         0.000413     -0.011090     -0.010422
     -4.13897     -0.80046     -9.19939         0.037919     -0.022383      0.046136
      4.21807     -3.11324     -6.89181         0.004382      0.016528     -0.009941
     -5.45473     -3.26549     -9.59991         0.026839      0.002354      0.015492
     -0.63897     -6.45348     -7.77682        -0.013498     -0.003268     -0.011445
      4.91276     -2.72594     -1.95641        -0.001581      0.010348     -0.006597
      1.34356     -3.90394    -10.82903         0.027145      0.000766     -0.005035
      2.64857     -1.21736     -5.93159        -0.003474      0.003068      0.005485
      3.32756     -1.03030     -0.86302        -0.007322     -0.008945     -0.023910
     -3.37892     -6.23135     -9.29678        -0.008430      0.002199     -0.003628
     -0.46141      0.10198    -10.04736        -0.017228      0.001870     -0.013930
     -0.43124     -3.92633     -7.62582         0.007136      0.000960      0.022327
      2.61526     -2.23784     -3.62305        -0.007136     -0.000960     -0.022327
      2.64543     -6.26615     -1.20151         0.017228     -0.001870      0.013930
     -1.14355     -5.13387    -10.38585         0.007322      0.008945      0.023910
      5.56294      0.06718     -1.95209         0.008430     -0.002199      0.003628
      0.84045     -2.26023     -0.41984        -0.027145     -0.000766      0.005035
     -0.46456     -4.94681     -5.31728         0.003474     -0.003068     -0.005485
      2.82299      0.28932     -3.47205         0.013498      0.003268      0.011445
     -2.72874     -3.43823     -9.29246         0.001581     -0.010348      0.006597
     -2.03405     -3.05093     -4.35706        -0.004382     -0.016528      0.009941
      7.63874     -2.89868     -1.64896        -0.026839     -0.002354     -0.015492
      6.32299     -5.36371     -2.04948        -0.037919      0.022383     -0.046136
     -2.91340     -8.43989     -0.22854        -0.000413      0.011090      0.010422
     -2.84198     -4.51732     -6.91158         0.010529     -0.017047     -0.003303
      0.39427      0.84116     -5.05567         0.013739      0.006061      0.016166
      0.36501     -1.19485     -3.02121         0.005103     -0.004768      0.017634
      0.05785     -1.90927     -5.68691         0.009283     -0.001529      0.015168
      4.68485     -4.25927     -4.13914         0.008142      0.008165     -0.003470
     -2.05264      2.51943     -9.43807         0.003667     -0.011918     -0.016448
     -2.50083     -1.90490     -7.10973        -0.008142     -0.008165      0.003470
      4.23666     -8.68360     -1.81080        -0.003667      0.011918      0.016448
      1.81900     -4.96932     -8.22766        -0.005103      0.004768     -0.017634
      2.12617     -4.25490     -5.56196        -0.009283      0.001529     -0.015168
      1.78975     -7.00533     -6.19320        -0.013739     -0.006061     -0.016166
      5.02599     -1.64685     -4.33729        -0.010529      0.017047      0.003303
      3.80446      0.46287    -10.05147         0.064070     -0.002015      0.026756
     -1.62044     -6.62704     -1.19740        -0.064070      0.002015     -0.026756
      3.82434     -6.81363     -3.71836         0.018440      0.007290      0.018094
     -1.64032      0.64946     -7.53051        -0.018440     -0.007290     -0.018094
      4.45393     -4.62093     -0.10334         0.010446      0.042989     -0.008965
      1.52551     -2.18887     -8.27456         0.001660      0.000868      0.003190
      0.65851     -3.97530     -2.97431        -0.001660     -0.000868     -0.003190
     -2.26991     -1.54323    -11.14553        -0.010446     -0.042989      0.008965
     -4.07327     -2.40109     -8.40537         0.035601      0.040272     -0.022316
     -1.99640     -5.15856     -8.69944         0.022581      0.032694     -0.031162
      4.18042     -1.00561     -2.54943        -0.022581     -0.032694      0.031162
     -0.85027      1.75135    -10.69982        -0.024579     -0.023380     -0.009206
      3.03429     -7.91552     -0.54905         0.024579      0.023380      0.009206
     -0.35955     -0.96047     -1.24050        -0.005760     -0.021619     -0.008561
     -1.40708     -3.08695     -6.16109        -0.006201     -0.008057     -0.001255
      6.25729     -3.76308     -2.84350        -0.035601     -0.040272      0.022316
      1.26482     -0.73635     -4.59764        -0.002757     -0.008379      0.005726
      3.59110     -3.07721     -5.08778         0.006201      0.008057      0.001255
      2.54357     -5.20370    -10.00837         0.005760      0.021619      0.008561
      0.91920     -5.42782     -6.65123         0.002757      0.008379     -0.005726
      3.00801      0.51613     -6.96678        -0.007063      0.006305     -0.004895
     -0.82399     -6.68030     -4.28209         0.007063     -0.006305      0.004895
     -3.26298     -6.20113     -5.90202        -0.004672     -0.012199      0.001069
      5.44700      0.03697     -5.34685         0.004672      0.012199     -0.001069
 -----------------------------------------------------------------------------------
    total drift:                                0.000000     -0.000000      0.000000
```

The levels, in eV, are:

```
on the mesh  k = 0.0000 0.0000 0.0000  highest filled 3.1624  lowest empty 6.2283
on the mesh  k = 0.5000 0.5000 0.0000  highest filled 3.1294  lowest empty 6.2033
```

The gap is 6.2033 − 3.1624 = 3.0409 eV.

The table follows the longest of each kind of bond that the unstrained crystal has, which are the contacts within 1.2 times an atom's nearest distance and under 1 Å longer than the sum of the covalent radii, or else under 1.1 times that sum, counting only a cation's distances to anions. Together, the steps are:

| strain (%) | stress (GPa) | energy (meV/atom) | volume (Å³/atom) | space group | gap on the mesh (eV) | longest Au–O (Å) | longest K–O (Å) | longest Rb–O (Å) | longest Ta–O (Å) |
| --- | --- | --- | --- | --- | --- | --- | --- | --- | --- |
| 0.00 | 0.003 | 0.00 | 15.561 | P-1 | 2.419 | 2.074 | 3.122 | 3.197 | 2.363 |
| 5.33 | 2.103 | 5.54 | 15.684 | P-1 | 2.565 | 2.062 | 3.226 | 3.246 | 2.389 |
| 10.69 | 3.590 | 20.61 | 15.854 | P-1 | 2.718 | 2.057 | 3.371 | 3.815 | 2.389 |
| 16.10 | 4.508 | 42.64 | 15.933 | P-1 | 2.891 | 2.061 | 3.715 | 4.214 | 2.466 |
| 21.39 | 5.467 | 68.86 | 15.896 | P-1 | 2.974 | 2.061 | 4.137 | 4.425 | 2.639 |
| 26.45 | 6.194 | 98.48 | 16.130 | P-1 | 3.041 | 2.052 | 4.346 | 4.646 | 2.868 |

At step 5 the atoms were still moving when the relaxation stopped, with a force of 69 meV/Å, so that row is no relaxed state. In the relaxed steps the other five stresses stay within 0.031 GPa of the unstrained cell's. The first step's rise in stress over its strain is 39.4 GPa, where the elastic tensor, calculated separately, gives 41.1 for a very small one. The work of a step is the mean of stress times volume at its two ends, times its logarithmic strain, summed over the components. Up to step 4 that comes to 68.5 meV per atom, against a rise in energy of 68.9.

The stress was at its highest in the last relaxed step, and the next step did not settle, so that stress, 5.47 GPa at a strain of 21.4%, is only a lower bound on this path's strength. By the last relaxed step a new bond has formed, Rb–O, from 3.57 Å at rest to 2.67, so the structure is rearranging and not only stretching. A contact that was no bond at rest counts as a new one once it comes from beyond 1.25 to within 1.15 times its atom's nearest distance at rest, or from beyond 1.5 to within 1.2, if it is then under 1 Å longer than the sum of the covalent radii.

### All the loads

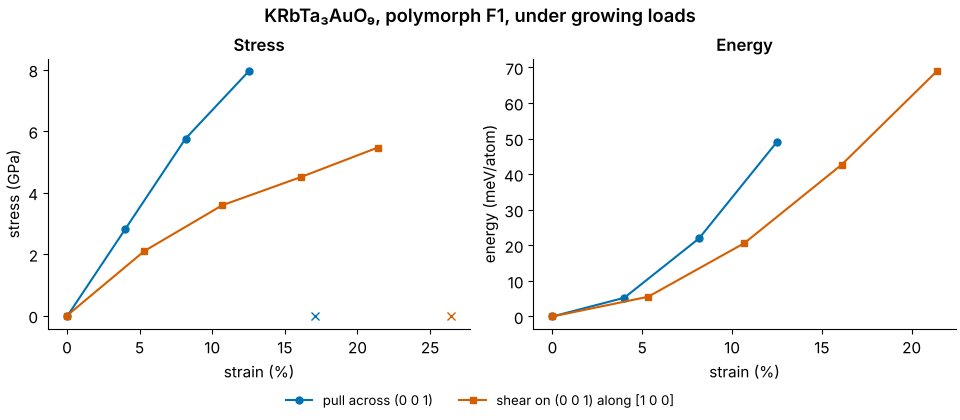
The stress (left) and the energy (right) of polymorph F1 along each load, with the other strains and the atoms relaxed at every step. A curve that ends without a peak gives only a lower bound on its strength. A cross at zero stress marks the strain of a further step, which isn't drawn since its atoms didn't settle.

In the pull across (0 0 1), the atoms were still moving when the last step stopped, with a force of 216 meV/Å. By then the volume had changed by +3.6% in that step and one Rb–O contact had come from 3.57 Å at rest to a bond's 2.84, so the structure may have been changing into another. In the shear on (0 0 1) along [1 0 0], the atoms were still moving when the last step stopped, with a force of 69 meV/Å. By then one Rb–O contact had come from 3.57 Å at rest to a bond's 2.68, so the structure may have been changing into another. These strengths are for a perfect crystal at 0 K, with its symmetry kept, and along these loads alone. The weakest direction may be another, and vibrations and flaws would lower them all. Their ranges come from the steps' size alone, and leave out the k-mesh and the functional's error.

## Vibrations at the zone centre, in DFT: polymorph F1 of KRbTa3AuO9

Polymorph F1 of KRbTa3AuO9 has several orderings, and each that is calculated stands for those nearest to it. At 300 K, ordering F1-1 (P-1) stands for 68% and ordering F1-8 (P1) stands for 28% of the polymorph. Orderings that stand for the other 4% weren't taken further.

### Ordering F1-1 (P-1)

#### The relaxed cell

Frequencies are curvatures of the energy at its minimum, and a low one moves a lot with a small error in the structure. So the cell and the atoms were relaxed again with the settings that give the forces: r²SCAN+rVV10 in our DFT code, with projector-augmented waves up to 500 eV and a mesh of 3×3×2 k-points through Γ. All the runs here are without spin polarisation or spin–orbit coupling. Our DFT code's steps follow, between which the energy can also shift slightly as the basis follows the cell. The aim was forces under 0.004 eV/Å and stresses under 0.01 GPa.

| Step | Energy above the lowest (meV/atom) | Largest force component (eV/Å) | Pressure (GPa) |
| --- | --- | --- | --- |
| 1 | 0.087 | 0.1421 | -0.366 |
| 2 | 0.053 | 0.1155 | 0.256 |
| 3 | 0.049 | 0.0686 | -0.012 |
| 4 | 0.001 | 0.0139 | -0.002 |
| 5 | 0.000 | 0.0081 | -0.002 |
| 6 | 0.000 | 0.0026 | -0.001 |

The volume went from 15.565 to 15.542 Å³ per atom. The total energy at rest is -3528.9205 eV per atom, which compares only with runs of the same build and settings. The space group is P-1 and the point group -1. The gap on this mesh is 2.42 eV. The primitive cell that it returned, averaged over that symmetry, has these vectors, as rows in Å. They fix the Cartesian axes x, y and z of every tensor below:

```
 9.4760  -0.0008   0.0015
-4.7070   8.7011  -0.0006
-0.0308  -2.7530  11.3102
```

| Atom | Fractional coordinates in the primitive cell |
| --- | --- |
| O1 | 0.84739 0.94744 0.01116 |
| O2 | 0.48264 0.57532 0.17362 |
| O3 | 0.37484 0.50818 0.40412 |
| O4 | 0.25532 0.26384 0.20925 |
| O5 | 0.61957 0.04069 0.31313 |
| O6 | 0.43472 0.66456 0.84482 |
| O7 | 0.01106 0.25179 0.07660 |
| O8 | 0.26537 0.71971 0.47248 |
| O9 | 0.31240 0.86984 0.91227 |
| O10 | 0.37747 0.00669 0.14979 |
| O11 | 0.16609 0.67211 0.07406 |
| O12 | 0.79837 0.33739 0.32596 |
| O13 | 0.20163 0.66261 0.67404 |
| O14 | 0.83391 0.32789 0.92594 |
| O15 | 0.68760 0.13016 0.08773 |
| O16 | 0.62253 0.99331 0.85021 |
| O17 | 0.98894 0.74821 0.92340 |
| O18 | 0.73463 0.28029 0.52752 |
| O19 | 0.38043 0.95931 0.68687 |
| O20 | 0.56528 0.33544 0.15518 |
| O21 | 0.62516 0.49182 0.59588 |
| O22 | 0.74468 0.73616 0.79075 |
| O23 | 0.51736 0.42468 0.82638 |
| O24 | 0.15261 0.05256 0.98884 |
| O25 | 0.50389 0.27751 0.36221 |
| O26 | 0.16029 0.94765 0.50522 |
| O27 | 0.06646 0.88831 0.72682 |
| O28 | 0.94273 0.62488 0.52362 |
| O29 | 0.31393 0.43299 0.63749 |
| O30 | 0.04894 0.90476 0.16120 |
| O31 | 0.68607 0.56701 0.36251 |
| O32 | 0.95106 0.09524 0.83880 |
| O33 | 0.93354 0.11169 0.27318 |
| O34 | 0.05727 0.37512 0.47638 |
| O35 | 0.83971 0.05235 0.49478 |
| O36 | 0.49611 0.72249 0.63779 |
| K1 | 0.54168 0.81863 0.08518 |
| K2 | 0.45832 0.18137 0.91482 |
| K3 | 0.09421 0.15175 0.64848 |
| K4 | 0.90579 0.84825 0.35152 |
| Rb1 | 0.24921 0.43010 0.96006 |
| Rb2 | 0.09897 0.52075 0.25031 |
| Rb3 | 0.90103 0.47925 0.74969 |
| Rb4 | 0.75079 0.56990 0.03994 |
| Ta1 | 0.46908 0.44481 0.26520 |
| Ta2 | 0.58226 0.17422 0.21309 |
| Ta3 | 0.41774 0.82578 0.78691 |
| Ta4 | 0.17472 0.84646 0.04568 |
| Ta5 | 0.82528 0.15354 0.95432 |
| Ta6 | 0.95009 0.90165 0.86581 |
| Ta7 | 0.72710 0.45727 0.46513 |
| Ta8 | 0.53092 0.55519 0.73480 |
| Ta9 | 0.15188 0.81028 0.59560 |
| Ta10 | 0.27290 0.54273 0.53487 |
| Ta11 | 0.04991 0.09835 0.13419 |
| Ta12 | 0.84812 0.18972 0.40440 |
| Au1 | 0.44189 0.87536 0.38915 |
| Au2 | 0.55811 0.12464 0.61085 |
| Au3 | 0.32698 0.11254 0.43182 |
| Au4 | 0.67302 0.88746 0.56818 |

#### Displaced cells and force constants

Each atom that symmetry doesn't relate to an earlier one was moved by 0.015 Å, in as many directions as its site's symmetry needs, and in both senses unless symmetry turns one into the other. That takes 180 cells, where there would be 360 without symmetry. Our DFT code returned these energies in eV (at zero smearing) and forces along x, y and z in eV/Å, with the shifts in Å:

```
at rest; energy -211735.230643
O1 -0.00068 -0.00058 0.00000
O2 0.00049 -0.00052 0.00077
O3 -0.00078 0.00031 0.00112
O4 -0.00122 -0.00043 -0.00026
O5 0.00080 -0.00067 0.00003
O6 0.00009 0.00013 -0.00035
O7 -0.00081 -0.00009 0.00051
O8 -0.00017 0.00049 -0.00013
O9 -0.00121 -0.00011 0.00010
O10 0.00020 0.00001 0.00015
O11 0.00038 -0.00015 -0.00035
O12 0.00107 -0.00024 -0.00017
O13 -0.00107 0.00024 0.00017
O14 -0.00038 0.00015 0.00035
O15 0.00121 0.00011 -0.00010
O16 -0.00020 -0.00001 -0.00015
O17 0.00081 0.00009 -0.00051
O18 0.00017 -0.00049 0.00013
O19 -0.00080 0.00067 -0.00003
O20 -0.00009 -0.00013 0.00035
O21 0.00078 -0.00031 -0.00112
O22 0.00122 0.00043 0.00026
O23 -0.00049 0.00052 -0.00077
O24 0.00068 0.00058 0.00000
O25 0.00030 0.00006 0.00092
O26 0.00034 0.00008 -0.00018
O27 0.00084 -0.00011 -0.00017
O28 -0.00009 0.00049 0.00009
O29 -0.00050 0.00052 -0.00081
O30 -0.00066 -0.00029 0.00072
O31 0.00050 -0.00052 0.00081
O32 0.00066 0.00029 -0.00072
O33 -0.00084 0.00011 0.00017
O34 0.00009 -0.00049 -0.00009
O35 -0.00034 -0.00008 0.00018
O36 -0.00030 -0.00006 -0.00092
K1 0.00004 -0.00071 -0.00008
K2 -0.00004 0.00071 0.00008
K3 0.00017 -0.00003 0.00023
K4 -0.00017 0.00003 -0.00023
Rb1 -0.00034 0.00012 0.00006
Rb2 -0.00011 0.00027 -0.00030
Rb3 0.00011 -0.00027 0.00030
Rb4 0.00034 -0.00012 -0.00006
Ta1 -0.00057 0.00039 -0.00203
Ta2 -0.00181 0.00105 -0.00106
Ta3 0.00181 -0.00105 0.00106
Ta4 0.00005 0.00001 0.00025
Ta5 -0.00005 -0.00001 -0.00025
Ta6 -0.00259 -0.00129 0.00017
Ta7 -0.00149 0.00034 -0.00022
Ta8 0.00057 -0.00039 0.00203
Ta9 0.00039 -0.00090 -0.00031
Ta10 0.00149 -0.00034 0.00022
Ta11 0.00259 0.00129 -0.00017
Ta12 -0.00039 0.00090 0.00031
Au1 -0.00015 0.00000 -0.00009
Au2 0.00015 0.00000 0.00009
Au3 0.00009 0.00004 0.00021
Au4 -0.00009 -0.00004 -0.00021

O1 moved by 0.01500 0.00000 0.00000; energy -211735.229072
O1 -0.20939 -0.04186 0.03090
O2 0.00019 0.00409 -0.00174
O3 -0.00093 0.00082 0.00226
O4 0.01741 0.01951 0.00788
O5 0.00026 -0.00022 -0.00268
O6 0.00017 0.00152 0.00263
O7 -0.01873 -0.00261 -0.00643
O8 0.00209 0.00008 -0.00137
O9 0.00746 0.00060 -0.00489
O10 0.00893 0.00477 0.00382
O11 0.00450 -0.00547 0.00059
O12 0.00116 -0.00107 -0.00181
O13 0.00108 -0.00004 0.00155
O14 0.01120 -0.02296 0.00334
O15 0.02336 -0.01194 -0.01516
O16 0.01399 0.00231 0.01213
O17 0.01645 -0.01055 -0.00115
O18 0.00013 -0.00083 -0.00002
O19 0.00304 0.00081 0.00189
O20 0.00510 -0.00265 -0.00037
O21 0.00024 -0.00037 -0.00027
O22 -0.01089 -0.00538 0.00037
O23 -0.00028 0.00083 -0.00009
O24 0.05211 0.02180 -0.00462
O25 0.00204 -0.00062 -0.00060
O26 0.00035 0.00135 -0.00141
O27 0.02164 0.00343 -0.02350
O28 -0.00107 -0.00161 -0.00128
O29 -0.00033 0.00073 -0.00006
O30 0.01312 -0.00674 0.00915
O31 0.00194 -0.00068 0.00176
O32 -0.01656 0.00744 0.00200
O33 -0.00874 -0.00184 0.00351
O34 -0.00036 -0.00110 -0.00034
O35 -0.00070 0.00000 0.00001
O36 -0.00012 0.00007 0.00017
K1 0.00211 -0.00173 0.00017
K2 -0.00325 -0.00048 0.00039
K3 0.00075 -0.00076 0.00030
K4 0.00080 0.00017 -0.00009
Rb1 -0.00001 -0.00157 0.00027
Rb2 0.00019 0.00076 0.00019
Rb3 0.00018 0.00146 -0.00014
Rb4 0.00185 0.00075 -0.00008
Ta1 -0.00751 -0.00713 -0.00357
Ta2 -0.01735 0.00216 0.01000
Ta3 -0.01248 -0.00735 -0.00422
Ta4 -0.02330 0.00700 -0.00472
Ta5 -0.00450 0.04822 -0.01173
Ta6 0.06595 -0.00078 -0.03192
Ta7 -0.00106 0.00261 0.00046
Ta8 0.00359 -0.00117 -0.00161
Ta9 -0.00838 0.00136 0.00777
Ta10 0.00134 0.00023 -0.00133
Ta11 0.05988 0.00434 0.02131
Ta12 0.00227 0.00193 0.00212
Au1 -0.00061 -0.00094 0.00031
Au2 -0.00004 -0.00019 0.00003
Au3 -0.00030 -0.00054 0.00023
Au4 0.00001 0.00002 -0.00033

O1 moved by -0.01500 0.00000 0.00000; energy -211735.229111
O1 0.20420 0.03836 -0.02954
O2 0.00080 -0.00515 0.00329
O3 -0.00064 -0.00021 -0.00003
O4 -0.01977 -0.02045 -0.00849
O5 0.00137 -0.00112 0.00277
O6 0.00007 -0.00130 -0.00335
O7 0.01713 0.00195 0.00731
O8 -0.00242 0.00089 0.00111
O9 -0.00987 -0.00084 0.00507
O10 -0.00854 -0.00477 -0.00350
O11 -0.00374 0.00511 -0.00127
O12 0.00100 0.00060 0.00151
O13 -0.00323 0.00050 -0.00125
O14 -0.01213 0.02346 -0.00266
O15 -0.02131 0.01247 0.01520
O16 -0.01457 -0.00227 -0.01263
O17 -0.01468 0.01053 0.00007
O18 0.00021 -0.00014 0.00028
O19 -0.00465 0.00053 -0.00197
O20 -0.00533 0.00245 0.00108
O21 0.00131 -0.00023 -0.00193
O22 0.01334 0.00632 0.00035
O23 -0.00070 0.00025 -0.00146
O24 -0.04926 -0.01985 0.00444
O25 -0.00145 0.00075 0.00247
O26 0.00032 -0.00118 0.00106
O27 -0.01979 -0.00360 0.02319
O28 0.00089 0.00259 0.00146
O29 -0.00067 0.00030 -0.00155
O30 -0.01435 0.00603 -0.00751
O31 -0.00094 -0.00034 -0.00015
O32 0.01783 -0.00714 -0.00314
O33 0.00706 0.00201 -0.00325
O34 0.00053 0.00011 0.00014
O35 0.00003 -0.00016 0.00034
O36 -0.00047 -0.00020 -0.00203
K1 -0.00256 0.00002 -0.00014
K2 0.00318 0.00188 -0.00021
K3 -0.00039 0.00070 0.00016
K4 -0.00114 -0.00011 -0.00036
Rb1 -0.00066 0.00184 -0.00015
Rb2 -0.00040 -0.00021 -0.00077
Rb3 0.00004 -0.00199 0.00073
Rb4 -0.00115 -0.00108 -0.00004
Ta1 0.00642 0.00790 -0.00052
Ta2 0.01379 -0.00011 -0.01225
Ta3 0.01612 0.00534 0.00643
Ta4 0.02350 -0.00684 0.00516
Ta5 0.00378 -0.04791 0.01102
Ta6 -0.06917 -0.00186 0.02763
Ta7 -0.00189 -0.00194 -0.00093
Ta8 -0.00257 0.00030 0.00565
Ta9 0.00920 -0.00317 -0.00837
Ta10 0.00163 -0.00089 0.00178
Ta11 -0.05310 0.00033 -0.01853
Ta12 -0.00314 -0.00012 -0.00147
Au1 0.00032 0.00095 -0.00049
Au2 0.00034 0.00019 0.00015
Au3 0.00048 0.00063 0.00018
Au4 -0.00019 -0.00012 -0.00008

O1 moved by -0.00714 0.01319 0.00000; energy -211735.229595
O1 0.06315 -0.12517 -0.03095
O2 0.00140 0.00116 0.00024
O3 -0.00132 0.00050 0.00249
O4 0.00041 0.00382 0.00096
O5 0.00084 -0.00228 0.00117
O6 0.00293 -0.00138 -0.00026
O7 0.01065 0.04575 0.01840
O8 -0.00206 0.00104 0.00167
O9 -0.00740 -0.00253 0.00357
O10 -0.00654 -0.00609 -0.00316
O11 -0.00178 0.00428 -0.00147
O12 0.00024 0.00028 0.00174
O13 -0.00245 0.00052 -0.00023
O14 -0.01575 0.03086 -0.00339
O15 -0.01937 0.00476 0.01401
O16 -0.01218 -0.00855 -0.01027
O17 -0.02376 0.00595 0.00075
O18 -0.00052 -0.00007 0.00071
O19 -0.00315 -0.00007 -0.00091
O20 -0.00215 0.00216 0.00066
O21 -0.00074 0.00076 0.00249
O22 0.00855 0.00958 0.01846
O23 -0.00038 0.00264 -0.00116
O24 -0.00537 -0.01546 -0.00369
O25 -0.00073 0.00079 0.00279
O26 0.00052 -0.00148 0.00092
O27 -0.01605 -0.00128 0.02021
O28 0.00053 0.00210 0.00142
O29 0.00149 0.00079 0.00068
O30 -0.01375 -0.00603 -0.00742
O31 0.00136 -0.00018 0.00177
O32 0.01568 0.00356 -0.02504
O33 -0.00063 -0.00181 0.00495
O34 0.00083 0.00050 0.00081
O35 -0.00023 -0.00095 0.00067
O36 0.00018 -0.00053 -0.00052
K1 -0.00104 0.00178 0.00003
K2 0.00166 0.00101 0.00041
K3 -0.00072 0.00038 0.00082
K4 -0.00042 0.00002 0.00084
Rb1 -0.00246 -0.00205 0.00081
Rb2 -0.00012 -0.00135 -0.00181
Rb3 0.00074 -0.00280 0.00057
Rb4 0.00143 -0.00714 0.00065
Ta1 -0.00198 -0.00205 -0.00418
Ta2 0.00991 0.00317 -0.00988
Ta3 0.00960 0.00705 0.00231
Ta4 0.01999 0.00423 0.00819
Ta5 0.02320 -0.01766 0.01260
Ta6 -0.01446 0.03715 -0.00827
Ta7 -0.00027 -0.00136 -0.00412
Ta8 -0.00808 -0.00863 -0.00278
Ta9 0.00721 -0.00203 -0.00731
Ta10 0.00106 -0.00100 -0.00176
Ta11 -0.01932 0.04047 0.00387
Ta12 0.00083 0.00076 -0.00353
Au1 0.00010 0.00069 -0.00028
Au2 0.00040 0.00027 0.00008
Au3 0.00032 0.00068 0.00000
Au4 -0.00003 0.00047 -0.00031

O1 moved by 0.00714 -0.01319 0.00000; energy -211735.229621
O1 -0.06312 0.12023 0.03219
O2 -0.00042 -0.00225 0.00134
O3 -0.00024 0.00011 -0.00029
O4 -0.00325 -0.00512 -0.00168
O5 0.00079 0.00093 -0.00110
O6 -0.00273 0.00164 -0.00044
O7 -0.01180 -0.04468 -0.01674
O8 0.00171 -0.00006 -0.00191
O9 0.00498 0.00234 -0.00337
O10 0.00692 0.00611 0.00346
O11 0.00254 -0.00453 0.00079
O12 0.00190 -0.00076 -0.00204
O13 0.00030 -0.00004 0.00053
O14 0.01463 -0.02955 0.00403
O15 0.02138 -0.00444 -0.01395
O16 0.01165 0.00843 0.00985
O17 0.02596 -0.00590 -0.00191
O18 0.00087 -0.00090 -0.00047
O19 0.00152 0.00140 0.00084
O20 0.00188 -0.00240 0.00006
O21 0.00231 -0.00137 -0.00473
O22 -0.00614 -0.00862 -0.01800
O23 -0.00062 -0.00158 -0.00040
O24 0.00623 0.01661 0.00376
O25 0.00131 -0.00067 -0.00093
O26 0.00016 0.00164 -0.00126
O27 0.01759 0.00093 -0.02028
O28 -0.00070 -0.00109 -0.00122
O29 -0.00250 0.00025 -0.00231
O30 0.01252 0.00551 0.00901
O31 -0.00040 -0.00085 -0.00018
O32 -0.01408 -0.00305 0.02325
O33 -0.00097 0.00198 -0.00479
O34 -0.00066 -0.00151 -0.00102
O35 -0.00045 0.00080 -0.00032
O36 -0.00079 0.00041 -0.00134
K1 0.00113 -0.00320 -0.00021
K2 -0.00169 0.00044 -0.00025
K3 0.00107 -0.00044 -0.00035
K4 0.00007 0.00003 -0.00131
Rb1 0.00175 0.00230 -0.00068
Rb2 -0.00011 0.00188 0.00119
Rb3 -0.00053 0.00225 0.00006
Rb4 -0.00070 0.00686 -0.00080
Ta1 0.00098 0.00295 0.00016
Ta2 -0.01342 -0.00107 0.00765
Ta3 -0.00594 -0.00912 -0.00014
Ta4 -0.01981 -0.00444 -0.00782
Ta5 -0.02450 0.01921 -0.01394
Ta6 0.00920 -0.03933 0.00800
Ta7 -0.00269 0.00202 0.00369
Ta8 0.00921 0.00783 0.00687
Ta9 -0.00632 0.00018 0.00661
Ta10 0.00190 0.00032 0.00224
Ta11 0.02459 -0.03757 -0.00415
Ta12 -0.00171 0.00107 0.00422
Au1 -0.00040 -0.00068 0.00010
Au2 -0.00009 -0.00027 0.00010
Au3 -0.00014 -0.00059 0.00042
Au4 -0.00015 -0.00056 -0.00010

O1 moved by -0.00004 -0.00355 0.01457; energy -211735.229059
O1 0.03523 0.01749 -0.21204
O2 0.00009 -0.00022 0.00031
O3 -0.00440 0.00147 0.00842
O4 0.02898 0.03522 0.01830
O5 -0.00188 -0.00199 0.00167
O6 0.00292 0.00051 -0.00233
O7 -0.00921 0.01849 -0.01663
O8 -0.00418 0.00155 0.00373
O9 0.00115 0.00117 -0.00540
O10 0.00134 0.00016 -0.00148
O11 -0.00022 -0.00063 -0.00259
O12 -0.00014 0.00130 0.00232
O13 -0.00263 0.00182 0.00240
O14 0.00524 -0.01099 -0.00025
O15 -0.00138 0.00637 -0.00611
O16 0.00769 -0.00006 0.00219
O17 -0.01570 0.01056 -0.01445
O18 -0.00236 0.00058 0.00360
O19 -0.00312 -0.00054 0.00065
O20 0.00222 -0.00054 0.00004
O21 -0.00263 0.00157 0.00719
O22 0.01128 0.02707 0.02750
O23 -0.00071 0.00299 -0.00271
O24 -0.00897 -0.00437 -0.02587
O25 0.00124 -0.00035 0.00363
O26 0.00091 -0.00346 0.00455
O27 -0.03069 -0.00618 0.04258
O28 0.00251 0.00459 0.00419
O29 0.00289 -0.00039 0.00351
O30 0.03205 -0.00978 0.00207
O31 0.00557 -0.00153 0.00669
O32 0.00246 -0.04135 0.02434
O33 -0.00898 0.00905 0.02914
O34 0.00262 0.00413 0.00449
O35 0.00055 -0.00351 0.00443
O36 0.00072 0.00002 0.00130
K1 0.00026 -0.00126 0.00322
K2 0.00005 0.00092 0.00179
K3 0.00020 0.00139 -0.00207
K4 -0.00108 0.00165 -0.00375
Rb1 0.00021 0.00085 0.00285
Rb2 0.00039 -0.00080 -0.00101
Rb3 0.00045 -0.00102 -0.00049
Rb4 -0.00108 0.00218 0.00339
Ta1 -0.01136 -0.00794 -0.01253
Ta2 -0.00135 0.00038 -0.00350
Ta3 -0.00279 -0.00436 0.00088
Ta4 -0.00573 0.00267 0.02690
Ta5 -0.01436 0.00962 0.04504
Ta6 -0.00708 -0.00733 0.05670
Ta7 -0.00161 -0.00117 -0.01109
Ta8 -0.01267 -0.01532 -0.00678
Ta9 0.01330 -0.00444 -0.01825
Ta10 0.00135 -0.00289 -0.00959
Ta11 -0.02047 -0.03652 0.03262
Ta12 0.01109 -0.00289 -0.01951
Au1 0.00058 0.00176 -0.00108
Au2 0.00076 0.00136 -0.00078
Au3 0.00043 0.00165 -0.00093
Au4 0.00009 0.00128 -0.00138

O1 moved by 0.00004 0.00355 -0.01457; energy -211735.229024
O1 -0.04370 -0.02090 0.21783
O2 0.00088 -0.00080 0.00119
O3 0.00285 -0.00085 -0.00622
O4 -0.03126 -0.03592 -0.01851
O5 0.00343 0.00066 -0.00167
O6 -0.00279 -0.00022 0.00171
O7 0.00752 -0.01915 0.01731
O8 0.00387 -0.00058 -0.00402
O9 -0.00358 -0.00137 0.00563
O10 -0.00089 -0.00011 0.00178
O11 0.00099 0.00031 0.00190
O12 0.00226 -0.00177 -0.00270
O13 0.00052 -0.00135 -0.00204
O14 -0.00592 0.01110 0.00095
O15 0.00401 -0.00625 0.00575
O16 -0.00807 0.00012 -0.00241
O17 0.01730 -0.01048 0.01363
O18 0.00267 -0.00154 -0.00332
O19 0.00157 0.00188 -0.00068
O20 -0.00237 0.00026 0.00061
O21 0.00422 -0.00221 -0.00949
O22 -0.00909 -0.02688 -0.02751
O23 -0.00026 -0.00198 0.00122
O24 0.00993 0.00544 0.02609
O25 -0.00061 0.00046 -0.00183
O26 -0.00022 0.00365 -0.00494
O27 0.03265 0.00616 -0.04359
O28 -0.00270 -0.00363 -0.00403
O29 -0.00392 0.00143 -0.00514
O30 -0.03290 0.00905 -0.00056
O31 -0.00458 0.00050 -0.00510
O32 -0.00119 0.04319 -0.02643
O33 0.00725 -0.00864 -0.02833
O34 -0.00243 -0.00508 -0.00466
O35 -0.00123 0.00334 -0.00407
O36 -0.00134 -0.00013 -0.00312
K1 -0.00037 -0.00028 -0.00334
K2 -0.00012 0.00051 -0.00164
K3 0.00014 -0.00145 0.00254
K4 0.00073 -0.00157 0.00328
Rb1 -0.00088 -0.00059 -0.00275
Rb2 -0.00060 0.00134 0.00045
Rb3 -0.00024 0.00050 0.00105
Rb4 0.00177 -0.00248 -0.00350
Ta1 0.01021 0.00869 0.00857
Ta2 -0.00237 0.00172 0.00159
Ta3 0.00635 0.00218 0.00111
Ta4 0.00582 -0.00274 -0.02629
Ta5 0.01359 -0.00834 -0.04615
Ta6 0.00752 0.00422 -0.06248
Ta7 -0.00137 0.00186 0.01073
Ta8 0.01401 0.01472 0.01085
Ta9 -0.01266 0.00265 0.01777
Ta10 0.00160 0.00217 0.01005
Ta11 0.02761 0.04056 -0.03125
Ta12 -0.01172 0.00465 0.02004
Au1 -0.00089 -0.00177 0.00091
Au2 -0.00046 -0.00135 0.00096
Au3 -0.00026 -0.00157 0.00135
Au4 -0.00026 -0.00136 0.00097

O2 moved by 0.01500 0.00000 0.00000; energy -211735.229996
O1 -0.00099 0.00029 -0.00019
O2 -0.08650 0.11255 -0.07899
O3 -0.01147 0.00887 0.00065
O4 -0.01260 0.00462 -0.00990
O5 0.00153 -0.00469 0.00183
O6 -0.00083 -0.00092 0.00154
O7 0.00000 0.00272 0.00066
O8 0.00028 0.00133 -0.00179
O9 -0.00117 -0.00058 0.00041
O10 -0.00160 -0.00388 -0.00184
O11 0.00552 -0.00453 0.00109
O12 0.00364 -0.00095 -0.00009
O13 -0.00070 0.00025 -0.00005
O14 0.00145 -0.00086 -0.00010
O15 0.00401 -0.00116 -0.00266
O16 -0.00024 -0.00039 -0.00026
O17 0.00221 0.00173 -0.00046
O18 0.00114 -0.00319 0.00081
O19 -0.00044 0.00046 0.00010
O20 0.01552 -0.02365 0.00049
O21 -0.00102 -0.00052 0.00207
O22 0.00111 0.00085 0.00049
O23 -0.00202 0.00027 -0.00114
O24 0.00089 0.00084 -0.00017
O25 0.00417 -0.00414 0.00284
O26 0.00084 -0.00020 0.00021
O27 0.00078 0.00010 0.00010
O28 0.00240 0.00239 0.00155
O29 -0.00109 0.00056 -0.00091
O30 0.00040 0.00127 -0.00006
O31 0.01096 -0.00867 0.01657
O32 0.00124 0.00150 -0.00077
O33 -0.00051 0.00062 -0.00045
O34 0.00052 0.00013 -0.00011
O35 -0.00042 -0.00017 0.00045
O36 -0.00071 -0.00019 -0.00054
K1 0.00255 -0.00225 0.00122
K2 0.00054 0.00129 0.00103
K3 0.00022 -0.00031 -0.00034
K4 -0.00165 -0.00222 -0.00178
Rb1 0.00215 0.00020 0.00090
Rb2 -0.00555 -0.00163 0.00170
Rb3 -0.00043 -0.00021 0.00026
Rb4 0.00298 -0.00226 0.00078
Ta1 0.07944 -0.09386 0.07367
Ta2 -0.00866 0.01353 -0.00364
Ta3 0.00160 0.00049 -0.00020
Ta4 -0.00318 0.00463 0.00035
Ta5 -0.00341 -0.00044 0.00002
Ta6 -0.00233 -0.00315 -0.00002
Ta7 -0.00678 0.00656 -0.00703
Ta8 0.00382 -0.00072 -0.00032
Ta9 -0.00222 -0.00145 -0.00073
Ta10 0.00236 -0.00189 0.00163
Ta11 0.00271 -0.00308 0.00096
Ta12 -0.00157 0.00130 0.00074
Au1 0.00002 0.00095 0.00000
Au2 0.00039 0.00041 -0.00007
Au3 0.00056 0.00139 -0.00028
Au4 0.00015 0.00005 -0.00023

O2 moved by -0.01500 0.00000 0.00000; energy -211735.229973
O1 -0.00038 -0.00145 0.00020
O2 0.08895 -0.11325 0.08084
O3 0.01005 -0.00823 0.00151
O4 0.01034 -0.00535 0.00939
O5 0.00006 0.00338 -0.00177
O6 0.00103 0.00119 -0.00224
O7 -0.00160 -0.00293 0.00037
O8 -0.00061 -0.00037 0.00155
O9 -0.00124 0.00037 -0.00022
O10 0.00203 0.00393 0.00218
O11 -0.00483 0.00430 -0.00182
O12 -0.00155 0.00046 -0.00022
O13 -0.00143 0.00022 0.00036
O14 -0.00220 0.00114 0.00078
O15 -0.00163 0.00137 0.00250
O16 -0.00017 0.00037 -0.00004
O17 -0.00060 -0.00151 -0.00057
O18 -0.00084 0.00222 -0.00056
O19 -0.00116 0.00087 -0.00016
O20 -0.01569 0.02307 0.00028
O21 0.00260 -0.00010 -0.00434
O22 0.00132 -0.00001 0.00002
O23 0.00103 0.00079 -0.00042
O24 0.00047 0.00034 0.00018
O25 -0.00383 0.00458 -0.00118
O26 -0.00016 0.00038 -0.00057
O27 0.00092 -0.00031 -0.00045
O28 -0.00261 -0.00143 -0.00138
O29 0.00008 0.00047 -0.00074
O30 -0.00173 -0.00182 0.00152
O31 -0.01001 0.00747 -0.01483
O32 0.00007 -0.00093 -0.00068
O33 -0.00118 -0.00040 0.00079
O34 -0.00035 -0.00112 -0.00008
O35 -0.00026 0.00001 -0.00009
O36 0.00011 0.00007 -0.00132
K1 -0.00242 0.00074 -0.00135
K2 -0.00061 0.00014 -0.00087
K3 0.00013 0.00025 0.00082
K4 0.00130 0.00228 0.00129
Rb1 -0.00291 0.00001 -0.00091
Rb2 0.00535 0.00219 -0.00232
Rb3 0.00065 -0.00032 0.00034
Rb4 -0.00193 0.00204 -0.00111
Ta1 -0.08238 0.09445 -0.07761
Ta2 0.00515 -0.01148 0.00139
Ta3 0.00202 -0.00260 0.00235
Ta4 0.00330 -0.00472 0.00015
Ta5 0.00333 0.00045 -0.00054
Ta6 -0.00284 0.00055 0.00038
Ta7 0.00394 -0.00581 0.00670
Ta8 -0.00268 -0.00006 0.00444
Ta9 0.00303 -0.00036 0.00014
Ta10 0.00054 0.00122 -0.00112
Ta11 0.00238 0.00559 -0.00139
Ta12 0.00081 0.00049 -0.00014
Au1 -0.00031 -0.00097 -0.00021
Au2 -0.00009 -0.00041 0.00025
Au3 -0.00043 -0.00134 0.00071
Au4 -0.00033 -0.00014 -0.00018

O2 moved by -0.00714 0.01319 0.00000; energy -211735.227692
O1 0.00354 0.00291 0.00131
O2 0.13869 -0.36792 0.23183
O3 0.02321 -0.01014 -0.02018
O4 0.02598 0.03091 0.01336
O5 -0.00103 0.00796 -0.00102
O6 0.00047 0.00117 -0.00553
O7 0.00174 -0.00274 0.00325
O8 0.00022 -0.00313 0.00165
O9 -0.00159 0.00080 -0.00096
O10 0.00190 0.00727 0.00406
O11 -0.00598 0.00499 -0.00173
O12 -0.00316 0.00168 -0.00033
O13 -0.00100 -0.00100 -0.00127
O14 -0.00053 -0.00084 0.00038
O15 -0.00416 0.00423 0.00517
O16 0.00001 0.00102 -0.00019
O17 0.00028 0.00117 -0.00106
O18 -0.00181 0.00281 -0.00126
O19 -0.00179 0.00081 -0.00074
O20 -0.03137 0.02694 0.00790
O21 0.00321 -0.00029 -0.00681
O22 0.00169 0.00046 -0.00061
O23 0.00001 0.00127 -0.00350
O24 0.00085 0.00272 0.00287
O25 -0.01551 0.01882 -0.00897
O26 0.00030 0.00098 -0.00056
O27 0.00175 -0.00021 -0.00167
O28 -0.00438 -0.00282 -0.00265
O29 -0.00178 0.00112 -0.00386
O30 -0.00214 0.00378 0.00221
O31 -0.01700 -0.00920 -0.01367
O32 0.00028 -0.00010 -0.00073
O33 0.00175 0.00217 -0.00049
O34 0.00137 0.00080 0.00026
O35 -0.00055 0.00129 -0.00009
O36 -0.00026 -0.00068 -0.00306
K1 -0.00341 0.00975 -0.00519
K2 -0.00011 0.00076 -0.00135
K3 0.00000 -0.00004 0.00093
K4 -0.00279 -0.00013 -0.00246
Rb1 0.00095 0.00403 0.00297
Rb2 0.00338 0.00362 -0.00261
Rb3 0.00027 -0.00036 0.00126
Rb4 -0.00344 0.00342 0.00067
Ta1 -0.11468 0.31145 -0.21007
Ta2 0.01451 -0.02213 -0.00274
Ta3 0.00322 -0.00344 0.00579
Ta4 0.00437 -0.00881 -0.00188
Ta5 0.00094 -0.00073 -0.00281
Ta6 -0.00485 -0.00285 0.00169
Ta7 0.00974 -0.00286 0.01303
Ta8 -0.00181 0.00014 0.01082
Ta9 0.00359 0.00090 0.00159
Ta10 -0.00715 0.00250 0.01059
Ta11 -0.01299 -0.01422 -0.01319
Ta12 -0.00112 -0.00462 -0.00111
Au1 0.00045 -0.00110 -0.00096
Au2 0.00001 -0.00076 0.00027
Au3 -0.00196 -0.00364 0.00175
Au4 -0.00031 0.00011 -0.00036

O2 moved by 0.00714 -0.01319 0.00000; energy -211735.227620
O1 -0.00488 -0.00407 -0.00132
O2 -0.14336 0.38508 -0.24790
O3 -0.02511 0.01109 0.02244
O4 -0.02866 -0.03186 -0.01405
O5 0.00265 -0.00924 0.00110
O6 -0.00028 -0.00095 0.00483
O7 -0.00334 0.00260 -0.00224
O8 -0.00057 0.00408 -0.00189
O9 -0.00085 -0.00102 0.00115
O10 -0.00154 -0.00727 -0.00378
O11 0.00671 -0.00532 0.00102
O12 0.00532 -0.00213 0.00001
O13 -0.00114 0.00147 0.00161
O14 -0.00024 0.00118 0.00032
O15 0.00662 -0.00397 -0.00541
O16 -0.00041 -0.00102 -0.00011
O17 0.00132 -0.00101 0.00005
O18 0.00215 -0.00376 0.00153
O19 0.00019 0.00052 0.00070
O20 0.03162 -0.02751 -0.00738
O21 -0.00165 -0.00032 0.00461
O22 0.00074 0.00039 0.00113
O23 -0.00099 -0.00026 0.00202
O24 0.00053 -0.00154 -0.00289
O25 0.01635 -0.01895 0.01090
O26 0.00037 -0.00083 0.00021
O27 -0.00008 -0.00001 0.00136
O28 0.00422 0.00381 0.00285
O29 0.00080 -0.00010 0.00227
O30 0.00081 -0.00437 -0.00077
O31 0.01810 0.00847 0.01523
O32 0.00104 0.00070 -0.00071
O33 -0.00341 -0.00196 0.00080
O34 -0.00119 -0.00178 -0.00045
O35 -0.00012 -0.00146 0.00045
O36 -0.00034 0.00056 0.00122
K1 0.00322 -0.00997 0.00445
K2 0.00006 0.00063 0.00150
K3 0.00034 -0.00003 -0.00048
K4 0.00246 0.00024 0.00203
Rb1 -0.00170 -0.00376 -0.00291
Rb2 -0.00365 -0.00307 0.00204
Rb3 -0.00005 -0.00017 -0.00068
Rb4 0.00427 -0.00360 -0.00089
Ta1 0.11922 -0.33013 0.22468
Ta2 -0.01813 0.02420 0.00064
Ta3 0.00039 0.00134 -0.00367
Ta4 -0.00418 0.00886 0.00241
Ta5 -0.00111 0.00064 0.00232
Ta6 -0.00033 0.00027 -0.00136
Ta7 -0.01275 0.00348 -0.01353
Ta8 0.00293 -0.00087 -0.00681
Ta9 -0.00279 -0.00270 -0.00223
Ta10 0.01010 -0.00317 -0.01017
Ta11 0.01814 0.01674 0.01289
Ta12 0.00030 0.00640 0.00169
Au1 -0.00070 0.00106 0.00069
Au2 0.00029 0.00076 -0.00010
Au3 0.00216 0.00376 -0.00136
Au4 0.00014 -0.00020 -0.00006

O2 moved by -0.00004 -0.00355 0.01457; energy -211735.228139
O1 -0.00422 -0.00356 -0.00124
O2 -0.10704 0.31814 -0.26960
O3 -0.02234 -0.00508 0.03514
O4 -0.02600 -0.02292 -0.02136
O5 0.00157 -0.00305 -0.00245
O6 0.00024 -0.00290 0.00651
O7 -0.00242 0.00350 -0.00339
O8 -0.00209 0.00288 0.00062
O9 -0.00179 -0.00086 0.00230
O10 -0.00105 -0.00493 -0.00374
O11 0.00514 -0.00483 -0.00064
O12 0.00388 -0.00172 -0.00217
O13 -0.00156 0.00182 0.00468
O14 -0.00104 0.00281 0.00101
O15 0.00584 -0.00250 -0.00539
O16 0.00057 0.00023 0.00121
O17 0.00033 -0.00249 0.00087
O18 0.00245 -0.00357 0.00138
O19 0.00035 -0.00002 0.00242
O20 0.00901 0.00061 -0.01924
O21 -0.00299 -0.00029 0.00696
O22 0.00106 0.00052 0.00210
O23 -0.00077 -0.00288 0.00745
O24 0.00128 -0.00008 -0.00272
O25 0.01734 -0.01999 0.01105
O26 -0.00001 -0.00125 0.00106
O27 -0.00186 0.00019 0.00422
O28 0.00388 0.00368 0.00308
O29 0.00299 -0.00135 0.00639
O30 0.00062 -0.00394 -0.00155
O31 0.02271 0.00075 0.01704
O32 0.00111 0.00171 0.00016
O33 -0.00050 -0.00124 -0.00251
O34 -0.00246 -0.00300 -0.00078
O35 -0.00006 -0.00077 0.00031
O36 -0.00003 0.00027 0.00340
K1 0.00113 -0.00381 0.00395
K2 0.00124 -0.00168 -0.00100
K3 0.00031 -0.00017 -0.00154
K4 0.00017 -0.00080 0.00197
Rb1 -0.00135 -0.00148 0.00209
Rb2 -0.00082 -0.00143 0.00345
Rb3 0.00007 -0.00006 -0.00195
Rb4 0.00353 -0.00001 0.00017
Ta1 0.09349 -0.27788 0.24516
Ta2 -0.01131 0.01150 0.01185
Ta3 -0.00077 0.00170 -0.00799
Ta4 -0.00176 0.00776 0.00273
Ta5 -0.00180 -0.00213 0.00141
Ta6 -0.00025 0.00019 -0.00458
Ta7 -0.01244 0.00496 -0.01392
Ta8 0.00068 0.00174 -0.01431
Ta9 -0.00026 -0.00303 -0.00621
Ta10 0.01414 0.00049 -0.02133
Ta11 0.01277 0.01166 0.01481
Ta12 -0.00088 0.00506 0.00366
Au1 -0.00103 -0.00050 0.00100
Au2 0.00052 0.00079 -0.00050
Au3 0.00241 0.00330 -0.00100
Au4 0.00005 -0.00007 -0.00054

O2 moved by 0.00004 0.00355 -0.01457; energy -211735.228181
O1 0.00285 0.00241 0.00125
O2 0.10125 -0.30061 0.26172
O3 0.02059 0.00555 -0.03256
O4 0.02333 0.02220 0.02059
O5 0.00002 0.00170 0.00249
O6 -0.00006 0.00319 -0.00723
O7 0.00080 -0.00368 0.00444
O8 0.00175 -0.00188 -0.00090
O9 -0.00065 0.00064 -0.00209
O10 0.00146 0.00496 0.00405
O11 -0.00437 0.00452 -0.00003
O12 -0.00172 0.00125 0.00182
O13 -0.00059 -0.00133 -0.00435
O14 0.00027 -0.00252 -0.00032
O15 -0.00342 0.00273 0.00520
O16 -0.00097 -0.00023 -0.00151
O17 0.00130 0.00267 -0.00187
O18 -0.00210 0.00259 -0.00113
O19 -0.00195 0.00137 -0.00249
O20 -0.00930 -0.00054 0.01972
O21 0.00458 -0.00033 -0.00922
O22 0.00139 0.00035 -0.00158
O23 -0.00020 0.00394 -0.00903
O24 0.00009 0.00125 0.00274
O25 -0.01652 0.01984 -0.00900
O26 0.00068 0.00141 -0.00143
O27 0.00356 -0.00040 -0.00457
O28 -0.00404 -0.00268 -0.00290
O29 -0.00400 0.00238 -0.00801
O30 -0.00194 0.00336 0.00302
O31 -0.02155 -0.00167 -0.01538
O32 0.00019 -0.00115 -0.00161
O33 -0.00118 0.00145 0.00284
O34 0.00261 0.00199 0.00057
O35 -0.00062 0.00060 0.00003
O36 -0.00058 -0.00037 -0.00526
K1 -0.00120 0.00287 -0.00424
K2 -0.00132 0.00312 0.00116
K3 0.00004 0.00011 0.00202
K4 -0.00048 0.00089 -0.00241
Rb1 0.00045 0.00164 -0.00234
Rb2 0.00053 0.00194 -0.00404
Rb3 0.00015 -0.00047 0.00255
Rb4 -0.00267 -0.00020 -0.00042
Ta1 -0.08748 0.25952 -0.23935
Ta2 0.00766 -0.00942 -0.01392
Ta3 0.00441 -0.00385 0.01014
Ta4 0.00188 -0.00775 -0.00227
Ta5 0.00169 0.00212 -0.00195
Ta6 -0.00496 -0.00278 0.00491
Ta7 0.00943 -0.00431 0.01351
Ta8 0.00044 -0.00256 0.01844
Ta9 0.00103 0.00121 0.00563
Ta10 -0.01109 -0.00120 0.02173
Ta11 -0.00763 -0.00913 -0.01522
Ta12 0.00011 -0.00322 -0.00302
Au1 0.00072 0.00051 -0.00117
Au2 -0.00022 -0.00078 0.00068
Au3 -0.00222 -0.00317 0.00140
Au4 -0.00023 -0.00003 0.00013

O3 moved by 0.01500 0.00000 0.00000; energy -211735.228754
O1 -0.00083 -0.00127 -0.00390
O2 -0.01041 0.02132 -0.01614
O3 -0.25078 0.00372 0.23967
O4 -0.02164 -0.02206 -0.01262
O5 0.00579 -0.00378 0.00565
O6 -0.00137 -0.00059 -0.00404
O7 -0.00326 0.00085 -0.00102
O8 0.02243 -0.02870 -0.00758
O9 0.00146 -0.00068 -0.00623
O10 -0.00165 -0.00489 -0.00234
O11 0.00016 -0.00106 -0.00026
O12 0.01008 -0.00410 0.00344
O13 0.02048 -0.02282 -0.02326
O14 -0.00001 0.00033 -0.00116
O15 0.00647 -0.00106 -0.00482
O16 -0.00388 -0.00483 -0.00394
O17 0.00063 0.00044 -0.00322
O18 0.00695 -0.00477 0.00154
O19 -0.00200 -0.00379 -0.00155
O20 0.03206 -0.02241 -0.01187
O21 -0.00473 -0.00160 0.00987
O22 -0.00186 -0.00254 -0.00144
O23 -0.00231 0.00231 -0.00424
O24 0.00015 -0.00144 -0.00402
O25 0.01123 -0.01255 0.00242
O26 0.00208 -0.00491 0.00280
O27 0.00598 -0.00125 -0.00634
O28 0.01038 0.00686 0.00601
O29 -0.02592 0.01283 -0.01816
O30 0.00052 -0.00159 -0.00018
O31 0.04879 -0.00248 0.01212
O32 0.00175 -0.00004 -0.00295
O33 -0.00625 0.00188 0.00924
O34 0.03905 0.03502 0.00587
O35 -0.00040 0.00196 0.00083
O36 -0.00909 -0.00576 -0.00389
K1 0.00078 -0.00266 0.00116
K2 -0.00012 0.00142 0.00263
K3 0.00030 -0.00212 0.00097
K4 -0.00138 -0.00278 -0.00155
Rb1 0.00081 -0.00027 0.00293
Rb2 -0.00034 0.00066 -0.00523
Rb3 -0.00147 -0.00097 0.00180
Rb4 -0.00147 -0.00154 0.00257
Ta1 0.03956 0.00045 -0.04113
Ta2 -0.01634 0.02055 -0.00601
Ta3 0.00911 0.00926 0.01432
Ta4 -0.00142 0.00256 0.00724
Ta5 -0.00044 0.00099 0.00693
Ta6 -0.00360 0.00016 0.00898
Ta7 -0.02476 0.01670 -0.02719
Ta8 0.01994 0.00498 0.00690
Ta9 -0.01819 0.00978 0.00052
Ta10 0.11531 0.01060 -0.11074
Ta11 0.01636 0.01200 0.00466
Ta12 -0.01947 -0.01758 -0.01840
Au1 0.00306 0.00498 -0.00216
Au2 0.00103 0.00107 -0.00051
Au3 0.00218 0.00448 -0.00192
Au4 0.00051 0.00070 -0.00107

O3 moved by -0.01500 0.00000 0.00000; energy -211735.228768
O1 -0.00054 0.00011 0.00389
O2 0.01111 -0.02196 0.01755
O3 0.25115 -0.00238 -0.24214
O4 0.01902 0.02118 0.01228
O5 -0.00421 0.00241 -0.00560
O6 0.00155 0.00086 0.00332
O7 0.00163 -0.00103 0.00203
O8 -0.02292 0.03000 0.00748
O9 -0.00385 0.00047 0.00639
O10 0.00203 0.00488 0.00262
O11 0.00059 0.00076 -0.00044
O12 -0.00790 0.00356 -0.00378
O13 -0.02277 0.02335 0.02362
O14 -0.00074 -0.00003 0.00184
O15 -0.00403 0.00128 0.00458
O16 0.00346 0.00479 0.00362
O17 0.00100 -0.00025 0.00220
O18 -0.00662 0.00374 -0.00125
O19 0.00043 0.00512 0.00151
O20 -0.03203 0.02212 0.01250
O21 0.00622 0.00099 -0.01197
O22 0.00428 0.00339 0.00195
O23 0.00131 -0.00125 0.00269
O24 0.00122 0.00261 0.00402
O25 -0.01052 0.01248 -0.00062
O26 -0.00140 0.00509 -0.00317
O27 -0.00428 0.00104 0.00602
O28 -0.01047 -0.00582 -0.00576
O29 0.02520 -0.01195 0.01636
O30 -0.00183 0.00101 0.00162
O31 -0.04666 0.00155 -0.01044
O32 -0.00044 0.00062 0.00149
O33 0.00461 -0.00164 -0.00893
O34 -0.03926 -0.03641 -0.00596
O35 -0.00026 -0.00219 -0.00045
O36 0.00854 0.00557 0.00179
K1 -0.00070 0.00121 -0.00132
K2 0.00004 0.00001 -0.00246
K3 0.00004 0.00206 -0.00050
K4 0.00102 0.00282 0.00108
Rb1 -0.00148 0.00052 -0.00279
Rb2 -0.00004 -0.00011 0.00455
Rb3 0.00169 0.00043 -0.00121
Rb4 0.00214 0.00129 -0.00268
Ta1 -0.03848 -0.00055 0.03262
Ta2 0.01271 -0.01838 0.00393
Ta3 -0.00554 -0.01134 -0.01211
Ta4 0.00152 -0.00254 -0.00670
Ta5 0.00033 -0.00100 -0.00740
Ta6 -0.00158 -0.00274 -0.00862
Ta7 0.02175 -0.01578 0.02645
Ta8 -0.01868 -0.00581 -0.00279
Ta9 0.01888 -0.01160 -0.00117
Ta10 -0.11695 -0.01144 0.12056
Ta11 -0.01120 -0.00946 -0.00500
Ta12 0.01868 0.01954 0.01908
Au1 -0.00338 -0.00500 0.00198
Au2 -0.00072 -0.00106 0.00068
Au3 -0.00198 -0.00437 0.00231
Au4 -0.00067 -0.00075 0.00064

O3 moved by -0.00714 0.01319 0.00000; energy -211735.229830
O1 -0.00017 0.00018 0.00300
O2 0.01306 -0.01728 0.00236
O3 0.12102 -0.05837 -0.12268
O4 0.00978 0.01863 0.02256
O5 -0.00107 0.00247 -0.00270
O6 0.00081 -0.00101 0.00156
O7 0.00153 -0.00113 0.00204
O8 -0.02683 0.02242 0.01344
O9 -0.00340 -0.00019 0.00366
O10 0.00064 0.00254 0.00126
O11 0.00019 0.00081 -0.00072
O12 -0.00312 0.00092 -0.00171
O13 -0.00629 0.00752 0.00531
O14 -0.00034 -0.00008 0.00106
O15 -0.00135 0.00048 0.00238
O16 0.00155 0.00220 0.00227
O17 0.00094 0.00015 0.00092
O18 -0.00180 0.00168 -0.00105
O19 -0.00048 0.00236 0.00159
O20 -0.01336 0.01115 0.00611
O21 0.00225 -0.00011 -0.00552
O22 0.00282 0.00150 0.00137
O23 0.00018 -0.00041 0.00087
O24 0.00088 0.00257 0.00386
O25 -0.01111 0.00826 0.00201
O26 -0.00114 0.00323 -0.00152
O27 -0.00279 0.00045 0.00520
O28 -0.00564 -0.00361 -0.00237
O29 0.01338 -0.00751 -0.00122
O30 -0.00184 0.00149 0.00133
O31 -0.01403 -0.00375 -0.00444
O32 0.00027 0.00048 0.00080
O33 0.00338 0.00012 -0.00498
O34 -0.00628 -0.01442 -0.00813
O35 -0.00042 0.00085 -0.00104
O36 0.00233 0.00314 0.00850
K1 -0.00035 -0.00016 -0.00037
K2 0.00017 0.00046 -0.00128
K3 -0.00009 0.00009 0.00011
K4 0.00000 0.00057 0.00062
Rb1 -0.00080 0.00053 -0.00114
Rb2 0.00041 0.00150 0.00276
Rb3 0.00056 -0.00007 -0.00028
Rb4 0.00098 0.00033 -0.00100
Ta1 -0.03666 0.02477 0.02647
Ta2 0.00704 -0.00767 -0.00026
Ta3 0.00223 -0.00353 -0.00737
Ta4 0.00186 -0.00226 -0.00333
Ta5 -0.00083 -0.00068 -0.00461
Ta6 -0.00233 -0.00238 -0.00592
Ta7 0.01048 -0.00179 0.01065
Ta8 -0.00636 0.00091 0.00068
Ta9 0.01199 -0.00451 -0.00748
Ta10 -0.05214 0.01943 0.05099
Ta11 -0.00932 -0.00937 -0.00677
Ta12 0.00348 0.00393 0.00791
Au1 -0.00235 -0.00318 0.00141
Au2 -0.00009 -0.00103 0.00045
Au3 -0.00106 -0.00330 0.00164
Au4 -0.00036 -0.00031 0.00070

O3 moved by 0.00714 -0.01319 0.00000; energy -211735.229809
O1 -0.00121 -0.00135 -0.00302
O2 -0.01221 0.01641 -0.00091
O3 -0.12313 0.05909 0.12583
O4 -0.01236 -0.01960 -0.02339
O5 0.00268 -0.00376 0.00274
O6 -0.00065 0.00128 -0.00226
O7 -0.00318 0.00095 -0.00104
O8 0.02578 -0.02108 -0.01322
O9 0.00099 -0.00004 -0.00351
O10 -0.00023 -0.00252 -0.00097
O11 0.00057 -0.00111 0.00002
O12 0.00528 -0.00139 0.00138
O13 0.00440 -0.00732 -0.00534
O14 -0.00042 0.00039 -0.00037
O15 0.00377 -0.00023 -0.00260
O16 -0.00198 -0.00225 -0.00259
O17 0.00069 0.00002 -0.00194
O18 0.00217 -0.00265 0.00131
O19 -0.00111 -0.00107 -0.00162
O20 0.01292 -0.01125 -0.00531
O21 -0.00068 -0.00051 0.00333
O22 -0.00040 -0.00066 -0.00086
O23 -0.00117 0.00146 -0.00242
O24 0.00050 -0.00142 -0.00389
O25 0.01206 -0.00832 -0.00029
O26 0.00182 -0.00310 0.00120
O27 0.00447 -0.00066 -0.00549
O28 0.00548 0.00459 0.00258
O29 -0.01440 0.00858 -0.00038
O30 0.00054 -0.00208 0.00011
O31 0.01503 0.00279 0.00607
O32 0.00103 0.00010 -0.00225
O33 -0.00509 0.00011 0.00536
O34 0.00664 0.01360 0.00793
O35 -0.00025 -0.00101 0.00140
O36 -0.00295 -0.00333 -0.01037
K1 0.00042 -0.00129 0.00021
K2 -0.00025 0.00097 0.00144
K3 0.00044 -0.00016 0.00035
K4 -0.00034 -0.00051 -0.00109
Rb1 0.00012 -0.00029 0.00128
Rb2 -0.00068 -0.00095 -0.00339
Rb3 -0.00035 -0.00047 0.00087
Rb4 -0.00030 -0.00057 0.00088
Ta1 0.03606 -0.02371 -0.03114
Ta2 -0.01065 0.00964 -0.00170
Ta3 0.00147 0.00152 0.00958
Ta4 -0.00178 0.00227 0.00388
Ta5 0.00077 0.00067 0.00412
Ta6 -0.00285 -0.00018 0.00628
Ta7 -0.01350 0.00242 -0.01114
Ta8 0.00757 -0.00170 0.00340
Ta9 -0.01125 0.00284 0.00665
Ta10 0.05562 -0.02086 -0.05055
Ta11 0.01457 0.01201 0.00646
Ta12 -0.00435 -0.00222 -0.00739
Au1 0.00203 0.00316 -0.00158
Au2 0.00040 0.00103 -0.00029
Au3 0.00125 0.00342 -0.00124
Au4 0.00019 0.00025 -0.00111

O3 moved by -0.00004 -0.00355 0.01457; energy -211735.227972
O1 0.00031 0.00144 0.00752
O2 -0.00186 -0.02232 0.03019
O3 0.23658 0.00556 -0.36671
O4 0.02076 0.04776 0.03493
O5 -0.00493 0.00236 -0.00777
O6 0.00034 0.00283 0.00732
O7 0.00436 -0.00028 0.00586
O8 -0.00978 0.01968 -0.00996
O9 -0.00795 0.00038 0.01217
O10 0.00175 0.00588 0.00267
O11 0.00100 -0.00133 0.00146
O12 -0.00560 0.00262 -0.00724
O13 -0.02765 0.03206 0.03500
O14 -0.00050 -0.00015 0.00307
O15 -0.00472 0.00223 0.00522
O16 0.00605 0.00878 0.00693
O17 0.00156 -0.00011 0.00428
O18 -0.00461 0.00226 -0.00248
O19 -0.00055 0.00663 0.00020
O20 -0.04421 0.03463 0.02043
O21 0.01170 0.00066 -0.01110
O22 0.00857 0.00853 0.00552
O23 0.00268 -0.00408 0.00620
O24 0.00151 0.00472 0.00887
O25 -0.00427 0.00797 -0.00809
O26 -0.00105 0.00521 -0.00394
O27 -0.00455 0.00106 0.00603
O28 -0.00828 -0.00394 -0.00569
O29 0.02081 -0.01611 0.03865
O30 -0.00323 0.00337 0.00212
O31 -0.03088 0.00285 -0.02127
O32 -0.00069 0.00088 0.00331
O33 0.00853 -0.00067 -0.01393
O34 -0.03686 -0.03680 -0.02291
O35 -0.00091 0.00029 -0.00253
O36 0.00553 0.01703 0.02025
K1 -0.00094 0.00227 -0.00241
K2 0.00026 -0.00003 -0.00395
K3 0.00043 0.00327 -0.00065
K4 0.00085 0.00222 0.00227
Rb1 -0.00143 0.00129 -0.00559
Rb2 -0.00355 0.00028 0.00256
Rb3 0.00179 0.00081 -0.00199
Rb4 0.00253 0.00185 -0.00384
Ta1 -0.01200 -0.02310 0.06268
Ta2 0.01560 -0.02487 0.01310
Ta3 -0.00150 -0.01855 -0.02160
Ta4 0.00361 -0.00216 -0.01189
Ta5 -0.00251 -0.00308 -0.01389
Ta6 -0.00424 -0.00619 -0.01576
Ta7 0.00983 -0.01178 0.02910
Ta8 -0.02921 -0.00865 -0.01820
Ta9 0.01796 -0.01533 0.00672
Ta10 -0.11309 -0.02349 0.17876
Ta11 -0.02283 -0.02349 -0.01350
Ta12 0.01676 0.01831 0.02575
Au1 -0.00315 -0.00332 0.00232
Au2 -0.00081 -0.00097 0.00095
Au3 -0.00181 -0.00318 0.00250
Au4 -0.00155 -0.00398 0.00198

O3 moved by 0.00004 0.00355 -0.01457; energy -211735.227975
O1 -0.00168 -0.00261 -0.00757
O2 0.00298 0.02181 -0.02946
O3 -0.23177 -0.00377 0.36245
O4 -0.02358 -0.04941 -0.03572
O5 0.00653 -0.00376 0.00788
O6 -0.00016 -0.00250 -0.00804
O7 -0.00602 0.00012 -0.00485
O8 0.00984 -0.01889 0.00928
O9 0.00554 -0.00058 -0.01198
O10 -0.00135 -0.00591 -0.00235
O11 -0.00024 0.00100 -0.00213
O12 0.00778 -0.00310 0.00697
O13 0.02514 -0.03119 -0.03409
O14 -0.00025 0.00045 -0.00239
O15 0.00718 -0.00203 -0.00542
O16 -0.00645 -0.00878 -0.00726
O17 0.00006 0.00030 -0.00532
O18 0.00496 -0.00326 0.00276
O19 -0.00105 -0.00525 -0.00033
O20 0.04472 -0.03542 -0.02024
O21 -0.01016 -0.00127 0.00879
O22 -0.00612 -0.00766 -0.00504
O23 -0.00365 0.00514 -0.00778
O24 -0.00014 -0.00357 -0.00893
O25 0.00470 -0.00784 0.01012
O26 0.00173 -0.00501 0.00354
O27 0.00630 -0.00128 -0.00648
O28 0.00815 0.00494 0.00588
O29 -0.02163 0.01683 -0.03968
O30 0.00193 -0.00398 -0.00066
O31 0.03199 -0.00391 0.02329
O32 0.00200 -0.00030 -0.00479
O33 -0.01029 0.00090 0.01440
O34 0.03716 0.03572 0.02223
O35 0.00023 -0.00047 0.00290
O36 -0.00607 -0.01697 -0.02209
K1 0.00103 -0.00375 0.00225
K2 -0.00033 0.00147 0.00415
K3 -0.00008 -0.00331 0.00115
K4 -0.00121 -0.00217 -0.00277
Rb1 0.00077 -0.00103 0.00575
Rb2 0.00323 0.00028 -0.00332
Rb3 -0.00156 -0.00134 0.00261
Rb4 -0.00188 -0.00211 0.00374
Ta1 0.01674 0.02323 -0.07299
Ta2 -0.01936 0.02725 -0.01550
Ta3 0.00504 0.01633 0.02382
Ta4 -0.00353 0.00221 0.01241
Ta5 0.00241 0.00307 0.01344
Ta6 -0.00095 0.00361 0.01621
Ta7 -0.01270 0.01257 -0.02963
Ta8 0.03016 0.00771 0.02238
Ta9 -0.01724 0.01342 -0.00703
Ta10 0.10323 0.02296 -0.16474
Ta11 0.02821 0.02621 0.01319
Ta12 -0.01760 -0.01657 -0.02527
Au1 0.00286 0.00336 -0.00253
Au2 0.00111 0.00097 -0.00076
Au3 0.00200 0.00325 -0.00210
Au4 0.00136 0.00387 -0.00237

O4 moved by 0.01500 0.00000 0.00000; energy -211735.228755
O1 0.01779 0.01154 0.03394
O2 -0.01115 0.02441 -0.01878
O3 -0.02117 0.00180 0.02418
O4 -0.25023 -0.19760 -0.11445
O5 0.00883 -0.00200 0.00291
O6 -0.00057 0.00158 0.00072
O7 0.03699 -0.01030 0.03149
O8 -0.00194 0.00134 0.00061
O9 -0.00409 -0.00090 0.00228
O10 -0.00467 -0.01040 -0.00649
O11 -0.00243 0.00143 -0.00095
O12 0.00969 -0.00427 0.00125
O13 -0.00143 0.00148 0.00356
O14 0.00443 -0.00521 0.00165
O15 0.01440 -0.00026 -0.01072
O16 0.00625 0.00556 0.00476
O17 -0.00156 0.00378 0.00057
O18 0.00617 -0.00576 -0.00005
O19 -0.00025 -0.00008 0.00167
O20 0.04950 -0.00906 -0.00636
O21 -0.00230 -0.00013 0.00650
O22 0.00579 0.00811 0.00666
O23 -0.00060 0.00101 -0.00082
O24 -0.01136 0.00252 0.01104
O25 0.01604 -0.00525 0.01331
O26 -0.00003 -0.00139 0.00125
O27 -0.00480 0.00026 0.00853
O28 0.00565 0.00495 0.00435
O29 0.00068 -0.00032 0.00226
O30 -0.01874 0.01721 0.00094
O31 0.03381 0.00020 0.02657
O32 0.00028 -0.00081 0.00392
O33 0.03607 0.01217 -0.03226
O34 -0.00407 -0.00686 -0.00422
O35 -0.00010 0.00200 -0.00220
O36 -0.00038 0.00125 0.00171
K1 -0.00102 -0.00399 0.00162
K2 -0.00010 0.00197 0.00259
K3 0.00081 0.00047 -0.00058
K4 -0.00082 -0.00398 0.00109
Rb1 0.00323 0.00293 0.00047
Rb2 -0.00133 0.00445 0.00260
Rb3 -0.00016 -0.00018 -0.00109
Rb4 -0.00281 -0.00381 0.00269
Ta1 0.05215 0.05451 0.01693
Ta2 -0.02689 0.03197 -0.00040
Ta3 -0.00023 -0.00455 -0.00504
Ta4 0.01945 0.00092 -0.00056
Ta5 -0.02495 -0.00082 -0.01142
Ta6 0.00583 -0.00766 -0.02288
Ta7 -0.01561 0.00949 -0.01733
Ta8 -0.00094 -0.00627 -0.00608
Ta9 0.00114 -0.00372 -0.00778
Ta10 0.01377 0.00289 -0.01175
Ta11 0.08949 0.07152 0.03702
Ta12 -0.02342 0.00932 0.02311
Au1 0.00001 -0.00078 -0.00016
Au2 0.00033 0.00060 -0.00038
Au3 0.00183 0.00363 -0.00162
Au4 -0.00028 -0.00094 -0.00036

O4 moved by -0.01500 0.00000 0.00000; energy -211735.228787
O1 -0.01938 -0.01273 -0.03407
O2 0.01179 -0.02530 0.01995
O3 0.01949 -0.00137 -0.02210
O4 0.24883 0.19827 0.11625
O5 -0.00725 0.00062 -0.00283
O6 0.00076 -0.00133 -0.00142
O7 -0.03906 0.01025 -0.03098
O8 0.00160 -0.00037 -0.00087
O9 0.00165 0.00069 -0.00207
O10 0.00500 0.01031 0.00672
O11 0.00318 -0.00173 0.00025
O12 -0.00753 0.00379 -0.00153
O13 -0.00071 -0.00101 -0.00323
O14 -0.00519 0.00553 -0.00097
O15 -0.01192 0.00046 0.01047
O16 -0.00667 -0.00561 -0.00509
O17 0.00318 -0.00355 -0.00158
O18 -0.00586 0.00479 0.00034
O19 -0.00135 0.00141 -0.00172
O20 -0.04868 0.00887 0.00682
O21 0.00384 -0.00048 -0.00869
O22 -0.00333 -0.00721 -0.00611
O23 -0.00039 0.00004 -0.00072
O24 0.01287 -0.00108 -0.01073
O25 -0.01525 0.00533 -0.01121
O26 0.00071 0.00157 -0.00161
O27 0.00648 -0.00047 -0.00884
O28 -0.00580 -0.00393 -0.00414
O29 -0.00169 0.00135 -0.00389
O30 0.01763 -0.01776 0.00063
O31 -0.03263 -0.00121 -0.02493
O32 0.00108 0.00137 -0.00538
O33 -0.03808 -0.01219 0.03288
O34 0.00431 0.00591 0.00403
O35 -0.00057 -0.00219 0.00259
O36 -0.00023 -0.00138 -0.00357
K1 0.00109 0.00256 -0.00178
K2 0.00006 -0.00053 -0.00242
K3 -0.00047 -0.00053 0.00104
K4 0.00046 0.00403 -0.00156
Rb1 -0.00393 -0.00263 -0.00039
Rb2 0.00103 -0.00388 -0.00319
Rb3 0.00038 -0.00036 0.00168
Rb4 0.00348 0.00354 -0.00279
Ta1 -0.05057 -0.04896 -0.01825
Ta2 0.02328 -0.02955 -0.00179
Ta3 0.00387 0.00246 0.00716
Ta4 -0.01923 -0.00097 0.00109
Ta5 0.02479 0.00085 0.01097
Ta6 -0.01110 0.00501 0.02313
Ta7 0.01264 -0.00884 0.01684
Ta8 0.00208 0.00548 0.01014
Ta9 -0.00036 0.00189 0.00715
Ta10 -0.01087 -0.00358 0.01226
Ta11 -0.08826 -0.07561 -0.04179
Ta12 0.02263 -0.00758 -0.02263
Au1 -0.00029 0.00079 -0.00003
Au2 -0.00002 -0.00060 0.00055
Au3 -0.00163 -0.00351 0.00202
Au4 0.00011 0.00086 -0.00005

O4 moved by -0.00714 0.01319 0.00000; energy -211735.229840
O1 0.00809 0.00763 0.01958
O2 0.01053 0.02163 -0.00221
O3 -0.01013 0.00838 0.03635
O4 -0.05698 -0.15270 -0.06095
O5 0.00190 -0.00031 -0.00046
O6 -0.00018 0.00149 0.00034
O7 -0.01037 -0.01353 -0.00844
O8 -0.00231 0.00297 0.00127
O9 -0.00496 -0.00047 0.00451
O10 -0.00770 -0.00213 -0.00125
O11 -0.00281 0.00486 -0.00158
O12 0.00145 -0.00309 -0.00117
O13 -0.00263 0.00230 0.00312
O14 0.00055 -0.00123 0.00062
O15 0.00241 -0.00083 -0.00104
O16 0.00062 0.00004 0.00075
O17 0.00069 0.00224 0.00252
O18 0.00192 -0.00388 0.00024
O19 -0.00089 0.00107 0.00081
O20 0.00512 -0.01285 -0.00302
O21 -0.00036 -0.00072 0.00252
O22 0.00579 0.00670 0.00502
O23 -0.00007 0.00053 -0.00061
O24 0.00126 0.00608 0.02074
O25 -0.00525 -0.00695 -0.00350
O26 -0.00015 0.00126 -0.00057
O27 -0.00259 0.00014 0.00590
O28 0.00247 0.00221 0.00292
O29 0.00174 -0.00091 0.00264
O30 -0.00491 0.01808 0.00752
O31 0.02540 0.00116 0.02454
O32 0.00265 -0.00270 0.00045
O33 0.01335 -0.00255 -0.01473
O34 -0.00446 -0.00618 -0.00238
O35 -0.00019 0.00061 -0.00065
O36 -0.00020 0.00169 0.00241
K1 -0.00005 -0.00335 0.00100
K2 0.00056 0.00197 -0.00015
K3 0.00008 0.00055 -0.00005
K4 -0.00144 -0.00282 0.00094
Rb1 0.00117 -0.00051 0.00410
Rb2 0.00413 -0.00181 -0.00011
Rb3 0.00019 -0.00047 -0.00055
Rb4 -0.00154 -0.00215 0.00131
Ta1 0.00032 0.06344 -0.00669
Ta2 0.00182 0.01174 0.00100
Ta3 0.00367 -0.00357 -0.00417
Ta4 0.01478 -0.00813 -0.00886
Ta5 -0.00461 0.00608 -0.00003
Ta6 -0.00369 -0.00485 -0.01597
Ta7 -0.00775 0.01450 -0.00885
Ta8 -0.00293 -0.00418 -0.00364
Ta9 0.00306 -0.00554 -0.00515
Ta10 0.01504 0.00183 -0.01718
Ta11 0.01324 0.05195 0.01067
Ta12 -0.00548 0.00649 0.00995
Au1 -0.00004 -0.00135 0.00017
Au2 0.00051 0.00022 -0.00002
Au3 0.00045 0.00062 0.00043
Au4 -0.00027 -0.00071 -0.00034

O4 moved by 0.00714 -0.01319 0.00000; energy -211735.229835
O1 -0.00937 -0.00877 -0.01936
O2 -0.00916 -0.02223 0.00375
O3 0.00857 -0.00777 -0.03378
O4 0.05361 0.15115 0.06017
O5 -0.00028 -0.00101 0.00051
O6 0.00037 -0.00123 -0.00103
O7 0.00876 0.01327 0.00942
O8 0.00196 -0.00199 -0.00151
O9 0.00254 0.00026 -0.00432
O10 0.00820 0.00209 0.00153
O11 0.00356 -0.00515 0.00087
O12 0.00069 0.00261 0.00084
O13 0.00049 -0.00182 -0.00277
O14 -0.00129 0.00150 0.00008
O15 0.00005 0.00106 0.00082
O16 -0.00099 -0.00003 -0.00102
O17 0.00090 -0.00201 -0.00357
O18 -0.00158 0.00291 0.00002
O19 -0.00071 0.00027 -0.00085
O20 -0.00540 0.01259 0.00368
O21 0.00194 0.00011 -0.00474
O22 -0.00334 -0.00580 -0.00446
O23 -0.00092 0.00052 -0.00093
O24 0.00002 -0.00484 -0.02078
O25 0.00595 0.00711 0.00542
O26 0.00083 -0.00111 0.00022
O27 0.00424 -0.00036 -0.00619
O28 -0.00263 -0.00122 -0.00273
O29 -0.00273 0.00193 -0.00423
O30 0.00349 -0.01892 -0.00625
O31 -0.02443 -0.00207 -0.02289
O32 -0.00134 0.00327 -0.00188
O33 -0.01491 0.00284 0.01496
O34 0.00461 0.00515 0.00216
O35 -0.00049 -0.00077 0.00099
O36 -0.00040 -0.00180 -0.00424
K1 0.00011 0.00190 -0.00115
K2 -0.00063 -0.00054 0.00031
K3 0.00027 -0.00061 0.00051
K4 0.00109 0.00288 -0.00142
Rb1 -0.00185 0.00078 -0.00394
Rb2 -0.00435 0.00239 -0.00048
Rb3 0.00003 -0.00006 0.00114
Rb4 0.00222 0.00191 -0.00142
Ta1 -0.00048 -0.06294 0.00273
Ta2 -0.00548 -0.00969 -0.00310
Ta3 -0.00007 0.00144 0.00626
Ta4 -0.01468 0.00811 0.00948
Ta5 0.00441 -0.00606 -0.00053
Ta6 -0.00139 0.00223 0.01614
Ta7 0.00476 -0.01384 0.00840
Ta8 0.00403 0.00337 0.00768
Ta9 -0.00225 0.00373 0.00450
Ta10 -0.01201 -0.00248 0.01754
Ta11 -0.00850 -0.04881 -0.01107
Ta12 0.00465 -0.00465 -0.00925
Au1 -0.00026 0.00134 -0.00035
Au2 -0.00021 -0.00022 0.00019
Au3 -0.00029 -0.00053 -0.00003
Au4 0.00009 0.00062 -0.00007

O4 moved by -0.00004 -0.00355 0.01457; energy -211735.229940
O1 0.00259 0.00146 0.01033
O2 -0.01003 0.00042 -0.01440
O3 -0.00774 0.01696 0.02871
O4 -0.06526 -0.06057 -0.11130
O5 0.00024 -0.00021 -0.00163
O6 -0.00025 0.00033 0.00125
O7 0.02406 -0.00160 0.01293
O8 -0.00215 0.00183 0.00083
O9 -0.00383 0.00011 0.00271
O10 -0.00209 -0.00195 -0.00273
O11 -0.00099 0.00155 -0.00130
O12 0.00203 -0.00035 -0.00234
O13 -0.00179 0.00167 0.00351
O14 0.00150 -0.00192 0.00135
O15 0.00604 0.00123 -0.00461
O16 0.00327 0.00358 0.00300
O17 -0.00017 0.00390 0.00014
O18 0.00120 -0.00094 0.00035
O19 -0.00053 -0.00010 0.00190
O20 -0.00555 -0.00213 -0.00655
O21 -0.00015 0.00012 0.00227
O22 0.00560 0.00634 0.00407
O23 -0.00036 -0.00037 0.00083
O24 0.00206 0.01881 0.02518
O25 0.01385 0.00091 0.00509
O26 0.00043 -0.00206 0.00168
O27 -0.00308 0.00038 0.00643
O28 0.00122 0.00210 0.00118
O29 0.00199 -0.00042 0.00319
O30 -0.00606 0.00490 -0.00405
O31 0.00283 0.00009 0.00533
O32 0.00134 -0.00010 0.00186
O33 -0.00492 -0.00533 -0.01141
O34 -0.00278 -0.00325 -0.00132
O35 -0.00012 -0.00036 0.00018
O36 -0.00004 0.00120 0.00272
K1 -0.00013 -0.00138 0.00082
K2 0.00163 0.00113 -0.00148
K3 0.00039 0.00049 -0.00113
K4 -0.00028 0.00009 0.00046
Rb1 -0.00047 0.00412 -0.00301
Rb2 0.00064 0.00028 0.00252
Rb3 0.00012 -0.00031 -0.00103
Rb4 -0.00026 -0.00053 0.00051
Ta1 0.01291 -0.00397 0.02989
Ta2 -0.00573 0.00178 0.01067
Ta3 0.00129 -0.00322 -0.00568
Ta4 0.00840 -0.00499 0.00236
Ta5 -0.01124 -0.00293 -0.00677
Ta6 -0.00717 -0.00985 -0.01389
Ta7 -0.00596 -0.00225 -0.00377
Ta8 -0.00253 -0.00292 -0.00514
Ta9 0.00268 -0.00141 -0.00651
Ta10 0.01236 0.00026 -0.01540
Ta11 0.04043 0.03513 0.04974
Ta12 0.00064 0.00312 0.00257
Au1 -0.00040 -0.00032 0.00009
Au2 0.00017 0.00055 -0.00042
Au3 0.00038 0.00100 -0.00027
Au4 -0.00020 -0.00011 -0.00050

O4 moved by 0.00004 0.00355 -0.01457; energy -211735.229947
O1 -0.00377 -0.00249 -0.00997
O2 0.01100 -0.00143 0.01604
O3 0.00612 -0.01596 -0.02614
O4 0.06384 0.06103 0.11048
O5 0.00136 -0.00112 0.00167
O6 0.00044 -0.00006 -0.00194
O7 -0.02602 0.00133 -0.01199
O8 0.00180 -0.00085 -0.00108
O9 0.00140 -0.00034 -0.00250
O10 0.00248 0.00196 0.00302
O11 0.00175 -0.00186 0.00060
O12 0.00011 -0.00010 0.00201
O13 -0.00036 -0.00119 -0.00316
O14 -0.00225 0.00221 -0.00065
O15 -0.00361 -0.00102 0.00440
O16 -0.00366 -0.00360 -0.00329
O17 0.00177 -0.00375 -0.00115
O18 -0.00088 0.00001 -0.00010
O19 -0.00106 0.00143 -0.00195
O20 0.00538 0.00188 0.00732
O21 0.00173 -0.00073 -0.00452
O22 -0.00317 -0.00548 -0.00352
O23 -0.00062 0.00143 -0.00237
O24 -0.00078 -0.01807 -0.02563
O25 -0.01298 -0.00072 -0.00318
O26 0.00025 0.00219 -0.00201
O27 0.00474 -0.00061 -0.00673
O28 -0.00143 -0.00113 -0.00102
O29 -0.00298 0.00145 -0.00479
O30 0.00474 -0.00544 0.00551
O31 -0.00221 -0.00111 -0.00404
O32 -0.00003 0.00065 -0.00329
O33 0.00319 0.00555 0.01169
O34 0.00293 0.00223 0.00109
O35 -0.00056 0.00020 0.00017
O36 -0.00056 -0.00130 -0.00454
K1 0.00018 -0.00005 -0.00098
K2 -0.00172 0.00030 0.00165
K3 -0.00004 -0.00055 0.00159
K4 -0.00006 -0.00002 -0.00092
Rb1 -0.00021 -0.00390 0.00315
Rb2 -0.00086 0.00026 -0.00310
Rb3 0.00010 -0.00022 0.00162
Rb4 0.00095 0.00027 -0.00064
Ta1 -0.01476 0.00340 -0.03458
Ta2 0.00211 0.00031 -0.01272
Ta3 0.00232 0.00109 0.00777
Ta4 -0.00828 0.00504 -0.00190
Ta5 0.01111 0.00302 0.00626
Ta6 0.00221 0.00734 0.01408
Ta7 0.00304 0.00275 0.00342
Ta8 0.00362 0.00211 0.00919
Ta9 -0.00186 -0.00037 0.00589
Ta10 -0.00930 -0.00091 0.01575
Ta11 -0.03528 -0.03268 -0.04916
Ta12 -0.00141 -0.00129 -0.00192
Au1 0.00010 0.00032 -0.00026
Au2 0.00012 -0.00055 0.00059
Au3 -0.00023 -0.00090 0.00066
Au4 0.00002 0.00002 0.00009

O5 moved by 0.01500 0.00000 0.00000; energy -211735.229334
O1 -0.00125 -0.00087 -0.00283
O2 0.00123 -0.00219 0.00115
O3 0.00424 0.00090 -0.00466
O4 0.00689 0.00523 0.00057
O5 -0.17575 -0.05476 -0.04712
O6 -0.00059 0.00056 0.00037
O7 -0.00335 0.00170 -0.00282
O8 -0.00809 0.00583 -0.00321
O9 -0.00241 0.00041 0.00342
O10 0.01928 0.00292 0.01920
O11 0.00058 0.00172 0.00007
O12 -0.01535 0.01488 -0.00352
O13 -0.00192 0.00282 0.00043
O14 -0.00129 -0.00017 0.00125
O15 -0.01403 0.00071 0.01056
O16 -0.00039 0.00070 0.00118
O17 0.00303 -0.00060 0.00154
O18 -0.01092 0.00373 0.00531
O19 -0.00100 0.00093 -0.00001
O20 0.01978 -0.02103 0.00024
O21 -0.00043 -0.00061 -0.00094
O22 0.00176 0.00061 0.00057
O23 -0.00013 -0.00041 0.00019
O24 0.00455 0.00001 -0.00258
O25 0.00742 -0.01264 -0.00546
O26 0.00167 0.00300 -0.00223
O27 0.00159 -0.00023 -0.00095
O28 -0.00069 0.00161 0.00063
O29 0.00173 0.00005 0.00041
O30 0.00511 -0.00253 -0.00166
O31 -0.00174 -0.00296 -0.00167
O32 -0.00047 0.00041 0.00009
O33 0.04310 0.01280 -0.02344
O34 0.02639 0.03672 0.01734
O35 0.01088 -0.00847 0.01844
O36 -0.00007 0.00118 0.00196
K1 0.00287 -0.00138 -0.00022
K2 -0.00046 0.00098 -0.00117
K3 -0.00169 0.00027 -0.00056
K4 -0.00324 0.00244 -0.00023
Rb1 -0.00045 -0.00017 -0.00027
Rb2 -0.00042 -0.00190 0.00065
Rb3 0.00045 -0.00048 -0.00089
Rb4 0.00052 0.00103 -0.00035
Ta1 -0.01294 0.00426 0.00478
Ta2 0.02794 0.00172 0.01773
Ta3 0.00438 -0.00262 -0.00314
Ta4 -0.01127 -0.00671 -0.00789
Ta5 0.00818 0.00078 -0.00408
Ta6 -0.00431 -0.00011 0.00078
Ta7 0.01053 0.00132 0.00333
Ta8 -0.00062 0.00037 -0.00020
Ta9 -0.00070 -0.00428 0.00237
Ta10 -0.00786 -0.01375 -0.00336
Ta11 -0.01668 -0.00315 0.02174
Ta12 0.03812 -0.01261 0.00999
Au1 0.04152 0.04078 -0.01604
Au2 0.00160 0.00096 -0.00156
Au3 0.00357 -0.00305 -0.00123
Au4 0.00160 0.00331 -0.00200

O5 moved by -0.01500 0.00000 0.00000; energy -211735.229325
O1 -0.00014 -0.00032 0.00278
O2 -0.00024 0.00120 0.00037
O3 -0.00576 -0.00025 0.00683
O4 -0.00919 -0.00595 -0.00105
O5 0.17436 0.05047 0.04446
O6 0.00078 -0.00030 -0.00106
O7 0.00169 -0.00185 0.00378
O8 0.00781 -0.00505 0.00304
O9 0.00001 -0.00063 -0.00326
O10 -0.01925 -0.00294 -0.01936
O11 0.00022 -0.00208 -0.00076
O12 0.01720 -0.01538 0.00324
O13 -0.00023 -0.00233 -0.00010
O14 0.00052 0.00049 -0.00057
O15 0.01654 -0.00061 -0.01078
O16 -0.00002 -0.00072 -0.00150
O17 -0.00142 0.00077 -0.00258
O18 0.01113 -0.00481 -0.00514
O19 -0.00059 0.00042 -0.00006
O20 -0.01990 0.02043 0.00040
O21 0.00200 -0.00001 -0.00130
O22 0.00066 0.00023 -0.00007
O23 -0.00085 0.00145 -0.00173
O24 -0.00315 0.00115 0.00251
O25 -0.00700 0.01296 0.00736
O26 -0.00095 -0.00282 0.00186
O27 0.00013 0.00001 0.00057
O28 0.00053 -0.00061 -0.00044
O29 -0.00271 0.00098 -0.00201
O30 -0.00639 0.00191 0.00309
O31 0.00276 0.00192 0.00328
O32 0.00177 0.00017 -0.00155
O33 -0.04365 -0.01225 0.02320
O34 -0.02571 -0.03716 -0.01732
O35 -0.01125 0.00801 -0.01747
O36 -0.00052 -0.00127 -0.00378
K1 -0.00280 -0.00006 -0.00001
K2 0.00038 0.00044 0.00134
K3 0.00202 -0.00032 0.00102
K4 0.00287 -0.00234 -0.00024
Rb1 -0.00025 0.00041 0.00039
Rb2 0.00020 0.00240 -0.00125
Rb3 -0.00022 -0.00005 0.00149
Rb4 0.00018 -0.00127 0.00022
Ta1 0.01163 -0.00360 -0.00872
Ta2 -0.03172 0.00219 -0.02059
Ta3 -0.00077 0.00049 0.00529
Ta4 0.01137 0.00685 0.00849
Ta5 -0.00822 -0.00081 0.00362
Ta6 -0.00086 -0.00245 -0.00037
Ta7 -0.01353 -0.00058 -0.00379
Ta8 0.00175 -0.00114 0.00426
Ta9 0.00143 0.00243 -0.00291
Ta10 0.01074 0.01286 0.00377
Ta11 0.02161 0.00564 -0.02174
Ta12 -0.03614 0.01694 -0.00669
Au1 -0.04233 -0.04217 0.01666
Au2 -0.00129 -0.00097 0.00175
Au3 -0.00345 0.00317 0.00166
Au4 -0.00177 -0.00331 0.00149

O5 moved by -0.00714 0.01319 0.00000; energy -211735.229149
O1 -0.00001 -0.00184 -0.00018
O2 -0.00343 0.00698 0.00005
O3 -0.00593 0.00168 0.00707
O4 -0.00625 -0.00341 -0.00030
O5 0.04067 -0.20455 0.07549
O6 -0.00010 0.00046 -0.00049
O7 0.00174 -0.00060 0.00137
O8 0.00622 -0.00073 -0.00504
O9 0.00037 -0.00054 -0.00341
O10 -0.01454 -0.01410 -0.01182
O11 0.00174 -0.00193 0.00023
O12 0.01196 0.04487 0.01500
O13 -0.00078 0.00084 -0.00250
O14 0.00042 0.00121 -0.00157
O15 0.01631 0.00120 -0.02261
O16 -0.00163 -0.00256 -0.00416
O17 -0.00047 0.00070 -0.00243
O18 0.00236 -0.00209 0.00921
O19 -0.00048 0.00116 -0.00175
O20 -0.02578 0.03536 0.00032
O21 -0.00257 -0.00057 0.00410
O22 0.00029 0.00038 -0.00058
O23 -0.00085 0.00102 -0.00185
O24 -0.00104 0.00019 -0.00003
O25 -0.01275 0.00674 0.00989
O26 0.00136 -0.00016 -0.00115
O27 0.00258 0.00021 -0.00301
O28 0.00427 0.00587 0.00366
O29 -0.00221 0.00113 -0.00228
O30 -0.00293 -0.00036 0.00186
O31 -0.00094 0.00245 0.00351
O32 0.00283 -0.00074 -0.00336
O33 -0.01213 -0.01020 0.00771
O34 -0.00345 -0.00319 -0.00239
O35 -0.00651 -0.00967 -0.00468
O36 0.00000 0.00136 -0.00332
K1 -0.00094 0.00176 -0.00208
K2 0.00051 0.00068 0.00233
K3 0.00089 0.00027 0.00115
K4 0.00258 -0.00180 -0.00066
Rb1 -0.00045 -0.00041 0.00041
Rb2 -0.00196 -0.00170 -0.00137
Rb3 -0.00001 -0.00010 0.00096
Rb4 0.00037 -0.00191 0.00071
Ta1 0.01776 -0.00875 -0.01207
Ta2 -0.02779 0.04946 -0.03939
Ta3 0.00118 0.00088 0.00771
Ta4 0.00524 0.00622 0.00634
Ta5 -0.00997 -0.00030 0.01132
Ta6 -0.00219 -0.00119 0.00362
Ta7 0.00278 -0.00598 -0.01917
Ta8 0.00439 -0.00182 0.00219
Ta9 -0.00749 -0.00278 0.00463
Ta10 0.00570 -0.00670 0.00098
Ta11 0.00920 0.00542 -0.00707
Ta12 -0.00137 0.05134 0.00089
Au1 0.01413 0.05602 -0.01788
Au2 0.00070 0.00175 -0.00151
Au3 0.00089 0.00417 -0.00080
Au4 -0.00250 -0.00107 -0.00176

O5 moved by 0.00714 -0.01319 0.00000; energy -211735.229211
O1 -0.00133 0.00068 0.00021
O2 0.00437 -0.00799 0.00148
O3 0.00427 -0.00107 -0.00472
O4 0.00370 0.00246 -0.00022
O5 -0.03340 0.19889 -0.07154
O6 0.00029 -0.00020 -0.00022
O7 -0.00331 0.00040 -0.00032
O8 -0.00688 0.00141 0.00505
O9 -0.00278 0.00032 0.00356
O10 0.01469 0.01379 0.01193
O11 -0.00097 0.00160 -0.00092
O12 -0.00941 -0.04403 -0.01496
O13 -0.00134 -0.00039 0.00283
O14 -0.00117 -0.00088 0.00224
O15 -0.01350 -0.00107 0.02207
O16 0.00122 0.00252 0.00381
O17 0.00207 -0.00051 0.00138
O18 -0.00189 0.00092 -0.00905
O19 -0.00112 0.00019 0.00169
O20 0.02517 -0.03481 0.00037
O21 0.00412 -0.00006 -0.00627
O22 0.00213 0.00047 0.00109
O23 -0.00014 0.00004 0.00029
O24 0.00238 0.00098 0.00006
O25 0.01303 -0.00638 -0.00787
O26 -0.00070 0.00034 0.00079
O27 -0.00090 -0.00042 0.00268
O28 -0.00442 -0.00486 -0.00343
O29 0.00117 -0.00010 0.00063
O30 0.00156 -0.00020 -0.00038
O31 0.00196 -0.00347 -0.00182
O32 -0.00149 0.00131 0.00188
O33 0.00988 0.01039 -0.00710
O34 0.00324 0.00160 0.00194
O35 0.00593 0.00961 0.00526
O36 -0.00062 -0.00150 0.00144
K1 0.00102 -0.00325 0.00179
K2 -0.00057 0.00075 -0.00214
K3 -0.00053 -0.00034 -0.00067
K4 -0.00295 0.00184 0.00018
Rb1 -0.00024 0.00066 -0.00027
Rb2 0.00173 0.00223 0.00077
Rb3 0.00022 -0.00042 -0.00035
Rb4 0.00030 0.00164 -0.00082
Ta1 -0.01864 0.00947 0.00785
Ta2 0.02060 -0.04273 0.03233
Ta3 0.00243 -0.00297 -0.00550
Ta4 -0.00503 -0.00612 -0.00575
Ta5 0.00970 0.00025 -0.01167
Ta6 -0.00298 -0.00140 -0.00326
Ta7 -0.00579 0.00679 0.01843
Ta8 -0.00321 0.00104 0.00191
Ta9 0.00829 0.00094 -0.00528
Ta10 -0.00261 0.00625 -0.00051
Ta11 -0.00380 -0.00276 0.00645
Ta12 0.00078 -0.04933 -0.00031
Au1 -0.01571 -0.05764 0.01883
Au2 -0.00041 -0.00181 0.00168
Au3 -0.00064 -0.00406 0.00117
Au4 0.00229 0.00099 0.00126

O5 moved by -0.00004 -0.00355 0.01457; energy -211735.229180
O1 -0.00343 -0.00039 0.00204
O2 0.00318 -0.00251 -0.00160
O3 0.00538 -0.00018 -0.00752
O4 0.00185 0.00060 -0.00175
O5 -0.02850 0.11695 -0.17222
O6 -0.00035 0.00027 0.00297
O7 -0.00367 -0.00015 -0.00035
O8 -0.00172 -0.00013 -0.00509
O9 -0.00359 0.00010 0.00627
O10 0.02436 0.00842 0.01639
O11 0.00015 0.00248 -0.00064
O12 -0.00538 -0.01701 -0.02104
O13 -0.00060 0.00084 0.00300
O14 -0.00102 -0.00229 0.00365
O15 -0.00972 -0.01348 0.02946
O16 0.00212 0.00320 0.00578
O17 0.00293 -0.00025 0.00311
O18 -0.00513 0.02032 0.01386
O19 -0.00084 -0.00138 0.00294
O20 0.02657 -0.03795 0.00216
O21 0.00035 0.00077 -0.00204
O22 0.00303 0.00221 0.00280
O23 -0.00032 -0.00021 0.00166
O24 0.00250 0.00081 0.00102
O25 0.00392 0.00117 -0.00979
O26 -0.00031 -0.00121 0.00111
O27 -0.00216 -0.00022 0.00486
O28 -0.00192 0.00008 -0.00134
O29 0.00191 0.00009 0.00200
O30 0.00208 -0.00029 -0.00088
O31 -0.00211 -0.00015 -0.00605
O32 -0.00253 0.00132 0.00349
O33 0.00174 -0.00100 -0.01637
O34 0.01170 0.01722 0.01144
O35 0.00926 0.00262 0.00605
O36 -0.00075 -0.00081 0.00304
K1 0.00073 -0.00399 0.00099
K2 -0.00072 0.00113 -0.00318
K3 -0.00066 -0.00003 -0.00144
K4 -0.00100 0.00099 0.00184
Rb1 -0.00035 0.00005 -0.00096
Rb2 0.00076 0.00101 0.00180
Rb3 0.00004 -0.00084 -0.00209
Rb4 0.00083 0.00119 -0.00114
Ta1 -0.01473 0.00616 0.01868
Ta2 0.00106 -0.00216 0.04770
Ta3 0.00155 -0.00240 -0.01109
Ta4 -0.00947 -0.00850 -0.01026
Ta5 0.01264 0.00225 -0.01710
Ta6 -0.00188 -0.00214 -0.00834
Ta7 0.00310 -0.00910 0.01678
Ta8 -0.00117 -0.00098 -0.00390
Ta9 0.00475 -0.00048 -0.00614
Ta10 -0.00686 -0.00167 -0.00155
Ta11 -0.00054 -0.00011 0.00648
Ta12 0.01426 -0.01707 0.03808
Au1 -0.03308 -0.06597 0.04680
Au2 0.00110 0.00281 0.00156
Au3 -0.00267 -0.00102 0.00209
Au4 0.00336 0.00100 0.00194

O5 moved by 0.00004 0.00355 -0.01457; energy -211735.229164
O1 0.00208 -0.00078 -0.00204
O2 -0.00223 0.00152 0.00316
O3 -0.00699 0.00080 0.00980
O4 -0.00431 -0.00146 0.00126
O5 0.03457 -0.11953 0.17412
O6 0.00054 -0.00002 -0.00369
O7 0.00209 -0.00003 0.00140
O8 0.00119 0.00079 0.00479
O9 0.00120 -0.00032 -0.00613
O10 -0.02452 -0.00863 -0.01642
O11 0.00063 -0.00285 -0.00003
O12 0.00749 0.01638 0.02100
O13 -0.00153 -0.00036 -0.00271
O14 0.00027 0.00264 -0.00300
O15 0.01236 0.01412 -0.03048
O16 -0.00255 -0.00326 -0.00616
O17 -0.00133 0.00044 -0.00416
O18 0.00538 -0.02093 -0.01326
O19 -0.00077 0.00273 -0.00303
O20 -0.02715 0.03839 -0.00172
O21 0.00121 -0.00139 -0.00019
O22 -0.00062 -0.00138 -0.00231
O23 -0.00067 0.00127 -0.00323
O24 -0.00116 0.00035 -0.00103
O25 -0.00328 -0.00117 0.01170
O26 0.00100 0.00141 -0.00150
O27 0.00388 0.00001 -0.00524
O28 0.00175 0.00092 0.00152
O29 -0.00294 0.00094 -0.00365
O30 -0.00344 -0.00029 0.00236
O31 0.00313 -0.00088 0.00770
O32 0.00390 -0.00076 -0.00500
O33 -0.00353 0.00111 0.01679
O34 -0.01167 -0.01857 -0.01162
O35 -0.00964 -0.00277 -0.00547
O36 0.00013 0.00068 -0.00492
K1 -0.00064 0.00248 -0.00144
K2 0.00067 0.00029 0.00338
K3 0.00101 -0.00004 0.00192
K4 0.00066 -0.00093 -0.00231
Rb1 -0.00034 0.00020 0.00109
Rb2 -0.00099 -0.00050 -0.00243
Rb3 0.00018 0.00031 0.00270
Rb4 -0.00014 -0.00145 0.00102
Ta1 0.01375 -0.00546 -0.02297
Ta2 -0.00710 0.00761 -0.05192
Ta3 0.00207 0.00033 0.01333
Ta4 0.00970 0.00868 0.01090
Ta5 -0.01298 -0.00231 0.01683
Ta6 -0.00330 -0.00042 0.00875
Ta7 -0.00604 0.00981 -0.01713
Ta8 0.00234 0.00021 0.00802
Ta9 -0.00399 -0.00139 0.00560
Ta10 0.00988 0.00104 0.00205
Ta11 0.00577 0.00271 -0.00694
Ta12 -0.01452 0.01965 -0.03787
Au1 0.03102 0.06283 -0.04574
Au2 -0.00080 -0.00278 -0.00136
Au3 0.00286 0.00111 -0.00170
Au4 -0.00353 -0.00108 -0.00239

O6 moved by 0.01500 0.00000 0.00000; energy -211735.229049
O1 -0.00066 0.00268 0.00376
O2 -0.00045 -0.00059 0.00089
O3 -0.00225 0.00035 0.00140
O4 -0.00188 -0.00108 -0.00077
O5 0.00011 -0.00127 -0.00058
O6 -0.21319 0.13117 0.04970
O7 -0.00240 0.00131 -0.00114
O8 -0.00221 0.00150 0.00269
O9 0.02951 -0.01852 -0.02032
O10 -0.00145 -0.00284 -0.00381
O11 0.00175 0.00062 -0.00246
O12 0.00326 -0.00351 -0.00403
O13 0.01087 -0.00068 0.02394
O14 0.00051 -0.00181 0.00000
O15 0.00186 -0.00032 -0.00323
O16 -0.02386 -0.01588 -0.01335
O17 0.00976 -0.00071 0.00398
O18 0.00191 -0.00360 0.00022
O19 0.01899 -0.01762 0.02331
O20 0.00064 -0.00196 -0.00012
O21 0.03311 0.00212 -0.04647
O22 0.05087 0.03333 0.00266
O23 0.01524 -0.02717 0.00212
O24 0.00590 0.00113 0.00254
O25 -0.00012 -0.00204 -0.00121
O26 0.00173 -0.00206 0.00245
O27 0.00978 0.00172 -0.00574
O28 0.00679 0.00672 0.00321
O29 -0.01944 0.00134 -0.01329
O30 0.00359 -0.00177 -0.00135
O31 -0.00137 0.00071 -0.00228
O32 -0.00346 0.00424 0.00049
O33 0.00001 -0.00008 -0.00073
O34 -0.00113 -0.00023 -0.00019
O35 -0.00016 -0.00033 0.00012
O36 -0.01407 0.00763 -0.00468
K1 0.00328 -0.00160 0.00137
K2 -0.00142 0.00568 -0.00013
K3 0.00070 0.00070 0.00029
K4 -0.00049 -0.00044 -0.00016
Rb1 0.00388 0.00437 -0.00321
Rb2 -0.00023 -0.00013 0.00039
Rb3 -0.00407 -0.00066 -0.00051
Rb4 -0.00223 0.00046 -0.00234
Ta1 0.00148 0.00229 0.00058
Ta2 -0.00094 0.00571 0.00386
Ta3 0.06268 -0.04200 0.00432
Ta4 -0.01894 -0.00299 0.01554
Ta5 0.01102 0.00445 0.00666
Ta6 -0.02714 -0.02342 -0.01494
Ta7 -0.01548 0.00163 0.01590
Ta8 0.06711 -0.04189 -0.01068
Ta9 -0.01569 -0.00209 -0.00928
Ta10 0.01570 -0.01093 -0.00394
Ta11 0.00096 0.00057 -0.00072
Ta12 -0.00128 0.00264 0.00110
Au1 0.00037 0.00045 -0.00005
Au2 0.00259 0.00394 -0.00186
Au3 0.00067 0.00112 0.00010
Au4 -0.00063 -0.00036 -0.00003

O6 moved by -0.01500 0.00000 0.00000; energy -211735.229067
O1 -0.00077 -0.00382 -0.00369
O2 0.00141 -0.00043 0.00062
O3 0.00067 0.00027 0.00086
O4 -0.00054 0.00025 0.00027
O5 0.00149 -0.00008 0.00063
O6 0.20924 -0.13184 -0.04367
O7 0.00076 -0.00146 0.00214
O8 0.00192 -0.00052 -0.00295
O9 -0.03233 0.01873 0.02078
O10 0.00188 0.00286 0.00413
O11 -0.00092 -0.00098 0.00176
O12 -0.00109 0.00300 0.00367
O13 -0.01311 0.00124 -0.02383
O14 -0.00127 0.00208 0.00069
O15 0.00057 0.00052 0.00300
O16 0.02357 0.01555 0.01312
O17 -0.00809 0.00087 -0.00494
O18 -0.00155 0.00259 0.00002
O19 -0.02069 0.01883 -0.02321
O20 -0.00083 0.00169 0.00082
O21 -0.03099 -0.00267 0.04371
O22 -0.04732 -0.03175 -0.00220
O23 -0.01597 0.02756 -0.00349
O24 -0.00452 0.00007 -0.00247
O25 0.00072 0.00215 0.00303
O26 -0.00104 0.00225 -0.00282
O27 -0.00800 -0.00191 0.00531
O28 -0.00692 -0.00570 -0.00302
O29 0.01821 -0.00022 0.01178
O30 -0.00492 0.00120 0.00282
O31 0.00234 -0.00172 0.00386
O32 0.00471 -0.00359 -0.00192
O33 -0.00171 0.00029 0.00108
O34 0.00132 -0.00074 0.00000
O35 -0.00053 0.00013 0.00025
O36 0.01332 -0.00790 0.00325
K1 -0.00321 0.00019 -0.00148
K2 0.00133 -0.00423 0.00029
K3 -0.00034 -0.00077 0.00018
K4 0.00015 0.00049 -0.00030
Rb1 -0.00453 -0.00422 0.00338
Rb2 0.00001 0.00066 -0.00098
Rb3 0.00427 0.00015 0.00111
Rb4 0.00291 -0.00070 0.00219
Ta1 -0.00258 -0.00154 -0.00464
Ta2 -0.00272 -0.00357 -0.00595
Ta3 -0.05997 0.04390 -0.00424
Ta4 0.01901 0.00310 -0.01516
Ta5 -0.01099 -0.00441 -0.00710
Ta6 0.02175 0.02052 0.01505
Ta7 0.01241 -0.00092 -0.01617
Ta8 -0.06181 0.03804 0.00970
Ta9 0.01632 0.00021 0.00873
Ta10 -0.01283 0.01016 0.00432
Ta11 0.00426 0.00196 0.00032
Ta12 0.00048 -0.00079 -0.00050
Au1 -0.00067 -0.00045 -0.00012
Au2 -0.00227 -0.00391 0.00206
Au3 -0.00049 -0.00103 0.00031
Au4 0.00050 0.00033 -0.00037

O6 moved by -0.00714 0.01319 0.00000; energy -211735.227823
O1 0.00050 -0.00301 -0.00165
O2 -0.00001 0.00011 -0.00195
O3 -0.00073 -0.00120 0.00305
O4 0.00038 0.00195 0.00067
O5 0.00151 0.00013 0.00057
O6 0.21910 -0.31197 0.02688
O7 0.00490 0.00233 0.00311
O8 0.00192 -0.00443 -0.00270
O9 -0.04503 0.01319 0.03290
O10 0.00169 0.00302 0.00484
O11 0.00214 -0.00521 0.00100
O12 -0.00130 0.00384 0.00412
O13 -0.01057 -0.00821 -0.01989
O14 -0.00071 0.00645 0.00125
O15 -0.00025 0.00094 0.00587
O16 0.02855 0.04701 0.01868
O17 -0.00752 -0.00015 -0.00376
O18 -0.00134 0.00391 -0.00034
O19 -0.02881 0.03501 -0.03997
O20 -0.00205 0.00290 0.00100
O21 -0.03393 -0.00092 0.05198
O22 -0.03024 -0.03202 -0.00682
O23 -0.02807 0.02931 0.00221
O24 -0.00408 0.00140 -0.00129
O25 0.00023 0.00288 0.00335
O26 -0.00213 0.00205 -0.00342
O27 -0.00762 -0.00184 0.00430
O28 -0.00833 -0.00799 -0.00410
O29 0.01944 -0.00078 0.04048
O30 -0.00514 0.00148 0.00311
O31 0.00174 -0.00199 0.00342
O32 0.00740 -0.00082 -0.00211
O33 -0.00142 0.00062 0.00090
O34 0.00278 -0.00014 0.00123
O35 -0.00022 0.00198 -0.00033
O36 0.01316 -0.00929 -0.02313
K1 -0.00240 0.00376 0.00081
K2 0.00317 -0.00661 -0.00036
K3 -0.00071 -0.00329 -0.00083
K4 0.00008 0.00063 -0.00002
Rb1 -0.00454 0.00638 -0.00050
Rb2 -0.00049 0.00063 -0.00035
Rb3 0.00255 -0.00006 0.00071
Rb4 0.00378 -0.00037 0.00240
Ta1 -0.00032 -0.00377 -0.00419
Ta2 -0.00113 -0.00505 -0.00759
Ta3 -0.09259 0.14976 -0.03293
Ta4 0.02060 0.00829 -0.02018
Ta5 -0.02266 -0.01577 -0.01838
Ta6 0.01586 0.01594 0.01119
Ta7 0.01538 -0.00118 -0.01791
Ta8 -0.02445 0.05863 -0.02514
Ta9 0.02008 0.00855 0.01287
Ta10 -0.01442 0.02778 -0.00521
Ta11 0.00310 -0.00135 -0.00076
Ta12 -0.00066 -0.00344 -0.00017
Au1 -0.00039 -0.00019 -0.00003
Au2 -0.00426 -0.00665 0.00312
Au3 -0.00059 -0.00141 0.00031
Au4 -0.00092 -0.00176 -0.00034

O6 moved by 0.00714 -0.01319 0.00000; energy -211735.227897
O1 -0.00193 0.00177 0.00164
O2 0.00096 -0.00109 0.00343
O3 -0.00084 0.00182 -0.00080
O4 -0.00281 -0.00279 -0.00118
O5 0.00010 -0.00150 -0.00053
O6 -0.21336 0.29799 -0.01641
O7 -0.00646 -0.00250 -0.00206
O8 -0.00220 0.00535 0.00242
O9 0.04147 -0.01321 -0.03174
O10 -0.00126 -0.00300 -0.00449
O11 -0.00128 0.00478 -0.00169
O12 0.00345 -0.00433 -0.00446
O13 0.00846 0.00841 0.02017
O14 -0.00003 -0.00607 -0.00055
O15 0.00267 -0.00075 -0.00602
O16 -0.02823 -0.04624 -0.01853
O17 0.00905 0.00032 0.00271
O18 0.00172 -0.00485 0.00056
O19 0.02653 -0.03279 0.03909
O20 0.00185 -0.00314 -0.00029
O21 0.03574 0.00014 -0.05452
O22 0.03225 0.03291 0.00744
O23 0.02788 -0.02896 -0.00390
O24 0.00536 -0.00023 0.00131
O25 0.00036 -0.00276 -0.00151
O26 0.00277 -0.00188 0.00303
O27 0.00920 0.00159 -0.00458
O28 0.00814 0.00894 0.00427
O29 -0.02066 0.00190 -0.04206
O30 0.00376 -0.00204 -0.00162
O31 -0.00077 0.00098 -0.00182
O32 -0.00602 0.00138 0.00065
O33 -0.00028 -0.00041 -0.00057
O34 -0.00257 -0.00084 -0.00141
O35 -0.00046 -0.00217 0.00069
O36 -0.01365 0.00877 0.02159
K1 0.00247 -0.00514 -0.00085
K2 -0.00322 0.00800 0.00048
K3 0.00107 0.00320 0.00129
K4 -0.00042 -0.00056 -0.00045
Rb1 0.00367 -0.00665 0.00094
Rb2 0.00027 -0.00010 -0.00024
Rb3 -0.00237 -0.00049 -0.00012
Rb4 -0.00307 0.00009 -0.00254
Ta1 -0.00076 0.00448 0.00014
Ta2 -0.00252 0.00717 0.00545
Ta3 0.08673 -0.13627 0.02728
Ta4 -0.02027 -0.00802 0.02033
Ta5 0.02228 0.01561 0.01763
Ta6 -0.02076 -0.01834 -0.01080
Ta7 -0.01830 0.00184 0.01750
Ta8 0.03013 -0.06095 0.02528
Ta9 -0.01913 -0.01012 -0.01334
Ta10 0.01722 -0.02843 0.00548
Ta11 0.00213 0.00393 0.00043
Ta12 -0.00016 0.00528 0.00080
Au1 0.00009 0.00019 -0.00013
Au2 0.00446 0.00656 -0.00288
Au3 0.00076 0.00149 0.00011
Au4 0.00079 0.00173 -0.00006

O6 moved by -0.00004 -0.00355 0.01457; energy -211735.228909
O1 0.00190 0.00131 -0.00167
O2 0.00259 -0.00543 0.00723
O3 -0.00420 0.00088 0.00830
O4 -0.00052 0.00034 0.00148
O5 0.00139 -0.00057 0.00337
O6 0.01471 0.11196 -0.20975
O7 -0.00315 -0.00287 0.00161
O8 0.00192 -0.00032 0.00172
O9 -0.00094 0.00991 -0.01452
O10 0.00077 0.00222 0.00209
O11 -0.00406 0.00329 0.00114
O12 0.00146 0.00035 0.00247
O13 0.00585 0.00028 0.00385
O14 -0.00129 -0.00085 -0.00038
O15 0.00010 0.00174 0.00084
O16 -0.00946 -0.00527 -0.01179
O17 -0.00024 0.00054 -0.00227
O18 -0.00033 -0.00062 0.00092
O19 0.00403 -0.00620 0.00953
O20 -0.00012 -0.00024 0.00178
O21 -0.00595 -0.00056 0.01079
O22 -0.00332 -0.00232 -0.00682
O23 0.00502 0.00478 -0.01933
O24 0.00057 0.00023 -0.00030
O25 0.00041 -0.00015 0.00336
O26 0.00102 -0.00076 0.00053
O27 0.00418 -0.00014 -0.00463
O28 0.00062 0.00105 0.00061
O29 0.00181 0.00910 0.01174
O30 -0.00146 -0.00010 0.00213
O31 0.00219 -0.00076 0.00394
O32 -0.00022 -0.00124 -0.00242
O33 -0.00302 0.00051 0.00442
O34 0.00304 0.00235 0.00214
O35 -0.00065 -0.00322 0.00164
O36 -0.00756 -0.02092 0.04160
K1 0.00028 -0.00201 0.00102
K2 -0.00090 0.00138 0.00117
K3 0.00017 0.00005 0.00171
K4 -0.00013 0.00010 -0.00150
Rb1 -0.00009 -0.00587 0.00343
Rb2 0.00026 0.00050 -0.00238
Rb3 0.00075 -0.00030 0.00206
Rb4 -0.00177 0.00092 -0.00063
Ta1 -0.00159 0.00282 -0.01234
Ta2 -0.00202 -0.00155 -0.00729
Ta3 0.06274 -0.11283 0.08070
Ta4 0.00393 -0.00472 0.00004
Ta5 0.00456 0.00181 0.00500
Ta6 -0.00444 -0.00101 0.00821
Ta7 0.00049 -0.00018 -0.00619
Ta8 -0.06308 0.01696 0.09369
Ta9 -0.00568 -0.00012 0.00036
Ta10 -0.00611 -0.00481 -0.01062
Ta11 0.00196 0.00161 -0.00553
Ta12 -0.00162 0.00053 -0.00610
Au1 0.00038 0.00102 -0.00064
Au2 0.00083 0.00150 -0.00008
Au3 0.00039 0.00050 -0.00018
Au4 0.00361 0.00541 0.00076

O6 moved by 0.00004 0.00355 -0.01457; energy -211735.228905
O1 -0.00325 -0.00247 0.00162
O2 -0.00158 0.00432 -0.00563
O3 0.00261 -0.00028 -0.00603
O4 -0.00192 -0.00121 -0.00200
O5 0.00020 -0.00074 -0.00328
O6 -0.01497 -0.11432 0.21150
O7 0.00149 0.00266 -0.00061
O8 -0.00230 0.00128 -0.00195
O9 -0.00144 -0.01022 0.01470
O10 -0.00038 -0.00220 -0.00179
O11 0.00476 -0.00356 -0.00182
O12 0.00066 -0.00080 -0.00277
O13 -0.00805 0.00020 -0.00349
O14 0.00052 0.00114 0.00106
O15 0.00233 -0.00149 -0.00107
O16 0.00907 0.00503 0.01148
O17 0.00184 -0.00035 0.00122
O18 0.00065 -0.00034 -0.00065
O19 -0.00550 0.00741 -0.00948
O20 -0.00006 -0.00002 -0.00109
O21 0.00736 -0.00003 -0.01290
O22 0.00550 0.00305 0.00736
O23 -0.00616 -0.00370 0.01787
O24 0.00080 0.00092 0.00026
O25 0.00020 0.00026 -0.00149
O26 -0.00032 0.00092 -0.00086
O27 -0.00250 -0.00007 0.00430
O28 -0.00078 -0.00005 -0.00040
O29 -0.00281 -0.00827 -0.01343
O30 0.00015 -0.00049 -0.00068
O31 -0.00115 -0.00029 -0.00229
O32 0.00153 0.00179 0.00096
O33 0.00134 -0.00029 -0.00409
O34 -0.00287 -0.00332 -0.00231
O35 -0.00002 0.00311 -0.00129
O36 0.00722 0.02156 -0.04476
K1 -0.00015 0.00073 -0.00062
K2 0.00082 0.00004 -0.00098
K3 0.00017 -0.00011 -0.00124
K4 -0.00023 -0.00004 0.00102
Rb1 -0.00074 0.00562 -0.00311
Rb2 -0.00046 0.00004 0.00177
Rb3 -0.00053 -0.00024 -0.00147
Rb4 0.00242 -0.00115 0.00052
Ta1 0.00042 -0.00199 0.00821
Ta2 -0.00159 0.00362 0.00514
Ta3 -0.06242 0.11562 -0.07874
Ta4 -0.00379 0.00467 0.00056
Ta5 -0.00459 -0.00178 -0.00539
Ta6 -0.00066 -0.00145 -0.00773
Ta7 -0.00344 0.00085 0.00567
Ta8 0.06821 -0.01976 -0.09159
Ta9 0.00641 -0.00173 -0.00106
Ta10 0.00913 0.00423 0.01089
Ta11 0.00321 0.00099 0.00520
Ta12 0.00085 0.00121 0.00668
Au1 -0.00066 -0.00101 0.00046
Au2 -0.00050 -0.00148 0.00024
Au3 -0.00021 -0.00041 0.00058
Au4 -0.00385 -0.00559 -0.00121

O7 moved by 0.01500 0.00000 0.00000; energy -211735.228873
O1 -0.01866 0.00276 -0.00776
O2 0.00127 0.00282 -0.00010
O3 -0.00325 0.00167 0.00680
O4 0.03714 0.00930 0.02829
O5 -0.00170 0.00084 -0.00256
O6 -0.00147 0.00572 -0.00137
O7 -0.23478 0.04076 -0.12787
O8 -0.00056 0.00076 0.00006
O9 0.00748 0.00205 -0.00761
O10 0.01148 0.00750 0.00280
O11 0.00300 -0.00538 -0.00086
O12 0.00051 -0.00051 -0.00362
O13 0.00078 0.00193 0.00469
O14 0.01777 -0.01721 0.01654
O15 0.05028 0.01998 -0.02477
O16 0.03184 0.03670 0.02569
O17 -0.00106 -0.00346 -0.00572
O18 -0.00089 -0.00042 0.00137
O19 0.00142 0.00042 0.00210
O20 0.00883 -0.00471 -0.00182
O21 0.00060 -0.00026 -0.00032
O22 -0.00115 -0.00096 -0.00107
O23 0.00090 0.00070 -0.00123
O24 0.01639 -0.01945 -0.02190
O25 0.00513 -0.00128 -0.00028
O26 0.00098 -0.00065 0.00100
O27 0.00058 0.00040 -0.00175
O28 0.00096 0.00085 0.00096
O29 -0.00016 0.00062 0.00022
O30 0.02671 -0.03783 -0.00569
O31 0.00459 -0.00109 0.00431
O32 -0.02232 0.01092 0.00790
O33 -0.01843 -0.00050 0.01644
O34 0.00011 0.00080 0.00136
O35 -0.00036 -0.00162 0.00214
O36 -0.00058 0.00112 0.00095
K1 0.00048 -0.00359 0.00072
K2 -0.00475 0.00044 0.00068
K3 0.00083 0.00037 -0.00060
K4 0.00017 0.00092 -0.00174
Rb1 0.00889 0.00856 -0.00579
Rb2 0.00214 -0.00224 -0.00226
Rb3 0.00009 0.00195 -0.00156
Rb4 -0.00138 0.00263 0.00151
Ta1 -0.01987 -0.01622 -0.01050
Ta2 -0.02829 0.00094 0.02232
Ta3 -0.01166 -0.01587 -0.00612
Ta4 -0.02407 0.00565 0.01143
Ta5 0.06979 -0.01367 0.05124
Ta6 0.01551 -0.00380 0.01755
Ta7 -0.00428 0.00232 -0.00178
Ta8 0.00175 -0.00188 0.00070
Ta9 -0.00236 -0.00003 -0.00231
Ta10 0.00396 -0.00234 -0.00596
Ta11 0.05994 -0.01701 0.03378
Ta12 0.00992 -0.00147 -0.00679
Au1 -0.00024 -0.00024 -0.00014
Au2 0.00020 0.00060 -0.00057
Au3 -0.00014 0.00024 -0.00039
Au4 0.00002 0.00047 -0.00069

O7 moved by -0.01500 0.00000 0.00000; energy -211735.228888
O1 0.01720 -0.00336 0.00807
O2 -0.00033 -0.00381 0.00159
O3 0.00164 -0.00104 -0.00453
O4 -0.03892 -0.01010 -0.02818
O5 0.00333 -0.00219 0.00264
O6 0.00168 -0.00549 0.00069
O7 0.23509 -0.03466 0.13298
O8 0.00021 0.00020 -0.00035
O9 -0.00993 -0.00229 0.00782
O10 -0.01117 -0.00758 -0.00254
O11 -0.00222 0.00497 0.00019
O12 0.00169 0.00005 0.00330
O13 -0.00293 -0.00147 -0.00439
O14 -0.01884 0.01792 -0.01617
O15 -0.04877 -0.02026 0.02491
O16 -0.03264 -0.03700 -0.02616
O17 0.00261 0.00364 0.00471
O18 0.00124 -0.00055 -0.00113
O19 -0.00303 0.00091 -0.00218
O20 -0.00902 0.00448 0.00252
O21 0.00097 -0.00035 -0.00189
O22 0.00360 0.00184 0.00163
O23 -0.00190 0.00036 -0.00031
O24 -0.01475 0.02024 0.02165
O25 -0.00452 0.00141 0.00218
O26 -0.00030 0.00081 -0.00135
O27 0.00106 -0.00062 0.00146
O28 -0.00112 0.00015 -0.00078
O29 -0.00085 0.00041 -0.00184
O30 -0.02777 0.03719 0.00716
O31 -0.00354 0.00008 -0.00267
O32 0.02386 -0.01028 -0.00917
O33 0.01669 0.00087 -0.01632
O34 0.00005 -0.00180 -0.00157
O35 -0.00031 0.00147 -0.00181
O36 -0.00002 -0.00124 -0.00281
K1 -0.00043 0.00217 -0.00088
K2 0.00470 0.00098 -0.00050
K3 -0.00048 -0.00043 0.00107
K4 -0.00052 -0.00087 0.00128
Rb1 -0.00941 -0.00789 0.00559
Rb2 -0.00231 0.00279 0.00170
Rb3 0.00012 -0.00250 0.00217
Rb4 0.00208 -0.00291 -0.00164
Ta1 0.01870 0.01677 0.00640
Ta2 0.02480 0.00119 -0.02465
Ta3 0.01533 0.01385 0.00830
Ta4 0.02429 -0.00549 -0.01095
Ta5 -0.07357 0.01163 -0.05795
Ta6 -0.02042 0.00125 -0.01741
Ta7 0.00127 -0.00165 0.00132
Ta8 -0.00063 0.00108 0.00336
Ta9 0.00316 -0.00177 0.00171
Ta10 -0.00096 0.00167 0.00642
Ta11 -0.05307 0.01498 -0.03200
Ta12 -0.01084 0.00328 0.00752
Au1 -0.00006 0.00025 -0.00003
Au2 0.00010 -0.00060 0.00075
Au3 0.00032 -0.00014 0.00079
Au4 -0.00020 -0.00057 0.00029

O7 moved by -0.00714 0.01319 0.00000; energy -211735.228546
O1 0.00563 0.04160 0.03117
O2 0.00259 -0.00340 0.00408
O3 0.00119 -0.00093 -0.00187
O4 -0.02811 -0.02301 -0.01932
O5 0.00354 -0.00103 0.00128
O6 0.00205 0.00055 -0.00159
O7 0.13921 -0.23999 0.05318
O8 0.00024 0.00130 0.00239
O9 -0.00856 -0.00159 0.00690
O10 -0.00811 -0.00524 -0.00203
O11 -0.00590 0.01264 -0.00116
O12 0.00068 -0.00262 0.00248
O13 -0.00250 -0.00038 -0.00229
O14 -0.01900 -0.00175 -0.01864
O15 -0.01849 -0.01304 0.01361
O16 -0.01852 -0.02088 -0.01611
O17 -0.00146 0.00369 0.00413
O18 0.00180 -0.00125 -0.00121
O19 -0.00244 0.00105 -0.00127
O20 -0.00499 0.00142 0.00162
O21 0.00117 -0.00010 -0.00161
O22 0.00555 0.00496 0.00529
O23 0.00026 0.00230 -0.00243
O24 -0.01581 0.01087 0.01982
O25 -0.00249 0.00025 0.00147
O26 -0.00036 0.00069 -0.00090
O27 -0.00207 -0.00084 0.00548
O28 -0.00093 0.00054 0.00021
O29 -0.00023 0.00080 -0.00165
O30 -0.02924 0.04654 0.00864
O31 -0.00184 -0.00002 -0.00115
O32 0.01519 -0.01581 -0.00559
O33 0.01685 0.00327 -0.02883
O34 -0.00092 -0.00366 -0.00161
O35 -0.00023 0.00196 -0.00249
O36 0.00013 -0.00013 -0.00215
K1 -0.00212 -0.00115 -0.00055
K2 0.00273 0.00188 -0.00043
K3 -0.00025 0.00030 0.00169
K4 -0.00021 -0.00166 0.00153
Rb1 0.00121 0.00408 -0.00412
Rb2 -0.00377 0.00879 0.00633
Rb3 0.00061 -0.00240 0.00192
Rb4 0.00167 -0.00416 -0.00099
Ta1 0.00952 0.01444 0.00192
Ta2 0.01367 0.00425 -0.01251
Ta3 0.01080 0.00530 0.00450
Ta4 0.02903 -0.01009 -0.01122
Ta5 0.01096 0.07050 0.03183
Ta6 -0.00520 0.00561 -0.03084
Ta7 0.00086 -0.00015 0.00002
Ta8 -0.00372 -0.00412 0.00391
Ta9 0.00472 -0.00286 -0.00202
Ta10 0.00007 0.00184 0.00255
Ta11 -0.08109 0.10596 -0.05481
Ta12 -0.01289 0.00687 0.01185
Au1 -0.00042 -0.00062 0.00017
Au2 0.00004 -0.00047 0.00059
Au3 0.00029 -0.00005 0.00074
Au4 -0.00036 -0.00083 0.00014

O7 moved by 0.00714 -0.01319 0.00000; energy -211735.228460
O1 -0.00743 -0.04374 -0.03191
O2 -0.00162 0.00241 -0.00259
O3 -0.00279 0.00156 0.00417
O4 0.02616 0.02280 0.01915
O5 -0.00198 -0.00028 -0.00126
O6 -0.00190 -0.00027 0.00092
O7 -0.15082 0.25200 -0.05931
O8 -0.00056 -0.00032 -0.00262
O9 0.00629 0.00142 -0.00685
O10 0.00869 0.00538 0.00237
O11 0.00675 -0.01304 0.00045
O12 0.00144 0.00213 -0.00285
O13 0.00040 0.00088 0.00269
O14 0.01809 0.00173 0.01903
O15 0.02160 0.01341 -0.01414
O16 0.01849 0.02146 0.01617
O17 0.00303 -0.00350 -0.00529
O18 -0.00149 0.00029 0.00149
O19 0.00088 0.00027 0.00126
O20 0.00489 -0.00174 -0.00096
O21 0.00038 -0.00052 -0.00060
O22 -0.00316 -0.00411 -0.00483
O23 -0.00125 -0.00126 0.00089
O24 0.01754 -0.00983 -0.02033
O25 0.00315 -0.00016 0.00036
O26 0.00105 -0.00054 0.00057
O27 0.00374 0.00065 -0.00583
O28 0.00077 0.00046 0.00000
O29 -0.00077 0.00022 0.00006
O30 0.02857 -0.04838 -0.00742
O31 0.00289 -0.00102 0.00282
O32 -0.01415 0.01685 0.00465
O33 -0.01896 -0.00296 0.02958
O34 0.00111 0.00270 0.00145
O35 -0.00044 -0.00216 0.00289
O36 -0.00073 0.00003 0.00034
K1 0.00220 -0.00030 0.00040
K2 -0.00284 -0.00046 0.00060
K3 0.00062 -0.00035 -0.00126
K4 -0.00013 0.00173 -0.00204
Rb1 -0.00172 -0.00374 0.00419
Rb2 0.00350 -0.00783 -0.00635
Rb3 -0.00040 0.00189 -0.00134
Rb4 -0.00098 0.00396 0.00089
Ta1 -0.01087 -0.01386 -0.00606
Ta2 -0.01766 -0.00215 0.01072
Ta3 -0.00743 -0.00761 -0.00250
Ta4 -0.02936 0.01016 0.01204
Ta5 -0.01144 -0.07055 -0.03254
Ta6 0.00028 -0.00862 0.03156
Ta7 -0.00385 0.00086 -0.00049
Ta8 0.00490 0.00333 0.00010
Ta9 -0.00396 0.00107 0.00134
Ta10 0.00290 -0.00253 -0.00222
Ta11 0.09564 -0.11472 0.06146
Ta12 0.01226 -0.00510 -0.01137
Au1 0.00012 0.00061 -0.00035
Au2 0.00026 0.00048 -0.00042
Au3 -0.00012 0.00015 -0.00034
Au4 0.00019 0.00076 -0.00055

O7 moved by -0.00004 -0.00355 0.01457; energy -211735.228994
O1 -0.00680 0.00361 -0.02043
O2 -0.00005 0.00295 -0.00319
O3 -0.00248 0.00137 0.00675
O4 0.03166 0.01109 0.01540
O5 -0.00284 -0.00156 -0.00107
O6 -0.00182 0.00127 0.00173
O7 -0.13477 0.05693 -0.21290
O8 -0.00048 0.00096 0.00282
O9 0.00567 0.00190 -0.00747
O10 0.00320 0.00077 -0.00082
O11 0.00332 -0.00413 -0.00370
O12 -0.00204 -0.00001 0.00028
O13 0.00077 0.00186 0.00624
O14 0.02060 -0.01482 0.01086
O15 0.00867 0.00392 -0.02053
O16 0.02871 0.03562 0.02939
O17 -0.00341 0.00206 -0.00715
O18 -0.00261 -0.00009 0.00359
O19 0.00136 -0.00043 0.00343
O20 0.00442 -0.00120 -0.00176
O21 -0.00194 -0.00021 0.00375
O22 0.00140 0.00332 0.00070
O23 -0.00084 -0.00057 0.00097
O24 0.00249 0.00160 -0.01627
O25 0.00211 -0.00049 0.00132
O26 0.00104 -0.00130 0.00219
O27 -0.00242 0.00154 0.00237
O28 0.00125 0.00205 0.00248
O29 0.00143 -0.00032 0.00312
O30 0.02116 -0.03780 -0.00310
O31 0.00295 -0.00107 0.00376
O32 -0.01636 0.02952 0.03116
O33 -0.01467 -0.01832 0.03820
O34 0.00246 0.00329 0.00440
O35 0.00029 -0.00525 0.00612
O36 -0.00036 0.00058 0.00302
K1 0.00064 -0.00076 0.00214
K2 -0.00215 0.00008 0.00112
K3 0.00093 0.00065 -0.00319
K4 -0.00017 0.00161 -0.00175
Rb1 -0.00724 -0.00946 0.01021
Rb2 -0.00174 0.00711 0.00903
Rb3 -0.00023 0.00175 -0.00241
Rb4 -0.00050 0.00181 0.00256
Ta1 -0.01387 -0.01488 -0.00711
Ta2 -0.00725 0.00255 0.00835
Ta3 -0.01267 -0.01251 -0.00860
Ta4 -0.01479 0.00326 0.01980
Ta5 0.04585 -0.01784 0.07420
Ta6 0.01275 -0.02338 0.01373
Ta7 -0.00048 0.00025 -0.00716
Ta8 0.00157 -0.00220 -0.00610
Ta9 -0.00008 -0.00124 -0.00809
Ta10 0.00022 -0.00246 -0.01072
Ta11 0.03063 -0.01628 0.05402
Ta12 0.01635 -0.00094 -0.02232
Au1 0.00011 0.00060 -0.00056
Au2 0.00067 0.00129 -0.00093
Au3 0.00005 0.00073 -0.00054
Au4 0.00031 0.00164 -0.00130

O7 moved by 0.00004 0.00355 -0.01457; energy -211735.228967
O1 0.00536 -0.00422 0.02075
O2 0.00101 -0.00397 0.00470
O3 0.00092 -0.00075 -0.00453
O4 -0.03369 -0.01181 -0.01584
O5 0.00440 0.00023 0.00109
O6 0.00201 -0.00103 -0.00240
O7 0.13516 -0.05249 0.21735
O8 0.00014 0.00000 -0.00310
O9 -0.00816 -0.00213 0.00774
O10 -0.00280 -0.00076 0.00111
O11 -0.00255 0.00379 0.00301
O12 0.00417 -0.00045 -0.00066
O13 -0.00290 -0.00138 -0.00591
O14 -0.02175 0.01541 -0.01031
O15 -0.00600 -0.00364 0.02036
O16 -0.02926 -0.03585 -0.03011
O17 0.00503 -0.00187 0.00619
O18 0.00293 -0.00087 -0.00333
O19 -0.00296 0.00176 -0.00349
O20 -0.00457 0.00092 0.00243
O21 0.00350 -0.00040 -0.00598
O22 0.00104 -0.00248 -0.00014
O23 -0.00016 0.00161 -0.00250
O24 -0.00123 -0.00031 0.01636
O25 -0.00149 0.00060 0.00051
O26 -0.00036 0.00146 -0.00255
O27 0.00410 -0.00178 -0.00267
O28 -0.00142 -0.00106 -0.00229
O29 -0.00244 0.00135 -0.00474
O30 -0.02243 0.03712 0.00478
O31 -0.00194 0.00004 -0.00215
O32 0.01800 -0.02955 -0.03342
O33 0.01284 0.01805 -0.03723
O34 -0.00227 -0.00425 -0.00458
O35 -0.00097 0.00504 -0.00572
O36 -0.00026 -0.00070 -0.00486
K1 -0.00058 -0.00068 -0.00230
K2 0.00210 0.00135 -0.00097
K3 -0.00060 -0.00072 0.00366
K4 -0.00019 -0.00154 0.00130
Rb1 0.00698 0.01024 -0.01032
Rb2 0.00145 -0.00621 -0.00937
Rb3 0.00045 -0.00231 0.00301
Rb4 0.00119 -0.00208 -0.00270
Ta1 0.01270 0.01558 0.00307
Ta2 0.00356 -0.00042 -0.01033
Ta3 0.01635 0.01046 0.01068
Ta4 0.01497 -0.00323 -0.01933
Ta5 -0.05112 0.01568 -0.07786
Ta6 -0.01796 0.02104 -0.01386
Ta7 -0.00249 0.00042 0.00675
Ta8 -0.00044 0.00143 0.01014
Ta9 0.00086 -0.00055 0.00748
Ta10 0.00275 0.00177 0.01117
Ta11 -0.02288 0.01570 -0.05433
Ta12 -0.01699 0.00268 0.02283
Au1 -0.00041 -0.00060 0.00039
Au2 -0.00036 -0.00129 0.00111
Au3 0.00012 -0.00064 0.00096
Au4 -0.00048 -0.00171 0.00090

O8 moved by 0.01500 0.00000 0.00000; energy -211735.229333
O1 0.00155 -0.00150 -0.00434
O2 0.00092 0.00020 -0.00106
O3 0.02213 -0.01757 -0.01338
O4 -0.00300 -0.00382 -0.00313
O5 -0.00719 0.00257 -0.00080
O6 -0.00197 0.00135 0.00212
O7 -0.00120 0.00017 0.00025
O8 -0.17406 0.01749 0.06088
O9 -0.00317 -0.00011 0.00044
O10 -0.00103 -0.00062 -0.00082
O11 -0.00041 0.00006 -0.00068
O12 -0.00051 0.00400 0.00123
O13 -0.01713 0.01101 -0.01250
O14 -0.00006 0.00006 0.00021
O15 0.00222 0.00041 -0.00122
O16 -0.00114 0.00018 0.00029
O17 -0.00024 0.00137 -0.00303
O18 -0.00181 0.00214 0.00075
O19 -0.01175 -0.00289 -0.00637
O20 0.00165 -0.00094 -0.00036
O21 0.00752 0.00110 -0.00563
O22 0.00720 0.00564 0.00261
O23 0.00049 -0.00121 0.00115
O24 0.00065 -0.00022 -0.00277
O25 0.00176 -0.00025 0.00307
O26 0.01364 -0.02166 -0.00165
O27 0.03045 -0.00420 -0.04000
O28 0.03336 0.02472 0.00024
O29 0.01759 -0.00738 0.01678
O30 -0.00041 -0.00099 0.00049
O31 0.00613 -0.00093 0.00408
O32 0.00340 -0.00143 -0.00154
O33 0.00057 -0.00036 -0.00247
O34 -0.01335 -0.00896 -0.00574
O35 0.00087 0.00150 -0.00033
O36 0.00983 -0.00242 0.01697
K1 -0.00011 -0.00118 0.00074
K2 0.00030 0.00143 0.00070
K3 -0.00121 0.00232 -0.00005
K4 -0.00286 0.00076 -0.00128
Rb1 0.00017 0.00050 0.00008
Rb2 0.00214 0.00086 0.00253
Rb3 0.00002 -0.00177 0.00082
Rb4 -0.00023 -0.00051 0.00008
Ta1 -0.01241 0.00291 0.00913
Ta2 -0.00002 -0.00065 -0.00049
Ta3 0.01540 -0.00450 -0.00270
Ta4 0.00256 0.00038 0.00291
Ta5 -0.00217 0.00018 0.00070
Ta6 -0.01510 -0.00390 0.01343
Ta7 -0.01762 -0.01485 -0.00840
Ta8 -0.01134 -0.00201 -0.00426
Ta9 0.02974 -0.00836 0.01351
Ta10 0.03134 -0.01624 -0.01200
Ta11 0.00329 0.00432 0.00514
Ta12 0.00377 0.00090 0.00261
Au1 0.04566 0.03713 -0.02762
Au2 0.00141 0.00212 0.00013
Au3 0.00199 0.00455 -0.00181
Au4 0.00180 -0.00092 0.00236

O8 moved by -0.01500 0.00000 0.00000; energy -211735.229325
O1 -0.00296 0.00035 0.00439
O2 0.00003 -0.00119 0.00256
O3 -0.02324 0.01770 0.01529
O4 0.00054 0.00295 0.00259
O5 0.00871 -0.00372 0.00071
O6 0.00215 -0.00111 -0.00281
O7 -0.00043 -0.00032 0.00078
O8 0.17624 -0.01812 -0.06468
O9 0.00076 -0.00011 -0.00024
O10 0.00143 0.00061 0.00113
O11 0.00120 -0.00040 0.00002
O12 0.00268 -0.00451 -0.00159
O13 0.01533 -0.01047 0.01282
O14 -0.00071 0.00025 0.00049
O15 0.00020 -0.00020 0.00103
O16 0.00074 -0.00019 -0.00060
O17 0.00189 -0.00121 0.00206
O18 0.00217 -0.00318 -0.00049
O19 0.01029 0.00421 0.00623
O20 -0.00182 0.00066 0.00103
O21 -0.00606 -0.00174 0.00349
O22 -0.00483 -0.00484 -0.00212
O23 -0.00149 0.00223 -0.00270
O24 0.00072 0.00139 0.00280
O25 -0.00115 0.00031 -0.00126
O26 -0.01337 0.02256 0.00132
O27 -0.02940 0.00403 0.04028
O28 -0.03438 -0.02433 0.00001
O29 -0.01875 0.00851 -0.01880
O30 -0.00089 0.00041 0.00096
O31 -0.00515 -0.00009 -0.00249
O32 -0.00213 0.00204 0.00011
O33 -0.00228 0.00057 0.00282
O34 0.01346 0.00797 0.00546
O35 -0.00156 -0.00169 0.00068
O36 -0.01022 0.00222 -0.01857
K1 0.00019 -0.00024 -0.00093
K2 -0.00038 0.00000 -0.00054
K3 0.00157 -0.00241 0.00052
K4 0.00254 -0.00072 0.00084
Rb1 -0.00085 -0.00026 0.00005
Rb2 -0.00232 -0.00035 -0.00315
Rb3 0.00020 0.00126 -0.00024
Rb4 0.00091 0.00026 -0.00021
Ta1 0.01125 -0.00216 -0.01304
Ta2 -0.00363 0.00283 -0.00163
Ta3 -0.01178 0.00237 0.00486
Ta4 -0.00252 -0.00033 -0.00245
Ta5 0.00209 -0.00022 -0.00123
Ta6 0.01005 0.00134 -0.01327
Ta7 0.01486 0.01581 0.00807
Ta8 0.01269 0.00136 0.00834
Ta9 -0.03156 0.00766 -0.01101
Ta10 -0.02828 0.01446 0.01357
Ta11 0.00192 -0.00175 -0.00550
Ta12 -0.00455 0.00100 -0.00199
Au1 -0.04526 -0.03562 0.02666
Au2 -0.00112 -0.00211 0.00005
Au3 -0.00184 -0.00457 0.00224
Au4 -0.00196 0.00081 -0.00274

O8 moved by -0.00714 0.01319 0.00000; energy -211735.228861
O1 -0.00211 0.00022 0.00311
O2 0.00100 -0.00398 0.00297
O3 -0.03677 0.01624 0.02675
O4 0.00036 0.00403 0.00298
O5 0.00946 -0.00067 0.00027
O6 0.00195 -0.00482 -0.00330
O7 -0.00039 0.00076 0.00131
O8 0.09667 -0.21671 0.02798
O9 0.00044 -0.00193 -0.00112
O10 0.00059 0.00117 -0.00051
O11 0.00058 -0.00135 -0.00051
O12 0.00406 0.00026 0.00064
O13 0.01299 -0.00948 -0.02742
O14 -0.00038 0.00069 0.00044
O15 0.00132 0.00063 -0.00067
O16 -0.00053 -0.00286 -0.00063
O17 0.00138 -0.00126 0.00088
O18 0.00343 0.00121 -0.00109
O19 0.00825 0.00290 0.02181
O20 -0.00359 0.00312 0.00123
O21 -0.00613 -0.00083 0.00354
O22 -0.00624 -0.00791 -0.00273
O23 -0.00331 0.00332 -0.00397
O24 0.00040 0.00121 0.00234
O25 -0.00038 0.00370 -0.00043
O26 -0.01821 0.01606 0.00769
O27 -0.02193 0.00628 0.03395
O28 -0.01215 -0.01719 -0.00327
O29 -0.03461 0.02302 -0.04361
O30 -0.00123 0.00065 0.00032
O31 -0.00456 -0.00007 -0.00123
O32 -0.00144 0.00178 0.00060
O33 -0.00075 0.00209 0.00280
O34 0.02091 0.03254 0.00971
O35 -0.00027 0.00448 -0.00107
O36 -0.01077 -0.00775 -0.01329
K1 -0.00030 -0.00022 0.00069
K2 -0.00001 -0.00031 -0.00109
K3 0.00152 -0.00432 -0.00006
K4 0.00202 0.00003 0.00108
Rb1 -0.00080 -0.00045 0.00072
Rb2 -0.00032 0.00399 0.00173
Rb3 -0.00100 -0.00029 0.00057
Rb4 0.00078 0.00017 0.00002
Ta1 0.01548 -0.00210 -0.01979
Ta2 -0.00134 -0.00502 0.00235
Ta3 -0.00521 0.01927 0.00382
Ta4 -0.00100 0.00031 0.00058
Ta5 0.00054 -0.00075 -0.00107
Ta6 0.00886 0.00316 -0.01117
Ta7 0.00720 0.00447 0.00209
Ta8 0.02106 0.01042 0.01392
Ta9 -0.02013 0.03140 -0.02239
Ta10 -0.01830 0.05579 0.01790
Ta11 0.00222 -0.00305 -0.00446
Ta12 -0.01810 -0.01865 -0.00960
Au1 0.01182 0.05741 -0.02631
Au2 -0.00097 -0.00124 0.00237
Au3 -0.00380 -0.00236 0.00282
Au4 0.00179 0.00276 -0.00123

O8 moved by 0.00714 -0.01319 0.00000; energy -211735.228801
O1 0.00075 -0.00138 -0.00314
O2 -0.00007 0.00308 -0.00150
O3 0.03647 -0.01611 -0.02547
O4 -0.00283 -0.00496 -0.00357
O5 -0.00768 -0.00071 -0.00038
O6 -0.00179 0.00517 0.00264
O7 -0.00125 -0.00089 -0.00027
O8 -0.10135 0.22545 -0.03305
O9 -0.00289 0.00172 0.00136
O10 -0.00018 -0.00118 0.00083
O11 0.00021 0.00100 -0.00013
O12 -0.00193 -0.00076 -0.00101
O13 -0.01521 0.01028 0.02812
O14 -0.00038 -0.00039 0.00026
O15 0.00110 -0.00042 0.00048
O16 0.00016 0.00289 0.00034
O17 0.00026 0.00144 -0.00188
O18 -0.00314 -0.00223 0.00136
O19 -0.00974 -0.00153 -0.02180
O20 0.00350 -0.00346 -0.00057
O21 0.00782 0.00024 -0.00585
O22 0.00876 0.00889 0.00328
O23 0.00238 -0.00231 0.00248
O24 0.00098 -0.00005 -0.00234
O25 0.00104 -0.00362 0.00226
O26 0.01816 -0.01519 -0.00785
O27 0.02367 -0.00626 -0.03449
O28 0.01220 0.01822 0.00337
O29 0.03451 -0.02278 0.04307
O30 -0.00006 -0.00125 0.00113
O31 0.00566 -0.00096 0.00288
O32 0.00273 -0.00121 -0.00204
O33 -0.00093 -0.00191 -0.00252
O34 -0.02128 -0.03432 -0.01019
O35 -0.00043 -0.00477 0.00146
O36 0.01023 0.00788 0.01147
K1 0.00038 -0.00121 -0.00090
K2 -0.00007 0.00174 0.00126
K3 -0.00115 0.00431 0.00052
K4 -0.00236 0.00005 -0.00154
Rb1 0.00013 0.00070 -0.00063
Rb2 0.00010 -0.00351 -0.00233
Rb3 0.00124 -0.00024 0.00001
Rb4 -0.00011 -0.00042 -0.00016
Ta1 -0.01693 0.00284 0.01621
Ta2 -0.00235 0.00727 -0.00451
Ta3 0.00882 -0.02156 -0.00166
Ta4 0.00107 -0.00023 -0.00013
Ta5 -0.00065 0.00072 0.00053
Ta6 -0.01408 -0.00575 0.01151
Ta7 -0.01035 -0.00383 -0.00253
Ta8 -0.02024 -0.01149 -0.01005
Ta9 0.01925 -0.03368 0.02366
Ta10 0.02501 -0.06478 -0.01403
Ta11 0.00301 0.00567 0.00420
Ta12 0.01768 0.02088 0.01043
Au1 -0.01103 -0.05583 0.02519
Au2 0.00126 0.00125 -0.00220
Au3 0.00396 0.00237 -0.00241
Au4 -0.00201 -0.00288 0.00081

O8 moved by -0.00004 -0.00355 0.01457; energy -211735.228904
O1 -0.00180 0.00064 0.00392
O2 -0.00133 0.00140 0.00143
O3 -0.00121 0.00906 -0.01104
O4 -0.00069 0.00074 0.00067
O5 -0.00334 -0.00799 -0.00668
O6 0.00263 -0.00004 0.00164
O7 -0.00067 0.00251 0.00398
O8 0.05666 0.12357 -0.20839
O9 -0.00386 0.00023 0.00701
O10 0.00173 0.00019 0.00286
O11 0.00167 -0.00356 0.00332
O12 0.00174 -0.00282 -0.00349
O13 -0.00484 -0.01945 0.05600
O14 -0.00033 0.00018 0.00143
O15 -0.00038 -0.00023 0.00312
O16 0.00431 0.00515 0.00300
O17 0.00200 -0.00054 0.00271
O18 0.00014 -0.00231 -0.00154
O19 0.00331 0.01346 0.01171
O20 0.00071 -0.00134 0.00088
O21 0.00314 -0.00091 -0.00454
O22 0.00225 0.00201 0.00098
O23 0.00080 -0.00119 0.00080
O24 0.00062 0.00109 0.00333
O25 -0.00016 -0.00164 -0.00017
O26 0.00227 0.00716 -0.01340
O27 -0.01301 0.00219 0.02228
O28 -0.01230 -0.00654 -0.00693
O29 0.00947 -0.00707 0.01529
O30 -0.00078 -0.00040 0.00233
O31 -0.00077 -0.00023 -0.00136
O32 -0.00085 0.00147 0.00022
O33 -0.00226 -0.00043 0.00056
O34 -0.00879 -0.01318 -0.00884
O35 -0.00183 -0.00166 -0.00104
O36 0.01127 0.00270 0.00305
K1 0.00063 -0.00028 -0.00264
K2 -0.00033 0.00022 -0.00089
K3 0.00054 0.00067 0.00123
K4 -0.00057 0.00017 0.00009
Rb1 0.00014 0.00053 -0.00193
Rb2 0.00247 0.00298 0.00878
Rb3 0.00137 0.00149 -0.00030
Rb4 0.00019 0.00017 -0.00119
Ta1 0.00090 -0.00106 -0.00067
Ta2 -0.00518 0.00650 -0.00679
Ta3 -0.01098 -0.01197 -0.01203
Ta4 -0.00113 0.00264 -0.00892
Ta5 -0.00121 -0.00233 -0.00644
Ta6 0.00254 -0.00243 -0.00947
Ta7 0.00140 0.00611 0.00908
Ta8 -0.00742 -0.00139 0.00067
Ta9 -0.02286 -0.01097 0.04695
Ta10 0.01290 -0.04615 0.04079
Ta11 0.00308 -0.00121 -0.00480
Ta12 0.00976 0.01176 0.00977
Au1 -0.02849 -0.04854 0.05058
Au2 -0.00161 -0.00360 0.00155
Au3 0.00095 -0.00179 0.00017
Au4 -0.00261 -0.00373 0.00136

O8 moved by 0.00004 0.00355 -0.01457; energy -211735.228918
O1 0.00044 -0.00182 -0.00393
O2 0.00232 -0.00246 0.00013
O3 -0.00035 -0.00838 0.01328
O4 -0.00173 -0.00158 -0.00117
O5 0.00527 0.00728 0.00670
O6 -0.00238 0.00028 -0.00234
O7 -0.00094 -0.00273 -0.00298
O8 -0.05792 -0.12396 0.20633
O9 0.00142 -0.00043 -0.00677
O10 -0.00134 -0.00017 -0.00255
O11 -0.00091 0.00326 -0.00402
O12 0.00039 0.00242 0.00322
O13 0.00251 0.01906 -0.05370
O14 -0.00043 0.00012 -0.00074
O15 0.00280 0.00046 -0.00333
O16 -0.00467 -0.00512 -0.00328
O17 -0.00040 0.00074 -0.00373
O18 0.00019 0.00137 0.00181
O19 -0.00488 -0.01194 -0.01159
O20 -0.00093 0.00111 -0.00017
O21 -0.00156 0.00030 0.00230
O22 0.00016 -0.00118 -0.00048
O23 -0.00180 0.00224 -0.00237
O24 0.00074 0.00008 -0.00334
O25 0.00076 0.00177 0.00204
O26 -0.00157 -0.00692 0.01297
O27 0.01478 -0.00248 -0.02252
O28 0.01229 0.00761 0.00701
O29 -0.01070 0.00820 -0.01696
O30 -0.00054 -0.00017 -0.00088
O31 0.00179 -0.00080 0.00300
O32 0.00219 -0.00090 -0.00169
O33 0.00059 0.00065 -0.00021
O34 0.00900 0.01245 0.00863
O35 0.00118 0.00150 0.00143
O36 -0.01175 -0.00284 -0.00487
K1 -0.00056 -0.00114 0.00249
K2 0.00026 0.00120 0.00106
K3 -0.00019 -0.00073 -0.00075
K4 0.00022 -0.00010 -0.00057
Rb1 -0.00083 -0.00028 0.00206
Rb2 -0.00289 -0.00278 -0.01001
Rb3 -0.00114 -0.00201 0.00090
Rb4 0.00050 -0.00042 0.00107
Ta1 -0.00200 0.00182 -0.00350
Ta2 0.00167 -0.00451 0.00471
Ta3 0.01440 0.00971 0.01415
Ta4 0.00128 -0.00263 0.00940
Ta5 0.00108 0.00232 0.00595
Ta6 -0.00771 -0.00016 0.00987
Ta7 -0.00441 -0.00552 -0.00959
Ta8 0.00860 0.00068 0.00350
Ta9 0.02052 0.01033 -0.04573
Ta10 -0.00810 0.04245 -0.03992
Ta11 0.00208 0.00379 0.00446
Ta12 -0.01073 -0.01013 -0.00933
Au1 0.03039 0.05203 -0.05242
Au2 0.00190 0.00358 -0.00140
Au3 -0.00074 0.00185 0.00023
Au4 0.00238 0.00363 -0.00184

O9 moved by 0.01500 0.00000 0.00000; energy -211735.228517
O1 0.00795 -0.00292 0.00190
O2 0.00053 -0.00092 0.00009
O3 0.00186 -0.00076 -0.00606
O4 -0.00407 -0.00622 -0.00436
O5 -0.00041 0.00047 -0.00216
O6 0.03112 -0.03251 -0.00796
O7 0.00790 -0.00382 0.00675
O8 -0.00214 0.00131 -0.00263
O9 -0.28283 -0.03162 0.23957
O10 -0.01634 -0.01430 -0.01566
O11 -0.01201 0.02122 -0.00720
O12 0.00028 -0.00068 -0.00352
O13 -0.01246 -0.00251 -0.00451
O14 0.00013 0.00451 0.00219
O15 -0.00203 0.00046 0.00700
O16 0.04574 0.03798 0.00733
O17 0.04975 0.00392 0.00808
O18 0.00118 0.00018 -0.00134
O19 -0.01614 0.00931 -0.00918
O20 0.00055 -0.00144 -0.00113
O21 0.00604 -0.00038 -0.00726
O22 0.01433 0.00886 0.00728
O23 0.00233 -0.00411 0.00289
O24 0.02289 -0.01039 -0.00534
O25 0.00020 -0.00047 -0.00149
O26 -0.00096 0.00064 -0.00143
O27 -0.00252 -0.00146 0.01116
O28 -0.00141 -0.00016 -0.00065
O29 -0.00169 -0.00220 -0.00364
O30 0.02985 -0.01547 -0.01657
O31 -0.00041 -0.00009 -0.00205
O32 0.01101 -0.00539 0.00035
O33 0.00613 -0.00138 -0.00799
O34 -0.00327 -0.00420 -0.00319
O35 -0.00042 0.00319 -0.00240
O36 0.01926 -0.01312 -0.03082
K1 -0.00015 0.00043 -0.00453
K2 0.00398 0.00171 -0.00287
K3 0.00001 0.00064 0.00000
K4 -0.00121 -0.00068 0.00216
Rb1 0.00184 0.00165 -0.00238
Rb2 0.00020 -0.00109 0.00208
Rb3 -0.00032 -0.00287 -0.00282
Rb4 -0.00211 -0.00248 -0.00040
Ta1 -0.00054 0.00476 0.00605
Ta2 0.01036 0.00938 0.00388
Ta3 0.13660 0.00718 -0.12948
Ta4 0.02767 0.01995 -0.01950
Ta5 -0.02500 -0.01553 -0.02385
Ta6 -0.03270 0.01637 -0.02280
Ta7 -0.00303 0.00022 0.00597
Ta8 -0.02134 0.00685 0.00840
Ta9 0.01500 -0.00073 -0.00198
Ta10 0.00967 0.00744 0.01334
Ta11 -0.01422 0.01913 0.00886
Ta12 -0.00160 0.00088 0.00888
Au1 -0.00039 -0.00102 0.00072
Au2 -0.00047 -0.00213 0.00147
Au3 -0.00004 -0.00029 0.00086
Au4 -0.00209 -0.00526 0.00191

O9 moved by -0.01500 0.00000 0.00000; energy -211735.228573
O1 -0.00937 0.00179 -0.00187
O2 0.00046 -0.00012 0.00146
O3 -0.00345 0.00137 0.00833
O4 0.00168 0.00541 0.00388
O5 0.00201 -0.00181 0.00222
O6 -0.03070 0.03238 0.00716
O7 -0.00951 0.00365 -0.00571
O8 0.00180 -0.00034 0.00241
O9 0.27659 0.03309 -0.23243
O10 0.01687 0.01439 0.01590
O11 0.01314 -0.02180 0.00640
O12 0.00186 0.00021 0.00320
O13 0.01024 0.00304 0.00515
O14 -0.00093 -0.00417 -0.00151
O15 0.00441 -0.00026 -0.00720
O16 -0.04554 -0.03746 -0.00774
O17 -0.04930 -0.00408 -0.00924
O18 -0.00084 -0.00116 0.00160
O19 0.01442 -0.00803 0.00938
O20 -0.00074 0.00117 0.00180
O21 -0.00446 -0.00024 0.00499
O22 -0.01198 -0.00806 -0.00683
O23 -0.00331 0.00510 -0.00441
O24 -0.02178 0.01177 0.00548
O25 0.00041 0.00058 0.00334
O26 0.00166 -0.00048 0.00109
O27 0.00428 0.00126 -0.01163
O28 0.00126 0.00117 0.00085
O29 0.00065 0.00324 0.00200
O30 -0.03136 0.01487 0.01807
O31 0.00143 -0.00095 0.00368
O32 -0.00968 0.00602 -0.00181
O33 -0.00784 0.00158 0.00837
O34 0.00345 0.00323 0.00302
O35 -0.00026 -0.00335 0.00276
O36 -0.01958 0.01290 0.02877
K1 0.00032 -0.00189 0.00442
K2 -0.00407 -0.00025 0.00304
K3 0.00033 -0.00070 0.00047
K4 0.00086 0.00074 -0.00264
Rb1 -0.00253 -0.00142 0.00252
Rb2 -0.00042 0.00163 -0.00269
Rb3 0.00051 0.00233 0.00342
Rb4 0.00282 0.00227 0.00027
Ta1 -0.00062 -0.00400 -0.01015
Ta2 -0.01397 -0.00727 -0.00596
Ta3 -0.12713 -0.00939 0.12092
Ta4 -0.02936 -0.02089 0.02381
Ta5 0.02490 0.01541 0.02321
Ta6 0.02760 -0.01921 0.02335
Ta7 0.00004 0.00047 -0.00641
Ta8 0.02254 -0.00757 -0.00428
Ta9 -0.01438 -0.00104 0.00128
Ta10 -0.00660 -0.00815 -0.01297
Ta11 0.01940 -0.01657 -0.00929
Ta12 0.00084 0.00091 -0.00831
Au1 0.00009 0.00103 -0.00090
Au2 0.00078 0.00217 -0.00129
Au3 0.00022 0.00038 -0.00045
Au4 0.00190 0.00515 -0.00231

O9 moved by -0.00714 0.01319 0.00000; energy -211735.229794
O1 -0.00418 -0.00156 -0.00025
O2 0.00006 0.00035 0.00059
O3 -0.00256 0.00047 0.00490
O4 -0.00055 0.00159 0.00173
O5 0.00183 -0.00139 0.00122
O6 -0.03063 0.01975 0.01316
O7 -0.00305 0.00121 -0.00074
O8 0.00078 -0.00173 0.00092
O9 0.10290 -0.07382 -0.07841
O10 0.00579 0.00156 0.01267
O11 0.01317 -0.00422 -0.01004
O12 0.00173 0.00035 0.00163
O13 0.00372 0.00029 0.01071
O14 0.00053 -0.00017 -0.00039
O15 0.00306 -0.00022 -0.00213
O16 -0.00520 -0.01576 -0.01035
O17 -0.00495 -0.00548 -0.00202
O18 -0.00004 -0.00013 0.00068
O19 0.00707 -0.00203 -0.00776
O20 -0.00077 0.00113 0.00268
O21 -0.00272 -0.00047 0.00364
O22 -0.00535 -0.00471 -0.00235
O23 -0.00295 0.00624 -0.00404
O24 -0.02091 0.00469 0.00807
O25 0.00011 0.00059 0.00243
O26 0.00053 -0.00049 0.00015
O27 0.00026 -0.00094 -0.00503
O28 0.00021 -0.00020 0.00005
O29 0.00002 0.00173 0.00136
O30 0.00054 -0.00165 0.00083
O31 0.00090 -0.00043 0.00206
O32 -0.00167 0.00147 -0.00142
O33 -0.00326 -0.00026 0.00340
O34 0.00186 0.00144 0.00149
O35 -0.00026 -0.00104 0.00100
O36 -0.00705 0.00604 0.00944
K1 0.00119 0.00006 0.00287
K2 -0.00162 0.00921 0.00158
K3 0.00046 -0.00070 0.00049
K4 0.00001 0.00012 -0.00057
Rb1 -0.00021 -0.00280 0.00134
Rb2 -0.00021 0.00022 -0.00071
Rb3 -0.00096 -0.00071 0.00049
Rb4 0.00056 -0.00064 -0.00004
Ta1 0.00092 -0.00257 -0.00625
Ta2 -0.00817 -0.00304 -0.00619
Ta3 -0.07051 0.02527 0.07682
Ta4 -0.00499 0.03603 -0.01647
Ta5 0.00418 0.00336 0.00608
Ta6 0.01079 0.00258 0.00879
Ta7 -0.00024 -0.00017 -0.00351
Ta8 0.01456 -0.00555 -0.00515
Ta9 -0.00430 0.00555 0.00294
Ta10 -0.00023 -0.00250 -0.00786
Ta11 0.00969 0.00169 -0.00989
Ta12 -0.00100 0.00038 -0.00274
Au1 0.00004 0.00061 -0.00032
Au2 -0.00017 -0.00070 -0.00019
Au3 0.00019 0.00017 0.00003
Au4 0.00104 0.00194 -0.00141

O9 moved by 0.00714 -0.01319 0.00000; energy -211735.229788
O1 0.00279 0.00037 0.00026
O2 0.00093 -0.00139 0.00096
O3 0.00098 0.00015 -0.00264
O4 -0.00189 -0.00245 -0.00223
O5 -0.00023 0.00006 -0.00116
O6 0.03155 -0.01981 -0.01428
O7 0.00142 -0.00140 0.00176
O8 -0.00110 0.00270 -0.00118
O9 -0.10631 0.07116 0.08062
O10 -0.00541 -0.00168 -0.01248
O11 -0.01256 0.00388 0.00952
O12 0.00041 -0.00084 -0.00197
O13 -0.00586 0.00023 -0.01035
O14 -0.00127 0.00046 0.00108
O15 -0.00064 0.00044 0.00193
O16 0.00459 0.01562 0.01011
O17 0.00679 0.00563 0.00105
O18 0.00038 -0.00084 -0.00042
O19 -0.00863 0.00333 0.00767
O20 0.00059 -0.00140 -0.00195
O21 0.00433 -0.00013 -0.00594
O22 0.00781 0.00559 0.00288
O23 0.00195 -0.00514 0.00247
O24 0.02181 -0.00344 -0.00786
O25 0.00050 -0.00048 -0.00059
O26 0.00015 0.00065 -0.00051
O27 0.00140 0.00071 0.00464
O28 -0.00038 0.00119 0.00014
O29 -0.00106 -0.00068 -0.00303
O30 -0.00158 0.00088 0.00048
O31 0.00011 -0.00059 -0.00044
O32 0.00295 -0.00089 -0.00003
O33 0.00156 0.00045 -0.00305
O34 -0.00168 -0.00241 -0.00168
O35 -0.00041 0.00086 -0.00065
O36 0.00633 -0.00609 -0.01107
K1 -0.00108 -0.00151 -0.00302
K2 0.00156 -0.00686 -0.00138
K3 -0.00010 0.00064 -0.00001
K4 -0.00036 -0.00007 0.00011
Rb1 -0.00046 0.00307 -0.00123
Rb2 0.00000 0.00031 0.00011
Rb3 0.00118 0.00018 0.00011
Rb4 0.00011 0.00037 -0.00009
Ta1 -0.00204 0.00335 0.00214
Ta2 0.00457 0.00522 0.00407
Ta3 0.07418 -0.02618 -0.07577
Ta4 0.00568 -0.03528 0.01600
Ta5 -0.00424 -0.00331 -0.00653
Ta6 -0.01593 -0.00504 -0.00844
Ta7 -0.00275 0.00086 0.00310
Ta8 -0.01344 0.00468 0.00939
Ta9 0.00503 -0.00733 -0.00353
Ta10 0.00316 0.00175 0.00827
Ta11 -0.00448 0.00101 0.00940
Ta12 0.00020 0.00144 0.00334
Au1 -0.00035 -0.00060 0.00014
Au2 0.00046 0.00069 0.00037
Au3 -0.00001 -0.00008 0.00038
Au4 -0.00121 -0.00199 0.00100

O9 moved by -0.00004 -0.00355 0.01457; energy -211735.228034
O1 -0.00573 0.00120 -0.00545
O2 0.00091 -0.00170 0.00285
O3 -0.00680 0.00105 0.01327
O4 0.00110 0.00583 0.00383
O5 0.00394 -0.00272 0.00571
O6 -0.01581 0.02401 -0.01138
O7 -0.00887 0.00360 -0.00677
O8 0.00016 -0.00022 0.00655
O9 0.23369 0.06155 -0.34196
O10 0.02019 0.03289 0.05230
O11 0.00167 -0.03103 0.01623
O12 0.00352 0.00131 0.00691
O13 0.00557 0.01091 0.02622
O14 -0.00152 -0.00355 -0.00268
O15 0.00808 0.00164 -0.01100
O16 -0.03764 -0.03464 -0.02633
O17 -0.02823 0.00337 -0.02141
O18 -0.00100 -0.00189 0.00311
O19 0.00945 -0.01869 0.02847
O20 -0.00304 0.00466 0.00204
O21 -0.00356 0.00002 0.00384
O22 -0.00907 -0.00592 -0.00612
O23 -0.00271 0.00407 -0.00457
O24 -0.01119 0.00842 -0.00570
O25 -0.00009 0.00177 0.00689
O26 0.00288 -0.00361 0.00404
O27 0.01016 0.00096 -0.00873
O28 0.00457 0.00500 0.00402
O29 -0.00116 0.00381 0.00013
O30 -0.04463 0.02490 0.02881
O31 0.00225 -0.00089 0.00547
O32 -0.00592 0.00367 -0.00375
O33 -0.00847 0.00282 0.00949
O34 0.00488 0.00572 0.00511
O35 -0.00005 -0.00431 0.00395
O36 -0.02009 0.01445 0.03372
K1 -0.00572 0.00024 0.00018
K2 -0.00245 -0.00205 0.00591
K3 -0.00005 -0.00009 0.00031
K4 0.00094 0.00108 -0.00389
Rb1 -0.00302 0.00055 0.00327
Rb2 -0.00056 0.00222 -0.00413
Rb3 -0.00046 0.00001 0.00343
Rb4 0.00294 0.00228 0.00120
Ta1 0.00164 -0.00515 -0.01514
Ta2 -0.02661 -0.02334 -0.01658
Ta3 -0.10463 -0.01293 0.16353
Ta4 -0.01066 -0.05058 0.05901
Ta5 0.01851 0.01267 0.02714
Ta6 0.01290 -0.01406 0.02694
Ta7 -0.00285 -0.00150 -0.01099
Ta8 0.01869 -0.00792 0.00116
Ta9 -0.02168 -0.00100 -0.01517
Ta10 -0.00024 -0.01207 -0.02060
Ta11 0.02081 -0.02290 -0.00151
Ta12 -0.00075 -0.00008 -0.01381
Au1 0.00085 0.00266 -0.00171
Au2 0.00209 0.00609 -0.00199
Au3 0.00066 0.00154 -0.00122
Au4 0.00219 0.00588 -0.00246

O9 moved by 0.00004 0.00355 -0.01457; energy -211735.228013
O1 0.00433 -0.00236 0.00538
O2 0.00008 0.00066 -0.00132
O3 0.00521 -0.00044 -0.01100
O4 -0.00352 -0.00664 -0.00434
O5 -0.00231 0.00137 -0.00563
O6 0.01547 -0.02362 0.01122
O7 0.00719 -0.00376 0.00771
O8 -0.00051 0.00118 -0.00675
O9 -0.24196 -0.05817 0.34652
O10 -0.01943 -0.03216 -0.05092
O11 -0.00079 0.02978 -0.01661
O12 -0.00137 -0.00176 -0.00717
O13 -0.00774 -0.01056 -0.02591
O14 0.00073 0.00385 0.00333
O15 -0.00556 -0.00143 0.01062
O16 0.03700 0.03463 0.02651
O17 0.02980 -0.00311 0.01994
O18 0.00134 0.00093 -0.00282
O19 -0.01103 0.02029 -0.02880
O20 0.00282 -0.00486 -0.00139
O21 0.00506 -0.00064 -0.00594
O22 0.01142 0.00672 0.00661
O23 0.00172 -0.00305 0.00305
O24 0.01265 -0.00721 0.00548
O25 0.00070 -0.00162 -0.00499
O26 -0.00220 0.00374 -0.00435
O27 -0.00843 -0.00116 0.00844
O28 -0.00471 -0.00398 -0.00379
O29 0.00018 -0.00278 -0.00168
O30 0.04260 -0.02513 -0.02670
O31 -0.00123 -0.00015 -0.00382
O32 0.00720 -0.00307 0.00227
O33 0.00674 -0.00258 -0.00912
O34 -0.00469 -0.00669 -0.00527
O35 -0.00062 0.00413 -0.00357
O36 0.01969 -0.01466 -0.03602
K1 0.00583 -0.00172 -0.00019
K2 0.00238 0.00360 -0.00569
K3 0.00039 0.00003 0.00015
K4 -0.00128 -0.00101 0.00340
Rb1 0.00230 -0.00032 -0.00309
Rb2 0.00034 -0.00166 0.00350
Rb3 0.00065 -0.00058 -0.00286
Rb4 -0.00221 -0.00249 -0.00130
Ta1 -0.00278 0.00588 0.01104
Ta2 0.02267 0.02516 0.01449
Ta3 0.12066 0.00981 -0.17330
Ta4 0.00498 0.04798 -0.05275
Ta5 -0.01849 -0.01260 -0.02743
Ta6 -0.01811 0.01141 -0.02645
Ta7 -0.00011 0.00216 0.01043
Ta8 -0.01741 0.00716 0.00268
Ta9 0.02245 -0.00077 0.01433
Ta10 0.00323 0.01140 0.02091
Ta11 -0.01550 0.02520 0.00136
Ta12 -0.00003 0.00188 0.01434
Au1 -0.00115 -0.00264 0.00152
Au2 -0.00180 -0.00613 0.00214
Au3 -0.00048 -0.00144 0.00161
Au4 -0.00238 -0.00599 0.00204

O10 moved by 0.01500 0.00000 0.00000; energy -211735.228721
O1 0.00803 -0.00351 0.00043
O2 -0.00132 0.00044 -0.00027
O3 -0.00262 -0.00019 0.00259
O4 -0.00602 -0.01201 -0.00542
O5 0.02012 -0.00688 0.02387
O6 -0.00158 0.00092 0.00042
O7 0.01052 -0.00350 0.00279
O8 -0.00140 0.00026 0.00139
O9 -0.01779 -0.00266 0.01992
O10 -0.25683 -0.20535 -0.12859
O11 -0.01491 0.02407 -0.00443
O12 0.02318 0.01185 0.03053
O13 -0.00144 0.00083 0.00342
O14 0.00082 0.00356 -0.00156
O15 0.04720 0.01946 -0.03396
O16 -0.00379 -0.00468 -0.00557
O17 0.03292 -0.00354 0.02850
O18 -0.00079 -0.00138 0.00453
O19 -0.00098 -0.00105 0.00195
O20 -0.02392 0.01919 -0.00464
O21 -0.00289 -0.00029 0.00530
O22 0.00766 0.00481 0.00490
O23 -0.00053 0.00074 0.00007
O24 0.01492 -0.00522 0.00666
O25 -0.00836 -0.00033 0.00704
O26 0.00003 -0.00087 0.00030
O27 -0.00218 -0.00080 0.00690
O28 0.00215 0.00464 0.00349
O29 0.00096 0.00020 0.00148
O30 0.04390 -0.00283 -0.00456
O31 -0.00084 0.00140 0.00192
O32 0.00862 -0.00632 -0.00213
O33 0.00953 -0.00173 -0.00881
O34 0.00488 0.00364 0.00319
O35 0.00146 -0.00307 0.00283
O36 -0.00113 0.00011 0.00206
K1 0.00171 0.00373 0.00198
K2 0.00267 0.00253 0.00062
K3 -0.00018 0.00026 -0.00061
K4 -0.00197 -0.00108 0.00224
Rb1 0.00119 -0.00031 -0.00033
Rb2 -0.00091 -0.00282 0.00239
Rb3 -0.00011 -0.00187 -0.00212
Rb4 -0.00233 -0.00434 0.00123
Ta1 0.01710 0.00176 -0.00651
Ta2 0.11866 0.11048 0.05555
Ta3 0.01338 0.00183 -0.00963
Ta4 0.03581 0.02475 0.01315
Ta5 -0.02451 -0.00424 0.02347
Ta6 -0.01868 0.01182 -0.01375
Ta7 0.00572 -0.00539 -0.01458
Ta8 -0.00080 -0.00406 -0.00451
Ta9 0.00222 -0.00324 -0.00767
Ta10 -0.00025 -0.00204 -0.00438
Ta11 -0.02335 0.02993 0.00818
Ta12 -0.01792 0.00415 -0.00812
Au1 0.00240 0.00334 -0.00243
Au2 0.00118 0.00144 -0.00055
Au3 0.00089 0.00245 0.00067
Au4 0.00051 0.00101 -0.00081

O10 moved by -0.01500 0.00000 0.00000; energy -211735.228729
O1 -0.00944 0.00235 -0.00049
O2 0.00232 -0.00150 0.00184
O3 0.00106 0.00081 -0.00035
O4 0.00365 0.01130 0.00499
O5 -0.01840 0.00551 -0.02353
O6 0.00175 -0.00064 -0.00113
O7 -0.01213 0.00335 -0.00178
O8 0.00106 0.00072 -0.00165
O9 0.01543 0.00256 -0.01949
O10 0.25454 0.20017 0.12741
O11 0.01603 -0.02463 0.00394
O12 -0.02084 -0.01232 -0.03077
O13 -0.00070 -0.00034 -0.00309
O14 -0.00161 -0.00324 0.00222
O15 -0.04409 -0.01879 0.03332
O16 0.00330 0.00459 0.00522
O17 -0.03154 0.00367 -0.02958
O18 0.00110 0.00042 -0.00426
O19 -0.00061 0.00239 -0.00201
O20 0.02350 -0.01970 0.00510
O21 0.00446 -0.00033 -0.00756
O22 -0.00526 -0.00401 -0.00442
O23 -0.00046 0.00030 -0.00162
O24 -0.01364 0.00643 -0.00681
O25 0.00890 0.00033 -0.00530
O26 0.00065 0.00106 -0.00067
O27 0.00391 0.00058 -0.00729
O28 -0.00233 -0.00367 -0.00331
O29 -0.00197 0.00082 -0.00311
O30 -0.04630 0.00206 0.00612
O31 0.00186 -0.00245 -0.00031
O32 -0.00727 0.00689 0.00064
O33 -0.01128 0.00197 0.00922
O34 -0.00471 -0.00461 -0.00337
O35 -0.00215 0.00289 -0.00245
O36 0.00052 -0.00022 -0.00392
K1 -0.00135 -0.00529 -0.00223
K2 -0.00274 -0.00106 -0.00051
K3 0.00052 -0.00032 0.00109
K4 0.00163 0.00116 -0.00274
Rb1 -0.00189 0.00056 0.00047
Rb2 0.00069 0.00335 -0.00302
Rb3 0.00033 0.00133 0.00273
Rb4 0.00304 0.00412 -0.00135
Ta1 -0.01840 -0.00094 0.00245
Ta2 -0.11774 -0.10020 -0.05283
Ta3 -0.00967 -0.00392 0.01170
Ta4 -0.03753 -0.02729 -0.01587
Ta5 0.02434 0.00421 -0.02376
Ta6 0.01349 -0.01435 0.01421
Ta7 -0.00865 0.00610 0.01418
Ta8 0.00196 0.00330 0.00862
Ta9 -0.00146 0.00142 0.00709
Ta10 0.00322 0.00134 0.00481
Ta11 0.02858 -0.02769 -0.00857
Ta12 0.01722 -0.00237 0.00868
Au1 -0.00267 -0.00331 0.00223
Au2 -0.00088 -0.00144 0.00073
Au3 -0.00071 -0.00237 -0.00028
Au4 -0.00069 -0.00109 0.00040

O10 moved by -0.00714 0.01319 0.00000; energy -211735.229865
O1 -0.00064 -0.00301 -0.00102
O2 -0.00208 0.00442 -0.00189
O3 -0.00422 0.00075 0.00581
O4 -0.00807 -0.00191 -0.00130
O5 -0.00576 -0.01021 -0.00655
O6 -0.00162 0.00141 0.00167
O7 0.00041 -0.00019 -0.00029
O8 -0.00013 0.00147 -0.00047
O9 -0.00595 -0.00403 0.01889
O10 -0.05706 -0.14862 -0.06538
O11 0.01195 0.01664 0.01076
O12 0.01173 0.00845 0.01723
O13 -0.00090 0.00084 0.00250
O14 0.00028 0.00172 -0.00014
O15 0.01256 -0.00678 -0.01477
O16 -0.00259 -0.00346 -0.00269
O17 0.01798 -0.00188 0.01730
O18 0.00078 -0.00284 0.00200
O19 -0.00009 -0.00072 0.00142
O20 -0.00255 0.03008 0.00757
O21 -0.00169 -0.00038 0.00374
O22 0.00307 0.00103 0.00197
O23 -0.00081 0.00126 -0.00077
O24 -0.00414 -0.00406 -0.00513
O25 -0.00068 0.00389 0.01190
O26 0.00062 -0.00125 0.00067
O27 -0.00003 -0.00080 0.00242
O28 0.00265 0.00379 0.00265
O29 -0.00026 0.00069 0.00034
O30 0.00584 -0.01014 -0.00380
O31 0.00135 0.00093 0.00484
O32 0.00229 -0.00217 -0.00155
O33 -0.00031 -0.00113 -0.00036
O34 0.00107 -0.00076 0.00060
O35 -0.00015 -0.00178 0.00123
O36 -0.00096 0.00056 0.00086
K1 0.00306 -0.00028 -0.00021
K2 -0.00018 0.00044 0.00376
K3 0.00029 0.00009 -0.00011
K4 -0.00048 -0.00051 0.00025
Rb1 0.00086 -0.00156 -0.00004
Rb2 -0.00060 -0.00229 0.00133
Rb3 -0.00022 -0.00105 -0.00103
Rb4 -0.00131 -0.00272 0.00125
Ta1 0.01392 -0.00952 -0.01262
Ta2 0.03013 0.07832 0.02751
Ta3 0.00937 0.00120 -0.00841
Ta4 -0.01989 0.03915 -0.00638
Ta5 -0.00515 -0.00065 0.00800
Ta6 -0.00772 0.01101 -0.00209
Ta7 -0.00189 -0.00182 -0.01156
Ta8 0.00230 -0.00326 -0.00246
Ta9 -0.00168 -0.00158 -0.00402
Ta10 0.00313 -0.00236 -0.00371
Ta11 0.00631 0.01165 0.00285
Ta12 -0.00337 0.01004 -0.00191
Au1 0.00001 0.00014 0.00009
Au2 0.00045 0.00094 -0.00008
Au3 0.00070 0.00249 -0.00028
Au4 0.00008 0.00030 -0.00038

O10 moved by 0.00714 -0.01319 0.00000; energy -211735.229865
O1 -0.00072 0.00186 0.00101
O2 0.00306 -0.00548 0.00344
O3 0.00262 -0.00014 -0.00354
O4 0.00555 0.00109 0.00078
O5 0.00742 0.00900 0.00667
O6 0.00181 -0.00114 -0.00238
O7 -0.00207 0.00000 0.00130
O8 -0.00021 -0.00051 0.00023
O9 0.00348 0.00390 -0.01863
O10 0.05613 0.14848 0.06498
O11 -0.01156 -0.01734 -0.01178
O12 -0.00974 -0.00894 -0.01775
O13 -0.00124 -0.00037 -0.00215
O14 -0.00104 -0.00145 0.00083
O15 -0.01036 0.00690 0.01464
O16 0.00219 0.00345 0.00242
O17 -0.01616 0.00197 -0.01817
O18 -0.00044 0.00188 -0.00176
O19 -0.00151 0.00205 -0.00147
O20 0.00252 -0.02972 -0.00672
O21 0.00327 -0.00023 -0.00599
O22 -0.00061 -0.00017 -0.00144
O23 -0.00018 -0.00021 -0.00079
O24 0.00542 0.00520 0.00504
O25 0.00135 -0.00375 -0.00998
O26 0.00006 0.00142 -0.00102
O27 0.00171 0.00058 -0.00274
O28 -0.00282 -0.00281 -0.00247
O29 -0.00074 0.00034 -0.00196
O30 -0.00706 0.00955 0.00525
O31 -0.00030 -0.00197 -0.00315
O32 -0.00097 0.00273 0.00010
O33 -0.00139 0.00135 0.00070
O34 -0.00092 -0.00023 -0.00080
O35 -0.00052 0.00164 -0.00089
O36 0.00036 -0.00067 -0.00270
K1 -0.00276 -0.00132 -0.00002
K2 0.00011 0.00101 -0.00360
K3 0.00006 -0.00015 0.00058
K4 0.00013 0.00057 -0.00072
Rb1 -0.00156 0.00183 0.00018
Rb2 0.00039 0.00286 -0.00195
Rb3 0.00044 0.00051 0.00163
Rb4 0.00199 0.00246 -0.00136
Ta1 -0.01499 0.01031 0.00841
Ta2 -0.03267 -0.07709 -0.02924
Ta3 -0.00573 -0.00333 0.01051
Ta4 0.02031 -0.03834 0.00739
Ta5 0.00510 0.00066 -0.00858
Ta6 0.00249 -0.01347 0.00243
Ta7 -0.00117 0.00255 0.01117
Ta8 -0.00119 0.00246 0.00654
Ta9 0.00249 -0.00023 0.00340
Ta10 -0.00014 0.00170 0.00412
Ta11 -0.00110 -0.00902 -0.00317
Ta12 0.00263 -0.00833 0.00256
Au1 -0.00034 -0.00015 -0.00028
Au2 -0.00015 -0.00095 0.00026
Au3 -0.00050 -0.00239 0.00064
Au4 -0.00026 -0.00039 -0.00004

O10 moved by -0.00004 -0.00355 0.01457; energy -211735.229852
O1 0.00171 -0.00128 -0.00183
O2 -0.00053 0.00129 -0.00148
O3 -0.00202 0.00019 0.00213
O4 -0.00515 -0.00350 -0.00341
O5 0.01893 -0.00019 0.01449
O6 -0.00306 0.00273 0.00168
O7 -0.00005 -0.00064 -0.00078
O8 -0.00097 -0.00101 0.00217
O9 -0.01305 0.00675 0.04487
O10 -0.07462 -0.07187 -0.12608
O11 -0.00819 0.01390 -0.00913
O12 0.00549 0.00163 0.00856
O13 -0.00016 0.00098 0.00605
O14 -0.00001 0.00080 0.00008
O15 -0.00054 -0.00793 -0.01984
O16 -0.00429 -0.00408 -0.00164
O17 0.01729 -0.00314 0.01976
O18 0.00057 -0.00002 0.00210
O19 0.00033 -0.00243 0.00439
O20 -0.00914 0.00280 -0.00930
O21 -0.00172 0.00041 0.00397
O22 0.00468 0.00326 0.00323
O23 -0.00051 0.00020 0.00045
O24 0.01205 -0.00202 0.00168
O25 0.00022 0.00974 0.01053
O26 0.00082 -0.00338 0.00262
O27 -0.00175 -0.00074 0.00637
O28 0.00210 0.00308 0.00221
O29 0.00058 0.00106 0.00187
O30 0.00349 -0.00371 -0.00963
O31 -0.00008 0.00152 0.00010
O32 0.00277 -0.00255 -0.00027
O33 0.00440 0.00013 -0.00556
O34 0.00269 0.00293 0.00180
O35 0.00066 -0.00096 0.00130
O36 -0.00169 0.00036 0.00340
K1 0.00124 -0.00034 0.00328
K2 0.00046 0.00515 -0.00303
K3 0.00051 0.00020 -0.00120
K4 -0.00040 0.00008 0.00063
Rb1 0.00047 -0.00040 0.00000
Rb2 -0.00016 -0.00034 0.00168
Rb3 -0.00025 -0.00138 -0.00164
Rb4 -0.00092 -0.00145 0.00098
Ta1 0.00602 -0.00344 0.00103
Ta2 0.02495 0.02789 0.04392
Ta3 0.01707 -0.00001 -0.02017
Ta4 0.02829 0.02543 0.03876
Ta5 -0.00282 0.00049 0.00566
Ta6 -0.01194 0.00524 -0.00815
Ta7 -0.00381 -0.00607 -0.00737
Ta8 0.00121 -0.00373 -0.00559
Ta9 0.00002 0.00096 -0.01054
Ta10 0.00090 -0.00113 -0.00511
Ta11 -0.00365 0.00672 0.01247
Ta12 -0.00972 -0.00315 -0.00292
Au1 0.00130 0.00148 -0.00061
Au2 0.00057 0.00135 -0.00101
Au3 -0.00110 0.00096 0.00295
Au4 0.00050 0.00117 -0.00086

O10 moved by 0.00004 0.00355 -0.01457; energy -211735.229841
O1 -0.00310 0.00011 0.00184
O2 0.00153 -0.00235 0.00302
O3 0.00048 0.00043 0.00006
O4 0.00276 0.00267 0.00290
O5 -0.01704 -0.00101 -0.01434
O6 0.00329 -0.00251 -0.00238
O7 -0.00161 0.00047 0.00180
O8 0.00063 0.00196 -0.00243
O9 0.01076 -0.00726 -0.04576
O10 0.07675 0.07384 0.12823
O11 0.00914 -0.01429 0.00854
O12 -0.00366 -0.00233 -0.00932
O13 -0.00199 -0.00053 -0.00578
O14 -0.00075 -0.00051 0.00062
O15 0.00290 0.00805 0.01983
O16 0.00398 0.00417 0.00144
O17 -0.01548 0.00330 -0.02071
O18 -0.00022 -0.00092 -0.00188
O19 -0.00194 0.00378 -0.00447
O20 0.00902 -0.00324 0.01000
O21 0.00333 -0.00102 -0.00625
O22 -0.00221 -0.00240 -0.00269
O23 -0.00047 0.00085 -0.00199
O24 -0.01084 0.00318 -0.00172
O25 0.00048 -0.00943 -0.00862
O26 -0.00015 0.00353 -0.00297
O27 0.00342 0.00052 -0.00669
O28 -0.00229 -0.00214 -0.00206
O29 -0.00159 -0.00003 -0.00350
O30 -0.00482 0.00321 0.01111
O31 0.00110 -0.00254 0.00148
O32 -0.00146 0.00312 -0.00116
O33 -0.00610 0.00010 0.00590
O34 -0.00255 -0.00392 -0.00202
O35 -0.00135 0.00083 -0.00097
O36 0.00110 -0.00049 -0.00528
K1 -0.00116 -0.00113 -0.00346
K2 -0.00054 -0.00376 0.00318
K3 -0.00016 -0.00026 0.00166
K4 0.00005 -0.00001 -0.00110
Rb1 -0.00116 0.00065 0.00012
Rb2 -0.00005 0.00090 -0.00228
Rb3 0.00047 0.00085 0.00223
Rb4 0.00161 0.00121 -0.00111
Ta1 -0.00728 0.00425 -0.00497
Ta2 -0.02900 -0.02607 -0.04686
Ta3 -0.01369 -0.00212 0.02246
Ta4 -0.02968 -0.02652 -0.03850
Ta5 0.00276 -0.00052 -0.00632
Ta6 0.00676 -0.00771 0.00847
Ta7 0.00071 0.00676 0.00709
Ta8 -0.00013 0.00295 0.00969
Ta9 0.00081 -0.00273 0.00995
Ta10 0.00206 0.00049 0.00561
Ta11 0.00887 -0.00420 -0.01288
Ta12 0.00903 0.00477 0.00362
Au1 -0.00160 -0.00150 0.00044
Au2 -0.00029 -0.00137 0.00119
Au3 0.00124 -0.00090 -0.00249
Au4 -0.00069 -0.00126 0.00045

O11 moved by 0.01500 0.00000 0.00000; energy -211735.229675
O1 0.00347 -0.00080 -0.00067
O2 0.00570 -0.00498 0.00464
O3 -0.00101 -0.00003 0.00168
O4 -0.00404 -0.00559 -0.00294
O5 0.00098 0.00098 0.00018
O6 0.00143 0.00282 -0.00426
O7 0.00181 -0.00588 0.00213
O8 -0.00098 0.00026 0.00115
O9 -0.01383 0.00765 0.00327
O10 -0.01531 0.00490 -0.00759
O11 -0.12950 0.19549 -0.04006
O12 0.00033 -0.00034 -0.00012
O13 -0.00176 0.00057 0.00040
O14 -0.00092 0.00118 0.00123
O15 0.00174 0.00143 -0.00094
O16 0.00102 0.00141 0.00058
O17 0.01909 -0.01099 0.01855
O18 0.00049 -0.00031 0.00022
O19 -0.00171 0.00108 -0.00059
O20 0.00081 -0.00005 -0.00056
O21 0.00115 -0.00007 -0.00119
O22 0.00605 0.00409 0.00310
O23 0.00133 0.00135 -0.00125
O24 0.01244 -0.01048 0.00313
O25 0.00042 -0.00037 0.00102
O26 -0.00006 -0.00009 -0.00009
O27 -0.00147 -0.00063 0.00428
O28 -0.00008 0.00091 0.00061
O29 0.00005 0.00056 -0.00095
O30 0.01529 -0.01639 -0.00701
O31 0.00132 -0.00017 0.00107
O32 0.00321 -0.00468 -0.00057
O33 0.00249 -0.00070 -0.00325
O34 -0.00026 -0.00119 -0.00019
O35 0.00001 0.00011 -0.00008
O36 -0.00018 0.00063 -0.00089
K1 -0.00608 -0.00499 0.00000
K2 -0.00003 0.00120 -0.00023
K3 0.00021 0.00055 0.00047
K4 -0.00112 -0.00036 0.00123
Rb1 0.00195 0.00102 -0.00052
Rb2 0.00093 0.00245 -0.00224
Rb3 0.00087 -0.00106 -0.00088
Rb4 -0.00501 -0.00321 -0.00002
Ta1 -0.00218 0.00688 -0.00387
Ta2 0.00060 -0.00012 0.00053
Ta3 0.00288 -0.00577 0.00325
Ta4 0.12508 -0.17739 0.03210
Ta5 -0.00281 -0.00023 0.00063
Ta6 -0.01374 0.00700 -0.00900
Ta7 -0.00151 0.00006 -0.00081
Ta8 -0.00462 -0.00285 0.00334
Ta9 0.00396 -0.00170 -0.00320
Ta10 0.00167 0.00019 -0.00061
Ta11 -0.00793 0.01548 0.00483
Ta12 -0.00267 0.00132 0.00146
Au1 -0.00016 -0.00004 -0.00045
Au2 0.00015 -0.00010 0.00005
Au3 0.00030 0.00017 0.00029
Au4 -0.00025 -0.00019 -0.00037

O11 moved by -0.01500 0.00000 0.00000; energy -211735.229670
O1 -0.00478 -0.00035 0.00066
O2 -0.00465 0.00386 -0.00303
O3 -0.00058 0.00064 0.00057
O4 0.00158 0.00469 0.00240
O5 0.00062 -0.00229 -0.00012
O6 -0.00124 -0.00252 0.00351
O7 -0.00341 0.00569 -0.00111
O8 0.00063 0.00071 -0.00140
O9 0.01133 -0.00799 -0.00302
O10 0.01563 -0.00507 0.00791
O11 0.12911 -0.20085 0.04076
O12 0.00181 -0.00013 -0.00022
O13 -0.00038 -0.00010 -0.00006
O14 0.00017 -0.00088 -0.00055
O15 0.00068 -0.00119 0.00074
O16 -0.00142 -0.00141 -0.00088
O17 -0.01751 0.01138 -0.01970
O18 -0.00015 -0.00066 0.00004
O19 0.00010 0.00025 0.00054
O20 -0.00098 -0.00024 0.00125
O21 0.00042 -0.00055 -0.00105
O22 -0.00358 -0.00321 -0.00257
O23 -0.00231 -0.00029 -0.00031
O24 -0.01089 0.01144 -0.00308
O25 0.00020 0.00048 0.00083
O26 0.00074 0.00026 -0.00026
O27 0.00315 0.00042 -0.00460
O28 -0.00009 0.00008 -0.00042
O29 -0.00107 0.00047 -0.00068
O30 -0.01660 0.01601 0.00843
O31 -0.00030 -0.00087 0.00056
O32 -0.00188 0.00525 -0.00087
O33 -0.00414 0.00091 0.00355
O34 0.00042 0.00020 -0.00001
O35 -0.00069 -0.00027 0.00043
O36 -0.00043 -0.00074 -0.00096
K1 0.00626 0.00357 -0.00016
K2 -0.00004 0.00024 0.00039
K3 0.00014 -0.00061 0.00000
K4 0.00076 0.00041 -0.00170
Rb1 -0.00246 -0.00092 0.00051
Rb2 -0.00112 -0.00183 0.00154
Rb3 -0.00066 0.00052 0.00145
Rb4 0.00568 0.00297 -0.00010
Ta1 0.00102 -0.00600 -0.00024
Ta2 -0.00415 0.00228 -0.00262
Ta3 0.00082 0.00361 -0.00117
Ta4 -0.12412 0.18261 -0.03264
Ta5 0.00268 0.00019 -0.00114
Ta6 0.00844 -0.00963 0.00923
Ta7 -0.00148 0.00063 0.00037
Ta8 0.00573 0.00204 0.00076
Ta9 -0.00317 -0.00010 0.00257
Ta10 0.00132 -0.00087 0.00105
Ta11 0.01301 -0.01285 -0.00503
Ta12 0.00186 0.00047 -0.00084
Au1 -0.00015 0.00003 0.00026
Au2 0.00015 0.00011 0.00012
Au3 -0.00013 -0.00008 0.00012
Au4 0.00007 0.00010 -0.00005

O11 moved by -0.00714 0.01319 0.00000; energy -211735.226215
O1 -0.00734 0.00139 0.00033
O2 -0.00584 0.00465 -0.00455
O3 -0.00149 0.00100 -0.00007
O4 0.00153 0.00780 0.00399
O5 0.00238 -0.00232 0.00217
O6 0.00015 -0.00575 0.00350
O7 -0.00664 0.01305 -0.00134
O8 0.00042 -0.00046 -0.00409
O9 0.02388 0.00222 -0.02744
O10 0.02919 0.02618 0.02378
O11 0.24489 -0.54648 0.11043
O12 0.00487 0.00324 0.00082
O13 -0.00066 -0.00121 -0.00180
O14 0.00076 0.01057 0.00251
O15 0.00477 0.00122 -0.00261
O16 0.00220 0.00252 0.00088
O17 -0.02341 -0.00494 -0.02592
O18 -0.00007 -0.00007 0.00024
O19 -0.00065 0.00136 -0.00177
O20 -0.00222 0.00516 0.00117
O21 0.00077 -0.00057 -0.00139
O22 -0.00583 -0.00526 -0.00395
O23 -0.00223 -0.00135 0.00150
O24 -0.02560 0.02525 -0.00698
O25 0.00026 0.00169 0.00209
O26 0.00069 0.00004 -0.00064
O27 0.00350 0.00025 -0.00670
O28 0.00010 -0.00023 -0.00124
O29 -0.00169 0.00023 -0.00115
O30 -0.03023 0.01060 0.02169
O31 0.00013 -0.00011 0.00048
O32 -0.00455 0.00772 -0.00039
O33 -0.00619 0.00221 0.00571
O34 0.00066 0.00168 -0.00090
O35 -0.00059 -0.00001 0.00050
O36 0.00036 -0.00177 -0.00280
K1 0.00395 0.00564 -0.00028
K2 -0.00067 -0.00198 0.00087
K3 0.00038 -0.00101 -0.00025
K4 -0.00006 0.00160 -0.00107
Rb1 0.00126 -0.00122 -0.00096
Rb2 -0.00111 0.00583 -0.00630
Rb3 -0.00159 0.00115 -0.00137
Rb4 -0.00106 0.00278 -0.00096
Ta1 0.00342 -0.01036 -0.00136
Ta2 -0.01772 -0.01463 -0.01040
Ta3 -0.00991 0.00499 0.01063
Ta4 -0.21951 0.49116 -0.08985
Ta5 0.00309 -0.01386 -0.00180
Ta6 0.01638 -0.00851 0.01659
Ta7 -0.00292 -0.00071 0.00093
Ta8 0.00563 0.00529 0.00113
Ta9 -0.00359 0.00177 0.00671
Ta10 0.00264 -0.00058 0.00470
Ta11 0.02384 -0.02450 -0.01097
Ta12 0.00111 -0.00290 -0.00206
Au1 0.00026 0.00099 -0.00011
Au2 -0.00004 -0.00038 0.00023
Au3 -0.00007 0.00008 -0.00021
Au4 0.00001 -0.00011 0.00012

O11 moved by 0.00714 -0.01319 0.00000; energy -211735.226434
O1 0.00589 -0.00260 -0.00034
O2 0.00685 -0.00566 0.00609
O3 -0.00009 -0.00037 0.00232
O4 -0.00392 -0.00860 -0.00445
O5 -0.00079 0.00096 -0.00211
O6 0.00001 0.00601 -0.00416
O7 0.00495 -0.01321 0.00234
O8 -0.00075 0.00146 0.00382
O9 -0.02593 -0.00271 0.02746
O10 -0.02837 -0.02623 -0.02315
O11 -0.22705 0.50788 -0.10215
O12 -0.00273 -0.00371 -0.00115
O13 -0.00148 0.00168 0.00213
O14 -0.00156 -0.01017 -0.00181
O15 -0.00236 -0.00102 0.00242
O16 -0.00262 -0.00255 -0.00119
O17 0.02490 0.00462 0.02465
O18 0.00040 -0.00090 0.00003
O19 -0.00093 -0.00003 0.00172
O20 0.00205 -0.00542 -0.00048
O21 0.00080 -0.00005 -0.00085
O22 0.00820 0.00605 0.00443
O23 0.00127 0.00241 -0.00305
O24 0.02634 -0.02350 0.00676
O25 0.00035 -0.00157 -0.00024
O26 -0.00001 0.00012 0.00027
O27 -0.00178 -0.00048 0.00631
O28 -0.00026 0.00121 0.00142
O29 0.00067 0.00081 -0.00048
O30 0.02856 -0.01135 -0.01982
O31 0.00090 -0.00092 0.00115
O32 0.00580 -0.00714 -0.00107
O33 0.00443 -0.00199 -0.00530
O34 -0.00049 -0.00267 0.00072
O35 -0.00010 -0.00017 -0.00014
O36 -0.00096 0.00165 0.00094
K1 -0.00372 -0.00703 0.00011
K2 0.00056 0.00339 -0.00069
K3 -0.00003 0.00095 0.00074
K4 -0.00032 -0.00152 0.00062
Rb1 -0.00157 0.00107 0.00084
Rb2 0.00088 -0.00576 0.00629
Rb3 0.00178 -0.00169 0.00190
Rb4 0.00161 -0.00306 0.00081
Ta1 -0.00462 0.01109 -0.00274
Ta2 0.01409 0.01678 0.00828
Ta3 0.01357 -0.00704 -0.00857
Ta4 0.20235 -0.45171 0.08104
Ta5 -0.00305 0.01379 0.00133
Ta6 -0.02139 0.00608 -0.01605
Ta7 -0.00006 0.00139 -0.00136
Ta8 -0.00444 -0.00607 0.00294
Ta9 0.00433 -0.00357 -0.00728
Ta10 0.00035 -0.00013 -0.00427
Ta11 -0.01847 0.02703 0.01041
Ta12 -0.00183 0.00472 0.00264
Au1 -0.00056 -0.00100 -0.00007
Au2 0.00035 0.00038 -0.00005
Au3 0.00024 0.00002 0.00062
Au4 -0.00019 0.00002 -0.00053

O11 moved by -0.00004 -0.00355 0.01457; energy -211735.229519
O1 0.00147 -0.00185 -0.00243
O2 0.00295 -0.00209 0.00121
O3 -0.00047 -0.00020 0.00307
O4 -0.00217 -0.00365 -0.00242
O5 0.00074 0.00042 -0.00068
O6 -0.00215 0.00174 0.00071
O7 -0.00009 -0.00406 -0.00287
O8 -0.00056 0.00039 0.00437
O9 -0.01289 -0.01602 0.01993
O10 -0.00962 0.00244 -0.01159
O11 -0.08445 0.21050 -0.10323
O12 -0.00150 -0.00219 0.00108
O13 -0.00096 0.00054 0.00415
O14 0.00024 0.00009 -0.00109
O15 0.00198 -0.00021 -0.00228
O16 -0.00283 -0.00239 -0.00116
O17 0.02075 -0.00930 0.01149
O18 0.00005 -0.00059 0.00118
O19 0.00017 -0.00120 0.00345
O20 0.00004 -0.00077 -0.00029
O21 -0.00072 -0.00026 0.00171
O22 0.00377 0.00248 0.00228
O23 -0.00069 0.00072 -0.00070
O24 0.00919 -0.00717 0.00024
O25 0.00012 -0.00043 0.00083
O26 0.00045 -0.00059 0.00137
O27 -0.00123 -0.00031 0.00451
O28 0.00002 0.00116 0.00196
O29 0.00087 0.00021 0.00155
O30 0.00461 0.00907 -0.01305
O31 0.00044 -0.00106 0.00161
O32 0.00309 -0.00298 -0.00134
O33 0.00149 -0.00085 -0.00260
O34 0.00055 -0.00138 0.00195
O35 -0.00003 -0.00050 0.00072
O36 -0.00109 0.00033 0.00219
K1 -0.00098 -0.00250 0.00260
K2 0.00037 0.00189 0.00025
K3 0.00013 0.00013 -0.00051
K4 0.00105 -0.00089 -0.00099
Rb1 -0.00311 0.00225 0.00440
Rb2 0.00070 -0.01437 0.01751
Rb3 -0.00087 -0.00165 -0.00233
Rb4 0.00118 -0.00117 0.00245
Ta1 -0.00182 0.00380 -0.00211
Ta2 0.00093 0.00295 0.00309
Ta3 0.01242 -0.00054 -0.01358
Ta4 0.07033 -0.17863 0.07976
Ta5 -0.00019 0.00292 0.00536
Ta6 -0.01099 0.00632 -0.00538
Ta7 0.00046 0.00089 -0.00445
Ta8 0.00062 -0.00308 -0.00251
Ta9 0.00190 -0.00181 -0.00884
Ta10 -0.00030 0.00056 -0.00738
Ta11 -0.00240 0.00821 0.00905
Ta12 -0.00142 0.00363 -0.00072
Au1 -0.00034 -0.00014 -0.00053
Au2 0.00047 0.00069 -0.00036
Au3 0.00023 0.00002 0.00008
Au4 0.00010 0.00052 -0.00069

O11 moved by 0.00004 0.00355 -0.01457; energy -211735.229541
O1 -0.00282 0.00068 0.00243
O2 -0.00194 0.00104 0.00032
O3 -0.00107 0.00081 -0.00084
O4 -0.00027 0.00275 0.00187
O5 0.00084 -0.00174 0.00070
O6 0.00234 -0.00148 -0.00138
O7 -0.00150 0.00384 0.00385
O8 0.00022 0.00059 -0.00458
O9 0.01045 0.01611 -0.01981
O10 0.00994 -0.00267 0.01172
O11 0.08705 -0.21307 0.09947
O12 0.00358 0.00168 -0.00142
O13 -0.00118 -0.00006 -0.00379
O14 -0.00100 0.00022 0.00180
O15 0.00044 0.00042 0.00207
O16 0.00246 0.00240 0.00088
O17 -0.01924 0.00963 -0.01243
O18 0.00028 -0.00038 -0.00092
O19 -0.00176 0.00253 -0.00349
O20 -0.00021 0.00048 0.00096
O21 0.00228 -0.00035 -0.00392
O22 -0.00129 -0.00159 -0.00172
O23 -0.00030 0.00032 -0.00083
O24 -0.00756 0.00811 -0.00022
O25 0.00048 0.00053 0.00099
O26 0.00023 0.00076 -0.00171
O27 0.00288 0.00010 -0.00478
O28 -0.00020 -0.00018 -0.00175
O29 -0.00186 0.00082 -0.00315
O30 -0.00596 -0.00975 0.01447
O31 0.00056 0.00003 0.00001
O32 -0.00174 0.00354 -0.00009
O33 -0.00313 0.00105 0.00288
O34 -0.00038 0.00037 -0.00211
O35 -0.00064 0.00033 -0.00036
O36 0.00048 -0.00044 -0.00401
K1 0.00108 0.00108 -0.00275
K2 -0.00043 -0.00045 -0.00010
K3 0.00022 -0.00018 0.00096
K4 -0.00138 0.00094 0.00052
Rb1 0.00249 -0.00205 -0.00428
Rb2 -0.00086 0.01383 -0.01708
Rb3 0.00110 0.00112 0.00291
Rb4 -0.00052 0.00090 -0.00256
Ta1 0.00065 -0.00298 -0.00190
Ta2 -0.00443 -0.00072 -0.00508
Ta3 -0.00884 -0.00157 0.01565
Ta4 -0.07213 0.18215 -0.07713
Ta5 0.00005 -0.00295 -0.00586
Ta6 0.00568 -0.00893 0.00555
Ta7 -0.00339 -0.00019 0.00399
Ta8 0.00049 0.00228 0.00653
Ta9 -0.00108 -0.00001 0.00813
Ta10 0.00323 -0.00122 0.00774
Ta11 0.00745 -0.00558 -0.00919
Ta12 0.00065 -0.00177 0.00135
Au1 0.00002 0.00012 0.00034
Au2 -0.00016 -0.00069 0.00053
Au3 -0.00006 0.00006 0.00033
Au4 -0.00028 -0.00061 0.00027

O12 moved by 0.01500 0.00000 0.00000; energy -211735.229112
O1 -0.00061 -0.00149 -0.00147
O2 0.00309 -0.00392 0.00282
O3 0.00822 0.00041 -0.00573
O4 0.00739 0.00466 0.00198
O5 -0.01543 0.00289 -0.00585
O6 0.00227 -0.00140 -0.00030
O7 -0.00143 -0.00083 -0.00288
O8 -0.00178 0.00305 0.00117
O9 -0.00200 0.00021 0.00269
O10 0.02212 0.02411 0.01082
O11 -0.00035 0.00376 -0.00200
O12 -0.20478 0.00675 -0.00798
O13 -0.00222 0.00191 0.00182
O14 -0.00107 0.00025 0.00048
O15 -0.01010 -0.00054 0.00661
O16 -0.00057 0.00000 0.00080
O17 0.00267 -0.00056 0.00123
O18 -0.01599 0.00692 -0.00215
O19 -0.00163 0.00055 0.00042
O20 0.01184 -0.00443 0.00640
O21 0.02234 0.00529 -0.02689
O22 0.00086 -0.00154 -0.00096
O23 -0.00012 0.00079 -0.00120
O24 0.00285 0.00018 -0.00173
O25 0.04768 0.01798 -0.00854
O26 0.00002 0.00309 -0.00156
O27 0.00092 -0.00059 -0.00018
O28 -0.01014 -0.00500 -0.00217
O29 0.00613 -0.00062 0.00327
O30 0.00419 -0.00214 -0.00094
O31 0.01410 -0.01016 0.00138
O32 0.00045 -0.00040 -0.00005
O33 0.01816 -0.01133 -0.01360
O34 0.02696 0.00868 0.02231
O35 0.00367 -0.03773 0.02601
O36 -0.00100 -0.00174 0.00182
K1 0.00070 -0.00073 0.00029
K2 -0.00010 0.00064 -0.00103
K3 -0.00157 0.00024 -0.00068
K4 -0.00114 0.00216 0.00028
Rb1 -0.00108 -0.00017 0.00023
Rb2 0.00776 0.00469 -0.00120
Rb3 0.00101 -0.00072 -0.00022
Rb4 0.00105 0.00075 -0.00056
Ta1 -0.02285 0.00544 -0.00353
Ta2 0.03481 -0.00769 0.01136
Ta3 0.00326 -0.00095 -0.00379
Ta4 -0.00741 -0.00646 -0.00647
Ta5 0.00521 0.00161 -0.00056
Ta6 -0.00319 0.00174 0.00074
Ta7 0.03423 -0.01893 0.00062
Ta8 -0.00981 0.00273 0.00827
Ta9 0.00582 -0.00170 -0.00004
Ta10 -0.01474 -0.01126 -0.00580
Ta11 -0.01346 -0.00029 0.01274
Ta12 0.03819 0.02505 -0.01830
Au1 0.00019 0.00006 0.00006
Au2 0.00073 0.00023 -0.00012
Au3 0.00102 -0.00805 0.00342
Au4 0.00466 0.00458 -0.00155

O12 moved by -0.01500 0.00000 0.00000; energy -211735.229069
O1 -0.00077 0.00032 0.00144
O2 -0.00211 0.00292 -0.00130
O3 -0.00977 0.00022 0.00795
O4 -0.00983 -0.00551 -0.00252
O5 0.01712 -0.00378 0.00587
O6 -0.00208 0.00166 -0.00039
O7 -0.00025 0.00067 0.00387
O8 0.00141 -0.00203 -0.00145
O9 -0.00042 -0.00043 -0.00250
O10 -0.02191 -0.02412 -0.01047
O11 0.00112 -0.00408 0.00131
O12 0.20910 -0.00452 0.00583
O13 0.00006 -0.00141 -0.00147
O14 0.00030 0.00006 0.00022
O15 0.01261 0.00084 -0.00670
O16 0.00017 0.00001 -0.00108
O17 -0.00104 0.00073 -0.00224
O18 0.01647 -0.00758 0.00195
O19 0.00005 0.00082 -0.00047
O20 -0.01215 0.00424 -0.00585
O21 -0.02091 -0.00594 0.02458
O22 0.00158 0.00240 0.00148
O23 -0.00085 0.00024 -0.00034
O24 -0.00146 0.00097 0.00169
O25 -0.04848 -0.01843 0.01072
O26 0.00069 -0.00301 0.00124
O27 0.00077 0.00036 -0.00017
O28 0.01000 0.00591 0.00223
O29 -0.00708 0.00166 -0.00483
O30 -0.00547 0.00153 0.00236
O31 -0.01322 0.00932 0.00026
O32 0.00084 0.00099 -0.00139
O33 -0.01954 0.01128 0.01374
O34 -0.02628 -0.00953 -0.02197
O35 -0.00407 0.03724 -0.02537
O36 0.00039 0.00163 -0.00363
K1 -0.00062 -0.00071 -0.00046
K2 0.00002 0.00079 0.00120
K3 0.00191 -0.00029 0.00114
K4 0.00078 -0.00207 -0.00075
Rb1 0.00039 0.00042 -0.00010
Rb2 -0.00759 -0.00375 0.00043
Rb3 -0.00078 0.00019 0.00081
Rb4 -0.00037 -0.00099 0.00043
Ta1 0.02168 -0.00474 -0.00048
Ta2 -0.03999 0.00761 -0.01602
Ta3 0.00036 -0.00119 0.00588
Ta4 0.00748 0.00653 0.00699
Ta5 -0.00521 -0.00163 -0.00001
Ta6 -0.00199 -0.00430 -0.00038
Ta7 -0.03868 0.02096 0.00206
Ta8 0.01089 -0.00350 -0.00424
Ta9 -0.00501 -0.00003 -0.00057
Ta10 0.01761 0.01038 0.00614
Ta11 0.01858 0.00284 -0.01287
Ta12 -0.03773 -0.02537 0.02000
Au1 -0.00054 -0.00009 -0.00017
Au2 -0.00048 -0.00032 0.00028
Au3 -0.00089 0.00828 -0.00307
Au4 -0.00480 -0.00468 0.00114

O12 moved by -0.00714 0.01319 0.00000; energy -211735.229066
O1 -0.00147 -0.00003 0.00210
O2 -0.00136 0.00266 -0.00118
O3 -0.00844 -0.00042 0.00676
O4 -0.00883 -0.00761 -0.00261
O5 0.02153 0.04885 0.00026
O6 -0.00381 0.00340 0.00078
O7 -0.00082 -0.00221 0.00169
O8 0.00431 0.00180 -0.00248
O9 -0.00125 0.00012 0.00039
O10 0.00063 0.00327 0.00056
O11 0.00064 0.00141 -0.00046
O12 0.10311 -0.18132 0.00071
O13 0.00093 -0.00002 -0.00001
O14 0.00024 -0.00118 0.00025
O15 0.00410 -0.00080 0.00626
O16 0.00050 0.00090 0.00034
O17 0.00146 0.00057 0.00021
O18 0.01728 -0.00850 -0.01757
O19 0.00188 0.00258 0.00077
O20 -0.00658 -0.00691 -0.00469
O21 -0.02998 -0.00649 0.03896
O22 0.00250 0.00403 0.00280
O23 -0.00065 -0.00086 0.00057
O24 -0.00055 0.00092 0.00227
O25 -0.01678 -0.01755 0.00105
O26 0.00038 0.00127 -0.00056
O27 -0.00020 0.00160 0.00283
O28 0.01086 0.01799 0.01845
O29 -0.00584 0.00134 -0.00348
O30 -0.00286 0.00142 0.00202
O31 -0.02780 0.00987 -0.00104
O32 -0.00016 0.00122 -0.00083
O33 -0.02130 0.00803 0.01477
O34 -0.01534 -0.01521 -0.01327
O35 -0.00251 0.04316 -0.02838
O36 0.00076 0.00330 -0.00321
K1 0.00008 -0.00205 -0.00165
K2 -0.00033 0.00132 0.00042
K3 0.00190 0.00005 0.00125
K4 0.00167 -0.00433 -0.00064
Rb1 0.00005 0.00032 0.00032
Rb2 0.00050 0.00265 -0.00103
Rb3 -0.00084 0.00072 -0.00013
Rb4 0.00033 -0.00135 0.00132
Ta1 0.02212 0.00623 0.00573
Ta2 -0.01154 0.03922 0.01009
Ta3 0.00057 -0.00377 0.00323
Ta4 -0.00074 -0.00120 -0.00168
Ta5 0.00060 0.00158 -0.00307
Ta6 -0.00200 -0.00449 -0.00397
Ta7 -0.00098 0.04422 -0.02892
Ta8 0.01406 -0.00522 -0.00894
Ta9 -0.01218 -0.01168 -0.00616
Ta10 0.01122 0.00430 0.00161
Ta11 0.01611 0.00626 -0.01212
Ta12 -0.04214 0.02530 0.01126
Au1 -0.00587 -0.00449 0.00667
Au2 -0.00176 -0.00163 -0.00017
Au3 -0.00054 0.00405 -0.00113
Au4 -0.00486 -0.00657 0.00269

O12 moved by 0.00714 -0.01319 0.00000; energy -211735.229056
O1 0.00008 -0.00113 -0.00211
O2 0.00235 -0.00373 0.00271
O3 0.00686 0.00100 -0.00458
O4 0.00645 0.00676 0.00209
O5 -0.02060 -0.05128 -0.00030
O6 0.00397 -0.00312 -0.00144
O7 -0.00088 0.00209 -0.00070
O8 -0.00469 -0.00086 0.00225
O9 -0.00121 -0.00034 -0.00010
O10 0.00032 -0.00268 0.00002
O11 0.00012 -0.00171 -0.00021
O12 -0.10380 0.18640 -0.00750
O13 -0.00308 0.00052 0.00038
O14 -0.00101 0.00148 0.00047
O15 -0.00182 0.00112 -0.00620
O16 -0.00088 -0.00087 -0.00056
O17 0.00024 -0.00040 -0.00116
O18 -0.01706 0.00793 0.01759
O19 -0.00345 -0.00122 -0.00080
O20 0.00653 0.00650 0.00533
O21 0.03121 0.00597 -0.04094
O22 -0.00004 -0.00315 -0.00225
O23 -0.00032 0.00187 -0.00209
O24 0.00197 0.00024 -0.00230
O25 0.01784 0.01755 0.00068
O26 0.00030 -0.00107 0.00020
O27 0.00186 -0.00180 -0.00311
O28 -0.01092 -0.01688 -0.01806
O29 0.00486 -0.00032 0.00189
O30 0.00166 -0.00204 -0.00063
O31 0.02810 -0.01059 0.00263
O32 0.00144 -0.00062 -0.00057
O33 0.02018 -0.00804 -0.01488
O34 0.01564 0.01451 0.01323
O35 0.00198 -0.04447 0.02939
O36 -0.00142 -0.00346 0.00145
K1 0.00001 0.00060 0.00150
K2 0.00024 0.00012 -0.00029
K3 -0.00157 -0.00012 -0.00081
K4 -0.00205 0.00439 0.00019
Rb1 -0.00073 -0.00007 -0.00020
Rb2 -0.00066 -0.00211 0.00045
Rb3 0.00106 -0.00125 0.00071
Rb4 0.00034 0.00112 -0.00145
Ta1 -0.02328 -0.00516 -0.00958
Ta2 0.00709 -0.03772 -0.01268
Ta3 0.00310 0.00160 -0.00125
Ta4 0.00062 0.00115 0.00200
Ta5 -0.00054 -0.00160 0.00237
Ta6 -0.00320 0.00193 0.00423
Ta7 -0.00336 -0.04278 0.03097
Ta8 -0.01294 0.00448 0.01293
Ta9 0.01294 0.00979 0.00547
Ta10 -0.00828 -0.00500 -0.00119
Ta11 -0.01113 -0.00377 0.01209
Ta12 0.04642 -0.02837 -0.00704
Au1 0.00563 0.00453 -0.00694
Au2 0.00203 0.00157 0.00033
Au3 0.00072 -0.00404 0.00157
Au4 0.00477 0.00657 -0.00320

O12 moved by -0.00004 -0.00355 0.01457; energy -211735.229091
O1 -0.00210 0.00060 0.00243
O2 0.00071 -0.00109 -0.00099
O3 0.00361 0.00068 -0.00656
O4 0.00105 0.00046 -0.00217
O5 -0.00597 0.00047 -0.01676
O6 -0.00288 0.00216 0.00262
O7 -0.00408 0.00171 0.00138
O8 0.00021 0.00146 -0.00264
O9 -0.00438 0.00000 0.00679
O10 0.02701 0.03145 0.01622
O11 0.00046 0.00002 0.00144
O12 -0.00551 0.05054 -0.20123
O13 0.00014 0.00073 0.00206
O14 -0.00023 -0.00155 0.00383
O15 -0.00278 0.00942 0.02538
O16 0.00282 0.00402 0.00655
O17 0.00482 -0.00032 0.00508
O18 -0.01487 -0.03714 0.05166
O19 -0.00117 -0.00267 0.00187
O20 0.02312 -0.00729 0.00225
O21 -0.01658 -0.00587 0.02452
O22 0.00422 0.00476 0.00431
O23 -0.00070 -0.00083 0.00303
O24 0.00210 0.00086 0.00192
O25 -0.00537 -0.00192 -0.01334
O26 0.00011 0.00095 -0.00099
O27 -0.00189 0.00050 0.00505
O28 0.00514 0.01346 0.00815
O29 -0.00066 0.00067 0.00020
O30 0.00234 -0.00054 -0.00048
O31 -0.00381 0.00278 -0.01354
O32 -0.00233 0.00147 0.00301
O33 0.00384 0.00170 -0.01413
O34 0.01605 0.00455 0.00638
O35 0.00020 -0.01922 0.01335
O36 -0.00162 -0.00060 0.00109
K1 0.00089 -0.00227 -0.00024
K2 -0.00069 0.00138 -0.00306
K3 -0.00032 0.00029 -0.00084
K4 -0.00090 0.00052 0.00193
Rb1 0.00032 0.00054 -0.00151
Rb2 -0.00313 -0.00250 0.00377
Rb3 -0.00032 -0.00057 -0.00287
Rb4 -0.00048 0.00170 -0.00211
Ta1 -0.01045 0.00588 0.01762
Ta2 -0.02623 -0.03630 0.02336
Ta3 0.00161 -0.00404 -0.00968
Ta4 -0.01008 -0.00403 -0.01239
Ta5 0.00993 0.00089 -0.01856
Ta6 -0.00325 -0.00325 -0.00965
Ta7 -0.01038 0.01280 0.04612
Ta8 0.00698 -0.00450 -0.01014
Ta9 -0.00271 -0.00604 -0.00403
Ta10 -0.00463 -0.00681 0.00277
Ta11 0.00092 -0.00237 0.00386
Ta12 0.02510 -0.01799 0.04499
Au1 -0.00035 -0.00141 0.00087
Au2 0.00603 0.00869 0.00098
Au3 -0.00023 -0.00082 0.00111
Au4 0.00136 0.00383 -0.00002

O12 moved by 0.00004 0.00355 -0.01457; energy -211735.229114
O1 0.00074 -0.00177 -0.00242
O2 0.00026 0.00005 0.00256
O3 -0.00518 -0.00007 0.00880
O4 -0.00351 -0.00132 0.00167
O5 0.00766 -0.00129 0.01673
O6 0.00308 -0.00191 -0.00331
O7 0.00250 -0.00190 -0.00032
O8 -0.00052 -0.00047 0.00233
O9 0.00194 -0.00023 -0.00657
O10 -0.02671 -0.03151 -0.01614
O11 0.00031 -0.00034 -0.00211
O12 0.00939 -0.04858 0.19735
O13 -0.00227 -0.00027 -0.00175
O14 -0.00052 0.00186 -0.00314
O15 0.00524 -0.00946 -0.02607
O16 -0.00323 -0.00407 -0.00689
O17 -0.00319 0.00050 -0.00609
O18 0.01476 0.03503 -0.04977
O19 -0.00047 0.00393 -0.00193
O20 -0.02369 0.00712 -0.00164
O21 0.01817 0.00512 -0.02655
O22 -0.00178 -0.00390 -0.00379
O23 -0.00030 0.00189 -0.00457
O24 -0.00073 0.00031 -0.00190
O25 0.00630 0.00214 0.01507
O26 0.00056 -0.00075 0.00060
O27 0.00358 -0.00071 -0.00540
O28 -0.00524 -0.01233 -0.00792
O29 -0.00036 0.00036 -0.00184
O30 -0.00365 -0.00004 0.00195
O31 0.00492 -0.00382 0.01506
O32 0.00367 -0.00090 -0.00448
O33 -0.00558 -0.00145 0.01444
O34 -0.01573 -0.00550 -0.00658
O35 -0.00086 0.01919 -0.01297
O36 0.00102 0.00048 -0.00297
K1 -0.00082 0.00085 0.00006
K2 0.00063 0.00005 0.00322
K3 0.00066 -0.00035 0.00132
K4 0.00056 -0.00046 -0.00239
Rb1 -0.00100 -0.00030 0.00163
Rb2 0.00308 0.00318 -0.00440
Rb3 0.00054 0.00003 0.00346
Rb4 0.00117 -0.00197 0.00199
Ta1 0.00933 -0.00510 -0.02189
Ta2 0.02151 0.03736 -0.02628
Ta3 0.00201 0.00199 0.01181
Ta4 0.01017 0.00405 0.01284
Ta5 -0.01018 -0.00094 0.01817
Ta6 -0.00194 0.00068 0.00999
Ta7 0.00446 -0.01017 -0.04388
Ta8 -0.00578 0.00370 0.01421
Ta9 0.00349 0.00422 0.00349
Ta10 0.00762 0.00612 -0.00228
Ta11 0.00428 0.00498 -0.00429
Ta12 -0.02355 0.01692 -0.04346
Au1 -0.00001 0.00137 -0.00097
Au2 -0.00564 -0.00855 -0.00076
Au3 0.00042 0.00085 -0.00067
Au4 -0.00159 -0.00390 -0.00035

O25 moved by 0.01500 0.00000 0.00000; energy -211735.229182
O1 0.00106 -0.00080 0.00089
O2 0.00442 -0.01648 0.01434
O3 0.00999 -0.00688 -0.00521
O4 0.01427 0.00168 0.01394
O5 0.00810 -0.01153 0.00112
O6 -0.00033 -0.00017 -0.00031
O7 0.00401 -0.00068 0.00221
O8 0.00128 0.00049 -0.00060
O9 -0.00131 -0.00038 -0.00037
O10 -0.00848 -0.00584 -0.00141
O11 0.00049 -0.00013 -0.00053
O12 0.04992 0.00626 -0.00462
O13 -0.00176 0.00111 -0.00097
O14 -0.00026 0.00097 -0.00027
O15 0.02070 0.00303 -0.01981
O16 -0.00103 -0.00120 -0.00188
O17 0.00053 0.00043 -0.00048
O18 0.01031 -0.00707 0.01056
O19 -0.00057 0.00115 -0.00037
O20 -0.01389 0.00767 -0.00527
O21 -0.00808 -0.00210 0.00439
O22 0.00114 0.00050 0.00053
O23 -0.00090 0.00034 -0.00053
O24 0.00087 0.00123 0.00120
O25 -0.19535 -0.08129 0.04000
O26 -0.01001 0.01343 -0.00761
O27 0.00207 0.00060 -0.00111
O28 0.01992 0.02071 0.00807
O29 -0.00115 -0.00030 -0.00277
O30 -0.00139 0.00099 0.00215
O31 -0.01302 0.01200 -0.00393
O32 0.00301 -0.00074 -0.00201
O33 0.00552 -0.00064 -0.00397
O34 0.00664 0.00341 0.00295
O35 0.00144 -0.00422 0.00280
O36 -0.00080 -0.00086 -0.00146
K1 -0.00016 0.00096 0.00002
K2 0.00059 0.00057 0.00047
K3 -0.00124 -0.00030 0.00132
K4 -0.00132 -0.00115 -0.00028
Rb1 -0.00089 0.00008 -0.00054
Rb2 -0.00196 -0.00080 0.00012
Rb3 -0.00006 -0.00040 -0.00031
Rb4 0.00103 -0.00068 -0.00017
Ta1 0.01948 0.02334 -0.01932
Ta2 0.02676 -0.00494 -0.00849
Ta3 0.00300 0.00062 0.00285
Ta4 0.00329 0.00038 0.00011
Ta5 -0.00703 -0.00083 0.00625
Ta6 -0.00392 -0.00121 0.00007
Ta7 0.02836 0.00315 0.00668
Ta8 0.00428 0.00074 0.00164
Ta9 -0.00165 -0.01398 0.00048
Ta10 -0.00773 -0.00155 0.00667
Ta11 -0.00912 -0.00552 -0.00513
Ta12 -0.01853 0.01249 -0.00606
Au1 0.00158 0.00268 -0.00144
Au2 0.00214 0.00263 -0.00123
Au3 0.05526 0.04841 -0.02296
Au4 0.00047 0.00066 -0.00047

O25 moved by -0.01500 0.00000 0.00000; energy -211735.229183
O1 -0.00243 -0.00038 -0.00092
O2 -0.00358 0.01541 -0.01277
O3 -0.01177 0.00770 0.00752
O4 -0.01703 -0.00252 -0.01478
O5 -0.00633 0.00996 -0.00109
O6 0.00052 0.00043 -0.00038
O7 -0.00565 0.00051 -0.00123
O8 -0.00163 0.00053 0.00035
O9 -0.00111 0.00017 0.00057
O10 0.00879 0.00581 0.00174
O11 0.00027 -0.00016 -0.00017
O12 -0.04624 -0.00639 0.00406
O13 -0.00037 -0.00063 0.00132
O14 -0.00051 -0.00066 0.00095
O15 -0.01813 -0.00277 0.01961
O16 0.00062 0.00119 0.00157
O17 0.00109 -0.00025 -0.00054
O18 -0.00973 0.00597 -0.01002
O19 -0.00102 0.00021 0.00030
O20 0.01350 -0.00799 0.00618
O21 0.00956 0.00142 -0.00664
O22 0.00129 0.00034 -0.00003
O23 -0.00008 0.00070 -0.00101
O24 0.00051 -0.00007 -0.00123
O25 0.19395 0.08169 -0.03800
O26 0.01079 -0.01359 0.00741
O27 -0.00039 -0.00081 0.00077
O28 -0.01990 -0.01964 -0.00792
O29 0.00018 0.00131 0.00117
O30 0.00010 -0.00161 -0.00070
O31 0.01377 -0.01323 0.00552
O32 -0.00170 0.00132 0.00055
O33 -0.00716 0.00083 0.00427
O34 -0.00642 -0.00436 -0.00310
O35 -0.00210 0.00398 -0.00239
O36 0.00020 0.00076 -0.00038
K1 0.00023 -0.00237 -0.00018
K2 -0.00067 0.00086 -0.00031
K3 0.00157 0.00024 -0.00085
K4 0.00097 0.00122 -0.00019
Rb1 0.00020 0.00016 0.00066
Rb2 0.00174 0.00131 -0.00071
Rb3 0.00028 -0.00013 0.00089
Rb4 -0.00033 0.00043 0.00004
Ta1 -0.02094 -0.02182 0.01474
Ta2 -0.02944 0.00633 0.00419
Ta3 0.00062 -0.00275 -0.00073
Ta4 -0.00321 -0.00037 0.00039
Ta5 0.00695 0.00082 -0.00670
Ta6 -0.00126 -0.00135 0.00029
Ta7 -0.03017 -0.00069 -0.00542
Ta8 -0.00317 -0.00151 0.00245
Ta9 0.00242 0.01205 -0.00107
Ta10 0.01070 0.00085 -0.00635
Ta11 0.01431 0.00819 0.00487
Ta12 0.01761 -0.01048 0.00655
Au1 -0.00188 -0.00262 0.00124
Au2 -0.00184 -0.00259 0.00136
Au3 -0.05591 -0.05025 0.02419
Au4 -0.00065 -0.00074 0.00006

O25 moved by -0.00714 0.01319 0.00000; energy -211735.229228
O1 -0.00211 -0.00008 -0.00071
O2 -0.00530 0.02424 -0.01987
O3 -0.01716 0.00621 0.01195
O4 -0.01334 -0.01104 -0.00872
O5 -0.01361 0.00475 0.00063
O6 -0.00155 0.00210 -0.00012
O7 -0.00430 -0.00024 -0.00091
O8 -0.00113 0.00404 -0.00058
O9 -0.00162 0.00031 0.00191
O10 0.00400 0.00642 0.01042
O11 -0.00005 0.00127 -0.00035
O12 -0.00604 -0.01211 -0.00201
O13 -0.00223 0.00240 0.00085
O14 0.00016 -0.00162 0.00065
O15 -0.01942 -0.00148 0.02238
O16 0.00033 0.00126 0.00122
O17 0.00198 0.00041 0.00017
O18 -0.00664 -0.00628 -0.00440
O19 0.00016 0.00246 -0.00006
O20 0.01330 -0.00925 -0.01751
O21 0.00003 0.00105 0.01176
O22 0.00241 0.00276 0.00183
O23 -0.00041 -0.00007 -0.00077
O24 0.00072 -0.00014 -0.00062
O25 0.02259 -0.20255 0.01759
O26 0.00556 0.00026 -0.00584
O27 0.00148 0.00082 -0.00129
O28 0.01087 0.01381 0.00568
O29 -0.00122 -0.00075 -0.00014
O30 0.00142 -0.00069 0.00052
O31 0.01584 0.04246 0.00209
O32 -0.00132 0.00143 0.00000
O33 -0.00555 -0.00063 0.00327
O34 -0.00448 -0.00494 -0.00176
O35 -0.00140 0.00065 -0.00032
O36 -0.00077 0.00165 -0.00020
K1 0.00085 -0.00321 -0.00037
K2 -0.00068 0.00162 0.00049
K3 -0.00001 0.00040 0.00069
K4 -0.00103 -0.00223 -0.00072
Rb1 0.00071 0.00041 0.00104
Rb2 0.00057 0.00030 -0.00020
Rb3 -0.00022 0.00027 0.00020
Rb4 -0.00109 -0.00062 0.00130
Ta1 0.00191 -0.00101 0.02369
Ta2 -0.01190 0.03481 0.00012
Ta3 0.00312 -0.00426 0.00011
Ta4 -0.00551 -0.00381 -0.00400
Ta5 0.00638 0.00218 -0.00583
Ta6 -0.00355 -0.00326 0.00032
Ta7 -0.02461 0.02438 -0.00491
Ta8 0.00495 -0.00243 -0.00389
Ta9 -0.00180 -0.01167 0.00166
Ta10 0.01197 -0.00024 -0.00921
Ta11 0.00998 0.00752 0.00248
Ta12 0.01242 0.00536 0.00353
Au1 -0.00221 -0.00030 0.00101
Au2 -0.00077 0.00002 -0.00063
Au3 0.02964 0.08801 -0.03354
Au4 -0.00030 -0.00111 -0.00009

O25 moved by 0.00714 -0.01319 0.00000; energy -211735.229245
O1 0.00076 -0.00109 0.00069
O2 0.00617 -0.02456 0.02093
O3 0.01520 -0.00540 -0.00950
O4 0.01086 0.01006 0.00815
O5 0.01577 -0.00642 -0.00060
O6 0.00174 -0.00183 -0.00059
O7 0.00266 0.00006 0.00193
O8 0.00075 -0.00304 0.00034
O9 -0.00079 -0.00053 -0.00173
O10 -0.00363 -0.00645 -0.01022
O11 0.00080 -0.00157 -0.00035
O12 0.00768 0.01169 0.00178
O13 0.00007 -0.00192 -0.00050
O14 -0.00092 0.00193 0.00004
O15 0.02194 0.00152 -0.02260
O16 -0.00074 -0.00127 -0.00153
O17 -0.00036 -0.00023 -0.00120
O18 0.00698 0.00535 0.00473
O19 -0.00178 -0.00111 -0.00002
O20 -0.01341 0.00887 0.01804
O21 0.00160 -0.00171 -0.01401
O22 0.00002 -0.00191 -0.00133
O23 -0.00057 0.00112 -0.00079
O24 0.00065 0.00130 0.00060
O25 -0.01928 0.20112 -0.01395
O26 -0.00516 -0.00028 0.00573
O27 0.00022 -0.00103 0.00094
O28 -0.01136 -0.01303 -0.00563
O29 0.00024 0.00175 -0.00146
O30 -0.00273 0.00012 0.00094
O31 -0.01429 -0.04227 -0.00040
O32 0.00262 -0.00083 -0.00145
O33 0.00387 0.00088 -0.00292
O34 0.00461 0.00394 0.00155
O35 0.00071 -0.00079 0.00069
O36 0.00017 -0.00175 -0.00164
K1 -0.00078 0.00177 0.00022
K2 0.00061 -0.00019 -0.00031
K3 0.00035 -0.00046 -0.00021
K4 0.00066 0.00228 0.00024
Rb1 -0.00139 -0.00016 -0.00090
Rb2 -0.00077 0.00024 -0.00040
Rb3 0.00043 -0.00081 0.00040
Rb4 0.00176 0.00036 -0.00140
Ta1 -0.00460 0.00360 -0.02900
Ta2 0.00878 -0.03232 -0.00367
Ta3 0.00050 0.00213 0.00204
Ta4 0.00564 0.00385 0.00453
Ta5 -0.00648 -0.00224 0.00535
Ta6 -0.00163 0.00068 0.00006
Ta7 0.02211 -0.02341 0.00463
Ta8 -0.00385 0.00166 0.00802
Ta9 0.00264 0.00995 -0.00226
Ta10 -0.00887 -0.00041 0.00948
Ta11 -0.00480 -0.00494 -0.00282
Ta12 -0.01315 -0.00383 -0.00299
Au1 0.00193 0.00035 -0.00121
Au2 0.00107 -0.00002 0.00079
Au3 -0.03140 -0.08979 0.03509
Au4 0.00012 0.00101 -0.00033

O25 moved by -0.00004 -0.00355 0.01457; energy -211735.228934
O1 -0.00202 0.00056 0.00311
O2 0.00348 -0.01488 0.01202
O3 0.00365 0.00174 -0.00952
O4 0.01183 0.00365 0.00467
O5 -0.00245 0.00566 -0.00943
O6 -0.00148 0.00122 0.00238
O7 -0.00169 0.00000 0.00107
O8 0.00199 -0.00080 -0.00114
O9 -0.00343 0.00021 0.00567
O10 0.00624 0.01420 0.01078
O11 0.00057 0.00078 -0.00007
O12 -0.01276 -0.00276 -0.01441
O13 0.00198 -0.00160 0.00187
O14 -0.00050 -0.00153 0.00293
O15 -0.02459 -0.00413 0.02992
O16 0.00266 0.00333 0.00489
O17 0.00236 -0.00042 0.00314
O18 0.01816 -0.00246 0.00306
O19 0.00168 -0.00099 0.00371
O20 -0.00566 -0.02503 0.04173
O21 -0.00062 0.00861 0.01828
O22 0.00347 0.00486 0.00468
O23 -0.00009 -0.00145 0.00299
O24 0.00172 0.00172 0.00247
O25 0.05789 0.10433 -0.20936
O26 -0.00058 -0.00950 -0.00537
O27 -0.00324 0.00040 0.00673
O28 0.01440 0.01449 0.00836
O29 -0.00213 0.00184 -0.00003
O30 0.00036 0.00088 -0.00067
O31 -0.00814 -0.00939 -0.01841
O32 -0.00328 0.00242 0.00307
O33 0.00269 0.00033 -0.00613
O34 0.00083 -0.00041 -0.00223
O35 -0.00027 0.00115 -0.00245
O36 -0.00064 0.00011 0.00041
K1 0.00026 -0.00122 -0.00033
K2 -0.00054 0.00052 -0.00340
K3 0.00129 0.00007 -0.00136
K4 0.00095 0.00049 0.00175
Rb1 -0.00061 0.00044 -0.00154
Rb2 -0.00016 0.00102 0.00158
Rb3 -0.00037 -0.00018 -0.00225
Rb4 0.00114 0.00160 -0.00170
Ta1 -0.01014 0.01521 0.01890
Ta2 0.00712 -0.00048 0.03002
Ta3 -0.00004 -0.00292 -0.00832
Ta4 -0.00622 -0.00502 -0.00813
Ta5 0.00781 -0.00049 -0.01310
Ta6 -0.00161 -0.00444 -0.01040
Ta7 -0.00956 -0.01588 0.03403
Ta8 0.00703 -0.00293 -0.01199
Ta9 -0.00629 0.00341 -0.00950
Ta10 -0.00074 -0.00076 0.00437
Ta11 -0.00259 -0.00552 0.00009
Ta12 -0.00547 0.00059 0.01740
Au1 -0.00090 -0.00245 0.00124
Au2 0.00176 0.00037 0.00140
Au3 -0.04434 -0.07866 0.06280
Au4 -0.00019 0.00005 -0.00025

O25 moved by 0.00004 0.00355 -0.01457; energy -211735.228892
O1 0.00066 -0.00172 -0.00310
O2 -0.00246 0.01391 -0.01064
O3 -0.00517 -0.00119 0.01177
O4 -0.01441 -0.00451 -0.00519
O5 0.00399 -0.00703 0.00958
O6 0.00165 -0.00095 -0.00308
O7 0.00009 -0.00018 -0.00003
O8 -0.00233 0.00179 0.00086
O9 0.00102 -0.00043 -0.00553
O10 -0.00596 -0.01452 -0.01074
O11 0.00019 -0.00111 -0.00061
O12 0.01480 0.00221 0.01426
O13 -0.00413 0.00207 -0.00158
O14 -0.00024 0.00183 -0.00226
O15 0.02727 0.00449 -0.03061
O16 -0.00308 -0.00337 -0.00523
O17 -0.00074 0.00061 -0.00418
O18 -0.01742 0.00138 -0.00262
O19 -0.00331 0.00234 -0.00382
O20 0.00567 0.02575 -0.04263
O21 0.00219 -0.00898 -0.02004
O22 -0.00103 -0.00398 -0.00414
O23 -0.00091 0.00250 -0.00455
O24 -0.00036 -0.00056 -0.00247
O25 -0.05762 -0.10130 0.21498
O26 0.00102 0.00928 0.00489
O27 0.00497 -0.00061 -0.00713
O28 -0.01477 -0.01377 -0.00810
O29 0.00107 -0.00081 -0.00165
O30 -0.00170 -0.00146 0.00217
O31 0.00907 0.00824 0.02022
O32 0.00463 -0.00185 -0.00455
O33 -0.00439 -0.00012 0.00650
O34 -0.00063 -0.00055 0.00203
O35 -0.00041 -0.00133 0.00281
O36 0.00002 -0.00021 -0.00229
K1 -0.00019 -0.00020 0.00015
K2 0.00047 0.00091 0.00361
K3 -0.00095 -0.00013 0.00184
K4 -0.00132 -0.00044 -0.00223
Rb1 -0.00007 -0.00019 0.00166
Rb2 -0.00006 -0.00049 -0.00220
Rb3 0.00059 -0.00035 0.00285
Rb4 -0.00046 -0.00187 0.00158
Ta1 0.00822 -0.01319 -0.02375
Ta2 -0.00815 0.00116 -0.03483
Ta3 0.00367 0.00081 0.01054
Ta4 0.00644 0.00512 0.00872
Ta5 -0.00801 0.00051 0.01266
Ta6 -0.00361 0.00184 0.01078
Ta7 0.00709 0.01725 -0.03470
Ta8 -0.00575 0.00214 0.01600
Ta9 0.00711 -0.00516 0.00904
Ta10 0.00367 0.00005 -0.00382
Ta11 0.00777 0.00811 -0.00051
Ta12 0.00470 0.00121 -0.01669
Au1 0.00059 0.00247 -0.00142
Au2 -0.00145 -0.00035 -0.00124
Au3 0.04246 0.07511 -0.06123
Au4 0.00001 -0.00014 -0.00016

O26 moved by 0.01500 0.00000 0.00000; energy -211735.229709
O1 -0.00066 -0.00037 0.00062
O2 0.00099 -0.00030 0.00047
O3 0.00094 -0.00044 -0.00048
O4 -0.00158 -0.00119 -0.00034
O5 0.00210 0.00122 -0.00019
O6 0.00148 -0.00191 -0.00015
O7 -0.00017 -0.00055 0.00112
O8 0.01339 -0.01304 -0.00133
O9 -0.00252 -0.00061 0.00258
O10 -0.00011 0.00015 0.00068
O11 -0.00002 0.00003 -0.00019
O12 0.00071 -0.00037 -0.00043
O13 0.00261 -0.00019 0.00061
O14 -0.00003 0.00006 0.00064
O15 0.00113 0.00015 0.00020
O16 0.00159 0.00117 0.00117
O17 0.00078 0.00020 0.00015
O18 0.00138 0.00028 -0.00124
O19 0.01028 -0.00050 0.00954
O20 0.00009 0.00011 0.00007
O21 0.00071 -0.00044 -0.00173
O22 0.00146 0.00073 0.00056
O23 -0.00057 0.00024 -0.00056
O24 0.00032 0.00050 0.00088
O25 -0.01016 0.00068 0.00010
O26 -0.12473 0.02069 -0.02013
O27 -0.01150 0.01008 0.00069
O28 -0.01057 -0.00002 -0.00912
O29 0.00034 -0.00276 0.00128
O30 -0.00208 -0.00161 0.00331
O31 0.00097 0.00295 -0.00013
O32 0.00124 0.00178 -0.00207
O33 -0.00014 -0.00139 0.00072
O34 -0.00119 -0.00360 -0.00120
O35 0.00503 -0.00208 0.00114
O36 0.00144 -0.00030 -0.00090
K1 -0.00030 -0.00072 -0.00018
K2 0.00025 0.00040 -0.00051
K3 0.00555 -0.00317 -0.00363
K4 0.00873 0.00194 0.00710
Rb1 -0.00025 0.00046 0.00030
Rb2 0.00041 0.00039 0.00020
Rb3 -0.00004 -0.00008 0.00009
Rb4 0.00029 -0.00044 -0.00070
Ta1 -0.00127 0.00039 -0.00113
Ta2 -0.00068 0.00075 -0.00190
Ta3 -0.00229 0.00277 -0.00319
Ta4 0.00252 -0.00009 -0.00282
Ta5 -0.00229 -0.00049 -0.00104
Ta6 -0.00079 -0.00267 -0.00187
Ta7 0.00131 0.00022 0.00254
Ta8 -0.00029 0.00058 0.00271
Ta9 0.05678 -0.08113 0.05096
Ta10 -0.00272 0.00801 -0.00208
Ta11 0.00252 0.00348 -0.00263
Ta12 -0.00510 0.00539 -0.00036
Au1 0.00405 -0.00408 -0.00167
Au2 0.00315 -0.00058 0.00415
Au3 0.04846 0.06097 -0.03114
Au4 -0.00091 -0.00164 0.00044

O26 moved by -0.01500 0.00000 0.00000; energy -211735.229696
O1 -0.00069 -0.00080 -0.00065
O2 -0.00001 -0.00076 0.00106
O3 -0.00254 0.00105 0.00274
O4 -0.00084 0.00033 -0.00016
O5 -0.00052 -0.00254 0.00023
O6 -0.00130 0.00217 -0.00055
O7 -0.00145 0.00037 -0.00011
O8 -0.01362 0.01369 0.00115
O9 0.00010 0.00039 -0.00240
O10 0.00051 -0.00015 -0.00038
O11 0.00078 -0.00033 -0.00051
O12 0.00138 -0.00010 0.00010
O13 -0.00515 0.00073 -0.00030
O14 -0.00073 0.00024 0.00005
O15 0.00129 0.00007 -0.00041
O16 -0.00202 -0.00120 -0.00149
O17 0.00083 -0.00001 -0.00120
O18 -0.00106 -0.00122 0.00150
O19 -0.01185 0.00167 -0.00944
O20 -0.00028 -0.00037 0.00061
O21 0.00085 -0.00017 -0.00049
O22 0.00099 0.00013 -0.00004
O23 -0.00041 0.00081 -0.00099
O24 0.00105 0.00066 -0.00091
O25 0.01064 -0.00026 0.00158
O26 0.12599 -0.02171 0.02058
O27 0.01339 -0.01025 -0.00123
O28 0.01048 0.00110 0.00931
O29 -0.00134 0.00382 -0.00290
O30 0.00080 0.00105 -0.00190
O31 0.00004 -0.00401 0.00177
O32 0.00008 -0.00123 0.00063
O33 -0.00153 0.00163 -0.00043
O34 0.00138 0.00266 0.00103
O35 -0.00582 0.00196 -0.00081
O36 -0.00209 0.00018 -0.00093
K1 0.00037 -0.00071 0.00002
K2 -0.00032 0.00103 0.00068
K3 -0.00542 0.00339 0.00436
K4 -0.00958 -0.00200 -0.00813
Rb1 -0.00044 -0.00021 -0.00018
Rb2 -0.00063 0.00014 -0.00080
Rb3 0.00026 -0.00047 0.00051
Rb4 0.00039 0.00020 0.00059
Ta1 0.00018 0.00043 -0.00294
Ta2 -0.00291 0.00137 -0.00021
Ta3 0.00598 -0.00482 0.00537
Ta4 -0.00243 0.00011 0.00337
Ta5 0.00220 0.00048 0.00054
Ta6 -0.00449 0.00011 0.00233
Ta7 -0.00433 0.00045 -0.00304
Ta8 0.00143 -0.00138 0.00134
Ta9 -0.05618 0.07931 -0.05147
Ta10 0.00574 -0.00875 0.00241
Ta11 0.00263 -0.00094 0.00234
Ta12 0.00438 -0.00370 0.00101
Au1 -0.00420 0.00404 0.00143
Au2 -0.00275 0.00061 -0.00391
Au3 -0.04799 -0.05987 0.03109
Au4 0.00075 0.00159 -0.00087

O26 moved by -0.00714 0.01319 0.00000; energy -211735.228032
O1 0.00042 -0.00164 -0.00374
O2 0.00000 0.00014 -0.00011
O3 -0.00598 0.00146 0.00665
O4 -0.00235 0.00041 -0.00203
O5 0.00275 -0.00043 -0.00078
O6 -0.00246 0.00204 -0.00097
O7 -0.00175 0.00039 -0.00097
O8 -0.02582 0.01182 0.00797
O9 -0.00010 -0.00017 -0.00446
O10 -0.00051 -0.00187 -0.00368
O11 0.00042 -0.00037 -0.00106
O12 0.00393 0.00244 0.00137
O13 -0.03551 0.02610 -0.01110
O14 -0.00038 0.00036 -0.00012
O15 0.00413 0.00069 -0.00391
O16 -0.00366 -0.00368 -0.00236
O17 -0.00053 0.00137 -0.00517
O18 0.00100 0.00452 0.00066
O19 -0.01329 -0.01224 -0.00544
O20 -0.00039 0.00172 -0.00192
O21 0.00263 0.00167 0.00000
O22 0.00296 0.00198 0.00028
O23 -0.00053 0.00198 -0.00117
O24 0.00093 -0.00022 -0.00372
O25 0.01734 0.00672 -0.00569
O26 0.07460 -0.35252 0.18960
O27 0.02518 -0.00992 -0.02975
O28 0.02416 0.03688 0.01286
O29 -0.00375 0.00711 -0.00182
O30 0.00031 -0.00001 -0.00408
O31 0.00380 -0.00038 0.00458
O32 0.00250 -0.00379 -0.00043
O33 -0.00073 0.00156 -0.00183
O34 0.00249 0.00622 0.00306
O35 -0.00470 0.00179 -0.00130
O36 -0.00472 -0.00115 -0.00013
K1 0.00015 -0.00067 0.00080
K2 0.00005 0.00140 0.00075
K3 -0.00643 0.00783 0.00498
K4 -0.00119 0.00249 -0.00141
Rb1 -0.00024 -0.00037 0.00015
Rb2 0.00011 -0.00013 -0.00151
Rb3 -0.00047 -0.00264 0.00108
Rb4 0.00013 -0.00028 0.00084
Ta1 0.00345 -0.00677 -0.00176
Ta2 -0.01008 0.00163 0.00965
Ta3 0.01297 0.00579 0.01095
Ta4 -0.00020 0.00192 0.00968
Ta5 0.00027 0.00125 0.00322
Ta6 -0.01478 -0.00051 0.01703
Ta7 -0.02331 -0.02293 -0.01711
Ta8 0.00061 -0.00459 -0.00009
Ta9 -0.06488 0.21305 -0.13143
Ta10 0.01602 -0.01486 -0.00880
Ta11 0.00399 0.00058 0.00743
Ta12 0.00039 -0.00669 -0.00042
Au1 -0.00008 0.00571 -0.00076
Au2 0.00024 0.00220 -0.00294
Au3 0.02007 0.08308 -0.02850
Au4 0.00084 0.00251 -0.00116

O26 moved by 0.00714 -0.01319 0.00000; energy -211735.227960
O1 -0.00179 0.00048 0.00375
O2 0.00098 -0.00117 0.00165
O3 0.00447 -0.00083 -0.00449
O4 -0.00010 -0.00127 0.00151
O5 -0.00112 -0.00091 0.00083
O6 0.00266 -0.00177 0.00029
O7 0.00014 -0.00058 0.00200
O8 0.02593 -0.01110 -0.00834
O9 -0.00234 -0.00004 0.00470
O10 0.00089 0.00186 0.00396
O11 0.00034 0.00006 0.00038
O12 -0.00175 -0.00294 -0.00172
O13 0.03411 -0.02629 0.01163
O14 -0.00038 -0.00006 0.00082
O15 -0.00170 -0.00047 0.00371
O16 0.00329 0.00371 0.00207
O17 0.00216 -0.00118 0.00415
O18 -0.00065 -0.00553 -0.00040
O19 0.01173 0.01385 0.00535
O20 0.00020 -0.00198 0.00260
O21 -0.00109 -0.00229 -0.00221
O22 -0.00051 -0.00111 0.00024
O23 -0.00045 -0.00095 -0.00037
O24 0.00044 0.00138 0.00374
O25 -0.01633 -0.00622 0.00727
O26 -0.08196 0.36533 -0.20176
O27 -0.02388 0.01024 0.02928
O28 -0.02471 -0.03628 -0.01289
O29 0.00279 -0.00610 0.00021
O30 -0.00164 -0.00060 0.00558
O31 -0.00281 -0.00059 -0.00299
O32 -0.00119 0.00435 -0.00101
O33 -0.00094 -0.00137 0.00216
O34 -0.00235 -0.00725 -0.00329
O35 0.00401 -0.00200 0.00165
O36 0.00417 0.00109 -0.00173
K1 -0.00009 -0.00076 -0.00098
K2 -0.00012 0.00003 -0.00058
K3 0.00623 -0.00740 -0.00390
K4 0.00078 -0.00244 0.00089
Rb1 -0.00044 0.00062 -0.00004
Rb2 -0.00032 0.00064 0.00091
Rb3 0.00071 0.00213 -0.00050
Rb4 0.00056 0.00003 -0.00097
Ta1 -0.00458 0.00753 -0.00227
Ta2 0.00643 0.00050 -0.01171
Ta3 -0.00946 -0.00807 -0.00893
Ta4 0.00036 -0.00188 -0.00922
Ta5 -0.00038 -0.00128 -0.00375
Ta6 0.00958 -0.00206 -0.01671
Ta7 0.02043 0.02367 0.01673
Ta8 0.00051 0.00380 0.00414
Ta9 0.07125 -0.23068 0.14458
Ta10 -0.01320 0.01421 0.00940
Ta11 0.00118 0.00205 -0.00781
Ta12 -0.00118 0.00858 0.00105
Au1 -0.00030 -0.00572 0.00060
Au2 -0.00003 -0.00223 0.00309
Au3 -0.01752 -0.08010 0.02689
Au4 -0.00102 -0.00261 0.00075

O26 moved by -0.00004 -0.00355 0.01457; energy -211735.228200
O1 -0.00220 0.00023 0.00583
O2 0.00093 -0.00094 0.00224
O3 0.00330 0.00017 -0.00389
O4 0.00052 -0.00023 0.00216
O5 -0.00187 -0.00314 0.00105
O6 0.00317 -0.00230 -0.00003
O7 0.00050 -0.00036 0.00315
O8 0.00353 0.00705 -0.01351
O9 -0.00256 -0.00032 0.00513
O10 0.00091 0.00168 0.00420
O11 0.00051 -0.00058 0.00126
O12 -0.00099 -0.00210 -0.00162
O13 0.03305 -0.02541 0.01213
O14 -0.00068 0.00032 0.00102
O15 -0.00207 -0.00050 0.00453
O16 0.00307 0.00340 0.00204
O17 0.00310 -0.00222 0.00614
O18 -0.00069 -0.00359 -0.00147
O19 0.01866 0.00829 0.00699
O20 -0.00010 -0.00126 0.00230
O21 0.00092 -0.00183 -0.00429
O22 -0.00163 -0.00221 -0.00033
O23 -0.00021 0.00001 -0.00059
O24 0.00051 0.00127 0.00526
O25 -0.00997 -0.01176 -0.00495
O26 -0.02791 0.30333 -0.26250
O27 -0.01970 -0.01130 0.04035
O28 -0.02073 -0.02515 -0.01846
O29 0.00100 -0.00155 -0.00357
O30 -0.00173 -0.00156 0.00708
O31 -0.00201 -0.00050 -0.00259
O32 -0.00308 0.00284 0.00196
O33 -0.00112 -0.00172 0.00229
O34 -0.00139 -0.00468 -0.00319
O35 0.00108 -0.00146 -0.00079
O36 0.00320 0.00110 -0.00359
K1 -0.00003 -0.00060 -0.00153
K2 -0.00054 -0.00004 -0.00127
K3 -0.00443 0.00119 0.00981
K4 0.00630 0.00048 0.00760
Rb1 -0.00041 0.00023 -0.00093
Rb2 0.00024 -0.00090 -0.00095
Rb3 0.00089 0.00191 -0.00010
Rb4 0.00053 0.00001 -0.00153
Ta1 -0.00460 0.00525 -0.00417
Ta2 0.00465 0.00143 -0.01143
Ta3 -0.01022 -0.00509 -0.00787
Ta4 -0.00017 -0.00132 -0.01200
Ta5 0.00131 -0.00159 -0.00620
Ta6 0.01219 0.00122 -0.02266
Ta7 0.01612 0.01718 0.01631
Ta8 0.00016 0.00311 0.00640
Ta9 0.04524 -0.17757 0.16246
Ta10 -0.00780 0.00408 0.01763
Ta11 0.00046 0.00231 -0.01022
Ta12 0.00070 0.00653 0.00364
Au1 -0.00224 -0.00138 0.00091
Au2 -0.00077 -0.00358 0.00387
Au3 -0.03422 -0.07406 0.05966
Au4 -0.00069 -0.00183 0.00082

O26 moved by 0.00004 0.00355 -0.01457; energy -211735.228244
O1 0.00081 -0.00139 -0.00578
O2 0.00004 -0.00009 -0.00070
O3 -0.00486 0.00046 0.00611
O4 -0.00296 -0.00061 -0.00267
O5 0.00349 0.00178 -0.00098
O6 -0.00296 0.00254 -0.00067
O7 -0.00212 0.00018 -0.00213
O8 -0.00399 -0.00588 0.01313
O9 0.00014 0.00010 -0.00492
O10 -0.00049 -0.00166 -0.00389
O11 0.00026 0.00027 -0.00195
O12 0.00317 0.00161 0.00130
O13 -0.03457 0.02536 -0.01137
O14 -0.00008 -0.00001 -0.00034
O15 0.00450 0.00072 -0.00473
O16 -0.00345 -0.00339 -0.00233
O17 -0.00146 0.00237 -0.00710
O18 0.00105 0.00263 0.00173
O19 -0.02005 -0.00691 -0.00696
O20 -0.00009 0.00100 -0.00162
O21 0.00066 0.00122 0.00206
O22 0.00402 0.00303 0.00082
O23 -0.00077 0.00103 -0.00096
O24 0.00086 -0.00010 -0.00523
O25 0.01096 0.01253 0.00671
O26 0.02096 -0.29497 0.25632
O27 0.02099 0.01076 -0.03979
O28 0.02046 0.02641 0.01838
O29 -0.00202 0.00255 0.00193
O30 0.00041 0.00099 -0.00561
O31 0.00304 -0.00049 0.00423
O32 0.00436 -0.00220 -0.00341
O33 -0.00058 0.00193 -0.00192
O34 0.00155 0.00367 0.00299
O35 -0.00173 0.00126 0.00119
O36 -0.00377 -0.00118 0.00170
K1 0.00010 -0.00083 0.00136
K2 0.00046 0.00146 0.00144
K3 0.00455 -0.00103 -0.00917
K4 -0.00712 -0.00055 -0.00841
Rb1 -0.00027 0.00002 0.00106
Rb2 -0.00046 0.00143 0.00035
Rb3 -0.00067 -0.00241 0.00070
Rb4 0.00016 -0.00025 0.00140
Ta1 0.00350 -0.00454 0.00012
Ta2 -0.00835 0.00072 0.00934
Ta3 0.01374 0.00288 0.00996
Ta4 0.00026 0.00133 0.01246
Ta5 -0.00141 0.00155 0.00569
Ta6 -0.01719 -0.00379 0.02278
Ta7 -0.01926 -0.01664 -0.01686
Ta8 0.00100 -0.00385 -0.00228
Ta9 -0.03906 0.16262 -0.15658
Ta10 0.01071 -0.00478 -0.01701
Ta11 0.00473 0.00026 0.00982
Ta12 -0.00149 -0.00466 -0.00309
Au1 0.00187 0.00143 -0.00106
Au2 0.00096 0.00354 -0.00373
Au3 0.03698 0.07886 -0.06062
Au4 0.00050 0.00173 -0.00123

O27 moved by 0.01500 0.00000 0.00000; energy -211735.229049
O1 0.01990 -0.00849 -0.03440
O2 0.00042 0.00047 -0.00177
O3 0.00435 -0.00104 -0.00480
O4 -0.00685 -0.00736 -0.00599
O5 0.00153 0.00171 -0.00250
O6 0.00896 -0.00461 0.00196
O7 -0.00104 -0.00353 -0.00366
O8 0.02983 -0.00922 -0.01673
O9 -0.00463 -0.00260 0.00908
O10 -0.00284 -0.00264 -0.00316
O11 -0.00194 0.00160 -0.00204
O12 0.00114 -0.00137 -0.00325
O13 0.01785 -0.01321 0.00178
O14 0.00292 -0.00408 0.00170
O15 0.00818 0.00114 -0.00764
O16 0.01020 0.00623 0.00680
O17 -0.01666 0.01095 -0.01220
O18 0.00159 0.00040 -0.00113
O19 0.04294 0.01181 0.00542
O20 0.00077 -0.00031 -0.00194
O21 -0.00461 0.00158 0.00897
O22 0.03801 0.03623 0.00498
O23 -0.00015 0.00360 0.00035
O24 -0.00716 -0.00348 -0.00940
O25 0.00154 0.00144 -0.00297
O26 -0.01223 0.02134 -0.01597
O27 -0.21366 0.00417 0.19332
O28 -0.01839 -0.01735 -0.00890
O29 0.00655 -0.00192 0.00635
O30 -0.00298 0.00120 -0.00371
O31 -0.00198 -0.00013 -0.00218
O32 0.02588 -0.02098 -0.01626
O33 0.00416 -0.00045 -0.00970
O34 -0.00119 -0.00456 -0.00216
O35 0.00036 0.00041 0.00002
O36 0.00603 -0.00198 0.00226
K1 -0.00175 -0.00156 0.00130
K2 0.00012 -0.00087 -0.00284
K3 0.00500 0.00091 -0.00455
K4 0.00129 -0.00037 0.00178
Rb1 0.00035 0.00174 0.00025
Rb2 -0.00008 0.00116 0.00268
Rb3 0.00182 -0.00001 -0.00302
Rb4 -0.00018 -0.00215 0.00154
Ta1 0.00148 0.00292 0.00750
Ta2 -0.00432 0.00204 0.01033
Ta3 -0.02060 0.00762 -0.02210
Ta4 0.01763 0.00287 0.00634
Ta5 -0.02201 0.00526 0.00600
Ta6 0.03511 0.00286 -0.02390
Ta7 0.01002 0.00661 0.00069
Ta8 -0.02047 -0.01993 -0.01551
Ta9 0.07084 -0.01763 -0.07355
Ta10 -0.01151 0.01388 0.00038
Ta11 0.01103 0.01058 0.02319
Ta12 -0.00503 0.00380 0.00782
Au1 -0.00234 -0.00458 0.00206
Au2 -0.00156 -0.00637 0.00212
Au3 -0.00167 -0.00390 0.00200
Au4 0.00006 0.00011 -0.00106

O27 moved by -0.01500 0.00000 0.00000; energy -211735.229031
O1 -0.02152 0.00734 0.03451
O2 0.00057 -0.00152 0.00332
O3 -0.00591 0.00167 0.00700
O4 0.00443 0.00650 0.00547
O5 0.00006 -0.00304 0.00255
O6 -0.00882 0.00489 -0.00265
O7 -0.00056 0.00334 0.00472
O8 -0.03001 0.01024 0.01644
O9 0.00217 0.00238 -0.00881
O10 0.00324 0.00264 0.00346
O11 0.00269 -0.00190 0.00135
O12 0.00100 0.00090 0.00293
O13 -0.01985 0.01354 -0.00150
O14 -0.00370 0.00442 -0.00101
O15 -0.00578 -0.00094 0.00748
O16 -0.01060 -0.00625 -0.00709
O17 0.01845 -0.01075 0.01092
O18 -0.00125 -0.00134 0.00137
O19 -0.04379 -0.01009 -0.00556
O20 -0.00095 0.00005 0.00263
O21 0.00625 -0.00218 -0.01127
O22 -0.03613 -0.03600 -0.00445
O23 -0.00083 -0.00262 -0.00188
O24 0.00863 0.00467 0.00933
O25 -0.00092 -0.00133 0.00481
O26 0.01266 -0.02096 0.01566
O27 0.21381 -0.00247 -0.19191
O28 0.01807 0.01842 0.00933
O29 -0.00761 0.00293 -0.00801
O30 0.00168 -0.00180 0.00515
O31 0.00300 -0.00091 0.00380
O32 -0.02481 0.02191 0.01506
O33 -0.00585 0.00066 0.01003
O34 0.00135 0.00357 0.00196
O35 -0.00103 -0.00057 0.00034
O36 -0.00664 0.00187 -0.00413
K1 0.00182 0.00013 -0.00147
K2 -0.00015 0.00232 0.00303
K3 -0.00471 -0.00082 0.00498
K4 -0.00164 0.00043 -0.00225
Rb1 -0.00104 -0.00149 -0.00012
Rb2 -0.00013 -0.00063 -0.00328
Rb3 -0.00160 -0.00059 0.00362
Rb4 0.00086 0.00190 -0.00168
Ta1 -0.00263 -0.00214 -0.01157
Ta2 0.00071 0.00007 -0.01245
Ta3 0.02429 -0.00972 0.02415
Ta4 -0.01745 -0.00283 -0.00576
Ta5 0.02195 -0.00529 -0.00660
Ta6 -0.04236 -0.00608 0.02894
Ta7 -0.01308 -0.00603 -0.00114
Ta8 0.02176 0.01936 0.01972
Ta9 -0.06645 0.01404 0.06615
Ta10 0.01450 -0.01460 0.00015
Ta11 -0.00588 -0.00796 -0.02353
Ta12 0.00424 -0.00199 -0.00720
Au1 0.00205 0.00459 -0.00222
Au2 0.00187 0.00628 -0.00192
Au3 0.00181 0.00400 -0.00156
Au4 -0.00023 -0.00021 0.00067

O27 moved by -0.00714 0.01319 0.00000; energy -211735.229795
O1 -0.00736 0.00372 0.01077
O2 0.00071 -0.00100 0.00225
O3 -0.00422 0.00097 0.00496
O4 0.00177 0.00327 0.00300
O5 0.00034 -0.00154 0.00118
O6 -0.00252 0.00154 -0.00167
O7 -0.00023 0.00102 0.00390
O8 -0.01807 0.00941 0.01095
O9 -0.00080 -0.00040 -0.00354
O10 0.00103 0.00024 0.00090
O11 0.00102 -0.00086 0.00030
O12 0.00062 0.00177 0.00220
O13 -0.01977 0.00917 0.00137
O14 -0.00266 0.00389 -0.00074
O15 -0.00341 -0.00146 0.00569
O16 -0.00678 -0.00510 -0.00396
O17 0.00853 -0.00227 -0.01076
O18 -0.00092 0.00087 0.00067
O19 -0.01049 -0.00885 -0.00461
O20 -0.00066 0.00038 0.00189
O21 0.00490 -0.00035 -0.00640
O22 -0.00560 -0.01357 -0.00612
O23 -0.00020 0.00136 -0.00195
O24 0.00274 -0.00032 0.01173
O25 0.00034 0.00066 0.00353
O26 0.01513 -0.01516 -0.00388
O27 0.10460 -0.07136 -0.08716
O28 0.01045 0.01694 0.01881
O29 -0.00344 0.00419 -0.00478
O30 0.00101 -0.00309 0.00186
O31 0.00285 -0.00083 0.00329
O32 -0.02619 0.01247 0.01839
O33 -0.00369 0.00012 0.00524
O34 0.00088 0.00298 0.00128
O35 -0.00201 0.00044 -0.00123
O36 -0.00395 -0.00023 -0.00250
K1 0.00070 -0.00031 -0.00067
K2 -0.00224 0.00053 -0.00038
K3 -0.00167 -0.00059 0.00365
K4 -0.00081 0.00077 -0.00064
Rb1 -0.00054 -0.00185 -0.00076
Rb2 0.00004 -0.00025 -0.00213
Rb3 -0.00043 -0.00498 0.00239
Rb4 0.00035 0.00013 -0.00055
Ta1 -0.00191 -0.00182 -0.00793
Ta2 -0.00013 0.00023 -0.00750
Ta3 0.01438 0.00284 0.01206
Ta4 -0.00464 0.00366 0.00215
Ta5 0.01500 -0.00112 -0.00874
Ta6 -0.00401 0.02583 -0.01092
Ta7 -0.01255 -0.00930 -0.00429
Ta8 0.00565 0.00397 0.00992
Ta9 -0.05891 0.04096 0.05845
Ta10 0.01137 -0.00978 -0.00106
Ta11 0.00115 0.00037 -0.01336
Ta12 0.00305 -0.00330 -0.00252
Au1 0.00146 0.00272 -0.00143
Au2 0.00028 0.00157 -0.00026
Au3 0.00050 0.00018 -0.00051
Au4 -0.00004 0.00052 0.00015

O27 moved by 0.00714 -0.01319 0.00000; energy -211735.229811
O1 0.00617 -0.00494 -0.01114
O2 0.00028 -0.00004 -0.00071
O3 0.00267 -0.00034 -0.00277
O4 -0.00424 -0.00417 -0.00355
O5 0.00125 0.00020 -0.00114
O6 0.00274 -0.00127 0.00099
O7 -0.00136 -0.00124 -0.00286
O8 0.01764 -0.00848 -0.01114
O9 -0.00165 0.00018 0.00378
O10 -0.00065 -0.00024 -0.00061
O11 -0.00027 0.00057 -0.00099
O12 0.00152 -0.00226 -0.00255
O13 0.01805 -0.00887 -0.00117
O14 0.00190 -0.00359 0.00144
O15 0.00584 0.00165 -0.00587
O16 0.00638 0.00509 0.00366
O17 -0.00698 0.00247 0.00981
O18 0.00126 -0.00185 -0.00042
O19 0.00875 0.01025 0.00458
O20 0.00048 -0.00064 -0.00121
O21 -0.00336 -0.00024 0.00423
O22 0.00825 0.01460 0.00665
O23 -0.00078 -0.00029 0.00041
O24 -0.00139 0.00143 -0.01181
O25 0.00027 -0.00054 -0.00170
O26 -0.01460 0.01545 0.00353
O27 -0.10459 0.06993 0.09013
O28 -0.01075 -0.01606 -0.01884
O29 0.00247 -0.00310 0.00317
O30 -0.00233 0.00252 -0.00043
O31 -0.00186 -0.00020 -0.00169
O32 0.02707 -0.01178 -0.01943
O33 0.00205 0.00009 -0.00498
O34 -0.00072 -0.00397 -0.00150
O35 0.00130 -0.00059 0.00156
O36 0.00337 0.00015 0.00066
K1 -0.00064 -0.00112 0.00051
K2 0.00217 0.00091 0.00054
K3 0.00180 0.00105 -0.00336
K4 0.00046 -0.00071 0.00019
Rb1 -0.00014 0.00208 0.00087
Rb2 -0.00026 0.00078 0.00154
Rb3 0.00067 0.00445 -0.00182
Rb4 0.00034 -0.00040 0.00043
Ta1 0.00079 0.00261 0.00390
Ta2 -0.00348 0.00190 0.00542
Ta3 -0.01081 -0.00505 -0.01003
Ta4 0.00483 -0.00364 -0.00158
Ta5 -0.01512 0.00120 0.00810
Ta6 -0.00069 -0.02832 0.01066
Ta7 0.00967 0.01003 0.00385
Ta8 -0.00463 -0.00489 -0.00595
Ta9 0.06127 -0.04223 -0.06149
Ta10 -0.00844 0.00900 0.00166
Ta11 0.00411 0.00234 0.01320
Ta12 -0.00384 0.00511 0.00321
Au1 -0.00177 -0.00269 0.00126
Au2 0.00002 -0.00156 0.00043
Au3 -0.00034 -0.00011 0.00094
Au4 -0.00013 -0.00060 -0.00056

O27 moved by -0.00004 -0.00355 0.01457; energy -211735.228342
O1 -0.02446 0.00941 0.04744
O2 0.00071 -0.00205 0.00473
O3 -0.00655 0.00296 0.00777
O4 0.00718 0.01076 0.00898
O5 0.00010 -0.00428 0.00424
O6 -0.00575 0.00239 -0.00428
O7 -0.00251 0.00549 0.00396
O8 -0.03807 0.01602 0.02521
O9 0.01021 0.00096 -0.00854
O10 0.00729 0.00688 0.00855
O11 0.00485 -0.00506 0.00318
O12 0.00118 0.00265 0.00564
O13 -0.01185 0.00878 -0.01236
O14 -0.00352 0.00401 -0.00126
O15 -0.00641 -0.00035 0.00844
O16 -0.00858 -0.00480 -0.00712
O17 0.01709 -0.02469 0.03611
O18 -0.00230 0.00057 0.00092
O19 -0.02668 -0.00228 -0.01702
O20 -0.00093 0.00010 0.00456
O21 0.00921 -0.00147 -0.01537
O22 -0.03348 -0.03417 -0.01870
O23 -0.00122 -0.00117 -0.00353
O24 0.00449 0.00859 0.02870
O25 -0.00078 -0.00200 0.00724
O26 -0.00104 -0.03035 0.03477
O27 0.18765 0.02348 -0.30952
O28 0.01891 0.03808 0.02474
O29 -0.00851 0.00116 -0.00964
O30 -0.00002 -0.00084 0.01072
O31 0.00564 -0.00107 0.00682
O32 -0.01891 0.02014 0.00136
O33 -0.01036 0.00064 0.01703
O34 0.00082 0.00375 0.00205
O35 0.00059 -0.00220 0.00225
O36 -0.00415 0.00150 -0.00694
K1 0.00181 0.00044 -0.00230
K2 -0.00262 -0.00064 0.00184
K3 -0.00328 0.00125 0.00848
K4 -0.00258 0.00103 -0.00539
Rb1 -0.00109 -0.00156 0.00029
Rb2 0.00013 -0.00073 -0.00505
Rb3 -0.00087 0.00183 0.00617
Rb4 0.00160 0.00293 -0.00224
Ta1 -0.00563 -0.00427 -0.01758
Ta2 -0.00147 -0.00225 -0.01964
Ta3 0.01078 -0.00614 0.03026
Ta4 -0.02868 -0.00339 -0.02349
Ta5 0.02095 -0.00753 -0.00289
Ta6 -0.03417 -0.01566 0.07068
Ta7 -0.02208 -0.01647 -0.00541
Ta8 0.01922 0.01936 0.02571
Ta9 -0.03903 -0.00348 0.09659
Ta10 0.01535 -0.01765 0.00686
Ta11 -0.00012 -0.01427 -0.03745
Ta12 0.00584 -0.00161 -0.01219
Au1 0.00280 0.00647 -0.00253
Au2 0.00155 0.00265 -0.00063
Au3 0.00175 0.00878 -0.00208
Au4 -0.00002 -0.00066 0.00087

O27 moved by 0.00004 0.00355 -0.01457; energy -211735.228352
O1 0.02270 -0.01051 -0.04663
O2 0.00027 0.00101 -0.00318
O3 0.00495 -0.00235 -0.00547
O4 -0.00955 -0.01153 -0.00944
O5 0.00151 0.00294 -0.00417
O6 0.00589 -0.00210 0.00358
O7 0.00085 -0.00561 -0.00297
O8 0.03814 -0.01512 -0.02591
O9 -0.01259 -0.00114 0.00861
O10 -0.00684 -0.00683 -0.00821
O11 -0.00404 0.00471 -0.00386
O12 0.00097 -0.00312 -0.00594
O13 0.00946 -0.00824 0.01291
O14 0.00273 -0.00367 0.00192
O15 0.00882 0.00057 -0.00864
O16 0.00812 0.00474 0.00676
O17 -0.01514 0.02419 -0.03645
O18 0.00263 -0.00157 -0.00062
O19 0.02477 0.00358 0.01721
O20 0.00074 -0.00035 -0.00387
O21 -0.00764 0.00087 0.01316
O22 0.03576 0.03473 0.01869
O23 0.00023 0.00217 0.00198
O24 -0.00302 -0.00726 -0.02838
O25 0.00139 0.00214 -0.00538
O26 0.00186 0.03116 -0.03587
O27 -0.18647 -0.02016 0.30899
O28 -0.01928 -0.03736 -0.02449
O29 0.00747 -0.00016 0.00801
O30 -0.00129 0.00027 -0.00920
O31 -0.00461 0.00004 -0.00516
O32 0.02018 -0.01933 -0.00301
O33 0.00859 -0.00042 -0.01658
O34 -0.00064 -0.00472 -0.00221
O35 -0.00124 0.00200 -0.00184
O36 0.00352 -0.00161 0.00509
K1 -0.00173 -0.00186 0.00214
K2 0.00259 0.00210 -0.00159
K3 0.00354 -0.00104 -0.00812
K4 0.00225 -0.00096 0.00490
Rb1 0.00040 0.00181 -0.00014
Rb2 -0.00035 0.00127 0.00444
Rb3 0.00108 -0.00247 -0.00552
Rb4 -0.00090 -0.00315 0.00212
Ta1 0.00447 0.00500 0.01344
Ta2 -0.00218 0.00434 0.01749
Ta3 -0.00694 0.00398 -0.02798
Ta4 0.02844 0.00330 0.02388
Ta5 -0.02094 0.00745 0.00249
Ta6 0.02187 0.01222 -0.06249
Ta7 0.01910 0.01713 0.00487
Ta8 -0.01799 -0.02005 -0.02159
Ta9 0.04785 -0.00085 -0.10511
Ta10 -0.01236 0.01702 -0.00660
Ta11 0.00530 0.01670 0.03692
Ta12 -0.00661 0.00343 0.01266
Au1 -0.00311 -0.00650 0.00236
Au2 -0.00125 -0.00259 0.00079
Au3 -0.00159 -0.00881 0.00247
Au4 -0.00016 0.00058 -0.00128

O28 moved by 0.01500 0.00000 0.00000; energy -211735.228948
O1 -0.00166 -0.00041 0.00272
O2 0.00299 -0.00405 0.00398
O3 0.00964 -0.00038 -0.00748
O4 0.00450 0.00555 0.00257
O5 0.00019 0.00397 -0.00075
O6 0.00693 -0.00550 -0.00097
O7 0.00022 -0.00050 0.00178
O8 0.03398 0.00511 -0.01174
O9 -0.00256 -0.00049 0.00479
O10 0.00245 0.00433 0.00346
O11 0.00039 0.00006 -0.00018
O12 -0.00894 0.00677 0.00687
O13 0.02572 -0.00297 0.01599
O14 -0.00072 0.00063 0.00093
O15 -0.00215 0.00030 0.00486
O16 0.00461 0.00375 0.00347
O17 0.00084 -0.00106 0.00164
O18 -0.01314 0.01627 -0.00495
O19 0.02529 0.01097 0.01456
O20 -0.00131 0.00223 0.00395
O21 0.03965 0.01338 -0.03546
O22 -0.00294 -0.00695 -0.00448
O23 -0.00005 0.00220 -0.00295
O24 0.00024 0.00118 0.00274
O25 0.02010 0.02341 0.02162
O26 -0.01028 0.02218 -0.01613
O27 -0.01749 0.00199 0.01993
O28 -0.22547 -0.16469 -0.08873
O29 0.00885 -0.00149 0.00279
O30 -0.00152 0.00033 0.00173
O31 0.03021 -0.00495 0.03170
O32 -0.00097 0.00095 0.00103
O33 -0.00211 0.00033 0.00097
O34 0.00040 -0.00949 -0.00394
O35 -0.00162 0.00197 -0.00084
O36 0.00622 -0.00169 -0.00056
K1 -0.00030 -0.00039 -0.00048
K2 -0.00013 -0.00052 -0.00142
K3 0.00106 -0.00122 0.00004
K4 0.00220 0.00413 -0.00030
Rb1 -0.00089 0.00012 -0.00052
Rb2 -0.00003 0.00169 0.00299
Rb3 0.00339 0.00159 0.00084
Rb4 0.00108 0.00047 -0.00106
Ta1 -0.02129 -0.00434 -0.01206
Ta2 0.00414 -0.00875 -0.01149
Ta3 -0.01147 0.00005 -0.01092
Ta4 0.00006 -0.00141 -0.00551
Ta5 0.00026 -0.00153 -0.00564
Ta6 0.00926 0.00433 -0.01040
Ta7 0.08332 0.05864 0.02567
Ta8 -0.02180 0.00596 0.02526
Ta9 0.03777 0.02451 0.01420
Ta10 -0.02205 0.01696 0.00480
Ta11 0.00041 -0.00174 -0.00481
Ta12 0.01254 -0.00144 0.00072
Au1 -0.00223 -0.00557 0.00418
Au2 -0.00269 -0.00652 0.00378
Au3 -0.00287 -0.00788 0.00689
Au4 -0.00020 -0.00036 0.00024

O28 moved by -0.01500 0.00000 0.00000; energy -211735.228938
O1 0.00029 -0.00075 -0.00272
O2 -0.00202 0.00302 -0.00246
O3 -0.01121 0.00099 0.00971
O4 -0.00696 -0.00645 -0.00311
O5 0.00142 -0.00526 0.00079
O6 -0.00678 0.00580 0.00030
O7 -0.00185 0.00032 -0.00077
O8 -0.03376 -0.00386 0.01121
O9 0.00011 0.00028 -0.00457
O10 -0.00204 -0.00432 -0.00317
O11 0.00037 -0.00037 -0.00050
O12 0.01121 -0.00709 -0.00713
O13 -0.02752 0.00344 -0.01531
O14 -0.00004 -0.00030 -0.00026
O15 0.00458 -0.00008 -0.00506
O16 -0.00498 -0.00371 -0.00376
O17 0.00079 0.00122 -0.00267
O18 0.01366 -0.01718 0.00530
O19 -0.02680 -0.00961 -0.01464
O20 0.00115 -0.00252 -0.00328
O21 -0.03868 -0.01430 0.03378
O22 0.00544 0.00788 0.00503
O23 -0.00092 -0.00118 0.00144
O24 0.00113 -0.00002 -0.00275
O25 -0.01973 -0.02342 -0.01991
O26 0.01077 -0.02198 0.01557
O27 0.01898 -0.00239 -0.02035
O28 0.22773 0.16899 0.09034
O29 -0.00992 0.00253 -0.00442
O30 0.00021 -0.00092 -0.00028
O31 -0.02951 0.00402 -0.03055
O32 0.00229 -0.00037 -0.00248
O33 0.00043 -0.00012 -0.00064
O34 -0.00024 0.00841 0.00370
O35 0.00095 -0.00214 0.00119
O36 -0.00683 0.00159 -0.00129
K1 0.00037 -0.00104 0.00031
K2 0.00006 0.00195 0.00158
K3 -0.00071 0.00118 0.00043
K4 -0.00260 -0.00400 -0.00023
Rb1 0.00021 0.00013 0.00064
Rb2 -0.00014 -0.00116 -0.00362
Rb3 -0.00318 -0.00216 -0.00017
Rb4 -0.00040 -0.00072 0.00094
Ta1 0.02020 0.00520 0.00806
Ta2 -0.00780 0.01085 0.00936
Ta3 0.01510 -0.00229 0.01303
Ta4 0.00006 0.00145 0.00602
Ta5 -0.00036 0.00148 0.00512
Ta6 -0.01451 -0.00693 0.01078
Ta7 -0.09079 -0.06488 -0.02962
Ta8 0.02308 -0.00682 -0.02144
Ta9 -0.03484 -0.02261 -0.01249
Ta10 0.02507 -0.01757 -0.00431
Ta11 0.00478 0.00434 0.00448
Ta12 -0.01330 0.00318 -0.00012
Au1 0.00193 0.00551 -0.00429
Au2 0.00299 0.00652 -0.00360
Au3 0.00303 0.00798 -0.00649
Au4 0.00002 0.00026 -0.00065

O28 moved by -0.00714 0.01319 0.00000; energy -211735.229852
O1 -0.00207 -0.00007 0.00258
O2 0.00099 -0.00125 0.00154
O3 -0.00016 -0.00045 0.00093
O4 -0.00002 0.00056 0.00081
O5 0.00206 0.00303 0.00144
O6 0.00229 -0.00269 -0.00088
O7 -0.00100 0.00031 0.00136
O8 0.00524 -0.00770 -0.00249
O9 -0.00116 -0.00094 0.00169
O10 0.00279 0.00323 0.00224
O11 0.00074 -0.00078 0.00006
O12 0.00102 0.01129 0.01172
O13 -0.00571 -0.00874 -0.00525
O14 -0.00083 0.00177 -0.00028
O15 -0.00047 0.00018 0.00319
O16 0.00114 -0.00009 0.00165
O17 0.00195 -0.00193 0.00126
O18 -0.00095 0.02081 -0.00190
O19 0.01925 0.01100 0.01301
O20 0.00071 -0.00079 0.00132
O21 0.01365 -0.00386 -0.01669
O22 -0.00242 -0.00477 -0.00211
O23 -0.00015 0.00131 -0.00160
O24 0.00037 0.00102 0.00304
O25 0.00863 0.01200 0.00955
O26 0.00496 0.02616 -0.00719
O27 -0.00623 0.00685 0.02646
O28 -0.03939 -0.14164 -0.04637
O29 0.00060 0.00050 -0.00130
O30 -0.00070 0.00046 0.00070
O31 -0.00190 -0.01314 0.00051
O32 -0.00177 0.00164 0.00103
O33 -0.00381 0.00154 0.00397
O34 -0.00787 0.00233 0.00048
O35 -0.00248 0.00419 -0.00185
O36 0.00001 -0.00187 -0.00165
K1 0.00009 -0.00076 -0.00043
K2 -0.00046 -0.00008 -0.00100
K3 0.00169 -0.00268 0.00006
K4 0.00321 -0.00280 0.00453
Rb1 -0.00030 -0.00010 -0.00015
Rb2 0.00055 0.00177 -0.00132
Rb3 0.00004 0.00045 0.00382
Rb4 0.00040 0.00028 -0.00013
Ta1 -0.00389 0.00166 -0.00455
Ta2 -0.00510 -0.00394 -0.00840
Ta3 -0.00260 0.00839 -0.00252
Ta4 -0.00208 -0.00007 -0.00289
Ta5 0.00205 -0.00200 -0.00373
Ta6 0.00871 0.00342 -0.01337
Ta7 0.00501 0.04502 0.00842
Ta8 -0.00462 0.00374 0.01121
Ta9 -0.00321 0.04560 0.00484
Ta10 0.00592 0.00849 0.00192
Ta11 0.00419 -0.00081 -0.00452
Ta12 0.00843 -0.01258 -0.00489
Au1 -0.00121 -0.00093 0.00077
Au2 -0.00224 -0.00558 0.00517
Au3 -0.00140 -0.00559 0.00599
Au4 -0.00048 -0.00036 0.00020

O28 moved by 0.00714 -0.01319 0.00000; energy -211735.229838
O1 0.00069 -0.00109 -0.00256
O2 0.00001 0.00019 0.00001
O3 -0.00139 0.00107 0.00129
O4 -0.00238 -0.00139 -0.00131
O5 -0.00048 -0.00436 -0.00141
O6 -0.00210 0.00295 0.00018
O7 -0.00063 -0.00049 -0.00034
O8 -0.00566 0.00864 0.00222
O9 -0.00126 0.00072 -0.00149
O10 -0.00239 -0.00321 -0.00192
O11 0.00002 0.00047 -0.00075
O12 0.00103 -0.01180 -0.01215
O13 0.00360 0.00925 0.00563
O14 0.00006 -0.00147 0.00098
O15 0.00287 0.00004 -0.00338
O16 -0.00155 0.00007 -0.00196
O17 -0.00032 0.00210 -0.00227
O18 0.00117 -0.02207 0.00216
O19 -0.02093 -0.00957 -0.01307
O20 -0.00091 0.00053 -0.00061
O21 -0.01192 0.00335 0.01439
O22 0.00483 0.00558 0.00259
O23 -0.00084 -0.00026 0.00005
O24 0.00100 0.00016 -0.00302
O25 -0.00790 -0.01176 -0.00757
O26 -0.00407 -0.02545 0.00672
O27 0.00789 -0.00704 -0.02647
O28 0.03834 0.14212 0.04612
O29 -0.00158 0.00054 -0.00032
O30 -0.00061 -0.00104 0.00074
O31 0.00299 0.01211 0.00113
O32 0.00307 -0.00105 -0.00247
O33 0.00213 -0.00132 -0.00366
O34 0.00818 -0.00342 -0.00071
O35 0.00179 -0.00435 0.00220
O36 -0.00062 0.00175 -0.00019
K1 -0.00002 -0.00066 0.00027
K2 0.00039 0.00150 0.00117
K3 -0.00133 0.00260 0.00040
K4 -0.00355 0.00289 -0.00496
Rb1 -0.00039 0.00034 0.00028
Rb2 -0.00076 -0.00124 0.00072
Rb3 0.00018 -0.00103 -0.00317
Rb4 0.00029 -0.00053 0.00000
Ta1 0.00270 -0.00086 0.00044
Ta2 0.00156 0.00602 0.00622
Ta3 0.00622 -0.01053 0.00465
Ta4 0.00216 0.00008 0.00339
Ta5 -0.00213 0.00198 0.00321
Ta6 -0.01380 -0.00595 0.01363
Ta7 -0.00850 -0.04405 -0.00904
Ta8 0.00570 -0.00450 -0.00705
Ta9 0.00499 -0.04753 -0.00512
Ta10 -0.00298 -0.00923 -0.00149
Ta11 0.00097 0.00336 0.00418
Ta12 -0.00920 0.01438 0.00557
Au1 0.00091 0.00094 -0.00096
Au2 0.00255 0.00561 -0.00504
Au3 0.00157 0.00559 -0.00546
Au4 0.00032 0.00028 -0.00061

O28 moved by -0.00004 -0.00355 0.01457; energy -211735.230039
O1 -0.00152 -0.00001 0.00325
O2 0.00146 -0.00214 0.00259
O3 0.00340 0.00095 -0.00340
O4 0.00185 0.00387 0.00151
O5 0.00105 0.00193 -0.00066
O6 0.00163 -0.00135 -0.00034
O7 -0.00005 0.00042 0.00264
O8 -0.00594 -0.00151 -0.00581
O9 -0.00177 -0.00027 0.00285
O10 0.00252 0.00320 0.00244
O11 0.00078 -0.00120 0.00108
O12 0.00022 0.01467 0.00835
O13 0.01835 0.00010 0.00542
O14 -0.00030 -0.00130 0.00225
O15 -0.00094 0.00018 0.00359
O16 0.00198 0.00203 0.00141
O17 0.00193 -0.00013 0.00302
O18 -0.00326 -0.00037 -0.00545
O19 0.00709 0.00322 0.00770
O20 -0.00024 0.00114 0.00219
O21 -0.00203 -0.00690 -0.01642
O22 -0.00128 -0.00191 -0.00086
O23 -0.00066 0.00048 -0.00085
O24 0.00060 0.00128 0.00363
O25 0.00334 0.00437 0.00682
O26 -0.00848 -0.00033 -0.01239
O27 -0.00376 0.01389 0.01870
O28 -0.04718 -0.03785 -0.09225
O29 -0.00080 0.00074 -0.00250
O30 -0.00131 -0.00053 0.00256
O31 0.02369 0.00432 0.01489
O32 -0.00121 0.00151 0.00072
O33 -0.00189 0.00015 0.00128
O34 -0.00152 -0.00145 -0.00293
O35 -0.00069 0.00142 -0.00152
O36 0.00170 0.00042 -0.00296
K1 -0.00001 -0.00048 -0.00084
K2 -0.00027 0.00023 -0.00092
K3 0.00056 -0.00079 0.00109
K4 -0.00197 0.00508 -0.00156
Rb1 -0.00052 0.00014 -0.00085
Rb2 0.00261 0.00024 -0.00361
Rb3 0.00093 0.00208 -0.00138
Rb4 0.00070 0.00036 -0.00166
Ta1 -0.01015 -0.00491 -0.00710
Ta2 -0.00408 -0.00579 -0.00726
Ta3 -0.00482 -0.00296 -0.00317
Ta4 -0.00153 -0.00025 -0.00613
Ta5 0.00036 -0.00008 -0.00534
Ta6 0.00652 -0.00013 -0.01260
Ta7 0.01096 0.00646 0.04287
Ta8 0.00046 0.00187 0.00577
Ta9 0.01354 0.00566 0.03735
Ta10 -0.00329 0.00006 0.01297
Ta11 0.00195 -0.00071 -0.00576
Ta12 0.00400 -0.00468 0.00598
Au1 -0.00057 -0.00003 -0.00009
Au2 -0.00126 -0.00187 0.00073
Au3 -0.00055 -0.00174 0.00053
Au4 -0.00035 -0.00075 0.00045

O28 moved by 0.00004 0.00355 -0.01457; energy -211735.230041
O1 0.00014 -0.00116 -0.00323
O2 -0.00047 0.00109 -0.00104
O3 -0.00497 -0.00034 0.00563
O4 -0.00427 -0.00474 -0.00201
O5 0.00053 -0.00328 0.00072
O6 -0.00146 0.00163 -0.00036
O7 -0.00157 -0.00061 -0.00163
O8 0.00562 0.00248 0.00562
O9 -0.00064 0.00006 -0.00266
O10 -0.00211 -0.00317 -0.00211
O11 -0.00002 0.00091 -0.00178
O12 0.00186 -0.01533 -0.00872
O13 -0.02022 0.00042 -0.00503
O14 -0.00046 0.00157 -0.00153
O15 0.00333 0.00003 -0.00376
O16 -0.00241 -0.00204 -0.00174
O17 -0.00030 0.00032 -0.00401
O18 0.00355 -0.00056 0.00569
O19 -0.00896 -0.00199 -0.00789
O20 0.00006 -0.00142 -0.00148
O21 0.00357 0.00630 0.01410
O22 0.00369 0.00273 0.00134
O23 -0.00033 0.00057 -0.00070
O24 0.00077 -0.00011 -0.00361
O25 -0.00255 -0.00403 -0.00475
O26 0.00911 0.00056 0.01205
O27 0.00541 -0.01381 -0.01879
O28 0.04660 0.03852 0.09208
O29 -0.00020 0.00029 0.00088
O30 0.00000 -0.00005 -0.00111
O31 -0.02302 -0.00551 -0.01336
O32 0.00250 -0.00091 -0.00216
O33 0.00018 0.00007 -0.00093
O34 0.00167 0.00046 0.00274
O35 0.00000 -0.00158 0.00189
O36 -0.00230 -0.00051 0.00111
K1 0.00008 -0.00095 0.00068
K2 0.00020 0.00120 0.00109
K3 -0.00021 0.00073 -0.00062
K4 0.00164 -0.00504 0.00107
Rb1 -0.00017 0.00011 0.00098
Rb2 -0.00286 0.00030 0.00303
Rb3 -0.00068 -0.00271 0.00212
Rb4 0.00000 -0.00061 0.00154
Ta1 0.00898 0.00580 0.00300
Ta2 0.00057 0.00790 0.00503
Ta3 0.00846 0.00071 0.00533
Ta4 0.00160 0.00024 0.00662
Ta5 -0.00043 0.00009 0.00483
Ta6 -0.01160 -0.00242 0.01286
Ta7 -0.01307 -0.00503 -0.04262
Ta8 0.00067 -0.00263 -0.00164
Ta9 -0.01297 -0.00798 -0.03863
Ta10 0.00623 -0.00073 -0.01249
Ta11 0.00322 0.00328 0.00540
Ta12 -0.00474 0.00650 -0.00542
Au1 0.00027 0.00003 -0.00009
Au2 0.00156 0.00189 -0.00059
Au3 0.00072 0.00178 -0.00007
Au4 0.00018 0.00066 -0.00086

O29 moved by 0.01500 0.00000 0.00000; energy -211735.229042
O1 -0.00051 0.00179 0.00410
O2 -0.00010 -0.00231 0.00395
O3 -0.02630 0.00218 0.02347
O4 -0.00002 0.00277 0.00309
O5 0.00301 -0.00140 0.00236
O6 -0.01887 0.01275 0.00500
O7 -0.00047 0.00040 0.00262
O8 0.01794 -0.02908 0.00314
O9 -0.00237 -0.00013 -0.00062
O10 0.00167 0.00107 0.00154
O11 0.00094 -0.00120 0.00081
O12 0.00769 -0.00277 -0.00094
O13 0.01254 -0.02402 -0.01022
O14 0.00043 0.00014 0.00029
O15 0.00029 0.00006 0.00168
O16 -0.00156 0.00020 -0.00073
O17 0.00490 -0.00040 0.00192
O18 0.00582 -0.00327 -0.00185
O19 -0.00303 -0.00220 -0.00345
O20 -0.00196 0.00029 0.00217
O21 0.04908 0.00914 -0.03138
O22 0.03475 0.04706 0.01427
O23 0.01008 -0.01397 0.01877
O24 0.00214 0.00238 0.00569
O25 -0.00038 -0.00115 -0.00103
O26 0.00118 -0.00316 0.00057
O27 0.00795 0.00038 -0.00829
O28 0.00936 0.00687 0.00136
O29 -0.21366 0.00593 -0.13983
O30 -0.00117 0.00021 0.00221
O31 -0.00390 0.00172 -0.00321
O32 -0.00064 0.00421 -0.00123
O33 -0.00333 0.00143 0.00576
O34 0.02980 0.01286 0.02706
O35 0.00013 0.00389 -0.00141
O36 -0.01381 0.00955 -0.00745
K1 0.00047 -0.00087 -0.00191
K2 -0.00067 0.00302 -0.00082
K3 0.00446 0.00553 0.00190
K4 -0.00007 -0.00060 -0.00083
Rb1 0.00186 0.00055 -0.00048
Rb2 -0.00094 0.00071 -0.00294
Rb3 -0.00488 -0.00002 0.00205
Rb4 -0.00054 0.00014 -0.00226
Ta1 0.01165 -0.00043 -0.01344
Ta2 -0.00373 0.00162 -0.00409
Ta3 0.01743 -0.00203 0.01551
Ta4 -0.00271 0.00005 -0.00322
Ta5 0.00095 -0.00160 -0.00290
Ta6 -0.01837 -0.01772 -0.00928
Ta7 -0.02454 -0.00203 0.02575
Ta8 0.07018 -0.00337 0.04966
Ta9 -0.01567 0.00735 0.00665
Ta10 0.06747 -0.01982 0.03949
Ta11 0.00385 -0.00161 -0.00988
Ta12 -0.01594 -0.01429 -0.00929
Au1 0.00221 0.00280 -0.00125
Au2 0.00014 0.00063 0.00016
Au3 0.00090 0.00111 -0.00018
Au4 -0.00112 -0.00132 0.00139

O29 moved by -0.01500 0.00000 0.00000; energy -211735.229081
O1 -0.00086 -0.00293 -0.00406
O2 0.00107 0.00126 -0.00237
O3 0.02483 -0.00175 -0.02104
O4 -0.00240 -0.00360 -0.00358
O5 -0.00144 0.00003 -0.00230
O6 0.01879 -0.01249 -0.00580
O7 -0.00115 -0.00057 -0.00160
O8 -0.01841 0.02986 -0.00338
O9 -0.00002 -0.00009 0.00078
O10 -0.00126 -0.00106 -0.00122
O11 -0.00017 0.00089 -0.00149
O12 -0.00552 0.00225 0.00056
O13 -0.01479 0.02474 0.01055
O14 -0.00118 0.00015 0.00041
O15 0.00213 0.00016 -0.00188
O16 0.00114 -0.00023 0.00039
O17 -0.00323 0.00058 -0.00290
O18 -0.00546 0.00224 0.00210
O19 0.00147 0.00353 0.00336
O20 0.00175 -0.00055 -0.00146
O21 -0.04638 -0.00946 0.02855
O22 -0.03171 -0.04556 -0.01364
O23 -0.01089 0.01460 -0.01989
O24 -0.00074 -0.00119 -0.00564
O25 0.00095 0.00123 0.00285
O26 -0.00050 0.00338 -0.00095
O27 -0.00621 -0.00056 0.00789
O28 -0.00942 -0.00577 -0.00115
O29 0.20795 -0.01130 0.13618
O30 -0.00013 -0.00079 -0.00075
O31 0.00483 -0.00272 0.00477
O32 0.00194 -0.00358 -0.00025
O33 0.00165 -0.00123 -0.00542
O34 -0.02993 -0.01390 -0.02769
O35 -0.00079 -0.00413 0.00183
O36 0.01298 -0.01020 0.00553
K1 -0.00040 -0.00056 0.00173
K2 0.00059 -0.00156 0.00098
K3 -0.00405 -0.00575 -0.00140
K4 -0.00028 0.00066 0.00035
Rb1 -0.00253 -0.00030 0.00062
Rb2 0.00071 -0.00019 0.00233
Rb3 0.00507 -0.00050 -0.00146
Rb4 0.00121 -0.00038 0.00211
Ta1 -0.01264 0.00120 0.00924
Ta2 0.00013 0.00053 0.00195
Ta3 -0.01389 -0.00008 -0.01320
Ta4 0.00276 -0.00004 0.00370
Ta5 -0.00103 0.00159 0.00240
Ta6 0.01304 0.01495 0.00953
Ta7 0.02134 0.00268 -0.02583
Ta8 -0.06429 0.00579 -0.04046
Ta9 0.01630 -0.00924 -0.00717
Ta10 -0.06537 0.02272 -0.04187
Ta11 0.00132 0.00415 0.00948
Ta12 0.01513 0.01627 0.00988
Au1 -0.00247 -0.00279 0.00105
Au2 0.00017 -0.00062 0.00002
Au3 -0.00071 -0.00102 0.00059
Au4 0.00101 0.00126 -0.00185

O29 moved by -0.00714 0.01319 0.00000; energy -211735.228707
O1 -0.00058 -0.00135 -0.00270
O2 0.00081 0.00097 -0.00230
O3 0.02256 -0.00286 -0.02506
O4 -0.00253 -0.00378 -0.00317
O5 -0.00068 0.00007 -0.00139
O6 0.00982 -0.00701 0.00465
O7 -0.00089 0.00001 -0.00119
O8 -0.01592 0.03387 -0.00396
O9 -0.00302 -0.00019 0.00339
O10 -0.00078 -0.00049 -0.00002
O11 0.00015 0.00007 -0.00125
O12 -0.00310 0.00126 0.00040
O13 -0.01630 0.01760 0.00953
O14 -0.00046 0.00073 0.00002
O15 0.00204 0.00042 -0.00123
O16 0.00213 0.00223 0.00253
O17 -0.00166 0.00055 -0.00212
O18 -0.00291 0.00108 0.00140
O19 -0.00185 0.00382 0.00239
O20 0.00187 -0.00124 -0.00097
O21 -0.02387 -0.00893 0.01529
O22 -0.01413 -0.01994 -0.00545
O23 -0.01257 -0.00520 -0.01198
O24 -0.00016 -0.00002 -0.00359
O25 -0.00007 -0.00100 0.00264
O26 -0.00295 0.00667 -0.00117
O27 -0.00470 0.00215 0.00494
O28 -0.00635 -0.00351 -0.00054
O29 0.11087 -0.23608 0.11736
O30 -0.00055 -0.00045 0.00014
O31 0.00456 -0.00229 0.00321
O32 0.00324 0.00132 -0.00326
O33 0.00070 -0.00066 -0.00306
O34 -0.01819 -0.02185 -0.01232
O35 0.00250 -0.00023 0.00137
O36 0.01742 0.04402 0.00602
K1 -0.00026 -0.00058 0.00094
K2 0.00096 -0.00117 0.00097
K3 0.00221 0.01210 -0.00182
K4 -0.00071 -0.00020 -0.00026
Rb1 -0.00187 0.00008 0.00393
Rb2 0.00074 0.00021 0.00191
Rb3 0.00166 0.00033 -0.00054
Rb4 0.00081 -0.00023 0.00145
Ta1 -0.01213 0.00311 0.00984
Ta2 0.00013 0.00098 -0.00029
Ta3 -0.00088 -0.00235 -0.01635
Ta4 0.00286 0.00021 0.00111
Ta5 -0.00364 -0.00106 0.00183
Ta6 0.00456 0.00288 0.00550
Ta7 0.01220 0.00403 -0.01540
Ta8 0.02686 0.06837 0.01604
Ta9 0.01807 -0.01179 -0.00557
Ta10 -0.09989 0.12024 -0.10846
Ta11 0.00243 0.00330 0.00617
Ta12 0.00741 0.00915 0.00484
Au1 -0.00220 -0.00318 0.00207
Au2 0.00029 -0.00069 0.00045
Au3 -0.00012 -0.00053 -0.00005
Au4 -0.00402 -0.00298 0.00315

O29 moved by 0.00714 -0.01319 0.00000; energy -211735.228735
O1 -0.00080 0.00015 0.00265
O2 0.00018 -0.00198 0.00378
O3 -0.02357 0.00331 0.02693
O4 0.00007 0.00287 0.00259
O5 0.00226 -0.00139 0.00141
O6 -0.00946 0.00694 -0.00546
O7 -0.00074 -0.00019 0.00217
O8 0.01535 -0.03239 0.00370
O9 0.00064 -0.00004 -0.00320
O10 0.00116 0.00047 0.00029
O11 0.00061 -0.00037 0.00053
O12 0.00520 -0.00171 -0.00073
O13 0.01384 -0.01679 -0.00900
O14 -0.00031 -0.00041 0.00067
O15 0.00040 -0.00020 0.00099
O16 -0.00254 -0.00229 -0.00283
O17 0.00324 -0.00036 0.00108
O18 0.00320 -0.00203 -0.00111
O19 0.00029 -0.00250 -0.00237
O20 -0.00203 0.00097 0.00163
O21 0.02509 0.00838 -0.01727
O22 0.01625 0.02023 0.00580
O23 0.01161 0.00656 0.01044
O24 0.00151 0.00117 0.00351
O25 0.00071 0.00114 -0.00080
O26 0.00363 -0.00652 0.00082
O27 0.00631 -0.00238 -0.00516
O28 0.00612 0.00445 0.00073
O29 -0.10493 0.22974 -0.10913
O30 -0.00075 -0.00014 0.00128
O31 -0.00350 0.00124 -0.00156
O32 -0.00193 -0.00078 0.00183
O33 -0.00235 0.00087 0.00332
O34 0.01812 0.02040 0.01204
O35 -0.00318 0.00007 -0.00104
O36 -0.01754 -0.04330 -0.00779
K1 0.00032 -0.00084 -0.00107
K2 -0.00102 0.00258 -0.00081
K3 -0.00227 -0.01300 0.00229
K4 0.00036 0.00027 -0.00019
Rb1 0.00117 0.00014 -0.00375
Rb2 -0.00094 0.00032 -0.00246
Rb3 -0.00144 -0.00086 0.00112
Rb4 -0.00012 -0.00002 -0.00154
Ta1 0.01084 -0.00233 -0.01371
Ta2 -0.00375 0.00114 -0.00175
Ta3 0.00426 0.00053 0.01827
Ta4 -0.00274 -0.00018 -0.00052
Ta5 0.00354 0.00106 -0.00228
Ta6 -0.00953 -0.00525 -0.00507
Ta7 -0.01501 -0.00333 0.01471
Ta8 -0.02550 -0.06941 -0.01193
Ta9 -0.01718 0.00994 0.00483
Ta10 0.09625 -0.11332 0.09913
Ta11 0.00275 -0.00068 -0.00638
Ta12 -0.00806 -0.00724 -0.00413
Au1 0.00187 0.00314 -0.00221
Au2 0.00001 0.00068 -0.00028
Au3 0.00027 0.00064 0.00052
Au4 0.00383 0.00289 -0.00352

O29 moved by -0.00004 -0.00355 0.01457; energy -211735.228886
O1 -0.00001 0.00135 0.00500
O2 0.00041 -0.00409 0.00751
O3 -0.02027 -0.00852 0.04156
O4 0.00195 0.00544 0.00537
O5 0.00207 -0.00174 0.00269
O6 -0.01228 0.03961 0.01978
O7 0.00016 -0.00059 0.00451
O8 0.01879 -0.04271 0.00712
O9 -0.00330 0.00086 0.00043
O10 0.00249 0.00247 0.00331
O11 0.00023 -0.00051 0.00198
O12 0.00523 -0.00114 0.00061
O13 0.00178 -0.00300 -0.01563
O14 -0.00022 -0.00024 0.00118
O15 -0.00167 -0.00009 0.00457
O16 0.00044 0.00437 -0.00027
O17 0.00432 -0.00033 0.00248
O18 0.00342 -0.00109 -0.00223
O19 -0.00262 0.00184 -0.00670
O20 -0.00333 0.00137 0.00386
O21 0.01192 0.00090 -0.02374
O22 0.02596 0.03952 0.01445
O23 0.01680 -0.00369 0.01418
O24 0.00165 0.00208 0.00648
O25 -0.00142 0.00019 0.00147
O26 0.00313 -0.00126 -0.00275
O27 0.00836 -0.00138 -0.00942
O28 0.00384 0.00207 -0.00124
O29 -0.13367 0.10992 -0.21249
O30 -0.00157 0.00031 0.00319
O31 -0.00385 0.00019 -0.00109
O32 -0.00138 0.00079 0.00082
O33 -0.00384 0.00131 0.00656
O34 0.03105 0.01925 0.01761
O35 -0.00208 0.00308 -0.00241
O36 -0.00786 -0.01444 -0.02143
K1 0.00029 -0.00095 -0.00339
K2 -0.00093 0.00289 -0.00121
K3 0.00001 -0.00423 0.00413
K4 0.00002 0.00003 -0.00073
Rb1 0.00198 0.00237 -0.00718
Rb2 -0.00130 0.00050 -0.00408
Rb3 -0.00045 -0.00043 0.00235
Rb4 -0.00036 0.00029 -0.00291
Ta1 0.01519 -0.00185 -0.02497
Ta2 -0.00203 -0.00036 -0.00843
Ta3 0.01528 -0.02249 0.02425
Ta4 -0.00146 -0.00118 -0.00670
Ta5 0.00157 -0.00121 -0.00738
Ta6 -0.01638 -0.01213 -0.00793
Ta7 -0.00895 -0.00090 0.01310
Ta8 0.00925 -0.04005 0.04507
Ta9 -0.01465 0.00480 0.01879
Ta10 0.06404 -0.06406 0.11186
Ta11 0.00194 -0.00234 -0.01351
Ta12 -0.01175 -0.01399 -0.00737
Au1 0.00359 0.00404 -0.00235
Au2 -0.00040 -0.00044 0.00098
Au3 0.00007 -0.00003 0.00048
Au4 0.00077 -0.00038 -0.00021

O29 moved by 0.00004 0.00355 -0.01457; energy -211735.228877
O1 -0.00135 -0.00252 -0.00502
O2 0.00059 0.00309 -0.00603
O3 0.01902 0.00943 -0.04020
O4 -0.00441 -0.00635 -0.00593
O5 -0.00049 0.00041 -0.00264
O6 0.01235 -0.03886 -0.02018
O7 -0.00179 0.00040 -0.00351
O8 -0.01943 0.04446 -0.00768
O9 0.00089 -0.00107 -0.00024
O10 -0.00210 -0.00246 -0.00300
O11 0.00052 0.00022 -0.00268
O12 -0.00314 0.00068 -0.00093
O13 -0.00385 0.00334 0.01608
O14 -0.00054 0.00054 -0.00050
O15 0.00410 0.00031 -0.00478
O16 -0.00083 -0.00436 -0.00004
O17 -0.00271 0.00051 -0.00351
O18 -0.00313 0.00012 0.00253
O19 0.00103 -0.00049 0.00665
O20 0.00320 -0.00167 -0.00319
O21 -0.01072 -0.00158 0.02163
O22 -0.02357 -0.03866 -0.01379
O23 -0.01746 0.00484 -0.01555
O24 -0.00028 -0.00093 -0.00651
O25 0.00202 -0.00009 0.00042
O26 -0.00249 0.00147 0.00240
O27 -0.00671 0.00119 0.00910
O28 -0.00407 -0.00112 0.00145
O29 0.13742 -0.11815 0.21605
O30 0.00027 -0.00090 -0.00174
O31 0.00493 -0.00125 0.00278
O32 0.00271 -0.00021 -0.00231
O33 0.00215 -0.00111 -0.00624
O34 -0.03140 -0.02067 -0.01800
O35 0.00141 -0.00333 0.00285
O36 0.00721 0.01382 0.01979
K1 -0.00022 -0.00049 0.00323
K2 0.00086 -0.00146 0.00138
K3 0.00030 0.00407 -0.00372
K4 -0.00037 0.00003 0.00025
Rb1 -0.00264 -0.00211 0.00729
Rb2 0.00110 0.00003 0.00351
Rb3 0.00066 -0.00011 -0.00175
Rb4 0.00103 -0.00055 0.00279
Ta1 -0.01660 0.00267 0.02113
Ta2 -0.00157 0.00249 0.00629
Ta3 -0.01169 0.02035 -0.02194
Ta4 0.00158 0.00120 0.00723
Ta5 -0.00169 0.00119 0.00691
Ta6 0.01127 0.00960 0.00835
Ta7 0.00615 0.00163 -0.01377
Ta8 -0.00584 0.04008 -0.04030
Ta9 0.01559 -0.00665 -0.01955
Ta10 -0.06755 0.07120 -0.11713
Ta11 0.00326 0.00497 0.01323
Ta12 0.01109 0.01602 0.00800
Au1 -0.00394 -0.00410 0.00220
Au2 0.00070 0.00044 -0.00080
Au3 0.00011 0.00012 -0.00008
Au4 -0.00090 0.00032 -0.00026

O30 moved by 0.01500 0.00000 0.00000; energy -211735.229063
O1 0.01297 -0.00801 0.03149
O2 0.00156 -0.00164 0.00182
O3 0.00040 -0.00041 -0.00172
O4 -0.01936 -0.01514 -0.00941
O5 0.00655 -0.00012 0.00303
O6 0.00437 -0.00264 -0.00184
O7 0.02647 -0.01835 0.01873
O8 0.00007 -0.00004 -0.00038
O9 0.02966 0.01781 -0.04062
O10 0.04575 0.03204 0.01235
O11 0.01646 -0.02524 -0.00088
O12 0.00590 -0.00018 0.00296
O13 -0.00127 -0.00077 -0.00318
O14 0.00217 -0.00435 0.00175
O15 0.01162 0.00310 -0.00615
O16 0.00778 0.00618 0.00356
O17 -0.02243 0.00430 -0.01718
O18 0.00292 -0.00136 -0.00163
O19 -0.00193 0.00253 -0.00290
O20 -0.00421 0.00532 0.00075
O21 0.00188 -0.00015 -0.00246
O22 0.00084 0.00250 0.00147
O23 0.00010 0.00041 -0.00032
O24 -0.01654 0.00806 0.00393
O25 -0.00046 0.00202 0.00247
O26 -0.00111 0.00042 -0.00122
O27 -0.00149 0.00054 0.00065
O28 -0.00095 -0.00002 -0.00071
O29 -0.00102 0.00034 -0.00180
O30 -0.21096 0.06434 0.09673
O31 -0.00079 0.00174 -0.00076
O32 -0.00081 0.00034 0.00338
O33 0.02438 -0.01631 -0.02378
O34 -0.00154 -0.00412 -0.00289
O35 0.00025 0.00231 -0.00305
O36 0.00206 -0.00103 -0.00524
K1 -0.00572 -0.00083 -0.00103
K2 0.00023 -0.00136 0.00035
K3 0.00074 0.00014 0.00069
K4 0.00525 0.00021 -0.00465
Rb1 -0.00129 0.00313 -0.00030
Rb2 -0.00078 0.00465 -0.00181
Rb3 0.00062 0.00092 0.00150
Rb4 0.00302 -0.00112 -0.00140
Ta1 0.00877 0.00585 0.00058
Ta2 -0.02352 -0.02131 -0.01199
Ta3 -0.01465 -0.00203 0.01875
Ta4 0.09630 -0.03005 -0.04836
Ta5 -0.01987 0.00042 -0.00981
Ta6 0.01820 -0.01529 -0.01314
Ta7 -0.00149 -0.00124 0.00113
Ta8 -0.00248 0.00046 0.00408
Ta9 0.00327 -0.00101 0.00273
Ta10 0.00175 0.00309 0.00502
Ta11 0.03000 -0.00198 -0.01475
Ta12 -0.01648 0.00556 0.01510
Au1 -0.00052 -0.00007 -0.00035
Au2 -0.00048 -0.00102 0.00051
Au3 0.00035 0.00013 -0.00009
Au4 -0.00053 -0.00166 0.00030

O30 moved by -0.01500 0.00000 0.00000; energy -211735.229113
O1 -0.01449 0.00701 -0.03178
O2 -0.00057 0.00057 -0.00027
O3 -0.00195 0.00102 0.00393
O4 0.01701 0.01409 0.00893
O5 -0.00494 -0.00123 -0.00295
O6 -0.00414 0.00287 0.00113
O7 -0.02799 0.01791 -0.01746
O8 -0.00042 0.00102 0.00012
O9 -0.03157 -0.01772 0.04034
O10 -0.04444 -0.03141 -0.01189
O11 -0.01542 0.02435 0.00024
O12 -0.00375 -0.00026 -0.00325
O13 -0.00088 0.00125 0.00348
O14 -0.00291 0.00466 -0.00104
O15 -0.00908 -0.00284 0.00586
O16 -0.00811 -0.00613 -0.00383
O17 0.02374 -0.00408 0.01626
O18 -0.00261 0.00040 0.00191
O19 0.00031 -0.00117 0.00282
O20 0.00397 -0.00552 -0.00006
O21 -0.00031 -0.00047 0.00022
O22 0.00163 -0.00161 -0.00094
O23 -0.00108 0.00063 -0.00121
O24 0.01786 -0.00716 -0.00347
O25 0.00103 -0.00190 -0.00060
O26 0.00177 -0.00024 0.00083
O27 0.00316 -0.00074 -0.00096
O28 0.00078 0.00102 0.00090
O29 0.00002 0.00068 0.00018
O30 0.20357 -0.06616 -0.08789
O31 0.00179 -0.00274 0.00237
O32 0.00218 0.00026 -0.00481
O33 -0.02631 0.01681 0.02438
O34 0.00173 0.00315 0.00272
O35 -0.00091 -0.00251 0.00343
O36 -0.00265 0.00090 0.00335
K1 0.00576 -0.00058 0.00087
K2 -0.00028 0.00278 -0.00019
K3 -0.00039 -0.00019 -0.00023
K4 -0.00566 -0.00027 0.00446
Rb1 0.00059 -0.00284 0.00043
Rb2 0.00057 -0.00410 0.00121
Rb3 -0.00040 -0.00145 -0.00090
Rb4 -0.00237 0.00078 0.00123
Ta1 -0.00983 -0.00501 -0.00462
Ta2 0.01972 0.02316 0.00977
Ta3 0.01813 -0.00010 -0.01646
Ta4 -0.09003 0.02874 0.04165
Ta5 0.01953 -0.00055 0.00922
Ta6 -0.02353 0.01255 0.01332
Ta7 -0.00145 0.00189 -0.00157
Ta8 0.00357 -0.00123 0.00000
Ta9 -0.00243 -0.00084 -0.00332
Ta10 0.00120 -0.00377 -0.00456
Ta11 -0.02564 0.00744 0.01368
Ta12 0.01571 -0.00375 -0.01459
Au1 0.00022 0.00007 0.00017
Au2 0.00079 0.00102 -0.00033
Au3 -0.00017 -0.00004 0.00051
Au4 0.00036 0.00158 -0.00071

O30 moved by -0.00714 0.01319 0.00000; energy -211735.228613
O1 -0.01288 -0.00597 -0.02585
O2 0.00136 0.00487 -0.00188
O3 -0.00250 0.00182 0.00611
O4 0.02314 0.03370 0.01556
O5 -0.00392 -0.00208 -0.00170
O6 -0.00325 0.00251 0.00079
O7 -0.04738 0.03874 -0.03535
O8 -0.00091 0.00137 0.00004
O9 -0.02911 -0.01709 0.03990
O10 -0.02372 -0.02623 -0.01146
O11 -0.02127 0.01497 0.00898
O12 -0.00288 0.00060 -0.00167
O13 -0.00160 0.00132 0.00297
O14 -0.00600 0.00741 -0.00208
O15 -0.00882 -0.00288 0.00548
O16 -0.00985 -0.00858 -0.00590
O17 0.02110 -0.01320 0.03164
O18 -0.00270 0.00061 0.00222
O19 -0.00017 -0.00118 0.00204
O20 0.00534 -0.00197 -0.00103
O21 -0.00003 -0.00035 0.00006
O22 0.00045 -0.00407 -0.00151
O23 0.00030 0.00076 0.00036
O24 0.01548 0.00359 -0.03855
O25 0.00180 -0.00068 0.00132
O26 -0.00016 -0.00040 -0.00095
O27 0.00328 -0.00252 -0.00156
O28 0.00088 0.00180 0.00052
O29 0.00019 0.00068 0.00024
O30 0.15798 -0.22534 -0.00503
O31 0.00458 0.00134 0.00275
O32 0.00143 -0.00339 -0.00645
O33 -0.03211 0.00996 0.03026
O34 0.00145 0.00291 0.00276
O35 0.00072 -0.00463 0.00321
O36 -0.00233 0.00104 0.00321
K1 0.00364 0.00024 0.00046
K2 -0.00140 0.00136 0.00041
K3 -0.00038 0.00000 0.00063
K4 -0.00195 0.00439 -0.00105
Rb1 0.00005 -0.00462 0.00105
Rb2 0.00258 -0.00676 0.00070
Rb3 -0.00005 -0.00201 -0.00143
Rb4 -0.00420 -0.00394 -0.00121
Ta1 -0.01932 -0.01783 -0.00952
Ta2 0.01345 0.01627 0.00421
Ta3 0.01789 0.00135 -0.01374
Ta4 -0.02750 0.06582 -0.01532
Ta5 0.02748 0.00608 0.01959
Ta6 -0.01807 0.03275 0.01588
Ta7 -0.00170 -0.00136 -0.00157
Ta8 0.00247 -0.00040 -0.00023
Ta9 -0.00070 -0.00181 -0.00090
Ta10 0.00226 -0.00416 -0.00570
Ta11 -0.03949 0.10279 0.00605
Ta12 0.01541 -0.00145 -0.01724
Au1 0.00025 0.00034 -0.00002
Au2 0.00072 0.00097 -0.00022
Au3 0.00039 0.00126 0.00018
Au4 0.00021 0.00125 -0.00046

O30 moved by 0.00714 -0.01319 0.00000; energy -211735.228688
O1 0.01141 0.00450 0.02561
O2 -0.00034 -0.00581 0.00338
O3 0.00091 -0.00118 -0.00379
O4 -0.02493 -0.03386 -0.01567
O5 0.00545 0.00072 0.00172
O6 0.00341 -0.00222 -0.00148
O7 0.04453 -0.03774 0.03546
O8 0.00055 -0.00037 -0.00029
O9 0.02672 0.01678 -0.03970
O10 0.02350 0.02599 0.01171
O11 0.02241 -0.01516 -0.01010
O12 0.00494 -0.00108 0.00133
O13 -0.00056 -0.00082 -0.00263
O14 0.00515 -0.00701 0.00271
O15 0.01107 0.00302 -0.00556
O16 0.00934 0.00846 0.00551
O17 -0.01949 0.01336 -0.03228
O18 0.00298 -0.00157 -0.00192
O19 -0.00144 0.00252 -0.00210
O20 -0.00544 0.00166 0.00171
O21 0.00160 -0.00027 -0.00229
O22 0.00200 0.00489 0.00202
O23 -0.00127 0.00029 -0.00190
O24 -0.01372 -0.00271 0.03813
O25 -0.00119 0.00076 0.00055
O26 0.00081 0.00060 0.00055
O27 -0.00157 0.00228 0.00122
O28 -0.00104 -0.00079 -0.00032
O29 -0.00119 0.00035 -0.00185
O30 -0.15410 0.21002 0.01147
O31 -0.00350 -0.00233 -0.00108
O32 -0.00005 0.00386 0.00492
O33 0.02974 -0.00965 -0.02923
O34 -0.00127 -0.00387 -0.00291
O35 -0.00137 0.00437 -0.00281
O36 0.00173 -0.00115 -0.00505
K1 -0.00357 -0.00168 -0.00063
K2 0.00133 0.00008 -0.00024
K3 0.00071 -0.00006 -0.00015
K4 0.00153 -0.00431 0.00064
Rb1 -0.00076 0.00482 -0.00090
Rb2 -0.00279 0.00726 -0.00133
Rb3 0.00027 0.00145 0.00202
Rb4 0.00484 0.00354 0.00103
Ta1 0.01783 0.01830 0.00531
Ta2 -0.01676 -0.01386 -0.00625
Ta3 -0.01412 -0.00345 0.01577
Ta4 0.03026 -0.06586 0.01350
Ta5 -0.02718 -0.00587 -0.01970
Ta6 0.01266 -0.03497 -0.01557
Ta7 -0.00126 0.00203 0.00111
Ta8 -0.00134 -0.00038 0.00429
Ta9 0.00152 -0.00007 0.00029
Ta10 0.00072 0.00345 0.00605
Ta11 0.03785 -0.08672 -0.00839
Ta12 -0.01596 0.00326 0.01758
Au1 -0.00055 -0.00035 -0.00016
Au2 -0.00041 -0.00096 0.00040
Au3 -0.00021 -0.00116 0.00024
Au4 -0.00039 -0.00133 0.00005

O30 moved by -0.00004 -0.00355 0.01457; energy -211735.228986
O1 0.00882 -0.00286 0.00303
O2 -0.00065 -0.00059 -0.00065
O3 -0.00135 0.00020 0.00157
O4 -0.00521 -0.00002 -0.00622
O5 -0.00100 -0.00037 -0.00155
O6 -0.00159 0.00137 0.00132
O7 0.00192 -0.00266 0.00515
O8 -0.00022 -0.00026 0.00132
O9 -0.01456 -0.00678 0.02020
O10 -0.00462 -0.00494 -0.01058
O11 -0.00337 0.01776 -0.01192
O12 -0.00012 0.00012 -0.00126
O13 -0.00024 0.00028 0.00365
O14 0.00095 -0.00076 0.00031
O15 0.00360 0.00032 -0.00387
O16 0.00002 -0.00013 0.00097
O17 0.00662 0.00189 0.02481
O18 -0.00023 0.00036 0.00099
O19 -0.00002 -0.00155 0.00345
O20 0.00016 -0.00124 -0.00125
O21 -0.00130 0.00021 0.00292
O22 0.00599 0.00510 0.00408
O23 -0.00082 0.00044 -0.00025
O24 0.00153 -0.02618 0.02871
O25 0.00138 0.00052 -0.00069
O26 0.00321 -0.00380 0.00558
O27 -0.00382 -0.00061 0.00981
O28 0.00074 0.00071 0.00205
O29 0.00082 0.00064 0.00155
O30 0.07209 0.08892 -0.20582
O31 -0.00091 -0.00440 0.00130
O32 0.00459 -0.00285 0.00071
O33 -0.01104 0.01230 0.00045
O34 0.00164 0.00192 0.00164
O35 -0.00203 0.00045 0.00237
O36 -0.00131 -0.00011 0.00237
K1 0.00136 -0.00089 0.00161
K2 0.00120 0.00207 -0.00026
K3 0.00023 -0.00004 -0.00189
K4 -0.00649 -0.00459 0.01201
Rb1 0.00031 0.00055 0.00018
Rb2 -0.00148 0.00130 0.00131
Rb3 -0.00008 -0.00124 -0.00152
Rb4 -0.00026 0.00012 0.00398
Ta1 0.00193 0.00191 0.00146
Ta2 -0.00122 0.00375 0.00705
Ta3 0.00783 -0.00143 -0.01145
Ta4 -0.07409 -0.00509 0.10194
Ta5 -0.00563 0.00129 0.00262
Ta6 -0.01643 0.00109 -0.01611
Ta7 -0.00173 0.00157 -0.00453
Ta8 -0.00059 -0.00394 -0.00439
Ta9 0.00009 0.00237 -0.01251
Ta10 0.00023 -0.00119 -0.00375
Ta11 0.02955 -0.07027 0.04491
Ta12 0.00550 -0.00319 -0.00479
Au1 -0.00019 0.00051 -0.00014
Au2 0.00032 0.00085 -0.00060
Au3 -0.00034 -0.00035 -0.00044
Au4 0.00030 0.00147 -0.00096

O30 moved by 0.00004 0.00355 -0.01457; energy -211735.228949
O1 -0.01032 0.00176 -0.00293
O2 0.00163 -0.00047 0.00218
O3 -0.00021 0.00041 0.00062
O4 0.00267 -0.00104 0.00560
O5 0.00260 -0.00095 0.00158
O6 0.00178 -0.00111 -0.00200
O7 -0.00318 0.00218 -0.00390
O8 -0.00010 0.00121 -0.00158
O9 0.01209 0.00657 -0.02005
O10 0.00484 0.00491 0.01092
O11 0.00404 -0.01836 0.01144
O12 0.00225 -0.00061 0.00090
O13 -0.00187 0.00018 -0.00331
O14 -0.00168 0.00104 0.00042
O15 -0.00115 -0.00010 0.00364
O16 -0.00037 0.00017 -0.00122
O17 -0.00506 -0.00182 -0.02642
O18 0.00058 -0.00133 -0.00075
O19 -0.00156 0.00287 -0.00348
O20 -0.00035 0.00097 0.00193
O21 0.00286 -0.00082 -0.00514
O22 -0.00357 -0.00424 -0.00354
O23 -0.00016 0.00060 -0.00127
O24 -0.00009 0.02816 -0.02939
O25 -0.00077 -0.00040 0.00249
O26 -0.00250 0.00394 -0.00587
O27 0.00549 0.00039 -0.01012
O28 -0.00092 0.00025 -0.00186
O29 -0.00183 0.00039 -0.00316
O30 -0.07758 -0.08969 0.21009
O31 0.00188 0.00331 0.00029
O32 -0.00335 0.00347 -0.00211
O33 0.00939 -0.01206 -0.00029
O34 -0.00147 -0.00291 -0.00184
O35 0.00131 -0.00056 -0.00202
O36 0.00070 -0.00001 -0.00420
K1 -0.00130 -0.00055 -0.00177
K2 -0.00128 -0.00065 0.00042
K3 0.00013 -0.00003 0.00234
K4 0.00551 0.00412 -0.01141
Rb1 -0.00098 -0.00029 -0.00007
Rb2 0.00125 -0.00073 -0.00188
Rb3 0.00030 0.00072 0.00211
Rb4 0.00093 -0.00043 -0.00411
Ta1 -0.00296 -0.00102 -0.00541
Ta2 -0.00236 -0.00160 -0.00906
Ta3 -0.00425 -0.00070 0.01351
Ta4 0.08027 0.00426 -0.10497
Ta5 0.00538 -0.00140 -0.00334
Ta6 0.01147 -0.00370 0.01626
Ta7 -0.00123 -0.00084 0.00410
Ta8 0.00174 0.00317 0.00843
Ta9 0.00064 -0.00411 0.01184
Ta10 0.00272 0.00052 0.00421
Ta11 -0.02552 0.07451 -0.04445
Ta12 -0.00633 0.00496 0.00553
Au1 -0.00012 -0.00051 -0.00003
Au2 -0.00003 -0.00085 0.00078
Au3 0.00048 0.00040 0.00081
Au4 -0.00047 -0.00155 0.00054

K1 moved by 0.01500 0.00000 0.00000; energy -211735.230443
O1 0.00192 -0.00038 0.00024
O2 0.00295 -0.00298 0.00141
O3 -0.00005 0.00027 0.00010
O4 -0.00228 -0.00111 -0.00059
O5 0.00363 -0.00024 0.00085
O6 0.00334 -0.00087 -0.00037
O7 -0.00035 -0.00231 0.00060
O8 -0.00032 0.00001 0.00037
O9 -0.00149 0.00104 -0.00553
O10 0.00158 0.00418 0.00241
O11 -0.00585 0.00086 -0.00117
O12 0.00173 0.00017 0.00081
O13 -0.00113 -0.00012 -0.00060
O14 -0.00038 -0.00054 0.00059
O15 0.00523 0.00043 -0.00249
O16 0.00250 0.00130 0.00068
O17 -0.00391 0.00069 -0.00255
O18 0.00051 -0.00026 -0.00011
O19 -0.00122 0.00106 -0.00065
O20 -0.00146 0.00275 0.00015
O21 0.00070 -0.00011 -0.00077
O22 0.00115 0.00107 0.00215
O23 0.00009 0.00074 0.00061
O24 -0.00252 0.00074 0.00012
O25 0.00011 0.00087 0.00135
O26 0.00000 0.00004 -0.00025
O27 -0.00095 -0.00031 0.00161
O28 -0.00042 0.00038 0.00002
O29 -0.00007 0.00042 -0.00057
O30 -0.00640 0.00068 0.00231
O31 -0.00012 0.00027 0.00009
O32 0.00092 -0.00113 0.00021
O33 -0.00070 -0.00234 -0.00313
O34 -0.00001 -0.00103 -0.00047
O35 -0.00005 0.00017 -0.00028
O36 0.00033 -0.00045 -0.00154
K1 -0.02663 0.00888 0.00180
K2 0.00012 -0.00033 0.00027
K3 0.00024 0.00003 0.00025
K4 0.00115 -0.00013 0.00122
Rb1 -0.00159 0.00312 0.00121
Rb2 0.00041 0.00170 -0.00110
Rb3 0.00046 -0.00016 0.00034
Rb4 0.00452 -0.00330 -0.00107
Ta1 0.00094 -0.00323 0.00007
Ta2 -0.00559 -0.01410 -0.00739
Ta3 -0.00294 -0.00221 0.00929
Ta4 0.02425 -0.00597 0.00359
Ta5 -0.00483 0.00546 -0.00184
Ta6 0.00529 -0.00062 -0.00627
Ta7 -0.00076 -0.00061 -0.00035
Ta8 -0.00229 -0.00085 -0.00003
Ta9 0.00215 -0.00094 -0.00059
Ta10 0.00083 0.00082 0.00096
Ta11 0.01124 0.00689 0.00227
Ta12 -0.00379 0.00193 0.00312
Au1 -0.00017 0.00017 -0.00143
Au2 0.00005 -0.00026 0.00013
Au3 0.00013 -0.00001 0.00012
Au4 -0.00019 -0.00026 -0.00019

K1 moved by -0.01500 0.00000 0.00000; energy -211735.230441
O1 -0.00276 -0.00044 -0.00044
O2 -0.00201 0.00187 0.00017
O3 -0.00153 0.00035 0.00215
O4 -0.00018 0.00022 0.00005
O5 -0.00204 -0.00108 -0.00079
O6 -0.00316 0.00116 -0.00033
O7 -0.00127 0.00211 0.00042
O8 -0.00002 0.00096 -0.00063
O9 -0.00102 -0.00128 0.00579
O10 -0.00147 -0.00409 -0.00208
O11 0.00649 -0.00117 0.00048
O12 0.00041 -0.00063 -0.00114
O13 -0.00101 0.00059 0.00093
O14 -0.00038 0.00086 0.00011
O15 -0.00282 -0.00031 0.00228
O16 -0.00291 -0.00130 -0.00099
O17 0.00554 -0.00052 0.00156
O18 -0.00017 -0.00071 0.00038
O19 -0.00038 0.00028 0.00060
O20 0.00129 -0.00303 0.00053
O21 0.00087 -0.00050 -0.00146
O22 0.00130 -0.00020 -0.00160
O23 -0.00106 0.00030 -0.00214
O24 0.00391 0.00041 -0.00012
O25 0.00050 -0.00076 0.00050
O26 0.00067 0.00012 -0.00010
O27 0.00263 0.00009 -0.00192
O28 0.00025 0.00061 0.00018
O29 -0.00094 0.00061 -0.00105
O30 0.00508 -0.00130 -0.00087
O31 0.00114 -0.00130 0.00154
O32 0.00040 0.00170 -0.00166
O33 -0.00097 0.00253 0.00342
O34 0.00018 0.00004 0.00027
O35 -0.00062 -0.00033 0.00063
O36 -0.00094 0.00034 -0.00031
K1 0.02686 -0.01077 -0.00179
K2 -0.00019 0.00176 -0.00011
K3 0.00011 -0.00009 0.00022
K4 -0.00149 0.00018 -0.00167
Rb1 0.00094 -0.00285 -0.00108
Rb2 -0.00063 -0.00118 0.00052
Rb3 -0.00024 -0.00038 0.00025
Rb4 -0.00380 0.00299 0.00093
Ta1 -0.00212 0.00410 -0.00418
Ta2 0.00209 0.01625 0.00531
Ta3 0.00666 0.00007 -0.00719
Ta4 -0.02453 0.00610 -0.00316
Ta5 0.00466 -0.00550 0.00133
Ta6 -0.01046 -0.00191 0.00656
Ta7 -0.00221 0.00129 -0.00010
Ta8 0.00338 0.00006 0.00411
Ta9 -0.00136 -0.00086 -0.00004
Ta10 0.00216 -0.00149 -0.00053
Ta11 -0.00600 -0.00419 -0.00260
Ta12 0.00296 -0.00014 -0.00250
Au1 -0.00012 -0.00016 0.00125
Au2 0.00025 0.00026 0.00004
Au3 0.00005 0.00010 0.00029
Au4 0.00001 0.00017 -0.00022

K1 moved by -0.00714 0.01319 0.00000; energy -211735.230129
O1 -0.00256 0.00149 -0.00010
O2 -0.00188 0.00917 -0.00005
O3 -0.00283 -0.00003 0.00422
O4 -0.00358 -0.00427 -0.00173
O5 -0.00115 0.00136 -0.00273
O6 -0.00224 0.00465 -0.00063
O7 -0.00357 -0.00083 -0.00002
O8 -0.00051 0.00098 0.00009
O9 -0.00010 0.00069 0.00401
O10 0.00336 0.00082 0.00014
O11 -0.00047 0.00368 -0.00054
O12 0.00074 -0.00175 -0.00237
O13 -0.00111 0.00097 0.00126
O14 0.00003 -0.00197 0.00069
O15 0.00014 0.00892 0.00058
O16 0.00009 -0.00004 0.00365
O17 0.00282 0.00083 0.00015
O18 0.00063 -0.00127 -0.00036
O19 -0.00036 0.00058 0.00067
O20 0.00492 -0.00644 -0.00015
O21 0.00145 -0.00032 -0.00195
O22 0.00236 0.00197 0.00019
O23 -0.00025 0.00074 -0.00349
O24 0.00119 0.00023 0.00006
O25 0.00187 -0.00203 -0.00016
O26 0.00049 0.00015 -0.00003
O27 0.00095 0.00000 0.00003
O28 0.00035 0.00065 0.00037
O29 -0.00085 0.00061 -0.00112
O30 0.00197 0.00014 0.00004
O31 0.00281 -0.00167 0.00293
O32 -0.00129 0.00063 -0.00003
O33 -0.00230 0.00033 0.00025
O34 -0.00096 -0.00161 -0.00070
O35 -0.00075 0.00034 -0.00015
O36 -0.00073 0.00096 -0.00061
K1 0.02154 -0.06559 -0.00337
K2 -0.00103 0.00240 -0.00036
K3 0.00027 0.00020 0.00041
K4 -0.00110 -0.00056 -0.00130
Rb1 0.00317 0.00546 0.00297
Rb2 0.00088 0.00079 -0.00063
Rb3 -0.00005 -0.00025 0.00039
Rb4 -0.00481 0.00221 0.00122
Ta1 -0.00597 0.01456 -0.00958
Ta2 -0.01405 0.02719 0.01671
Ta3 0.00290 -0.00689 -0.00782
Ta4 -0.01389 -0.00498 -0.00221
Ta5 0.00946 0.00808 -0.00639
Ta6 -0.00375 -0.00310 -0.00029
Ta7 -0.00357 0.00283 -0.00007
Ta8 0.00069 -0.00238 0.00574
Ta9 -0.00010 -0.00131 -0.00113
Ta10 0.00368 -0.00063 -0.00165
Ta11 0.00508 0.00246 0.00086
Ta12 0.00238 0.00246 0.00314
Au1 -0.00046 -0.00154 0.00089
Au2 0.00015 0.00013 -0.00001
Au3 0.00009 0.00001 0.00034
Au4 -0.00020 -0.00019 -0.00025

K1 moved by 0.00714 -0.01319 0.00000; energy -211735.230150
O1 0.00120 -0.00262 0.00011
O2 0.00311 -0.01145 0.00215
O3 0.00128 0.00065 -0.00202
O4 0.00118 0.00346 0.00122
O5 0.00272 -0.00262 0.00283
O6 0.00242 -0.00437 -0.00012
O7 0.00193 0.00066 0.00103
O8 0.00017 -0.00001 -0.00035
O9 -0.00236 -0.00087 -0.00381
O10 -0.00312 -0.00059 0.00024
O11 0.00119 -0.00395 -0.00016
O12 0.00139 0.00128 0.00203
O13 -0.00103 -0.00049 -0.00094
O14 -0.00081 0.00229 0.00000
O15 0.00224 -0.00773 -0.00071
O16 -0.00049 0.00007 -0.00391
O17 -0.00119 -0.00066 -0.00116
O18 -0.00030 0.00031 0.00062
O19 -0.00124 0.00076 -0.00073
O20 -0.00511 0.00619 0.00084
O21 0.00013 -0.00029 -0.00029
O22 0.00008 -0.00112 0.00032
O23 -0.00072 0.00028 0.00199
O24 0.00020 0.00094 -0.00006
O25 -0.00125 0.00214 0.00199
O26 0.00019 0.00002 -0.00033
O27 0.00074 -0.00021 -0.00037
O28 -0.00053 0.00033 -0.00018
O29 -0.00016 0.00042 -0.00051
O30 -0.00327 -0.00073 0.00142
O31 -0.00182 0.00065 -0.00133
O32 0.00259 -0.00003 -0.00142
O33 0.00062 -0.00009 0.00009
O34 0.00113 0.00063 0.00051
O35 0.00007 -0.00050 0.00051
O36 0.00013 -0.00108 -0.00125
K1 -0.02119 0.06380 0.00216
K2 0.00095 -0.00097 0.00051
K3 0.00008 -0.00027 0.00006
K4 0.00075 0.00063 0.00083
Rb1 -0.00391 -0.00525 -0.00289
Rb2 -0.00110 -0.00025 0.00004
Rb3 0.00027 -0.00028 0.00020
Rb4 0.00558 -0.00247 -0.00137
Ta1 0.00483 -0.01391 0.00563
Ta2 0.01023 -0.02462 -0.01847
Ta3 0.00077 0.00468 0.00997
Ta4 0.01393 0.00491 0.00267
Ta5 -0.00947 -0.00809 0.00582
Ta6 -0.00149 0.00051 0.00068
Ta7 0.00061 -0.00216 -0.00034
Ta8 0.00040 0.00167 -0.00165
Ta9 0.00089 -0.00049 0.00052
Ta10 -0.00072 -0.00005 0.00212
Ta11 0.00002 0.00005 -0.00124
Ta12 -0.00316 -0.00068 -0.00254
Au1 0.00017 0.00154 -0.00109
Au2 0.00015 -0.00013 0.00019
Au3 0.00008 0.00008 0.00008
Au4 0.00002 0.00011 -0.00016

K1 moved by -0.00004 -0.00355 0.01457; energy -211735.230410
O1 -0.00026 -0.00088 0.00329
O2 0.00216 -0.00788 0.00400
O3 0.00087 0.00074 -0.00183
O4 0.00121 0.00278 0.00159
O5 0.00084 -0.00339 0.00151
O6 0.00164 0.00066 0.00065
O7 0.00064 0.00030 0.00283
O8 0.00076 0.00174 -0.00250
O9 -0.00581 0.00043 0.00013
O10 0.00116 0.00029 0.00350
O11 0.00146 -0.00148 0.00245
O12 0.00144 -0.00142 -0.00022
O13 -0.00213 -0.00010 -0.00322
O14 -0.00080 0.00151 0.00056
O15 -0.00190 -0.00208 0.00585
O16 -0.00009 0.00417 -0.00331
O17 0.00146 -0.00045 0.00056
O18 0.00060 -0.00127 -0.00091
O19 -0.00208 0.00245 -0.00298
O20 -0.00147 0.00062 0.00144
O21 0.00309 -0.00049 -0.00501
O22 0.00333 0.00098 -0.00127
O23 0.00029 -0.00064 -0.00156
O24 0.00127 0.00118 0.00180
O25 0.00001 0.00023 0.00086
O26 0.00025 0.00100 -0.00143
O27 0.00240 -0.00003 -0.00266
O28 -0.00054 -0.00013 -0.00087
O29 -0.00224 0.00065 -0.00404
O30 -0.00154 -0.00043 0.00242
O31 -0.00091 0.00021 -0.00084
O32 0.00141 0.00089 -0.00126
O33 -0.00332 -0.00169 0.00180
O34 -0.00108 -0.00210 -0.00138
O35 -0.00084 0.00019 -0.00092
O36 0.00011 0.00037 -0.00427
K1 -0.00048 0.01348 -0.02864
K2 0.00039 0.00002 -0.00012
K3 0.00027 0.00004 0.00090
K4 0.00130 0.00002 0.00066
Rb1 0.00025 0.00250 -0.00172
Rb2 -0.00106 -0.00068 -0.00047
Rb3 0.00018 -0.00006 0.00087
Rb4 0.00061 0.00039 -0.00190
Ta1 0.00131 -0.00810 0.00256
Ta2 -0.00339 0.00943 -0.00834
Ta3 0.01014 -0.00583 0.02088
Ta4 0.00345 0.00131 -0.00752
Ta5 -0.00400 -0.00997 -0.00279
Ta6 -0.00804 -0.00317 0.00256
Ta7 -0.00202 0.00044 0.00340
Ta8 -0.00335 0.00337 0.01243
Ta9 -0.00003 -0.00111 0.00460
Ta10 0.00236 -0.00135 0.00613
Ta11 0.00093 -0.00054 -0.00854
Ta12 0.00283 0.00573 0.00463
Au1 -0.00222 -0.00126 0.00419
Au2 -0.00026 -0.00056 0.00073
Au3 -0.00017 -0.00001 0.00032
Au4 -0.00037 -0.00100 0.00043

K1 moved by 0.00004 0.00355 -0.01457; energy -211735.230406
O1 -0.00097 -0.00020 -0.00334
O2 -0.00104 0.00630 -0.00236
O3 -0.00245 -0.00012 0.00408
O4 -0.00364 -0.00363 -0.00210
O5 0.00074 0.00218 -0.00114
O6 -0.00154 -0.00051 -0.00194
O7 -0.00227 -0.00047 -0.00183
O8 -0.00109 -0.00075 0.00223
O9 0.00344 -0.00064 -0.00002
O10 -0.00078 -0.00025 -0.00318
O11 -0.00075 0.00118 -0.00314
O12 0.00070 0.00095 -0.00009
O13 0.00000 0.00058 0.00355
O14 0.00003 -0.00121 0.00012
O15 0.00433 0.00233 -0.00605
O16 -0.00032 -0.00425 0.00302
O17 0.00016 0.00064 -0.00160
O18 -0.00027 0.00030 0.00118
O19 0.00049 -0.00111 0.00293
O20 0.00127 -0.00087 -0.00074
O21 -0.00153 -0.00012 0.00280
O22 -0.00094 -0.00015 0.00178
O23 -0.00128 0.00170 0.00001
O24 0.00011 -0.00001 -0.00182
O25 0.00060 -0.00012 0.00101
O26 0.00044 -0.00084 0.00107
O27 -0.00070 -0.00018 0.00231
O28 0.00038 0.00112 0.00107
O29 0.00123 0.00038 0.00242
O30 0.00022 -0.00015 -0.00096
O31 0.00192 -0.00123 0.00247
O32 -0.00010 -0.00031 -0.00020
O33 0.00162 0.00190 -0.00143
O34 0.00125 0.00113 0.00120
O35 0.00016 -0.00037 0.00128
O36 -0.00071 -0.00047 0.00243
K1 0.00053 -0.01450 0.02890
K2 -0.00047 0.00141 0.00029
K3 0.00008 -0.00010 -0.00043
K4 -0.00164 0.00004 -0.00113
Rb1 -0.00093 -0.00222 0.00188
Rb2 0.00083 0.00121 -0.00013
Rb3 0.00004 -0.00047 -0.00027
Rb4 0.00005 -0.00062 0.00178
Ta1 -0.00245 0.00884 -0.00667
Ta2 -0.00020 -0.00743 0.00606
Ta3 -0.00670 0.00376 -0.01907
Ta4 -0.00326 -0.00133 0.00813
Ta5 0.00394 0.01005 0.00239
Ta6 0.00289 0.00061 -0.00214
Ta7 -0.00095 0.00024 -0.00386
Ta8 0.00451 -0.00418 -0.00842
Ta9 0.00078 -0.00070 -0.00520
Ta10 0.00062 0.00064 -0.00570
Ta11 0.00422 0.00308 0.00817
Ta12 -0.00361 -0.00390 -0.00406
Au1 0.00187 0.00127 -0.00423
Au2 0.00056 0.00057 -0.00055
Au3 0.00035 0.00010 0.00009
Au4 0.00020 0.00092 -0.00084

K3 moved by 0.01500 0.00000 0.00000; energy -211735.230363
O1 -0.00012 -0.00129 -0.00013
O2 0.00054 -0.00069 0.00087
O3 -0.00065 0.00008 0.00132
O4 -0.00057 -0.00019 0.00002
O5 -0.00106 -0.00087 -0.00088
O6 0.00062 -0.00058 -0.00052
O7 -0.00016 -0.00023 0.00126
O8 -0.00155 0.00126 0.00043
O9 -0.00137 0.00013 -0.00007
O10 -0.00015 -0.00005 0.00048
O11 0.00041 0.00010 -0.00033
O12 -0.00068 0.00079 -0.00042
O13 -0.00203 0.00184 -0.00020
O14 -0.00132 -0.00020 0.00149
O15 0.00017 -0.00024 0.00096
O16 -0.00200 -0.00132 -0.00071
O17 0.00116 0.00022 -0.00045
O18 -0.00253 0.00053 -0.00003
O19 -0.00386 0.00219 -0.00053
O20 -0.00041 -0.00002 0.00043
O21 -0.00041 -0.00077 -0.00017
O22 0.00057 -0.00136 -0.00029
O23 -0.00197 -0.00328 -0.00137
O24 0.00166 0.00083 -0.00087
O25 -0.00110 -0.00091 0.00184
O26 0.00594 -0.00430 -0.00597
O27 0.00573 0.00050 -0.00352
O28 0.00079 0.00268 0.00103
O29 0.00374 0.00542 0.00023
O30 -0.00009 -0.00060 0.00070
O31 0.00061 -0.00106 0.00088
O32 0.00608 0.00120 -0.00651
O33 0.00062 0.00018 -0.00229
O34 0.00246 0.00464 -0.00070
O35 0.00853 0.00368 0.00772
O36 -0.00144 -0.00162 -0.00014
K1 0.00010 -0.00057 0.00005
K2 0.00128 0.00038 0.00152
K3 -0.03742 -0.00281 0.00740
K4 -0.00150 0.00044 0.00018
Rb1 -0.00174 0.00002 0.00031
Rb2 -0.00012 -0.00003 -0.00034
Rb3 0.00171 -0.00208 -0.00026
Rb4 0.00063 -0.00009 0.00002
Ta1 -0.00111 0.00106 -0.00255
Ta2 0.00088 0.00099 -0.00218
Ta3 0.00455 -0.00123 0.00129
Ta4 -0.00022 -0.00056 0.00038
Ta5 0.00294 0.00196 -0.00465
Ta6 -0.00917 0.00260 0.00244
Ta7 0.00035 -0.00056 -0.00097
Ta8 0.00148 0.00771 0.00143
Ta9 0.00700 -0.01597 -0.00119
Ta10 -0.00256 -0.00070 -0.00243
Ta11 0.00007 0.00175 0.00107
Ta12 0.00637 -0.00584 0.01005
Au1 0.00072 0.00011 -0.00019
Au2 0.00145 0.00063 -0.00033
Au3 0.00423 0.00180 -0.00489
Au4 0.00394 0.00435 0.00027

K3 moved by -0.01500 0.00000 0.00000; energy -211735.230355
O1 -0.00126 0.00012 0.00015
O2 0.00045 -0.00035 0.00068
O3 -0.00091 0.00054 0.00090
O4 -0.00186 -0.00066 -0.00054
O5 0.00265 -0.00047 0.00094
O6 -0.00043 0.00087 -0.00017
O7 -0.00147 0.00005 -0.00024
O8 0.00122 -0.00028 -0.00069
O9 -0.00105 -0.00034 0.00027
O10 0.00056 0.00007 -0.00018
O11 0.00035 -0.00040 -0.00036
O12 0.00280 -0.00127 0.00009
O13 -0.00011 -0.00135 0.00053
O14 0.00055 0.00052 -0.00082
O15 0.00224 0.00046 -0.00115
O16 0.00159 0.00131 0.00040
O17 0.00047 -0.00006 -0.00055
O18 0.00287 -0.00152 0.00031
O19 0.00225 -0.00080 0.00047
O20 0.00023 -0.00024 0.00027
O21 0.00199 0.00014 -0.00207
O22 0.00185 0.00221 0.00081
O23 0.00099 0.00429 -0.00019
O24 -0.00028 0.00034 0.00088
O25 0.00171 0.00102 0.00001
O26 -0.00502 0.00415 0.00531
O27 -0.00398 -0.00081 0.00316
O28 -0.00097 -0.00171 -0.00084
O29 -0.00478 -0.00427 -0.00187
O30 -0.00122 0.00002 0.00075
O31 0.00040 0.00003 0.00074
O32 -0.00483 -0.00075 0.00531
O33 -0.00232 0.00003 0.00264
O34 -0.00234 -0.00566 0.00050
O35 -0.00978 -0.00399 -0.00802
O36 0.00085 0.00154 -0.00170
K1 -0.00003 -0.00086 -0.00021
K2 -0.00135 0.00105 -0.00134
K3 0.03819 0.00350 -0.00584
K4 0.00116 -0.00037 -0.00063
Rb1 0.00105 0.00022 -0.00022
Rb2 -0.00009 0.00056 -0.00026
Rb3 -0.00150 0.00158 0.00086
Rb4 0.00006 -0.00016 -0.00015
Ta1 -0.00005 -0.00027 -0.00152
Ta2 -0.00449 0.00112 0.00004
Ta3 -0.00093 -0.00092 0.00086
Ta4 0.00031 0.00058 0.00012
Ta5 -0.00298 -0.00201 0.00415
Ta6 0.00400 -0.00509 -0.00216
Ta7 -0.00332 0.00128 0.00052
Ta8 -0.00040 -0.00846 0.00263
Ta9 -0.00625 0.01402 0.00054
Ta10 0.00556 -0.00007 0.00291
Ta11 0.00511 0.00083 -0.00143
Ta12 -0.00714 0.00769 -0.00955
Au1 -0.00102 -0.00012 0.00001
Au2 -0.00114 -0.00062 0.00050
Au3 -0.00397 -0.00171 0.00516
Au4 -0.00421 -0.00453 -0.00073

K3 moved by -0.00714 0.01319 0.00000; energy -211735.230263
O1 -0.00159 -0.00019 0.00137
O2 0.00023 -0.00058 0.00057
O3 -0.00269 -0.00046 0.00378
O4 -0.00108 0.00029 0.00028
O5 0.00193 -0.00013 0.00057
O6 0.00048 -0.00242 -0.00090
O7 -0.00077 0.00050 0.00090
O8 0.00257 -0.00307 -0.00052
O9 -0.00055 -0.00057 0.00004
O10 0.00062 0.00029 0.00027
O11 0.00087 -0.00098 -0.00039
O12 0.00212 -0.00051 0.00030
O13 0.00125 -0.00389 -0.00002
O14 -0.00027 0.00171 -0.00070
O15 0.00108 0.00003 0.00029
O16 -0.00034 -0.00046 -0.00011
O17 0.00144 -0.00125 0.00059
O18 0.00211 -0.00062 0.00042
O19 0.00273 -0.00072 0.00092
O20 -0.00035 0.00019 0.00047
O21 -0.00111 -0.00089 0.00022
O22 -0.00200 -0.00348 -0.00060
O23 -0.00177 0.00108 -0.00157
O24 0.00035 0.00052 0.00188
O25 0.00073 0.00082 0.00065
O26 -0.00492 0.00791 0.00478
O27 -0.00059 -0.00108 0.00239
O28 -0.00156 -0.00375 -0.00181
O29 0.00261 0.01386 -0.00139
O30 -0.00078 -0.00004 0.00076
O31 -0.00010 -0.00079 0.00065
O32 -0.00170 0.00428 -0.00078
O33 -0.00189 0.00062 0.00237
O34 0.00253 -0.00385 0.00459
O35 -0.00296 0.00151 -0.00228
O36 -0.00081 -0.00211 -0.00156
K1 0.00006 -0.00052 -0.00001
K2 -0.00080 0.00021 -0.00077
K3 0.01466 -0.04936 -0.00293
K4 0.00081 0.00018 0.00182
Rb1 0.00012 -0.00013 0.00231
Rb2 -0.00029 0.00064 -0.00046
Rb3 -0.00199 0.00157 0.00110
Rb4 0.00041 0.00005 0.00008
Ta1 0.00130 -0.00036 -0.00328
Ta2 -0.00281 0.00054 -0.00116
Ta3 -0.00046 0.00344 0.00059
Ta4 -0.00122 0.00079 -0.00056
Ta5 0.00171 -0.00221 -0.00082
Ta6 0.00473 0.00578 -0.01205
Ta7 -0.00037 0.00300 -0.00066
Ta8 0.00867 0.00638 0.00571
Ta9 -0.01619 0.01897 0.00557
Ta10 0.00180 0.01558 -0.00457
Ta11 0.00384 0.00016 -0.00280
Ta12 -0.00719 -0.00179 -0.00749
Au1 -0.00034 -0.00005 0.00008
Au2 -0.00059 -0.00101 0.00054
Au3 -0.00210 -0.00296 0.00284
Au4 0.00037 -0.00065 0.00050

K3 moved by 0.00714 -0.01319 0.00000; energy -211735.230260
O1 0.00023 -0.00099 -0.00136
O2 0.00076 -0.00047 0.00098
O3 0.00111 0.00107 -0.00154
O4 -0.00135 -0.00114 -0.00080
O5 -0.00035 -0.00120 -0.00052
O6 -0.00031 0.00268 0.00020
O7 -0.00085 -0.00068 0.00012
O8 -0.00291 0.00404 0.00028
O9 -0.00188 0.00035 0.00015
O10 -0.00022 -0.00028 0.00003
O11 -0.00011 0.00067 -0.00031
O12 0.00001 0.00005 -0.00062
O13 -0.00339 0.00434 0.00036
O14 -0.00049 -0.00139 0.00139
O15 0.00134 0.00018 -0.00048
O16 -0.00008 0.00043 -0.00020
O17 0.00019 0.00142 -0.00161
O18 -0.00177 -0.00034 -0.00015
O19 -0.00438 0.00206 -0.00098
O20 0.00016 -0.00045 0.00023
O21 0.00268 0.00027 -0.00245
O22 0.00444 0.00433 0.00111
O23 0.00079 -0.00001 0.00002
O24 0.00103 0.00063 -0.00189
O25 -0.00012 -0.00070 0.00120
O26 0.00608 -0.00822 -0.00553
O27 0.00252 0.00036 -0.00266
O28 0.00139 0.00476 0.00202
O29 -0.00326 -0.01199 -0.00032
O30 -0.00053 -0.00055 0.00069
O31 0.00111 -0.00024 0.00098
O32 0.00307 -0.00373 -0.00071
O33 0.00021 -0.00040 -0.00205
O34 -0.00233 0.00287 -0.00470
O35 0.00228 -0.00165 0.00261
O36 0.00018 0.00201 -0.00028
K1 0.00001 -0.00091 -0.00015
K2 0.00073 0.00122 0.00094
K3 -0.01577 0.04973 0.00391
K4 -0.00117 -0.00010 -0.00229
Rb1 -0.00080 0.00036 -0.00219
Rb2 0.00007 -0.00011 -0.00014
Rb3 0.00218 -0.00209 -0.00049
Rb4 0.00027 -0.00030 -0.00020
Ta1 -0.00244 0.00114 -0.00081
Ta2 -0.00080 0.00156 -0.00096
Ta3 0.00412 -0.00553 0.00154
Ta4 0.00132 -0.00076 0.00108
Ta5 -0.00174 0.00218 0.00027
Ta6 -0.01003 -0.00835 0.01255
Ta7 -0.00262 -0.00233 0.00021
Ta8 -0.00750 -0.00716 -0.00164
Ta9 0.01730 -0.02114 -0.00635
Ta10 0.00126 -0.01611 0.00496
Ta11 0.00132 0.00242 0.00246
Ta12 0.00641 0.00345 0.00808
Au1 0.00004 0.00005 -0.00026
Au2 0.00090 0.00101 -0.00037
Au3 0.00225 0.00307 -0.00241
Au4 -0.00052 0.00060 -0.00091

K3 moved by -0.00004 -0.00355 0.01457; energy -211735.230251
O1 -0.00044 0.00009 -0.00248
O2 -0.00001 -0.00001 -0.00086
O3 0.00043 0.00079 -0.00048
O4 -0.00213 -0.00139 -0.00199
O5 -0.00004 -0.00019 -0.00155
O6 -0.00003 -0.00023 0.00103
O7 -0.00172 0.00096 -0.00284
O8 -0.00101 0.00088 0.00078
O9 -0.00161 0.00014 0.00026
O10 -0.00070 -0.00090 -0.00156
O11 0.00047 -0.00039 -0.00118
O12 0.00012 0.00036 -0.00118
O13 -0.00107 0.00095 0.00238
O14 0.00114 -0.00038 -0.00032
O15 0.00372 0.00107 -0.00377
O16 0.00250 0.00214 0.00124
O17 -0.00088 0.00161 -0.00205
O18 -0.00103 0.00031 0.00061
O19 -0.00134 0.00038 0.00176
O20 0.00008 0.00004 -0.00089
O21 0.00018 0.00016 0.00097
O22 0.00346 0.00373 0.00175
O23 -0.00145 -0.00242 0.00092
O24 0.00078 0.00184 -0.00362
O25 0.00143 0.00104 -0.00047
O26 -0.00266 0.00115 0.00928
O27 -0.00402 0.00132 0.00828
O28 0.00000 0.00105 0.00127
O29 -0.00024 -0.00495 0.00280
O30 -0.00025 0.00036 -0.00123
O31 0.00008 -0.00072 0.00026
O32 -0.00416 -0.00454 0.01147
O33 0.00122 0.00056 -0.00510
O34 -0.00091 0.00494 -0.00133
O35 0.00633 0.00169 0.00833
O36 -0.00007 0.00016 0.00101
K1 0.00003 -0.00058 0.00060
K2 0.00141 0.00048 0.00092
K3 0.00791 0.01399 -0.05072
K4 0.00012 0.00241 0.00293
Rb1 -0.00006 0.00264 0.00377
Rb2 -0.00015 0.00019 0.00082
Rb3 -0.00024 0.00009 -0.00093
Rb4 0.00021 -0.00011 0.00054
Ta1 -0.00028 0.00008 0.00167
Ta2 -0.00264 0.00090 0.00429
Ta3 0.00076 -0.00259 -0.00268
Ta4 0.00162 0.00034 0.00320
Ta5 -0.00836 -0.00197 0.00857
Ta6 -0.00130 -0.01779 0.00801
Ta7 -0.00117 -0.00115 -0.00161
Ta8 -0.00290 -0.00103 -0.00536
Ta9 0.00315 0.00128 -0.01330
Ta10 -0.00099 -0.00874 -0.00200
Ta11 0.00172 -0.00012 0.00851
Ta12 0.00806 -0.00244 0.00927
Au1 -0.00035 0.00021 -0.00007
Au2 0.00037 0.00071 -0.00051
Au3 -0.00430 -0.00064 0.00421
Au4 0.00114 0.00221 -0.00161

K3 moved by 0.00004 0.00355 -0.01457; energy -211735.230249
O1 -0.00092 -0.00126 0.00249
O2 0.00099 -0.00103 0.00239
O3 -0.00198 -0.00019 0.00268
O4 -0.00031 0.00053 0.00146
O5 0.00162 -0.00114 0.00159
O6 0.00021 0.00050 -0.00170
O7 0.00010 -0.00114 0.00384
O8 0.00067 0.00010 -0.00104
O9 -0.00083 -0.00035 -0.00005
O10 0.00109 0.00090 0.00185
O11 0.00029 0.00008 0.00048
O12 0.00201 -0.00083 0.00084
O13 -0.00107 -0.00047 -0.00205
O14 -0.00189 0.00069 0.00101
O15 -0.00128 -0.00084 0.00355
O16 -0.00288 -0.00213 -0.00152
O17 0.00249 -0.00142 0.00104
O18 0.00136 -0.00128 -0.00036
O19 -0.00024 0.00095 -0.00180
O20 -0.00027 -0.00030 0.00158
O21 0.00141 -0.00077 -0.00322
O22 -0.00100 -0.00283 -0.00121
O23 0.00047 0.00346 -0.00243
O24 0.00059 -0.00064 0.00359
O25 -0.00082 -0.00093 0.00230
O26 0.00357 -0.00122 -0.00975
O27 0.00567 -0.00165 -0.00847
O28 -0.00018 -0.00008 -0.00108
O29 -0.00076 0.00607 -0.00440
O30 -0.00107 -0.00093 0.00268
O31 0.00092 -0.00031 0.00135
O32 0.00486 0.00454 -0.01186
O33 -0.00287 -0.00035 0.00543
O34 0.00109 -0.00598 0.00110
O35 -0.00749 -0.00192 -0.00831
O36 -0.00054 -0.00026 -0.00285
K1 0.00004 -0.00084 -0.00076
K2 -0.00147 0.00095 -0.00076
K3 -0.00668 -0.01289 0.05039
K4 -0.00047 -0.00238 -0.00342
Rb1 -0.00062 -0.00235 -0.00361
Rb2 -0.00007 0.00034 -0.00140
Rb3 0.00047 -0.00062 0.00151
Rb4 0.00047 -0.00014 -0.00067
Ta1 -0.00086 0.00071 -0.00571
Ta2 -0.00098 0.00121 -0.00638
Ta3 0.00285 0.00046 0.00475
Ta4 -0.00149 -0.00033 -0.00270
Ta5 0.00817 0.00189 -0.00900
Ta6 -0.00390 0.01491 -0.00758
Ta7 -0.00180 0.00183 0.00120
Ta8 0.00397 0.00017 0.00937
Ta9 -0.00240 -0.00298 0.01264
Ta10 0.00401 0.00806 0.00255
Ta11 0.00345 0.00269 -0.00882
Ta12 -0.00898 0.00423 -0.00866
Au1 0.00004 -0.00022 -0.00011
Au2 -0.00007 -0.00071 0.00069
Au3 0.00462 0.00071 -0.00388
Au4 -0.00130 -0.00228 0.00121

Rb1 moved by 0.01500 0.00000 0.00000; energy -211735.230369
O1 -0.00037 -0.00280 0.00002
O2 0.00308 0.00237 0.00065
O3 0.00036 0.00040 0.00001
O4 0.00237 0.00323 0.00052
O5 0.00070 -0.00083 -0.00003
O6 0.00431 -0.00228 -0.00059
O7 0.00827 0.00633 -0.00506
O8 0.00034 0.00023 0.00031
O9 0.00097 0.00122 -0.00230
O10 0.00174 0.00221 0.00153
O11 0.00247 0.00276 -0.00245
O12 0.00033 -0.00019 0.00052
O13 -0.00036 0.00062 -0.00059
O14 -0.00572 -0.00423 0.00014
O15 -0.00125 -0.00096 0.00227
O16 -0.00288 -0.00332 -0.00226
O17 -0.00091 0.00064 -0.00124
O18 -0.00040 -0.00029 0.00002
O19 -0.00063 0.00080 0.00050
O20 -0.00266 0.00238 -0.00123
O21 -0.00102 -0.00056 0.00108
O22 -0.00193 -0.00342 -0.00131
O23 0.00215 -0.00249 0.00157
O24 0.00219 0.00258 -0.00097
O25 -0.00023 0.00096 0.00086
O26 0.00044 0.00025 -0.00021
O27 0.00154 0.00004 -0.00090
O28 -0.00063 0.00025 -0.00014
O29 0.00170 -0.00001 0.00144
O30 -0.00160 -0.00035 0.00137
O31 -0.00037 -0.00046 0.00011
O32 0.00332 -0.00342 -0.00222
O33 -0.00136 -0.00017 0.00139
O34 0.00082 -0.00003 0.00038
O35 -0.00039 -0.00035 0.00030
O36 0.00038 -0.00131 -0.00041
K1 -0.00125 0.00261 0.00133
K2 0.00415 -0.00297 -0.00052
K3 -0.00122 -0.00026 0.00047
K4 0.00011 0.00026 -0.00031
Rb1 -0.03610 -0.02432 0.01571
Rb2 0.00046 0.00033 -0.00487
Rb3 0.00221 -0.00103 0.00228
Rb4 0.00479 0.00089 0.00032
Ta1 0.00066 -0.00493 0.00483
Ta2 0.00026 -0.00202 -0.00231
Ta3 -0.00121 0.00327 0.00187
Ta4 0.00339 -0.00951 0.00112
Ta5 0.01153 0.01906 0.00037
Ta6 -0.00306 0.00222 0.00178
Ta7 0.00077 -0.00019 -0.00108
Ta8 0.00381 0.01186 -0.00996
Ta9 0.00012 -0.00152 -0.00005
Ta10 -0.00121 0.00069 -0.00024
Ta11 -0.00333 0.00453 -0.00300
Ta12 0.00017 0.00101 -0.00068
Au1 -0.00020 0.00009 -0.00012
Au2 0.00031 -0.00002 0.00002
Au3 -0.00001 -0.00012 0.00019
Au4 0.00011 0.00028 -0.00025

Rb1 moved by -0.01500 0.00000 0.00000; energy -211735.230380
O1 -0.00101 0.00163 -0.00003
O2 -0.00199 -0.00338 0.00109
O3 -0.00193 0.00021 0.00222
O4 -0.00479 -0.00409 -0.00102
O5 0.00089 -0.00049 0.00007
O6 -0.00410 0.00251 -0.00011
O7 -0.01004 -0.00690 0.00631
O8 -0.00068 0.00074 -0.00057
O9 -0.00340 -0.00143 0.00251
O10 -0.00134 -0.00220 -0.00123
O11 -0.00194 -0.00285 0.00193
O12 0.00180 -0.00028 -0.00086
O13 -0.00178 -0.00014 0.00092
O14 0.00496 0.00459 0.00057
O15 0.00368 0.00119 -0.00249
O16 0.00249 0.00334 0.00198
O17 0.00254 -0.00050 0.00023
O18 0.00073 -0.00068 0.00025
O19 -0.00096 0.00054 -0.00055
O20 0.00247 -0.00263 0.00188
O21 0.00259 -0.00005 -0.00332
O22 0.00436 0.00426 0.00182
O23 -0.00276 0.00361 -0.00334
O24 -0.00081 -0.00146 0.00097
O25 0.00085 -0.00084 0.00098
O26 0.00025 -0.00008 -0.00015
O27 0.00015 -0.00026 0.00056
O28 0.00046 0.00073 0.00033
O29 -0.00269 0.00106 -0.00307
O30 0.00029 -0.00025 0.00008
O31 0.00139 -0.00057 0.00152
O32 -0.00207 0.00394 0.00078
O33 -0.00033 0.00038 -0.00104
O34 -0.00066 -0.00096 -0.00057
O35 -0.00029 0.00019 0.00005
O36 -0.00098 0.00120 -0.00144
K1 0.00129 -0.00406 -0.00150
K2 -0.00418 0.00433 0.00067
K3 0.00157 0.00021 0.00002
K4 -0.00046 -0.00020 -0.00016
Rb1 0.03536 0.02486 -0.01590
Rb2 -0.00066 0.00020 0.00431
Rb3 -0.00200 0.00051 -0.00172
Rb4 -0.00407 -0.00111 -0.00043
Ta1 -0.00186 0.00573 -0.00887
Ta2 -0.00388 0.00410 0.00022
Ta3 0.00485 -0.00545 0.00025
Ta4 -0.00329 0.00958 -0.00061
Ta5 -0.01170 -0.01940 -0.00088
Ta6 -0.00211 -0.00473 -0.00143
Ta7 -0.00374 0.00088 0.00064
Ta8 -0.00271 -0.01254 0.01391
Ta9 0.00066 -0.00028 -0.00057
Ta10 0.00419 -0.00138 0.00068
Ta11 0.00854 -0.00187 0.00262
Ta12 -0.00094 0.00079 0.00129
Au1 -0.00010 -0.00009 -0.00005
Au2 -0.00001 0.00002 0.00016
Au3 0.00018 0.00021 0.00022
Au4 -0.00029 -0.00037 -0.00016

Rb1 moved by -0.00714 0.01319 0.00000; energy -211735.230426
O1 -0.00233 -0.00252 -0.00009
O2 -0.00062 0.00203 0.00044
O3 -0.00168 0.00048 0.00275
O4 -0.00048 -0.00151 0.00316
O5 0.00059 -0.00126 -0.00019
O6 0.00198 0.01007 -0.00350
O7 0.00202 0.00455 -0.00375
O8 -0.00008 0.00022 -0.00006
O9 -0.00092 -0.00297 0.00113
O10 -0.00093 -0.00296 -0.00146
O11 -0.00001 -0.00200 0.00263
O12 0.00116 -0.00021 -0.00010
O13 -0.00064 -0.00077 0.00200
O14 -0.00057 0.00370 -0.00014
O15 0.00029 -0.00101 0.00053
O16 -0.00266 -0.00303 -0.00148
O17 0.00409 -0.00293 0.00095
O18 0.00010 -0.00047 0.00048
O19 0.00013 -0.00063 0.00063
O20 0.00164 -0.00128 0.00203
O21 0.00040 -0.00041 -0.00043
O22 -0.00051 -0.00151 -0.00028
O23 -0.00350 0.00450 -0.00130
O24 0.00079 -0.00694 0.00097
O25 0.00053 -0.00011 0.00130
O26 0.00059 -0.00033 -0.00014
O27 0.00194 -0.00137 -0.00162
O28 0.00018 0.00039 0.00017
O29 -0.00118 0.00095 0.00018
O30 0.00242 -0.00357 -0.00001
O31 0.00116 -0.00052 0.00153
O32 -0.00147 -0.00220 -0.00079
O33 -0.00238 -0.00046 0.00216
O34 0.00026 -0.00003 0.00029
O35 -0.00060 -0.00026 0.00016
O36 -0.00112 -0.00021 0.00022
K1 0.00330 0.00449 0.00306
K2 -0.00475 0.00329 0.00101
K3 0.00075 -0.00020 0.00232
K4 -0.00028 0.00011 -0.00014
Rb1 -0.00486 -0.03589 0.00614
Rb2 -0.00028 -0.00148 0.00139
Rb3 -0.00149 -0.00046 -0.00095
Rb4 -0.00089 -0.00106 -0.00009
Ta1 -0.00311 -0.00239 -0.00759
Ta2 -0.00189 0.00455 -0.00144
Ta3 0.00226 0.00793 -0.00403
Ta4 -0.01051 0.01395 0.00077
Ta5 0.01160 0.00148 0.00120
Ta6 -0.00200 0.00886 0.00275
Ta7 -0.00193 0.00053 -0.00098
Ta8 0.00785 -0.00362 -0.00099
Ta9 -0.00163 0.00073 0.00004
Ta10 0.00229 -0.00057 -0.00227
Ta11 0.00597 0.01324 -0.00775
Ta12 0.00076 0.00053 -0.00074
Au1 -0.00009 0.00005 -0.00004
Au2 0.00019 0.00011 0.00005
Au3 0.00009 0.00014 0.00015
Au4 0.00007 0.00028 -0.00021

Rb1 moved by 0.00714 -0.01319 0.00000; energy -211735.230421
O1 0.00098 0.00134 0.00009
O2 0.00162 -0.00312 0.00113
O3 0.00010 0.00013 -0.00051
O4 -0.00196 0.00062 -0.00371
O5 0.00100 -0.00008 0.00023
O6 -0.00159 -0.00933 0.00249
O7 -0.00373 -0.00480 0.00482
O8 -0.00027 0.00076 -0.00019
O9 -0.00153 0.00271 -0.00089
O10 0.00131 0.00295 0.00173
O11 0.00038 0.00203 -0.00303
O12 0.00098 -0.00027 -0.00023
O13 -0.00150 0.00124 -0.00164
O14 -0.00022 -0.00340 0.00084
O15 0.00212 0.00122 -0.00072
O16 0.00223 0.00300 0.00118
O17 -0.00243 0.00310 -0.00195
O18 0.00024 -0.00050 -0.00022
O19 -0.00173 0.00196 -0.00067
O20 -0.00182 0.00100 -0.00136
O21 0.00118 -0.00020 -0.00181
O22 0.00297 0.00240 0.00081
O23 0.00261 -0.00339 -0.00033
O24 0.00060 0.00811 -0.00098
O25 0.00009 0.00022 0.00054
O26 0.00009 0.00049 -0.00021
O27 -0.00025 0.00116 0.00131
O28 -0.00034 0.00060 0.00002
O29 0.00017 0.00010 -0.00182
O30 -0.00372 0.00298 0.00144
O31 -0.00014 -0.00051 0.00009
O32 0.00277 0.00268 -0.00067
O33 0.00070 0.00067 -0.00184
O34 -0.00009 -0.00096 -0.00048
O35 -0.00008 0.00010 0.00020
O36 0.00050 0.00011 -0.00207
K1 -0.00316 -0.00588 -0.00318
K2 0.00475 -0.00187 -0.00086
K3 -0.00040 0.00016 -0.00184
K4 -0.00007 -0.00005 -0.00033
Rb1 0.00440 0.03545 -0.00608
Rb2 0.00008 0.00199 -0.00200
Rb3 0.00170 -0.00009 0.00153
Rb4 0.00156 0.00081 -0.00004
Ta1 0.00193 0.00327 0.00351
Ta2 -0.00171 -0.00241 -0.00065
Ta3 0.00145 -0.01001 0.00606
Ta4 0.01053 -0.01385 -0.00021
Ta5 -0.01165 -0.00139 -0.00169
Ta6 -0.00326 -0.01148 -0.00246
Ta7 -0.00106 0.00016 0.00055
Ta8 -0.00672 0.00272 0.00512
Ta9 0.00241 -0.00254 -0.00069
Ta10 0.00071 -0.00013 0.00270
Ta11 -0.00090 -0.01071 0.00754
Ta12 -0.00154 0.00128 0.00136
Au1 -0.00021 -0.00005 -0.00013
Au2 0.00011 -0.00010 0.00012
Au3 0.00008 -0.00005 0.00026
Au4 -0.00024 -0.00037 -0.00020

Rb1 moved by -0.00004 -0.00355 0.01457; energy -211735.230308
O1 -0.00007 0.00116 0.00306
O2 0.00148 0.00217 0.00422
O3 0.00208 0.00042 -0.00480
O4 -0.00147 0.00410 -0.00324
O5 0.00055 -0.00028 -0.00088
O6 -0.00404 -0.00445 0.00303
O7 -0.00852 -0.01008 0.01092
O8 -0.00024 0.00133 -0.00202
O9 -0.00396 0.00061 0.00334
O10 -0.00008 0.00019 0.00026
O11 -0.00039 -0.00121 0.00322
O12 0.00130 0.00013 -0.00175
O13 -0.00175 0.00171 -0.00197
O14 0.00038 -0.00120 0.00278
O15 0.00144 0.00040 0.00065
O16 0.00205 0.00335 0.00204
O17 0.00169 0.00061 0.00178
O18 0.00040 -0.00034 -0.00104
O19 -0.00135 0.00169 -0.00119
O20 -0.00243 0.00139 -0.00011
O21 0.00367 0.00010 -0.00528
O22 0.00474 0.00438 0.00190
O23 0.00097 0.00126 -0.00038
O24 0.00044 0.00313 0.00352
O25 -0.00027 0.00074 -0.00059
O26 0.00049 0.00040 -0.00112
O27 0.00065 -0.00059 0.00033
O28 -0.00064 0.00001 -0.00094
O29 -0.00115 0.00440 -0.00761
O30 -0.00172 0.00149 0.00119
O31 -0.00168 -0.00002 -0.00202
O32 -0.00042 -0.00053 0.00305
O33 0.00120 0.00061 -0.00262
O34 -0.00102 -0.00127 -0.00200
O35 -0.00089 0.00066 -0.00114
O36 -0.00028 0.00158 -0.00260
K1 0.00044 0.00127 -0.00199
K2 -0.00028 0.00141 -0.00171
K3 0.00046 0.00265 0.00396
K4 -0.00010 0.00018 0.00040
Rb1 0.02083 0.02791 -0.03908
Rb2 -0.00342 0.00056 0.00538
Rb3 0.00168 -0.00055 0.00079
Rb4 0.00046 0.00016 -0.00145
Ta1 0.00683 -0.00244 0.01102
Ta2 -0.00067 -0.00067 0.00053
Ta3 0.00466 -0.01136 0.00298
Ta4 0.00130 0.00132 -0.00477
Ta5 -0.00637 -0.00403 -0.01073
Ta6 -0.00519 -0.00314 -0.00635
Ta7 -0.00188 -0.00044 0.00508
Ta8 -0.01196 -0.01175 0.01490
Ta9 0.00122 -0.00124 0.00209
Ta10 0.00242 -0.00421 0.00972
Ta11 0.00007 -0.01299 0.00140
Ta12 -0.00065 0.00081 0.00466
Au1 -0.00041 -0.00027 0.00017
Au2 -0.00013 -0.00024 0.00037
Au3 -0.00012 -0.00046 0.00060
Au4 -0.00035 -0.00055 0.00004

Rb1 moved by 0.00004 0.00355 -0.01457; energy -211735.230309
O1 -0.00129 -0.00233 -0.00305
O2 -0.00023 -0.00315 -0.00228
O3 -0.00366 0.00019 0.00703
O4 -0.00097 -0.00486 0.00270
O5 0.00105 -0.00105 0.00094
O6 0.00441 0.00520 -0.00393
O7 0.00649 0.00933 -0.00967
O8 -0.00009 -0.00038 0.00176
O9 0.00155 -0.00084 -0.00317
O10 0.00050 -0.00015 0.00006
O11 0.00108 0.00098 -0.00389
O12 0.00084 -0.00059 0.00143
O13 -0.00038 -0.00127 0.00230
O14 -0.00118 0.00147 -0.00208
O15 0.00096 -0.00018 -0.00082
O16 -0.00247 -0.00338 -0.00235
O17 -0.00007 -0.00044 -0.00280
O18 -0.00007 -0.00063 0.00129
O19 -0.00025 -0.00035 0.00112
O20 0.00222 -0.00164 0.00081
O21 -0.00211 -0.00071 0.00305
O22 -0.00234 -0.00356 -0.00140
O23 -0.00188 -0.00015 -0.00126
O24 0.00092 -0.00198 -0.00348
O25 0.00087 -0.00063 0.00244
O26 0.00019 -0.00024 0.00077
O27 0.00106 0.00038 -0.00069
O28 0.00047 0.00097 0.00113
O29 0.00013 -0.00342 0.00606
O30 0.00039 -0.00206 0.00028
O31 0.00269 -0.00101 0.00365
O32 0.00171 0.00104 -0.00452
O33 -0.00289 -0.00039 0.00297
O34 0.00120 0.00029 0.00182
O35 0.00021 -0.00082 0.00150
O36 -0.00034 -0.00171 0.00074
K1 -0.00038 -0.00274 0.00179
K2 0.00019 0.00003 0.00188
K3 -0.00012 -0.00276 -0.00352
K4 -0.00025 -0.00012 -0.00087
Rb1 -0.02171 -0.02782 0.03887
Rb2 0.00314 -0.00001 -0.00590
Rb3 -0.00147 0.00002 -0.00018
Rb4 0.00022 -0.00041 0.00131
Ta1 -0.00784 0.00323 -0.01499
Ta2 -0.00294 0.00275 -0.00268
Ta3 -0.00103 0.00932 -0.00083
Ta4 -0.00116 -0.00137 0.00527
Ta5 0.00635 0.00411 0.01016
Ta6 0.00000 0.00063 0.00672
Ta7 -0.00109 0.00112 -0.00551
Ta8 0.01337 0.01115 -0.01094
Ta9 -0.00046 -0.00055 -0.00268
Ta10 0.00054 0.00357 -0.00931
Ta11 0.00505 0.01541 -0.00180
Ta12 -0.00015 0.00097 -0.00406
Au1 0.00011 0.00028 -0.00035
Au2 0.00043 0.00024 -0.00019
Au3 0.00030 0.00055 -0.00019
Au4 0.00017 0.00046 -0.00045

Rb2 moved by 0.01500 0.00000 0.00000; energy -211735.230482
O1 -0.00039 -0.00044 0.00054
O2 -0.00495 0.00052 0.00032
O3 -0.00086 0.00084 -0.00223
O4 -0.00236 0.00378 0.00154
O5 0.00049 -0.00293 0.00038
O6 -0.00003 -0.00037 -0.00010
O7 0.00139 -0.00301 -0.00181
O8 0.00204 0.00144 0.00286
O9 -0.00089 -0.00006 -0.00036
O10 -0.00059 -0.00097 -0.00014
O11 0.00140 -0.00074 0.00036
O12 0.00855 0.00436 -0.00206
O13 -0.00017 -0.00036 -0.00042
O14 0.00038 -0.00135 -0.00103
O15 0.00079 -0.00132 -0.00101
O16 -0.00043 -0.00051 -0.00065
O17 0.00078 0.00065 -0.00073
O18 0.00007 -0.00180 0.00110
O19 -0.00046 0.00072 -0.00008
O20 -0.00426 0.00043 0.00113
O21 -0.00079 -0.00065 0.00051
O22 0.00094 0.00037 0.00025
O23 -0.00103 0.00042 -0.00084
O24 0.00075 0.00135 0.00054
O25 -0.00155 -0.00017 0.00081
O26 0.00085 0.00060 0.00031
O27 0.00087 0.00008 0.00012
O28 -0.00005 0.00125 0.00309
O29 -0.00133 0.00103 -0.00193
O30 -0.00134 0.00239 -0.00002
O31 -0.00446 -0.00143 -0.00002
O32 0.00117 0.00038 -0.00090
O33 0.00087 0.00040 -0.00076
O34 0.00337 0.00120 0.00114
O35 -0.00049 -0.00083 0.00080
O36 -0.00047 -0.00052 -0.00153
K1 0.00055 0.00070 -0.00072
K2 0.00032 0.00072 0.00016
K3 0.00016 -0.00025 0.00014
K4 0.00143 -0.00146 -0.00095
Rb1 0.00020 0.00022 -0.00330
Rb2 -0.02127 -0.00737 -0.00208
Rb3 0.00000 -0.00024 0.00035
Rb4 0.00244 -0.00079 0.00139
Ta1 0.01754 -0.00397 0.00030
Ta2 0.00375 0.00657 -0.00055
Ta3 0.00158 -0.00014 0.00166
Ta4 -0.00073 -0.00173 0.00182
Ta5 -0.00315 0.00205 0.00143
Ta6 -0.00232 -0.00186 -0.00022
Ta7 0.00545 0.00332 -0.00587
Ta8 0.00239 -0.00006 0.00187
Ta9 -0.00305 -0.00232 -0.00195
Ta10 -0.00103 -0.00256 0.01194
Ta11 0.00030 -0.00658 -0.00344
Ta12 -0.00399 0.00673 -0.00313
Au1 0.00119 0.00388 0.00165
Au2 0.00029 0.00026 0.00017
Au3 -0.00001 -0.00005 0.00033
Au4 0.00014 0.00019 -0.00018

Rb2 moved by -0.01500 0.00000 0.00000; energy -211735.230484
O1 -0.00098 -0.00074 -0.00054
O2 0.00595 -0.00157 0.00123
O3 -0.00055 -0.00024 0.00448
O4 0.00000 -0.00458 -0.00204
O5 0.00111 0.00160 -0.00033
O6 0.00022 0.00063 -0.00060
O7 -0.00306 0.00284 0.00288
O8 -0.00242 -0.00049 -0.00314
O9 -0.00151 -0.00015 0.00054
O10 0.00101 0.00102 0.00046
O11 -0.00065 0.00042 -0.00098
O12 -0.00679 -0.00527 0.00194
O13 -0.00196 0.00083 0.00075
O14 -0.00115 0.00165 0.00172
O15 0.00162 0.00155 0.00083
O16 0.00002 0.00049 0.00034
O17 0.00082 -0.00047 -0.00030
O18 0.00026 0.00085 -0.00084
O19 -0.00113 0.00061 0.00003
O20 0.00408 -0.00065 -0.00043
O21 0.00237 0.00003 -0.00276
O22 0.00149 0.00048 0.00026
O23 0.00005 0.00063 -0.00070
O24 0.00061 -0.00017 -0.00054
O25 0.00215 0.00030 0.00103
O26 -0.00018 -0.00044 -0.00066
O27 0.00082 -0.00029 -0.00046
O28 -0.00016 -0.00029 -0.00292
O29 0.00032 0.00001 0.00030
O30 0.00001 -0.00298 0.00148
O31 0.00549 0.00042 0.00160
O32 0.00015 0.00020 -0.00055
O33 -0.00255 -0.00020 0.00110
O34 -0.00320 -0.00218 -0.00135
O35 -0.00019 0.00067 -0.00044
O36 -0.00013 0.00040 -0.00032
K1 -0.00049 -0.00211 0.00054
K2 -0.00039 0.00070 0.00000
K3 0.00019 0.00018 0.00033
K4 -0.00178 0.00154 0.00049
Rb1 -0.00092 0.00002 0.00341
Rb2 0.02123 0.00852 0.00097
Rb3 0.00021 -0.00030 0.00025
Rb4 -0.00176 0.00056 -0.00154
Ta1 -0.01846 0.00464 -0.00433
Ta2 -0.00739 -0.00457 -0.00156
Ta3 0.00202 -0.00196 0.00047
Ta4 0.00089 0.00163 -0.00129
Ta5 0.00309 -0.00204 -0.00192
Ta6 -0.00286 -0.00072 0.00057
Ta7 -0.00845 -0.00271 0.00554
Ta8 -0.00125 -0.00070 0.00221
Ta9 0.00386 0.00053 0.00132
Ta10 0.00392 0.00189 -0.01143
Ta11 0.00480 0.00915 0.00306
Ta12 0.00324 -0.00493 0.00373
Au1 -0.00150 -0.00383 -0.00180
Au2 0.00001 -0.00026 0.00001
Au3 0.00018 0.00013 0.00008
Au4 -0.00032 -0.00028 -0.00023

Rb2 moved by -0.00714 0.01319 0.00000; energy -211735.230365
O1 -0.00040 -0.00204 -0.00155
O2 0.00142 0.00140 0.00006
O3 -0.00034 0.00144 0.00307
O4 0.00298 -0.00256 -0.00113
O5 -0.00094 -0.00258 -0.00019
O6 -0.00019 0.00055 -0.00021
O7 -0.00404 0.00821 0.00912
O8 -0.00068 0.00406 0.00206
O9 -0.00256 -0.00082 0.00190
O10 -0.00215 -0.00358 -0.00127
O11 0.00181 0.00713 -0.01204
O12 0.00111 0.00185 -0.00070
O13 -0.00190 0.00129 0.00037
O14 -0.00143 0.00190 0.00000
O15 -0.00087 -0.00089 0.00019
O16 -0.00150 -0.00131 -0.00130
O17 0.00278 -0.00127 0.00118
O18 -0.00112 -0.00061 0.00107
O19 -0.00115 0.00070 -0.00050
O20 0.00152 -0.00037 -0.00005
O21 0.00092 -0.00028 -0.00095
O22 0.00143 0.00030 0.00019
O23 -0.00019 0.00050 -0.00057
O24 0.00217 -0.00148 -0.00134
O25 0.00025 -0.00031 0.00154
O26 0.00020 -0.00049 -0.00155
O27 0.00161 -0.00029 -0.00121
O28 0.00113 0.00232 -0.00081
O29 0.00029 0.00043 -0.00002
O30 0.00352 -0.00653 0.00083
O31 0.00307 0.00064 0.00122
O32 0.00146 -0.00092 -0.00181
O33 -0.00138 -0.00459 0.00142
O34 0.00018 0.00029 0.00191
O35 -0.00010 -0.00202 0.00127
O36 -0.00034 0.00064 -0.00044
K1 0.00105 -0.00018 -0.00034
K2 -0.00010 0.00078 0.00025
K3 -0.00008 0.00031 0.00027
K4 -0.00256 0.00170 0.00067
Rb1 -0.00056 -0.00162 0.00151
Rb2 0.00283 -0.04084 0.00325
Rb3 0.00018 -0.00051 -0.00003
Rb4 -0.00134 -0.00036 -0.00116
Ta1 -0.01213 -0.00236 -0.00312
Ta2 0.00245 0.00500 -0.00106
Ta3 0.00363 -0.00100 0.00048
Ta4 -0.00424 0.01230 -0.00503
Ta5 0.00412 0.00212 0.00615
Ta6 -0.00463 0.00147 0.00133
Ta7 -0.00193 -0.00276 -0.00145
Ta8 -0.00008 -0.00076 0.00143
Ta9 0.00046 -0.00149 0.00429
Ta10 0.00075 -0.00613 -0.00893
Ta11 -0.00477 0.01859 0.00731
Ta12 0.00696 0.01020 -0.00697
Au1 0.00286 0.00341 0.00168
Au2 0.00033 0.00039 0.00011
Au3 0.00023 0.00090 -0.00016
Au4 -0.00001 0.00009 -0.00021

Rb2 moved by 0.00714 -0.01319 0.00000; energy -211735.230354
O1 -0.00097 0.00087 0.00158
O2 -0.00040 -0.00247 0.00149
O3 -0.00116 -0.00086 -0.00081
O4 -0.00547 0.00165 0.00059
O5 0.00255 0.00124 0.00024
O6 0.00038 -0.00029 -0.00048
O7 0.00251 -0.00881 -0.00862
O8 0.00038 -0.00309 -0.00226
O9 0.00013 0.00060 -0.00169
O10 0.00252 0.00356 0.00156
O11 -0.00099 -0.00706 0.01079
O12 0.00100 -0.00234 0.00038
O13 -0.00024 -0.00081 -0.00002
O14 0.00068 -0.00161 0.00069
O15 0.00331 0.00110 -0.00039
O16 0.00110 0.00130 0.00101
O17 -0.00115 0.00145 -0.00218
O18 0.00146 -0.00038 -0.00081
O19 -0.00044 0.00064 0.00046
O20 -0.00173 0.00010 0.00074
O21 0.00064 -0.00034 -0.00127
O22 0.00101 0.00056 0.00034
O23 -0.00080 0.00054 -0.00097
O24 -0.00080 0.00265 0.00137
O25 0.00035 0.00041 0.00030
O26 0.00047 0.00066 0.00118
O27 0.00006 0.00008 0.00091
O28 -0.00132 -0.00132 0.00103
O29 -0.00129 0.00060 -0.00159
O30 -0.00482 0.00589 0.00066
O31 -0.00208 -0.00166 0.00039
O32 -0.00014 0.00150 0.00037
O33 -0.00027 0.00485 -0.00113
O34 0.00000 -0.00136 -0.00204
O35 -0.00058 0.00185 -0.00093
O36 -0.00026 -0.00075 -0.00140
K1 -0.00098 -0.00126 0.00018
K2 0.00003 0.00065 -0.00009
K3 0.00043 -0.00036 0.00020
K4 0.00219 -0.00164 -0.00112
Rb1 -0.00014 0.00188 -0.00137
Rb2 -0.00341 0.04162 -0.00276
Rb3 0.00003 -0.00002 0.00062
Rb4 0.00202 0.00010 0.00103
Ta1 0.01110 0.00323 -0.00091
Ta2 -0.00602 -0.00283 -0.00102
Ta3 -0.00002 -0.00111 0.00161
Ta4 0.00438 -0.01222 0.00542
Ta5 -0.00427 -0.00213 -0.00669
Ta6 -0.00055 -0.00405 -0.00103
Ta7 -0.00097 0.00346 0.00097
Ta8 0.00122 -0.00003 0.00263
Ta9 0.00036 -0.00037 -0.00493
Ta10 0.00216 0.00553 0.00932
Ta11 0.01002 -0.01620 -0.00783
Ta12 -0.00786 -0.00840 0.00771
Au1 -0.00312 -0.00341 -0.00183
Au2 -0.00003 -0.00039 0.00007
Au3 -0.00005 -0.00080 0.00057
Au4 -0.00017 -0.00018 -0.00020

Rb2 moved by -0.00004 -0.00355 0.01457; energy -211735.230121
O1 -0.00033 -0.00163 -0.00073
O2 0.00292 -0.00269 0.00439
O3 -0.00563 0.00075 0.00422
O4 0.00062 0.00131 0.00297
O5 0.00223 -0.00054 0.00200
O6 0.00085 0.00038 -0.00241
O7 -0.00212 0.00377 0.00893
O8 0.00252 0.00329 0.00953
O9 0.00142 0.00087 -0.00394
O10 0.00355 0.00431 0.00333
O11 -0.00197 -0.00938 0.01743
O12 -0.00082 -0.00275 0.00405
O13 -0.00147 -0.00071 -0.00316
O14 -0.00132 -0.00251 -0.00258
O15 -0.00120 -0.00087 0.00272
O16 -0.00218 -0.00234 -0.00239
O17 -0.00152 0.00120 -0.00344
O18 0.00104 0.00031 -0.00070
O19 -0.00190 0.00075 -0.00225
O20 -0.00077 -0.00011 0.00212
O21 0.00241 -0.00012 -0.00362
O22 -0.00015 -0.00120 -0.00146
O23 -0.00055 0.00159 -0.00280
O24 -0.00015 0.00109 -0.00048
O25 0.00096 0.00051 0.00275
O26 0.00079 -0.00091 -0.00078
O27 0.00353 -0.00054 -0.00477
O28 0.00281 0.00052 -0.00322
O29 -0.00317 0.00150 -0.00443
O30 -0.00315 0.00134 0.00246
O31 0.00217 -0.00070 0.00287
O32 0.00155 -0.00066 -0.00253
O33 -0.00415 0.00190 0.00594
O34 0.00014 0.00316 -0.00145
O35 -0.00059 0.00129 -0.00041
O36 -0.00086 -0.00061 -0.00363
K1 -0.00108 -0.00183 -0.00030
K2 -0.00002 0.00082 0.00063
K3 0.00020 -0.00029 0.00130
K4 -0.00029 0.00036 -0.00146
Rb1 -0.00478 0.00003 0.00557
Rb2 0.00018 0.01451 -0.06758
Rb3 0.00015 -0.00053 0.00227
Rb4 0.00245 -0.00030 0.00045
Ta1 0.00084 0.00066 -0.01236
Ta2 -0.00484 -0.00233 -0.00979
Ta3 0.00208 0.00009 0.00802
Ta4 0.00466 -0.01499 0.00459
Ta5 0.00297 0.00823 0.00535
Ta6 -0.00258 -0.00118 0.00579
Ta7 -0.00928 -0.00265 0.00180
Ta8 0.00173 0.00043 0.00782
Ta9 -0.00169 0.00375 0.00998
Ta10 0.01421 -0.00244 0.02150
Ta11 0.00195 0.00501 -0.00785
Ta12 -0.00441 -0.01261 -0.00049
Au1 0.00184 0.00397 -0.00014
Au2 -0.00002 -0.00042 0.00036
Au3 0.00028 0.00038 -0.00016
Au4 -0.00011 -0.00022 0.00017

Rb2 moved by 0.00004 0.00355 -0.01457; energy -211735.230130
O1 -0.00104 0.00044 0.00071
O2 -0.00191 0.00165 -0.00287
O3 0.00405 -0.00015 -0.00187
O4 -0.00303 -0.00218 -0.00350
O5 -0.00064 -0.00080 -0.00194
O6 -0.00067 -0.00013 0.00173
O7 0.00055 -0.00434 -0.00820
O8 -0.00270 -0.00201 -0.00915
O9 -0.00385 -0.00110 0.00414
O10 -0.00317 -0.00434 -0.00306
O11 0.00272 0.01019 -0.01924
O12 0.00280 0.00213 -0.00432
O13 -0.00068 0.00117 0.00349
O14 0.00057 0.00288 0.00330
O15 0.00363 0.00108 -0.00295
O16 0.00177 0.00232 0.00208
O17 0.00316 -0.00103 0.00244
O18 -0.00070 -0.00127 0.00097
O19 0.00030 0.00058 0.00221
O20 0.00059 -0.00016 -0.00143
O21 -0.00085 -0.00050 0.00141
O22 0.00258 0.00205 0.00197
O23 -0.00045 -0.00055 0.00127
O24 0.00152 0.00007 0.00045
O25 -0.00036 -0.00040 -0.00089
O26 -0.00011 0.00106 0.00043
O27 -0.00184 0.00032 0.00444
O28 -0.00293 0.00047 0.00340
O29 0.00215 -0.00046 0.00280
O30 0.00186 -0.00195 -0.00103
O31 -0.00116 -0.00034 -0.00123
O32 -0.00023 0.00125 0.00108
O33 0.00245 -0.00171 -0.00557
O34 0.00005 -0.00421 0.00143
O35 -0.00009 -0.00146 0.00077
O36 0.00024 0.00049 0.00179
K1 0.00117 0.00042 0.00014
K2 -0.00005 0.00061 -0.00046
K3 0.00014 0.00023 -0.00083
K4 -0.00005 -0.00031 0.00099
Rb1 0.00418 0.00020 -0.00552
Rb2 -0.00075 -0.01480 0.06720
Rb3 0.00006 0.00000 -0.00168
Rb4 -0.00178 0.00004 -0.00057
Ta1 -0.00205 0.00013 0.00825
Ta2 0.00127 0.00451 0.00771
Ta3 0.00154 -0.00218 -0.00592
Ta4 -0.00462 0.01519 -0.00409
Ta5 -0.00304 -0.00834 -0.00581
Ta6 -0.00261 -0.00138 -0.00543
Ta7 0.00627 0.00329 -0.00231
Ta8 -0.00057 -0.00119 -0.00376
Ta9 0.00249 -0.00550 -0.01056
Ta10 -0.01095 0.00171 -0.02074
Ta11 0.00319 -0.00232 0.00757
Ta12 0.00356 0.01431 0.00104
Au1 -0.00215 -0.00397 -0.00007
Au2 0.00032 0.00042 -0.00018
Au3 -0.00010 -0.00029 0.00057
Au4 -0.00006 0.00014 -0.00058

Ta1 moved by 0.01500 0.00000 0.00000; energy -211735.226942
O1 -0.00767 -0.00604 -0.01251
O2 0.08187 -0.08922 0.07197
O3 0.03663 -0.01945 -0.01576
O4 0.04825 0.02495 0.01947
O5 -0.01155 0.01345 -0.01128
O6 0.00212 0.00149 -0.00107
O7 -0.02016 0.00111 -0.01295
O8 -0.01203 0.01253 0.00424
O9 -0.00116 0.00161 0.00279
O10 0.01799 0.02612 0.01343
O11 -0.00123 0.00355 -0.00070
O12 -0.02123 0.01359 -0.00707
O13 -0.01145 0.01002 0.00910
O14 -0.00558 0.00308 0.00112
O15 -0.02079 0.00419 0.01946
O16 -0.00159 0.00124 0.00084
O17 0.00200 -0.00418 -0.00051
O18 -0.01191 0.01655 -0.00404
O19 -0.00199 0.00436 -0.00096
O20 0.06661 0.00248 -0.06854
O21 0.02015 0.00222 -0.03111
O22 -0.00030 -0.00436 -0.00409
O23 0.00277 -0.00041 -0.00089
O24 0.00379 -0.00760 -0.01577
O25 0.02039 0.01488 -0.00496
O26 -0.00040 0.00427 -0.00334
O27 0.00292 -0.00053 -0.00550
O28 -0.02088 -0.01452 -0.01351
O29 0.01168 -0.00600 0.01402
O30 0.00868 -0.01643 -0.00064
O31 0.07027 0.06742 0.02721
O32 -0.00238 0.00083 -0.00181
O33 -0.02204 -0.00546 0.01800
O34 -0.02243 -0.01856 -0.00471
O35 -0.00121 -0.00049 -0.00036
O36 0.00344 0.00698 0.00738
K1 0.00159 -0.00610 0.00059
K2 -0.00289 -0.00066 -0.00432
K3 -0.00036 0.00181 0.00099
K4 0.00075 0.00977 -0.00143
Rb1 0.00095 -0.00204 0.00709
Rb2 0.01782 -0.00317 0.00037
Rb3 0.00193 -0.00002 0.00155
Rb4 0.00358 0.00998 -0.01070
Ta1 -0.49358 0.05723 -0.06540
Ta2 0.05977 -0.10758 0.00569
Ta3 0.00341 -0.00895 -0.00312
Ta4 -0.01850 -0.00536 -0.00497
Ta5 0.02538 0.00138 -0.00261
Ta6 -0.00252 0.00605 0.01417
Ta7 0.05526 -0.05604 0.08905
Ta8 -0.02229 0.00060 0.01020
Ta9 0.01885 -0.00012 0.00769
Ta10 0.06064 0.00111 -0.08364
Ta11 0.06411 0.07614 0.04768
Ta12 0.03833 0.00138 -0.00196
Au1 -0.00178 -0.00557 0.00143
Au2 -0.00163 -0.00264 0.00103
Au3 -0.00861 -0.00899 0.00302
Au4 -0.00182 -0.00188 0.00065

Ta1 moved by -0.01500 0.00000 0.00000; energy -211735.226979
O1 0.00626 0.00486 0.01238
O2 -0.07995 0.08922 -0.07126
O3 -0.04142 0.02103 0.02339
O4 -0.05448 -0.03161 -0.02310
O5 0.01301 -0.01464 0.01126
O6 -0.00194 -0.00120 0.00034
O7 0.01841 -0.00119 0.01394
O8 0.01162 -0.01151 -0.00453
O9 -0.00125 -0.00181 -0.00259
O10 -0.01751 -0.02596 -0.01303
O11 0.00196 -0.00387 0.00004
O12 0.02329 -0.01394 0.00670
O13 0.00924 -0.00948 -0.00872
O14 0.00478 -0.00276 -0.00041
O15 0.02310 -0.00390 -0.01954
O16 0.00118 -0.00123 -0.00113
O17 -0.00037 0.00434 -0.00051
O18 0.01213 -0.01740 0.00426
O19 0.00038 -0.00300 0.00088
O20 -0.06237 -0.00516 0.06440
O21 -0.01848 -0.00284 0.02866
O22 0.00273 0.00519 0.00457
O23 -0.00373 0.00146 -0.00070
O24 -0.00237 0.00872 0.01564
O25 -0.02004 -0.01444 0.00671
O26 0.00104 -0.00409 0.00296
O27 -0.00120 0.00032 0.00509
O28 0.02062 0.01542 0.01359
O29 -0.01260 0.00698 -0.01560
O30 -0.00992 0.01574 0.00211
O31 -0.06425 -0.06490 -0.02101
O32 0.00367 -0.00023 0.00035
O33 0.02020 0.00570 -0.01747
O34 0.02244 0.01744 0.00440
O35 0.00052 0.00033 0.00071
O36 -0.00401 -0.00705 -0.00920
K1 -0.00147 0.00452 -0.00070
K2 0.00278 0.00208 0.00445
K3 0.00070 -0.00187 -0.00050
K4 -0.00113 -0.00963 0.00093
Rb1 -0.00158 0.00232 -0.00696
Rb2 -0.01818 0.00376 -0.00101
Rb3 -0.00171 -0.00051 -0.00094
Rb4 -0.00294 -0.01011 0.01045
Ta1 0.48838 -0.05283 0.05956
Ta2 -0.06265 0.10832 -0.00810
Ta3 0.00024 0.00676 0.00527
Ta4 0.01849 0.00537 0.00544
Ta5 -0.02531 -0.00144 0.00204
Ta6 -0.00268 -0.00859 -0.01369
Ta7 -0.05755 0.05636 -0.08826
Ta8 0.02330 -0.00137 -0.00600
Ta9 -0.01797 -0.00169 -0.00818
Ta10 -0.05759 -0.00176 0.08412
Ta11 -0.05875 -0.07352 -0.04794
Ta12 -0.03883 0.00037 0.00256
Au1 0.00148 0.00553 -0.00161
Au2 0.00192 0.00260 -0.00085
Au3 0.00873 0.00900 -0.00259
Au4 0.00164 0.00176 -0.00107

Ta1 moved by -0.00714 0.01319 0.00000; energy -211735.225865
O1 -0.00400 -0.00406 -0.00311
O2 -0.12395 0.32828 -0.21908
O3 -0.02005 0.03465 -0.00348
O4 0.01897 0.07396 0.00743
O5 0.00998 -0.01457 0.00882
O6 0.00079 -0.00370 0.00141
O7 -0.00618 0.00569 -0.00540
O8 0.00761 -0.00637 -0.00384
O9 0.00260 -0.00179 -0.00633
O10 -0.00703 -0.02157 -0.01180
O11 0.00682 -0.00958 0.00106
O12 0.01608 0.00126 0.00999
O13 0.00653 -0.00769 -0.00853
O14 -0.00008 0.00327 -0.00134
O15 0.01790 -0.00351 -0.01652
O16 -0.00277 -0.00518 -0.00475
O17 -0.00104 -0.00232 -0.00321
O18 0.00440 0.00152 0.00363
O19 0.00043 -0.00213 -0.00039
O20 -0.06418 0.03847 0.05657
O21 -0.00367 0.00232 0.00668
O22 -0.00321 -0.00384 -0.00155
O23 -0.00232 0.00129 0.00132
O24 -0.00141 -0.00413 -0.00823
O25 0.01100 0.00067 0.01897
O26 0.00064 -0.00899 0.00397
O27 0.00209 -0.00090 -0.00207
O28 0.00564 0.00661 0.00148
O29 -0.00692 0.00588 -0.00925
O30 -0.00026 -0.00813 -0.00104
O31 -0.03571 0.03483 -0.03079
O32 0.00282 0.00043 -0.00332
O33 -0.00812 -0.00218 0.00834
O34 0.01626 0.01511 0.00581
O35 0.00092 -0.00362 0.00267
O36 -0.00108 -0.00486 -0.00748
K1 -0.00391 0.01432 -0.00505
K2 0.00090 -0.00087 0.00501
K3 0.00100 -0.00133 -0.00050
K4 0.00650 0.00602 0.00240
Rb1 -0.00563 -0.00421 -0.00718
Rb2 -0.01250 -0.00295 -0.00155
Rb3 -0.00047 -0.00059 0.00038
Rb4 0.00951 -0.00228 -0.00471
Ta1 0.28380 -0.57496 0.15558
Ta2 -0.08325 0.08138 0.00722
Ta3 -0.00173 0.00961 0.00883
Ta4 0.00158 0.01865 0.01420
Ta5 -0.00653 -0.00022 0.01288
Ta6 0.00226 0.00373 0.00649
Ta7 -0.02622 -0.04535 -0.03023
Ta8 0.01223 0.00283 0.00152
Ta9 -0.01083 0.00921 -0.00066
Ta10 -0.03970 -0.00739 0.05334
Ta11 0.03762 0.03071 0.02025
Ta12 -0.01313 -0.00069 -0.01504
Au1 -0.00055 0.00666 -0.00082
Au2 -0.00024 0.00138 -0.00031
Au3 0.00886 0.01894 -0.00867
Au4 0.00093 0.00223 -0.00002

Ta1 moved by 0.00714 -0.01319 0.00000; energy -211735.225940
O1 0.00259 0.00290 0.00309
O2 0.11867 -0.30860 0.20179
O3 0.01620 -0.03356 0.00794
O4 -0.02312 -0.07473 -0.00867
O5 -0.00862 0.01328 -0.00892
O6 -0.00064 0.00401 -0.00206
O7 0.00448 -0.00582 0.00638
O8 -0.00810 0.00760 0.00356
O9 -0.00506 0.00159 0.00663
O10 0.00749 0.02176 0.01226
O11 -0.00603 0.00928 -0.00173
O12 -0.01406 -0.00188 -0.01047
O13 -0.00879 0.00833 0.00900
O14 -0.00070 -0.00298 0.00205
O15 -0.01567 0.00372 0.01648
O16 0.00238 0.00522 0.00450
O17 0.00270 0.00248 0.00224
O18 -0.00407 -0.00262 -0.00337
O19 -0.00202 0.00352 0.00033
O20 0.06745 -0.03945 -0.05958
O21 0.00522 -0.00302 -0.00886
O22 0.00568 0.00474 0.00210
O23 0.00136 -0.00028 -0.00283
O24 0.00282 0.00526 0.00818
O25 -0.00945 -0.00226 -0.01647
O26 -0.00001 0.00930 -0.00441
O27 -0.00041 0.00071 0.00176
O28 -0.00572 -0.00562 -0.00120
O29 0.00607 -0.00496 0.00781
O30 -0.00095 0.00753 0.00252
O31 0.03633 -0.03564 0.03218
O32 -0.00154 0.00016 0.00189
O33 0.00635 0.00235 -0.00796
O34 -0.01634 -0.01634 -0.00612
O35 -0.00162 0.00345 -0.00233
O36 0.00049 0.00484 0.00573
K1 0.00399 -0.01572 0.00484
K2 -0.00100 0.00230 -0.00491
K3 -0.00067 0.00129 0.00098
K4 -0.00682 -0.00599 -0.00284
Rb1 0.00495 0.00445 0.00727
Rb2 0.01221 0.00343 0.00100
Rb3 0.00069 0.00006 0.00020
Rb4 -0.00885 0.00202 0.00461
Ta1 -0.28027 0.55704 -0.13810
Ta2 0.08143 -0.08047 -0.00974
Ta3 0.00539 -0.01186 -0.00684
Ta4 -0.00163 -0.01872 -0.01388
Ta5 0.00657 0.00020 -0.01350
Ta6 -0.00745 -0.00631 -0.00620
Ta7 0.02310 0.04731 0.02963
Ta8 -0.01120 -0.00367 0.00239
Ta9 0.01165 -0.01130 0.00006
Ta10 0.04328 0.00664 -0.05365
Ta11 -0.03243 -0.02799 -0.02053
Ta12 0.01267 0.00269 0.01584
Au1 0.00029 -0.00677 0.00060
Au2 0.00055 -0.00138 0.00048
Au3 -0.00868 -0.01916 0.00925
Au4 -0.00111 -0.00236 -0.00040

Ta1 moved by -0.00004 -0.00355 0.01457; energy -211735.226051
O1 -0.00040 -0.00217 -0.00897
O2 0.09235 -0.26494 0.23630
O3 -0.03982 0.00699 0.07891
O4 0.00330 -0.01991 0.02792
O5 0.00649 -0.00625 0.01821
O6 0.00219 -0.00006 -0.01125
O7 -0.00515 -0.00178 -0.00136
O8 0.01007 -0.01331 -0.00170
O9 0.00566 -0.00025 -0.01173
O10 -0.00457 -0.01162 0.00121
O11 -0.00289 0.00168 -0.00084
O12 -0.00157 0.00521 0.01968
O13 0.00432 -0.00771 -0.01299
O14 0.00145 -0.00136 -0.00392
O15 0.00582 -0.00419 -0.00018
O16 -0.00574 -0.00724 -0.00879
O17 -0.00015 0.00267 -0.00760
O18 -0.00558 0.00671 0.00073
O19 -0.00314 -0.00007 -0.00604
O20 0.00098 -0.04495 0.07646
O21 0.00412 -0.00032 -0.01934
O22 -0.00532 -0.00838 -0.00848
O23 -0.00274 0.00891 -0.01561
O24 -0.00266 -0.00436 -0.00645
O25 -0.02153 0.01775 0.02342
O26 0.00122 0.00277 -0.00286
O27 0.00954 -0.00136 -0.01487
O28 -0.00869 -0.00725 -0.00552
O29 -0.01133 0.00694 -0.02187
O30 0.00060 -0.00299 0.00315
O31 0.04596 0.02103 0.05859
O32 0.00247 -0.00123 -0.00667
O33 -0.01337 0.00094 0.01928
O34 0.02142 0.02007 0.00812
O35 0.00010 -0.00108 0.00347
O36 -0.00096 -0.00650 -0.01594
K1 0.00295 -0.01132 0.00402
K2 -0.00191 0.00428 0.01047
K3 -0.00049 -0.00157 0.00364
K4 -0.00268 0.00091 -0.00726
Rb1 0.00750 -0.00095 0.01345
Rb2 0.00312 0.00156 -0.01037
Rb3 -0.00014 -0.00096 0.00573
Rb4 -0.01402 -0.01042 0.01304
Ta1 -0.06877 0.26369 -0.56206
Ta2 -0.02241 0.06367 -0.08850
Ta3 0.00196 0.00624 0.02699
Ta4 0.00054 0.00175 0.01086
Ta5 -0.00008 0.00426 0.01494
Ta6 -0.00245 0.00307 0.02531
Ta7 0.05801 -0.01538 0.03585
Ta8 0.00829 0.00245 0.04029
Ta9 -0.00220 0.00721 0.01547
Ta10 -0.07174 -0.00303 0.08970
Ta11 0.02816 0.02533 0.00068
Ta12 -0.00451 -0.01665 -0.02816
Au1 0.00314 0.00428 -0.00363
Au2 0.00006 -0.00151 0.00138
Au3 -0.00540 -0.01195 0.00542
Au4 0.00060 0.00264 0.00025

Ta1 moved by 0.00004 0.00355 -0.01457; energy -211735.226054
O1 -0.00103 0.00093 0.00877
O2 -0.09880 0.28361 -0.24554
O3 0.03237 -0.00492 -0.07082
O4 -0.00611 0.01938 -0.02872
O5 -0.00482 0.00483 -0.01801
O6 -0.00197 0.00025 0.01053
O7 0.00337 0.00169 0.00220
O8 -0.01033 0.01419 0.00142
O9 -0.00801 0.00004 0.01181
O10 0.00488 0.01147 -0.00097
O11 0.00368 -0.00204 0.00013
O12 0.00369 -0.00566 -0.01983
O13 -0.00641 0.00811 0.01323
O14 -0.00224 0.00173 0.00456
O15 -0.00320 0.00432 -0.00018
O16 0.00527 0.00714 0.00839
O17 0.00174 -0.00254 0.00651
O18 0.00580 -0.00760 -0.00044
O19 0.00154 0.00141 0.00596
O20 0.00223 0.04341 -0.07876
O21 -0.00266 -0.00032 0.01708
O22 0.00765 0.00910 0.00890
O23 0.00174 -0.00789 0.01411
O24 0.00406 0.00545 0.00620
O25 0.02234 -0.01798 -0.02097
O26 -0.00056 -0.00258 0.00249
O27 -0.00778 0.00114 0.01442
O28 0.00849 0.00822 0.00573
O29 0.01038 -0.00593 0.02014
O30 -0.00183 0.00224 -0.00172
O31 -0.04331 -0.02097 -0.05671
O32 -0.00112 0.00182 0.00514
O33 0.01147 -0.00075 -0.01867
O34 -0.02105 -0.02089 -0.00828
O35 -0.00077 0.00087 -0.00305
O36 0.00037 0.00630 0.01397
K1 -0.00289 0.00995 -0.00417
K2 0.00188 -0.00292 -0.01031
K3 0.00082 0.00148 -0.00315
K4 0.00231 -0.00083 0.00675
Rb1 -0.00832 0.00121 -0.01342
Rb2 -0.00332 -0.00106 0.00973
Rb3 0.00036 0.00043 -0.00511
Rb4 0.01496 0.01034 -0.01330
Ta1 0.07590 -0.28488 0.56468
Ta2 0.01839 -0.06083 0.08595
Ta3 0.00163 -0.00824 -0.02468
Ta4 -0.00051 -0.00159 -0.01015
Ta5 -0.00002 -0.00431 -0.01516
Ta6 -0.00271 -0.00554 -0.02469
Ta7 -0.06002 0.01615 -0.03622
Ta8 -0.00709 -0.00311 -0.03603
Ta9 0.00293 -0.00900 -0.01600
Ta10 0.07355 0.00248 -0.08812
Ta11 -0.02234 -0.02207 -0.00049
Ta12 0.00376 0.01830 0.02838
Au1 -0.00337 -0.00429 0.00336
Au2 0.00024 0.00150 -0.00121
Au3 0.00555 0.01191 -0.00499
Au4 -0.00076 -0.00270 -0.00067

Ta2 moved by 0.01500 0.00000 0.00000; energy -211735.226826
O1 -0.01625 0.00426 0.00169
O2 -0.00641 0.01430 -0.00540
O3 -0.01529 0.00249 0.01958
O4 -0.02624 -0.00991 -0.00661
O5 0.03093 -0.01257 0.00165
O6 0.00100 0.00138 -0.00027
O7 -0.02726 0.00335 -0.00419
O8 0.00162 0.00200 -0.00326
O9 0.01099 -0.00077 -0.02549
O10 0.11579 0.09546 0.04976
O11 0.00277 -0.01705 -0.00167
O12 0.03920 0.01016 -0.02164
O13 0.00037 -0.00043 -0.00024
O14 0.00065 -0.01258 0.00814
O15 0.13621 -0.01113 -0.12369
O16 0.01129 0.01476 0.01923
O17 -0.01273 0.00316 -0.01479
O18 0.01377 -0.00111 -0.01310
O19 0.00176 0.00136 -0.00015
O20 0.06076 -0.06707 0.04722
O21 0.00812 0.00409 -0.00339
O22 -0.00084 0.00143 -0.00004
O23 -0.00071 0.00203 -0.00309
O24 -0.01362 0.00171 -0.00444
O25 0.02787 0.00365 0.01048
O26 0.00143 -0.00868 0.00435
O27 -0.00166 0.00044 0.00029
O28 0.00588 -0.00006 -0.00241
O29 -0.00245 0.00167 -0.00080
O30 -0.02237 0.00525 0.00265
O31 0.01618 0.00500 0.01611
O32 -0.01569 0.00962 0.00769
O33 -0.02336 0.00232 0.00976
O34 -0.01325 -0.01274 -0.00998
O35 -0.00448 0.01045 -0.00964
O36 0.00089 0.00207 -0.00235
K1 -0.00385 -0.01661 -0.00563
K2 -0.00481 -0.00068 0.00840
K3 0.00285 0.00027 -0.00052
K4 0.00257 -0.00110 -0.00158
Rb1 0.00172 0.00114 0.00148
Rb2 0.00548 0.00814 -0.00154
Rb3 -0.00011 0.00169 0.00107
Rb4 -0.00268 -0.00131 0.00257
Ta1 0.06057 -0.05970 -0.03764
Ta2 -0.50725 -0.00089 0.01722
Ta3 -0.02005 -0.01172 0.00737
Ta4 0.05428 0.05182 0.06412
Ta5 0.06194 0.01541 -0.07648
Ta6 0.01599 -0.01453 0.00365
Ta7 -0.07872 -0.00577 0.01231
Ta8 0.00216 -0.00357 0.00149
Ta9 -0.00441 0.00821 -0.00080
Ta10 0.01665 0.00245 -0.00341
Ta11 0.06110 -0.00737 0.00205
Ta12 0.05706 -0.01509 0.06690
Au1 -0.00997 -0.01147 0.00751
Au2 -0.00302 -0.00249 -0.00005
Au3 0.00924 0.01779 -0.01132
Au4 -0.00164 -0.00296 0.00090

Ta2 moved by -0.01500 0.00000 0.00000; energy -211735.226887
O1 0.01488 -0.00541 -0.00162
O2 0.00739 -0.01534 0.00694
O3 0.01377 -0.00190 -0.01740
O4 0.02394 0.00894 0.00618
O5 -0.02875 0.01013 -0.00138
O6 -0.00078 -0.00116 -0.00045
O7 0.02582 -0.00355 0.00540
O8 -0.00199 -0.00111 0.00302
O9 -0.01335 0.00055 0.02549
O10 -0.12064 -0.10398 -0.05503
O11 -0.00198 0.01654 0.00098
O12 -0.03564 -0.00916 0.02255
O13 -0.00253 0.00088 0.00048
O14 -0.00140 0.01299 -0.00751
O15 -0.12753 0.01076 0.11265
O16 -0.01175 -0.01487 -0.01969
O17 0.01426 -0.00296 0.01366
O18 -0.01340 0.00014 0.01325
O19 -0.00339 0.00001 0.00004
O20 -0.06190 0.07025 -0.04855
O21 -0.00653 -0.00470 0.00116
O22 0.00326 -0.00059 0.00054
O23 -0.00028 -0.00097 0.00152
O24 0.01497 -0.00049 0.00451
O25 -0.02835 -0.00322 -0.00707
O26 -0.00079 0.00888 -0.00476
O27 0.00337 -0.00064 -0.00068
O28 -0.00605 0.00106 0.00261
O29 0.00141 -0.00066 -0.00088
O30 0.02087 -0.00570 -0.00107
O31 -0.01514 -0.00609 -0.01445
O32 0.01708 -0.00904 -0.00920
O33 0.02154 -0.00203 -0.00943
O34 0.01333 0.01167 0.00970
O35 0.00378 -0.01058 0.00992
O36 -0.00148 -0.00220 0.00042
K1 0.00383 0.01515 0.00541
K2 0.00479 0.00209 -0.00823
K3 -0.00251 -0.00034 0.00102
K4 -0.00291 0.00114 0.00110
Rb1 -0.00242 -0.00088 -0.00136
Rb2 -0.00566 -0.00751 0.00091
Rb3 0.00033 -0.00222 -0.00044
Rb4 0.00338 0.00105 -0.00270
Ta1 -0.06186 0.06130 0.03351
Ta2 0.50232 0.00762 -0.00461
Ta3 0.02365 0.00971 -0.00502
Ta4 -0.05370 -0.05159 -0.06344
Ta5 -0.06251 -0.01560 0.07610
Ta6 -0.02114 0.01190 -0.00328
Ta7 0.07568 0.00652 -0.01272
Ta8 -0.00100 0.00283 0.00268
Ta9 0.00522 -0.01009 0.00031
Ta10 -0.01367 -0.00304 0.00399
Ta11 -0.05592 0.00976 -0.00277
Ta12 -0.05729 0.01662 -0.06522
Au1 0.00965 0.01161 -0.00771
Au2 0.00329 0.00246 0.00022
Au3 -0.00900 -0.01775 0.01172
Au4 0.00145 0.00284 -0.00129

Ta2 moved by -0.00714 0.01319 0.00000; energy -211735.226903
O1 0.00775 -0.00026 -0.00075
O2 0.01480 -0.02474 0.00899
O3 0.02336 -0.00014 -0.03121
O4 0.03796 0.02951 0.00976
O5 -0.01153 0.04791 0.00821
O6 0.00378 -0.00441 -0.00367
O7 0.01184 0.00141 0.00495
O8 -0.00258 -0.00728 0.00464
O9 0.00036 0.00002 -0.00985
O10 0.03562 0.08077 0.03051
O11 -0.00176 -0.00853 -0.00199
O12 -0.02390 0.02992 -0.01484
O13 -0.00166 -0.00209 -0.00308
O14 -0.00499 0.01012 -0.00208
O15 -0.05386 0.03545 0.05219
O16 -0.00320 -0.00350 -0.00767
O17 -0.00587 -0.00200 -0.00434
O18 -0.00936 0.01862 0.00113
O19 -0.00341 0.00154 -0.00096
O20 -0.07201 0.16322 -0.10034
O21 0.00636 -0.00003 -0.01526
O22 -0.00092 -0.00427 -0.00261
O23 0.00097 -0.00185 0.00244
O24 0.00188 0.00514 0.00037
O25 -0.01819 0.02913 0.00355
O26 -0.00048 0.00466 -0.00193
O27 0.00294 -0.00074 -0.00352
O28 -0.01159 -0.00894 -0.00730
O29 0.00088 0.00014 -0.00211
O30 -0.01002 0.00159 0.00334
O31 -0.00779 -0.00509 -0.02640
O32 0.00768 -0.00225 -0.00466
O33 0.01745 0.00713 -0.00697
O34 0.00745 0.01534 0.00537
O35 0.00499 0.00360 0.00341
O36 0.00062 -0.00348 -0.00256
K1 -0.01142 0.02535 0.01451
K2 0.00127 -0.00501 -0.00978
K3 -0.00116 -0.00072 0.00034
K4 -0.00161 0.00499 0.00010
Rb1 -0.00404 0.00166 -0.00168
Rb2 0.00213 0.00310 -0.00123
Rb3 0.00102 -0.00071 0.00110
Rb4 0.00566 0.01154 -0.00803
Ta1 -0.12559 0.05924 0.07854
Ta2 0.23913 -0.44270 -0.05408
Ta3 0.00278 0.00432 0.01097
Ta4 0.03627 0.02038 0.02716
Ta5 -0.02800 -0.01639 0.03237
Ta6 -0.00593 0.00181 0.00491
Ta7 0.02551 0.00163 0.05873
Ta8 -0.00710 0.00817 0.01062
Ta9 0.01070 0.00204 0.00301
Ta10 -0.01488 0.00512 0.01245
Ta11 -0.03015 -0.02319 -0.00953
Ta12 -0.04523 -0.07552 -0.04113
Au1 0.01148 0.02567 -0.01673
Au2 0.00044 -0.00127 -0.00105
Au3 -0.00521 -0.01709 0.00472
Au4 0.00036 0.00197 -0.00105

Ta2 moved by 0.00714 -0.01319 0.00000; energy -211735.226926
O1 -0.00906 -0.00097 0.00074
O2 -0.01376 0.02379 -0.00750
O3 -0.02471 0.00074 0.03317
O4 -0.04003 -0.03015 -0.01015
O5 0.01735 -0.05488 -0.00380
O6 -0.00354 0.00461 0.00298
O7 -0.01320 -0.00159 -0.00384
O8 0.00220 0.00815 -0.00491
O9 -0.00270 -0.00027 0.00984
O10 -0.03707 -0.08000 -0.03124
O11 0.00262 0.00803 0.00135
O12 0.02516 -0.03057 0.01386
O13 -0.00049 0.00254 0.00331
O14 0.00424 -0.00961 0.00263
O15 0.05703 -0.03431 -0.05403
O16 0.00271 0.00333 0.00716
O17 0.00743 0.00214 0.00328
O18 0.00960 -0.01954 -0.00091
O19 0.00178 -0.00018 0.00085
O20 0.06208 -0.14730 0.09284
O21 -0.00480 -0.00061 0.01295
O22 0.00330 0.00504 0.00307
O23 -0.00195 0.00289 -0.00397
O24 -0.00056 -0.00394 -0.00040
O25 0.01845 -0.02939 -0.00157
O26 0.00113 -0.00453 0.00156
O27 -0.00119 0.00051 0.00308
O28 0.01132 0.00982 0.00743
O29 -0.00191 0.00090 0.00043
O30 0.00852 -0.00218 -0.00181
O31 0.00882 0.00400 0.02785
O32 -0.00621 0.00275 0.00309
O33 -0.01917 -0.00694 0.00735
O34 -0.00726 -0.01631 -0.00555
O35 -0.00562 -0.00386 -0.00296
O36 -0.00121 0.00333 0.00064
K1 0.01163 -0.02712 -0.01503
K2 -0.00129 0.00633 0.00990
K3 0.00150 0.00065 0.00015
K4 0.00127 -0.00489 -0.00057
Rb1 0.00330 -0.00142 0.00180
Rb2 -0.00236 -0.00258 0.00058
Rb3 -0.00079 0.00017 -0.00047
Rb4 -0.00490 -0.01167 0.00779
Ta1 0.12260 -0.05745 -0.08189
Ta2 -0.23408 0.43199 0.05763
Ta3 0.00084 -0.00627 -0.00860
Ta4 -0.03580 -0.01967 -0.02629
Ta5 0.02711 0.01624 -0.03207
Ta6 0.00072 -0.00425 -0.00443
Ta7 -0.02790 -0.00084 -0.05864
Ta8 0.00822 -0.00886 -0.00643
Ta9 -0.00991 -0.00381 -0.00346
Ta10 0.01773 -0.00580 -0.01182
Ta11 0.03515 0.02560 0.00888
Ta12 0.04468 0.07762 0.04186
Au1 -0.01176 -0.02574 0.01678
Au2 -0.00015 0.00124 0.00122
Au3 0.00543 0.01713 -0.00429
Au4 -0.00053 -0.00205 0.00063

Ta2 moved by -0.00004 -0.00355 0.01457; energy -211735.226812
O1 0.00993 -0.00516 -0.00350
O2 -0.00494 0.00095 0.01146
O3 -0.01028 -0.00168 0.02137
O4 -0.00781 -0.00464 0.01029
O5 0.02087 -0.04410 0.04172
O6 0.00378 -0.00346 -0.00682
O7 0.02217 -0.00142 0.00928
O8 0.00078 0.00646 -0.00575
O9 0.00165 -0.00312 -0.01039
O10 0.02760 0.02508 0.04506
O11 0.00220 -0.00533 0.00205
O12 0.01638 0.01049 0.03618
O13 -0.00582 0.00089 -0.00975
O14 0.00283 0.01105 -0.01184
O15 -0.11627 0.01007 0.16730
O16 -0.01133 -0.01713 -0.02602
O17 -0.00272 0.00034 -0.00738
O18 -0.00276 -0.00451 -0.01130
O19 -0.00455 0.00547 -0.01081
O20 0.01250 -0.06125 0.09162
O21 0.01121 -0.00340 -0.02036
O22 -0.00392 -0.00747 -0.00792
O23 -0.00209 0.00551 -0.00932
O24 -0.00298 -0.00222 -0.00005
O25 -0.00554 -0.00898 0.03245
O26 -0.00042 0.01141 -0.00796
O27 0.01175 -0.00116 -0.01827
O28 -0.00794 -0.01052 -0.00710
O29 -0.00357 -0.00033 -0.00806
O30 -0.00603 -0.00145 0.00788
O31 0.01475 -0.01167 0.02658
O32 0.01810 -0.00731 -0.01500
O33 -0.02544 -0.00201 0.03006
O34 -0.01187 -0.01349 -0.00709
O35 -0.00542 0.00629 -0.00621
O36 0.00104 0.00046 -0.00981
K1 -0.00257 0.01044 -0.00661
K2 0.00818 -0.00305 0.02018
K3 -0.00091 -0.00059 0.00550
K4 0.00006 -0.00157 -0.00399
Rb1 -0.00087 -0.00152 0.00170
Rb2 -0.00094 -0.00127 -0.00863
Rb3 0.00047 -0.00071 0.00692
Rb4 0.00010 -0.00824 0.00238
Ta1 0.03177 0.00550 -0.10352
Ta2 0.00487 0.06166 -0.50771
Ta3 0.01040 0.01300 0.03408
Ta4 0.01998 0.01820 0.01261
Ta5 -0.07413 -0.01198 0.08094
Ta6 -0.00944 0.00773 0.02345
Ta7 0.00136 0.06368 0.04675
Ta8 -0.00167 0.00423 0.02733
Ta9 0.00177 -0.00424 0.02538
Ta10 0.01276 0.00063 0.00637
Ta11 0.00568 0.01462 -0.03201
Ta12 0.07775 0.00957 0.02917
Au1 -0.00671 -0.02053 0.01160
Au2 -0.00190 -0.00512 0.00410
Au3 -0.01033 -0.01940 0.00920
Au4 -0.00154 -0.00371 0.00222

Ta2 moved by 0.00004 0.00355 -0.01457; energy -211735.226801
O1 -0.01124 0.00396 0.00342
O2 0.00583 -0.00184 -0.00992
O3 0.00852 0.00230 -0.01881
O4 0.00525 0.00369 -0.01070
O5 -0.01636 0.03957 -0.04000
O6 -0.00355 0.00369 0.00606
O7 -0.02367 0.00126 -0.00818
O8 -0.00115 -0.00547 0.00550
O9 -0.00391 0.00294 0.01020
O10 -0.02720 -0.02530 -0.04485
O11 -0.00142 0.00481 -0.00275
O12 -0.01361 -0.01027 -0.03665
O13 0.00363 -0.00039 0.00999
O14 -0.00368 -0.01052 0.01243
O15 0.13179 -0.01113 -0.18019
O16 0.01081 0.01702 0.02559
O17 0.00419 -0.00013 0.00614
O18 0.00303 0.00350 0.01150
O19 0.00292 -0.00404 0.01065
O20 -0.01580 0.06606 -0.09222
O21 -0.00956 0.00274 0.01799
O22 0.00626 0.00822 0.00833
O23 0.00111 -0.00448 0.00772
O24 0.00429 0.00340 -0.00004
O25 0.00431 0.01008 -0.02811
O26 0.00107 -0.01111 0.00753
O27 -0.00994 0.00095 0.01771
O28 0.00771 0.01141 0.00723
O29 0.00254 0.00134 0.00638
O30 0.00449 0.00087 -0.00633
O31 -0.01352 0.01049 -0.02466
O32 -0.01666 0.00788 0.01341
O33 0.02349 0.00225 -0.02943
O34 0.01189 0.01235 0.00683
O35 0.00467 -0.00643 0.00655
O36 -0.00163 -0.00056 0.00787
K1 0.00256 -0.01178 0.00649
K2 -0.00839 0.00454 -0.02025
K3 0.00124 0.00052 -0.00497
K4 -0.00041 0.00162 0.00346
Rb1 0.00016 0.00177 -0.00154
Rb2 0.00074 0.00182 0.00794
Rb3 -0.00025 0.00019 -0.00625
Rb4 0.00058 0.00800 -0.00249
Ta1 -0.03240 -0.00491 0.09841
Ta2 -0.02133 -0.06219 0.51494
Ta3 -0.00683 -0.01510 -0.03165
Ta4 -0.01920 -0.01763 -0.01133
Ta5 0.07385 0.01173 -0.08097
Ta6 0.00427 -0.01030 -0.02277
Ta7 -0.00440 -0.06195 -0.04658
Ta8 0.00279 -0.00492 -0.02303
Ta9 -0.00099 0.00231 -0.02573
Ta10 -0.00964 -0.00129 -0.00596
Ta11 -0.00028 -0.01201 0.03144
Ta12 -0.07730 -0.00772 -0.02834
Au1 0.00631 0.02027 -0.01174
Au2 0.00218 0.00506 -0.00386
Au3 0.01044 0.01929 -0.00884
Au4 0.00133 0.00358 -0.00262

Ta4 moved by 0.01500 0.00000 0.00000; energy -211735.226573
O1 -0.02413 0.00937 -0.00356
O2 -0.00273 0.00261 -0.00037
O3 -0.00225 0.00157 0.00509
O4 0.01810 0.02675 0.01496
O5 -0.01049 -0.00096 -0.00994
O6 -0.01884 0.01306 0.00676
O7 -0.02489 0.01996 -0.00995
O8 0.00237 0.00068 -0.00130
O9 0.02859 0.00979 -0.00766
O10 0.03808 -0.00158 0.03130
O11 0.12506 -0.17526 0.03205
O12 -0.00638 -0.00504 -0.01175
O13 0.00413 0.00370 0.01136
O14 -0.00313 0.00213 0.00069
O15 -0.02366 -0.00861 0.01667
O16 -0.02459 -0.01901 -0.00767
O17 0.07041 0.05062 0.05937
O18 -0.00195 -0.00096 -0.00117
O19 0.00738 -0.00607 0.01154
O20 0.01087 -0.01970 0.00029
O21 0.00040 -0.00142 -0.00391
O22 -0.02361 -0.01813 -0.01579
O23 -0.00385 -0.00014 -0.00272
O24 -0.00338 0.02529 -0.00827
O25 0.00355 -0.00450 -0.00669
O26 0.00280 0.00111 -0.00014
O27 0.01836 0.00400 -0.02846
O28 -0.00009 -0.00192 -0.00210
O29 -0.00323 0.00222 -0.00195
O30 0.08921 0.01774 -0.07072
O31 0.00149 -0.00405 0.00163
O32 -0.01897 0.02066 -0.00146
O33 -0.02278 0.00532 0.02287
O34 0.00039 0.00204 0.00093
O35 -0.00258 -0.00093 0.00136
O36 -0.00727 0.00346 0.00802
K1 0.02460 -0.00337 0.00283
K2 -0.00478 0.00891 -0.00202
K3 -0.00009 -0.00161 0.00145
K4 0.00278 0.00358 -0.00783
Rb1 0.00296 -0.01000 -0.00112
Rb2 -0.00093 -0.00503 0.00314
Rb3 -0.00300 0.00281 0.00414
Rb4 0.01191 0.01924 -0.00182
Ta1 -0.01904 -0.00778 -0.00351
Ta2 0.05218 0.07127 0.03645
Ta3 0.06409 0.00129 -0.07453
Ta4 -0.54163 0.12498 -0.03721
Ta5 0.04989 0.00432 -0.00048
Ta6 0.06888 -0.06129 0.07826
Ta7 -0.00267 0.00626 0.00741
Ta8 0.02587 0.00586 0.00356
Ta9 -0.02364 0.00266 0.00784
Ta10 0.00318 -0.00618 -0.00538
Ta11 0.07757 -0.10809 -0.03508
Ta12 0.01927 -0.00271 -0.00639
Au1 -0.00036 -0.00155 0.00181
Au2 0.00085 0.00225 -0.00057
Au3 -0.00112 -0.00153 0.00029
Au4 0.00083 0.00194 -0.00053

Ta4 moved by -0.01500 0.00000 0.00000; energy -211735.226539
O1 0.02266 -0.01055 0.00360
O2 0.00374 -0.00361 0.00188
O3 0.00069 -0.00097 -0.00287
O4 -0.02058 -0.02767 -0.01557
O5 0.01214 -0.00039 0.01000
O6 0.01910 -0.01286 -0.00740
O7 0.02345 -0.02027 0.01101
O8 -0.00270 0.00029 0.00107
O9 -0.02845 -0.00894 0.00365
O10 -0.03528 0.00440 -0.02716
O11 -0.12416 0.16923 -0.03147
O12 0.00851 0.00456 0.01147
O13 -0.00629 -0.00323 -0.01103
O14 0.00235 -0.00190 -0.00002
O15 0.02624 0.00881 -0.01704
O16 0.02424 0.01905 0.00747
O17 -0.07300 -0.05242 -0.06596
O18 0.00230 -0.00001 0.00143
O19 -0.00900 0.00742 -0.01159
O20 -0.01113 0.01950 0.00036
O21 0.00116 0.00082 0.00171
O22 0.02613 0.01904 0.01639
O23 0.00289 0.00118 0.00121
O24 0.00489 -0.02451 0.00838
O25 -0.00296 0.00465 0.00856
O26 -0.00214 -0.00094 -0.00021
O27 -0.01673 -0.00421 0.02824
O28 -0.00009 0.00291 0.00230
O29 0.00224 -0.00120 0.00035
O30 -0.09717 -0.01728 0.07915
O31 -0.00049 0.00304 -0.00001
O32 0.02042 -0.02017 0.00004
O33 0.02119 -0.00515 -0.02268
O34 -0.00022 -0.00305 -0.00112
O35 0.00191 0.00076 -0.00101
O36 0.00671 -0.00360 -0.00993
K1 -0.02418 0.00187 -0.00293
K2 0.00471 -0.00748 0.00218
K3 0.00044 0.00156 -0.00099
K4 -0.00313 -0.00355 0.00743
Rb1 -0.00372 0.01030 0.00127
Rb2 0.00070 0.00565 -0.00381
Rb3 0.00325 -0.00335 -0.00353
Rb4 -0.01132 -0.01976 0.00171
Ta1 0.01795 0.00857 -0.00051
Ta2 -0.05581 -0.06911 -0.03834
Ta3 -0.06035 -0.00337 0.07626
Ta4 0.54822 -0.12268 0.03559
Ta5 -0.05026 -0.00430 -0.00001
Ta6 -0.07463 0.05893 -0.07898
Ta7 -0.00028 -0.00559 -0.00789
Ta8 -0.02483 -0.00668 0.00043
Ta9 0.02450 -0.00449 -0.00852
Ta10 -0.00022 0.00554 0.00580
Ta11 -0.07327 0.11179 0.03562
Ta12 -0.02014 0.00457 0.00707
Au1 0.00005 0.00155 -0.00200
Au2 -0.00055 -0.00226 0.00075
Au3 0.00130 0.00160 0.00008
Au4 -0.00101 -0.00204 0.00012

Ta4 moved by -0.00714 0.01319 0.00000; energy -211735.225003
O1 0.01659 0.00237 0.00607
O2 0.00611 -0.00860 0.00670
O3 0.00218 -0.00136 -0.00306
O4 -0.00961 -0.02112 -0.01403
O5 0.00027 0.00240 -0.00227
O6 0.00649 0.00056 -0.00629
O7 0.01570 -0.01711 0.00665
O8 -0.00107 0.00083 0.00291
O9 0.00346 0.04028 -0.03070
O10 0.00588 0.05192 0.02230
O11 -0.20835 0.44732 -0.08090
O12 -0.00108 -0.00220 0.00065
O13 -0.00213 0.00092 -0.00382
O14 0.00076 -0.01466 -0.00054
O15 -0.00045 0.00025 0.00225
O16 0.00782 0.00650 0.00331
O17 -0.04398 0.03976 -0.02948
O18 0.00137 -0.00090 -0.00152
O19 -0.00403 0.00402 -0.00347
O20 -0.00151 -0.00431 -0.00133
O21 0.00185 0.00002 -0.00262
O22 0.01231 0.01500 0.00660
O23 0.00071 -0.00009 -0.00196
O24 0.04455 -0.00596 0.01311
O25 -0.00093 -0.00140 -0.00092
O26 -0.00093 0.00146 -0.00095
O27 -0.00501 0.00299 0.01155
O28 -0.00135 0.00088 0.00072
O29 0.00084 -0.00009 -0.00129
O30 -0.07175 0.04292 0.04575
O31 -0.00139 -0.00065 -0.00113
O32 0.01046 -0.00316 0.00239
O33 0.01434 -0.00101 -0.01722
O34 -0.00139 -0.00442 -0.00133
O35 0.00030 0.00137 -0.00156
O36 0.00235 0.00003 -0.00529
K1 -0.01681 -0.00723 -0.00218
K2 0.00712 0.00753 -0.00540
K3 -0.00020 0.00123 0.00007
K4 0.00016 -0.00292 0.00137
Rb1 -0.01028 0.01428 0.00407
Rb2 -0.00119 0.01419 -0.01274
Rb3 0.00338 0.00138 0.00670
Rb4 0.01172 0.00122 -0.00030
Ta1 0.00362 0.02045 0.00417
Ta2 0.01788 0.01206 0.00831
Ta3 -0.01440 -0.01105 0.02428
Ta4 0.36053 -0.65149 0.04772
Ta5 -0.02024 0.01247 -0.00856
Ta6 -0.04578 -0.04392 -0.06055
Ta7 0.00131 0.00086 0.00131
Ta8 -0.01027 -0.00286 0.00528
Ta9 0.01105 -0.00566 -0.00503
Ta10 -0.00101 0.00345 0.00319
Ta11 -0.08673 0.05922 0.05854
Ta12 -0.00824 0.00565 0.00920
Au1 -0.00072 -0.00096 -0.00034
Au2 -0.00001 -0.00089 0.00042
Au3 0.00040 -0.00040 0.00138
Au4 -0.00063 -0.00139 -0.00019

Ta4 moved by 0.00714 -0.01319 0.00000; energy -211735.224777
O1 -0.01785 -0.00339 -0.00597
O2 -0.00519 0.00758 -0.00522
O3 -0.00371 0.00196 0.00518
O4 0.00713 0.02012 0.01331
O5 0.00142 -0.00376 0.00240
O6 -0.00620 -0.00052 0.00569
O7 -0.01710 0.01698 -0.00558
O8 0.00073 0.00014 -0.00321
O9 -0.00532 -0.04155 0.03091
O10 -0.00494 -0.05315 -0.02192
O11 0.22718 -0.48816 0.08946
O12 0.00327 0.00176 -0.00098
O13 -0.00002 -0.00049 0.00403
O14 -0.00149 0.01510 0.00127
O15 0.00303 0.00001 -0.00255
O16 -0.00799 -0.00628 -0.00349
O17 0.04646 -0.04023 0.02910
O18 -0.00101 -0.00007 0.00176
O19 0.00237 -0.00260 0.00335
O20 0.00116 0.00419 0.00198
O21 -0.00027 -0.00064 0.00037
O22 -0.00989 -0.01403 -0.00609
O23 -0.00171 0.00108 0.00047
O24 -0.04391 0.00887 -0.01345
O25 0.00151 0.00155 0.00278
O26 0.00160 -0.00128 0.00058
O27 0.00667 -0.00311 -0.01183
O28 0.00116 0.00009 -0.00055
O29 -0.00185 0.00110 -0.00034
O30 0.06853 -0.04411 -0.04211
O31 0.00236 -0.00038 0.00272
O32 -0.00913 0.00386 -0.00378
O33 -0.01586 0.00127 0.01734
O34 0.00155 0.00342 0.00112
O35 -0.00098 -0.00151 0.00190
O36 -0.00285 -0.00024 0.00327
K1 0.01702 0.00592 0.00201
K2 -0.00704 -0.00605 0.00549
K3 0.00055 -0.00129 0.00038
K4 -0.00052 0.00297 -0.00180
Rb1 0.00969 -0.01410 -0.00401
Rb2 0.00098 -0.01381 0.01231
Rb3 -0.00319 -0.00189 -0.00617
Rb4 -0.01106 -0.00139 0.00015
Ta1 -0.00454 -0.01960 -0.00811
Ta2 -0.02169 -0.01040 -0.01051
Ta3 0.01753 0.00906 -0.02174
Ta4 -0.37615 0.69446 -0.05965
Ta5 0.01983 -0.01272 0.00788
Ta6 0.04044 0.04012 0.06023
Ta7 -0.00428 -0.00020 -0.00171
Ta8 0.01138 0.00219 -0.00122
Ta9 -0.01019 0.00384 0.00448
Ta10 0.00398 -0.00407 -0.00260
Ta11 0.09016 -0.05629 -0.05752
Ta12 0.00735 -0.00387 -0.00850
Au1 0.00040 0.00095 0.00010
Au2 0.00031 0.00086 -0.00024
Au3 -0.00023 0.00048 -0.00098
Au4 0.00044 0.00127 -0.00021

Ta4 moved by -0.00004 -0.00355 0.01457; energy -211735.227007
O1 -0.00702 0.00359 0.02684
O2 -0.00049 -0.00108 0.00127
O3 0.00536 0.00027 -0.01044
O4 -0.00225 -0.00894 0.00100
O5 -0.00549 0.00088 -0.00801
O6 0.01569 -0.01592 -0.00334
O7 0.00876 -0.00507 0.01804
O8 0.00233 0.00218 -0.00948
O9 -0.02440 -0.04039 0.05501
O10 0.00899 -0.01289 0.02972
O11 0.07507 -0.18279 0.07744
O12 -0.00389 -0.00463 -0.01278
O13 -0.00175 -0.00353 -0.01927
O14 0.00052 0.00259 0.00581
O15 -0.01783 -0.00416 0.02283
O16 0.02368 0.02223 0.01120
O17 0.05437 0.04578 0.08941
O18 0.00105 -0.00070 -0.00551
O19 -0.00474 0.01129 -0.01490
O20 0.00547 -0.01264 0.00204
O21 0.00748 -0.00131 -0.01419
O22 -0.00936 -0.00665 -0.00726
O23 -0.00010 -0.00191 0.00083
O24 -0.02148 0.00786 0.04504
O25 0.00007 -0.00371 -0.00712
O26 -0.00264 0.00837 -0.01004
O27 0.00604 0.00377 -0.02195
O28 -0.00531 -0.00575 -0.00772
O29 -0.00386 -0.00046 -0.00771
O30 -0.04095 -0.05352 0.09483
O31 -0.00167 0.00086 -0.00568
O32 -0.00856 0.01520 0.00554
O33 0.00403 -0.00622 -0.00223
O34 -0.00476 -0.00640 -0.00658
O35 -0.00098 0.00304 -0.00459
O36 0.00620 -0.00331 -0.01446
K1 0.00463 0.00046 -0.00792
K2 -0.00283 -0.00968 -0.00259
K3 0.00043 -0.00099 0.00286
K4 -0.00496 -0.00255 0.00840
Rb1 0.00271 -0.00134 -0.00560
Rb2 0.00181 -0.00779 0.00572
Rb3 0.00125 0.00681 0.00558
Rb4 -0.00357 -0.00107 -0.00973
Ta1 -0.00431 0.00880 0.01002
Ta2 0.04760 0.05171 0.01889
Ta3 -0.07554 -0.00317 0.08370
Ta4 -0.06245 0.20599 -0.44831
Ta5 -0.00144 -0.01308 -0.03645
Ta6 0.07244 -0.06238 0.02440
Ta7 -0.00036 0.00431 0.02091
Ta8 -0.00207 0.01278 0.01919
Ta9 0.00125 -0.00319 0.03569
Ta10 0.00042 0.00377 0.02336
Ta11 -0.03002 0.07533 -0.06940
Ta12 0.00212 0.00314 0.01698
Au1 -0.00126 -0.00377 0.00254
Au2 -0.00148 -0.00438 0.00264
Au3 -0.00050 -0.00187 0.00352
Au4 -0.00142 -0.00380 0.00204

Ta4 moved by 0.00004 0.00355 -0.01457; energy -211735.226976
O1 0.00572 -0.00475 -0.02706
O2 0.00151 0.00002 0.00030
O3 -0.00700 0.00035 0.01280
O4 -0.00010 0.00821 -0.00148
O5 0.00714 -0.00228 0.00818
O6 -0.01568 0.01637 0.00269
O7 -0.01047 0.00495 -0.01720
O8 -0.00270 -0.00118 0.00929
O9 0.02760 0.04273 -0.06043
O10 -0.00669 0.01453 -0.02813
O11 -0.07225 0.17801 -0.07947
O12 0.00607 0.00420 0.01260
O13 -0.00043 0.00406 0.01981
O14 -0.00131 -0.00236 -0.00519
O15 0.02046 0.00444 -0.02329
O16 -0.02433 -0.02244 -0.01156
O17 -0.05729 -0.04772 -0.09363
O18 -0.00074 -0.00028 0.00584
O19 0.00315 -0.01004 0.01504
O20 -0.00573 0.01250 -0.00137
O21 -0.00597 0.00070 0.01207
O22 0.01188 0.00752 0.00777
O23 -0.00088 0.00297 -0.00239
O24 0.02336 -0.00704 -0.04536
O25 0.00053 0.00386 0.00908
O26 0.00333 -0.00825 0.00974
O27 -0.00429 -0.00400 0.02172
O28 0.00521 0.00683 0.00799
O29 0.00287 0.00149 0.00613
O30 0.03312 0.05353 -0.08855
O31 0.00273 -0.00189 0.00738
O32 0.01006 -0.01475 -0.00704
O33 -0.00584 0.00652 0.00270
O34 0.00498 0.00548 0.00646
O35 0.00032 -0.00326 0.00501
O36 -0.00681 0.00323 0.01266
K1 -0.00465 -0.00191 0.00779
K2 0.00282 0.01127 0.00281
K3 -0.00009 0.00094 -0.00240
K4 0.00456 0.00263 -0.00887
Rb1 -0.00347 0.00165 0.00580
Rb2 -0.00200 0.00826 -0.00638
Rb3 -0.00105 -0.00744 -0.00501
Rb4 0.00437 0.00088 0.00964
Ta1 0.00317 -0.00811 -0.01427
Ta2 -0.05159 -0.05001 -0.02125
Ta3 0.08040 0.00104 -0.08294
Ta4 0.06368 -0.20337 0.45441
Ta5 0.00130 0.01322 0.03638
Ta6 -0.07888 0.06013 -0.02436
Ta7 -0.00263 -0.00367 -0.02156
Ta8 0.00325 -0.01364 -0.01524
Ta9 -0.00052 0.00134 -0.03664
Ta10 0.00260 -0.00454 -0.02314
Ta11 0.03539 -0.07352 0.06959
Ta12 -0.00288 -0.00133 -0.01660
Au1 0.00095 0.00379 -0.00276
Au2 0.00180 0.00443 -0.00249
Au3 0.00068 0.00198 -0.00314
Au4 0.00125 0.00373 -0.00247

Ta6 moved by 0.01500 0.00000 0.00000; energy -211735.227342
O1 0.06603 0.02238 -0.00016
O2 0.00074 -0.00294 0.00259
O3 -0.00179 0.00006 -0.00065
O4 0.00729 0.00289 -0.00423
O5 -0.00095 -0.00115 0.00061
O6 -0.02445 0.00782 -0.00046
O7 0.01717 0.00649 0.01799
O8 -0.01273 0.00672 0.00661
O9 -0.03148 -0.00119 0.01573
O10 -0.01597 -0.01457 -0.01312
O11 -0.01072 0.01533 -0.00523
O12 0.00047 0.00010 -0.00079
O13 -0.01708 0.00706 0.00010
O14 -0.01086 0.01857 -0.00029
O15 -0.01557 -0.00098 0.01827
O16 -0.02610 -0.00990 -0.00904
O17 0.05795 -0.07179 0.01093
O18 0.00086 -0.00057 0.00063
O19 -0.01991 -0.00230 -0.00398
O20 -0.00172 -0.00050 -0.00040
O21 0.01462 -0.00645 -0.02892
O22 0.08780 0.05740 0.05167
O23 -0.00032 -0.01718 0.00550
O24 0.05789 0.00684 -0.02248
O25 -0.00102 -0.00177 0.00147
O26 0.00219 -0.01270 0.01179
O27 0.04082 0.01921 -0.02656
O28 0.01179 0.01970 0.01413
O29 -0.01624 0.00003 -0.01524
O30 0.02024 -0.00648 -0.01513
O31 0.00176 0.00000 0.00023
O32 0.02781 -0.02750 0.02047
O33 0.00760 0.00300 -0.00187
O34 -0.00210 0.00016 -0.00060
O35 -0.00040 0.00148 -0.00165
O36 -0.01204 0.00203 -0.00576
K1 0.00789 0.00223 -0.00494
K2 0.00863 0.00832 0.00024
K3 -0.00642 0.00478 0.00275
K4 -0.00269 0.00010 -0.00111
Rb1 -0.00082 0.00058 -0.00251
Rb2 0.00016 -0.00191 -0.00080
Rb3 -0.00215 -0.00991 -0.00271
Rb4 -0.00561 0.00056 -0.00248
Ta1 -0.00051 0.00594 -0.00050
Ta2 0.01678 0.00739 -0.00643
Ta3 0.06036 -0.00666 0.00276
Ta4 0.07207 -0.01038 0.07632
Ta5 0.07523 -0.05917 -0.04821
Ta6 -0.43707 0.01925 -0.02847
Ta7 -0.02216 -0.00924 0.00974
Ta8 0.06223 0.07283 0.04597
Ta9 0.06046 -0.01870 -0.07813
Ta10 0.01671 -0.01015 0.00717
Ta11 -0.11125 -0.02004 0.00907
Ta12 0.00197 -0.00170 -0.00077
Au1 0.00138 0.00161 -0.00054
Au2 0.00160 0.00303 -0.00082
Au3 0.00122 0.00406 -0.00073
Au4 0.00043 -0.00209 0.00298

Ta6 moved by -0.01500 0.00000 0.00000; energy -211735.227409
O1 -0.06910 -0.02379 0.00318
O2 0.00024 0.00193 -0.00107
O3 0.00023 0.00056 0.00287
O4 -0.00963 -0.00365 0.00378
O5 0.00251 -0.00018 -0.00060
O6 0.02443 -0.00736 -0.00013
O7 -0.01876 -0.00671 -0.01694
O8 0.01242 -0.00576 -0.00691
O9 0.02884 0.00106 -0.01549
O10 0.01621 0.01446 0.01328
O11 0.01147 -0.01562 0.00446
O12 0.00167 -0.00061 0.00039
O13 0.01495 -0.00657 0.00033
O14 0.01007 -0.01820 0.00096
O15 0.01805 0.00110 -0.01851
O16 0.02584 0.00978 0.00878
O17 -0.05507 0.06785 -0.01049
O18 -0.00051 -0.00042 -0.00037
O19 0.01836 0.00363 0.00406
O20 0.00158 0.00019 0.00105
O21 -0.01295 0.00580 0.02651
O22 -0.08996 -0.06359 -0.05627
O23 -0.00065 0.01803 -0.00693
O24 -0.05513 -0.00439 0.02392
O25 0.00163 0.00186 0.00031
O26 -0.00152 0.01297 -0.01220
O27 -0.03667 -0.01892 0.02151
O28 -0.01199 -0.01875 -0.01393
O29 0.01516 0.00100 0.01355
O30 -0.02148 0.00589 0.01649
O31 -0.00077 -0.00101 0.00134
O32 -0.02784 0.03019 -0.02236
O33 -0.00931 -0.00278 0.00226
O34 0.00227 -0.00114 0.00040
O35 -0.00029 -0.00165 0.00199
O36 0.01139 -0.00209 0.00396
K1 -0.00786 -0.00371 0.00482
K2 -0.00861 -0.00677 -0.00008
K3 0.00675 -0.00487 -0.00225
K4 0.00235 -0.00004 0.00066
Rb1 0.00013 -0.00034 0.00262
Rb2 -0.00038 0.00243 0.00022
Rb3 0.00235 0.00933 0.00326
Rb4 0.00627 -0.00082 0.00234
Ta1 -0.00068 -0.00519 -0.00349
Ta2 -0.02036 -0.00515 0.00451
Ta3 -0.05666 0.00428 -0.00102
Ta4 -0.07144 0.01000 -0.07488
Ta5 -0.07562 0.06030 0.04782
Ta6 0.43409 -0.01497 0.03238
Ta7 0.01914 0.00994 -0.01004
Ta8 -0.06063 -0.07328 -0.04191
Ta9 -0.05971 0.01684 0.07736
Ta10 -0.01371 0.00940 -0.00673
Ta11 0.11626 0.02265 -0.00933
Ta12 -0.00271 0.00353 0.00139
Au1 -0.00168 -0.00162 0.00038
Au2 -0.00129 -0.00301 0.00099
Au3 -0.00105 -0.00399 0.00115
Au4 -0.00058 0.00199 -0.00336

Ta6 moved by -0.00714 0.01319 0.00000; energy -211735.226990
O1 -0.03212 0.02681 0.00450
O2 -0.00125 -0.00180 0.00063
O3 0.00098 0.00002 -0.00261
O4 -0.01082 -0.00856 -0.00777
O5 0.00265 0.00023 -0.00089
O6 -0.00771 0.00323 0.00153
O7 -0.01159 0.00273 -0.02653
O8 0.00352 0.00072 -0.00361
O9 0.02871 0.01269 -0.01582
O10 0.01937 0.02538 0.01683
O11 0.01302 -0.01096 0.00808
O12 0.00402 -0.00219 -0.00211
O13 0.00519 0.00123 -0.00205
O14 0.01704 -0.02753 0.00226
O15 0.02500 0.00946 -0.02853
O16 0.03767 0.02883 0.01501
O17 -0.03535 0.12952 0.00791
O18 0.00253 -0.00337 -0.00307
O19 0.00450 0.00410 0.00110
O20 0.00009 -0.00294 0.00023
O21 0.00371 -0.00300 -0.01185
O22 0.02301 0.05724 0.02604
O23 -0.00439 -0.00877 0.00148
O24 -0.02488 0.03775 -0.01473
O25 0.00100 -0.00102 -0.00269
O26 -0.00178 0.00637 -0.00365
O27 -0.01400 0.01991 0.00624
O28 -0.00081 -0.00134 -0.00377
O29 -0.00743 -0.00299 -0.00474
O30 -0.02286 0.02990 0.01699
O31 -0.00265 -0.00013 -0.00212
O32 -0.02053 0.11372 -0.05543
O33 0.00329 0.00216 -0.01205
O34 -0.00156 -0.00435 -0.00254
O35 0.00164 -0.00050 0.00205
O36 -0.00082 0.00194 -0.00410
K1 -0.00315 -0.00363 0.00016
K2 0.00073 0.00097 -0.00070
K3 0.00675 0.00661 -0.01369
K4 0.00143 -0.00092 -0.00130
Rb1 0.00296 0.01179 0.00248
Rb2 -0.00074 0.00379 0.00065
Rb3 -0.00571 0.01785 0.00826
Rb4 0.00594 0.01298 -0.00844
Ta1 0.00585 0.00626 0.00330
Ta2 -0.02231 -0.00518 0.00896
Ta3 -0.03357 -0.02706 0.00513
Ta4 -0.08663 -0.06565 -0.10818
Ta5 -0.13362 0.03418 0.09161
Ta6 0.22024 -0.43538 -0.01317
Ta7 -0.00351 0.00413 0.01195
Ta8 0.03745 0.03027 0.01868
Ta9 -0.01575 -0.00596 0.02263
Ta10 -0.00010 0.00203 0.00654
Ta11 0.03801 -0.02411 0.05771
Ta12 -0.00793 0.00742 0.00724
Au1 -0.00111 -0.00129 0.00013
Au2 -0.00049 -0.00023 0.00014
Au3 -0.00010 -0.00090 0.00051
Au4 -0.00106 -0.00245 -0.00087

Ta6 moved by 0.00714 -0.01319 0.00000; energy -211735.226998
O1 0.03121 -0.02823 -0.00530
O2 0.00224 0.00076 0.00088
O3 -0.00253 0.00060 0.00478
O4 0.00838 0.00766 0.00719
O5 -0.00105 -0.00155 0.00092
O6 0.00768 -0.00291 -0.00218
O7 0.00995 -0.00281 0.02744
O8 -0.00384 0.00023 0.00332
O9 -0.03128 -0.01293 0.01603
O10 -0.01896 -0.02537 -0.01651
O11 -0.01216 0.01045 -0.00875
O12 -0.00187 0.00169 0.00173
O13 -0.00730 -0.00083 0.00242
O14 -0.01783 0.02802 -0.00162
O15 -0.02240 -0.00920 0.02812
O16 -0.03772 -0.02861 -0.01519
O17 0.04674 -0.14243 -0.00267
O18 -0.00216 0.00239 0.00334
O19 -0.00598 -0.00272 -0.00112
O20 -0.00025 0.00268 0.00043
O21 -0.00205 0.00234 0.00943
O22 -0.02172 -0.05596 -0.02594
O23 0.00340 0.00956 -0.00287
O24 0.02537 -0.03687 0.01348
O25 -0.00039 0.00112 0.00448
O26 0.00242 -0.00607 0.00320
O27 0.01501 -0.02036 -0.00560
O28 0.00060 0.00222 0.00389
O29 0.00635 0.00397 0.00311
O30 0.02147 -0.03046 -0.01558
O31 0.00362 -0.00089 0.00368
O32 0.01439 -0.09878 0.05117
O33 -0.00497 -0.00194 0.01230
O34 0.00171 0.00332 0.00233
O35 -0.00230 0.00035 -0.00170
O36 0.00010 -0.00204 0.00219
K1 0.00321 0.00218 -0.00034
K2 -0.00082 0.00046 0.00083
K3 -0.00629 -0.00659 0.01394
K4 -0.00177 0.00097 0.00085
Rb1 -0.00360 -0.01142 -0.00233
Rb2 0.00052 -0.00325 -0.00123
Rb3 0.00599 -0.01860 -0.00783
Rb4 -0.00534 -0.01336 0.00839
Ta1 -0.00695 -0.00545 -0.00725
Ta2 0.01860 0.00730 -0.01091
Ta3 0.03718 0.02467 -0.00327
Ta4 0.08738 0.06589 0.10934
Ta5 0.13159 -0.03354 -0.09095
Ta6 -0.22481 0.43059 0.00946
Ta7 0.00049 -0.00338 -0.01223
Ta8 -0.03572 -0.03012 -0.01439
Ta9 0.01615 0.00424 -0.02273
Ta10 0.00310 -0.00265 -0.00602
Ta11 -0.03268 0.02648 -0.05778
Ta12 0.00710 -0.00557 -0.00657
Au1 0.00080 0.00127 -0.00030
Au2 0.00078 0.00021 0.00005
Au3 0.00027 0.00096 -0.00009
Au4 0.00091 0.00233 0.00052

Ta6 moved by -0.00004 -0.00355 0.01457; energy -211735.227266
O1 -0.03230 -0.03553 0.05565
O2 0.00073 0.00172 -0.00380
O3 0.00745 -0.00169 -0.01419
O4 -0.02213 -0.02859 -0.01910
O5 0.00109 0.00324 -0.00736
O6 -0.00936 0.00261 0.00816
O7 0.01680 -0.02705 0.01325
O8 0.01348 -0.00589 -0.01108
O9 -0.02784 -0.00601 0.02841
O10 -0.01651 -0.01482 -0.01339
O11 -0.01045 0.01394 -0.00424
O12 0.00092 -0.00401 -0.01044
O13 0.01175 -0.00756 0.00326
O14 0.00108 -0.00393 0.00678
O15 0.00582 -0.00817 0.00234
O16 0.00117 0.00128 0.01154
O17 0.03758 -0.07554 0.03942
O18 0.00464 -0.00171 -0.00419
O19 0.02138 0.00413 0.00793
O20 -0.00044 -0.00026 -0.00513
O21 0.00299 -0.00360 -0.00932
O22 0.02150 0.00952 0.04364
O23 0.00167 -0.00862 0.00955
O24 0.02014 0.00542 0.04279
O25 0.00018 0.00066 -0.00878
O26 -0.00142 0.01768 -0.01928
O27 -0.02227 -0.03324 0.05733
O28 -0.01176 -0.02201 -0.01843
O29 -0.00582 0.00240 -0.00590
O30 -0.01033 0.00286 -0.01521
O31 -0.00824 0.00117 -0.01132
O32 -0.01236 -0.02380 0.05563
O33 0.01969 -0.00323 -0.03407
O34 -0.00372 -0.00682 -0.00675
O35 -0.00326 0.00693 -0.00838
O36 -0.00355 -0.00054 0.00087
K1 -0.00640 -0.00424 0.00186
K2 0.00102 0.00212 -0.00750
K3 0.00152 -0.01467 0.00833
K4 0.00094 -0.00198 0.00829
Rb1 0.00040 0.00068 -0.00589
Rb2 -0.00036 0.00070 0.00540
Rb3 -0.00120 0.00275 -0.00756
Rb4 -0.00315 -0.01376 0.00168
Ta1 0.01127 0.01247 0.02494
Ta2 0.00468 0.00894 0.02182
Ta3 0.00614 -0.00237 -0.03420
Ta4 0.09091 -0.00651 0.03802
Ta5 -0.00857 0.04418 -0.07725
Ta6 -0.03834 0.08398 -0.44354
Ta7 0.00747 0.01325 0.02362
Ta8 0.02958 0.03006 0.00442
Ta9 -0.08293 0.02095 0.09521
Ta10 -0.00297 0.00588 0.01588
Ta11 0.01674 0.08005 0.13044
Ta12 -0.01034 0.00300 0.03013
Au1 -0.00222 -0.00424 0.00275
Au2 -0.00124 -0.00388 0.00170
Au3 -0.00152 -0.00653 0.00354
Au4 0.00027 -0.00179 0.00175

Ta6 moved by 0.00004 0.00355 -0.01457; energy -211735.227250
O1 0.02627 0.03451 -0.04922
O2 0.00026 -0.00276 0.00534
O3 -0.00898 0.00230 0.01632
O4 0.01963 0.02757 0.01845
O5 0.00051 -0.00460 0.00740
O6 0.00926 -0.00228 -0.00881
O7 -0.01826 0.02672 -0.01208
O8 -0.01376 0.00689 0.01077
O9 0.02527 0.00582 -0.02807
O10 0.01677 0.01473 0.01361
O11 0.01114 -0.01424 0.00356
O12 0.00125 0.00351 0.01006
O13 -0.01395 0.00805 -0.00295
O14 -0.00185 0.00437 -0.00613
O15 -0.00347 0.00834 -0.00241
O16 -0.00162 -0.00130 -0.01182
O17 -0.03356 0.07298 -0.04064
O18 -0.00426 0.00070 0.00442
O19 -0.02303 -0.00273 -0.00797
O20 0.00023 0.00000 0.00581
O21 -0.00125 0.00290 0.00670
O22 -0.01975 -0.00966 -0.04333
O23 -0.00266 0.00944 -0.01098
O24 -0.01729 -0.00285 -0.04210
O25 0.00041 -0.00056 0.01058
O26 0.00200 -0.01739 0.01893
O27 0.03154 0.03417 -0.06626
O28 0.01154 0.02302 0.01866
O29 0.00464 -0.00139 0.00412
O30 0.00890 -0.00335 0.01678
O31 0.00921 -0.00217 0.01287
O32 0.01321 0.02464 -0.05698
O33 -0.02129 0.00341 0.03425
O34 0.00385 0.00578 0.00651
O35 0.00261 -0.00712 0.00874
O36 0.00287 0.00048 -0.00281
K1 0.00641 0.00278 -0.00204
K2 -0.00105 -0.00065 0.00764
K3 -0.00115 0.01490 -0.00802
K4 -0.00129 0.00202 -0.00875
Rb1 -0.00108 -0.00041 0.00598
Rb2 0.00014 -0.00017 -0.00598
Rb3 0.00138 -0.00327 0.00817
Rb4 0.00380 0.01334 -0.00182
Ta1 -0.01232 -0.01159 -0.02888
Ta2 -0.00820 -0.00675 -0.02390
Ta3 -0.00230 0.00010 0.03633
Ta4 -0.08991 0.00623 -0.03754
Ta5 0.00849 -0.04424 0.07630
Ta6 0.02612 -0.08690 0.44417
Ta7 -0.01059 -0.01261 -0.02383
Ta8 -0.02761 -0.02993 0.00016
Ta9 0.08437 -0.02304 -0.09639
Ta10 0.00600 -0.00659 -0.01527
Ta11 -0.01181 -0.07640 -0.12859
Ta12 0.00947 -0.00110 -0.02941
Au1 0.00191 0.00422 -0.00291
Au2 0.00154 0.00388 -0.00152
Au3 0.00168 0.00661 -0.00313
Au4 -0.00038 0.00167 -0.00210

Ta7 moved by 0.01500 0.00000 0.00000; energy -211735.227108
O1 -0.00028 0.00104 0.00032
O2 -0.00488 0.00937 -0.00808
O3 -0.02400 0.00131 0.01294
O4 -0.01531 -0.01516 -0.00848
O5 0.01284 0.01075 0.00754
O6 -0.01391 0.01177 0.00449
O7 -0.00358 0.00109 0.00184
O8 -0.01638 0.00163 0.00307
O9 -0.00275 0.00049 -0.00116
O10 0.00739 0.00348 -0.00130
O11 0.00037 -0.00179 0.00125
O12 0.03819 0.02059 -0.00353
O13 -0.01722 0.00252 -0.00565
O14 -0.00021 0.00155 -0.00113
O15 0.00933 0.00257 -0.00125
O16 -0.00193 0.00092 -0.00053
O17 0.00329 -0.00019 -0.00185
O18 0.03028 -0.00922 0.00937
O19 -0.01008 0.00035 -0.00870
O20 0.01419 -0.01045 -0.00993
O21 0.11420 0.00133 -0.10648
O22 0.01359 0.02259 0.01688
O23 0.00041 -0.00886 0.01002
O24 0.00054 0.00004 -0.00022
O25 0.02898 -0.01125 -0.01054
O26 0.00313 -0.02316 0.01229
O27 0.01236 -0.00648 -0.02284
O28 0.08954 0.05895 0.02804
O29 -0.02354 0.00359 -0.00801
O30 -0.00068 -0.00054 0.00042
O31 0.06642 -0.07430 0.04904
O32 0.00091 0.00133 -0.00174
O33 -0.01388 0.00436 0.01546
O34 -0.02360 -0.00814 -0.00696
O35 -0.00458 0.01428 -0.00589
O36 -0.00953 0.00681 -0.00160
K1 0.00076 -0.00270 -0.00113
K2 -0.00070 0.00286 0.00149
K3 0.00202 0.00224 0.00113
K4 -0.00424 -0.00188 -0.00327
Rb1 0.00192 0.00086 -0.00017
Rb2 0.00687 0.00351 -0.00755
Rb3 -0.00239 -0.00241 0.01275
Rb4 -0.00236 -0.00068 0.00076
Ta1 0.05582 0.00311 0.05915
Ta2 -0.07898 -0.01033 -0.00116
Ta3 0.01696 -0.01140 0.01014
Ta4 -0.00115 0.00255 0.00200
Ta5 0.00165 -0.00195 -0.00188
Ta6 -0.02327 -0.01479 0.00604
Ta7 -0.46980 0.01214 0.02137
Ta8 0.05996 -0.01559 -0.07643
Ta9 0.05222 0.07646 0.04048
Ta10 0.05404 -0.00534 0.00204
Ta11 0.01781 0.00767 -0.00327
Ta12 0.05440 -0.06575 -0.01368
Au1 -0.00115 0.00046 0.00017
Au2 -0.00875 -0.00920 0.00302
Au3 0.01041 0.02244 -0.01050
Au4 -0.00169 -0.00544 0.00138

Ta7 moved by -0.01500 0.00000 0.00000; energy -211735.227150
O1 -0.00110 -0.00217 -0.00021
O2 0.00584 -0.01040 0.00964
O3 0.02252 -0.00079 -0.01065
O4 0.01295 0.01436 0.00805
O5 -0.01122 -0.01200 -0.00747
O6 0.01399 -0.01143 -0.00513
O7 0.00197 -0.00126 -0.00077
O8 0.01610 -0.00075 -0.00341
O9 0.00032 -0.00071 0.00138
O10 -0.00697 -0.00347 0.00162
O11 0.00040 0.00147 -0.00191
O12 -0.03476 -0.02153 0.00126
O13 0.01512 -0.00214 0.00591
O14 -0.00055 -0.00124 0.00183
O15 -0.00694 -0.00237 0.00108
O16 0.00154 -0.00091 0.00023
O17 -0.00163 0.00036 0.00088
O18 -0.02935 0.00769 -0.00832
O19 0.00851 0.00096 0.00872
O20 -0.01434 0.01009 0.01068
O21 -0.11808 -0.00176 0.11458
O22 -0.01104 -0.02150 -0.01620
O23 -0.00139 0.00977 -0.01141
O24 0.00083 0.00115 0.00030
O25 -0.02957 0.01017 0.01160
O26 -0.00250 0.02351 -0.01277
O27 -0.01074 0.00628 0.02260
O28 -0.08459 -0.05072 -0.02392
O29 0.02232 -0.00254 0.00616
O30 -0.00064 -0.00002 0.00106
O31 -0.06643 0.07679 -0.04992
O32 0.00036 -0.00071 0.00031
O33 0.01213 -0.00409 -0.01505
O34 0.02353 0.00723 0.00671
O35 0.00388 -0.01437 0.00621
O36 0.00890 -0.00690 -0.00034
K1 -0.00069 0.00127 0.00094
K2 0.00063 -0.00142 -0.00134
K3 -0.00165 -0.00232 -0.00064
K4 0.00388 0.00191 0.00282
Rb1 -0.00259 -0.00060 0.00027
Rb2 -0.00703 -0.00291 0.00686
Rb3 0.00255 0.00188 -0.01209
Rb4 0.00304 0.00044 -0.00089
Ta1 -0.05701 -0.00186 -0.06386
Ta2 0.07541 0.01245 -0.00113
Ta3 -0.01335 0.00926 -0.00798
Ta4 0.00123 -0.00252 -0.00157
Ta5 -0.00174 0.00189 0.00129
Ta6 0.01803 0.01209 -0.00590
Ta7 0.46717 -0.01987 -0.03089
Ta8 -0.05827 0.01479 0.08014
Ta9 -0.05156 -0.07840 -0.04099
Ta10 -0.05101 0.00482 -0.00117
Ta11 -0.01262 -0.00517 0.00275
Ta12 -0.05485 0.06657 0.01416
Au1 0.00083 -0.00046 -0.00033
Au2 0.00900 0.00931 -0.00293
Au3 -0.01027 -0.02250 0.01094
Au4 0.00151 0.00531 -0.00179

Ta7 moved by -0.00714 0.01319 0.00000; energy -211735.227202
O1 0.00111 -0.00193 -0.00160
O2 0.00843 -0.00538 0.00909
O3 0.02453 0.00542 -0.01406
O4 0.01350 0.02501 0.00592
O5 -0.00405 -0.01195 -0.01346
O6 0.00773 -0.00620 -0.00328
O7 0.00225 -0.00021 -0.00006
O8 -0.00584 -0.00318 0.00274
O9 -0.00060 -0.00096 -0.00107
O10 -0.00822 -0.00652 -0.00612
O11 0.00014 -0.00056 -0.00089
O12 -0.03330 0.02374 0.01873
O13 -0.00282 -0.00136 -0.00305
O14 0.00000 -0.00049 0.00186
O15 0.00418 0.00051 -0.00971
O16 -0.00085 -0.00324 -0.00139
O17 -0.00209 0.00144 -0.00145
O18 -0.02539 0.05251 -0.02939
O19 -0.00807 -0.01196 -0.00023
O20 -0.01605 0.02773 0.00676
O21 -0.04537 0.02415 0.03735
O22 -0.00173 -0.00622 -0.00607
O23 -0.00227 0.00694 -0.00450
O24 0.00125 0.00046 -0.00221
O25 -0.01159 0.03030 -0.00254
O26 -0.00113 -0.01202 0.00338
O27 0.00088 -0.00369 -0.00609
O28 0.01334 0.04848 0.01129
O29 0.00817 0.00163 0.00196
O30 -0.00203 -0.00260 0.00140
O31 -0.05375 0.14685 -0.06334
O32 0.00351 -0.00234 -0.00152
O33 0.01773 -0.00449 -0.02319
O34 0.02627 0.02008 0.00764
O35 0.00901 -0.01741 0.00450
O36 0.00300 -0.00372 -0.00115
K1 -0.00114 0.00226 0.00098
K2 0.00128 -0.00004 -0.00142
K3 -0.00149 0.00111 -0.00098
K4 0.00151 0.01668 -0.00260
Rb1 -0.00187 -0.00029 -0.00056
Rb2 -0.00076 -0.00292 0.00004
Rb3 -0.00070 -0.00606 -0.00917
Rb4 0.00252 0.00041 -0.00391
Ta1 -0.07677 -0.07367 -0.06346
Ta2 0.02929 0.00479 0.05501
Ta3 -0.00298 0.01048 -0.00070
Ta4 0.00580 0.00214 0.00377
Ta5 -0.00598 0.00186 0.00443
Ta6 -0.00123 0.00421 0.00868
Ta7 0.23589 -0.39533 0.00358
Ta8 -0.02585 0.00042 0.03471
Ta9 0.03611 0.03724 0.01886
Ta10 -0.02786 -0.01288 0.00428
Ta11 -0.01315 -0.00404 0.00620
Ta12 -0.09316 0.05368 0.04782
Au1 0.00209 0.00592 -0.00311
Au2 0.01295 0.03039 -0.01460
Au3 0.00440 0.00849 -0.00237
Au4 0.00121 0.00634 -0.00173

Ta7 moved by 0.00714 -0.01319 0.00000; energy -211735.227174
O1 -0.00250 0.00080 0.00169
O2 -0.00754 0.00447 -0.00766
O3 -0.02618 -0.00483 0.01639
O4 -0.01607 -0.02609 -0.00649
O5 0.00573 0.01076 0.01368
O6 -0.00777 0.00665 0.00266
O7 -0.00389 0.00002 0.00112
O8 0.00567 0.00423 -0.00310
O9 -0.00185 0.00075 0.00132
O10 0.00872 0.00663 0.00652
O11 0.00063 0.00026 0.00022
O12 0.03647 -0.02424 -0.02077
O13 0.00082 0.00186 0.00345
O14 -0.00077 0.00079 -0.00117
O15 -0.00179 -0.00031 0.00962
O16 0.00048 0.00330 0.00110
O17 0.00378 -0.00128 0.00049
O18 0.03009 -0.06150 0.03365
O19 0.00648 0.01336 0.00023
O20 0.01607 -0.02822 -0.00606
O21 0.04576 -0.02514 -0.03810
O22 0.00430 0.00737 0.00680
O23 0.00132 -0.00611 0.00316
O24 0.00012 0.00072 0.00231
O25 0.01289 -0.02953 0.00481
O26 0.00175 0.01248 -0.00393
O27 0.00075 0.00356 0.00592
O28 -0.01236 -0.04719 -0.01069
O29 -0.00951 -0.00057 -0.00373
O30 0.00070 0.00203 0.00010
O31 0.04696 -0.13839 0.05449
O32 -0.00226 0.00298 0.00009
O33 -0.01971 0.00475 0.02391
O34 -0.02652 -0.02139 -0.00797
O35 -0.00975 0.01733 -0.00417
O36 -0.00366 0.00378 -0.00077
K1 0.00122 -0.00372 -0.00118
K2 -0.00138 0.00149 0.00159
K3 0.00188 -0.00117 0.00148
K4 -0.00181 -0.01651 0.00207
Rb1 0.00122 0.00055 0.00067
Rb2 0.00055 0.00349 -0.00063
Rb3 0.00085 0.00568 0.00978
Rb4 -0.00187 -0.00066 0.00378
Ta1 0.07578 0.07483 0.05945
Ta2 -0.03335 -0.00268 -0.05787
Ta3 0.00662 -0.01288 0.00288
Ta4 -0.00576 -0.00215 -0.00341
Ta5 0.00595 -0.00191 -0.00504
Ta6 -0.00401 -0.00696 -0.00861
Ta7 -0.23831 0.39578 0.00372
Ta8 0.02789 -0.00137 -0.03172
Ta9 -0.03601 -0.04008 -0.01983
Ta10 0.03107 0.01230 -0.00355
Ta11 0.01852 0.00669 -0.00677
Ta12 0.09430 -0.05287 -0.04816
Au1 -0.00244 -0.00603 0.00300
Au2 -0.01274 -0.03093 0.01496
Au3 -0.00419 -0.00842 0.00298
Au4 -0.00136 -0.00655 0.00133

Ta7 moved by -0.00004 -0.00355 0.01457; energy -211735.226451
O1 -0.00056 -0.00437 -0.01143
O2 -0.00759 0.01058 -0.01137
O3 -0.03053 -0.00329 0.03237
O4 -0.01988 -0.02382 -0.00896
O5 0.00394 -0.01794 0.01500
O6 0.01540 -0.01080 -0.00875
O7 -0.00278 -0.00074 -0.00659
O8 -0.00444 -0.00044 0.00750
O9 0.00482 -0.00036 -0.01017
O10 -0.01242 -0.01876 -0.01010
O11 -0.00012 0.00111 -0.00439
O12 0.00591 -0.04334 0.03027
O13 -0.00422 -0.00124 0.00396
O14 -0.00132 0.00470 -0.00634
O15 0.01210 -0.00231 -0.01852
O16 -0.00424 -0.00596 -0.00675
O17 -0.00472 -0.00089 -0.01116
O18 -0.00799 -0.00493 0.05099
O19 -0.00104 0.00309 -0.00084
O20 -0.00159 -0.01438 -0.01276
O21 -0.12133 -0.01148 0.18049
O22 -0.01119 -0.02608 -0.02197
O23 0.00128 0.01208 -0.01963
O24 -0.00095 -0.00234 -0.00990
O25 0.00558 -0.00859 0.03756
O26 0.00304 -0.01071 0.00955
O27 0.00015 -0.00228 -0.00158
O28 0.01171 0.00471 0.04247
O29 0.02514 -0.00326 0.01208
O30 0.00103 -0.00042 -0.00390
O31 0.04163 -0.11801 0.09922
O32 0.00447 -0.00309 -0.00529
O33 -0.00400 -0.00067 0.01081
O34 0.00050 -0.00078 0.01246
O35 -0.00445 -0.00855 0.01437
O36 0.00633 -0.00683 0.00165
K1 0.00014 -0.00117 0.00341
K2 0.00041 -0.00106 0.00579
K3 -0.00033 -0.00151 -0.00118
K4 -0.00267 -0.01079 -0.00308
Rb1 -0.00105 -0.00115 0.00522
Rb2 -0.00634 -0.00361 0.00155
Rb3 0.01209 -0.00235 0.02156
Rb4 -0.00035 -0.00317 0.00962
Ta1 0.09814 0.03357 0.04590
Ta2 0.01213 0.07253 0.04751
Ta3 -0.00250 0.00860 0.00923
Ta4 0.00607 0.00480 0.02164
Ta5 -0.00407 -0.00005 0.02194
Ta6 0.00937 0.01754 0.02523
Ta7 0.03068 0.11546 -0.54772
Ta8 -0.08163 0.01648 0.09564
Ta9 0.01058 0.01830 -0.00645
Ta10 0.00403 0.00888 -0.03944
Ta11 0.01156 0.01245 0.01665
Ta12 0.00424 0.04010 -0.09456
Au1 0.00251 0.00208 -0.00421
Au2 -0.00601 -0.01941 0.00737
Au3 0.00361 0.01100 -0.00957
Au4 0.00174 0.00286 -0.00243

Ta7 moved by 0.00004 0.00355 -0.01457; energy -211735.226485
O1 -0.00083 0.00321 0.01149
O2 0.00865 -0.01161 0.01290
O3 0.02915 0.00387 -0.03032
O4 0.01757 0.02309 0.00850
O5 -0.00246 0.01672 -0.01507
O6 -0.01523 0.01104 0.00810
O7 0.00115 0.00058 0.00762
O8 0.00423 0.00142 -0.00784
O9 -0.00728 0.00013 0.01044
O10 0.01285 0.01885 0.01045
O11 0.00088 -0.00144 0.00371
O12 -0.00189 0.04195 -0.03348
O13 0.00218 0.00169 -0.00354
O14 0.00054 -0.00432 0.00702
O15 -0.00975 0.00254 0.01838
O16 0.00388 0.00600 0.00651
O17 0.00637 0.00100 0.01018
O18 0.00975 0.00157 -0.04962
O19 -0.00046 -0.00171 0.00090
O20 0.00152 0.01414 0.01346
O21 0.10945 0.01147 -0.16870
O22 0.01375 0.02701 0.02251
O23 -0.00214 -0.01123 0.01823
O24 0.00234 0.00351 0.00995
O25 -0.00508 0.00888 -0.03506
O26 -0.00241 0.01107 -0.01000
O27 0.00142 0.00212 0.00149
O28 -0.01230 -0.00359 -0.04225
O29 -0.02622 0.00428 -0.01375
O30 -0.00233 -0.00019 0.00536
O31 -0.04720 0.12544 -0.10334
O32 -0.00321 0.00370 0.00388
O33 0.00245 0.00083 -0.01064
O34 -0.00031 -0.00020 -0.01269
O35 0.00386 0.00831 -0.01404
O36 -0.00694 0.00674 -0.00348
K1 -0.00006 -0.00025 -0.00358
K2 -0.00049 0.00248 -0.00566
K3 0.00069 0.00144 0.00163
K4 0.00235 0.01097 0.00268
Rb1 0.00038 0.00140 -0.00512
Rb2 0.00620 0.00417 -0.00212
Rb3 -0.01167 0.00181 -0.02066
Rb4 0.00102 0.00294 -0.00980
Ta1 -0.10042 -0.03278 -0.05021
Ta2 -0.01550 -0.07127 -0.05030
Ta3 0.00607 -0.01075 -0.00726
Ta4 -0.00599 -0.00477 -0.02124
Ta5 0.00403 -0.00005 -0.02253
Ta6 -0.01449 -0.02007 -0.02510
Ta7 -0.01530 -0.12002 0.54073
Ta8 0.08240 -0.01702 -0.09163
Ta9 -0.01040 -0.02088 0.00542
Ta10 -0.00123 -0.00955 0.04004
Ta11 -0.00649 -0.00995 -0.01699
Ta12 -0.00524 -0.03809 0.09560
Au1 -0.00282 -0.00211 0.00408
Au2 0.00632 0.01935 -0.00727
Au3 -0.00343 -0.01094 0.01003
Au4 -0.00190 -0.00298 0.00198

Ta9 moved by 0.01500 0.00000 0.00000; energy -211735.227424
O1 -0.00953 0.00236 0.01412
O2 -0.00215 0.00171 0.00062
O3 -0.01941 0.00351 0.02007
O4 -0.00047 0.00302 0.00292
O5 -0.00023 -0.01022 0.00219
O6 -0.01601 0.01385 -0.00332
O7 -0.00359 0.00337 0.00084
O8 0.03175 -0.00598 -0.02520
O9 0.01356 0.00254 -0.02205
O10 0.00205 -0.00139 -0.00061
O11 0.00396 -0.00274 0.00057
O12 0.00654 -0.01165 -0.00613
O13 0.03716 -0.03056 0.01869
O14 -0.00266 0.00060 -0.00063
O15 0.00000 -0.00124 -0.00083
O16 -0.01786 -0.01299 -0.01307
O17 0.01125 -0.00864 0.01460
O18 0.00439 -0.01861 0.00630
O19 0.03764 0.02069 0.02079
O20 -0.00097 -0.00088 -0.00113
O21 -0.01843 -0.00617 0.01525
O22 -0.02194 -0.01790 -0.00324
O23 -0.00169 -0.00093 -0.00164
O24 0.00341 0.00350 0.01251
O25 -0.00170 -0.00350 -0.00698
O26 0.05637 -0.04608 0.03144
O27 0.06712 -0.03044 -0.04843
O28 0.03465 0.01319 0.01609
O29 -0.01658 0.01199 -0.01370
O30 0.00221 -0.00001 0.00050
O31 -0.01511 -0.00008 -0.01095
O32 -0.01552 0.00946 0.00756
O33 -0.00551 0.00153 0.00694
O34 0.01308 0.01661 0.00863
O35 -0.00511 -0.00180 0.00092
O36 -0.01845 0.00473 -0.00506
K1 0.00180 -0.00032 -0.00040
K2 -0.00343 0.00205 0.00374
K3 0.00682 -0.01542 -0.00065
K4 0.00661 -0.00402 0.00753
Rb1 -0.00061 -0.00234 0.00034
Rb2 -0.00359 -0.00156 -0.00291
Rb3 -0.00351 0.00623 -0.00225
Rb4 0.00090 0.00149 0.00008
Ta1 0.01797 -0.00249 -0.00532
Ta2 -0.00670 0.01021 0.00264
Ta3 0.05938 -0.02140 0.07679
Ta4 -0.02413 -0.00092 0.00091
Ta5 0.01976 0.00180 0.00287
Ta6 0.05775 0.01320 -0.08247
Ta7 0.05058 0.06955 0.02753
Ta8 0.03939 0.00581 -0.00065
Ta9 -0.42933 0.07756 -0.00955
Ta10 0.05644 -0.07798 -0.01368
Ta11 0.00496 -0.00603 -0.01216
Ta12 -0.00508 0.00183 -0.00666
Au1 0.01293 0.02183 -0.01337
Au2 0.01374 0.02476 -0.01289
Au3 -0.00680 -0.00810 0.00293
Au4 0.00197 0.00342 -0.00101

Ta9 moved by -0.01500 0.00000 0.00000; energy -211735.227406
O1 0.00805 -0.00350 -0.01397
O2 0.00310 -0.00270 0.00090
O3 0.01766 -0.00285 -0.01762
O4 -0.00197 -0.00383 -0.00342
O5 0.00190 0.00887 -0.00216
O6 0.01599 -0.01341 0.00257
O7 0.00193 -0.00351 0.00016
O8 -0.02957 0.00571 0.02213
O9 -0.01583 -0.00274 0.02201
O10 -0.00163 0.00137 0.00087
O11 -0.00316 0.00240 -0.00126
O12 -0.00430 0.01104 0.00575
O13 -0.03873 0.02896 -0.01710
O14 0.00187 -0.00028 0.00129
O15 0.00244 0.00145 0.00057
O16 0.01729 0.01284 0.01261
O17 -0.00951 0.00872 -0.01553
O18 -0.00393 0.01757 -0.00600
O19 -0.03665 -0.01708 -0.01831
O20 0.00078 0.00063 0.00178
O21 0.01973 0.00556 -0.01716
O22 0.02410 0.01852 0.00364
O23 0.00069 0.00197 0.00009
O24 -0.00200 -0.00231 -0.01238
O25 0.00237 0.00374 0.00860
O26 -0.05659 0.04756 -0.03280
O27 -0.07018 0.03197 0.05574
O28 -0.03797 -0.01683 -0.01874
O29 0.01539 -0.01080 0.01196
O30 -0.00350 -0.00057 0.00092
O31 0.01595 -0.00086 0.01245
O32 0.01667 -0.00879 -0.00897
O33 0.00376 -0.00129 -0.00653
O34 -0.01277 -0.01742 -0.00873
O35 0.00437 0.00153 -0.00050
O36 0.01770 -0.00478 0.00318
K1 -0.00171 -0.00110 0.00023
K2 0.00332 -0.00060 -0.00351
K3 -0.00643 0.01548 0.00112
K4 -0.00690 0.00413 -0.00807
Rb1 -0.00008 0.00256 -0.00020
Rb2 0.00332 0.00207 0.00229
Rb3 0.00372 -0.00670 0.00282
Rb4 -0.00021 -0.00172 -0.00019
Ta1 -0.01886 0.00315 0.00124
Ta2 0.00293 -0.00800 -0.00461
Ta3 -0.05498 0.01894 -0.07329
Ta4 0.02401 0.00097 -0.00033
Ta5 -0.01966 -0.00180 -0.00327
Ta6 -0.06243 -0.01555 0.08236
Ta7 -0.05320 -0.06859 -0.02796
Ta8 -0.03778 -0.00661 0.00465
Ta9 0.43134 -0.07645 0.00374
Ta10 -0.05282 0.07602 0.01379
Ta11 0.00028 0.00853 0.01174
Ta12 0.00421 0.00007 0.00711
Au1 -0.01315 -0.02153 0.01307
Au2 -0.01336 -0.02447 0.01290
Au3 0.00703 0.00780 -0.00221
Au4 -0.00207 -0.00345 0.00057

Ta9 moved by -0.00714 0.01319 0.00000; energy -211735.226469
O1 0.00545 -0.00200 -0.00983
O2 0.00125 -0.00003 -0.00070
O3 0.01730 0.00021 -0.02034
O4 -0.00403 -0.00800 -0.00367
O5 -0.00159 0.00046 -0.00145
O6 0.00669 0.00239 0.00391
O7 0.00126 -0.00326 -0.00034
O8 -0.02153 0.03207 0.00804
O9 -0.00805 0.00510 0.01202
O10 -0.00272 -0.00112 0.00173
O11 -0.00200 0.00334 -0.00104
O12 -0.00220 -0.00599 -0.00470
O13 0.00504 0.05048 -0.01299
O14 0.00106 -0.00364 0.00235
O15 0.00178 0.00021 -0.00079
O16 0.01100 0.01680 0.00498
O17 -0.00617 0.00901 -0.00807
O18 -0.00179 -0.01167 0.00230
O19 -0.03175 0.03494 -0.01561
O20 0.00181 -0.00330 -0.00013
O21 -0.00653 -0.00328 0.00557
O22 0.01949 0.01858 0.00620
O23 0.00042 -0.00410 0.00208
O24 0.00031 -0.00045 -0.00920
O25 -0.01012 -0.01507 0.00427
O26 -0.10074 0.21479 -0.13212
O27 -0.04707 0.04904 0.03311
O28 0.00265 0.05116 0.01174
O29 0.01427 -0.01181 0.00874
O30 -0.00209 -0.00132 0.00355
O31 -0.00561 0.00025 -0.00707
O32 0.01234 -0.00412 -0.00835
O33 0.00389 -0.00338 -0.00596
O34 -0.00804 -0.02305 -0.01275
O35 0.00593 -0.00477 0.00360
O36 0.01828 0.00769 0.00319
K1 -0.00083 -0.00132 -0.00023
K2 0.00247 0.00214 0.00321
K3 -0.01632 0.02042 0.00576
K4 -0.00934 -0.00388 -0.00844
Rb1 -0.00076 0.00262 -0.00005
Rb2 0.00026 -0.00011 0.00479
Rb3 0.00689 0.00869 -0.00767
Rb4 0.00018 -0.00120 -0.00028
Ta1 -0.00852 0.01232 0.00940
Ta2 0.00849 0.00400 -0.00393
Ta3 -0.03920 -0.07509 -0.04708
Ta4 0.01458 -0.00258 -0.00285
Ta5 -0.01258 0.00213 0.00103
Ta6 -0.04653 -0.02160 0.05561
Ta7 0.04196 0.04306 0.02288
Ta8 -0.01717 -0.00475 -0.01281
Ta9 0.27579 -0.48515 0.07479
Ta10 -0.08182 0.05752 0.04694
Ta11 -0.00080 0.00996 0.00857
Ta12 0.00247 0.02255 0.00750
Au1 -0.00542 -0.01721 0.00535
Au2 0.00682 0.00768 -0.00215
Au3 0.01174 0.03910 -0.02357
Au4 -0.00057 -0.00546 0.00096

Ta9 moved by 0.00714 -0.01319 0.00000; energy -211735.226568
O1 -0.00690 0.00085 0.00995
O2 -0.00029 -0.00100 0.00226
O3 -0.01915 0.00041 0.02286
O4 0.00161 0.00720 0.00320
O5 0.00330 -0.00171 0.00149
O6 -0.00651 -0.00220 -0.00463
O7 -0.00290 0.00311 0.00137
O8 0.02170 -0.03096 -0.00912
O9 0.00565 -0.00541 -0.01191
O10 0.00314 0.00114 -0.00143
O11 0.00279 -0.00369 0.00036
O12 0.00443 0.00548 0.00437
O13 -0.00311 -0.05552 0.01671
O14 -0.00184 0.00400 -0.00169
O15 0.00064 0.00001 0.00058
O16 -0.01146 -0.01697 -0.00532
O17 0.00789 -0.00896 0.00720
O18 0.00226 0.01069 -0.00203
O19 0.02958 -0.03372 0.01518
O20 -0.00203 0.00307 0.00081
O21 0.00797 0.00265 -0.00769
O22 -0.01728 -0.01792 -0.00577
O23 -0.00143 0.00515 -0.00364
O24 0.00107 0.00165 0.00931
O25 0.01084 0.01550 -0.00256
O26 0.09419 -0.19718 0.11756
O27 0.04611 -0.04879 -0.03051
O28 -0.00421 -0.05010 -0.01229
O29 -0.01553 0.01287 -0.01050
O30 0.00077 0.00076 -0.00208
O31 0.00648 -0.00122 0.00859
O32 -0.01117 0.00484 0.00695
O33 -0.00561 0.00362 0.00638
O34 0.00832 0.02230 0.01274
O35 -0.00658 0.00458 -0.00321
O36 -0.01911 -0.00791 -0.00512
K1 0.00091 -0.00010 0.00006
K2 -0.00255 -0.00073 -0.00306
K3 0.01636 -0.02013 -0.00516
K4 0.00898 0.00392 0.00790
Rb1 0.00007 -0.00239 0.00018
Rb2 -0.00052 0.00064 -0.00544
Rb3 -0.00681 -0.00931 0.00837
Rb4 0.00051 0.00097 0.00015
Ta1 0.00762 -0.01163 -0.01357
Ta2 -0.01218 -0.00188 0.00187
Ta3 0.04311 0.07395 0.04970
Ta4 -0.01461 0.00262 0.00331
Ta5 0.01258 -0.00220 -0.00155
Ta6 0.04192 0.01918 -0.05595
Ta7 -0.04485 -0.04220 -0.02332
Ta8 0.01866 0.00406 0.01701
Ta9 -0.26933 0.47050 -0.06494
Ta10 0.08656 -0.05935 -0.04720
Ta11 0.00603 -0.00746 -0.00905
Ta12 -0.00350 -0.02086 -0.00706
Au1 0.00506 0.01732 -0.00552
Au2 -0.00670 -0.00780 0.00235
Au3 -0.01139 -0.03913 0.02395
Au4 0.00041 0.00540 -0.00138

Ta9 moved by -0.00004 -0.00355 0.01457; energy -211735.226842
O1 0.00665 -0.00404 -0.01801
O2 0.00019 0.00096 -0.00430
O3 -0.00240 -0.00744 0.00949
O4 -0.00783 -0.00811 -0.00824
O5 0.00416 0.00712 -0.00407
O6 -0.00840 0.00752 0.00196
O7 -0.00297 -0.00259 -0.00780
O8 0.01452 -0.02653 0.04142
O9 -0.00293 0.00085 -0.01436
O10 -0.00645 -0.00753 -0.01241
O11 -0.00224 0.00545 -0.00725
O12 0.00152 -0.00354 -0.00351
O13 -0.02496 -0.01110 0.04679
O14 0.00064 -0.00086 -0.00159
O15 0.00958 0.00141 -0.01362
O16 -0.00913 -0.00975 -0.00485
O17 -0.00553 0.00784 -0.02081
O18 0.00245 -0.00498 0.00588
O19 0.01055 -0.00578 0.04061
O20 0.00029 0.00071 -0.00577
O21 -0.01306 -0.00016 0.02019
O22 0.02151 0.02052 0.00691
O23 -0.00015 0.00063 0.00161
O24 0.00221 -0.00286 -0.01973
O25 0.00414 0.00725 -0.00773
O26 0.06546 -0.16792 0.15489
O27 -0.06752 0.02181 0.10979
O28 0.00701 -0.00239 0.03570
O29 0.00432 0.00023 0.01696
O30 0.00231 0.00086 -0.01193
O31 -0.00522 -0.00083 -0.00336
O32 0.01398 -0.01109 -0.00762
O33 0.00580 0.00164 -0.01130
O34 0.00098 -0.00220 0.00653
O35 -0.00207 0.00021 0.00224
O36 -0.00911 -0.00246 0.01562
K1 -0.00022 -0.00166 0.00464
K2 0.00246 0.00479 0.00426
K3 0.00286 0.00268 -0.01259
K4 0.01086 -0.00182 0.00907
Rb1 0.00006 0.00031 0.00257
Rb2 -0.00135 0.00480 0.00992
Rb3 -0.00462 -0.01351 -0.00041
Rb4 -0.00065 -0.00173 0.00392
Ta1 0.00694 0.00132 0.01206
Ta2 -0.00452 0.00241 0.02567
Ta3 0.07006 0.01037 0.03057
Ta4 0.00718 -0.00011 0.03701
Ta5 -0.00576 0.00542 0.01729
Ta6 -0.07425 -0.01340 0.08771
Ta7 0.01987 0.02289 -0.00533
Ta8 -0.00180 -0.01831 -0.02643
Ta9 -0.01741 0.18358 -0.47643
Ta10 0.00338 0.03967 -0.09452
Ta11 0.00214 0.00699 0.03055
Ta12 -0.00729 -0.00056 0.00050
Au1 -0.01569 -0.01741 0.01151
Au2 0.00458 0.01086 -0.01030
Au3 -0.00511 -0.03482 0.01399
Au4 -0.00008 0.00437 -0.00362

Ta9 moved by 0.00004 0.00355 -0.01457; energy -211735.226830
O1 -0.00802 0.00285 0.01799
O2 0.00077 -0.00196 0.00580
O3 0.00092 0.00805 -0.00738
O4 0.00536 0.00720 0.00769
O5 -0.00257 -0.00851 0.00408
O6 0.00847 -0.00718 -0.00262
O7 0.00134 0.00242 0.00882
O8 -0.01292 0.02682 -0.04367
O9 0.00039 -0.00106 0.01451
O10 0.00680 0.00747 0.01266
O11 0.00301 -0.00576 0.00657
O12 0.00064 0.00298 0.00309
O13 0.02437 0.00947 -0.04490
O14 -0.00141 0.00118 0.00228
O15 -0.00714 -0.00120 0.01338
O16 0.00864 0.00972 0.00451
O17 0.00729 -0.00773 0.01980
O18 -0.00202 0.00398 -0.00566
O19 -0.01239 0.00754 -0.04103
O20 -0.00046 -0.00098 0.00642
O21 0.01448 -0.00048 -0.02225
O22 -0.01906 -0.01968 -0.00640
O23 -0.00082 0.00039 -0.00311
O24 -0.00079 0.00401 0.01970
O25 -0.00354 -0.00706 0.00936
O26 -0.07177 0.18151 -0.16207
O27 0.06118 -0.01922 -0.10244
O28 -0.00756 0.00374 -0.03544
O29 -0.00526 0.00079 -0.01855
O30 -0.00360 -0.00149 0.01340
O31 0.00610 -0.00016 0.00483
O32 -0.01275 0.01173 0.00623
O33 -0.00745 -0.00144 0.01157
O34 -0.00086 0.00117 -0.00676
O35 0.00139 -0.00039 -0.00190
O36 0.00847 0.00240 -0.01741
K1 0.00030 0.00022 -0.00480
K2 -0.00253 -0.00331 -0.00406
K3 -0.00252 -0.00271 0.01308
K4 -0.01134 0.00191 -0.00959
Rb1 -0.00074 -0.00006 -0.00245
Rb2 0.00114 -0.00435 -0.01060
Rb3 0.00479 0.01284 0.00098
Rb4 0.00133 0.00147 -0.00404
Ta1 -0.00801 -0.00052 -0.01597
Ta2 0.00088 -0.00019 -0.02765
Ta3 -0.06550 -0.01274 -0.02830
Ta4 -0.00714 0.00014 -0.03640
Ta5 0.00571 -0.00542 -0.01780
Ta6 0.06878 0.01102 -0.08730
Ta7 -0.02239 -0.02170 0.00516
Ta8 0.00303 0.01744 0.03029
Ta9 0.02949 -0.20027 0.47507
Ta10 -0.00061 -0.04040 0.09519
Ta11 0.00302 -0.00435 -0.03081
Ta12 0.00648 0.00250 0.00022
Au1 0.01548 0.01755 -0.01165
Au2 -0.00435 -0.01097 0.01047
Au3 0.00557 0.03524 -0.01331
Au4 -0.00010 -0.00446 0.00320

Au1 moved by 0.01500 0.00000 0.00000; energy -211735.229710
O1 -0.00114 -0.00055 0.00076
O2 0.00065 0.00022 0.00004
O3 0.00248 -0.00045 -0.00219
O4 -0.00106 -0.00022 -0.00046
O5 0.04298 0.04036 -0.02386
O6 0.00062 0.00014 0.00019
O7 -0.00090 -0.00045 0.00068
O8 0.04488 0.03667 -0.02029
O9 -0.00145 -0.00002 0.00115
O10 0.00270 0.00154 0.00202
O11 0.00038 0.00031 -0.00042
O12 0.00141 -0.00651 -0.00184
O13 -0.00045 -0.00158 0.00580
O14 -0.00038 -0.00007 0.00061
O15 0.00059 -0.00058 0.00168
O16 0.00083 0.00089 0.00050
O17 0.00086 0.00000 0.00000
O18 0.00141 -0.00108 -0.00178
O19 0.00066 0.00211 0.00130
O20 0.00232 -0.00375 0.00015
O21 0.00165 -0.00012 -0.00205
O22 0.00139 0.00093 0.00040
O23 -0.00025 0.00049 -0.00039
O24 0.00049 0.00075 0.00066
O25 0.00199 -0.00139 -0.00016
O26 0.00433 0.00254 -0.00170
O27 -0.00136 0.00054 0.00304
O28 -0.00221 -0.00184 -0.00091
O29 0.00185 -0.00056 0.00284
O30 -0.00103 -0.00004 0.00075
O31 0.00048 -0.00037 0.00028
O32 0.00003 0.00059 -0.00049
O33 -0.00252 -0.00068 0.00140
O34 -0.00276 -0.00478 -0.00260
O35 0.00272 0.00160 -0.00015
O36 0.00172 0.00000 0.00074
K1 0.00001 -0.00107 -0.00228
K2 -0.00013 0.00066 -0.00035
K3 0.00104 0.00023 0.00011
K4 0.00111 -0.00012 -0.00004
Rb1 -0.00039 0.00017 -0.00019
Rb2 0.00123 0.00436 0.00276
Rb3 0.00026 0.00002 0.00019
Rb4 0.00050 0.00000 -0.00031
Ta1 -0.00219 -0.00097 0.00097
Ta2 -0.01146 0.00883 -0.00574
Ta3 -0.00137 -0.00244 -0.00138
Ta4 -0.00015 -0.00073 -0.00107
Ta5 0.00063 0.00018 -0.00186
Ta6 -0.00105 -0.00155 -0.00200
Ta7 -0.00242 0.00239 0.00300
Ta8 -0.00120 -0.00181 0.00159
Ta9 0.01357 0.00004 -0.01607
Ta10 -0.00753 0.00964 -0.00383
Ta11 0.00401 0.00135 -0.00157
Ta12 0.01301 0.01593 0.00845
Au1 -0.12414 -0.08236 0.04279
Au2 -0.00388 -0.00169 0.00011
Au3 0.00784 -0.01056 0.00071
Au4 0.00881 -0.00518 0.01032

Au1 moved by -0.01500 0.00000 0.00000; energy -211735.229713
O1 -0.00022 -0.00062 -0.00077
O2 0.00032 -0.00126 0.00148
O3 -0.00396 0.00105 0.00434
O4 -0.00136 -0.00063 -0.00005
O5 -0.04085 -0.03891 0.02254
O6 -0.00042 0.00013 -0.00089
O7 -0.00071 0.00026 0.00032
O8 -0.04603 -0.03847 0.02172
O9 -0.00097 -0.00020 -0.00095
O10 -0.00237 -0.00160 -0.00175
O11 0.00039 -0.00062 -0.00027
O12 0.00068 0.00618 0.00159
O13 -0.00166 0.00207 -0.00532
O14 -0.00038 0.00038 0.00007
O15 0.00185 0.00082 -0.00197
O16 -0.00123 -0.00090 -0.00082
O17 0.00076 0.00019 -0.00101
O18 -0.00112 0.00009 0.00210
O19 -0.00223 -0.00072 -0.00135
O20 -0.00253 0.00354 0.00054
O21 -0.00010 -0.00051 -0.00017
O22 0.00104 -0.00007 0.00010
O23 -0.00073 0.00055 -0.00115
O24 0.00088 0.00041 -0.00067
O25 -0.00146 0.00145 0.00205
O26 -0.00393 -0.00217 0.00135
O27 0.00303 -0.00076 -0.00336
O28 0.00196 0.00282 0.00110
O29 -0.00283 0.00154 -0.00442
O30 -0.00028 -0.00055 0.00070
O31 0.00052 -0.00067 0.00134
O32 0.00130 -0.00001 -0.00099
O33 0.00091 0.00087 -0.00109
O34 0.00292 0.00375 0.00239
O35 -0.00318 -0.00188 0.00076
O36 -0.00226 -0.00006 -0.00259
K1 0.00006 -0.00033 0.00211
K2 0.00007 0.00077 0.00052
K3 -0.00070 -0.00027 0.00038
K4 -0.00147 0.00017 -0.00044
Rb1 -0.00030 0.00008 0.00032
Rb2 -0.00146 -0.00390 -0.00336
Rb3 -0.00003 -0.00054 0.00040
Rb4 0.00018 -0.00025 0.00019
Ta1 0.00107 0.00174 -0.00506
Ta2 0.00816 -0.00697 0.00386
Ta3 0.00493 0.00029 0.00351
Ta4 0.00026 0.00076 0.00157
Ta5 -0.00077 -0.00021 0.00142
Ta6 -0.00411 -0.00103 0.00237
Ta7 -0.00044 -0.00168 -0.00347
Ta8 0.00234 0.00101 0.00248
Ta9 -0.01250 -0.00214 0.01540
Ta10 0.01021 -0.00996 0.00413
Ta11 0.00112 0.00123 0.00125
Ta12 -0.01409 -0.01411 -0.00813
Au1 0.12421 0.08205 -0.04401
Au2 0.00419 0.00163 -0.00003
Au3 -0.00811 0.01123 -0.00020
Au4 -0.00853 0.00494 -0.01013

Au1 moved by -0.00714 0.01319 0.00000; energy -211735.229600
O1 -0.00129 -0.00036 0.00129
O2 0.00124 -0.00146 0.00050
O3 0.00213 -0.00021 -0.00059
O4 -0.00197 -0.00223 -0.00087
O5 0.01850 0.05827 -0.02931
O6 0.00024 0.00015 0.00032
O7 -0.00098 -0.00066 0.00078
O8 0.00926 0.05556 -0.01676
O9 -0.00200 -0.00004 0.00203
O10 0.00189 0.00097 0.00098
O11 0.00036 0.00060 -0.00019
O12 0.00093 -0.00162 -0.00167
O13 -0.00111 -0.00037 0.00504
O14 -0.00047 -0.00017 0.00073
O15 -0.00038 -0.00127 0.00411
O16 0.00058 0.00120 0.00116
O17 0.00131 -0.00006 0.00038
O18 0.00141 -0.00043 -0.00223
O19 -0.00062 0.00226 0.00242
O20 0.00219 -0.00310 0.00065
O21 0.00129 -0.00093 -0.00166
O22 0.00166 0.00070 0.00081
O23 -0.00024 -0.00003 -0.00037
O24 0.00061 0.00068 0.00095
O25 0.00179 0.00172 -0.00054
O26 -0.00522 0.00284 0.00014
O27 -0.00215 0.00011 0.00431
O28 -0.00401 -0.00198 -0.00034
O29 0.00085 -0.00083 0.00073
O30 -0.00054 -0.00010 0.00126
O31 0.00105 -0.00096 0.00056
O32 0.00007 0.00063 0.00003
O33 -0.00556 -0.00098 0.00156
O34 -0.00429 -0.00717 -0.00274
O35 -0.00226 0.00095 -0.00231
O36 0.00107 0.00120 -0.00106
K1 0.00019 -0.00198 -0.00055
K2 -0.00021 0.00074 -0.00022
K3 -0.00014 -0.00014 0.00050
K4 -0.00024 -0.00061 0.00014
Rb1 -0.00024 0.00019 -0.00004
Rb2 0.00261 0.00352 0.00312
Rb3 0.00027 0.00012 0.00009
Rb4 0.00025 -0.00009 -0.00014
Ta1 -0.00464 0.00506 0.00140
Ta2 -0.00716 0.01745 -0.01231
Ta3 0.00111 -0.00286 -0.00299
Ta4 -0.00121 -0.00131 -0.00297
Ta5 0.00159 0.00009 -0.00339
Ta6 -0.00189 -0.00167 -0.00273
Ta7 -0.00056 0.00558 0.00164
Ta8 -0.00090 0.00041 0.00090
Ta9 0.01344 -0.00848 -0.01039
Ta10 -0.00258 0.02132 -0.00904
Ta11 0.00453 0.00248 -0.00270
Ta12 0.01471 0.01319 0.01091
Au1 -0.01317 -0.16554 0.04790
Au2 0.00064 0.00251 0.01288
Au3 -0.01462 0.00891 0.00211
Au4 -0.00712 -0.00177 -0.00424

Au1 moved by 0.00714 -0.01319 0.00000; energy -211735.229605
O1 -0.00007 -0.00081 -0.00129
O2 -0.00029 0.00049 0.00103
O3 -0.00358 0.00067 0.00272
O4 -0.00044 0.00140 0.00036
O5 -0.01462 -0.05714 0.02772
O6 -0.00005 0.00012 -0.00101
O7 -0.00063 0.00047 0.00023
O8 -0.01150 -0.05655 0.01809
O9 -0.00042 -0.00018 -0.00182
O10 -0.00156 -0.00099 -0.00078
O11 0.00042 -0.00091 -0.00049
O12 0.00115 0.00130 0.00140
O13 -0.00101 0.00083 -0.00456
O14 -0.00029 0.00048 -0.00004
O15 0.00281 0.00150 -0.00437
O16 -0.00097 -0.00121 -0.00147
O17 0.00031 0.00024 -0.00139
O18 -0.00111 -0.00051 0.00253
O19 -0.00095 -0.00087 -0.00247
O20 -0.00241 0.00291 0.00005
O21 0.00025 0.00030 -0.00055
O22 0.00077 0.00016 -0.00029
O23 -0.00074 0.00107 -0.00116
O24 0.00076 0.00049 -0.00095
O25 -0.00123 -0.00150 0.00239
O26 0.00584 -0.00249 -0.00059
O27 0.00382 -0.00032 -0.00463
O28 0.00376 0.00295 0.00053
O29 -0.00184 0.00183 -0.00231
O30 -0.00077 -0.00049 0.00020
O31 -0.00007 -0.00005 0.00104
O32 0.00125 -0.00005 -0.00149
O33 0.00393 0.00117 -0.00127
O34 0.00448 0.00618 0.00256
O35 0.00159 -0.00125 0.00277
O36 -0.00163 -0.00130 -0.00076
K1 -0.00012 0.00058 0.00036
K2 0.00014 0.00068 0.00038
K3 0.00048 0.00009 -0.00003
K4 -0.00011 0.00068 -0.00061
Rb1 -0.00044 0.00005 0.00016
Rb2 -0.00289 -0.00304 -0.00373
Rb3 -0.00005 -0.00065 0.00050
Rb4 0.00044 -0.00016 0.00001
Ta1 0.00357 -0.00439 -0.00545
Ta2 0.00380 -0.01546 0.01027
Ta3 0.00246 0.00071 0.00509
Ta4 0.00132 0.00137 0.00346
Ta5 -0.00172 -0.00012 0.00291
Ta6 -0.00328 -0.00090 0.00308
Ta7 -0.00231 -0.00488 -0.00209
Ta8 0.00203 -0.00120 0.00316
Ta9 -0.01229 0.00645 0.00957
Ta10 0.00525 -0.02186 0.00953
Ta11 0.00059 0.00010 0.00238
Ta12 -0.01570 -0.01143 -0.01055
Au1 0.01332 0.16422 -0.04856
Au2 -0.00028 -0.00246 -0.01231
Au3 0.01369 -0.00809 -0.00144
Au4 0.00713 0.00177 0.00399

Au1 moved by -0.00004 -0.00355 0.01457; energy -211735.229330
O1 -0.00007 -0.00065 -0.00144
O2 0.00036 -0.00120 0.00181
O3 -0.00396 0.00108 0.00451
O4 -0.00109 0.00030 0.00017
O5 -0.02390 -0.04822 0.04933
O6 0.00002 0.00020 -0.00112
O7 -0.00080 0.00037 0.00000
O8 -0.03673 -0.06450 0.04915
O9 -0.00018 0.00003 -0.00212
O10 -0.00290 -0.00148 -0.00118
O11 0.00005 -0.00064 -0.00085
O12 0.00115 0.00862 0.00325
O13 -0.00131 0.00027 -0.00100
O14 -0.00039 0.00041 -0.00021
O15 0.00307 0.00099 -0.00347
O16 -0.00117 -0.00097 -0.00183
O17 0.00003 0.00035 -0.00178
O18 -0.00031 0.00211 0.00314
O19 -0.00263 -0.00257 0.00002
O20 -0.00294 0.00346 0.00068
O21 -0.00006 -0.00008 0.00004
O22 0.00062 -0.00007 -0.00051
O23 -0.00074 0.00079 -0.00148
O24 0.00067 0.00049 -0.00123
O25 -0.00164 0.00032 0.00293
O26 -0.00025 -0.00246 0.00049
O27 0.00400 -0.00061 -0.00430
O28 0.00532 0.00463 0.00112
O29 -0.00227 0.00276 -0.00351
O30 -0.00088 -0.00044 0.00051
O31 0.00042 0.00003 0.00194
O32 0.00131 0.00004 -0.00168
O33 0.00266 0.00117 -0.00094
O34 0.00522 0.00942 0.00344
O35 0.00371 -0.00189 0.00448
O36 -0.00218 -0.00188 -0.00010
K1 -0.00128 0.00007 0.00456
K2 0.00007 0.00062 0.00084
K3 0.00005 0.00010 0.00023
K4 -0.00073 0.00051 -0.00090
Rb1 -0.00040 0.00013 0.00039
Rb2 0.00064 0.00166 -0.00095
Rb3 0.00013 -0.00034 0.00065
Rb4 0.00028 -0.00023 0.00025
Ta1 0.00223 -0.00071 -0.00683
Ta2 0.00842 -0.01890 0.01082
Ta3 0.00226 -0.00175 0.00613
Ta4 0.00226 0.00125 0.00411
Ta5 -0.00124 -0.00006 0.00339
Ta6 -0.00342 -0.00115 0.00406
Ta7 -0.00132 -0.00455 -0.00609
Ta8 0.00210 -0.00037 0.00370
Ta9 -0.01759 -0.00006 0.01570
Ta10 0.00649 -0.02217 0.00693
Ta11 0.00097 0.00053 0.00222
Ta12 -0.01889 -0.01367 -0.01645
Au1 0.06190 0.13127 -0.14816
Au2 0.00062 0.01383 0.01255
Au3 0.00068 0.00364 -0.00219
Au4 0.01360 0.00016 0.00676

Au1 moved by 0.00004 0.00355 -0.01457; energy -211735.229340
O1 -0.00130 -0.00052 0.00144
O2 0.00061 0.00017 -0.00028
O3 0.00245 -0.00048 -0.00235
O4 -0.00134 -0.00114 -0.00068
O5 0.02777 0.05095 -0.05045
O6 0.00017 0.00006 0.00044
O7 -0.00082 -0.00054 0.00102
O8 0.03352 0.06094 -0.04775
O9 -0.00225 -0.00025 0.00234
O10 0.00321 0.00149 0.00134
O11 0.00073 0.00031 0.00019
O12 0.00096 -0.00899 -0.00354
O13 -0.00079 0.00022 0.00148
O14 -0.00038 -0.00010 0.00090
O15 -0.00064 -0.00076 0.00321
O16 0.00077 0.00097 0.00152
O17 0.00160 -0.00017 0.00077
O18 0.00061 -0.00311 -0.00283
O19 0.00105 0.00391 0.00005
O20 0.00274 -0.00368 0.00001
O21 0.00161 -0.00054 -0.00226
O22 0.00181 0.00093 0.00102
O23 -0.00024 0.00024 -0.00006
O24 0.00070 0.00067 0.00122
O25 0.00222 -0.00023 -0.00106
O26 0.00086 0.00272 -0.00090
O27 -0.00234 0.00039 0.00400
O28 -0.00554 -0.00367 -0.00094
O29 0.00129 -0.00175 0.00195
O30 -0.00041 -0.00015 0.00094
O31 0.00058 -0.00106 -0.00032
O32 0.00000 0.00054 0.00023
O33 -0.00427 -0.00097 0.00123
O34 -0.00505 -0.01044 -0.00365
O35 -0.00438 0.00159 -0.00403
O36 0.00159 0.00174 -0.00167
K1 0.00141 -0.00149 -0.00486
K2 -0.00014 0.00080 -0.00067
K3 0.00030 -0.00016 0.00024
K4 0.00038 -0.00045 0.00043
Rb1 -0.00029 0.00012 -0.00027
Rb2 -0.00088 -0.00118 0.00036
Rb3 0.00010 -0.00019 -0.00006
Rb4 0.00041 -0.00002 -0.00037
Ta1 -0.00336 0.00145 0.00278
Ta2 -0.01187 0.02104 -0.01283
Ta3 0.00134 -0.00042 -0.00400
Ta4 -0.00217 -0.00118 -0.00364
Ta5 0.00112 0.00002 -0.00387
Ta6 -0.00175 -0.00142 -0.00373
Ta7 -0.00160 0.00528 0.00563
Ta8 -0.00098 -0.00042 0.00036
Ta9 0.01842 -0.00190 -0.01641
Ta10 -0.00371 0.02153 -0.00657
Ta11 0.00417 0.00204 -0.00252
Ta12 0.01788 0.01541 0.01683
Au1 -0.06209 -0.13112 0.14656
Au2 -0.00033 -0.01317 -0.01174
Au3 -0.00044 -0.00361 0.00259
Au4 -0.01302 -0.00025 -0.00675

Au3 moved by 0.01500 0.00000 0.00000; energy -211735.229559
O1 -0.00107 -0.00052 0.00038
O2 0.00098 -0.00259 0.00265
O3 0.00129 0.00012 -0.00088
O4 0.00050 0.00090 0.00041
O5 0.00440 0.00204 -0.00214
O6 0.00067 -0.00032 -0.00015
O7 -0.00103 0.00002 0.00050
O8 0.00179 -0.00289 -0.00011
O9 -0.00134 -0.00007 0.00070
O10 0.00098 0.00109 -0.00081
O11 0.00060 -0.00021 -0.00021
O12 0.00207 -0.00046 -0.00054
O13 0.00370 -0.00273 0.00100
O14 -0.00054 0.00018 0.00055
O15 -0.00076 0.00031 0.00227
O16 0.00040 0.00051 0.00059
O17 0.00092 -0.00016 -0.00015
O18 0.00211 0.00266 -0.00163
O19 0.00093 -0.00110 0.00309
O20 -0.00068 -0.00139 0.00382
O21 0.00135 -0.00030 -0.00257
O22 0.00102 0.00012 0.00007
O23 -0.00025 0.00039 -0.00066
O24 0.00079 0.00071 0.00022
O25 0.05629 0.06649 -0.02859
O26 0.04843 0.04624 -0.02446
O27 -0.00091 -0.00058 0.00148
O28 -0.00304 -0.00282 -0.00138
O29 0.00030 0.00072 -0.00079
O30 -0.00040 0.00019 0.00042
O31 -0.00059 -0.00549 0.00044
O32 0.00021 0.00039 -0.00030
O33 -0.00070 0.00024 0.00027
O34 -0.00002 -0.00101 -0.00049
O35 -0.00118 0.00051 -0.00028
O36 0.00026 0.00002 -0.00102
K1 0.00008 -0.00068 -0.00035
K2 -0.00014 0.00053 -0.00025
K3 0.00423 -0.00030 -0.00434
K4 0.00386 0.00269 0.00168
Rb1 -0.00044 0.00008 -0.00017
Rb2 -0.00021 0.00037 -0.00007
Rb3 0.00034 -0.00005 0.00032
Rb4 0.00054 0.00016 -0.00026
Ta1 -0.00911 0.00565 -0.00638
Ta2 0.00720 0.00004 -0.01190
Ta3 0.00025 -0.00140 -0.00050
Ta4 -0.00115 -0.00028 -0.00044
Ta5 0.00086 -0.00012 -0.00164
Ta6 -0.00143 -0.00089 -0.00140
Ta7 0.00878 0.01082 0.00587
Ta8 -0.00113 -0.00016 0.00278
Ta9 -0.00660 0.00872 -0.00366
Ta10 -0.00014 0.00026 0.00226
Ta11 0.00307 0.00043 -0.00007
Ta12 0.00165 0.00146 0.00045
Au1 0.00808 -0.01210 -0.00242
Au2 0.00909 -0.00351 0.01335
Au3 -0.14481 -0.11296 0.05555
Au4 -0.00031 0.00000 -0.00011

Au3 moved by -0.01500 0.00000 0.00000; energy -211735.229564
O1 -0.00030 -0.00063 -0.00036
O2 -0.00001 0.00156 -0.00111
O3 -0.00288 0.00049 0.00312
O4 -0.00295 -0.00180 -0.00089
O5 -0.00262 -0.00349 0.00218
O6 -0.00048 0.00058 -0.00055
O7 -0.00058 -0.00021 0.00052
O8 -0.00204 0.00386 -0.00021
O9 -0.00108 -0.00015 -0.00050
O10 -0.00062 -0.00113 0.00105
O11 0.00017 -0.00010 -0.00048
O12 0.00016 -0.00007 0.00022
O13 -0.00576 0.00311 -0.00064
O14 -0.00022 0.00012 0.00014
O15 0.00322 -0.00009 -0.00251
O16 -0.00080 -0.00052 -0.00089
O17 0.00070 0.00034 -0.00085
O18 -0.00165 -0.00368 0.00195
O19 -0.00244 0.00252 -0.00313
O20 0.00046 0.00117 -0.00323
O21 0.00016 -0.00031 0.00041
O22 0.00140 0.00073 0.00045
O23 -0.00073 0.00065 -0.00088
O24 0.00058 0.00046 -0.00020
O25 -0.05487 -0.06302 0.02887
O26 -0.04798 -0.04860 0.02540
O27 0.00257 0.00035 -0.00172
O28 0.00286 0.00374 0.00154
O29 -0.00131 0.00029 -0.00085
O30 -0.00092 -0.00077 0.00103
O31 0.00155 0.00458 0.00118
O32 0.00109 0.00019 -0.00114
O33 -0.00098 -0.00002 0.00006
O34 0.00020 0.00002 0.00030
O35 0.00048 -0.00071 0.00065
O36 -0.00086 -0.00012 -0.00084
K1 -0.00001 -0.00074 0.00018
K2 0.00006 0.00089 0.00043
K3 -0.00397 0.00021 0.00494
K4 -0.00429 -0.00273 -0.00217
Rb1 -0.00025 0.00017 0.00029
Rb2 -0.00002 0.00016 -0.00052
Rb3 -0.00012 -0.00047 0.00027
Rb4 0.00014 -0.00041 0.00014
Ta1 0.00822 -0.00491 0.00236
Ta2 -0.01104 0.00226 0.00997
Ta3 0.00334 -0.00073 0.00263
Ta4 0.00127 0.00032 0.00094
Ta5 -0.00098 0.00010 0.00115
Ta6 -0.00371 -0.00169 0.00168
Ta7 -0.01190 -0.01013 -0.00652
Ta8 0.00233 -0.00060 0.00129
Ta9 0.00723 -0.01007 0.00277
Ta10 0.00305 -0.00092 -0.00177
Ta11 0.00206 0.00212 -0.00033
Ta12 -0.00240 0.00039 0.00015
Au1 -0.00787 0.01144 0.00212
Au2 -0.00825 0.00332 -0.01244
Au3 0.14340 0.11278 -0.05533
Au4 0.00014 -0.00009 -0.00029

Au3 moved by -0.00714 0.01319 0.00000; energy -211735.229333
O1 -0.00102 -0.00025 0.00137
O2 0.00146 -0.00259 0.00207
O3 0.00211 -0.00084 -0.00114
O4 0.00108 0.00120 0.00083
O5 -0.00359 0.00060 0.00073
O6 0.00077 -0.00059 -0.00026
O7 -0.00053 -0.00016 0.00113
O8 0.00295 0.00181 -0.00183
O9 -0.00145 -0.00017 0.00115
O10 0.00193 0.00304 0.00231
O11 0.00039 -0.00004 -0.00040
O12 -0.00653 -0.00001 -0.00072
O13 0.00081 -0.00280 0.00223
O14 -0.00043 0.00000 0.00072
O15 -0.00241 -0.00050 0.00398
O16 0.00044 0.00059 0.00080
O17 0.00122 -0.00034 0.00072
O18 -0.00149 0.00037 -0.00174
O19 0.00135 0.00209 -0.00040
O20 -0.00014 -0.00142 0.00312
O21 0.00112 -0.00023 -0.00389
O22 0.00051 -0.00052 0.00002
O23 -0.00053 0.00078 -0.00080
O24 0.00069 0.00107 0.00123
O25 0.01863 0.08293 -0.02840
O26 0.02905 0.08614 -0.02933
O27 -0.00181 -0.00162 0.00662
O28 -0.00565 -0.00734 -0.00312
O29 0.00005 0.00031 -0.00090
O30 -0.00071 0.00074 0.00084
O31 -0.00014 -0.00160 -0.00019
O32 -0.00056 0.00077 0.00056
O33 -0.00077 0.00068 -0.00028
O34 -0.00014 -0.00073 -0.00066
O35 -0.00136 0.00142 -0.00077
O36 0.00004 -0.00082 -0.00097
K1 -0.00003 -0.00078 -0.00003
K2 -0.00017 0.00055 -0.00068
K3 -0.00024 -0.00211 0.00133
K4 0.00179 0.00021 0.00125
Rb1 -0.00044 0.00016 -0.00028
Rb2 -0.00015 0.00102 0.00010
Rb3 0.00021 -0.00012 0.00018
Rb4 0.00053 0.00022 -0.00031
Ta1 -0.00427 0.01265 -0.00720
Ta2 0.00938 -0.00698 -0.01532
Ta3 -0.00002 -0.00028 -0.00135
Ta4 -0.00075 -0.00103 -0.00146
Ta5 0.00125 -0.00034 -0.00308
Ta6 0.00041 -0.00050 -0.00481
Ta7 0.01331 0.01448 0.01139
Ta8 -0.00018 0.00095 0.00444
Ta9 -0.00341 0.03002 -0.02187
Ta10 -0.00251 0.00329 0.00285
Ta11 0.00056 -0.00166 -0.00265
Ta12 0.00167 -0.00311 0.00332
Au1 -0.01299 0.00854 0.00490
Au2 -0.00830 -0.00250 -0.00676
Au3 -0.03106 -0.21499 0.08151
Au4 0.00005 0.00030 -0.00011

Au3 moved by 0.00714 -0.01319 0.00000; energy -211735.229324
O1 -0.00035 -0.00091 -0.00136
O2 -0.00047 0.00155 -0.00052
O3 -0.00370 0.00150 0.00338
O4 -0.00356 -0.00206 -0.00140
O5 0.00521 -0.00204 -0.00067
O6 -0.00058 0.00085 -0.00044
O7 -0.00108 -0.00003 -0.00011
O8 -0.00325 -0.00101 0.00158
O9 -0.00098 -0.00005 -0.00095
O10 -0.00155 -0.00307 -0.00201
O11 0.00038 -0.00027 -0.00029
O12 0.00873 -0.00051 0.00040
O13 -0.00284 0.00316 -0.00188
O14 -0.00033 0.00030 -0.00003
O15 0.00485 0.00071 -0.00421
O16 -0.00084 -0.00060 -0.00111
O17 0.00041 0.00052 -0.00172
O18 0.00181 -0.00144 0.00204
O19 -0.00288 -0.00072 0.00040
O20 -0.00006 0.00119 -0.00254
O21 0.00041 -0.00035 0.00176
O22 0.00192 0.00138 0.00050
O23 -0.00046 0.00026 -0.00075
O24 0.00067 0.00009 -0.00122
O25 -0.01529 -0.08019 0.02850
O26 -0.03142 -0.08941 0.03134
O27 0.00349 0.00141 -0.00692
O28 0.00548 0.00827 0.00328
O29 -0.00106 0.00068 -0.00070
O30 -0.00061 -0.00131 0.00062
O31 0.00111 0.00070 0.00182
O32 0.00187 -0.00018 -0.00202
O33 -0.00092 -0.00047 0.00063
O34 0.00030 -0.00028 0.00047
O35 0.00069 -0.00158 0.00114
O36 -0.00065 0.00070 -0.00089
K1 0.00010 -0.00064 -0.00015
K2 0.00010 0.00088 0.00086
K3 0.00057 0.00201 -0.00082
K4 -0.00214 -0.00018 -0.00172
Rb1 -0.00024 0.00008 0.00041
Rb2 -0.00008 -0.00049 -0.00069
Rb3 0.00001 -0.00041 0.00041
Rb4 0.00015 -0.00047 0.00019
Ta1 0.00331 -0.01187 0.00310
Ta2 -0.01321 0.00927 0.01344
Ta3 0.00361 -0.00185 0.00347
Ta4 0.00086 0.00105 0.00196
Ta5 -0.00137 0.00032 0.00259
Ta6 -0.00558 -0.00209 0.00512
Ta7 -0.01637 -0.01384 -0.01200
Ta8 0.00137 -0.00171 -0.00037
Ta9 0.00398 -0.03171 0.02133
Ta10 0.00543 -0.00392 -0.00239
Ta11 0.00463 0.00425 0.00226
Ta12 -0.00245 0.00498 -0.00270
Au1 0.01379 -0.00929 -0.00538
Au2 0.00885 0.00260 0.00719
Au3 0.03045 0.21664 -0.08191
Au4 -0.00023 -0.00041 -0.00030

Au3 moved by -0.00004 -0.00355 0.01457; energy -211735.229136
O1 -0.00052 -0.00090 -0.00160
O2 -0.00031 0.00178 -0.00068
O3 -0.00390 0.00113 0.00440
O4 -0.00386 -0.00174 -0.00132
O5 0.00014 -0.00327 0.00158
O6 -0.00026 0.00043 -0.00076
O7 -0.00142 0.00019 -0.00034
O8 -0.00320 0.00239 0.00070
O9 -0.00050 0.00005 -0.00164
O10 0.00007 -0.00128 0.00220
O11 0.00043 -0.00059 -0.00057
O12 0.00621 -0.00008 0.00099
O13 -0.00343 0.00392 0.00031
O14 -0.00050 0.00047 -0.00019
O15 0.00451 0.00003 -0.00382
O16 -0.00104 -0.00073 -0.00128
O17 0.00021 0.00036 -0.00194
O18 0.00284 -0.00098 0.00257
O19 -0.00324 -0.00208 0.00127
O20 0.00014 0.00033 0.00005
O21 -0.00025 0.00022 0.00219
O22 0.00128 0.00049 0.00000
O23 -0.00054 0.00029 -0.00116
O24 0.00054 0.00025 -0.00157
O25 -0.03300 -0.07824 0.06149
O26 -0.04580 -0.07947 0.06056
O27 0.00350 0.00050 -0.00439
O28 0.00830 0.01286 0.00385
O29 -0.00114 0.00001 -0.00064
O30 -0.00097 -0.00083 0.00009
O31 0.00238 0.00506 0.00226
O32 0.00153 0.00013 -0.00188
O33 -0.00171 -0.00013 0.00133
O34 0.00059 0.00031 0.00093
O35 0.00068 -0.00128 0.00135
O36 -0.00072 0.00013 -0.00095
K1 -0.00003 -0.00060 0.00007
K2 0.00003 0.00074 0.00096
K3 -0.00521 0.00081 0.00471
K4 -0.00077 0.00065 -0.00203
Rb1 -0.00032 0.00005 0.00057
Rb2 0.00004 -0.00029 -0.00088
Rb3 0.00008 -0.00032 0.00070
Rb4 0.00022 -0.00029 0.00027
Ta1 0.00439 -0.01200 0.00312
Ta2 -0.01725 0.00240 0.01307
Ta3 0.00355 -0.00158 0.00425
Ta4 0.00056 0.00169 0.00443
Ta5 -0.00085 -0.00007 0.00291
Ta6 -0.00444 -0.00171 0.00497
Ta7 -0.01733 -0.01350 -0.01622
Ta8 0.00185 -0.00011 0.00192
Ta9 0.00469 -0.03535 0.01348
Ta10 0.00429 -0.00223 -0.00314
Ta11 0.00612 0.00312 0.00259
Ta12 -0.00199 0.00282 -0.00373
Au1 0.00282 0.00136 -0.00303
Au2 0.01162 0.00196 0.00748
Au3 0.08089 0.19271 -0.15996
Au4 -0.00001 0.00001 0.00012

Au3 moved by 0.00004 0.00355 -0.01457; energy -211735.229135
O1 -0.00085 -0.00027 0.00162
O2 0.00129 -0.00280 0.00220
O3 0.00231 -0.00051 -0.00216
O4 0.00138 0.00090 0.00073
O5 0.00149 0.00186 -0.00149
O6 0.00046 -0.00018 0.00007
O7 -0.00019 -0.00038 0.00136
O8 0.00291 -0.00138 -0.00102
O9 -0.00193 -0.00027 0.00184
O10 0.00030 0.00117 -0.00220
O11 0.00033 0.00029 -0.00011
O12 -0.00395 -0.00042 -0.00131
O13 0.00140 -0.00354 0.00006
O14 -0.00026 -0.00016 0.00089
O15 -0.00206 0.00020 0.00360
O16 0.00064 0.00073 0.00099
O17 0.00141 -0.00018 0.00095
O18 -0.00251 -0.00009 -0.00224
O19 0.00172 0.00338 -0.00120
O20 -0.00036 -0.00058 0.00055
O21 0.00177 -0.00084 -0.00434
O22 0.00115 0.00036 0.00052
O23 -0.00045 0.00075 -0.00039
O24 0.00082 0.00091 0.00159
O25 0.03650 0.08318 -0.06072
O26 0.04357 0.07406 -0.05952
O27 -0.00184 -0.00070 0.00415
O28 -0.00846 -0.01188 -0.00368
O29 0.00013 0.00101 -0.00099
O30 -0.00035 0.00024 0.00142
O31 -0.00139 -0.00595 -0.00064
O32 -0.00022 0.00045 0.00044
O33 0.00005 0.00033 -0.00100
O34 -0.00042 -0.00131 -0.00112
O35 -0.00136 0.00110 -0.00100
O36 0.00013 -0.00024 -0.00090
K1 0.00011 -0.00083 -0.00024
K2 -0.00010 0.00068 -0.00080
K3 0.00541 -0.00089 -0.00412
K4 0.00038 -0.00063 0.00158
Rb1 -0.00037 0.00020 -0.00044
Rb2 -0.00026 0.00082 0.00028
Rb3 0.00014 -0.00020 -0.00010
Rb4 0.00046 0.00003 -0.00039
Ta1 -0.00536 0.01282 -0.00711
Ta2 0.01360 -0.00011 -0.01496
Ta3 0.00004 -0.00055 -0.00214
Ta4 -0.00039 -0.00166 -0.00399
Ta5 0.00073 0.00004 -0.00342
Ta6 -0.00071 -0.00086 -0.00470
Ta7 0.01419 0.01404 0.01552
Ta8 -0.00069 -0.00066 0.00216
Ta9 -0.00409 0.03349 -0.01417
Ta10 -0.00135 0.00157 0.00362
Ta11 -0.00100 -0.00049 -0.00300
Ta12 0.00118 -0.00097 0.00432
Au1 -0.00318 -0.00131 0.00285
Au2 -0.01060 -0.00195 -0.00688
Au3 -0.08113 -0.19172 0.15969
Au4 -0.00017 -0.00010 -0.00052
```

The force constants are Φ(iα, jβ) = −ΔF(jβ)/Δu(iα), with the forces at rest taken off. In the first cell the force on O1 changes by -0.20870 eV/Å along its shift, so its spring that way is 0.20870/0.015 = 13.913 eV/Å² from this one sense. The two senses are averaged, and symmetry supplies the other atoms.

An exact Φ is symmetric, and each row sums to zero over the atoms, since moving the whole crystal costs nothing. The raw one is asymmetric by 0.00099 eV/Å² in root mean square and 0.02 at most, and its sums miss zero by up to 0.00068. Both faults were taken out. That repair, weighted by the masses and applied to a mode's eigenvector, measures the mode's noise, which is taken as no less than the root-mean-square asymmetry divided by the mode's mean mass, weighted by the squared displacements. For the lowest mode its size is 7.27e-05 eV/Å²/amu, which is worth 521.47 × √7.27e-05 = 4.4 cm⁻¹. A mode whose frequency is under its own noise can't be told from zero.

Each site's own block of Φ gives the springs that hold it when all other atoms stand still, and the frequencies at which it would rattle alone:

| Site | Atoms | Principal springs (eV/Å²) | Lone frequencies (cm⁻¹) |
| --- | --- | --- | --- |
| O1 | 2 | 8.48 14.51 16.61 | 380 497 531 |
| O2 | 2 | 3.17 3.46 38.20 | 232 242 806 |
| O3 | 2 | 4.04 4.62 37.57 | 262 280 799 |
| O4 | 2 | 4.21 4.80 36.04 | 268 286 783 |
| O5 | 2 | 5.80 14.37 19.62 | 314 494 577 |
| O6 | 2 | 4.88 15.91 25.30 | 288 520 656 |
| O7 | 2 | 6.19 17.34 24.31 | 324 543 643 |
| O8 | 2 | 6.47 14.65 19.77 | 332 499 580 |
| O9 | 2 | 4.92 6.31 37.05 | 289 327 794 |
| O10 | 2 | 4.13 5.02 37.54 | 265 292 799 |
| O11 | 2 | 2.77 3.93 40.09 | 217 258 825 |
| O12 | 2 | 13.18 13.64 14.37 | 473 482 494 |
| O25 | 2 | 9.38 12.70 23.06 | 399 465 626 |
| O26 | 2 | 5.03 8.26 35.87 | 292 375 781 |
| O27 | 2 | 4.29 5.34 30.99 | 270 301 726 |
| O28 | 2 | 4.33 4.87 30.66 | 271 288 722 |
| O29 | 2 | 4.38 16.45 24.42 | 273 529 644 |
| O30 | 2 | 4.86 16.48 20.22 | 287 529 586 |
| K1 | 2 | 1.62 2.02 4.71 | 106 118 181 |
| K3 | 2 | 2.32 3.63 3.91 | 127 159 165 |
| Rb1 | 2 | 1.13 1.82 5.44 | 60 76 132 |
| Rb2 | 2 | 1.28 3.52 4.61 | 64 106 121 |
| Ta1 | 2 | 29.07 31.46 49.62 | 209 217 273 |
| Ta2 | 2 | 30.45 33.75 38.78 | 214 225 241 |
| Ta4 | 2 | 29.45 31.98 51.75 | 210 219 279 |
| Ta6 | 2 | 26.95 31.57 33.65 | 201 218 225 |
| Ta7 | 2 | 28.60 31.51 37.64 | 207 218 238 |
| Ta9 | 2 | 24.38 29.78 39.38 | 191 212 243 |
| Au1 | 2 | 5.31 5.98 21.29 | 86 91 171 |
| Au3 | 2 | 4.67 5.90 28.43 | 80 90 198 |

#### The modes

Dividing Φ by the square roots of the two masses gives the dynamical matrix, whose eigenvalues are the squared frequencies. Three are the crystal's rigid translations, which leaves 177 optical modes. The matrix was first split by the point group's representations, so that each mode has a label however close two frequencies lie. By symmetry the optical modes are 90Ag, allowed in Raman spectra alone; 87Au, allowed in infrared spectra alone.

For the highest mode the eigenvalue is 3.3287 eV/Å²/amu, and 521.47 × √3.3287 = 951.4 cm⁻¹. These are transverse frequencies, without the field of a long polar wave. The number of atoms that take part is the inverse of the sum of the squares of their shares of the kinetic energy.

| Mode | cm⁻¹ | THz | Symmetry | Allowed in | Atoms taking part | Kinetic energy and motion |
| --- | --- | --- | --- | --- | --- | --- |
| 1 | 39.1 | 1.17 | Au | infrared | 15.4 | Ta 35%, Rb 31%, O 16% |
| 2 | 41.6 | 1.25 | Ag | Raman | 6.3 | Rb 68%, Ta 18% |
| 3 | 43.5 | 1.31 | Ag | Raman | 13.5 | Au 30%, Rb 28%, Ta 27% |
| 4 | 44.9 | 1.35 | Au | infrared | 6.6 | Rb 57%, Ta 19% |
| 5 | 47.9 | 1.44 | Ag | Raman | 18.1 | Ta 48%, Rb 28%, O 18% |
| 6 | 50.8 | 1.52 | Ag | Raman | 10.1 | Rb 51%, Ta 30% |
| 7 | 51.8 | 1.55 | Au | infrared | 19.8 | Ta 44%, Au 23%, Rb 22% |
| 8 | 57.9 | 1.74 | Au | infrared | 5.8 | Rb 66%, Ta 21% |
| 9 | 60.8 | 1.82 | Ag | Raman | 12.5 | Ta 45%, Rb 37% |
| 10 | 63.3 | 1.90 | Ag | Raman | 14.8 | Au 37%, Ta 36% |
| 11 | 67.8 | 2.03 | Au | infrared | 4.5 | Rb 75% |
| 12 | 69.9 | 2.10 | Au | infrared | 20.0 | Ta 44%, Au 33% |
| 13 | 70.8 | 2.12 | Ag | Raman | 12.9 | Au 34%, Ta 30%, Rb 24% |
| 14 | 72.9 | 2.19 | Ag | Raman | 10.3 | Au 49%, Ta 31% |
| 15 | 73.7 | 2.21 | Au | infrared | 9.5 | Au 57%, Ta 26% |
| 16 | 75.2 | 2.25 | Au | infrared | 6.7 | Au 59%, Ta 32% |
| 17 | 76.1 | 2.28 | Ag | Raman | 20.6 | Ta 57%, Au 17% |
| 18 | 81.3 | 2.44 | Ag | Raman | 6.0 | Au 71% |
| 19 | 82.4 | 2.47 | Au | infrared | 18.2 | Ta 43%, Au 34% |
| 20 | 83.2 | 2.49 | Au | infrared | 20.2 | Ta 48%, Au 19% |
| 21 | 84.0 | 2.52 | Ag | Raman | 8.5 | Rb 51%, Au 19%, Ta 19% |
| 22 | 84.9 | 2.54 | Ag | Raman | 19.8 | Ta 38%, Rb 28%, Au 22% |
| 23 | 91.3 | 2.74 | Au | infrared | 9.1 | Rb 48%, Ta 19% |
| 24 | 92.1 | 2.76 | Ag | Raman | 14.6 | Ta 38%, Au 29%, K 19% |
| 25 | 96.0 | 2.88 | Ag | Raman | 13.0 | Rb 48%, Ta 27%, O 15% |
| 26 | 97.4 | 2.92 | Au | infrared | 4.4 | K 69% |
| 27 | 98.3 | 2.95 | Ag | Raman | 14.5 | K 33%, Au 22%, Ta 20% |
| 28 | 99.8 | 2.99 | Au | infrared | 8.9 | Au 65% |
| 29 | 100.6 | 3.02 | Ag | Raman | 10.5 | K 34%, Au 23%, Ta 21% |
| 30 | 101.0 | 3.03 | Au | infrared | 19.3 | Ta 41%, Rb 22%, K 21% |
| 31 | 104.3 | 3.13 | Ag | Raman | 18.2 | Ta 40%, K 29%, Au 17% |
| 32 | 106.5 | 3.19 | Au | infrared | 13.8 | K 36%, Ta 23%, Rb 18% |
| 33 | 107.4 | 3.22 | Ag | Raman | 7.5 | Au 62% |
| 34 | 108.7 | 3.26 | Au | infrared | 18.8 | Ta 43%, Rb 24% |
| 35 | 110.7 | 3.32 | Ag | Raman | 11.9 | K 44%, Ta 29% |
| 36 | 114.1 | 3.42 | Ag | Raman | 14.3 | K 35%, Ta 25%, Rb 20% |
| 37 | 114.5 | 3.43 | Au | infrared | 8.1 | K 49%, Rb 19%, Ta 15% |
| 38 | 118.8 | 3.56 | Ag | Raman | 17.5 | Ta 60%, O 18% |
| 39 | 119.2 | 3.57 | Au | infrared | 17.0 | Au 40%, Ta 29% |
| 40 | 123.7 | 3.71 | Au | infrared | 29.0 | O 33%, Ta 29%, Au 16% |
| 41 | 123.8 | 3.71 | Ag | Raman | 19.5 | K 31%, Ta 31%, O 17% |
| 42 | 125.3 | 3.76 | Ag | Raman | 27.6 | Ta 27%, O 26%, Au 17% |
| 43 | 126.5 | 3.79 | Au | infrared | 10.0 | Rb 42%, Ta 23%, K 18% |
| 44 | 132.0 | 3.96 | Au | infrared | 34.0 | O 36%, Ta 31% |
| 45 | 132.1 | 3.96 | Ag | Raman | 20.1 | Ta 54%, O 30% |
| 46 | 136.9 | 4.10 | Au | infrared | 20.7 | Ta 40%, K 27%, O 20% |
| 47 | 139.7 | 4.19 | Ag | Raman | 26.1 | O 36%, Rb 25%, Ta 23% |
| 48 | 142.0 | 4.26 | Ag | Raman | 21.9 | O 49%, K 25% |
| 49 | 144.8 | 4.34 | Au | infrared | 7.1 | K 54%, O 24% |
| 50 | 147.5 | 4.42 | Au | infrared | 17.1 | O 35%, K 33%, Ta 24% |
| 51 | 148.0 | 4.44 | Ag | Raman | 33.4 | Ta 45%, O 39% |
| 52 | 154.1 | 4.62 | Ag | Raman | 13.7 | Ta 44%, K 36%, O 16% |
| 53 | 159.4 | 4.78 | Ag | Raman | 16.8 | O 54%, K 26%, Ta 16% |
| 54 | 160.8 | 4.82 | Au | infrared | 17.0 | Ta 58%, O 26% |
| 55 | 164.4 | 4.93 | Ag | Raman | 22.2 | Ta 48%, O 22%, K 18% |
| 56 | 165.5 | 4.96 | Au | infrared | 32.4 | O 38%, Ta 35% |
| 57 | 169.6 | 5.08 | Au | infrared | 20.3 | Ta 33%, K 33%, O 23% |
| 58 | 169.7 | 5.09 | Ag | Raman | 25.5 | Ta 42%, O 25%, K 22% |
| 59 | 171.8 | 5.15 | Au | infrared | 21.2 | Ta 48%, O 32% |
| 60 | 174.1 | 5.22 | Ag | Raman | 13.7 | Ta 37%, K 35%, O 20% |
| 61 | 175.2 | 5.25 | Au | infrared | 23.2 | Ta 46%, O 43% |
| 62 | 178.7 | 5.36 | Ag | Raman | 27.2 | Ta 46%, O 36% |
| 63 | 180.6 | 5.42 | Au | infrared | 17.2 | Ta 37%, K 34%, O 27% |
| 64 | 184.6 | 5.53 | Au | infrared | 24.1 | Ta 45%, O 34% |
| 65 | 188.4 | 5.65 | Ag | Raman | 24.9 | O 44%, Ta 41% |
| 66 | 190.3 | 5.70 | Au | infrared | 14.8 | O 52%, Ta 33% |
| 67 | 194.9 | 5.84 | Ag | Raman | 14.3 | O 36%, Ta 32%, K 30% |
| 68 | 200.5 | 6.01 | Au | infrared | 16.6 | Ta 49%, O 25%, K 22% |
| 69 | 201.2 | 6.03 | Ag | Raman | 25.9 | O 48%, Ta 38% |
| 70 | 202.5 | 6.07 | Ag | Raman | 21.6 | O 40%, Ta 36%, K 21% |
| 71 | 202.7 | 6.08 | Au | infrared | 29.7 | Ta 46%, O 45% |
| 72 | 211.2 | 6.33 | Ag | Raman | 27.0 | O 58%, Ta 36% |
| 73 | 214.0 | 6.42 | Au | infrared | 27.5 | O 53%, Ta 43% |
| 74 | 219.2 | 6.57 | Au | infrared | 26.1 | O 68%, Ta 30% |
| 75 | 219.3 | 6.58 | Ag | Raman | 21.5 | O 77%, Ta 17% |
| 76 | 223.5 | 6.70 | Au | infrared | 23.2 | O 66%, Ta 31% |
| 77 | 224.8 | 6.74 | Ag | Raman | 27.7 | O 61%, Ta 36% |
| 78 | 226.7 | 6.80 | Au | infrared | 22.7 | O 59%, Ta 40% |
| 79 | 229.0 | 6.86 | Ag | Raman | 23.0 | Ta 53%, O 44% |
| 80 | 231.3 | 6.93 | Ag | Raman | 21.1 | Ta 52%, O 47% |
| 81 | 233.7 | 7.01 | Au | infrared | 25.2 | O 69%, Ta 28% |
| 82 | 237.3 | 7.11 | Ag | Raman | 33.7 | O 58%, Ta 38% |
| 83 | 237.6 | 7.12 | Au | infrared | 14.6 | O 85% |
| 84 | 245.3 | 7.35 | Au | infrared | 19.7 | O 51%, Ta 47% |
| 85 | 246.7 | 7.40 | Ag | Raman | 22.3 | O 71%, Ta 26% |
| 86 | 252.2 | 7.56 | Ag | Raman | 22.7 | O 66%, Ta 31% |
| 87 | 253.2 | 7.59 | Au | infrared | 28.1 | O 64%, Ta 34% |
| 88 | 257.2 | 7.71 | Au | infrared | 13.9 | O 73%, Ta 25% |
| 89 | 261.4 | 7.84 | Au | infrared | 34.0 | O 68%, Ta 28% |
| 90 | 265.7 | 7.97 | Ag | Raman | 23.4 | O 65%, Ta 32% |
| 91 | 267.9 | 8.03 | Ag | Raman | 20.6 | O 77%, Ta 21% |
| 92 | 269.4 | 8.08 | Au | infrared | 20.0 | O 88% |
| 93 | 270.8 | 8.12 | Ag | Raman | 20.3 | O 83%, Ta 16% |
| 94 | 276.2 | 8.28 | Au | infrared | 17.7 | O 90% |
| 95 | 281.1 | 8.43 | Au | infrared | 22.5 | O 88% |
| 96 | 287.1 | 8.61 | Au | infrared | 25.4 | O 91% |
| 97 | 288.2 | 8.64 | Ag | Raman | 17.8 | O 95% |
| 98 | 293.2 | 8.79 | Ag | Raman | 15.9 | O 84% |
| 99 | 299.6 | 8.98 | Au | infrared | 25.5 | O 90% |
| 100 | 299.9 | 8.99 | Ag | Raman | 25.4 | O 91% |
| 101 | 304.3 | 9.12 | Ag | Raman | 23.0 | O 88% |
| 102 | 305.2 | 9.15 | Au | infrared | 26.5 | O 91% |
| 103 | 313.0 | 9.38 | Ag | Raman | 31.0 | O 82%, Ta 17% |
| 104 | 315.4 | 9.45 | Au | infrared | 18.5 | O 92% |
| 105 | 323.8 | 9.71 | Ag | Raman | 19.3 | O 88% |
| 106 | 326.1 | 9.78 | Ag | Raman | 20.2 | O 90% |
| 107 | 327.7 | 9.82 | Au | infrared | 13.5 | O 90% |
| 108 | 340.9 | 10.22 | Au | infrared | 22.0 | O 92% |
| 109 | 346.0 | 10.37 | Ag | Raman | 19.6 | O 80%, Ta 17% |
| 110 | 350.6 | 10.51 | Au | infrared | 19.7 | O 86% |
| 111 | 353.3 | 10.59 | Ag | Raman | 16.8 | O 96% |
| 112 | 355.8 | 10.67 | Au | infrared | 24.2 | O 94% |
| 113 | 362.2 | 10.86 | Ag | Raman | 20.9 | O 95% |
| 114 | 371.2 | 11.13 | Au | infrared | 17.6 | O 94% |
| 115 | 371.8 | 11.15 | Ag | Raman | 10.7 | O 95% |
| 116 | 380.1 | 11.39 | Ag | Raman | 15.3 | O 92% |
| 117 | 387.7 | 11.62 | Au | infrared | 5.8 | O 91% |
| 118 | 396.0 | 11.87 | Au | infrared | 15.8 | O 91% |
| 119 | 402.1 | 12.05 | Ag | Raman | 18.6 | O 95% |
| 120 | 407.3 | 12.21 | Au | infrared | 6.2 | O 88% |
| 121 | 418.1 | 12.53 | Ag | Raman | 9.1 | O 92% |
| 122 | 418.5 | 12.55 | Ag | Raman | 18.2 | O 95% |
| 123 | 429.8 | 12.89 | Au | infrared | 7.4 | O 97% |
| 124 | 434.2 | 13.02 | Au | infrared | 12.3 | O 98%; stretches Ta–O |
| 125 | 441.7 | 13.24 | Au | infrared | 12.6 | O 94%; stretches Ta–O |
| 126 | 442.3 | 13.26 | Ag | Raman | 9.9 | O 96%; stretches Ta–O |
| 127 | 453.1 | 13.58 | Ag | Raman | 5.4 | O 97%; stretches Ta–O |
| 128 | 457.4 | 13.71 | Au | infrared | 7.8 | O 99%; stretches Ta–O |
| 129 | 461.2 | 13.83 | Ag | Raman | 5.9 | O 95%; stretches Ta–O |
| 130 | 464.7 | 13.93 | Au | infrared | 12.9 | O 94%; stretches Ta–O |
| 131 | 475.2 | 14.24 | Au | infrared | 10.9 | O 93%; stretches Ta–O |
| 132 | 479.4 | 14.37 | Ag | Raman | 9.4 | O 96%; stretches Ta–O |
| 133 | 480.0 | 14.39 | Ag | Raman | 12.4 | O 96%; stretches Ta–O |
| 134 | 486.1 | 14.57 | Au | infrared | 10.0 | O 94%; stretches Ta–O |
| 135 | 489.7 | 14.68 | Ag | Raman | 6.3 | O 96%; stretches Ta–O |
| 136 | 493.6 | 14.80 | Au | infrared | 14.2 | O 95%; stretches Ta–O |
| 137 | 496.5 | 14.88 | Ag | Raman | 10.2 | O 97%; stretches Ta–O |
| 138 | 527.9 | 15.83 | Ag | Raman | 9.6 | O 94%; stretches Ta–O |
| 139 | 529.2 | 15.86 | Au | infrared | 8.1 | O 96%; stretches Ta–O |
| 140 | 534.5 | 16.03 | Au | infrared | 6.6 | O 97%; stretches Ta–O |
| 141 | 537.6 | 16.12 | Ag | Raman | 8.0 | O 97%; stretches Ta–O |
| 142 | 546.2 | 16.38 | Au | infrared | 15.0 | O 93%; stretches Ta–O |
| 143 | 551.5 | 16.53 | Ag | Raman | 8.2 | O 96%; stretches Ta–O |
| 144 | 569.6 | 17.08 | Au | infrared | 5.5 | O 97%; stretches Ta–O |
| 145 | 579.7 | 17.38 | Au | infrared | 6.8 | O 96%; stretches Ta–O |
| 146 | 581.6 | 17.44 | Ag | Raman | 14.2 | O 96%; stretches Ta–O |
| 147 | 586.4 | 17.58 | Ag | Raman | 9.5 | O 95%; stretches Ta–O |
| 148 | 587.7 | 17.62 | Au | infrared | 9.9 | O 96%; stretches Ta–O |
| 149 | 598.8 | 17.95 | Ag | Raman | 6.2 | O 99%; stretches Ta–O |
| 150 | 598.8 | 17.95 | Au | infrared | 7.4 | O 97%; stretches Ta–O |
| 151 | 601.7 | 18.04 | Au | infrared | 6.5 | O 98%; stretches Ta–O |
| 152 | 602.1 | 18.05 | Ag | Raman | 9.8 | O 96%; stretches Ta–O |
| 153 | 611.0 | 18.32 | Ag | Raman | 17.2 | O 98%; stretches Ta–O |
| 154 | 620.7 | 18.61 | Ag | Raman | 13.5 | O 98%; stretches Ta–O |
| 155 | 628.3 | 18.84 | Au | infrared | 8.7 | O 97%; stretches Ta–O |
| 156 | 640.2 | 19.19 | Au | infrared | 12.4 | O 98%; stretches Ta–O |
| 157 | 644.3 | 19.31 | Ag | Raman | 15.2 | O 97%; stretches Ta–O |
| 158 | 658.5 | 19.74 | Au | infrared | 6.1 | O 98%; stretches Ta–O |
| 159 | 663.7 | 19.90 | Ag | Raman | 9.2 | O 97%; stretches Ta–O |
| 160 | 682.1 | 20.45 | Au | infrared | 16.8 | O 97%; stretches Ta–O |
| 161 | 698.9 | 20.95 | Ag | Raman | 4.8 | O 97%; stretches Ta–O |
| 162 | 714.4 | 21.42 | Ag | Raman | 14.1 | O 96%; stretches Ta–O |
| 163 | 755.9 | 22.66 | Ag | Raman | 11.3 | O 95%; stretches Ta–O |
| 164 | 765.7 | 22.95 | Au | infrared | 15.4 | O 94%; stretches Ta–O |
| 165 | 805.5 | 24.15 | Au | infrared | 6.7 | O 92%; stretches Ta–O |
| 166 | 813.0 | 24.37 | Au | infrared | 7.2 | O 95%; stretches Ta–O |
| 167 | 821.5 | 24.63 | Ag | Raman | 7.5 | O 94%; stretches Ta–O |
| 168 | 850.2 | 25.49 | Au | infrared | 13.6 | O 99%; stretches Ta–O |
| 169 | 855.8 | 25.66 | Ag | Raman | 9.8 | O 95%; stretches Ta–O |
| 170 | 859.4 | 25.76 | Ag | Raman | 13.8 | O 96%; stretches Ta–O |
| 171 | 860.4 | 25.80 | Au | infrared | 16.0 | O 99%; stretches Ta–O |
| 172 | 872.2 | 26.15 | Ag | Raman | 11.5 | O 98%; stretches Ta–O |
| 173 | 884.4 | 26.51 | Au | infrared | 15.5 | O 98%; stretches Ta–O |
| 174 | 912.2 | 27.35 | Au | infrared | 7.6 | O 97%; stretches Ta–O |
| 175 | 927.1 | 27.79 | Ag | Raman | 11.7 | O 99%; stretches Ta–O |
| 176 | 941.9 | 28.24 | Au | infrared | 9.0 | O 98%; stretches Ta–O |
| 177 | 951.4 | 28.52 | Ag | Raman | 9.3 | O 98%; stretches Ta–O |

The eigenvectors of the lowest and highest modes follow, weighted by mass and of unit length, with one partner of any degenerate set:

| Atom | 39 cm⁻¹ (Au) | 42 cm⁻¹ (Ag) | 44 cm⁻¹ (Ag) | 942 cm⁻¹ (Au) | 951 cm⁻¹ (Ag) |
| --- | --- | --- | --- | --- | --- |
| O1 | 0.013 -0.070 0.027 | 0.006 -0.007 0.020 | 0.003 0.005 0.003 | -0.002 0.014 0.055 | 0.001 -0.027 0.004 |
| O2 | -0.062 -0.084 -0.095 | 0.046 0.063 0.044 | 0.057 -0.008 -0.032 | -0.074 0.211 -0.156 | 0.029 -0.088 0.070 |
| O3 | -0.005 0.036 -0.042 | -0.013 0.014 -0.009 | 0.014 0.001 -0.033 | -0.265 0.012 0.352 | 0.032 -0.004 -0.040 |
| O4 | 0.026 -0.085 0.036 | 0.022 0.047 -0.038 | 0.028 -0.012 -0.031 | -0.192 -0.216 -0.130 | 0.142 0.159 0.097 |
| O5 | 0.011 0.019 0.015 | -0.015 0.006 -0.005 | 0.052 -0.013 0.010 | -0.011 -0.036 0.007 | -0.014 0.031 -0.023 |
| O6 | 0.011 -0.012 -0.027 | -0.021 -0.048 -0.011 | -0.054 0.015 -0.010 | 0.080 -0.056 -0.044 | -0.015 0.045 -0.030 |
| O7 | 0.035 -0.061 0.015 | -0.002 0.003 0.005 | -0.011 -0.004 0.031 | 0.031 -0.021 0.025 | 0.057 0.027 0.057 |
| O8 | -0.009 0.039 -0.007 | -0.018 0.003 -0.011 | 0.011 0.015 -0.015 | 0.003 -0.047 0.033 | -0.008 0.003 0.010 |
| O9 | 0.015 -0.024 0.006 | 0.001 0.002 -0.020 | -0.013 0.045 -0.006 | 0.066 0.006 -0.076 | 0.245 0.037 -0.289 |
| O10 | 0.008 -0.009 0.007 | -0.019 0.042 -0.025 | 0.004 -0.016 0.012 | -0.071 -0.081 -0.049 | 0.241 0.252 0.183 |
| O11 | 0.084 -0.008 0.009 | 0.070 0.026 -0.026 | 0.015 0.014 -0.044 | -0.001 0.007 -0.004 | 0.100 -0.232 0.052 |
| O12 | 0.004 0.019 -0.013 | -0.003 -0.001 0.009 | 0.000 -0.018 0.020 | 0.033 -0.019 -0.021 | -0.025 -0.022 -0.034 |
| O13 | 0.004 0.019 -0.013 | 0.003 0.001 -0.009 | 0.000 0.018 -0.020 | 0.033 -0.019 -0.021 | 0.025 0.022 0.034 |
| O14 | 0.084 -0.008 0.009 | -0.070 -0.026 0.026 | -0.015 -0.014 0.044 | -0.001 0.007 -0.004 | -0.100 0.232 -0.052 |
| O15 | 0.015 -0.024 0.006 | -0.001 -0.002 0.020 | 0.013 -0.045 0.006 | 0.066 0.006 -0.076 | -0.245 -0.037 0.289 |
| O16 | 0.008 -0.009 0.007 | 0.019 -0.042 0.025 | -0.004 0.016 -0.012 | -0.071 -0.081 -0.049 | -0.241 -0.252 -0.183 |
| O17 | 0.035 -0.061 0.015 | 0.002 -0.003 -0.005 | 0.011 0.004 -0.031 | 0.031 -0.021 0.025 | -0.057 -0.027 -0.057 |
| O18 | -0.009 0.039 -0.007 | 0.018 -0.003 0.011 | -0.011 -0.015 0.015 | 0.003 -0.047 0.033 | 0.008 -0.003 -0.010 |
| O19 | 0.011 0.019 0.015 | 0.015 -0.006 0.005 | -0.052 0.013 -0.010 | -0.011 -0.036 0.007 | 0.014 -0.031 0.023 |
| O20 | 0.011 -0.012 -0.027 | 0.021 0.048 0.011 | 0.054 -0.015 0.010 | 0.080 -0.056 -0.044 | 0.015 -0.045 0.030 |
| O21 | -0.005 0.036 -0.042 | 0.013 -0.014 0.009 | -0.014 -0.001 0.033 | -0.265 0.012 0.352 | -0.032 0.004 0.040 |
| O22 | 0.026 -0.085 0.036 | -0.022 -0.047 0.038 | -0.028 0.012 0.031 | -0.192 -0.216 -0.130 | -0.142 -0.159 -0.097 |
| O23 | -0.062 -0.084 -0.095 | -0.046 -0.063 -0.044 | -0.057 0.008 0.032 | -0.074 0.211 -0.156 | -0.029 0.088 -0.070 |
| O24 | 0.013 -0.070 0.027 | -0.006 0.007 -0.020 | -0.003 -0.005 -0.003 | -0.002 0.014 0.055 | -0.001 0.027 -0.004 |
| O25 | 0.008 0.017 -0.013 | -0.004 0.018 0.007 | 0.000 -0.035 0.001 | -0.011 -0.066 0.021 | 0.017 0.004 -0.041 |
| O26 | 0.009 0.060 0.066 | 0.002 0.026 0.030 | -0.031 -0.063 -0.079 | 0.011 -0.085 0.060 | 0.007 -0.019 0.013 |
| O27 | 0.008 -0.037 0.028 | -0.021 -0.006 0.004 | -0.028 0.001 -0.034 | 0.067 -0.001 -0.085 | 0.094 0.000 -0.124 |
| O28 | -0.010 0.058 -0.037 | 0.013 0.007 0.013 | -0.004 -0.046 0.002 | 0.123 0.131 0.074 | 0.005 0.004 0.002 |
| O29 | -0.018 0.016 -0.051 | -0.014 -0.010 -0.036 | 0.005 0.028 -0.013 | 0.053 0.030 0.037 | 0.029 0.006 0.023 |
| O30 | 0.020 -0.069 0.023 | 0.023 0.013 -0.006 | -0.006 -0.016 -0.011 | -0.015 0.024 0.001 | -0.057 0.002 0.053 |
| O31 | -0.018 0.016 -0.051 | 0.014 0.010 0.036 | -0.005 -0.028 0.013 | 0.053 0.030 0.037 | -0.029 -0.006 -0.023 |
| O32 | 0.020 -0.069 0.023 | -0.023 -0.013 0.006 | 0.006 0.016 0.011 | -0.015 0.024 0.001 | 0.057 -0.002 -0.053 |
| O33 | 0.008 -0.037 0.028 | 0.021 0.006 -0.004 | 0.028 -0.001 0.034 | 0.067 -0.001 -0.085 | -0.094 0.000 0.124 |
| O34 | -0.010 0.058 -0.037 | -0.013 -0.007 -0.013 | 0.004 0.046 -0.002 | 0.123 0.131 0.074 | -0.005 -0.004 -0.002 |
| O35 | 0.009 0.060 0.066 | -0.002 -0.026 -0.030 | 0.031 0.063 0.079 | 0.011 -0.085 0.060 | -0.007 0.019 -0.013 |
| O36 | 0.008 0.017 -0.013 | 0.004 -0.018 -0.007 | 0.000 0.035 -0.001 | -0.011 -0.066 0.021 | -0.017 -0.004 0.041 |
| K1 | -0.069 -0.062 0.017 | -0.100 0.029 -0.003 | -0.029 -0.042 -0.055 | 0.001 -0.004 0.008 | 0.001 0.005 -0.003 |
| K2 | -0.069 -0.062 0.017 | 0.100 -0.029 0.003 | 0.029 0.042 0.055 | 0.001 -0.004 0.008 | -0.001 -0.005 0.003 |
| K3 | 0.041 0.011 0.116 | -0.056 -0.003 0.020 | 0.173 0.010 0.033 | -0.003 -0.005 -0.001 | -0.002 -0.004 0.007 |
| K4 | 0.041 0.011 0.116 | 0.056 0.003 -0.020 | -0.173 -0.010 -0.033 | -0.003 -0.005 -0.001 | 0.002 0.004 -0.007 |
| Rb1 | -0.299 0.009 -0.236 | 0.411 -0.217 0.233 | 0.012 -0.037 0.081 | 0.000 -0.003 0.005 | -0.004 -0.005 0.002 |
| Rb2 | 0.075 -0.028 -0.049 | -0.245 0.082 -0.052 | -0.336 0.144 -0.006 | -0.001 -0.002 0.000 | 0.000 0.001 -0.008 |
| Rb3 | 0.075 -0.028 -0.049 | 0.245 -0.082 0.052 | 0.336 -0.144 0.006 | -0.001 -0.002 0.000 | 0.000 -0.001 0.008 |
| Rb4 | -0.299 0.009 -0.236 | -0.411 0.217 -0.233 | -0.012 0.037 -0.081 | 0.000 -0.003 0.005 | 0.004 0.005 -0.002 |
| Ta1 | -0.032 -0.096 -0.154 | 0.057 0.127 0.087 | 0.095 -0.064 -0.112 | 0.041 -0.025 0.019 | -0.022 0.006 -0.021 |
| Ta2 | 0.024 -0.017 0.001 | -0.077 0.082 0.015 | 0.097 -0.125 0.058 | -0.008 0.032 0.019 | 0.002 -0.037 -0.064 |
| Ta3 | 0.024 -0.017 0.001 | 0.077 -0.082 -0.015 | -0.097 0.125 -0.058 | -0.008 0.032 0.019 | -0.002 0.037 0.064 |
| Ta4 | 0.067 -0.121 0.059 | 0.039 -0.002 -0.088 | -0.012 0.047 -0.043 | 0.000 0.002 0.007 | -0.044 0.030 -0.007 |
| Ta5 | 0.067 -0.121 0.059 | -0.039 0.002 0.088 | 0.012 -0.047 0.043 | 0.000 0.002 0.007 | 0.044 -0.030 0.007 |
| Ta6 | 0.034 -0.226 0.109 | -0.106 -0.043 0.011 | 0.038 0.029 -0.036 | 0.020 0.025 0.014 | 0.010 0.022 0.037 |
| Ta7 | 0.016 0.158 -0.130 | 0.100 0.006 0.066 | -0.121 -0.127 0.086 | 0.017 -0.001 -0.072 | 0.007 0.002 0.002 |
| Ta8 | -0.032 -0.096 -0.154 | -0.057 -0.127 -0.087 | -0.095 0.064 0.112 | 0.041 -0.025 0.019 | 0.022 -0.006 0.021 |
| Ta9 | 0.012 0.088 0.069 | 0.009 0.073 0.079 | -0.095 -0.111 -0.115 | -0.026 0.010 -0.011 | -0.018 0.008 0.011 |
| Ta10 | 0.016 0.158 -0.130 | -0.100 -0.006 -0.066 | 0.121 0.127 -0.086 | 0.017 -0.001 -0.072 | -0.007 -0.002 -0.002 |
| Ta11 | 0.034 -0.226 0.109 | 0.106 0.043 -0.011 | -0.038 -0.029 0.036 | 0.020 0.025 0.014 | -0.010 -0.022 -0.037 |
| Ta12 | 0.012 0.088 0.069 | -0.009 -0.073 -0.079 | 0.095 0.111 0.115 | -0.026 0.010 -0.011 | 0.018 -0.008 -0.011 |
| Au1 | -0.006 0.133 0.055 | -0.088 0.022 -0.028 | 0.187 -0.019 0.008 | 0.004 0.007 -0.004 | -0.001 -0.001 0.001 |
| Au2 | -0.006 0.133 0.055 | 0.088 -0.022 0.028 | -0.187 0.019 -0.008 | 0.004 0.007 -0.004 | 0.001 0.001 -0.001 |
| Au3 | 0.009 0.165 0.133 | -0.002 0.094 0.093 | -0.052 -0.231 -0.237 | 0.006 0.014 -0.007 | -0.001 -0.002 0.000 |
| Au4 | 0.009 0.165 0.133 | 0.002 -0.094 -0.093 | 0.052 0.231 0.237 | 0.006 0.014 -0.007 | 0.001 0.002 0.000 |

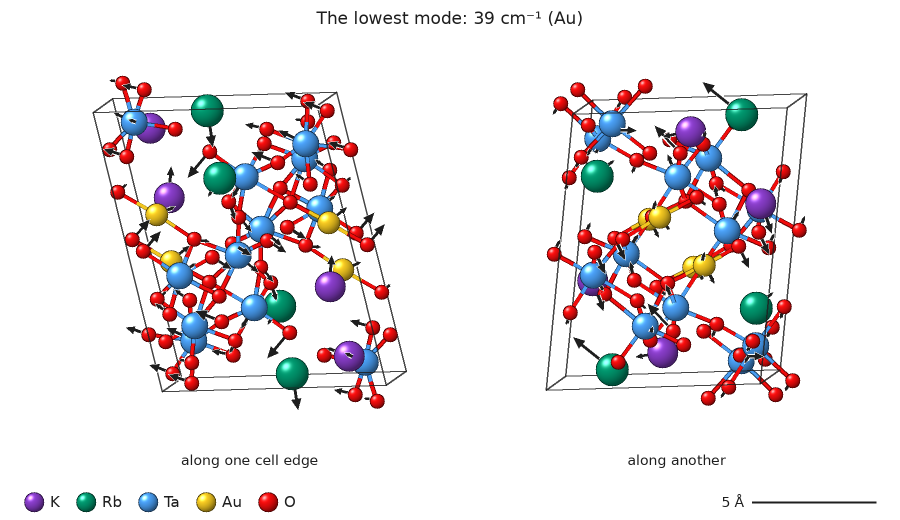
The lowest mode of ordering F1-1 (P-1), at 39 cm⁻¹ (Au). Its kinetic energy and motion: Ta 35%, Rb 31%, O 16%. The arrows give the atoms' displacements, much enlarged and seen along two edges of the cell. Those under 15% of the largest are left out.

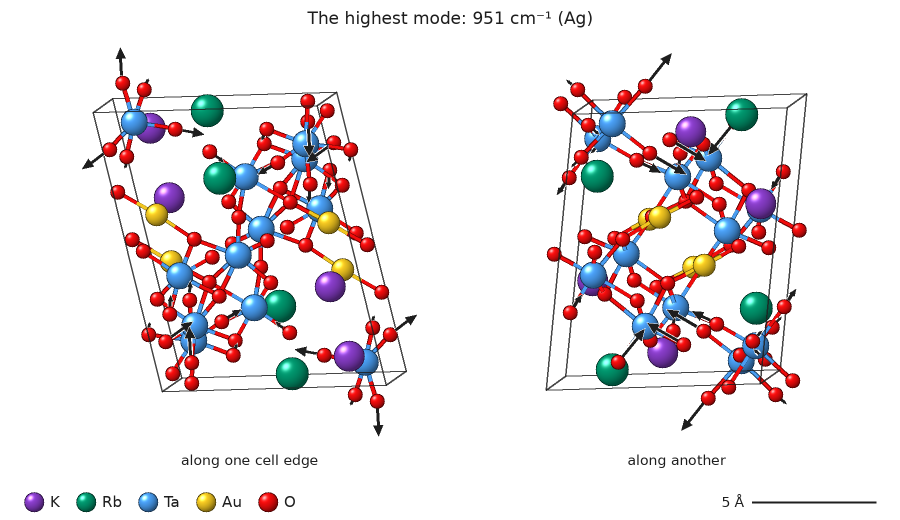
The highest mode of ordering F1-1 (P-1), at 951 cm⁻¹ (Ag). Its kinetic energy and motion: O 98%; stretches Ta–O. The arrows give the atoms' displacements, much enlarged and seen along two edges of the cell. Those under 15% of the largest are left out.

#### Convergence and error bars

To test the settings, a mode was frozen in, by 0.03 Å for the atom that moves most, in both senses. The table has its normal coordinate Q in Å √amu, and the returned forces projected on it, in eV/(Å √amu). The frequency is 521.47 times the root of (F₋ − F₊)/2Q.

| Mode | k-mesh | Cutoff (eV) | Q | F₊ | F₋ | cm⁻¹ |
| --- | --- | --- | --- | --- | --- | --- |
| 214 cm⁻¹ (Au) | 3×3×2 | 500 | 0.55055 | -0.092852 | 0.092852 | 214.15 |
| 214 cm⁻¹ (Au) | 4×4×3 | 500 | 0.55055 | -0.092852 | 0.092852 | 214.15 |
| 214 cm⁻¹ (Au) | 3×3×2 | 650 | 0.55055 | -0.092877 | 0.092877 | 214.18 |
| 951 cm⁻¹ (Ag) | 3×3×2 | 500 | 0.30433 | -1.021701 | 1.008405 | 952.36 |
| 951 cm⁻¹ (Ag) | 4×4×3 | 500 | 0.30433 | -1.021703 | 1.008402 | 952.36 |
| 951 cm⁻¹ (Ag) | 3×3×2 | 650 | 0.30433 | -1.021644 | 1.007903 | 952.23 |

So the mode at 214 cm⁻¹ (Au) moves by 0.00 for the finer mesh, 0.03 for the higher cutoff, 0.16 for freezing the mode in place of single atoms and 0.17 for the noise in the force constants, which add in quadrature to ±0.3 cm⁻¹.

So the mode at 951 cm⁻¹ (Ag) moves by 0.00 for the finer mesh, 0.13 for the higher cutoff, 0.95 for freezing the mode in place of single atoms and 0.06 for the noise in the force constants, which add in quadrature to ±1.0 cm⁻¹.

The error bars are numerical, and rounded up. They leave out the functional's own error, which is usually the larger, and all effects of temperature.

#### Against the learned potential

The search for structures calculated the same modes in its learned interatomic potential, which is neither PET-MAD nor PET-OMat, and returned the frequencies in the last column.

| Place | DFT (cm⁻¹) | Potential (cm⁻¹) |
| --- | --- | --- |
| 1 | 39 | 38 |
| 2 | 42 | 40 |
| 3 | 44 | 44 |
| 4 | 45 | 44 |
| 5 | 48 | 48 |
| 6 | 51 | 50 |
| 7 | 52 | 52 |
| 8 | 58 | 59 |
| 9 | 61 | 61 |
| 10 | 63 | 64 |
| 11 | 68 | 66 |
| 12 | 70 | 70 |
| 13 | 71 | 70 |
| 14 | 73 | 73 |
| 15 | 74 | 74 |
| 16 | 75 | 76 |
| 17 | 76 | 77 |
| 18 | 81 | 82 |
| 19 | 82 | 83 |
| 20 | 83 | 84 |
| 21 | 84 | 85 |
| 22 | 85 | 86 |
| 23 | 91 | 92 |
| 24 | 92 | 93 |
| 25 | 96 | 96 |
| 26 | 97 | 98 |
| 27 | 98 | 98 |
| 28 | 100 | 99 |
| 29 | 101 | 101 |
| 30 | 101 | 102 |
| 31 | 104 | 106 |
| 32 | 107 | 107 |
| 33 | 107 | 107 |
| 34 | 109 | 110 |
| 35 | 111 | 111 |
| 36 | 114 | 115 |
| 37 | 114 | 115 |
| 38 | 119 | 120 |
| 39 | 119 | 121 |
| 40 | 124 | 125 |
| 41 | 124 | 126 |
| 42 | 125 | 126 |
| 43 | 126 | 127 |
| 44 | 132 | 132 |
| 45 | 132 | 134 |
| 46 | 137 | 138 |
| 47 | 140 | 141 |
| 48 | 142 | 144 |
| 49 | 145 | 146 |
| 50 | 148 | 148 |
| 51 | 148 | 149 |
| 52 | 154 | 154 |
| 53 | 159 | 160 |
| 54 | 161 | 162 |
| 55 | 164 | 167 |
| 56 | 165 | 167 |
| 57 | 170 | 170 |
| 58 | 170 | 170 |
| 59 | 172 | 174 |
| 60 | 174 | 175 |
| 61 | 175 | 176 |
| 62 | 179 | 181 |
| 63 | 181 | 181 |
| 64 | 185 | 186 |
| 65 | 188 | 189 |
| 66 | 190 | 193 |
| 67 | 195 | 195 |
| 68 | 201 | 201 |
| 69 | 201 | 201 |
| 70 | 203 | 203 |
| 71 | 203 | 204 |
| 72 | 211 | 212 |
| 73 | 214 | 213 |
| 74 | 219 | 220 |
| 75 | 219 | 220 |
| 76 | 223 | 224 |
| 77 | 225 | 226 |
| 78 | 227 | 228 |
| 79 | 229 | 230 |
| 80 | 231 | 232 |
| 81 | 234 | 235 |
| 82 | 237 | 238 |
| 83 | 238 | 239 |
| 84 | 245 | 247 |
| 85 | 247 | 247 |
| 86 | 252 | 254 |
| 87 | 253 | 257 |
| 88 | 257 | 260 |
| 89 | 261 | 263 |
| 90 | 266 | 269 |
| 91 | 268 | 270 |
| 92 | 269 | 271 |
| 93 | 271 | 272 |
| 94 | 276 | 277 |
| 95 | 281 | 284 |
| 96 | 287 | 289 |
| 97 | 288 | 290 |
| 98 | 293 | 296 |
| 99 | 300 | 302 |
| 100 | 300 | 304 |
| 101 | 304 | 307 |
| 102 | 305 | 308 |
| 103 | 313 | 317 |
| 104 | 315 | 318 |
| 105 | 324 | 328 |
| 106 | 326 | 329 |
| 107 | 328 | 329 |
| 108 | 341 | 343 |
| 109 | 346 | 350 |
| 110 | 351 | 352 |
| 111 | 353 | 354 |
| 112 | 356 | 357 |
| 113 | 362 | 365 |
| 114 | 371 | 376 |
| 115 | 372 | 376 |
| 116 | 380 | 384 |
| 117 | 388 | 392 |
| 118 | 396 | 402 |
| 119 | 402 | 405 |
| 120 | 407 | 414 |
| 121 | 418 | 425 |
| 122 | 419 | 427 |
| 123 | 430 | 438 |
| 124 | 434 | 440 |
| 125 | 442 | 449 |
| 126 | 442 | 451 |
| 127 | 453 | 460 |
| 128 | 457 | 465 |
| 129 | 461 | 465 |
| 130 | 465 | 472 |
| 131 | 475 | 482 |
| 132 | 479 | 484 |
| 133 | 480 | 487 |
| 134 | 486 | 493 |
| 135 | 490 | 493 |
| 136 | 494 | 498 |
| 137 | 496 | 503 |
| 138 | 528 | 532 |
| 139 | 529 | 533 |
| 140 | 535 | 539 |
| 141 | 538 | 542 |
| 142 | 546 | 554 |
| 143 | 551 | 556 |
| 144 | 570 | 574 |
| 145 | 580 | 585 |
| 146 | 582 | 587 |
| 147 | 586 | 594 |
| 148 | 588 | 597 |
| 149 | 599 | 602 |
| 150 | 599 | 604 |
| 151 | 602 | 608 |
| 152 | 602 | 611 |
| 153 | 611 | 612 |
| 154 | 621 | 627 |
| 155 | 628 | 628 |
| 156 | 640 | 633 |
| 157 | 644 | 633 |
| 158 | 659 | 668 |
| 159 | 664 | 671 |
| 160 | 682 | 686 |
| 161 | 699 | 692 |
| 162 | 714 | 721 |
| 163 | 756 | 762 |
| 164 | 766 | 771 |
| 165 | 805 | 809 |
| 166 | 813 | 821 |
| 167 | 822 | 830 |
| 168 | 850 | 857 |
| 169 | 856 | 863 |
| 170 | 859 | 867 |
| 171 | 860 | 870 |
| 172 | 872 | 882 |
| 173 | 884 | 895 |
| 174 | 912 | 915 |
| 175 | 927 | 933 |
| 176 | 942 | 950 |
| 177 | 951 | 958 |

Paired in order of frequency, the learned potential's 177 optical modes differ from DFT's by 4 cm⁻¹ in root mean square, and by 11 at most. Above 100 cm⁻¹ the potential is 0.8% higher at the median. Its lowest is 38 cm⁻¹ and its highest 958. Each method is on its own relaxed cell.

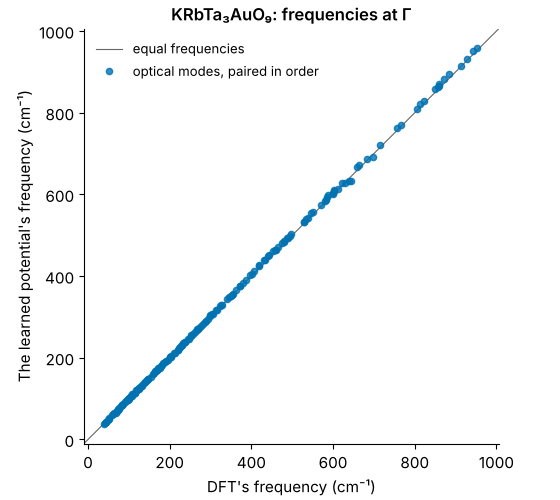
The optical frequencies at Γ of ordering F1-1 (P-1), in the learned potential against DFT, paired in order of frequency and not by symmetry. An imaginary frequency is drawn as negative.

### Ordering F1-8 (P1)

#### The relaxed cell

Frequencies are curvatures of the energy at its minimum, and a low one moves a lot with a small error in the structure. So the cell and the atoms were relaxed again with the settings that give the forces: r²SCAN+rVV10 in our DFT code, with projector-augmented waves up to 500 eV and a mesh of 3×3×2 k-points through Γ. All the runs here are without spin polarisation or spin–orbit coupling. Our DFT code's steps follow, between which the energy can also shift slightly as the basis follows the cell. The aim was forces under 0.004 eV/Å and stresses under 0.01 GPa.

| Step | Energy above the lowest (meV/atom) | Largest force component (eV/Å) | Pressure (GPa) |
| --- | --- | --- | --- |
| 1 | 0.097 | 0.1490 | -0.371 |
| 2 | 0.013 | 0.0561 | 0.060 |
| 3 | 0.004 | 0.0171 | 0.035 |
| 4 | 0.002 | 0.0098 | 0.005 |
| 5 | 0.001 | 0.0064 | -0.005 |
| 6 | 0.000 | 0.0064 | 0.003 |
| 7 | 0.000 | 0.0031 | 0.000 |
| 8 | 0.010 | 0.0031 | 0.001 |

The volume went from 15.609 to 15.588 Å³ per atom. The total energy at rest is -3528.9194 eV per atom, which compares only with runs of the same build and settings. The space group is P1 and the point group 1. The gap on this mesh is 2.43 eV. The primitive cell that it returned, averaged over that symmetry, has these vectors, as rows in Å. They fix the Cartesian axes x, y and z of every tensor below:

```
 9.4817  -0.0032  -0.0022
 4.7057   8.7528  -0.0008
 0.0162   2.7384  11.2675
```

| Atom | Fractional coordinates in the primitive cell |
| --- | --- |
| O1 | 0.10121 0.05166 0.00974 |
| O2 | 0.09030 0.42625 0.17406 |
| O3 | 0.13252 0.49242 0.40527 |
| O4 | 0.00827 0.73660 0.20950 |
| O5 | 0.42330 0.95777 0.31382 |
| O6 | 0.22995 0.33128 0.84639 |
| O7 | 0.23823 0.74931 0.07424 |
| O8 | 0.45256 0.28281 0.47179 |
| O9 | 0.55531 0.13510 0.91245 |
| O10 | 0.62891 0.99271 0.14828 |
| O11 | 0.51461 0.32630 0.07864 |
| O12 | 0.53806 0.66328 0.32691 |
| O13 | 0.46136 0.33907 0.67523 |
| O14 | 0.48241 0.67218 0.91496 |
| O15 | 0.44540 0.86339 0.08608 |
| O16 | 0.37102 0.00629 0.84965 |
| O17 | 0.75998 0.25300 0.92204 |
| O18 | 0.54405 0.71683 0.53163 |
| O19 | 0.57372 0.04464 0.68420 |
| O20 | 0.76961 0.66360 0.15761 |
| O21 | 0.86497 0.51081 0.59653 |
| O22 | 0.99400 0.25856 0.78525 |
| O23 | 0.91124 0.56128 0.83099 |
| O24 | 0.89824 0.95013 0.98954 |
| O25 | 0.77215 0.72372 0.36324 |
| O26 | 0.78402 0.05680 0.50301 |
| O27 | 0.81939 0.10929 0.72734 |
| O28 | 0.68097 0.37675 0.52583 |
| O29 | 0.12105 0.56481 0.63985 |
| O30 | 0.85912 0.09367 0.16209 |
| O31 | 0.87879 0.43467 0.36374 |
| O32 | 0.14017 0.90599 0.83659 |
| O33 | 0.18020 0.88748 0.27299 |
| O34 | 0.31647 0.62596 0.47612 |
| O35 | 0.21299 0.94743 0.49512 |
| O36 | 0.22686 0.27771 0.63728 |
| K1 | 0.27450 0.17821 0.08713 |
| K2 | 0.59103 0.51178 0.74987 |
| K3 | 0.05456 0.84883 0.64618 |
| K4 | 0.94515 0.15257 0.35169 |
| Rb1 | 0.19295 0.56122 0.95853 |
| Rb2 | 0.41602 0.48372 0.25045 |
| Rb3 | 0.80780 0.43396 0.04351 |
| Rb4 | 0.72880 0.81503 0.91189 |
| Ta1 | 0.97508 0.55594 0.26617 |
| Ta2 | 0.59132 0.82517 0.21235 |
| Ta3 | 0.40763 0.17524 0.78741 |
| Ta4 | 0.67459 0.15293 0.04695 |
| Ta5 | 0.32601 0.84581 0.94977 |
| Ta6 | 0.95049 0.09823 0.86514 |
| Ta7 | 0.72833 0.54452 0.46584 |
| Ta8 | 0.02623 0.44002 0.73452 |
| Ta9 | 0.65654 0.19131 0.59507 |
| Ta10 | 0.27040 0.45753 0.53593 |
| Ta11 | 0.04965 0.90124 0.13396 |
| Ta12 | 0.34209 0.81013 0.40557 |
| Au1 | 0.43347 0.12527 0.38905 |
| Au2 | 0.56367 0.87569 0.61142 |
| Au3 | 0.78278 0.89024 0.43133 |
| Au4 | 0.21482 0.11257 0.56800 |

#### Displaced cells and force constants

Each atom that symmetry doesn't relate to an earlier one was moved by 0.015 Å, in as many directions as its site's symmetry needs, and in both senses unless symmetry turns one into the other. That takes 360 cells, where there would be 360 without symmetry. Our DFT code returned these energies in eV (at zero smearing) and forces along x, y and z in eV/Å, with the shifts in Å:

```
at rest; energy -211735.161525
O1 -0.00205 0.00004 -0.00123
O2 0.00009 -0.00017 -0.00076
O3 -0.00059 0.00015 -0.00167
O4 0.00031 0.00056 -0.00050
O5 -0.00107 0.00082 -0.00094
O6 -0.00134 0.00211 0.00022
O7 -0.00056 -0.00037 0.00048
O8 -0.00008 -0.00014 -0.00051
O9 0.00029 0.00075 0.00104
O10 0.00012 0.00018 -0.00046
O11 -0.00010 -0.00095 0.00097
O12 0.00099 -0.00226 0.00008
O13 -0.00025 0.00209 -0.00025
O14 -0.00028 0.00140 0.00008
O15 0.00010 -0.00097 -0.00010
O16 0.00068 0.00062 -0.00033
O17 0.00090 0.00132 0.00071
O18 -0.00008 0.00017 0.00089
O19 0.00110 -0.00087 0.00001
O20 0.00041 -0.00053 -0.00099
O21 -0.00071 -0.00042 0.00026
O22 -0.00112 0.00060 -0.00035
O23 -0.00008 0.00106 -0.00003
O24 0.00234 0.00016 0.00163
O25 -0.00251 -0.00065 -0.00073
O26 -0.00019 -0.00074 -0.00048
O27 -0.00096 0.00076 -0.00160
O28 -0.00034 0.00022 0.00009
O29 -0.00010 -0.00084 0.00081
O30 0.00081 -0.00077 0.00046
O31 -0.00039 0.00014 0.00037
O32 -0.00201 0.00135 -0.00097
O33 0.00114 0.00026 0.00128
O34 0.00081 0.00021 -0.00033
O35 -0.00051 0.00006 0.00066
O36 0.00224 0.00091 -0.00117
K1 0.00030 0.00233 0.00014
K2 0.00018 0.00017 0.00008
K3 -0.00008 -0.00008 0.00008
K4 -0.00005 0.00013 0.00018
Rb1 0.00051 0.00077 0.00020
Rb2 0.00030 -0.00045 -0.00054
Rb3 -0.00043 -0.00159 -0.00030
Rb4 -0.00014 -0.00157 0.00002
Ta1 0.00026 0.00010 0.00132
Ta2 0.00085 -0.00125 0.00270
Ta3 -0.00053 0.00027 -0.00178
Ta4 -0.00053 0.00126 -0.00312
Ta5 0.00067 -0.00176 0.00120
Ta6 0.00024 -0.00063 -0.00237
Ta7 -0.00002 0.00106 -0.00088
Ta8 0.00237 -0.00053 0.00048
Ta9 -0.00127 -0.00143 0.00057
Ta10 0.00018 -0.00197 0.00105
Ta11 -0.00118 -0.00216 0.00222
Ta12 0.00085 -0.00011 0.00150
Au1 0.00035 0.00098 0.00036
Au2 -0.00016 -0.00029 -0.00014
Au3 0.00060 0.00164 0.00087
Au4 -0.00027 -0.00113 -0.00051

O1 moved by 0.01500 -0.00001 0.00000; energy -211735.159934
O1 -0.20946 -0.04155 -0.03213
O2 -0.00033 0.00445 0.00175
O3 -0.00076 0.00065 -0.00279
O4 0.01827 0.01986 -0.00844
O5 -0.00157 0.00114 0.00175
O6 -0.00126 0.00348 -0.00310
O7 -0.01810 -0.00237 0.00726
O8 0.00218 -0.00055 0.00072
O9 0.00890 0.00152 0.00591
O10 0.00874 0.00478 -0.00403
O11 0.00384 -0.00634 0.00003
O12 0.00112 -0.00311 0.00168
O13 0.00198 0.00185 -0.00163
O14 0.00944 -0.02150 -0.00428
O15 0.02074 -0.01247 0.01403
O16 0.01519 0.00265 -0.01264
O17 0.01548 -0.00901 0.00096
O18 -0.00007 -0.00022 0.00099
O19 0.00506 -0.00072 -0.00202
O20 0.00534 -0.00309 -0.00036
O21 -0.00125 -0.00052 -0.00049
O22 -0.01339 -0.00560 0.00053
O23 -0.00007 0.00135 -0.00079
O24 0.05425 0.02026 0.00533
O25 -0.00091 -0.00123 0.00067
O26 -0.00017 0.00053 0.00083
O27 0.02014 0.00441 0.02194
O28 -0.00132 -0.00193 0.00149
O29 0.00001 -0.00064 0.00007
O30 0.01390 -0.00697 -0.00777
O31 0.00096 -0.00004 -0.00050
O32 -0.01933 0.00911 -0.00303
O33 -0.00666 -0.00176 -0.00181
O34 0.00034 -0.00044 -0.00007
O35 -0.00087 0.00017 0.00083
O36 0.00237 0.00103 -0.00228
K1 0.00437 0.00260 0.00060
K2 0.00010 0.00188 0.00041
K3 0.00052 -0.00082 0.00003
K4 0.00094 0.00024 0.00003
Rb1 0.00079 -0.00075 -0.00002
Rb2 0.00056 0.00000 -0.00102
Rb3 0.00086 -0.00054 -0.00030
Rb4 -0.00295 -0.00268 -0.00027
Ta1 -0.00633 -0.00730 0.00274
Ta2 -0.01415 -0.00038 -0.00786
Ta3 -0.01489 -0.00604 0.00371
Ta4 -0.02351 0.00866 0.00190
Ta5 -0.00097 0.04693 0.01512
Ta6 0.06801 -0.00106 0.02513
Ta7 0.00033 0.00337 -0.00164
Ta8 0.00596 -0.00095 0.00424
Ta9 -0.01025 0.00104 -0.00775
Ta10 0.00005 -0.00138 0.00258
Ta11 0.05488 -0.00056 -0.01625
Ta12 0.00337 0.00098 -0.00036
Au1 -0.00010 0.00005 -0.00003
Au2 -0.00036 -0.00047 -0.00005
Au3 0.00022 0.00105 0.00084
Au4 -0.00016 -0.00107 -0.00038

O1 moved by -0.01500 0.00001 0.00000; energy -211735.159975
O1 0.20927 0.04380 0.03115
O2 0.00050 -0.00479 -0.00327
O3 -0.00042 -0.00035 -0.00055
O4 -0.01770 -0.01864 0.00734
O5 -0.00061 0.00051 -0.00359
O6 -0.00147 0.00079 0.00353
O7 0.01695 0.00211 -0.00644
O8 -0.00234 0.00027 -0.00173
O9 -0.00832 -0.00001 -0.00385
O10 -0.00848 -0.00443 0.00314
O11 -0.00405 0.00449 0.00192
O12 0.00085 -0.00141 -0.00150
O13 -0.00248 0.00235 0.00110
O14 -0.00985 0.02411 0.00442
O15 -0.02020 0.01024 -0.01402
O16 -0.01365 -0.00147 0.01179
O17 -0.01381 0.01184 0.00041
O18 -0.00010 0.00055 0.00079
O19 -0.00285 -0.00103 0.00201
O20 -0.00449 0.00198 -0.00160
O21 -0.00017 -0.00035 0.00104
O22 0.01115 0.00673 -0.00106
O23 -0.00010 0.00075 0.00072
O24 -0.05114 -0.02073 -0.00223
O25 -0.00409 -0.00008 -0.00211
O26 -0.00020 -0.00201 -0.00178
O27 -0.02225 -0.00294 -0.02513
O28 0.00065 0.00238 -0.00132
O29 -0.00022 -0.00105 0.00154
O30 -0.01233 0.00555 0.00889
O31 -0.00174 0.00031 0.00124
O32 0.01538 -0.00613 0.00141
O33 0.00894 0.00231 0.00429
O34 0.00127 0.00088 -0.00059
O35 -0.00015 -0.00005 0.00049
O36 0.00209 0.00079 -0.00006
K1 -0.00320 0.00238 -0.00008
K2 0.00027 -0.00153 -0.00024
K3 -0.00068 0.00067 0.00012
K4 -0.00104 0.00002 0.00034
Rb1 0.00021 0.00227 0.00041
Rb2 0.00004 -0.00091 -0.00006
Rb3 -0.00174 -0.00256 -0.00029
Rb4 0.00268 -0.00044 0.00033
Ta1 0.00680 0.00751 -0.00010
Ta2 0.01579 -0.00206 0.01314
Ta3 0.01381 0.00649 -0.00718
Ta4 0.02236 -0.00631 -0.00822
Ta5 0.00294 -0.05076 -0.01292
Ta6 -0.06965 -0.00009 -0.03460
Ta7 -0.00039 -0.00123 -0.00015
Ta8 -0.00111 -0.00001 -0.00330
Ta9 0.00768 -0.00391 0.00893
Ta10 0.00032 -0.00258 -0.00045
Ta11 -0.05880 -0.00584 0.02377
Ta12 -0.00159 -0.00121 0.00340
Au1 0.00081 0.00190 0.00075
Au2 0.00003 -0.00011 -0.00022
Au3 0.00098 0.00222 0.00089
Au4 -0.00038 -0.00118 -0.00064

O1 moved by 0.00710 0.01321 0.00000; energy -211735.159983
O1 -0.13763 -0.15763 -0.00020
O2 0.00061 0.00596 0.00216
O3 -0.00129 0.00085 -0.00414
O4 0.01956 0.02369 -0.00954
O5 -0.00155 -0.00047 0.00055
O6 0.00161 0.00199 -0.00302
O7 -0.00603 0.04246 -0.01015
O8 0.00014 0.00005 -0.00113
O9 0.00215 -0.00091 0.00219
O10 0.00167 -0.00152 -0.00060
O11 0.00145 -0.00169 0.00116
O12 0.00026 -0.00253 -0.00025
O13 0.00041 0.00215 -0.00121
O14 -0.00374 0.00917 0.00151
O15 0.00033 -0.00743 -0.00011
O16 0.00210 -0.00605 -0.00203
O17 -0.00912 -0.00274 0.00009
O18 -0.00079 0.00028 0.00047
O19 0.00242 -0.00154 -0.00098
O20 0.00318 -0.00071 -0.00064
O21 -0.00276 0.00063 -0.00396
O22 -0.00560 0.00325 -0.01714
O23 0.00015 0.00338 -0.00051
O24 0.04517 0.00290 0.00911
O25 -0.00193 -0.00053 -0.00118
O26 0.00000 -0.00112 -0.00040
O27 0.00174 0.00296 0.00027
O28 -0.00062 -0.00016 0.00005
O29 0.00205 -0.00028 -0.00133
O30 0.00046 -0.01251 0.00076
O31 0.00183 0.00031 -0.00147
O32 -0.00294 0.01171 0.02101
O33 -0.00617 -0.00346 -0.00677
O34 0.00112 0.00066 -0.00102
O35 -0.00076 -0.00076 0.00033
O36 0.00289 0.00058 -0.00267
K1 0.00319 0.00509 0.00049
K2 0.00090 -0.00071 0.00021
K3 -0.00045 -0.00034 -0.00059
K4 0.00062 0.00024 -0.00105
Rb1 -0.00129 -0.00300 -0.00066
Rb2 0.00057 -0.00163 0.00050
Rb3 0.00215 -0.00744 -0.00107
Rb4 -0.00136 -0.00238 -0.00057
Ta1 -0.00763 -0.00950 0.00492
Ta2 -0.00200 0.00201 0.00114
Ta3 -0.00631 0.00256 0.00224
Ta4 -0.00279 0.01238 -0.00630
Ta5 0.02144 0.02322 -0.00258
Ta6 0.05318 0.03826 0.03288
Ta7 0.00153 0.00146 0.00233
Ta8 -0.00288 -0.00918 0.00867
Ta9 -0.00283 -0.00033 -0.00017
Ta10 -0.00036 -0.00222 0.00454
Ta11 0.02888 0.03805 -0.01864
Ta12 0.00464 0.00073 0.00363
Au1 0.00016 0.00078 0.00018
Au2 -0.00009 -0.00019 -0.00008
Au3 0.00047 0.00174 0.00105
Au4 -0.00012 -0.00052 -0.00027

O1 moved by -0.00710 -0.01321 0.00000; energy -211735.159992
O1 0.13592 0.16071 -0.00532
O2 -0.00044 -0.00627 -0.00365
O3 0.00014 -0.00055 0.00085
O4 -0.01908 -0.02283 0.00851
O5 -0.00058 0.00211 -0.00242
O6 -0.00429 0.00222 0.00340
O7 0.00518 -0.04455 0.01151
O8 -0.00025 -0.00034 0.00016
O9 -0.00156 0.00241 -0.00014
O10 -0.00141 0.00187 -0.00031
O11 -0.00164 -0.00022 0.00076
O12 0.00173 -0.00199 0.00041
O13 -0.00089 0.00202 0.00071
O14 0.00309 -0.00632 -0.00136
O15 -0.00026 0.00553 -0.00018
O16 -0.00080 0.00727 0.00139
O17 0.01108 0.00529 0.00126
O18 0.00063 0.00005 0.00133
O19 -0.00018 -0.00020 0.00100
O20 -0.00240 -0.00032 -0.00133
O21 0.00133 -0.00148 0.00450
O22 0.00325 -0.00221 0.01642
O23 -0.00032 -0.00127 0.00041
O24 -0.04143 -0.00249 -0.00608
O25 -0.00310 -0.00075 -0.00027
O26 -0.00038 -0.00033 -0.00051
O27 -0.00330 -0.00140 -0.00299
O28 -0.00008 0.00056 0.00017
O29 -0.00225 -0.00140 0.00295
O30 0.00120 0.01106 0.00010
O31 -0.00265 -0.00002 0.00226
O32 -0.00103 -0.00901 -0.02332
O33 0.00854 0.00400 0.00939
O34 0.00048 -0.00024 0.00038
O35 -0.00026 0.00090 0.00100
O36 0.00158 0.00122 0.00034
K1 -0.00205 -0.00014 0.00003
K2 -0.00053 0.00107 -0.00005
K3 0.00030 0.00017 0.00074
K4 -0.00071 0.00001 0.00138
Rb1 0.00229 0.00454 0.00108
Rb2 0.00001 0.00073 -0.00159
Rb3 -0.00298 0.00425 0.00049
Rb4 0.00109 -0.00077 0.00064
Ta1 0.00823 0.00970 -0.00238
Ta2 0.00375 -0.00449 0.00430
Ta3 0.00525 -0.00194 -0.00577
Ta4 0.00161 -0.00996 0.00017
Ta5 -0.01936 -0.02771 0.00487
Ta6 -0.05327 -0.03886 -0.03874
Ta7 -0.00155 0.00067 -0.00415
Ta8 0.00771 0.00822 -0.00770
Ta9 0.00014 -0.00249 0.00114
Ta10 0.00070 -0.00169 -0.00248
Ta11 -0.03384 -0.04394 0.02711
Ta12 -0.00297 -0.00094 -0.00069
Au1 0.00054 0.00116 0.00054
Au2 -0.00024 -0.00041 -0.00019
Au3 0.00072 0.00153 0.00068
Au4 -0.00043 -0.00174 -0.00075

O1 moved by 0.00002 0.00354 0.01458; energy -211735.159941
O1 -0.03972 -0.01686 -0.21087
O2 0.00044 -0.00044 -0.00117
O3 0.00304 -0.00105 0.00558
O4 -0.02992 -0.03500 0.01795
O5 0.00166 0.00211 0.00072
O6 -0.00402 0.00164 -0.00189
O7 0.00791 -0.01884 -0.01704
O8 0.00387 -0.00119 0.00326
O9 -0.00212 -0.00050 -0.00452
O10 -0.00090 -0.00003 -0.00200
O11 0.00037 -0.00042 -0.00133
O12 0.00225 -0.00379 0.00253
O13 0.00132 0.00049 0.00196
O14 -0.00500 0.01253 0.00019
O15 0.00213 -0.00680 -0.00627
O16 -0.00747 0.00060 0.00221
O17 0.01691 -0.00901 -0.01313
O18 0.00236 -0.00090 0.00433
O19 0.00349 0.00037 0.00066
O20 -0.00197 -0.00008 -0.00137
O21 0.00274 -0.00250 0.00836
O22 -0.01094 -0.02502 0.02653
O23 0.00015 -0.00140 -0.00206
O24 0.01156 0.00486 -0.02492
O25 -0.00347 -0.00022 0.00192
O26 -0.00077 0.00276 0.00433
O27 0.03073 0.00704 0.04038
O28 -0.00293 -0.00398 0.00416
O29 -0.00351 0.00000 0.00503
O30 -0.03195 0.00862 0.00197
O31 -0.00550 0.00115 0.00619
O32 -0.00312 0.04338 0.02488
O33 0.00938 -0.00866 0.03019
O34 -0.00169 -0.00448 0.00428
O35 -0.00141 0.00351 0.00488
O36 0.00112 0.00076 0.00105
K1 0.00093 0.00337 0.00374
K2 -0.00019 0.00104 -0.00074
K3 -0.00010 -0.00150 -0.00225
K4 0.00085 -0.00150 -0.00332
Rb1 -0.00008 0.00004 0.00289
Rb2 -0.00024 0.00068 -0.00124
Rb3 0.00102 -0.00380 0.00288
Rb4 -0.00026 -0.00180 0.00181
Ta1 0.01109 0.00846 -0.00911
Ta2 0.00041 -0.00055 0.00047
Ta3 0.00412 0.00385 -0.00186
Ta4 0.00561 -0.00160 0.02344
Ta5 0.01525 -0.01416 0.04449
Ta6 0.00421 0.00385 0.05379
Ta7 0.00007 0.00262 -0.01171
Ta8 0.01549 0.01484 -0.00763
Ta9 -0.01415 0.00245 -0.01744
Ta10 0.00030 0.00072 -0.00879
Ta11 0.02230 0.03562 0.03545
Ta12 -0.01050 0.00366 -0.01831
Au1 -0.00034 -0.00079 -0.00061
Au2 -0.00074 -0.00170 -0.00097
Au3 0.00027 0.00003 -0.00024
Au4 -0.00039 -0.00245 -0.00173

O1 moved by -0.00002 -0.00354 -0.01458; energy -211735.159947
O1 0.04268 0.01911 0.21397
O2 -0.00025 0.00005 -0.00040
O3 -0.00424 0.00134 -0.00895
O4 0.03038 0.03596 -0.01864
O5 -0.00375 -0.00046 -0.00266
O6 0.00138 0.00256 0.00241
O7 -0.00898 0.01857 0.01768
O8 -0.00406 0.00091 -0.00430
O9 0.00271 0.00197 0.00662
O10 0.00110 0.00035 0.00108
O11 -0.00058 -0.00147 0.00326
O12 -0.00024 -0.00072 -0.00243
O13 -0.00185 0.00369 -0.00244
O14 0.00437 -0.00955 -0.00003
O15 -0.00212 0.00494 0.00592
O16 0.00881 0.00058 -0.00279
O17 -0.01507 0.01174 0.01474
O18 -0.00252 0.00122 -0.00253
O19 -0.00133 -0.00212 -0.00060
O20 0.00275 -0.00096 -0.00064
O21 -0.00419 0.00168 -0.00790
O22 0.00894 0.02684 -0.02777
O23 -0.00033 0.00357 0.00205
O24 -0.00644 -0.00444 0.02838
O25 -0.00156 -0.00107 -0.00342
O26 0.00039 -0.00426 -0.00531
O27 -0.03291 -0.00572 -0.04421
O28 0.00226 0.00445 -0.00400
O29 0.00332 -0.00170 -0.00343
O30 0.03310 -0.01000 -0.00097
O31 0.00474 -0.00087 -0.00547
O32 -0.00087 -0.04193 -0.02747
O33 -0.00704 0.00898 -0.02716
O34 0.00329 0.00487 -0.00491
O35 0.00041 -0.00337 -0.00357
O36 0.00336 0.00105 -0.00337
K1 -0.00012 0.00141 -0.00341
K2 0.00056 -0.00071 0.00088
K3 -0.00005 0.00135 0.00240
K4 -0.00094 0.00174 0.00367
Rb1 0.00108 0.00149 -0.00252
Rb2 0.00083 -0.00159 0.00019
Rb3 -0.00189 0.00067 -0.00345
Rb4 0.00000 -0.00135 -0.00178
Ta1 -0.01056 -0.00823 0.01186
Ta2 0.00138 -0.00194 0.00513
Ta3 -0.00512 -0.00323 -0.00183
Ta4 -0.00666 0.00421 -0.02958
Ta5 -0.01330 0.00936 -0.04273
Ta6 -0.00934 -0.00448 -0.06446
Ta7 -0.00012 -0.00050 0.01002
Ta8 -0.01095 -0.01607 0.00856
Ta9 0.01175 -0.00534 0.01871
Ta10 0.00008 -0.00462 0.01091
Ta11 -0.02659 -0.04143 -0.02925
Ta12 0.01205 -0.00383 0.02122
Au1 0.00104 0.00275 0.00134
Au2 0.00041 0.00111 0.00069
Au3 0.00093 0.00326 0.00198
Au4 -0.00016 0.00019 0.00072

O2 moved by 0.01500 -0.00001 0.00000; energy -211735.160875
O1 -0.00248 0.00086 -0.00106
O2 -0.08693 0.11074 0.07807
O3 -0.01153 0.00888 -0.00118
O4 -0.01128 0.00517 0.00921
O5 -0.00034 -0.00315 -0.00276
O6 -0.00228 0.00100 -0.00171
O7 0.00012 0.00255 0.00038
O8 0.00037 0.00069 0.00123
O9 0.00039 0.00027 0.00080
O10 -0.00166 -0.00364 0.00150
O11 0.00482 -0.00511 -0.00035
O12 0.00366 -0.00293 0.00004
O13 0.00012 0.00208 -0.00008
O14 0.00144 0.00071 0.00048
O15 0.00298 -0.00206 0.00255
O16 0.00069 0.00027 -0.00023
O17 0.00212 0.00286 0.00072
O18 0.00097 -0.00248 0.00018
O19 0.00147 -0.00113 -0.00008
O20 0.01613 -0.02360 -0.00123
O21 -0.00255 -0.00057 -0.00296
O22 -0.00123 0.00100 -0.00064
O23 -0.00159 0.00090 0.00038
O24 0.00247 0.00032 0.00178
O25 0.00134 -0.00504 -0.00276
O26 0.00033 -0.00107 -0.00087
O27 -0.00104 0.00094 -0.00186
O28 0.00216 0.00214 -0.00138
O29 -0.00073 -0.00082 0.00089
O30 0.00182 0.00078 0.00123
O31 0.01012 -0.00790 -0.01518
O32 -0.00151 0.00248 -0.00096
O33 0.00145 0.00075 0.00189
O34 0.00123 0.00086 -0.00029
O35 -0.00059 -0.00003 0.00040
O36 0.00183 0.00077 -0.00155
K1 0.00282 0.00165 -0.00068
K2 -0.00034 0.00023 0.00013
K3 -0.00001 -0.00037 0.00064
K4 -0.00148 -0.00220 0.00175
Rb1 0.00258 0.00079 -0.00011
Rb2 -0.00514 -0.00240 -0.00254
Rb3 0.00064 -0.00386 -0.00204
Rb4 0.00044 -0.00099 -0.00094
Ta1 0.08260 -0.09285 -0.07353
Ta2 -0.00603 0.01102 0.00511
Ta3 -0.00084 0.00190 -0.00051
Ta4 -0.00353 0.00572 -0.00328
Ta5 -0.00259 -0.00246 0.00089
Ta6 0.00063 -0.00235 -0.00213
Ta7 -0.00554 0.00719 0.00606
Ta8 0.00570 -0.00099 0.00288
Ta9 -0.00395 -0.00193 0.00093
Ta10 0.00114 -0.00351 -0.00033
Ta11 -0.00070 -0.00642 0.00097
Ta12 -0.00038 0.00030 0.00102
Au1 0.00048 0.00193 0.00024
Au2 0.00009 0.00011 0.00000
Au3 0.00112 0.00302 0.00134
Au4 -0.00004 -0.00103 -0.00050

O2 moved by -0.01500 0.00001 0.00000; energy -211735.160879
O1 -0.00164 -0.00079 -0.00138
O2 0.08563 -0.11143 -0.07934
O3 0.01019 -0.00861 -0.00224
O4 0.01172 -0.00418 -0.01020
O5 -0.00178 0.00477 0.00089
O6 -0.00042 0.00322 0.00214
O7 -0.00127 -0.00326 0.00059
O8 -0.00054 -0.00095 -0.00222
O9 0.00018 0.00122 0.00127
O10 0.00188 0.00395 -0.00238
O11 -0.00497 0.00313 0.00226
O12 -0.00163 -0.00158 0.00014
O13 -0.00063 0.00211 -0.00044
O14 -0.00200 0.00212 -0.00034
O15 -0.00273 0.00012 -0.00271
O16 0.00068 0.00097 -0.00043
O17 -0.00031 -0.00025 0.00069
O18 -0.00111 0.00281 0.00160
O19 0.00073 -0.00062 0.00010
O20 -0.01533 0.02285 -0.00066
O21 0.00110 -0.00027 0.00344
O22 -0.00100 0.00021 -0.00008
O23 0.00143 0.00122 -0.00046
O24 0.00222 -0.00002 0.00148
O25 -0.00610 0.00344 0.00112
O26 -0.00071 -0.00043 -0.00009
O27 -0.00089 0.00058 -0.00135
O28 -0.00280 -0.00167 0.00154
O29 0.00053 -0.00087 0.00070
O30 -0.00018 -0.00234 -0.00029
O31 -0.01085 0.00834 0.01605
O32 -0.00250 0.00022 -0.00098
O33 0.00084 -0.00023 0.00068
O34 0.00038 -0.00043 -0.00036
O35 -0.00042 0.00015 0.00091
O36 0.00264 0.00104 -0.00079
K1 -0.00227 0.00308 0.00100
K2 0.00071 0.00012 0.00005
K3 -0.00014 0.00021 -0.00047
K4 0.00138 0.00247 -0.00142
Rb1 -0.00149 0.00078 0.00038
Rb2 0.00572 0.00147 0.00143
Rb3 -0.00183 0.00067 0.00128
Rb4 -0.00072 -0.00215 0.00098
Ta1 -0.08030 0.09324 0.07630
Ta2 0.00761 -0.01345 0.00015
Ta3 -0.00021 -0.00135 -0.00302
Ta4 0.00245 -0.00310 -0.00297
Ta5 0.00389 -0.00111 0.00150
Ta6 -0.00016 0.00112 -0.00258
Ta7 0.00536 -0.00514 -0.00771
Ta8 -0.00096 -0.00006 -0.00188
Ta9 0.00139 -0.00093 0.00024
Ta10 -0.00070 -0.00044 0.00251
Ta11 -0.00157 0.00216 0.00337
Ta12 0.00205 -0.00051 0.00196
Au1 0.00021 0.00004 0.00046
Au2 -0.00041 -0.00069 -0.00028
Au3 0.00011 0.00030 0.00041
Au4 -0.00051 -0.00122 -0.00052

O2 moved by 0.00710 0.01321 0.00000; energy -211735.159962
O1 0.00181 0.00434 -0.00235
O2 0.05955 -0.26900 -0.16709
O3 0.01363 -0.00262 0.02015
O4 0.01664 0.03677 -0.00501
O5 -0.00215 0.00544 -0.00157
O6 -0.00192 0.00226 0.00360
O7 0.00261 -0.00042 -0.00242
O8 0.00076 -0.00300 -0.00072
O9 -0.00001 0.00118 0.00175
O10 0.00019 0.00368 -0.00240
O11 -0.00127 0.00014 0.00096
O12 -0.00078 -0.00104 0.00021
O13 0.00015 0.00084 0.00135
O14 0.00112 -0.00040 0.00041
O15 -0.00256 0.00162 -0.00284
O16 0.00090 0.00134 -0.00024
O17 0.00162 0.00385 0.00119
O18 -0.00101 0.00084 0.00160
O19 0.00045 -0.00092 0.00058
O20 -0.01634 0.00438 -0.00890
O21 0.00006 -0.00066 0.00299
O22 -0.00071 0.00100 0.00017
O23 -0.00099 0.00164 0.00341
O24 0.00262 0.00251 -0.00105
O25 -0.01432 0.01340 0.00702
O26 0.00029 -0.00012 -0.00052
O27 -0.00015 0.00083 -0.00040
O28 -0.00230 -0.00133 0.00149
O29 -0.00195 -0.00024 0.00395
O30 0.00041 0.00481 -0.00020
O31 -0.00807 -0.01638 -0.00013
O32 -0.00186 0.00206 -0.00094
O33 0.00404 0.00281 0.00253
O34 0.00248 0.00210 -0.00065
O35 -0.00084 0.00141 0.00070
O36 0.00184 0.00015 0.00064
K1 0.00017 0.00836 0.00237
K2 -0.00013 0.00012 -0.00078
K3 -0.00021 -0.00036 -0.00008
K4 -0.00417 -0.00235 0.00400
Rb1 0.00403 0.00440 -0.00314
Rb2 -0.00138 0.00114 -0.00010
Rb3 -0.00277 -0.00020 -0.00234
Rb4 0.00037 -0.00088 0.00058
Ta1 -0.04163 0.23512 0.15054
Ta2 0.01034 -0.01236 0.00667
Ta3 0.00073 -0.00071 -0.00521
Ta4 0.00050 -0.00321 -0.00123
Ta5 -0.00132 -0.00282 0.00356
Ta6 -0.00175 -0.00378 -0.00362
Ta7 0.00599 0.00374 -0.00764
Ta8 0.00311 -0.00046 -0.00621
Ta9 -0.00054 -0.00002 -0.00082
Ta10 -0.00765 -0.00049 -0.01063
Ta11 -0.01646 -0.02173 0.01415
Ta12 -0.00095 -0.00525 0.00233
Au1 0.00105 0.00082 0.00099
Au2 -0.00007 -0.00066 -0.00017
Au3 -0.00095 -0.00079 -0.00018
Au4 -0.00028 -0.00088 -0.00035

O2 moved by -0.00710 -0.01321 0.00000; energy -211735.159979
O1 -0.00593 -0.00429 -0.00013
O2 -0.05427 0.26268 0.15853
O3 -0.01486 0.00284 -0.02360
O4 -0.01599 -0.03515 0.00414
O5 0.00004 -0.00384 -0.00033
O6 -0.00076 0.00198 -0.00317
O7 -0.00374 -0.00037 0.00338
O8 -0.00094 0.00272 -0.00030
O9 0.00059 0.00031 0.00032
O10 0.00004 -0.00337 0.00151
O11 0.00104 -0.00203 0.00099
O12 0.00278 -0.00348 -0.00006
O13 -0.00067 0.00336 -0.00188
O14 -0.00168 0.00321 -0.00026
O15 0.00280 -0.00359 0.00267
O16 0.00047 -0.00010 -0.00042
O17 0.00018 -0.00122 0.00022
O18 0.00086 -0.00051 0.00019
O19 0.00175 -0.00083 -0.00056
O20 0.01732 -0.00567 0.00686
O21 -0.00149 -0.00018 -0.00247
O22 -0.00152 0.00021 -0.00089
O23 0.00084 0.00050 -0.00346
O24 0.00204 -0.00220 0.00429
O25 0.00936 -0.01466 -0.00850
O26 -0.00068 -0.00136 -0.00043
O27 -0.00178 0.00069 -0.00281
O28 0.00162 0.00178 -0.00131
O29 0.00176 -0.00145 -0.00236
O30 0.00118 -0.00634 0.00110
O31 0.00724 0.01651 0.00087
O32 -0.00215 0.00062 -0.00100
O33 -0.00174 -0.00232 0.00006
O34 -0.00090 -0.00170 0.00001
O35 -0.00017 -0.00129 0.00062
O36 0.00263 0.00167 -0.00298
K1 0.00062 -0.00424 -0.00234
K2 0.00051 0.00023 0.00095
K3 0.00006 0.00021 0.00023
K4 0.00412 0.00261 -0.00370
Rb1 -0.00292 -0.00286 0.00336
Rb2 0.00202 -0.00202 -0.00097
Rb3 0.00177 -0.00303 0.00167
Rb4 -0.00065 -0.00225 -0.00055
Ta1 0.03675 -0.22844 -0.14034
Ta2 -0.00874 0.01000 -0.00127
Ta3 -0.00179 0.00125 0.00168
Ta4 -0.00151 0.00572 -0.00500
Ta5 0.00264 -0.00069 -0.00117
Ta6 0.00225 0.00254 -0.00107
Ta7 -0.00605 -0.00166 0.00588
Ta8 0.00161 -0.00062 0.00718
Ta9 -0.00198 -0.00285 0.00199
Ta10 0.00809 -0.00344 0.01284
Ta11 0.01407 0.01742 -0.00966
Ta12 0.00261 0.00508 0.00062
Au1 -0.00037 0.00114 -0.00030
Au2 -0.00025 0.00008 -0.00011
Au3 0.00215 0.00408 0.00191
Au4 -0.00027 -0.00138 -0.00067

O2 moved by 0.00002 0.00354 0.01458; energy -211735.159015
O1 0.00147 0.00298 -0.00239
O2 0.10598 -0.31551 -0.26937
O3 0.02131 0.00543 0.03254
O4 0.02485 0.02276 -0.02167
O5 -0.00189 0.00328 -0.00331
O6 -0.00155 0.00518 0.00703
O7 0.00107 -0.00399 -0.00336
O8 0.00186 -0.00259 0.00016
O9 0.00081 0.00141 0.00309
O10 0.00137 0.00496 -0.00416
O11 -0.00432 0.00359 0.00061
O12 -0.00183 -0.00081 -0.00189
O13 0.00021 0.00049 0.00421
O14 0.00004 -0.00130 0.00064
O15 -0.00442 0.00126 -0.00523
O16 0.00003 0.00039 0.00095
O17 0.00128 0.00379 0.00198
O18 -0.00223 0.00323 0.00212
O19 -0.00006 -0.00024 0.00248
O20 -0.00933 -0.00100 -0.02042
O21 0.00314 -0.00059 0.00837
O22 -0.00090 0.00051 0.00134
O23 0.00012 0.00450 0.00870
O24 0.00176 0.00098 -0.00097
O25 -0.01903 0.01854 0.00892
O26 0.00015 0.00057 0.00070
O27 0.00162 0.00041 0.00262
O28 -0.00428 -0.00300 0.00308
O29 -0.00355 0.00093 0.00797
O30 -0.00039 0.00284 -0.00169
O31 -0.02254 -0.00104 0.01640
O32 -0.00231 0.00013 -0.00010
O33 0.00084 0.00163 -0.00133
O34 0.00337 0.00274 -0.00104
O35 -0.00079 0.00078 0.00079
O36 0.00188 0.00058 0.00320
K1 -0.00024 0.00338 0.00335
K2 0.00022 -0.00002 -0.00197
K3 -0.00022 0.00003 -0.00161
K4 -0.00042 0.00097 0.00243
Rb1 0.00245 0.00241 0.00106
Rb2 0.00099 0.00130 0.00323
Rb3 -0.00443 -0.00169 -0.00023
Rb4 -0.00147 0.00114 -0.00131
Ta1 -0.09300 0.27770 0.24949
Ta2 0.01028 -0.01160 0.01511
Ta3 0.00209 -0.00244 -0.01068
Ta4 0.00114 -0.00635 -0.00079
Ta5 0.00229 0.00052 0.00290
Ta6 -0.00212 -0.00209 -0.00694
Ta7 0.01084 -0.00354 -0.01453
Ta8 0.00237 -0.00271 -0.01604
Ta9 -0.00045 0.00085 -0.00514
Ta10 -0.01268 -0.00260 -0.02049
Ta11 -0.01128 -0.01238 0.01683
Ta12 0.00126 -0.00433 0.00479
Au1 0.00116 0.00145 0.00137
Au2 -0.00051 -0.00112 -0.00068
Au3 -0.00166 -0.00161 -0.00027
Au4 -0.00040 -0.00110 -0.00084

O2 moved by -0.00002 -0.00354 -0.01458; energy -211735.159107
O1 -0.00558 -0.00292 -0.00005
O2 -0.09905 0.29655 0.25831
O3 -0.02230 -0.00500 -0.03553
O4 -0.02398 -0.02176 0.02042
O5 -0.00025 -0.00161 0.00141
O6 -0.00112 -0.00098 -0.00661
O7 -0.00220 0.00324 0.00435
O8 -0.00201 0.00227 -0.00120
O9 -0.00021 0.00008 -0.00100
O10 -0.00113 -0.00463 0.00326
O11 0.00410 -0.00549 0.00135
O12 0.00381 -0.00370 0.00203
O13 -0.00071 0.00368 -0.00472
O14 -0.00059 0.00412 -0.00049
O15 0.00463 -0.00321 0.00505
O16 0.00133 0.00084 -0.00160
O17 0.00052 -0.00116 -0.00054
O18 0.00205 -0.00289 -0.00034
O19 0.00226 -0.00153 -0.00247
O20 0.01024 -0.00038 0.01822
O21 -0.00459 -0.00027 -0.00788
O22 -0.00136 0.00067 -0.00204
O23 -0.00030 -0.00239 -0.00882
O24 0.00291 -0.00066 0.00424
O25 0.01381 -0.01957 -0.01019
O26 -0.00052 -0.00205 -0.00166
O27 -0.00354 0.00111 -0.00582
O28 0.00360 0.00343 -0.00290
O29 0.00336 -0.00262 -0.00637
O30 0.00203 -0.00438 0.00264
O31 0.02159 0.00121 -0.01561
O32 -0.00170 0.00258 -0.00184
O33 0.00144 -0.00111 0.00389
O34 -0.00174 -0.00229 0.00036
O35 -0.00022 -0.00065 0.00051
O36 0.00259 0.00121 -0.00555
K1 0.00095 0.00086 -0.00318
K2 0.00014 0.00038 0.00214
K3 0.00007 -0.00019 0.00178
K4 0.00028 -0.00075 -0.00205
Rb1 -0.00125 -0.00081 -0.00099
Rb2 -0.00033 -0.00218 -0.00430
Rb3 0.00343 -0.00151 -0.00048
Rb4 0.00121 -0.00430 0.00135
Ta1 0.08642 -0.25837 -0.23688
Ta2 -0.00855 0.00914 -0.00965
Ta3 -0.00316 0.00303 0.00715
Ta4 -0.00222 0.00887 -0.00550
Ta5 -0.00096 -0.00405 -0.00053
Ta6 0.00262 0.00085 0.00220
Ta7 -0.01085 0.00570 0.01280
Ta8 0.00238 0.00170 0.01706
Ta9 -0.00208 -0.00371 0.00633
Ta10 0.01295 -0.00130 0.02256
Ta11 0.00896 0.00811 -0.01246
Ta12 0.00041 0.00408 -0.00176
Au1 -0.00045 0.00049 -0.00064
Au2 0.00019 0.00053 0.00041
Au3 0.00284 0.00485 0.00199
Au4 -0.00015 -0.00115 -0.00017

O3 moved by 0.01500 -0.00001 0.00000; energy -211735.159618
O1 -0.00222 -0.00069 0.00268
O2 -0.01062 0.02163 0.01627
O3 -0.25398 0.00323 -0.24388
O4 -0.02012 -0.02155 0.01235
O5 0.00391 -0.00227 -0.00667
O6 -0.00285 0.00140 0.00387
O7 -0.00307 0.00062 0.00212
O8 0.02301 -0.02970 0.00676
O9 0.00298 0.00014 0.00739
O10 -0.00176 -0.00474 0.00206
O11 -0.00016 -0.00195 0.00078
O12 0.01005 -0.00615 -0.00349
O13 0.02164 -0.02116 0.02319
O14 0.00003 0.00164 0.00148
O15 0.00526 -0.00211 0.00461
O16 -0.00294 -0.00428 0.00330
O17 0.00079 0.00170 0.00342
O18 0.00702 -0.00386 -0.00048
O19 -0.00011 -0.00548 0.00161
O20 0.03317 -0.02305 0.01113
O21 -0.00616 -0.00155 -0.01057
O22 -0.00420 -0.00230 0.00128
O23 -0.00202 0.00293 0.00347
O24 0.00184 -0.00190 0.00567
O25 0.00780 -0.01259 -0.00239
O26 0.00161 -0.00582 -0.00350
O27 0.00410 -0.00054 0.00456
O28 0.01009 0.00662 -0.00588
O29 -0.02580 0.01115 0.01804
O30 0.00203 -0.00206 0.00137
O31 0.04711 -0.00225 -0.01098
O32 -0.00087 0.00104 0.00121
O33 -0.00440 0.00206 -0.00803
O34 0.04078 0.03716 -0.00632
O35 -0.00064 0.00215 0.00008
O36 -0.00679 -0.00484 0.00180
K1 0.00101 0.00040 -0.00106
K2 -0.00148 -0.00049 -0.00121
K3 0.00013 -0.00217 -0.00061
K4 -0.00123 -0.00272 0.00150
Rb1 0.00168 0.00029 -0.00265
Rb2 0.00047 -0.00010 0.00427
Rb3 -0.00231 -0.00301 -0.00288
Rb4 -0.00024 -0.00086 -0.00255
Ta1 0.03809 0.00064 0.03687
Ta2 -0.01349 0.01823 0.00759
Ta3 0.00681 0.01075 -0.01485
Ta4 -0.00215 0.00393 -0.01004
Ta5 0.00036 -0.00075 -0.00587
Ta6 -0.00078 0.00078 -0.01116
Ta7 -0.02362 0.01741 0.02595
Ta8 0.02186 0.00464 -0.00401
Ta9 -0.01969 0.00951 -0.00024
Ta10 0.11857 0.00866 0.11920
Ta11 0.01295 0.00882 -0.00282
Ta12 -0.01857 -0.01918 0.02032
Au1 0.00345 0.00610 0.00236
Au2 0.00069 0.00071 0.00040
Au3 0.00264 0.00608 0.00289
Au4 0.00032 -0.00036 0.00027

O3 moved by -0.01500 0.00001 0.00000; energy -211735.159646
O1 -0.00188 0.00076 -0.00515
O2 0.01110 -0.02238 -0.01792
O3 0.25071 -0.00365 0.23589
O4 0.02093 0.02268 -0.01317
O5 -0.00604 0.00394 0.00478
O6 0.00018 0.00281 -0.00345
O7 0.00194 -0.00137 -0.00116
O8 -0.02301 0.02910 -0.00762
O9 -0.00242 0.00135 -0.00536
O10 0.00202 0.00512 -0.00299
O11 -0.00005 0.00004 0.00115
O12 -0.00811 0.00170 0.00363
O13 -0.02198 0.02528 -0.02367
O14 -0.00059 0.00117 -0.00134
O15 -0.00507 0.00016 -0.00485
O16 0.00432 0.00554 -0.00398
O17 0.00101 0.00092 -0.00200
O18 -0.00718 0.00426 0.00230
O19 0.00230 0.00373 -0.00158
O20 -0.03257 0.02201 -0.01316
O21 0.00480 0.00070 0.01122
O22 0.00197 0.00350 -0.00200
O23 0.00186 -0.00081 -0.00355
O24 0.00283 0.00222 -0.00242
O25 -0.01289 0.01146 0.00089
O26 -0.00199 0.00432 0.00254
O27 -0.00602 0.00205 -0.00775
O28 -0.01083 -0.00623 0.00612
O29 0.02530 -0.01270 -0.01661
O30 -0.00041 0.00052 -0.00045
O31 -0.04900 0.00242 0.01178
O32 -0.00314 0.00166 -0.00316
O33 0.00664 -0.00157 0.01057
O34 -0.03876 -0.03630 0.00576
O35 -0.00039 -0.00196 0.00126
O36 0.01120 0.00674 -0.00440
K1 -0.00042 0.00427 0.00136
K2 0.00185 0.00084 0.00137
K3 -0.00028 0.00202 0.00077
K4 0.00113 0.00300 -0.00115
Rb1 -0.00068 0.00125 0.00306
Rb2 0.00030 -0.00083 -0.00545
Rb3 0.00145 -0.00016 0.00230
Rb4 -0.00003 -0.00229 0.00261
Ta1 -0.03988 0.00048 -0.03876
Ta2 0.01519 -0.02079 -0.00215
Ta3 -0.00781 -0.01023 0.01137
Ta4 0.00110 -0.00142 0.00382
Ta5 0.00098 -0.00279 0.00830
Ta6 0.00125 -0.00203 0.00645
Ta7 0.02360 -0.01552 -0.02800
Ta8 -0.01725 -0.00564 0.00501
Ta9 0.01724 -0.01236 0.00136
Ta10 -0.11345 -0.01248 -0.10766
Ta11 -0.01528 -0.01311 0.00725
Ta12 0.02026 0.01880 -0.01725
Au1 -0.00273 -0.00413 -0.00164
Au2 -0.00102 -0.00131 -0.00068
Au3 -0.00147 -0.00283 -0.00116
Au4 -0.00088 -0.00193 -0.00131

O3 moved by 0.00710 0.01321 0.00000; energy -211735.160741
O1 -0.00169 0.00016 -0.00057
O2 0.00263 0.00343 0.01362
O3 -0.11741 -0.05531 -0.10524
O4 -0.00801 -0.00094 -0.01158
O5 0.00178 0.00095 -0.00363
O6 -0.00199 0.00028 0.00170
O7 -0.00052 -0.00051 0.00040
O8 -0.00482 -0.00608 -0.00658
O9 0.00057 0.00009 0.00340
O10 -0.00119 -0.00195 0.00077
O11 -0.00042 -0.00088 0.00121
O12 0.00538 -0.00478 -0.00179
O13 0.01478 -0.01204 0.01625
O14 0.00006 0.00138 0.00071
O15 0.00250 -0.00174 0.00187
O16 -0.00096 -0.00168 0.00072
O17 0.00090 0.00173 0.00183
O18 0.00458 -0.00158 0.00078
O19 0.00026 -0.00335 -0.00012
O20 0.01800 -0.01047 0.00478
O21 -0.00439 -0.00137 -0.00556
O22 -0.00236 -0.00109 0.00004
O23 -0.00115 0.00183 0.00159
O24 0.00200 0.00026 0.00154
O25 -0.00371 -0.00421 -0.00325
O26 0.00000 -0.00230 -0.00194
O27 0.00022 0.00022 -0.00112
O28 0.00396 0.00212 -0.00303
O29 -0.01039 0.00241 0.01761
O30 0.00074 -0.00020 0.00069
O31 0.03013 -0.00520 -0.00510
O32 -0.00134 0.00125 -0.00041
O33 0.00017 0.00195 -0.00230
O34 0.03248 0.02075 0.00225
O35 -0.00071 0.00301 0.00132
O36 -0.00356 -0.00101 -0.00839
K1 0.00059 0.00107 -0.00071
K2 -0.00090 -0.00025 -0.00064
K3 -0.00017 -0.00196 -0.00051
K4 -0.00102 -0.00202 0.00056
Rb1 0.00114 0.00074 -0.00132
Rb2 0.00078 0.00119 0.00102
Rb3 -0.00154 -0.00247 -0.00182
Rb4 0.00000 -0.00115 -0.00102
Ta1 0.00101 0.02508 0.00824
Ta2 -0.00414 0.00868 0.00661
Ta3 0.00680 0.00749 -0.00554
Ta4 -0.00016 0.00143 -0.00607
Ta5 -0.00048 -0.00153 -0.00112
Ta6 -0.00045 -0.00040 -0.00453
Ta7 -0.01026 0.01441 0.01358
Ta8 0.01362 0.00593 -0.00239
Ta9 -0.00707 0.00494 0.00679
Ta10 0.05618 0.02779 0.05901
Ta11 0.00005 -0.00265 0.00425
Ta12 -0.01352 -0.01499 0.01164
Au1 0.00122 0.00228 0.00071
Au2 0.00039 -0.00037 0.00001
Au3 0.00141 0.00245 0.00137
Au4 -0.00007 -0.00084 -0.00062

O3 moved by -0.00710 -0.01321 0.00000; energy -211735.160744
O1 -0.00241 -0.00008 -0.00189
O2 -0.00250 -0.00367 -0.01535
O3 0.11553 0.05630 0.10053
O4 0.00860 0.00212 0.01039
O5 -0.00388 0.00069 0.00170
O6 -0.00068 0.00394 -0.00125
O7 -0.00060 -0.00024 0.00056
O8 0.00459 0.00593 0.00553
O9 0.00002 0.00141 -0.00133
O10 0.00142 0.00228 -0.00168
O11 0.00021 -0.00103 0.00073
O12 -0.00338 0.00028 0.00191
O13 -0.01533 0.01639 -0.01684
O14 -0.00061 0.00143 -0.00055
O15 -0.00226 -0.00022 -0.00205
O16 0.00234 0.00293 -0.00137
O17 0.00091 0.00091 -0.00041
O18 -0.00470 0.00193 0.00102
O19 0.00195 0.00164 0.00015
O20 -0.01697 0.00918 -0.00666
O21 0.00300 0.00052 0.00613
O22 0.00012 0.00228 -0.00074
O23 0.00098 0.00030 -0.00165
O24 0.00267 0.00006 0.00169
O25 -0.00127 0.00289 0.00177
O26 -0.00039 0.00084 0.00100
O27 -0.00216 0.00131 -0.00209
O28 -0.00467 -0.00172 0.00324
O29 0.01019 -0.00416 -0.01594
O30 0.00087 -0.00133 0.00022
O31 -0.03141 0.00561 0.00583
O32 -0.00267 0.00144 -0.00152
O33 0.00206 -0.00146 0.00482
O34 -0.03025 -0.02007 -0.00270
O35 -0.00031 -0.00287 0.00000
O36 0.00808 0.00286 0.00612
K1 0.00001 0.00359 0.00100
K2 0.00127 0.00061 0.00079
K3 0.00003 0.00180 0.00066
K4 0.00094 0.00229 -0.00021
Rb1 -0.00014 0.00080 0.00172
Rb2 -0.00016 -0.00209 -0.00211
Rb3 0.00068 -0.00071 0.00122
Rb4 -0.00027 -0.00199 0.00107
Ta1 0.00033 -0.02461 -0.00478
Ta2 0.00574 -0.01105 -0.00110
Ta3 -0.00793 -0.00699 0.00201
Ta4 -0.00088 0.00109 -0.00018
Ta5 0.00178 -0.00200 0.00350
Ta6 0.00094 -0.00085 -0.00019
Ta7 0.01019 -0.01236 -0.01543
Ta8 -0.00891 -0.00699 0.00332
Ta9 0.00460 -0.00786 -0.00567
Ta10 -0.05607 -0.03306 -0.05632
Ta11 -0.00240 -0.00168 0.00022
Ta12 0.01512 0.01463 -0.00850
Au1 -0.00054 -0.00036 0.00000
Au2 -0.00072 -0.00024 -0.00029
Au3 -0.00021 0.00083 0.00037
Au4 -0.00050 -0.00144 -0.00041

O3 moved by 0.00002 0.00354 0.01458; energy -211735.158847
O1 -0.00302 -0.00201 0.00623
O2 0.00260 0.02160 0.02882
O3 -0.23644 -0.00403 -0.36553
O4 -0.02160 -0.04731 0.03419
O5 0.00452 -0.00230 -0.00880
O6 -0.00159 -0.00055 0.00779
O7 -0.00569 -0.00014 0.00597
O8 0.00946 -0.01904 -0.01041
O9 0.00708 0.00029 0.01310
O10 -0.00154 -0.00574 0.00216
O11 -0.00057 0.00027 0.00270
O12 0.00759 -0.00515 -0.00696
O13 0.02599 -0.02940 0.03398
O14 -0.00020 0.00181 0.00264
O15 0.00596 -0.00313 0.00529
O16 -0.00547 -0.00827 0.00643
O17 0.00025 0.00156 0.00546
O18 0.00493 -0.00234 -0.00169
O19 0.00092 -0.00697 0.00025
O20 0.04566 -0.03562 0.01909
O21 -0.01162 -0.00124 -0.00971
O22 -0.00852 -0.00740 0.00484
O23 -0.00348 0.00573 0.00710
O24 0.00159 -0.00399 0.01040
O25 0.00186 -0.00835 -0.00958
O26 0.00123 -0.00589 -0.00423
O27 0.00428 -0.00053 0.00442
O28 0.00780 0.00462 -0.00576
O29 -0.02097 0.01508 0.04038
O30 0.00340 -0.00435 0.00185
O31 0.03081 -0.00336 -0.02153
O32 -0.00059 0.00077 0.00297
O33 -0.00818 0.00105 -0.01283
O34 0.03765 0.03682 -0.02303
O35 0.00001 -0.00032 -0.00194
O36 -0.00343 -0.01679 0.02078
K1 0.00124 -0.00059 -0.00213
K2 -0.00151 -0.00085 -0.00192
K3 -0.00026 -0.00340 -0.00074
K4 -0.00108 -0.00209 0.00267
Rb1 0.00159 -0.00053 -0.00540
Rb2 0.00365 -0.00045 0.00242
Rb3 -0.00265 -0.00357 -0.00398
Rb4 -0.00049 -0.00087 -0.00404
Ta1 0.01195 0.02347 0.06805
Ta2 -0.01634 0.02484 0.01646
Ta3 0.00253 0.01776 -0.02400
Ta4 -0.00422 0.00353 -0.01514
Ta5 0.00312 0.00131 -0.01222
Ta6 0.00194 0.00417 -0.01822
Ta7 -0.01150 0.01314 0.02838
Ta8 0.03243 0.00766 -0.01943
Ta9 -0.01846 0.01303 0.00762
Ta10 0.11202 0.02045 0.17342
Ta11 0.02416 0.02253 -0.01116
Ta12 -0.01646 -0.01774 0.02670
Au1 0.00319 0.00429 0.00266
Au2 0.00075 0.00065 0.00064
Au3 0.00244 0.00489 0.00299
Au4 0.00123 0.00299 0.00155

O3 moved by -0.00002 -0.00354 -0.01458; energy -211735.158925
O1 -0.00109 0.00209 -0.00874
O2 -0.00257 -0.02248 -0.03114
O3 0.22921 0.00320 0.35626
O4 0.02260 0.04919 -0.03545
O5 -0.00667 0.00401 0.00698
O6 -0.00109 0.00472 -0.00737
O7 0.00460 -0.00063 -0.00501
O8 -0.01002 0.01895 0.00900
O9 -0.00651 0.00120 -0.01102
O10 0.00179 0.00613 -0.00306
O11 0.00036 -0.00215 -0.00074
O12 -0.00564 0.00065 0.00717
O13 -0.02614 0.03321 -0.03393
O14 -0.00036 0.00099 -0.00250
O15 -0.00578 0.00120 -0.00550
O16 0.00683 0.00949 -0.00712
O17 0.00156 0.00106 -0.00406
O18 -0.00512 0.00269 0.00349
O19 0.00129 0.00518 -0.00030
O20 -0.04556 0.03508 -0.02158
O21 0.01022 0.00040 0.01015
O22 0.00626 0.00858 -0.00557
O23 0.00329 -0.00361 -0.00720
O24 0.00308 0.00433 -0.00720
O25 -0.00671 0.00704 0.00829
O26 -0.00162 0.00438 0.00324
O27 -0.00625 0.00205 -0.00773
O28 -0.00850 -0.00420 0.00593
O29 0.02059 -0.01647 -0.03817
O30 -0.00178 0.00285 -0.00091
O31 -0.03167 0.00366 0.02266
O32 -0.00342 0.00193 -0.00494
O33 0.01054 -0.00056 0.01552
O34 -0.03617 -0.03630 0.02189
O35 -0.00103 0.00046 0.00327
O36 0.00783 0.01842 -0.02309
K1 -0.00066 0.00529 0.00242
K2 0.00187 0.00119 0.00211
K3 0.00010 0.00323 0.00093
K4 0.00099 0.00235 -0.00235
Rb1 -0.00062 0.00206 0.00582
Rb2 -0.00295 -0.00048 -0.00368
Rb3 0.00183 0.00041 0.00341
Rb4 0.00023 -0.00229 0.00413
Ta1 -0.01736 -0.02256 -0.07168
Ta2 0.01818 -0.02760 -0.01134
Ta3 -0.00350 -0.01711 0.02054
Ta4 0.00318 -0.00105 0.00890
Ta5 -0.00179 -0.00484 0.01467
Ta6 -0.00145 -0.00542 0.01360
Ta7 0.01135 -0.01112 -0.03023
Ta8 -0.02751 -0.00854 0.02051
Ta9 0.01598 -0.01580 -0.00617
Ta10 -0.09909 -0.02462 -0.15825
Ta11 -0.02672 -0.02699 0.01561
Ta12 0.01821 0.01758 -0.02384
Au1 -0.00250 -0.00238 -0.00197
Au2 -0.00108 -0.00123 -0.00090
Au3 -0.00125 -0.00160 -0.00126
Au4 -0.00176 -0.00521 -0.00254

O4 moved by 0.01500 -0.00001 0.00000; energy -211735.159680
O1 0.01603 0.01231 -0.03532
O2 -0.01123 0.02444 0.01819
O3 -0.02106 0.00185 -0.02484
O4 -0.24652 -0.19548 0.11505
O5 0.00691 -0.00049 -0.00385
O6 -0.00202 0.00354 -0.00089
O7 0.03718 -0.01097 -0.03126
O8 -0.00184 0.00071 -0.00118
O9 -0.00252 -0.00011 -0.00110
O10 -0.00477 -0.00999 0.00596
O11 -0.00271 0.00068 0.00153
O12 0.00957 -0.00631 -0.00126
O13 -0.00059 0.00333 -0.00363
O14 0.00394 -0.00397 -0.00157
O15 0.01309 -0.00123 0.01038
O16 0.00731 0.00632 -0.00498
O17 -0.00143 0.00496 -0.00028
O18 0.00583 -0.00503 0.00113
O19 0.00168 -0.00165 -0.00160
O20 0.04913 -0.00971 0.00533
O21 -0.00378 -0.00009 -0.00724
O22 0.00345 0.00813 -0.00681
O23 -0.00015 0.00164 0.00006
O24 -0.00993 0.00204 -0.00881
O25 0.01272 -0.00588 -0.01259
O26 -0.00056 -0.00224 -0.00190
O27 -0.00664 0.00115 -0.01017
O28 0.00533 0.00466 -0.00415
O29 0.00106 -0.00164 -0.00224
O30 -0.01724 0.01640 0.00044
O31 0.03231 0.00075 -0.02469
O32 -0.00257 0.00037 -0.00570
O33 0.03842 0.01257 0.03384
O34 -0.00343 -0.00632 0.00385
O35 -0.00027 0.00215 0.00306
O36 0.00220 0.00226 -0.00383
K1 -0.00087 -0.00095 -0.00151
K2 -0.00012 0.00023 0.00140
K3 0.00061 0.00043 0.00088
K4 -0.00066 -0.00386 -0.00109
Rb1 0.00394 0.00340 -0.00018
Rb2 -0.00081 0.00378 -0.00341
Rb3 -0.00359 -0.00515 -0.00301
Rb4 -0.00032 -0.00027 -0.00268
Ta1 0.04935 0.04844 -0.01510
Ta2 -0.02406 0.02920 0.00173
Ta3 -0.00270 -0.00319 0.00420
Ta4 0.01851 0.00210 -0.00224
Ta5 -0.02348 -0.00252 0.01266
Ta6 0.00917 -0.00686 0.02065
Ta7 -0.01421 0.01001 0.01617
Ta8 0.00095 -0.00671 0.00842
Ta9 -0.00058 -0.00433 0.00792
Ta10 0.01266 0.00122 0.01311
Ta11 0.08894 0.07366 -0.03830
Ta12 -0.02191 0.00851 -0.02156
Au1 0.00048 0.00020 0.00039
Au2 -0.00003 0.00031 0.00031
Au3 0.00228 0.00525 0.00262
Au4 -0.00049 -0.00205 -0.00034

O4 moved by -0.01500 0.00001 0.00000; energy -211735.159676
O1 -0.01992 -0.01221 0.03273
O2 0.01175 -0.02494 -0.02009
O3 0.01999 -0.00137 0.02134
O4 0.24605 0.19504 -0.11373
O5 -0.00903 0.00218 0.00199
O6 -0.00067 0.00069 0.00133
O7 -0.03788 0.01009 0.03172
O8 0.00167 -0.00098 0.00017
O9 0.00311 0.00160 0.00319
O10 0.00508 0.01044 -0.00695
O11 0.00251 -0.00259 0.00040
O12 -0.00761 0.00180 0.00146
O13 0.00008 0.00085 0.00312
O14 -0.00449 0.00675 0.00171
O15 -0.01293 -0.00069 -0.01062
O16 -0.00592 -0.00505 0.00430
O17 0.00324 -0.00236 0.00170
O18 -0.00597 0.00537 0.00068
O19 0.00053 -0.00010 0.00163
O20 -0.04931 0.00858 -0.00753
O21 0.00237 -0.00076 0.00779
O22 -0.00573 -0.00697 0.00613
O23 -0.00001 0.00049 -0.00013
O24 0.01447 -0.00199 0.01236
O25 -0.01792 0.00462 0.01137
O26 0.00019 0.00076 0.00095
O27 0.00473 0.00037 0.00700
O28 -0.00602 -0.00426 0.00434
O29 -0.00126 -0.00004 0.00385
O30 0.01868 -0.01797 0.00060
O31 -0.03325 -0.00050 0.02545
O32 -0.00149 0.00235 0.00375
O33 -0.03579 -0.01182 -0.03099
O34 0.00498 0.00670 -0.00450
O35 -0.00075 -0.00200 -0.00172
O36 0.00227 -0.00044 0.00150
K1 0.00146 0.00561 0.00181
K2 0.00049 0.00012 -0.00124
K3 -0.00075 -0.00058 -0.00073
K4 0.00058 0.00413 0.00144
Rb1 -0.00291 -0.00191 0.00053
Rb2 0.00148 -0.00471 0.00233
Rb3 0.00274 0.00200 0.00243
Rb4 0.00001 -0.00288 0.00272
Ta1 -0.05147 -0.05291 0.02046
Ta2 0.02574 -0.03200 0.00361
Ta3 0.00163 0.00372 -0.00776
Ta4 -0.01968 0.00048 -0.00398
Ta5 0.02486 -0.00106 -0.01020
Ta6 -0.00860 0.00567 -0.02548
Ta7 0.01415 -0.00786 -0.01798
Ta8 0.00378 0.00567 -0.00748
Ta9 -0.00197 0.00149 -0.00678
Ta10 -0.01222 -0.00515 -0.01093
Ta11 -0.08740 -0.07141 0.03835
Ta12 0.02360 -0.00866 0.02441
Au1 0.00022 0.00175 0.00032
Au2 -0.00030 -0.00091 -0.00059
Au3 -0.00111 -0.00200 -0.00089
Au4 -0.00006 -0.00022 -0.00069

O4 moved by 0.00710 0.01321 0.00000; energy -211735.158274
O1 0.02369 0.02021 -0.05344
O2 -0.00111 0.04467 0.01993
O3 -0.02955 0.00997 -0.05831
O4 -0.28936 -0.33736 0.17022
O5 0.00763 -0.00013 -0.00326
O6 -0.00225 0.00482 -0.00153
O7 0.02544 -0.02414 -0.02038
O8 -0.00390 0.00318 -0.00255
O9 -0.00616 -0.00050 -0.00543
O10 -0.01215 -0.01179 0.00712
O11 -0.00569 0.00574 0.00282
O12 0.00953 -0.00898 -0.00022
O13 -0.00211 0.00534 -0.00641
O14 0.00446 -0.00501 -0.00185
O15 0.01362 -0.00219 0.01083
O16 0.00779 0.00607 -0.00566
O17 -0.00147 0.00697 -0.00323
O18 0.00725 -0.00813 0.00098
O19 0.00156 -0.00119 -0.00234
O20 0.05238 -0.02180 0.00843
O21 -0.00479 -0.00045 -0.01047
O22 0.00792 0.01397 -0.01139
O23 0.00032 0.00160 -0.00013
O24 -0.00901 0.00790 -0.02934
O25 0.00662 -0.01246 -0.00775
O26 -0.00104 -0.00099 -0.00146
O27 -0.00982 0.00140 -0.01580
O28 0.00761 0.00621 -0.00676
O29 0.00323 -0.00295 -0.00554
O30 -0.02064 0.03429 -0.00647
O31 0.05535 0.00204 -0.04662
O32 -0.00052 -0.00259 -0.00666
O33 0.05077 0.00903 0.04722
O34 -0.00774 -0.01175 0.00591
O35 -0.00012 0.00272 0.00375
O36 0.00233 0.00400 -0.00710
K1 -0.00098 -0.00336 -0.00248
K2 -0.00001 0.00000 0.00216
K3 0.00047 0.00099 0.00112
K4 -0.00190 -0.00652 -0.00220
Rb1 0.00535 0.00249 -0.00382
Rb2 0.00353 0.00147 -0.00344
Rb3 -0.00529 -0.00699 -0.00424
Rb4 0.00027 0.00105 -0.00227
Ta1 0.04347 0.10638 -0.00843
Ta2 -0.01942 0.03842 -0.00026
Ta3 -0.00075 -0.00546 0.00906
Ta4 0.03257 -0.00626 0.00668
Ta5 -0.02661 0.00360 0.01198
Ta6 0.00762 -0.00994 0.03594
Ta7 -0.01977 0.02358 0.02393
Ta8 -0.00250 -0.01037 0.01366
Ta9 0.00202 -0.00896 0.01239
Ta10 0.02568 0.00308 0.02993
Ta11 0.09909 0.12288 -0.04940
Ta12 -0.02575 0.01382 -0.03004
Au1 0.00058 -0.00110 0.00011
Au2 0.00030 0.00052 0.00039
Au3 0.00259 0.00565 0.00229
Au4 -0.00068 -0.00267 -0.00020

O4 moved by -0.00710 -0.01321 0.00000; energy -211735.158257
O1 -0.02725 -0.01969 0.05005
O2 0.00151 -0.04620 -0.02215
O3 0.02886 -0.00943 0.05533
O4 0.28838 0.33906 -0.16812
O5 -0.00973 0.00180 0.00137
O6 -0.00041 -0.00061 0.00197
O7 -0.02717 0.02285 0.02177
O8 0.00375 -0.00347 0.00152
O9 0.00675 0.00197 0.00752
O10 0.01257 0.01212 -0.00803
O11 0.00547 -0.00762 -0.00088
O12 -0.00758 0.00451 0.00035
O13 0.00161 -0.00118 0.00593
O14 -0.00503 0.00783 0.00200
O15 -0.01348 0.00022 -0.01108
O16 -0.00647 -0.00491 0.00504
O17 0.00326 -0.00441 0.00465
O18 -0.00743 0.00854 0.00085
O19 0.00063 -0.00058 0.00236
O20 -0.05211 0.02124 -0.01072
O21 0.00342 -0.00038 0.01108
O22 -0.01020 -0.01280 0.01067
O23 -0.00049 0.00055 0.00007
O24 0.01334 -0.00808 0.03288
O25 -0.01138 0.01140 0.00617
O26 0.00067 -0.00055 0.00048
O27 0.00788 0.00009 0.01260
O28 -0.00838 -0.00583 0.00702
O29 -0.00343 0.00129 0.00715
O30 0.02198 -0.03547 0.00733
O31 -0.05738 -0.00199 0.04833
O32 -0.00349 0.00522 0.00474
O33 -0.04812 -0.00860 -0.04425
O34 0.00932 0.01220 -0.00661
O35 -0.00089 -0.00258 -0.00242
O36 0.00214 -0.00219 0.00477
K1 0.00154 0.00808 0.00280
K2 0.00039 0.00034 -0.00200
K3 -0.00061 -0.00115 -0.00096
K4 0.00183 0.00682 0.00253
Rb1 -0.00437 -0.00108 0.00415
Rb2 -0.00282 -0.00252 0.00240
Rb3 0.00447 0.00381 0.00370
Rb4 -0.00061 -0.00422 0.00226
Ta1 -0.05301 -0.11818 0.01741
Ta2 0.02092 -0.04121 0.00564
Ta3 -0.00032 0.00606 -0.01265
Ta4 -0.03353 0.00897 -0.01288
Ta5 0.02808 -0.00690 -0.00971
Ta6 -0.00684 0.00889 -0.04063
Ta7 0.01990 -0.02191 -0.02595
Ta8 0.00718 0.00931 -0.01275
Ta9 -0.00453 0.00620 -0.01124
Ta10 -0.02538 -0.00707 -0.02780
Ta11 -0.08908 -0.11458 0.04436
Ta12 0.02749 -0.01398 0.03300
Au1 0.00010 0.00306 0.00060
Au2 -0.00064 -0.00111 -0.00067
Au3 -0.00143 -0.00236 -0.00052
Au4 0.00012 0.00042 -0.00083

O4 moved by 0.00002 0.00354 0.01458; energy -211735.160820
O1 -0.00523 -0.00205 0.00907
O2 0.01061 -0.00123 -0.01608
O3 0.00659 -0.01642 0.02553
O4 0.06445 0.06045 -0.11122
O5 -0.00057 0.00041 -0.00257
O6 -0.00100 0.00187 0.00179
O7 -0.02578 0.00127 0.01354
O8 0.00190 -0.00150 0.00042
O9 0.00285 0.00056 0.00357
O10 0.00240 0.00210 -0.00325
O11 0.00122 -0.00280 -0.00004
O12 -0.00001 -0.00212 -0.00208
O13 0.00048 0.00064 0.00307
O14 -0.00200 0.00355 0.00120
O15 -0.00476 -0.00215 -0.00462
O16 -0.00285 -0.00311 0.00270
O17 0.00187 -0.00241 0.00140
O18 -0.00107 0.00072 0.00109
O19 0.00082 -0.00018 0.00195
O20 0.00537 0.00155 -0.00781
O21 0.00025 -0.00094 0.00365
O22 -0.00557 -0.00523 0.00361
O23 -0.00032 0.00197 0.00153
O24 0.00140 -0.01822 0.02621
O25 -0.01577 -0.00142 0.00342
O26 -0.00027 0.00137 0.00135
O27 0.00295 0.00022 0.00493
O28 -0.00169 -0.00145 0.00122
O29 -0.00256 0.00004 0.00476
O30 0.00618 -0.00588 -0.00437
O31 -0.00301 -0.00052 0.00506
O32 -0.00255 0.00168 0.00168
O33 0.00499 0.00567 -0.01057
O34 0.00366 0.00302 -0.00159
O35 -0.00072 0.00034 0.00066
O36 0.00194 -0.00041 0.00251
K1 0.00049 0.00303 0.00105
K2 0.00018 0.00024 -0.00117
K3 -0.00030 -0.00063 -0.00129
K4 0.00007 0.00010 0.00086
Rb1 0.00061 -0.00297 -0.00251
Rb2 -0.00048 -0.00048 0.00230
Rb3 0.00020 -0.00118 0.00031
Rb4 -0.00199 -0.00208 -0.00185
Ta1 -0.01323 0.00412 0.03374
Ta2 0.00477 -0.00198 0.01420
Ta3 0.00002 0.00255 -0.00840
Ta4 -0.00884 0.00644 -0.00090
Ta5 0.01174 0.00108 -0.00557
Ta6 0.00469 0.00771 -0.01663
Ta7 0.00456 0.00357 -0.00458
Ta8 0.00547 0.00217 -0.00661
Ta9 -0.00346 -0.00075 -0.00562
Ta10 -0.01079 -0.00242 -0.01455
Ta11 -0.03837 -0.03543 0.05211
Ta12 -0.00012 -0.00247 0.00389
Au1 0.00061 0.00129 0.00053
Au2 -0.00018 -0.00088 -0.00063
Au3 0.00027 0.00062 0.00038
Au4 -0.00014 -0.00104 -0.00083

O4 moved by -0.00002 -0.00354 -0.01458; energy -211735.160833
O1 0.00095 0.00199 -0.01117
O2 -0.01042 0.00084 0.01465
O3 -0.00772 0.01634 -0.02854
O4 -0.06485 -0.06064 0.10995
O5 -0.00157 0.00123 0.00067
O6 -0.00170 0.00236 -0.00134
O7 0.02501 -0.00194 -0.01266
O8 -0.00204 0.00121 -0.00143
O9 -0.00226 0.00093 -0.00148
O10 -0.00215 -0.00175 0.00233
O11 -0.00143 0.00089 0.00198
O12 0.00198 -0.00241 0.00224
O13 -0.00097 0.00354 -0.00357
O14 0.00144 -0.00073 -0.00104
O15 0.00497 0.00021 0.00442
O16 0.00420 0.00435 -0.00333
O17 -0.00004 0.00508 0.00002
O18 0.00093 -0.00042 0.00068
O19 0.00138 -0.00157 -0.00193
O20 -0.00456 -0.00262 0.00591
O21 -0.00170 0.00008 -0.00315
O22 0.00333 0.00641 -0.00428
O23 0.00015 0.00015 -0.00159
O24 0.00336 0.01896 -0.02338
O25 0.01051 0.00006 -0.00482
O26 -0.00010 -0.00282 -0.00228
O27 -0.00484 0.00131 -0.00809
O28 0.00105 0.00190 -0.00107
O29 0.00234 -0.00172 -0.00313
O30 -0.00454 0.00430 0.00530
O31 0.00260 0.00079 -0.00463
O32 -0.00145 0.00104 -0.00360
O33 -0.00267 -0.00517 0.01307
O34 -0.00203 -0.00255 0.00089
O35 -0.00029 -0.00022 0.00065
O36 0.00252 0.00220 -0.00482
K1 0.00012 0.00162 -0.00076
K2 0.00019 0.00011 0.00134
K3 0.00015 0.00047 0.00144
K4 -0.00017 0.00014 -0.00051
Rb1 0.00039 0.00455 0.00293
Rb2 0.00107 -0.00043 -0.00338
Rb3 -0.00107 -0.00198 -0.00092
Rb4 0.00174 -0.00106 0.00191
Ta1 0.01442 -0.00260 -0.03171
Ta2 -0.00308 -0.00049 -0.00873
Ta3 -0.00107 -0.00200 0.00481
Ta4 0.00775 -0.00396 -0.00540
Ta5 -0.01038 -0.00472 0.00796
Ta6 -0.00442 -0.00903 0.01176
Ta7 -0.00466 -0.00126 0.00290
Ta8 -0.00069 -0.00319 0.00755
Ta9 0.00088 -0.00214 0.00676
Ta10 0.01107 -0.00154 0.01657
Ta11 0.03606 0.03126 -0.04680
Ta12 0.00180 0.00222 -0.00086
Au1 0.00011 0.00066 0.00019
Au2 -0.00014 0.00030 0.00035
Au3 0.00095 0.00265 0.00134
Au4 -0.00040 -0.00121 -0.00019

O5 moved by 0.01500 -0.00001 0.00000; energy -211735.160207
O1 -0.00252 -0.00025 0.00160
O2 0.00081 -0.00183 -0.00122
O3 0.00437 0.00067 0.00393
O4 0.00821 0.00607 -0.00133
O5 -0.17415 -0.04904 0.04513
O6 -0.00203 0.00255 -0.00043
O7 -0.00311 0.00141 0.00374
O8 -0.00817 0.00519 0.00252
O9 -0.00096 0.00126 -0.00227
O10 0.01944 0.00315 -0.01987
O11 0.00008 0.00096 0.00065
O12 -0.01494 0.01277 0.00339
O13 -0.00109 0.00468 -0.00060
O14 -0.00107 0.00109 -0.00077
O15 -0.01506 -0.00061 -0.01115
O16 0.00048 0.00135 -0.00166
O17 0.00304 0.00060 -0.00130
O18 -0.01065 0.00430 -0.00431
O19 0.00087 -0.00057 -0.00001
O20 0.01970 -0.02039 -0.00041
O21 -0.00191 -0.00073 0.00017
O22 -0.00054 0.00078 -0.00067
O23 0.00030 0.00010 -0.00102
O24 0.00624 -0.00055 0.00416
O25 0.00482 -0.01370 0.00561
O26 0.00105 0.00235 0.00163
O27 -0.00022 0.00066 -0.00081
O28 -0.00100 0.00133 -0.00037
O29 0.00209 -0.00125 -0.00045
O30 0.00651 -0.00302 0.00281
O31 -0.00251 -0.00230 0.00272
O32 -0.00311 0.00149 -0.00175
O33 0.04425 0.01264 0.02453
O34 0.02652 0.03717 -0.01704
O35 0.01037 -0.00808 -0.01653
O36 0.00257 0.00221 -0.00396
K1 0.00313 0.00171 0.00021
K2 0.00048 -0.00004 0.00116
K3 -0.00197 0.00021 0.00082
K4 -0.00301 0.00247 0.00015
Rb1 0.00046 0.00050 0.00050
Rb2 0.00006 -0.00260 -0.00152
Rb3 -0.00030 -0.00047 -0.00002
Rb4 -0.00057 -0.00124 0.00125
Ta1 -0.01181 0.00396 -0.00490
Ta2 0.03061 -0.00153 -0.01619
Ta3 0.00207 -0.00130 0.00237
Ta4 -0.01180 -0.00559 0.00476
Ta5 0.00871 -0.00097 0.00512
Ta6 -0.00160 0.00052 -0.00300
Ta7 0.01209 0.00229 -0.00459
Ta8 0.00107 0.00024 0.00269
Ta9 -0.00207 -0.00492 -0.00203
Ta10 -0.00894 -0.01522 0.00483
Ta11 -0.02029 -0.00634 -0.01941
Ta12 0.03749 -0.01572 -0.00698
Au1 0.04041 0.04048 0.01508
Au2 0.00124 0.00063 0.00142
Au3 0.00447 -0.00163 0.00252
Au4 0.00138 0.00207 0.00107

O5 moved by -0.01500 0.00001 0.00000; energy -211735.160224
O1 -0.00156 0.00034 -0.00411
O2 -0.00063 0.00143 -0.00033
O3 -0.00559 -0.00040 -0.00732
O4 -0.00773 -0.00508 0.00036
O5 0.17505 0.05375 -0.04973
O6 -0.00065 0.00167 0.00089
O7 0.00202 -0.00220 -0.00283
O8 0.00795 -0.00528 -0.00344
O9 0.00152 0.00023 0.00432
O10 -0.01883 -0.00277 0.01850
O11 -0.00032 -0.00281 0.00129
O12 0.01722 -0.01727 -0.00319
O13 0.00060 -0.00052 0.00009
O14 0.00053 0.00170 0.00092
O15 0.01519 -0.00123 0.01093
O16 0.00090 -0.00011 0.00100
O17 -0.00122 0.00205 0.00270
O18 0.01060 -0.00387 0.00603
O19 0.00134 -0.00120 0.00001
O20 -0.01898 0.01968 -0.00164
O21 0.00047 -0.00012 0.00035
O22 -0.00168 0.00043 -0.00005
O23 -0.00047 0.00203 0.00096
O24 -0.00160 0.00088 -0.00098
O25 -0.00966 0.01221 -0.00703
O26 -0.00146 -0.00384 -0.00261
O27 -0.00173 0.00086 -0.00243
O28 0.00031 -0.00090 0.00054
O29 -0.00232 -0.00044 0.00208
O30 -0.00492 0.00152 -0.00191
O31 0.00172 0.00259 -0.00199
O32 -0.00089 0.00121 -0.00020
O33 -0.04311 -0.01247 -0.02256
O34 -0.02542 -0.03730 0.01658
O35 -0.01171 0.00849 0.01846
O36 0.00189 -0.00043 0.00165
K1 -0.00254 0.00295 0.00001
K2 -0.00012 0.00038 -0.00100
K3 0.00184 -0.00037 -0.00067
K4 0.00294 -0.00226 0.00020
Rb1 0.00056 0.00105 -0.00011
Rb2 0.00054 0.00174 0.00043
Rb3 -0.00058 -0.00271 -0.00058
Rb4 0.00030 -0.00189 -0.00120
Ta1 0.01251 -0.00364 0.00767
Ta2 -0.02872 -0.00270 0.02091
Ta3 -0.00313 0.00186 -0.00590
Ta4 0.01074 0.00798 -0.01092
Ta5 -0.00744 -0.00256 -0.00268
Ta6 0.00207 -0.00179 -0.00166
Ta7 -0.01211 -0.00021 0.00281
Ta8 0.00367 -0.00130 -0.00175
Ta9 -0.00042 0.00209 0.00326
Ta10 0.00940 0.01150 -0.00276
Ta11 0.01819 0.00210 0.02417
Ta12 -0.03855 0.01298 0.01271
Au1 -0.03925 -0.03728 -0.01363
Au2 -0.00157 -0.00122 -0.00169
Au3 -0.00321 0.00487 -0.00076
Au4 -0.00193 -0.00442 -0.00219

O5 moved by 0.00710 0.01321 0.00000; energy -211735.159412
O1 -0.00199 -0.00153 0.00164
O2 -0.00307 0.00556 -0.00035
O3 -0.00103 0.00201 -0.00231
O4 0.00288 0.00284 -0.00119
O5 -0.12945 -0.25125 -0.03248
O6 -0.00220 0.00286 -0.00034
O7 -0.00048 0.00082 0.00284
O8 -0.00134 0.00393 0.00751
O9 0.00071 0.00080 0.00135
O10 0.00383 -0.01104 -0.00692
O11 0.00145 -0.00093 -0.00004
O12 -0.00369 0.05628 -0.01172
O13 -0.00073 0.00519 0.00206
O14 -0.00040 0.00214 0.00110
O15 0.00061 0.00073 0.01126
O16 -0.00089 -0.00127 0.00230
O17 0.00172 0.00127 0.00072
O18 -0.00793 0.00215 -0.01242
O19 0.00125 -0.00017 0.00184
O20 -0.00696 0.01528 -0.00125
O21 -0.00523 -0.00095 -0.00510
O22 -0.00152 0.00082 0.00023
O23 -0.00017 0.00079 0.00008
O24 0.00433 -0.00088 0.00411
O25 -0.00862 -0.00630 -0.00349
O26 0.00212 0.00191 0.00253
O27 0.00145 0.00090 0.00197
O28 0.00337 0.00667 -0.00389
O29 0.00028 -0.00058 0.00105
O30 0.00403 -0.00297 0.00159
O31 -0.00384 0.00075 -0.00010
O32 -0.00090 0.00044 0.00083
O33 0.03143 0.00184 0.01608
O34 0.02192 0.03291 -0.01416
O35 0.00389 -0.01753 -0.01127
O36 0.00283 0.00366 -0.00146
K1 0.00206 0.00440 0.00190
K2 0.00034 0.00010 0.00060
K3 -0.00116 0.00051 -0.00011
K4 -0.00016 0.00057 0.00060
Rb1 0.00030 -0.00004 0.00018
Rb2 -0.00179 -0.00452 -0.00038
Rb3 -0.00030 -0.00231 -0.00084
Rb4 -0.00003 -0.00134 -0.00102
Ta1 0.00691 -0.00514 0.00509
Ta2 0.00645 0.04424 0.02079
Ta3 0.00121 0.00070 -0.00431
Ta4 -0.00611 0.00110 -0.00150
Ta5 -0.00116 -0.00120 -0.00651
Ta6 -0.00100 0.00059 -0.00633
Ta7 0.01572 -0.00407 0.01474
Ta8 0.00505 -0.00147 0.00246
Ta9 -0.00997 -0.00654 -0.00701
Ta10 -0.00422 -0.02123 0.00393
Ta11 -0.01290 -0.00207 -0.01184
Ta12 0.03283 0.03496 -0.00586
Au1 0.05479 0.09959 0.03407
Au2 0.00175 0.00230 0.00280
Au3 0.00486 0.00274 0.00332
Au4 -0.00118 0.00098 0.00266

O5 moved by -0.00710 -0.01321 0.00000; energy -211735.159424
O1 -0.00208 0.00162 -0.00409
O2 0.00322 -0.00592 -0.00120
O3 -0.00027 -0.00170 -0.00115
O4 -0.00233 -0.00177 0.00019
O5 0.12676 0.24889 0.02260
O6 -0.00048 0.00136 0.00082
O7 -0.00061 -0.00158 -0.00192
O8 0.00145 -0.00365 -0.00795
O9 -0.00012 0.00068 0.00078
O10 -0.00357 0.01137 0.00598
O11 -0.00167 -0.00099 0.00197
O12 0.00592 -0.06278 0.01215
O13 0.00022 -0.00101 -0.00246
O14 -0.00014 0.00067 -0.00093
O15 -0.00029 -0.00254 -0.01133
O16 0.00223 0.00247 -0.00292
O17 0.00007 0.00138 0.00073
O18 0.00791 -0.00181 0.01430
O19 0.00095 -0.00158 -0.00177
O20 0.00736 -0.01597 -0.00072
O21 0.00385 0.00011 0.00568
O22 -0.00073 0.00036 -0.00092
O23 -0.00001 0.00136 -0.00012
O24 0.00033 0.00120 -0.00087
O25 0.00354 0.00516 0.00195
O26 -0.00246 -0.00344 -0.00348
O27 -0.00333 0.00060 -0.00509
O28 -0.00401 -0.00625 0.00412
O29 -0.00055 -0.00107 0.00064
O30 -0.00244 0.00146 -0.00068
O31 0.00314 -0.00046 0.00079
O32 -0.00308 0.00224 -0.00275
O33 -0.02969 -0.00121 -0.01391
O34 -0.02051 -0.03297 0.01356
O35 -0.00503 0.01803 0.01281
O36 0.00162 -0.00186 -0.00083
K1 -0.00149 0.00034 -0.00176
K2 0.00002 0.00025 -0.00045
K3 0.00102 -0.00066 0.00027
K4 0.00005 -0.00032 -0.00024
Rb1 0.00071 0.00159 0.00021
Rb2 0.00240 0.00363 -0.00065
Rb3 -0.00058 -0.00088 0.00024
Rb4 -0.00024 -0.00180 0.00105
Ta1 -0.00620 0.00529 -0.00222
Ta2 -0.00339 -0.04760 -0.01621
Ta3 -0.00223 -0.00011 0.00066
Ta4 0.00513 0.00146 -0.00481
Ta5 0.00236 -0.00235 0.00881
Ta6 0.00145 -0.00184 0.00154
Ta7 -0.01609 0.00610 -0.01665
Ta8 -0.00030 0.00044 -0.00158
Ta9 0.00729 0.00383 0.00799
Ta10 0.00485 0.01726 -0.00197
Ta11 0.01068 -0.00222 0.01645
Ta12 -0.03587 -0.03777 0.01271
Au1 -0.04958 -0.08947 -0.02888
Au2 -0.00210 -0.00287 -0.00313
Au3 -0.00373 0.00060 -0.00163
Au4 0.00067 -0.00326 -0.00376

O5 moved by 0.00002 0.00354 0.01458; energy -211735.160079
O1 0.00060 -0.00010 0.00081
O2 -0.00260 0.00181 -0.00301
O3 -0.00686 0.00063 -0.01040
O4 -0.00281 -0.00055 -0.00193
O5 0.03040 -0.11421 -0.16947
O6 -0.00097 0.00202 0.00357
O7 0.00218 -0.00033 -0.00024
O8 0.00133 0.00028 -0.00552
O9 0.00273 0.00056 0.00719
O10 -0.02437 -0.00837 0.01601
O11 0.00023 -0.00364 0.00049
O12 0.00737 0.01446 -0.02096
O13 -0.00068 0.00148 0.00255
O14 0.00015 0.00368 0.00327
O15 0.01085 0.01195 0.02768
O16 -0.00150 -0.00252 0.00539
O17 -0.00116 0.00179 0.00430
O18 0.00508 -0.01907 0.01326
O19 0.00120 0.00114 0.00305
O20 -0.02710 0.03771 -0.00024
O21 -0.00032 -0.00156 -0.00077
O22 -0.00297 -0.00108 0.00223
O23 -0.00038 0.00198 0.00243
O24 0.00048 0.00000 0.00267
O25 -0.00599 -0.00197 -0.01132
O26 0.00047 0.00058 0.00083
O27 0.00200 0.00082 0.00336
O28 0.00154 0.00059 -0.00142
O29 -0.00254 -0.00043 0.00359
O30 -0.00193 -0.00069 -0.00118
O31 0.00217 -0.00016 -0.00641
O32 0.00110 0.00038 0.00308
O33 -0.00122 0.00140 -0.01547
O34 -0.01108 -0.01817 0.01125
O35 -0.00993 -0.00260 0.00626
O36 0.00259 0.00169 0.00279
K1 -0.00045 0.00521 0.00164
K2 0.00026 0.00079 -0.00221
K3 0.00077 -0.00009 -0.00159
K4 0.00079 -0.00084 0.00226
Rb1 0.00048 0.00086 -0.00078
Rb2 -0.00060 -0.00120 0.00155
Rb3 -0.00086 -0.00294 -0.00134
Rb4 0.00049 -0.00207 -0.00328
Ta1 0.01475 -0.00555 0.02193
Ta2 -0.00091 0.00098 0.05270
Ta3 -0.00041 0.00147 -0.01381
Ta4 0.00907 0.01007 -0.01338
Ta5 -0.01130 -0.00387 -0.01520
Ta6 -0.00033 0.00011 -0.01082
Ta7 -0.00467 0.01011 0.01623
Ta8 0.00422 -0.00008 -0.00547
Ta9 -0.00554 -0.00186 -0.00518
Ta10 0.00861 -0.00043 -0.00078
Ta11 0.00205 -0.00084 0.00878
Ta12 -0.01435 0.01809 0.03967
Au1 0.03100 0.06518 0.04521
Au2 -0.00087 -0.00314 0.00173
Au3 0.00350 0.00269 0.00277
Au4 -0.00379 -0.00217 0.00168

O5 moved by -0.00002 -0.00354 -0.01458; energy -211735.160090
O1 -0.00473 0.00018 -0.00326
O2 0.00282 -0.00222 0.00150
O3 0.00573 -0.00034 0.00712
O4 0.00347 0.00168 0.00096
O5 -0.03683 0.11720 0.16955
O6 -0.00172 0.00222 -0.00315
O7 -0.00336 -0.00042 0.00124
O8 -0.00130 -0.00026 0.00446
O9 -0.00217 0.00093 -0.00517
O10 0.02520 0.00895 -0.01726
O11 -0.00046 0.00180 0.00147
O12 -0.00536 -0.01882 0.02142
O13 0.00017 0.00269 -0.00310
O14 -0.00072 -0.00092 -0.00316
O15 -0.01084 -0.01430 -0.02863
O16 0.00290 0.00380 -0.00612
O17 0.00299 0.00084 -0.00292
O18 -0.00517 0.01909 -0.01116
O19 0.00101 -0.00291 -0.00306
O20 0.02834 -0.03951 -0.00197
O21 -0.00110 0.00072 0.00129
O22 0.00075 0.00230 -0.00297
O23 0.00022 0.00014 -0.00252
O24 0.00423 0.00032 0.00058
O25 0.00094 0.00081 0.00992
O26 -0.00086 -0.00209 -0.00182
O27 -0.00395 0.00070 -0.00661
O28 -0.00222 -0.00017 0.00160
O29 0.00236 -0.00125 -0.00201
O30 0.00360 -0.00084 0.00214
O31 -0.00296 0.00044 0.00720
O32 -0.00517 0.00234 -0.00507
O33 0.00363 -0.00078 0.01811
O34 0.01283 0.01896 -0.01188
O35 0.00862 0.00271 -0.00473
O36 0.00189 0.00013 -0.00516
K1 0.00102 -0.00046 -0.00165
K2 0.00011 -0.00044 0.00239
K3 -0.00092 -0.00007 0.00177
K4 -0.00089 0.00110 -0.00192
Rb1 0.00053 0.00068 0.00118
Rb2 0.00121 0.00032 -0.00267
Rb3 0.00000 -0.00022 0.00075
Rb4 -0.00077 -0.00106 0.00337
Ta1 -0.01440 0.00584 -0.01952
Ta2 0.00495 -0.00681 -0.04952
Ta3 -0.00065 -0.00095 0.01037
Ta4 -0.01026 -0.00772 0.00725
Ta5 0.01286 0.00038 0.01784
Ta6 0.00081 -0.00138 0.00617
Ta7 0.00458 -0.00802 -0.01790
Ta8 0.00048 -0.00098 0.00648
Ta9 0.00302 -0.00095 0.00641
Ta10 -0.00829 -0.00355 0.00294
Ta11 -0.00447 -0.00351 -0.00448
Ta12 0.01547 -0.01913 -0.03705
Au1 -0.02867 -0.06019 -0.04332
Au2 0.00054 0.00253 -0.00197
Au3 -0.00231 0.00059 -0.00106
Au4 0.00324 -0.00010 -0.00273

O6 moved by 0.01500 -0.00001 0.00000; energy -211735.159873
O1 -0.00192 0.00332 -0.00477
O2 -0.00083 -0.00035 -0.00096
O3 -0.00210 0.00021 -0.00193
O4 -0.00037 -0.00013 0.00003
O5 -0.00176 0.00023 -0.00041
O6 -0.21828 0.14272 -0.03906
O7 -0.00205 0.00124 0.00224
O8 -0.00216 0.00100 -0.00328
O9 0.03352 -0.01852 0.02237
O10 -0.00155 -0.00278 0.00352
O11 0.00106 0.00016 0.00299
O12 0.00321 -0.00557 0.00393
O13 0.01140 0.00176 -0.02380
O14 0.00061 -0.00039 0.00031
O15 0.00081 -0.00134 0.00295
O16 -0.02330 -0.01567 0.01266
O17 0.00969 0.00063 -0.00362
O18 0.00162 -0.00301 0.00073
O19 0.02107 -0.01980 -0.02470
O20 0.00115 -0.00233 -0.00044
O21 0.03203 -0.00013 0.04576
O22 0.04607 0.03228 -0.00270
O23 0.01756 -0.02660 -0.00209
O24 0.00740 0.00066 -0.00100
O25 -0.00295 -0.00282 0.00143
O26 0.00126 -0.00284 -0.00311
O27 0.00801 0.00248 0.00385
O28 0.00666 0.00667 -0.00308
O29 -0.01876 -0.00043 0.01342
O30 0.00508 -0.00229 0.00252
O31 -0.00225 0.00139 0.00344
O32 -0.00602 0.00534 -0.00221
O33 0.00200 0.00008 0.00215
O34 -0.00046 0.00042 -0.00023
O35 -0.00033 -0.00016 0.00071
O36 -0.01174 0.00863 0.00306
K1 0.00356 0.00143 -0.00100
K2 -0.00398 -0.00002 0.00078
K3 0.00040 0.00070 0.00003
K4 -0.00038 -0.00035 0.00011
Rb1 0.00481 0.00642 0.00393
Rb2 0.00018 -0.00085 -0.00123
Rb3 -0.00295 -0.00104 0.00183
Rb4 -0.00151 0.00366 0.00023
Ta1 0.00225 0.00209 -0.00131
Ta2 0.00178 0.00331 -0.00211
Ta3 0.06954 -0.05354 -0.01014
Ta4 -0.01958 -0.00179 -0.01892
Ta5 0.01163 0.00263 -0.00543
Ta6 -0.02423 -0.02173 0.01302
Ta7 -0.01413 0.00238 -0.01691
Ta8 0.06100 -0.03666 0.00573
Ta9 -0.01752 -0.00311 0.00971
Ta10 0.01476 -0.01248 0.00498
Ta11 -0.00275 -0.00299 0.00283
Ta12 0.00000 0.00161 0.00080
Au1 0.00087 0.00143 0.00036
Au2 0.00245 0.00364 0.00178
Au3 0.00120 0.00274 0.00099
Au4 -0.00080 -0.00156 -0.00073

O6 moved by -0.01500 0.00001 0.00000; energy -211735.159895
O1 -0.00212 -0.00326 0.00238
O2 0.00103 -0.00003 -0.00059
O3 0.00093 0.00008 -0.00138
O4 0.00098 0.00123 -0.00102
O5 -0.00038 0.00144 -0.00148
O6 0.21923 -0.13698 0.04640
O7 0.00094 -0.00203 -0.00129
O8 0.00196 -0.00129 0.00227
O9 -0.03249 0.01957 -0.02000
O10 0.00176 0.00313 -0.00442
O11 -0.00133 -0.00201 -0.00106
O12 -0.00125 0.00110 -0.00381
O13 -0.01180 0.00236 0.02308
O14 -0.00117 0.00322 -0.00016
O15 -0.00061 -0.00059 -0.00317
O16 0.02454 0.01723 -0.01323
O17 -0.00793 0.00202 0.00509
O18 -0.00181 0.00338 0.00104
O19 -0.01873 0.01813 0.02483
O20 -0.00033 0.00128 -0.00153
O21 -0.03402 -0.00075 -0.04576
O22 -0.04939 -0.03180 0.00192
O23 -0.01804 0.02942 0.00219
O24 -0.00273 -0.00037 0.00432
O25 -0.00206 0.00154 -0.00292
O26 -0.00165 0.00134 0.00214
O27 -0.01003 -0.00098 -0.00714
O28 -0.00738 -0.00626 0.00326
O29 0.01878 -0.00134 -0.01169
O30 -0.00343 0.00074 -0.00157
O31 0.00150 -0.00113 -0.00273
O32 0.00207 -0.00271 0.00028
O33 0.00030 0.00044 0.00042
O34 0.00205 -0.00001 -0.00042
O35 -0.00068 0.00032 0.00061
O36 0.01635 -0.00667 -0.00497
K1 -0.00297 0.00321 0.00134
K2 0.00437 0.00035 -0.00061
K3 -0.00056 -0.00085 0.00014
K4 0.00027 0.00060 0.00024
Rb1 -0.00384 -0.00474 -0.00347
Rb2 0.00042 -0.00005 0.00016
Rb3 0.00208 -0.00214 -0.00245
Rb4 0.00126 -0.00682 -0.00019
Ta1 -0.00177 -0.00185 0.00397
Ta2 -0.00005 -0.00583 0.00753
Ta3 -0.06945 0.04954 0.00428
Ta4 0.01854 0.00420 0.01253
Ta5 -0.01043 -0.00623 0.00790
Ta6 0.02491 0.02080 -0.01799
Ta7 0.01417 -0.00028 0.01532
Ta8 -0.06019 0.03854 -0.00972
Ta9 0.01514 0.00030 -0.00849
Ta10 -0.01429 0.00863 -0.00293
Ta11 0.00035 -0.00129 0.00155
Ta12 0.00171 -0.00187 0.00219
Au1 -0.00016 0.00052 0.00037
Au2 -0.00279 -0.00426 -0.00204
Au3 -0.00001 0.00053 0.00075
Au4 0.00021 -0.00075 -0.00027

O6 moved by 0.00710 0.01321 0.00000; energy -211735.160419
O1 -0.00082 0.00086 -0.00317
O2 -0.00134 0.00042 0.00180
O3 -0.00193 -0.00132 -0.00382
O4 0.00124 0.00227 -0.00096
O5 -0.00101 0.00108 -0.00091
O6 0.01614 -0.17760 -0.06795
O7 0.00352 0.00388 -0.00038
O8 0.00003 -0.00408 -0.00066
O9 -0.01317 -0.00453 -0.01170
O10 0.00004 0.00052 -0.00133
O11 0.00262 -0.00505 0.00140
O12 0.00077 -0.00134 -0.00047
O13 0.00183 -0.00705 -0.00318
O14 0.00050 0.00610 -0.00022
O15 -0.00066 -0.00049 -0.00294
O16 0.00611 0.03294 -0.00591
O17 0.00106 0.00030 -0.00027
O18 0.00003 0.00156 0.00129
O19 -0.00683 0.01511 0.01678
O20 -0.00083 0.00074 -0.00125
O21 -0.00457 0.00191 -0.00930
O22 0.01398 -0.00060 0.00447
O23 -0.01363 0.00387 -0.00536
O24 0.00259 0.00129 0.00046
O25 -0.00296 0.00017 -0.00114
O26 -0.00124 -0.00086 0.00016
O27 -0.00077 0.00079 -0.00069
O28 -0.00194 -0.00226 0.00125
O29 0.00204 -0.00089 -0.02832
O30 0.00039 -0.00039 0.00005
O31 -0.00093 -0.00016 0.00068
O32 0.00069 0.00391 -0.00076
O33 0.00139 0.00061 0.00140
O34 0.00236 0.00086 -0.00153
O35 -0.00023 0.00185 0.00122
O36 0.00208 -0.00128 0.02431
K1 0.00100 0.00587 -0.00199
K2 -0.00099 0.00019 0.00041
K3 -0.00042 -0.00251 0.00100
K4 -0.00010 0.00028 -0.00010
Rb1 0.00168 0.01446 0.00585
Rb2 -0.00023 -0.00046 -0.00122
Rb3 0.00044 -0.00132 -0.00061
Rb4 0.00169 -0.00427 0.00059
Ta1 0.00246 -0.00225 0.00104
Ta2 0.00230 -0.00288 0.00447
Ta3 -0.03412 0.10123 0.02569
Ta4 0.00183 0.00616 0.00240
Ta5 -0.01144 -0.01398 0.01226
Ta6 -0.00479 -0.00441 0.00104
Ta7 0.00347 0.00081 0.00140
Ta8 0.03485 0.01973 0.03400
Ta9 0.00281 0.00670 -0.00373
Ta10 -0.00209 0.01579 0.01047
Ta11 -0.00202 -0.00570 0.00339
Ta12 -0.00031 -0.00282 0.00122
Au1 0.00062 0.00122 0.00027
Au2 -0.00209 -0.00312 -0.00115
Au3 0.00046 0.00125 0.00085
Au4 -0.00158 -0.00310 -0.00060

O6 moved by -0.00710 -0.01321 0.00000; energy -211735.160385
O1 -0.00329 -0.00076 0.00070
O2 0.00150 -0.00077 -0.00329
O3 0.00074 0.00161 0.00048
O4 -0.00064 -0.00116 -0.00002
O5 -0.00113 0.00057 -0.00097
O6 -0.02285 0.18321 0.06883
O7 -0.00465 -0.00456 0.00140
O8 -0.00020 0.00379 -0.00035
O9 0.01371 0.00615 0.01389
O10 0.00019 -0.00018 0.00044
O11 -0.00279 0.00311 0.00056
O12 0.00125 -0.00321 0.00067
O13 -0.00229 0.01119 0.00259
O14 -0.00104 -0.00334 0.00038
O15 0.00091 -0.00145 0.00281
O16 -0.00474 -0.03257 0.00533
O17 0.00077 0.00234 0.00169
O18 -0.00017 -0.00124 0.00050
O19 0.00891 -0.01694 -0.01672
O20 0.00164 -0.00181 -0.00072
O21 0.00348 -0.00274 0.01030
O22 -0.01642 0.00189 -0.00533
O23 0.01344 -0.00195 0.00523
O24 0.00209 -0.00094 0.00278
O25 -0.00206 -0.00147 -0.00029
O26 0.00086 -0.00063 -0.00112
O27 -0.00117 0.00074 -0.00254
O28 0.00130 0.00272 -0.00108
O29 -0.00234 -0.00082 0.02971
O30 0.00124 -0.00113 0.00088
O31 0.00011 0.00045 0.00011
O32 -0.00474 -0.00117 -0.00120
O33 0.00092 -0.00009 0.00119
O34 -0.00074 -0.00043 0.00088
O35 -0.00077 -0.00170 0.00010
O36 0.00247 0.00332 -0.02673
K1 -0.00038 -0.00120 0.00233
K2 0.00132 0.00017 -0.00022
K3 0.00028 0.00234 -0.00082
K4 0.00000 -0.00003 0.00045
Rb1 -0.00044 -0.01197 -0.00485
Rb2 0.00081 -0.00044 0.00011
Rb3 -0.00133 -0.00185 0.00002
Rb4 -0.00197 0.00115 -0.00054
Ta1 -0.00188 0.00246 0.00154
Ta2 -0.00061 0.00040 0.00086
Ta3 0.03615 -0.10230 -0.03081
Ta4 -0.00291 -0.00360 -0.00865
Ta5 0.01288 0.01052 -0.00999
Ta6 0.00525 0.00307 -0.00570
Ta7 -0.00364 0.00133 -0.00333
Ta8 -0.02941 -0.02088 -0.03261
Ta9 -0.00535 -0.00951 0.00492
Ta10 0.00249 -0.01968 -0.00837
Ta11 -0.00032 0.00130 0.00100
Ta12 0.00197 0.00260 0.00175
Au1 0.00009 0.00074 0.00045
Au2 0.00176 0.00254 0.00089
Au3 0.00074 0.00203 0.00088
Au4 0.00101 0.00082 -0.00039

O6 moved by 0.00002 0.00354 0.01458; energy -211735.159765
O1 -0.00497 -0.00198 -0.00303
O2 -0.00205 0.00478 0.00564
O3 0.00281 -0.00053 0.00545
O4 -0.00043 -0.00024 0.00119
O5 -0.00161 0.00067 0.00245
O6 -0.01009 -0.11557 -0.21355
O7 0.00169 0.00276 0.00176
O8 -0.00221 0.00054 0.00140
O9 0.00014 -0.00991 -0.01447
O10 -0.00034 -0.00193 0.00133
O11 0.00384 -0.00424 0.00218
O12 0.00068 -0.00291 0.00273
O13 -0.00684 0.00172 0.00306
O14 0.00079 0.00259 -0.00057
O15 0.00128 -0.00244 0.00085
O16 0.00998 0.00634 -0.01190
O17 0.00182 0.00084 -0.00097
O18 0.00035 0.00026 0.00171
O19 -0.00368 0.00605 0.00988
O20 0.00045 -0.00043 0.00034
O21 0.00658 -0.00071 0.01278
O22 0.00418 0.00376 -0.00705
O23 -0.00579 -0.00234 -0.01904
O24 0.00229 0.00038 0.00119
O25 -0.00265 -0.00047 0.00166
O26 -0.00088 0.00013 0.00023
O27 -0.00423 0.00088 -0.00595
O28 -0.00101 -0.00029 0.00062
O29 -0.00236 -0.00949 0.01242
O30 0.00145 -0.00089 0.00176
O31 -0.00209 0.00041 0.00344
O32 -0.00126 0.00291 -0.00270
O33 0.00328 -0.00018 0.00556
O34 -0.00210 -0.00270 0.00196
O35 -0.00022 0.00319 0.00207
O36 0.00888 0.02133 0.04249
K1 0.00000 0.00362 0.00126
K2 -0.00035 0.00029 0.00170
K3 -0.00008 -0.00016 0.00151
K4 -0.00008 0.00004 -0.00110
Rb1 0.00102 0.00856 0.00417
Rb2 -0.00008 -0.00067 -0.00267
Rb3 0.00135 -0.00254 -0.00083
Rb4 0.00076 -0.00247 0.00113
Ta1 0.00129 -0.00235 -0.00884
Ta2 0.00093 0.00132 -0.00340
Ta3 -0.06764 0.11669 0.08123
Ta4 -0.00395 0.00564 -0.00315
Ta5 -0.00401 -0.00396 0.00644
Ta6 0.00220 -0.00117 0.00599
Ta7 -0.00194 0.00162 -0.00684
Ta8 0.06496 -0.01820 0.09232
Ta9 0.00477 -0.00216 0.00114
Ta10 0.00777 0.00318 -0.00957
Ta11 -0.00012 -0.00255 -0.00311
Ta12 0.00205 0.00033 -0.00493
Au1 -0.00014 -0.00005 -0.00018
Au2 -0.00079 -0.00183 -0.00026
Au3 0.00032 0.00118 0.00051
Au4 -0.00393 -0.00663 0.00053

O6 moved by -0.00002 -0.00354 -0.01458; energy -211735.159727
O1 0.00084 0.00204 0.00052
O2 0.00221 -0.00506 -0.00711
O3 -0.00397 0.00085 -0.00875
O4 0.00106 0.00137 -0.00220
O5 -0.00053 0.00096 -0.00430
O6 0.00764 0.12252 0.21661
O7 -0.00279 -0.00348 -0.00080
O8 0.00208 -0.00081 -0.00238
O9 0.00040 0.01151 0.01653
O10 0.00060 0.00227 -0.00225
O11 -0.00399 0.00230 -0.00024
O12 0.00133 -0.00163 -0.00255
O13 0.00638 0.00247 -0.00353
O14 -0.00133 0.00022 0.00070
O15 -0.00107 0.00047 -0.00107
O16 -0.00862 -0.00487 0.01124
O17 0.00001 0.00179 0.00235
O18 -0.00050 0.00006 0.00010
O19 0.00576 -0.00767 -0.00974
O20 0.00035 -0.00063 -0.00233
O21 -0.00786 -0.00018 -0.01216
O22 -0.00619 -0.00244 0.00637
O23 0.00578 0.00442 0.01906
O24 0.00238 -0.00005 0.00202
O25 -0.00237 -0.00082 -0.00310
O26 0.00049 -0.00159 -0.00115
O27 0.00231 0.00065 0.00275
O28 0.00033 0.00071 -0.00042
O29 0.00215 0.00800 -0.01085
O30 0.00018 -0.00064 -0.00084
O31 0.00127 -0.00012 -0.00267
O32 -0.00275 -0.00018 0.00075
O33 -0.00099 0.00069 -0.00300
O34 0.00371 0.00312 -0.00260
O35 -0.00080 -0.00312 -0.00077
O36 -0.00465 -0.02027 -0.04618
K1 0.00053 0.00089 -0.00040
K2 0.00071 0.00007 -0.00153
K3 -0.00006 0.00001 -0.00135
K4 0.00000 0.00021 0.00145
Rb1 0.00016 -0.00647 -0.00358
Rb2 0.00067 -0.00023 0.00157
Rb3 -0.00220 -0.00064 0.00025
Rb4 -0.00102 -0.00066 -0.00107
Ta1 -0.00073 0.00250 0.01142
Ta2 0.00075 -0.00378 0.00877
Ta3 0.07016 -0.12123 -0.08501
Ta4 0.00285 -0.00307 -0.00301
Ta5 0.00527 0.00038 -0.00392
Ta6 -0.00180 -0.00019 -0.01057
Ta7 0.00187 0.00051 0.00500
Ta8 -0.06427 0.01923 -0.09341
Ta9 -0.00726 -0.00066 -0.00007
Ta10 -0.00747 -0.00723 0.01151
Ta11 -0.00222 -0.00179 0.00755
Ta12 -0.00037 -0.00049 0.00789
Au1 0.00083 0.00200 0.00090
Au2 0.00043 0.00123 -0.00002
Au3 0.00088 0.00209 0.00122
Au4 0.00345 0.00447 -0.00159

O7 moved by 0.01500 -0.00001 0.00000; energy -211735.159801
O1 -0.01953 0.00280 0.00691
O2 0.00081 0.00303 0.00011
O3 -0.00308 0.00153 -0.00728
O4 0.03753 0.01023 -0.02874
O5 -0.00365 0.00228 0.00157
O6 -0.00285 0.00757 0.00121
O7 -0.22948 0.03551 0.13212
O8 -0.00045 0.00014 -0.00068
O9 0.00869 0.00290 0.00851
O10 0.01131 0.00779 -0.00309
O11 0.00250 -0.00635 0.00151
O12 0.00034 -0.00258 0.00347
O13 0.00161 0.00381 -0.00458
O14 0.01589 -0.01665 -0.01636
O15 0.05130 0.01966 0.02449
O16 0.03295 0.03721 -0.02380
O17 -0.00079 -0.00221 0.00588
O18 -0.00114 0.00016 -0.00045
O19 0.00331 -0.00103 -0.00210
O20 0.00930 -0.00530 0.00108
O21 -0.00093 -0.00038 -0.00051
O22 -0.00356 -0.00070 0.00114
O23 0.00104 0.00110 0.00031
O24 0.01748 -0.01944 0.02311
O25 0.00227 -0.00196 0.00050
O26 0.00045 -0.00143 -0.00164
O27 -0.00121 0.00136 -0.00003
O28 0.00068 0.00061 -0.00074
O29 0.00024 -0.00078 -0.00023
O30 0.02757 -0.03742 0.00681
O31 0.00367 -0.00046 -0.00306
O32 -0.02555 0.01211 -0.00897
O33 -0.01650 -0.00012 -0.01490
O34 0.00081 0.00150 -0.00180
O35 -0.00052 -0.00147 -0.00132
O36 0.00197 0.00206 -0.00298
K1 0.00085 -0.00037 -0.00067
K2 -0.00012 0.00238 0.00174
K3 0.00060 0.00031 0.00103
K4 0.00030 0.00102 0.00169
Rb1 0.00861 0.00890 0.00521
Rb2 0.00245 -0.00308 0.00149
Rb3 -0.00211 0.00113 -0.00183
Rb4 -0.00470 -0.00183 -0.00075
Ta1 -0.01881 -0.01633 0.00972
Ta2 -0.02531 -0.00190 -0.02060
Ta3 -0.01367 -0.01450 0.00511
Ta4 -0.02439 0.00694 -0.01415
Ta5 0.07099 -0.01415 -0.05624
Ta6 0.01779 -0.00353 -0.02045
Ta7 -0.00279 0.00312 0.00066
Ta8 0.00359 -0.00182 0.00189
Ta9 -0.00396 -0.00072 0.00256
Ta10 0.00265 -0.00393 0.00718
Ta11 0.05411 -0.01657 -0.03039
Ta12 0.01110 -0.00241 0.00887
Au1 0.00025 0.00075 0.00042
Au2 -0.00012 0.00035 0.00056
Au3 0.00037 0.00181 0.00144
Au4 -0.00018 -0.00066 -0.00001

O7 moved by -0.01500 0.00001 0.00000; energy -211735.159828
O1 0.01551 -0.00329 -0.00907
O2 -0.00058 -0.00343 -0.00169
O3 0.00194 -0.00125 0.00398
O4 -0.03755 -0.00917 0.02836
O5 0.00147 -0.00062 -0.00343
O6 0.00014 -0.00331 -0.00076
O7 0.22647 -0.04234 -0.12736
O8 0.00030 -0.00041 -0.00036
O9 -0.00808 -0.00138 -0.00642
O10 -0.01097 -0.00734 0.00214
O11 -0.00273 0.00454 0.00045
O12 0.00159 -0.00195 -0.00330
O13 -0.00210 0.00038 0.00404
O14 -0.01619 0.01905 0.01621
O15 -0.05012 -0.02110 -0.02436
O16 -0.03120 -0.03571 0.02301
O17 0.00267 0.00484 -0.00446
O18 0.00095 0.00018 0.00222
O19 -0.00109 -0.00071 0.00210
O20 -0.00848 0.00421 -0.00306
O21 -0.00050 -0.00047 0.00105
O22 0.00130 0.00187 -0.00181
O23 -0.00119 0.00101 -0.00037
O24 -0.01307 0.02013 -0.02009
O25 -0.00728 0.00066 -0.00191
O26 -0.00082 -0.00004 0.00069
O27 -0.00067 0.00017 -0.00313
O28 -0.00136 -0.00018 0.00091
O29 -0.00044 -0.00091 0.00184
O30 -0.02618 0.03593 -0.00586
O31 -0.00449 0.00072 0.00383
O32 0.02129 -0.00946 0.00720
O33 0.01883 0.00047 0.01725
O34 0.00081 -0.00106 0.00112
O35 -0.00050 0.00157 0.00261
O36 0.00249 -0.00024 0.00064
K1 -0.00023 0.00502 0.00096
K2 0.00049 -0.00201 -0.00156
K3 -0.00075 -0.00047 -0.00087
K4 -0.00040 -0.00076 -0.00133
Rb1 -0.00770 -0.00773 -0.00509
Rb2 -0.00191 0.00217 -0.00255
Rb3 0.00124 -0.00426 0.00123
Rb4 0.00441 -0.00131 0.00081
Ta1 0.01936 0.01676 -0.00710
Ta2 0.02688 -0.00061 0.02580
Ta3 0.01257 0.01495 -0.00862
Ta4 0.02320 -0.00457 0.00787
Ta5 -0.06619 0.01251 0.05264
Ta6 -0.01758 0.00223 0.01552
Ta7 0.00277 -0.00098 -0.00244
Ta8 0.00116 0.00080 -0.00095
Ta9 0.00141 -0.00216 -0.00140
Ta10 -0.00232 -0.00001 -0.00506
Ta11 -0.05803 0.01678 0.03692
Ta12 -0.00928 0.00218 -0.00575
Au1 0.00045 0.00119 0.00031
Au2 -0.00020 -0.00094 -0.00082
Au3 0.00083 0.00145 0.00028
Au4 -0.00037 -0.00159 -0.00101

O7 moved by 0.00710 0.01321 0.00000; energy -211735.159864
O1 -0.01244 0.04663 -0.02552
O2 0.00296 -0.00003 -0.00325
O3 -0.00091 0.00020 -0.00397
O4 0.00886 -0.01329 -0.00806
O5 -0.00070 0.00186 0.00020
O6 -0.00061 0.00808 0.00265
O7 -0.07445 -0.21081 0.06581
O8 -0.00008 0.00103 -0.00322
O9 0.00086 0.00124 0.00128
O10 0.00222 0.00187 -0.00072
O11 -0.00399 0.00670 0.00227
O12 0.00010 -0.00488 0.00067
O13 -0.00004 0.00308 -0.00187
O14 -0.00238 -0.01714 0.00357
O15 0.02727 0.00452 0.00915
O16 0.01208 0.01350 -0.00760
O17 -0.00309 0.00164 0.00095
O18 0.00053 -0.00055 0.00106
O19 0.00150 -0.00064 -0.00068
O20 0.00390 -0.00331 -0.00024
O21 -0.00049 -0.00017 0.00003
O22 0.00101 0.00370 -0.00405
O23 0.00179 0.00277 0.00175
O24 0.00019 -0.00803 0.00202
O25 -0.00081 -0.00168 -0.00016
O26 -0.00031 -0.00079 -0.00084
O27 -0.00421 0.00052 -0.00580
O28 -0.00021 0.00061 -0.00080
O29 0.00055 -0.00041 0.00075
O30 -0.00236 0.01127 -0.00159
O31 0.00110 0.00009 -0.00092
O32 -0.00923 -0.00504 -0.00386
O33 0.00264 0.00262 0.01516
O34 -0.00022 -0.00182 -0.00016
O35 -0.00041 0.00067 0.00149
O36 0.00245 0.00193 -0.00163
K1 -0.00149 -0.00073 -0.00016
K2 0.00061 0.00012 0.00025
K3 0.00008 0.00064 -0.00058
K4 0.00020 -0.00071 -0.00019
Rb1 0.00947 0.01259 0.00926
Rb2 -0.00113 0.00517 -0.00486
Rb3 -0.00057 -0.00300 -0.00087
Rb4 -0.00183 -0.00063 -0.00009
Ta1 -0.00773 -0.00132 0.00526
Ta2 -0.00819 0.00159 -0.00747
Ta3 -0.00387 -0.00732 0.00123
Ta4 0.00599 -0.00350 -0.00207
Ta5 0.07925 0.05651 -0.08328
Ta6 0.01470 0.00417 0.01242
Ta7 -0.00031 0.00241 0.00036
Ta8 -0.00102 -0.00540 -0.00023
Ta9 0.00062 -0.00271 0.00413
Ta10 0.00110 -0.00169 0.00442
Ta11 -0.03688 0.09405 0.03136
Ta12 -0.00194 0.00369 -0.00346
Au1 0.00000 0.00012 0.00015
Au2 -0.00023 -0.00022 -0.00001
Au3 0.00060 0.00172 0.00088
Au4 -0.00046 -0.00146 -0.00039

O7 moved by -0.00710 -0.01321 0.00000; energy -211735.159887
O1 0.00809 -0.04539 0.02250
O2 -0.00281 -0.00028 0.00178
O3 -0.00028 0.00010 0.00063
O4 -0.00813 0.01454 0.00704
O5 -0.00145 -0.00021 -0.00208
O6 -0.00208 -0.00395 -0.00226
O7 0.07303 0.20910 -0.06115
O8 -0.00009 -0.00132 0.00223
O9 -0.00025 0.00025 0.00083
O10 -0.00195 -0.00150 -0.00019
O11 0.00386 -0.00872 -0.00032
O12 0.00189 0.00038 -0.00053
O13 -0.00047 0.00109 0.00137
O14 0.00176 0.01977 -0.00326
O15 -0.02661 -0.00640 -0.00930
O16 -0.01082 -0.01238 0.00708
O17 0.00487 0.00097 0.00049
O18 -0.00071 0.00089 0.00071
O19 0.00070 -0.00112 0.00070
O20 -0.00309 0.00226 -0.00174
O21 -0.00096 -0.00067 0.00047
O22 -0.00327 -0.00254 0.00333
O23 -0.00199 -0.00066 -0.00185
O24 0.00460 0.00824 0.00133
O25 -0.00420 0.00040 -0.00131
O26 -0.00006 -0.00069 -0.00011
O27 0.00228 0.00100 0.00260
O28 -0.00046 -0.00017 0.00098
O29 -0.00074 -0.00129 0.00083
O30 0.00428 -0.01310 0.00254
O31 -0.00189 0.00019 0.00167
O32 0.00520 0.00759 0.00210
O33 -0.00046 -0.00213 -0.01259
O34 0.00184 0.00227 -0.00051
O35 -0.00060 -0.00055 -0.00020
O36 0.00203 -0.00014 -0.00071
K1 0.00209 0.00541 0.00043
K2 -0.00025 0.00022 -0.00008
K3 -0.00024 -0.00081 0.00074
K4 -0.00029 0.00097 0.00055
Rb1 -0.00910 -0.01195 -0.00965
Rb2 0.00184 -0.00625 0.00404
Rb3 -0.00029 -0.00017 0.00027
Rb4 0.00157 -0.00253 0.00014
Ta1 0.00824 0.00141 -0.00263
Ta2 0.00988 -0.00410 0.01287
Ta3 0.00281 0.00796 -0.00479
Ta4 -0.00723 0.00611 -0.00429
Ta5 -0.07482 -0.05984 0.08126
Ta6 -0.01410 -0.00521 -0.01712
Ta7 0.00027 -0.00030 -0.00210
Ta8 0.00579 0.00440 0.00124
Ta9 -0.00316 -0.00015 -0.00300
Ta10 -0.00075 -0.00224 -0.00230
Ta11 0.03185 -0.09708 -0.02577
Ta12 0.00368 -0.00393 0.00654
Au1 0.00071 0.00184 0.00057
Au2 -0.00009 -0.00037 -0.00026
Au3 0.00060 0.00156 0.00086
Au4 -0.00009 -0.00079 -0.00063

O7 moved by 0.00002 0.00354 0.01458; energy -211735.159834
O1 0.00408 -0.00382 -0.02211
O2 0.00068 -0.00370 -0.00467
O3 0.00123 -0.00096 0.00413
O4 -0.03293 -0.01127 0.01591
O5 0.00256 0.00182 -0.00193
O6 0.00075 0.00116 0.00251
O7 0.13331 -0.06166 -0.21713
O8 0.00023 -0.00067 0.00251
O9 -0.00676 -0.00121 -0.00673
O10 -0.00290 -0.00062 -0.00138
O11 -0.00315 0.00311 -0.00248
O12 0.00404 -0.00252 0.00056
O13 -0.00221 0.00038 0.00590
O14 -0.02005 0.01681 0.01186
O15 -0.00722 -0.00487 -0.02020
O16 -0.02963 -0.03689 0.02793
O17 0.00502 -0.00053 -0.00598
O18 0.00265 -0.00015 0.00442
O19 -0.00112 0.00020 0.00355
O20 -0.00412 0.00066 -0.00295
O21 0.00207 -0.00062 0.00512
O22 -0.00127 -0.00252 0.00009
O23 0.00028 0.00200 0.00149
O24 -0.00008 -0.00032 -0.01523
O25 -0.00433 -0.00010 -0.00024
O26 -0.00090 0.00065 0.00191
O27 0.00228 -0.00104 0.00085
O28 -0.00170 -0.00143 0.00243
O29 -0.00200 0.00002 0.00481
O30 -0.02150 0.03715 -0.00351
O31 -0.00297 0.00069 0.00340
O32 0.01564 -0.02869 0.03110
O33 0.01541 0.01818 0.03938
O34 -0.00155 -0.00363 0.00424
O35 -0.00117 0.00526 0.00662
O36 0.00226 0.00027 0.00279
K1 -0.00042 0.00229 0.00244
K2 0.00075 -0.00178 -0.00240
K3 -0.00089 -0.00076 -0.00346
K4 -0.00005 -0.00148 -0.00137
Rb1 0.00635 0.01055 0.01006
Rb2 0.00183 -0.00717 0.00897
Rb3 0.00042 -0.00341 0.00236
Rb4 0.00182 -0.00098 0.00121
Ta1 0.01368 0.01570 -0.00407
Ta2 0.00624 -0.00262 0.01182
Ta3 0.01422 0.01193 -0.01139
Ta4 0.01483 -0.00237 0.01668
Ta5 -0.04315 0.01945 0.07693
Ta6 -0.01534 0.02188 0.01208
Ta7 -0.00096 0.00110 -0.00786
Ta8 0.00117 0.00162 -0.00774
Ta9 -0.00072 -0.00096 -0.00723
Ta10 0.00134 0.00021 -0.01017
Ta11 -0.02978 0.01708 0.05836
Ta12 -0.01577 0.00177 -0.02141
Au1 0.00012 0.00035 -0.00012
Au2 -0.00064 -0.00168 -0.00117
Au3 0.00064 0.00093 0.00012
Au4 -0.00064 -0.00280 -0.00167

O7 moved by -0.00002 -0.00354 -0.01458; energy -211735.159811
O1 -0.00811 0.00332 0.01996
O2 -0.00048 0.00333 0.00310
O3 -0.00242 0.00126 -0.00748
O4 0.03313 0.01224 -0.01681
O5 -0.00467 -0.00018 0.00002
O6 -0.00345 0.00310 -0.00204
O7 -0.13642 0.05612 0.22161
O8 -0.00039 0.00039 -0.00354
O9 0.00741 0.00272 0.00889
O10 0.00313 0.00097 0.00045
O11 0.00293 -0.00497 0.00442
O12 -0.00205 -0.00200 -0.00046
O13 0.00170 0.00380 -0.00641
O14 0.01988 -0.01431 -0.01189
O15 0.00716 0.00286 0.02001
O16 0.03119 0.03842 -0.02902
O17 -0.00321 0.00315 0.00746
O18 -0.00280 0.00047 -0.00264
O19 0.00333 -0.00194 -0.00353
O20 0.00490 -0.00171 0.00096
O21 -0.00350 -0.00023 -0.00461
O22 -0.00098 0.00374 -0.00076
O23 -0.00043 0.00014 -0.00154
O24 0.00486 0.00050 0.01857
O25 -0.00070 -0.00119 -0.00124
O26 0.00052 -0.00212 -0.00287
O27 -0.00419 0.00258 -0.00401
O28 0.00103 0.00187 -0.00226
O29 0.00180 -0.00171 -0.00319
O30 0.02307 -0.03855 0.00466
O31 0.00218 -0.00042 -0.00266
O32 -0.02000 0.03203 -0.03386
O33 -0.01298 -0.01719 -0.03621
O34 0.00314 0.00403 -0.00489
O35 0.00016 -0.00509 -0.00527
O36 0.00221 0.00155 -0.00513
K1 0.00103 0.00237 -0.00215
K2 -0.00038 0.00215 0.00257
K3 0.00075 0.00062 0.00362
K4 -0.00004 0.00172 0.00174
Rb1 -0.00572 -0.00956 -0.00990
Rb2 -0.00117 0.00589 -0.00978
Rb3 -0.00129 0.00026 -0.00297
Rb4 -0.00212 -0.00217 -0.00118
Ta1 -0.01313 -0.01540 0.00675
Ta2 -0.00446 0.00011 -0.00628
Ta3 -0.01535 -0.01146 0.00780
Ta4 -0.01596 0.00487 -0.02297
Ta5 0.04973 -0.02097 -0.07788
Ta6 0.01585 -0.02337 -0.01730
Ta7 0.00090 0.00103 0.00613
Ta8 0.00357 -0.00268 0.00867
Ta9 -0.00183 -0.00192 0.00839
Ta10 -0.00097 -0.00413 0.01229
Ta11 0.02472 -0.01799 -0.05373
Ta12 0.01732 -0.00192 0.02431
Au1 0.00059 0.00160 0.00085
Au2 0.00031 0.00109 0.00090
Au3 0.00056 0.00235 0.00162
Au4 0.00009 0.00053 0.00067

O8 moved by 0.01500 -0.00001 0.00000; energy -211735.160216
O1 0.00023 -0.00097 0.00312
O2 0.00056 0.00051 0.00103
O3 0.02219 -0.01732 0.01248
O4 -0.00144 -0.00283 0.00235
O5 -0.00909 0.00348 -0.00031
O6 -0.00340 0.00336 -0.00229
O7 -0.00093 -0.00018 0.00076
O8 -0.17481 0.01906 -0.06234
O9 -0.00173 0.00067 0.00067
O10 -0.00110 -0.00045 0.00045
O11 -0.00091 -0.00066 0.00134
O12 -0.00071 0.00192 -0.00132
O13 -0.01634 0.01260 0.01187
O14 -0.00002 0.00124 0.00013
O15 0.00104 -0.00070 0.00095
O16 -0.00022 0.00083 -0.00078
O17 -0.00010 0.00261 0.00330
O18 -0.00212 0.00275 0.00027
O19 -0.01021 -0.00442 0.00644
O20 0.00219 -0.00140 -0.00031
O21 0.00619 0.00092 0.00488
O22 0.00513 0.00586 -0.00285
O23 0.00100 -0.00059 -0.00211
O24 0.00233 -0.00066 0.00446
O25 -0.00115 -0.00097 -0.00289
O26 0.01348 -0.02307 0.00079
O27 0.02880 -0.00440 0.03917
O28 0.03319 0.02486 0.00033
O29 0.01809 -0.00855 -0.01692
O30 0.00108 -0.00145 0.00068
O31 0.00531 -0.00029 -0.00292
O32 0.00086 -0.00040 -0.00015
O33 0.00254 -0.00021 0.00396
O34 -0.01247 -0.00865 0.00539
O35 0.00067 0.00175 0.00121
O36 0.01273 -0.00140 -0.01931
K1 0.00012 0.00183 -0.00068
K2 0.00011 -0.00130 -0.00049
K3 -0.00151 0.00233 0.00036
K4 -0.00277 0.00082 0.00119
Rb1 0.00103 0.00113 0.00022
Rb2 0.00241 0.00019 -0.00346
Rb3 -0.00100 -0.00195 -0.00042
Rb4 0.00024 -0.00078 -0.00059
Ta1 -0.01175 0.00272 -0.00982
Ta2 0.00266 -0.00282 0.00229
Ta3 0.01306 -0.00320 0.00196
Ta4 0.00200 0.00155 -0.00576
Ta5 -0.00140 -0.00151 0.00031
Ta6 -0.01278 -0.00325 -0.01561
Ta7 -0.01615 -0.01426 0.00746
Ta8 -0.00999 -0.00221 0.00686
Ta9 0.03160 -0.00896 -0.01052
Ta10 0.02926 -0.01530 0.01411
Ta11 -0.00058 0.00091 -0.00313
Ta12 0.00534 -0.00004 -0.00094
Au1 0.04401 0.03518 0.02550
Au2 0.00106 0.00187 -0.00022
Au3 0.00255 0.00621 0.00288
Au4 0.00157 -0.00202 -0.00302

O8 moved by -0.01500 0.00001 0.00000; energy -211735.160231
O1 -0.00430 0.00102 -0.00552
O2 -0.00035 -0.00092 -0.00260
O3 -0.02385 0.01811 -0.01614
O4 0.00208 0.00397 -0.00337
O5 0.00703 -0.00201 -0.00171
O6 0.00072 0.00089 0.00273
O7 -0.00019 -0.00060 0.00022
O8 0.17207 -0.01781 0.05768
O9 0.00230 0.00083 0.00142
O10 0.00133 0.00082 -0.00136
O11 0.00068 -0.00121 0.00063
O12 0.00266 -0.00641 0.00144
O13 0.01551 -0.00847 -0.01238
O14 -0.00053 0.00156 0.00003
O15 -0.00083 -0.00124 -0.00114
O16 0.00158 0.00040 0.00013
O17 0.00187 0.00005 -0.00184
O18 0.00192 -0.00236 0.00152
O19 0.01227 0.00269 -0.00653
O20 -0.00140 0.00036 -0.00168
O21 -0.00752 -0.00174 -0.00426
O22 -0.00731 -0.00461 0.00213
O23 -0.00115 0.00274 0.00204
O24 0.00234 0.00098 -0.00118
O25 -0.00387 -0.00028 0.00139
O26 -0.01346 0.02087 -0.00172
O27 -0.03010 0.00584 -0.04174
O28 -0.03305 -0.02384 -0.00009
O29 -0.01813 0.00678 0.01813
O30 0.00054 -0.00009 0.00024
O31 -0.00606 0.00056 0.00363
O32 -0.00483 0.00307 -0.00177
O33 -0.00022 0.00073 -0.00138
O34 0.01414 0.00908 -0.00612
O35 -0.00167 -0.00160 0.00011
O36 -0.00849 0.00330 0.01723
K1 0.00046 0.00281 0.00095
K2 0.00026 0.00163 0.00064
K3 0.00135 -0.00246 -0.00020
K4 0.00265 -0.00055 -0.00082
Rb1 -0.00002 0.00041 0.00017
Rb2 -0.00185 -0.00107 0.00237
Rb3 0.00014 -0.00122 -0.00018
Rb4 -0.00050 -0.00236 0.00064
Ta1 0.01229 -0.00248 0.01263
Ta2 -0.00094 0.00025 0.00311
Ta3 -0.01412 0.00377 -0.00548
Ta4 -0.00300 0.00093 -0.00054
Ta5 0.00271 -0.00200 0.00208
Ta6 0.01312 0.00198 0.01070
Ta7 0.01589 0.01611 -0.00910
Ta8 0.01452 0.00103 -0.00590
Ta9 -0.03151 0.00498 0.01476
Ta10 -0.02900 0.01243 -0.01088
Ta11 -0.00180 -0.00522 0.00754
Ta12 -0.00365 -0.00027 0.00394
Au1 -0.04392 -0.03465 -0.02548
Au2 -0.00138 -0.00247 -0.00005
Au3 -0.00133 -0.00283 -0.00112
Au4 -0.00213 -0.00021 0.00204

O8 moved by 0.00710 0.01321 0.00000; energy -211735.159972
O1 -0.00136 -0.00003 -0.00026
O2 0.00103 -0.00309 -0.00132
O3 -0.01563 -0.00038 -0.01408
O4 0.00023 0.00188 -0.00109
O5 -0.00037 0.00318 -0.00089
O6 -0.00131 -0.00179 0.00074
O7 -0.00050 0.00077 -0.00013
O8 -0.06267 -0.19956 -0.08426
O9 0.00009 -0.00107 0.00207
O10 -0.00062 0.00076 0.00107
O11 -0.00070 -0.00191 0.00156
O12 0.00245 0.00232 -0.00209
O13 -0.00165 0.00203 0.03871
O14 0.00010 0.00182 0.00001
O15 0.00113 -0.00018 0.00136
O16 -0.00051 -0.00206 -0.00038
O17 0.00053 0.00114 0.00175
O18 0.00130 0.00433 0.00163
O19 -0.00036 -0.00152 -0.01674
O20 -0.00152 0.00196 -0.00134
O21 -0.00123 0.00041 -0.00005
O22 -0.00289 -0.00295 0.00026
O23 -0.00191 0.00210 0.00136
O24 0.00198 0.00000 0.00189
O25 -0.00180 0.00275 -0.00150
O26 -0.00541 -0.00605 -0.00679
O27 0.00434 0.00297 0.00205
O28 0.01957 0.00562 0.00352
O29 -0.01762 0.01418 0.02738
O30 0.00047 -0.00046 0.00110
O31 -0.00014 0.00019 -0.00072
O32 -0.00148 0.00122 -0.00155
O33 0.00254 0.00184 0.00110
O34 0.00899 0.02592 -0.00497
O35 0.00066 0.00643 0.00251
O36 0.00139 -0.00943 -0.00589
K1 -0.00023 0.00234 -0.00146
K2 -0.00100 -0.00122 -0.00061
K3 -0.00002 -0.00219 0.00067
K4 -0.00045 0.00080 -0.00017
Rb1 0.00053 0.00054 -0.00054
Rb2 0.00214 0.00423 -0.00581
Rb3 -0.00053 -0.00166 -0.00050
Rb4 0.00028 -0.00191 0.00061
Ta1 0.00534 0.00001 0.00887
Ta2 0.00288 -0.00886 -0.00104
Ta3 0.00532 0.01754 -0.00048
Ta4 0.00078 0.00179 -0.00606
Ta5 -0.00075 -0.00230 0.00128
Ta6 -0.00015 0.00141 -0.00355
Ta7 -0.00667 -0.00940 0.00475
Ta8 0.01150 0.00926 -0.00525
Ta9 0.00773 0.02376 0.01131
Ta10 0.00702 0.04394 -0.00241
Ta11 -0.00088 -0.00373 0.00158
Ta12 -0.01294 -0.02027 0.00899
Au1 0.05118 0.08769 0.04806
Au2 -0.00024 0.00035 -0.00247
Au3 -0.00153 0.00361 0.00012
Au4 0.00353 0.00095 -0.00196

O8 moved by -0.00710 -0.01321 0.00000; energy -211735.159936
O1 -0.00278 0.00013 -0.00225
O2 -0.00084 0.00273 -0.00021
O3 0.01437 0.00056 0.01059
O4 0.00040 -0.00075 0.00008
O5 -0.00197 -0.00204 -0.00141
O6 -0.00137 0.00599 -0.00029
O7 -0.00063 -0.00152 0.00108
O8 0.06935 0.20505 0.08732
O9 0.00050 0.00256 0.00001
O10 0.00090 -0.00038 -0.00201
O11 0.00050 0.00001 0.00038
O12 -0.00043 -0.00689 0.00224
O13 0.00099 0.00184 -0.03887
O14 -0.00066 0.00098 0.00014
O15 -0.00094 -0.00179 -0.00162
O16 0.00187 0.00328 -0.00028
O17 0.00129 0.00148 -0.00036
O18 -0.00144 -0.00399 0.00019
O19 0.00262 -0.00024 0.01693
O20 0.00235 -0.00306 -0.00065
O21 -0.00019 -0.00125 0.00060
O22 0.00061 0.00410 -0.00096
O23 0.00173 0.00003 -0.00141
O24 0.00270 0.00033 0.00132
O25 -0.00318 -0.00402 0.00005
O26 0.00506 0.00466 0.00583
O27 -0.00655 -0.00134 -0.00578
O28 -0.01988 -0.00517 -0.00325
O29 0.01740 -0.01554 -0.02548
O30 0.00115 -0.00107 -0.00018
O31 -0.00065 0.00008 0.00146
O32 -0.00257 0.00151 -0.00041
O33 -0.00032 -0.00132 0.00138
O34 -0.00731 -0.02488 0.00429
O35 -0.00170 -0.00624 -0.00115
O36 0.00309 0.01122 0.00356
K1 0.00082 0.00230 0.00175
K2 0.00137 0.00157 0.00077
K3 -0.00011 0.00201 -0.00052
K4 0.00037 -0.00055 0.00051
Rb1 0.00048 0.00099 0.00093
Rb2 -0.00154 -0.00505 0.00451
Rb3 -0.00034 -0.00150 -0.00010
Rb4 -0.00055 -0.00124 -0.00055
Ta1 -0.00482 0.00020 -0.00621
Ta2 -0.00132 0.00647 0.00653
Ta3 -0.00638 -0.01695 -0.00301
Ta4 -0.00187 0.00070 -0.00016
Ta5 0.00212 -0.00123 0.00117
Ta6 0.00075 -0.00264 -0.00102
Ta7 0.00654 0.01152 -0.00652
Ta8 -0.00670 -0.01023 0.00611
Ta9 -0.01071 -0.02678 -0.01015
Ta10 -0.00847 -0.04637 0.00528
Ta11 -0.00144 -0.00061 0.00295
Ta12 0.01461 0.01992 -0.00603
Au1 -0.05480 -0.09303 -0.05184
Au2 -0.00010 -0.00097 0.00219
Au3 0.00269 -0.00036 0.00160
Au4 -0.00408 -0.00321 0.00091

O8 moved by 0.00002 0.00354 0.01458; energy -211735.159800
O1 -0.00096 -0.00120 0.00259
O2 0.00196 -0.00217 -0.00018
O3 -0.00052 -0.00822 -0.01395
O4 -0.00016 -0.00056 0.00038
O5 0.00289 0.00784 -0.00766
O6 -0.00381 0.00220 0.00225
O7 -0.00066 -0.00300 0.00402
O8 -0.05392 -0.11929 -0.20733
O9 0.00302 0.00033 0.00803
O10 -0.00137 0.00000 0.00218
O11 -0.00151 0.00261 0.00476
O12 0.00028 0.00035 -0.00327
O13 0.00349 0.02079 0.05381
O14 -0.00028 0.00139 0.00101
O15 0.00160 -0.00065 0.00302
O16 -0.00380 -0.00460 0.00268
O17 -0.00017 0.00190 0.00396
O18 -0.00004 0.00192 -0.00068
O19 -0.00298 -0.01421 0.01242
O20 -0.00043 0.00066 -0.00045
O21 -0.00311 0.00025 -0.00313
O22 -0.00219 -0.00110 0.00030
O23 -0.00145 0.00275 0.00165
O24 0.00237 -0.00033 0.00495
O25 -0.00205 0.00111 -0.00187
O26 -0.00210 -0.00761 -0.01367
O27 0.01233 -0.00198 0.02047
O28 0.01190 0.00727 -0.00672
O29 -0.01049 0.00675 0.01727
O30 0.00095 -0.00067 0.00204
O31 0.00086 -0.00015 -0.00179
O32 -0.00048 0.00018 -0.00007
O33 0.00253 0.00079 0.00161
O34 0.00978 0.01341 -0.00917
O35 0.00096 0.00180 -0.00047
O36 -0.00979 -0.00201 0.00315
K1 -0.00034 0.00189 -0.00244
K2 -0.00118 -0.00152 -0.00041
K3 -0.00040 -0.00083 0.00109
K4 0.00029 0.00001 0.00047
Rb1 0.00002 0.00026 -0.00191
Rb2 -0.00225 -0.00349 0.00917
Rb3 -0.00021 -0.00187 -0.00142
Rb4 0.00016 -0.00112 -0.00083
Ta1 -0.00110 0.00154 0.00292
Ta2 0.00419 -0.00663 -0.00295
Ta3 0.01199 0.01117 -0.01473
Ta4 0.00058 -0.00150 -0.01236
Ta5 0.00190 0.00059 -0.00482
Ta6 -0.00492 0.00055 -0.01182
Ta7 -0.00284 -0.00477 0.00851
Ta8 0.01060 0.00066 -0.00103
Ta9 0.02206 0.00880 0.04744
Ta10 -0.01072 0.04304 0.04165
Ta11 -0.00173 0.00037 -0.00230
Ta12 -0.00936 -0.01127 0.01089
Au1 0.02704 0.04806 0.04978
Au2 0.00150 0.00339 0.00118
Au3 -0.00032 0.00346 0.00073
Au4 0.00239 0.00266 0.00103

O8 moved by -0.00002 -0.00354 -0.01458; energy -211735.159823
O1 -0.00316 0.00129 -0.00506
O2 -0.00178 0.00183 -0.00133
O3 -0.00066 0.00845 0.01062
O4 0.00076 0.00166 -0.00136
O5 -0.00536 -0.00680 0.00575
O6 0.00106 0.00205 -0.00182
O7 -0.00048 0.00229 -0.00307
O8 0.05465 0.12025 0.20445
O9 -0.00243 0.00114 -0.00590
O10 0.00163 0.00035 -0.00309
O11 0.00130 -0.00453 -0.00282
O12 0.00171 -0.00494 0.00348
O13 -0.00380 -0.01578 -0.05242
O14 -0.00028 0.00141 -0.00086
O15 -0.00139 -0.00131 -0.00323
O16 0.00512 0.00579 -0.00331
O17 0.00200 0.00073 -0.00255
O18 -0.00013 -0.00161 0.00248
O19 0.00516 0.01227 -0.01222
O20 0.00127 -0.00175 -0.00152
O21 0.00167 -0.00110 0.00364
O22 -0.00004 0.00232 -0.00103
O23 0.00129 -0.00063 -0.00174
O24 0.00232 0.00066 -0.00171
O25 -0.00295 -0.00241 0.00043
O26 0.00171 0.00606 0.01264
O27 -0.01434 0.00357 -0.02359
O28 -0.01273 -0.00691 0.00679
O29 0.01050 -0.00853 -0.01569
O30 0.00069 -0.00087 -0.00111
O31 -0.00165 0.00043 0.00256
O32 -0.00356 0.00253 -0.00189
O33 -0.00026 -0.00028 0.00096
O34 -0.00819 -0.01323 0.00849
O35 -0.00200 -0.00167 0.00182
O36 0.01413 0.00385 -0.00544
K1 0.00094 0.00276 0.00274
K2 0.00153 0.00186 0.00058
K3 0.00026 0.00068 -0.00092
K4 -0.00038 0.00024 -0.00013
Rb1 0.00100 0.00128 0.00231
Rb2 0.00303 0.00295 -0.01090
Rb3 -0.00066 -0.00130 0.00083
Rb4 -0.00043 -0.00202 0.00089
Ta1 0.00159 -0.00131 -0.00037
Ta2 -0.00260 0.00425 0.00838
Ta3 -0.01286 -0.01047 0.01118
Ta4 -0.00169 0.00402 0.00609
Ta5 -0.00053 -0.00413 0.00725
Ta6 0.00539 -0.00180 0.00716
Ta7 0.00283 0.00698 -0.01035
Ta8 -0.00590 -0.00178 0.00208
Ta9 -0.02154 -0.01284 -0.04450
Ta10 0.00921 -0.04390 -0.03906
Ta11 -0.00060 -0.00470 0.00673
Ta12 0.01123 0.01121 -0.00806
Au1 -0.02841 -0.04953 -0.05065
Au2 -0.00182 -0.00396 -0.00147
Au3 0.00148 -0.00016 0.00099
Au4 -0.00288 -0.00490 -0.00211

O9 moved by 0.01500 -0.00001 0.00000; energy -211735.159409
O1 0.00659 -0.00250 -0.00309
O2 0.00019 -0.00057 -0.00014
O3 0.00212 -0.00099 0.00562
O4 -0.00252 -0.00528 0.00356
O5 -0.00231 0.00197 0.00131
O6 0.03152 -0.03067 0.00801
O7 0.00781 -0.00426 -0.00587
O8 -0.00209 0.00071 0.00211
O9 -0.28172 -0.03189 -0.23458
O10 -0.01688 -0.01469 0.01536
O11 -0.01216 0.02116 0.00850
O12 0.00022 -0.00273 0.00351
O13 -0.01187 -0.00079 0.00460
O14 0.00004 0.00582 -0.00162
O15 -0.00317 -0.00063 -0.00724
O16 0.04452 0.03900 -0.00852
O17 0.05209 0.00521 -0.00812
O18 0.00085 0.00082 0.00248
O19 -0.01414 0.00807 0.00968
O20 0.00122 -0.00181 0.00047
O21 0.00467 -0.00067 0.00658
O22 0.01221 0.00900 -0.00766
O23 0.00338 -0.00369 -0.00388
O24 0.02337 -0.01108 0.00629
O25 -0.00263 -0.00120 0.00171
O26 -0.00155 -0.00012 0.00081
O27 -0.00433 -0.00061 -0.01321
O28 -0.00173 -0.00045 0.00088
O29 -0.00121 -0.00359 0.00361
O30 0.03232 -0.01639 0.01793
O31 -0.00129 0.00061 0.00324
O32 0.00816 -0.00448 -0.00203
O33 0.00808 -0.00127 0.00942
O34 -0.00253 -0.00359 0.00290
O35 -0.00058 0.00328 0.00320
O36 0.02147 -0.01217 0.02862
K1 -0.00027 0.00332 0.00475
K2 -0.00014 -0.00224 0.00310
K3 -0.00027 0.00062 0.00028
K4 -0.00114 -0.00060 -0.00227
Rb1 0.00288 0.00235 0.00273
Rb2 0.00071 -0.00187 -0.00293
Rb3 -0.00306 -0.00411 -0.00005
Rb4 0.00344 -0.00075 0.00311
Ta1 0.00010 0.00452 -0.00677
Ta2 0.01296 0.00729 -0.00231
Ta3 0.13346 0.00964 0.12311
Ta4 0.02761 0.02078 0.01931
Ta5 -0.02406 -0.01762 0.02388
Ta6 -0.02978 0.01815 0.02093
Ta7 -0.00146 0.00093 -0.00716
Ta8 -0.02055 0.00695 -0.00634
Ta9 0.01369 -0.00148 0.00216
Ta10 0.00823 0.00603 -0.01230
Ta11 -0.01775 0.01614 -0.00608
Ta12 -0.00032 -0.00003 -0.00721
Au1 0.00016 -0.00008 -0.00048
Au2 -0.00081 -0.00251 -0.00152
Au3 0.00049 0.00131 0.00022
Au4 -0.00227 -0.00632 -0.00260

O9 moved by -0.01500 0.00001 0.00000; energy -211735.159380
O1 -0.01063 0.00254 0.00067
O2 -0.00001 0.00022 -0.00138
O3 -0.00328 0.00129 -0.00891
O4 0.00311 0.00635 -0.00453
O5 0.00017 -0.00031 -0.00319
O6 -0.03448 0.03532 -0.00768
O7 -0.00895 0.00349 0.00685
O8 0.00193 -0.00098 -0.00308
O9 0.28632 0.03196 0.24393
O10 0.01698 0.01496 -0.01634
O11 0.01158 -0.02275 -0.00665
O12 0.00177 -0.00179 -0.00334
O13 0.01146 0.00492 -0.00476
O14 -0.00056 -0.00306 0.00176
O15 0.00342 -0.00131 0.00704
O16 -0.04369 -0.03824 0.00776
O17 -0.04906 -0.00223 0.00937
O18 -0.00102 -0.00048 -0.00069
O19 0.01647 -0.00978 -0.00944
O20 -0.00041 0.00076 -0.00247
O21 -0.00611 -0.00017 -0.00610
O22 -0.01436 -0.00775 0.00688
O23 -0.00355 0.00589 0.00384
O24 -0.01844 0.01120 -0.00290
O25 -0.00238 -0.00009 -0.00317
O26 0.00116 -0.00134 -0.00174
O27 0.00233 0.00212 0.00987
O28 0.00103 0.00087 -0.00069
O29 0.00105 0.00190 -0.00202
O30 -0.03046 0.01486 -0.01695
O31 0.00050 -0.00033 -0.00248
O32 -0.01218 0.00712 0.00007
O33 -0.00576 0.00179 -0.00681
O34 0.00413 0.00400 -0.00354
O35 -0.00042 -0.00315 -0.00188
O36 -0.01729 0.01409 -0.03115
K1 0.00077 0.00136 -0.00441
K2 0.00054 0.00260 -0.00292
K3 0.00013 -0.00077 -0.00012
K4 0.00104 0.00085 0.00261
Rb1 -0.00187 -0.00078 -0.00232
Rb2 -0.00012 0.00096 0.00183
Rb3 0.00217 0.00090 -0.00055
Rb4 -0.00370 -0.00240 -0.00306
Ta1 0.00044 -0.00429 0.00939
Ta2 -0.01127 -0.00978 0.00774
Ta3 -0.14068 -0.00925 -0.13771
Ta4 -0.02684 -0.01743 -0.02173
Ta5 0.02539 0.01419 -0.02159
Ta6 0.03017 -0.01913 -0.02544
Ta7 0.00143 0.00119 0.00540
Ta8 0.02523 -0.00807 0.00734
Ta9 -0.01606 -0.00145 -0.00111
Ta10 -0.00797 -0.00993 0.01433
Ta11 0.01538 -0.02043 0.01042
Ta12 0.00199 -0.00018 0.01016
Au1 0.00054 0.00202 0.00121
Au2 0.00048 0.00189 0.00125
Au3 0.00070 0.00196 0.00152
Au4 0.00173 0.00408 0.00160

O9 moved by 0.00710 0.01321 0.00000; energy -211735.160290
O1 0.00273 -0.00320 -0.00274
O2 -0.00028 0.00030 -0.00002
O3 0.00017 -0.00076 0.00149
O4 -0.00179 -0.00304 0.00146
O5 -0.00121 0.00119 0.00001
O6 -0.00236 -0.00995 -0.00658
O7 0.00528 -0.00273 -0.00419
O8 -0.00111 -0.00151 0.00081
O9 -0.16310 -0.10030 -0.14312
O10 -0.01017 -0.01183 0.00140
O11 0.00165 0.01509 0.01770
O12 0.00090 -0.00211 0.00155
O13 -0.00661 -0.00055 -0.00686
O14 0.00102 0.00524 -0.00085
O15 -0.00111 -0.00106 -0.00477
O16 0.03726 0.02186 0.00197
O17 0.04323 -0.00070 -0.00596
O18 0.00062 0.00113 0.00188
O19 -0.00575 0.00464 0.01507
O20 0.00048 -0.00055 -0.00194
O21 0.00089 -0.00064 0.00156
O22 0.00508 0.00370 -0.00468
O23 0.00028 0.00297 -0.00004
O24 0.00261 -0.00638 -0.00121
O25 -0.00280 -0.00065 0.00008
O26 -0.00123 -0.00077 0.00037
O27 -0.00482 -0.00138 -0.00760
O28 -0.00125 -0.00100 0.00077
O29 -0.00078 -0.00225 0.00139
O30 0.03101 -0.01617 0.01649
O31 -0.00086 0.00066 0.00187
O32 0.00537 -0.00303 -0.00135
O33 0.00542 -0.00151 0.00592
O34 -0.00064 -0.00145 0.00113
O35 -0.00051 0.00223 0.00230
O36 0.01419 -0.00575 0.01732
K1 0.00103 0.00404 0.00154
K2 -0.00121 -0.00248 0.00274
K3 0.00005 -0.00007 0.00002
K4 -0.00089 -0.00046 -0.00179
Rb1 0.00303 -0.00103 0.00123
Rb2 0.00057 -0.00183 -0.00240
Rb3 -0.00278 -0.00454 0.00001
Rb4 0.00168 0.00937 0.00106
Ta1 0.00168 0.00142 -0.00218
Ta2 0.00592 0.00274 0.00293
Ta3 0.05746 0.03429 0.04725
Ta4 0.01827 0.05242 0.03062
Ta5 -0.01867 -0.01326 0.01665
Ta6 -0.01513 0.02029 0.01127
Ta7 -0.00029 0.00036 -0.00364
Ta8 -0.00503 0.00112 0.00139
Ta9 0.00791 0.00489 -0.00090
Ta10 0.00659 0.00341 -0.00356
Ta11 -0.01002 0.01518 0.00314
Ta12 -0.00090 -0.00063 -0.00381
Au1 0.00036 0.00060 -0.00020
Au2 -0.00096 -0.00286 -0.00109
Au3 0.00060 0.00147 0.00042
Au4 -0.00109 -0.00419 -0.00133

O9 moved by -0.00710 -0.01321 0.00000; energy -211735.160271
O1 -0.00678 0.00324 0.00030
O2 0.00046 -0.00065 -0.00150
O3 -0.00132 0.00106 -0.00475
O4 0.00238 0.00412 -0.00244
O5 -0.00094 0.00047 -0.00187
O6 -0.00006 0.01394 0.00715
O7 -0.00642 0.00197 0.00515
O8 0.00094 0.00124 -0.00178
O9 0.16216 0.10158 0.14353
O10 0.01032 0.01213 -0.00229
O11 -0.00180 -0.01666 -0.01528
O12 0.00108 -0.00241 -0.00136
O13 0.00604 0.00466 0.00648
O14 -0.00157 -0.00243 0.00098
O15 0.00133 -0.00088 0.00455
O16 -0.03642 -0.02065 -0.00297
O17 -0.04040 0.00330 0.00725
O18 -0.00078 -0.00079 -0.00009
O19 0.00789 -0.00631 -0.01504
O20 0.00035 -0.00052 -0.00001
O21 -0.00227 -0.00021 -0.00099
O22 -0.00721 -0.00243 0.00390
O23 -0.00040 -0.00092 -0.00009
O24 0.00201 0.00670 0.00443
O25 -0.00221 -0.00064 -0.00151
O26 0.00084 -0.00069 -0.00130
O27 0.00282 0.00290 0.00432
O28 0.00055 0.00143 -0.00058
O29 0.00059 0.00053 0.00023
O30 -0.02906 0.01467 -0.01545
O31 0.00007 -0.00038 -0.00109
O32 -0.00939 0.00569 -0.00060
O33 -0.00310 0.00201 -0.00331
O34 0.00222 0.00184 -0.00176
O35 -0.00051 -0.00208 -0.00097
O36 -0.00970 0.00743 -0.01955
K1 -0.00046 0.00062 -0.00122
K2 0.00157 0.00281 -0.00253
K3 -0.00020 -0.00009 0.00015
K4 0.00079 0.00071 0.00212
Rb1 -0.00199 0.00258 -0.00082
Rb2 0.00003 0.00091 0.00129
Rb3 0.00189 0.00136 -0.00061
Rb4 -0.00185 -0.01337 -0.00099
Ta1 -0.00117 -0.00119 0.00474
Ta2 -0.00418 -0.00520 0.00241
Ta3 -0.05877 -0.03258 -0.05182
Ta4 -0.01846 -0.05017 -0.03454
Ta5 0.02001 0.00975 -0.01425
Ta6 0.01548 -0.02131 -0.01581
Ta7 0.00023 0.00177 0.00182
Ta8 0.00955 -0.00211 -0.00046
Ta9 -0.01032 -0.00781 0.00198
Ta10 -0.00620 -0.00727 0.00553
Ta11 0.00764 -0.01941 0.00124
Ta12 0.00259 0.00041 0.00674
Au1 0.00034 0.00134 0.00092
Au2 0.00064 0.00225 0.00081
Au3 0.00060 0.00180 0.00132
Au4 0.00052 0.00190 0.00030

O9 moved by 0.00002 0.00354 0.01458; energy -211735.158932
O1 0.00290 -0.00178 -0.00671
O2 -0.00025 0.00091 0.00117
O3 0.00548 -0.00067 0.01050
O4 -0.00199 -0.00571 0.00351
O5 -0.00417 0.00282 0.00473
O6 0.01505 -0.02218 -0.01173
O7 0.00723 -0.00418 -0.00694
O8 -0.00046 0.00072 0.00619
O9 -0.23716 -0.05699 -0.34220
O10 -0.01974 -0.03430 0.05195
O11 -0.00028 0.02953 0.01829
O12 -0.00134 -0.00379 0.00708
O13 -0.00674 -0.00897 0.02666
O14 0.00068 0.00517 -0.00268
O15 -0.00670 -0.00249 -0.01119
O16 0.03686 0.03614 -0.02601
O17 0.02922 -0.00212 -0.01980
O18 0.00095 0.00144 0.00391
O19 -0.00948 0.01780 0.02651
O20 0.00355 -0.00533 0.00049
O21 0.00361 -0.00084 0.00525
O22 0.00914 0.00680 -0.00679
O23 0.00262 -0.00258 -0.00384
O24 0.01369 -0.00791 -0.00431
O25 -0.00218 -0.00235 0.00509
O26 -0.00271 0.00306 0.00379
O27 -0.01030 -0.00020 -0.00979
O28 -0.00500 -0.00422 0.00400
O29 0.00063 -0.00412 0.00175
O30 0.04519 -0.02615 0.02851
O31 -0.00207 0.00055 0.00494
O32 0.00439 -0.00206 -0.00390
O33 0.00872 -0.00252 0.01050
O34 -0.00393 -0.00610 0.00499
O35 -0.00079 0.00417 0.00432
O36 0.02193 -0.01363 0.03304
K1 0.00588 0.00138 0.00046
K2 0.00080 -0.00012 0.00302
K3 0.00010 0.00000 0.00010
K4 -0.00122 -0.00094 -0.00349
Rb1 0.00340 0.00013 0.00347
Rb2 0.00088 -0.00247 -0.00433
Rb3 -0.00329 -0.00416 0.00092
Rb4 0.00215 0.00202 0.00533
Ta1 -0.00213 0.00568 -0.01151
Ta2 0.02535 0.02336 -0.01236
Ta3 0.11127 0.01400 0.16655
Ta4 0.00871 0.04919 0.05273
Ta5 -0.01784 -0.01492 0.02760
Ta6 -0.01490 0.01224 0.02428
Ta7 0.00142 0.00298 -0.01162
Ta8 -0.01635 0.00718 -0.00068
Ta9 0.02043 -0.00192 -0.01421
Ta10 0.00160 0.00979 -0.01998
Ta11 -0.01919 0.02227 0.00157
Ta12 0.00128 0.00103 -0.01253
Au1 -0.00055 -0.00171 -0.00127
Au2 -0.00191 -0.00609 -0.00205
Au3 0.00007 0.00016 -0.00055
Au4 -0.00254 -0.00700 -0.00275

O9 moved by -0.00002 -0.00354 -0.01458; energy -211735.158877
O1 -0.00697 0.00185 0.00418
O2 0.00043 -0.00127 -0.00271
O3 -0.00664 0.00097 -0.01380
O4 0.00260 0.00679 -0.00450
O5 0.00200 -0.00115 -0.00658
O6 -0.01719 0.02630 0.01274
O7 -0.00830 0.00340 0.00783
O8 0.00031 -0.00099 -0.00714
O9 0.24404 0.05547 0.34900
O10 0.01961 0.03388 -0.05177
O11 -0.00001 -0.03049 -0.01601
O12 0.00332 -0.00074 -0.00685
O13 0.00627 0.01330 -0.02719
O14 -0.00121 -0.00236 0.00280
O15 0.00681 0.00055 0.01081
O16 -0.03525 -0.03488 0.02581
O17 -0.02736 0.00468 0.02078
O18 -0.00111 -0.00112 -0.00210
O19 0.01166 -0.01978 -0.02673
O20 -0.00270 0.00422 -0.00252
O21 -0.00497 -0.00001 -0.00460
O22 -0.01130 -0.00554 0.00605
O23 -0.00279 0.00476 0.00380
O24 -0.00910 0.00819 0.00735
O25 -0.00283 0.00102 -0.00649
O26 0.00233 -0.00450 -0.00470
O27 0.00833 0.00171 0.00664
O28 0.00430 0.00463 -0.00379
O29 -0.00086 0.00243 -0.00006
O30 -0.04282 0.02425 -0.02692
O31 0.00127 -0.00027 -0.00416
O32 -0.00837 0.00474 0.00193
O33 -0.00638 0.00301 -0.00791
O34 0.00552 0.00650 -0.00561
O35 -0.00023 -0.00403 -0.00298
O36 -0.01767 0.01555 -0.03581
K1 -0.00533 0.00331 -0.00003
K2 -0.00039 0.00051 -0.00287
K3 -0.00024 -0.00015 0.00004
K4 0.00111 0.00119 0.00381
Rb1 -0.00236 0.00144 -0.00301
Rb2 -0.00028 0.00153 0.00321
Rb3 0.00237 0.00095 -0.00148
Rb4 -0.00242 -0.00525 -0.00524
Ta1 0.00266 -0.00542 0.01411
Ta2 -0.02334 -0.02555 0.01778
Ta3 -0.12512 -0.01280 -0.18224
Ta4 -0.00413 -0.04437 -0.05349
Ta5 0.01903 0.01129 -0.02498
Ta6 0.01541 -0.01341 -0.02884
Ta7 -0.00148 -0.00082 0.00973
Ta8 0.02095 -0.00825 0.00139
Ta9 -0.02297 -0.00099 0.01513
Ta10 -0.00127 -0.01373 0.02195
Ta11 0.01669 -0.02631 0.00305
Ta12 0.00041 -0.00124 0.01544
Au1 0.00125 0.00364 0.00198
Au2 0.00159 0.00553 0.00176
Au3 0.00112 0.00311 0.00226
Au4 0.00200 0.00476 0.00173

O10 moved by 0.01500 -0.00001 0.00000; energy -211735.159652
O1 0.00657 -0.00285 -0.00160
O2 -0.00169 0.00087 0.00029
O3 -0.00248 -0.00032 -0.00326
O4 -0.00465 -0.01089 0.00465
O5 0.01800 -0.00524 -0.02486
O6 -0.00300 0.00291 -0.00045
O7 0.01057 -0.00401 -0.00176
O8 -0.00130 -0.00036 -0.00200
O9 -0.01668 -0.00184 -0.01846
O10 -0.24951 -0.19680 0.12439
O11 -0.01522 0.02415 0.00595
O12 0.02224 0.00960 -0.03038
O13 -0.00065 0.00268 -0.00357
O14 0.00078 0.00480 0.00174
O15 0.04375 0.01854 0.03251
O16 -0.00269 -0.00407 0.00495
O17 0.03224 -0.00216 -0.02882
O18 -0.00098 -0.00077 -0.00333
O19 0.00091 -0.00263 -0.00187
O20 -0.02365 0.01923 0.00360
O21 -0.00446 -0.00027 -0.00620
O22 0.00549 0.00498 -0.00520
O23 0.00003 0.00129 -0.00094
O24 0.01731 -0.00614 -0.00564
O25 -0.01086 -0.00101 -0.00685
O26 -0.00054 -0.00174 -0.00098
O27 -0.00409 0.00006 -0.00872
O28 0.00191 0.00441 -0.00330
O29 0.00137 -0.00111 -0.00148
O30 0.04474 -0.00361 0.00619
O31 -0.00170 0.00213 -0.00089
O32 0.00586 -0.00524 0.00018
O33 0.01156 -0.00158 0.01031
O34 0.00559 0.00440 -0.00352
O35 0.00132 -0.00293 -0.00190
O36 0.00150 0.00107 -0.00414
K1 0.00098 0.00681 -0.00212
K2 0.00003 -0.00147 0.00244
K3 -0.00043 0.00024 0.00091
K4 -0.00187 -0.00099 -0.00232
Rb1 0.00207 0.00027 0.00065
Rb2 -0.00044 -0.00352 -0.00316
Rb3 -0.00323 -0.00606 -0.00166
Rb4 0.00267 0.00030 -0.00043
Ta1 0.01812 0.00123 0.00603
Ta2 0.11361 0.09548 -0.04705
Ta3 0.01087 0.00337 0.00868
Ta4 0.04007 0.02900 -0.01816
Ta5 -0.02307 -0.00536 -0.02172
Ta6 -0.01595 0.01273 0.01205
Ta7 0.00717 -0.00470 0.01355
Ta8 0.00089 -0.00442 0.00705
Ta9 0.00062 -0.00382 0.00795
Ta10 -0.00150 -0.00377 0.00573
Ta11 -0.02692 0.02656 -0.00630
Ta12 -0.01666 0.00305 0.00966
Au1 0.00282 0.00440 0.00272
Au2 0.00081 0.00116 0.00044
Au3 0.00142 0.00408 0.00034
Au4 0.00031 -0.00008 0.00011

O10 moved by -0.01500 0.00001 0.00000; energy -211735.159636
O1 -0.01064 0.00291 -0.00092
O2 0.00185 -0.00120 -0.00179
O3 0.00130 0.00061 -0.00007
O4 0.00520 0.01188 -0.00557
O5 -0.02026 0.00692 0.02325
O6 0.00032 0.00131 0.00089
O7 -0.01171 0.00323 0.00271
O8 0.00114 0.00007 0.00099
O9 0.01719 0.00321 0.02076
O10 0.25205 0.20198 -0.12665
O11 0.01465 -0.02577 -0.00380
O12 -0.02044 -0.01411 0.03062
O13 0.00015 0.00149 0.00307
O14 -0.00131 -0.00202 -0.00162
O15 -0.04417 -0.02094 -0.03311
O16 0.00414 0.00539 -0.00565
O17 -0.03017 0.00485 0.03014
O18 0.00084 0.00110 0.00512
O19 0.00129 0.00087 0.00189
O20 0.02470 -0.02006 -0.00580
O21 0.00302 -0.00057 0.00669
O22 -0.00769 -0.00373 0.00445
O23 -0.00019 0.00085 0.00087
O24 -0.01253 0.00641 0.00873
O25 0.00591 -0.00016 0.00528
O26 0.00016 0.00024 0.00002
O27 0.00212 0.00147 0.00547
O28 -0.00257 -0.00396 0.00346
O29 -0.00157 -0.00058 0.00308
O30 -0.04206 0.00224 -0.00515
O31 0.00091 -0.00183 0.00163
O32 -0.00990 0.00794 -0.00216
O33 -0.00920 0.00207 -0.00767
O34 -0.00398 -0.00399 0.00288
O35 -0.00232 0.00308 0.00323
O36 0.00297 0.00073 0.00180
K1 -0.00066 -0.00203 0.00233
K2 0.00033 0.00182 -0.00226
K3 0.00029 -0.00039 -0.00074
K4 0.00176 0.00123 0.00263
Rb1 -0.00104 0.00128 -0.00024
Rb2 0.00104 0.00261 0.00205
Rb3 0.00234 0.00286 0.00107
Rb4 -0.00293 -0.00349 0.00042
Ta1 -0.01744 -0.00107 -0.00339
Ta2 -0.11631 -0.10591 0.05716
Ta3 -0.01202 -0.00284 -0.01228
Ta4 -0.03915 -0.02378 0.00868
Ta5 0.02446 0.00184 0.02434
Ta6 0.01643 -0.01402 -0.01664
Ta7 -0.00726 0.00679 -0.01527
Ta8 0.00383 0.00335 -0.00606
Ta9 -0.00314 0.00097 -0.00675
Ta10 0.00186 -0.00015 -0.00362
Ta11 0.02451 -0.03053 0.01068
Ta12 0.01826 -0.00324 -0.00672
Au1 -0.00214 -0.00247 -0.00203
Au2 -0.00114 -0.00175 -0.00071
Au3 -0.00023 -0.00080 0.00138
Au4 -0.00085 -0.00218 -0.00113

O10 moved by 0.00710 0.01321 0.00000; energy -211735.158285
O1 0.00610 -0.00521 -0.00063
O2 -0.00407 0.00562 0.00279
O3 -0.00582 0.00015 -0.00782
O4 -0.01108 -0.01192 0.00542
O5 0.01076 -0.01449 -0.01724
O6 -0.00472 0.00423 -0.00241
O7 0.01134 -0.00399 -0.00085
O8 -0.00122 0.00061 -0.00159
O9 -0.02089 -0.00556 -0.03777
O10 -0.28977 -0.33232 0.18011
O11 -0.00241 0.04011 -0.00472
O12 0.03161 0.01741 -0.04628
O13 -0.00048 0.00328 -0.00590
O14 0.00130 0.00632 0.00206
O15 0.05360 0.01170 0.04577
O16 -0.00495 -0.00760 0.00735
O17 0.04711 -0.00377 -0.04535
O18 -0.00032 -0.00298 -0.00494
O19 0.00167 -0.00407 -0.00315
O20 -0.02520 0.04734 -0.00370
O21 -0.00679 -0.00025 -0.01074
O22 0.00694 0.00532 -0.00663
O23 -0.00031 0.00218 -0.00096
O24 0.01143 -0.01056 0.00001
O25 -0.01142 0.00260 -0.01719
O26 -0.00025 -0.00306 -0.00179
O27 -0.00481 -0.00065 -0.01094
O28 0.00452 0.00751 -0.00568
O29 0.00151 -0.00089 -0.00249
O30 0.04914 -0.01345 0.01062
O31 -0.00084 0.00350 -0.00477
O32 0.00712 -0.00738 0.00089
O33 0.01162 -0.00276 0.01042
O34 0.00638 0.00397 -0.00407
O35 0.00143 -0.00450 -0.00280
O36 0.00085 0.00171 -0.00582
K1 0.00414 0.00699 -0.00177
K2 -0.00027 -0.00220 0.00360
K3 -0.00029 0.00035 0.00119
K4 -0.00209 -0.00147 -0.00272
Rb1 0.00320 -0.00141 0.00082
Rb2 -0.00080 -0.00593 -0.00464
Rb3 -0.00494 -0.00853 -0.00290
Rb4 0.00235 -0.00007 -0.00412
Ta1 0.03162 -0.00857 0.01614
Ta2 0.13308 0.16432 -0.06960
Ta3 0.01836 0.00583 0.01802
Ta4 0.02015 0.06715 -0.01061
Ta5 -0.02706 -0.00565 -0.02893
Ta6 -0.02010 0.02452 0.01354
Ta7 0.00653 -0.00672 0.02415
Ta8 0.00280 -0.00726 0.01122
Ta9 -0.00156 -0.00434 0.01128
Ta10 0.00025 -0.00577 0.00946
Ta11 -0.02198 0.03560 -0.00867
Ta12 -0.01888 0.01196 0.01141
Au1 0.00293 0.00435 0.00233
Au2 0.00105 0.00205 0.00056
Au3 0.00194 0.00642 0.00077
Au4 0.00044 0.00024 0.00025

O10 moved by -0.00710 -0.01321 0.00000; energy -211735.158209
O1 -0.01016 0.00527 -0.00184
O2 0.00428 -0.00602 -0.00431
O3 0.00466 0.00015 0.00453
O4 0.01158 0.01310 -0.00640
O5 -0.01256 0.01648 0.01512
O6 0.00206 -0.00003 0.00288
O7 -0.01253 0.00323 0.00181
O8 0.00105 -0.00093 0.00057
O9 0.02128 0.00674 0.04015
O10 0.29944 0.34343 -0.18550
O11 0.00205 -0.04095 0.00645
O12 -0.03027 -0.02241 0.04729
O13 -0.00003 0.00087 0.00540
O14 -0.00182 -0.00350 -0.00194
O15 -0.05405 -0.01355 -0.04679
O16 0.00642 0.00894 -0.00807
O17 -0.04445 0.00651 0.04599
O18 0.00018 0.00338 0.00676
O19 0.00052 0.00229 0.00317
O20 0.02649 -0.04912 0.00163
O21 0.00540 -0.00057 0.01129
O22 -0.00910 -0.00409 0.00586
O23 0.00015 -0.00002 0.00088
O24 -0.00699 0.01076 0.00334
O25 0.00660 -0.00368 0.01572
O26 -0.00012 0.00154 0.00081
O27 0.00282 0.00215 0.00765
O28 -0.00521 -0.00711 0.00589
O29 -0.00171 -0.00079 0.00409
O30 -0.04672 0.01160 -0.00943
O31 0.00006 -0.00320 0.00557
O32 -0.01116 0.01006 -0.00287
O33 -0.00928 0.00328 -0.00780
O34 -0.00479 -0.00351 0.00343
O35 -0.00244 0.00468 0.00415
O36 0.00363 0.00009 0.00348
K1 -0.00369 -0.00222 0.00201
K2 0.00063 0.00254 -0.00339
K3 0.00015 -0.00051 -0.00102
K4 0.00198 0.00173 0.00303
Rb1 -0.00214 0.00295 -0.00040
Rb2 0.00143 0.00501 0.00350
Rb3 0.00401 0.00535 0.00232
Rb4 -0.00264 -0.00321 0.00406
Ta1 -0.03131 0.00868 -0.01367
Ta2 -0.14641 -0.18250 0.08614
Ta3 -0.01954 -0.00530 -0.02168
Ta4 -0.01598 -0.05978 -0.00141
Ta5 0.02848 0.00209 0.03158
Ta6 0.02048 -0.02545 -0.01816
Ta7 -0.00677 0.00879 -0.02607
Ta8 0.00186 0.00617 -0.01025
Ta9 -0.00091 0.00156 -0.01007
Ta10 0.00011 0.00187 -0.00738
Ta11 0.01978 -0.03963 0.01311
Ta12 0.02055 -0.01251 -0.00850
Au1 -0.00223 -0.00238 -0.00161
Au2 -0.00139 -0.00265 -0.00082
Au3 -0.00077 -0.00319 0.00094
Au4 -0.00099 -0.00249 -0.00127

O10 moved by 0.00002 0.00354 0.01458; energy -211735.160732
O1 -0.00442 0.00071 -0.00297
O2 0.00107 -0.00191 -0.00289
O3 0.00068 0.00024 -0.00055
O4 0.00415 0.00361 -0.00357
O5 -0.01913 0.00027 0.01375
O6 0.00179 -0.00045 0.00212
O7 -0.00129 0.00018 -0.00076
O8 0.00065 0.00133 0.00173
O9 0.01211 -0.00668 0.04588
O10 0.07386 0.06968 -0.12521
O11 0.00834 -0.01435 -0.00819
O12 -0.00326 -0.00408 0.00852
O13 -0.00113 0.00131 0.00567
O14 -0.00054 0.00075 -0.00005
O15 0.00155 0.00687 -0.01977
O16 0.00479 0.00484 -0.00195
O17 -0.01343 0.00408 0.01932
O18 -0.00044 -0.00024 0.00272
O19 -0.00005 0.00211 0.00432
O20 0.00946 -0.00414 -0.00996
O21 0.00184 -0.00126 0.00529
O22 -0.00437 -0.00203 0.00253
O23 -0.00018 0.00172 0.00129
O24 -0.00923 0.00278 0.00355
O25 -0.00249 -0.00993 0.00856
O26 -0.00067 0.00275 0.00231
O27 0.00151 0.00131 0.00470
O28 -0.00250 -0.00237 0.00219
O29 -0.00117 -0.00138 0.00339
O30 -0.00337 0.00278 -0.00958
O31 0.00017 -0.00185 -0.00020
O32 -0.00397 0.00396 -0.00046
O33 -0.00400 0.00023 -0.00434
O34 -0.00179 -0.00326 0.00152
O35 -0.00149 0.00096 0.00173
O36 0.00354 0.00053 0.00303
K1 -0.00075 0.00198 0.00340
K2 0.00051 0.00125 -0.00169
K3 -0.00041 -0.00032 -0.00133
K4 0.00019 0.00008 0.00103
Rb1 -0.00026 0.00134 0.00014
Rb2 0.00031 0.00020 0.00132
Rb3 0.00082 -0.00029 0.00075
Rb4 -0.00059 -0.00603 -0.00295
Ta1 -0.00640 0.00381 0.00393
Ta2 -0.02646 -0.02838 0.04901
Ta3 -0.01585 -0.00116 -0.02256
Ta4 -0.02832 -0.02081 0.03374
Ta5 0.00316 -0.00239 0.00690
Ta6 0.00912 -0.00651 -0.01053
Ta7 0.00223 0.00740 -0.00795
Ta8 0.00164 0.00267 -0.00705
Ta9 -0.00074 -0.00323 -0.00949
Ta10 0.00074 -0.00108 -0.00429
Ta11 0.00503 -0.00759 0.01456
Ta12 0.00999 0.00394 -0.00161
Au1 -0.00101 -0.00068 -0.00031
Au2 -0.00053 -0.00165 -0.00117
Au3 0.00181 0.00070 0.00365
Au4 -0.00084 -0.00233 -0.00118

O10 moved by -0.00002 -0.00354 -0.01458; energy -211735.160737
O1 0.00034 -0.00063 0.00052
O2 -0.00090 0.00157 0.00136
O3 -0.00189 0.00006 -0.00283
O4 -0.00356 -0.00251 0.00257
O5 0.01669 0.00123 -0.01552
O6 -0.00452 0.00472 -0.00168
O7 0.00019 -0.00094 0.00174
O8 -0.00081 -0.00159 -0.00274
O9 -0.01166 0.00848 -0.04486
O10 -0.07510 -0.07107 0.12603
O11 -0.00873 0.01252 0.01022
O12 0.00555 -0.00022 -0.00879
O13 0.00063 0.00290 -0.00624
O14 -0.00002 0.00205 0.00021
O15 -0.00129 -0.00873 0.01974
O16 -0.00351 -0.00370 0.00139
O17 0.01504 -0.00141 -0.01779
O18 0.00026 0.00054 -0.00098
O19 0.00226 -0.00387 -0.00432
O20 -0.00871 0.00326 0.00798
O21 -0.00330 0.00040 -0.00481
O22 0.00209 0.00323 -0.00322
O23 0.00001 0.00039 -0.00136
O24 0.01406 -0.00245 -0.00035
O25 -0.00262 0.00844 -0.00996
O26 0.00029 -0.00421 -0.00325
O27 -0.00341 0.00022 -0.00789
O28 0.00184 0.00285 -0.00205
O29 0.00097 -0.00031 -0.00179
O30 0.00502 -0.00438 0.01053
O31 -0.00097 0.00212 0.00091
O32 -0.00005 -0.00125 -0.00147
O33 0.00630 0.00027 0.00690
O34 0.00343 0.00369 -0.00220
O35 0.00048 -0.00087 -0.00045
O36 0.00091 0.00129 -0.00539
K1 0.00134 0.00270 -0.00313
K2 -0.00015 -0.00090 0.00186
K3 0.00026 0.00016 0.00148
K4 -0.00029 0.00017 -0.00068
Rb1 0.00128 0.00019 0.00025
Rb2 0.00027 -0.00112 -0.00241
Rb3 -0.00169 -0.00289 -0.00135
Rb4 0.00033 0.00290 0.00296
Ta1 0.00704 -0.00363 -0.00116
Ta2 0.02857 0.02616 -0.04443
Ta3 0.01502 0.00174 0.01916
Ta4 0.02856 0.02423 -0.04014
Ta5 -0.00186 -0.00112 -0.00464
Ta6 -0.00863 0.00514 0.00577
Ta7 -0.00214 -0.00528 0.00635
Ta8 0.00315 -0.00372 0.00803
Ta9 -0.00185 0.00033 0.01067
Ta10 -0.00037 -0.00289 0.00646
Ta11 -0.00742 0.00332 -0.01019
Ta12 -0.00839 -0.00398 0.00469
Au1 0.00171 0.00265 0.00104
Au2 0.00022 0.00108 0.00090
Au3 -0.00059 0.00260 -0.00187
Au4 0.00031 0.00008 0.00017

O11 moved by 0.01500 -0.00001 0.00000; energy -211735.160629
O1 0.00186 -0.00034 -0.00066
O2 0.00496 -0.00408 -0.00412
O3 -0.00064 -0.00017 -0.00206
O4 -0.00228 -0.00435 0.00205
O5 -0.00087 0.00247 -0.00099
O6 -0.00014 0.00452 0.00363
O7 0.00204 -0.00623 -0.00122
O8 -0.00087 -0.00039 -0.00189
O9 -0.01154 0.00913 -0.00109
O10 -0.01477 0.00574 0.00704
O11 -0.11897 0.19195 0.04507
O12 0.00017 -0.00233 -0.00002
O13 -0.00091 0.00243 -0.00047
O14 -0.00113 0.00206 -0.00084
O15 0.00058 0.00011 0.00070
O16 0.00193 0.00198 -0.00102
O17 0.01783 -0.00973 -0.01809
O18 0.00017 0.00037 0.00084
O19 0.00020 -0.00045 0.00053
O20 0.00124 -0.00006 -0.00003
O21 -0.00041 -0.00020 0.00025
O22 0.00340 0.00394 -0.00312
O23 0.00185 0.00176 0.00011
O24 0.01355 -0.00992 -0.00143
O25 -0.00245 -0.00098 -0.00077
O26 -0.00063 -0.00088 -0.00054
O27 -0.00328 0.00024 -0.00594
O28 -0.00040 0.00060 -0.00039
O29 0.00056 -0.00076 0.00088
O30 0.01678 -0.01796 0.00782
O31 0.00034 0.00056 0.00025
O32 0.00044 -0.00344 -0.00120
O33 0.00440 -0.00059 0.00463
O34 0.00049 -0.00053 -0.00029
O35 -0.00015 0.00023 0.00092
O36 0.00243 0.00150 -0.00122
K1 -0.00649 -0.00194 0.00000
K2 0.00096 -0.00059 0.00116
K3 -0.00007 0.00049 -0.00016
K4 -0.00103 -0.00020 -0.00138
Rb1 0.00269 0.00146 0.00072
Rb2 0.00119 0.00082 0.00028
Rb3 -0.00534 -0.00501 -0.00035
Rb4 -0.00014 -0.00115 0.00038
Ta1 -0.00133 0.00592 0.00270
Ta2 0.00297 -0.00287 0.00114
Ta3 0.00000 -0.00397 -0.00412
Ta4 0.11514 -0.17290 -0.03864
Ta5 -0.00192 -0.00159 0.00053
Ta6 -0.01015 0.00770 0.00664
Ta7 0.00017 0.00067 -0.00031
Ta8 -0.00268 -0.00280 -0.00056
Ta9 0.00236 -0.00231 0.00344
Ta10 0.00014 -0.00140 0.00192
Ta11 -0.01146 0.01202 -0.00207
Ta12 -0.00131 0.00043 0.00032
Au1 0.00030 0.00093 0.00072
Au2 -0.00017 -0.00040 -0.00010
Au3 0.00081 0.00174 0.00078
Au4 -0.00043 -0.00127 -0.00034

O11 moved by -0.01500 0.00001 0.00000; energy -211735.160625
O1 -0.00603 0.00040 -0.00180
O2 -0.00484 0.00381 0.00265
O3 -0.00053 0.00047 -0.00126
O4 0.00293 0.00552 -0.00309
O5 -0.00127 -0.00085 -0.00089
O6 -0.00254 -0.00033 -0.00323
O7 -0.00319 0.00550 0.00219
O8 0.00072 0.00011 0.00088
O9 0.01221 -0.00753 0.00322
O10 0.01511 -0.00523 -0.00793
O11 0.12015 -0.18965 -0.04180
O12 0.00182 -0.00219 0.00016
O13 0.00041 0.00176 -0.00003
O14 0.00057 0.00074 0.00098
O15 -0.00037 -0.00207 -0.00090
O16 -0.00057 -0.00076 0.00038
O17 -0.01601 0.01217 0.01938
O18 -0.00034 -0.00003 0.00095
O19 0.00201 -0.00130 -0.00050
O20 -0.00044 -0.00097 -0.00195
O21 -0.00103 -0.00065 0.00026
O22 -0.00569 -0.00278 0.00244
O23 -0.00203 0.00036 -0.00020
O24 -0.00909 0.01049 0.00475
O25 -0.00257 -0.00030 -0.00070
O26 0.00025 -0.00060 -0.00041
O27 0.00137 0.00128 0.00277
O28 -0.00028 -0.00016 0.00057
O29 -0.00076 -0.00093 0.00072
O30 -0.01515 0.01622 -0.00692
O31 -0.00114 -0.00028 0.00051
O32 -0.00448 0.00616 -0.00074
O33 -0.00215 0.00110 -0.00211
O34 0.00112 0.00096 -0.00037
O35 -0.00087 -0.00011 0.00039
O36 0.00204 0.00030 -0.00111
K1 0.00705 0.00661 0.00030
K2 -0.00059 0.00095 -0.00101
K3 -0.00008 -0.00066 0.00032
K4 0.00094 0.00046 0.00173
Rb1 -0.00187 0.00023 -0.00047
Rb2 -0.00060 -0.00183 -0.00148
Rb3 0.00453 0.00183 -0.00024
Rb4 -0.00014 -0.00201 -0.00034
Ta1 0.00187 -0.00581 -0.00009
Ta2 -0.00134 0.00033 0.00430
Ta3 -0.00114 0.00457 0.00052
Ta4 -0.11739 0.17104 0.03138
Ta5 0.00329 -0.00194 0.00187
Ta6 0.01077 -0.00890 -0.01150
Ta7 -0.00020 0.00145 -0.00145
Ta8 0.00745 0.00177 0.00154
Ta9 -0.00491 -0.00055 -0.00231
Ta10 0.00020 -0.00253 0.00019
Ta11 0.00922 -0.01640 0.00666
Ta12 0.00302 -0.00064 0.00268
Au1 0.00040 0.00103 -0.00001
Au2 -0.00016 -0.00019 -0.00017
Au3 0.00038 0.00153 0.00096
Au4 -0.00012 -0.00099 -0.00068

O11 moved by 0.00710 0.01321 0.00000; energy -211735.159635
O1 -0.00496 0.00169 -0.00093
O2 -0.00120 0.00098 0.00102
O3 -0.00149 0.00054 -0.00088
O4 0.00052 0.00414 -0.00240
O5 0.00068 0.00076 -0.00322
O6 0.00019 -0.00132 0.00001
O7 -0.00414 0.00716 0.00085
O8 -0.00022 -0.00136 0.00234
O9 0.01403 0.01014 0.02581
O10 0.01504 0.03129 -0.01603
O11 0.10689 -0.34144 -0.07310
O12 0.00407 0.00119 -0.00093
O13 -0.00045 0.00095 0.00161
O14 0.00010 0.01291 -0.00305
O15 0.00406 0.00144 0.00308
O16 0.00425 0.00452 -0.00196
O17 -0.00593 -0.01389 0.00767
O18 -0.00002 0.00073 0.00079
O19 0.00036 0.00018 0.00223
O20 -0.00090 0.00517 -0.00090
O21 -0.00037 -0.00047 0.00069
O22 -0.00375 -0.00171 0.00133
O23 0.00011 0.00006 -0.00205
O24 -0.01401 0.01560 0.00611
O25 -0.00242 0.00060 -0.00192
O26 -0.00023 -0.00094 -0.00001
O27 -0.00044 0.00060 0.00088
O28 -0.00019 -0.00011 0.00099
O29 -0.00078 -0.00112 0.00130
O30 -0.01406 -0.00490 -0.01299
O31 0.00001 0.00098 0.00057
O32 -0.00500 0.00411 -0.00141
O33 -0.00118 0.00161 -0.00121
O34 0.00109 0.00182 0.00066
O35 -0.00042 0.00033 0.00060
O36 0.00299 -0.00018 0.00072
K1 -0.00223 0.00419 0.00029
K2 -0.00076 0.00095 0.00237
K3 0.00017 -0.00052 0.00031
K4 -0.00088 0.00143 -0.00047
Rb1 0.00420 0.00063 0.00174
Rb2 -0.00038 0.00776 0.00767
Rb3 -0.00711 -0.00177 0.00068
Rb4 -0.00081 -0.00403 -0.00055
Ta1 0.00263 -0.00480 0.00232
Ta2 -0.01281 -0.01862 0.01062
Ta3 -0.01148 0.00154 -0.01351
Ta4 -0.08518 0.30171 0.05684
Ta5 0.00139 -0.01575 0.00167
Ta6 0.00889 0.00036 -0.01058
Ta7 -0.00142 -0.00036 -0.00172
Ta8 0.00249 0.00305 0.00017
Ta9 -0.00194 0.00048 -0.00394
Ta10 0.00143 -0.00165 -0.00292
Ta11 0.01062 -0.01470 0.00901
Ta12 0.00018 -0.00362 0.00276
Au1 0.00078 0.00197 0.00069
Au2 -0.00035 -0.00075 -0.00023
Au3 0.00064 0.00179 0.00121
Au4 -0.00032 -0.00133 -0.00070

O11 moved by -0.00710 -0.01321 0.00000; energy -211735.159635
O1 0.00084 -0.00161 -0.00154
O2 0.00141 -0.00135 -0.00255
O3 0.00031 -0.00024 -0.00244
O4 0.00011 -0.00300 0.00139
O5 -0.00283 0.00091 0.00135
O6 -0.00286 0.00557 0.00046
O7 0.00296 -0.00787 0.00013
O8 0.00005 0.00106 -0.00334
O9 -0.01342 -0.00870 -0.02385
O10 -0.01479 -0.03134 0.01526
O11 -0.11586 0.35040 0.07807
O12 -0.00208 -0.00570 0.00110
O13 -0.00006 0.00324 -0.00210
O14 -0.00065 -0.01001 0.00314
O15 -0.00385 -0.00338 -0.00329
O16 -0.00286 -0.00325 0.00129
O17 0.00762 0.01675 -0.00624
O18 -0.00014 -0.00039 0.00100
O19 0.00184 -0.00193 -0.00220
O20 0.00173 -0.00623 -0.00107
O21 -0.00105 -0.00037 -0.00016
O22 0.00150 0.00290 -0.00203
O23 -0.00026 0.00207 0.00197
O24 0.01865 -0.01535 -0.00288
O25 -0.00259 -0.00189 0.00047
O26 -0.00015 -0.00053 -0.00093
O27 -0.00147 0.00092 -0.00406
O28 -0.00049 0.00054 -0.00081
O29 0.00058 -0.00057 0.00032
O30 0.01563 0.00355 0.01405
O31 -0.00079 -0.00070 0.00019
O32 0.00095 -0.00139 -0.00054
O33 0.00346 -0.00109 0.00376
O34 0.00052 -0.00138 -0.00130
O35 -0.00059 -0.00019 0.00072
O36 0.00148 0.00199 -0.00304
K1 0.00272 0.00041 0.00000
K2 0.00113 -0.00058 -0.00220
K3 -0.00032 0.00036 -0.00016
K4 0.00079 -0.00117 0.00082
Rb1 -0.00320 0.00095 -0.00135
Rb2 0.00085 -0.00836 -0.00832
Rb3 0.00628 -0.00136 -0.00127
Rb4 0.00053 0.00088 0.00060
Ta1 -0.00213 0.00501 0.00032
Ta2 0.01452 0.01614 -0.00525
Ta3 0.01040 -0.00104 0.00991
Ta4 0.09319 -0.31031 -0.06661
Ta5 0.00000 0.01213 0.00076
Ta6 -0.00838 -0.00163 0.00583
Ta7 0.00136 0.00248 -0.00006
Ta8 0.00222 -0.00409 0.00076
Ta9 -0.00060 -0.00334 0.00507
Ta10 -0.00106 -0.00227 0.00498
Ta11 -0.01292 0.01031 -0.00455
Ta12 0.00151 0.00338 0.00022
Au1 -0.00007 -0.00001 0.00004
Au2 0.00002 0.00016 -0.00004
Au3 0.00055 0.00148 0.00053
Au4 -0.00023 -0.00093 -0.00032

O11 moved by 0.00002 0.00354 0.01458; energy -211735.160353
O1 -0.00425 0.00124 -0.00368
O2 -0.00215 0.00130 -0.00040
O3 -0.00102 0.00066 0.00022
O4 0.00125 0.00390 -0.00279
O5 -0.00093 -0.00036 -0.00183
O6 0.00088 0.00030 0.00109
O7 -0.00134 0.00355 -0.00295
O8 0.00033 0.00003 0.00413
O9 0.01283 0.01631 0.02161
O10 0.01077 -0.00070 -0.01276
O11 0.08588 -0.22213 -0.10797
O12 0.00360 -0.00029 0.00120
O13 -0.00034 0.00176 0.00384
O14 -0.00096 0.00118 -0.00115
O15 -0.00061 -0.00058 -0.00225
O16 0.00319 0.00298 -0.00119
O17 -0.01930 0.01085 0.01356
O18 0.00005 0.00029 0.00183
O19 0.00011 0.00097 0.00346
O20 0.00020 0.00037 -0.00164
O21 0.00084 -0.00056 0.00309
O22 -0.00390 -0.00160 0.00189
O23 0.00011 0.00094 0.00002
O24 -0.00733 0.00904 0.00242
O25 -0.00232 -0.00016 -0.00092
O26 -0.00032 -0.00007 0.00119
O27 0.00125 0.00093 0.00333
O28 -0.00043 -0.00045 0.00194
O29 -0.00152 -0.00056 0.00319
O30 -0.00436 -0.01027 -0.01353
O31 -0.00024 0.00076 0.00111
O32 -0.00458 0.00478 -0.00145
O33 -0.00131 0.00125 -0.00169
O34 0.00037 0.00118 0.00176
O35 -0.00082 0.00044 0.00116
O36 0.00297 0.00052 0.00199
K1 0.00126 0.00402 0.00265
K2 0.00102 0.00143 -0.00225
K3 -0.00002 -0.00026 -0.00068
K4 -0.00140 0.00110 -0.00066
Rb1 0.00334 -0.00137 0.00469
Rb2 -0.00158 0.01481 0.01689
Rb3 -0.00138 -0.00047 0.00259
Rb4 -0.00056 -0.00282 0.00007
Ta1 0.00152 -0.00334 0.00156
Ta2 -0.00240 -0.00381 0.00731
Ta3 -0.01136 -0.00029 -0.01654
Ta4 -0.07076 0.18840 0.08069
Ta5 0.00090 -0.00460 0.00664
Ta6 0.00893 -0.00826 -0.00855
Ta7 -0.00204 0.00050 -0.00505
Ta8 0.00250 0.00234 -0.00411
Ta9 -0.00290 -0.00048 -0.00830
Ta10 0.00205 -0.00284 -0.00672
Ta11 0.00423 -0.00913 0.01217
Ta12 0.00183 -0.00290 0.00066
Au1 0.00062 0.00115 -0.00012
Au2 -0.00044 -0.00099 -0.00057
Au3 0.00048 0.00172 0.00077
Au4 -0.00045 -0.00170 -0.00102

O11 moved by -0.00002 -0.00354 -0.01458; energy -211735.160342
O1 0.00012 -0.00117 0.00123
O2 0.00232 -0.00165 -0.00115
O3 -0.00019 -0.00036 -0.00356
O4 -0.00062 -0.00274 0.00175
O5 -0.00119 0.00199 -0.00009
O6 -0.00357 0.00394 -0.00063
O7 0.00018 -0.00426 0.00389
O8 -0.00049 -0.00031 -0.00509
O9 -0.01225 -0.01512 -0.01961
O10 -0.01045 0.00130 0.01170
O11 -0.08812 0.22331 0.10705
O12 -0.00156 -0.00418 -0.00106
O13 -0.00017 0.00242 -0.00432
O14 0.00040 0.00161 0.00131
O15 0.00082 -0.00136 0.00205
O16 -0.00185 -0.00176 0.00056
O17 0.02123 -0.00837 -0.01209
O18 -0.00022 0.00005 -0.00004
O19 0.00209 -0.00272 -0.00343
O20 0.00060 -0.00140 -0.00036
O21 -0.00225 -0.00029 -0.00254
O22 0.00161 0.00276 -0.00256
O23 -0.00028 0.00119 -0.00007
O24 0.01176 -0.00850 0.00085
O25 -0.00269 -0.00112 -0.00056
O26 -0.00005 -0.00141 -0.00213
O27 -0.00314 0.00059 -0.00646
O28 -0.00024 0.00089 -0.00174
O29 0.00130 -0.00112 -0.00155
O30 0.00601 0.00885 0.01442
O31 -0.00054 -0.00047 -0.00037
O32 0.00054 -0.00207 -0.00047
O33 0.00356 -0.00072 0.00420
O34 0.00125 -0.00072 -0.00239
O35 -0.00020 -0.00031 0.00015
O36 0.00149 0.00129 -0.00430
K1 -0.00070 0.00063 -0.00235
K2 -0.00066 -0.00108 0.00241
K3 -0.00012 0.00011 0.00083
K4 0.00129 -0.00084 0.00100
Rb1 -0.00240 0.00298 -0.00430
Rb2 0.00204 -0.01462 -0.01702
Rb3 0.00055 -0.00267 -0.00316
Rb4 0.00028 -0.00033 -0.00004
Ta1 -0.00097 0.00351 0.00114
Ta2 0.00397 0.00120 -0.00179
Ta3 0.01033 0.00083 0.01294
Ta4 0.07188 -0.19025 -0.08492
Ta5 0.00046 0.00108 -0.00424
Ta6 -0.00834 0.00704 0.00365
Ta7 0.00195 0.00161 0.00327
Ta8 0.00226 -0.00337 0.00501
Ta9 0.00032 -0.00237 0.00936
Ta10 -0.00164 -0.00111 0.00875
Ta11 -0.00645 0.00474 -0.00755
Ta12 -0.00015 0.00263 0.00234
Au1 0.00011 0.00083 0.00082
Au2 0.00012 0.00040 0.00029
Au3 0.00072 0.00156 0.00097
Au4 -0.00010 -0.00056 0.00000

O12 moved by 0.01500 -0.00001 0.00000; energy -211735.159966
O1 -0.00191 -0.00087 0.00026
O2 0.00274 -0.00364 -0.00285
O3 0.00849 0.00023 0.00510
O4 0.00891 0.00565 -0.00279
O5 -0.01720 0.00377 0.00484
O6 0.00088 0.00065 0.00024
O7 -0.00116 -0.00107 0.00377
O8 -0.00175 0.00237 -0.00187
O9 -0.00049 0.00106 -0.00144
O10 0.02156 0.02383 -0.01075
O11 -0.00093 0.00299 0.00267
O12 -0.20922 0.00290 0.00632
O13 -0.00145 0.00377 -0.00186
O14 -0.00089 0.00149 -0.00005
O15 -0.01132 -0.00201 -0.00653
O16 0.00026 0.00058 -0.00123
O17 0.00263 0.00064 -0.00098
O18 -0.01645 0.00659 0.00207
O19 0.00016 -0.00102 -0.00043
O20 0.01282 -0.00491 -0.00740
O21 0.02162 0.00516 0.02624
O22 -0.00149 -0.00152 0.00094
O23 0.00031 0.00125 0.00050
O24 0.00447 -0.00031 0.00336
O25 0.04660 0.01836 0.00871
O26 -0.00056 0.00249 0.00095
O27 -0.00086 0.00029 -0.00152
O28 -0.01050 -0.00548 0.00248
O29 0.00653 -0.00193 -0.00325
O30 0.00551 -0.00260 0.00209
O31 0.01331 -0.00956 -0.00044
O32 -0.00217 0.00063 -0.00159
O33 0.01988 -0.01096 0.01491
O34 0.02751 0.00937 -0.02242
O35 0.00353 -0.03746 -0.02445
O36 0.00161 -0.00077 -0.00388
K1 0.00096 0.00238 -0.00028
K2 0.00112 -0.00028 0.00043
K3 -0.00187 0.00018 0.00095
K4 -0.00105 0.00226 -0.00033
Rb1 -0.00022 0.00046 -0.00003
Rb2 0.00801 0.00351 0.00032
Rb3 0.00032 -0.00073 0.00018
Rb4 -0.00021 -0.00164 0.00110
Ta1 -0.02226 0.00521 0.00294
Ta2 0.03998 -0.00687 -0.01301
Ta3 0.00092 0.00044 0.00293
Ta4 -0.00769 -0.00516 0.00324
Ta5 0.00565 -0.00023 0.00140
Ta6 -0.00042 0.00241 -0.00315
Ta7 0.03767 -0.02025 0.00284
Ta8 -0.00830 0.00300 -0.00605
Ta9 0.00436 -0.00220 0.00023
Ta10 -0.01587 -0.01292 0.00728
Ta11 -0.01713 -0.00371 -0.01045
Ta12 0.03758 0.02628 0.02077
Au1 0.00074 0.00111 0.00031
Au2 0.00058 0.00016 -0.00005
Au3 0.00167 -0.00682 -0.00219
Au4 0.00444 0.00345 0.00089

O12 moved by -0.01500 0.00001 0.00000; energy -211735.159947
O1 -0.00218 0.00095 -0.00274
O2 -0.00255 0.00325 0.00129
O3 -0.00968 0.00004 -0.00845
O4 -0.00828 -0.00453 0.00176
O5 0.01497 -0.00258 -0.00676
O6 -0.00358 0.00358 0.00021
O7 0.00009 0.00029 -0.00283
O8 0.00162 -0.00270 0.00084
O9 0.00107 0.00043 0.00351
O10 -0.02114 -0.02347 0.00988
O11 0.00072 -0.00489 -0.00073
O12 0.20902 -0.01006 -0.00804
O13 0.00096 0.00039 0.00137
O14 0.00034 0.00130 0.00021
O15 0.01145 -0.00002 0.00645
O16 0.00110 0.00064 0.00060
O17 -0.00083 0.00200 0.00241
O18 0.01616 -0.00654 -0.00073
O19 0.00202 -0.00077 0.00046
O20 -0.01189 0.00378 0.00528
O21 -0.02291 -0.00596 -0.02580
O22 -0.00077 0.00272 -0.00164
O23 -0.00049 0.00089 -0.00056
O24 0.00019 0.00064 -0.00015
O25 -0.05021 -0.01908 -0.00984
O26 0.00016 -0.00388 -0.00185
O27 -0.00107 0.00124 -0.00169
O28 0.00979 0.00599 -0.00242
O29 -0.00679 0.00024 0.00492
O30 -0.00391 0.00110 -0.00120
O31 -0.01397 0.00966 0.00121
O32 -0.00183 0.00206 -0.00034
O33 -0.01791 0.01174 -0.01256
O34 -0.02643 -0.00908 0.02229
O35 -0.00483 0.03792 0.02604
O36 0.00286 0.00258 0.00159
K1 -0.00037 0.00228 0.00056
K2 -0.00076 0.00062 -0.00025
K3 0.00172 -0.00034 -0.00081
K4 0.00096 -0.00204 0.00068
Rb1 0.00122 0.00109 0.00042
Rb2 -0.00782 -0.00482 -0.00158
Rb3 -0.00117 -0.00245 -0.00078
Rb4 -0.00005 -0.00150 -0.00105
Ta1 0.02281 -0.00493 -0.00023
Ta2 -0.03676 0.00656 0.01586
Ta3 -0.00198 0.00015 -0.00652
Ta4 0.00667 0.00763 -0.00948
Ta5 -0.00442 -0.00330 0.00094
Ta6 0.00090 -0.00367 -0.00156
Ta7 -0.03621 0.02098 -0.00141
Ta8 0.01310 -0.00406 0.00696
Ta9 -0.00693 -0.00074 0.00093
Ta10 0.01633 0.00919 -0.00527
Ta11 0.01484 -0.00058 0.01510
Ta12 -0.03712 -0.02437 -0.01668
Au1 0.00001 0.00088 0.00048
Au2 -0.00086 -0.00067 -0.00025
Au3 -0.00042 0.00995 0.00387
Au4 -0.00502 -0.00570 -0.00191

O12 moved by 0.00710 0.01321 0.00000; energy -211735.159990
O1 -0.00274 -0.00026 -0.00194
O2 0.00074 -0.00026 -0.00080
O3 0.00026 -0.00048 -0.00089
O4 0.00081 -0.00185 -0.00026
O5 0.00457 0.05559 0.00418
O6 -0.00325 0.00395 -0.00097
O7 -0.00115 -0.00316 0.00241
O8 0.00281 0.00372 0.00064
O9 -0.00051 0.00127 -0.00163
O10 0.02082 0.02592 -0.01060
O11 -0.00054 0.00437 0.00267
O12 -0.09323 -0.18113 0.00617
O13 0.00071 0.00347 -0.00160
O14 -0.00033 0.00030 0.00005
O15 -0.00778 -0.00307 -0.01239
O16 0.00103 0.00155 -0.00164
O17 0.00316 0.00125 -0.00166
O18 0.00099 -0.00230 0.01944
O19 0.00294 0.00091 -0.00113
O20 0.00525 -0.01164 -0.00162
O21 -0.01106 -0.00122 -0.01556
O22 -0.00018 0.00238 -0.00173
O23 0.00006 -0.00003 -0.00106
O24 0.00311 0.00015 0.00096
O25 0.02650 -0.00085 0.00821
O26 -0.00048 0.00341 0.00128
O27 -0.00188 0.00203 -0.00443
O28 0.00091 0.01229 -0.01562
O29 0.00076 -0.00106 -0.00034
O30 0.00303 -0.00081 0.00068
O31 -0.01522 0.00108 0.00177
O32 -0.00300 0.00164 -0.00145
O33 -0.00169 -0.00251 -0.00053
O34 0.01070 -0.00616 -0.00818
O35 0.00090 0.00833 0.00506
O36 0.00270 0.00271 -0.00141
K1 0.00100 0.00105 0.00137
K2 0.00007 0.00080 0.00088
K3 -0.00001 0.00027 -0.00010
K4 0.00087 -0.00213 0.00009
Rb1 0.00022 0.00066 -0.00026
Rb2 0.00798 0.00558 0.00100
Rb3 0.00025 -0.00204 -0.00134
Rb4 -0.00049 -0.00099 0.00070
Ta1 0.00178 0.01068 -0.00483
Ta2 0.02931 0.03179 -0.02460
Ta3 -0.00038 -0.00235 0.00050
Ta4 -0.00815 -0.00610 0.00496
Ta5 0.00601 0.00101 0.00407
Ta6 0.00024 -0.00104 0.00119
Ta7 0.03578 0.02563 0.02988
Ta8 0.00621 -0.00268 0.00557
Ta9 -0.00861 -0.01312 0.00581
Ta10 -0.00532 -0.00777 0.00542
Ta11 -0.00267 0.00135 0.00216
Ta12 -0.00777 0.05056 0.01077
Au1 -0.00505 -0.00374 -0.00664
Au2 -0.00128 -0.00145 0.00028
Au3 0.00090 -0.00220 -0.00076
Au4 -0.00062 -0.00330 -0.00219

O12 moved by -0.00710 -0.01321 0.00000; energy -211735.160054
O1 -0.00137 0.00034 -0.00052
O2 -0.00058 -0.00007 -0.00071
O3 -0.00143 0.00078 -0.00239
O4 -0.00018 0.00298 -0.00074
O5 -0.00670 -0.05224 -0.00598
O6 0.00051 0.00031 0.00138
O7 0.00000 0.00244 -0.00145
O8 -0.00294 -0.00395 -0.00157
O9 0.00106 0.00022 0.00365
O10 -0.02029 -0.02507 0.00965
O11 0.00036 -0.00631 -0.00078
O12 0.09359 0.17337 -0.00240
O13 -0.00123 0.00073 0.00110
O14 -0.00023 0.00249 0.00008
O15 0.00782 0.00108 0.01203
O16 0.00035 -0.00029 0.00095
O17 -0.00132 0.00138 0.00305
O18 -0.00130 0.00233 -0.01771
O19 -0.00076 -0.00269 0.00116
O20 -0.00440 0.01043 -0.00034
O21 0.00930 0.00023 0.01570
O22 -0.00202 -0.00113 0.00097
O23 -0.00023 0.00214 0.00095
O24 0.00159 0.00017 0.00229
O25 -0.03095 -0.00059 -0.00948
O26 0.00011 -0.00489 -0.00222
O27 -0.00003 -0.00052 0.00125
O28 -0.00150 -0.01193 0.01600
O29 -0.00100 -0.00062 0.00197
O30 -0.00135 -0.00075 0.00027
O31 0.01437 -0.00073 -0.00093
O32 -0.00103 0.00106 -0.00051
O33 0.00410 0.00296 0.00321
O34 -0.00906 0.00668 0.00755
O35 -0.00189 -0.00851 -0.00397
O36 0.00174 -0.00090 -0.00093
K1 -0.00039 0.00360 -0.00106
K2 0.00029 -0.00046 -0.00069
K3 -0.00015 -0.00042 0.00026
K4 -0.00098 0.00240 0.00024
Rb1 0.00080 0.00088 0.00068
Rb2 -0.00810 -0.00704 -0.00240
Rb3 -0.00113 -0.00112 0.00076
Rb4 0.00022 -0.00214 -0.00064
Ta1 -0.00117 -0.01044 0.00737
Ta2 -0.02462 -0.03247 0.02618
Ta3 -0.00064 0.00287 -0.00399
Ta4 0.00696 0.00858 -0.01108
Ta5 -0.00463 -0.00454 -0.00158
Ta6 0.00020 -0.00024 -0.00587
Ta7 -0.03584 -0.02345 -0.03166
Ta8 -0.00134 0.00157 -0.00444
Ta9 0.00607 0.01029 -0.00473
Ta10 0.00570 0.00372 -0.00339
Ta11 0.00024 -0.00570 0.00218
Ta12 0.00832 -0.04997 -0.00705
Au1 0.00567 0.00567 0.00723
Au2 0.00101 0.00094 -0.00056
Au3 0.00029 0.00546 0.00249
Au4 0.00014 0.00108 0.00116

O12 moved by 0.00002 0.00354 0.01458; energy -211735.159959
O1 -0.00071 -0.00112 0.00117
O2 -0.00011 0.00041 -0.00251
O3 -0.00497 -0.00021 -0.00933
O4 -0.00194 -0.00032 -0.00240
O5 0.00560 -0.00027 -0.01793
O6 0.00163 0.00014 0.00318
O7 0.00263 -0.00215 0.00138
O8 -0.00045 -0.00111 -0.00303
O9 0.00352 0.00067 0.00766
O10 -0.02664 -0.03158 0.01538
O11 -0.00022 -0.00108 0.00262
O12 0.00823 -0.05083 -0.20266
O13 -0.00146 0.00157 0.00171
O14 -0.00054 0.00321 0.00351
O15 0.00387 -0.01024 0.02590
O16 -0.00223 -0.00346 0.00625
O17 -0.00297 0.00186 0.00629
O18 0.01354 0.03519 0.05170
O19 0.00148 0.00244 0.00194
O20 -0.02352 0.00688 0.00106
O21 0.01701 0.00500 0.02614
O22 -0.00414 -0.00375 0.00375
O23 0.00002 0.00255 0.00393
O24 0.00089 -0.00004 0.00356
O25 0.00356 0.00134 -0.01511
O26 0.00005 -0.00165 -0.00131
O27 0.00173 0.00010 0.00354
O28 -0.00554 -0.01288 0.00805
O29 0.00010 -0.00105 0.00183
O30 -0.00214 -0.00048 -0.00080
O31 0.00422 -0.00338 -0.01394
O32 0.00097 0.00014 0.00267
O33 -0.00334 -0.00143 -0.01281
O34 -0.01541 -0.00490 0.00613
O35 -0.00120 0.01961 0.01381
O36 0.00347 0.00141 0.00079
K1 -0.00058 0.00387 0.00000
K2 0.00079 0.00070 -0.00306
K3 0.00043 -0.00040 -0.00099
K4 0.00067 -0.00031 0.00230
Rb1 -0.00021 0.00034 -0.00135
Rb2 0.00343 0.00234 0.00360
Rb3 0.00049 -0.00351 -0.00241
Rb4 0.00049 -0.00235 -0.00318
Ta1 0.01025 -0.00547 0.02111
Ta2 0.02477 0.03593 0.02807
Ta3 -0.00043 0.00325 -0.01234
Ta4 0.00947 0.00535 -0.01559
Ta5 -0.00912 -0.00261 -0.01686
Ta6 0.00104 0.00122 -0.01218
Ta7 0.00954 -0.01184 0.04637
Ta8 -0.00421 0.00382 -0.01194
Ta9 0.00192 0.00397 -0.00310
Ta10 0.00632 0.00466 0.00350
Ta11 0.00051 0.00139 0.00607
Ta12 -0.02438 0.01822 0.04610
Au1 0.00049 0.00238 0.00129
Au2 -0.00583 -0.00901 0.00111
Au3 0.00086 0.00247 0.00175
Au4 -0.00176 -0.00496 -0.00037

O12 moved by -0.00002 -0.00354 -0.01458; energy -211735.159992
O1 -0.00341 0.00120 -0.00361
O2 0.00030 -0.00076 0.00100
O3 0.00378 0.00051 0.00600
O4 0.00259 0.00146 0.00142
O5 -0.00784 0.00140 0.01595
O6 -0.00433 0.00410 -0.00274
O7 -0.00380 0.00140 -0.00037
O8 0.00027 0.00082 0.00197
O9 -0.00292 0.00083 -0.00556
O10 0.02700 0.03203 -0.01652
O11 0.00000 -0.00081 -0.00066
O12 -0.00805 0.04391 0.19941
O13 0.00095 0.00262 -0.00224
O14 -0.00002 -0.00041 -0.00336
O15 -0.00369 0.00855 -0.02662
O16 0.00361 0.00473 -0.00695
O17 0.00478 0.00077 -0.00486
O18 -0.01330 -0.03377 -0.04831
O19 0.00076 -0.00411 -0.00192
O20 0.02473 -0.00803 -0.00312
O21 -0.01847 -0.00571 -0.02542
O22 0.00190 0.00494 -0.00446
O23 -0.00017 -0.00044 -0.00399
O24 0.00380 0.00036 -0.00029
O25 -0.00889 -0.00274 0.01353
O26 -0.00041 0.00013 0.00032
O27 -0.00366 0.00142 -0.00675
O28 0.00479 0.01316 -0.00783
O29 -0.00029 -0.00064 -0.00024
O30 0.00377 -0.00105 0.00175
O31 -0.00511 0.00366 0.01459
O32 -0.00501 0.00257 -0.00462
O33 0.00568 0.00190 0.01535
O34 0.01686 0.00530 -0.00679
O35 0.00017 -0.01960 -0.01247
O36 0.00098 0.00040 -0.00315
K1 0.00117 0.00077 0.00027
K2 -0.00041 -0.00034 0.00322
K3 -0.00058 0.00025 0.00116
K4 -0.00077 0.00056 -0.00195
Rb1 0.00122 0.00120 0.00174
Rb2 -0.00301 -0.00339 -0.00471
Rb3 -0.00137 0.00036 0.00182
Rb4 -0.00077 -0.00079 0.00323
Ta1 -0.00976 0.00568 -0.01866
Ta2 -0.02194 -0.03733 -0.02354
Ta3 -0.00063 -0.00277 0.00880
Ta4 -0.01053 -0.00284 0.00928
Ta5 0.01060 -0.00089 0.01938
Ta6 -0.00055 -0.00248 0.00745
Ta7 -0.00659 0.01201 -0.04545
Ta8 0.00889 -0.00485 0.01289
Ta9 -0.00446 -0.00682 0.00433
Ta10 -0.00598 -0.00858 -0.00134
Ta11 -0.00290 -0.00574 -0.00174
Ta12 0.02373 -0.01557 -0.04220
Au1 0.00027 -0.00038 -0.00049
Au2 0.00541 0.00828 -0.00133
Au3 0.00031 0.00087 0.00001
Au4 0.00127 0.00269 -0.00061

O13 moved by 0.01500 -0.00001 0.00000; energy -211735.160020
O1 0.00018 -0.00043 0.00053
O2 0.00047 0.00008 -0.00035
O3 0.02116 0.00549 0.02386
O4 -0.00002 -0.00137 0.00071
O5 -0.00191 0.00075 -0.00135
O6 0.01020 -0.00175 -0.00558
O7 0.00129 -0.00113 -0.00135
O8 -0.01594 0.00706 0.00175
O9 -0.01133 -0.00011 -0.00548
O10 -0.00028 0.00015 -0.00136
O11 -0.00077 -0.00082 0.00084
O12 -0.00022 -0.00050 -0.00160
O13 -0.19995 0.01003 0.00732
O14 -0.00088 0.00488 0.00136
O15 -0.00073 -0.00071 -0.00264
O16 0.02180 0.02435 -0.01037
O17 0.00061 0.00047 0.00429
O18 -0.00167 0.00287 -0.00020
O19 -0.01465 0.00286 0.00609
O20 0.00262 -0.00204 -0.00106
O21 0.00838 -0.00036 0.00722
O22 0.00754 0.00568 -0.00271
O23 0.00254 -0.00206 -0.00212
O24 0.00247 -0.00079 0.00311
O25 -0.00310 -0.00225 -0.00346
O26 0.00413 -0.03712 -0.02580
O27 0.01751 -0.01092 0.01178
O28 0.02783 0.00941 -0.02381
O29 0.01372 -0.01032 0.00021
O30 0.00066 -0.00148 -0.00018
O31 0.00650 -0.00100 -0.00388
O32 0.00286 -0.00061 0.00073
O33 0.00121 -0.00021 0.00132
O34 -0.00921 -0.00544 0.00207
O35 -0.00085 0.00302 0.00197
O36 0.04791 0.01877 0.00809
K1 0.00023 0.00223 0.00124
K2 0.00405 0.00026 -0.00058
K3 -0.00107 0.00207 -0.00041
K4 -0.00181 0.00042 0.00105
Rb1 0.00124 0.00163 0.00073
Rb2 0.00122 -0.00091 -0.00003
Rb3 -0.00110 -0.00192 -0.00039
Rb4 0.00056 -0.00145 -0.00041
Ta1 -0.01030 0.00315 -0.00483
Ta2 0.00232 -0.00111 0.00747
Ta3 0.03700 -0.00791 -0.01356
Ta4 0.00468 0.00283 -0.00304
Ta5 -0.00681 -0.00784 0.00765
Ta6 -0.01621 -0.00196 -0.01488
Ta7 -0.01670 -0.01058 0.00550
Ta8 -0.02001 0.00402 0.00191
Ta9 0.03509 0.02523 0.02075
Ta10 0.03618 -0.02065 0.00038
Ta11 -0.00186 0.00094 0.00159
Ta12 0.00630 -0.00096 0.00122
Au1 0.00093 0.00122 0.00055
Au2 0.00005 -0.00028 -0.00044
Au3 0.00525 0.00617 0.00203
Au4 0.00068 -0.00906 -0.00342

O13 moved by -0.01500 0.00001 0.00000; energy -211735.160016
O1 -0.00428 0.00050 -0.00295
O2 -0.00027 -0.00044 -0.00117
O3 -0.02248 -0.00524 -0.02712
O4 0.00065 0.00250 -0.00172
O5 -0.00022 0.00093 -0.00053
O6 -0.01300 0.00604 0.00617
O7 -0.00241 0.00037 0.00231
O8 0.01592 -0.00704 -0.00232
O9 0.01200 0.00169 0.00745
O10 0.00052 0.00022 0.00043
O11 0.00055 -0.00108 0.00109
O12 0.00219 -0.00398 0.00173
O13 0.20178 -0.00316 -0.00594
O14 0.00033 -0.00210 -0.00122
O15 0.00095 -0.00123 0.00245
O16 -0.02062 -0.02315 0.00969
O17 0.00114 0.00219 -0.00284
O18 0.00148 -0.00248 0.00201
O19 0.01695 -0.00417 -0.00603
O20 -0.00180 0.00097 -0.00092
O21 -0.00980 -0.00047 -0.00668
O22 -0.00980 -0.00448 0.00204
O23 -0.00272 0.00422 0.00208
O24 0.00219 0.00111 0.00017
O25 -0.00192 0.00097 0.00196
O26 -0.00422 0.03535 0.02459
O27 -0.01913 0.01218 -0.01479
O28 -0.02796 -0.00883 0.02344
O29 -0.01406 0.00883 0.00138
O30 0.00095 -0.00005 0.00109
O31 -0.00723 0.00128 0.00456
O32 -0.00683 0.00328 -0.00264
O33 0.00109 0.00071 0.00125
O34 0.01086 0.00580 -0.00261
O35 -0.00013 -0.00297 -0.00069
O36 -0.04480 -0.01752 -0.01075
K1 0.00035 0.00242 -0.00096
K2 -0.00332 0.00039 0.00088
K3 0.00091 -0.00220 0.00057
K4 0.00171 -0.00016 -0.00069
Rb1 -0.00025 -0.00008 -0.00033
Rb2 -0.00062 0.00002 -0.00105
Rb3 0.00024 -0.00125 -0.00021
Rb4 -0.00082 -0.00170 0.00046
Ta1 0.01077 -0.00294 0.00752
Ta2 -0.00063 -0.00143 -0.00205
Ta3 -0.03963 0.00628 0.01247
Ta4 -0.00564 -0.00032 -0.00315
Ta5 0.00811 0.00436 -0.00526
Ta6 0.01663 0.00068 0.00995
Ta7 0.01655 0.01250 -0.00716
Ta8 0.02471 -0.00516 -0.00102
Ta9 -0.03651 -0.03011 -0.02062
Ta10 -0.03733 0.01806 -0.00138
Ta11 -0.00050 -0.00526 0.00282
Ta12 -0.00458 0.00081 0.00177
Au1 -0.00028 0.00064 0.00019
Au2 -0.00043 -0.00035 0.00010
Au3 -0.00402 -0.00291 -0.00029
Au4 -0.00128 0.00694 0.00246

O13 moved by 0.00710 0.01321 0.00000; energy -211735.160107
O1 -0.00123 0.00001 -0.00189
O2 0.00025 -0.00129 -0.00169
O3 -0.01056 -0.00046 -0.01697
O4 0.00123 0.00229 -0.00187
O5 0.00083 0.00267 -0.00215
O6 0.00385 -0.00863 -0.00072
O7 0.00180 -0.00055 -0.00196
O8 0.00173 -0.00154 0.01823
O9 -0.00766 -0.00091 -0.01172
O10 0.00045 0.00107 -0.00181
O11 -0.00013 -0.00219 0.00094
O12 0.00192 -0.00087 -0.00133
O13 -0.08867 -0.16808 0.00194
O14 -0.00035 0.00638 0.00148
O15 -0.00066 -0.00047 -0.00277
O16 0.02103 0.02616 -0.01019
O17 0.00060 -0.00156 0.00285
O18 0.00291 0.00410 0.00227
O19 0.00704 0.05074 0.00635
O20 -0.00145 0.00130 -0.00223
O21 0.00012 -0.00097 0.00126
O22 -0.00055 -0.00165 -0.00023
O23 0.00043 0.00099 0.00004
O24 0.00165 -0.00018 0.00091
O25 -0.00193 0.00124 -0.00110
O26 0.00128 0.00781 0.00423
O27 -0.00386 -0.00183 -0.00337
O28 0.01047 -0.00617 -0.00880
O29 -0.01525 -0.00014 0.00207
O30 -0.00015 -0.00052 -0.00002
O31 0.00073 -0.00010 -0.00095
O32 0.00028 0.00127 -0.00068
O33 0.00015 0.00156 -0.00180
O34 0.00195 0.01254 -0.01656
O35 -0.00079 0.00416 0.00235
O36 0.02954 0.00092 0.00771
K1 -0.00004 0.00282 0.00084
K2 0.00220 0.00214 -0.00038
K3 0.00088 -0.00244 0.00002
K4 0.00002 0.00048 0.00003
Rb1 0.00130 0.00027 -0.00097
Rb2 0.00020 0.00012 0.00040
Rb3 -0.00067 -0.00173 -0.00059
Rb4 0.00055 -0.00288 0.00106
Ta1 0.00390 -0.00183 0.00633
Ta2 0.00089 -0.00378 0.00510
Ta3 0.02428 0.03082 -0.02302
Ta4 0.00498 0.00430 -0.00030
Ta5 -0.00717 -0.00892 0.00916
Ta6 -0.00153 0.00291 -0.00240
Ta7 -0.00614 -0.00520 0.00361
Ta8 0.00391 0.01010 -0.00576
Ta9 -0.00715 0.04827 0.00863
Ta10 0.03678 0.02289 0.03221
Ta11 -0.00111 -0.00248 0.00585
Ta12 -0.00680 -0.01210 0.00716
Au1 -0.00090 -0.00037 0.00082
Au2 -0.00555 -0.00506 -0.00683
Au3 0.00010 -0.00062 -0.00067
Au4 0.00005 -0.00481 -0.00211

O13 moved by -0.00710 -0.01321 0.00000; energy -211735.160035
O1 -0.00290 0.00007 -0.00055
O2 -0.00007 0.00096 0.00021
O3 0.00971 0.00090 0.01402
O4 -0.00064 -0.00122 0.00091
O5 -0.00295 -0.00099 0.00026
O6 -0.00660 0.01302 0.00115
O7 -0.00297 -0.00020 0.00297
O8 -0.00175 0.00157 -0.01919
O9 0.00843 0.00245 0.01398
O10 -0.00022 -0.00074 0.00093
O11 -0.00009 0.00029 0.00102
O12 0.00008 -0.00366 0.00148
O13 0.09012 0.17586 -0.00582
O14 -0.00022 -0.00356 -0.00128
O15 0.00091 -0.00148 0.00264
O16 -0.01997 -0.02544 0.00958
O17 0.00123 0.00416 -0.00142
O18 -0.00310 -0.00381 -0.00057
O19 -0.00487 -0.05415 -0.00646
O20 0.00232 -0.00239 0.00029
O21 -0.00156 0.00012 -0.00079
O22 -0.00170 0.00285 -0.00048
O23 -0.00058 0.00112 -0.00012
O24 0.00304 0.00050 0.00235
O25 -0.00305 -0.00253 -0.00036
O26 -0.00168 -0.00900 -0.00497
O27 0.00182 0.00341 0.00006
O28 -0.01118 0.00652 0.00896
O29 0.01512 -0.00162 -0.00055
O30 0.00180 -0.00102 0.00096
O31 -0.00148 0.00036 0.00168
O32 -0.00434 0.00145 -0.00128
O33 0.00212 -0.00104 0.00435
O34 -0.00043 -0.01204 0.01569
O35 -0.00023 -0.00403 -0.00105
O36 -0.02562 0.00103 -0.01024
K1 0.00064 0.00182 -0.00057
K2 -0.00134 -0.00140 0.00077
K3 -0.00102 0.00227 0.00015
K4 -0.00011 -0.00023 0.00032
Rb1 -0.00027 0.00127 0.00134
Rb2 0.00040 -0.00101 -0.00151
Rb3 -0.00020 -0.00144 -0.00003
Rb4 -0.00084 -0.00026 -0.00103
Ta1 -0.00351 0.00210 -0.00386
Ta2 0.00077 0.00131 0.00023
Ta3 -0.02841 -0.03219 0.02322
Ta4 -0.00610 -0.00179 -0.00605
Ta5 0.00864 0.00543 -0.00689
Ta6 0.00208 -0.00414 -0.00224
Ta7 0.00608 0.00743 -0.00530
Ta8 0.00076 -0.01120 0.00682
Ta9 0.00575 -0.05200 -0.00822
Ta10 -0.03643 -0.02688 -0.03011
Ta11 -0.00121 -0.00182 -0.00147
Ta12 0.00849 0.01183 -0.00410
Au1 0.00156 0.00224 -0.00009
Au2 0.00532 0.00450 0.00668
Au3 0.00103 0.00386 0.00242
Au4 -0.00059 0.00256 0.00111

O13 moved by 0.00002 0.00354 0.01458; energy -211735.160025
O1 -0.00344 -0.00026 0.00065
O2 0.00026 0.00118 0.00299
O3 0.01674 0.00524 0.02333
O4 -0.00267 -0.00377 0.00352
O5 -0.00081 0.00396 0.00097
O6 -0.02435 0.00880 0.00188
O7 -0.00434 0.00014 0.00610
O8 0.01398 0.03447 0.04770
O9 0.00417 -0.00953 0.02797
O10 -0.00297 -0.00410 0.00637
O11 -0.00024 0.00086 0.00453
O12 -0.00018 -0.00275 0.00206
O13 0.00827 -0.04280 -0.19496
O14 -0.00014 0.00136 0.00147
O15 0.00316 -0.00107 0.00634
O16 -0.02538 -0.03066 0.01503
O17 0.00451 -0.00070 0.00178
O18 -0.00040 -0.00081 -0.00128
O19 0.00824 -0.00061 -0.01608
O20 0.00344 -0.00260 0.00190
O21 -0.00524 -0.00055 -0.00732
O22 -0.00321 -0.00014 -0.00238
O23 -0.00050 0.00153 -0.00193
O24 0.00373 -0.00109 0.00399
O25 -0.00127 -0.00007 0.00126
O26 -0.00085 0.01818 0.01261
O27 -0.00554 -0.00058 -0.01559
O28 -0.01662 -0.00476 0.00675
O29 0.00395 -0.00398 -0.01327
O30 0.00393 -0.00205 0.00428
O31 -0.00033 -0.00001 0.00149
O32 -0.00486 0.00160 -0.00223
O33 0.00391 -0.00038 0.00655
O34 -0.00414 -0.01237 0.00749
O35 -0.00025 -0.00069 -0.00006
O36 0.00846 0.00312 -0.01495
K1 0.00096 0.00171 -0.00300
K2 -0.00004 0.00041 0.00369
K3 0.00064 -0.00057 0.00221
K4 0.00041 -0.00020 -0.00091
Rb1 0.00151 -0.00133 -0.00210
Rb2 0.00073 -0.00015 -0.00369
Rb3 -0.00112 -0.00206 -0.00184
Rb4 -0.00094 0.00004 -0.00007
Ta1 -0.00601 0.00420 -0.01070
Ta2 0.00117 0.00185 -0.00791
Ta3 0.02341 0.03721 0.02401
Ta4 -0.01088 0.00067 -0.02197
Ta5 0.01039 0.00229 -0.01085
Ta6 0.00162 0.00314 0.00179
Ta7 0.00614 0.00740 0.00127
Ta8 0.01239 -0.00604 0.02026
Ta9 -0.02245 0.01288 0.04331
Ta10 0.00596 -0.01157 0.04419
Ta11 -0.00062 -0.00008 -0.00755
Ta12 0.00377 0.00501 -0.00238
Au1 -0.00505 -0.00748 0.00130
Au2 -0.00021 0.00107 0.00052
Au3 -0.00090 -0.00214 0.00108
Au4 0.00009 -0.00037 0.00039

O13 moved by -0.00002 -0.00354 -0.01458; energy -211735.159998
O1 -0.00067 0.00033 -0.00312
O2 -0.00009 -0.00151 -0.00452
O3 -0.01790 -0.00508 -0.02687
O4 0.00329 0.00489 -0.00453
O5 -0.00137 -0.00239 -0.00284
O6 0.02130 -0.00450 -0.00135
O7 0.00322 -0.00088 -0.00514
O8 -0.01458 -0.03585 -0.05029
O9 -0.00355 0.01075 -0.02537
O10 0.00320 0.00441 -0.00723
O11 0.00003 -0.00276 -0.00259
O12 0.00217 -0.00178 -0.00188
O13 -0.00702 0.04946 0.19792
O14 -0.00040 0.00144 -0.00134
O15 -0.00296 -0.00089 -0.00656
O16 0.02667 0.03184 -0.01547
O17 -0.00266 0.00333 -0.00039
O18 0.00026 0.00115 0.00312
O19 -0.00594 -0.00064 0.01621
O20 -0.00262 0.00153 -0.00387
O21 0.00382 -0.00030 0.00783
O22 0.00095 0.00132 0.00165
O23 0.00032 0.00060 0.00185
O24 0.00096 0.00141 -0.00075
O25 -0.00373 -0.00122 -0.00269
O26 0.00049 -0.01955 -0.01360
O27 0.00358 0.00214 0.01242
O28 0.01611 0.00523 -0.00657
O29 -0.00405 0.00229 0.01498
O30 -0.00227 0.00051 -0.00334
O31 -0.00047 0.00029 -0.00071
O32 0.00085 0.00110 0.00028
O33 -0.00162 0.00090 -0.00398
O34 0.00582 0.01295 -0.00818
O35 -0.00077 0.00086 0.00141
O36 -0.00370 -0.00120 0.01274
K1 -0.00036 0.00294 0.00328
K2 0.00055 0.00005 -0.00348
K3 -0.00079 0.00041 -0.00206
K4 -0.00051 0.00045 0.00125
Rb1 -0.00049 0.00285 0.00249
Rb2 -0.00015 -0.00075 0.00261
Rb3 0.00025 -0.00111 0.00125
Rb4 0.00067 -0.00318 0.00014
Ta1 0.00659 -0.00401 0.01334
Ta2 0.00052 -0.00428 0.01329
Ta3 -0.02553 -0.03770 -0.02683
Ta4 0.00967 0.00182 0.01561
Ta5 -0.00909 -0.00583 0.01332
Ta6 -0.00113 -0.00436 -0.00643
Ta7 -0.00617 -0.00529 -0.00309
Ta8 -0.00765 0.00498 -0.01912
Ta9 0.02218 -0.01858 -0.04311
Ta10 -0.00851 0.00953 -0.04470
Ta11 -0.00175 -0.00424 0.01198
Ta12 -0.00209 -0.00524 0.00530
Au1 0.00584 0.00958 -0.00063
Au2 -0.00018 -0.00170 -0.00087
Au3 0.00204 0.00542 0.00062
Au4 -0.00062 -0.00195 -0.00144

O14 moved by 0.01500 -0.00001 0.00000; energy -211735.160665
O1 0.00770 -0.00915 -0.00389
O2 0.00181 0.00050 -0.00059
O3 -0.00028 0.00037 -0.00164
O4 0.00455 0.00371 -0.00304
O5 -0.00187 0.00111 -0.00056
O6 -0.00045 0.00249 0.00122
O7 0.01548 -0.01125 -0.01738
O8 0.00018 0.00015 -0.00058
O9 0.00059 0.00206 0.00170
O10 0.00117 0.00139 -0.00102
O11 -0.00095 -0.00008 0.00006
O12 0.00037 -0.00198 -0.00026
O13 -0.00086 0.00234 -0.00018
O14 -0.11454 0.17637 0.04473
O15 -0.01112 0.00664 -0.00291
O16 -0.01392 0.00542 0.00760
O17 0.00343 -0.00449 -0.00083
O18 -0.00095 -0.00022 -0.00061
O19 0.00131 0.00098 -0.00017
O20 0.00144 0.00159 0.00205
O21 -0.00075 -0.00078 -0.00023
O22 -0.00360 -0.00407 0.00216
O23 0.00482 -0.00297 -0.00337
O24 0.00663 0.00019 0.00240
O25 -0.00239 -0.00009 -0.00089
O26 0.00017 -0.00053 -0.00021
O27 0.00221 0.00002 0.00145
O28 -0.00068 -0.00044 0.00013
O29 0.00073 -0.00036 0.00072
O30 0.00306 -0.00527 0.00036
O31 0.00024 0.00016 0.00036
O32 0.01418 -0.01656 0.00586
O33 -0.00098 -0.00021 -0.00280
O34 0.00072 0.00054 -0.00072
O35 -0.00095 -0.00009 0.00062
O36 0.00237 0.00057 -0.00118
K1 0.00035 0.00265 0.00049
K2 0.00229 0.00141 0.00095
K3 -0.00115 -0.00031 -0.00150
K4 -0.00005 0.00066 -0.00006
Rb1 -0.00450 -0.00255 0.00033
Rb2 0.00104 -0.00118 0.00056
Rb3 0.00074 -0.00012 -0.00057
Rb4 -0.00497 -0.00507 -0.00061
Ta1 -0.00436 -0.00202 0.00049
Ta2 0.00164 -0.00502 0.00088
Ta3 0.00195 -0.00135 -0.00326
Ta4 -0.00275 0.00108 -0.00395
Ta5 0.11005 -0.15901 -0.03508
Ta6 -0.01020 0.01313 -0.00600
Ta7 -0.00003 0.00176 0.00017
Ta8 0.00046 0.00540 0.00210
Ta9 -0.00330 -0.00124 -0.00047
Ta10 0.00022 -0.00242 0.00138
Ta11 -0.01129 0.00588 0.01037
Ta12 0.00437 -0.00085 0.00428
Au1 0.00036 0.00088 0.00040
Au2 -0.00016 -0.00022 0.00030
Au3 0.00047 0.00152 0.00103
Au4 -0.00005 -0.00104 -0.00061

O14 moved by -0.01500 0.00001 0.00000; energy -211735.160681
O1 -0.01159 0.00899 0.00138
O2 -0.00162 -0.00084 -0.00091
O3 -0.00090 -0.00007 -0.00169
O4 -0.00388 -0.00255 0.00202
O5 -0.00027 0.00054 -0.00133
O6 -0.00222 0.00170 -0.00077
O7 -0.01660 0.01070 0.01844
O8 -0.00034 -0.00043 -0.00043
O9 -0.00001 -0.00055 0.00039
O10 -0.00093 -0.00102 0.00010
O11 0.00075 -0.00183 0.00188
O12 0.00161 -0.00253 0.00041
O13 0.00035 0.00184 -0.00032
O14 0.11242 -0.17702 -0.04570
O15 0.01125 -0.00868 0.00267
O16 0.01518 -0.00435 -0.00827
O17 -0.00160 0.00712 0.00225
O18 0.00077 0.00055 0.00238
O19 0.00089 -0.00271 0.00019
O20 -0.00063 -0.00262 -0.00399
O21 -0.00069 -0.00007 0.00073
O22 0.00133 0.00522 -0.00284
O23 -0.00494 0.00502 0.00325
O24 -0.00188 0.00016 0.00087
O25 -0.00263 -0.00119 -0.00057
O26 -0.00054 -0.00094 -0.00074
O27 -0.00409 0.00151 -0.00462
O28 0.00000 0.00087 0.00005
O29 -0.00092 -0.00133 0.00088
O30 -0.00140 0.00371 0.00056
O31 -0.00103 0.00012 0.00040
O32 -0.01819 0.01949 -0.00777
O33 0.00326 0.00073 0.00533
O34 0.00090 -0.00011 0.00006
O35 -0.00006 0.00021 0.00069
O36 0.00211 0.00123 -0.00115
K1 0.00025 0.00202 -0.00020
K2 -0.00193 -0.00099 -0.00071
K3 0.00099 0.00015 0.00166
K4 -0.00005 -0.00040 0.00040
Rb1 0.00545 0.00410 0.00007
Rb2 -0.00045 0.00027 -0.00163
Rb3 -0.00147 -0.00315 0.00008
Rb4 0.00482 0.00193 0.00064
Ta1 0.00485 0.00219 0.00213
Ta2 0.00013 0.00248 0.00456
Ta3 -0.00293 0.00195 -0.00034
Ta4 0.00165 0.00143 -0.00230
Ta5 -0.10740 0.15899 0.03837
Ta6 0.01056 -0.01433 0.00110
Ta7 -0.00001 0.00036 -0.00193
Ta8 0.00426 -0.00636 -0.00111
Ta9 0.00074 -0.00164 0.00161
Ta10 0.00013 -0.00151 0.00073
Ta11 0.00879 -0.01026 -0.00581
Ta12 -0.00266 0.00063 -0.00126
Au1 0.00035 0.00108 0.00032
Au2 -0.00017 -0.00037 -0.00055
Au3 0.00073 0.00176 0.00071
Au4 -0.00049 -0.00121 -0.00040

O14 moved by 0.00710 0.01321 0.00000; energy -211735.159609
O1 -0.01756 0.01433 0.00307
O2 0.00028 -0.00133 -0.00278
O3 -0.00024 0.00011 -0.00125
O4 -0.00241 -0.00184 0.00119
O5 -0.00172 0.00184 0.00111
O6 -0.00252 0.00788 0.00041
O7 -0.00864 -0.01570 0.00857
O8 -0.00010 0.00049 -0.00067
O9 0.00435 0.00309 0.00435
O10 0.00361 0.00403 -0.00211
O11 0.00008 0.01056 -0.00234
O12 0.00079 -0.00327 0.00183
O13 0.00253 0.00552 -0.00108
O14 0.10586 -0.34925 -0.07804
O15 0.01333 0.00709 0.02277
O16 0.01632 0.03182 -0.01556
O17 -0.00273 0.00955 0.00095
O18 -0.00024 -0.00068 0.00344
O19 0.00286 -0.00088 -0.00226
O20 0.00184 -0.00388 -0.00110
O21 -0.00134 -0.00002 0.00098
O22 -0.00079 0.00402 -0.00216
O23 -0.00160 0.00219 0.00184
O24 -0.00058 0.00216 0.00197
O25 -0.00179 -0.00164 0.00099
O26 -0.00009 -0.00055 -0.00057
O27 -0.00326 0.00204 -0.00395
O28 -0.00004 0.00151 0.00070
O29 0.00042 0.00009 0.00110
O30 -0.00228 0.00214 -0.00001
O31 -0.00098 -0.00010 0.00080
O32 -0.01767 -0.00274 -0.01483
O33 0.00173 0.00015 0.00379
O34 0.00088 -0.00013 0.00053
O35 -0.00056 -0.00012 0.00112
O36 0.00229 0.00218 -0.00229
K1 -0.00042 0.00008 -0.00035
K2 0.00097 0.00438 0.00285
K3 -0.00104 0.00134 -0.00064
K4 0.00018 -0.00029 0.00043
Rb1 -0.00647 0.00058 0.00143
Rb2 -0.00052 0.00034 0.00205
Rb3 0.00369 -0.00203 0.00166
Rb4 -0.00142 0.00109 0.00003
Ta1 0.00040 0.00367 0.00103
Ta2 -0.00935 -0.00017 -0.00823
Ta3 -0.01426 -0.01724 0.00568
Ta4 0.00031 -0.01310 -0.00230
Ta5 -0.08547 0.31510 0.07118
Ta6 0.01200 -0.01341 0.00375
Ta7 0.00096 0.00117 -0.00423
Ta8 0.00433 -0.00560 0.00118
Ta9 -0.00155 -0.00461 0.00186
Ta10 -0.00109 -0.00346 0.00015
Ta11 0.00777 -0.00181 -0.00613
Ta12 0.00022 0.00164 -0.00286
Au1 0.00017 0.00054 0.00026
Au2 0.00025 0.00064 0.00018
Au3 0.00056 0.00145 0.00070
Au4 -0.00023 -0.00098 -0.00015

O14 moved by -0.00710 -0.01321 0.00000; energy -211735.159607
O1 0.01346 -0.01417 -0.00549
O2 -0.00011 0.00098 0.00126
O3 -0.00095 0.00018 -0.00210
O4 0.00303 0.00297 -0.00219
O5 -0.00042 -0.00019 -0.00300
O6 -0.00019 -0.00364 0.00003
O7 0.00762 0.01470 -0.00760
O8 -0.00007 -0.00078 -0.00035
O9 -0.00376 -0.00161 -0.00225
O10 -0.00339 -0.00371 0.00121
O11 -0.00029 -0.01256 0.00434
O12 0.00120 -0.00125 -0.00169
O13 -0.00305 -0.00135 0.00055
O14 -0.09781 0.34044 0.07463
O15 -0.01313 -0.00900 -0.02287
O16 -0.01494 -0.03017 0.01478
O17 0.00459 -0.00696 0.00047
O18 0.00008 0.00103 -0.00166
O19 -0.00066 -0.00089 0.00227
O20 -0.00104 0.00281 -0.00090
O21 -0.00010 -0.00083 -0.00048
O22 -0.00146 -0.00283 0.00146
O23 0.00141 -0.00005 -0.00189
O24 0.00527 -0.00185 0.00129
O25 -0.00322 0.00035 -0.00246
O26 -0.00028 -0.00094 -0.00039
O27 0.00134 -0.00053 0.00076
O28 -0.00063 -0.00108 -0.00053
O29 -0.00062 -0.00178 0.00050
O30 0.00394 -0.00370 0.00095
O31 0.00019 0.00038 -0.00006
O32 0.01372 0.00524 0.01276
O33 0.00055 0.00036 -0.00124
O34 0.00074 0.00056 -0.00120
O35 -0.00046 0.00024 0.00019
O36 0.00217 -0.00037 -0.00005
K1 0.00102 0.00458 0.00064
K2 -0.00051 -0.00430 -0.00302
K3 0.00089 -0.00151 0.00080
K4 -0.00027 0.00054 -0.00008
Rb1 0.00745 0.00091 -0.00104
Rb2 0.00111 -0.00126 -0.00312
Rb3 -0.00454 -0.00118 -0.00226
Rb4 0.00129 -0.00416 0.00002
Ta1 0.00015 -0.00348 0.00163
Ta2 0.01107 -0.00228 0.01367
Ta3 0.01318 0.01778 -0.00920
Ta4 -0.00143 0.01569 -0.00398
Ta5 0.07791 -0.30674 -0.06482
Ta6 -0.01158 0.01222 -0.00850
Ta7 -0.00102 0.00094 0.00250
Ta8 0.00043 0.00454 -0.00022
Ta9 -0.00099 0.00177 -0.00069
Ta10 0.00146 -0.00047 0.00199
Ta11 -0.01015 -0.00249 0.01057
Ta12 0.00146 -0.00187 0.00587
Au1 0.00054 0.00142 0.00046
Au2 -0.00058 -0.00123 -0.00045
Au3 0.00063 0.00183 0.00104
Au4 -0.00031 -0.00127 -0.00087

O14 moved by 0.00002 0.00354 0.01458; energy -211735.160368
O1 -0.01154 0.00875 -0.00057
O2 0.00033 -0.00041 -0.00080
O3 0.00083 0.00007 0.00101
O4 -0.00252 -0.00173 0.00168
O5 -0.00196 0.00262 0.00239
O6 -0.00153 0.00314 -0.00037
O7 -0.02064 0.00929 0.01379
O8 -0.00007 -0.00010 0.00042
O9 -0.00030 0.00109 -0.00086
O10 0.00257 0.00240 -0.00129
O11 -0.00083 -0.00089 -0.00033
O12 0.00089 -0.00250 0.00400
O13 0.00180 0.00382 0.00072
O14 0.08626 -0.22305 -0.10476
O15 0.01192 0.01333 0.01910
O16 0.01204 0.00039 -0.01309
O17 0.00001 0.00552 -0.00249
O18 0.00030 0.00078 0.00547
O19 0.00117 -0.00222 -0.00089
O20 0.00254 -0.00229 -0.00018
O21 -0.00097 0.00013 0.00195
O22 -0.00006 0.00378 -0.00256
O23 -0.00236 0.00254 0.00036
O24 -0.00005 0.00132 -0.00077
O25 -0.00180 -0.00094 0.00222
O26 -0.00048 -0.00055 -0.00006
O27 -0.00341 0.00155 -0.00446
O28 -0.00066 0.00092 0.00164
O29 0.00015 -0.00014 0.00156
O30 -0.00177 0.00262 -0.00006
O31 -0.00174 0.00047 0.00263
O32 -0.00781 -0.00837 -0.01541
O33 0.00339 0.00046 0.00622
O34 0.00076 -0.00030 0.00143
O35 -0.00062 0.00070 0.00228
O36 0.00233 0.00138 -0.00139
K1 -0.00015 0.00110 0.00022
K2 -0.00071 0.00761 0.00992
K3 -0.00160 0.00102 -0.00086
K4 -0.00002 -0.00003 -0.00055
Rb1 -0.00051 0.00191 0.00312
Rb2 0.00116 0.00089 -0.00304
Rb3 0.00192 -0.00330 0.00399
Rb4 0.00085 0.00031 0.00255
Ta1 0.00048 0.00287 -0.00297
Ta2 -0.00935 -0.00179 -0.01139
Ta3 -0.00398 -0.00254 0.00273
Ta4 -0.00016 -0.00179 0.00214
Ta5 -0.07011 0.19713 0.09097
Ta6 0.00576 -0.00741 0.00701
Ta7 0.00163 -0.00033 -0.00783
Ta8 0.00332 -0.00418 0.00059
Ta9 0.00004 -0.00355 -0.00003
Ta10 -0.00159 -0.00269 -0.00290
Ta11 0.00766 -0.00967 -0.00410
Ta12 -0.00097 0.00067 -0.00725
Au1 0.00009 0.00037 -0.00007
Au2 0.00002 -0.00032 -0.00062
Au3 0.00043 0.00112 0.00042
Au4 -0.00040 -0.00097 -0.00058

O14 moved by -0.00002 -0.00354 -0.01458; energy -211735.160349
O1 0.00764 -0.00886 -0.00189
O2 -0.00015 0.00006 -0.00073
O3 -0.00202 0.00023 -0.00437
O4 0.00318 0.00288 -0.00272
O5 -0.00018 -0.00097 -0.00429
O6 -0.00115 0.00106 0.00083
O7 0.01939 -0.00987 -0.01286
O8 -0.00009 -0.00018 -0.00143
O9 0.00089 0.00040 0.00295
O10 -0.00230 -0.00203 0.00036
O11 0.00062 -0.00100 0.00226
O12 0.00110 -0.00201 -0.00387
O13 -0.00235 0.00034 -0.00122
O14 -0.08456 0.22176 0.10731
O15 -0.01171 -0.01502 -0.01923
O16 -0.01073 0.00061 0.01257
O17 0.00183 -0.00291 0.00394
O18 -0.00047 -0.00045 -0.00374
O19 0.00101 0.00048 0.00094
O20 -0.00173 0.00123 -0.00182
O21 -0.00043 -0.00099 -0.00142
O22 -0.00219 -0.00262 0.00188
O23 0.00220 -0.00041 -0.00041
O24 0.00474 -0.00100 0.00402
O25 -0.00321 -0.00035 -0.00370
O26 0.00010 -0.00093 -0.00089
O27 0.00152 -0.00004 0.00131
O28 -0.00002 -0.00051 -0.00148
O29 -0.00036 -0.00156 0.00006
O30 0.00343 -0.00416 0.00096
O31 0.00097 -0.00020 -0.00190
O32 0.00377 0.01094 0.01349
O33 -0.00114 0.00006 -0.00373
O34 0.00084 0.00072 -0.00210
O35 -0.00039 -0.00058 -0.00099
O36 0.00214 0.00043 -0.00092
K1 0.00076 0.00356 0.00008
K2 0.00122 -0.00810 -0.01049
K3 0.00148 -0.00119 0.00102
K4 -0.00008 0.00029 0.00091
Rb1 0.00148 -0.00040 -0.00274
Rb2 -0.00056 -0.00179 0.00196
Rb3 -0.00272 0.00007 -0.00456
Rb4 -0.00109 -0.00345 -0.00252
Ta1 0.00002 -0.00269 0.00565
Ta2 0.01101 -0.00070 0.01683
Ta3 0.00303 0.00319 -0.00641
Ta4 -0.00093 0.00429 -0.00838
Ta5 0.06906 -0.19554 -0.09037
Ta6 -0.00540 0.00621 -0.01191
Ta7 -0.00172 0.00248 0.00613
Ta8 0.00139 0.00317 0.00031
Ta9 -0.00258 0.00072 0.00117
Ta10 0.00198 -0.00123 0.00503
Ta11 -0.01012 0.00530 0.00869
Ta12 0.00270 -0.00090 0.01034
Au1 0.00062 0.00158 0.00080
Au2 -0.00037 -0.00029 0.00038
Au3 0.00076 0.00216 0.00133
Au4 -0.00015 -0.00129 -0.00044

O15 moved by 0.01500 -0.00001 0.00000; energy -211735.159454
O1 0.01830 -0.01053 0.00346
O2 0.00295 -0.00478 -0.00432
O3 0.00458 0.00008 0.00440
O4 0.01327 0.00892 -0.00753
O5 -0.01625 0.00944 0.00801
O6 -0.00064 0.00084 0.00175
O7 0.04951 0.00278 -0.00772
O8 0.00085 0.00052 0.00086
O9 -0.00302 0.00112 -0.00599
O10 0.04435 0.03789 -0.00810
O11 0.00035 0.00330 -0.00079
O12 -0.01043 -0.00497 0.00448
O13 -0.00109 0.00165 0.00300
O14 -0.01130 0.02227 0.00716
O15 -0.27686 -0.03195 -0.23011
O16 -0.01587 -0.01396 0.01518
O17 0.00901 -0.00227 -0.00531
O18 -0.00204 0.00109 0.00322
O19 -0.00016 0.00030 0.00211
O20 0.03223 -0.03309 0.00704
O21 0.00192 -0.00164 0.00726
O22 -0.00392 -0.00512 0.00372
O23 0.00000 0.00034 0.00051
O24 0.01088 -0.00240 -0.00016
O25 0.01602 -0.01308 0.02817
O26 -0.00025 0.00247 0.00205
O27 0.00584 -0.00076 0.00624
O28 -0.00363 -0.00349 0.00310
O29 -0.00092 -0.00042 0.00355
O30 0.01083 -0.00645 -0.00049
O31 -0.00154 -0.00253 0.00323
O32 0.02818 -0.01377 0.01527
O33 -0.00220 -0.00110 -0.01006
O34 -0.00051 -0.00040 0.00033
O35 -0.00181 0.00057 0.00185
O36 0.00212 0.00035 0.00119
K1 0.00431 0.00361 0.00301
K2 0.00074 -0.00120 -0.00217
K3 -0.00118 -0.00075 -0.00230
K4 -0.00021 0.00082 0.00039
Rb1 -0.00198 -0.00166 0.00050
Rb2 -0.00018 -0.00313 0.00263
Rb3 0.00182 -0.00006 0.00215
Rb4 0.00024 -0.00077 0.00396
Ta1 -0.02178 0.00719 -0.00522
Ta2 0.13615 0.01134 0.13363
Ta3 0.01156 0.00858 -0.00654
Ta4 -0.02484 -0.01413 0.01934
Ta5 0.02371 0.01401 0.01470
Ta6 -0.01606 0.01693 -0.01095
Ta7 0.00808 0.00872 -0.01376
Ta8 0.00213 0.00413 -0.00728
Ta9 -0.00233 -0.00131 -0.00771
Ta10 -0.00133 -0.00207 -0.00496
Ta11 -0.03065 0.01590 0.02496
Ta12 0.01527 0.00003 0.00332
Au1 -0.00024 -0.00110 -0.00102
Au2 -0.00032 -0.00133 -0.00094
Au3 -0.00132 -0.00353 -0.00114
Au4 -0.00037 -0.00143 -0.00118

O15 moved by -0.01500 0.00001 0.00000; energy -211735.159469
O1 -0.02263 0.01080 -0.00604
O2 -0.00276 0.00438 0.00277
O3 -0.00575 0.00022 -0.00770
O4 -0.01274 -0.00786 0.00660
O5 0.01398 -0.00783 -0.01013
O6 -0.00206 0.00338 -0.00129
O7 -0.05188 -0.00387 0.00883
O8 -0.00102 -0.00082 -0.00188
O9 0.00356 0.00035 0.00808
O10 -0.04357 -0.03705 0.00730
O11 -0.00059 -0.00517 0.00273
O12 0.01233 0.00050 -0.00465
O13 0.00059 0.00253 -0.00352
O14 0.01107 -0.01978 -0.00694
O15 0.27335 0.03115 0.22284
O16 0.01737 0.01528 -0.01576
O17 -0.00719 0.00492 0.00671
O18 0.00187 -0.00076 -0.00147
O19 0.00236 -0.00206 -0.00209
O20 -0.03117 0.03164 -0.00891
O21 -0.00337 0.00078 -0.00677
O22 0.00171 0.00636 -0.00446
O23 -0.00017 0.00179 -0.00058
O24 -0.00626 0.00276 0.00337
O25 -0.02076 0.01169 -0.02945
O26 -0.00013 -0.00395 -0.00300
O27 -0.00779 0.00227 -0.00948
O28 0.00296 0.00395 -0.00294
O29 0.00072 -0.00128 -0.00195
O30 -0.00920 0.00496 0.00143
O31 0.00071 0.00281 -0.00245
O32 -0.03239 0.01645 -0.01725
O33 0.00456 0.00162 0.01276
O34 0.00214 0.00085 -0.00100
O35 0.00081 -0.00046 -0.00055
O36 0.00235 0.00146 -0.00353
K1 -0.00374 0.00111 -0.00273
K2 -0.00038 0.00156 0.00236
K3 0.00103 0.00060 0.00247
K4 0.00011 -0.00057 -0.00005
Rb1 0.00301 0.00323 -0.00010
Rb2 0.00074 0.00221 -0.00372
Rb3 -0.00269 -0.00314 -0.00276
Rb4 -0.00039 -0.00241 -0.00399
Ta1 0.02237 -0.00693 0.00782
Ta2 -0.12865 -0.01356 -0.11764
Ta3 -0.01262 -0.00803 0.00295
Ta4 0.02378 0.01654 -0.02547
Ta5 -0.02409 -0.01830 -0.01584
Ta6 0.01653 -0.01820 0.00631
Ta7 -0.00804 -0.00662 0.01208
Ta8 0.00259 -0.00520 0.00826
Ta9 -0.00019 -0.00157 0.00890
Ta10 0.00167 -0.00186 0.00708
Ta11 0.02837 -0.02049 -0.02073
Ta12 -0.01375 -0.00020 -0.00024
Au1 0.00095 0.00308 0.00175
Au2 0.00000 0.00075 0.00066
Au3 0.00251 0.00680 0.00286
Au4 -0.00018 -0.00083 0.00017

O15 moved by 0.00710 0.01321 0.00000; energy -211735.160331
O1 -0.00234 -0.00611 -0.00400
O2 0.00047 0.00080 -0.00115
O3 0.00084 -0.00011 -0.00073
O4 0.00618 0.00341 -0.00462
O5 -0.00792 0.00637 0.01489
O6 -0.00134 0.00217 -0.00055
O7 0.04089 -0.00297 -0.00589
O8 0.00060 0.00085 0.00027
O9 -0.00097 0.00068 -0.00359
O10 0.03860 0.02121 0.00232
O11 0.00108 0.00295 0.00003
O12 -0.00524 -0.00512 -0.00596
O13 -0.00042 0.00227 0.00110
O14 0.00115 0.01563 0.01497
O15 -0.15734 -0.09505 -0.13566
O16 -0.00945 -0.01132 0.00135
O17 0.00664 -0.00080 -0.00378
O18 -0.00104 -0.00107 0.00210
O19 0.00096 -0.00052 0.00093
O20 -0.00140 -0.01234 -0.00816
O21 0.00010 -0.00137 0.00337
O22 -0.00311 -0.00289 0.00162
O23 -0.00049 0.00144 0.00076
O24 0.00700 -0.00318 0.00012
O25 0.00921 -0.00717 0.01765
O26 -0.00019 0.00144 0.00116
O27 0.00319 -0.00104 0.00286
O28 -0.00178 -0.00148 0.00143
O29 -0.00054 -0.00035 0.00226
O30 0.00824 -0.00500 0.00017
O31 -0.00092 -0.00129 0.00082
O32 0.02712 -0.01391 0.01392
O33 -0.00271 -0.00182 -0.00474
O34 -0.00020 -0.00112 0.00038
O35 -0.00156 0.00001 0.00150
O36 0.00194 0.00095 -0.00038
K1 0.00250 0.00827 0.00175
K2 0.00058 -0.00116 -0.00168
K3 -0.00091 -0.00062 -0.00188
K4 0.00007 0.00010 0.00016
Rb1 -0.00163 -0.00199 0.00046
Rb2 -0.00129 -0.00345 0.00239
Rb3 0.00189 -0.00343 0.00065
Rb4 0.00086 0.00026 0.00120
Ta1 -0.00690 0.00208 0.00267
Ta2 0.05878 0.03584 0.05198
Ta3 0.00450 0.00395 -0.00137
Ta4 -0.01988 -0.01050 0.01259
Ta5 0.01447 0.04764 0.02688
Ta6 -0.00829 0.01625 -0.00150
Ta7 0.00620 0.00649 -0.00537
Ta8 0.00367 0.00081 -0.00303
Ta9 -0.00285 -0.00187 -0.00449
Ta10 0.00004 -0.00258 -0.00142
Ta11 -0.01611 0.01855 0.01567
Ta12 0.01011 0.00638 -0.00014
Au1 -0.00049 -0.00170 -0.00068
Au2 -0.00015 -0.00070 -0.00069
Au3 -0.00018 -0.00144 0.00007
Au4 -0.00028 -0.00131 -0.00097

O15 moved by -0.00710 -0.01321 0.00000; energy -211735.160350
O1 -0.00171 0.00619 0.00158
O2 -0.00032 -0.00109 -0.00033
O3 -0.00206 0.00040 -0.00265
O4 -0.00567 -0.00237 0.00369
O5 0.00584 -0.00480 -0.01677
O6 -0.00135 0.00206 0.00097
O7 -0.04303 0.00227 0.00698
O8 -0.00077 -0.00114 -0.00129
O9 0.00155 0.00082 0.00570
O10 -0.03782 -0.02083 -0.00288
O11 -0.00129 -0.00485 0.00192
O12 0.00729 0.00068 0.00597
O13 -0.00008 0.00192 -0.00164
O14 -0.00176 -0.01312 -0.01525
O15 0.15881 0.09348 0.13675
O16 0.01090 0.01261 -0.00202
O17 -0.00482 0.00344 0.00521
O18 0.00088 0.00139 -0.00035
O19 0.00125 -0.00124 -0.00092
O20 0.00195 0.01152 0.00606
O21 -0.00156 0.00053 -0.00293
O22 0.00089 0.00412 -0.00236
O23 0.00032 0.00069 -0.00084
O24 -0.00238 0.00354 0.00311
O25 -0.01422 0.00601 -0.01920
O26 -0.00019 -0.00294 -0.00213
O27 -0.00514 0.00257 -0.00610
O28 0.00114 0.00195 -0.00128
O29 0.00034 -0.00135 -0.00067
O30 -0.00660 0.00351 0.00077
O31 0.00013 0.00160 -0.00008
O32 -0.03144 0.01657 -0.01597
O33 0.00508 0.00234 0.00738
O34 0.00183 0.00156 -0.00105
O35 0.00055 0.00010 -0.00020
O36 0.00253 0.00087 -0.00197
K1 -0.00198 -0.00295 -0.00148
K2 -0.00022 0.00153 0.00187
K3 0.00076 0.00046 0.00205
K4 -0.00017 0.00015 0.00019
Rb1 0.00266 0.00355 -0.00006
Rb2 0.00188 0.00257 -0.00351
Rb3 -0.00279 0.00026 -0.00126
Rb4 -0.00112 -0.00340 -0.00118
Ta1 0.00763 -0.00194 0.00001
Ta2 -0.05673 -0.03947 -0.04544
Ta3 -0.00560 -0.00344 -0.00213
Ta4 0.01881 0.01298 -0.01884
Ta5 -0.01391 -0.05098 -0.02661
Ta6 0.00879 -0.01759 -0.00318
Ta7 -0.00628 -0.00444 0.00375
Ta8 0.00108 -0.00190 0.00406
Ta9 0.00030 -0.00100 0.00571
Ta10 0.00033 -0.00136 0.00358
Ta11 0.01387 -0.02310 -0.01143
Ta12 -0.00855 -0.00655 0.00320
Au1 0.00119 0.00367 0.00142
Au2 -0.00018 0.00012 0.00042
Au3 0.00139 0.00475 0.00168
Au4 -0.00026 -0.00094 -0.00004

O15 moved by 0.00002 0.00354 0.01458; energy -211735.158968
O1 0.00897 -0.00754 -0.00681
O2 0.00239 -0.00377 -0.00451
O3 0.00371 -0.00022 0.00323
O4 0.01043 0.00685 -0.00685
O5 -0.01173 0.01958 0.02601
O6 0.00152 -0.00245 0.00196
O7 0.02801 -0.00403 -0.01950
O8 0.00100 0.00114 0.00237
O9 -0.00652 -0.00074 -0.00987
O10 0.03660 0.03501 -0.02708
O11 0.00092 0.00266 -0.00195
O12 -0.00558 -0.01283 0.02663
O13 -0.00266 0.00056 0.00652
O14 -0.00114 0.02882 0.01577
O15 -0.23127 -0.05299 -0.33808
O16 -0.01854 -0.03246 0.04990
O17 0.00850 -0.00223 -0.00640
O18 -0.00048 0.00117 0.00737
O19 -0.00199 0.00101 0.00566
O20 0.01659 -0.02546 -0.01237
O21 0.00544 -0.00138 0.01242
O22 -0.00339 -0.00560 0.00375
O23 -0.00048 0.00255 0.00216
O24 0.00710 -0.00190 -0.00389
O25 0.01694 -0.01483 0.03372
O26 -0.00046 0.00345 0.00327
O27 0.00654 -0.00214 0.00756
O28 -0.00511 -0.00613 0.00520
O29 -0.00180 -0.00045 0.00539
O30 0.00717 -0.00413 -0.00245
O31 0.00032 -0.00316 0.00135
O32 0.04127 -0.02353 0.02503
O33 -0.00809 -0.00070 -0.00715
O34 -0.00382 -0.00425 0.00350
O35 -0.00304 0.00377 0.00480
O36 0.00255 -0.00071 0.00459
K1 0.00260 0.00456 0.00609
K2 0.00097 -0.00173 -0.00353
K3 -0.00120 -0.00110 -0.00363
K4 0.00016 0.00020 0.00025
Rb1 -0.00204 -0.00170 0.00149
Rb2 0.00087 -0.00069 0.00259
Rb3 0.00227 -0.00225 0.00296
Rb4 0.00474 -0.00234 0.00082
Ta1 -0.01818 0.00769 0.00022
Ta2 0.12051 0.01583 0.18098
Ta3 0.02342 0.02429 -0.01645
Ta4 -0.01886 -0.01151 0.02338
Ta5 -0.00193 0.03980 0.04526
Ta6 -0.01735 0.02326 -0.00353
Ta7 0.00159 0.01277 -0.02173
Ta8 0.00002 0.00505 -0.01261
Ta9 -0.00077 -0.00004 -0.01333
Ta10 0.00156 -0.00007 -0.00956
Ta11 -0.01599 0.01034 0.02882
Ta12 0.02261 -0.00046 -0.01301
Au1 -0.00142 -0.00489 -0.00174
Au2 -0.00105 -0.00302 -0.00172
Au3 -0.00163 -0.00439 -0.00132
Au4 -0.00080 -0.00256 -0.00197

O15 moved by -0.00002 -0.00354 -0.01458; energy -211735.159000
O1 -0.01296 0.00765 0.00457
O2 -0.00221 0.00340 0.00297
O3 -0.00496 0.00051 -0.00669
O4 -0.00989 -0.00579 0.00588
O5 0.00960 -0.01771 -0.02767
O6 -0.00425 0.00674 -0.00147
O7 -0.02920 0.00336 0.02090
O8 -0.00117 -0.00141 -0.00341
O9 0.00721 0.00223 0.01215
O10 -0.03662 -0.03468 0.02568
O11 -0.00115 -0.00457 0.00393
O12 0.00753 0.00818 -0.02645
O13 0.00217 0.00365 -0.00710
O14 0.00068 -0.02688 -0.01594
O15 0.22489 0.05362 0.33271
O16 0.02028 0.03447 -0.05164
O17 -0.00674 0.00489 0.00789
O18 0.00029 -0.00084 -0.00564
O19 0.00422 -0.00278 -0.00567
O20 -0.01630 0.02450 0.00984
O21 -0.00689 0.00053 -0.01194
O22 0.00115 0.00685 -0.00446
O23 0.00031 -0.00041 -0.00221
O24 -0.00245 0.00223 0.00721
O25 -0.02174 0.01342 -0.03472
O26 0.00009 -0.00494 -0.00424
O27 -0.00850 0.00370 -0.01078
O28 0.00445 0.00659 -0.00506
O29 0.00161 -0.00125 -0.00381
O30 -0.00557 0.00261 0.00341
O31 -0.00107 0.00343 -0.00067
O32 -0.04603 0.02660 -0.02761
O33 0.01042 0.00123 0.00966
O34 0.00545 0.00471 -0.00419
O35 0.00204 -0.00368 -0.00353
O36 0.00191 0.00256 -0.00699
K1 -0.00201 0.00023 -0.00585
K2 -0.00061 0.00212 0.00373
K3 0.00107 0.00095 0.00382
K4 -0.00027 0.00005 0.00012
Rb1 0.00309 0.00327 -0.00112
Rb2 -0.00032 -0.00026 -0.00365
Rb3 -0.00316 -0.00095 -0.00362
Rb4 -0.00495 -0.00086 -0.00094
Ta1 0.01885 -0.00747 0.00265
Ta2 -0.10619 -0.01878 -0.16328
Ta3 -0.02480 -0.02405 0.01286
Ta4 0.01793 0.01413 -0.02985
Ta5 -0.00194 -0.04554 -0.04812
Ta6 0.01796 -0.02479 -0.00139
Ta7 -0.00161 -0.01064 0.02009
Ta8 0.00472 -0.00615 0.01360
Ta9 -0.00177 -0.00284 0.01457
Ta10 -0.00119 -0.00390 0.01179
Ta11 0.01359 -0.01474 -0.02455
Ta12 -0.02093 0.00027 0.01624
Au1 0.00211 0.00682 0.00248
Au2 0.00072 0.00245 0.00146
Au3 0.00282 0.00764 0.00306
Au4 0.00026 0.00032 0.00098

O16 moved by 0.01500 -0.00001 0.00000; energy -211735.159645
O1 0.01232 -0.00604 -0.00807
O2 0.00010 0.00007 -0.00148
O3 -0.00422 0.00023 -0.00799
O4 0.00691 0.00507 -0.00522
O5 -0.00128 -0.00083 -0.00280
O6 -0.02537 0.02099 0.00532
O7 0.03137 -0.00464 -0.02978
O8 -0.00100 -0.00100 -0.00488
O9 0.04471 0.01907 0.03389
O10 -0.00333 -0.00448 0.00496
O11 0.00113 0.00242 0.00276
O12 0.00057 -0.00164 -0.00308
O13 0.02104 0.01395 -0.02998
O14 -0.01465 0.02682 0.00549
O15 -0.01649 -0.00352 -0.01953
O16 -0.25169 -0.20047 0.12357
O17 0.01199 -0.00216 -0.00149
O18 -0.00129 0.00006 -0.00059
O19 0.02069 -0.00671 -0.02402
O20 -0.00128 0.00037 -0.00140
O21 -0.00257 -0.00085 -0.00130
O22 -0.00602 -0.01080 0.00479
O23 -0.00210 0.00166 0.00066
O24 0.01113 -0.00268 0.00125
O25 -0.00326 -0.00046 -0.00358
O26 0.00161 -0.00372 -0.00310
O27 0.00944 -0.00120 0.00725
O28 0.00446 0.00431 -0.00324
O29 -0.00138 0.00113 -0.00036
O30 0.00875 -0.00744 0.00181
O31 0.00107 -0.00017 -0.00185
O32 0.04152 -0.00218 0.00456
O33 -0.00197 -0.00042 -0.00586
O34 0.00303 0.00442 -0.00374
O35 -0.00085 -0.00086 0.00025
O36 -0.00626 0.00050 -0.00743
K1 0.00296 0.00414 -0.00040
K2 -0.00046 -0.00273 -0.00244
K3 -0.00192 -0.00118 -0.00243
K4 -0.00040 0.00045 0.00099
Rb1 -0.00240 -0.00369 -0.00108
Rb2 0.00011 -0.00207 0.00187
Rb3 0.00116 -0.00191 0.00014
Rb4 0.00359 0.00136 -0.00106
Ta1 -0.00128 -0.00366 0.00761
Ta2 0.01232 0.00170 0.01290
Ta3 0.11153 0.10416 -0.05342
Ta4 -0.02479 -0.00242 -0.02633
Ta5 0.04051 0.02667 -0.01360
Ta6 -0.02557 0.02801 -0.01071
Ta7 -0.00176 -0.00078 0.00371
Ta8 0.01991 0.00095 0.00550
Ta9 -0.01848 0.00176 0.00883
Ta10 0.00729 -0.00774 0.01533
Ta11 -0.01738 0.01126 0.01647
Ta12 0.00276 -0.00256 0.00877
Au1 0.00135 0.00241 0.00098
Au2 0.00235 0.00307 0.00211
Au3 0.00117 0.00267 0.00146
Au4 0.00058 0.00132 -0.00102

O16 moved by -0.01500 0.00001 0.00000; energy -211735.159635
O1 -0.01651 0.00617 0.00577
O2 0.00008 -0.00042 -0.00003
O3 0.00305 0.00007 0.00468
O4 -0.00632 -0.00400 0.00426
O5 -0.00085 0.00248 0.00092
O6 0.02244 -0.01701 -0.00465
O7 -0.03275 0.00384 0.03084
O8 0.00081 0.00073 0.00387
O9 -0.04350 -0.01714 -0.03139
O10 0.00349 0.00476 -0.00583
O11 -0.00137 -0.00431 -0.00079
O12 0.00141 -0.00286 0.00323
O13 -0.02137 -0.00977 0.02940
O14 0.01444 -0.02430 -0.00556
O15 0.01675 0.00170 0.01909
O16 0.25091 0.19726 -0.12324
O17 -0.01017 0.00482 0.00292
O18 0.00112 0.00028 0.00238
O19 -0.01835 0.00493 0.02375
O20 0.00208 -0.00141 -0.00057
O21 0.00114 0.00001 0.00181
O22 0.00384 0.01213 -0.00559
O23 0.00194 0.00045 -0.00075
O24 -0.00649 0.00301 0.00206
O25 -0.00176 -0.00083 0.00212
O26 -0.00199 0.00222 0.00213
O27 -0.01142 0.00274 -0.01053
O28 -0.00513 -0.00386 0.00340
O29 0.00118 -0.00284 0.00198
O30 -0.00709 0.00591 -0.00084
O31 -0.00186 0.00045 0.00261
O32 -0.04658 0.00473 -0.00661
O33 0.00430 0.00093 0.00848
O34 -0.00143 -0.00400 0.00310
O35 -0.00016 0.00100 0.00108
O36 0.01067 0.00119 0.00520
K1 -0.00238 0.00057 0.00075
K2 0.00083 0.00308 0.00264
K3 0.00178 0.00104 0.00262
K4 0.00030 -0.00020 -0.00065
Rb1 0.00343 0.00526 0.00147
Rb2 0.00048 0.00117 -0.00297
Rb3 -0.00204 -0.00127 -0.00075
Rb4 -0.00351 -0.00469 0.00121
Ta1 0.00183 0.00389 -0.00501
Ta2 -0.01053 -0.00417 -0.00745
Ta3 -0.10834 -0.09582 0.04540
Ta4 0.02367 0.00492 0.01985
Ta5 -0.04121 -0.03305 0.01936
Ta6 0.02609 -0.02960 0.00602
Ta7 0.00171 0.00289 -0.00547
Ta8 -0.01533 -0.00196 -0.00455
Ta9 0.01602 -0.00466 -0.00762
Ta10 -0.00689 0.00384 -0.01327
Ta11 0.01501 -0.01554 -0.01217
Ta12 -0.00109 0.00232 -0.00581
Au1 -0.00064 -0.00046 -0.00026
Au2 -0.00266 -0.00362 -0.00235
Au3 0.00003 0.00061 0.00028
Au4 -0.00113 -0.00358 0.00002

O16 moved by 0.00710 0.01321 0.00000; energy -211735.158193
O1 0.00672 -0.01042 -0.00269
O2 -0.00022 0.00082 -0.00152
O3 -0.00665 0.00019 -0.01274
O4 0.00841 0.00549 -0.00679
O5 -0.00053 -0.00216 -0.00415
O6 -0.02741 0.05204 -0.00211
O7 0.04628 -0.00675 -0.04659
O8 -0.00034 -0.00335 -0.00663
O9 0.05554 0.01225 0.04834
O10 -0.00571 -0.00810 0.00748
O11 0.00168 0.00387 0.00319
O12 0.00077 -0.00102 -0.00536
O13 0.03104 0.02252 -0.04664
O14 -0.00279 0.04166 -0.00430
O15 -0.02057 -0.00709 -0.03850
O16 -0.29820 -0.34776 0.18267
O17 0.01301 -0.00221 -0.00057
O18 -0.00118 0.00112 -0.00015
O19 0.01343 -0.01631 -0.01673
O20 -0.00292 0.00168 -0.00353
O21 -0.00600 -0.00023 -0.00599
O22 -0.01262 -0.01211 0.00576
O23 -0.00477 0.00700 0.00353
O24 0.01045 -0.00544 0.00213
O25 -0.00387 0.00016 -0.00528
O26 0.00176 -0.00538 -0.00408
O27 0.00961 -0.00251 0.00751
O28 0.00539 0.00390 -0.00394
O29 -0.00053 0.00263 -0.00431
O30 0.01018 -0.00974 0.00260
O31 0.00128 0.00004 -0.00294
O32 0.04634 -0.01174 0.00902
O33 -0.00275 -0.00110 -0.00821
O34 0.00568 0.00767 -0.00626
O35 -0.00055 -0.00218 -0.00054
O36 -0.00719 0.00432 -0.01803
K1 0.00277 0.00382 -0.00410
K2 -0.00077 -0.00492 -0.00378
K3 -0.00212 -0.00167 -0.00290
K4 -0.00027 0.00057 0.00130
Rb1 -0.00395 -0.00636 -0.00230
Rb2 -0.00019 -0.00280 0.00306
Rb3 0.00214 -0.00358 0.00031
Rb4 0.00333 0.00342 -0.00174
Ta1 0.00062 -0.00643 0.01207
Ta2 0.01954 0.00423 0.02218
Ta3 0.14172 0.18130 -0.08152
Ta4 -0.02948 -0.00250 -0.03422
Ta5 0.01893 0.06367 -0.00382
Ta6 -0.02084 0.03758 -0.01354
Ta7 -0.00009 -0.00288 0.00754
Ta8 0.03442 -0.00934 0.01607
Ta9 -0.02089 0.01098 0.01085
Ta10 0.00688 -0.00989 0.02647
Ta11 -0.02151 0.02309 0.01846
Ta12 0.00050 -0.00320 0.01216
Au1 0.00159 0.00332 0.00113
Au2 0.00246 0.00313 0.00174
Au3 0.00131 0.00300 0.00159
Au4 0.00109 0.00371 -0.00063

O16 moved by -0.00710 -0.01321 0.00000; energy -211735.158235
O1 -0.01056 0.01062 0.00013
O2 0.00039 -0.00118 0.00001
O3 0.00544 0.00009 0.00936
O4 -0.00787 -0.00440 0.00584
O5 -0.00160 0.00383 0.00226
O6 0.02419 -0.04703 0.00267
O7 -0.04830 0.00591 0.04837
O8 0.00015 0.00300 0.00559
O9 -0.05427 -0.01084 -0.04541
O10 0.00585 0.00833 -0.00831
O11 -0.00192 -0.00579 -0.00121
O12 0.00122 -0.00347 0.00550
O13 -0.03089 -0.01782 0.04529
O14 0.00235 -0.03991 0.00463
O15 0.02095 0.00547 0.03796
O16 0.29058 0.33831 -0.17942
O17 -0.01113 0.00485 0.00199
O18 0.00102 -0.00075 0.00195
O19 -0.01155 0.01421 0.01696
O20 0.00370 -0.00271 0.00152
O21 0.00453 -0.00062 0.00646
O22 0.01050 0.01323 -0.00648
O23 0.00457 -0.00480 -0.00359
O24 -0.00582 0.00578 0.00114
O25 -0.00115 -0.00144 0.00382
O26 -0.00214 0.00384 0.00309
O27 -0.01158 0.00403 -0.01077
O28 -0.00604 -0.00348 0.00410
O29 0.00032 -0.00434 0.00587
O30 -0.00852 0.00822 -0.00163
O31 -0.00207 0.00023 0.00371
O32 -0.05114 0.01475 -0.01122
O33 0.00510 0.00163 0.01085
O34 -0.00405 -0.00720 0.00557
O35 -0.00046 0.00236 0.00189
O36 0.01146 -0.00272 0.01568
K1 -0.00216 0.00096 0.00449
K2 0.00110 0.00528 0.00399
K3 0.00198 0.00151 0.00309
K4 0.00015 -0.00032 -0.00097
Rb1 0.00502 0.00792 0.00268
Rb2 0.00078 0.00191 -0.00418
Rb3 -0.00306 0.00041 -0.00093
Rb4 -0.00351 -0.00665 0.00182
Ta1 -0.00001 0.00667 -0.00943
Ta2 -0.01770 -0.00670 -0.01666
Ta3 -0.12783 -0.16487 0.06712
Ta4 0.02831 0.00505 0.02770
Ta5 -0.02309 -0.07246 0.01229
Ta6 0.02114 -0.03912 0.00880
Ta7 0.00004 0.00496 -0.00928
Ta8 -0.02945 0.00838 -0.01492
Ta9 0.01836 -0.01353 -0.00961
Ta10 -0.00634 0.00600 -0.02418
Ta11 0.01926 -0.02775 -0.01414
Ta12 0.00112 0.00288 -0.00923
Au1 -0.00087 -0.00135 -0.00041
Au2 -0.00277 -0.00373 -0.00202
Au3 -0.00011 0.00027 0.00015
Au4 -0.00161 -0.00591 -0.00036

O16 moved by 0.00002 0.00354 0.01458; energy -211735.160745
O1 -0.01349 0.00247 0.00071
O2 0.00011 0.00012 0.00038
O3 0.00180 -0.00059 0.00314
O4 -0.00283 -0.00216 0.00226
O5 -0.00220 0.00381 0.00333
O6 0.00734 -0.00003 -0.00949
O7 -0.01454 0.00257 0.01900
O8 -0.00047 -0.00068 0.00138
O9 0.00154 0.00851 -0.01816
O10 0.00419 0.00434 -0.00214
O11 -0.00046 -0.00151 0.00080
O12 0.00009 -0.00297 0.00588
O13 -0.00451 0.00024 0.00800
O14 0.00865 -0.01179 -0.00963
O15 0.01173 -0.00871 0.04486
O16 0.07403 0.06966 -0.12400
O17 0.00016 0.00184 -0.00048
O18 0.00062 0.00159 0.00314
O19 -0.01698 -0.00165 0.01451
O20 0.00363 -0.00317 0.00084
O21 0.00037 -0.00028 0.00116
O22 0.00271 0.00349 -0.00344
O23 0.00101 -0.00080 -0.00222
O24 0.00002 0.00085 -0.00001
O25 -0.00121 -0.00101 0.00337
O26 -0.00116 0.00014 0.00060
O27 -0.00609 0.00083 -0.00717
O28 -0.00289 -0.00317 0.00194
O29 0.00051 -0.00280 0.00004
O30 -0.00111 0.00182 0.00097
O31 -0.00141 -0.00040 0.00290
O32 -0.00629 0.00513 -0.01103
O33 0.00361 0.00083 0.00754
O34 -0.00122 -0.00228 0.00173
O35 -0.00098 0.00343 0.00332
O36 0.00243 -0.00839 0.00766
K1 -0.00008 -0.00198 -0.00300
K2 0.00015 0.00088 0.00184
K3 0.00014 -0.00013 0.00096
K4 -0.00040 -0.00011 -0.00121
Rb1 0.00172 0.00206 0.00108
Rb2 0.00066 0.00062 -0.00235
Rb3 -0.00120 -0.00109 -0.00042
Rb4 -0.00078 -0.00203 0.00316
Ta1 -0.00050 0.00328 -0.00591
Ta2 -0.01426 -0.00280 -0.01785
Ta3 -0.02463 -0.02445 0.04290
Ta4 0.00204 0.00054 0.00243
Ta5 -0.03082 -0.02678 0.04038
Ta6 0.00636 -0.00604 0.00990
Ta7 0.00061 0.00187 -0.00605
Ta8 -0.00396 0.00323 0.00362
Ta9 0.00782 0.00257 -0.00242
Ta10 0.00227 0.00435 -0.00569
Ta11 0.00743 -0.00766 -0.00592
Ta12 0.00127 -0.00201 -0.00836
Au1 0.00000 -0.00032 -0.00072
Au2 -0.00157 -0.00178 -0.00061
Au3 0.00004 0.00044 0.00024
Au4 0.00093 -0.00192 0.00229

O16 moved by -0.00002 -0.00354 -0.01458; energy -211735.160756
O1 0.00922 -0.00240 -0.00312
O2 0.00008 -0.00046 -0.00191
O3 -0.00295 0.00090 -0.00643
O4 0.00348 0.00328 -0.00328
O5 0.00005 -0.00214 -0.00519
O6 -0.00997 0.00409 0.00992
O7 0.01362 -0.00336 -0.01816
O8 0.00032 0.00044 -0.00235
O9 -0.00100 -0.00709 0.02008
O10 -0.00387 -0.00389 0.00113
O11 0.00025 -0.00040 0.00113
O12 0.00189 -0.00157 -0.00567
O13 0.00371 0.00373 -0.00809
O14 -0.00902 0.01452 0.00969
O15 -0.01140 0.00645 -0.04402
O16 -0.07108 -0.06652 0.12176
O17 0.00162 0.00080 0.00190
O18 -0.00079 -0.00127 -0.00136
O19 0.01950 0.00005 -0.01461
O20 -0.00277 0.00207 -0.00282
O21 -0.00177 -0.00056 -0.00060
O22 -0.00492 -0.00227 0.00273
O23 -0.00116 0.00292 0.00216
O24 0.00463 -0.00053 0.00326
O25 -0.00379 -0.00029 -0.00480
O26 0.00078 -0.00158 -0.00152
O27 0.00416 0.00070 0.00397
O28 0.00218 0.00361 -0.00174
O29 -0.00071 0.00111 0.00161
O30 0.00274 -0.00336 -0.00005
O31 0.00062 0.00068 -0.00215
O32 0.00227 -0.00237 0.00906
O33 -0.00135 -0.00032 -0.00500
O34 0.00281 0.00267 -0.00235
O35 -0.00004 -0.00332 -0.00202
O36 0.00214 0.01040 -0.01005
K1 0.00067 0.00660 0.00330
K2 0.00023 -0.00051 -0.00167
K3 -0.00029 -0.00002 -0.00080
K4 0.00031 0.00037 0.00156
Rb1 -0.00070 -0.00051 -0.00068
Rb2 -0.00006 -0.00152 0.00127
Rb3 0.00033 -0.00208 -0.00017
Rb4 0.00050 -0.00113 -0.00311
Ta1 0.00097 -0.00308 0.00853
Ta2 0.01573 0.00028 0.02310
Ta3 0.02305 0.02455 -0.04565
Ta4 -0.00307 0.00196 -0.00855
Ta5 0.03085 0.02235 -0.03785
Ta6 -0.00585 0.00473 -0.01458
Ta7 -0.00066 0.00030 0.00423
Ta8 0.00859 -0.00426 -0.00280
Ta9 -0.01028 -0.00562 0.00349
Ta10 -0.00204 -0.00828 0.00764
Ta11 -0.00980 0.00345 0.01038
Ta12 0.00047 0.00182 0.01134
Au1 0.00069 0.00226 0.00144
Au2 0.00124 0.00117 0.00033
Au3 0.00115 0.00282 0.00150
Au4 -0.00151 -0.00036 -0.00335

O17 moved by 0.01500 -0.00001 0.00000; energy -211735.159876
O1 0.01272 -0.01948 0.02003
O2 0.00130 -0.00001 -0.00041
O3 -0.00070 0.00020 -0.00236
O4 -0.00202 -0.00085 0.00081
O5 0.00105 0.00061 -0.00302
O6 0.00746 -0.00244 0.00225
O7 -0.00233 -0.00396 0.00559
O8 -0.00106 -0.00004 -0.00164
O9 0.05040 0.02078 0.02501
O10 0.03116 0.03526 -0.02365
O11 0.01668 -0.01754 -0.01568
O12 0.00272 -0.00065 -0.00430
O13 -0.00049 0.00189 0.00348
O14 0.00225 -0.00417 0.00046
O15 0.00820 0.00116 0.00721
O16 0.01172 0.00831 -0.00296
O17 -0.22041 0.04288 0.12080
O18 -0.00042 0.00045 0.00052
O19 -0.00135 0.00066 0.00248
O20 -0.00107 0.00480 -0.00010
O21 -0.00312 0.00101 -0.00523
O22 0.03497 0.00912 -0.02776
O23 0.00079 0.00420 0.00079
O24 -0.01539 0.00352 0.00938
O25 -0.00274 0.00047 -0.00252
O26 -0.00020 -0.00212 -0.00233
O27 -0.01826 0.00060 -0.01671
O28 -0.00044 0.00138 -0.00124
O29 0.00401 -0.00131 -0.00259
O30 -0.02169 0.00964 -0.00773
O31 -0.00005 0.00021 -0.00066
O32 0.02521 -0.03536 0.00484
O33 0.00088 0.00075 0.00282
O34 0.00177 0.00050 -0.00112
O35 0.00011 -0.00065 -0.00048
O36 0.00729 -0.00029 0.00006
K1 -0.00419 0.00204 -0.00048
K2 0.00298 -0.00147 0.00124
K3 0.00030 0.00079 0.00156
K4 0.00061 0.00052 0.00100
Rb1 -0.00127 0.00352 -0.00126
Rb2 0.00017 0.00171 0.00119
Rb3 0.00765 0.00673 0.00555
Rb4 0.00030 -0.00443 -0.00086
Ta1 0.00140 -0.00124 0.00265
Ta2 -0.01186 -0.01555 0.00965
Ta3 -0.02723 -0.00070 -0.02479
Ta4 0.06207 -0.01358 -0.04923
Ta5 -0.02289 0.00393 -0.00939
Ta6 0.05660 -0.01854 -0.03459
Ta7 0.00246 -0.00074 0.00523
Ta8 -0.01679 -0.01700 0.00829
Ta9 0.00861 -0.00402 0.00707
Ta10 -0.00275 0.00001 0.00235
Ta11 0.01638 -0.00443 -0.01504
Ta12 -0.00172 0.00075 0.00345
Au1 0.00036 0.00153 0.00100
Au2 -0.00029 -0.00052 -0.00012
Au3 0.00068 0.00210 0.00133
Au4 -0.00056 -0.00096 0.00012

O17 moved by -0.01500 0.00001 0.00000; energy -211735.159840
O1 -0.01657 0.01920 -0.02225
O2 -0.00113 -0.00033 -0.00112
O3 -0.00048 0.00010 -0.00099
O4 0.00265 0.00200 -0.00186
O5 -0.00321 0.00103 0.00116
O6 -0.01016 0.00670 -0.00181
O7 0.00113 0.00321 -0.00463
O8 0.00091 -0.00024 0.00064
O9 -0.05077 -0.01979 -0.02324
O10 -0.03127 -0.03514 0.02286
O11 -0.01716 0.01603 0.01793
O12 -0.00074 -0.00387 0.00447
O13 0.00004 0.00231 -0.00401
O14 -0.00278 0.00687 -0.00033
O15 -0.00801 -0.00313 -0.00741
O16 -0.01045 -0.00718 0.00234
O17 0.22397 -0.03415 -0.12305
O18 0.00025 -0.00013 0.00129
O19 0.00359 -0.00242 -0.00249
O20 0.00191 -0.00589 -0.00189
O21 0.00165 -0.00185 0.00572
O22 -0.03663 -0.00789 0.02647
O23 -0.00101 -0.00203 -0.00080
O24 0.01998 -0.00266 -0.00642
O25 -0.00227 -0.00177 0.00107
O26 -0.00017 0.00066 0.00141
O27 0.01630 0.00109 0.01372
O28 -0.00025 -0.00095 0.00144
O29 -0.00419 -0.00036 0.00417
O30 0.02355 -0.01112 0.00850
O31 -0.00074 0.00006 0.00141
O32 -0.02898 0.03800 -0.00680
O33 0.00137 -0.00024 -0.00030
O34 -0.00015 -0.00006 0.00047
O35 -0.00113 0.00077 0.00179
O36 -0.00282 0.00211 -0.00244
K1 0.00481 0.00261 0.00076
K2 -0.00258 0.00185 -0.00111
K3 -0.00045 -0.00095 -0.00141
K4 -0.00070 -0.00027 -0.00065
Rb1 0.00229 -0.00201 0.00167
Rb2 0.00042 -0.00263 -0.00229
Rb3 -0.00842 -0.00954 -0.00586
Rb4 -0.00059 0.00129 0.00090
Ta1 -0.00089 0.00142 0.00001
Ta2 0.01359 0.01314 -0.00430
Ta3 0.02630 0.00127 0.02143
Ta4 -0.06639 0.01417 0.04868
Ta5 0.02434 -0.00731 0.01182
Ta6 -0.05458 0.01281 0.02788
Ta7 -0.00248 0.00287 -0.00701
Ta8 0.02150 0.01573 -0.00731
Ta9 -0.01128 0.00116 -0.00604
Ta10 0.00308 -0.00395 -0.00023
Ta11 -0.01848 0.00015 0.01966
Ta12 0.00342 -0.00097 -0.00046
Au1 0.00035 0.00042 -0.00028
Au2 -0.00004 -0.00006 -0.00015
Au3 0.00052 0.00117 0.00040
Au4 0.00001 -0.00128 -0.00112

O17 moved by 0.00710 0.01321 0.00000; energy -211735.159911
O1 -0.00436 -0.00814 -0.00088
O2 0.00206 0.00171 0.00123
O3 -0.00029 0.00040 -0.00181
O4 0.00244 0.00386 -0.00423
O5 -0.00070 0.00102 -0.00157
O6 0.00221 -0.00074 0.00092
O7 -0.00448 -0.00005 0.00074
O8 0.00058 -0.00087 -0.00032
O9 0.02729 0.00655 0.01027
O10 0.01186 0.01341 -0.00819
O11 -0.00171 -0.01895 0.00412
O12 0.00121 -0.00123 -0.00157
O13 -0.00113 -0.00047 0.00029
O14 -0.00423 0.00985 0.00142
O15 0.00076 -0.00037 0.00023
O16 0.00285 0.00240 -0.00065
O17 -0.07030 -0.20810 0.05827
O18 -0.00029 0.00128 -0.00132
O19 0.00150 0.00010 0.00107
O20 0.00107 0.00553 0.00144
O21 -0.00114 -0.00036 -0.00216
O22 0.00603 -0.01347 -0.00650
O23 0.00334 0.00100 -0.00312
O24 -0.00774 0.04473 -0.02222
O25 -0.00233 0.00044 -0.00116
O26 -0.00011 -0.00013 0.00045
O27 0.00064 0.00351 0.01258
O28 -0.00139 -0.00174 0.00022
O29 0.00156 -0.00082 -0.00058
O30 -0.00635 -0.00671 -0.00276
O31 0.00018 0.00058 0.00038
O32 -0.00557 0.01380 -0.00294
O33 -0.00193 0.00000 -0.00277
O34 0.00103 0.00066 -0.00112
O35 -0.00062 -0.00005 0.00035
O36 0.00403 -0.00018 -0.00063
K1 -0.00132 0.00323 0.00006
K2 0.00007 0.00420 -0.00201
K3 0.00011 -0.00086 -0.00027
K4 0.00012 0.00090 -0.00056
Rb1 0.00034 -0.00055 -0.00032
Rb2 0.00080 -0.00053 -0.00049
Rb3 0.00882 0.01085 0.00994
Rb4 -0.00195 -0.00502 -0.00029
Ta1 -0.00313 -0.00493 0.00050
Ta2 -0.00247 -0.00899 0.00574
Ta3 -0.00988 0.00320 -0.01194
Ta4 0.07067 0.05977 -0.07970
Ta5 0.00723 -0.00689 0.00235
Ta6 -0.03166 0.09461 0.02229
Ta7 0.00114 0.00104 0.00244
Ta8 -0.00591 -0.00116 0.00495
Ta9 -0.00411 0.00253 -0.00442
Ta10 -0.00033 -0.00074 0.00227
Ta11 0.01299 0.00186 0.01667
Ta12 0.00255 -0.00122 0.00469
Au1 0.00029 0.00107 0.00047
Au2 -0.00047 -0.00106 -0.00034
Au3 0.00042 0.00129 0.00097
Au4 -0.00028 -0.00101 -0.00047

O17 moved by -0.00710 -0.01321 0.00000; energy -211735.159857
O1 0.00015 0.00833 -0.00167
O2 -0.00184 -0.00204 -0.00272
O3 -0.00087 -0.00010 -0.00150
O4 -0.00180 -0.00271 0.00324
O5 -0.00144 0.00064 -0.00031
O6 -0.00490 0.00497 -0.00048
O7 0.00338 -0.00067 0.00020
O8 -0.00073 0.00058 -0.00068
O9 -0.02717 -0.00513 -0.00823
O10 -0.01152 -0.01297 0.00715
O11 0.00156 0.01721 -0.00235
O12 0.00078 -0.00327 0.00172
O13 0.00064 0.00464 -0.00079
O14 0.00361 -0.00694 -0.00127
O15 -0.00058 -0.00157 -0.00045
O16 -0.00151 -0.00118 0.00000
O17 0.07242 0.21193 -0.06067
O18 0.00013 -0.00094 0.00309
O19 0.00072 -0.00185 -0.00105
O20 -0.00026 -0.00649 -0.00336
O21 -0.00029 -0.00050 0.00268
O22 -0.00839 0.01455 0.00581
O23 -0.00346 0.00109 0.00299
O24 0.01267 -0.04554 0.02605
O25 -0.00268 -0.00171 -0.00030
O26 -0.00027 -0.00134 -0.00138
O27 -0.00246 -0.00198 -0.01581
O28 0.00070 0.00215 -0.00003
O29 -0.00176 -0.00086 0.00219
O30 0.00800 0.00531 0.00352
O31 -0.00097 -0.00029 0.00039
O32 0.00126 -0.01080 0.00097
O33 0.00423 0.00052 0.00533
O34 0.00058 -0.00023 0.00046
O35 -0.00040 0.00018 0.00097
O36 0.00044 0.00198 -0.00170
K1 0.00191 0.00143 0.00022
K2 0.00021 -0.00365 0.00192
K3 -0.00027 0.00070 0.00042
K4 -0.00021 -0.00063 0.00090
Rb1 0.00066 0.00209 0.00072
Rb2 -0.00020 -0.00036 -0.00059
Rb3 -0.00907 -0.01317 -0.00975
Rb4 0.00168 0.00185 0.00036
Ta1 0.00362 0.00509 0.00208
Ta2 0.00417 0.00640 -0.00033
Ta3 0.00883 -0.00264 0.00840
Ta4 -0.07484 -0.05758 0.07792
Ta5 -0.00571 0.00327 0.00015
Ta6 0.03483 -0.09723 -0.02812
Ta7 -0.00118 0.00108 -0.00420
Ta8 0.01065 0.00024 -0.00397
Ta9 0.00152 -0.00538 0.00549
Ta10 0.00068 -0.00318 -0.00018
Ta11 -0.01548 -0.00638 -0.01228
Ta12 -0.00085 0.00099 -0.00169
Au1 0.00042 0.00088 0.00025
Au2 0.00014 0.00046 0.00007
Au3 0.00078 0.00198 0.00077
Au4 -0.00027 -0.00125 -0.00055

O17 moved by 0.00002 0.00354 0.01458; energy -211735.159900
O1 -0.00429 -0.00047 -0.01756
O2 0.00047 0.00083 0.00085
O3 0.00213 0.00003 0.00318
O4 0.00021 -0.00222 -0.00007
O5 -0.00319 0.00194 0.00251
O6 -0.00571 0.00311 -0.00178
O7 0.00362 -0.00229 -0.00625
O8 0.00271 -0.00052 0.00298
O9 -0.00714 -0.00292 -0.01913
O10 -0.02941 -0.03582 0.02771
O11 -0.02106 0.01391 0.01264
O12 -0.00081 -0.00390 0.00618
O13 0.00300 0.00193 0.00041
O14 -0.00314 0.00539 -0.00309
O15 -0.00661 -0.00291 -0.00766
O16 -0.00227 -0.00013 -0.00119
O17 0.12907 -0.05562 -0.21102
O18 0.00031 -0.00041 0.00362
O19 0.00478 0.00019 -0.00102
O20 0.00255 -0.00136 0.00120
O21 0.00104 -0.00164 0.00590
O22 -0.03303 -0.00973 0.01532
O23 0.00055 -0.00242 -0.00405
O24 0.00874 -0.00449 -0.01869
O25 -0.00245 -0.00124 0.00316
O26 -0.00086 0.00438 0.00560
O27 0.01320 0.01900 0.03550
O28 -0.00270 -0.00361 0.00461
O29 -0.00264 -0.00041 0.00374
O30 0.01778 -0.02962 0.03111
O31 -0.00230 0.00100 0.00430
O32 -0.02375 0.03811 -0.00434
O33 0.00431 -0.00137 0.00367
O34 -0.00059 -0.00141 0.00201
O35 -0.00121 0.00147 0.00295
O36 0.00034 0.00137 -0.00066
K1 0.00230 0.00292 0.00123
K2 0.00083 -0.00358 0.00760
K3 -0.00001 -0.00169 -0.00143
K4 -0.00082 -0.00054 -0.00324
Rb1 0.00144 -0.00106 0.00277
Rb2 0.00074 -0.00245 -0.00316
Rb3 0.00627 0.00926 0.01084
Rb4 -0.00085 -0.00163 0.00238
Ta1 -0.00096 0.00195 -0.00675
Ta2 0.01500 0.00998 -0.00686
Ta3 0.00475 -0.00113 0.00737
Ta4 -0.04489 0.01917 0.07340
Ta5 0.01555 -0.00545 0.02038
Ta6 -0.02373 0.01211 0.05023
Ta7 0.00111 0.00339 -0.01196
Ta8 0.01575 0.01525 -0.00425
Ta9 -0.01778 0.00068 -0.02229
Ta10 -0.00078 -0.00166 -0.00600
Ta11 -0.01653 0.01934 0.01588
Ta12 0.00142 0.00017 -0.00604
Au1 -0.00013 -0.00034 -0.00065
Au2 -0.00041 -0.00095 -0.00057
Au3 0.00021 -0.00005 -0.00023
Au4 -0.00020 -0.00187 -0.00131

O17 moved by -0.00002 -0.00354 -0.01458; energy -211735.159882
O1 0.00008 0.00067 0.01501
O2 -0.00030 -0.00118 -0.00239
O3 -0.00332 0.00027 -0.00651
O4 0.00042 0.00332 -0.00097
O5 0.00104 -0.00029 -0.00439
O6 0.00306 0.00111 0.00224
O7 -0.00475 0.00155 0.00716
O8 -0.00289 0.00025 -0.00399
O9 0.00798 0.00447 0.02119
O10 0.02946 0.03590 -0.02820
O11 0.02046 -0.01552 -0.01054
O12 0.00280 -0.00061 -0.00602
O13 -0.00352 0.00226 -0.00086
O14 0.00259 -0.00263 0.00323
O15 0.00675 0.00095 0.00738
O16 0.00363 0.00137 0.00056
O17 -0.12529 0.06278 0.20885
O18 -0.00048 0.00074 -0.00183
O19 -0.00260 -0.00193 0.00108
O20 -0.00173 0.00028 -0.00320
O21 -0.00246 0.00079 -0.00536
O22 0.03120 0.01104 -0.01612
O23 -0.00075 0.00456 0.00403
O24 -0.00413 0.00535 0.02161
O25 -0.00257 -0.00007 -0.00462
O26 0.00049 -0.00590 -0.00659
O27 -0.01526 -0.01796 -0.03930
O28 0.00204 0.00408 -0.00443
O29 0.00244 -0.00128 -0.00212
O30 -0.01583 0.02749 -0.02944
O31 0.00152 -0.00072 -0.00356
O32 0.01976 -0.03549 0.00216
O33 -0.00203 0.00186 -0.00115
O34 0.00220 0.00184 -0.00266
O35 0.00020 -0.00135 -0.00164
O36 0.00414 0.00044 -0.00166
K1 -0.00169 0.00174 -0.00093
K2 -0.00053 0.00429 -0.00771
K3 -0.00015 0.00154 0.00157
K4 0.00071 0.00078 0.00358
Rb1 -0.00043 0.00258 -0.00237
Rb2 -0.00015 0.00153 0.00207
Rb3 -0.00672 -0.01185 -0.01115
Rb4 0.00056 -0.00152 -0.00234
Ta1 0.00148 -0.00174 0.00941
Ta2 -0.01323 -0.01241 0.01229
Ta3 -0.00589 0.00169 -0.01106
Ta4 0.03889 -0.01872 -0.07638
Ta5 -0.01415 0.00194 -0.01793
Ta6 0.02667 -0.01650 -0.05494
Ta7 -0.00117 -0.00128 0.01019
Ta8 -0.01104 -0.01639 0.00515
Ta9 0.01537 -0.00361 0.02353
Ta10 0.00114 -0.00228 0.00808
Ta11 0.01414 -0.02344 -0.01098
Ta12 0.00027 -0.00038 0.00903
Au1 0.00084 0.00229 0.00137
Au2 0.00009 0.00036 0.00029
Au3 0.00099 0.00334 0.00196
Au4 -0.00035 -0.00039 0.00030

O18 moved by 0.01500 -0.00001 0.00000; energy -211735.160242
O1 -0.00204 -0.00078 0.00147
O2 0.00112 -0.00181 -0.00258
O3 0.00646 0.00159 0.00310
O4 0.00619 0.00570 -0.00279
O5 -0.01164 -0.00245 0.00519
O6 0.00038 0.00130 0.00086
O7 -0.00160 0.00088 0.00296
O8 -0.00209 0.00247 -0.00110
O9 0.00123 0.00104 0.00203
O10 -0.00079 0.00038 -0.00087
O11 0.00015 -0.00102 0.00112
O12 -0.01515 0.00784 0.01145
O13 -0.00181 0.00634 -0.00161
O14 -0.00113 0.00167 0.00039
O15 -0.00185 -0.00101 -0.00048
O16 -0.00052 0.00000 0.00054
O17 0.00057 0.00127 0.00113
O18 -0.17053 0.01583 -0.06010
O19 -0.00682 0.00227 0.00078
O20 -0.00160 0.00069 -0.00343
O21 0.02304 -0.01869 0.01436
O22 -0.00281 -0.00283 0.00250
O23 0.00026 0.00184 0.00185
O24 0.00464 -0.00088 0.00591
O25 0.00707 -0.00245 -0.01759
O26 0.00093 0.00082 0.00001
O27 0.00035 0.00028 0.00086
O28 -0.01347 -0.00818 0.00558
O29 0.00565 -0.00117 -0.00251
O30 0.00352 -0.00248 0.00127
O31 0.01832 -0.00799 -0.01759
O32 -0.00174 0.00058 -0.00081
O33 0.03017 -0.00345 0.04004
O34 0.03489 0.02499 0.00040
O35 0.01218 -0.02120 0.00244
O36 0.00371 0.00066 -0.00336
K1 0.00064 0.00304 -0.00049
K2 0.00280 0.00003 -0.00102
K3 -0.00287 0.00071 0.00111
K4 -0.00140 0.00250 0.00040
Rb1 -0.00007 0.00041 0.00010
Rb2 0.00026 -0.00195 -0.00114
Rb3 0.00006 -0.00122 -0.00033
Rb4 -0.00030 -0.00208 -0.00079
Ta1 -0.01201 -0.00176 0.00733
Ta2 0.01380 -0.00468 0.00634
Ta3 0.00123 -0.00136 -0.00211
Ta4 -0.00248 0.00150 -0.00412
Ta5 0.00315 -0.00138 -0.00124
Ta6 0.00083 0.00251 -0.00756
Ta7 0.02872 -0.01461 0.01145
Ta8 -0.00977 0.00251 -0.01062
Ta9 0.00287 -0.00151 -0.00149
Ta10 -0.01624 -0.01765 0.00931
Ta11 -0.01355 -0.00447 -0.01078
Ta12 0.02763 -0.00821 -0.01313
Au1 0.00155 0.00296 0.00034
Au2 0.04594 0.03866 0.02709
Au3 0.00237 0.00075 -0.00157
Au4 0.00158 0.00327 0.00147

O18 moved by -0.01500 0.00001 0.00000; energy -211735.160233
O1 -0.00206 0.00085 -0.00395
O2 -0.00096 0.00144 0.00105
O3 -0.00775 -0.00132 -0.00653
O4 -0.00562 -0.00463 0.00180
O5 0.00962 0.00409 -0.00699
O6 -0.00305 0.00292 -0.00041
O7 0.00050 -0.00165 -0.00203
O8 0.00195 -0.00281 0.00008
O9 -0.00064 0.00045 0.00005
O10 0.00103 -0.00003 -0.00004
O11 -0.00036 -0.00089 0.00081
O12 0.01745 -0.01228 -0.01127
O13 0.00134 -0.00218 0.00114
O14 0.00060 0.00110 -0.00027
O15 0.00207 -0.00094 0.00029
O16 0.00189 0.00121 -0.00120
O17 0.00123 0.00139 0.00028
O18 0.17264 -0.01702 0.06534
O19 0.00894 -0.00384 -0.00062
O20 0.00240 -0.00177 0.00146
O21 -0.02397 0.01735 -0.01352
O22 0.00054 0.00400 -0.00319
O23 -0.00046 0.00034 -0.00187
O24 0.00001 0.00122 -0.00271
O25 -0.01188 0.00109 0.01590
O26 -0.00133 -0.00233 -0.00097
O27 -0.00229 0.00124 -0.00407
O28 0.01272 0.00859 -0.00530
O29 -0.00588 -0.00051 0.00415
O30 -0.00193 0.00096 -0.00036
O31 -0.01924 0.00837 0.01871
O32 -0.00226 0.00211 -0.00113
O33 -0.02848 0.00400 -0.03803
O34 -0.03412 -0.02516 -0.00114
O35 -0.01357 0.02203 -0.00117
O36 0.00076 0.00110 0.00106
K1 -0.00005 0.00161 0.00078
K2 -0.00242 0.00029 0.00122
K3 0.00275 -0.00088 -0.00097
K4 0.00131 -0.00227 -0.00005
Rb1 0.00108 0.00114 0.00030
Rb2 0.00033 0.00107 0.00007
Rb3 -0.00093 -0.00195 -0.00026
Rb4 0.00004 -0.00106 0.00085
Ta1 0.01273 0.00209 -0.00469
Ta2 -0.01210 0.00218 -0.00098
Ta3 -0.00232 0.00199 -0.00145
Ta4 0.00144 0.00100 -0.00211
Ta5 -0.00188 -0.00212 0.00368
Ta6 -0.00032 -0.00377 0.00284
Ta7 -0.02867 0.01558 -0.01436
Ta8 0.01448 -0.00358 0.01140
Ta9 -0.00539 -0.00125 0.00263
Ta10 0.01681 0.01399 -0.00730
Ta11 0.01132 0.00016 0.01537
Ta12 -0.02826 0.00911 0.01311
Au1 -0.00085 -0.00099 0.00038
Au2 -0.04564 -0.03770 -0.02662
Au3 -0.00117 0.00250 0.00327
Au4 -0.00215 -0.00563 -0.00251

O18 moved by 0.00710 0.01321 0.00000; energy -211735.159923
O1 -0.00239 -0.00006 -0.00096
O2 -0.00174 0.00098 0.00068
O3 -0.00082 0.00100 -0.00172
O4 -0.00146 -0.00285 0.00035
O5 -0.00253 -0.00067 -0.01546
O6 -0.00336 0.00467 -0.00008
O7 -0.00108 -0.00048 0.00157
O8 0.00120 0.00406 0.00008
O9 0.00132 0.00154 0.00254
O10 -0.00113 -0.00246 -0.00034
O11 0.00019 -0.00052 0.00104
O12 -0.00086 -0.00276 0.03788
O13 0.00134 0.00683 -0.00245
O14 -0.00103 0.00086 0.00095
O15 -0.00001 -0.00266 0.00104
O16 0.00000 0.00131 0.00116
O17 0.00100 0.00226 0.00016
O18 -0.07051 -0.20636 -0.09249
O19 0.00265 0.00268 0.00075
O20 0.00040 -0.00433 -0.00025
O21 -0.01545 -0.00093 -0.01137
O22 -0.00113 0.00200 -0.00094
O23 0.00073 -0.00153 -0.00078
O24 0.00309 0.00013 0.00258
O25 -0.00365 -0.01037 -0.00478
O26 0.00095 0.00537 0.00129
O27 0.00045 0.00233 -0.00189
O28 0.00749 0.02666 -0.00381
O29 0.00023 -0.00077 -0.00036
O30 0.00132 -0.00087 -0.00007
O31 -0.01707 0.01541 0.02559
O32 -0.00242 0.00168 -0.00045
O33 0.00643 0.00270 0.00462
O34 0.02158 0.00615 0.00345
O35 -0.00562 -0.00518 -0.00554
O36 0.00294 0.00429 -0.00196
K1 0.00066 0.00200 0.00069
K2 0.00139 0.00401 -0.00134
K3 -0.00051 0.00064 -0.00017
K4 0.00002 -0.00188 0.00069
Rb1 0.00045 0.00072 0.00000
Rb2 -0.00084 -0.00186 -0.00140
Rb3 -0.00047 -0.00177 -0.00102
Rb4 -0.00068 -0.00155 -0.00160
Ta1 0.00890 0.00923 -0.00490
Ta2 0.00653 0.01510 0.00327
Ta3 0.00170 -0.00763 -0.00562
Ta4 -0.00186 0.00075 -0.00323
Ta5 0.00218 -0.00157 -0.00170
Ta6 0.00048 -0.00218 -0.00280
Ta7 0.00878 0.04068 -0.00609
Ta8 0.00720 -0.00115 0.00794
Ta9 -0.01550 -0.02189 0.00851
Ta10 -0.00690 -0.01279 0.00665
Ta11 -0.00155 -0.00021 0.00084
Ta12 0.00781 0.02508 0.01052
Au1 0.00043 0.00177 -0.00179
Au2 0.05886 0.09987 0.05423
Au3 0.00414 0.00364 -0.00048
Au4 -0.00230 0.00089 -0.00122

O18 moved by -0.00710 -0.01321 0.00000; energy -211735.159965
O1 -0.00172 0.00012 -0.00146
O2 0.00193 -0.00134 -0.00222
O3 -0.00039 -0.00071 -0.00165
O4 0.00211 0.00400 -0.00137
O5 0.00035 0.00233 0.01340
O6 0.00065 -0.00039 0.00054
O7 -0.00006 -0.00025 -0.00058
O8 -0.00139 -0.00434 -0.00113
O9 -0.00071 -0.00004 -0.00040
O10 0.00138 0.00282 -0.00057
O11 -0.00040 -0.00139 0.00090
O12 0.00300 -0.00143 -0.03800
O13 -0.00188 -0.00259 0.00194
O14 0.00047 0.00194 -0.00080
O15 0.00021 0.00071 -0.00123
O16 0.00133 -0.00010 -0.00179
O17 0.00081 0.00037 0.00128
O18 0.06332 0.20029 0.08994
O19 -0.00024 -0.00391 -0.00032
O20 0.00040 0.00329 -0.00174
O21 0.01409 0.00019 0.01202
O22 -0.00111 -0.00081 0.00024
O23 -0.00090 0.00367 0.00072
O24 0.00161 0.00017 0.00073
O25 -0.00137 0.00909 0.00330
O26 -0.00130 -0.00692 -0.00229
O27 -0.00230 -0.00082 -0.00123
O28 -0.00823 -0.02687 0.00401
O29 -0.00043 -0.00091 0.00198
O30 0.00034 -0.00069 0.00102
O31 0.01627 -0.01544 -0.02507
O32 -0.00158 0.00101 -0.00149
O33 -0.00383 -0.00226 -0.00153
O34 -0.02037 -0.00574 -0.00420
O35 0.00459 0.00523 0.00685
O36 0.00150 -0.00249 -0.00038
K1 -0.00006 0.00266 -0.00041
K2 -0.00104 -0.00374 0.00169
K3 0.00034 -0.00079 0.00034
K4 -0.00014 0.00216 -0.00033
Rb1 0.00056 0.00082 0.00039
Rb2 0.00143 0.00095 0.00034
Rb3 -0.00039 -0.00140 0.00043
Rb4 0.00041 -0.00158 0.00164
Ta1 -0.00843 -0.00909 0.00762
Ta2 -0.00483 -0.01761 0.00206
Ta3 -0.00262 0.00808 0.00196
Ta4 0.00075 0.00177 -0.00307
Ta5 -0.00082 -0.00193 0.00406
Ta6 -0.00005 0.00095 -0.00203
Ta7 -0.00712 -0.03977 0.00360
Ta8 -0.00246 0.00009 -0.00699
Ta9 0.01298 0.01916 -0.00732
Ta10 0.00735 0.00887 -0.00453
Ta11 -0.00092 -0.00413 0.00344
Ta12 -0.00567 -0.02524 -0.00747
Au1 0.00029 0.00021 0.00253
Au2 -0.05455 -0.09275 -0.04988
Au3 -0.00295 -0.00036 0.00225
Au4 0.00178 -0.00312 0.00023

O18 moved by 0.00002 0.00354 0.01458; energy -211735.159871
O1 -0.00205 -0.00042 0.00206
O2 -0.00123 0.00149 0.00081
O3 -0.00289 0.00079 -0.00500
O4 -0.00070 -0.00106 0.00024
O5 -0.00513 -0.01112 0.00949
O6 -0.00226 0.00342 0.00074
O7 -0.00187 0.00033 0.00378
O8 -0.00009 0.00179 -0.00212
O9 0.00199 0.00118 0.00426
O10 -0.00419 -0.00478 0.00250
O11 -0.00011 -0.00092 0.00193
O12 0.00382 0.01566 0.05306
O13 -0.00069 0.00500 -0.00341
O14 -0.00182 0.00482 0.00400
O15 0.00259 -0.00129 0.00671
O16 -0.00079 0.00050 0.00230
O17 0.00061 -0.00066 0.00378
O18 -0.05796 -0.12487 -0.19713
O19 0.00596 0.00775 -0.00637
O20 -0.00202 -0.00051 0.00106
O21 0.00002 -0.00891 -0.01193
O22 -0.00173 -0.00046 0.00061
O23 0.00152 -0.00062 0.00051
O24 0.00358 -0.00096 0.00553
O25 -0.01349 -0.00393 0.00277
O26 0.00130 0.00081 -0.00170
O27 0.00060 0.00138 -0.00106
O28 0.00831 0.01330 -0.00868
O29 0.00115 -0.00112 -0.00130
O30 0.00233 -0.00189 0.00131
O31 -0.01116 0.00832 0.01684
O32 -0.00198 0.00156 0.00055
O33 0.01516 -0.00206 0.02376
O34 0.01370 0.00758 -0.00726
O35 -0.00198 -0.00711 -0.01228
O36 0.00265 0.00262 -0.00230
K1 0.00059 0.00280 -0.00079
K2 -0.00054 0.00002 0.00447
K3 0.00033 -0.00023 0.00041
K4 -0.00041 -0.00058 0.00115
Rb1 0.00064 0.00053 -0.00088
Rb2 -0.00093 -0.00219 -0.00112
Rb3 -0.00081 -0.00198 -0.00223
Rb4 -0.00083 -0.00204 -0.00265
Ta1 0.00832 0.00150 -0.00028
Ta2 0.01322 0.00951 -0.01027
Ta3 0.00287 -0.00561 -0.00776
Ta4 0.00031 0.00330 -0.00884
Ta5 0.00210 -0.00461 -0.00790
Ta6 -0.00008 0.00137 -0.00704
Ta7 -0.00933 0.04129 0.03979
Ta8 0.00103 0.00077 0.00170
Ta9 -0.01182 -0.01277 0.00980
Ta10 -0.00264 -0.00798 0.01039
Ta11 -0.00636 -0.00106 -0.00751
Ta12 0.01929 0.01030 0.04717
Au1 0.00195 0.00442 0.00185
Au2 0.02987 0.05171 0.05052
Au3 0.00308 0.00538 0.00250
Au4 -0.00101 0.00058 -0.00054

O18 moved by -0.00002 -0.00354 -0.01458; energy -211735.159834
O1 -0.00207 0.00049 -0.00451
O2 0.00140 -0.00183 -0.00232
O3 0.00172 -0.00049 0.00168
O4 0.00130 0.00216 -0.00123
O5 0.00302 0.01294 -0.01153
O6 -0.00046 0.00084 -0.00030
O7 0.00072 -0.00107 -0.00281
O8 -0.00007 -0.00204 0.00110
O9 -0.00140 0.00032 -0.00217
O10 0.00447 0.00518 -0.00343
O11 -0.00010 -0.00099 0.00001
O12 -0.00200 -0.02099 -0.05484
O13 0.00019 -0.00074 0.00286
O14 0.00127 -0.00201 -0.00385
O15 -0.00240 -0.00064 -0.00695
O16 0.00215 0.00074 -0.00296
O17 0.00121 0.00328 -0.00235
O18 0.05683 0.12385 0.20124
O19 -0.00344 -0.00889 0.00642
O20 0.00290 -0.00057 -0.00303
O21 -0.00146 0.00815 0.01244
O22 -0.00050 0.00168 -0.00134
O23 -0.00168 0.00274 -0.00059
O24 0.00111 0.00128 -0.00227
O25 0.00859 0.00261 -0.00425
O26 -0.00165 -0.00228 0.00072
O27 -0.00250 0.00014 -0.00215
O28 -0.00896 -0.01261 0.00890
O29 -0.00135 -0.00056 0.00289
O30 -0.00068 0.00035 -0.00036
O31 0.01018 -0.00796 -0.01609
O32 -0.00204 0.00114 -0.00250
O33 -0.01280 0.00250 -0.02131
O34 -0.01194 -0.00708 0.00673
O35 0.00098 0.00732 0.01368
O36 0.00181 -0.00080 -0.00006
K1 0.00001 0.00185 0.00107
K2 0.00079 0.00007 -0.00380
K3 -0.00048 0.00007 -0.00024
K4 0.00031 0.00083 -0.00081
Rb1 0.00038 0.00102 0.00127
Rb2 0.00154 0.00130 0.00004
Rb3 -0.00006 -0.00118 0.00163
Rb4 0.00055 -0.00109 0.00269
Ta1 -0.00777 -0.00123 0.00283
Ta2 -0.01172 -0.01216 0.01569
Ta3 -0.00384 0.00605 0.00416
Ta4 -0.00140 -0.00079 0.00258
Ta5 -0.00073 0.00108 0.01033
Ta6 0.00053 -0.00262 0.00232
Ta7 0.01119 -0.04221 -0.04207
Ta8 0.00375 -0.00184 -0.00064
Ta9 0.00911 0.00974 -0.00850
Ta10 0.00297 0.00396 -0.00822
Ta11 0.00401 -0.00327 0.01188
Ta12 -0.02068 -0.00930 -0.04612
Au1 -0.00126 -0.00250 -0.00110
Au2 -0.02812 -0.04893 -0.04933
Au3 -0.00193 -0.00212 -0.00071
Au4 0.00049 -0.00287 -0.00046

O19 moved by 0.01500 -0.00001 0.00000; energy -211735.160189
O1 0.00192 -0.00062 0.00144
O2 0.00046 -0.00112 -0.00173
O3 -0.00179 -0.00016 -0.00178
O4 0.00088 0.00077 -0.00084
O5 -0.00130 0.00113 -0.00091
O6 0.01862 -0.01772 0.00014
O7 0.00163 -0.00111 -0.00163
O8 -0.01138 0.00415 -0.00569
O9 -0.01499 0.00118 -0.00994
O10 -0.00007 0.00092 -0.00182
O11 -0.00101 -0.00131 0.00004
O12 0.00006 0.00035 -0.00018
O13 -0.01619 0.01733 0.00334
O14 -0.00005 0.00326 -0.00031
O15 -0.00114 -0.00047 -0.00340
O16 0.02002 0.00430 -0.01979
O17 -0.00158 0.00310 0.00411
O18 -0.00793 0.00594 0.00427
O19 -0.17978 -0.05762 0.04840
O20 -0.00028 -0.00007 -0.00162
O21 0.00435 0.00008 0.00601
O22 0.00717 0.00624 -0.00131
O23 0.00094 -0.00038 -0.00039
O24 0.00177 -0.00021 0.00452
O25 -0.00220 0.00070 -0.00359
O26 0.01122 -0.00943 -0.01867
O27 0.04435 0.01308 0.02290
O28 0.02614 0.03879 -0.01716
O29 -0.00232 -0.00327 0.00319
O30 -0.00030 -0.00065 -0.00037
O31 0.00193 -0.00026 -0.00090
O32 0.00386 -0.00100 0.00144
O33 0.00191 0.00017 0.00211
O34 0.00023 0.00135 -0.00085
O35 0.00076 0.00306 0.00277
O36 0.00992 -0.01245 0.00517
K1 -0.00015 0.00256 0.00140
K2 -0.00010 -0.00200 -0.00088
K3 -0.00299 0.00228 0.00003
K4 -0.00198 0.00042 0.00094
Rb1 0.00070 0.00190 0.00053
Rb2 0.00063 -0.00067 0.00065
Rb3 -0.00051 -0.00184 0.00006
Rb4 0.00235 -0.00248 0.00067
Ta1 -0.00101 0.00086 0.00353
Ta2 0.00343 -0.00282 0.00688
Ta3 0.02748 0.00135 -0.01895
Ta4 0.00776 0.00202 0.00084
Ta5 -0.01081 -0.00874 0.00909
Ta6 -0.01944 -0.00490 -0.02430
Ta7 -0.00943 -0.01282 0.00291
Ta8 -0.01001 0.00323 -0.00617
Ta9 0.04143 -0.01263 -0.01144
Ta10 0.01246 -0.00092 -0.00255
Ta11 -0.00293 -0.00095 0.00164
Ta12 -0.00015 -0.00358 -0.00132
Au1 0.00183 0.00196 0.00202
Au2 0.03994 0.03902 0.01380
Au3 0.00227 0.00496 0.00260
Au4 0.00340 -0.00428 0.00103

O19 moved by -0.01500 0.00001 0.00000; energy -211735.160172
O1 -0.00599 0.00068 -0.00382
O2 -0.00027 0.00076 0.00020
O3 0.00062 0.00045 -0.00156
O4 -0.00027 0.00033 -0.00015
O5 -0.00084 0.00053 -0.00095
O6 -0.02119 0.02158 0.00037
O7 -0.00277 0.00035 0.00261
O8 0.01110 -0.00455 0.00477
O9 0.01564 0.00020 0.01204
O10 0.00030 -0.00058 0.00092
O11 0.00079 -0.00059 0.00190
O12 0.00192 -0.00484 0.00033
O13 0.01540 -0.01313 -0.00390
O14 -0.00047 -0.00051 0.00045
O15 0.00138 -0.00148 0.00324
O16 -0.01903 -0.00310 0.01961
O17 0.00335 -0.00043 -0.00263
O18 0.00782 -0.00580 -0.00257
O19 0.17868 0.05270 -0.04560
O20 0.00109 -0.00098 -0.00038
O21 -0.00573 -0.00090 -0.00543
O22 -0.00927 -0.00491 0.00057
O23 -0.00110 0.00256 0.00036
O24 0.00288 0.00051 -0.00122
O25 -0.00280 -0.00197 0.00210
O26 -0.01127 0.00765 0.01709
O27 -0.04507 -0.01122 -0.02548
O28 -0.02628 -0.03775 0.01712
O29 0.00213 0.00158 -0.00157
O30 0.00192 -0.00089 0.00130
O31 -0.00268 0.00054 0.00162
O32 -0.00783 0.00366 -0.00336
O33 0.00041 0.00034 0.00049
O34 0.00139 -0.00090 0.00019
O35 -0.00174 -0.00292 -0.00144
O36 -0.00564 0.01448 -0.00754
K1 0.00074 0.00208 -0.00112
K2 0.00046 0.00232 0.00105
K3 0.00281 -0.00240 0.00013
K4 0.00186 -0.00016 -0.00057
Rb1 0.00032 -0.00034 -0.00012
Rb2 -0.00003 -0.00022 -0.00173
Rb3 -0.00037 -0.00134 -0.00065
Rb4 -0.00263 -0.00067 -0.00057
Ta1 0.00153 -0.00065 -0.00087
Ta2 -0.00175 0.00031 -0.00150
Ta3 -0.02872 0.00092 0.01607
Ta4 -0.00875 0.00049 -0.00713
Ta5 0.01214 0.00534 -0.00677
Ta6 0.01965 0.00356 0.01922
Ta7 0.00927 0.01472 -0.00463
Ta8 0.01457 -0.00439 0.00698
Ta9 -0.04096 0.01246 0.00979
Ta10 -0.01213 -0.00296 0.00470
Ta11 0.00058 -0.00335 0.00272
Ta12 0.00179 0.00331 0.00423
Au1 -0.00111 -0.00001 -0.00131
Au2 -0.04076 -0.04093 -0.01478
Au3 -0.00107 -0.00160 -0.00075
Au4 -0.00402 0.00206 -0.00207

O19 moved by 0.00710 0.01321 0.00000; energy -211735.159368
O1 -0.00003 -0.00101 0.00133
O2 0.00004 -0.00055 -0.00067
O3 -0.00525 -0.00032 -0.00718
O4 -0.00009 0.00073 -0.00006
O5 -0.00090 0.00153 0.00074
O6 -0.00840 0.01764 0.00032
O7 0.00034 -0.00040 0.00036
O8 -0.00862 0.00295 -0.01528
O9 0.00085 0.00216 0.01249
O10 -0.00150 -0.00180 0.00216
O11 -0.00016 -0.00028 0.00198
O12 0.00045 0.00083 0.00242
O13 -0.00473 0.06106 -0.01099
O14 0.00145 0.00143 -0.00111
O15 0.00054 -0.00093 0.00007
O16 0.00478 -0.01012 -0.00737
O17 0.00108 0.00241 0.00323
O18 -0.00126 0.00451 0.00932
O19 -0.13229 -0.25430 -0.02214
O20 -0.00042 0.00025 -0.00201
O21 -0.00125 0.00167 -0.00033
O22 0.00157 0.00279 -0.00109
O23 -0.00304 0.00622 0.00058
O24 0.00220 -0.00160 0.00453
O25 -0.00194 0.00208 -0.00123
O26 0.00471 -0.01871 -0.01333
O27 0.03009 0.00167 0.01390
O28 0.02111 0.03430 -0.01390
O29 -0.00369 -0.00021 0.00047
O30 0.00189 -0.00171 0.00228
O31 0.00015 0.00043 0.00051
O32 0.00141 -0.00095 0.00027
O33 0.00356 0.00050 0.00477
O34 0.00476 0.00691 -0.00448
O35 0.00179 0.00261 0.00362
O36 -0.00383 -0.00474 -0.00392
K1 0.00040 0.00258 -0.00090
K2 -0.00202 -0.00383 0.00015
K3 -0.00023 0.00039 0.00049
K4 -0.00117 0.00069 0.00003
Rb1 0.00069 -0.00004 -0.00038
Rb2 0.00049 -0.00053 -0.00001
Rb3 -0.00068 -0.00248 -0.00031
Rb4 0.00119 0.00109 0.00005
Ta1 0.00313 -0.00078 0.00370
Ta2 0.00251 -0.00068 0.00052
Ta3 0.00331 0.04674 0.01833
Ta4 -0.00235 0.00209 -0.01094
Ta5 -0.00540 -0.00205 0.00301
Ta6 -0.01172 -0.00045 -0.01668
Ta7 -0.00467 -0.01868 0.00205
Ta8 0.00883 -0.00533 0.00431
Ta9 0.03943 0.03764 -0.01146
Ta10 0.01623 -0.00775 0.01662
Ta11 -0.00229 -0.00085 -0.00159
Ta12 -0.00821 -0.00535 -0.00617
Au1 0.00234 0.00376 0.00353
Au2 0.05111 0.09294 0.02923
Au3 -0.00028 0.00383 0.00420
Au4 0.00399 -0.00001 0.00197

O19 moved by -0.00710 -0.01321 0.00000; energy -211735.159356
O1 -0.00405 0.00109 -0.00377
O2 0.00015 0.00018 -0.00088
O3 0.00401 0.00060 0.00378
O4 0.00072 0.00041 -0.00096
O5 -0.00123 0.00013 -0.00268
O6 0.00614 -0.01377 0.00010
O7 -0.00146 -0.00035 0.00058
O8 0.00830 -0.00325 0.01417
O9 -0.00038 -0.00080 -0.01054
O10 0.00176 0.00219 -0.00310
O11 -0.00006 -0.00165 -0.00006
O12 0.00154 -0.00534 -0.00237
O13 0.00401 -0.05493 0.01025
O14 -0.00200 0.00138 0.00128
O15 -0.00034 -0.00101 -0.00031
O16 -0.00344 0.01138 0.00674
O17 0.00070 0.00024 -0.00177
O18 0.00081 -0.00475 -0.00811
O19 0.13494 0.25689 0.03018
O20 0.00122 -0.00130 -0.00001
O21 -0.00006 -0.00254 0.00098
O22 -0.00373 -0.00154 0.00037
O23 0.00291 -0.00409 -0.00061
O24 0.00244 0.00191 -0.00128
O25 -0.00306 -0.00335 -0.00027
O26 -0.00495 0.01685 0.01213
O27 -0.03146 -0.00028 -0.01669
O28 -0.02158 -0.03335 0.01401
O29 0.00340 -0.00149 0.00120
O30 -0.00030 0.00019 -0.00138
O31 -0.00086 -0.00019 0.00016
O32 -0.00538 0.00363 -0.00219
O33 -0.00132 0.00002 -0.00228
O34 -0.00319 -0.00646 0.00377
O35 -0.00285 -0.00243 -0.00230
O36 0.00837 0.00640 0.00167
K1 0.00019 0.00207 0.00121
K2 0.00238 0.00417 -0.00003
K3 0.00009 -0.00055 -0.00035
K4 0.00106 -0.00044 0.00032
Rb1 0.00033 0.00160 0.00079
Rb2 0.00010 -0.00036 -0.00105
Rb3 -0.00020 -0.00069 -0.00027
Rb4 -0.00142 -0.00432 0.00016
Ta1 -0.00262 0.00096 -0.00098
Ta2 -0.00086 -0.00186 0.00498
Ta3 -0.00576 -0.04539 -0.02103
Ta4 0.00142 0.00044 0.00480
Ta5 0.00664 -0.00152 -0.00054
Ta6 0.01206 -0.00084 0.01177
Ta7 0.00433 0.02084 -0.00366
Ta8 -0.00428 0.00435 -0.00359
Ta9 -0.03695 -0.03778 0.00870
Ta10 -0.01553 0.00392 -0.01436
Ta11 -0.00003 -0.00349 0.00608
Ta12 0.01004 0.00497 0.00934
Au1 -0.00162 -0.00182 -0.00276
Au2 -0.05612 -0.10203 -0.03399
Au3 0.00144 -0.00052 -0.00238
Au4 -0.00447 -0.00231 -0.00294

O19 moved by 0.00002 0.00354 0.01458; energy -211735.160035
O1 -0.00398 -0.00020 -0.00023
O2 -0.00006 0.00053 0.00171
O3 -0.00014 -0.00093 -0.00261
O4 -0.00145 -0.00118 0.00204
O5 -0.00101 0.00298 0.00210
O6 -0.03008 0.04058 0.00261
O7 -0.00265 0.00005 0.00420
O8 0.00532 -0.02163 0.01369
O9 0.01179 0.01289 0.02968
O10 -0.00213 -0.00299 0.00539
O11 0.00050 0.00147 0.00430
O12 0.00053 -0.00279 0.00296
O13 0.00643 0.01958 -0.02081
O14 -0.00001 -0.00126 -0.00054
O15 0.00244 -0.00110 0.00608
O16 -0.02417 -0.00896 0.01650
O17 0.00371 0.00126 -0.00008
O18 0.00121 0.00075 -0.00363
O19 0.03563 -0.11661 -0.17639
O20 0.00079 -0.00057 0.00271
O21 -0.00718 0.00039 -0.00857
O22 -0.00431 -0.00060 -0.00187
O23 -0.00284 0.00266 -0.00261
O24 0.00502 0.00001 0.00363
O25 -0.00211 0.00017 0.00321
O26 -0.00933 -0.00341 0.00485
O27 -0.00357 0.00186 -0.01842
O28 -0.01209 -0.01809 0.01147
O29 0.00258 -0.00115 -0.00613
O30 0.00392 -0.00178 0.00465
O31 -0.00287 0.00059 0.00324
O32 -0.00482 0.00145 -0.00265
O33 0.00420 0.00037 0.00637
O34 0.00273 0.00072 -0.00181
O35 0.00017 0.00141 0.00200
O36 -0.00128 -0.00041 -0.01207
K1 0.00093 0.00197 -0.00320
K2 -0.00072 -0.00056 0.00215
K3 0.00080 -0.00106 0.00214
K4 0.00078 0.00013 -0.00151
Rb1 -0.00003 -0.00067 -0.00092
Rb2 0.00037 0.00015 -0.00291
Rb3 -0.00039 -0.00142 -0.00139
Rb4 -0.00034 -0.00059 0.00464
Ta1 0.00193 0.00070 -0.00477
Ta2 0.00117 -0.00031 -0.00959
Ta3 -0.00475 0.00967 0.04959
Ta4 -0.01295 -0.00078 -0.01979
Ta5 0.01047 0.00716 -0.00892
Ta6 0.00375 0.00087 0.00438
Ta7 0.00857 0.00222 -0.00286
Ta8 0.01681 -0.00625 0.02201
Ta9 -0.01566 0.01754 0.03841
Ta10 -0.00449 0.00752 0.01868
Ta11 -0.00188 -0.00139 -0.00633
Ta12 -0.00359 -0.00065 -0.00450
Au1 -0.00055 -0.00195 0.00197
Au2 0.02911 0.06112 0.04322
Au3 -0.00286 0.00058 0.00303
Au4 0.00261 -0.00003 0.00148

O19 moved by -0.00002 -0.00354 -0.01458; energy -211735.160054
O1 -0.00015 0.00028 -0.00222
O2 0.00023 -0.00087 -0.00321
O3 -0.00106 0.00122 -0.00072
O4 0.00205 0.00229 -0.00302
O5 -0.00114 -0.00132 -0.00395
O6 0.02693 -0.03561 -0.00190
O7 0.00150 -0.00079 -0.00319
O8 -0.00557 0.02171 -0.01502
O9 -0.01099 -0.01101 -0.02682
O10 0.00234 0.00329 -0.00623
O11 -0.00070 -0.00333 -0.00232
O12 0.00146 -0.00172 -0.00276
O13 -0.00696 -0.01548 0.01999
O14 -0.00052 0.00401 0.00066
O15 -0.00221 -0.00085 -0.00622
O16 0.02495 0.00996 -0.01682
O17 -0.00185 0.00137 0.00147
O18 -0.00157 -0.00071 0.00546
O19 -0.02898 0.11334 0.17409
O20 0.00003 -0.00049 -0.00466
O21 0.00570 -0.00122 0.00902
O22 0.00203 0.00178 0.00113
O23 0.00263 -0.00049 0.00252
O24 -0.00032 0.00031 -0.00038
O25 -0.00291 -0.00147 -0.00463
O26 0.00925 0.00196 -0.00601
O27 0.00151 -0.00044 0.01513
O28 0.01127 0.01814 -0.01130
O29 -0.00277 -0.00054 0.00770
O30 -0.00224 0.00022 -0.00367
O31 0.00206 -0.00032 -0.00246
O32 0.00077 0.00125 0.00067
O33 -0.00188 0.00014 -0.00376
O34 -0.00111 -0.00028 0.00115
O35 -0.00118 -0.00125 -0.00065
O36 0.00578 0.00209 0.00966
K1 -0.00032 0.00268 0.00345
K2 0.00108 0.00089 -0.00195
K3 -0.00094 0.00089 -0.00197
K4 -0.00088 0.00012 0.00184
Rb1 0.00104 0.00219 0.00131
Rb2 0.00022 -0.00105 0.00182
Rb3 -0.00048 -0.00175 0.00079
Rb4 0.00010 -0.00270 -0.00425
Ta1 -0.00137 -0.00049 0.00736
Ta2 0.00052 -0.00215 0.01486
Ta3 0.00129 -0.00562 -0.05083
Ta4 0.01166 0.00326 0.01330
Ta5 -0.00901 -0.01053 0.01120
Ta6 -0.00321 -0.00210 -0.00898
Ta7 -0.00856 -0.00004 0.00104
Ta8 -0.01191 0.00512 -0.02081
Ta9 0.01357 -0.01964 -0.03679
Ta10 0.00489 -0.01142 -0.01664
Ta11 -0.00047 -0.00292 0.01068
Ta12 0.00525 0.00037 0.00742
Au1 0.00125 0.00393 -0.00129
Au2 -0.03104 -0.06469 -0.04455
Au3 0.00406 0.00270 -0.00126
Au4 -0.00316 -0.00223 -0.00247

O20 moved by 0.01500 -0.00001 0.00000; energy -211735.159877
O1 0.00287 0.00058 -0.00383
O2 0.01596 -0.02808 -0.00424
O3 0.03259 0.00236 0.04498
O4 0.05012 0.03379 -0.00342
O5 0.01821 -0.01776 -0.02507
O6 -0.00060 0.00031 0.00070
O7 0.00835 -0.00120 -0.00400
O8 0.00173 -0.00332 -0.00061
O9 0.00111 0.00037 0.00436
O10 -0.02400 -0.01634 0.01287
O11 0.00074 -0.00292 0.00124
O12 0.01329 -0.00337 -0.02437
O13 0.00197 -0.00126 0.00369
O14 0.00078 0.00246 0.00201
O15 0.03160 -0.01970 0.02126
O16 -0.00098 -0.00223 0.00365
O17 -0.00059 0.00289 0.00254
O18 -0.00206 0.00125 -0.00189
O19 0.00042 -0.00145 0.00054
O20 -0.22081 0.13522 -0.05352
O21 -0.00219 -0.00037 0.00002
O22 -0.00183 -0.00014 0.00015
O23 -0.00107 0.00114 0.00002
O24 0.00189 0.00329 -0.00214
O25 -0.01650 0.00721 0.00336
O26 0.00001 -0.00103 -0.00044
O27 -0.00007 0.00053 -0.00060
O28 -0.00163 0.00045 0.00022
O29 -0.00202 0.00036 0.00401
O30 -0.00337 0.00323 -0.00084
O31 -0.01980 0.00097 0.01327
O32 0.00212 -0.00014 0.00095
O33 0.01009 0.00209 0.00679
O34 0.00786 0.00669 -0.00351
O35 0.00092 -0.00219 -0.00196
O36 0.00180 -0.00127 0.00107
K1 -0.00115 0.00730 0.00033
K2 0.00010 -0.00022 -0.00057
K3 -0.00038 -0.00056 -0.00002
K4 0.00052 0.00094 0.00011
Rb1 -0.00193 0.00128 0.00227
Rb2 -0.00401 -0.00083 0.00030
Rb3 0.00395 0.00359 0.00335
Rb4 0.00260 -0.00235 -0.00228
Ta1 0.07027 -0.04261 0.01556
Ta2 0.06573 -0.04568 0.00055
Ta3 0.00024 0.00486 -0.00677
Ta4 0.01072 0.00599 -0.01011
Ta5 -0.01779 -0.00483 -0.01404
Ta6 -0.00112 -0.00135 -0.00200
Ta7 0.01472 -0.00987 0.00335
Ta8 0.00451 0.00136 -0.00230
Ta9 -0.00220 0.00044 -0.00025
Ta10 -0.01434 -0.00062 -0.01546
Ta11 -0.02545 -0.02440 0.01774
Ta12 -0.01542 -0.00131 0.01058
Au1 0.00286 0.00496 0.00229
Au2 0.00033 0.00016 -0.00020
Au3 -0.00002 0.00134 0.00070
Au4 0.00034 -0.00002 -0.00042

O20 moved by -0.01500 0.00001 0.00000; energy -211735.159886
O1 -0.00697 -0.00047 0.00130
O2 -0.01551 0.02706 0.00253
O3 -0.03318 -0.00200 -0.04775
O4 -0.04836 -0.03193 0.00247
O5 -0.02046 0.01930 0.02305
O6 -0.00208 0.00391 -0.00027
O7 -0.00943 0.00043 0.00491
O8 -0.00186 0.00300 -0.00039
O9 -0.00052 0.00110 -0.00225
O10 0.02436 0.01637 -0.01385
O11 -0.00094 0.00098 0.00070
O12 -0.01141 -0.00105 0.02475
O13 -0.00244 0.00540 -0.00416
O14 -0.00128 0.00030 -0.00186
O15 -0.03181 0.01819 -0.02173
O16 0.00238 0.00348 -0.00433
O17 0.00239 -0.00022 -0.00110
O18 0.00194 -0.00090 0.00368
O19 0.00179 -0.00033 -0.00051
O20 0.21735 -0.13735 0.04466
O21 0.00075 -0.00047 0.00047
O22 -0.00041 0.00136 -0.00087
O23 0.00088 0.00102 -0.00006
O24 0.00272 -0.00295 0.00531
O25 0.01133 -0.00867 -0.00527
O26 -0.00039 -0.00049 -0.00052
O27 -0.00187 0.00098 -0.00261
O28 0.00098 0.00000 -0.00005
O29 0.00178 -0.00203 -0.00236
O30 0.00493 -0.00469 0.00175
O31 0.01878 -0.00060 -0.01264
O32 -0.00615 0.00285 -0.00292
O33 -0.00770 -0.00155 -0.00413
O34 -0.00620 -0.00623 0.00285
O35 -0.00192 0.00234 0.00329
O36 0.00266 0.00306 -0.00338
K1 0.00173 -0.00262 -0.00004
K2 0.00026 0.00057 0.00074
K3 0.00024 0.00040 0.00018
K4 -0.00061 -0.00069 0.00024
Rb1 0.00293 0.00027 -0.00184
Rb2 0.00457 -0.00006 -0.00139
Rb3 -0.00477 -0.00689 -0.00400
Rb4 -0.00288 -0.00078 0.00230
Ta1 -0.06530 0.03962 -0.00774
Ta2 -0.06509 0.04752 0.00689
Ta3 -0.00134 -0.00428 0.00319
Ta4 -0.01165 -0.00342 0.00380
Ta5 0.01909 0.00139 0.01658
Ta6 0.00165 0.00005 -0.00268
Ta7 -0.01488 0.01190 -0.00505
Ta8 0.00027 -0.00244 0.00324
Ta9 -0.00036 -0.00325 0.00141
Ta10 0.01458 -0.00328 0.01738
Ta11 0.02288 0.01974 -0.01308
Ta12 0.01695 0.00102 -0.00765
Au1 -0.00214 -0.00298 -0.00158
Au2 -0.00066 -0.00075 -0.00008
Au3 0.00126 0.00200 0.00102
Au4 -0.00088 -0.00223 -0.00060

O20 moved by 0.00710 0.01321 0.00000; energy -211735.160372
O1 -0.00196 0.00128 -0.00228
O2 -0.01290 0.00289 -0.00647
O3 -0.00504 0.00200 -0.01217
O4 0.01565 -0.00113 0.00425
O5 -0.00951 0.01722 0.01659
O6 -0.00258 0.00340 0.00002
O7 -0.00055 -0.00130 -0.00041
O8 -0.00002 0.00130 -0.00018
O9 -0.00047 0.00116 -0.00190
O10 0.00599 0.03178 -0.00702
O11 0.00068 0.00364 0.00056
O12 0.00300 -0.01176 -0.00257
O13 -0.00055 0.00309 -0.00092
O14 0.00205 -0.00241 0.00044
O15 -0.01339 -0.00661 -0.01341
O16 0.00068 0.00105 -0.00125
O17 0.00491 0.00549 -0.00005
O18 0.00006 -0.00372 0.00067
O19 0.00118 -0.00058 0.00008
O20 0.01873 -0.18420 -0.06592
O21 -0.00210 -0.00195 -0.00196
O22 -0.00020 0.00221 -0.00087
O23 -0.00156 0.00148 0.00255
O24 0.00337 0.00079 -0.00026
O25 -0.00238 -0.00165 0.02690
O26 0.00012 0.00122 0.00012
O27 -0.00072 0.00111 -0.00142
O28 0.00121 0.00082 -0.00114
O29 -0.00061 -0.00119 0.00105
O30 0.00356 0.00192 0.00067
O31 0.00194 -0.00024 -0.03007
O32 -0.00256 0.00181 -0.00140
O33 0.00115 0.00025 0.00205
O34 -0.00093 -0.00241 0.00087
O35 -0.00163 -0.00006 0.00130
O36 0.00176 0.00176 -0.00160
K1 0.00212 -0.00018 0.00075
K2 -0.00032 0.00021 -0.00049
K3 -0.00014 0.00007 -0.00019
K4 -0.00041 -0.00244 0.00119
Rb1 0.00143 0.00102 -0.00014
Rb2 -0.00116 -0.00054 -0.00020
Rb3 0.00022 0.01039 0.00425
Rb4 0.00035 0.00187 -0.00342
Ta1 0.03510 0.02041 0.03677
Ta2 -0.03517 0.10561 0.02864
Ta3 0.00090 -0.00145 0.00001
Ta4 -0.01270 -0.01060 0.00803
Ta5 0.00336 0.00282 0.00672
Ta6 -0.00046 -0.00404 -0.00136
Ta7 -0.00244 0.01978 0.00856
Ta8 0.00452 -0.00290 0.00024
Ta9 -0.00238 -0.00427 0.00026
Ta10 0.00388 -0.00224 0.00363
Ta11 -0.00566 -0.00589 0.00540
Ta12 0.00529 0.00814 -0.00293
Au1 -0.00160 -0.00198 -0.00074
Au2 0.00011 -0.00008 -0.00023
Au3 -0.00083 -0.00061 0.00090
Au4 -0.00041 -0.00155 -0.00049

O20 moved by -0.00710 -0.01321 0.00000; energy -211735.160378
O1 -0.00215 -0.00123 -0.00017
O2 0.01311 -0.00304 0.00503
O3 0.00352 -0.00175 0.00836
O4 -0.01486 0.00213 -0.00512
O5 0.00745 -0.01545 -0.01847
O6 -0.00010 0.00084 0.00041
O7 -0.00060 0.00055 0.00139
O8 -0.00017 -0.00156 -0.00084
O9 0.00102 0.00032 0.00392
O10 -0.00574 -0.03061 0.00601
O11 -0.00091 -0.00550 0.00137
O12 -0.00104 0.00729 0.00280
O13 0.00001 0.00112 0.00036
O14 -0.00263 0.00524 -0.00031
O15 0.01362 0.00453 0.01309
O16 0.00070 0.00020 0.00058
O17 -0.00310 -0.00293 0.00141
O18 -0.00022 0.00406 0.00112
O19 0.00103 -0.00117 -0.00007
O20 -0.01368 0.18133 0.06339
O21 0.00068 0.00111 0.00248
O22 -0.00203 -0.00100 0.00015
O23 0.00141 0.00065 -0.00264
O24 0.00130 -0.00050 0.00353
O25 -0.00271 0.00014 -0.02822
O26 -0.00051 -0.00272 -0.00108
O27 -0.00122 0.00041 -0.00181
O28 -0.00189 -0.00039 0.00132
O29 0.00044 -0.00051 0.00051
O30 -0.00189 -0.00350 0.00028
O31 -0.00262 0.00056 0.03103
O32 -0.00146 0.00088 -0.00055
O33 0.00115 0.00026 0.00053
O34 0.00251 0.00281 -0.00151
O35 0.00062 0.00020 0.00002
O36 0.00272 0.00007 -0.00076
K1 -0.00152 0.00482 -0.00047
K2 0.00069 0.00014 0.00068
K3 -0.00001 -0.00022 0.00036
K4 0.00030 0.00271 -0.00086
Rb1 -0.00040 0.00052 0.00053
Rb2 0.00179 -0.00036 -0.00091
Rb3 -0.00130 -0.01447 -0.00543
Rb4 -0.00065 -0.00505 0.00343
Ta1 -0.03530 -0.02014 -0.03452
Ta2 0.03359 -0.10601 -0.02169
Ta3 -0.00195 0.00198 -0.00350
Ta4 0.01153 0.01305 -0.01415
Ta5 -0.00200 -0.00639 -0.00431
Ta6 0.00092 0.00285 -0.00332
Ta7 0.00235 -0.01768 -0.01029
Ta8 0.00016 0.00184 0.00077
Ta9 -0.00013 0.00140 0.00092
Ta10 -0.00340 -0.00171 -0.00136
Ta11 0.00333 0.00167 -0.00105
Ta12 -0.00358 -0.00840 0.00589
Au1 0.00231 0.00392 0.00146
Au2 -0.00043 -0.00051 -0.00004
Au3 0.00205 0.00391 0.00082
Au4 -0.00014 -0.00070 -0.00053

O20 moved by 0.00002 0.00354 0.01458; energy -211735.159744
O1 -0.00204 0.00036 -0.00155
O2 -0.00573 -0.00445 -0.01916
O3 0.00586 0.00035 0.01001
O4 0.00434 0.00314 -0.00750
O5 -0.00511 0.00684 0.00772
O6 -0.00124 0.00211 0.00158
O7 0.00033 -0.00077 -0.00108
O8 0.00037 -0.00009 0.00030
O9 0.00142 -0.00091 0.00181
O10 0.00929 0.00508 -0.01153
O11 0.00093 0.00010 0.00030
O12 -0.00621 -0.00205 0.00390
O13 -0.00068 0.00144 0.00228
O14 0.00313 -0.00143 0.00116
O15 0.00027 -0.01214 -0.01453
O16 0.00048 -0.00147 0.00138
O17 0.00302 0.00441 0.00196
O18 -0.00219 0.00108 0.00271
O19 0.00061 -0.00149 0.00382
O20 -0.01576 -0.11351 -0.21595
O21 0.00276 -0.00115 0.00745
O22 -0.00184 -0.00025 0.00130
O23 -0.00230 0.00602 0.00610
O24 -0.00011 -0.00148 -0.00016
O25 0.00477 0.02248 0.04444
O26 0.00011 0.00261 0.00107
O27 0.00098 0.00018 0.00257
O28 -0.00342 -0.00281 0.00242
O29 -0.00168 -0.00066 0.00378
O30 0.00156 0.00083 -0.00124
O31 -0.00280 -0.00907 0.01375
O32 -0.00141 0.00124 0.00022
O33 -0.00205 0.00032 -0.00299
O34 0.00012 -0.00031 0.00014
O35 -0.00112 0.00097 0.00132
O36 0.00213 0.00106 0.00119
K1 0.00108 0.00172 0.00116
K2 -0.00013 0.00001 -0.00184
K3 -0.00007 -0.00018 -0.00120
K4 -0.00004 0.00006 0.00162
Rb1 0.00213 -0.00012 -0.00021
Rb2 -0.00033 -0.00036 0.00115
Rb3 -0.00005 0.00558 0.00344
Rb4 -0.00103 -0.00165 0.00610
Ta1 0.07044 -0.02008 0.09345
Ta2 -0.06423 0.11562 0.07888
Ta3 -0.00069 0.00325 -0.00760
Ta4 -0.00495 -0.00088 0.00201
Ta5 -0.00271 0.00205 0.00114
Ta6 0.00132 -0.00101 -0.00735
Ta7 0.00788 0.00567 -0.01164
Ta8 0.00327 -0.00272 -0.00968
Ta9 0.00033 -0.00071 -0.00608
Ta10 -0.00184 -0.00132 -0.00480
Ta11 0.00076 -0.00251 0.00966
Ta12 0.00658 -0.00133 0.00220
Au1 -0.00015 -0.00047 0.00022
Au2 -0.00066 -0.00141 -0.00070
Au3 -0.00315 -0.00419 0.00201
Au4 -0.00057 -0.00156 -0.00089

O20 moved by -0.00002 -0.00354 -0.01458; energy -211735.159789
O1 -0.00206 -0.00030 -0.00087
O2 0.00576 0.00413 0.01756
O3 -0.00720 -0.00003 -0.01348
O4 -0.00397 -0.00214 0.00648
O5 0.00310 -0.00534 -0.00974
O6 -0.00144 0.00212 -0.00114
O7 -0.00148 0.00003 0.00208
O8 -0.00055 -0.00018 -0.00133
O9 -0.00083 0.00243 0.00030
O10 -0.00905 -0.00496 0.01065
O11 -0.00115 -0.00202 0.00166
O12 0.00813 -0.00245 -0.00377
O13 0.00016 0.00278 -0.00282
O14 -0.00374 0.00427 -0.00101
O15 -0.00001 0.01011 0.01437
O16 0.00086 0.00272 -0.00203
O17 -0.00124 -0.00181 -0.00053
O18 0.00199 -0.00076 -0.00095
O19 0.00159 -0.00023 -0.00384
O20 0.01601 0.11006 0.21201
O21 -0.00421 0.00029 -0.00696
O22 -0.00042 0.00143 -0.00200
O23 0.00215 -0.00396 -0.00622
O24 0.00481 0.00182 0.00347
O25 -0.00951 -0.02298 -0.04457
O26 -0.00047 -0.00403 -0.00202
O27 -0.00289 0.00136 -0.00577
O28 0.00275 0.00326 -0.00226
O29 0.00151 -0.00104 -0.00220
O30 0.00007 -0.00239 0.00218
O31 0.00202 0.00913 -0.01291
O32 -0.00260 0.00146 -0.00215
O33 0.00434 0.00019 0.00555
O34 0.00150 0.00075 -0.00081
O35 0.00012 -0.00086 -0.00003
O36 0.00235 0.00075 -0.00354
K1 -0.00049 0.00294 -0.00089
K2 0.00051 0.00034 0.00202
K3 -0.00009 0.00003 0.00137
K4 -0.00006 0.00019 -0.00127
Rb1 -0.00114 0.00167 0.00060
Rb2 0.00092 -0.00054 -0.00224
Rb3 -0.00099 -0.00929 -0.00424
Rb4 0.00085 -0.00130 -0.00678
Ta1 -0.06598 0.01831 -0.08901
Ta2 0.06277 -0.11351 -0.07352
Ta3 -0.00035 -0.00275 0.00407
Ta4 0.00396 0.00345 -0.00838
Ta5 0.00407 -0.00563 0.00116
Ta6 -0.00086 -0.00022 0.00260
Ta7 -0.00788 -0.00346 0.01006
Ta8 0.00144 0.00172 0.01070
Ta9 -0.00287 -0.00222 0.00728
Ta10 0.00222 -0.00262 0.00699
Ta11 -0.00304 -0.00170 -0.00537
Ta12 -0.00494 0.00106 0.00088
Au1 0.00089 0.00244 0.00052
Au2 0.00035 0.00083 0.00044
Au3 0.00428 0.00737 -0.00022
Au4 0.00002 -0.00068 -0.00012

O21 moved by 0.01500 -0.00001 0.00000; energy -211735.159616
O1 -0.00259 -0.00200 0.00283
O2 -0.00174 0.00169 0.00277
O3 -0.00611 -0.00110 -0.01266
O4 -0.00277 -0.00245 0.00124
O5 -0.00225 -0.00369 0.00055
O6 0.03178 -0.02021 0.01306
O7 -0.00078 0.00001 0.00326
O8 0.00677 -0.00444 -0.00195
O9 0.00569 -0.00035 0.00573
O10 -0.00362 -0.00474 0.00340
O11 0.00021 -0.00074 0.00251
O12 0.02317 -0.02574 0.02400
O13 0.00885 -0.00187 -0.00397
O14 -0.00031 0.00072 -0.00003
O15 0.00276 -0.00145 0.00638
O16 -0.00118 -0.00437 0.00200
O17 -0.00148 0.00212 0.00232
O18 0.02332 -0.02906 0.00870
O19 0.00613 -0.00428 -0.00579
O20 -0.00107 -0.00131 0.00280
O21 -0.25355 0.00595 -0.24334
O22 -0.02186 -0.02167 0.01217
O23 -0.01193 0.02231 0.01819
O24 0.00217 -0.00065 0.00567
O25 -0.01151 -0.00650 0.00258
O26 -0.00028 0.00122 -0.00108
O27 -0.00653 0.00262 -0.01083
O28 0.03894 0.03670 -0.00572
O29 0.04829 -0.00307 -0.01045
O30 0.00196 -0.00112 0.00274
O31 -0.02605 0.01254 0.01782
O32 -0.00085 -0.00001 -0.00009
O33 0.00646 -0.00091 0.00766
O34 0.01130 0.00679 -0.00627
O35 0.00130 -0.00501 -0.00226
O36 0.01243 -0.01112 -0.00326
K1 0.00020 0.00307 -0.00247
K2 -0.00080 0.00064 0.00562
K3 -0.00120 -0.00293 0.00143
K4 0.00012 -0.00193 -0.00057
Rb1 -0.00136 -0.00074 -0.00243
Rb2 -0.00130 -0.00116 -0.00204
Rb3 0.00074 -0.00206 -0.00327
Rb4 0.00055 -0.00368 -0.00110
Ta1 0.01986 0.00535 -0.00355
Ta2 0.00810 0.00915 -0.01094
Ta3 -0.01549 0.02004 0.00407
Ta4 -0.00095 0.00236 -0.01050
Ta5 -0.00075 0.00080 -0.00571
Ta6 0.01441 0.01010 -0.00779
Ta7 0.11516 0.01252 0.11076
Ta8 0.04454 -0.00300 0.04088
Ta9 -0.02045 -0.02036 0.01917
Ta10 -0.02336 0.01425 0.02828
Ta11 -0.00224 -0.00062 -0.00680
Ta12 -0.01795 0.01072 0.00035
Au1 0.00120 0.00205 0.00096
Au2 0.00295 0.00490 0.00180
Au3 0.00117 0.00248 0.00160
Au4 0.00176 0.00329 0.00159

O21 moved by -0.01500 0.00001 0.00000; energy -211735.159627
O1 -0.00151 0.00207 -0.00528
O2 0.00191 -0.00203 -0.00428
O3 0.00485 0.00140 0.00920
O4 0.00338 0.00357 -0.00224
O5 0.00013 0.00533 -0.00245
O6 -0.03424 0.02442 -0.01255
O7 -0.00035 -0.00075 -0.00229
O8 -0.00694 0.00410 0.00091
O9 -0.00509 0.00185 -0.00361
O10 0.00385 0.00507 -0.00429
O11 -0.00042 -0.00117 -0.00057
O12 -0.02134 0.02129 -0.02387
O13 -0.00932 0.00599 0.00347
O14 -0.00025 0.00209 0.00019
O15 -0.00253 -0.00049 -0.00653
O16 0.00253 0.00558 -0.00264
O17 0.00329 0.00051 -0.00090
O18 -0.02367 0.02973 -0.00707
O19 -0.00394 0.00250 0.00582
O20 0.00187 0.00026 -0.00475
O21 0.25413 -0.00586 0.24858
O22 0.01942 0.02286 -0.01307
O23 0.01144 -0.01978 -0.01811
O24 0.00251 0.00097 -0.00241
O25 0.00656 0.00512 -0.00378
O26 -0.00008 -0.00276 0.00010
O27 0.00466 -0.00108 0.00766
O28 -0.04002 -0.03669 0.00580
O29 -0.04738 0.00148 0.01201
O30 -0.00033 -0.00041 -0.00180
O31 0.02556 -0.01240 -0.01688
O32 -0.00316 0.00272 -0.00184
O33 -0.00417 0.00143 -0.00511
O34 -0.00961 -0.00631 0.00556
O35 -0.00231 0.00516 0.00358
O36 -0.00788 0.01277 0.00097
K1 0.00040 0.00159 0.00275
K2 0.00102 -0.00027 -0.00537
K3 0.00105 0.00275 -0.00126
K4 -0.00022 0.00218 0.00092
Rb1 0.00236 0.00228 0.00280
Rb2 0.00188 0.00026 0.00097
Rb3 -0.00159 -0.00111 0.00266
Rb4 -0.00082 0.00052 0.00114
Ta1 -0.01921 -0.00519 0.00615
Ta2 -0.00646 -0.01161 0.01626
Ta3 0.01442 -0.01943 -0.00767
Ta4 -0.00012 0.00017 0.00422
Ta5 0.00208 -0.00433 0.00808
Ta6 -0.01396 -0.01139 0.00307
Ta7 -0.11992 -0.01056 -0.12206
Ta8 -0.03747 0.00084 -0.03538
Ta9 0.01791 0.01766 -0.01809
Ta10 0.02368 -0.01795 -0.02587
Ta11 -0.00012 -0.00371 0.01121
Ta12 0.01955 -0.01096 0.00268
Au1 -0.00049 -0.00008 -0.00023
Au2 -0.00329 -0.00551 -0.00206
Au3 0.00004 0.00083 0.00015
Au4 -0.00228 -0.00552 -0.00260

O21 moved by 0.00710 0.01321 0.00000; energy -211735.160738
O1 -0.00238 0.00017 -0.00146
O2 -0.00091 0.00054 0.00080
O3 -0.00419 -0.00085 -0.00751
O4 -0.00085 -0.00105 -0.00010
O5 -0.00191 -0.00171 -0.00117
O6 0.01444 -0.00615 0.00546
O7 -0.00062 0.00003 0.00156
O8 0.00431 -0.00197 -0.00063
O9 0.00261 0.00014 0.00290
O10 -0.00152 -0.00207 0.00059
O11 0.00024 -0.00101 0.00161
O12 0.01645 -0.01684 0.01711
O13 0.00409 -0.00035 -0.00197
O14 -0.00060 0.00165 0.00039
O15 0.00029 -0.00158 0.00219
O16 -0.00057 -0.00133 0.00080
O17 0.00103 0.00109 0.00052
O18 -0.00480 -0.00585 -0.00500
O19 0.00390 -0.00060 -0.00244
O20 -0.00025 -0.00245 0.00052
O21 -0.11533 -0.05628 -0.10205
O22 -0.00903 0.00087 -0.01240
O23 0.00227 0.00347 0.01476
O24 0.00274 0.00029 0.00215
O25 -0.00837 -0.00253 -0.00805
O26 -0.00037 0.00216 0.00025
O27 -0.00161 0.00258 -0.00481
O28 0.02991 0.02002 0.00276
O29 0.03028 -0.00636 -0.00415
O30 0.00146 -0.00089 0.00096
O31 -0.01050 0.00372 0.01704
O32 -0.00216 0.00200 -0.00076
O33 0.00233 -0.00030 0.00172
O34 0.00496 0.00210 -0.00337
O35 -0.00034 -0.00157 -0.00082
O36 0.00121 -0.00256 -0.00350
K1 0.00041 0.00275 -0.00083
K2 0.00033 0.00190 0.00180
K3 -0.00104 -0.00221 0.00042
K4 -0.00016 -0.00167 -0.00037
Rb1 -0.00057 -0.00008 -0.00127
Rb2 -0.00074 -0.00090 -0.00133
Rb3 0.00020 -0.00160 -0.00180
Rb4 0.00011 -0.00299 -0.00088
Ta1 0.01135 0.00645 -0.00160
Ta2 0.00829 0.00596 -0.00114
Ta3 -0.00522 0.00919 0.00177
Ta4 -0.00170 0.00150 -0.00530
Ta5 0.00119 -0.00176 -0.00158
Ta6 0.00087 -0.00167 0.00004
Ta7 0.05912 0.03246 0.06097
Ta8 0.00039 0.02291 0.00239
Ta9 -0.01524 -0.01590 0.00999
Ta10 -0.00986 0.01104 0.01527
Ta11 -0.00191 -0.00197 0.00022
Ta12 -0.00495 0.00640 0.00789
Au1 0.00092 0.00096 0.00058
Au2 0.00063 0.00116 0.00019
Au3 0.00079 0.00194 0.00069
Au4 0.00053 -0.00038 0.00000

O21 moved by -0.00710 -0.01321 0.00000; energy -211735.160762
O1 -0.00172 -0.00010 -0.00098
O2 0.00109 -0.00089 -0.00233
O3 0.00298 0.00115 0.00413
O4 0.00147 0.00218 -0.00091
O5 -0.00024 0.00333 -0.00072
O6 -0.01738 0.01062 -0.00513
O7 -0.00050 -0.00078 -0.00060
O8 -0.00452 0.00168 -0.00040
O9 -0.00206 0.00137 -0.00083
O10 0.00175 0.00241 -0.00151
O11 -0.00045 -0.00090 0.00032
O12 -0.01443 0.01216 -0.01688
O13 -0.00461 0.00451 0.00150
O14 0.00005 0.00116 -0.00024
O15 -0.00008 -0.00037 -0.00238
O16 0.00194 0.00259 -0.00145
O17 0.00077 0.00155 0.00091
O18 0.00469 0.00605 0.00683
O19 -0.00174 -0.00113 0.00251
O20 0.00105 0.00140 -0.00251
O21 0.11468 0.05455 0.10418
O22 0.00683 0.00025 0.01190
O23 -0.00240 -0.00147 -0.01466
O24 0.00194 0.00003 0.00110
O25 0.00331 0.00120 0.00651
O26 -0.00001 -0.00365 -0.00121
O27 -0.00025 -0.00104 0.00165
O28 -0.03120 -0.01984 -0.00279
O29 -0.03002 0.00455 0.00580
O30 0.00017 -0.00064 -0.00004
O31 0.00971 -0.00339 -0.01636
O32 -0.00185 0.00069 -0.00118
O33 -0.00003 0.00081 0.00085
O34 -0.00332 -0.00164 0.00269
O35 -0.00067 0.00167 0.00212
O36 0.00322 0.00439 0.00120
K1 0.00018 0.00191 0.00113
K2 0.00001 -0.00155 -0.00162
K3 0.00087 0.00205 -0.00027
K4 0.00005 0.00192 0.00073
Rb1 0.00158 0.00163 0.00167
Rb2 0.00132 -0.00001 0.00026
Rb3 -0.00107 -0.00157 0.00121
Rb4 -0.00038 -0.00015 0.00092
Ta1 -0.01081 -0.00623 0.00426
Ta2 -0.00652 -0.00841 0.00653
Ta3 0.00426 -0.00878 -0.00545
Ta4 0.00066 0.00102 -0.00092
Ta5 0.00012 -0.00177 0.00398
Ta6 -0.00041 0.00041 -0.00481
Ta7 -0.05890 -0.02891 -0.06335
Ta8 0.00347 -0.02408 -0.00241
Ta9 0.01280 0.01318 -0.00899
Ta10 0.01025 -0.01490 -0.01309
Ta11 -0.00046 -0.00236 0.00421
Ta12 0.00657 -0.00658 -0.00486
Au1 -0.00020 0.00100 0.00016
Au2 -0.00094 -0.00173 -0.00045
Au3 0.00042 0.00136 0.00106
Au4 -0.00108 -0.00189 -0.00102

O21 moved by 0.00002 0.00354 0.01458; energy -211735.158874
O1 -0.00282 -0.00395 0.00739
O2 -0.00304 0.00447 0.00622
O3 -0.01146 -0.00072 -0.01154
O4 -0.00691 -0.00745 0.00474
O5 -0.00123 -0.00516 -0.00076
O6 0.04355 -0.03227 0.02112
O7 -0.00131 -0.00014 0.00526
O8 0.00469 -0.00285 -0.00309
O9 0.00641 -0.00119 0.00634
O10 -0.00611 -0.00858 0.00655
O11 -0.00006 -0.00052 0.00366
O12 0.02744 -0.03383 0.03458
O13 0.00654 -0.00057 -0.00725
O14 -0.00083 0.00260 0.00159
O15 0.00665 -0.00126 0.01192
O16 -0.00093 -0.00535 0.00203
O17 -0.00409 0.00136 0.00605
O18 0.00942 -0.01800 -0.00878
O19 0.00679 -0.00412 -0.00785
O20 0.00020 -0.00325 0.00672
O21 -0.23563 -0.00058 -0.36236
O22 -0.02312 -0.04826 0.03327
O23 0.00331 0.02178 0.03283
O24 0.00136 -0.00196 0.00923
O25 -0.00811 -0.01802 0.02108
O26 0.00036 -0.00126 -0.00313
O27 -0.01031 0.00168 -0.01552
O28 0.03605 0.03624 -0.02209
O29 0.03124 -0.00397 -0.02121
O30 0.00219 -0.00136 0.00448
O31 -0.02117 0.01674 0.03936
O32 0.00054 -0.00246 0.00036
O33 0.00652 -0.00094 0.00744
O34 0.00889 0.00470 -0.00599
O35 0.00086 -0.00504 -0.00296
O36 0.00667 -0.00678 -0.01041
K1 -0.00003 0.00313 -0.00392
K2 0.00473 -0.00005 0.00271
K3 -0.00106 -0.00220 0.00255
K4 -0.00025 -0.00310 -0.00073
Rb1 -0.00187 -0.00129 -0.00344
Rb2 -0.00134 -0.00152 -0.00279
Rb3 0.00077 -0.00281 -0.00602
Rb4 0.00075 -0.00499 -0.00226
Ta1 0.02975 0.00802 -0.01883
Ta2 0.00394 0.01582 -0.02014
Ta3 -0.01852 0.02605 0.01306
Ta4 0.00185 0.00427 -0.01674
Ta5 -0.00279 0.00064 -0.01061
Ta6 0.02561 0.02347 -0.01655
Ta7 0.10369 0.02485 0.16458
Ta8 0.02036 0.01930 0.07173
Ta9 -0.01828 -0.01909 0.02536
Ta10 -0.01123 0.00982 0.03019
Ta11 0.00036 0.00278 -0.01363
Ta12 -0.01645 0.01426 0.00833
Au1 0.00125 0.00196 0.00122
Au2 0.00263 0.00315 0.00197
Au3 0.00202 0.00577 0.00288
Au4 0.00154 0.00203 0.00178

O21 moved by -0.00002 -0.00354 -0.01458; energy -211735.158836
O1 -0.00129 0.00401 -0.00980
O2 0.00325 -0.00481 -0.00771
O3 0.01026 0.00102 0.00829
O4 0.00755 0.00858 -0.00572
O5 -0.00091 0.00685 -0.00106
O6 -0.04560 0.03604 -0.02018
O7 0.00018 -0.00060 -0.00427
O8 -0.00484 0.00255 0.00206
O9 -0.00580 0.00267 -0.00425
O10 0.00636 0.00895 -0.00744
O11 -0.00015 -0.00138 -0.00171
O12 -0.02582 0.02971 -0.03501
O13 -0.00701 0.00475 0.00669
O14 0.00027 0.00018 -0.00146
O15 -0.00643 -0.00068 -0.01211
O16 0.00230 0.00655 -0.00270
O17 0.00587 0.00130 -0.00463
O18 -0.00920 0.01816 0.01097
O19 -0.00458 0.00231 0.00782
O20 0.00061 0.00225 -0.00868
O21 0.24066 0.00122 0.36939
O22 0.02052 0.04875 -0.03379
O23 -0.00331 -0.01917 -0.03202
O24 0.00331 0.00228 -0.00594
O25 0.00317 0.01691 -0.02257
O26 -0.00073 -0.00023 0.00216
O27 0.00832 -0.00014 0.01220
O28 -0.03659 -0.03589 0.02276
O29 -0.03137 0.00227 0.02246
O30 -0.00056 -0.00017 -0.00353
O31 0.02058 -0.01679 -0.03923
O32 -0.00453 0.00513 -0.00232
O33 -0.00419 0.00145 -0.00477
O34 -0.00725 -0.00425 0.00534
O35 -0.00187 0.00521 0.00431
O36 -0.00236 0.00861 0.00790
K1 0.00062 0.00154 0.00417
K2 -0.00447 0.00043 -0.00237
K3 0.00090 0.00204 -0.00236
K4 0.00016 0.00337 0.00105
Rb1 0.00284 0.00282 0.00381
Rb2 0.00194 0.00063 0.00168
Rb3 -0.00161 -0.00035 0.00540
Rb4 -0.00101 0.00179 0.00231
Ta1 -0.02942 -0.00798 0.02137
Ta2 -0.00233 -0.01843 0.02545
Ta3 0.01733 -0.02526 -0.01635
Ta4 -0.00292 -0.00176 0.01044
Ta5 0.00411 -0.00414 0.01300
Ta6 -0.02496 -0.02462 0.01180
Ta7 -0.11656 -0.02256 -0.17964
Ta8 -0.00982 -0.02137 -0.06479
Ta9 0.01569 0.01616 -0.02409
Ta10 0.01169 -0.01366 -0.02801
Ta11 -0.00273 -0.00711 0.01796
Ta12 0.01809 -0.01459 -0.00564
Au1 -0.00055 -0.00002 -0.00051
Au2 -0.00294 -0.00370 -0.00221
Au3 -0.00084 -0.00253 -0.00117
Au4 -0.00207 -0.00431 -0.00279

O22 moved by 0.01500 -0.00001 0.00000; energy -211735.159601
O1 -0.01425 0.00174 -0.01197
O2 -0.00003 0.00035 -0.00065
O3 -0.00369 0.00040 -0.00935
O4 0.00492 0.00840 -0.00699
O5 -0.00050 0.00007 -0.00267
O6 0.04685 -0.00624 0.00766
O7 -0.00299 0.00337 -0.00057
O8 0.00613 -0.00547 -0.00034
O9 0.01361 0.00057 0.01160
O10 0.00670 0.00572 -0.00513
O11 0.00443 -0.00637 -0.00055
O12 0.00063 -0.00102 -0.00333
O13 0.00843 -0.00192 -0.00145
O14 -0.00274 0.00311 0.00077
O15 -0.00271 -0.00173 -0.00225
O16 -0.00428 -0.00991 0.00619
O17 0.03650 -0.00967 -0.02948
O18 -0.00176 0.00105 0.00005
O19 0.00931 -0.00231 -0.00293
O20 -0.00030 0.00089 -0.00206
O21 -0.02142 0.00159 -0.02260
O22 -0.25518 -0.20546 0.11921
O23 -0.01256 0.02547 0.02035
O24 0.02183 0.01288 -0.03437
O25 -0.00254 0.00069 -0.00336
O26 0.00009 0.00134 0.00204
O27 0.03704 0.01273 0.03062
O28 -0.00452 -0.00630 0.00413
O29 0.03311 0.00049 -0.02425
O30 0.00043 -0.00203 -0.00424
O31 0.00077 -0.00070 -0.00270
O32 -0.02020 0.01892 -0.00117
O33 -0.00463 0.00062 -0.00761
O34 0.00654 0.00485 -0.00469
O35 -0.00087 -0.00152 -0.00084
O36 0.02008 -0.00384 -0.01448
K1 0.00036 0.00362 -0.00223
K2 -0.00116 0.00463 -0.00263
K3 -0.00057 -0.00411 -0.00128
K4 0.00064 0.00065 0.00099
Rb1 -0.00264 -0.00279 -0.00245
Rb2 0.00001 -0.00038 0.00082
Rb3 0.00290 0.00104 -0.00063
Rb4 -0.00134 -0.00519 -0.00158
Ta1 -0.00119 -0.00592 0.00949
Ta2 -0.00122 -0.00472 0.00872
Ta3 -0.02619 0.03042 -0.00248
Ta4 -0.02522 0.00103 0.00785
Ta5 0.02010 -0.00089 0.00203
Ta6 0.09163 0.07316 -0.04638
Ta7 0.01236 0.00445 0.01118
Ta8 0.05626 0.05783 -0.01764
Ta9 -0.02440 0.00785 -0.02271
Ta10 -0.01427 0.00650 0.01839
Ta11 0.00794 -0.00877 0.02578
Ta12 0.00155 -0.00294 0.00914
Au1 0.00047 0.00159 0.00084
Au2 -0.00009 -0.00105 -0.00015
Au3 0.00036 0.00071 0.00097
Au4 0.00146 0.00254 0.00135

O22 moved by -0.01500 0.00001 0.00000; energy -211735.159628
O1 0.01029 -0.00140 0.00921
O2 0.00020 -0.00070 -0.00087
O3 0.00249 -0.00011 0.00597
O4 -0.00426 -0.00723 0.00597
O5 -0.00164 0.00158 0.00079
O6 -0.04858 0.01054 -0.00697
O7 0.00186 -0.00409 0.00154
O8 -0.00631 0.00519 -0.00070
O9 -0.01297 0.00090 -0.00947
O10 -0.00648 -0.00540 0.00424
O11 -0.00464 0.00448 0.00250
O12 0.00135 -0.00349 0.00349
O13 -0.00891 0.00610 0.00090
O14 0.00218 -0.00030 -0.00061
O15 0.00291 -0.00021 0.00204
O16 0.00558 0.01104 -0.00677
O17 -0.03508 0.01244 0.03135
O18 0.00159 -0.00072 0.00174
O19 -0.00712 0.00052 0.00293
O20 0.00111 -0.00195 0.00009
O21 0.01986 -0.00260 0.02324
O22 0.25422 0.20823 -0.12289
O23 0.01203 -0.02321 -0.02004
O24 -0.01739 -0.01259 0.03777
O25 -0.00248 -0.00199 0.00190
O26 -0.00045 -0.00284 -0.00302
O27 -0.03931 -0.01145 -0.03410
O28 0.00390 0.00677 -0.00394
O29 -0.03315 -0.00215 0.02585
O30 0.00125 0.00047 0.00517
O31 -0.00155 0.00098 0.00345
O32 0.01636 -0.01616 -0.00091
O33 0.00690 -0.00010 0.01014
O34 -0.00490 -0.00438 0.00402
O35 -0.00015 0.00165 0.00216
O36 -0.01537 0.00562 0.01185
K1 0.00027 0.00104 0.00252
K2 0.00146 -0.00425 0.00279
K3 0.00041 0.00394 0.00144
K4 -0.00074 -0.00039 -0.00064
Rb1 0.00364 0.00431 0.00283
Rb2 0.00058 -0.00052 -0.00190
Rb3 -0.00378 -0.00417 0.00007
Rb4 0.00107 0.00204 0.00162
Ta1 0.00172 0.00611 -0.00683
Ta2 0.00293 0.00224 -0.00332
Ta3 0.02514 -0.02957 -0.00101
Ta4 0.02410 0.00154 -0.01414
Ta5 -0.01864 -0.00271 0.00035
Ta6 -0.09524 -0.08117 0.04660
Ta7 -0.01247 -0.00232 -0.01300
Ta8 -0.04889 -0.05401 0.01603
Ta9 0.02184 -0.01078 0.02399
Ta10 0.01463 -0.01047 -0.01623
Ta11 -0.01040 0.00438 -0.02126
Ta12 0.00015 0.00269 -0.00613
Au1 0.00024 0.00037 -0.00012
Au2 -0.00022 0.00047 -0.00012
Au3 0.00084 0.00257 0.00077
Au4 -0.00198 -0.00477 -0.00236

O22 moved by 0.00710 0.01321 0.00000; energy -211735.158098
O1 -0.01313 0.00669 -0.03129
O2 0.00038 0.00027 -0.00083
O3 -0.00464 -0.00005 -0.01251
O4 0.00916 0.01409 -0.01124
O5 -0.00064 0.00062 -0.00333
O6 0.04975 -0.01853 0.01060
O7 -0.00283 0.00516 -0.00375
O8 0.00748 -0.00872 -0.00054
O9 0.01401 -0.00022 0.01187
O10 0.00710 0.00550 -0.00573
O11 0.00501 -0.00742 -0.00079
O12 -0.00105 0.00110 -0.00616
O13 0.00835 -0.00449 -0.00034
O14 -0.00554 0.00783 0.00194
O15 -0.00630 -0.00211 -0.00656
O16 -0.01184 -0.01158 0.00712
O17 0.02565 -0.02170 -0.01898
O18 -0.00389 0.00362 -0.00120
O19 0.00989 -0.00203 -0.00235
O20 -0.00060 0.00211 -0.00273
O21 -0.03039 0.01133 -0.05741
O22 -0.30363 -0.35585 0.17297
O23 -0.00239 0.04736 0.02374
O24 0.02917 0.02024 -0.05136
O25 -0.00242 0.00249 -0.00667
O26 0.00025 0.00185 0.00273
O27 0.04880 0.00916 0.04316
O28 -0.00892 -0.01172 0.00616
O29 0.05771 0.00278 -0.04741
O30 0.00244 -0.00485 -0.00515
O31 0.00298 -0.00214 -0.00603
O32 -0.02314 0.03714 -0.00869
O33 -0.00763 0.00086 -0.01302
O34 0.00882 0.00639 -0.00730
O35 -0.00139 -0.00008 -0.00022
O36 0.01261 -0.01125 -0.00892
K1 0.00098 0.00478 -0.00185
K2 0.00365 0.00203 -0.00269
K3 -0.00182 -0.00675 -0.00244
K4 0.00049 0.00121 0.00121
Rb1 -0.00437 -0.00456 -0.00360
Rb2 0.00010 -0.00058 0.00159
Rb3 0.00426 0.00038 -0.00389
Rb4 -0.00145 -0.00781 -0.00254
Ta1 -0.00453 -0.00927 0.01474
Ta2 0.00083 -0.00701 0.01353
Ta3 -0.02120 0.03943 -0.00397
Ta4 -0.02820 0.00698 0.00701
Ta5 0.03375 -0.00882 0.01132
Ta6 0.09347 0.11369 -0.05306
Ta7 0.02596 0.00639 0.02849
Ta8 0.06349 0.12925 -0.01497
Ta9 -0.02774 0.01326 -0.03090
Ta10 -0.01999 0.02064 0.02628
Ta11 0.00612 -0.01191 0.04010
Ta12 0.00415 -0.00767 0.01336
Au1 0.00086 0.00178 0.00089
Au2 0.00001 -0.00233 -0.00047
Au3 0.00018 0.00005 0.00106
Au4 0.00181 0.00300 0.00100

O22 moved by -0.00710 -0.01321 0.00000; energy -211735.158105
O1 0.00937 -0.00610 0.02847
O2 -0.00021 -0.00064 -0.00069
O3 0.00340 0.00033 0.00908
O4 -0.00849 -0.01292 0.01024
O5 -0.00150 0.00105 0.00145
O6 -0.05187 0.02226 -0.00984
O7 0.00172 -0.00582 0.00472
O8 -0.00763 0.00834 -0.00051
O9 -0.01333 0.00174 -0.00972
O10 -0.00681 -0.00505 0.00477
O11 -0.00520 0.00550 0.00272
O12 0.00302 -0.00558 0.00628
O13 -0.00881 0.00862 -0.00015
O14 0.00498 -0.00503 -0.00179
O15 0.00649 0.00018 0.00635
O16 0.01302 0.01283 -0.00778
O17 -0.02321 0.02483 0.01991
O18 0.00371 -0.00327 0.00300
O19 -0.00771 0.00026 0.00237
O20 0.00139 -0.00315 0.00076
O21 0.02841 -0.01236 0.05746
O22 0.30250 0.35499 -0.17767
O23 0.00195 -0.04399 -0.02300
O24 -0.02505 -0.02037 0.05551
O25 -0.00260 -0.00377 0.00519
O26 -0.00062 -0.00334 -0.00369
O27 -0.05104 -0.00756 -0.04669
O28 0.00826 0.01212 -0.00592
O29 -0.05660 -0.00419 0.04802
O30 -0.00081 0.00338 0.00605
O31 -0.00376 0.00239 0.00677
O32 0.01937 -0.03478 0.00683
O33 0.00993 -0.00033 0.01557
O34 -0.00710 -0.00590 0.00656
O35 0.00036 0.00027 0.00157
O36 -0.00837 0.01280 0.00667
K1 -0.00033 -0.00011 0.00218
K2 -0.00340 -0.00152 0.00282
K3 0.00164 0.00653 0.00261
K4 -0.00059 -0.00096 -0.00086
Rb1 0.00532 0.00610 0.00394
Rb2 0.00048 -0.00031 -0.00266
Rb3 -0.00510 -0.00342 0.00335
Rb4 0.00122 0.00459 0.00256
Ta1 0.00510 0.00947 -0.01204
Ta2 0.00087 0.00445 -0.00810
Ta3 0.02031 -0.03856 0.00043
Ta4 0.02696 -0.00471 -0.01311
Ta5 -0.03248 0.00507 -0.00895
Ta6 -0.10545 -0.12701 0.05853
Ta7 -0.02590 -0.00419 -0.03023
Ta8 -0.04810 -0.11744 0.00985
Ta9 0.02511 -0.01617 0.03204
Ta10 0.02015 -0.02410 -0.02389
Ta11 -0.00878 0.00737 -0.03568
Ta12 -0.00248 0.00733 -0.01034
Au1 -0.00014 0.00018 -0.00016
Au2 -0.00032 0.00173 0.00021
Au3 0.00102 0.00321 0.00069
Au4 -0.00231 -0.00527 -0.00206

O22 moved by 0.00002 0.00354 0.01458; energy -211735.160804
O1 -0.00279 -0.01757 0.02406
O2 -0.00009 0.00061 0.00072
O3 0.00032 -0.00035 0.00172
O4 -0.00419 -0.00559 0.00351
O5 -0.00133 0.00165 0.00104
O6 0.00405 0.00433 -0.00630
O7 0.00055 -0.00423 0.00108
O8 -0.00126 0.00024 -0.00034
O9 -0.00478 -0.00044 -0.00357
O10 -0.00353 -0.00348 0.00266
O11 -0.00200 0.00130 0.00212
O12 0.00174 -0.00368 0.00346
O13 -0.00134 0.00222 -0.00248
O14 0.00105 -0.00040 -0.00093
O15 0.00272 -0.00113 0.00252
O16 0.00301 0.00270 -0.00321
O17 -0.02355 0.00380 0.01333
O18 0.00186 -0.00115 0.00192
O19 0.00151 -0.00132 -0.00167
O20 0.00073 -0.00083 0.00053
O21 0.00624 -0.01732 0.02598
O22 0.06801 0.06227 -0.11379
O23 0.01074 0.00134 -0.01520
O24 -0.00174 -0.00243 0.01397
O25 -0.00279 -0.00193 0.00289
O26 -0.00041 -0.00049 -0.00054
O27 0.00241 0.00599 -0.01423
O28 0.00245 0.00301 -0.00111
O29 -0.00169 -0.00157 0.00460
O30 0.00019 -0.00019 0.00319
O31 -0.00290 0.00103 0.00435
O32 0.00377 -0.00410 -0.00607
O33 0.00528 -0.00021 0.00817
O34 -0.00049 -0.00145 0.00079
O35 -0.00061 0.00242 0.00262
O36 -0.01250 -0.00051 0.00316
K1 -0.00130 0.00183 -0.00137
K2 -0.00075 0.00022 0.00279
K3 0.00000 -0.00016 0.00082
K4 -0.00030 -0.00044 -0.00121
Rb1 0.00115 0.00122 0.00074
Rb2 0.00028 -0.00038 -0.00187
Rb3 -0.00044 -0.00509 -0.00282
Rb4 0.00014 -0.00076 0.00099
Ta1 0.00349 0.00290 -0.00581
Ta2 0.00142 0.00096 -0.00404
Ta3 0.00368 -0.00055 0.01022
Ta4 0.01100 0.00371 -0.00987
Ta5 -0.00779 0.00317 0.00339
Ta6 -0.04656 -0.04319 0.05308
Ta7 -0.01078 0.00055 -0.01644
Ta8 -0.00664 0.00916 0.02970
Ta9 -0.00195 -0.00391 0.00326
Ta10 0.00474 0.00123 -0.00249
Ta11 0.00270 0.00651 -0.01265
Ta12 -0.00148 0.00028 -0.00491
Au1 0.00041 0.00042 -0.00017
Au2 0.00011 0.00003 0.00006
Au3 0.00073 0.00171 0.00058
Au4 -0.00052 -0.00199 -0.00091

O22 moved by -0.00002 -0.00354 -0.01458; energy -211735.160806
O1 -0.00139 0.01724 -0.02607
O2 0.00027 -0.00096 -0.00225
O3 -0.00149 0.00066 -0.00504
O4 0.00481 0.00671 -0.00454
O5 -0.00081 -0.00001 -0.00293
O6 -0.00673 -0.00007 0.00667
O7 -0.00170 0.00344 -0.00012
O8 0.00108 -0.00048 -0.00067
O9 0.00536 0.00192 0.00565
O10 0.00378 0.00383 -0.00359
O11 0.00180 -0.00321 -0.00018
O12 0.00024 -0.00083 -0.00332
O13 0.00085 0.00198 0.00197
O14 -0.00161 0.00319 0.00108
O15 -0.00251 -0.00082 -0.00273
O16 -0.00165 -0.00147 0.00257
O17 0.02501 -0.00123 -0.01181
O18 -0.00205 0.00149 -0.00014
O19 0.00069 -0.00043 0.00171
O20 0.00009 -0.00023 -0.00251
O21 -0.00771 0.01684 -0.02572
O22 -0.06874 -0.05910 0.11336
O23 -0.01090 0.00083 0.01501
O24 0.00659 0.00289 -0.01104
O25 -0.00221 0.00065 -0.00437
O26 0.00003 -0.00099 -0.00041
O27 -0.00435 -0.00445 0.01109
O28 -0.00314 -0.00261 0.00132
O29 0.00111 -0.00011 -0.00265
O30 0.00143 -0.00137 -0.00228
O31 0.00213 -0.00076 -0.00362
O32 -0.00778 0.00684 0.00411
O33 -0.00302 0.00072 -0.00564
O34 0.00207 0.00186 -0.00142
O35 -0.00040 -0.00233 -0.00133
O36 0.01725 0.00242 -0.00554
K1 0.00188 0.00282 0.00164
K2 0.00111 0.00013 -0.00263
K3 -0.00014 0.00002 -0.00067
K4 0.00021 0.00069 0.00157
Rb1 -0.00014 0.00032 -0.00033
Rb2 0.00031 -0.00052 0.00079
Rb3 -0.00042 0.00188 0.00221
Rb4 -0.00042 -0.00238 -0.00095
Ta1 -0.00300 -0.00272 0.00847
Ta2 0.00026 -0.00346 0.00947
Ta3 -0.00473 0.00107 -0.01385
Ta4 -0.01209 -0.00109 0.00362
Ta5 0.00914 -0.00667 -0.00093
Ta6 0.04659 0.04132 -0.05866
Ta7 0.01079 0.00160 0.01475
Ta8 0.01052 -0.01177 -0.02828
Ta9 -0.00058 0.00107 -0.00213
Ta10 -0.00432 -0.00535 0.00452
Ta11 -0.00484 -0.01077 0.01722
Ta12 0.00320 -0.00048 0.00791
Au1 0.00029 0.00153 0.00089
Au2 -0.00044 -0.00062 -0.00033
Au3 0.00046 0.00156 0.00115
Au4 -0.00005 -0.00026 -0.00009

O23 moved by 0.01500 -0.00001 0.00000; energy -211735.160850
O1 -0.00204 0.00030 -0.00104
O2 -0.00142 -0.00040 -0.00048
O3 -0.00253 -0.00002 -0.00509
O4 0.00024 0.00105 -0.00086
O5 -0.00069 0.00053 -0.00117
O6 0.01649 -0.02300 0.00027
O7 0.00055 0.00118 0.00048
O8 0.00098 -0.00278 -0.00127
O9 0.00374 -0.00074 0.00416
O10 0.00023 -0.00015 -0.00047
O11 0.00184 -0.00180 0.00137
O12 0.00140 -0.00231 0.00019
O13 0.00235 0.00125 -0.00049
O14 0.00457 -0.00289 -0.00121
O15 0.00020 -0.00147 -0.00037
O16 -0.00132 -0.00359 0.00180
O17 0.00181 0.00467 0.00056
O18 0.00028 0.00089 0.00235
O19 0.00211 -0.00479 -0.00185
O20 -0.00056 -0.00169 -0.00299
O21 -0.01233 0.00852 0.00153
O22 -0.01334 0.00478 0.00980
O23 -0.08959 0.12457 0.09491
O24 0.00155 0.00075 0.00167
O25 -0.00290 -0.00084 -0.00117
O26 -0.00018 -0.00090 -0.00076
O27 -0.00047 0.00114 -0.00070
O28 0.00017 0.00090 0.00006
O29 0.01042 -0.00801 -0.01454
O30 0.00135 0.00048 0.00040
O31 -0.00094 0.00016 0.00031
O32 -0.00118 0.00292 -0.00022
O33 0.00091 0.00046 0.00077
O34 0.00331 0.00222 -0.00191
O35 -0.00005 -0.00029 0.00023
O36 0.00710 -0.00388 -0.00323
K1 0.00089 0.00289 -0.00083
K2 -0.00611 -0.00162 -0.00236
K3 -0.00124 -0.00220 0.00137
K4 0.00003 -0.00018 0.00083
Rb1 0.00155 -0.00147 -0.00149
Rb2 -0.00028 -0.00039 -0.00043
Rb3 0.00230 -0.00134 -0.00146
Rb4 0.00114 -0.00486 -0.00185
Ta1 0.00359 -0.00032 0.00404
Ta2 0.00041 0.00039 0.00423
Ta3 -0.00812 0.01328 0.00059
Ta4 -0.00436 0.00066 -0.00334
Ta5 -0.00187 0.00280 0.00091
Ta6 0.00095 -0.00515 -0.00410
Ta7 0.00078 -0.00032 -0.00205
Ta8 0.08711 -0.10168 -0.08998
Ta9 -0.00299 -0.00089 0.00015
Ta10 -0.00523 0.00384 0.00840
Ta11 -0.00058 -0.00403 0.00287
Ta12 -0.00171 -0.00068 0.00220
Au1 0.00060 0.00141 0.00056
Au2 -0.00003 0.00049 -0.00021
Au3 0.00082 0.00177 0.00089
Au4 0.00027 0.00037 0.00003

O23 moved by -0.01500 0.00001 0.00000; energy -211735.160844
O1 -0.00207 -0.00021 -0.00142
O2 0.00160 0.00006 -0.00103
O3 0.00136 0.00031 0.00179
O4 0.00038 0.00006 -0.00013
O5 -0.00146 0.00112 -0.00070
O6 -0.01911 0.02687 0.00010
O7 -0.00168 -0.00190 0.00050
O8 -0.00118 0.00251 0.00027
O9 -0.00320 0.00222 -0.00211
O10 0.00001 0.00049 -0.00044
O11 -0.00204 -0.00014 0.00057
O12 0.00059 -0.00221 -0.00002
O13 -0.00291 0.00292 -0.00004
O14 -0.00519 0.00578 0.00139
O15 0.00003 -0.00047 0.00020
O16 0.00272 0.00486 -0.00249
O17 0.00001 -0.00208 0.00086
O18 -0.00045 -0.00057 -0.00059
O19 0.00008 0.00306 0.00187
O20 0.00139 0.00064 0.00103
O21 0.01105 -0.00933 -0.00094
O22 0.01127 -0.00347 -0.01050
O23 0.09098 -0.12158 -0.09492
O24 0.00314 -0.00043 0.00158
O25 -0.00211 -0.00046 -0.00028
O26 -0.00019 -0.00058 -0.00019
O27 -0.00145 0.00038 -0.00251
O28 -0.00085 -0.00046 0.00011
O29 -0.01068 0.00617 0.01603
O30 0.00027 -0.00202 0.00053
O31 0.00015 0.00012 0.00046
O32 -0.00284 -0.00020 -0.00174
O33 0.00139 0.00006 0.00181
O34 -0.00173 -0.00182 0.00127
O35 -0.00096 0.00044 0.00109
O36 -0.00291 0.00603 0.00110
K1 -0.00030 0.00176 0.00112
K2 0.00651 0.00201 0.00257
K3 0.00109 0.00204 -0.00119
K4 -0.00013 0.00043 -0.00049
Rb1 -0.00024 0.00304 0.00204
Rb2 0.00087 -0.00051 -0.00067
Rb3 -0.00327 -0.00187 0.00102
Rb4 -0.00133 0.00156 0.00184
Ta1 -0.00307 0.00053 -0.00145
Ta2 0.00128 -0.00289 0.00114
Ta3 0.00717 -0.01279 -0.00401
Ta4 0.00333 0.00190 -0.00290
Ta5 0.00321 -0.00644 0.00149
Ta6 -0.00056 0.00385 -0.00054
Ta7 -0.00090 0.00246 0.00024
Ta8 -0.08427 0.10000 0.09045
Ta9 0.00048 -0.00199 0.00101
Ta10 0.00571 -0.00769 -0.00641
Ta11 -0.00177 -0.00031 0.00154
Ta12 0.00343 0.00046 0.00078
Au1 0.00011 0.00054 0.00017
Au2 -0.00028 -0.00109 -0.00004
Au3 0.00038 0.00151 0.00085
Au4 -0.00086 -0.00267 -0.00107

O23 moved by 0.00710 0.01321 0.00000; energy -211735.160051
O1 -0.00177 0.00235 -0.00391
O2 -0.00077 0.00036 0.00233
O3 0.00014 -0.00006 0.00097
O4 0.00078 0.00104 0.00009
O5 -0.00174 0.00086 -0.00026
O6 -0.01768 0.00661 -0.00667
O7 0.00001 0.00205 0.00091
O8 -0.00104 0.00043 0.00022
O9 -0.00230 0.00428 -0.00184
O10 0.00036 0.00102 -0.00010
O11 0.00144 -0.00269 0.00137
O12 0.00135 -0.00346 0.00178
O13 -0.00178 0.00312 -0.00028
O14 -0.00148 0.00236 0.00007
O15 -0.00050 -0.00048 0.00094
O16 0.00027 0.00426 -0.00237
O17 0.00407 0.00141 -0.00216
O18 0.00075 -0.00245 0.00079
O19 0.00027 0.00315 -0.00086
O20 0.00000 -0.00070 0.00250
O21 0.01233 -0.00365 0.02128
O22 0.01450 0.03645 -0.00373
O23 0.06315 -0.25776 -0.16719
O24 0.00647 0.00427 0.00019
O25 -0.00282 -0.00140 0.00112
O26 -0.00044 0.00046 -0.00036
O27 0.00195 0.00312 -0.00039
O28 0.00122 0.00196 -0.00013
O29 -0.00735 -0.01730 -0.00036
O30 0.00112 -0.00008 0.00052
O31 -0.00222 0.00077 0.00349
O32 -0.00278 0.00683 -0.00185
O33 0.00194 0.00034 0.00247
O34 -0.00103 -0.00126 0.00103
O35 -0.00015 0.00070 0.00073
O36 -0.00941 0.01478 0.00630
K1 0.00084 0.00284 0.00064
K2 -0.00194 0.00168 0.00028
K3 -0.00362 -0.00231 0.00342
K4 -0.00016 -0.00014 0.00001
Rb1 -0.00173 0.00205 -0.00165
Rb2 -0.00004 -0.00050 -0.00145
Rb3 0.00349 0.00205 -0.00428
Rb4 -0.00465 0.01594 0.00743
Ta1 0.00084 0.00030 -0.00522
Ta2 0.00209 -0.00211 -0.00145
Ta3 0.00877 -0.01033 0.00295
Ta4 -0.00337 -0.00025 -0.00102
Ta5 0.00271 -0.00596 0.00316
Ta6 -0.01497 -0.01947 0.01022
Ta7 -0.00747 0.00239 -0.01228
Ta8 -0.03863 0.21284 0.14557
Ta9 -0.00316 -0.00596 0.00125
Ta10 0.00599 0.00079 -0.00548
Ta11 -0.00319 -0.00538 0.00116
Ta12 0.00160 0.00111 -0.00002
Au1 0.00044 0.00061 0.00028
Au2 0.00040 -0.00028 0.00042
Au3 0.00057 0.00181 0.00098
Au4 -0.00171 -0.00341 -0.00157

O23 moved by -0.00710 -0.01321 0.00000; energy -211735.160018
O1 -0.00232 -0.00226 0.00147
O2 0.00094 -0.00072 -0.00386
O3 -0.00132 0.00035 -0.00429
O4 -0.00017 0.00006 -0.00108
O5 -0.00041 0.00080 -0.00162
O6 0.01480 -0.00212 0.00716
O7 -0.00113 -0.00279 0.00006
O8 0.00087 -0.00071 -0.00123
O9 0.00284 -0.00275 0.00388
O10 -0.00013 -0.00067 -0.00080
O11 -0.00164 0.00078 0.00057
O12 0.00065 -0.00107 -0.00160
O13 0.00125 0.00107 -0.00023
O14 0.00093 0.00043 0.00008
O15 0.00071 -0.00146 -0.00112
O16 0.00111 -0.00297 0.00169
O17 -0.00226 0.00126 0.00358
O18 -0.00090 0.00277 0.00101
O19 0.00190 -0.00485 0.00089
O20 0.00082 -0.00037 -0.00445
O21 -0.01368 0.00288 -0.02060
O22 -0.01676 -0.03576 0.00286
O23 -0.06797 0.26383 0.17324
O24 -0.00178 -0.00393 0.00308
O25 -0.00220 0.00010 -0.00257
O26 0.00005 -0.00193 -0.00059
O27 -0.00390 -0.00157 -0.00284
O28 -0.00187 -0.00149 0.00030
O29 0.00720 0.01574 0.00197
O30 0.00051 -0.00144 0.00041
O31 0.00142 -0.00049 -0.00270
O32 -0.00119 -0.00414 -0.00007
O33 0.00036 0.00017 0.00011
O34 0.00264 0.00168 -0.00169
O35 -0.00085 -0.00056 0.00058
O36 0.01377 -0.01294 -0.00858
K1 -0.00024 0.00180 -0.00033
K2 0.00226 -0.00134 -0.00012
K3 0.00343 0.00214 -0.00322
K4 0.00006 0.00039 0.00034
Rb1 0.00287 -0.00045 0.00211
Rb2 0.00063 -0.00040 0.00036
Rb3 -0.00446 -0.00520 0.00387
Rb4 0.00402 -0.01828 -0.00698
Ta1 -0.00030 -0.00006 0.00783
Ta2 -0.00039 -0.00037 0.00680
Ta3 -0.00971 0.01071 -0.00649
Ta4 0.00231 0.00273 -0.00522
Ta5 -0.00141 0.00242 -0.00077
Ta6 0.01548 0.01820 -0.01501
Ta7 0.00732 -0.00027 0.01039
Ta8 0.04851 -0.21866 -0.15141
Ta9 0.00065 0.00304 -0.00006
Ta10 -0.00561 -0.00466 0.00758
Ta11 0.00082 0.00104 0.00323
Ta12 0.00008 -0.00132 0.00300
Au1 0.00027 0.00134 0.00044
Au2 -0.00070 -0.00031 -0.00067
Au3 0.00062 0.00147 0.00076
Au4 0.00115 0.00113 0.00056

O23 moved by 0.00002 0.00354 0.01458; energy -211735.158866
O1 -0.00272 0.00051 -0.00400
O2 0.00047 0.00357 0.00795
O3 0.00327 0.00007 0.00664
O4 0.00055 0.00048 0.00130
O5 -0.00226 0.00150 0.00160
O6 -0.01009 0.00187 -0.01942
O7 -0.00022 0.00189 0.00167
O8 -0.00248 0.00295 0.00086
O9 -0.00458 0.00392 -0.00444
O10 -0.00070 -0.00009 0.00110
O11 0.00021 -0.00362 0.00163
O12 0.00154 -0.00395 0.00482
O13 -0.00302 0.00365 -0.00240
O14 -0.00443 0.00599 -0.00030
O15 0.00046 -0.00018 0.00224
O16 0.00151 0.00568 -0.00420
O17 0.00241 -0.00287 -0.00318
O18 0.00189 -0.00240 0.00168
O19 0.00039 0.00153 -0.00275
O20 0.00045 0.00243 0.00567
O21 0.02178 0.00427 0.03628
O22 0.02411 0.02504 -0.02122
O23 0.11701 -0.31199 -0.28666
O24 0.00624 0.00289 0.00011
O25 -0.00284 -0.00105 0.00373
O26 -0.00047 -0.00002 -0.00029
O27 -0.00118 0.00215 -0.00432
O28 0.00229 0.00288 -0.00055
O29 -0.02206 -0.00355 0.01627
O30 0.00055 -0.00237 0.00141
O31 -0.00399 0.00214 0.00787
O32 -0.00346 0.00489 -0.00332
O33 0.00388 -0.00009 0.00572
O34 -0.00321 -0.00312 0.00281
O35 -0.00019 0.00144 0.00193
O36 -0.01647 0.02224 0.00985
K1 -0.00109 0.00484 -0.00114
K2 0.00079 0.00177 0.00387
K3 -0.00041 0.00076 0.00212
K4 -0.00022 0.00028 -0.00169
Rb1 -0.00346 0.00063 0.00045
Rb2 0.00040 -0.00072 -0.00282
Rb3 0.00008 -0.00043 0.00237
Rb4 -0.00301 0.00760 0.00471
Ta1 0.00022 -0.00231 -0.01542
Ta2 0.00348 -0.00384 -0.00679
Ta3 0.00953 -0.01018 0.01228
Ta4 0.00098 0.00359 -0.00177
Ta5 0.00290 -0.00917 0.00365
Ta6 -0.01061 -0.01037 0.01381
Ta7 -0.01336 0.00030 -0.02344
Ta8 -0.09789 0.26394 0.26053
Ta9 -0.00091 -0.00582 0.00397
Ta10 0.01157 -0.00595 -0.01319
Ta11 -0.00363 -0.00330 -0.00238
Ta12 0.00164 0.00210 -0.00454
Au1 0.00001 0.00016 -0.00024
Au2 0.00055 0.00042 0.00077
Au3 0.00048 0.00165 0.00055
Au4 -0.00270 -0.00460 -0.00176

O23 moved by -0.00002 -0.00354 -0.01458; energy -211735.158781
O1 -0.00139 -0.00043 0.00153
O2 -0.00027 -0.00391 -0.00943
O3 -0.00443 0.00024 -0.00995
O4 0.00009 0.00066 -0.00230
O5 0.00012 0.00016 -0.00347
O6 0.00726 0.00271 0.02010
O7 -0.00090 -0.00264 -0.00072
O8 0.00233 -0.00324 -0.00186
O9 0.00517 -0.00242 0.00651
O10 0.00095 0.00046 -0.00201
O11 -0.00043 0.00170 0.00030
O12 0.00043 -0.00055 -0.00466
O13 0.00253 0.00053 0.00191
O14 0.00388 -0.00320 0.00043
O15 -0.00026 -0.00177 -0.00245
O16 -0.00014 -0.00443 0.00354
O17 -0.00060 0.00551 0.00457
O18 -0.00207 0.00277 0.00013
O19 0.00181 -0.00330 0.00279
O20 0.00035 -0.00346 -0.00764
O21 -0.02343 -0.00523 -0.03615
O22 -0.02661 -0.02374 0.02077
O23 -0.12518 0.33372 0.29803
O24 -0.00156 -0.00257 0.00313
O25 -0.00217 -0.00022 -0.00518
O26 0.00009 -0.00147 -0.00066
O27 -0.00074 -0.00064 0.00113
O28 -0.00298 -0.00246 0.00075
O29 0.02201 0.00201 -0.01468
O30 0.00107 0.00082 -0.00049
O31 0.00320 -0.00186 -0.00712
O32 -0.00056 -0.00219 0.00136
O33 -0.00159 0.00060 -0.00316
O34 0.00483 0.00356 -0.00347
O35 -0.00082 -0.00131 -0.00060
O36 0.02120 -0.02076 -0.01243
K1 0.00168 -0.00017 0.00143
K2 -0.00051 -0.00144 -0.00372
K3 0.00030 -0.00088 -0.00199
K4 0.00012 -0.00002 0.00202
Rb1 0.00461 0.00095 0.00006
Rb2 0.00020 -0.00018 0.00173
Rb3 -0.00120 -0.00282 -0.00256
Rb4 0.00260 -0.01021 -0.00458
Ta1 0.00030 0.00247 0.01801
Ta2 -0.00177 0.00131 0.01217
Ta3 -0.01062 0.01069 -0.01592
Ta4 -0.00205 -0.00107 -0.00444
Ta5 -0.00156 0.00564 -0.00121
Ta6 0.01105 0.00907 -0.01848
Ta7 0.01340 0.00179 0.02172
Ta8 0.11112 -0.28516 -0.27138
Ta9 -0.00163 0.00298 -0.00286
Ta10 -0.01126 0.00197 0.01528
Ta11 0.00125 -0.00103 0.00683
Ta12 0.00004 -0.00233 0.00751
Au1 0.00069 0.00180 0.00096
Au2 -0.00089 -0.00100 -0.00104
Au3 0.00071 0.00162 0.00118
Au4 0.00219 0.00238 0.00075

O24 moved by 0.01500 -0.00001 0.00000; energy -211735.159911
O1 0.05143 0.02127 0.00299
O2 0.00022 0.00010 -0.00141
O3 -0.00109 0.00004 -0.00242
O4 -0.01189 -0.00552 -0.00011
O5 0.00284 0.00099 -0.00290
O6 0.00370 -0.00030 0.00075
O7 0.01478 -0.01118 0.00055
O8 -0.00009 -0.00054 -0.00038
O9 0.02102 -0.01001 0.01529
O10 0.01495 0.00264 -0.01295
O11 0.01113 -0.02549 -0.00288
O12 0.00313 -0.00255 -0.00134
O13 -0.00010 0.00123 0.00137
O14 0.00397 -0.00424 -0.00104
O15 0.00868 -0.00026 0.00464
O16 0.00949 0.00512 -0.00382
O17 -0.01677 -0.00101 0.00794
O18 0.00223 -0.00024 0.00226
O19 0.00057 -0.00071 0.00270
O20 0.00002 0.00085 -0.00385
O21 -0.00089 0.00012 -0.00088
O22 0.01853 0.02078 -0.00954
O23 -0.00087 0.00616 0.00274
O24 -0.21807 -0.04529 -0.02992
O25 -0.00235 -0.00049 -0.00183
O26 -0.00055 -0.00066 -0.00033
O27 -0.00894 -0.00125 -0.00462
O28 -0.00080 -0.00042 0.00033
O29 0.00133 -0.00099 -0.00015
O30 -0.01706 0.00663 -0.00214
O31 -0.00033 0.00033 -0.00029
O32 0.01146 -0.00525 -0.00925
O33 0.02258 0.00398 0.02556
O34 -0.00014 -0.00195 0.00107
O35 -0.00047 0.00135 0.00192
O36 0.00394 0.00031 0.00022
K1 -0.00290 0.00113 -0.00027
K2 0.00042 0.00050 -0.00042
K3 0.00089 0.00006 -0.00001
K4 0.00056 -0.00062 0.00013
Rb1 0.00155 0.00192 0.00013
Rb2 0.00026 0.00131 -0.00012
Rb3 -0.00001 -0.00325 -0.00040
Rb4 0.00834 0.00134 0.00236
Ta1 0.00359 -0.00039 0.00465
Ta2 -0.01315 -0.00796 0.00824
Ta3 -0.01567 0.00145 -0.01228
Ta4 -0.00366 0.04911 0.00877
Ta5 -0.02277 0.00592 0.00661
Ta6 0.05869 0.00439 -0.02684
Ta7 -0.00010 0.00157 0.00066
Ta8 -0.00429 -0.00854 0.00164
Ta9 0.00137 -0.00032 -0.00121
Ta10 0.00046 0.00033 0.00038
Ta11 0.06943 -0.00344 0.03620
Ta12 -0.00818 0.00231 -0.00694
Au1 0.00014 0.00079 0.00042
Au2 -0.00061 -0.00121 -0.00050
Au3 0.00070 0.00170 0.00099
Au4 -0.00068 -0.00168 -0.00050

O24 moved by -0.01500 0.00001 0.00000; energy -211735.159860
O1 -0.05397 -0.02040 -0.00528
O2 -0.00003 -0.00042 -0.00011
O3 -0.00010 0.00027 -0.00095
O4 0.01251 0.00673 -0.00110
O5 -0.00500 0.00066 0.00105
O6 -0.00642 0.00458 -0.00032
O7 -0.01577 0.01024 0.00046
O8 -0.00007 0.00026 -0.00063
O9 -0.02079 0.01179 -0.01342
O10 -0.01489 -0.00224 0.01225
O11 -0.01151 0.02378 0.00483
O12 -0.00115 -0.00197 0.00152
O13 -0.00039 0.00296 -0.00190
O14 -0.00454 0.00699 0.00118
O15 -0.00847 -0.00171 -0.00482
O16 -0.00813 -0.00389 0.00315
O17 0.01861 0.00317 -0.00638
O18 -0.00240 0.00057 -0.00048
O19 0.00168 -0.00104 -0.00272
O20 0.00085 -0.00195 0.00189
O21 -0.00054 -0.00098 0.00140
O22 -0.02071 -0.01969 0.00893
O23 0.00071 -0.00406 -0.00281
O24 0.21894 0.04341 0.03181
O25 -0.00265 -0.00081 0.00038
O26 0.00018 -0.00081 -0.00062
O27 0.00704 0.00273 0.00151
O28 0.00013 0.00085 -0.00014
O29 -0.00154 -0.00069 0.00177
O30 0.01864 -0.00845 0.00274
O31 -0.00045 -0.00006 0.00104
O32 -0.01541 0.00783 0.00712
O33 -0.02011 -0.00342 -0.02301
O34 0.00174 0.00237 -0.00172
O35 -0.00055 -0.00123 -0.00061
O36 0.00052 0.00152 -0.00257
K1 0.00349 0.00350 0.00054
K2 -0.00005 -0.00014 0.00057
K3 -0.00104 -0.00023 0.00016
K4 -0.00065 0.00088 0.00022
Rb1 -0.00053 -0.00045 0.00026
Rb2 0.00033 -0.00221 -0.00096
Rb3 -0.00084 0.00009 -0.00020
Rb4 -0.00929 -0.00492 -0.00260
Ta1 -0.00319 0.00050 -0.00198
Ta2 0.01486 0.00558 -0.00293
Ta3 0.01467 -0.00096 0.00885
Ta4 0.00197 -0.04620 -0.01480
Ta5 0.02420 -0.00931 -0.00414
Ta6 -0.05663 -0.00349 0.01883
Ta7 0.00005 0.00058 -0.00244
Ta8 0.00908 0.00749 -0.00067
Ta9 -0.00400 -0.00254 0.00232
Ta10 -0.00008 -0.00428 0.00176
Ta11 -0.06968 -0.00105 -0.02693
Ta12 0.00990 -0.00253 0.00991
Au1 0.00056 0.00116 0.00029
Au2 0.00029 0.00063 0.00023
Au3 0.00049 0.00157 0.00075
Au4 0.00013 -0.00057 -0.00052

O24 moved by 0.00710 0.01321 0.00000; energy -211735.159927
O1 0.04141 0.00285 0.00674
O2 0.00030 0.00223 -0.00087
O3 -0.00264 0.00118 -0.00606
O4 -0.00363 0.00477 -0.01882
O5 0.00014 0.00020 -0.00185
O6 0.00152 0.00182 0.00046
O7 -0.01085 -0.00417 -0.00010
O8 -0.00081 -0.00010 -0.00096
O9 0.00045 -0.00570 0.00092
O10 0.00168 -0.00635 -0.00218
O11 -0.00368 0.00766 0.00217
O12 0.00158 -0.00217 -0.00084
O13 -0.00103 0.00180 -0.00065
O14 0.00173 0.00075 0.00013
O15 0.00189 -0.00278 0.00081
O16 0.00234 -0.00151 -0.00031
O17 -0.00488 0.04464 -0.01119
O18 0.00006 0.00046 0.00039
O19 0.00052 -0.00238 0.00153
O20 0.00296 -0.00069 -0.00362
O21 -0.00153 0.00035 -0.00235
O22 0.01948 0.02458 -0.01061
O23 0.00007 0.00728 0.00281
O24 -0.14132 -0.16791 0.00689
O25 -0.00190 -0.00094 -0.00219
O26 -0.00046 -0.00156 -0.00084
O27 -0.00842 -0.00306 -0.00958
O28 -0.00003 0.00067 -0.00063
O29 0.00228 -0.00066 -0.00121
O30 -0.00030 0.00994 0.02405
O31 0.00172 0.00063 -0.00173
O32 -0.00214 -0.01049 -0.00055
O33 0.00317 0.00234 0.00226
O34 0.00061 -0.00006 -0.00040
O35 -0.00027 -0.00039 0.00068
O36 0.00289 0.00097 -0.00171
K1 -0.00107 0.00157 -0.00056
K2 0.00051 -0.00119 0.00125
K3 0.00053 0.00007 -0.00100
K4 -0.00044 -0.00013 -0.00049
Rb1 0.00287 -0.00480 -0.00053
Rb2 0.00099 -0.00137 -0.00040
Rb3 -0.00220 -0.00550 -0.00118
Rb4 0.00819 0.00367 0.00249
Ta1 -0.00555 -0.00894 0.00929
Ta2 -0.00444 0.00062 0.00664
Ta3 -0.00328 0.00416 -0.00322
Ta4 0.01759 0.02934 -0.00535
Ta5 -0.00165 0.00946 -0.00203
Ta6 0.03481 0.04280 -0.03114
Ta7 -0.00040 0.00070 0.00263
Ta8 -0.00560 -0.01023 0.00406
Ta9 0.00271 -0.00060 0.00287
Ta10 0.00166 -0.00157 0.00447
Ta11 0.05192 0.03495 0.03973
Ta12 -0.00055 0.00086 0.00099
Au1 0.00042 0.00110 0.00042
Au2 -0.00032 -0.00046 -0.00031
Au3 0.00077 0.00224 0.00107
Au4 -0.00042 -0.00097 -0.00028

O24 moved by -0.00710 -0.01321 0.00000; energy -211735.159908
O1 -0.04459 -0.00286 -0.00897
O2 -0.00012 -0.00256 -0.00063
O3 0.00146 -0.00087 0.00270
O4 0.00437 -0.00350 0.01784
O5 -0.00231 0.00144 -0.00003
O6 -0.00417 0.00238 -0.00001
O7 0.00954 0.00351 0.00115
O8 0.00065 -0.00018 -0.00007
O9 0.00028 0.00715 0.00127
O10 -0.00138 0.00672 0.00125
O11 0.00358 -0.00962 -0.00023
O12 0.00039 -0.00233 0.00098
O13 0.00052 0.00239 0.00013
O14 -0.00232 0.00207 0.00004
O15 -0.00169 0.00082 -0.00097
O16 -0.00099 0.00276 -0.00034
O17 0.00641 -0.04072 0.01220
O18 -0.00028 -0.00011 0.00135
O19 0.00168 0.00064 -0.00153
O20 -0.00214 -0.00035 0.00169
O21 0.00007 -0.00120 0.00282
O22 -0.02155 -0.02312 0.00992
O23 -0.00022 -0.00520 -0.00291
O24 0.14384 0.16536 -0.00032
O25 -0.00311 -0.00034 0.00072
O26 0.00009 0.00007 -0.00012
O27 0.00641 0.00456 0.00633
O28 -0.00064 -0.00022 0.00079
O29 -0.00244 -0.00104 0.00279
O30 0.00188 -0.01149 -0.02275
O31 -0.00250 -0.00036 0.00247
O32 -0.00191 0.01310 -0.00132
O33 -0.00125 -0.00186 -0.00018
O34 0.00103 0.00053 -0.00029
O35 -0.00074 0.00049 0.00060
O36 0.00159 0.00083 -0.00064
K1 0.00166 0.00308 0.00083
K2 -0.00014 0.00153 -0.00107
K3 -0.00069 -0.00023 0.00118
K4 0.00034 0.00040 0.00086
Rb1 -0.00189 0.00636 0.00091
Rb2 -0.00040 0.00046 -0.00068
Rb3 0.00134 0.00233 0.00055
Rb4 -0.00919 -0.00719 -0.00276
Ta1 0.00599 0.00907 -0.00665
Ta2 0.00613 -0.00319 -0.00127
Ta3 0.00217 -0.00363 -0.00037
Ta4 -0.01952 -0.02584 -0.00077
Ta5 0.00313 -0.01291 0.00431
Ta6 -0.03167 -0.04254 0.02220
Ta7 0.00037 0.00141 -0.00434
Ta8 0.01026 0.00919 -0.00301
Ta9 -0.00524 -0.00228 -0.00166
Ta10 -0.00132 -0.00238 -0.00230
Ta11 -0.05375 -0.03995 -0.03419
Ta12 0.00239 -0.00112 0.00219
Au1 0.00029 0.00087 0.00031
Au2 0.00000 -0.00012 0.00005
Au3 0.00042 0.00104 0.00067
Au4 -0.00013 -0.00127 -0.00073

O24 moved by 0.00002 0.00354 0.01458; energy -211735.159879
O1 0.00630 0.00454 -0.02796
O2 0.00028 -0.00261 -0.00261
O3 0.00287 -0.00177 0.00661
O4 -0.00964 -0.02668 0.02658
O5 0.00128 0.00204 -0.00025
O6 -0.00378 0.00244 -0.00020
O7 0.01576 -0.01101 -0.01407
O8 0.00246 -0.00123 0.00296
O9 0.00225 -0.00516 -0.00523
O10 -0.00831 0.00006 0.00212
O11 -0.00545 0.01093 0.00097
O12 0.00261 -0.00385 0.00232
O13 0.00094 0.00056 0.00221
O14 0.00048 0.00189 -0.00216
O15 -0.00221 -0.00226 -0.00584
O16 -0.00035 0.00026 -0.00170
O17 0.00924 -0.01796 -0.01584
O18 0.00387 -0.00094 0.00479
O19 0.00378 0.00040 0.00170
O20 -0.00251 -0.00089 -0.00315
O21 0.00303 -0.00182 0.00768
O22 -0.03306 -0.03556 0.02019
O23 0.00009 0.00050 -0.00070
O24 -0.04211 -0.02002 -0.22361
O25 -0.00354 -0.00074 0.00147
O26 -0.00111 0.00273 0.00388
O27 0.00745 -0.00808 0.02754
O28 -0.00277 -0.00436 0.00455
O29 -0.00522 0.00004 0.00662
O30 -0.00004 0.04413 0.02885
O31 -0.00382 0.00110 0.00468
O32 -0.03421 0.01106 0.00058
O33 0.03262 0.00668 0.04448
O34 -0.00178 -0.00397 0.00381
O35 -0.00103 0.00363 0.00539
O36 0.00107 0.00128 0.00159
K1 0.00020 0.00214 0.00188
K2 -0.00044 0.00132 -0.00068
K3 0.00076 -0.00167 -0.00330
K4 -0.00012 -0.00131 -0.00216
Rb1 0.00190 -0.00125 0.00326
Rb2 -0.00009 0.00037 -0.00129
Rb3 -0.00103 -0.00247 0.00256
Rb4 0.00351 0.00094 0.00387
Ta1 0.01354 0.01496 -0.00750
Ta2 0.00553 0.00235 0.00274
Ta3 -0.00063 0.00119 -0.00408
Ta4 0.01240 -0.00718 0.04291
Ta5 0.00665 -0.00471 0.02766
Ta6 0.02364 0.03500 0.02927
Ta7 -0.00008 0.00356 -0.01084
Ta8 0.01356 0.00888 -0.00962
Ta9 -0.01261 0.00255 -0.01908
Ta10 0.00034 -0.00024 -0.00989
Ta11 0.01072 0.00156 0.06621
Ta12 -0.01203 0.00354 -0.01665
Au1 -0.00021 -0.00040 -0.00051
Au2 -0.00085 -0.00209 -0.00105
Au3 0.00046 0.00033 -0.00029
Au4 -0.00057 -0.00278 -0.00170

O24 moved by -0.00002 -0.00354 -0.01458; energy -211735.159859
O1 -0.01086 -0.00456 0.02530
O2 -0.00009 0.00221 0.00104
O3 -0.00402 0.00204 -0.00988
O4 0.01003 0.02716 -0.02708
O5 -0.00338 -0.00039 -0.00166
O6 0.00113 0.00177 0.00068
O7 -0.01691 0.01016 0.01484
O8 -0.00264 0.00096 -0.00399
O9 -0.00147 0.00657 0.00746
O10 0.00857 0.00036 -0.00311
O11 0.00533 -0.01303 0.00097
O12 -0.00059 -0.00066 -0.00219
O13 -0.00147 0.00363 -0.00267
O14 -0.00102 0.00089 0.00232
O15 0.00242 0.00034 0.00562
O16 0.00176 0.00101 0.00106
O17 -0.00750 0.02013 0.01760
O18 -0.00402 0.00127 -0.00298
O19 -0.00163 -0.00215 -0.00162
O20 0.00326 -0.00014 0.00111
O21 -0.00444 0.00097 -0.00713
O22 0.03099 0.03693 -0.02124
O23 -0.00027 0.00167 0.00069
O24 0.03961 0.01802 0.22140
O25 -0.00148 -0.00055 -0.00295
O26 0.00073 -0.00422 -0.00484
O27 -0.00943 0.00981 -0.03125
O28 0.00211 0.00484 -0.00440
O29 0.00500 -0.00172 -0.00498
O30 0.00166 -0.04434 -0.02722
O31 0.00301 -0.00081 -0.00392
O32 0.03067 -0.00852 -0.00260
O33 -0.03010 -0.00597 -0.04129
O34 0.00338 0.00437 -0.00444
O35 0.00003 -0.00348 -0.00404
O36 0.00341 0.00053 -0.00388
K1 0.00039 0.00251 -0.00157
K2 0.00081 -0.00096 0.00081
K3 -0.00091 0.00153 0.00346
K4 0.00002 0.00155 0.00251
Rb1 -0.00089 0.00275 -0.00288
Rb2 0.00068 -0.00125 0.00024
Rb3 0.00018 -0.00069 -0.00313
Rb4 -0.00400 -0.00423 -0.00384
Ta1 -0.01284 -0.01459 0.01014
Ta2 -0.00389 -0.00492 0.00278
Ta3 -0.00053 -0.00065 0.00032
Ta4 -0.01418 0.01107 -0.04856
Ta5 -0.00535 0.00109 -0.02536
Ta6 -0.02106 -0.03466 -0.03587
Ta7 0.00001 -0.00147 0.00907
Ta8 -0.00885 -0.00998 0.01047
Ta9 0.01022 -0.00547 0.02033
Ta10 0.00001 -0.00368 0.01192
Ta11 -0.00740 -0.00663 -0.05582
Ta12 0.01358 -0.00374 0.01952
Au1 0.00092 0.00236 0.00123
Au2 0.00053 0.00149 0.00078
Au3 0.00075 0.00295 0.00203
Au4 0.00002 0.00051 0.00068

O25 moved by 0.01500 -0.00001 0.00000; energy -211735.160062
O1 -0.00046 -0.00015 -0.00218
O2 0.00388 -0.01562 -0.01391
O3 0.00986 -0.00689 0.00446
O4 0.01579 0.00254 -0.01469
O5 0.00608 -0.00984 -0.00191
O6 -0.00178 0.00184 0.00014
O7 0.00422 -0.00102 -0.00126
O8 0.00128 -0.00011 -0.00005
O9 0.00017 0.00048 0.00144
O10 -0.00822 -0.00552 0.00102
O11 -0.00005 -0.00089 0.00114
O12 0.04862 0.00417 0.00470
O13 -0.00085 0.00304 0.00079
O14 -0.00015 0.00215 0.00062
O15 0.01843 0.00242 0.01895
O16 -0.00006 -0.00052 0.00128
O17 0.00067 0.00164 0.00069
O18 0.00928 -0.00616 -0.00880
O19 0.00140 -0.00041 0.00030
O20 -0.01340 0.00716 0.00461
O21 -0.00970 -0.00216 -0.00511
O22 -0.00115 0.00072 -0.00069
O23 -0.00048 0.00092 -0.00034
O24 0.00248 0.00078 0.00041
O25 -0.19217 -0.08614 -0.03788
O26 -0.01063 0.01343 0.00725
O27 0.00022 0.00144 -0.00067
O28 0.01974 0.02080 -0.00822
O29 -0.00075 -0.00162 0.00264
O30 0.00010 0.00052 -0.00098
O31 -0.01375 0.01268 0.00536
O32 0.00032 0.00033 0.00023
O33 0.00739 -0.00048 0.00541
O34 0.00725 0.00407 -0.00329
O35 0.00126 -0.00399 -0.00187
O36 0.00178 0.00011 -0.00065
K1 0.00008 0.00393 0.00005
K2 0.00003 0.00001 0.00074
K3 -0.00150 -0.00034 -0.00103
K4 -0.00118 -0.00104 0.00020
Rb1 -0.00006 0.00074 0.00075
Rb2 -0.00155 -0.00148 -0.00096
Rb3 0.00023 -0.00217 -0.00025
Rb4 0.00049 -0.00175 -0.00026
Ta1 0.01971 0.02392 0.01858
Ta2 0.02785 -0.00644 0.00577
Ta3 0.00058 0.00190 -0.00338
Ta4 0.00267 0.00158 -0.00287
Ta5 -0.00609 -0.00237 -0.00495
Ta6 -0.00103 -0.00057 -0.00211
Ta7 0.02899 0.00241 -0.00596
Ta8 0.00600 0.00046 0.00099
Ta9 -0.00337 -0.01466 -0.00037
Ta10 -0.00888 -0.00316 -0.00517
Ta11 -0.01274 -0.00884 0.00716
Ta12 -0.01697 0.01142 0.00762
Au1 0.00210 0.00352 0.00167
Au2 0.00180 0.00227 0.00098
Au3 0.05591 0.05140 0.02413
Au4 0.00029 -0.00045 -0.00025

O25 moved by -0.01500 0.00001 0.00000; energy -211735.160127
O1 -0.00364 0.00023 -0.00030
O2 -0.00356 0.01528 0.01240
O3 -0.01084 0.00700 -0.00772
O4 -0.01486 -0.00144 0.01337
O5 -0.00840 0.01174 0.00000
O6 -0.00090 0.00239 0.00030
O7 -0.00533 0.00026 0.00219
O8 -0.00143 -0.00021 -0.00095
O9 0.00041 0.00101 0.00065
O10 0.00855 0.00591 -0.00191
O11 -0.00016 -0.00102 0.00079
O12 -0.04818 -0.00903 -0.00479
O13 0.00033 0.00114 -0.00128
O14 -0.00040 0.00065 -0.00047
O15 -0.01835 -0.00441 -0.01913
O16 0.00143 0.00176 -0.00194
O17 0.00114 0.00100 0.00073
O18 -0.00967 0.00661 0.01085
O19 0.00080 -0.00136 -0.00029
O20 0.01443 -0.00815 -0.00636
O21 0.00837 0.00138 0.00562
O22 -0.00109 0.00049 -0.00003
O23 0.00031 0.00121 0.00028
O24 0.00218 -0.00044 0.00282
O25 0.18917 0.08467 0.03656
O26 0.01015 -0.01459 -0.00805
O27 -0.00214 0.00007 -0.00253
O28 -0.02061 -0.02046 0.00837
O29 0.00052 -0.00005 -0.00101
O30 0.00150 -0.00202 0.00191
O31 0.01323 -0.01222 -0.00465
O32 -0.00433 0.00236 -0.00217
O33 -0.00515 0.00101 -0.00289
O34 -0.00569 -0.00367 0.00267
O35 -0.00229 0.00419 0.00323
O36 0.00268 0.00169 -0.00167
K1 0.00052 0.00071 0.00024
K2 0.00033 0.00034 -0.00058
K3 0.00136 0.00018 0.00120
K4 0.00108 0.00128 0.00015
Rb1 0.00108 0.00080 -0.00036
Rb2 0.00214 0.00060 -0.00011
Rb3 -0.00110 -0.00100 -0.00035
Rb4 -0.00076 -0.00139 0.00031
Ta1 -0.01881 -0.02443 -0.01641
Ta2 -0.02710 0.00462 -0.00245
Ta3 -0.00164 -0.00133 -0.00018
Ta4 -0.00371 0.00094 -0.00338
Ta5 0.00740 -0.00116 0.00740
Ta6 0.00151 -0.00069 -0.00259
Ta7 -0.03017 -0.00207 0.00588
Ta8 -0.00124 -0.00152 -0.00002
Ta9 0.00083 0.01192 0.00156
Ta10 0.00924 -0.00075 0.00717
Ta11 0.01038 0.00443 -0.00265
Ta12 0.01879 -0.01184 -0.00475
Au1 -0.00139 -0.00161 -0.00096
Au2 -0.00212 -0.00291 -0.00130
Au3 -0.05395 -0.04627 -0.02164
Au4 -0.00084 -0.00181 -0.00077

O25 moved by 0.00710 0.01321 0.00000; energy -211735.159022
O1 -0.00180 0.00032 -0.00135
O2 -0.00192 0.00861 0.00644
O3 -0.00634 -0.00096 -0.00633
O4 0.00289 -0.00795 -0.00547
O5 -0.00903 -0.00391 -0.00277
O6 -0.00346 0.00383 -0.00009
O7 0.00056 -0.00110 0.00026
O8 0.00022 0.00345 0.00043
O9 -0.00025 0.00088 -0.00034
O10 -0.00426 0.00082 -0.00893
O11 -0.00038 0.00049 0.00114
O12 0.04002 -0.00800 0.00623
O13 -0.00200 0.00522 0.00014
O14 0.00026 0.00052 0.00038
O15 -0.00188 0.00000 -0.00346
O16 0.00047 0.00077 -0.00003
O17 0.00178 0.00202 0.00006
O18 0.00282 -0.01168 -0.00458
O19 0.00239 0.00142 0.00041
O20 0.00089 -0.00141 0.02332
O21 -0.00999 -0.00037 -0.01815
O22 0.00004 0.00313 -0.00226
O23 -0.00044 0.00035 -0.00038
O24 0.00255 0.00006 0.00108
O25 -0.16973 -0.28698 -0.05685
O26 -0.00472 0.01356 0.01323
O27 0.00090 0.00233 0.00062
O28 0.02986 0.03360 -0.01357
O29 -0.00157 -0.00276 0.00193
O30 0.00215 0.00004 -0.00077
O31 0.00128 0.05265 0.00395
O32 -0.00173 0.00157 -0.00045
O33 0.00242 -0.00124 0.00205
O34 0.00241 -0.00059 -0.00155
O35 0.00016 -0.00317 -0.00131
O36 0.00131 0.00186 -0.00134
K1 0.00091 0.00146 0.00037
K2 -0.00038 0.00058 0.00080
K3 -0.00165 0.00010 -0.00146
K4 -0.00199 -0.00326 0.00071
Rb1 0.00103 0.00099 -0.00020
Rb2 -0.00076 -0.00141 -0.00102
Rb3 -0.00126 -0.00263 -0.00157
Rb4 -0.00018 -0.00080 -0.00070
Ta1 0.02390 0.01809 -0.00956
Ta2 0.01698 0.02820 0.00650
Ta3 0.00195 -0.00130 -0.00259
Ta4 -0.00292 -0.00223 0.00115
Ta5 0.00038 -0.00058 0.00044
Ta6 -0.00207 -0.00263 -0.00238
Ta7 0.00368 0.02559 -0.00054
Ta8 0.01046 -0.00197 0.00696
Ta9 -0.00532 -0.02516 -0.00275
Ta10 0.00200 -0.00316 0.00418
Ta11 -0.00483 -0.00228 0.00430
Ta12 -0.00355 0.01564 0.00429
Au1 0.00000 0.00310 0.00050
Au2 0.00082 0.00222 0.00172
Au3 0.08680 0.14564 0.05959
Au4 0.00007 -0.00154 -0.00040

O25 moved by -0.00710 -0.01321 0.00000; energy -211735.159109
O1 -0.00228 -0.00026 -0.00106
O2 0.00202 -0.00884 -0.00786
O3 0.00504 0.00133 0.00287
O4 -0.00236 0.00906 0.00454
O5 0.00694 0.00550 0.00082
O6 0.00080 0.00039 0.00056
O7 -0.00166 0.00035 0.00070
O8 -0.00046 -0.00370 -0.00147
O9 0.00084 0.00061 0.00246
O10 0.00443 -0.00045 0.00795
O11 0.00016 -0.00239 0.00080
O12 -0.03878 0.00374 -0.00629
O13 0.00140 -0.00097 -0.00060
O14 -0.00082 0.00231 -0.00021
O15 0.00253 -0.00179 0.00374
O16 0.00085 0.00042 -0.00056
O17 0.00002 0.00063 0.00141
O18 -0.00303 0.01216 0.00633
O19 -0.00026 -0.00319 -0.00034
O20 0.00007 0.00064 -0.02531
O21 0.00882 -0.00046 0.01901
O22 -0.00230 -0.00197 0.00160
O23 0.00027 0.00180 0.00035
O24 0.00212 0.00024 0.00221
O25 0.16168 0.27953 0.04577
O26 0.00451 -0.01435 -0.01355
O27 -0.00272 -0.00083 -0.00364
O28 -0.03096 -0.03369 0.01378
O29 0.00138 0.00107 -0.00033
O30 -0.00053 -0.00160 0.00168
O31 -0.00192 -0.05441 -0.00345
O32 -0.00220 0.00108 -0.00144
O33 -0.00017 0.00175 0.00045
O34 -0.00083 0.00102 0.00090
O35 -0.00116 0.00331 0.00262
O36 0.00316 -0.00005 -0.00098
K1 -0.00032 0.00320 -0.00009
K2 0.00075 -0.00025 -0.00066
K3 0.00148 -0.00023 0.00160
K4 0.00187 0.00353 -0.00033
Rb1 -0.00002 0.00055 0.00058
Rb2 0.00138 0.00051 -0.00004
Rb3 0.00038 -0.00056 0.00098
Rb4 -0.00008 -0.00234 0.00072
Ta1 -0.02291 -0.01893 0.01194
Ta2 -0.01556 -0.03099 -0.00105
Ta3 -0.00296 0.00189 -0.00107
Ta4 0.00189 0.00477 -0.00745
Ta5 0.00082 -0.00293 0.00179
Ta6 0.00248 0.00142 -0.00252
Ta7 -0.00682 -0.02615 0.00230
Ta8 -0.00585 0.00093 -0.00615
Ta9 0.00306 0.02223 0.00363
Ta10 -0.00151 -0.00080 -0.00195
Ta11 0.00256 -0.00191 0.00010
Ta12 0.00523 -0.01598 -0.00125
Au1 0.00074 -0.00111 0.00025
Au2 -0.00112 -0.00281 -0.00200
Au3 -0.07953 -0.13127 -0.05218
Au4 -0.00061 -0.00072 -0.00062

O25 moved by 0.00002 0.00354 0.01458; energy -211735.159832
O1 -0.00084 -0.00109 0.00182
O2 -0.00280 0.01364 0.00996
O3 -0.00504 -0.00117 -0.01213
O4 -0.01248 -0.00338 0.00440
O5 0.00205 -0.00537 -0.01035
O6 0.00026 0.00100 0.00291
O7 0.00029 -0.00048 0.00114
O8 -0.00224 0.00107 -0.00153
O9 0.00252 0.00042 0.00648
O10 -0.00583 -0.01376 0.00988
O11 -0.00022 -0.00186 0.00114
O12 0.01453 0.00030 -0.01428
O13 -0.00326 0.00381 0.00143
O14 -0.00031 0.00305 0.00256
O15 0.02509 0.00403 0.02921
O16 -0.00204 -0.00271 0.00447
O17 -0.00057 0.00192 0.00430
O18 -0.01695 0.00212 0.00325
O19 -0.00133 0.00063 0.00374
O20 0.00637 0.02587 0.04169
O21 0.00100 -0.01002 0.02038
O22 -0.00336 -0.00392 0.00407
O23 -0.00056 0.00315 0.00381
O24 0.00131 -0.00096 0.00409
O25 -0.05905 -0.10432 -0.20539
O26 0.00053 0.00860 -0.00572
O27 0.00299 0.00014 0.00512
O28 -0.01476 -0.01381 0.00879
O29 0.00160 -0.00209 0.00142
O30 -0.00015 -0.00186 -0.00093
O31 0.00823 0.00838 -0.01848
O32 0.00195 -0.00078 0.00267
O33 -0.00233 0.00004 -0.00488
O34 0.00003 0.00009 -0.00246
O35 -0.00058 -0.00115 -0.00189
O36 0.00254 0.00075 0.00008
K1 0.00005 0.00279 -0.00009
K2 0.00072 0.00009 -0.00236
K3 -0.00117 -0.00018 -0.00148
K4 -0.00114 -0.00030 0.00212
Rb1 0.00072 0.00043 -0.00131
Rb2 0.00034 -0.00120 0.00129
Rb3 -0.00121 -0.00329 -0.00188
Rb4 0.00029 -0.00150 -0.00340
Ta1 0.01076 -0.01628 0.02115
Ta2 -0.01005 0.00025 0.03054
Ta3 0.00114 0.00220 -0.01084
Ta4 0.00561 0.00632 -0.01116
Ta5 -0.00699 -0.00112 -0.01135
Ta6 -0.00057 0.00248 -0.01281
Ta7 0.00788 0.01639 0.03266
Ta8 -0.00447 0.00240 -0.01363
Ta9 0.00553 -0.00515 -0.00851
Ta10 0.00252 -0.00154 0.00526
Ta11 0.00400 0.00457 0.00229
Ta12 0.00576 0.00009 0.01829
Au1 0.00108 0.00338 0.00162
Au2 -0.00178 -0.00067 0.00121
Au3 0.04452 0.08080 0.06222
Au4 -0.00015 -0.00122 -0.00057

O25 moved by -0.00002 -0.00354 -0.01458; energy -211735.159842
O1 -0.00327 0.00116 -0.00426
O2 0.00294 -0.01406 -0.01164
O3 0.00380 0.00153 0.00881
O4 0.01324 0.00451 -0.00540
O5 -0.00413 0.00705 0.00856
O6 -0.00293 0.00322 -0.00247
O7 -0.00144 -0.00026 -0.00016
O8 0.00208 -0.00137 0.00050
O9 -0.00196 0.00108 -0.00445
O10 0.00619 0.01443 -0.01104
O11 0.00001 -0.00002 0.00081
O12 -0.01245 -0.00473 0.01461
O13 0.00277 0.00038 -0.00198
O14 -0.00026 -0.00025 -0.00242
O15 -0.02512 -0.00614 -0.02987
O16 0.00342 0.00397 -0.00516
O17 0.00239 0.00070 -0.00290
O18 0.01640 -0.00167 -0.00128
O19 0.00356 -0.00240 -0.00377
O20 -0.00577 -0.02796 -0.04529
O21 -0.00242 0.00890 -0.01936
O22 0.00111 0.00508 -0.00475
O23 0.00040 -0.00103 -0.00389
O24 0.00338 0.00129 -0.00083
O25 0.05438 0.10026 0.20782
O26 -0.00068 -0.00970 0.00464
O27 -0.00495 0.00138 -0.00838
O28 0.01430 0.01453 -0.00854
O29 -0.00175 0.00040 0.00013
O30 0.00182 0.00032 0.00191
O31 -0.00893 -0.00800 0.01940
O32 -0.00599 0.00349 -0.00465
O33 0.00463 0.00048 0.00748
O34 0.00156 0.00032 0.00180
O35 -0.00044 0.00130 0.00321
O36 0.00194 0.00105 -0.00244
K1 0.00055 0.00185 0.00037
K2 -0.00035 0.00026 0.00253
K3 0.00103 0.00002 0.00166
K4 0.00106 0.00056 -0.00178
Rb1 0.00029 0.00112 0.00170
Rb2 0.00025 0.00030 -0.00239
Rb3 0.00035 0.00014 0.00129
Rb4 -0.00056 -0.00164 0.00348
Ta1 -0.00950 0.01532 -0.01925
Ta2 0.00925 -0.00139 -0.02778
Ta3 -0.00221 -0.00166 0.00737
Ta4 -0.00679 -0.00388 0.00498
Ta5 0.00842 -0.00244 0.01382
Ta6 0.00108 -0.00371 0.00812
Ta7 -0.00839 -0.01494 -0.03471
Ta8 0.00905 -0.00343 0.01451
Ta9 -0.00811 0.00225 0.00981
Ta10 -0.00213 -0.00236 -0.00305
Ta11 -0.00636 -0.00890 0.00206
Ta12 -0.00409 -0.00032 -0.01520
Au1 -0.00037 -0.00144 -0.00090
Au2 0.00144 0.00006 -0.00149
Au3 -0.04136 -0.07396 -0.05947
Au4 -0.00039 -0.00104 -0.00044

O26 moved by 0.01500 -0.00001 0.00000; energy -211735.160591
O1 -0.00205 0.00025 -0.00190
O2 0.00062 0.00010 -0.00049
O3 0.00122 -0.00059 -0.00001
O4 -0.00006 -0.00021 -0.00039
O5 0.00019 0.00274 -0.00073
O6 0.00012 0.00014 -0.00001
O7 0.00007 -0.00086 -0.00014
O8 0.01334 -0.01317 0.00076
O9 -0.00107 0.00030 -0.00145
O10 -0.00022 0.00029 -0.00098
O11 -0.00054 -0.00076 0.00078
O12 0.00065 -0.00240 0.00035
O13 0.00414 0.00147 -0.00083
O14 0.00008 0.00132 -0.00020
O15 0.00004 -0.00094 -0.00040
O16 0.00250 0.00187 -0.00163
O17 0.00089 0.00141 -0.00003
O18 0.00105 0.00081 0.00225
O19 0.01233 -0.00135 -0.00935
O20 0.00061 -0.00028 -0.00076
O21 -0.00081 -0.00058 0.00086
O22 -0.00086 0.00094 -0.00067
O23 -0.00008 0.00078 -0.00025
O24 0.00197 0.00005 0.00069
O25 -0.01284 -0.00045 -0.00025
O26 -0.12431 0.02244 0.02341
O27 -0.01352 0.01097 -0.00237
O28 -0.01115 -0.00107 0.00944
O29 0.00084 -0.00411 -0.00127
O30 -0.00067 -0.00218 -0.00227
O31 -0.00001 0.00373 0.00138
O32 -0.00143 0.00280 0.00037
O33 0.00186 -0.00126 0.00075
O34 -0.00046 -0.00295 0.00083
O35 0.00485 -0.00199 -0.00026
O36 0.00406 0.00071 -0.00120
K1 -0.00007 0.00231 0.00025
K2 0.00010 0.00033 0.00031
K3 0.00477 -0.00289 0.00340
K4 0.00952 0.00206 -0.00762
Rb1 0.00059 0.00111 -0.00001
Rb2 0.00081 -0.00030 -0.00107
Rb3 -0.00048 -0.00193 0.00038
Rb4 0.00018 -0.00189 0.00059
Ta1 -0.00050 0.00002 0.00039
Ta2 0.00198 -0.00153 0.00356
Ta3 -0.00473 0.00383 0.00270
Ta4 0.00201 0.00114 0.00009
Ta5 -0.00157 -0.00227 0.00194
Ta6 0.00210 -0.00198 -0.00024
Ta7 0.00301 0.00108 -0.00383
Ta8 0.00141 0.00039 -0.00015
Ta9 0.05526 -0.08274 -0.05249
Ta10 -0.00422 0.00637 0.00323
Ta11 -0.00129 0.00015 0.00473
Ta12 -0.00387 0.00444 0.00207
Au1 0.00487 -0.00310 0.00212
Au2 0.00236 -0.00106 -0.00395
Au3 0.04747 0.06117 0.03068
Au4 -0.00111 -0.00273 -0.00114

O26 moved by -0.01500 0.00001 0.00000; energy -211735.160600
O1 -0.00207 -0.00017 -0.00059
O2 -0.00043 -0.00044 -0.00104
O3 -0.00238 0.00090 -0.00330
O4 0.00068 0.00134 -0.00060
O5 -0.00232 -0.00111 -0.00116
O6 -0.00279 0.00409 0.00045
O7 -0.00120 0.00011 0.00109
O8 -0.01360 0.01320 -0.00169
O9 0.00165 0.00119 0.00352
O10 0.00047 0.00007 0.00007
O11 0.00033 -0.00115 0.00115
O12 0.00137 -0.00212 -0.00020
O13 -0.00425 0.00264 0.00030
O14 -0.00063 0.00149 0.00035
O15 0.00017 -0.00101 0.00019
O16 -0.00111 -0.00061 0.00097
O17 0.00092 0.00121 0.00141
O18 -0.00121 -0.00051 -0.00046
O19 -0.01016 -0.00023 0.00953
O20 0.00020 -0.00078 -0.00124
O21 -0.00061 -0.00027 -0.00033
O22 -0.00140 0.00025 -0.00004
O23 -0.00009 0.00134 0.00019
O24 0.00270 0.00028 0.00253
O25 0.00796 -0.00114 -0.00136
O26 0.12334 -0.02294 -0.02366
O27 0.01139 -0.00949 -0.00104
O28 0.01040 0.00143 -0.00928
O29 -0.00104 0.00239 0.00289
O30 0.00226 0.00062 0.00315
O31 -0.00077 -0.00342 -0.00061
O32 -0.00259 -0.00006 -0.00230
O33 0.00041 0.00174 0.00178
O34 0.00205 0.00333 -0.00147
O35 -0.00575 0.00206 0.00155
O36 0.00046 0.00111 -0.00111
K1 0.00066 0.00234 0.00004
K2 0.00027 0.00003 -0.00014
K3 -0.00472 0.00248 -0.00301
K4 -0.00908 -0.00168 0.00740
Rb1 0.00042 0.00043 0.00040
Rb2 -0.00021 -0.00060 -0.00002
Rb3 -0.00039 -0.00124 -0.00096
Rb4 -0.00045 -0.00125 -0.00054
Ta1 0.00097 0.00014 0.00226
Ta2 -0.00031 -0.00097 0.00185
Ta3 0.00361 -0.00335 -0.00620
Ta4 -0.00306 0.00136 -0.00629
Ta5 0.00288 -0.00127 0.00047
Ta6 -0.00151 0.00072 -0.00436
Ta7 -0.00302 0.00105 0.00200
Ta8 0.00332 -0.00142 0.00109
Ta9 -0.05763 0.07999 0.05384
Ta10 0.00453 -0.01025 -0.00124
Ta11 -0.00103 -0.00444 -0.00025
Ta12 0.00549 -0.00455 0.00096
Au1 -0.00433 0.00509 -0.00147
Au2 -0.00278 0.00046 0.00374
Au3 -0.04654 -0.05884 -0.02935
Au4 0.00055 0.00044 0.00010

O26 moved by 0.00710 0.01321 0.00000; energy -211735.159199
O1 -0.00092 -0.00087 0.00190
O2 0.00007 0.00070 0.00036
O3 -0.00420 0.00063 -0.00574
O4 -0.00118 0.00069 0.00133
O5 0.00224 0.00296 0.00008
O6 -0.00250 0.00206 0.00068
O7 -0.00088 -0.00033 0.00138
O8 -0.01307 -0.00139 -0.00737
O9 0.00019 0.00020 0.00338
O10 -0.00091 -0.00159 0.00289
O11 -0.00044 -0.00100 0.00153
O12 0.00360 0.00034 -0.00126
O13 -0.03025 0.02761 0.01044
O14 0.00007 0.00146 0.00009
O15 0.00289 -0.00029 0.00339
O16 -0.00109 -0.00201 0.00062
O17 -0.00033 0.00263 0.00474
O18 0.00182 0.00592 0.00162
O19 -0.00116 -0.01493 -0.00351
O20 0.00026 0.00168 0.00160
O21 0.00102 0.00148 -0.00038
O22 0.00085 0.00237 -0.00067
O23 -0.00022 0.00221 0.00022
O24 0.00223 -0.00075 0.00456
O25 0.00480 0.00653 0.00576
O26 -0.03408 -0.33076 -0.17442
O27 0.01138 -0.00057 0.02690
O28 0.01386 0.03651 -0.00361
O29 -0.00254 0.00240 -0.00006
O30 0.00040 -0.00177 0.00285
O31 0.00332 0.00369 -0.00249
O32 0.00042 -0.00130 -0.00002
O33 0.00196 0.00031 0.00272
O34 0.00211 0.00407 -0.00248
O35 0.00027 0.00002 0.00122
O36 -0.00047 -0.00043 -0.00197
K1 0.00008 0.00237 -0.00068
K2 -0.00054 -0.00195 -0.00055
K3 -0.00100 0.00427 -0.00050
K4 0.00782 0.00429 -0.00586
Rb1 0.00070 0.00054 -0.00016
Rb2 0.00101 -0.00076 0.00020
Rb3 -0.00068 -0.00205 -0.00057
Rb4 0.00026 -0.00114 0.00000
Ta1 0.00372 -0.00715 0.00031
Ta2 -0.00636 -0.00117 -0.00724
Ta3 0.00665 0.01068 -0.00750
Ta4 0.00146 0.00315 -0.00973
Ta5 -0.00113 -0.00082 -0.00145
Ta6 -0.01033 -0.00112 -0.01703
Ta7 -0.01943 -0.02290 0.01403
Ta8 0.00171 -0.00367 0.00181
Ta9 -0.01920 0.14126 0.09128
Ta10 0.01070 -0.00843 0.01229
Ta11 0.00015 -0.00079 -0.00305
Ta12 -0.00302 -0.00354 0.00292
Au1 0.00444 0.00288 0.00260
Au2 0.00261 0.00145 -0.00083
Au3 0.06098 0.13615 0.05358
Au4 -0.00014 -0.00009 -0.00017

O26 moved by -0.00710 -0.01321 0.00000; energy -211735.159164
O1 -0.00318 0.00093 -0.00433
O2 0.00013 -0.00109 -0.00191
O3 0.00303 -0.00033 0.00240
O4 0.00182 0.00045 -0.00233
O5 -0.00440 -0.00128 -0.00195
O6 -0.00020 0.00218 -0.00024
O7 -0.00026 -0.00042 -0.00041
O8 0.01287 0.00100 0.00626
O9 0.00040 0.00129 -0.00128
O10 0.00117 0.00196 -0.00381
O11 0.00023 -0.00090 0.00042
O12 -0.00166 -0.00481 0.00139
O13 0.02960 -0.02297 -0.01089
O14 -0.00063 0.00134 0.00006
O15 -0.00270 -0.00167 -0.00360
O16 0.00244 0.00322 -0.00127
O17 0.00213 0.00001 -0.00329
O18 -0.00203 -0.00550 0.00018
O19 0.00324 0.01307 0.00359
O20 0.00055 -0.00275 -0.00363
O21 -0.00239 -0.00231 0.00096
O22 -0.00308 -0.00117 -0.00004
O23 0.00006 -0.00007 -0.00028
O24 0.00245 0.00106 -0.00128
O25 -0.01005 -0.00843 -0.00777
O26 0.04357 0.33700 0.17523
O27 -0.01315 0.00188 -0.02983
O28 -0.01428 -0.03517 0.00373
O29 0.00235 -0.00405 0.00165
O30 0.00123 0.00025 -0.00189
O31 -0.00405 -0.00349 0.00318
O32 -0.00443 0.00396 -0.00193
O33 0.00032 0.00022 -0.00014
O34 -0.00051 -0.00360 0.00180
O35 -0.00131 0.00015 0.00012
O36 0.00492 0.00222 -0.00038
K1 0.00052 0.00228 0.00095
K2 0.00091 0.00228 0.00070
K3 0.00093 -0.00444 0.00071
K4 -0.00761 -0.00404 0.00591
Rb1 0.00031 0.00100 0.00055
Rb2 -0.00041 -0.00013 -0.00128
Rb3 -0.00018 -0.00112 -0.00003
Rb4 -0.00053 -0.00200 0.00005
Ta1 -0.00332 0.00739 0.00240
Ta2 0.00813 -0.00141 0.01271
Ta3 -0.00762 -0.01009 0.00391
Ta4 -0.00255 -0.00065 0.00343
Ta5 0.00248 -0.00270 0.00386
Ta6 0.01074 -0.00013 0.01220
Ta7 0.01921 0.02481 -0.01571
Ta8 0.00296 0.00260 -0.00087
Ta9 0.01233 -0.14079 -0.08544
Ta10 -0.01027 0.00448 -0.01009
Ta11 -0.00250 -0.00356 0.00743
Ta12 0.00477 0.00320 0.00006
Au1 -0.00366 -0.00092 -0.00185
Au2 -0.00293 -0.00202 0.00056
Au3 -0.06551 -0.14411 -0.05780
Au4 -0.00040 -0.00216 -0.00085

O26 moved by 0.00002 0.00354 0.01458; energy -211735.159079
O1 -0.00047 -0.00085 0.00469
O2 -0.00036 0.00018 0.00065
O3 -0.00472 0.00032 -0.00669
O4 -0.00143 0.00036 0.00188
O5 0.00171 0.00337 0.00010
O6 -0.00440 0.00443 0.00056
O7 -0.00185 -0.00010 0.00315
O8 -0.00397 -0.00651 -0.01385
O9 0.00167 0.00091 0.00617
O10 -0.00060 -0.00149 0.00358
O11 -0.00020 -0.00044 0.00268
O12 0.00308 -0.00034 -0.00141
O13 -0.03358 0.02745 0.01160
O14 0.00003 0.00119 0.00058
O15 0.00332 -0.00029 0.00451
O16 -0.00257 -0.00284 0.00179
O17 -0.00125 0.00366 0.00753
O18 0.00075 0.00333 -0.00071
O19 -0.01837 -0.00929 0.00688
O20 0.00039 0.00067 0.00107
O21 -0.00083 0.00121 -0.00291
O22 0.00185 0.00327 -0.00102
O23 -0.00040 0.00168 0.00018
O24 0.00250 -0.00054 0.00701
O25 0.00805 0.01176 -0.00683
O26 0.03161 -0.30244 -0.26293
O27 0.01981 0.01164 0.04026
O28 0.02062 0.02696 -0.01832
O29 -0.00161 0.00114 -0.00178
O30 0.00186 0.00057 0.00696
O31 0.00219 0.00014 -0.00306
O32 0.00186 -0.00130 0.00165
O33 0.00150 0.00205 0.00339
O34 0.00234 0.00446 -0.00342
O35 -0.00192 0.00148 -0.00026
O36 -0.00122 -0.00025 -0.00381
K1 0.00036 0.00220 -0.00134
K2 -0.00061 -0.00195 -0.00032
K3 0.00392 -0.00105 0.00906
K4 -0.00629 -0.00018 0.00762
Rb1 0.00058 0.00060 -0.00079
Rb2 -0.00006 0.00070 -0.00114
Rb3 -0.00060 -0.00169 -0.00178
Rb4 0.00041 -0.00073 -0.00130
Ta1 0.00437 -0.00474 -0.00070
Ta2 -0.00558 -0.00189 -0.00768
Ta3 0.01147 0.00443 -0.01074
Ta4 -0.00037 0.00256 -0.01567
Ta5 -0.00070 -0.00006 -0.00459
Ta6 -0.01520 -0.00309 -0.02535
Ta7 -0.01805 -0.01643 0.01623
Ta8 0.00280 -0.00415 0.00464
Ta9 -0.04873 0.17436 0.16546
Ta10 0.00954 -0.00637 0.01837
Ta11 0.00099 -0.00323 -0.00786
Ta12 -0.00038 -0.00584 0.00485
Au1 0.00234 0.00248 0.00137
Au2 0.00075 0.00346 0.00356
Au3 0.03335 0.07441 0.05774
Au4 0.00031 0.00067 0.00052

O26 moved by -0.00002 -0.00354 -0.01458; energy -211735.159138
O1 -0.00361 0.00092 -0.00709
O2 0.00055 -0.00054 -0.00218
O3 0.00354 -0.00004 0.00334
O4 0.00205 0.00075 -0.00287
O5 -0.00388 -0.00170 -0.00196
O6 0.00168 -0.00019 -0.00012
O7 0.00073 -0.00066 -0.00217
O8 0.00394 0.00604 0.01272
O9 -0.00109 0.00058 -0.00407
O10 0.00084 0.00184 -0.00448
O11 -0.00001 -0.00145 -0.00073
O12 -0.00114 -0.00416 0.00158
O13 0.03247 -0.02273 -0.01168
O14 -0.00058 0.00161 -0.00044
O15 -0.00311 -0.00165 -0.00470
O16 0.00391 0.00405 -0.00244
O17 0.00304 -0.00099 -0.00605
O18 -0.00095 -0.00301 0.00250
O19 0.02037 0.00749 -0.00678
O20 0.00043 -0.00174 -0.00305
O21 -0.00062 -0.00207 0.00343
O22 -0.00405 -0.00203 0.00029
O23 0.00023 0.00045 -0.00025
O24 0.00218 0.00085 -0.00373
O25 -0.01342 -0.01370 0.00529
O26 -0.02428 0.29252 0.25561
O27 -0.02134 -0.00980 -0.04253
O28 -0.02119 -0.02677 0.01822
O29 0.00142 -0.00279 0.00337
O30 -0.00023 -0.00211 -0.00601
O31 -0.00299 0.00009 0.00383
O32 -0.00583 0.00395 -0.00359
O33 0.00081 -0.00153 -0.00079
O34 -0.00072 -0.00401 0.00275
O35 0.00088 -0.00132 0.00161
O36 0.00565 0.00203 0.00144
K1 0.00024 0.00245 0.00162
K2 0.00098 0.00227 0.00050
K3 -0.00386 0.00068 -0.00874
K4 0.00665 0.00055 -0.00759
Rb1 0.00043 0.00094 0.00118
Rb2 0.00066 -0.00160 0.00005
Rb3 -0.00027 -0.00149 0.00118
Rb4 -0.00068 -0.00241 0.00136
Ta1 -0.00388 0.00500 0.00337
Ta2 0.00734 -0.00063 0.01311
Ta3 -0.01243 -0.00378 0.00716
Ta4 -0.00067 -0.00004 0.00937
Ta5 0.00203 -0.00345 0.00698
Ta6 0.01548 0.00183 0.02041
Ta7 0.01817 0.01870 -0.01809
Ta8 0.00192 0.00307 -0.00365
Ta9 0.04058 -0.16403 -0.15751
Ta10 -0.00912 0.00246 -0.01607
Ta11 -0.00335 -0.00108 0.01222
Ta12 0.00208 0.00556 -0.00192
Au1 -0.00157 -0.00057 -0.00061
Au2 -0.00097 -0.00401 -0.00386
Au3 -0.03459 -0.07567 -0.05721
Au4 -0.00085 -0.00292 -0.00153

O27 moved by 0.01500 -0.00001 0.00000; energy -211735.159891
O1 0.01927 -0.00851 0.03362
O2 0.00001 0.00079 0.00166
O3 0.00447 -0.00123 0.00407
O4 -0.00537 -0.00643 0.00521
O5 -0.00031 0.00313 0.00156
O6 0.00770 -0.00251 -0.00203
O7 -0.00084 -0.00391 0.00469
O8 0.02930 -0.00982 0.01551
O9 -0.00302 -0.00180 -0.00788
O10 -0.00298 -0.00248 0.00272
O11 -0.00242 0.00088 0.00278
O12 0.00110 -0.00337 0.00312
O13 0.01800 -0.01091 -0.00182
O14 0.00288 -0.00292 -0.00142
O15 0.00693 0.00009 0.00739
O16 0.01112 0.00704 -0.00717
O17 -0.01646 0.01235 0.01255
O18 0.00124 0.00100 0.00227
O19 0.04541 0.00984 -0.00537
O20 0.00131 -0.00073 0.00105
O21 -0.00635 0.00181 -0.00990
O22 0.03737 0.03707 -0.00571
O23 0.00040 0.00415 -0.00099
O24 -0.00570 -0.00397 0.01129
O25 -0.00133 0.00078 0.00300
O26 -0.01252 0.01978 0.01572
O27 -0.21665 0.00358 -0.19415
O28 -0.01831 -0.01765 0.00881
O29 0.00711 -0.00315 -0.00626
O30 -0.00153 0.00080 0.00489
O31 -0.00288 0.00053 0.00329
O32 0.02415 -0.02047 0.01480
O33 0.00618 -0.00033 0.01120
O34 -0.00035 -0.00377 0.00174
O35 0.00023 0.00060 0.00086
O36 0.00869 -0.00112 -0.00440
K1 -0.00153 0.00142 -0.00129
K2 0.00192 0.00021 0.00324
K3 0.00461 0.00088 0.00475
K4 0.00141 -0.00027 -0.00178
Rb1 0.00117 0.00236 0.00006
Rb2 0.00032 0.00048 -0.00346
Rb3 -0.00099 -0.00357 -0.00189
Rb4 0.00011 -0.00334 0.00312
Ta1 0.00238 0.00268 -0.00791
Ta2 -0.00170 -0.00030 -0.00840
Ta3 -0.02309 0.00900 0.02149
Ta4 0.01703 0.00399 -0.00926
Ta5 -0.02117 0.00363 -0.00496
Ta6 0.04196 0.00652 0.02798
Ta7 0.01158 0.00729 -0.00184
Ta8 -0.01892 -0.02091 0.01759
Ta9 0.06359 -0.01802 0.06636
Ta10 -0.01284 0.01206 0.00109
Ta11 0.00736 0.00729 -0.02134
Ta12 -0.00385 0.00277 -0.00611
Au1 -0.00181 -0.00351 -0.00169
Au2 -0.00194 -0.00664 -0.00195
Au3 -0.00118 -0.00226 -0.00097
Au4 -0.00029 -0.00090 0.00049

O27 moved by -0.01500 0.00001 0.00000; energy -211735.159915
O1 -0.02311 0.00855 -0.03593
O2 0.00017 -0.00114 -0.00318
O3 -0.00565 0.00151 -0.00742
O4 0.00598 0.00754 -0.00621
O5 -0.00183 -0.00148 -0.00344
O6 -0.01033 0.00673 0.00248
O7 -0.00030 0.00317 -0.00369
O8 -0.02958 0.00947 -0.01653
O9 0.00364 0.00330 0.01003
O10 0.00323 0.00284 -0.00364
O11 0.00222 -0.00279 -0.00084
O12 0.00089 -0.00116 -0.00296
O13 -0.01862 0.01523 0.00125
O14 -0.00341 0.00569 0.00157
O15 -0.00670 -0.00203 -0.00754
O16 -0.00974 -0.00580 0.00653
O17 0.01808 -0.00973 -0.01139
O18 -0.00141 -0.00070 -0.00050
O19 -0.04398 -0.01198 0.00528
O20 -0.00049 -0.00033 -0.00303
O21 0.00484 -0.00267 0.01034
O22 -0.03899 -0.03522 0.00501
O23 -0.00058 -0.00196 0.00095
O24 0.01028 0.00427 -0.00810
O25 -0.00369 -0.00206 -0.00447
O26 0.01238 -0.02145 -0.01661
O27 0.21582 -0.00416 0.19237
O28 0.01777 0.01799 -0.00839
O29 -0.00725 0.00148 0.00783
O30 0.00315 -0.00231 -0.00397
O31 0.00208 -0.00025 -0.00253
O32 -0.02790 0.02281 -0.01649
O33 -0.00389 0.00084 -0.00864
O34 0.00197 0.00421 -0.00240
O35 -0.00126 -0.00048 0.00046
O36 -0.00422 0.00293 0.00205
K1 0.00213 0.00323 0.00157
K2 -0.00155 0.00020 -0.00306
K3 -0.00469 -0.00119 -0.00462
K4 -0.00150 0.00052 0.00212
Rb1 -0.00016 -0.00083 0.00034
Rb2 0.00027 -0.00137 0.00237
Rb3 0.00013 0.00040 0.00128
Rb4 -0.00043 0.00017 -0.00304
Ta1 -0.00184 -0.00247 0.01055
Ta2 0.00338 -0.00219 0.01378
Ta3 0.02195 -0.00845 -0.02511
Ta4 -0.01815 -0.00150 0.00307
Ta5 0.02245 -0.00714 0.00727
Ta6 -0.03927 -0.00706 -0.02786
Ta7 -0.01153 -0.00506 0.00007
Ta8 0.02349 0.01963 -0.01649
Ta9 -0.06953 0.01707 -0.07182
Ta10 0.01317 -0.01594 0.00111
Ta11 -0.00969 -0.01164 0.02575
Ta12 0.00554 -0.00299 0.00911
Au1 0.00251 0.00546 0.00243
Au2 0.00159 0.00614 0.00170
Au3 0.00241 0.00552 0.00273
Au4 -0.00026 -0.00135 -0.00149

O27 moved by 0.00710 0.01321 0.00000; energy -211735.160722
O1 0.01125 -0.00349 0.02089
O2 0.00021 0.00027 0.00008
O3 0.00069 -0.00044 -0.00012
O4 -0.00204 -0.00228 0.00160
O5 -0.00080 0.00212 0.00025
O6 0.00449 -0.00088 -0.00056
O7 -0.00016 -0.00257 0.00096
O8 0.00952 -0.00021 0.00356
O9 -0.00249 -0.00195 -0.00370
O10 -0.00198 -0.00216 0.00182
O11 -0.00167 0.00001 0.00197
O12 0.00063 -0.00128 0.00055
O13 -0.00170 -0.00129 -0.00292
O14 0.00055 0.00101 -0.00031
O15 0.00200 -0.00156 0.00106
O16 0.00389 0.00132 -0.00294
O17 -0.00755 0.00945 0.02260
O18 0.00012 0.00237 0.00167
O19 0.03277 -0.00046 -0.00039
O20 0.00064 -0.00017 -0.00066
O21 -0.00177 0.00156 -0.00398
O22 0.02797 0.02056 0.00125
O23 0.00048 0.00468 0.00025
O24 -0.00318 -0.00465 -0.00117
O25 -0.00134 0.00129 0.00018
O26 0.00290 0.00305 0.01829
O27 -0.10082 -0.06765 -0.09528
O28 -0.00675 0.00035 -0.01041
O29 0.00359 0.00057 -0.00191
O30 0.00026 -0.00215 0.00345
O31 -0.00036 0.00020 0.00062
O32 -0.00492 -0.00683 -0.00520
O33 0.00301 -0.00027 0.00552
O34 0.00051 -0.00005 0.00021
O35 -0.00150 0.00104 0.00219
O36 0.00464 -0.00116 -0.00259
K1 -0.00074 0.00191 -0.00060
K2 0.00128 -0.00430 0.00103
K3 0.00293 -0.00052 0.00078
K4 0.00070 0.00048 -0.00127
Rb1 0.00095 0.00036 0.00077
Rb2 0.00046 -0.00013 -0.00146
Rb3 -0.00092 -0.00326 -0.00128
Rb4 -0.00238 -0.00360 0.00357
Ta1 0.00096 0.00025 -0.00146
Ta2 0.00013 -0.00110 -0.00125
Ta3 -0.00911 0.01255 0.00903
Ta4 0.01135 0.00774 -0.01077
Ta5 -0.00499 0.00229 0.00396
Ta6 0.03858 0.03222 0.03649
Ta7 -0.00024 -0.00295 0.00245
Ta8 -0.01239 -0.01488 0.00870
Ta9 0.00166 0.02603 0.00355
Ta10 -0.00205 0.00179 0.00230
Ta11 0.00545 0.00579 -0.00667
Ta12 -0.00017 -0.00162 -0.00278
Au1 -0.00007 -0.00047 -0.00025
Au2 -0.00168 -0.00469 -0.00157
Au3 -0.00065 -0.00186 -0.00014
Au4 -0.00017 -0.00036 0.00001

O27 moved by -0.00710 -0.01321 0.00000; energy -211735.160716
O1 -0.01530 0.00371 -0.02339
O2 -0.00003 -0.00061 -0.00159
O3 -0.00182 0.00072 -0.00319
O4 0.00266 0.00339 -0.00259
O5 -0.00134 -0.00045 -0.00213
O6 -0.00710 0.00509 0.00099
O7 -0.00096 0.00183 0.00002
O8 -0.00935 -0.00024 -0.00436
O9 0.00307 0.00345 0.00578
O10 0.00220 0.00249 -0.00270
O11 0.00145 -0.00190 -0.00002
O12 0.00136 -0.00324 -0.00040
O13 0.00130 0.00540 0.00237
O14 -0.00111 0.00181 0.00046
O15 -0.00179 -0.00038 -0.00125
O16 -0.00252 -0.00009 0.00229
O17 0.00923 -0.00672 -0.02086
O18 -0.00029 -0.00204 0.00011
O19 -0.03096 -0.00123 0.00028
O20 0.00018 -0.00089 -0.00130
O21 0.00027 -0.00243 0.00441
O22 -0.02950 -0.01895 -0.00182
O23 -0.00065 -0.00254 -0.00031
O24 0.00789 0.00499 0.00446
O25 -0.00367 -0.00257 -0.00163
O26 -0.00333 -0.00434 -0.01938
O27 0.09720 0.06987 0.08946
O28 0.00599 0.00003 0.01052
O29 -0.00371 -0.00229 0.00345
O30 0.00139 0.00061 -0.00249
O31 -0.00043 0.00008 0.00013
O32 0.00088 0.00958 0.00321
O33 -0.00071 0.00079 -0.00295
O34 0.00110 0.00045 -0.00087
O35 0.00049 -0.00091 -0.00090
O36 -0.00014 0.00297 0.00021
K1 0.00134 0.00274 0.00087
K2 -0.00089 0.00463 -0.00085
K3 -0.00300 0.00017 -0.00067
K4 -0.00079 -0.00023 0.00161
Rb1 0.00006 0.00118 -0.00039
Rb2 0.00013 -0.00077 0.00036
Rb3 0.00005 0.00008 0.00066
Rb4 0.00214 0.00045 -0.00354
Ta1 -0.00045 -0.00004 0.00405
Ta2 0.00158 -0.00139 0.00661
Ta3 0.00797 -0.01203 -0.01252
Ta4 -0.01236 -0.00519 0.00444
Ta5 0.00634 -0.00583 -0.00160
Ta6 -0.03773 -0.03451 -0.03986
Ta7 0.00026 0.00513 -0.00419
Ta8 0.01693 0.01366 -0.00758
Ta9 -0.00337 -0.02894 -0.00138
Ta10 0.00229 -0.00555 -0.00009
Ta11 -0.00788 -0.01012 0.01109
Ta12 0.00185 0.00141 0.00578
Au1 0.00076 0.00237 0.00096
Au2 0.00135 0.00412 0.00131
Au3 0.00185 0.00512 0.00188
Au4 -0.00037 -0.00189 -0.00101

O27 moved by 0.00002 0.00354 0.01458; energy -211735.159218
O1 0.02192 -0.01038 0.04554
O2 -0.00011 0.00129 0.00302
O3 0.00511 -0.00251 0.00478
O4 -0.00798 -0.01054 0.00861
O5 -0.00031 0.00436 0.00321
O6 0.00444 0.00003 -0.00362
O7 0.00110 -0.00599 0.00382
O8 0.03786 -0.01571 0.02439
O9 -0.01127 -0.00022 -0.00724
O10 -0.00697 -0.00668 0.00767
O11 -0.00449 0.00410 0.00470
O12 0.00096 -0.00504 0.00576
O13 0.01008 -0.00603 -0.01254
O14 0.00251 -0.00237 -0.00173
O15 0.00740 -0.00043 0.00823
O16 0.00890 0.00546 -0.00709
O17 -0.01410 0.02605 0.03705
O18 0.00220 -0.00099 0.00189
O19 0.02768 0.00212 -0.01713
O20 0.00133 -0.00072 0.00308
O21 -0.00927 0.00109 -0.01374
O22 0.03330 0.03414 -0.02018
O23 0.00089 0.00254 -0.00278
O24 -0.00116 -0.00788 0.03097
O25 -0.00144 0.00154 0.00535
O26 0.00151 0.02898 0.03586
O27 -0.18807 -0.02103 -0.30990
O28 -0.01911 -0.03689 0.02326
O29 0.00785 -0.00140 -0.00782
O30 0.00024 -0.00007 0.01039
O31 -0.00546 0.00068 0.00623
O32 0.01744 -0.01813 0.00084
O33 0.01058 -0.00027 0.01800
O34 0.00013 -0.00395 0.00183
O35 -0.00137 0.00210 0.00264
O36 0.00629 -0.00066 -0.00715
K1 -0.00152 0.00112 -0.00212
K2 0.00118 -0.00198 0.00563
K3 0.00333 -0.00151 0.00803
K4 0.00239 -0.00084 -0.00488
Rb1 0.00126 0.00230 0.00045
Rb2 0.00008 0.00060 -0.00517
Rb3 -0.00169 -0.00452 -0.00251
Rb4 0.00270 0.00022 0.00187
Ta1 0.00520 0.00476 -0.01382
Ta2 0.00046 0.00185 -0.01548
Ta3 -0.00924 0.00537 0.02729
Ta4 0.02754 0.00430 -0.02691
Ta5 -0.01956 0.00567 -0.00109
Ta6 0.03126 0.01572 0.06689
Ta7 0.02010 0.01740 -0.00612
Ta8 -0.01601 -0.02063 0.02329
Ta9 0.03747 -0.00140 0.09969
Ta10 -0.01371 0.01511 0.00800
Ta11 0.00125 0.01339 -0.03477
Ta12 -0.00537 0.00244 -0.01091
Au1 -0.00255 -0.00544 -0.00199
Au2 -0.00164 -0.00292 -0.00083
Au3 -0.00113 -0.00712 -0.00142
Au4 -0.00044 -0.00047 0.00065

O27 moved by -0.00002 -0.00354 -0.01458; energy -211735.159263
O1 -0.02564 0.01039 -0.04722
O2 0.00029 -0.00163 -0.00454
O3 -0.00626 0.00281 -0.00805
O4 0.00854 0.01158 -0.00956
O5 -0.00184 -0.00271 -0.00507
O6 -0.00709 0.00417 0.00405
O7 -0.00219 0.00519 -0.00288
O8 -0.03842 0.01549 -0.02584
O9 0.01181 0.00167 0.00919
O10 0.00716 0.00699 -0.00854
O11 0.00422 -0.00596 -0.00275
O12 0.00101 0.00052 -0.00557
O13 -0.01033 0.01014 0.01225
O14 -0.00304 0.00513 0.00185
O15 -0.00718 -0.00152 -0.00843
O16 -0.00748 -0.00418 0.00639
O17 0.01560 -0.02273 -0.03496
O18 -0.00236 0.00135 -0.00007
O19 -0.02517 -0.00383 0.01739
O20 -0.00052 -0.00034 -0.00506
O21 0.00784 -0.00195 0.01428
O22 -0.03542 -0.03268 0.01893
O23 -0.00105 -0.00038 0.00271
O24 0.00575 0.00803 -0.02737
O25 -0.00358 -0.00286 -0.00679
O26 -0.00203 -0.03110 -0.03759
O27 0.18660 0.01873 0.30689
O28 0.01863 0.03758 -0.02301
O29 -0.00803 -0.00025 0.00943
O30 0.00139 -0.00147 -0.00940
O31 0.00465 -0.00040 -0.00545
O32 -0.02143 0.02062 -0.00299
O33 -0.00822 0.00078 -0.01532
O34 0.00147 0.00436 -0.00246
O35 0.00033 -0.00194 -0.00127
O36 -0.00180 0.00246 0.00483
K1 0.00210 0.00353 0.00241
K2 -0.00080 0.00242 -0.00541
K3 -0.00338 0.00109 -0.00798
K4 -0.00251 0.00108 0.00521
Rb1 -0.00024 -0.00076 -0.00003
Rb2 0.00051 -0.00150 0.00408
Rb3 0.00081 0.00132 0.00192
Rb4 -0.00302 -0.00340 -0.00173
Ta1 -0.00465 -0.00450 0.01640
Ta2 0.00126 -0.00432 0.02085
Ta3 0.00796 -0.00478 -0.03070
Ta4 -0.02826 -0.00168 0.02054
Ta5 0.02078 -0.00913 0.00360
Ta6 -0.02373 -0.01606 -0.06410
Ta7 -0.02014 -0.01525 0.00426
Ta8 0.02067 0.01949 -0.02229
Ta9 -0.04791 0.00135 -0.10646
Ta10 0.01405 -0.01910 -0.00607
Ta11 -0.00360 -0.01757 0.03900
Ta12 0.00704 -0.00268 0.01377
Au1 0.00327 0.00742 0.00271
Au2 0.00131 0.00226 0.00054
Au3 0.00233 0.01052 0.00314
Au4 -0.00010 -0.00179 -0.00167

O28 moved by 0.01500 -0.00001 0.00000; energy -211735.159820
O1 -0.00304 0.00026 -0.00395
O2 0.00257 -0.00374 -0.00397
O3 0.00987 -0.00057 0.00688
O4 0.00600 0.00660 -0.00339
O5 -0.00173 0.00535 -0.00012
O6 0.00569 -0.00352 0.00090
O7 0.00046 -0.00079 -0.00082
O8 0.03276 0.00432 0.01088
O9 -0.00108 0.00046 -0.00366
O10 0.00236 0.00449 -0.00374
O11 -0.00016 -0.00075 0.00083
O12 -0.00922 0.00449 -0.00684
O13 0.02747 -0.00061 -0.01629
O14 -0.00061 0.00190 -0.00038
O15 -0.00319 -0.00086 -0.00504
O16 0.00547 0.00451 -0.00388
O17 0.00081 0.00019 -0.00145
O18 -0.01325 0.01607 0.00596
O19 0.02726 0.00926 -0.01452
O20 -0.00091 0.00195 -0.00477
O21 0.03907 0.01319 0.03458
O22 -0.00537 -0.00692 0.00436
O23 0.00042 0.00256 0.00234
O24 0.00187 0.00076 -0.00103
O25 0.01778 0.02308 -0.02153
O26 -0.01086 0.02099 0.01566
O27 -0.01890 0.00332 -0.02162
O28 -0.22742 -0.17057 0.09115
O29 0.00935 -0.00287 -0.00272
O30 -0.00007 -0.00014 -0.00052
O31 0.02984 -0.00417 -0.03109
O32 -0.00367 0.00197 -0.00268
O33 -0.00007 0.00049 0.00054
O34 0.00095 -0.00845 0.00340
O35 -0.00172 0.00215 0.00166
O36 0.00876 -0.00074 -0.00154
K1 -0.00003 0.00264 0.00052
K2 0.00370 0.00195 -0.00046
K3 0.00074 -0.00130 0.00023
K4 0.00218 0.00407 0.00023
Rb1 -0.00008 0.00082 0.00076
Rb2 0.00027 0.00101 -0.00378
Rb3 0.00033 -0.00099 0.00069
Rb4 -0.00025 -0.00290 0.00145
Ta1 -0.02036 -0.00473 0.01146
Ta2 0.00681 -0.01080 0.01309
Ta3 -0.01389 0.00107 0.01039
Ta4 -0.00046 -0.00027 0.00257
Ta5 0.00092 -0.00337 0.00642
Ta6 0.01234 0.00498 0.00773
Ta7 0.08644 0.06604 -0.02976
Ta8 -0.02042 0.00714 -0.02283
Ta9 0.03516 0.02274 -0.01208
Ta10 -0.02361 0.01518 -0.00382
Ta11 -0.00342 -0.00526 0.00684
Ta12 0.01331 -0.00246 0.00093
Au1 -0.00162 -0.00454 -0.00368
Au2 -0.00290 -0.00678 -0.00365
Au3 -0.00229 -0.00647 -0.00590
Au4 -0.00039 -0.00144 -0.00094

O28 moved by -0.01500 0.00001 0.00000; energy -211735.159841
O1 -0.00106 -0.00019 0.00150
O2 -0.00239 0.00337 0.00242
O3 -0.01105 0.00088 -0.01022
O4 -0.00535 -0.00544 0.00237
O5 -0.00042 -0.00374 -0.00178
O6 -0.00834 0.00771 -0.00043
O7 -0.00158 0.00003 0.00179
O8 -0.03346 -0.00487 -0.01215
O9 0.00168 0.00103 0.00577
O10 -0.00212 -0.00415 0.00283
O11 -0.00004 -0.00115 0.00111
O12 0.01107 -0.00916 0.00707
O13 -0.02832 0.00480 0.01616
O14 0.00006 0.00088 0.00052
O15 0.00340 -0.00109 0.00484
O16 -0.00412 -0.00331 0.00324
O17 0.00100 0.00245 0.00286
O18 0.01292 -0.01583 -0.00409
O19 -0.02514 -0.01102 0.01452
O20 0.00170 -0.00298 0.00278
O21 -0.03990 -0.01373 -0.03352
O22 0.00306 0.00805 -0.00504
O23 -0.00061 -0.00041 -0.00236
O24 0.00280 -0.00043 0.00427
O25 -0.02256 -0.02426 0.01994
O26 0.01067 -0.02250 -0.01681
O27 0.01718 -0.00162 0.01836
O28 0.22454 0.16791 -0.08955
O29 -0.00949 0.00117 0.00432
O30 0.00169 -0.00138 0.00145
O31 -0.03032 0.00435 0.03136
O32 -0.00035 0.00072 0.00073
O33 0.00236 0.00003 0.00202
O34 0.00067 0.00897 -0.00410
O35 0.00070 -0.00202 -0.00035
O36 -0.00429 0.00253 -0.00079
K1 0.00063 0.00201 -0.00023
K2 -0.00333 -0.00155 0.00071
K3 -0.00089 0.00113 -0.00008
K4 -0.00222 -0.00387 0.00007
Rb1 0.00108 0.00072 -0.00037
Rb2 0.00028 -0.00191 0.00266
Rb3 -0.00119 -0.00218 -0.00128
Rb4 -0.00002 -0.00024 -0.00140
Ta1 0.02084 0.00485 -0.00875
Ta2 -0.00509 0.00832 -0.00771
Ta3 0.01283 -0.00040 -0.01395
Ta4 -0.00062 0.00276 -0.00882
Ta5 0.00041 -0.00014 -0.00403
Ta6 -0.01180 -0.00622 -0.01243
Ta7 -0.08226 -0.05714 0.02453
Ta8 0.02503 -0.00810 0.02354
Ta9 -0.03984 -0.02939 0.01547
Ta10 0.02392 -0.01918 0.00597
Ta11 0.00105 0.00092 -0.00240
Ta12 -0.01165 0.00231 0.00205
Au1 0.00232 0.00656 0.00446
Au2 0.00258 0.00619 0.00338
Au3 0.00350 0.00974 0.00763
Au4 -0.00015 -0.00080 -0.00008

O28 moved by 0.00710 0.01321 0.00000; energy -211735.158581
O1 -0.00440 0.00080 -0.00647
O2 0.00295 -0.00432 -0.00460
O3 0.01003 -0.00131 0.00664
O4 0.00693 0.00729 -0.00434
O5 -0.00042 0.00889 -0.00165
O6 0.00768 -0.00610 0.00143
O7 0.00027 -0.00038 -0.00167
O8 0.03687 -0.00399 0.01270
O9 -0.00093 -0.00028 -0.00497
O10 0.00487 0.00755 -0.00569
O11 0.00020 -0.00134 0.00043
O12 -0.00898 0.01571 -0.01864
O13 0.02108 -0.00967 -0.00993
O14 -0.00101 0.00322 0.00011
O15 -0.00474 -0.00088 -0.00822
O16 0.00654 0.00423 -0.00550
O17 0.00188 -0.00169 -0.00319
O18 -0.01377 0.03862 0.00762
O19 0.04677 0.01936 -0.02690
O20 -0.00002 0.00112 -0.00565
O21 0.05062 0.00843 0.04883
O22 -0.00889 -0.01178 0.00657
O23 0.00075 0.00317 0.00318
O24 0.00156 0.00119 -0.00396
O25 0.02546 0.03471 -0.02950
O26 -0.00624 0.04547 0.02240
O27 -0.02489 0.01062 -0.04662
O28 -0.25878 -0.30736 0.13341
O29 0.01008 -0.00286 -0.00210
O30 -0.00009 0.00057 -0.00049
O31 0.02590 -0.01706 -0.02908
O32 -0.00605 0.00328 -0.00432
O33 -0.00304 0.00190 -0.00340
O34 -0.00663 -0.00559 0.00276
O35 -0.00384 0.00633 0.00360
O36 0.00876 -0.00250 -0.00082
K1 0.00005 0.00258 0.00086
K2 0.00358 0.00244 -0.00447
K3 0.00218 -0.00387 0.00033
K4 0.00548 0.00107 -0.00436
Rb1 -0.00003 0.00063 0.00093
Rb2 0.00093 0.00242 -0.00260
Rb3 0.00039 -0.00063 0.00074
Rb4 -0.00070 -0.00368 0.00239
Ta1 -0.02271 -0.00321 0.01358
Ta2 0.00327 -0.01522 0.02022
Ta3 -0.01764 0.01054 0.01353
Ta4 -0.00261 -0.00039 0.00547
Ta5 0.00289 -0.00518 0.00962
Ta6 0.02326 0.00928 0.02064
Ta7 0.09331 0.11093 -0.03962
Ta8 -0.02465 0.01155 -0.03104
Ta9 0.02675 0.06658 -0.01487
Ta10 -0.01817 0.02330 -0.00514
Ta11 -0.00169 -0.00722 0.01113
Ta12 0.02190 -0.01587 0.00660
Au1 -0.00260 -0.00526 -0.00439
Au2 -0.00524 -0.01249 -0.00880
Au3 -0.00362 -0.01191 -0.01140
Au4 -0.00080 -0.00177 -0.00133

O28 moved by -0.00710 -0.01321 0.00000; energy -211735.158599
O1 0.00032 -0.00074 0.00407
O2 -0.00276 0.00396 0.00306
O3 -0.01120 0.00162 -0.00998
O4 -0.00631 -0.00623 0.00333
O5 -0.00177 -0.00729 -0.00023
O6 -0.01035 0.01032 -0.00097
O7 -0.00140 -0.00039 0.00265
O8 -0.03738 0.00393 -0.01397
O9 0.00154 0.00179 0.00708
O10 -0.00463 -0.00720 0.00475
O11 -0.00041 -0.00052 0.00153
O12 0.01073 -0.02039 0.01874
O13 -0.02138 0.01422 0.00933
O14 0.00046 -0.00047 0.00002
O15 0.00493 -0.00108 0.00800
O16 -0.00520 -0.00299 0.00488
O17 -0.00009 0.00438 0.00461
O18 0.01337 -0.03795 -0.00571
O19 -0.04548 -0.02164 0.02743
O20 0.00083 -0.00221 0.00367
O21 -0.05143 -0.00942 -0.04746
O22 0.00662 0.01296 -0.00728
O23 -0.00094 -0.00103 -0.00321
O24 0.00312 -0.00086 0.00725
O25 -0.03000 -0.03546 0.02750
O26 0.00613 -0.04798 -0.02399
O27 0.02361 -0.00890 0.04395
O28 0.25386 0.30579 -0.13222
O29 -0.01019 0.00115 0.00367
O30 0.00173 -0.00208 0.00143
O31 -0.02698 0.01661 0.02983
O32 0.00206 -0.00059 0.00240
O33 0.00533 -0.00139 0.00600
O34 0.00842 0.00586 -0.00338
O35 0.00281 -0.00620 -0.00231
O36 -0.00429 0.00433 -0.00154
K1 0.00055 0.00207 -0.00057
K2 -0.00319 -0.00193 0.00483
K3 -0.00237 0.00373 -0.00018
K4 -0.00554 -0.00101 0.00463
Rb1 0.00103 0.00092 -0.00055
Rb2 -0.00043 -0.00332 0.00138
Rb3 -0.00125 -0.00254 -0.00134
Rb4 0.00043 0.00055 -0.00236
Ta1 0.02322 0.00354 -0.01091
Ta2 -0.00144 0.01277 -0.01475
Ta3 0.01662 -0.01020 -0.01714
Ta4 0.00152 0.00285 -0.01174
Ta5 -0.00156 0.00171 -0.00725
Ta6 -0.02291 -0.01065 -0.02550
Ta7 -0.08068 -0.09554 0.03009
Ta8 0.02926 -0.01249 0.03180
Ta9 -0.03782 -0.07971 0.02243
Ta10 0.01820 -0.02736 0.00732
Ta11 -0.00069 0.00291 -0.00675
Ta12 -0.02006 0.01587 -0.00364
Au1 0.00333 0.00723 0.00514
Au2 0.00495 0.01196 0.00856
Au3 0.00485 0.01524 0.01325
Au4 0.00026 -0.00049 0.00031

O28 moved by 0.00002 0.00354 0.01458; energy -211735.160940
O1 -0.00119 -0.00058 0.00198
O2 -0.00087 0.00147 0.00105
O3 -0.00489 -0.00047 -0.00627
O4 -0.00276 -0.00376 0.00130
O5 -0.00124 -0.00175 -0.00173
O6 -0.00288 0.00355 0.00027
O7 -0.00127 -0.00087 0.00254
O8 0.00591 0.00184 -0.00598
O9 0.00089 0.00083 0.00382
O10 -0.00218 -0.00302 0.00182
O11 -0.00049 0.00015 0.00237
O12 0.00203 -0.01690 0.00840
O13 -0.02116 0.00174 0.00531
O14 -0.00039 0.00250 0.00155
O15 0.00217 -0.00104 0.00351
O16 -0.00156 -0.00161 0.00122
O17 -0.00012 0.00148 0.00427
O18 0.00322 0.00126 -0.00503
O19 -0.00633 -0.00304 0.00745
O20 0.00059 -0.00181 0.00093
O21 0.00242 0.00634 -0.01504
O22 0.00126 0.00279 -0.00143
O23 0.00005 0.00122 -0.00007
O24 0.00241 -0.00055 0.00516
O25 -0.00576 -0.00508 0.00563
O26 0.00861 0.00008 -0.01240
O27 0.00318 -0.01311 0.01589
O28 0.04727 0.03852 -0.08980
O29 0.00021 -0.00101 -0.00087
O30 0.00146 -0.00058 0.00223
O31 -0.02376 -0.00467 0.01457
O32 -0.00008 0.00009 0.00043
O33 0.00211 0.00019 0.00224
O34 0.00237 0.00118 -0.00310
O35 -0.00018 -0.00141 -0.00097
O36 0.00019 0.00035 -0.00322
K1 0.00034 0.00210 -0.00060
K2 -0.00025 -0.00311 -0.00273
K3 -0.00046 0.00067 0.00090
K4 0.00172 -0.00464 -0.00108
Rb1 0.00067 0.00070 -0.00069
Rb2 -0.00237 -0.00038 -0.00371
Rb3 -0.00075 -0.00209 -0.00189
Rb4 0.00012 -0.00107 -0.00093
Ta1 0.00988 0.00527 -0.00375
Ta2 0.00285 0.00550 -0.00351
Ta3 0.00613 0.00277 -0.00618
Ta4 0.00103 0.00152 -0.00946
Ta5 0.00016 -0.00141 -0.00368
Ta6 -0.00875 -0.00144 -0.01475
Ta7 -0.01366 -0.00751 0.04312
Ta8 0.00234 -0.00297 0.00386
Ta9 -0.01277 -0.00654 0.03684
Ta10 0.00520 -0.00241 0.01418
Ta11 -0.00048 -0.00006 -0.00323
Ta12 -0.00330 0.00534 0.00741
Au1 0.00075 0.00098 0.00032
Au2 0.00113 0.00138 0.00025
Au3 0.00123 0.00347 0.00114
Au4 -0.00003 -0.00040 0.00014

O28 moved by -0.00002 -0.00354 -0.01458; energy -211735.160937
O1 -0.00290 0.00066 -0.00442
O2 0.00105 -0.00181 -0.00256
O3 0.00371 0.00077 0.00294
O4 0.00337 0.00489 -0.00228
O5 -0.00088 0.00341 -0.00015
O6 0.00021 0.00066 0.00017
O7 0.00014 0.00013 -0.00158
O8 -0.00609 -0.00212 0.00503
O9 -0.00033 0.00065 -0.00175
O10 0.00241 0.00335 -0.00270
O11 0.00027 -0.00207 -0.00044
O12 0.00001 0.01257 -0.00830
O13 0.02036 0.00238 -0.00575
O14 -0.00017 0.00033 -0.00138
O15 -0.00193 -0.00089 -0.00368
O16 0.00295 0.00284 -0.00190
O17 0.00192 0.00115 -0.00282
O18 -0.00335 -0.00095 0.00678
O19 0.00882 0.00140 -0.00758
O20 0.00022 0.00078 -0.00289
O21 -0.00383 -0.00721 0.01547
O22 -0.00348 -0.00156 0.00070
O23 -0.00022 0.00091 0.00000
O24 0.00226 0.00086 -0.00189
O25 0.00057 0.00356 -0.00687
O26 -0.00895 -0.00163 0.01147
O27 -0.00507 0.01435 -0.01889
O28 -0.04767 -0.03793 0.08968
O29 -0.00042 -0.00068 0.00248
O30 0.00017 -0.00097 -0.00130
O31 0.02333 0.00511 -0.01393
O32 -0.00391 0.00260 -0.00236
O33 0.00019 0.00033 0.00034
O34 -0.00074 -0.00074 0.00245
O35 -0.00082 0.00154 0.00229
O36 0.00426 0.00144 0.00089
K1 0.00026 0.00256 0.00089
K2 0.00060 0.00352 0.00302
K3 0.00031 -0.00082 -0.00074
K4 -0.00184 0.00492 0.00141
Rb1 0.00035 0.00084 0.00109
Rb2 0.00299 -0.00053 0.00265
Rb3 -0.00013 -0.00108 0.00130
Rb4 -0.00039 -0.00208 0.00098
Ta1 -0.00933 -0.00517 0.00637
Ta2 -0.00128 -0.00799 0.00881
Ta3 -0.00721 -0.00207 0.00267
Ta4 -0.00205 0.00103 0.00319
Ta5 0.00114 -0.00215 0.00608
Ta6 0.00913 0.00017 0.00995
Ta7 0.01278 0.00892 -0.04415
Ta8 0.00239 0.00189 -0.00287
Ta9 0.01055 0.00435 -0.03636
Ta10 -0.00480 -0.00153 -0.01204
Ta11 -0.00187 -0.00426 0.00763
Ta12 0.00496 -0.00558 -0.00446
Au1 -0.00004 0.00097 0.00040
Au2 -0.00147 -0.00200 -0.00056
Au3 -0.00002 -0.00014 0.00064
Au4 -0.00053 -0.00185 -0.00116

O29 moved by 0.01500 -0.00001 0.00000; energy -211735.159950
O1 -0.00194 0.00240 -0.00530
O2 -0.00053 -0.00193 -0.00387
O3 -0.02620 0.00230 -0.02342
O4 0.00146 0.00370 -0.00378
O5 0.00115 0.00013 -0.00329
O6 -0.01998 0.01470 -0.00518
O7 -0.00022 0.00017 -0.00161
O8 0.01810 -0.02968 -0.00413
O9 -0.00086 0.00058 0.00184
O10 0.00159 0.00122 -0.00181
O11 0.00055 -0.00207 -0.00021
O12 0.00764 -0.00481 0.00087
O13 0.01369 -0.02274 0.00985
O14 0.00054 0.00156 0.00030
O15 -0.00071 -0.00103 -0.00183
O16 -0.00059 0.00083 0.00024
O17 0.00498 0.00100 -0.00181
O18 0.00566 -0.00253 0.00283
O19 -0.00114 -0.00370 0.00344
O20 -0.00149 -0.00010 -0.00272
O21 0.04657 0.00796 0.03005
O22 0.03173 0.04734 -0.01323
O23 0.01037 -0.01265 -0.01913
O24 0.00376 0.00206 -0.00408
O25 -0.00312 -0.00196 0.00130
O26 0.00075 -0.00405 -0.00125
O27 0.00619 0.00103 0.00646
O28 0.00903 0.00661 -0.00115
O29 -0.20903 0.00869 0.13582
O30 0.00027 -0.00027 -0.00103
O31 -0.00471 0.00237 0.00436
O32 -0.00334 0.00533 -0.00062
O33 -0.00133 0.00162 -0.00433
O34 0.03031 0.01417 -0.02780
O35 -0.00018 0.00406 0.00232
O36 -0.01150 0.01026 0.00547
K1 0.00075 0.00217 0.00197
K2 -0.00474 0.00060 -0.00137
K3 0.00384 0.00482 -0.00166
K4 0.00007 -0.00051 0.00074
Rb1 0.00276 0.00119 0.00055
Rb2 -0.00056 -0.00001 0.00211
Rb3 -0.00136 -0.00127 0.00190
Rb4 -0.00068 0.00090 0.00094
Ta1 0.01238 -0.00074 0.01240
Ta2 -0.00111 -0.00069 0.00570
Ta3 0.01535 -0.00033 -0.01632
Ta4 -0.00332 0.00136 0.00038
Ta5 0.00170 -0.00363 0.00375
Ta6 -0.01579 -0.01704 0.00773
Ta7 -0.02314 -0.00123 -0.02665
Ta8 0.06768 -0.00478 -0.04153
Ta9 -0.01730 0.00710 -0.00623
Ta10 0.06767 -0.02410 -0.04123
Ta11 0.00019 -0.00512 0.01186
Ta12 -0.01466 -0.01557 0.01093
Au1 0.00270 0.00378 0.00150
Au2 -0.00010 0.00022 -0.00010
Au3 0.00140 0.00275 0.00123
Au4 -0.00123 -0.00244 -0.00221

O29 moved by -0.01500 0.00001 0.00000; energy -211735.159929
O1 -0.00216 -0.00236 0.00289
O2 0.00073 0.00159 0.00238
O3 0.02492 -0.00181 0.02030
O4 -0.00086 -0.00262 0.00281
O5 -0.00326 0.00156 0.00141
O6 0.01755 -0.01046 0.00552
O7 -0.00090 -0.00093 0.00258
O8 -0.01812 0.02958 0.00314
O9 0.00141 0.00091 0.00021
O10 -0.00135 -0.00086 0.00091
O11 -0.00077 0.00017 0.00215
O12 -0.00568 0.00035 -0.00077
O13 -0.01408 0.02668 -0.01036
O14 -0.00111 0.00126 -0.00015
O15 0.00093 -0.00091 0.00164
O16 0.00197 0.00042 -0.00092
O17 -0.00322 0.00163 0.00327
O18 -0.00586 0.00292 -0.00105
O19 0.00331 0.00195 -0.00345
O20 0.00232 -0.00095 0.00077
O21 -0.04913 -0.00907 -0.03014
O22 -0.03458 -0.04681 0.01262
O23 -0.01072 0.01519 0.01950
O24 0.00089 -0.00176 0.00738
O25 -0.00185 0.00071 -0.00279
O26 -0.00113 0.00252 0.00027
O27 -0.00817 0.00047 -0.00973
O28 -0.00982 -0.00628 0.00135
O29 0.21354 -0.00376 -0.13607
O30 0.00135 -0.00127 0.00197
O31 0.00400 -0.00213 -0.00367
O32 -0.00066 -0.00268 -0.00134
O33 0.00362 -0.00109 0.00690
O34 -0.02841 -0.01369 0.02671
O35 -0.00086 -0.00386 -0.00093
O36 0.01620 -0.00790 -0.00787
K1 -0.00016 0.00249 -0.00170
K2 0.00514 -0.00026 0.00153
K3 -0.00406 -0.00484 0.00185
K4 -0.00017 0.00077 -0.00040
Rb1 -0.00176 0.00036 -0.00014
Rb2 0.00117 -0.00088 -0.00320
Rb3 0.00050 -0.00190 -0.00252
Rb4 0.00041 -0.00408 -0.00089
Ta1 -0.01200 0.00096 -0.00989
Ta2 0.00279 -0.00184 -0.00032
Ta3 -0.01633 0.00087 0.01295
Ta4 0.00230 0.00116 -0.00666
Ta5 -0.00038 0.00009 -0.00135
Ta6 0.01642 0.01599 -0.01256
Ta7 0.02332 0.00338 0.02525
Ta8 -0.06776 0.00033 0.04749
Ta9 0.01491 -0.00987 0.00747
Ta10 -0.06638 0.01658 0.04043
Ta11 -0.00253 0.00082 -0.00749
Ta12 0.01637 0.01517 -0.00796
Au1 -0.00202 -0.00184 -0.00080
Au2 -0.00023 -0.00083 -0.00017
Au3 -0.00021 0.00052 0.00050
Au4 0.00062 0.00015 0.00115

O29 moved by 0.00710 0.01321 0.00000; energy -211735.159695
O1 -0.00182 0.00163 -0.00249
O2 -0.00019 -0.00040 -0.00075
O3 -0.00206 -0.00120 0.00302
O4 0.00014 0.00029 -0.00081
O5 -0.00038 0.00093 -0.00179
O6 -0.00976 0.00785 -0.01015
O7 -0.00035 0.00029 0.00019
O8 0.00163 0.00457 0.00026
O9 -0.00266 0.00058 -0.00152
O10 0.00058 0.00074 -0.00160
O11 0.00028 -0.00179 0.00075
O12 0.00319 -0.00319 0.00021
O13 -0.00220 -0.00422 0.00037
O14 0.00054 0.00218 0.00066
O15 0.00011 -0.00070 -0.00061
O16 0.00185 0.00328 -0.00245
O17 0.00241 0.00142 -0.00014
O18 0.00235 -0.00090 0.00150
O19 -0.00207 -0.00041 0.00092
O20 0.00058 -0.00125 -0.00141
O21 0.01980 -0.00074 0.01265
O22 0.01568 0.02561 -0.00783
O23 -0.00130 -0.01846 -0.00843
O24 0.00288 0.00132 -0.00034
O25 -0.00349 -0.00283 -0.00051
O26 -0.00264 0.00251 -0.00021
O27 0.00036 0.00345 0.00107
O28 0.00233 0.00221 -0.00040
O29 -0.09267 -0.22557 0.01707
O30 0.00039 -0.00040 -0.00040
O31 -0.00053 0.00048 0.00178
O32 -0.00065 0.00630 0.00203
O33 0.00027 0.00079 -0.00094
O34 0.01131 -0.00795 -0.01437
O35 0.00278 0.00378 0.00094
O36 0.00670 0.05278 -0.00116
K1 0.00044 0.00230 0.00091
K2 -0.00289 0.00109 -0.00059
K3 0.00567 0.01761 0.00011
K4 -0.00046 -0.00073 0.00077
Rb1 0.00106 0.00124 -0.00332
Rb2 0.00033 -0.00006 -0.00023
Rb3 -0.00085 -0.00142 0.00035
Rb4 0.00042 -0.00127 -0.00015
Ta1 0.00045 0.00202 0.00043
Ta2 0.00084 -0.00082 0.00480
Ta3 0.01193 -0.00224 0.00137
Ta4 -0.00042 0.00148 -0.00054
Ta5 -0.00202 -0.00473 0.00150
Ta6 -0.00796 -0.01252 0.00187
Ta7 -0.00826 0.00259 -0.01039
Ta8 0.09029 0.06565 -0.05221
Ta9 0.00088 -0.00411 -0.00082
Ta10 -0.03288 0.09390 0.06462
Ta11 -0.00003 -0.00307 0.00525
Ta12 -0.00638 -0.00666 0.00628
Au1 0.00058 0.00047 -0.00069
Au2 -0.00010 -0.00044 -0.00058
Au3 0.00113 0.00217 0.00144
Au4 -0.00516 -0.00543 -0.00527

O29 moved by -0.00710 -0.01321 0.00000; energy -211735.159700
O1 -0.00229 -0.00155 0.00007
O2 0.00037 0.00008 -0.00072
O3 0.00113 0.00158 -0.00600
O4 0.00045 0.00077 -0.00014
O5 -0.00175 0.00073 -0.00010
O6 0.00722 -0.00357 0.01064
O7 -0.00079 -0.00104 0.00080
O8 -0.00203 -0.00435 -0.00119
O9 0.00325 0.00092 0.00360
O10 -0.00035 -0.00040 0.00070
O11 -0.00049 -0.00010 0.00120
O12 -0.00120 -0.00134 -0.00006
O13 0.00152 0.00863 -0.00098
O14 -0.00109 0.00063 -0.00050
O15 0.00013 -0.00124 0.00045
O16 -0.00044 -0.00200 0.00179
O17 -0.00064 0.00123 0.00160
O18 -0.00252 0.00123 0.00027
O19 0.00431 -0.00130 -0.00092
O20 0.00028 0.00016 -0.00054
O21 -0.02149 -0.00005 -0.01232
O22 -0.01805 -0.02469 0.00713
O23 0.00122 0.02105 0.00849
O24 0.00179 -0.00100 0.00362
O25 -0.00151 0.00153 -0.00095
O26 0.00220 -0.00390 -0.00075
O27 -0.00237 -0.00187 -0.00433
O28 -0.00304 -0.00179 0.00057
O29 0.09666 0.22584 -0.01924
O30 0.00124 -0.00113 0.00133
O31 -0.00021 -0.00021 -0.00106
O32 -0.00332 -0.00358 -0.00390
O33 0.00201 -0.00028 0.00350
O34 -0.00976 0.00822 0.01369
O35 -0.00375 -0.00372 0.00029
O36 -0.00225 -0.05250 -0.00124
K1 0.00016 0.00235 -0.00063
K2 0.00326 -0.00073 0.00076
K3 -0.00539 -0.01603 0.00012
K4 0.00037 0.00097 -0.00041
Rb1 -0.00005 0.00032 0.00370
Rb2 0.00028 -0.00084 -0.00088
Rb3 -0.00002 -0.00175 -0.00096
Rb4 -0.00068 -0.00189 0.00019
Ta1 -0.00009 -0.00179 0.00200
Ta2 0.00084 -0.00166 0.00057
Ta3 -0.01311 0.00260 -0.00485
Ta4 -0.00061 0.00104 -0.00573
Ta5 0.00329 0.00119 0.00083
Ta6 0.00854 0.01129 -0.00669
Ta7 0.00822 -0.00043 0.00871
Ta8 -0.09184 -0.06925 0.05819
Ta9 -0.00319 0.00106 0.00212
Ta10 0.03519 -0.09833 -0.06408
Ta11 -0.00229 -0.00123 -0.00088
Ta12 0.00807 0.00655 -0.00325
Au1 0.00007 0.00144 0.00140
Au2 -0.00024 -0.00015 0.00030
Au3 0.00009 0.00110 0.00032
Au4 0.00467 0.00318 0.00432

O29 moved by 0.00002 0.00354 0.01458; energy -211735.159811
O1 -0.00272 -0.00180 0.00364
O2 0.00018 0.00339 0.00594
O3 0.01887 0.00883 0.03880
O4 -0.00282 -0.00528 0.00507
O5 -0.00238 0.00183 0.00171
O6 0.01099 -0.03674 0.01924
O7 -0.00155 0.00024 0.00453
O8 -0.01873 0.04269 0.00719
O9 0.00238 -0.00011 0.00135
O10 -0.00215 -0.00224 0.00259
O11 0.00000 -0.00054 0.00330
O12 -0.00319 -0.00133 0.00085
O13 -0.00310 0.00529 -0.01583
O14 -0.00024 0.00196 0.00086
O15 0.00287 -0.00072 0.00452
O16 0.00000 -0.00372 -0.00054
O17 -0.00248 0.00161 0.00366
O18 -0.00337 0.00067 -0.00137
O19 0.00283 -0.00205 -0.00669
O20 0.00375 -0.00212 0.00242
O21 -0.01192 -0.00117 -0.02202
O22 -0.02509 -0.03811 0.01260
O23 -0.01674 0.00414 0.01406
O24 0.00138 -0.00147 0.00802
O25 -0.00092 -0.00076 -0.00034
O26 -0.00295 0.00065 -0.00291
O27 -0.00833 0.00215 -0.01067
O28 -0.00420 -0.00138 -0.00122
O29 0.13056 -0.10860 -0.20826
O30 0.00176 -0.00136 0.00289
O31 0.00397 -0.00061 -0.00152
O32 -0.00001 0.00086 0.00057
O33 0.00409 -0.00097 0.00766
O34 -0.02964 -0.01979 0.01742
O35 0.00130 -0.00302 -0.00186
O36 0.01007 0.01613 -0.02143
K1 0.00005 0.00257 -0.00315
K2 0.00096 0.00030 0.00201
K3 -0.00016 0.00342 0.00392
K4 -0.00029 0.00011 -0.00031
Rb1 -0.00199 -0.00153 -0.00721
Rb2 0.00151 -0.00068 -0.00436
Rb3 0.00024 -0.00205 -0.00308
Rb4 0.00076 -0.00393 -0.00130
Ta1 -0.01565 0.00247 -0.02144
Ta2 0.00112 0.00017 -0.00454
Ta3 -0.01412 0.02110 0.02147
Ta4 0.00089 0.00240 -0.00998
Ta5 -0.00092 -0.00068 -0.00577
Ta6 0.01400 0.00992 -0.01073
Ta7 0.00754 0.00229 0.01234
Ta8 -0.00487 0.03935 0.04294
Ta9 0.01349 -0.00722 0.01928
Ta10 -0.06291 0.06113 0.11345
Ta11 -0.00054 0.00144 -0.01100
Ta12 0.01220 0.01480 -0.00604
Au1 -0.00333 -0.00310 -0.00186
Au2 0.00026 0.00027 0.00058
Au3 0.00056 0.00172 0.00105
Au4 -0.00130 -0.00082 -0.00049

O29 moved by -0.00002 -0.00354 -0.01458; energy -211735.159756
O1 -0.00139 0.00189 -0.00612
O2 -0.00001 -0.00379 -0.00752
O3 -0.02039 -0.00882 -0.04302
O4 0.00347 0.00646 -0.00611
O5 0.00026 -0.00018 -0.00360
O6 -0.01356 0.04050 -0.01852
O7 0.00043 -0.00098 -0.00359
O8 0.01887 -0.04375 -0.00851
O9 -0.00180 0.00160 0.00072
O10 0.00240 0.00260 -0.00350
O11 -0.00020 -0.00138 -0.00137
O12 0.00523 -0.00319 -0.00068
O13 0.00252 -0.00097 0.01545
O14 -0.00032 0.00084 -0.00072
O15 -0.00267 -0.00123 -0.00473
O16 0.00135 0.00493 -0.00013
O17 0.00430 0.00102 -0.00226
O18 0.00325 -0.00034 0.00319
O19 -0.00064 0.00029 0.00672
O20 -0.00299 0.00110 -0.00442
O21 0.01086 0.00039 0.02267
O22 0.02290 0.03932 -0.01318
O23 0.01627 -0.00217 -0.01399
O24 0.00330 0.00180 -0.00479
O25 -0.00409 -0.00052 -0.00108
O26 0.00261 -0.00217 0.00197
O27 0.00644 -0.00065 0.00750
O28 0.00358 0.00185 0.00141
O29 -0.13585 0.11609 0.21538
O30 -0.00014 -0.00017 -0.00196
O31 -0.00483 0.00091 0.00233
O32 -0.00402 0.00184 -0.00255
O33 -0.00181 0.00150 -0.00511
O34 0.03177 0.02065 -0.01828
O35 -0.00233 0.00323 0.00325
O36 -0.00557 -0.01383 0.01931
K1 0.00054 0.00209 0.00344
K2 -0.00058 0.00005 -0.00183
K3 0.00005 -0.00349 -0.00381
K4 0.00019 0.00014 0.00065
Rb1 0.00298 0.00306 0.00760
Rb2 -0.00094 -0.00021 0.00331
Rb3 -0.00110 -0.00112 0.00249
Rb4 -0.00103 0.00079 0.00136
Ta1 0.01645 -0.00231 0.02432
Ta2 0.00056 -0.00268 0.00992
Ta3 0.01309 -0.02054 -0.02485
Ta4 -0.00197 0.00012 0.00375
Ta5 0.00227 -0.00285 0.00821
Ta6 -0.01360 -0.01123 0.00609
Ta7 -0.00777 -0.00022 -0.01434
Ta8 0.00757 -0.04110 -0.04141
Ta9 -0.01617 0.00440 -0.01828
Ta10 0.06986 -0.07284 -0.11717
Ta11 -0.00183 -0.00581 0.01549
Ta12 -0.01063 -0.01524 0.00905
Au1 0.00409 0.00510 0.00261
Au2 -0.00059 -0.00085 -0.00086
Au3 0.00064 0.00156 0.00068
Au4 0.00070 -0.00147 -0.00058

O30 moved by 0.01500 -0.00001 0.00000; energy -211735.159999
O1 0.01113 -0.00751 -0.03305
O2 0.00109 -0.00114 -0.00176
O3 0.00062 -0.00058 0.00116
O4 -0.01770 -0.01389 0.00860
O5 0.00464 0.00143 -0.00393
O6 0.00289 -0.00063 0.00153
O7 0.02626 -0.01848 -0.01794
O8 0.00019 -0.00067 -0.00024
O9 0.03144 0.01782 0.04185
O10 0.04310 0.03097 -0.01231
O11 0.01573 -0.02608 0.00182
O12 0.00570 -0.00232 -0.00294
O13 -0.00039 0.00106 0.00317
O14 0.00194 -0.00334 -0.00145
O15 0.01007 0.00204 0.00567
O16 0.00857 0.00694 -0.00385
O17 -0.02156 0.00532 0.01711
O18 0.00265 -0.00075 0.00267
O19 0.00000 0.00095 0.00272
O20 -0.00372 0.00476 -0.00151
O21 0.00043 -0.00031 0.00164
O22 -0.00154 0.00264 -0.00149
O23 0.00045 0.00112 -0.00031
O24 -0.01548 0.00865 -0.00103
O25 -0.00319 0.00125 -0.00219
O26 -0.00164 -0.00044 0.00051
O27 -0.00329 0.00137 -0.00233
O28 -0.00122 -0.00036 0.00089
O29 -0.00064 -0.00103 0.00183
O30 -0.20318 0.06553 -0.08991
O31 -0.00174 0.00238 0.00189
O32 -0.00373 0.00136 -0.00510
O33 0.02656 -0.01665 0.02531
O34 -0.00086 -0.00354 0.00255
O35 0.00008 0.00248 0.00391
O36 0.00460 -0.00010 0.00317
K1 -0.00551 0.00213 0.00113
K2 0.00063 0.00132 -0.00108
K3 0.00053 0.00008 -0.00040
K4 0.00554 0.00067 0.00518
Rb1 -0.00047 0.00375 0.00051
Rb2 -0.00048 0.00381 0.00091
Rb3 0.00250 -0.00227 0.00093
Rb4 0.00010 -0.00364 -0.00034
Ta1 0.00953 0.00545 -0.00127
Ta2 -0.02016 -0.02315 0.01345
Ta3 -0.01691 -0.00105 -0.01910
Ta4 0.09131 -0.02870 0.03822
Ta5 -0.01828 -0.00092 0.01092
Ta6 0.02143 -0.01443 0.01065
Ta7 -0.00009 -0.00043 -0.00224
Ta8 -0.00055 0.00023 -0.00170
Ta9 0.00151 -0.00150 -0.00244
Ta10 0.00042 0.00157 -0.00384
Ta11 0.02647 -0.00631 0.01717
Ta12 -0.01508 0.00459 -0.01355
Au1 -0.00005 0.00088 0.00062
Au2 -0.00081 -0.00130 -0.00052
Au3 0.00084 0.00174 0.00115
Au4 -0.00072 -0.00277 -0.00102

O30 moved by -0.01500 0.00001 0.00000; energy -211735.159944
O1 -0.01509 0.00743 0.03030
O2 -0.00091 0.00081 0.00025
O3 -0.00181 0.00088 -0.00452
O4 0.01824 0.01520 -0.00957
O5 -0.00679 0.00023 0.00207
O6 -0.00561 0.00489 -0.00110
O7 -0.02749 0.01798 0.01916
O8 -0.00034 0.00038 -0.00077
O9 -0.03138 -0.01662 -0.04026
O10 -0.04371 -0.03120 0.01155
O11 -0.01620 0.02478 0.00017
O12 -0.00372 -0.00223 0.00313
O13 -0.00010 0.00312 -0.00371
O14 -0.00252 0.00614 0.00161
O15 -0.00997 -0.00403 -0.00595
O16 -0.00728 -0.00577 0.00323
O17 0.02368 -0.00272 -0.01560
O18 -0.00279 0.00107 -0.00086
O19 0.00222 -0.00273 -0.00273
O20 0.00458 -0.00588 -0.00047
O21 -0.00186 -0.00054 -0.00112
O22 -0.00073 -0.00149 0.00079
O23 -0.00063 0.00102 0.00026
O24 0.02021 -0.00804 0.00477
O25 -0.00179 -0.00255 0.00076
O26 0.00128 -0.00106 -0.00149
O27 0.00139 0.00013 -0.00084
O28 0.00054 0.00078 -0.00071
O29 0.00044 -0.00065 -0.00022
O30 0.21102 -0.06607 0.09831
O31 0.00095 -0.00213 -0.00116
O32 -0.00034 0.00132 0.00317
O33 -0.02402 0.01687 -0.02248
O34 0.00245 0.00395 -0.00318
O35 -0.00112 -0.00231 -0.00257
O36 -0.00015 0.00192 -0.00554
K1 0.00613 0.00251 -0.00084
K2 -0.00027 -0.00097 0.00125
K3 -0.00068 -0.00025 0.00056
K4 -0.00558 -0.00029 -0.00456
Rb1 0.00150 -0.00225 -0.00011
Rb2 0.00106 -0.00473 -0.00200
Rb3 -0.00334 -0.00082 -0.00157
Rb4 -0.00039 0.00051 0.00039
Ta1 -0.00908 -0.00530 0.00394
Ta2 0.02202 0.02091 -0.00816
Ta3 0.01599 0.00162 0.01571
Ta4 -0.09871 0.03263 -0.05178
Ta5 0.01984 -0.00250 -0.00859
Ta6 -0.02080 0.01335 -0.01554
Ta7 0.00001 0.00258 0.00047
Ta8 0.00533 -0.00129 0.00266
Ta9 -0.00411 -0.00132 0.00362
Ta10 -0.00004 -0.00550 0.00596
Ta11 -0.02802 -0.00081 -0.01347
Ta12 0.01675 -0.00481 0.01644
Au1 0.00075 0.00107 0.00009
Au2 0.00048 0.00071 0.00025
Au3 0.00035 0.00153 0.00059
Au4 0.00017 0.00052 0.00000

O30 moved by 0.00710 0.01321 0.00000; energy -211735.160358
O1 -0.00139 -0.01230 -0.00561
O2 0.00195 0.00420 0.00086
O3 -0.00114 0.00098 -0.00384
O4 0.00694 0.02021 -0.00729
O5 -0.00036 -0.00003 -0.00202
O6 -0.00064 0.00187 0.00048
O7 -0.02010 0.02037 0.01877
O8 -0.00055 0.00023 -0.00044
O9 0.00153 0.00097 -0.00019
O10 0.01803 0.00383 -0.00021
O11 -0.00756 -0.00923 -0.00822
O12 0.00159 -0.00142 -0.00131
O13 -0.00096 0.00219 0.00009
O14 -0.00318 0.00420 0.00119
O15 -0.00017 -0.00108 -0.00001
O16 -0.00142 -0.00217 0.00176
O17 -0.00074 -0.00771 -0.01468
O18 -0.00031 0.00047 0.00054
O19 0.00067 -0.00100 0.00065
O20 0.00191 0.00285 0.00002
O21 -0.00048 -0.00032 0.00037
O22 -0.00242 -0.00195 0.00050
O23 0.00129 0.00117 -0.00165
O24 0.00056 0.01123 0.03828
O25 -0.00172 0.00048 -0.00247
O26 -0.00213 -0.00093 0.00131
O27 -0.00070 -0.00105 -0.00079
O28 -0.00022 0.00098 0.00040
O29 0.00009 -0.00081 0.00073
O30 -0.04091 -0.15406 -0.08020
O31 0.00233 0.00415 0.00001
O32 -0.00278 -0.00215 0.00077
O33 -0.00591 -0.00549 -0.00562
O34 0.00062 0.00015 -0.00049
O35 0.00112 -0.00220 0.00073
O36 0.00246 0.00111 -0.00121
K1 -0.00170 0.00318 0.00057
K2 0.00051 -0.00042 0.00065
K3 -0.00009 0.00013 -0.00075
K4 0.00375 0.00501 0.00607
Rb1 0.00009 -0.00105 -0.00037
Rb2 0.00216 -0.00305 -0.00004
Rb3 -0.00219 -0.00618 0.00192
Rb4 -0.00132 -0.00304 -0.00063
Ta1 -0.00936 -0.01277 0.00610
Ta2 -0.00424 -0.00716 0.00760
Ta3 -0.00009 0.00177 -0.00373
Ta4 0.05860 0.03886 0.05250
Ta5 0.00923 0.00469 -0.00902
Ta6 0.00516 0.01992 -0.00609
Ta7 -0.00018 -0.00214 -0.00088
Ta8 0.00142 0.00035 0.00081
Ta9 0.00030 -0.00237 -0.00176
Ta10 0.00117 -0.00254 0.00235
Ta11 -0.01079 0.08458 0.00799
Ta12 0.00127 0.00197 0.00478
Au1 0.00039 0.00125 0.00053
Au2 -0.00020 -0.00029 -0.00023
Au3 0.00116 0.00296 0.00116
Au4 -0.00038 -0.00138 -0.00073

O30 moved by -0.00710 -0.01321 0.00000; energy -211735.160362
O1 -0.00278 0.01241 0.00320
O2 -0.00175 -0.00455 -0.00238
O3 -0.00001 -0.00068 0.00056
O4 -0.00634 -0.01950 0.00638
O5 -0.00177 0.00168 0.00013
O6 -0.00200 0.00232 -0.00002
O7 0.01903 -0.02147 -0.01801
O8 0.00039 -0.00052 -0.00057
O9 -0.00067 0.00070 0.00269
O10 -0.01791 -0.00333 -0.00082
O11 0.00743 0.00712 0.01016
O12 0.00040 -0.00307 0.00146
O13 0.00045 0.00198 -0.00056
O14 0.00261 -0.00140 -0.00106
O15 0.00040 -0.00085 -0.00018
O16 0.00283 0.00345 -0.00243
O17 0.00241 0.01034 0.01631
O18 0.00014 -0.00012 0.00125
O19 0.00152 -0.00073 -0.00060
O20 -0.00114 -0.00385 -0.00199
O21 -0.00094 -0.00052 0.00016
O22 0.00017 0.00315 -0.00121
O23 -0.00143 0.00095 0.00155
O24 0.00415 -0.01095 -0.03569
O25 -0.00330 -0.00175 0.00101
O26 0.00173 -0.00054 -0.00224
O27 -0.00122 0.00259 -0.00238
O28 -0.00047 -0.00055 -0.00021
O29 -0.00029 -0.00088 0.00089
O30 0.03938 0.15527 0.08243
O31 -0.00314 -0.00384 0.00078
O32 -0.00123 0.00488 -0.00273
O33 0.00814 0.00609 0.00816
O34 0.00100 0.00028 -0.00016
O35 -0.00211 0.00231 0.00059
O36 0.00203 0.00069 -0.00108
K1 0.00225 0.00149 -0.00027
K2 -0.00013 0.00078 -0.00049
K3 -0.00006 -0.00028 0.00091
K4 -0.00369 -0.00464 -0.00532
Rb1 0.00091 0.00261 0.00077
Rb2 -0.00156 0.00217 -0.00104
Rb3 0.00140 0.00318 -0.00257
Rb4 0.00105 -0.00013 0.00069
Ta1 0.00996 0.01303 -0.00354
Ta2 0.00588 0.00454 -0.00216
Ta3 -0.00111 -0.00122 0.00000
Ta4 -0.05997 -0.03559 -0.05962
Ta5 -0.00797 -0.00827 0.01150
Ta6 -0.00465 -0.02138 0.00131
Ta7 0.00015 0.00422 -0.00092
Ta8 0.00328 -0.00136 0.00013
Ta9 -0.00282 -0.00050 0.00285
Ta10 -0.00084 -0.00138 -0.00029
Ta11 0.01171 -0.09198 -0.00405
Ta12 0.00041 -0.00218 -0.00176
Au1 0.00031 0.00071 0.00020
Au2 -0.00013 -0.00031 -0.00004
Au3 0.00003 0.00031 0.00059
Au4 -0.00017 -0.00089 -0.00029

O30 moved by 0.00002 0.00354 0.01458; energy -211735.159854
O1 -0.01154 0.00234 0.00195
O2 0.00121 0.00001 -0.00210
O3 -0.00001 0.00025 -0.00121
O4 0.00432 0.00024 -0.00652
O5 0.00070 0.00053 -0.00254
O6 0.00029 0.00088 0.00180
O7 -0.00321 0.00208 0.00513
O8 -0.00003 0.00063 0.00091
O9 0.01363 0.00712 0.02110
O10 0.00508 0.00535 -0.01088
O11 0.00308 -0.01858 -0.01092
O12 0.00216 -0.00266 -0.00105
O13 -0.00105 0.00205 0.00327
O14 -0.00144 0.00228 0.00020
O15 -0.00218 -0.00122 -0.00379
O16 0.00038 0.00068 0.00081
O17 -0.00453 -0.00078 0.02434
O18 0.00030 -0.00067 0.00165
O19 0.00031 0.00131 0.00342
O20 0.00008 0.00059 -0.00259
O21 0.00142 -0.00105 0.00428
O22 -0.00598 -0.00406 0.00367
O23 0.00014 0.00119 0.00051
O24 0.00170 0.02874 0.03299
O25 -0.00362 -0.00118 -0.00231
O26 -0.00317 0.00321 0.00541
O27 0.00372 0.00116 0.00837
O28 -0.00115 -0.00004 0.00197
O29 -0.00144 -0.00098 0.00313
O30 -0.07340 -0.09092 -0.20686
O31 0.00093 0.00403 0.00085
O32 -0.00599 0.00446 0.00057
O33 0.01106 -0.01184 0.00127
O34 -0.00076 -0.00225 0.00138
O35 0.00120 -0.00053 0.00280
O36 0.00320 0.00097 0.00210
K1 -0.00101 0.00255 0.00188
K2 0.00033 0.00120 -0.00166
K3 -0.00013 -0.00006 -0.00206
K4 0.00659 0.00516 0.01295
Rb1 -0.00012 0.00041 0.00029
Rb2 0.00146 -0.00119 0.00107
Rb3 0.00026 -0.00184 0.00375
Rb4 -0.00133 -0.00303 -0.00046
Ta1 -0.00218 -0.00152 0.00475
Ta2 0.00017 -0.00392 0.01081
Ta3 -0.00643 0.00055 -0.01405
Ta4 0.07434 0.00507 0.09783
Ta5 0.00613 -0.00318 0.00392
Ta6 0.01408 -0.00229 -0.01926
Ta7 0.00025 -0.00004 -0.00513
Ta8 0.00360 0.00313 -0.00590
Ta9 -0.00088 -0.00471 -0.01165
Ta10 0.00142 -0.00107 -0.00292
Ta11 -0.02761 0.06875 0.04777
Ta12 -0.00490 0.00399 -0.00349
Au1 0.00041 0.00046 0.00032
Au2 -0.00032 -0.00115 -0.00079
Au3 0.00108 0.00205 0.00023
Au4 -0.00063 -0.00265 -0.00128

O30 moved by -0.00002 -0.00354 -0.01458; energy -211735.159832
O1 0.00756 -0.00233 -0.00431
O2 -0.00102 -0.00034 0.00057
O3 -0.00118 0.00006 -0.00217
O4 -0.00359 0.00108 0.00541
O5 -0.00283 0.00110 0.00063
O6 -0.00298 0.00336 -0.00134
O7 0.00172 -0.00253 -0.00392
O8 -0.00015 -0.00089 -0.00192
O9 -0.01298 -0.00564 -0.01905
O10 -0.00467 -0.00496 0.01002
O11 -0.00319 0.01695 0.01307
O12 -0.00017 -0.00185 0.00118
O13 0.00052 0.00215 -0.00376
O14 0.00086 0.00054 0.00000
O15 0.00236 -0.00073 0.00357
O16 0.00094 0.00050 -0.00141
O17 0.00639 0.00353 -0.02345
O18 -0.00048 0.00100 0.00012
O19 0.00187 -0.00305 -0.00337
O20 0.00074 -0.00165 0.00060
O21 -0.00284 0.00020 -0.00374
O22 0.00375 0.00526 -0.00436
O23 -0.00032 0.00094 -0.00056
O24 0.00289 -0.02929 -0.03048
O25 -0.00141 -0.00011 0.00080
O26 0.00276 -0.00466 -0.00630
O27 -0.00562 0.00037 -0.01155
O28 0.00048 0.00050 -0.00179
O29 0.00124 -0.00071 -0.00151
O30 0.07912 0.08964 0.21053
O31 -0.00168 -0.00369 -0.00012
O32 0.00205 -0.00179 -0.00246
O33 -0.00881 0.01233 0.00112
O34 0.00237 0.00268 -0.00205
O35 -0.00218 0.00060 -0.00149
O36 0.00128 0.00085 -0.00442
K1 0.00161 0.00211 -0.00159
K2 0.00004 -0.00086 0.00182
K3 -0.00002 -0.00008 0.00220
K4 -0.00604 -0.00435 -0.01152
Rb1 0.00112 0.00112 0.00009
Rb2 -0.00085 0.00026 -0.00213
Rb3 -0.00111 -0.00127 -0.00435
Rb4 0.00107 -0.00010 0.00050
Ta1 0.00260 0.00162 -0.00200
Ta2 0.00150 0.00138 -0.00530
Ta3 0.00541 0.00002 0.01044
Ta4 -0.08143 -0.00162 -0.10750
Ta5 -0.00465 -0.00026 -0.00173
Ta6 -0.01383 0.00107 0.01434
Ta7 -0.00031 0.00212 0.00338
Ta8 0.00113 -0.00419 0.00682
Ta9 -0.00161 0.00179 0.01275
Ta10 -0.00103 -0.00288 0.00505
Ta11 0.02643 -0.07479 -0.04257
Ta12 0.00664 -0.00418 0.00661
Au1 0.00030 0.00150 0.00041
Au2 0.00000 0.00056 0.00052
Au3 0.00015 0.00126 0.00146
Au4 0.00007 0.00038 0.00026

O31 moved by 0.01500 -0.00001 0.00000; energy -211735.159934
O1 -0.00069 0.00187 -0.00697
O2 0.01066 -0.01471 -0.02022
O3 0.04805 0.00939 0.02852
O4 0.03342 0.04725 -0.01477
O5 -0.00317 -0.00199 0.00240
O6 -0.00323 0.00253 -0.00162
O7 0.00354 -0.00087 -0.00207
O8 0.00562 -0.00294 0.00145
O9 -0.00061 0.00070 -0.00067
O10 -0.00119 0.00036 0.00011
O11 0.00064 -0.00090 0.00110
O12 0.01457 -0.02626 0.01073
O13 0.00663 -0.00037 0.00042
O14 0.00036 0.00039 -0.00108
O15 -0.00100 -0.00096 0.00063
O16 0.00215 0.00173 -0.00165
O17 0.00125 0.00179 -0.00138
O18 0.01862 -0.02896 -0.00308
O19 0.00339 -0.00156 -0.00237
O20 -0.01902 0.01243 -0.00653
O21 -0.02648 0.00188 -0.02189
O22 0.00005 0.00382 -0.00374
O23 -0.00064 -0.00071 -0.00332
O24 0.00240 0.00254 -0.00248
O25 -0.01611 0.00814 0.00596
O26 0.00021 0.00321 0.00119
O27 -0.00345 0.00213 -0.00714
O28 0.02960 0.01405 -0.02734
O29 -0.00450 0.00134 0.00485
O30 -0.00054 0.00308 0.00089
O31 -0.21247 0.00839 0.13844
O32 -0.00257 0.00186 -0.00246
O33 0.00830 0.00069 0.00933
O34 0.01034 0.00673 -0.00153
O35 0.00038 -0.00327 -0.00003
O36 0.00170 -0.00038 0.00096
K1 -0.00032 0.00459 0.00101
K2 -0.00069 0.00056 0.00271
K3 0.00004 -0.00072 0.00065
K4 0.00395 0.00517 -0.00143
Rb1 -0.00042 0.00109 0.00231
Rb2 -0.00469 -0.00017 -0.00223
Rb3 0.00175 -0.00121 0.00007
Rb4 0.00037 -0.00170 0.00193
Ta1 0.06950 -0.00387 -0.04481
Ta2 0.01620 -0.00235 -0.01174
Ta3 -0.00255 0.00076 0.00119
Ta4 0.00057 -0.00041 -0.00055
Ta5 -0.00208 -0.00176 0.00472
Ta6 0.00158 -0.00349 0.00744
Ta7 0.06578 -0.01989 -0.03936
Ta8 0.01472 -0.00186 0.01175
Ta9 -0.01704 -0.01720 0.00994
Ta10 -0.02331 -0.00421 -0.02497
Ta11 -0.01686 -0.01852 0.01185
Ta12 -0.01539 0.00821 -0.00561
Au1 0.00034 0.00156 0.00033
Au2 0.00220 0.00265 0.00098
Au3 -0.00040 0.00039 -0.00069
Au4 0.00052 -0.00004 -0.00013

O31 moved by -0.01500 0.00001 0.00000; energy -211735.159969
O1 -0.00339 -0.00177 0.00446
O2 -0.01031 0.01394 0.01827
O3 -0.04808 -0.00881 -0.03124
O4 -0.03219 -0.04548 0.01364
O5 0.00106 0.00364 -0.00426
O6 0.00052 0.00170 0.00204
O7 -0.00462 0.00012 0.00300
O8 -0.00575 0.00260 -0.00246
O9 0.00119 0.00079 0.00275
O10 0.00142 -0.00003 -0.00098
O11 -0.00084 -0.00102 0.00083
O12 -0.01270 0.02199 -0.01057
O13 -0.00710 0.00451 -0.00088
O14 -0.00091 0.00240 0.00122
O15 0.00125 -0.00098 -0.00079
O16 -0.00078 -0.00050 0.00098
O17 0.00056 0.00086 0.00279
O18 -0.01893 0.02910 0.00485
O19 -0.00121 -0.00023 0.00239
O20 0.01957 -0.01350 0.00467
O21 0.02515 -0.00292 0.02219
O22 -0.00228 -0.00259 0.00300
O23 0.00045 0.00283 0.00322
O24 0.00228 -0.00219 0.00569
O25 0.01087 -0.00996 -0.00734
O26 -0.00055 -0.00475 -0.00221
O27 0.00153 -0.00062 0.00394
O28 -0.03058 -0.01367 0.02796
O29 0.00422 -0.00299 -0.00318
O30 0.00215 -0.00456 0.00006
O31 0.20700 -0.01458 -0.13572
O32 -0.00143 0.00084 0.00050
O33 -0.00595 -0.00015 -0.00670
O34 -0.00860 -0.00619 0.00085
O35 -0.00140 0.00346 0.00137
O36 0.00273 0.00215 -0.00327
K1 0.00091 0.00009 -0.00072
K2 0.00104 -0.00022 -0.00253
K3 -0.00019 0.00055 -0.00048
K4 -0.00398 -0.00505 0.00174
Rb1 0.00142 0.00046 -0.00189
Rb2 0.00526 -0.00072 0.00115
Rb3 -0.00260 -0.00196 -0.00068
Rb4 -0.00063 -0.00144 -0.00187
Ta1 -0.06422 0.00724 0.04237
Ta2 -0.01460 -0.00014 0.01696
Ta3 0.00151 -0.00017 -0.00473
Ta4 -0.00162 0.00293 -0.00571
Ta5 0.00336 -0.00178 -0.00229
Ta6 -0.00112 0.00220 -0.01211
Ta7 -0.06676 0.02570 0.04045
Ta8 -0.00982 0.00079 -0.01066
Ta9 0.01448 0.01451 -0.00876
Ta10 0.02344 0.00025 0.02672
Ta11 0.01436 0.01399 -0.00732
Ta12 0.01692 -0.00853 0.00851
Au1 0.00037 0.00041 0.00039
Au2 -0.00248 -0.00323 -0.00123
Au3 0.00166 0.00292 0.00248
Au4 -0.00105 -0.00221 -0.00088

O31 moved by 0.00710 0.01321 0.00000; energy -211735.159724
O1 -0.00156 0.00115 -0.00309
O2 -0.00215 -0.01978 -0.00786
O3 0.02024 0.00014 0.01043
O4 0.01645 0.02435 -0.00824
O5 -0.00424 0.00123 -0.00005
O6 -0.00114 0.00143 -0.00020
O7 0.00087 -0.00039 -0.00029
O8 0.00223 -0.00119 0.00010
O9 0.00027 0.00101 0.00052
O10 0.00123 0.00266 -0.00258
O11 0.00061 -0.00028 0.00143
O12 -0.00093 -0.00834 0.00066
O13 0.00199 0.00125 -0.00015
O14 0.00004 0.00068 -0.00011
O15 -0.00279 -0.00115 -0.00270
O16 0.00111 0.00120 -0.00146
O17 0.00114 0.00193 0.00039
O18 0.00173 0.00548 0.00167
O19 0.00183 -0.00070 -0.00082
O20 -0.00811 0.00481 -0.01172
O21 -0.00207 -0.00168 0.00541
O22 -0.00130 0.00028 -0.00070
O23 -0.00032 0.00083 0.00006
O24 0.00254 0.00168 0.00044
O25 0.00210 0.05202 -0.00173
O26 0.00313 0.00308 -0.00007
O27 -0.00179 0.00129 -0.00370
O28 0.01017 -0.00795 -0.01382
O29 -0.00021 -0.00053 0.00220
O30 0.00215 0.00395 0.00341
O31 -0.09155 -0.22390 0.01953
O32 -0.00244 0.00169 -0.00179
O33 0.00238 0.00283 0.00383
O34 0.00345 0.00220 -0.00084
O35 -0.00300 0.00347 0.00090
O36 0.00126 -0.00130 -0.00101
K1 0.00070 0.00261 0.00009
K2 0.00024 0.00059 0.00043
K3 -0.00051 -0.00093 0.00066
K4 0.00519 0.01639 0.00068
Rb1 0.00012 0.00093 0.00074
Rb2 -0.00282 0.00039 -0.00134
Rb3 0.00008 -0.00124 -0.00378
Rb4 0.00001 -0.00157 0.00071
Ta1 0.09266 0.06539 -0.05679
Ta2 0.01298 -0.00352 0.00627
Ta3 -0.00049 0.00063 0.00032
Ta4 -0.00315 -0.00149 -0.00274
Ta5 0.00086 -0.00160 0.00367
Ta6 0.00134 -0.00143 0.00058
Ta7 -0.03687 0.09818 0.06502
Ta8 0.00239 0.00152 -0.00050
Ta9 -0.00849 -0.00816 0.00517
Ta10 -0.00799 -0.00042 -0.00829
Ta11 -0.00893 -0.01353 0.00600
Ta12 0.00310 -0.00287 0.00010
Au1 0.00048 0.00086 -0.00007
Au2 -0.00007 -0.00081 -0.00120
Au3 -0.00444 -0.00270 -0.00388
Au4 0.00028 -0.00068 0.00012

O31 moved by -0.00710 -0.01321 0.00000; energy -211735.159742
O1 -0.00254 -0.00107 0.00061
O2 0.00223 0.01900 0.00626
O3 -0.02116 0.00011 -0.01360
O4 -0.01572 -0.02299 0.00723
O5 0.00207 0.00038 -0.00181
O6 -0.00158 0.00283 0.00062
O7 -0.00196 -0.00037 0.00122
O8 -0.00240 0.00092 -0.00110
O9 0.00029 0.00047 0.00154
O10 -0.00102 -0.00234 0.00167
O11 -0.00083 -0.00162 0.00050
O12 0.00308 0.00360 -0.00041
O13 -0.00250 0.00294 -0.00035
O14 -0.00059 0.00212 0.00025
O15 0.00299 -0.00080 0.00251
O16 0.00026 0.00005 0.00079
O17 0.00068 0.00070 0.00100
O18 -0.00166 -0.00562 0.00002
O19 0.00035 -0.00106 0.00084
O20 0.00878 -0.00593 0.00970
O21 0.00041 0.00076 -0.00522
O22 -0.00091 0.00098 -0.00005
O23 0.00015 0.00127 -0.00017
O24 0.00214 -0.00136 0.00278
O25 -0.00709 -0.05182 0.00030
O26 -0.00354 -0.00449 -0.00080
O27 -0.00013 0.00024 0.00051
O28 -0.01080 0.00855 0.01402
O29 -0.00004 -0.00115 -0.00056
O30 -0.00056 -0.00552 -0.00256
O31 0.08704 0.22255 -0.01515
O32 -0.00157 0.00100 -0.00016
O33 -0.00001 -0.00238 -0.00120
O34 -0.00181 -0.00175 0.00019
O35 0.00205 -0.00343 0.00042
O36 0.00320 0.00312 -0.00132
K1 -0.00012 0.00205 0.00021
K2 0.00012 -0.00025 -0.00024
K3 0.00035 0.00079 -0.00051
K4 -0.00571 -0.01787 -0.00045
Rb1 0.00089 0.00062 -0.00033
Rb2 0.00342 -0.00131 0.00025
Rb3 -0.00095 -0.00195 0.00321
Rb4 -0.00028 -0.00157 -0.00066
Ta1 -0.08621 -0.06300 0.05450
Ta2 -0.01117 0.00121 -0.00094
Ta3 -0.00055 -0.00010 -0.00386
Ta4 0.00214 0.00401 -0.00344
Ta5 0.00044 -0.00193 -0.00124
Ta6 -0.00090 0.00015 -0.00525
Ta7 0.03476 -0.09552 -0.06513
Ta8 0.00250 -0.00261 0.00165
Ta9 0.00595 0.00518 -0.00406
Ta10 0.00835 -0.00355 0.01033
Ta11 0.00648 0.00919 -0.00148
Ta12 -0.00164 0.00282 0.00276
Au1 0.00024 0.00109 0.00080
Au2 -0.00020 0.00027 0.00093
Au3 0.00558 0.00597 0.00556
Au4 -0.00085 -0.00157 -0.00117

O31 moved by 0.00002 0.00354 0.01458; energy -211735.159752
O1 -0.00294 -0.00150 0.00522
O2 -0.01682 0.00408 0.01386
O3 -0.01232 -0.00110 -0.02432
O4 -0.02389 -0.03818 0.01356
O5 0.00064 -0.00042 -0.00752
O6 0.00198 0.00056 0.00372
O7 -0.00405 0.00006 0.00355
O8 -0.00338 0.00044 -0.00290
O9 0.00318 0.00096 0.00563
O10 -0.00063 -0.00421 -0.00041
O11 -0.00013 -0.00051 0.00176
O12 -0.00203 0.00103 -0.01590
O13 -0.00464 0.00293 0.00061
O14 -0.00030 0.00182 0.00232
O15 0.00223 -0.00201 0.00037
O16 -0.00156 -0.00188 0.00267
O17 -0.00008 0.00196 0.00470
O18 -0.01976 0.04309 0.00917
O19 -0.00022 0.00011 0.00273
O20 0.01308 -0.04093 0.01983
O21 0.01923 0.00845 0.04189
O22 -0.00432 -0.00538 0.00532
O23 -0.00015 0.00470 0.00710
O24 0.00174 -0.00170 0.00662
O25 0.00526 0.01335 -0.02124
O26 0.00164 -0.00391 -0.00319
O27 0.00196 -0.00053 0.00468
O28 -0.03191 -0.02014 0.01815
O29 0.00436 -0.00158 -0.00116
O30 0.00283 -0.00120 0.00201
O31 0.13753 -0.11833 -0.21627
O32 -0.00104 0.00072 0.00143
O33 -0.00634 0.00149 -0.00786
O34 -0.00322 -0.00148 -0.00171
O35 -0.00331 0.00162 -0.00186
O36 0.00378 0.00078 -0.00083
K1 0.00115 0.00023 -0.00112
K2 0.00149 0.00001 -0.00362
K3 -0.00028 -0.00010 -0.00038
K4 -0.00010 0.00394 0.00412
Rb1 0.00116 0.00030 -0.00253
Rb2 0.00092 -0.00028 0.00147
Rb3 -0.00280 -0.00382 -0.00753
Rb4 -0.00044 -0.00142 -0.00332
Ta1 -0.00648 0.04065 0.04312
Ta2 -0.01269 0.02048 0.02528
Ta3 -0.00029 0.00180 -0.00893
Ta4 -0.00215 0.00238 -0.01016
Ta5 0.00216 -0.00064 -0.00570
Ta6 0.00099 0.00296 -0.01578
Ta7 -0.06826 0.07387 0.11425
Ta8 -0.01388 0.00265 -0.02276
Ta9 0.01037 0.01413 -0.00681
Ta10 0.00807 -0.00065 0.01462
Ta11 0.01251 0.00859 -0.00602
Ta12 0.01580 -0.00604 0.02050
Au1 0.00087 0.00145 0.00120
Au2 -0.00398 -0.00453 -0.00224
Au3 -0.00030 0.00191 0.00088
Au4 -0.00027 -0.00108 -0.00029

O31 moved by -0.00002 -0.00354 -0.01458; energy -211735.159776
O1 -0.00117 0.00156 -0.00765
O2 0.01733 -0.00432 -0.01555
O3 0.01078 0.00134 0.02086
O4 0.02446 0.03930 -0.01471
O5 -0.00277 0.00209 0.00563
O6 -0.00461 0.00364 -0.00326
O7 0.00291 -0.00081 -0.00257
O8 0.00318 -0.00071 0.00185
O9 -0.00259 0.00053 -0.00354
O10 0.00089 0.00459 -0.00049
O11 -0.00008 -0.00140 0.00019
O12 0.00408 -0.00567 0.01594
O13 0.00408 0.00126 -0.00113
O14 -0.00027 0.00099 -0.00217
O15 -0.00202 0.00007 -0.00055
O16 0.00291 0.00310 -0.00332
O17 0.00188 0.00067 -0.00326
O18 0.01929 -0.04202 -0.00707
O19 0.00241 -0.00186 -0.00270
O20 -0.01240 0.04039 -0.02212
O21 -0.02034 -0.00901 -0.04050
O22 0.00205 0.00652 -0.00599
O23 -0.00001 -0.00254 -0.00710
O24 0.00294 0.00201 -0.00334
O25 -0.01031 -0.01513 0.01958
O26 -0.00199 0.00235 0.00216
O27 -0.00388 0.00204 -0.00786
O28 0.03071 0.02015 -0.01778
O29 -0.00449 -0.00013 0.00271
O30 -0.00119 -0.00034 -0.00105
O31 -0.13357 0.10934 0.21200
O32 -0.00297 0.00197 -0.00337
O33 0.00860 -0.00096 0.01040
O34 0.00478 0.00187 0.00104
O35 0.00226 -0.00145 0.00316
O36 0.00068 0.00102 -0.00155
K1 -0.00055 0.00442 0.00140
K2 -0.00110 0.00033 0.00377
K3 0.00013 -0.00006 0.00055
K4 -0.00004 -0.00379 -0.00371
Rb1 -0.00015 0.00124 0.00292
Rb2 -0.00033 -0.00062 -0.00256
Rb3 0.00195 0.00066 0.00694
Rb4 0.00017 -0.00173 0.00336
Ta1 0.00926 -0.03966 -0.04117
Ta2 0.01436 -0.02301 -0.02007
Ta3 -0.00076 -0.00124 0.00539
Ta4 0.00106 0.00014 0.00388
Ta5 -0.00082 -0.00289 0.00808
Ta6 -0.00050 -0.00417 0.01100
Ta7 0.06176 -0.06391 -0.11047
Ta8 0.01835 -0.00364 0.02348
Ta9 -0.01279 -0.01678 0.00795
Ta10 -0.00754 -0.00324 -0.01228
Ta11 -0.01480 -0.01287 0.01037
Ta12 -0.01396 0.00577 -0.01737
Au1 -0.00017 0.00050 -0.00048
Au2 0.00360 0.00389 0.00195
Au3 0.00155 0.00140 0.00091
Au4 -0.00027 -0.00118 -0.00072

O32 moved by 0.01500 -0.00001 0.00000; energy -211735.159884
O1 -0.01943 0.00814 -0.00461
O2 0.00059 -0.00028 -0.00106
O3 0.00055 0.00029 -0.00025
O4 -0.00021 0.00256 -0.00156
O5 -0.00219 0.00267 0.00185
O6 -0.00542 0.00740 -0.00028
O7 -0.02415 0.00405 0.01773
O8 0.00275 -0.00105 0.00129
O9 0.01053 0.00368 0.00693
O10 0.00804 0.00635 -0.00399
O11 0.00236 -0.00566 -0.00053
O12 0.00082 -0.00329 0.00342
O13 0.00460 0.00213 -0.00323
O14 0.01603 -0.02544 0.00051
O15 0.03066 0.01614 0.04091
O16 0.04517 0.03258 -0.01257
O17 0.02805 -0.01727 -0.01737
O18 0.00017 -0.00045 0.00107
O19 0.00695 -0.00017 -0.00306
O20 0.00457 -0.00339 0.00031
O21 0.00045 -0.00122 0.00308
O22 -0.01938 -0.01382 0.00909
O23 0.00074 -0.00030 -0.00120
O24 0.01569 -0.00710 -0.02985
O25 -0.00017 -0.00164 0.00361
O26 0.00041 0.00168 0.00287
O27 0.02494 -0.01637 0.02243
O28 -0.00199 -0.00348 0.00295
O29 -0.00144 0.00140 0.00234
O30 -0.00085 -0.00073 -0.00369
O31 -0.00096 -0.00005 0.00141
O32 -0.21790 0.07049 -0.10154
O33 -0.00108 0.00089 0.00060
O34 -0.00011 -0.00035 0.00050
O35 -0.00200 0.00043 0.00169
O36 0.00140 0.00279 -0.00266
K1 0.00060 0.00037 -0.00017
K2 -0.00071 0.00428 0.00140
K3 0.00545 0.00028 0.00479
K4 0.00054 0.00029 -0.00032
Rb1 0.00328 -0.00016 0.00148
Rb2 0.00077 0.00074 -0.00180
Rb3 -0.00137 0.00132 -0.00001
Rb4 -0.00620 -0.00179 0.00099
Ta1 -0.00260 0.00095 -0.00086
Ta2 -0.01532 -0.00243 -0.01462
Ta3 -0.02198 -0.02212 0.00889
Ta4 -0.02002 0.00191 0.00662
Ta5 0.10567 -0.03445 0.05303
Ta6 0.02600 -0.00248 0.01199
Ta7 0.00023 0.00464 -0.00581
Ta8 0.01193 0.00530 -0.00175
Ta9 -0.01746 0.00347 -0.01448
Ta10 0.00014 -0.00345 -0.00040
Ta11 0.01981 -0.01659 0.01511
Ta12 0.00371 -0.00022 -0.00154
Au1 -0.00029 -0.00004 -0.00005
Au2 -0.00055 -0.00036 0.00021
Au3 0.00015 -0.00003 0.00036
Au4 0.00002 -0.00107 -0.00023

O32 moved by -0.01500 0.00001 0.00000; energy -211735.159977
O1 0.01527 -0.00833 0.00170
O2 -0.00040 -0.00008 -0.00048
O3 -0.00172 0.00001 -0.00309
O4 0.00087 -0.00140 0.00054
O5 0.00003 -0.00099 -0.00371
O6 0.00267 -0.00311 0.00072
O7 0.02269 -0.00476 -0.01687
O8 -0.00294 0.00078 -0.00232
O9 -0.00983 -0.00214 -0.00476
O10 -0.00772 -0.00594 0.00306
O11 -0.00255 0.00375 0.00246
O12 0.00115 -0.00123 -0.00324
O13 -0.00509 0.00209 0.00268
O14 -0.01633 0.02760 -0.00043
O15 -0.02994 -0.01779 -0.04060
O16 -0.04294 -0.03074 0.01175
O17 -0.02613 0.01963 0.01853
O18 -0.00035 0.00079 0.00071
O19 -0.00474 -0.00159 0.00305
O20 -0.00371 0.00230 -0.00228
O21 -0.00186 0.00037 -0.00253
O22 0.01720 0.01480 -0.00982
O23 -0.00091 0.00240 0.00113
O24 -0.01116 0.00760 0.03340
O25 -0.00482 0.00033 -0.00503
O26 -0.00076 -0.00320 -0.00385
O27 -0.02712 0.01820 -0.02591
O28 0.00134 0.00394 -0.00279
O29 0.00123 -0.00306 -0.00071
O30 0.00254 -0.00079 0.00460
O31 0.00018 0.00032 -0.00066
O32 0.20725 -0.06864 0.09187
O33 0.00336 -0.00036 0.00193
O34 0.00172 0.00080 -0.00115
O35 0.00097 -0.00028 -0.00035
O36 0.00304 -0.00097 0.00029
K1 0.00002 0.00427 0.00045
K2 0.00108 -0.00391 -0.00122
K3 -0.00566 -0.00056 -0.00491
K4 -0.00064 -0.00003 0.00067
Rb1 -0.00229 0.00162 -0.00104
Rb2 -0.00017 -0.00164 0.00071
Rb3 0.00048 -0.00445 -0.00059
Rb4 0.00591 -0.00135 -0.00094
Ta1 0.00308 -0.00074 0.00349
Ta2 0.01689 -0.00008 0.01985
Ta3 0.02075 0.02240 -0.01234
Ta4 0.01872 0.00049 -0.01280
Ta5 -0.09755 0.02937 -0.04304
Ta6 -0.02630 0.00402 -0.01598
Ta7 -0.00031 -0.00252 0.00403
Ta8 -0.00711 -0.00629 0.00268
Ta9 0.01493 -0.00634 0.01574
Ta10 0.00025 -0.00052 0.00252
Ta11 -0.02232 0.01211 -0.01052
Ta12 -0.00196 -0.00005 0.00451
Au1 0.00100 0.00200 0.00078
Au2 0.00023 -0.00022 -0.00047
Au3 0.00105 0.00331 0.00138
Au4 -0.00055 -0.00118 -0.00079

O32 moved by 0.00710 0.01321 0.00000; energy -211735.160350
O1 -0.00355 0.01071 0.03462
O2 0.00131 -0.00003 -0.00204
O3 -0.00033 0.00027 -0.00154
O4 -0.00082 -0.00193 0.00012
O5 -0.00147 0.00072 -0.00029
O6 0.00031 0.00521 0.00122
O7 -0.00209 -0.00971 -0.01619
O8 -0.00026 0.00010 -0.00088
O9 -0.00001 0.00050 0.00113
O10 -0.00197 -0.00254 0.00162
O11 -0.00316 0.00185 0.00216
O12 0.00029 -0.00211 0.00038
O13 0.00033 0.00292 -0.00162
O14 -0.00854 -0.00650 -0.00954
O15 0.00100 -0.00111 -0.00174
O16 0.01856 0.00393 0.00020
O17 -0.01859 0.02243 0.01851
O18 -0.00064 0.00058 0.00099
O19 0.00181 -0.00173 -0.00105
O20 0.00103 -0.00069 -0.00077
O21 -0.00139 0.00050 -0.00220
O22 0.00569 0.02171 -0.00764
O23 0.00167 0.00517 0.00147
O24 0.00296 -0.01203 -0.00237
O25 -0.00231 -0.00038 -0.00082
O26 0.00134 -0.00288 -0.00046
O27 -0.00767 -0.00543 -0.00818
O28 -0.00058 0.00010 -0.00009
O29 0.00281 0.00324 0.00032
O30 0.00003 -0.00430 0.00220
O31 -0.00022 0.00016 0.00027
O32 -0.03982 -0.15690 -0.08216
O33 0.00137 -0.00153 0.00195
O34 0.00095 0.00104 0.00000
O35 -0.00241 -0.00014 0.00237
O36 0.00315 0.00199 -0.00300
K1 -0.00090 0.00107 -0.00048
K2 0.00191 -0.00214 0.00075
K3 0.00357 0.00464 0.00562
K4 -0.00005 0.00033 -0.00066
Rb1 -0.00143 -0.00452 0.00269
Rb2 0.00060 -0.00105 0.00006
Rb3 -0.00082 -0.00346 -0.00093
Rb4 -0.00227 -0.00077 0.00048
Ta1 -0.00062 0.00071 0.00155
Ta2 0.00141 0.00017 0.00092
Ta3 -0.00561 -0.00519 0.00295
Ta4 0.00800 0.00780 -0.01346
Ta5 0.06214 0.03469 0.05810
Ta6 -0.01374 0.09187 0.00550
Ta7 0.00114 0.00043 0.00063
Ta8 -0.00781 -0.01359 0.00541
Ta9 -0.00087 0.00063 0.00374
Ta10 -0.00012 -0.00516 0.00111
Ta11 0.00324 0.01884 -0.00103
Ta12 0.00244 -0.00106 -0.00079
Au1 0.00030 0.00098 0.00027
Au2 -0.00009 -0.00002 0.00003
Au3 0.00051 0.00138 0.00068
Au4 0.00026 0.00025 -0.00011

O32 moved by -0.00710 -0.01321 0.00000; energy -211735.160348
O1 -0.00057 -0.01059 -0.03643
O2 -0.00115 -0.00030 0.00055
O3 -0.00086 0.00003 -0.00181
O4 0.00145 0.00305 -0.00113
O5 -0.00066 0.00091 -0.00162
O6 -0.00295 -0.00104 -0.00078
O7 0.00111 0.00897 0.01693
O8 0.00010 -0.00039 -0.00014
O9 0.00057 0.00098 0.00095
O10 0.00217 0.00285 -0.00251
O11 0.00296 -0.00375 -0.00021
O12 0.00170 -0.00239 -0.00026
O13 -0.00084 0.00124 0.00113
O14 0.00790 0.00952 0.00969
O15 -0.00106 -0.00101 0.00114
O16 -0.01707 -0.00284 -0.00073
O17 0.02034 -0.01944 -0.01689
O18 0.00047 -0.00024 0.00078
O19 0.00038 -0.00002 0.00108
O20 -0.00026 -0.00034 -0.00122
O21 -0.00007 -0.00134 0.00266
O22 -0.00790 -0.02006 0.00682
O23 -0.00186 -0.00304 -0.00153
O24 0.00177 0.01232 0.00558
O25 -0.00273 -0.00090 -0.00069
O26 -0.00173 0.00142 -0.00049
O27 0.00581 0.00686 0.00500
O28 -0.00010 0.00034 0.00026
O29 -0.00299 -0.00496 0.00125
O30 0.00160 0.00273 -0.00126
O31 -0.00057 0.00012 0.00047
O32 0.03903 0.15672 0.07897
O33 0.00091 0.00203 0.00058
O34 0.00068 -0.00060 -0.00067
O35 0.00141 0.00027 -0.00107
O36 0.00133 -0.00020 0.00067
K1 0.00149 0.00361 0.00076
K2 -0.00155 0.00248 -0.00059
K3 -0.00388 -0.00490 -0.00586
K4 -0.00005 -0.00008 0.00102
Rb1 0.00237 0.00593 -0.00226
Rb2 -0.00002 0.00014 -0.00114
Rb3 -0.00003 0.00027 0.00033
Rb4 0.00205 -0.00238 -0.00045
Ta1 0.00117 -0.00055 0.00111
Ta2 0.00043 -0.00266 0.00464
Ta3 0.00461 0.00587 -0.00655
Ta4 -0.00899 -0.00524 0.00714
Ta5 -0.06053 -0.03900 -0.05488
Ta6 0.01087 -0.09000 -0.00969
Ta7 -0.00116 0.00168 -0.00234
Ta8 0.01245 0.01248 -0.00438
Ta9 -0.00167 -0.00351 -0.00261
Ta10 0.00045 0.00127 0.00104
Ta11 -0.00564 -0.02294 0.00551
Ta12 -0.00077 0.00084 0.00384
Au1 0.00041 0.00098 0.00045
Au2 -0.00023 -0.00057 -0.00030
Au3 0.00069 0.00190 0.00106
Au4 -0.00081 -0.00251 -0.00091

O32 moved by 0.00002 0.00354 0.01458; energy -211735.159828
O1 -0.00238 0.02788 0.02900
O2 0.00037 -0.00010 -0.00022
O3 0.00146 -0.00037 0.00226
O4 -0.00452 -0.00418 0.00337
O5 -0.00178 0.00294 0.00238
O6 -0.00161 0.00319 -0.00138
O7 -0.00592 -0.00255 0.02642
O8 0.00031 -0.00101 0.00034
O9 -0.00207 0.00045 -0.00261
O10 -0.00026 0.00017 0.00066
O11 -0.00144 0.00002 0.00105
O12 0.00023 -0.00228 0.00343
O13 0.00093 0.00176 -0.00136
O14 0.00204 -0.01632 -0.01256
O15 0.01235 0.00487 0.01876
O16 0.00527 0.00578 -0.01075
O17 -0.00188 0.00390 0.00561
O18 -0.00010 0.00084 0.00230
O19 0.00289 -0.00108 -0.00157
O20 0.00194 -0.00170 0.00044
O21 -0.00018 -0.00031 0.00067
O22 0.00282 -0.00060 -0.00645
O23 0.00102 0.00095 -0.00148
O24 -0.00721 0.00256 0.00494
O25 -0.00158 -0.00054 0.00238
O26 0.00143 -0.00124 0.00164
O27 0.00919 -0.01152 -0.00131
O28 -0.00185 -0.00216 0.00177
O29 0.00118 0.00303 0.00131
O30 -0.00324 0.00240 0.00195
O31 -0.00171 0.00004 0.00265
O32 -0.08192 -0.08787 -0.21106
O33 0.00588 0.00071 0.01131
O34 0.00000 0.00001 0.00160
O35 -0.00343 0.00390 0.00630
O36 0.00124 0.00051 -0.00272
K1 -0.00100 0.00101 -0.00026
K2 0.00115 -0.00024 0.00167
K3 0.00604 0.00448 0.01203
K4 -0.00009 0.00013 -0.00195
Rb1 0.00118 0.00046 0.00397
Rb2 0.00046 0.00052 -0.00229
Rb3 -0.00103 -0.00208 -0.00025
Rb4 -0.00150 -0.00133 0.00177
Ta1 0.00157 0.00359 -0.00492
Ta2 -0.00475 -0.00097 -0.00903
Ta3 -0.00119 -0.00232 0.00603
Ta4 0.00530 -0.00009 -0.00043
Ta5 0.08564 0.00029 0.10733
Ta6 -0.02814 0.07367 0.04208
Ta7 0.00121 0.00186 -0.00470
Ta8 0.00008 -0.00183 0.00389
Ta9 -0.00711 0.00269 -0.00449
Ta10 0.00041 -0.00322 -0.00316
Ta11 0.01261 -0.00413 -0.01437
Ta12 0.00111 -0.00335 -0.01055
Au1 0.00023 0.00017 -0.00031
Au2 -0.00009 -0.00077 -0.00016
Au3 0.00027 0.00016 0.00017
Au4 0.00019 -0.00076 -0.00116

O32 moved by -0.00002 -0.00354 -0.01458; energy -211735.159860
O1 -0.00165 -0.02699 -0.03075
O2 -0.00019 -0.00026 -0.00132
O3 -0.00265 0.00067 -0.00561
O4 0.00513 0.00530 -0.00438
O5 -0.00034 -0.00130 -0.00428
O6 -0.00108 0.00104 0.00184
O7 0.00475 0.00168 -0.02488
O8 -0.00046 0.00073 -0.00134
O9 0.00269 0.00104 0.00471
O10 0.00055 0.00023 -0.00163
O11 0.00126 -0.00195 0.00085
O12 0.00178 -0.00224 -0.00329
O13 -0.00144 0.00241 0.00088
O14 -0.00272 0.01887 0.01250
O15 -0.01222 -0.00682 -0.01894
O16 -0.00407 -0.00458 0.01005
O17 0.00404 -0.00155 -0.00440
O18 -0.00005 -0.00052 -0.00052
O19 -0.00069 -0.00065 0.00161
O20 -0.00113 0.00064 -0.00244
O21 -0.00124 -0.00055 -0.00011
O22 -0.00516 0.00160 0.00585
O23 -0.00119 0.00116 0.00143
O24 0.01175 -0.00216 -0.00178
O25 -0.00344 -0.00076 -0.00386
O26 -0.00184 -0.00019 -0.00259
O27 -0.01107 0.01306 -0.00172
O28 0.00118 0.00260 -0.00158
O29 -0.00142 -0.00478 0.00033
O30 0.00480 -0.00390 -0.00107
O31 0.00093 0.00024 -0.00190
O32 0.07386 0.09041 0.20658
O33 -0.00361 -0.00020 -0.00877
O34 0.00160 0.00039 -0.00226
O35 0.00245 -0.00380 -0.00505
O36 0.00323 0.00131 0.00043
K1 0.00158 0.00364 0.00056
K2 -0.00080 0.00062 -0.00153
K3 -0.00684 -0.00519 -0.01297
K4 0.00000 0.00011 0.00231
Rb1 -0.00019 0.00103 -0.00357
Rb2 0.00013 -0.00141 0.00122
Rb3 0.00018 -0.00108 -0.00033
Rb4 0.00122 -0.00182 -0.00173
Ta1 -0.00104 -0.00339 0.00759
Ta2 0.00641 -0.00154 0.01449
Ta3 0.00016 0.00291 -0.00970
Ta4 -0.00650 0.00251 -0.00561
Ta5 -0.07828 -0.00481 -0.10163
Ta6 0.02743 -0.07320 -0.04763
Ta7 -0.00128 0.00028 0.00292
Ta8 0.00477 0.00089 -0.00305
Ta9 0.00453 -0.00558 0.00553
Ta10 -0.00004 -0.00067 0.00526
Ta11 -0.01476 -0.00022 0.01899
Ta12 0.00054 0.00319 0.01360
Au1 0.00047 0.00178 0.00104
Au2 -0.00024 0.00017 -0.00012
Au3 0.00094 0.00313 0.00157
Au4 -0.00078 -0.00154 0.00018

O33 moved by 0.01500 -0.00001 0.00000; energy -211735.159939
O1 -0.00980 -0.00410 0.00827
O2 0.00040 0.00291 -0.00184
O3 -0.00607 0.00205 -0.01171
O4 0.03713 0.03643 -0.00541
O5 0.04298 0.01224 -0.00618
O6 -0.00050 0.00192 0.00247
O7 -0.01813 0.01087 0.01249
O8 0.00130 0.00076 0.00072
O9 0.00720 0.00186 0.00851
O10 0.01050 0.00646 -0.00731
O11 0.00316 -0.00533 -0.00047
O12 0.01995 -0.01577 -0.00129
O13 -0.00019 0.00095 0.00287
O14 -0.00240 0.00321 0.00197
O15 -0.00329 -0.00358 -0.00902
O16 -0.00245 -0.00216 0.00290
O17 0.00067 -0.00205 0.00477
O18 0.02930 -0.00974 0.01766
O19 0.00186 0.00149 0.00256
O20 0.00927 -0.00531 -0.00313
O21 0.00460 -0.00193 0.00614
O22 -0.00688 -0.00626 0.00559
O23 -0.00033 0.00208 0.00253
O24 0.02356 -0.00879 0.03598
O25 0.00376 -0.00255 -0.00384
O26 0.00054 -0.00020 -0.00026
O27 0.00407 0.00017 0.00821
O28 -0.00156 -0.00388 0.00208
O29 -0.00257 -0.00050 0.00376
O30 0.02598 -0.02216 0.01578
O31 0.00670 -0.00234 -0.00670
O32 -0.00422 0.00279 0.00356
O33 -0.21282 0.00309 -0.19182
O34 -0.01732 -0.01771 0.00861
O35 -0.01317 0.02110 0.01611
O36 0.00335 0.00229 0.00264
K1 0.00056 0.00070 0.00320
K2 0.00022 0.00115 -0.00278
K3 0.00137 -0.00047 -0.00185
K4 0.00456 0.00138 0.00496
Rb1 -0.00004 -0.00117 -0.00135
Rb2 0.00209 -0.00025 0.00277
Rb3 0.00026 0.00007 -0.00039
Rb4 -0.00189 -0.00249 -0.00153
Ta1 -0.02070 -0.01950 0.01883
Ta2 -0.02127 0.00750 0.02577
Ta3 -0.00290 0.00125 -0.01297
Ta4 -0.02251 0.00677 -0.00927
Ta5 0.01805 0.00102 -0.00529
Ta6 0.00861 0.00843 -0.02618
Ta7 -0.01333 0.01505 -0.00093
Ta8 0.00443 0.00225 -0.00905
Ta9 -0.00585 0.00154 -0.00694
Ta10 0.01164 0.00442 0.00004
Ta11 0.03758 0.00303 0.02820
Ta12 0.06942 -0.01520 0.07191
Au1 -0.00133 -0.00548 -0.00168
Au2 -0.00234 -0.00499 -0.00213
Au3 0.00074 0.00175 0.00173
Au4 -0.00199 -0.00506 -0.00231

O33 moved by -0.01500 0.00001 0.00000; energy -211735.159911
O1 0.00579 0.00421 -0.01065
O2 -0.00021 -0.00332 0.00030
O3 0.00496 -0.00174 0.00845
O4 -0.03707 -0.03593 0.00439
O5 -0.04436 -0.01019 0.00438
O6 -0.00219 0.00231 -0.00202
O7 0.01718 -0.01162 -0.01127
O8 -0.00146 -0.00100 -0.00171
O9 -0.00664 -0.00038 -0.00646
O10 -0.01026 -0.00610 0.00638
O11 -0.00339 0.00346 0.00241
O12 -0.01783 0.01110 0.00151
O13 -0.00031 0.00325 -0.00338
O14 0.00184 -0.00040 -0.00182
O15 0.00346 0.00162 0.00875
O16 0.00381 0.00338 -0.00355
O17 0.00116 0.00468 -0.00338
O18 -0.02932 0.01013 -0.01585
O19 0.00035 -0.00324 -0.00254
O20 -0.00851 0.00426 0.00115
O21 -0.00603 0.00110 -0.00560
O22 0.00465 0.00747 -0.00630
O23 0.00016 0.00004 -0.00260
O24 -0.01913 0.00914 -0.03284
O25 -0.00878 0.00126 0.00240
O26 -0.00091 -0.00128 -0.00070
O27 -0.00599 0.00135 -0.01140
O28 0.00087 0.00431 -0.00190
O29 0.00238 -0.00119 -0.00215
O30 -0.02459 0.02097 -0.01509
O31 -0.00754 0.00260 0.00748
O32 0.00022 -0.00011 -0.00550
O33 0.21379 -0.00073 0.19290
O34 0.01880 0.01822 -0.00951
O35 0.01191 -0.02077 -0.01486
O36 0.00113 -0.00049 -0.00497
K1 0.00007 0.00397 -0.00294
K2 0.00015 -0.00080 0.00295
K3 -0.00153 0.00032 0.00202
K4 -0.00472 -0.00098 -0.00458
Rb1 0.00104 0.00271 0.00175
Rb2 -0.00149 -0.00072 -0.00386
Rb3 -0.00113 -0.00324 -0.00020
Rb4 0.00161 -0.00065 0.00159
Ta1 0.02137 0.01993 -0.01634
Ta2 0.02304 -0.00999 -0.02030
Ta3 0.00185 -0.00070 0.00943
Ta4 0.02149 -0.00426 0.00311
Ta5 -0.01665 -0.00452 0.00763
Ta6 -0.00816 -0.00965 0.02145
Ta7 0.01331 -0.01297 -0.00092
Ta8 0.00029 -0.00330 0.01000
Ta9 0.00330 -0.00441 0.00809
Ta10 -0.01138 -0.00845 0.00207
Ta11 -0.04210 -0.00799 -0.02859
Ta12 -0.06428 0.01325 -0.06230
Au1 0.00206 0.00734 0.00238
Au2 0.00202 0.00440 0.00184
Au3 0.00046 0.00152 -0.00001
Au4 0.00141 0.00282 0.00127

O33 moved by 0.00710 0.01321 0.00000; energy -211735.160741
O1 -0.00756 -0.00470 -0.00410
O2 0.00067 0.00363 -0.00059
O3 -0.00157 0.00190 -0.00588
O4 0.02828 0.02054 0.00126
O5 0.03088 0.00169 -0.00133
O6 -0.00110 0.00246 0.00078
O7 -0.00912 0.00743 0.02139
O8 0.00016 0.00209 0.00013
O9 0.00222 0.00024 0.00233
O10 0.00343 0.00100 -0.00319
O11 0.00070 -0.00129 0.00075
O12 -0.00011 -0.00594 -0.00270
O13 -0.00063 0.00307 0.00028
O14 -0.00169 0.00236 0.00112
O15 -0.00269 -0.00365 -0.00483
O16 -0.00139 -0.00173 0.00196
O17 0.00122 -0.00078 0.00129
O18 0.01036 -0.00020 0.00563
O19 0.00138 0.00051 0.00125
O20 0.00618 -0.00365 -0.00174
O21 0.00075 -0.00113 0.00195
O22 -0.00354 -0.00222 0.00193
O23 -0.00002 0.00153 0.00087
O24 0.01568 -0.00381 0.02360
O25 -0.00021 -0.00269 -0.00211
O26 -0.00117 0.00027 0.00108
O27 0.00090 0.00022 0.00263
O28 -0.00070 -0.00017 0.00059
O29 -0.00008 -0.00079 0.00111
O30 -0.00196 -0.00886 -0.00366
O31 0.00331 0.00139 -0.00241
O32 -0.00252 -0.00003 0.00207
O33 -0.09746 -0.06714 -0.09195
O34 -0.00569 0.00006 -0.01081
O35 0.00255 0.00480 0.01970
O36 0.00341 0.00287 -0.00017
K1 -0.00190 0.00049 0.00362
K2 0.00036 0.00051 -0.00083
K3 0.00068 0.00030 -0.00138
K4 0.00303 -0.00045 0.00096
Rb1 0.00003 -0.00084 -0.00080
Rb2 0.00139 -0.00500 0.00047
Rb3 0.00003 -0.00197 0.00031
Rb4 -0.00111 -0.00199 -0.00079
Ta1 -0.01449 -0.01403 0.00996
Ta2 -0.00766 0.01101 0.01352
Ta3 -0.00121 0.00036 -0.00597
Ta4 -0.00632 0.00528 -0.00048
Ta5 0.01232 0.00441 -0.00644
Ta6 0.00695 0.00708 -0.01156
Ta7 -0.00249 0.00520 0.00046
Ta8 0.00298 -0.00028 -0.00259
Ta9 -0.00223 -0.00290 -0.00364
Ta10 -0.00005 -0.00582 0.00434
Ta11 0.03409 0.03024 0.03797
Ta12 0.00522 0.02701 0.00671
Au1 -0.00114 -0.00352 -0.00122
Au2 -0.00059 -0.00197 -0.00070
Au3 0.00076 0.00233 0.00132
Au4 -0.00151 -0.00475 -0.00149

O33 moved by -0.00710 -0.01321 0.00000; energy -211735.160717
O1 0.00342 0.00476 0.00158
O2 -0.00048 -0.00399 -0.00093
O3 0.00045 -0.00158 0.00262
O4 -0.02835 -0.01982 -0.00241
O5 -0.03260 -0.00009 -0.00043
O6 -0.00159 0.00177 -0.00035
O7 0.00811 -0.00826 -0.02071
O8 -0.00032 -0.00236 -0.00112
O9 -0.00163 0.00125 -0.00025
O10 -0.00318 -0.00064 0.00227
O11 -0.00091 -0.00063 0.00118
O12 0.00199 0.00150 0.00290
O13 0.00013 0.00112 -0.00079
O14 0.00114 0.00042 -0.00098
O15 0.00290 0.00169 0.00463
O16 0.00277 0.00299 -0.00264
O17 0.00058 0.00340 0.00012
O18 -0.01084 0.00071 -0.00405
O19 0.00082 -0.00228 -0.00123
O20 -0.00544 0.00261 -0.00024
O21 -0.00222 0.00031 -0.00145
O22 0.00129 0.00343 -0.00265
O23 -0.00015 0.00058 -0.00095
O24 -0.01105 0.00398 -0.02027
O25 -0.00483 0.00139 0.00069
O26 0.00078 -0.00175 -0.00201
O27 -0.00283 0.00129 -0.00583
O28 0.00004 0.00064 -0.00042
O29 -0.00012 -0.00090 0.00050
O30 0.00362 0.00727 0.00463
O31 -0.00418 -0.00108 0.00324
O32 -0.00152 0.00274 -0.00405
O33 0.10123 0.06702 0.09680
O34 0.00738 0.00043 0.01022
O35 -0.00351 -0.00485 -0.01822
O36 0.00106 -0.00106 -0.00217
K1 0.00246 0.00416 -0.00331
K2 0.00001 -0.00016 0.00102
K3 -0.00084 -0.00045 0.00155
K4 -0.00319 0.00090 -0.00056
Rb1 0.00099 0.00239 0.00121
Rb2 -0.00082 0.00410 -0.00157
Rb3 -0.00089 -0.00121 -0.00089
Rb4 0.00084 -0.00116 0.00085
Ta1 0.01520 0.01440 -0.00749
Ta2 0.00943 -0.01348 -0.00818
Ta3 0.00014 0.00018 0.00245
Ta4 0.00523 -0.00274 -0.00573
Ta5 -0.01104 -0.00797 0.00892
Ta6 -0.00639 -0.00831 0.00683
Ta7 0.00257 -0.00325 -0.00232
Ta8 0.00177 -0.00078 0.00358
Ta9 -0.00031 0.00002 0.00478
Ta10 0.00036 0.00183 -0.00226
Ta11 -0.03669 -0.03352 -0.03472
Ta12 -0.00436 -0.02731 -0.00463
Au1 0.00184 0.00545 0.00193
Au2 0.00028 0.00144 0.00044
Au3 0.00043 0.00095 0.00040
Au4 0.00096 0.00250 0.00047

O33 moved by 0.00002 0.00354 0.01458; energy -211735.159254
O1 -0.00546 -0.00794 0.02712
O2 0.00080 0.00148 -0.00344
O3 -0.00921 0.00132 -0.01594
O4 0.03468 0.03480 -0.01914
O5 0.02468 0.00388 -0.01838
O6 -0.00054 0.00190 0.00445
O7 -0.01610 0.02368 0.03635
O8 0.00241 -0.00122 0.00019
O9 0.00782 0.00132 0.00944
O10 0.00841 0.00494 -0.00724
O11 0.00296 -0.00497 -0.00075
O12 0.01155 -0.01077 -0.01247
O13 -0.00032 -0.00091 0.00558
O14 -0.00431 0.00631 0.00390
O15 -0.01129 -0.00207 -0.00840
O16 -0.00643 -0.00641 0.00779
O17 0.00252 -0.00407 0.00406
O18 0.03721 -0.01575 0.02692
O19 0.00188 0.00267 0.00423
O20 0.00613 -0.00276 -0.00470
O21 0.00520 -0.00328 0.00673
O22 -0.00964 -0.01039 0.00911
O23 -0.00055 0.00264 0.00394
O24 0.02664 -0.01106 0.04840
O25 0.00134 -0.00223 -0.00659
O26 -0.00103 0.00129 0.00152
O27 0.00851 0.00018 0.01501
O28 -0.00100 -0.00417 0.00208
O29 -0.00523 -0.00038 0.00677
O30 0.02009 -0.02020 0.00244
O31 0.00749 -0.00065 -0.00829
O32 -0.00250 0.00191 0.00902
O33 -0.18597 -0.01989 -0.30773
O34 -0.01839 -0.03843 0.02459
O35 0.00100 0.03152 0.03663
O36 0.00315 0.00300 0.00506
K1 0.00317 0.00394 0.00186
K2 0.00000 0.00132 -0.00446
K3 0.00240 -0.00109 -0.00504
K4 0.00345 -0.00137 0.00824
Rb1 -0.00074 -0.00216 -0.00194
Rb2 0.00128 -0.00273 0.00531
Rb3 0.00036 0.00006 0.00003
Rb4 -0.00192 -0.00286 -0.00240
Ta1 -0.01804 -0.01957 0.02481
Ta2 -0.00758 0.00404 0.03154
Ta3 -0.00077 0.00355 -0.02008
Ta4 -0.02145 0.00909 -0.00552
Ta5 0.02842 0.00133 -0.02278
Ta6 0.00290 0.01440 -0.03992
Ta7 -0.01427 0.01816 0.00615
Ta8 0.00750 0.00442 -0.01496
Ta9 -0.00749 0.00142 -0.01171
Ta10 0.02082 0.01529 -0.00431
Ta11 0.02347 0.01232 0.06604
Ta12 0.04757 0.00150 0.10455
Au1 -0.00108 -0.00168 -0.00037
Au2 -0.00314 -0.00691 -0.00241
Au3 0.00051 0.00225 0.00193
Au4 -0.00192 -0.01003 -0.00282

O33 moved by -0.00002 -0.00354 -0.01458; energy -211735.159210
O1 0.00145 0.00819 -0.02988
O2 -0.00062 -0.00187 0.00192
O3 0.00803 -0.00101 0.01258
O4 -0.03419 -0.03396 0.01867
O5 -0.02712 -0.00227 0.01624
O6 -0.00215 0.00234 -0.00401
O7 0.01529 -0.02510 -0.03606
O8 -0.00257 0.00091 -0.00124
O9 -0.00725 0.00018 -0.00735
O10 -0.00822 -0.00463 0.00638
O11 -0.00319 0.00310 0.00272
O12 -0.00982 0.00633 0.01239
O13 -0.00018 0.00510 -0.00611
O14 0.00381 -0.00355 -0.00377
O15 0.01154 0.00016 0.00833
O16 0.00785 0.00769 -0.00848
O17 -0.00075 0.00676 -0.00262
O18 -0.03698 0.01600 -0.02469
O19 0.00034 -0.00442 -0.00423
O20 -0.00536 0.00173 0.00273
O21 -0.00667 0.00243 -0.00628
O22 0.00745 0.01167 -0.00988
O23 0.00038 -0.00052 -0.00401
O24 -0.02237 0.01147 -0.04595
O25 -0.00638 0.00095 0.00512
O26 0.00068 -0.00281 -0.00253
O27 -0.01051 0.00135 -0.01833
O28 0.00034 0.00462 -0.00193
O29 0.00505 -0.00130 -0.00519
O30 -0.01848 0.01887 -0.00130
O31 -0.00830 0.00090 0.00904
O32 -0.00151 0.00081 -0.01103
O33 0.18789 0.02385 0.31043
O34 0.01980 0.03857 -0.02529
O35 -0.00189 -0.03072 -0.03456
O36 0.00133 -0.00115 -0.00740
K1 -0.00252 0.00075 -0.00166
K2 0.00037 -0.00096 0.00464
K3 -0.00253 0.00094 0.00522
K4 -0.00364 0.00188 -0.00778
Rb1 0.00176 0.00373 0.00233
Rb2 -0.00070 0.00173 -0.00644
Rb3 -0.00124 -0.00323 -0.00066
Rb4 0.00166 -0.00027 0.00245
Ta1 0.01864 0.01985 -0.02221
Ta2 0.00948 -0.00658 -0.02629
Ta3 -0.00032 -0.00303 0.01655
Ta4 0.02049 -0.00665 -0.00084
Ta5 -0.02742 -0.00497 0.02530
Ta6 -0.00243 -0.01580 0.03538
Ta7 0.01424 -0.01599 -0.00773
Ta8 -0.00278 -0.00553 0.01598
Ta9 0.00496 -0.00427 0.01299
Ta10 -0.02046 -0.01924 0.00652
Ta11 -0.03301 -0.01750 -0.06948
Ta12 -0.03791 -0.00420 -0.09361
Au1 0.00178 0.00370 0.00111
Au2 0.00280 0.00629 0.00214
Au3 0.00069 0.00103 -0.00019
Au4 0.00137 0.00765 0.00182

O34 moved by 0.01500 -0.00001 0.00000; energy -211735.159837
O1 -0.00251 0.00065 -0.00393
O2 0.00053 0.00150 0.00143
O3 0.03888 0.01421 0.03253
O4 -0.00386 -0.00683 0.00423
O5 0.02493 0.01095 -0.01572
O6 -0.00259 0.00453 -0.00335
O7 -0.00057 -0.00155 -0.00164
O8 -0.01329 0.01629 0.00473
O9 -0.00303 0.00091 -0.00385
O10 0.00492 0.00397 -0.00407
O11 -0.00042 -0.00044 0.00040
O12 0.02813 -0.00554 -0.01595
O13 -0.01022 0.00892 -0.00703
O14 -0.00037 0.00153 0.00000
O15 -0.00123 -0.00141 -0.00477
O16 0.00291 0.00495 -0.00345
O17 0.00186 0.00106 -0.00066
O18 0.03471 0.00558 0.01291
O19 0.00053 0.00397 0.00082
O20 0.00742 -0.00624 -0.00033
O21 0.00974 -0.00135 0.00877
O22 0.00458 0.00654 -0.00312
O23 0.00243 -0.00237 -0.00333
O24 0.00140 0.00043 -0.00110
O25 0.00396 -0.00227 -0.00113
O26 -0.00144 0.00143 0.00057
O27 -0.00212 0.00105 -0.00235
O28 -0.00020 -0.00845 0.00381
O29 0.02911 -0.00462 -0.02968
O30 -0.00084 -0.00009 -0.00131
O31 0.00904 -0.00197 -0.00323
O32 -0.00292 0.00199 -0.00195
O33 -0.01702 0.00246 -0.01885
O34 -0.22545 -0.16960 0.08956
O35 -0.01164 0.02197 0.01666
O36 0.02231 0.02463 -0.02149
K1 0.00021 0.00107 0.00166
K2 0.00012 0.00164 -0.00281
K3 0.00217 0.00412 0.00018
K4 0.00080 -0.00110 0.00038
Rb1 0.00126 0.00139 0.00123
Rb2 0.00362 0.00140 -0.00115
Rb3 -0.00098 -0.00155 0.00029
Rb4 -0.00049 -0.00121 0.00035
Ta1 -0.02238 0.00668 -0.02203
Ta2 -0.01227 -0.00002 0.01476
Ta3 0.00538 -0.00949 0.00828
Ta4 -0.00027 -0.00043 0.00229
Ta5 0.00074 -0.00323 0.00676
Ta6 -0.00193 -0.00373 0.00233
Ta7 -0.02366 0.01834 -0.00531
Ta8 -0.01826 -0.00525 0.01018
Ta9 0.01115 -0.00403 0.00019
Ta10 0.08296 0.05663 -0.02594
Ta11 0.01071 0.00338 0.01266
Ta12 0.04051 0.02825 -0.01433
Au1 -0.00242 -0.00556 -0.00323
Au2 -0.00210 -0.00625 -0.00424
Au3 0.00055 0.00126 0.00050
Au4 -0.00312 -0.00908 -0.00713

O34 moved by -0.01500 0.00001 0.00000; energy -211735.159803
O1 -0.00159 -0.00058 0.00149
O2 -0.00033 -0.00188 -0.00300
O3 -0.04066 -0.01423 -0.03640
O4 0.00455 0.00801 -0.00526
O5 -0.02698 -0.00928 0.01386
O6 -0.00007 -0.00033 0.00381
O7 -0.00056 0.00078 0.00262
O8 0.01330 -0.01650 -0.00583
O9 0.00362 0.00058 0.00593
O10 -0.00465 -0.00357 0.00315
O11 0.00021 -0.00143 0.00155
O12 -0.02580 0.00102 0.01574
O13 0.00984 -0.00457 0.00645
O14 -0.00019 0.00127 0.00015
O15 0.00142 -0.00053 0.00455
O16 -0.00154 -0.00370 0.00280
O17 -0.00006 0.00158 0.00209
O18 -0.03429 -0.00495 -0.01083
O19 0.00169 -0.00567 -0.00079
O20 -0.00664 0.00522 -0.00167
O21 -0.01117 0.00049 -0.00825
O22 -0.00685 -0.00538 0.00243
O23 -0.00260 0.00451 0.00328
O24 0.00328 -0.00010 0.00434
O25 -0.00897 0.00100 -0.00033
O26 0.00107 -0.00290 -0.00152
O27 0.00020 0.00047 -0.00085
O28 -0.00049 0.00879 -0.00359
O29 -0.02960 0.00301 0.03175
O30 0.00247 -0.00144 0.00223
O31 -0.00989 0.00225 0.00400
O32 -0.00109 0.00070 0.00001
O33 0.01911 -0.00212 0.02148
O34 0.22912 0.17311 -0.09158
O35 0.01043 -0.02179 -0.01514
O36 -0.01807 -0.02293 0.01927
K1 0.00038 0.00359 -0.00138
K2 0.00029 -0.00129 0.00300
K3 -0.00237 -0.00421 0.00003
K4 -0.00089 0.00137 -0.00003
Rb1 -0.00026 0.00015 -0.00084
Rb2 -0.00303 -0.00234 -0.00001
Rb3 0.00012 -0.00162 -0.00089
Rb4 0.00022 -0.00194 -0.00030
Ta1 0.02303 -0.00656 0.02492
Ta2 0.01397 -0.00260 -0.00935
Ta3 -0.00647 0.01002 -0.01183
Ta4 -0.00080 0.00291 -0.00854
Ta5 0.00061 -0.00029 -0.00435
Ta6 0.00242 0.00249 -0.00707
Ta7 0.02366 -0.01615 0.00350
Ta8 0.02304 0.00429 -0.00929
Ta9 -0.01365 0.00109 0.00098
Ta10 -0.08678 -0.06735 0.03152
Ta11 -0.01312 -0.00772 -0.00826
Ta12 -0.03668 -0.02468 0.01499
Au1 0.00313 0.00751 0.00395
Au2 0.00178 0.00559 0.00391
Au3 0.00064 0.00200 0.00124
Au4 0.00256 0.00683 0.00612

O34 moved by 0.00710 0.01321 0.00000; energy -211735.158591
O1 -0.00286 0.00109 -0.00695
O2 0.00087 0.00221 0.00217
O3 0.05030 0.00997 0.04659
O4 -0.00740 -0.01184 0.00644
O5 0.04447 0.02119 -0.02881
O6 -0.00175 0.00382 -0.00424
O7 0.00057 -0.00361 -0.00336
O8 -0.01406 0.03705 0.00683
O9 -0.00462 0.00098 -0.00701
O10 0.00610 0.00372 -0.00577
O11 -0.00092 0.00127 0.00110
O12 0.02179 -0.01478 -0.00939
O13 -0.00983 0.02032 -0.01852
O14 -0.00004 0.00095 -0.00031
O15 -0.00109 -0.00224 -0.00613
O16 0.00545 0.00810 -0.00536
O17 0.00160 0.00152 -0.00150
O18 0.03851 -0.00338 0.01471
O19 0.00185 0.00759 -0.00065
O20 0.00941 -0.00891 0.00021
O21 0.01001 -0.00209 0.00864
O22 0.00565 0.00740 -0.00413
O23 0.00288 -0.00299 -0.00403
O24 -0.00003 0.00102 -0.00364
O25 0.00396 -0.00406 -0.00038
O26 -0.00353 0.00560 0.00259
O27 -0.00503 0.00254 -0.00613
O28 -0.00803 -0.00539 0.00309
O29 0.02619 -0.01696 -0.02851
O30 -0.00328 0.00127 -0.00303
O31 0.00973 -0.00193 -0.00258
O32 -0.00295 0.00274 -0.00188
O33 -0.02356 0.00956 -0.04543
O34 -0.25582 -0.30664 0.13340
O35 -0.00689 0.04735 0.02318
O36 0.03003 0.03594 -0.02923
K1 -0.00023 0.00029 0.00273
K2 0.00085 0.00289 -0.00166
K3 0.00560 0.00109 -0.00461
K4 0.00226 -0.00370 0.00055
Rb1 0.00128 0.00178 0.00126
Rb2 0.00340 0.00222 -0.00454
Rb3 -0.00091 -0.00176 0.00046
Rb4 -0.00043 -0.00125 0.00067
Ta1 -0.02666 0.01069 -0.03029
Ta2 -0.01617 0.00974 0.01785
Ta3 0.00181 -0.01426 0.01524
Ta4 0.00188 -0.00251 0.00559
Ta5 -0.00139 -0.00333 0.00963
Ta6 -0.00019 -0.00579 0.00664
Ta7 -0.01821 0.02653 -0.00679
Ta8 -0.02098 -0.00392 0.01243
Ta9 0.01938 -0.01764 0.00528
Ta10 0.08295 0.09682 -0.03259
Ta11 0.02191 0.00791 0.02610
Ta12 0.03822 0.07734 -0.02027
Au1 -0.00466 -0.01109 -0.00821
Au2 -0.00310 -0.00695 -0.00488
Au3 0.00014 0.00097 0.00011
Au4 -0.00449 -0.01449 -0.01268

O34 moved by -0.00710 -0.01321 0.00000; energy -211735.158552
O1 -0.00125 -0.00102 0.00446
O2 -0.00067 -0.00258 -0.00372
O3 -0.05210 -0.00953 -0.05078
O4 0.00805 0.01297 -0.00744
O5 -0.04572 -0.01902 0.02641
O6 -0.00093 0.00044 0.00469
O7 -0.00168 0.00280 0.00432
O8 0.01413 -0.03767 -0.00796
O9 0.00522 0.00052 0.00911
O10 -0.00582 -0.00336 0.00482
O11 0.00070 -0.00310 0.00087
O12 -0.01998 0.00990 0.00964
O13 0.00957 -0.01596 0.01807
O14 -0.00052 0.00182 0.00044
O15 0.00127 0.00027 0.00590
O16 -0.00408 -0.00687 0.00474
O17 0.00020 0.00113 0.00290
O18 -0.03832 0.00349 -0.01264
O19 0.00041 -0.00929 0.00068
O20 -0.00862 0.00785 -0.00221
O21 -0.01144 0.00124 -0.00812
O22 -0.00790 -0.00616 0.00343
O23 -0.00306 0.00512 0.00398
O24 0.00468 -0.00068 0.00684
O25 -0.00898 0.00276 -0.00106
O26 0.00317 -0.00708 -0.00351
O27 0.00310 -0.00102 0.00290
O28 0.00717 0.00598 -0.00295
O29 -0.02612 0.01601 0.03014
O30 0.00488 -0.00278 0.00394
O31 -0.01061 0.00223 0.00337
O32 -0.00107 -0.00006 -0.00007
O33 0.02521 -0.00926 0.04747
O34 0.26180 0.30948 -0.13510
O35 0.00561 -0.04619 -0.02124
O36 -0.02604 -0.03468 0.02742
K1 0.00082 0.00436 -0.00242
K2 -0.00039 -0.00255 0.00195
K3 -0.00578 -0.00104 0.00485
K4 -0.00232 0.00394 -0.00019
Rb1 -0.00029 -0.00024 -0.00086
Rb2 -0.00283 -0.00327 0.00328
Rb3 0.00006 -0.00141 -0.00105
Rb4 0.00015 -0.00189 -0.00061
Ta1 0.02732 -0.01059 0.03313
Ta2 0.01782 -0.01204 -0.01241
Ta3 -0.00301 0.01477 -0.01888
Ta4 -0.00294 0.00495 -0.01182
Ta5 0.00274 -0.00014 -0.00721
Ta6 0.00069 0.00452 -0.01131
Ta7 0.01848 -0.02429 0.00495
Ta8 0.02574 0.00275 -0.01152
Ta9 -0.02207 0.01456 -0.00411
Ta10 -0.09536 -0.11429 0.04257
Ta11 -0.02415 -0.01214 -0.02154
Ta12 -0.02801 -0.06747 0.01676
Au1 0.00534 0.01299 0.00891
Au2 0.00276 0.00634 0.00458
Au3 0.00105 0.00230 0.00163
Au4 0.00392 0.01217 0.01156

O34 moved by 0.00002 0.00354 0.01458; energy -211735.160918
O1 -0.00195 -0.00066 0.00239
O2 0.00027 -0.00012 -0.00085
O3 0.00226 0.00688 -0.01678
O4 0.00281 0.00287 -0.00161
O5 -0.00871 -0.00161 0.00676
O6 -0.00120 0.00087 0.00208
O7 -0.00168 -0.00012 0.00404
O8 0.00338 -0.00028 -0.00604
O9 0.00251 0.00069 0.00479
O10 -0.00200 -0.00182 0.00106
O11 -0.00024 0.00062 0.00288
O12 -0.01837 -0.00213 0.00525
O13 0.00065 -0.01299 0.00816
O14 -0.00057 0.00243 0.00147
O15 0.00061 -0.00081 0.00262
O16 -0.00164 -0.00264 0.00189
O17 0.00020 0.00094 0.00275
O18 0.00665 0.00240 -0.00489
O19 0.00085 -0.00350 -0.00071
O20 -0.00115 0.00093 -0.00099
O21 -0.00490 -0.00101 -0.00416
O22 -0.00425 -0.00370 0.00138
O23 -0.00115 0.00273 0.00188
O24 0.00318 -0.00043 0.00487
O25 -0.00447 -0.00114 -0.00277
O26 0.00018 -0.00227 -0.00217
O27 0.00010 0.00072 -0.00046
O28 0.00124 0.00120 -0.00269
O29 -0.02342 -0.00611 0.01504
O30 0.00270 -0.00198 0.00186
O31 -0.00001 -0.00010 -0.00135
O32 -0.00134 0.00158 0.00085
O33 0.00567 -0.01369 0.02014
O34 0.04783 0.03966 -0.09264
O35 0.00838 0.00029 -0.01141
O36 -0.00098 -0.00359 0.00503
K1 0.00055 0.00283 -0.00087
K2 -0.00249 0.00038 -0.00275
K3 0.00178 -0.00508 -0.00113
K4 -0.00044 0.00090 0.00101
Rb1 0.00014 0.00026 -0.00147
Rb2 -0.00047 -0.00272 -0.00201
Rb3 -0.00020 -0.00162 -0.00116
Rb4 -0.00009 -0.00183 -0.00074
Ta1 0.00028 -0.00215 0.00500
Ta2 0.00736 0.00065 -0.00148
Ta3 0.00168 0.00719 -0.00801
Ta4 -0.00108 0.00129 -0.00814
Ta5 0.00224 -0.00149 -0.00514
Ta6 0.00094 0.00126 -0.00803
Ta7 0.00468 0.00079 0.01192
Ta8 0.01207 0.00477 -0.00449
Ta9 -0.00567 0.00415 0.00623
Ta10 -0.01264 -0.00915 0.04321
Ta11 -0.01034 -0.00326 -0.01052
Ta12 -0.01286 -0.00680 0.03887
Au1 0.00174 0.00285 0.00096
Au2 0.00021 -0.00035 -0.00026
Au3 0.00084 0.00237 0.00148
Au4 0.00037 0.00069 -0.00016

O34 moved by -0.00002 -0.00354 -0.01458; energy -211735.160924
O1 -0.00215 0.00075 -0.00487
O2 -0.00010 -0.00022 -0.00066
O3 -0.00346 -0.00656 0.01354
O4 -0.00222 -0.00179 0.00064
O5 0.00629 0.00316 -0.00849
O6 -0.00149 0.00333 -0.00166
O7 0.00056 -0.00062 -0.00310
O8 -0.00358 0.00003 0.00505
O9 -0.00195 0.00079 -0.00274
O10 0.00222 0.00217 -0.00194
O11 0.00004 -0.00256 -0.00096
O12 0.02064 -0.00233 -0.00516
O13 -0.00121 0.01699 -0.00862
O14 0.00002 0.00038 -0.00132
O15 -0.00038 -0.00112 -0.00280
O16 0.00301 0.00390 -0.00258
O17 0.00161 0.00169 -0.00132
O18 -0.00679 -0.00207 0.00660
O19 0.00133 0.00174 0.00073
O20 0.00195 -0.00197 -0.00098
O21 0.00347 0.00016 0.00468
O22 0.00202 0.00489 -0.00211
O23 0.00098 -0.00061 -0.00196
O24 0.00149 0.00075 -0.00163
O25 -0.00053 -0.00013 0.00130
O26 -0.00057 0.00079 0.00121
O27 -0.00203 0.00081 -0.00275
O28 -0.00193 -0.00077 0.00287
O29 0.02287 0.00425 -0.01333
O30 -0.00109 0.00046 -0.00095
O31 -0.00077 0.00038 0.00210
O32 -0.00267 0.00112 -0.00279
O33 -0.00341 0.01450 -0.01782
O34 -0.04655 -0.03945 0.09241
O35 -0.00944 -0.00009 0.01270
O36 0.00563 0.00564 -0.00758
K1 0.00003 0.00182 0.00114
K2 0.00283 -0.00002 0.00289
K3 -0.00192 0.00490 0.00130
K4 0.00034 -0.00065 -0.00067
Rb1 0.00088 0.00128 0.00186
Rb2 0.00110 0.00171 0.00076
Rb3 -0.00067 -0.00155 0.00057
Rb4 -0.00018 -0.00131 0.00079
Ta1 0.00025 0.00238 -0.00240
Ta2 -0.00564 -0.00330 0.00683
Ta3 -0.00262 -0.00664 0.00455
Ta4 0.00005 0.00126 0.00190
Ta5 -0.00095 -0.00207 0.00756
Ta6 -0.00046 -0.00252 0.00333
Ta7 -0.00476 0.00135 -0.01371
Ta8 -0.00737 -0.00571 0.00548
Ta9 0.00317 -0.00700 -0.00502
Ta10 0.01384 0.00595 -0.04184
Ta11 0.00809 -0.00104 0.01503
Ta12 0.01428 0.00596 -0.03520
Au1 -0.00103 -0.00087 -0.00020
Au2 -0.00054 -0.00024 -0.00001
Au3 0.00036 0.00090 0.00026
Au4 -0.00092 -0.00300 -0.00091

O35 moved by 0.01500 -0.00001 0.00000; energy -211735.160576
O1 -0.00241 -0.00005 -0.00213
O2 0.00000 -0.00050 -0.00097
O3 -0.00072 -0.00001 -0.00109
O4 0.00055 0.00087 -0.00080
O5 0.00999 -0.00012 -0.01037
O6 -0.00116 0.00232 0.00048
O7 -0.00057 -0.00026 -0.00021
O8 0.00108 0.00058 0.00085
O9 0.00021 0.00079 0.00074
O10 0.00193 0.00139 -0.00176
O11 0.00026 -0.00105 0.00067
O12 0.00499 -0.00291 -0.00047
O13 -0.00064 0.00196 0.00005
O14 -0.00072 0.00159 -0.00009
O15 -0.00120 -0.00147 -0.00258
O16 0.00033 0.00075 -0.00085
O17 0.00152 0.00086 0.00010
O18 0.01283 -0.01270 0.00241
O19 0.00234 0.00109 0.00024
O20 0.00182 -0.00257 -0.00113
O21 0.00108 -0.00121 0.00184
O22 -0.00148 -0.00021 -0.00028
O23 0.00037 0.00121 0.00026
O24 0.00238 0.00041 0.00103
O25 -0.00075 -0.00086 -0.00076
O26 0.00506 -0.00267 -0.00144
O27 -0.00021 -0.00076 -0.00209
O28 -0.00154 -0.00288 0.00117
O29 0.00024 0.00266 0.00181
O30 0.00142 0.00072 0.00183
O31 0.00050 -0.00319 -0.00168
O32 -0.00348 -0.00001 -0.00364
O33 -0.01130 0.01046 0.00039
O34 -0.01020 -0.00092 0.00915
O35 -0.12577 0.02329 0.02253
O36 -0.00833 0.00134 -0.00042
K1 0.00061 0.00202 0.00072
K2 0.00066 0.00039 -0.00046
K3 0.00932 0.00195 -0.00743
K4 0.00518 -0.00308 0.00401
Rb1 0.00046 0.00045 0.00082
Rb2 0.00018 -0.00027 -0.00030
Rb3 -0.00035 -0.00123 -0.00055
Rb4 -0.00052 -0.00158 0.00011
Ta1 -0.00062 0.00110 0.00068
Ta2 -0.00326 0.00247 0.00697
Ta3 0.00071 -0.00005 -0.00092
Ta4 -0.00277 0.00076 -0.00238
Ta5 0.00317 -0.00189 0.00435
Ta6 0.00010 0.00160 0.00007
Ta7 -0.00445 0.00925 0.00141
Ta8 0.00161 -0.00027 -0.00043
Ta9 -0.00595 0.00297 0.00116
Ta10 0.00330 -0.00183 -0.00193
Ta11 0.00063 -0.00356 0.00425
Ta12 0.05834 -0.08332 -0.05187
Au1 0.00340 0.00042 -0.00372
Au2 0.00468 -0.00448 0.00192
Au3 -0.00015 0.00004 0.00029
Au4 0.04727 0.06017 0.03043

O35 moved by -0.01500 0.00001 0.00000; energy -211735.160589
O1 -0.00169 0.00012 -0.00030
O2 0.00018 0.00016 -0.00055
O3 -0.00047 0.00031 -0.00225
O4 0.00008 0.00026 -0.00020
O5 -0.01210 0.00160 0.00833
O6 -0.00152 0.00191 -0.00002
O7 -0.00056 -0.00048 0.00121
O8 -0.00126 -0.00083 -0.00186
O9 0.00037 0.00070 0.00135
O10 -0.00171 -0.00106 0.00086
O11 -0.00047 -0.00085 0.00127
O12 -0.00341 -0.00154 0.00064
O13 0.00009 0.00222 -0.00056
O14 0.00017 0.00122 0.00024
O15 0.00142 -0.00048 0.00240
O16 0.00103 0.00048 0.00019
O17 0.00028 0.00178 0.00133
O18 -0.01292 0.01274 -0.00070
O19 -0.00016 -0.00283 -0.00020
O20 -0.00102 0.00151 -0.00084
O21 -0.00254 0.00035 -0.00135
O22 -0.00076 0.00139 -0.00045
O23 -0.00054 0.00090 -0.00032
O24 0.00231 -0.00009 0.00225
O25 -0.00431 -0.00044 -0.00072
O26 -0.00554 0.00124 0.00051
O27 -0.00170 0.00231 -0.00107
O28 0.00088 0.00337 -0.00101
O29 -0.00044 -0.00438 -0.00022
O30 0.00021 -0.00229 -0.00091
O31 -0.00128 0.00349 0.00243
O32 -0.00050 0.00273 0.00174
O33 0.01379 -0.00989 0.00237
O34 0.01189 0.00144 -0.00980
O35 0.12539 -0.02416 -0.02192
O36 0.01267 0.00078 -0.00175
K1 -0.00002 0.00264 -0.00044
K2 -0.00029 -0.00004 0.00063
K3 -0.01002 -0.00224 0.00818
K4 -0.00549 0.00360 -0.00392
Rb1 0.00054 0.00109 -0.00044
Rb2 0.00041 -0.00065 -0.00078
Rb3 -0.00052 -0.00194 -0.00004
Rb4 0.00025 -0.00156 -0.00007
Ta1 0.00115 -0.00092 0.00197
Ta2 0.00503 -0.00490 -0.00163
Ta3 -0.00174 0.00062 -0.00265
Ta4 0.00173 0.00177 -0.00388
Ta5 -0.00185 -0.00164 -0.00200
Ta6 0.00034 -0.00289 -0.00485
Ta7 0.00445 -0.00719 -0.00306
Ta8 0.00318 -0.00074 0.00138
Ta9 0.00348 -0.00596 -0.00005
Ta10 -0.00299 -0.00212 0.00410
Ta11 -0.00309 -0.00075 0.00006
Ta12 -0.05684 0.08294 0.05464
Au1 -0.00259 0.00156 0.00437
Au2 -0.00483 0.00384 -0.00212
Au3 0.00137 0.00327 0.00147
Au4 -0.04757 -0.06147 -0.03102

O35 moved by 0.00710 0.01321 0.00000; energy -211735.159100
O1 -0.00213 -0.00088 0.00166
O2 -0.00003 0.00105 -0.00055
O3 0.00113 0.00204 -0.00226
O4 0.00225 0.00236 -0.00080
O5 -0.00309 -0.01338 -0.00442
O6 -0.00147 0.00411 0.00276
O7 -0.00190 0.00101 0.00450
O8 0.00197 0.00569 0.00035
O9 0.00310 0.00140 0.00447
O10 -0.00165 -0.00240 0.00052
O11 0.00022 -0.00082 0.00113
O12 -0.03011 0.02344 0.01121
O13 0.00223 0.00469 -0.00146
O14 -0.00062 0.00137 0.00060
O15 -0.00006 -0.00150 0.00216
O16 -0.00031 -0.00116 0.00294
O17 0.00057 0.00132 0.00165
O18 -0.01301 -0.00077 -0.00605
O19 0.00434 0.00114 0.00104
O20 -0.00091 -0.00056 -0.00046
O21 -0.00434 0.00000 -0.00381
O22 -0.00270 0.00078 0.00170
O23 -0.00020 0.00196 0.00117
O24 0.00349 -0.00077 0.00480
O25 -0.00526 -0.00203 -0.00152
O26 0.00055 -0.00079 0.00010
O27 -0.00013 0.00075 -0.00019
O28 0.00093 0.00400 -0.00201
O29 0.00352 0.00274 -0.00197
O30 0.00320 -0.00342 0.00143
O31 -0.00294 0.00358 -0.00042
O32 -0.00240 0.00032 0.00132
O33 0.01357 0.00008 0.03009
O34 0.01474 0.03562 -0.00451
O35 -0.04428 -0.34524 -0.17551
O36 0.00919 0.00827 0.00613
K1 0.00067 0.00275 0.00005
K2 0.00081 -0.00013 0.00072
K3 0.00779 0.00437 -0.00590
K4 -0.00127 0.00461 -0.00062
Rb1 0.00024 0.00030 -0.00008
Rb2 -0.00043 -0.00268 -0.00112
Rb3 -0.00024 -0.00179 -0.00063
Rb4 -0.00036 -0.00155 -0.00080
Ta1 -0.00035 -0.00315 0.00275
Ta2 0.00810 0.00923 -0.00333
Ta3 -0.00767 0.00049 -0.01143
Ta4 -0.00230 0.00216 -0.00583
Ta5 0.00272 0.00012 -0.00524
Ta6 0.00163 0.00089 -0.00763
Ta7 0.01073 -0.00547 0.01023
Ta8 0.00589 -0.00779 -0.00083
Ta9 -0.00508 -0.00474 0.00178
Ta10 -0.01859 -0.02568 0.01534
Ta11 -0.01170 -0.00258 -0.01270
Ta12 -0.01308 0.14408 0.08691
Au1 0.00322 0.00268 -0.00043
Au2 0.00400 0.00153 0.00208
Au3 0.00076 0.00269 0.00119
Au4 0.06703 0.14566 0.05973

O35 moved by -0.00710 -0.01321 0.00000; energy -211735.159162
O1 -0.00198 0.00096 -0.00414
O2 0.00021 -0.00142 -0.00097
O3 -0.00237 -0.00176 -0.00114
O4 -0.00164 -0.00125 -0.00021
O5 0.00106 0.01514 0.00249
O6 -0.00121 0.00013 -0.00227
O7 0.00078 -0.00176 -0.00356
O8 -0.00209 -0.00606 -0.00138
O9 -0.00250 0.00010 -0.00237
O10 0.00192 0.00277 -0.00144
O11 -0.00043 -0.00108 0.00081
O12 0.03229 -0.02846 -0.01114
O13 -0.00270 -0.00055 0.00097
O14 0.00007 0.00142 -0.00046
O15 0.00027 -0.00045 -0.00238
O16 0.00166 0.00237 -0.00358
O17 0.00124 0.00132 -0.00023
O18 0.01288 0.00121 0.00795
O19 -0.00211 -0.00292 -0.00103
O20 0.00173 -0.00051 -0.00152
O21 0.00291 -0.00084 0.00434
O22 0.00044 0.00039 -0.00241
O23 0.00002 0.00020 -0.00121
O24 0.00118 0.00110 -0.00157
O25 0.00027 0.00076 0.00007
O26 -0.00090 -0.00073 -0.00108
O27 -0.00179 0.00076 -0.00302
O28 -0.00160 -0.00360 0.00220
O29 -0.00378 -0.00435 0.00364
O30 -0.00158 0.00192 -0.00049
O31 0.00215 -0.00334 0.00119
O32 -0.00162 0.00236 -0.00330
O33 -0.01145 0.00063 -0.02782
O34 -0.01338 -0.03609 0.00392
O35 0.03321 0.33803 0.17500
O36 -0.00448 -0.00584 -0.00790
K1 -0.00007 0.00190 0.00023
K2 -0.00044 0.00047 -0.00055
K3 -0.00825 -0.00453 0.00637
K4 0.00111 -0.00436 0.00093
Rb1 0.00077 0.00124 0.00047
Rb2 0.00102 0.00180 0.00006
Rb3 -0.00063 -0.00138 0.00003
Rb4 0.00009 -0.00159 0.00086
Ta1 0.00093 0.00337 -0.00009
Ta2 -0.00650 -0.01178 0.00877
Ta3 0.00654 0.00015 0.00780
Ta4 0.00122 0.00034 -0.00042
Ta5 -0.00137 -0.00364 0.00769
Ta6 -0.00116 -0.00212 0.00295
Ta7 -0.01085 0.00760 -0.01209
Ta8 -0.00103 0.00670 0.00171
Ta9 0.00248 0.00200 -0.00061
Ta10 0.01912 0.02195 -0.01331
Ta11 0.00942 -0.00176 0.01724
Ta12 0.01925 -0.14796 -0.08870
Au1 -0.00253 -0.00075 0.00116
Au2 -0.00440 -0.00213 -0.00239
Au3 0.00043 0.00058 0.00054
Au4 -0.06183 -0.13669 -0.05463

O35 moved by 0.00002 0.00354 0.01458; energy -211735.159149
O1 -0.00186 -0.00065 0.00399
O2 -0.00017 0.00037 -0.00058
O3 -0.00067 0.00172 -0.00475
O4 0.00311 0.00314 -0.00106
O5 -0.01991 -0.00701 0.00579
O6 -0.00135 0.00322 0.00215
O7 -0.00282 0.00193 0.00710
O8 0.00086 0.00308 -0.00201
O9 0.00353 0.00139 0.00553
O10 -0.00307 -0.00315 0.00167
O11 0.00019 -0.00111 0.00160
O12 -0.03212 0.02269 0.01169
O13 0.00177 0.00398 -0.00165
O14 -0.00034 0.00190 0.00174
O15 0.00140 -0.00074 0.00490
O16 0.00007 -0.00100 0.00356
O17 -0.00037 0.00163 0.00327
O18 -0.00348 -0.00619 -0.01221
O19 0.00387 0.00158 0.00105
O20 -0.00266 0.00179 -0.00065
O21 -0.00475 -0.00031 -0.00463
O22 -0.00295 0.00055 0.00221
O23 -0.00059 0.00159 0.00144
O24 0.00386 -0.00073 0.00739
O25 -0.00593 -0.00182 -0.00327
O26 -0.00152 0.00056 -0.00141
O27 -0.00065 0.00255 0.00039
O28 0.00113 0.00435 -0.00290
O29 0.00242 -0.00081 -0.00252
O30 0.00451 -0.00326 0.00308
O31 -0.00187 0.00210 -0.00223
O32 -0.00094 0.00262 0.00531
O33 0.02095 0.01156 0.04117
O34 0.02136 0.02630 -0.01853
O35 0.02257 -0.29536 -0.25367
O36 0.01264 0.01336 -0.00711
K1 0.00081 0.00310 -0.00121
K2 -0.00014 0.00102 -0.00029
K3 -0.00724 -0.00069 0.00814
K4 0.00436 -0.00113 0.00949
Rb1 0.00032 0.00066 -0.00121
Rb2 -0.00046 -0.00263 -0.00096
Rb3 -0.00035 -0.00171 -0.00126
Rb4 -0.00007 -0.00172 -0.00148
Ta1 0.00068 -0.00336 0.00550
Ta2 0.01252 0.00266 -0.00620
Ta3 -0.00693 -0.00028 -0.01182
Ta4 -0.00193 0.00286 -0.00888
Ta5 0.00085 -0.00050 -0.01095
Ta6 0.00249 -0.00165 -0.01226
Ta7 0.00920 -0.00322 0.01611
Ta8 0.00647 -0.00558 -0.00177
Ta9 -0.00246 -0.00697 0.00380
Ta10 -0.01728 -0.01922 0.01763
Ta11 -0.01590 -0.00452 -0.02038
Ta12 -0.04121 0.16392 0.15576
Au1 0.00094 0.00451 0.00413
Au2 0.00184 0.00101 0.00079
Au3 0.00116 0.00341 0.00182
Au4 0.03611 0.07822 0.05961

O35 moved by -0.00002 -0.00354 -0.01458; energy -211735.159093
O1 -0.00224 0.00073 -0.00647
O2 0.00035 -0.00073 -0.00094
O3 -0.00049 -0.00142 0.00141
O4 -0.00253 -0.00206 0.00008
O5 0.01797 0.00870 -0.00776
O6 -0.00133 0.00102 -0.00169
O7 0.00172 -0.00271 -0.00619
O8 -0.00100 -0.00335 0.00100
O9 -0.00294 0.00011 -0.00345
O10 0.00333 0.00353 -0.00258
O11 -0.00040 -0.00079 0.00034
O12 0.03471 -0.02772 -0.01196
O13 -0.00223 0.00019 0.00113
O14 -0.00020 0.00089 -0.00160
O15 -0.00118 -0.00120 -0.00511
O16 0.00131 0.00224 -0.00422
O17 0.00218 0.00101 -0.00186
O18 0.00319 0.00670 0.01411
O19 -0.00164 -0.00335 -0.00104
O20 0.00350 -0.00287 -0.00132
O21 0.00332 -0.00053 0.00516
O22 0.00071 0.00065 -0.00293
O23 0.00041 0.00055 -0.00150
O24 0.00079 0.00106 -0.00419
O25 0.00095 0.00055 0.00184
O26 0.00118 -0.00207 0.00042
O27 -0.00129 -0.00103 -0.00363
O28 -0.00181 -0.00394 0.00309
O29 -0.00261 -0.00084 0.00412
O30 -0.00292 0.00178 -0.00215
O31 0.00107 -0.00185 0.00300
O32 -0.00309 0.00009 -0.00728
O33 -0.01904 -0.01139 -0.03951
O34 -0.01986 -0.02561 0.01813
O35 -0.03124 0.30356 0.26059
O36 -0.00780 -0.01089 0.00487
K1 -0.00022 0.00155 0.00149
K2 0.00050 -0.00067 0.00047
K3 0.00662 0.00040 -0.00766
K4 -0.00469 0.00160 -0.00931
Rb1 0.00070 0.00089 0.00160
Rb2 0.00106 0.00176 -0.00013
Rb3 -0.00052 -0.00146 0.00066
Rb4 -0.00020 -0.00142 0.00154
Ta1 -0.00014 0.00360 -0.00290
Ta2 -0.01093 -0.00525 0.01162
Ta3 0.00580 0.00086 0.00823
Ta4 0.00087 -0.00036 0.00264
Ta5 0.00046 -0.00303 0.01340
Ta6 -0.00201 0.00038 0.00759
Ta7 -0.00931 0.00533 -0.01805
Ta8 -0.00170 0.00447 0.00270
Ta9 -0.00009 0.00416 -0.00259
Ta10 0.01748 0.01515 -0.01542
Ta11 0.01373 0.00020 0.02503
Ta12 0.04838 -0.17710 -0.15896
Au1 -0.00035 -0.00260 -0.00337
Au2 -0.00223 -0.00155 -0.00110
Au3 0.00002 -0.00015 -0.00009
Au4 -0.03413 -0.07580 -0.05931

O36 moved by 0.01500 -0.00001 0.00000; energy -211735.160090
O1 -0.00191 0.00070 -0.00253
O2 -0.00032 -0.00041 -0.00108
O3 -0.00963 -0.00166 -0.00701
O4 0.00027 0.00068 -0.00082
O5 -0.00073 0.00134 -0.00070
O6 -0.01548 0.00941 0.00529
O7 -0.00083 0.00000 0.00042
O8 0.01066 -0.00687 -0.01136
O9 0.01974 0.00391 0.02061
O10 -0.00062 -0.00101 0.00119
O11 0.00009 -0.00019 0.00155
O12 0.00038 -0.00137 0.00114
O13 0.04684 0.00866 0.00451
O14 -0.00015 0.00140 0.00018
O15 -0.00001 -0.00124 0.00030
O16 -0.00782 -0.00543 0.00129
O17 0.00595 0.00064 -0.00106
O18 0.00139 0.00021 0.00132
O19 0.00897 -0.01211 -0.00092
O20 -0.00002 -0.00084 -0.00103
O21 0.00935 -0.00693 0.00646
O22 0.01642 0.00299 -0.01608
O23 0.00483 -0.01480 -0.01558
O24 0.00405 -0.00002 0.00048
O25 -0.00296 -0.00145 -0.00023
O26 0.00162 -0.00481 -0.00306
O27 0.00552 -0.00001 0.00276
O28 0.00621 0.00414 -0.00299
O29 -0.01408 0.01157 0.00584
O30 0.00319 -0.00180 0.00170
O31 -0.00089 -0.00069 0.00216
O32 -0.00281 0.00280 -0.00235
O33 0.00225 0.00100 0.00204
O34 0.02110 0.02122 -0.00884
O35 -0.01095 0.01330 0.00785
O36 -0.19393 -0.07959 -0.03508
K1 0.00093 0.00217 -0.00019
K2 -0.00192 -0.00086 -0.00039
K3 -0.00118 -0.00125 0.00010
K4 -0.00145 -0.00016 -0.00092
Rb1 0.00122 0.00017 0.00024
Rb2 0.00013 -0.00059 0.00012
Rb3 -0.00104 -0.00162 0.00035
Rb4 -0.00032 0.00014 -0.00004
Ta1 0.00383 0.00123 0.00179
Ta2 0.00195 0.00038 0.00112
Ta3 0.02730 -0.00602 0.00449
Ta4 -0.00767 0.00070 -0.00951
Ta5 0.00398 -0.00136 0.00141
Ta6 -0.01212 -0.00770 0.00329
Ta7 -0.00922 -0.00016 -0.00700
Ta8 0.02242 0.02031 0.01840
Ta9 -0.01937 0.00992 0.00657
Ta10 0.03123 0.00183 -0.00638
Ta11 -0.00238 -0.00214 0.00261
Ta12 -0.00128 -0.01330 0.00098
Au1 0.00233 0.00369 0.00169
Au2 0.00154 0.00236 0.00113
Au3 0.00115 0.00235 0.00113
Au4 0.05425 0.04717 0.02266

O36 moved by -0.01500 0.00001 0.00000; energy -211735.160032
O1 -0.00219 -0.00064 0.00010
O2 0.00050 0.00005 -0.00045
O3 0.00836 0.00188 0.00369
O4 0.00034 0.00042 -0.00017
O5 -0.00141 0.00033 -0.00117
O6 0.01260 -0.00524 -0.00507
O7 -0.00030 -0.00075 0.00055
O8 -0.01057 0.00645 0.01005
O9 -0.01902 -0.00237 -0.01855
O10 0.00086 0.00135 -0.00209
O11 -0.00030 -0.00171 0.00039
O12 0.00162 -0.00313 -0.00100
O13 -0.04587 -0.00414 -0.00478
O14 -0.00041 0.00141 -0.00002
O15 0.00023 -0.00070 -0.00049
O16 0.00911 0.00663 -0.00197
O17 -0.00416 0.00200 0.00253
O18 -0.00157 0.00017 0.00046
O19 -0.00658 0.01010 0.00097
O20 0.00084 -0.00022 -0.00095
O21 -0.01097 0.00627 -0.00602
O22 -0.01905 -0.00178 0.01575
O23 -0.00517 0.01693 0.01550
O24 0.00062 0.00034 0.00280
O25 -0.00205 0.00017 -0.00125
O26 -0.00197 0.00325 0.00206
O27 -0.00740 0.00150 -0.00592
O28 -0.00684 -0.00367 0.00312
O29 0.01363 -0.01343 -0.00421
O30 -0.00156 0.00027 -0.00077
O31 0.00014 0.00095 -0.00143
O32 -0.00117 -0.00014 0.00041
O33 0.00003 -0.00048 0.00053
O34 -0.01928 -0.02069 0.00821
O35 0.01004 -0.01349 -0.00670
O36 0.19643 0.08151 0.03252
K1 -0.00034 0.00248 0.00048
K2 0.00229 0.00119 0.00055
K3 0.00103 0.00110 0.00006
K4 0.00134 0.00041 0.00126
Rb1 -0.00020 0.00137 0.00016
Rb2 0.00046 -0.00031 -0.00120
Rb3 0.00017 -0.00156 -0.00095
Rb4 0.00005 -0.00327 0.00009
Ta1 -0.00334 -0.00101 0.00082
Ta2 -0.00025 -0.00289 0.00428
Ta3 -0.02742 0.00588 -0.00590
Ta4 0.00664 0.00181 0.00321
Ta5 -0.00268 -0.00218 0.00100
Ta6 0.01261 0.00654 -0.00811
Ta7 0.00917 0.00227 0.00537
Ta8 -0.01799 -0.02057 -0.01689
Ta9 0.01671 -0.01259 -0.00530
Ta10 -0.02972 -0.00390 0.00678
Ta11 0.00003 -0.00217 0.00179
Ta12 0.00297 0.01295 0.00198
Au1 -0.00162 -0.00169 -0.00092
Au2 -0.00187 -0.00290 -0.00139
Au3 0.00005 0.00094 0.00061
Au4 -0.05558 -0.05131 -0.02445

O36 moved by 0.00710 0.01321 0.00000; energy -211735.159103
O1 -0.00188 -0.00001 -0.00191
O2 -0.00022 -0.00100 -0.00104
O3 -0.01008 0.00010 -0.02052
O4 0.00149 0.00309 -0.00246
O5 0.00029 0.00321 -0.00067
O6 -0.00132 -0.00048 0.02294
O7 0.00033 0.00029 -0.00027
O8 0.00288 -0.01259 -0.00597
O9 -0.00233 0.00179 -0.00304
O10 -0.00006 0.00037 -0.00023
O11 0.00051 -0.00197 0.00121
O12 -0.00072 0.00073 0.00038
O13 0.03803 -0.00364 0.00609
O14 -0.00050 0.00283 0.00021
O15 -0.00044 -0.00080 -0.00149
O16 -0.00360 0.00144 -0.00893
O17 0.00223 0.00049 0.00041
O18 0.00047 0.00366 0.00182
O19 -0.00710 -0.00529 -0.00172
O20 -0.00171 0.00120 -0.00133
O21 -0.00637 -0.00141 -0.00421
O22 0.00315 -0.00804 -0.00687
O23 -0.00203 0.00970 0.00810
O24 0.00261 0.00044 0.00131
O25 -0.00342 0.00030 -0.00095
O26 0.00048 -0.00389 -0.00242
O27 0.00033 -0.00070 -0.00066
O28 0.00133 -0.00058 -0.00121
O29 0.00129 0.05446 0.00515
O30 0.00101 -0.00055 0.00091
O31 -0.00176 -0.00186 0.00151
O32 -0.00074 0.00227 -0.00203
O33 0.00285 0.00192 0.00311
O34 0.03155 0.03447 -0.01445
O35 -0.00531 0.01299 0.01310
O36 -0.15983 -0.28170 -0.04699
K1 0.00025 0.00307 -0.00061
K2 -0.00094 -0.00073 -0.00040
K3 -0.00193 -0.00348 0.00057
K4 -0.00156 0.00027 -0.00133
Rb1 -0.00029 -0.00027 -0.00110
Rb2 -0.00022 -0.00001 0.00019
Rb3 0.00010 -0.00136 -0.00068
Rb4 0.00043 -0.00244 0.00028
Ta1 0.00844 -0.00096 0.00797
Ta2 0.00320 -0.00290 0.00204
Ta3 0.01568 0.02933 0.00247
Ta4 -0.00081 0.00253 -0.00368
Ta5 -0.00178 -0.00536 0.00551
Ta6 -0.00402 -0.00137 0.00016
Ta7 0.00157 -0.00005 0.00222
Ta8 0.02362 0.02224 -0.00932
Ta9 -0.00543 0.01428 0.00322
Ta10 0.00847 0.02701 -0.00280
Ta11 -0.00334 -0.00420 0.00247
Ta12 -0.00360 -0.02365 -0.00083
Au1 0.00132 0.00354 0.00233
Au2 -0.00068 0.00181 -0.00013
Au3 0.00089 0.00126 0.00095
Au4 0.07920 0.13021 0.05361

O36 moved by -0.00710 -0.01321 0.00000; energy -211735.159014
O1 -0.00222 0.00011 -0.00058
O2 0.00041 0.00062 -0.00052
O3 0.00864 0.00016 0.01685
O4 -0.00086 -0.00194 0.00141
O5 -0.00236 -0.00154 -0.00126
O6 -0.00151 0.00443 -0.02253
O7 -0.00144 -0.00105 0.00119
O8 -0.00302 0.01216 0.00499
O9 0.00245 -0.00045 0.00465
O10 0.00034 0.00003 -0.00074
O11 -0.00072 0.00004 0.00070
O12 0.00281 -0.00531 -0.00028
O13 -0.03781 0.00759 -0.00638
O14 -0.00005 -0.00003 -0.00006
O15 0.00064 -0.00115 0.00126
O16 0.00503 -0.00022 0.00835
O17 -0.00044 0.00215 0.00101
O18 -0.00055 -0.00334 0.00000
O19 0.00926 0.00361 0.00180
O20 0.00251 -0.00225 -0.00068
O21 0.00506 0.00048 0.00486
O22 -0.00530 0.00926 0.00609
O23 0.00195 -0.00769 -0.00829
O24 0.00204 -0.00010 0.00190
O25 -0.00160 -0.00159 -0.00052
O26 -0.00087 0.00240 0.00147
O27 -0.00222 0.00222 -0.00248
O28 -0.00198 0.00101 0.00139
O29 -0.00163 -0.05407 -0.00327
O30 0.00054 -0.00094 -0.00004
O31 0.00095 0.00214 -0.00075
O32 -0.00327 0.00046 0.00011
O33 -0.00066 -0.00139 -0.00073
O34 -0.02949 -0.03348 0.01375
O35 0.00413 -0.01355 -0.01242
O36 0.16731 0.28926 0.05443
K1 0.00033 0.00157 0.00093
K2 0.00129 0.00109 0.00054
K3 0.00181 0.00331 -0.00044
K4 0.00148 -0.00004 0.00170
Rb1 0.00131 0.00183 0.00149
Rb2 0.00080 -0.00087 -0.00124
Rb3 -0.00097 -0.00181 0.00010
Rb4 -0.00070 -0.00071 -0.00023
Ta1 -0.00780 0.00116 -0.00519
Ta2 -0.00157 0.00037 0.00346
Ta3 -0.01649 -0.02846 -0.00616
Ta4 -0.00013 -0.00004 -0.00239
Ta5 0.00308 0.00180 -0.00305
Ta6 0.00441 -0.00003 -0.00486
Ta7 -0.00175 0.00221 -0.00410
Ta8 -0.01942 -0.02228 0.01059
Ta9 0.00291 -0.01703 -0.00212
Ta10 -0.00493 -0.02813 0.00133
Ta11 0.00106 -0.00017 0.00214
Ta12 0.00500 0.02350 0.00410
Au1 -0.00065 -0.00159 -0.00159
Au2 0.00032 -0.00243 -0.00016
Au3 0.00030 0.00202 0.00079
Au4 -0.08581 -0.14334 -0.06032

O36 moved by 0.00002 0.00354 0.01458; energy -211735.159762
O1 -0.00311 -0.00114 0.00123
O2 -0.00031 0.00184 0.00305
O3 0.00104 -0.00913 0.01803
O4 -0.00196 -0.00392 0.00393
O5 -0.00350 0.00253 0.00284
O6 0.00446 0.02708 0.04450
O7 -0.00206 0.00020 0.00416
O8 -0.01817 0.00165 0.00254
O9 0.02640 0.00545 0.03102
O10 -0.00273 -0.00322 0.00451
O11 -0.00001 0.00078 0.00361
O12 -0.00206 -0.00040 0.00174
O13 0.01320 0.00473 -0.01432
O14 -0.00036 0.00054 0.00016
O15 0.00228 -0.00125 0.00538
O16 -0.00561 -0.01386 0.00986
O17 0.00185 0.00112 0.00136
O18 -0.00229 0.00140 -0.00009
O19 0.00407 -0.00709 -0.00971
O20 0.00205 -0.00165 0.00169
O21 -0.00557 -0.00136 -0.01055
O22 -0.01508 -0.00375 0.00469
O23 -0.00332 0.01475 0.01307
O24 0.00356 -0.00106 0.00474
O25 -0.00220 -0.00075 0.00053
O26 -0.00027 -0.00194 -0.00309
O27 -0.00457 0.00060 -0.00794
O28 -0.00107 0.00012 -0.00207
O29 0.00847 0.00864 -0.01834
O30 0.00483 -0.00293 0.00427
O31 0.00134 -0.00123 0.00107
O32 -0.00302 0.00015 -0.00238
O33 0.00519 -0.00027 0.00817
O34 -0.01347 -0.01405 0.00827
O35 0.00008 0.00913 -0.00456
O36 -0.05012 -0.10232 -0.21655
K1 0.00078 0.00258 -0.00341
K2 0.00029 -0.00057 0.00183
K3 -0.00117 -0.00051 0.00205
K4 -0.00119 0.00002 -0.00144
Rb1 -0.00034 -0.00104 -0.00144
Rb2 0.00081 -0.00053 -0.00311
Rb3 -0.00017 -0.00194 -0.00193
Rb4 -0.00039 -0.00109 -0.00014
Ta1 -0.00641 0.00267 -0.01282
Ta2 0.00269 0.00055 -0.00660
Ta3 -0.00757 0.00057 0.03228
Ta4 -0.00849 0.00207 -0.01605
Ta5 0.00689 0.00346 -0.00683
Ta6 0.00551 0.00612 -0.00240
Ta7 0.00233 0.00148 0.00348
Ta8 0.00982 -0.01135 0.02091
Ta9 0.00402 -0.00125 0.01766
Ta10 0.00783 0.01423 0.03495
Ta11 -0.00211 0.00110 -0.00833
Ta12 0.00758 -0.00432 -0.00752
Au1 -0.00125 0.00060 0.00169
Au2 0.00048 0.00224 0.00104
Au3 0.00070 0.00153 0.00080
Au4 0.04139 0.07403 0.06048

O36 moved by -0.00002 -0.00354 -0.01458; energy -211735.159805
O1 -0.00101 0.00122 -0.00369
O2 0.00049 -0.00218 -0.00457
O3 -0.00223 0.00970 -0.02185
O4 0.00259 0.00507 -0.00496
O5 0.00133 -0.00085 -0.00468
O6 -0.00696 -0.02189 -0.04240
O7 0.00092 -0.00094 -0.00318
O8 0.01842 -0.00205 -0.00374
O9 -0.02555 -0.00381 -0.02846
O10 0.00295 0.00355 -0.00538
O11 -0.00019 -0.00268 -0.00165
O12 0.00404 -0.00412 -0.00155
O13 -0.01378 -0.00061 0.01364
O14 -0.00019 0.00224 -0.00002
O15 -0.00205 -0.00070 -0.00553
O16 0.00685 0.01478 -0.01027
O17 -0.00002 0.00151 0.00004
O18 0.00211 -0.00104 0.00190
O19 -0.00193 0.00531 0.00963
O20 -0.00125 0.00060 -0.00366
O21 0.00417 0.00047 0.01103
O22 0.01268 0.00494 -0.00541
O23 0.00320 -0.01257 -0.01296
O24 0.00113 0.00139 -0.00150
O25 -0.00282 -0.00053 -0.00197
O26 -0.00010 0.00044 0.00214
O27 0.00264 0.00091 0.00471
O28 0.00041 0.00034 0.00225
O29 -0.00875 -0.01042 0.01976
O30 -0.00316 0.00139 -0.00332
O31 -0.00217 0.00151 -0.00026
O32 -0.00103 0.00255 0.00039
O33 -0.00286 0.00079 -0.00554
O34 0.01485 0.01418 -0.00899
O35 -0.00132 -0.00939 0.00600
O36 0.05440 0.10693 0.21031
K1 -0.00018 0.00208 0.00366
K2 0.00008 0.00092 -0.00164
K3 0.00101 0.00035 -0.00188
K4 0.00108 0.00023 0.00177
Rb1 0.00134 0.00256 0.00183
Rb2 -0.00022 -0.00037 0.00202
Rb3 -0.00070 -0.00124 0.00133
Rb4 0.00011 -0.00204 0.00020
Ta1 0.00708 -0.00248 0.01552
Ta2 -0.00099 -0.00304 0.01190
Ta3 0.00906 -0.00141 -0.03314
Ta4 0.00732 0.00048 0.00973
Ta5 -0.00544 -0.00691 0.00917
Ta6 -0.00503 -0.00737 -0.00224
Ta7 -0.00241 0.00061 -0.00534
Ta8 -0.00596 0.01160 -0.01919
Ta9 -0.00655 -0.00160 -0.01660
Ta10 -0.00701 -0.01749 -0.03252
Ta11 -0.00028 -0.00545 0.01272
Ta12 -0.00584 0.00414 0.01036
Au1 0.00197 0.00137 -0.00096
Au2 -0.00081 -0.00281 -0.00130
Au3 0.00049 0.00174 0.00093
Au4 -0.04395 -0.07989 -0.06260

K1 moved by 0.01500 -0.00001 0.00000; energy -211735.161334
O1 0.00144 0.00077 -0.00104
O2 0.00265 -0.00176 -0.00096
O3 0.00014 0.00009 -0.00067
O4 -0.00084 -0.00022 -0.00013
O5 0.00177 0.00131 -0.00182
O6 0.00192 0.00113 0.00018
O7 -0.00003 -0.00269 0.00030
O8 -0.00025 -0.00064 -0.00104
O9 -0.00019 0.00188 0.00657
O10 0.00108 0.00415 -0.00250
O11 -0.00685 -0.00013 0.00178
O12 0.00166 -0.00183 -0.00093
O13 -0.00031 0.00174 0.00052
O14 -0.00023 0.00055 -0.00019
O15 0.00413 -0.00056 0.00217
O16 0.00335 0.00198 -0.00106
O17 -0.00360 0.00191 0.00264
O18 0.00026 0.00039 0.00113
O19 0.00066 -0.00052 0.00057
O20 -0.00104 0.00231 -0.00088
O21 -0.00082 -0.00024 -0.00012
O22 -0.00108 0.00131 -0.00216
O23 0.00050 0.00135 -0.00153
O24 -0.00086 0.00033 0.00150
O25 -0.00273 0.00017 -0.00118
O26 -0.00055 -0.00079 -0.00040
O27 -0.00279 0.00056 -0.00340
O28 -0.00067 0.00011 0.00016
O29 0.00036 -0.00093 0.00057
O30 -0.00500 0.00014 -0.00110
O31 -0.00102 0.00093 0.00106
O32 -0.00172 -0.00016 -0.00193
O33 0.00138 -0.00234 0.00482
O34 0.00072 -0.00034 0.00007
O35 -0.00019 0.00031 0.00112
O36 0.00287 0.00051 -0.00058
K1 -0.02564 0.00996 -0.00266
K2 0.00052 0.00024 0.00006
K3 -0.00001 -0.00001 0.00006
K4 0.00132 -0.00007 -0.00138
Rb1 -0.00059 0.00393 -0.00105
Rb2 0.00075 0.00096 0.00021
Rb3 0.00326 -0.00436 0.00048
Rb4 0.00005 -0.00262 -0.00018
Ta1 0.00190 -0.00337 -0.00068
Ta2 -0.00236 -0.01655 0.00908
Ta3 -0.00515 -0.00088 -0.01003
Ta4 0.02235 -0.00426 -0.00626
Ta5 -0.00421 0.00354 0.00286
Ta6 0.00816 0.00008 0.00430
Ta7 0.00072 0.00010 -0.00069
Ta8 -0.00051 -0.00094 0.00256
Ta9 0.00053 -0.00150 0.00091
Ta10 -0.00051 -0.00077 0.00033
Ta11 0.00768 0.00393 -0.00027
Ta12 -0.00283 0.00086 -0.00138
Au1 0.00040 0.00121 0.00188
Au2 -0.00027 -0.00054 -0.00017
Au3 0.00065 0.00160 0.00095
Au4 -0.00038 -0.00134 -0.00051

K1 moved by -0.01500 0.00001 0.00000; energy -211735.161325
O1 -0.00613 -0.00109 -0.00166
O2 -0.00244 0.00149 -0.00052
O3 -0.00130 0.00021 -0.00265
O4 0.00149 0.00138 -0.00089
O5 -0.00390 0.00033 -0.00006
O6 -0.00461 0.00307 0.00027
O7 -0.00110 0.00196 0.00067
O8 0.00009 0.00036 0.00003
O9 0.00085 -0.00037 -0.00442
O10 -0.00056 -0.00386 0.00160
O11 0.00669 -0.00179 0.00016
O12 0.00033 -0.00269 0.00108
O13 -0.00019 0.00245 -0.00102
O14 -0.00033 0.00224 0.00035
O15 -0.00391 -0.00132 -0.00237
O16 -0.00199 -0.00076 0.00039
O17 0.00540 0.00074 -0.00119
O18 -0.00043 -0.00006 0.00065
O19 0.00155 -0.00123 -0.00055
O20 0.00183 -0.00336 -0.00111
O21 -0.00062 -0.00061 0.00064
O22 -0.00118 -0.00013 0.00147
O23 -0.00069 0.00077 0.00147
O24 0.00552 0.00000 0.00176
O25 -0.00229 -0.00146 -0.00028
O26 0.00018 -0.00068 -0.00055
O27 0.00087 0.00096 0.00022
O28 -0.00001 0.00033 0.00002
O29 -0.00056 -0.00076 0.00104
O30 0.00664 -0.00163 0.00202
O31 0.00021 -0.00066 -0.00031
O32 -0.00230 0.00287 -0.00001
O33 0.00088 0.00288 -0.00231
O34 0.00089 0.00077 -0.00073
O35 -0.00082 -0.00019 0.00019
O36 0.00160 0.00129 -0.00176
K1 0.02630 -0.00476 0.00316
K2 -0.00015 0.00011 0.00010
K3 -0.00014 -0.00015 0.00010
K4 -0.00142 0.00033 0.00175
Rb1 0.00156 -0.00241 0.00146
Rb2 -0.00016 -0.00185 -0.00128
Rb3 -0.00415 0.00125 -0.00109
Rb4 -0.00032 -0.00053 0.00023
Ta1 -0.00133 0.00349 0.00328
Ta2 0.00393 0.01400 -0.00364
Ta3 0.00398 0.00145 0.00645
Ta4 -0.02308 0.00666 -0.00006
Ta5 0.00560 -0.00705 -0.00046
Ta6 -0.00769 -0.00138 -0.00908
Ta7 -0.00076 0.00203 -0.00107
Ta8 0.00530 -0.00010 -0.00160
Ta9 -0.00309 -0.00137 0.00023
Ta10 0.00086 -0.00317 0.00177
Ta11 -0.01009 -0.00839 0.00471
Ta12 0.00457 -0.00106 0.00438
Au1 0.00029 0.00074 -0.00115
Au2 -0.00006 -0.00005 -0.00010
Au3 0.00054 0.00168 0.00078
Au4 -0.00017 -0.00091 -0.00051

K1 moved by 0.00710 0.01321 0.00000; energy -211735.161213
O1 -0.00043 0.00287 -0.00092
O2 0.00056 0.00600 -0.00120
O3 -0.00195 -0.00022 -0.00378
O4 -0.00312 -0.00398 0.00133
O5 -0.00027 0.00334 0.00067
O6 -0.00058 0.00561 0.00044
O7 -0.00268 -0.00327 0.00080
O8 -0.00059 -0.00013 -0.00121
O9 0.00093 0.00252 0.00246
O10 0.00440 0.00457 -0.00237
O11 -0.00705 0.00339 0.00194
O12 0.00134 -0.00335 0.00132
O13 -0.00037 0.00247 -0.00058
O14 0.00001 -0.00139 -0.00058
O15 0.00312 0.00388 0.00171
O16 0.00349 0.00182 -0.00468
O17 -0.00147 0.00262 0.00190
O18 0.00071 -0.00039 0.00159
O19 0.00111 -0.00057 -0.00008
O20 0.00410 -0.00404 -0.00031
O21 -0.00011 -0.00027 0.00078
O22 0.00002 0.00276 -0.00211
O23 0.00069 0.00146 0.00147
O24 -0.00022 0.00004 0.00145
O25 -0.00120 -0.00189 -0.00012
O26 -0.00037 -0.00071 -0.00056
O27 -0.00262 0.00068 -0.00354
O28 -0.00021 0.00027 -0.00011
O29 -0.00002 -0.00083 0.00090
O30 -0.00210 0.00058 -0.00030
O31 0.00130 -0.00027 -0.00102
O32 -0.00358 0.00028 -0.00252
O33 -0.00018 -0.00203 0.00464
O34 -0.00034 -0.00148 0.00067
O35 -0.00063 0.00075 0.00144
O36 0.00240 0.00154 -0.00087
K1 -0.00524 -0.04678 0.00136
K2 0.00033 0.00026 -0.00002
K3 0.00007 0.00022 -0.00009
K4 0.00028 -0.00066 -0.00017
Rb1 0.00316 0.00880 -0.00390
Rb2 0.00172 0.00145 0.00051
Rb3 -0.00156 -0.00210 -0.00062
Rb4 -0.00092 -0.00086 0.00023
Ta1 -0.00356 0.01074 0.00669
Ta2 -0.01455 0.00944 -0.00820
Ta3 -0.00380 -0.00652 -0.00106
Ta4 0.00821 -0.00875 -0.00386
Ta5 0.00502 0.01086 0.00868
Ta6 0.00665 -0.00175 0.00446
Ta7 -0.00145 0.00261 -0.00089
Ta8 -0.00020 -0.00302 -0.00134
Ta9 -0.00001 -0.00192 0.00171
Ta10 0.00177 -0.00110 0.00218
Ta11 0.00988 0.00472 -0.00117
Ta12 0.00011 0.00244 -0.00417
Au1 0.00007 -0.00036 0.00075
Au2 -0.00026 -0.00042 -0.00006
Au3 0.00066 0.00156 0.00082
Au4 -0.00049 -0.00149 -0.00047

K1 moved by -0.00710 -0.01321 0.00000; energy -211735.161143
O1 -0.00421 -0.00313 -0.00174
O2 -0.00059 -0.00573 -0.00005
O3 0.00077 0.00052 0.00043
O4 0.00376 0.00511 -0.00234
O5 -0.00187 -0.00177 -0.00251
O6 -0.00211 -0.00138 -0.00008
O7 0.00156 0.00251 0.00017
O8 0.00043 -0.00015 0.00020
O9 -0.00031 -0.00103 -0.00039
O10 -0.00416 -0.00425 0.00146
O11 0.00689 -0.00522 0.00000
O12 0.00063 -0.00117 -0.00117
O13 -0.00014 0.00171 0.00007
O14 -0.00058 0.00420 0.00073
O15 -0.00290 -0.00652 -0.00193
O16 -0.00218 -0.00064 0.00407
O17 0.00329 0.00000 -0.00048
O18 -0.00088 0.00072 0.00019
O19 0.00110 -0.00119 0.00010
O20 -0.00328 0.00298 -0.00167
O21 -0.00132 -0.00058 -0.00027
O22 -0.00229 -0.00159 0.00141
O23 -0.00086 0.00068 -0.00153
O24 0.00489 0.00027 0.00181
O25 -0.00383 0.00061 -0.00134
O26 0.00000 -0.00076 -0.00039
O27 0.00071 0.00084 0.00036
O28 -0.00046 0.00017 0.00029
O29 -0.00017 -0.00085 0.00070
O30 0.00375 -0.00213 0.00123
O31 -0.00208 0.00055 0.00176
O32 -0.00042 0.00241 0.00060
O33 0.00247 0.00256 -0.00215
O34 0.00196 0.00191 -0.00133
O35 -0.00038 -0.00063 -0.00013
O36 0.00207 0.00027 -0.00148
K1 0.00642 0.05197 -0.00104
K2 0.00005 0.00008 0.00018
K3 -0.00023 -0.00037 0.00025
K4 -0.00036 0.00092 0.00051
Rb1 -0.00211 -0.00711 0.00418
Rb2 -0.00111 -0.00233 -0.00156
Rb3 0.00071 -0.00109 0.00002
Rb4 0.00064 -0.00228 -0.00019
Ta1 0.00406 -0.01051 -0.00400
Ta2 0.01643 -0.01193 0.01370
Ta3 0.00273 0.00715 -0.00239
Ta4 -0.00933 0.01119 -0.00241
Ta5 -0.00369 -0.01457 -0.00642
Ta6 -0.00621 0.00053 -0.00924
Ta7 0.00141 -0.00049 -0.00086
Ta8 0.00497 0.00195 0.00233
Ta9 -0.00254 -0.00095 -0.00056
Ta10 -0.00141 -0.00284 -0.00005
Ta11 -0.01237 -0.00907 0.00561
Ta12 0.00164 -0.00264 0.00721
Au1 0.00062 0.00231 -0.00005
Au2 -0.00006 -0.00017 -0.00021
Au3 0.00054 0.00172 0.00091
Au4 -0.00006 -0.00076 -0.00054

K1 moved by 0.00002 0.00354 0.01458; energy -211735.161306
O1 -0.00178 0.00075 0.00237
O2 -0.00094 0.00486 0.00168
O3 -0.00222 -0.00025 -0.00454
O4 -0.00208 -0.00260 0.00135
O5 -0.00110 0.00334 0.00092
O6 -0.00265 0.00146 0.00126
O7 -0.00199 -0.00076 0.00285
O8 -0.00100 -0.00142 -0.00289
O9 0.00495 0.00021 0.00114
O10 -0.00099 -0.00008 0.00279
O11 -0.00125 0.00033 0.00357
O12 0.00059 -0.00104 0.00003
O13 0.00079 0.00244 -0.00363
O14 0.00013 0.00004 0.00017
O15 0.00319 0.00063 0.00600
O16 0.00055 -0.00363 -0.00347
O17 0.00023 0.00183 0.00180
O18 -0.00053 0.00093 -0.00010
O19 0.00237 -0.00265 -0.00296
O20 0.00176 -0.00125 0.00007
O21 -0.00307 -0.00012 -0.00366
O22 -0.00310 0.00012 -0.00186
O23 -0.00090 0.00217 -0.00099
O24 0.00165 -0.00045 0.00344
O25 -0.00222 -0.00078 -0.00080
O26 -0.00010 -0.00168 -0.00176
O27 -0.00257 0.00070 -0.00415
O28 0.00010 0.00083 -0.00086
O29 0.00165 -0.00094 -0.00241
O30 0.00172 -0.00057 0.00220
O31 0.00097 -0.00059 -0.00121
O32 -0.00276 0.00073 -0.00156
O33 0.00375 0.00219 0.00298
O34 0.00198 0.00187 -0.00161
O35 -0.00001 -0.00018 -0.00045
O36 0.00187 0.00044 -0.00453
K1 -0.00083 -0.00913 -0.02843
K2 0.00013 -0.00004 0.00064
K3 -0.00016 -0.00015 0.00076
K4 -0.00164 0.00016 0.00115
Rb1 -0.00018 -0.00170 -0.00150
Rb2 0.00119 0.00047 -0.00076
Rb3 -0.00073 -0.00203 -0.00201
Rb4 -0.00055 -0.00090 -0.00015
Ta1 -0.00151 0.00825 0.00564
Ta2 0.00245 -0.00938 -0.00474
Ta3 -0.00909 0.00500 0.01773
Ta4 -0.00357 0.00003 -0.01074
Ta5 0.00446 0.00815 -0.00107
Ta6 0.00596 0.00122 0.00028
Ta7 0.00056 0.00093 0.00273
Ta8 0.00621 -0.00428 0.01100
Ta9 -0.00080 -0.00121 0.00554
Ta10 -0.00074 -0.00100 0.00698
Ta11 0.00054 -0.00029 -0.00653
Ta12 -0.00229 -0.00506 0.00589
Au1 0.00252 0.00229 0.00480
Au2 0.00020 0.00028 0.00048
Au3 0.00086 0.00168 0.00096
Au4 0.00000 -0.00014 0.00015

K1 moved by -0.00002 -0.00354 -0.01458; energy -211735.161284
O1 -0.00250 -0.00078 -0.00488
O2 0.00102 -0.00476 -0.00311
O3 0.00105 0.00054 0.00123
O4 0.00270 0.00372 -0.00235
O5 -0.00101 -0.00183 -0.00248
O6 0.00005 0.00289 -0.00142
O7 0.00087 0.00001 -0.00190
O8 0.00083 0.00113 0.00187
O9 -0.00442 0.00128 0.00085
O10 0.00125 0.00041 -0.00369
O11 0.00108 -0.00224 -0.00163
O12 0.00139 -0.00348 0.00014
O13 -0.00130 0.00174 0.00313
O14 -0.00069 0.00277 -0.00003
O15 -0.00299 -0.00261 -0.00621
O16 0.00082 0.00494 0.00284
O17 0.00158 0.00080 -0.00040
O18 0.00037 -0.00059 0.00190
O19 -0.00018 0.00091 0.00299
O20 -0.00094 0.00018 -0.00204
O21 0.00165 -0.00073 0.00419
O22 0.00090 0.00110 0.00115
O23 0.00074 -0.00006 0.00091
O24 0.00301 0.00077 -0.00021
O25 -0.00279 -0.00051 -0.00064
O26 -0.00029 0.00020 0.00081
O27 0.00064 0.00082 0.00094
O28 -0.00078 -0.00041 0.00104
O29 -0.00185 -0.00075 0.00402
O30 -0.00009 -0.00097 -0.00127
O31 -0.00176 0.00086 0.00197
O32 -0.00124 0.00197 -0.00039
O33 -0.00144 -0.00168 -0.00037
O34 -0.00038 -0.00145 0.00097
O35 -0.00100 0.00032 0.00176
O36 0.00260 0.00136 0.00220
K1 0.00144 0.01349 0.02914
K2 0.00024 0.00039 -0.00047
K3 0.00001 -0.00001 -0.00060
K4 0.00153 0.00009 -0.00080
Rb1 0.00118 0.00321 0.00193
Rb2 -0.00059 -0.00136 -0.00033
Rb3 -0.00012 -0.00116 0.00142
Rb4 0.00028 -0.00224 0.00021
Ta1 0.00203 -0.00801 -0.00304
Ta2 -0.00079 0.00699 0.00998
Ta3 0.00822 -0.00449 -0.02159
Ta4 0.00243 0.00252 0.00458
Ta5 -0.00317 -0.01178 0.00358
Ta6 -0.00551 -0.00250 -0.00493
Ta7 -0.00061 0.00120 -0.00451
Ta8 -0.00150 0.00327 -0.01011
Ta9 -0.00171 -0.00166 -0.00438
Ta10 0.00109 -0.00291 -0.00488
Ta11 -0.00285 -0.00399 0.01093
Ta12 0.00398 0.00482 -0.00293
Au1 -0.00176 -0.00034 -0.00394
Au2 -0.00053 -0.00088 -0.00076
Au3 0.00033 0.00159 0.00077
Au4 -0.00055 -0.00211 -0.00117

K2 moved by 0.01500 -0.00001 0.00000; energy -211735.161404
O1 -0.00214 0.00090 -0.00182
O2 -0.00043 -0.00026 -0.00070
O3 -0.00225 -0.00019 -0.00331
O4 0.00000 0.00049 -0.00049
O5 -0.00077 0.00084 -0.00087
O6 -0.00552 0.00307 -0.00055
O7 -0.00088 0.00028 0.00091
O8 -0.00016 -0.00144 -0.00158
O9 -0.00005 -0.00064 0.00198
O10 -0.00003 -0.00026 -0.00001
O11 0.00066 -0.00244 0.00219
O12 0.00193 -0.00289 0.00085
O13 0.00326 0.00196 -0.00065
O14 0.00183 0.00112 -0.00087
O15 0.00067 -0.00082 0.00069
O16 0.00005 -0.00007 -0.00020
O17 0.00367 -0.00026 0.00177
O18 0.00252 0.00014 0.00022
O19 0.00082 -0.00322 -0.00034
O20 0.00033 -0.00106 -0.00119
O21 -0.00156 0.00025 0.00484
O22 -0.00241 0.00534 -0.00247
O23 -0.00640 0.00207 0.00039
O24 0.00257 0.00040 0.00092
O25 -0.00266 -0.00121 -0.00004
O26 -0.00027 -0.00152 -0.00110
O27 0.00078 0.00105 -0.00066
O28 0.00318 0.00217 -0.00083
O29 -0.00503 -0.00167 0.00182
O30 0.00127 -0.00065 0.00059
O31 -0.00126 0.00067 0.00158
O32 -0.00291 0.00379 -0.00057
O33 0.00118 0.00044 0.00105
O34 0.00071 0.00095 -0.00323
O35 -0.00003 0.00052 0.00022
O36 0.00012 0.00078 -0.00102
K1 0.00064 0.00230 0.00010
K2 -0.01622 -0.00147 0.00216
K3 0.00141 -0.00137 0.00069
K4 -0.00006 -0.00010 0.00026
Rb1 0.00277 0.00013 -0.00130
Rb2 0.00019 -0.00041 -0.00063
Rb3 -0.00027 -0.00133 0.00290
Rb4 0.00031 -0.00003 0.00069
Ta1 0.00213 0.00046 0.00139
Ta2 0.00045 -0.00031 0.00189
Ta3 0.00513 0.00520 -0.00264
Ta4 -0.00366 0.00328 -0.00460
Ta5 0.00091 -0.00469 -0.00042
Ta6 -0.00223 -0.00867 0.00122
Ta7 -0.00336 -0.00072 -0.01286
Ta8 0.02087 -0.00529 -0.00212
Ta9 -0.00536 0.00425 0.00412
Ta10 0.00727 0.00037 0.00651
Ta11 -0.00069 -0.00289 0.00263
Ta12 -0.00254 -0.00149 0.00307
Au1 0.00051 0.00126 0.00029
Au2 0.00052 0.00225 -0.00110
Au3 0.00082 0.00191 0.00085
Au4 -0.00037 -0.00125 -0.00064

K2 moved by -0.01500 0.00001 0.00000; energy -211735.161398
O1 -0.00197 -0.00082 -0.00063
O2 0.00061 -0.00009 -0.00083
O3 0.00108 0.00048 -0.00001
O4 0.00061 0.00062 -0.00051
O5 -0.00137 0.00081 -0.00102
O6 0.00283 0.00120 0.00099
O7 -0.00027 -0.00103 0.00007
O8 -0.00001 0.00117 0.00057
O9 0.00062 0.00215 0.00008
O10 0.00027 0.00060 -0.00090
O11 -0.00089 0.00054 -0.00026
O12 0.00006 -0.00163 -0.00069
O13 -0.00411 0.00192 -0.00002
O14 -0.00238 0.00170 0.00099
O15 -0.00045 -0.00112 -0.00086
O16 0.00134 0.00135 -0.00047
O17 -0.00189 0.00290 -0.00039
O18 -0.00270 0.00018 0.00158
O19 0.00138 0.00148 0.00037
O20 0.00049 -0.00001 -0.00079
O21 0.00026 -0.00110 -0.00430
O22 0.00021 -0.00407 0.00173
O23 0.00622 0.00005 -0.00047
O24 0.00210 -0.00009 0.00233
O25 -0.00235 -0.00009 -0.00142
O26 -0.00010 0.00004 0.00015
O27 -0.00270 0.00045 -0.00254
O28 -0.00385 -0.00173 0.00100
O29 0.00484 0.00000 -0.00018
O30 0.00036 -0.00088 0.00034
O31 0.00047 -0.00039 -0.00083
O32 -0.00112 -0.00110 -0.00139
O33 0.00111 0.00008 0.00151
O34 0.00088 -0.00054 0.00261
O35 -0.00098 -0.00039 0.00110
O36 0.00433 0.00105 -0.00131
K1 -0.00004 0.00235 0.00019
K2 0.01672 0.00224 -0.00165
K3 -0.00157 0.00124 -0.00054
K4 -0.00004 0.00036 0.00009
Rb1 -0.00176 0.00142 0.00172
Rb2 0.00040 -0.00049 -0.00045
Rb3 -0.00063 -0.00184 -0.00350
Rb4 -0.00059 -0.00310 -0.00063
Ta1 -0.00161 -0.00025 0.00124
Ta2 0.00123 -0.00217 0.00350
Ta3 -0.00620 -0.00474 -0.00094
Ta4 0.00265 -0.00074 -0.00167
Ta5 0.00047 0.00106 0.00280
Ta6 0.00262 0.00742 -0.00590
Ta7 0.00321 0.00285 0.01104
Ta8 -0.01591 0.00412 0.00302
Ta9 0.00286 -0.00711 -0.00296
Ta10 -0.00692 -0.00438 -0.00448
Ta11 -0.00166 -0.00143 0.00179
Ta12 0.00427 0.00127 -0.00006
Au1 0.00019 0.00069 0.00043
Au2 -0.00086 -0.00282 0.00082
Au3 0.00038 0.00137 0.00089
Au4 -0.00018 -0.00101 -0.00038

K2 moved by 0.00710 0.01321 0.00000; energy -211735.161270
O1 -0.00059 -0.00126 -0.00031
O2 -0.00010 -0.00029 -0.00089
O3 -0.00196 -0.00012 -0.00334
O4 0.00021 0.00033 -0.00039
O5 -0.00111 0.00086 -0.00035
O6 -0.00347 0.00265 -0.00006
O7 0.00122 -0.00116 -0.00083
O8 -0.00140 -0.00146 -0.00237
O9 -0.00200 -0.00140 0.00156
O10 -0.00140 -0.00162 0.00111
O11 -0.00042 -0.00054 0.00241
O12 0.00104 -0.00172 0.00070
O13 0.00119 0.00370 -0.00078
O14 0.00173 0.00519 0.00604
O15 -0.00084 -0.00159 -0.00130
O16 -0.00217 -0.00344 0.00127
O17 0.00081 0.00517 -0.00335
O18 0.00105 0.00413 -0.00050
O19 -0.00093 -0.00497 -0.00008
O20 0.00002 -0.00056 -0.00129
O21 -0.00072 0.00141 0.00183
O22 0.00217 0.00248 -0.00123
O23 -0.00466 0.00393 0.00105
O24 0.00272 -0.00124 0.00269
O25 -0.00272 -0.00041 -0.00060
O26 -0.00010 -0.00329 -0.00215
O27 -0.00016 -0.00354 -0.00206
O28 0.00285 0.00245 -0.00369
O29 -0.00206 -0.00054 0.00122
O30 0.00203 -0.00185 0.00173
O31 -0.00045 0.00062 0.00074
O32 0.00117 -0.00174 -0.00015
O33 0.00202 0.00022 0.00223
O34 0.00205 0.00259 -0.00203
O35 -0.00009 -0.00012 0.00131
O36 0.00033 0.00041 -0.00167
K1 0.00051 0.00237 -0.00009
K2 -0.00901 -0.03384 0.00070
K3 -0.00073 0.00022 -0.00004
K4 -0.00031 0.00025 0.00023
Rb1 0.00090 -0.00007 -0.00012
Rb2 0.00028 -0.00066 -0.00030
Rb3 -0.00025 -0.00309 0.00144
Rb4 0.00134 0.00041 0.00094
Ta1 0.00138 0.00008 0.00201
Ta2 0.00243 -0.00031 0.00252
Ta3 0.00818 0.00850 -0.00246
Ta4 0.00100 0.00501 -0.01068
Ta5 -0.00388 0.00781 0.00392
Ta6 -0.00879 0.00886 -0.00661
Ta7 -0.00297 -0.00723 -0.00330
Ta8 0.00763 -0.00765 -0.00074
Ta9 0.00273 0.01223 0.01068
Ta10 0.00586 -0.00283 0.00729
Ta11 -0.00283 0.00003 0.00126
Ta12 -0.00268 -0.00154 -0.00159
Au1 0.00066 0.00163 0.00029
Au2 0.00263 0.00487 -0.00241
Au3 0.00089 0.00204 0.00087
Au4 -0.00027 -0.00039 -0.00027

K2 moved by -0.00710 -0.01321 0.00000; energy -211735.161260
O1 -0.00352 0.00133 -0.00214
O2 0.00029 -0.00006 -0.00063
O3 0.00079 0.00042 0.00002
O4 0.00041 0.00079 -0.00061
O5 -0.00103 0.00080 -0.00153
O6 0.00081 0.00157 0.00051
O7 -0.00235 0.00041 0.00180
O8 0.00125 0.00118 0.00137
O9 0.00260 0.00291 0.00049
O10 0.00164 0.00197 -0.00203
O11 0.00020 -0.00138 -0.00047
O12 0.00094 -0.00280 -0.00056
O13 -0.00219 0.00007 0.00006
O14 -0.00240 -0.00206 -0.00548
O15 0.00106 -0.00035 0.00111
O16 0.00356 0.00468 -0.00194
O17 0.00110 -0.00276 0.00505
O18 -0.00120 -0.00372 0.00209
O19 0.00314 0.00321 0.00012
O20 0.00079 -0.00050 -0.00069
O21 -0.00066 -0.00225 -0.00133
O22 -0.00441 -0.00132 0.00053
O23 0.00451 -0.00177 -0.00111
O24 0.00194 0.00155 0.00056
O25 -0.00229 -0.00087 -0.00087
O26 -0.00029 0.00182 0.00121
O27 -0.00181 0.00512 -0.00114
O28 -0.00357 -0.00211 0.00386
O29 0.00187 -0.00116 0.00039
O30 -0.00041 0.00032 -0.00080
O31 -0.00033 -0.00035 0.00000
O32 -0.00519 0.00444 -0.00180
O33 0.00026 0.00030 0.00032
O34 -0.00045 -0.00218 0.00136
O35 -0.00092 0.00026 0.00001
O36 0.00414 0.00139 -0.00066
K1 0.00008 0.00228 0.00038
K2 0.00988 0.03450 -0.00063
K3 0.00059 -0.00039 0.00020
K4 0.00021 0.00001 0.00011
Rb1 0.00013 0.00162 0.00051
Rb2 0.00031 -0.00024 -0.00078
Rb3 -0.00064 -0.00010 -0.00206
Rb4 -0.00159 -0.00354 -0.00087
Ta1 -0.00086 0.00012 0.00064
Ta2 -0.00075 -0.00219 0.00288
Ta3 -0.00934 -0.00797 -0.00112
Ta4 -0.00201 -0.00248 0.00448
Ta5 0.00519 -0.01136 -0.00149
Ta6 0.00936 -0.01010 0.00196
Ta7 0.00288 0.00939 0.00167
Ta8 -0.00298 0.00658 0.00166
Ta9 -0.00529 -0.01524 -0.00974
Ta10 -0.00552 -0.00108 -0.00522
Ta11 0.00048 -0.00436 0.00317
Ta12 0.00439 0.00128 0.00461
Au1 0.00004 0.00032 0.00042
Au2 -0.00288 -0.00531 0.00203
Au3 0.00031 0.00122 0.00086
Au4 -0.00028 -0.00187 -0.00075

K2 moved by 0.00002 0.00354 0.01458; energy -211735.161150
O1 -0.00133 -0.00044 -0.00169
O2 0.00014 -0.00117 -0.00263
O3 -0.00201 0.00000 -0.00390
O4 0.00160 0.00211 -0.00212
O5 -0.00007 0.00084 -0.00311
O6 -0.00072 0.00213 0.00186
O7 0.00156 -0.00135 -0.00225
O8 -0.00098 -0.00079 -0.00126
O9 0.00265 0.00167 0.00369
O10 0.00201 0.00238 -0.00251
O11 0.00077 0.00132 -0.00161
O12 0.00122 -0.00135 -0.00316
O13 -0.00103 0.00227 0.00328
O14 0.00076 0.00565 0.01167
O15 -0.00242 -0.00193 -0.00396
O16 -0.00248 -0.00335 0.00257
O17 0.00168 -0.00038 0.00792
O18 -0.00115 0.00024 0.00480
O19 -0.00034 -0.00108 0.00193
O20 -0.00032 -0.00078 -0.00290
O21 0.00472 -0.00101 0.00283
O22 -0.00270 -0.00112 0.00278
O23 -0.00290 0.00321 0.00365
O24 0.00193 0.00129 0.00089
O25 -0.00191 -0.00006 -0.00334
O26 0.00006 -0.00213 -0.00107
O27 0.00210 -0.00106 0.00381
O28 -0.00049 -0.00425 -0.00257
O29 -0.00141 -0.00065 0.00270
O30 -0.00004 0.00017 -0.00125
O31 0.00224 -0.00079 -0.00313
O32 0.00024 0.00026 0.00080
O33 -0.00141 0.00070 -0.00310
O34 -0.00165 0.00028 -0.00310
O35 -0.00098 0.00093 0.00026
O36 0.00153 0.00051 0.00048
K1 0.00030 0.00224 0.00066
K2 0.00147 -0.00931 -0.04930
K3 -0.00004 -0.00029 -0.00099
K4 -0.00009 0.00040 0.00119
Rb1 -0.00153 0.00091 0.00071
Rb2 0.00026 -0.00021 0.00126
Rb3 0.00368 -0.00120 0.00535
Rb4 0.00091 -0.00042 -0.00017
Ta1 -0.00092 -0.00068 0.00672
Ta2 0.00061 -0.00229 0.00931
Ta3 0.00211 0.00332 -0.00990
Ta4 -0.00366 -0.00623 0.00219
Ta5 -0.00335 0.01166 0.00483
Ta6 0.00110 -0.00439 -0.00995
Ta7 -0.01173 0.00223 0.01953
Ta8 0.00066 -0.00095 -0.00971
Ta9 0.00306 0.01130 -0.00042
Ta10 0.00695 0.00029 0.00274
Ta11 -0.00108 -0.00235 0.00752
Ta12 0.00338 -0.00445 0.01063
Au1 0.00049 0.00134 0.00060
Au2 -0.00165 -0.00361 -0.00046
Au3 0.00060 0.00179 0.00122
Au4 -0.00044 -0.00139 -0.00084

K2 moved by -0.00002 -0.00354 -0.01458; energy -211735.161148
O1 -0.00277 0.00052 -0.00074
O2 0.00003 0.00082 0.00110
O3 0.00082 0.00029 0.00055
O4 -0.00099 -0.00100 0.00112
O5 -0.00207 0.00080 0.00121
O6 -0.00197 0.00210 -0.00142
O7 -0.00268 0.00059 0.00321
O8 0.00082 0.00051 0.00024
O9 -0.00207 -0.00019 -0.00159
O10 -0.00177 -0.00203 0.00160
O11 -0.00098 -0.00317 0.00353
O12 0.00077 -0.00318 0.00332
O13 0.00041 0.00181 -0.00385
O14 -0.00143 -0.00197 -0.01069
O15 0.00263 -0.00002 0.00376
O16 0.00383 0.00456 -0.00321
O17 0.00018 0.00266 -0.00621
O18 0.00108 0.00031 -0.00348
O19 0.00255 -0.00067 -0.00192
O20 0.00113 -0.00029 0.00092
O21 -0.00617 0.00015 -0.00241
O22 0.00048 0.00229 -0.00348
O23 0.00276 -0.00108 -0.00369
O24 0.00274 -0.00098 0.00238
O25 -0.00311 -0.00124 0.00187
O26 -0.00044 0.00065 0.00011
O27 -0.00403 0.00256 -0.00703
O28 -0.00017 0.00467 0.00262
O29 0.00121 -0.00105 -0.00111
O30 0.00167 -0.00170 0.00218
O31 -0.00304 0.00107 0.00389
O32 -0.00423 0.00242 -0.00272
O33 0.00370 -0.00019 0.00565
O34 0.00330 0.00014 0.00246
O35 -0.00003 -0.00082 0.00104
O36 0.00293 0.00130 -0.00282
K1 0.00030 0.00241 -0.00038
K2 -0.00129 0.00907 0.04932
K3 -0.00011 0.00012 0.00116
K4 0.00000 -0.00015 -0.00084
Rb1 0.00252 0.00063 -0.00032
Rb2 0.00033 -0.00069 -0.00233
Rb3 -0.00448 -0.00198 -0.00588
Rb4 -0.00118 -0.00272 0.00021
Ta1 0.00146 0.00090 -0.00407
Ta2 0.00108 -0.00018 -0.00390
Ta3 -0.00313 -0.00272 0.00631
Ta4 0.00263 0.00867 -0.00848
Ta5 0.00464 -0.01507 -0.00244
Ta6 -0.00065 0.00324 0.00517
Ta7 0.01194 -0.00012 -0.02161
Ta8 0.00401 -0.00010 0.01070
Ta9 -0.00566 -0.01428 0.00164
Ta10 -0.00663 -0.00425 -0.00056
Ta11 -0.00128 -0.00197 -0.00311
Ta12 -0.00167 0.00428 -0.00765
Au1 0.00022 0.00061 0.00013
Au2 0.00132 0.00301 0.00021
Au3 0.00059 0.00148 0.00051
Au4 -0.00011 -0.00086 -0.00018

K3 moved by 0.01500 -0.00001 0.00000; energy -211735.161241
O1 -0.00146 -0.00070 -0.00106
O2 0.00015 -0.00036 -0.00086
O3 -0.00039 -0.00007 -0.00180
O4 0.00099 0.00081 -0.00079
O5 -0.00297 0.00061 -0.00001
O6 -0.00086 0.00145 0.00037
O7 0.00011 -0.00055 -0.00032
O8 -0.00152 0.00068 -0.00105
O9 0.00009 0.00099 0.00116
O10 -0.00024 0.00012 -0.00078
O11 -0.00010 -0.00068 0.00095
O12 -0.00080 -0.00121 0.00035
O13 -0.00124 0.00370 0.00009
O14 -0.00134 0.00087 -0.00139
O15 -0.00100 -0.00133 -0.00117
O16 -0.00116 -0.00071 0.00022
O17 0.00127 0.00134 0.00079
O18 -0.00290 0.00121 0.00108
O19 -0.00179 0.00048 0.00057
O20 0.00010 -0.00044 -0.00100
O21 -0.00185 -0.00090 -0.00063
O22 -0.00161 -0.00110 0.00013
O23 -0.00126 -0.00229 0.00041
O24 0.00330 0.00033 0.00245
O25 -0.00393 -0.00165 -0.00162
O26 0.00445 -0.00424 0.00427
O27 0.00366 0.00167 0.00163
O28 0.00048 0.00237 -0.00084
O29 0.00387 0.00325 -0.00033
O30 0.00142 -0.00110 0.00049
O31 -0.00028 -0.00041 0.00030
O32 0.00358 0.00266 0.00547
O33 0.00260 0.00034 0.00380
O34 0.00310 0.00548 0.00030
O35 0.00947 0.00405 -0.00778
O36 0.00112 -0.00064 -0.00192
K1 0.00036 0.00246 0.00002
K2 0.00168 -0.00138 0.00050
K3 -0.03781 -0.00443 -0.00489
K4 -0.00140 0.00057 -0.00027
Rb1 -0.00085 0.00060 0.00011
Rb2 0.00029 -0.00076 -0.00050
Rb3 -0.00015 -0.00155 -0.00039
Rb4 0.00125 -0.00197 -0.00158
Ta1 -0.00036 0.00079 0.00180
Ta2 0.00359 -0.00129 0.00378
Ta3 0.00219 0.00014 -0.00194
Ta4 -0.00077 0.00071 -0.00329
Ta5 0.00365 0.00049 0.00580
Ta6 -0.00646 0.00315 -0.00474
Ta7 0.00193 0.00015 -0.00012
Ta8 0.00299 0.00701 0.00102
Ta9 0.00527 -0.01567 0.00124
Ta10 -0.00389 -0.00261 0.00361
Ta11 -0.00376 -0.00164 0.00097
Ta12 0.00803 -0.00694 -0.00856
Au1 0.00126 0.00107 0.00045
Au2 0.00105 0.00033 0.00017
Au3 0.00506 0.00345 0.00629
Au4 0.00376 0.00331 -0.00095

K3 moved by -0.01500 0.00001 0.00000; energy -211735.161246
O1 -0.00265 0.00078 -0.00137
O2 0.00002 0.00001 -0.00066
O3 -0.00080 0.00037 -0.00154
O4 -0.00037 0.00031 -0.00021
O5 0.00084 0.00104 -0.00187
O6 -0.00182 0.00275 0.00007
O7 -0.00123 -0.00019 0.00129
O8 0.00135 -0.00097 0.00003
O9 0.00049 0.00050 0.00092
O10 0.00048 0.00023 -0.00012
O11 -0.00011 -0.00123 0.00098
O12 0.00279 -0.00330 -0.00019
O13 0.00073 0.00048 -0.00060
O14 0.00079 0.00191 0.00152
O15 0.00122 -0.00062 0.00099
O16 0.00253 0.00195 -0.00088
O17 0.00052 0.00131 0.00065
O18 0.00272 -0.00085 0.00073
O19 0.00401 -0.00228 -0.00056
O20 0.00071 -0.00062 -0.00098
O21 0.00041 0.00006 0.00115
O22 -0.00063 0.00230 -0.00084
O23 0.00108 0.00445 -0.00049
O24 0.00137 -0.00001 0.00081
O25 -0.00108 0.00036 0.00016
O26 -0.00504 0.00306 -0.00549
O27 -0.00564 -0.00006 -0.00485
O28 -0.00115 -0.00192 0.00101
O29 -0.00403 -0.00504 0.00192
O30 0.00021 -0.00043 0.00044
O31 -0.00051 0.00069 0.00046
O32 -0.00753 0.00017 -0.00715
O33 -0.00030 0.00018 -0.00123
O34 -0.00144 -0.00501 -0.00096
O35 -0.00987 -0.00377 0.00843
O36 0.00333 0.00242 -0.00041
K1 0.00023 0.00219 0.00026
K2 -0.00130 0.00171 -0.00032
K3 0.03719 0.00351 0.00613
K4 0.00130 -0.00032 0.00064
Rb1 0.00186 0.00096 0.00025
Rb2 0.00030 -0.00014 -0.00058
Rb3 -0.00071 -0.00163 -0.00020
Rb4 -0.00152 -0.00117 0.00165
Ta1 0.00091 -0.00059 0.00084
Ta2 -0.00190 -0.00120 0.00160
Ta3 -0.00325 0.00045 -0.00159
Ta4 -0.00028 0.00181 -0.00296
Ta5 -0.00238 -0.00399 -0.00340
Ta6 0.00693 -0.00449 -0.00005
Ta7 -0.00199 0.00193 -0.00165
Ta8 0.00180 -0.00808 -0.00007
Ta9 -0.00777 0.01294 -0.00011
Ta10 0.00422 -0.00123 -0.00145
Ta11 0.00141 -0.00269 0.00344
Ta12 -0.00634 0.00668 0.01143
Au1 -0.00055 0.00088 0.00027
Au2 -0.00138 -0.00093 -0.00044
Au3 -0.00396 -0.00018 -0.00472
Au4 -0.00421 -0.00547 -0.00011

K3 moved by 0.00710 0.01321 0.00000; energy -211735.161114
O1 -0.00243 -0.00021 -0.00247
O2 -0.00013 -0.00041 -0.00067
O3 -0.00233 -0.00084 -0.00450
O4 0.00107 0.00150 -0.00133
O5 -0.00171 0.00117 -0.00062
O6 -0.00044 -0.00097 0.00089
O7 0.00009 0.00008 -0.00065
O8 0.00133 -0.00297 -0.00066
O9 0.00080 0.00055 0.00124
O10 0.00023 0.00043 -0.00090
O11 0.00040 -0.00153 0.00097
O12 0.00038 -0.00154 -0.00014
O13 0.00114 -0.00049 0.00028
O14 -0.00098 0.00268 0.00002
O15 -0.00101 -0.00136 -0.00148
O16 -0.00117 -0.00107 0.00014
O17 0.00185 0.00014 -0.00043
O18 -0.00071 0.00099 0.00075
O19 0.00178 -0.00085 -0.00045
O20 -0.00016 -0.00012 -0.00118
O21 -0.00373 -0.00143 -0.00187
O22 -0.00488 -0.00493 0.00094
O23 -0.00248 -0.00174 0.00121
O24 0.00292 0.00033 0.00055
O25 -0.00342 -0.00084 -0.00131
O26 -0.00033 0.00318 -0.00030
O27 0.00213 0.00045 -0.00100
O28 -0.00101 -0.00198 0.00111
O29 0.00581 0.01479 -0.00016
O30 0.00124 -0.00080 0.00045
O31 -0.00090 -0.00068 0.00046
O32 0.00107 0.00659 0.00551
O33 0.00148 0.00086 0.00141
O34 0.00551 0.00176 -0.00431
O35 0.00608 0.00535 -0.00467
O36 0.00067 -0.00267 -0.00122
K1 0.00039 0.00265 -0.00004
K2 -0.00027 0.00037 -0.00013
K3 -0.02130 -0.05033 -0.00266
K4 -0.00029 0.00071 -0.00237
Rb1 -0.00038 0.00052 -0.00219
Rb2 0.00010 -0.00036 -0.00034
Rb3 -0.00010 -0.00139 -0.00050
Rb4 0.00039 -0.00254 -0.00058
Ta1 0.00163 0.00002 0.00309
Ta2 0.00238 -0.00180 0.00386
Ta3 -0.00022 0.00446 -0.00149
Ta4 -0.00206 0.00146 -0.00241
Ta5 0.00529 -0.00217 0.00602
Ta6 0.00127 0.00974 0.00752
Ta7 0.00291 0.00289 0.00024
Ta8 0.01104 0.01356 -0.00264
Ta9 -0.01133 0.00440 -0.00434
Ta10 -0.00362 0.01346 0.00820
Ta11 -0.00231 -0.00287 0.00370
Ta12 0.00054 -0.00925 -0.00005
Au1 0.00101 0.00103 0.00028
Au2 0.00028 -0.00071 -0.00026
Au3 0.00243 0.00031 0.00315
Au4 0.00401 0.00243 -0.00165

K3 moved by -0.00710 -0.01321 0.00000; energy -211735.161110
O1 -0.00168 0.00030 0.00002
O2 0.00031 0.00006 -0.00085
O3 0.00116 0.00115 0.00120
O4 -0.00046 -0.00040 0.00034
O5 -0.00042 0.00048 -0.00126
O6 -0.00226 0.00524 -0.00046
O7 -0.00123 -0.00083 0.00162
O8 -0.00153 0.00272 -0.00035
O9 -0.00023 0.00095 0.00084
O10 0.00001 -0.00008 -0.00001
O11 -0.00061 -0.00037 0.00097
O12 0.00162 -0.00298 0.00030
O13 -0.00169 0.00472 -0.00079
O14 0.00043 0.00011 0.00014
O15 0.00123 -0.00058 0.00129
O16 0.00254 0.00232 -0.00080
O17 -0.00004 0.00251 0.00186
O18 0.00056 -0.00066 0.00103
O19 0.00040 -0.00089 0.00048
O20 0.00098 -0.00095 -0.00080
O21 0.00235 0.00059 0.00243
O22 0.00267 0.00616 -0.00168
O23 0.00235 0.00389 -0.00131
O24 0.00175 0.00000 0.00271
O25 -0.00160 -0.00046 -0.00015
O26 -0.00010 -0.00461 -0.00063
O27 -0.00410 0.00131 -0.00211
O28 0.00036 0.00244 -0.00094
O29 -0.00646 -0.01820 0.00171
O30 0.00038 -0.00073 0.00047
O31 0.00011 0.00096 0.00030
O32 -0.00493 -0.00373 -0.00700
O33 0.00080 -0.00035 0.00114
O34 -0.00397 -0.00139 0.00371
O35 -0.00677 -0.00526 0.00567
O36 0.00378 0.00446 -0.00111
K1 0.00021 0.00200 0.00033
K2 0.00063 -0.00001 0.00030
K3 0.02125 0.05170 0.00261
K4 0.00019 -0.00047 0.00272
Rb1 0.00140 0.00105 0.00259
Rb2 0.00050 -0.00054 -0.00074
Rb3 -0.00078 -0.00178 -0.00009
Rb4 -0.00065 -0.00059 0.00063
Ta1 -0.00112 0.00020 -0.00048
Ta2 -0.00070 -0.00069 0.00154
Ta3 -0.00080 -0.00396 -0.00206
Ta4 0.00101 0.00104 -0.00384
Ta5 -0.00400 -0.00137 -0.00363
Ta6 -0.00085 -0.01100 -0.01213
Ta7 -0.00300 -0.00076 -0.00203
Ta8 -0.00640 -0.01482 0.00363
Ta9 0.00879 -0.00740 0.00547
Ta10 0.00407 -0.01758 -0.00619
Ta11 -0.00003 -0.00145 0.00072
Ta12 0.00110 0.00912 0.00310
Au1 -0.00030 0.00092 0.00044
Au2 -0.00060 0.00013 -0.00001
Au3 -0.00122 0.00301 -0.00142
Au4 -0.00442 -0.00462 0.00057

K3 moved by 0.00002 0.00354 0.01458; energy -211735.161131
O1 -0.00227 -0.00065 -0.00373
O2 0.00056 -0.00067 -0.00232
O3 -0.00176 -0.00037 -0.00320
O4 0.00122 0.00152 -0.00224
O5 -0.00027 0.00034 -0.00252
O6 -0.00121 0.00239 0.00157
O7 0.00045 -0.00146 -0.00298
O8 0.00076 -0.00050 0.00040
O9 0.00066 0.00048 0.00117
O10 0.00100 0.00104 -0.00213
O11 -0.00020 -0.00076 0.00012
O12 0.00191 -0.00285 -0.00094
O13 -0.00023 0.00137 0.00194
O14 -0.00187 0.00184 -0.00071
O15 -0.00238 -0.00196 -0.00384
O16 -0.00205 -0.00167 0.00111
O17 0.00256 -0.00017 -0.00082
O18 0.00111 -0.00057 0.00135
O19 0.00160 -0.00055 0.00176
O20 0.00019 -0.00068 -0.00227
O21 -0.00009 -0.00096 0.00232
O22 -0.00341 -0.00277 0.00119
O23 0.00066 0.00373 0.00159
O24 0.00229 -0.00098 -0.00188
O25 -0.00365 -0.00167 -0.00208
O26 0.00220 -0.00147 0.00837
O27 0.00386 -0.00106 0.00662
O28 -0.00047 -0.00044 0.00125
O29 -0.00065 0.00393 0.00435
O30 0.00039 -0.00140 -0.00151
O31 0.00001 0.00034 -0.00016
O32 0.00314 0.00668 0.01203
O33 -0.00085 -0.00020 -0.00399
O34 0.00186 -0.00525 -0.00143
O35 -0.00734 -0.00166 0.00870
O36 0.00198 0.00068 0.00075
K1 0.00030 0.00222 0.00084
K2 0.00047 -0.00003 -0.00100
K3 -0.00690 -0.01386 -0.05097
K4 -0.00038 -0.00232 0.00332
Rb1 0.00032 -0.00171 0.00359
Rb2 0.00032 -0.00036 0.00057
Rb3 -0.00028 -0.00162 0.00032
Rb4 -0.00172 -0.00132 0.00096
Ta1 0.00005 0.00039 0.00499
Ta2 0.00171 -0.00101 0.00809
Ta3 0.00054 0.00192 -0.00548
Ta4 -0.00200 0.00094 -0.00015
Ta5 0.00904 0.00029 0.01021
Ta6 -0.00114 0.01552 0.00531
Ta7 -0.00028 0.00261 -0.00227
Ta8 0.00578 0.00038 -0.00670
Ta9 -0.00406 -0.00321 -0.01220
Ta10 0.00253 0.00638 -0.00140
Ta11 -0.00038 -0.00074 0.01091
Ta12 -0.00782 0.00319 0.01028
Au1 0.00057 0.00073 0.00037
Au2 -0.00035 -0.00103 -0.00070
Au3 0.00538 0.00235 0.00519
Au4 -0.00139 -0.00332 -0.00195

K3 moved by -0.00002 -0.00354 -0.01458; energy -211735.161134
O1 -0.00184 0.00072 0.00129
O2 -0.00038 0.00032 0.00078
O3 0.00057 0.00067 -0.00016
O4 -0.00059 -0.00039 0.00122
O5 -0.00186 0.00130 0.00062
O6 -0.00147 0.00183 -0.00111
O7 -0.00158 0.00070 0.00392
O8 -0.00092 0.00021 -0.00142
O9 -0.00006 0.00101 0.00093
O10 -0.00075 -0.00069 0.00121
O11 -0.00001 -0.00115 0.00182
O12 0.00008 -0.00166 0.00108
O13 -0.00028 0.00280 -0.00244
O14 0.00130 0.00096 0.00085
O15 0.00257 0.00001 0.00363
O16 0.00339 0.00288 -0.00174
O17 -0.00074 0.00279 0.00225
O18 -0.00128 0.00090 0.00042
O19 0.00060 -0.00119 -0.00172
O20 0.00062 -0.00038 0.00028
O21 -0.00136 0.00011 -0.00181
O22 0.00114 0.00393 -0.00188
O23 -0.00083 -0.00160 -0.00162
O24 0.00239 0.00128 0.00510
O25 -0.00136 0.00038 0.00061
O26 -0.00278 0.00021 -0.00942
O27 -0.00575 0.00269 -0.00967
O28 -0.00020 0.00088 -0.00107
O29 0.00046 -0.00569 -0.00272
O30 0.00124 -0.00014 0.00244
O31 -0.00079 -0.00007 0.00089
O32 -0.00652 -0.00337 -0.01288
O33 0.00310 0.00072 0.00653
O34 -0.00026 0.00574 0.00075
O35 0.00681 0.00186 -0.00770
O36 0.00249 0.00112 -0.00307
K1 0.00030 0.00243 -0.00055
K2 -0.00011 0.00039 0.00115
K3 0.00583 0.01253 0.05026
K4 0.00029 0.00261 -0.00298
Rb1 0.00069 0.00321 -0.00316
Rb2 0.00027 -0.00054 -0.00164
Rb3 -0.00058 -0.00155 -0.00092
Rb4 0.00143 -0.00182 -0.00092
Ta1 0.00047 -0.00020 -0.00232
Ta2 -0.00002 -0.00148 -0.00266
Ta3 -0.00159 -0.00135 0.00187
Ta4 0.00091 0.00158 -0.00610
Ta5 -0.00762 -0.00377 -0.00774
Ta6 0.00163 -0.01649 -0.00996
Ta7 0.00022 -0.00049 0.00053
Ta8 -0.00098 -0.00136 0.00759
Ta9 0.00155 0.00024 0.01330
Ta10 -0.00221 -0.01032 0.00362
Ta11 -0.00197 -0.00357 -0.00646
Ta12 0.00965 -0.00340 -0.00728
Au1 0.00013 0.00123 0.00035
Au2 0.00002 0.00044 0.00043
Au3 -0.00434 0.00093 -0.00355
Au4 0.00082 0.00104 0.00095

K4 moved by 0.01500 -0.00001 0.00000; energy -211735.161245
O1 -0.00106 0.00026 -0.00036
O2 -0.00134 -0.00412 -0.00015
O3 -0.00176 -0.00033 -0.00261
O4 -0.00031 -0.00122 0.00006
O5 -0.00405 0.00233 -0.00043
O6 -0.00167 0.00223 0.00015
O7 -0.00021 -0.00029 0.00045
O8 -0.00279 0.00084 -0.00041
O9 -0.00081 0.00038 -0.00007
O10 -0.00170 -0.00116 0.00012
O11 -0.00110 -0.00136 -0.00030
O12 -0.00001 -0.00066 0.00043
O13 -0.00202 0.00311 -0.00003
O14 -0.00028 0.00166 0.00004
O15 -0.00005 -0.00075 0.00007
O16 0.00034 0.00057 -0.00068
O17 0.00156 0.00115 -0.00004
O18 -0.00144 0.00100 0.00032
O19 -0.00082 -0.00112 0.00092
O20 0.00097 -0.00122 -0.00081
O21 -0.00054 -0.00063 0.00011
O22 -0.00043 0.00084 -0.00068
O23 0.00000 0.00089 -0.00017
O24 0.00294 -0.00060 0.00173
O25 -0.00363 -0.00221 -0.00148
O26 0.00881 0.00295 -0.00774
O27 0.00049 0.00082 0.00090
O28 0.00184 0.00528 0.00069
O29 0.00002 -0.00138 0.00069
O30 0.00635 0.00040 0.00651
O31 0.00355 0.00423 -0.00064
O32 -0.00141 0.00103 -0.00094
O33 0.00581 0.00125 0.00468
O34 0.00164 0.00235 -0.00125
O35 0.00494 -0.00432 0.00648
O36 0.00084 -0.00007 -0.00210
K1 0.00167 0.00195 -0.00141
K2 0.00017 -0.00012 0.00011
K3 -0.00142 0.00038 -0.00038
K4 -0.03712 -0.00246 -0.00793
Rb1 0.00081 0.00080 0.00011
Rb2 0.00182 -0.00213 -0.00008
Rb3 -0.00188 -0.00179 -0.00034
Rb4 -0.00007 -0.00142 -0.00010
Ta1 0.00087 0.00824 0.00198
Ta2 0.00357 -0.00142 0.00244
Ta3 0.00220 0.00023 -0.00064
Ta4 0.00251 0.00338 0.00139
Ta5 0.00040 -0.00232 0.00107
Ta6 -0.00239 -0.00015 -0.00359
Ta7 -0.00389 0.00046 0.00163
Ta8 0.00173 0.00014 0.00104
Ta9 0.00573 -0.00816 -0.00909
Ta10 0.00207 -0.00281 0.00187
Ta11 -0.00773 0.00178 -0.00006
Ta12 0.00722 -0.01469 0.00232
Au1 0.00165 0.00159 0.00072
Au2 0.00069 -0.00020 -0.00004
Au3 0.00453 0.00595 0.00046
Au4 0.00418 0.00066 0.00504

K4 moved by -0.01500 0.00001 0.00000; energy -211735.161245
O1 -0.00305 -0.00019 -0.00210
O2 0.00153 0.00375 -0.00136
O3 0.00059 0.00062 -0.00072
O4 0.00093 0.00234 -0.00106
O5 0.00190 -0.00063 -0.00145
O6 -0.00102 0.00200 0.00029
O7 -0.00091 -0.00047 0.00050
O8 0.00263 -0.00115 -0.00062
O9 0.00138 0.00111 0.00214
O10 0.00193 0.00151 -0.00102
O11 0.00088 -0.00053 0.00226
O12 0.00200 -0.00384 -0.00028
O13 0.00150 0.00107 -0.00048
O14 -0.00028 0.00114 0.00011
O15 0.00027 -0.00120 -0.00026
O16 0.00103 0.00067 0.00002
O17 0.00025 0.00148 0.00145
O18 0.00128 -0.00065 0.00147
O19 0.00302 -0.00064 -0.00090
O20 -0.00016 0.00019 -0.00117
O21 -0.00088 -0.00021 0.00042
O22 -0.00181 0.00036 -0.00003
O23 -0.00017 0.00123 0.00010
O24 0.00173 0.00092 0.00150
O25 -0.00137 0.00095 0.00001
O26 -0.00979 -0.00458 0.00744
O27 -0.00242 0.00070 -0.00411
O28 -0.00257 -0.00487 -0.00051
O29 -0.00022 -0.00031 0.00092
O30 -0.00478 -0.00206 -0.00584
O31 -0.00438 -0.00386 0.00141
O32 -0.00260 0.00166 -0.00100
O33 -0.00346 -0.00082 -0.00210
O34 -0.00004 -0.00194 0.00060
O35 -0.00572 0.00413 -0.00487
O36 0.00363 0.00188 -0.00024
K1 -0.00107 0.00270 0.00168
K2 0.00020 0.00047 0.00006
K3 0.00128 -0.00053 0.00052
K4 0.03747 0.00348 0.00719
Rb1 0.00020 0.00075 0.00028
Rb2 -0.00123 0.00126 -0.00101
Rb3 0.00102 -0.00139 -0.00022
Rb4 -0.00020 -0.00172 0.00015
Ta1 -0.00040 -0.00801 0.00068
Ta2 -0.00187 -0.00112 0.00294
Ta3 -0.00325 0.00032 -0.00291
Ta4 -0.00350 -0.00090 -0.00765
Ta5 0.00092 -0.00121 0.00133
Ta6 0.00286 -0.00109 -0.00112
Ta7 0.00387 0.00157 -0.00344
Ta8 0.00299 -0.00119 -0.00008
Ta9 -0.00826 0.00533 0.01036
Ta10 -0.00170 -0.00108 0.00025
Ta11 0.00538 -0.00602 0.00455
Ta12 -0.00557 0.01434 0.00071
Au1 -0.00094 0.00037 0.00000
Au2 -0.00102 -0.00040 -0.00023
Au3 -0.00343 -0.00277 0.00132
Au4 -0.00463 -0.00291 -0.00591

K4 moved by 0.00710 0.01321 0.00000; energy -211735.161116
O1 -0.00149 0.00020 -0.00230
O2 -0.00267 -0.00343 0.00066
O3 -0.00369 -0.00088 -0.00395
O4 -0.00352 -0.00508 0.00093
O5 -0.00038 0.00084 -0.00143
O6 -0.00192 0.00255 0.00002
O7 0.00039 -0.00160 -0.00068
O8 -0.00077 0.00068 -0.00064
O9 -0.00087 0.00033 -0.00039
O10 -0.00172 -0.00154 0.00005
O11 -0.00087 0.00031 0.00089
O12 0.00243 -0.00481 0.00065
O13 -0.00084 0.00280 -0.00049
O14 0.00019 0.00086 0.00008
O15 0.00065 -0.00122 0.00014
O16 0.00080 0.00089 -0.00078
O17 0.00156 0.00182 -0.00038
O18 0.00139 -0.00260 0.00074
O19 0.00044 -0.00056 0.00035
O20 0.00140 -0.00385 -0.00024
O21 -0.00245 -0.00135 -0.00257
O22 -0.00033 0.00156 -0.00123
O23 -0.00031 0.00086 0.00007
O24 0.00196 -0.00012 0.00036
O25 -0.00405 -0.00423 -0.00079
O26 0.00571 0.00434 -0.00505
O27 -0.00062 0.00134 -0.00141
O28 0.00424 0.00181 -0.00379
O29 -0.00061 -0.00165 0.00087
O30 0.00379 0.00433 0.00636
O31 0.00622 0.01762 -0.00013
O32 -0.00158 0.00133 -0.00098
O33 0.00440 -0.00061 0.00166
O34 0.00010 -0.00201 0.00073
O35 -0.00089 0.00411 0.00062
O36 0.00133 0.00074 -0.00177
K1 0.00077 0.00145 -0.00038
K2 -0.00002 0.00026 0.00029
K3 -0.00032 0.00053 -0.00246
K4 -0.02041 -0.05132 -0.00303
Rb1 0.00086 0.00096 -0.00003
Rb2 -0.00017 -0.00032 -0.00078
Rb3 -0.00140 -0.00193 -0.00285
Rb4 -0.00005 -0.00121 -0.00017
Ta1 0.00908 0.01494 -0.00179
Ta2 0.00105 0.00311 0.00295
Ta3 0.00103 -0.00030 -0.00060
Ta4 0.00414 0.00091 0.00176
Ta5 -0.00085 -0.00157 0.00192
Ta6 -0.00092 -0.00136 -0.00086
Ta7 -0.00397 0.01621 0.00631
Ta8 0.00371 -0.00074 0.00225
Ta9 -0.00145 -0.01036 -0.00112
Ta10 0.00317 -0.00016 0.00224
Ta11 0.00004 0.00850 0.01207
Ta12 -0.00926 0.00575 -0.00360
Au1 0.00084 0.00055 0.00027
Au2 0.00044 -0.00025 -0.00020
Au3 0.00467 0.00507 -0.00020
Au4 0.00156 -0.00251 0.00183

K4 moved by -0.00710 -0.01321 0.00000; energy -211735.161120
O1 -0.00262 -0.00013 -0.00016
O2 0.00280 0.00305 -0.00214
O3 0.00247 0.00117 0.00058
O4 0.00411 0.00616 -0.00190
O5 -0.00173 0.00079 -0.00047
O6 -0.00077 0.00168 0.00042
O7 -0.00151 0.00084 0.00164
O8 0.00059 -0.00096 -0.00037
O9 0.00144 0.00116 0.00247
O10 0.00196 0.00188 -0.00095
O11 0.00065 -0.00221 0.00105
O12 -0.00040 0.00026 -0.00050
O13 0.00032 0.00140 -0.00002
O14 -0.00074 0.00194 0.00007
O15 -0.00042 -0.00073 -0.00033
O16 0.00056 0.00035 0.00013
O17 0.00025 0.00082 0.00180
O18 -0.00152 0.00291 0.00104
O19 0.00175 -0.00119 -0.00032
O20 -0.00057 0.00275 -0.00172
O21 0.00101 0.00049 0.00305
O22 -0.00190 -0.00035 0.00051
O23 0.00014 0.00126 -0.00014
O24 0.00271 0.00043 0.00288
O25 -0.00094 0.00296 -0.00068
O26 -0.00639 -0.00578 0.00439
O27 -0.00130 0.00019 -0.00178
O28 -0.00484 -0.00132 0.00392
O29 0.00040 -0.00004 0.00074
O30 -0.00232 -0.00603 -0.00588
O31 -0.00655 -0.01563 0.00098
O32 -0.00243 0.00137 -0.00096
O33 -0.00207 0.00088 0.00080
O34 0.00148 0.00242 -0.00137
O35 -0.00006 -0.00402 0.00066
O36 0.00315 0.00108 -0.00056
K1 -0.00018 0.00320 0.00067
K2 0.00039 0.00009 -0.00012
K3 0.00018 -0.00066 0.00262
K4 0.02019 0.05005 0.00356
Rb1 0.00015 0.00058 0.00042
Rb2 0.00077 -0.00059 -0.00030
Rb3 0.00052 -0.00127 0.00225
Rb4 -0.00022 -0.00193 0.00022
Ta1 -0.00846 -0.01451 0.00440
Ta2 0.00060 -0.00556 0.00245
Ta3 -0.00208 0.00084 -0.00296
Ta4 -0.00516 0.00160 -0.00800
Ta5 0.00216 -0.00195 0.00048
Ta6 0.00138 0.00010 -0.00386
Ta7 0.00383 -0.01391 -0.00796
Ta8 0.00103 -0.00032 -0.00127
Ta9 -0.00103 0.00741 0.00222
Ta10 -0.00276 -0.00378 -0.00010
Ta11 -0.00234 -0.01282 -0.00776
Ta12 0.01095 -0.00584 0.00662
Au1 -0.00014 0.00140 0.00045
Au2 -0.00077 -0.00034 -0.00007
Au3 -0.00360 -0.00186 0.00201
Au4 -0.00212 0.00022 -0.00285

K4 moved by 0.00002 0.00354 0.01458; energy -211735.161139
O1 -0.00218 -0.00119 -0.00480
O2 0.00108 0.00288 0.00093
O3 0.00003 -0.00033 0.00042
O4 -0.00185 -0.00265 0.00096
O5 -0.00053 0.00111 0.00083
O6 -0.00152 0.00195 -0.00103
O7 0.00111 -0.00190 -0.00110
O8 0.00105 -0.00094 -0.00003
O9 -0.00225 -0.00020 -0.00263
O10 -0.00254 -0.00198 0.00091
O11 -0.00169 -0.00046 0.00026
O12 0.00101 -0.00295 0.00227
O13 0.00066 0.00154 -0.00127
O14 -0.00038 0.00162 -0.00075
O15 0.00048 -0.00120 0.00003
O16 0.00155 0.00152 -0.00198
O17 0.00180 0.00023 -0.00259
O18 0.00070 -0.00023 0.00180
O19 0.00190 -0.00131 -0.00154
O20 0.00054 -0.00016 0.00034
O21 -0.00191 -0.00087 -0.00129
O22 -0.00022 0.00153 -0.00211
O23 0.00048 0.00051 -0.00171
O24 0.00212 -0.00054 -0.00089
O25 -0.00276 -0.00084 0.00115
O26 -0.00726 -0.00246 0.00761
O27 -0.00293 0.00033 -0.00676
O28 0.00068 -0.00503 -0.00103
O29 0.00030 -0.00063 0.00028
O30 0.00536 0.00391 0.01211
O31 -0.00072 0.00558 0.00391
O32 -0.00245 0.00072 -0.00294
O33 0.00604 -0.00177 0.00930
O34 0.00071 -0.00035 0.00084
O35 0.00268 -0.00136 0.01010
O36 0.00110 -0.00011 -0.00254
K1 -0.00126 0.00258 0.00106
K2 0.00021 0.00026 0.00114
K3 -0.00041 -0.00256 0.00324
K4 -0.00774 -0.01218 -0.04997
Rb1 0.00065 0.00076 0.00079
Rb2 0.00060 -0.00074 -0.00171
Rb3 -0.00062 -0.00419 0.00338
Rb4 -0.00014 -0.00170 0.00074
Ta1 0.00368 0.00062 -0.00605
Ta2 0.00187 0.00026 -0.00094
Ta3 0.00035 0.00046 0.00352
Ta4 0.00776 0.00323 0.00569
Ta5 -0.00082 -0.00211 0.00416
Ta6 0.00107 0.00079 0.00631
Ta7 0.00226 0.00914 -0.00314
Ta8 0.00209 -0.00017 0.00421
Ta9 -0.00969 0.00173 0.00919
Ta10 -0.00010 -0.00046 -0.00035
Ta11 -0.00251 0.01374 0.00975
Ta12 -0.00183 -0.00219 -0.01121
Au1 0.00018 0.00028 -0.00023
Au2 0.00005 -0.00052 -0.00012
Au3 -0.00053 -0.00054 -0.00050
Au4 0.00465 -0.00043 0.00398

K4 moved by -0.00002 -0.00354 -0.01458; energy -211735.161128
O1 -0.00193 0.00129 0.00237
O2 -0.00089 -0.00322 -0.00248
O3 -0.00119 0.00064 -0.00375
O4 0.00250 0.00381 -0.00198
O5 -0.00160 0.00053 -0.00273
O6 -0.00117 0.00228 0.00148
O7 -0.00225 0.00117 0.00206
O8 -0.00121 0.00066 -0.00097
O9 0.00285 0.00170 0.00473
O10 0.00281 0.00236 -0.00184
O11 0.00150 -0.00145 0.00169
O12 0.00098 -0.00155 -0.00212
O13 -0.00117 0.00265 0.00078
O14 -0.00018 0.00118 0.00090
O15 -0.00028 -0.00075 -0.00024
O16 -0.00020 -0.00029 0.00134
O17 0.00001 0.00241 0.00403
O18 -0.00087 0.00057 -0.00001
O19 0.00030 -0.00043 0.00158
O20 0.00027 -0.00089 -0.00234
O21 0.00050 0.00001 0.00184
O22 -0.00204 -0.00035 0.00141
O23 -0.00065 0.00162 0.00166
O24 0.00256 0.00086 0.00413
O25 -0.00225 -0.00043 -0.00263
O26 0.00642 0.00092 -0.00825
O27 0.00104 0.00119 0.00358
O28 -0.00134 0.00541 0.00124
O29 -0.00051 -0.00105 0.00135
O30 -0.00437 -0.00605 -0.01225
O31 -0.00007 -0.00520 -0.00318
O32 -0.00157 0.00199 0.00100
O33 -0.00380 0.00219 -0.00689
O34 0.00089 0.00077 -0.00149
O35 -0.00347 0.00125 -0.00867
O36 0.00336 0.00193 0.00022
K1 0.00187 0.00207 -0.00078
K2 0.00016 0.00009 -0.00098
K3 0.00026 0.00237 -0.00306
K4 0.00852 0.01359 0.05116
Rb1 0.00036 0.00079 -0.00039
Rb2 0.00000 -0.00017 0.00064
Rb3 -0.00025 0.00107 -0.00401
Rb4 -0.00013 -0.00144 -0.00069
Ta1 -0.00322 -0.00050 0.00875
Ta2 -0.00019 -0.00277 0.00639
Ta3 -0.00140 0.00009 -0.00711
Ta4 -0.00891 -0.00077 -0.01200
Ta5 0.00218 -0.00143 -0.00176
Ta6 -0.00060 -0.00205 -0.01107
Ta7 -0.00226 -0.00701 0.00128
Ta8 0.00266 -0.00087 -0.00329
Ta9 0.00702 -0.00461 -0.00805
Ta10 0.00046 -0.00348 0.00243
Ta11 0.00014 -0.01836 -0.00541
Ta12 0.00349 0.00207 0.01426
Au1 0.00053 0.00167 0.00095
Au2 -0.00038 -0.00007 -0.00016
Au3 0.00175 0.00384 0.00223
Au4 -0.00504 -0.00184 -0.00490

Rb1 moved by 0.01500 -0.00001 0.00000; energy -211735.161290
O1 -0.00176 -0.00214 -0.00129
O2 0.00207 0.00267 0.00054
O3 0.00059 0.00024 -0.00055
O4 0.00373 0.00424 -0.00127
O5 -0.00112 0.00062 -0.00092
O6 0.00298 0.00101 0.00092
O7 0.00764 0.00593 0.00527
O8 0.00045 -0.00040 -0.00095
O9 0.00267 0.00231 0.00362
O10 0.00167 0.00237 -0.00178
O11 0.00229 0.00192 0.00329
O12 0.00027 -0.00220 -0.00067
O13 0.00049 0.00258 0.00065
O14 -0.00522 -0.00385 0.00034
O15 -0.00239 -0.00207 -0.00248
O16 -0.00224 -0.00292 0.00179
O17 -0.00088 0.00211 0.00149
O18 -0.00066 0.00042 0.00097
O19 0.00129 -0.00078 -0.00056
O20 -0.00202 0.00181 0.00011
O21 -0.00257 -0.00065 -0.00211
O22 -0.00426 -0.00320 0.00124
O23 0.00065 -0.00207 -0.00352
O24 0.00338 0.00233 0.00253
O25 -0.00308 0.00026 -0.00073
O26 -0.00010 -0.00057 -0.00044
O27 -0.00030 0.00091 -0.00086
O28 -0.00092 -0.00008 0.00032
O29 0.00214 -0.00143 -0.00162
O30 -0.00017 -0.00069 -0.00019
O31 -0.00132 0.00019 0.00104
O32 0.00081 -0.00228 0.00063
O33 0.00061 0.00001 0.00006
O34 0.00156 0.00070 -0.00083
O35 -0.00054 -0.00021 0.00053
O36 0.00295 -0.00039 -0.00172
K1 -0.00076 0.00590 -0.00143
K2 0.00246 -0.00061 -0.00183
K3 -0.00142 -0.00037 -0.00003
K4 0.00025 0.00037 0.00027
Rb1 -0.03177 -0.02464 -0.01584
Rb2 0.00065 -0.00027 0.00416
Rb3 0.00375 -0.00083 -0.00060
Rb4 0.00388 -0.00527 0.00058
Ta1 0.00179 -0.00550 -0.00499
Ta2 0.00279 -0.00404 0.00412
Ta3 -0.00405 0.00485 -0.00250
Ta4 0.00276 -0.00866 -0.00401
Ta5 0.01157 0.01905 0.00078
Ta6 0.00004 0.00242 -0.00413
Ta7 0.00231 0.00051 0.00014
Ta8 0.00590 0.01142 0.01256
Ta9 -0.00146 -0.00204 0.00024
Ta10 -0.00272 -0.00085 0.00152
Ta11 -0.00677 0.00044 0.00492
Ta12 0.00137 0.00000 0.00250
Au1 0.00030 0.00106 0.00041
Au2 -0.00002 -0.00031 -0.00012
Au3 0.00050 0.00147 0.00088
Au4 -0.00007 -0.00078 -0.00047

Rb1 moved by -0.01500 0.00001 0.00000; energy -211735.161275
O1 -0.00234 0.00223 -0.00117
O2 -0.00200 -0.00305 -0.00188
O3 -0.00177 0.00006 -0.00278
O4 -0.00312 -0.00311 0.00029
O5 -0.00102 0.00103 -0.00097
O6 -0.00567 0.00325 -0.00049
O7 -0.00867 -0.00636 -0.00413
O8 -0.00061 0.00011 -0.00006
O9 -0.00208 -0.00083 -0.00153
O10 -0.00143 -0.00202 0.00087
O11 -0.00226 -0.00403 -0.00117
O12 0.00172 -0.00232 0.00082
O13 -0.00100 0.00160 -0.00116
O14 0.00473 0.00661 -0.00017
O15 0.00260 0.00011 0.00227
O16 0.00359 0.00413 -0.00242
O17 0.00268 0.00056 -0.00006
O18 0.00049 -0.00008 0.00082
O19 0.00091 -0.00098 0.00059
O20 0.00284 -0.00288 -0.00213
O21 0.00114 -0.00020 0.00263
O22 0.00202 0.00442 -0.00195
O23 -0.00114 0.00413 0.00329
O24 0.00129 -0.00197 0.00071
O25 -0.00194 -0.00155 -0.00074
O26 -0.00028 -0.00091 -0.00051
O27 -0.00163 0.00061 -0.00233
O28 0.00024 0.00052 -0.00015
O29 -0.00237 -0.00027 0.00322
O30 0.00180 -0.00083 0.00112
O31 0.00052 0.00009 -0.00029
O32 -0.00476 0.00502 -0.00255
O33 0.00169 0.00051 0.00250
O34 0.00005 -0.00027 0.00017
O35 -0.00046 0.00034 0.00078
O36 0.00152 0.00220 -0.00062
K1 0.00139 -0.00123 0.00171
K2 -0.00208 0.00095 0.00197
K3 0.00128 0.00020 0.00021
K4 -0.00035 -0.00012 0.00009
Rb1 0.03278 0.02593 0.01594
Rb2 -0.00009 -0.00064 -0.00521
Rb3 -0.00465 -0.00236 0.00002
Rb4 -0.00419 0.00220 -0.00055
Ta1 -0.00122 0.00570 0.00767
Ta2 -0.00109 0.00156 0.00130
Ta3 0.00298 -0.00423 -0.00106
Ta4 -0.00382 0.01112 -0.00223
Ta5 -0.01019 -0.02226 0.00161
Ta6 0.00043 -0.00374 -0.00059
Ta7 -0.00236 0.00161 -0.00191
Ta8 -0.00114 -0.01258 -0.01174
Ta9 -0.00108 -0.00083 0.00091
Ta10 0.00307 -0.00306 0.00060
Ta11 0.00439 -0.00483 -0.00053
Ta12 0.00031 -0.00022 0.00050
Au1 0.00040 0.00089 0.00032
Au2 -0.00030 -0.00028 -0.00016
Au3 0.00070 0.00180 0.00086
Au4 -0.00048 -0.00147 -0.00055

Rb1 moved by 0.00710 0.01321 0.00000; energy -211735.160997
O1 -0.00324 -0.00406 -0.00117
O2 0.00100 0.00481 0.00048
O3 -0.00045 0.00039 -0.00235
O4 0.00430 0.00286 -0.00443
O5 -0.00134 0.00004 -0.00068
O6 0.00546 0.01166 0.00447
O7 0.01097 0.01135 0.01015
O8 0.00049 -0.00066 -0.00108
O9 0.00278 -0.00105 0.00228
O10 0.00040 -0.00073 -0.00009
O11 0.00157 -0.00005 0.00017
O12 0.00037 -0.00218 -0.00068
O13 0.00085 0.00141 -0.00149
O14 -0.00557 0.00036 0.00092
O15 -0.00325 -0.00311 -0.00310
O16 -0.00465 -0.00608 0.00308
O17 0.00251 -0.00096 0.00006
O18 -0.00068 0.00041 0.00068
O19 0.00217 -0.00218 -0.00123
O20 -0.00031 0.00060 -0.00127
O21 -0.00293 -0.00067 -0.00268
O22 -0.00574 -0.00487 0.00171
O23 -0.00168 0.00187 -0.00239
O24 0.00390 -0.00498 0.00173
O25 -0.00281 0.00002 -0.00110
O26 0.00015 -0.00105 -0.00052
O27 0.00077 -0.00034 0.00043
O28 -0.00057 -0.00009 0.00018
O29 0.00133 -0.00087 -0.00249
O30 0.00300 -0.00400 0.00062
O31 -0.00056 0.00017 0.00027
O32 -0.00143 -0.00513 0.00069
O33 -0.00083 -0.00056 -0.00180
O34 0.00171 0.00117 -0.00120
O35 -0.00081 -0.00038 0.00057
O36 0.00205 -0.00048 -0.00288
K1 0.00256 0.01040 -0.00434
K2 0.00068 -0.00073 -0.00055
K3 -0.00088 -0.00040 -0.00217
K4 0.00012 0.00042 0.00016
Rb1 -0.03740 -0.06094 -0.02240
Rb2 0.00068 -0.00215 0.00246
Rb3 0.00221 -0.00173 -0.00057
Rb4 -0.00096 -0.00245 -0.00038
Ta1 -0.00096 -0.00736 0.00069
Ta2 0.00282 -0.00051 0.00439
Ta3 -0.00290 0.01414 0.00306
Ta4 -0.00772 0.00562 -0.00478
Ta5 0.02388 0.02045 -0.00094
Ta6 0.00000 0.01210 -0.00629
Ta7 0.00172 0.00068 0.00084
Ta8 0.01287 0.00755 0.01479
Ta9 -0.00349 -0.00031 0.00014
Ta10 -0.00161 -0.00122 0.00424
Ta11 -0.00405 0.01211 0.01157
Ta12 0.00244 -0.00038 0.00346
Au1 0.00038 0.00111 0.00036
Au2 0.00004 -0.00018 -0.00006
Au3 0.00052 0.00159 0.00093
Au4 0.00008 -0.00046 -0.00046

Rb1 moved by -0.00710 -0.01321 0.00000; energy -211735.160972
O1 -0.00085 0.00412 -0.00129
O2 -0.00093 -0.00515 -0.00183
O3 -0.00072 -0.00009 -0.00096
O4 -0.00362 -0.00168 0.00339
O5 -0.00080 0.00161 -0.00121
O6 -0.00849 -0.00842 -0.00468
O7 -0.01143 -0.01113 -0.00847
O8 -0.00064 0.00037 0.00007
O9 -0.00222 0.00255 -0.00020
O10 -0.00018 0.00107 -0.00082
O11 -0.00168 -0.00196 0.00179
O12 0.00161 -0.00232 0.00083
O13 -0.00136 0.00276 0.00100
O14 0.00499 0.00251 -0.00074
O15 0.00342 0.00116 0.00286
O16 0.00599 0.00730 -0.00370
O17 -0.00067 0.00357 0.00135
O18 0.00051 -0.00007 0.00111
O19 0.00002 0.00043 0.00126
O20 0.00110 -0.00164 -0.00070
O21 0.00150 -0.00018 0.00321
O22 0.00349 0.00605 -0.00240
O23 0.00144 0.00016 0.00225
O24 0.00083 0.00526 0.00151
O25 -0.00222 -0.00130 -0.00036
O26 -0.00053 -0.00043 -0.00043
O27 -0.00267 0.00185 -0.00360
O28 -0.00011 0.00053 0.00000
O29 -0.00154 -0.00085 0.00410
O30 -0.00135 0.00244 0.00031
O31 -0.00024 0.00011 0.00049
O32 -0.00249 0.00793 -0.00263
O33 0.00311 0.00108 0.00435
O34 -0.00009 -0.00073 0.00054
O35 -0.00020 0.00051 0.00075
O36 0.00243 0.00228 0.00054
K1 -0.00200 -0.00589 0.00474
K2 -0.00033 0.00108 0.00072
K3 0.00072 0.00022 0.00233
K4 -0.00021 -0.00016 0.00019
Rb1 0.03778 0.06223 0.02267
Rb2 -0.00012 0.00122 -0.00356
Rb3 -0.00309 -0.00143 -0.00002
Rb4 0.00072 -0.00072 0.00044
Ta1 0.00152 0.00748 0.00188
Ta2 -0.00108 -0.00200 0.00104
Ta3 0.00189 -0.01364 -0.00670
Ta4 0.00661 -0.00298 -0.00142
Ta5 -0.02206 -0.02360 0.00331
Ta6 0.00043 -0.01324 0.00153
Ta7 -0.00176 0.00143 -0.00260
Ta8 -0.00823 -0.00859 -0.01403
Ta9 0.00094 -0.00255 0.00098
Ta10 0.00196 -0.00270 -0.00215
Ta11 0.00164 -0.01630 -0.00698
Ta12 -0.00075 0.00015 -0.00045
Au1 0.00033 0.00084 0.00036
Au2 -0.00036 -0.00041 -0.00021
Au3 0.00067 0.00168 0.00080
Au4 -0.00062 -0.00179 -0.00055

Rb1 moved by 0.00002 0.00354 0.01458; energy -211735.161209
O1 -0.00262 -0.00163 0.00171
O2 -0.00027 -0.00268 0.00143
O3 -0.00347 0.00002 -0.00755
O4 0.00060 -0.00355 -0.00316
O5 -0.00085 0.00047 -0.00181
O6 0.00347 0.00865 0.00417
O7 0.00661 0.00990 0.01060
O8 0.00002 -0.00106 -0.00251
O9 0.00311 -0.00012 0.00432
O10 0.00043 0.00009 -0.00035
O11 0.00066 0.00029 0.00465
O12 0.00070 -0.00265 -0.00148
O13 0.00046 0.00032 -0.00262
O14 -0.00092 0.00309 0.00289
O15 -0.00017 -0.00128 0.00069
O16 -0.00161 -0.00280 0.00170
O17 0.00013 0.00081 0.00296
O18 -0.00027 0.00004 -0.00021
O19 0.00168 -0.00205 -0.00117
O20 0.00253 -0.00197 -0.00126
O21 -0.00361 -0.00071 -0.00380
O22 -0.00452 -0.00315 0.00120
O23 -0.00235 0.00050 0.00021
O24 0.00256 -0.00223 0.00481
O25 -0.00198 -0.00130 -0.00216
O26 -0.00031 -0.00113 -0.00141
O27 -0.00073 0.00117 -0.00110
O28 0.00022 0.00069 -0.00093
O29 0.00034 -0.00481 -0.00617
O30 0.00183 -0.00243 0.00089
O31 0.00172 -0.00036 -0.00234
O32 -0.00098 0.00217 0.00254
O33 -0.00082 -0.00023 -0.00145
O34 0.00195 0.00103 -0.00231
O35 0.00003 -0.00066 -0.00060
O36 0.00213 -0.00074 -0.00284
K1 -0.00017 0.00028 -0.00169
K2 -0.00143 0.00047 0.00057
K3 -0.00018 -0.00271 0.00349
K4 -0.00012 -0.00003 0.00080
Rb1 -0.02088 -0.02902 -0.03670
Rb2 0.00374 -0.00054 0.00568
Rb3 -0.00052 -0.00185 -0.00154
Rb4 -0.00005 -0.00225 -0.00171
Ta1 -0.00655 0.00314 0.01336
Ta2 -0.00013 0.00032 0.00412
Ta3 -0.00325 0.01103 0.00045
Ta4 -0.00174 -0.00045 -0.00833
Ta5 0.00714 0.00223 -0.00929
Ta6 0.00266 0.00119 -0.00861
Ta7 0.00041 0.00180 0.00426
Ta8 0.01514 0.00996 0.01275
Ta9 -0.00223 -0.00085 0.00300
Ta10 -0.00077 0.00201 0.01093
Ta11 0.00074 0.01089 0.00351
Ta12 0.00101 -0.00005 0.00578
Au1 0.00060 0.00126 0.00059
Au2 0.00008 -0.00003 0.00010
Au3 0.00080 0.00212 0.00122
Au4 -0.00002 -0.00060 -0.00026

Rb1 moved by -0.00002 -0.00354 -0.01458; energy -211735.161199
O1 -0.00150 0.00171 -0.00416
O2 0.00021 0.00229 -0.00260
O3 0.00231 0.00028 0.00422
O4 0.00003 0.00458 0.00213
O5 -0.00130 0.00118 -0.00006
O6 -0.00637 -0.00495 -0.00392
O7 -0.00736 -0.01006 -0.00940
O8 -0.00019 0.00079 0.00150
O9 -0.00254 0.00162 -0.00226
O10 -0.00020 0.00024 -0.00055
O11 -0.00079 -0.00228 -0.00268
O12 0.00128 -0.00187 0.00164
O13 -0.00097 0.00390 0.00211
O14 0.00040 -0.00024 -0.00273
O15 0.00040 -0.00067 -0.00086
O16 0.00300 0.00406 -0.00237
O17 0.00168 0.00183 -0.00155
O18 0.00010 0.00030 0.00199
O19 0.00052 0.00030 0.00119
O20 -0.00169 0.00090 -0.00071
O21 0.00219 -0.00013 0.00432
O22 0.00230 0.00438 -0.00193
O23 0.00214 0.00157 -0.00036
O24 0.00213 0.00257 -0.00153
O25 -0.00303 0.00001 0.00070
O26 -0.00007 -0.00035 0.00046
O27 -0.00121 0.00036 -0.00213
O28 -0.00090 -0.00025 0.00111
O29 -0.00052 0.00316 0.00784
O30 -0.00018 0.00089 0.00006
O31 -0.00251 0.00064 0.00310
O32 -0.00302 0.00060 -0.00449
O33 0.00311 0.00074 0.00402
O34 -0.00036 -0.00061 0.00167
O35 -0.00104 0.00078 0.00192
O36 0.00234 0.00257 0.00050
K1 0.00078 0.00441 0.00194
K2 0.00181 -0.00012 -0.00039
K3 0.00004 0.00259 -0.00335
K4 0.00003 0.00028 -0.00045
Rb1 0.02207 0.03074 0.03678
Rb2 -0.00307 -0.00037 -0.00668
Rb3 -0.00034 -0.00132 0.00094
Rb4 -0.00020 -0.00091 0.00177
Ta1 0.00696 -0.00295 -0.01064
Ta2 0.00182 -0.00279 0.00124
Ta3 0.00218 -0.01057 -0.00397
Ta4 0.00065 0.00303 0.00208
Ta5 -0.00589 -0.00587 0.01163
Ta6 -0.00217 -0.00251 0.00391
Ta7 -0.00046 0.00032 -0.00602
Ta8 -0.01067 -0.01117 -0.01188
Ta9 -0.00029 -0.00204 -0.00183
Ta10 0.00115 -0.00599 -0.00886
Ta11 -0.00305 -0.01508 0.00086
Ta12 0.00070 -0.00015 -0.00280
Au1 0.00011 0.00069 0.00013
Au2 -0.00041 -0.00056 -0.00037
Au3 0.00040 0.00115 0.00052
Au4 -0.00053 -0.00165 -0.00075

Rb2 moved by 0.01500 -0.00001 0.00000; energy -211735.161363
O1 -0.00179 0.00022 -0.00182
O2 -0.00534 0.00081 -0.00031
O3 -0.00059 0.00064 0.00163
O4 -0.00087 0.00476 -0.00231
O5 -0.00131 -0.00142 -0.00133
O6 -0.00146 0.00159 -0.00004
O7 0.00164 -0.00324 0.00275
O8 0.00207 0.00082 -0.00347
O9 0.00070 0.00082 0.00161
O10 -0.00063 -0.00071 -0.00022
O11 0.00079 -0.00212 -0.00058
O12 0.00911 0.00284 0.00231
O13 0.00067 0.00148 0.00035
O14 0.00047 0.00008 0.00128
O15 -0.00034 -0.00253 0.00090
O16 0.00050 0.00017 0.00016
O17 0.00079 0.00195 0.00101
O18 -0.00012 -0.00111 -0.00007
O19 0.00144 -0.00084 0.00007
O20 -0.00389 0.00008 -0.00178
O21 -0.00231 -0.00074 -0.00136
O22 -0.00141 0.00054 -0.00036
O23 -0.00066 0.00100 0.00009
O24 0.00230 0.00097 0.00104
O25 -0.00435 -0.00088 -0.00063
O26 0.00032 -0.00021 -0.00098
O27 -0.00094 0.00094 -0.00186
O28 -0.00033 0.00101 -0.00287
O29 -0.00097 -0.00035 0.00195
O30 0.00005 0.00176 0.00104
O31 -0.00538 -0.00074 0.00122
O32 -0.00153 0.00145 -0.00083
O33 0.00293 0.00056 0.00223
O34 0.00413 0.00196 -0.00157
O35 -0.00063 -0.00070 0.00006
O36 0.00207 0.00042 -0.00052
K1 0.00075 0.00368 0.00073
K2 0.00008 0.00022 0.00004
K3 -0.00008 -0.00030 0.00016
K4 0.00148 -0.00123 0.00081
Rb1 0.00089 0.00103 0.00363
Rb2 -0.02181 -0.00737 0.00187
Rb3 0.00183 -0.00232 -0.00192
Rb4 0.00023 -0.00157 -0.00004
Ta1 0.01876 -0.00422 -0.00099
Ta2 0.00646 0.00423 0.00231
Ta3 -0.00086 0.00119 -0.00243
Ta4 -0.00088 -0.00084 -0.00465
Ta5 -0.00241 0.00007 -0.00043
Ta6 0.00061 -0.00127 -0.00196
Ta7 0.00702 0.00401 0.00481
Ta8 0.00425 -0.00025 0.00060
Ta9 -0.00471 -0.00285 0.00220
Ta10 -0.00237 -0.00408 -0.01098
Ta11 -0.00338 -0.01025 0.00567
Ta12 -0.00295 0.00571 0.00496
Au1 0.00149 0.00456 -0.00117
Au2 -0.00001 -0.00004 -0.00021
Au3 0.00050 0.00154 0.00074
Au4 -0.00005 -0.00089 -0.00054

Rb2 moved by -0.01500 0.00001 0.00000; energy -211735.161355
O1 -0.00231 -0.00014 -0.00063
O2 0.00551 -0.00116 -0.00120
O3 -0.00077 -0.00033 -0.00493
O4 0.00142 -0.00369 0.00133
O5 -0.00083 0.00307 -0.00056
O6 -0.00123 0.00265 0.00048
O7 -0.00272 0.00247 -0.00172
O8 -0.00218 -0.00107 0.00243
O9 -0.00013 0.00066 0.00045
O10 0.00085 0.00102 -0.00067
O11 -0.00100 0.00023 0.00259
O12 -0.00672 -0.00690 -0.00193
O13 -0.00118 0.00271 -0.00086
O14 -0.00101 0.00273 -0.00113
O15 0.00057 0.00057 -0.00107
O16 0.00087 0.00107 -0.00081
O17 0.00104 0.00068 0.00040
O18 -0.00004 0.00143 0.00186
O19 0.00077 -0.00092 -0.00005
O20 0.00470 -0.00118 -0.00019
O21 0.00087 -0.00011 0.00186
O22 -0.00083 0.00066 -0.00036
O23 0.00049 0.00113 -0.00015
O24 0.00238 -0.00066 0.00222
O25 -0.00066 -0.00043 -0.00084
O26 -0.00070 -0.00127 0.00002
O27 -0.00098 0.00059 -0.00134
O28 -0.00032 -0.00055 0.00303
O29 0.00077 -0.00134 -0.00034
O30 0.00160 -0.00329 -0.00010
O31 0.00457 0.00100 -0.00050
O32 -0.00248 0.00125 -0.00112
O33 -0.00065 -0.00003 0.00034
O34 -0.00252 -0.00154 0.00090
O35 -0.00039 0.00082 0.00125
O36 0.00240 0.00140 -0.00182
K1 -0.00015 0.00096 -0.00045
K2 0.00029 0.00013 0.00013
K3 -0.00007 0.00015 0.00000
K4 -0.00157 0.00147 -0.00046
Rb1 0.00015 0.00051 -0.00325
Rb2 0.02225 0.00584 -0.00346
Rb3 -0.00269 -0.00087 0.00130
Rb4 -0.00050 -0.00157 0.00009
Ta1 -0.01847 0.00454 0.00368
Ta2 -0.00475 -0.00661 0.00310
Ta3 -0.00019 -0.00065 -0.00112
Ta4 -0.00025 0.00347 -0.00157
Ta5 0.00370 -0.00363 0.00285
Ta6 -0.00014 0.00002 -0.00276
Ta7 -0.00704 -0.00181 -0.00647
Ta8 0.00049 -0.00082 0.00036
Ta9 0.00214 -0.00003 -0.00106
Ta10 0.00281 0.00014 0.01316
Ta11 0.00110 0.00594 -0.00128
Ta12 0.00462 -0.00593 -0.00198
Au1 -0.00077 -0.00265 0.00192
Au2 -0.00031 -0.00055 -0.00006
Au3 0.00070 0.00174 0.00100
Au4 -0.00050 -0.00136 -0.00048

Rb2 moved by 0.00710 0.01321 0.00000; energy -211735.161138
O1 -0.00152 -0.00127 -0.00014
O2 -0.00420 0.00278 0.00042
O3 -0.00025 0.00185 -0.00045
O4 0.00350 0.00257 -0.00139
O5 -0.00310 -0.00329 -0.00108
O6 -0.00175 0.00204 -0.00014
O7 -0.00191 0.00533 -0.00621
O8 0.00148 0.00463 -0.00574
O9 -0.00076 0.00009 -0.00032
O10 -0.00294 -0.00425 0.00124
O11 0.00156 0.00573 0.01148
O12 0.00879 0.00470 0.00279
O13 -0.00023 0.00258 0.00012
O14 -0.00056 0.00192 0.00158
O15 -0.00247 -0.00347 0.00063
O16 -0.00083 -0.00118 0.00126
O17 0.00276 0.00050 -0.00068
O18 -0.00144 -0.00112 -0.00099
O19 0.00106 -0.00084 0.00058
O20 -0.00198 -0.00013 -0.00131
O21 -0.00210 -0.00068 -0.00145
O22 -0.00120 0.00040 -0.00025
O23 -0.00030 0.00095 -0.00020
O24 0.00387 -0.00120 0.00250
O25 -0.00430 -0.00121 -0.00125
O26 0.00019 -0.00088 0.00042
O27 -0.00013 0.00072 -0.00074
O28 0.00095 0.00278 -0.00177
O29 -0.00013 -0.00042 0.00109
O30 0.00420 -0.00420 0.00120
O31 -0.00251 0.00046 0.00076
O32 -0.00073 0.00024 0.00025
O33 0.00222 -0.00429 0.00084
O34 0.00405 0.00295 -0.00338
O35 -0.00039 -0.00264 -0.00105
O36 0.00203 0.00117 -0.00105
K1 0.00174 0.00419 0.00094
K2 0.00017 -0.00004 0.00034
K3 -0.00035 0.00005 0.00014
K4 -0.00083 0.00043 -0.00001
Rb1 0.00086 -0.00087 0.00220
Rb2 -0.01632 -0.04967 -0.00196
Rb3 -0.00015 -0.00252 -0.00062
Rb4 0.00011 -0.00152 -0.00022
Ta1 0.00594 -0.00700 0.00024
Ta2 0.01042 0.00782 0.00235
Ta3 0.00107 0.00125 -0.00179
Ta4 -0.00545 0.01183 0.00020
Ta5 0.00185 0.00200 -0.00678
Ta6 -0.00150 0.00156 -0.00324
Ta7 0.00613 0.00063 0.00572
Ta8 0.00348 -0.00059 0.00125
Ta9 -0.00456 -0.00320 -0.00267
Ta10 -0.00281 -0.01024 -0.00115
Ta11 -0.01080 0.00779 -0.00253
Ta12 0.00496 0.01495 0.01246
Au1 0.00425 0.00781 -0.00280
Au2 0.00017 0.00035 -0.00023
Au3 0.00065 0.00242 0.00111
Au4 0.00002 -0.00075 -0.00053

Rb2 moved by -0.00710 -0.01321 0.00000; energy -211735.161149
O1 -0.00257 0.00135 -0.00231
O2 0.00436 -0.00316 -0.00195
O3 -0.00098 -0.00155 -0.00286
O4 -0.00289 -0.00141 0.00038
O5 0.00095 0.00493 -0.00081
O6 -0.00094 0.00219 0.00059
O7 0.00066 -0.00587 0.00688
O8 -0.00165 -0.00496 0.00500
O9 0.00134 0.00140 0.00241
O10 0.00316 0.00460 -0.00213
O11 -0.00163 -0.00801 -0.01006
O12 -0.00606 -0.00860 -0.00229
O13 -0.00028 0.00160 -0.00061
O14 0.00001 0.00090 -0.00143
O15 0.00266 0.00149 -0.00078
O16 0.00219 0.00242 -0.00191
O17 -0.00095 0.00213 0.00210
O18 0.00126 0.00146 0.00276
O19 0.00114 -0.00092 -0.00055
O20 0.00276 -0.00091 -0.00067
O21 0.00066 -0.00016 0.00196
O22 -0.00105 0.00080 -0.00046
O23 0.00013 0.00117 0.00013
O24 0.00081 0.00153 0.00075
O25 -0.00072 -0.00007 -0.00022
O26 -0.00056 -0.00061 -0.00137
O27 -0.00178 0.00080 -0.00245
O28 -0.00161 -0.00232 0.00195
O29 -0.00008 -0.00126 0.00052
O30 -0.00258 0.00267 -0.00027
O31 0.00171 -0.00017 -0.00001
O32 -0.00327 0.00246 -0.00219
O33 0.00012 0.00476 0.00172
O34 -0.00239 -0.00243 0.00273
O35 -0.00061 0.00274 0.00235
O36 0.00243 0.00064 -0.00128
K1 -0.00117 0.00045 -0.00067
K2 0.00020 0.00038 -0.00017
K3 0.00020 -0.00021 0.00002
K4 0.00072 -0.00016 0.00036
Rb1 0.00018 0.00244 -0.00177
Rb2 0.01620 0.04830 0.00084
Rb3 -0.00074 -0.00065 0.00003
Rb4 -0.00038 -0.00162 0.00027
Ta1 -0.00532 0.00722 0.00243
Ta2 -0.00861 -0.01027 0.00307
Ta3 -0.00212 -0.00069 -0.00178
Ta4 0.00441 -0.00931 -0.00650
Ta5 -0.00057 -0.00555 0.00912
Ta6 0.00197 -0.00281 -0.00149
Ta7 -0.00614 0.00146 -0.00742
Ta8 0.00126 -0.00046 -0.00030
Ta9 0.00200 0.00037 0.00378
Ta10 0.00321 0.00626 0.00312
Ta11 0.00834 -0.01214 0.00688
Ta12 -0.00326 -0.01497 -0.00923
Au1 -0.00367 -0.00608 0.00368
Au2 -0.00049 -0.00093 -0.00004
Au3 0.00055 0.00085 0.00062
Au4 -0.00057 -0.00150 -0.00049

Rb2 moved by 0.00002 0.00354 0.01458; energy -211735.160982
O1 -0.00241 0.00108 -0.00192
O2 -0.00232 0.00201 0.00289
O3 0.00422 -0.00026 0.00154
O4 -0.00149 -0.00115 0.00275
O5 -0.00253 0.00066 0.00103
O6 -0.00211 0.00180 -0.00187
O7 0.00075 -0.00428 0.00912
O8 -0.00284 -0.00332 0.00981
O9 -0.00235 -0.00023 -0.00297
O10 -0.00312 -0.00401 0.00259
O11 0.00112 0.00883 0.01845
O12 0.00299 0.00036 0.00434
O13 0.00013 0.00310 -0.00357
O14 0.00061 0.00394 -0.00272
O15 0.00256 0.00016 0.00268
O16 0.00265 0.00293 -0.00245
O17 0.00310 0.00018 -0.00210
O18 -0.00103 -0.00067 0.00010
O19 0.00220 -0.00092 -0.00219
O20 0.00113 -0.00055 0.00073
O21 -0.00234 -0.00055 -0.00220
O22 0.00021 0.00219 -0.00205
O23 0.00005 -0.00001 -0.00211
O24 0.00316 -0.00037 0.00117
O25 -0.00317 -0.00109 0.00104
O26 -0.00067 0.00026 -0.00103
O27 -0.00358 0.00125 -0.00608
O28 -0.00314 0.00029 -0.00310
O29 0.00259 -0.00183 -0.00285
O30 0.00322 -0.00220 0.00222
O31 -0.00198 0.00034 0.00240
O32 -0.00295 0.00236 -0.00274
O33 0.00442 -0.00159 0.00707
O34 0.00069 -0.00326 -0.00130
O35 -0.00023 -0.00134 0.00005
O36 0.00285 0.00149 -0.00389
K1 0.00135 0.00340 -0.00011
K2 0.00011 0.00043 0.00187
K3 -0.00011 0.00019 0.00114
K4 0.00000 -0.00013 -0.00101
Rb1 0.00506 0.00117 0.00621
Rb2 0.00142 -0.01528 -0.07009
Rb3 -0.00273 -0.00142 0.00025
Rb4 -0.00013 -0.00168 0.00059
Ta1 -0.00139 -0.00021 -0.00903
Ta2 0.00365 0.00197 -0.00594
Ta3 -0.00078 -0.00083 0.00509
Ta4 -0.00500 0.01590 0.00091
Ta5 -0.00237 -0.00986 0.00679
Ta6 0.00029 -0.00077 0.00313
Ta7 0.00768 0.00391 0.00106
Ta8 0.00121 -0.00138 0.00629
Ta9 0.00080 -0.00622 0.01060
Ta10 -0.01281 -0.00005 0.02330
Ta11 -0.00049 -0.00607 -0.00549
Ta12 0.00511 0.01366 0.00080
Au1 -0.00146 -0.00288 0.00027
Au2 -0.00001 0.00017 0.00012
Au3 0.00042 0.00132 0.00051
Au4 -0.00026 -0.00096 -0.00013

Rb2 moved by -0.00002 -0.00354 -0.01458; energy -211735.160999
O1 -0.00169 -0.00098 -0.00055
O2 0.00247 -0.00237 -0.00443
O3 -0.00540 0.00057 -0.00476
O4 0.00209 0.00229 -0.00376
O5 0.00039 0.00099 -0.00291
O6 -0.00057 0.00244 0.00232
O7 -0.00194 0.00393 -0.00846
O8 0.00252 0.00270 -0.01016
O9 0.00294 0.00173 0.00506
O10 0.00339 0.00440 -0.00352
O11 -0.00124 -0.01187 -0.01757
O12 -0.00084 -0.00473 -0.00413
O13 -0.00064 0.00110 0.00307
O14 -0.00118 -0.00120 0.00289
O15 -0.00235 -0.00210 -0.00290
O16 -0.00128 -0.00169 0.00179
O17 -0.00130 0.00247 0.00353
O18 0.00086 0.00100 0.00170
O19 0.00000 -0.00083 0.00223
O20 -0.00032 -0.00050 -0.00271
O21 0.00092 -0.00030 0.00274
O22 -0.00245 -0.00099 0.00134
O23 -0.00021 0.00214 0.00205
O24 0.00151 0.00069 0.00205
O25 -0.00184 -0.00020 -0.00249
O26 0.00028 -0.00172 0.00008
O27 0.00166 0.00027 0.00289
O28 0.00242 0.00015 0.00326
O29 -0.00277 0.00013 0.00446
O30 -0.00161 0.00069 -0.00132
O31 0.00119 -0.00005 -0.00162
O32 -0.00107 0.00034 0.00079
O33 -0.00213 0.00212 -0.00448
O34 0.00090 0.00376 0.00084
O35 -0.00078 0.00147 0.00127
O36 0.00163 0.00034 0.00156
K1 -0.00077 0.00124 0.00040
K2 0.00026 -0.00008 -0.00171
K3 -0.00004 -0.00034 -0.00099
K4 -0.00010 0.00039 0.00135
Rb1 -0.00414 0.00038 -0.00590
Rb2 -0.00054 0.01519 0.06911
Rb3 0.00188 -0.00175 -0.00083
Rb4 -0.00014 -0.00146 -0.00054
Ta1 0.00198 0.00041 0.01162
Ta2 -0.00201 -0.00453 0.01136
Ta3 -0.00028 0.00135 -0.00867
Ta4 0.00400 -0.01355 -0.00716
Ta5 0.00366 0.00642 -0.00434
Ta6 0.00020 -0.00050 -0.00784
Ta7 -0.00769 -0.00175 -0.00289
Ta8 0.00350 0.00031 -0.00535
Ta9 -0.00335 0.00330 -0.00942
Ta10 0.01288 -0.00384 -0.02084
Ta11 -0.00182 0.00163 0.00998
Ta12 -0.00336 -0.01376 0.00213
Au1 0.00217 0.00484 0.00043
Au2 -0.00032 -0.00076 -0.00039
Au3 0.00078 0.00195 0.00122
Au4 -0.00029 -0.00130 -0.00089

Rb3 moved by 0.01500 -0.00001 0.00000; energy -211735.161276
O1 -0.00075 0.00223 -0.00027
O2 0.00150 -0.00339 -0.00393
O3 -0.00246 -0.00010 -0.00391
O4 -0.00286 -0.00329 0.00109
O5 -0.00093 0.00092 -0.00141
O6 -0.00386 0.00448 0.00150
O7 -0.00223 0.00035 0.00119
O8 -0.00065 0.00006 -0.00033
O9 -0.00232 -0.00049 -0.00155
O10 -0.00266 -0.00339 0.00170
O11 -0.00507 -0.00588 0.00118
O12 0.00174 -0.00187 0.00094
O13 -0.00093 0.00219 -0.00098
O14 0.00073 0.00555 0.00140
O15 0.00235 0.00048 0.00234
O16 0.00228 0.00271 -0.00163
O17 0.00889 0.00699 0.00587
O18 0.00041 -0.00014 0.00058
O19 0.00103 -0.00111 0.00012
O20 0.00477 -0.00204 -0.00015
O21 0.00045 -0.00033 0.00146
O22 0.00222 0.00412 -0.00123
O23 0.00276 0.00410 -0.00022
O24 0.00275 -0.00208 0.00155
O25 -0.00184 -0.00193 -0.00122
O26 -0.00024 -0.00100 -0.00058
O27 -0.00152 0.00051 -0.00282
O28 0.00042 0.00074 -0.00036
O29 -0.00103 -0.00082 0.00149
O30 0.00370 -0.00440 0.00203
O31 0.00179 -0.00044 -0.00192
O32 -0.00293 0.00139 -0.00161
O33 0.00184 0.00040 0.00206
O34 0.00026 -0.00004 -0.00003
O35 -0.00042 0.00024 0.00071
O36 0.00163 0.00184 -0.00112
K1 0.00402 -0.00098 0.00063
K2 0.00037 0.00030 0.00424
K3 0.00021 0.00016 0.00018
K4 -0.00150 -0.00017 0.00005
Rb1 0.00472 0.00153 -0.00009
Rb2 0.00255 -0.00132 -0.00269
Rb3 -0.03275 -0.02942 -0.01385
Rb4 -0.00117 0.00268 -0.00184
Ta1 0.00396 0.01242 0.01334
Ta2 -0.00239 0.00340 0.00173
Ta3 0.00156 -0.00246 -0.00037
Ta4 0.01087 0.02231 -0.00332
Ta5 0.00367 -0.01124 0.00046
Ta6 -0.00553 0.00229 0.00038
Ta7 -0.00282 0.00211 -0.00058
Ta8 0.00390 -0.00607 -0.00595
Ta9 -0.00075 -0.00138 0.00150
Ta10 0.00248 -0.00254 0.00188
Ta11 -0.00159 0.00107 0.00055
Ta12 0.00059 -0.00068 0.00106
Au1 0.00051 0.00095 0.00040
Au2 -0.00020 -0.00020 -0.00009
Au3 0.00080 0.00197 0.00090
Au4 -0.00037 -0.00130 -0.00049

Rb3 moved by -0.01500 0.00001 0.00000; energy -211735.161289
O1 -0.00335 -0.00220 -0.00218
O2 -0.00098 0.00310 0.00259
O3 0.00129 0.00040 0.00057
O4 0.00347 0.00439 -0.00209
O5 -0.00121 0.00074 -0.00048
O6 0.00117 -0.00023 -0.00102
O7 0.00111 -0.00113 -0.00022
O8 0.00049 -0.00034 -0.00069
O9 0.00291 0.00200 0.00366
O10 0.00291 0.00377 -0.00263
O11 0.00480 0.00401 0.00074
O12 0.00025 -0.00264 -0.00079
O13 0.00042 0.00200 0.00048
O14 -0.00148 -0.00261 -0.00139
O15 -0.00215 -0.00242 -0.00254
O16 -0.00091 -0.00147 0.00098
O17 -0.00717 -0.00466 -0.00463
O18 -0.00058 0.00048 0.00120
O19 0.00117 -0.00064 -0.00009
O20 -0.00395 0.00095 -0.00183
O21 -0.00188 -0.00052 -0.00094
O22 -0.00445 -0.00293 0.00051
O23 -0.00281 -0.00194 -0.00007
O24 0.00192 0.00239 0.00171
O25 -0.00317 0.00064 -0.00024
O26 -0.00014 -0.00048 -0.00037
O27 -0.00041 0.00101 -0.00038
O28 -0.00110 -0.00030 0.00054
O29 0.00084 -0.00087 0.00012
O30 -0.00213 0.00281 -0.00112
O31 -0.00256 0.00074 0.00268
O32 -0.00108 0.00129 -0.00034
O33 0.00045 0.00011 0.00050
O34 0.00135 0.00047 -0.00063
O35 -0.00059 -0.00011 0.00061
O36 0.00285 -0.00003 -0.00121
K1 -0.00339 0.00558 -0.00033
K2 0.00002 0.00005 -0.00409
K3 -0.00036 -0.00031 -0.00002
K4 0.00140 0.00044 0.00027
Rb1 -0.00368 0.00003 0.00047
Rb2 -0.00197 0.00044 0.00164
Rb3 0.03181 0.02654 0.01354
Rb4 0.00086 -0.00584 0.00189
Ta1 -0.00347 -0.01211 -0.01057
Ta2 0.00409 -0.00596 0.00366
Ta3 -0.00262 0.00299 -0.00322
Ta4 -0.01199 -0.02013 -0.00293
Ta5 -0.00234 0.00777 0.00193
Ta6 0.00603 -0.00347 -0.00508
Ta7 0.00278 0.00000 -0.00119
Ta8 0.00079 0.00503 0.00686
Ta9 -0.00178 -0.00149 -0.00035
Ta10 -0.00212 -0.00139 0.00023
Ta11 -0.00076 -0.00533 0.00388
Ta12 0.00110 0.00046 0.00193
Au1 0.00020 0.00100 0.00032
Au2 -0.00013 -0.00039 -0.00018
Au3 0.00039 0.00130 0.00084
Au4 -0.00018 -0.00096 -0.00052

Rb3 moved by 0.00710 0.01321 0.00000; energy -211735.160943
O1 -0.00057 -0.00522 -0.00126
O2 -0.00128 0.00082 -0.00295
O3 -0.00273 -0.00018 -0.00448
O4 -0.00434 -0.00495 0.00151
O5 -0.00002 -0.00038 -0.00210
O6 -0.00204 0.00322 -0.00005
O7 0.00100 -0.00270 -0.00019
O8 -0.00067 0.00005 -0.00070
O9 -0.00313 -0.00161 -0.00206
O10 -0.00511 -0.00634 0.00291
O11 -0.00544 -0.00192 0.00172
O12 0.00211 -0.00294 -0.00107
O13 -0.00087 0.00215 -0.00103
O14 0.00154 0.00223 -0.00052
O15 0.00254 -0.00287 0.00110
O16 0.00117 -0.00023 -0.00005
O17 0.01156 0.01177 0.01041
O18 0.00047 -0.00034 0.00046
O19 0.00085 -0.00177 0.00041
O20 0.00726 0.00918 0.00404
O21 -0.00059 -0.00017 -0.00034
O22 0.00273 0.00291 -0.00407
O23 0.00152 0.00599 0.00007
O24 0.00106 -0.00402 0.00155
O25 -0.00271 -0.00201 -0.00233
O26 -0.00051 -0.00117 -0.00054
O27 -0.00297 -0.00009 -0.00463
O28 0.00055 0.00114 -0.00074
O29 -0.00026 -0.00082 0.00070
O30 0.00150 -0.00688 0.00201
O31 0.00098 0.00005 -0.00279
O32 0.00008 -0.00185 -0.00094
O33 0.00292 -0.00083 0.00341
O34 0.00058 -0.00009 -0.00017
O35 -0.00015 -0.00023 0.00065
O36 0.00193 0.00158 -0.00152
K1 -0.00043 0.00161 -0.00023
K2 0.00050 -0.00137 0.00281
K3 0.00009 0.00021 0.00006
K4 -0.00091 -0.00024 -0.00220
Rb1 0.00317 0.00061 -0.00006
Rb2 0.00073 -0.00146 -0.00127
Rb3 -0.04009 -0.06451 -0.02170
Rb4 0.00272 0.00840 -0.00551
Ta1 0.01096 0.00839 0.01555
Ta2 -0.00131 0.01224 0.00707
Ta3 0.00131 0.00114 -0.00009
Ta4 0.02314 0.02369 -0.00480
Ta5 -0.00633 0.00227 -0.00027
Ta6 -0.00249 0.01361 0.00724
Ta7 -0.00177 0.00179 0.00211
Ta8 0.00127 -0.00773 -0.00025
Ta9 0.00037 -0.00166 0.00243
Ta10 0.00188 -0.00231 0.00268
Ta11 -0.00132 0.01084 -0.00163
Ta12 -0.00145 0.00098 0.00089
Au1 0.00055 0.00108 0.00045
Au2 -0.00015 -0.00019 -0.00016
Au3 0.00094 0.00229 0.00090
Au4 -0.00036 -0.00118 -0.00043

Rb3 moved by -0.00710 -0.01321 0.00000; energy -211735.160989
O1 -0.00359 0.00533 -0.00118
O2 0.00154 -0.00107 0.00150
O3 0.00156 0.00047 0.00114
O4 0.00496 0.00609 -0.00253
O5 -0.00211 0.00203 0.00021
O6 -0.00063 0.00099 0.00049
O7 -0.00216 0.00198 0.00117
O8 0.00051 -0.00033 -0.00031
O9 0.00375 0.00310 0.00418
O10 0.00538 0.00671 -0.00385
O11 0.00525 -0.00005 0.00019
O12 -0.00011 -0.00156 0.00121
O13 0.00036 0.00203 0.00053
O14 -0.00218 0.00066 0.00066
O15 -0.00230 0.00091 -0.00128
O16 0.00021 0.00147 -0.00061
O17 -0.01040 -0.01006 -0.00973
O18 -0.00064 0.00068 0.00132
O19 0.00136 0.00001 -0.00037
O20 -0.00612 -0.00930 -0.00539
O21 -0.00085 -0.00068 0.00085
O22 -0.00502 -0.00176 0.00340
O23 -0.00158 -0.00387 -0.00032
O24 0.00361 0.00435 0.00171
O25 -0.00231 0.00073 0.00087
O26 0.00014 -0.00031 -0.00041
O27 0.00106 0.00161 0.00145
O28 -0.00123 -0.00070 0.00093
O29 0.00007 -0.00087 0.00090
O30 0.00002 0.00520 -0.00107
O31 -0.00175 0.00025 0.00354
O32 -0.00412 0.00457 -0.00100
O33 -0.00065 0.00135 -0.00087
O34 0.00103 0.00053 -0.00049
O35 -0.00086 0.00036 0.00066
O36 0.00255 0.00022 -0.00081
K1 0.00100 0.00307 0.00051
K2 -0.00011 0.00174 -0.00262
K3 -0.00024 -0.00037 0.00010
K4 0.00082 0.00052 0.00255
Rb1 -0.00215 0.00092 0.00045
Rb2 -0.00013 0.00056 0.00019
Rb3 0.03984 0.06159 0.02133
Rb4 -0.00293 -0.01132 0.00539
Ta1 -0.01034 -0.00819 -0.01271
Ta2 0.00296 -0.01469 -0.00159
Ta3 -0.00241 -0.00057 -0.00350
Ta4 -0.02471 -0.02158 -0.00144
Ta5 0.00771 -0.00591 0.00263
Ta6 0.00302 -0.01500 -0.01213
Ta7 0.00173 0.00032 -0.00386
Ta8 0.00343 0.00676 0.00128
Ta9 -0.00291 -0.00120 -0.00129
Ta10 -0.00153 -0.00162 -0.00057
Ta11 -0.00099 -0.01527 0.00609
Ta12 0.00315 -0.00121 0.00213
Au1 0.00016 0.00088 0.00027
Au2 -0.00018 -0.00041 -0.00011
Au3 0.00025 0.00099 0.00084
Au4 -0.00019 -0.00108 -0.00058

Rb3 moved by 0.00002 0.00354 0.01458; energy -211735.161171
O1 -0.00182 -0.00252 0.00200
O2 -0.00203 -0.00083 -0.00046
O3 -0.00345 -0.00023 -0.00575
O4 -0.00320 -0.00341 0.00119
O5 -0.00054 -0.00025 -0.00205
O6 0.00085 0.00066 -0.00020
O7 -0.00142 -0.00093 0.00284
O8 -0.00029 -0.00027 -0.00166
O9 -0.00007 0.00048 0.00167
O10 -0.00227 -0.00330 0.00176
O11 -0.00099 0.00051 0.00375
O12 0.00167 -0.00391 -0.00211
O13 -0.00042 0.00184 -0.00185
O14 -0.00028 0.00348 0.00343
O15 0.00287 -0.00189 0.00327
O16 0.00105 0.00059 -0.00033
O17 0.00817 0.01106 0.01168
O18 -0.00003 -0.00072 -0.00092
O19 0.00138 -0.00129 -0.00094
O20 0.00533 0.00581 0.00327
O21 -0.00371 -0.00048 -0.00573
O22 -0.00085 -0.00299 -0.00282
O23 -0.00107 -0.00181 0.00322
O24 0.00185 -0.00158 0.00467
O25 -0.00260 -0.00229 -0.00233
O26 0.00038 -0.00146 -0.00180
O27 -0.00297 0.00033 -0.00442
O28 0.00077 0.00104 -0.00184
O29 0.00212 -0.00127 -0.00200
O30 0.00185 -0.00014 0.00429
O31 0.00005 -0.00388 -0.00646
O32 -0.00106 -0.00036 -0.00064
O33 0.00145 0.00066 0.00194
O34 0.00139 0.00069 -0.00132
O35 -0.00067 -0.00027 -0.00026
O36 0.00285 0.00021 -0.00271
K1 0.00039 0.00179 -0.00155
K2 0.00332 0.00001 0.00580
K3 -0.00016 -0.00021 0.00073
K4 -0.00016 -0.00274 0.00394
Rb1 0.00039 0.00049 -0.00104
Rb2 -0.00144 -0.00014 -0.00005
Rb3 -0.02051 -0.03160 -0.04006
Rb4 -0.00083 -0.00435 -0.00175
Ta1 0.01330 0.01116 0.01360
Ta2 -0.00175 0.00945 0.00440
Ta3 -0.00162 0.00180 0.00004
Ta4 0.00651 0.00596 -0.01386
Ta5 -0.00041 -0.00361 -0.00387
Ta6 0.00187 0.01268 -0.00055
Ta7 -0.00086 0.00504 0.00882
Ta8 -0.00440 0.00265 0.01275
Ta9 -0.00108 -0.00147 0.00495
Ta10 0.00048 -0.00127 0.00632
Ta11 0.00124 -0.00007 -0.00438
Ta12 -0.00009 0.00043 0.00370
Au1 0.00061 0.00121 0.00062
Au2 0.00009 0.00004 0.00008
Au3 0.00085 0.00214 0.00108
Au4 -0.00007 -0.00061 -0.00010

Rb3 moved by -0.00002 -0.00354 -0.01458; energy -211735.161189
O1 -0.00230 0.00258 -0.00449
O2 0.00226 0.00054 -0.00098
O3 0.00227 0.00052 0.00242
O4 0.00379 0.00450 -0.00217
O5 -0.00160 0.00190 0.00018
O6 -0.00356 0.00358 0.00063
O7 0.00029 0.00018 -0.00187
O8 0.00012 -0.00001 0.00066
O9 0.00063 0.00101 0.00039
O10 0.00249 0.00363 -0.00266
O11 0.00075 -0.00245 -0.00182
O12 0.00033 -0.00063 0.00227
O13 -0.00008 0.00235 0.00134
O14 -0.00035 -0.00060 -0.00332
O15 -0.00264 -0.00006 -0.00344
O16 0.00033 0.00067 -0.00034
O17 -0.00680 -0.00907 -0.01054
O18 -0.00013 0.00104 0.00271
O19 0.00082 -0.00046 0.00095
O20 -0.00431 -0.00635 -0.00505
O21 0.00227 -0.00037 0.00625
O22 -0.00140 0.00427 0.00214
O23 0.00121 0.00401 -0.00371
O24 0.00283 0.00190 -0.00143
O25 -0.00243 0.00099 0.00088
O26 -0.00076 -0.00001 0.00085
O27 0.00105 0.00120 0.00121
O28 -0.00143 -0.00059 0.00200
O29 -0.00232 -0.00042 0.00360
O30 -0.00024 -0.00146 -0.00335
O31 -0.00086 0.00412 0.00715
O32 -0.00298 0.00307 -0.00131
O33 0.00085 -0.00015 0.00065
O34 0.00023 -0.00026 0.00066
O35 -0.00035 0.00040 0.00157
O36 0.00161 0.00161 0.00037
K1 0.00018 0.00288 0.00183
K2 -0.00302 0.00035 -0.00570
K3 0.00001 0.00005 -0.00056
K4 0.00006 0.00295 -0.00356
Rb1 0.00062 0.00105 0.00144
Rb2 0.00202 -0.00077 -0.00105
Rb3 0.01944 0.02831 0.03987
Rb4 0.00054 0.00118 0.00184
Ta1 -0.01251 -0.01079 -0.01087
Ta2 0.00345 -0.01186 0.00096
Ta3 0.00057 -0.00127 -0.00356
Ta4 -0.00749 -0.00333 0.00769
Ta5 0.00177 0.00001 0.00628
Ta6 -0.00144 -0.01408 -0.00412
Ta7 0.00079 -0.00286 -0.01055
Ta8 0.00925 -0.00369 -0.01187
Ta9 -0.00147 -0.00142 -0.00379
Ta10 -0.00012 -0.00267 -0.00421
Ta11 -0.00361 -0.00419 0.00878
Ta12 0.00176 -0.00063 -0.00073
Au1 0.00010 0.00074 0.00011
Au2 -0.00041 -0.00062 -0.00035
Au3 0.00035 0.00113 0.00065
Au4 -0.00048 -0.00164 -0.00091

Rb4 moved by 0.01500 -0.00001 0.00000; energy -211735.161246
O1 -0.00486 0.00015 -0.00139
O2 0.00068 0.00009 -0.00221
O3 -0.00070 0.00036 -0.00209
O4 0.00016 0.00115 -0.00258
O5 -0.00151 0.00117 -0.00038
O6 -0.00271 0.00493 0.00046
O7 -0.00511 0.00013 0.00238
O8 0.00029 0.00013 -0.00027
O9 0.00386 0.00077 0.00337
O10 0.00292 0.00151 -0.00125
O11 -0.00010 -0.00172 0.00072
O12 0.00091 -0.00261 0.00081
O13 0.00044 0.00251 -0.00118
O14 -0.00524 0.00249 0.00082
O15 0.00037 -0.00002 0.00465
O16 0.00404 0.00267 -0.00150
O17 0.00135 -0.00099 0.00054
O18 -0.00026 -0.00036 0.00031
O19 0.00360 -0.00073 -0.00024
O20 0.00315 -0.00142 -0.00176
O21 -0.00004 -0.00051 0.00117
O22 -0.00234 -0.00029 0.00016
O23 0.00111 -0.00454 -0.00158
O24 0.01151 0.00555 0.00439
O25 -0.00188 -0.00104 -0.00020
O26 0.00013 -0.00046 0.00002
O27 -0.00068 -0.00196 0.00203
O28 -0.00045 -0.00036 0.00049
O29 -0.00064 0.00007 0.00151
O30 0.00106 -0.00225 -0.00042
O31 0.00011 0.00003 0.00009
O32 -0.00807 0.00213 -0.00255
O33 -0.00061 0.00009 -0.00053
O34 0.00045 0.00008 -0.00025
O35 -0.00089 0.00001 0.00073
O36 0.00206 0.00164 -0.00160
K1 0.00048 0.00134 -0.00005
K2 0.00064 0.00159 0.00081
K3 0.00131 -0.00023 -0.00152
K4 0.00002 0.00019 0.00015
Rb1 0.00456 -0.00238 0.00104
Rb2 0.00066 -0.00037 -0.00055
Rb3 -0.00142 0.00217 -0.00191
Rb4 -0.03699 0.00736 -0.00394
Ta1 -0.00279 -0.00047 0.00357
Ta2 -0.00354 -0.00264 -0.00592
Ta3 -0.00318 -0.01540 0.00454
Ta4 -0.00540 0.00697 -0.00144
Ta5 0.02535 -0.00737 -0.00198
Ta6 0.00929 0.00579 -0.00467
Ta7 -0.00070 0.00234 -0.00150
Ta8 0.00375 -0.00366 -0.00142
Ta9 -0.00501 -0.00047 -0.00231
Ta10 0.00091 -0.00295 0.00121
Ta11 0.00664 -0.00107 0.00849
Ta12 0.00270 -0.00015 0.00190
Au1 0.00025 0.00071 0.00033
Au2 0.00008 0.00004 0.00206
Au3 0.00050 0.00142 0.00088
Au4 -0.00021 -0.00118 -0.00043

Rb4 moved by -0.01500 0.00001 0.00000; energy -211735.161249
O1 0.00078 -0.00009 -0.00107
O2 -0.00049 -0.00044 0.00068
O3 -0.00048 -0.00006 -0.00125
O4 0.00048 -0.00002 0.00154
O5 -0.00064 0.00047 -0.00151
O6 0.00005 -0.00072 0.00000
O7 0.00399 -0.00090 -0.00144
O8 -0.00045 -0.00041 -0.00075
O9 -0.00328 0.00060 -0.00128
O10 -0.00268 -0.00115 0.00035
O11 -0.00011 -0.00018 0.00122
O12 0.00107 -0.00190 -0.00067
O13 -0.00095 0.00168 0.00068
O14 0.00454 0.00031 -0.00067
O15 -0.00027 -0.00193 -0.00486
O16 -0.00306 -0.00128 0.00079
O17 0.00046 0.00361 0.00088
O18 0.00008 0.00070 0.00147
O19 -0.00138 -0.00102 0.00029
O20 -0.00233 0.00040 -0.00026
O21 -0.00141 -0.00034 -0.00068
O22 0.00007 0.00144 -0.00084
O23 -0.00136 0.00664 0.00149
O24 -0.00612 -0.00469 -0.00083
O25 -0.00314 -0.00025 -0.00127
O26 -0.00050 -0.00101 -0.00097
O27 -0.00121 0.00346 -0.00518
O28 -0.00023 0.00079 -0.00031
O29 0.00045 -0.00176 0.00010
O30 0.00057 0.00071 0.00134
O31 -0.00089 0.00024 0.00066
O32 0.00404 0.00053 0.00062
O33 0.00289 0.00042 0.00307
O34 0.00116 0.00035 -0.00041
O35 -0.00012 0.00011 0.00058
O36 0.00242 0.00016 -0.00073
K1 0.00011 0.00332 0.00034
K2 -0.00026 -0.00125 -0.00065
K3 -0.00147 0.00007 0.00166
K4 -0.00011 0.00006 0.00020
Rb1 -0.00351 0.00386 -0.00063
Rb2 -0.00007 -0.00054 -0.00052
Rb3 0.00061 -0.00533 0.00131
Rb4 0.03685 -0.01130 0.00369
Ta1 0.00328 0.00067 -0.00094
Ta2 0.00532 0.00012 0.01134
Ta3 0.00223 0.01602 -0.00816
Ta4 0.00428 -0.00447 -0.00480
Ta5 -0.02443 0.00396 0.00446
Ta6 -0.00874 -0.00689 -0.00008
Ta7 0.00067 -0.00021 -0.00024
Ta8 0.00093 0.00271 0.00243
Ta9 0.00243 -0.00242 0.00346
Ta10 -0.00056 -0.00099 0.00091
Ta11 -0.00898 -0.00320 -0.00400
Ta12 -0.00100 -0.00007 0.00111
Au1 0.00046 0.00124 0.00040
Au2 -0.00039 -0.00063 -0.00234
Au3 0.00069 0.00185 0.00086
Au4 -0.00034 -0.00107 -0.00059

Rb4 moved by 0.00710 0.01321 0.00000; energy -211735.160970
O1 -0.00437 -0.00017 -0.00144
O2 0.00088 0.00035 0.00091
O3 -0.00001 0.00033 -0.00123
O4 0.00139 0.00287 -0.00244
O5 -0.00099 0.00107 -0.00115
O6 0.00261 -0.00174 0.00076
O7 -0.00296 0.00094 0.00166
O8 0.00079 -0.00072 0.00019
O9 0.00269 0.01222 0.00279
O10 0.00315 0.00151 -0.00507
O11 0.00028 -0.00398 0.00036
O12 0.00089 -0.00182 -0.00043
O13 0.00019 0.00092 0.00110
O14 -0.00573 0.00616 0.00109
O15 0.00096 0.00092 0.00115
O16 0.00503 0.00518 -0.00216
O17 -0.00141 -0.00185 0.00109
O18 -0.00062 0.00018 0.00012
O19 0.00148 0.00237 0.00005
O20 0.00102 0.00288 -0.00240
O21 -0.00224 -0.00089 -0.00226
O22 -0.00489 -0.00429 0.00172
O23 -0.00215 0.01658 0.00259
O24 0.00963 0.00676 0.00438
O25 -0.00236 0.00002 -0.00061
O26 -0.00032 -0.00002 0.00038
O27 -0.00238 -0.00172 0.00208
O28 -0.00156 -0.00154 0.00110
O29 0.00183 -0.00128 -0.00079
O30 -0.00090 -0.00194 -0.00117
O31 -0.00027 0.00015 0.00037
O32 -0.00508 0.00265 -0.00172
O33 -0.00050 0.00020 -0.00076
O34 0.00096 0.00029 -0.00056
O35 -0.00070 0.00007 0.00055
O36 0.00366 -0.00042 -0.00053
K1 -0.00054 0.00306 0.00037
K2 0.00174 0.00209 0.00115
K3 0.00022 -0.00093 -0.00025
K4 0.00011 0.00045 -0.00002
Rb1 -0.00089 0.00021 -0.00023
Rb2 0.00046 -0.00036 -0.00066
Rb3 0.00281 0.00791 -0.00540
Rb4 -0.00984 -0.07722 -0.00157
Ta1 -0.00231 -0.00280 -0.00037
Ta2 -0.00282 -0.00833 0.00409
Ta3 -0.01715 0.01286 -0.01343
Ta4 0.00437 0.01596 0.00503
Ta5 0.00994 -0.01208 0.00036
Ta6 0.01223 0.00686 -0.00592
Ta7 0.00174 0.00199 0.00065
Ta8 -0.00221 0.01157 0.00738
Ta9 -0.00224 0.00125 -0.00543
Ta10 -0.00139 -0.00027 0.00114
Ta11 0.00550 -0.00318 0.00917
Ta12 0.00210 -0.00060 0.00279
Au1 0.00026 0.00087 0.00045
Au2 -0.00032 -0.00161 0.00061
Au3 0.00039 0.00128 0.00090
Au4 -0.00022 -0.00120 -0.00056

Rb4 moved by -0.00710 -0.01321 0.00000; energy -211735.161018
O1 0.00027 0.00026 -0.00102
O2 -0.00070 -0.00072 -0.00244
O3 -0.00116 -0.00003 -0.00209
O4 -0.00075 -0.00172 0.00143
O5 -0.00116 0.00058 -0.00073
O6 -0.00531 0.00597 -0.00032
O7 0.00181 -0.00168 -0.00070
O8 -0.00095 0.00045 -0.00120
O9 -0.00215 -0.00982 -0.00067
O10 -0.00284 -0.00109 0.00411
O11 -0.00047 0.00206 0.00157
O12 0.00109 -0.00270 0.00059
O13 -0.00069 0.00327 -0.00160
O14 0.00506 -0.00344 -0.00094
O15 -0.00079 -0.00286 -0.00131
O16 -0.00366 -0.00390 0.00150
O17 0.00321 0.00449 0.00033
O18 0.00045 0.00016 0.00166
O19 0.00072 -0.00404 -0.00009
O20 -0.00019 -0.00392 0.00049
O21 0.00081 0.00004 0.00280
O22 0.00263 0.00549 -0.00242
O23 0.00234 -0.01539 -0.00306
O24 -0.00424 -0.00599 -0.00085
O25 -0.00265 -0.00131 -0.00083
O26 -0.00006 -0.00145 -0.00132
O27 0.00046 0.00323 -0.00520
O28 0.00089 0.00198 -0.00092
O29 -0.00204 -0.00041 0.00241
O30 0.00252 0.00041 0.00208
O31 -0.00052 0.00013 0.00039
O32 0.00104 0.00007 -0.00022
O33 0.00278 0.00032 0.00330
O34 0.00065 0.00014 -0.00010
O35 -0.00032 0.00006 0.00076
O36 0.00083 0.00223 -0.00180
K1 0.00113 0.00159 -0.00008
K2 -0.00139 -0.00175 -0.00101
K3 -0.00038 0.00077 0.00041
K4 -0.00021 -0.00019 0.00037
Rb1 0.00187 0.00135 0.00062
Rb2 0.00012 -0.00054 -0.00042
Rb3 -0.00374 -0.01132 0.00497
Rb4 0.00873 0.07353 0.00162
Ta1 0.00279 0.00303 0.00296
Ta2 0.00452 0.00574 0.00118
Ta3 0.01586 -0.01231 0.00975
Ta4 -0.00543 -0.01321 -0.01110
Ta5 -0.00853 0.00862 0.00205
Ta6 -0.01160 -0.00808 0.00118
Ta7 -0.00179 0.00014 -0.00243
Ta8 0.00699 -0.01267 -0.00650
Ta9 -0.00037 -0.00414 0.00654
Ta10 0.00175 -0.00366 0.00096
Ta11 -0.00781 -0.00118 -0.00467
Ta12 -0.00040 0.00038 0.00021
Au1 0.00045 0.00108 0.00027
Au2 0.00000 0.00102 -0.00086
Au3 0.00081 0.00200 0.00084
Au4 -0.00033 -0.00106 -0.00046

Rb4 moved by 0.00002 0.00354 0.01458; energy -211735.161177
O1 -0.00260 -0.00055 0.00067
O2 -0.00071 0.00107 -0.00173
O3 -0.00294 0.00037 -0.00564
O4 -0.00203 0.00000 -0.00237
O5 0.00020 -0.00094 -0.00397
O6 0.00009 0.00124 0.00131
O7 -0.00139 0.00020 0.00170
O8 -0.00050 0.00063 -0.00145
O9 0.00349 0.00321 0.00662
O10 0.00015 -0.00396 -0.00349
O11 0.00035 -0.00249 0.00110
O12 0.00203 -0.00191 -0.00341
O13 -0.00064 0.00311 -0.00023
O14 -0.00173 0.00289 0.00271
O15 0.00418 -0.00134 0.00075
O16 0.00029 0.00022 0.00279
O17 -0.00063 0.00086 0.00318
O18 -0.00100 -0.00112 -0.00158
O19 0.00148 -0.00031 0.00441
O20 -0.00206 -0.00218 0.00618
O21 -0.00231 -0.00094 -0.00273
O22 -0.00353 -0.00257 0.00158
O23 -0.00256 0.01466 0.00338
O24 0.00559 0.00288 0.00548
O25 -0.00282 -0.00105 -0.00406
O26 0.00028 -0.00091 -0.00156
O27 0.00161 0.00275 0.00013
O28 0.00074 0.00171 -0.00111
O29 0.00138 -0.00174 -0.00088
O30 -0.00003 -0.00144 -0.00021
O31 0.00142 -0.00008 -0.00288
O32 -0.00113 0.00161 0.00077
O33 -0.00059 0.00017 -0.00143
O34 0.00121 0.00079 -0.00130
O35 -0.00042 -0.00089 -0.00066
O36 0.00257 0.00077 -0.00119
K1 -0.00015 0.00299 -0.00004
K2 0.00118 0.00116 -0.00006
K3 -0.00173 -0.00011 0.00109
K4 -0.00013 0.00006 0.00088
Rb1 0.00016 0.00028 -0.00159
Rb2 0.00023 -0.00067 0.00005
Rb3 -0.00124 -0.00450 -0.00208
Rb4 -0.00168 -0.02251 -0.04194
Ta1 0.00377 -0.00383 0.01237
Ta2 -0.00850 0.00370 0.02418
Ta3 0.00069 -0.00775 -0.00954
Ta4 0.00356 0.01226 -0.00522
Ta5 -0.00234 -0.00344 -0.00674
Ta6 0.00219 0.00118 -0.01128
Ta7 -0.00086 0.00224 0.00524
Ta8 0.00018 0.00822 0.00537
Ta9 -0.00406 -0.00632 0.00469
Ta10 0.00067 -0.00193 0.00472
Ta11 0.00502 -0.00001 0.00474
Ta12 0.00143 0.00018 0.00666
Au1 0.00073 0.00149 0.00099
Au2 0.00256 0.00109 0.00555
Au3 0.00086 0.00262 0.00150
Au4 -0.00003 -0.00111 -0.00042

Rb4 moved by -0.00002 -0.00354 -0.01458; energy -211735.161190
O1 -0.00149 0.00062 -0.00310
O2 0.00088 -0.00140 0.00021
O3 0.00174 -0.00007 0.00228
O4 0.00260 0.00110 0.00136
O5 -0.00233 0.00258 0.00207
O6 -0.00279 0.00300 -0.00087
O7 0.00026 -0.00094 -0.00071
O8 0.00033 -0.00091 0.00042
O9 -0.00290 -0.00171 -0.00452
O10 0.00008 0.00426 0.00260
O11 -0.00055 0.00057 0.00085
O12 -0.00003 -0.00259 0.00355
O13 0.00014 0.00108 -0.00030
O14 0.00114 -0.00008 -0.00256
O15 -0.00394 -0.00059 -0.00083
O16 0.00106 0.00103 -0.00345
O17 0.00243 0.00178 -0.00174
O18 0.00084 0.00146 0.00337
O19 0.00069 -0.00122 -0.00478
O20 0.00275 0.00094 -0.00738
O21 0.00086 0.00010 0.00323
O22 0.00129 0.00378 -0.00230
O23 0.00253 -0.01313 -0.00348
O24 -0.00072 -0.00244 -0.00220
O25 -0.00219 -0.00023 0.00259
O26 -0.00066 -0.00058 0.00060
O27 -0.00355 -0.00122 -0.00338
O28 -0.00140 -0.00125 0.00127
O29 -0.00157 0.00006 0.00249
O30 0.00165 -0.00010 0.00115
O31 -0.00221 0.00036 0.00362
O32 -0.00288 0.00110 -0.00272
O33 0.00288 0.00035 0.00400
O34 0.00041 -0.00035 0.00064
O35 -0.00059 0.00101 0.00197
O36 0.00189 0.00104 -0.00115
K1 0.00074 0.00167 0.00032
K2 -0.00082 -0.00082 0.00024
K3 0.00160 -0.00004 -0.00093
K4 0.00004 0.00020 -0.00053
Rb1 0.00082 0.00129 0.00198
Rb2 0.00036 -0.00023 -0.00114
Rb3 0.00038 0.00136 0.00144
Rb4 0.00145 0.01975 0.04135
Ta1 -0.00322 0.00399 -0.00964
Ta2 0.00997 -0.00612 -0.01842
Ta3 -0.00170 0.00817 0.00614
Ta4 -0.00458 -0.00964 -0.00113
Ta5 0.00376 -0.00012 0.00904
Ta6 -0.00176 -0.00249 0.00658
Ta7 0.00081 -0.00014 -0.00699
Ta8 0.00456 -0.00931 -0.00438
Ta9 0.00151 0.00347 -0.00348
Ta10 -0.00030 -0.00201 -0.00258
Ta11 -0.00734 -0.00429 -0.00039
Ta12 0.00023 -0.00040 -0.00367
Au1 -0.00002 0.00047 -0.00027
Au2 -0.00298 -0.00168 -0.00603
Au3 0.00034 0.00065 0.00024
Au4 -0.00052 -0.00114 -0.00059

Ta1 moved by 0.01500 -0.00001 0.00000; energy -211735.157835
O1 -0.00860 -0.00542 0.01118
O2 0.08107 -0.08908 -0.07222
O3 0.04007 -0.02092 0.02107
O4 0.05258 0.03096 -0.02305
O5 -0.01315 0.01473 0.01063
O6 0.00067 0.00348 0.00090
O7 -0.01958 0.00076 0.01400
O8 -0.01205 0.01206 -0.00486
O9 0.00012 0.00245 -0.00183
O10 0.01786 0.02626 -0.01371
O11 -0.00170 0.00263 0.00140
O12 -0.02149 0.01146 0.00703
O13 -0.01075 0.01192 -0.00909
O14 -0.00486 0.00401 -0.00031
O15 -0.02191 0.00261 -0.01994
O16 -0.00086 0.00180 -0.00136
O17 0.00204 -0.00311 0.00053
O18 -0.01239 0.01659 0.00516
O19 -0.00016 0.00306 0.00074
O20 0.06591 0.00421 0.06576
O21 0.01877 0.00165 0.03006
O22 -0.00257 -0.00407 0.00410
O23 0.00323 -0.00007 0.00018
O24 0.00569 -0.00818 0.01716
O25 0.01686 0.01540 0.00567
O26 -0.00090 0.00364 0.00269
O27 0.00114 0.00043 0.00352
O28 -0.02089 -0.01474 0.01359
O29 0.01203 -0.00707 -0.01418
O30 0.01007 -0.01667 0.00188
O31 0.06402 0.06395 -0.02155
O32 -0.00483 0.00185 0.00025
O33 -0.01982 -0.00529 -0.01611
O34 -0.02182 -0.01814 0.00414
O35 -0.00139 -0.00019 0.00114
O36 0.00581 0.00817 -0.00987
K1 0.00189 -0.00279 -0.00040
K2 0.00205 0.00044 -0.00120
K3 -0.00071 0.00182 -0.00059
K4 0.00061 0.00969 0.00137
Rb1 0.00198 -0.00146 -0.00621
Rb2 0.01899 -0.00410 -0.00144
Rb3 0.00330 0.00844 0.01045
Rb4 -0.00315 -0.00283 0.00392
Ta1 -0.49147 0.05335 0.05686
Ta2 0.06132 -0.10757 -0.00390
Ta3 0.00144 -0.00769 0.00251
Ta4 -0.01905 -0.00396 0.00205
Ta5 0.02526 -0.00013 0.00331
Ta6 -0.00013 0.00653 -0.01643
Ta7 0.05682 -0.05460 -0.08912
Ta8 -0.02088 0.00110 -0.00742
Ta9 0.01717 -0.00077 -0.00699
Ta10 0.06053 -0.00113 0.08537
Ta11 0.05932 0.07197 -0.04529
Ta12 0.03956 0.00057 0.00373
Au1 -0.00128 -0.00451 -0.00121
Au2 -0.00185 -0.00288 -0.00100
Au3 -0.00795 -0.00756 -0.00176
Au4 -0.00198 -0.00306 -0.00132

Ta1 moved by -0.01500 0.00001 0.00000; energy -211735.157806
O1 0.00453 0.00552 -0.01378
O2 -0.08182 0.08766 0.06985
O3 -0.03790 0.02023 -0.01889
O4 -0.04824 -0.02411 0.01898
O5 0.01115 -0.01322 -0.01260
O6 -0.00335 0.00071 -0.00050
O7 0.01858 -0.00161 -0.01306
O8 0.01197 -0.01239 0.00382
O9 0.00046 -0.00097 0.00392
O10 -0.01771 -0.02607 0.01290
O11 0.00151 -0.00451 0.00057
O12 0.02357 -0.01611 -0.00692
O13 0.01032 -0.00781 0.00864
O14 0.00435 -0.00122 0.00047
O15 0.02224 -0.00463 0.01987
O16 0.00224 -0.00058 0.00072
O17 -0.00025 0.00577 0.00089
O18 0.01234 -0.01638 -0.00341
O19 0.00238 -0.00484 -0.00074
O20 -0.06975 -0.00275 -0.07278
O21 -0.02032 -0.00249 -0.02977
O22 0.00033 0.00530 -0.00485
O23 -0.00343 0.00220 -0.00029
O24 -0.00108 0.00855 -0.01404
O25 -0.02167 -0.01703 -0.00726
O26 0.00056 -0.00514 -0.00367
O27 -0.00309 0.00110 -0.00678
O28 0.02031 0.01526 -0.01353
O29 -0.01233 0.00543 0.01584
O30 -0.00852 0.01525 -0.00094
O31 -0.06979 -0.06720 0.02684
O32 0.00084 0.00084 -0.00220
O33 0.02226 0.00578 0.01888
O34 0.02360 0.01872 -0.00492
O35 0.00038 0.00031 0.00017
O36 -0.00137 -0.00640 0.00756
K1 -0.00134 0.00759 0.00073
K2 -0.00169 -0.00009 0.00139
K3 0.00056 -0.00198 0.00077
K4 -0.00067 -0.00952 -0.00106
Rb1 -0.00103 0.00297 0.00662
Rb2 -0.01824 0.00314 0.00031
Rb3 -0.00413 -0.01174 -0.01118
Rb4 0.00292 -0.00031 -0.00389
Ta1 0.49632 -0.05673 -0.05590
Ta2 -0.06036 0.10645 0.00905
Ta3 -0.00253 0.00832 -0.00605
Ta4 0.01811 0.00648 -0.00835
Ta5 -0.02410 -0.00337 -0.00096
Ta6 0.00063 -0.00782 0.01184
Ta7 -0.05758 0.05710 0.08863
Ta8 0.02576 -0.00215 0.00851
Ta9 -0.01983 -0.00209 0.00826
Ta10 -0.06027 -0.00284 -0.08324
Ta11 -0.06188 -0.07637 0.04983
Ta12 -0.03817 -0.00074 -0.00076
Au1 0.00198 0.00650 0.00193
Au2 0.00154 0.00232 0.00073
Au3 0.00921 0.01092 0.00350
Au4 0.00144 0.00084 0.00030

Ta1 moved by 0.00710 0.01321 0.00000; energy -211735.157481
O1 -0.01171 -0.00867 0.01378
O2 -0.04055 0.23012 0.13756
O3 0.01763 0.01510 0.02220
O4 0.07406 0.10765 -0.03218
O5 -0.00348 0.00045 0.00112
O6 0.00135 -0.00054 -0.00084
O7 -0.02430 0.00666 0.01955
O8 -0.00345 0.00427 -0.00094
O9 0.00412 0.00078 0.00493
O10 0.00964 0.00347 -0.00116
O11 0.00433 -0.00698 -0.00008
O12 -0.00523 0.01248 -0.00366
O13 -0.00256 0.00335 0.00011
O14 -0.00432 0.00722 0.00131
O15 -0.00416 -0.00059 -0.00236
O16 -0.00340 -0.00361 0.00324
O17 0.00028 -0.00518 0.00339
O18 -0.00768 0.01813 0.00173
O19 0.00116 -0.00025 0.00120
O20 -0.00310 0.04062 0.00527
O21 0.01324 0.00441 0.02080
O22 -0.00715 -0.00819 0.00594
O23 0.00111 0.00091 -0.00218
O24 0.00352 -0.01267 0.02466
O25 0.02813 0.01409 -0.01383
O26 -0.00058 -0.00596 -0.00167
O27 0.00233 -0.00048 0.00533
O28 -0.01444 -0.00807 0.01161
O29 0.00490 -0.00147 -0.00465
O30 0.00998 -0.02384 0.00351
O31 0.02312 0.09618 0.01140
O32 -0.00261 0.00183 0.00274
O33 -0.02635 -0.00729 -0.02374
O34 -0.00404 -0.00091 -0.00211
O35 -0.00005 -0.00378 -0.00137
O36 0.00492 0.00274 -0.00253
K1 -0.00195 0.01215 0.00427
K2 0.00138 0.00011 -0.00121
K3 0.00024 0.00040 0.00013
K4 0.00737 0.01551 -0.00135
Rb1 -0.00373 -0.00507 0.00108
Rb2 0.00525 -0.00723 0.00001
Rb3 0.01210 0.00567 0.01407
Rb4 -0.00208 -0.00483 -0.00103
Ta1 -0.19077 -0.51095 -0.08071
Ta2 -0.02170 -0.02392 -0.01175
Ta3 -0.00248 0.00364 -0.00551
Ta4 -0.01654 0.01512 -0.01191
Ta5 0.01792 -0.00064 -0.01005
Ta6 0.00495 0.01122 -0.02244
Ta7 0.02984 -0.09877 -0.05505
Ta8 -0.00771 0.00436 -0.00672
Ta9 0.00508 0.00985 -0.00651
Ta10 0.01464 -0.00799 0.02674
Ta11 0.09255 0.09872 -0.06413
Ta12 0.02456 -0.00168 0.01940
Au1 -0.00161 0.00240 -0.00029
Au2 -0.00221 -0.00143 -0.00059
Au3 0.00105 0.01201 0.00695
Au4 -0.00086 -0.00059 -0.00147

Ta1 moved by -0.00710 -0.01321 0.00000; energy -211735.157499
O1 0.00755 0.00870 -0.01615
O2 0.04609 -0.23792 -0.14711
O3 -0.01946 -0.01502 -0.02636
O4 -0.06321 -0.09499 0.02480
O5 0.00134 0.00124 -0.00296
O6 -0.00402 0.00472 0.00130
O7 0.02290 -0.00740 -0.01836
O8 0.00335 -0.00465 -0.00005
O9 -0.00348 0.00072 -0.00278
O10 -0.00923 -0.00296 0.00023
O11 -0.00448 0.00501 0.00201
O12 0.00717 -0.01689 0.00382
O13 0.00205 0.00082 -0.00058
O14 0.00375 -0.00439 -0.00114
O15 0.00431 -0.00135 0.00212
O16 0.00472 0.00479 -0.00386
O17 0.00154 0.00779 -0.00192
O18 0.00742 -0.01763 0.00010
O19 0.00103 -0.00153 -0.00117
O20 0.00506 -0.04216 -0.00629
O21 -0.01456 -0.00524 -0.02015
O22 0.00483 0.00929 -0.00658
O23 -0.00130 0.00122 0.00212
O24 0.00109 0.01285 -0.02118
O25 -0.03270 -0.01541 0.01220
O26 0.00023 0.00436 0.00063
O27 -0.00421 0.00198 -0.00845
O28 0.01352 0.00834 -0.01125
O29 -0.00514 -0.00017 0.00634
O30 -0.00828 0.02216 -0.00247
O31 -0.03052 -0.09960 -0.00596
O32 -0.00141 0.00088 -0.00464
O33 0.02832 0.00770 0.02614
O34 0.00580 0.00153 0.00138
O35 -0.00099 0.00393 0.00266
O36 -0.00045 -0.00098 0.00028
K1 0.00256 -0.00743 -0.00398
K2 -0.00101 0.00024 0.00136
K3 -0.00038 -0.00057 0.00004
K4 -0.00756 -0.01535 0.00179
Rb1 0.00471 0.00656 -0.00069
Rb2 -0.00466 0.00626 -0.00106
Rb3 -0.01302 -0.00886 -0.01482
Rb4 0.00180 0.00165 0.00108
Ta1 0.18056 0.51123 0.09455
Ta2 0.02341 0.02073 0.01689
Ta3 0.00139 -0.00301 0.00188
Ta4 0.01522 -0.01249 0.00553
Ta5 -0.01641 -0.00287 0.01234
Ta6 -0.00440 -0.01239 0.01749
Ta7 -0.02964 0.10042 0.05298
Ta8 0.01247 -0.00534 0.00754
Ta9 -0.00760 -0.01244 0.00759
Ta10 -0.01469 0.00391 -0.02513
Ta11 -0.09332 -0.10141 0.06745
Ta12 -0.02270 0.00126 -0.01612
Au1 0.00227 -0.00039 0.00098
Au2 0.00187 0.00083 0.00032
Au3 0.00018 -0.00868 -0.00515
Au4 0.00030 -0.00163 0.00043

Ta1 moved by 0.00002 0.00354 0.01458; energy -211735.156985
O1 -0.00240 0.00171 -0.01017
O2 -0.09081 0.26347 0.23569
O3 0.03925 -0.00655 0.07813
O4 -0.00471 0.01920 0.02832
O5 -0.00632 0.00632 0.01718
O6 -0.00346 0.00237 -0.01056
O7 0.00375 0.00127 -0.00163
O8 -0.01043 0.01374 -0.00188
O9 -0.00656 0.00094 -0.01052
O10 0.00504 0.01181 0.00014
O11 0.00262 -0.00261 0.00075
O12 0.00371 -0.00762 0.02001
O13 -0.00558 0.01007 -0.01325
O14 -0.00156 0.00269 -0.00390
O15 -0.00469 0.00359 -0.00067
O16 0.00596 0.00795 -0.00860
O17 0.00189 -0.00140 -0.00629
O18 0.00534 -0.00720 0.00147
O19 0.00342 0.00023 -0.00619
O20 0.00045 0.04399 0.07359
O21 -0.00411 -0.00007 -0.01795
O22 0.00543 0.00942 -0.00899
O23 0.00249 -0.00746 -0.01524
O24 0.00545 0.00489 -0.00485
O25 0.02014 -0.01959 0.02053
O26 -0.00111 -0.00335 -0.00306
O27 -0.00936 0.00226 -0.01599
O28 0.00834 0.00814 -0.00562
O29 0.01051 -0.00691 -0.02011
O30 -0.00048 0.00183 0.00283
O31 -0.04473 -0.02099 0.05746
O32 -0.00394 0.00279 -0.00676
O33 0.01366 -0.00061 0.02031
O34 -0.02058 -0.02060 0.00791
O35 -0.00090 0.00099 0.00382
O36 0.00296 0.00754 -0.01638
K1 -0.00242 0.01249 0.00398
K2 0.00034 0.00084 0.00514
K3 0.00056 0.00154 0.00342
K4 0.00251 -0.00070 -0.00691
Rb1 -0.00689 0.00214 0.01256
Rb2 -0.00299 -0.00177 -0.01063
Rb3 0.01396 0.00837 0.01210
Rb4 0.00189 -0.00526 0.01097
Ta1 0.06296 -0.25910 -0.55939
Ta2 0.02180 -0.06425 -0.08152
Ta3 -0.00046 -0.00728 0.02363
Ta4 -0.00088 -0.00066 0.00722
Ta5 0.00060 -0.00591 0.01616
Ta6 -0.00008 -0.00491 0.02255
Ta7 -0.05983 0.01714 0.03489
Ta8 -0.00540 -0.00383 0.03887
Ta9 0.00087 -0.01024 0.01620
Ta10 0.07411 0.00011 0.09018
Ta11 -0.02673 -0.02631 0.00376
Ta12 0.00516 0.01769 -0.02669
Au1 -0.00282 -0.00328 -0.00301
Au2 -0.00004 0.00133 0.00114
Au3 0.00610 0.01342 0.00586
Au4 -0.00101 -0.00383 0.00000

Ta1 moved by -0.00002 -0.00354 -0.01458; energy -211735.156887
O1 -0.00165 -0.00157 0.00751
O2 0.09838 -0.28356 -0.24808
O3 -0.03449 0.00535 -0.07560
O4 0.00573 -0.01838 -0.02959
O5 0.00411 -0.00458 -0.01891
O6 0.00074 0.00192 0.01098
O7 -0.00472 -0.00212 0.00242
O8 0.01018 -0.01394 0.00085
O9 0.00706 0.00055 0.01249
O10 -0.00471 -0.01130 -0.00111
O11 -0.00286 0.00076 0.00117
O12 -0.00171 0.00308 -0.01967
O13 0.00502 -0.00582 0.01266
O14 0.00104 0.00005 0.00401
O15 0.00471 -0.00545 0.00031
O16 -0.00452 -0.00662 0.00785
O17 -0.00005 0.00408 0.00765
O18 -0.00539 0.00744 0.00035
O19 -0.00121 -0.00198 0.00619
O20 -0.00301 -0.04380 -0.07843
O21 0.00279 -0.00074 0.01844
O22 -0.00758 -0.00809 0.00818
O23 -0.00264 0.00960 0.01521
O24 -0.00080 -0.00449 0.00786
O25 -0.02531 0.01855 -0.02143
O26 0.00074 0.00184 0.00210
O27 0.00736 -0.00073 0.01267
O28 -0.00898 -0.00769 0.00581
O29 -0.01077 0.00525 0.02161
O30 0.00202 -0.00320 -0.00193
O31 0.04233 0.02020 -0.05646
O32 -0.00010 -0.00010 0.00474
O33 -0.01115 0.00114 -0.01747
O34 0.02199 0.02087 -0.00853
O35 -0.00012 -0.00082 -0.00244
O36 0.00148 -0.00564 0.01392
K1 0.00303 -0.00791 -0.00368
K2 0.00002 -0.00049 -0.00494
K3 -0.00070 -0.00167 -0.00324
K4 -0.00259 0.00094 0.00722
Rb1 0.00803 -0.00060 -0.01225
Rb2 0.00356 0.00091 0.00951
Rb3 -0.01508 -0.01169 -0.01282
Rb4 -0.00221 0.00219 -0.01094
Ta1 -0.07083 0.28141 0.56870
Ta2 -0.01970 0.06102 0.08650
Ta3 -0.00057 0.00771 -0.02701
Ta4 -0.00011 0.00303 -0.01327
Ta5 0.00072 0.00240 -0.01347
Ta6 0.00054 0.00355 -0.02699
Ta7 0.05880 -0.01510 -0.03659
Ta8 0.01009 0.00266 -0.03772
Ta9 -0.00335 0.00735 -0.01497
Ta10 -0.07260 -0.00419 -0.08695
Ta11 0.02374 0.02132 0.00120
Ta12 -0.00350 -0.01776 0.02929
Au1 0.00346 0.00524 0.00364
Au2 -0.00028 -0.00191 -0.00142
Au3 -0.00488 -0.01003 -0.00411
Au4 0.00045 0.00154 -0.00102

Ta2 moved by 0.01500 -0.00001 0.00000; energy -211735.157766
O1 -0.01702 0.00481 -0.00283
O2 -0.00672 0.01433 0.00541
O3 -0.01497 0.00226 -0.01997
O4 -0.02467 -0.00891 0.00593
O5 0.02828 -0.00902 -0.00136
O6 -0.00045 0.00330 0.00001
O7 -0.02674 0.00341 0.00521
O8 0.00173 0.00132 0.00266
O9 0.01238 -0.00003 0.02617
O10 0.11762 0.10098 -0.05518
O11 0.00203 -0.01752 0.00174
O12 0.03870 0.00697 0.02222
O13 0.00123 0.00139 0.00022
O14 0.00047 -0.01065 -0.00752
O15 0.12939 -0.00649 0.11223
O16 0.01213 0.01566 -0.01950
O17 -0.01177 0.00438 0.01445
O18 0.01285 -0.00036 0.01378
O19 0.00370 -0.00037 0.00019
O20 0.06634 -0.07667 -0.04948
O21 0.00655 0.00407 0.00238
O22 -0.00319 0.00170 -0.00003
O23 -0.00052 0.00270 0.00226
O24 -0.01165 0.00166 0.00615
O25 0.02550 0.00290 -0.01088
O26 0.00097 -0.00960 -0.00500
O27 -0.00351 0.00130 -0.00216
O28 0.00561 -0.00031 0.00234
O29 -0.00203 0.00021 0.00081
O30 -0.02017 0.00475 -0.00148
O31 0.01499 0.00560 -0.01488
O32 -0.01814 0.01056 -0.00896
O33 -0.02095 0.00242 -0.00802
O34 -0.01227 -0.01200 0.00931
O35 -0.00464 0.01055 0.01014
O36 0.00333 0.00303 0.00017
K1 -0.00281 -0.01355 0.00565
K2 -0.00021 0.00218 -0.00063
K3 0.00267 0.00020 0.00091
K4 0.00267 -0.00107 0.00152
Rb1 0.00245 0.00194 -0.00110
Rb2 0.00588 0.00728 0.00046
Rb3 -0.00368 -0.00227 -0.00282
Rb4 -0.00459 -0.00335 -0.00904
Ta1 0.06119 -0.05860 0.03677
Ta2 -0.50179 -0.00665 0.00035
Ta3 -0.02222 -0.01050 -0.00792
Ta4 0.05273 0.05268 -0.06391
Ta5 0.06061 0.01165 0.07536
Ta6 0.01853 -0.01371 -0.00579
Ta7 -0.07708 -0.00532 -0.01293
Ta8 0.00417 -0.00384 0.00098
Ta9 -0.00611 0.00764 0.00117
Ta10 0.01511 0.00093 0.00451
Ta11 0.05636 -0.01068 -0.00048
Ta12 0.05668 -0.01572 -0.06314
Au1 -0.00928 -0.01041 -0.00701
Au2 -0.00318 -0.00277 0.00012
Au3 0.00930 0.01960 0.01197
Au4 -0.00183 -0.00399 -0.00156

Ta2 moved by -0.01500 0.00001 0.00000; energy -211735.157733
O1 0.01291 -0.00475 0.00044
O2 0.00691 -0.01468 -0.00694
O3 0.01373 -0.00193 0.01657
O4 0.02516 0.01014 -0.00684
O5 -0.03107 0.01177 -0.00029
O6 -0.00228 0.00097 0.00040
O7 0.02543 -0.00413 -0.00405
O8 -0.00187 -0.00151 -0.00365
O9 -0.01186 0.00153 -0.02428
O10 -0.11232 -0.09236 0.04885
O11 -0.00227 0.01582 0.00021
O12 -0.03809 -0.01295 -0.02084
O13 -0.00172 0.00283 -0.00081
O14 -0.00103 0.01335 0.00759
O15 -0.13542 0.00472 -0.12323
O16 -0.01071 -0.01432 0.01868
O17 0.01367 -0.00176 -0.01314
O18 -0.01305 0.00069 -0.01210
O19 -0.00147 -0.00141 -0.00022
O20 -0.06446 0.07184 0.04544
O21 -0.00800 -0.00492 -0.00186
O22 0.00096 -0.00049 -0.00070
O23 0.00036 -0.00059 -0.00235
O24 0.01635 -0.00139 -0.00284
O25 -0.02947 -0.00447 0.01087
O26 -0.00131 0.00808 0.00400
O27 0.00156 0.00022 -0.00109
O28 -0.00629 0.00074 -0.00215
O29 0.00186 -0.00188 0.00074
O30 0.02199 -0.00642 0.00254
O31 -0.01581 -0.00526 0.01567
O32 0.01405 -0.00786 0.00695
O33 0.02338 -0.00199 0.01056
O34 0.01397 0.01250 -0.01006
O35 0.00364 -0.01047 -0.00889
O36 0.00112 -0.00120 -0.00259
K1 0.00348 0.01824 -0.00542
K2 0.00058 -0.00184 0.00083
K3 -0.00282 -0.00034 -0.00072
K4 -0.00277 0.00135 -0.00118
Rb1 -0.00143 -0.00041 0.00149
Rb2 -0.00533 -0.00828 -0.00158
Rb3 0.00280 -0.00090 0.00221
Rb4 0.00427 0.00022 0.00909
Ta1 -0.06053 0.05804 -0.03420
Ta2 0.50491 0.00046 0.01977
Ta3 0.02118 0.01095 0.00459
Ta4 -0.05426 -0.05038 0.05780
Ta5 -0.05880 -0.01502 -0.07280
Ta6 -0.01807 0.01250 0.00109
Ta7 0.07708 0.00737 0.01120
Ta8 0.00055 0.00275 0.00007
Ta9 0.00354 -0.01044 0.00010
Ta10 -0.01475 -0.00496 -0.00226
Ta11 -0.05871 0.00653 0.00452
Ta12 -0.05549 0.01580 0.06716
Au1 0.01000 0.01223 0.00770
Au2 0.00288 0.00221 -0.00040
Au3 -0.00816 -0.01627 -0.01025
Au4 0.00129 0.00176 0.00056

Ta2 moved by 0.00710 0.01321 0.00000; energy -211735.157650
O1 -0.00844 0.00517 -0.00208
O2 0.00762 -0.01034 -0.00315
O3 0.00983 0.00176 0.01330
O4 0.01550 0.02143 -0.00433
O5 0.01334 0.04170 -0.00876
O6 0.00310 -0.00112 0.00336
O7 -0.01356 0.00456 0.00071
O8 -0.00059 -0.00644 -0.00229
O9 0.01355 0.00030 0.03519
O10 0.15126 0.17971 -0.08641
O11 -0.00057 -0.02537 0.00316
O12 0.01181 0.03642 0.03634
O13 0.00060 -0.00087 0.00338
O14 -0.00321 -0.00152 -0.00471
O15 0.07381 0.02899 0.06280
O16 0.00872 0.01187 -0.01189
O17 -0.01775 0.00189 0.01763
O18 0.00304 0.01787 0.01243
O19 0.00096 0.00070 0.00060
O20 -0.00808 0.09110 0.04846
O21 0.01187 0.00397 0.01622
O22 -0.00517 -0.00295 0.00279
O23 0.00115 0.00019 -0.00088
O24 -0.01027 0.00600 0.00582
O25 0.00556 0.03373 -0.01338
O26 0.00011 -0.00469 -0.00326
O27 -0.00135 0.00071 0.00099
O28 -0.00596 -0.00953 0.00959
O29 -0.00051 -0.00020 0.00207
O30 -0.02856 0.00645 -0.00392
O31 0.00585 0.00085 0.01335
O32 -0.01067 0.00768 -0.00498
O33 -0.00163 0.00939 -0.00027
O34 -0.00431 0.00467 0.00357
O35 0.00077 0.01381 0.00663
O36 0.00419 -0.00050 0.00168
K1 -0.01473 0.01274 -0.00905
K2 0.00082 0.00163 -0.00134
K3 0.00119 -0.00048 0.00082
K4 0.00112 0.00395 0.00112
Rb1 -0.00104 0.00340 0.00050
Rb2 0.00768 0.00968 0.00130
Rb3 0.00217 0.00931 0.00541
Rb4 -0.00347 -0.00879 0.00176
Ta1 -0.06520 0.00099 -0.04553
Ta2 -0.24879 -0.45597 0.04866
Ta3 -0.02056 -0.00537 -0.01725
Ta4 0.08738 0.07166 -0.08816
Ta5 0.03245 -0.00278 0.04241
Ta6 0.01439 -0.01018 -0.01042
Ta7 -0.04743 -0.00425 -0.07063
Ta8 -0.00371 0.00515 -0.00736
Ta9 0.00424 0.01034 -0.00158
Ta10 -0.00205 0.00615 -0.00778
Ta11 0.02152 -0.03492 0.00881
Ta12 0.00953 -0.09148 -0.01931
Au1 0.00243 0.01579 0.00978
Au2 -0.00281 -0.00381 0.00125
Au3 0.00412 0.00168 0.00756
Au4 -0.00126 -0.00182 -0.00070

Ta2 moved by -0.00710 -0.01321 0.00000; energy -211735.157772
O1 0.00425 -0.00506 -0.00041
O2 -0.00746 0.00987 0.00159
O3 -0.01097 -0.00147 -0.01659
O4 -0.01484 -0.02021 0.00337
O5 -0.01582 -0.03979 0.00689
O6 -0.00581 0.00538 -0.00292
O7 0.01228 -0.00532 0.00033
O8 0.00041 0.00610 0.00122
O9 -0.01298 0.00119 -0.03305
O10 -0.13535 -0.16330 0.07388
O11 0.00022 0.02366 -0.00111
O12 -0.01278 -0.04365 -0.03327
O13 -0.00108 0.00506 -0.00394
O14 0.00267 0.00419 0.00479
O15 -0.07349 -0.02922 -0.06453
O16 -0.00727 -0.01048 0.01097
O17 0.01956 0.00078 -0.01621
O18 -0.00320 -0.01758 -0.01073
O19 0.00127 -0.00246 -0.00063
O20 0.01197 -0.09436 -0.05228
O21 -0.01332 -0.00482 -0.01572
O22 0.00293 0.00417 -0.00352
O23 -0.00132 0.00193 0.00080
O24 0.01492 -0.00567 -0.00256
O25 -0.01077 -0.03418 0.01105
O26 -0.00048 0.00318 0.00227
O27 -0.00061 0.00080 -0.00424
O28 0.00524 0.00990 -0.00939
O29 0.00031 -0.00148 -0.00047
O30 0.03022 -0.00800 0.00495
O31 -0.00679 -0.00061 -0.01251
O32 0.00664 -0.00498 0.00299
O33 0.00395 -0.00891 0.00286
O34 0.00584 -0.00429 -0.00419
O35 -0.00181 -0.01367 -0.00529
O36 0.00026 0.00232 -0.00405
K1 0.01516 -0.00804 0.00922
K2 -0.00045 -0.00127 0.00152
K3 -0.00133 0.00033 -0.00064
K4 -0.00120 -0.00371 -0.00077
Rb1 0.00205 -0.00185 -0.00010
Rb2 -0.00719 -0.01065 -0.00240
Rb3 -0.00302 -0.01253 -0.00606
Rb4 0.00315 0.00566 -0.00166
Ta1 0.06570 -0.00047 0.04795
Ta2 0.23470 0.43895 -0.03017
Ta3 0.01937 0.00577 0.01379
Ta4 -0.08796 -0.06909 0.08136
Ta5 -0.03057 -0.00035 -0.03948
Ta6 -0.01386 0.00889 0.00578
Ta7 0.04758 0.00639 0.06926
Ta8 0.00846 -0.00623 0.00837
Ta9 -0.00676 -0.01313 0.00286
Ta10 0.00241 -0.01001 0.00992
Ta11 -0.02379 0.03053 -0.00449
Ta12 -0.00782 0.09140 0.02228
Au1 -0.00166 -0.01387 -0.00911
Au2 0.00249 0.00324 -0.00151
Au3 -0.00302 0.00144 -0.00595
Au4 0.00073 -0.00042 -0.00032

Ta2 moved by 0.00002 0.00354 0.01458; energy -211735.157718
O1 -0.01210 0.00457 -0.00451
O2 0.00544 -0.00170 0.00946
O3 0.00884 0.00202 0.01828
O4 0.00667 0.00462 0.00985
O5 -0.02037 0.04480 0.04173
O6 -0.00497 0.00562 -0.00612
O7 -0.02336 0.00137 0.00886
O8 -0.00083 -0.00598 -0.00607
O9 -0.00264 0.00362 -0.00895
O10 -0.02650 -0.02437 0.04557
O11 -0.00202 0.00426 0.00367
O12 -0.01490 -0.01358 0.03748
O13 0.00444 0.00157 -0.01004
O14 -0.00291 -0.00908 -0.01171
O15 0.11875 -0.00398 0.17051
O16 0.01134 0.01789 -0.02546
O17 0.00435 0.00077 -0.00611
O18 0.00271 0.00376 -0.01034
O19 0.00481 -0.00521 -0.01100
O20 -0.01205 0.06063 0.08701
O21 -0.01151 0.00308 -0.01927
O22 0.00395 0.00834 -0.00850
O23 0.00180 -0.00472 -0.00875
O24 0.00617 0.00296 0.00176
O25 0.00109 0.00956 0.02726
O26 0.00059 -0.01220 -0.00830
O27 -0.01159 0.00214 -0.01944
O28 0.00755 0.01158 -0.00722
O29 0.00297 -0.00003 -0.00630
O30 0.00620 0.00020 0.00769
O31 -0.01468 0.01120 0.02582
O32 -0.01912 0.00885 -0.01454
O33 0.02571 0.00235 0.03108
O34 0.01289 0.01342 -0.00724
O35 0.00456 -0.00650 -0.00569
O36 0.00107 0.00030 -0.00988
K1 0.00290 -0.00834 -0.00661
K2 -0.00039 0.00053 0.00638
K3 0.00099 0.00049 0.00541
K4 -0.00032 0.00172 -0.00354
Rb1 0.00123 0.00244 0.00162
Rb2 0.00119 0.00110 -0.00882
Rb3 -0.00026 0.00670 0.00200
Rb4 -0.00878 0.00280 0.02132
Ta1 -0.03153 -0.00469 -0.09720
Ta2 -0.00370 -0.07102 -0.50584
Ta3 -0.00875 -0.01393 0.03028
Ta4 -0.02025 -0.01697 0.00853
Ta5 0.07204 0.00884 0.08052
Ta6 0.00656 -0.00943 0.02042
Ta7 -0.00218 -0.06235 0.04680
Ta8 0.00473 -0.00513 0.02591
Ta9 -0.00304 0.00123 0.02635
Ta10 -0.01129 -0.00321 0.00729
Ta11 -0.00457 -0.01519 -0.02954
Ta12 -0.07704 -0.00816 0.03077
Au1 0.00647 0.02134 0.01206
Au2 0.00168 0.00498 0.00373
Au3 0.01080 0.02162 0.00956
Au4 0.00115 0.00252 0.00200

Ta2 moved by -0.00002 -0.00354 -0.01458; energy -211735.157599
O1 0.00795 -0.00446 0.00198
O2 -0.00514 0.00120 -0.01098
O3 -0.00982 -0.00173 -0.02127
O4 -0.00590 -0.00340 -0.01076
O5 0.01533 -0.03989 -0.04184
O6 0.00223 -0.00136 0.00649
O7 0.02210 -0.00214 -0.00781
O8 0.00070 0.00567 0.00507
O9 0.00306 -0.00217 0.01064
O10 0.02684 0.02510 -0.04663
O11 0.00179 -0.00594 -0.00173
O12 0.01618 0.00832 -0.03738
O13 -0.00489 0.00259 0.00944
O14 0.00244 0.01167 0.01175
O15 -0.13185 0.00273 -0.18379
O16 -0.00985 -0.01655 0.02468
O17 -0.00240 0.00184 0.00731
O18 -0.00282 -0.00339 0.01206
O19 -0.00259 0.00336 0.01092
O20 0.01587 -0.06659 -0.09005
O21 0.01000 -0.00389 0.01965
O22 -0.00610 -0.00704 0.00768
O23 -0.00197 0.00688 0.00863
O24 -0.00144 -0.00267 0.00140
O25 -0.00440 -0.01173 -0.02627
O26 -0.00094 0.01059 0.00728
O27 0.00954 -0.00062 0.01603
O28 -0.00817 -0.01105 0.00734
O29 -0.00315 -0.00163 0.00786
O30 -0.00435 -0.00174 -0.00666
O31 0.01367 -0.01077 -0.02476
O32 0.01498 -0.00614 0.01245
O33 -0.02315 -0.00186 -0.02822
O34 -0.01112 -0.01284 0.00651
O35 -0.00551 0.00660 0.00699
O36 0.00337 0.00149 0.00745
K1 -0.00223 0.01291 0.00693
K2 0.00074 -0.00019 -0.00614
K3 -0.00112 -0.00064 -0.00519
K4 0.00023 -0.00144 0.00382
Rb1 -0.00020 -0.00089 -0.00119
Rb2 -0.00062 -0.00201 0.00765
Rb3 -0.00060 -0.00988 -0.00258
Rb4 0.00865 -0.00600 -0.02152
Ta1 0.03149 0.00510 0.09875
Ta2 0.01869 0.07130 0.52068
Ta3 0.00774 0.01448 -0.03351
Ta4 0.01849 0.01891 -0.01402
Ta5 -0.07053 -0.01215 -0.07761
Ta6 -0.00610 0.00817 -0.02482
Ta7 0.00222 0.06340 -0.04795
Ta8 0.00003 0.00398 -0.02474
Ta9 0.00050 -0.00397 -0.02493
Ta10 0.01149 -0.00074 -0.00521
Ta11 0.00198 0.01083 0.03375
Ta12 0.07748 0.00790 -0.02753
Au1 -0.00569 -0.01911 -0.01129
Au2 -0.00198 -0.00550 -0.00395
Au3 -0.00954 -0.01814 -0.00788
Au4 -0.00166 -0.00474 -0.00300

Ta3 moved by 0.01500 -0.00001 0.00000; energy -211735.157682
O1 -0.01641 0.00121 0.00323
O2 -0.00023 0.00143 0.00157
O3 0.00673 0.00458 0.00034
O4 -0.00186 0.00148 -0.00015
O5 0.00152 0.00140 -0.00092
O6 0.06757 -0.07321 -0.05088
O7 -0.01372 0.00289 0.01498
O8 0.01353 -0.00080 0.01247
O9 0.14066 -0.00712 0.12989
O10 0.01154 0.01548 -0.02000
O11 0.00047 -0.01362 -0.00706
O12 0.00243 -0.00291 0.00037
O13 0.03880 0.01214 0.02199
O14 0.00217 -0.01558 0.00056
O15 0.01223 -0.00174 0.02497
O16 0.10814 0.09026 -0.04525
O17 -0.02577 0.00507 0.00521
O18 0.00168 0.00162 0.00397
O19 0.02955 -0.01138 -0.00082
O20 0.00122 0.00064 -0.00144
O21 -0.01565 0.00222 -0.01879
O22 -0.02672 -0.00923 0.00634
O23 -0.00773 0.01566 0.00680
O24 -0.01283 0.00523 0.00033
O25 -0.00139 0.00154 0.00050
O26 -0.00436 0.00962 0.00935
O27 -0.02356 0.00321 -0.01099
O28 -0.01374 -0.01209 0.01000
O29 0.01575 0.00482 -0.01462
O30 -0.01559 0.00865 -0.00786
O31 -0.00244 0.00126 0.00037
O32 -0.02346 0.00710 -0.00308
O33 -0.00121 0.00077 0.00096
O34 0.00673 -0.00023 0.00198
O35 0.00070 -0.00864 -0.00375
O36 0.02907 0.00459 -0.01140
K1 -0.00424 0.00107 -0.00845
K2 0.00587 0.00712 0.00111
K3 0.00265 -0.00122 0.00146
K4 0.00267 0.00042 0.00098
Rb1 -0.00300 -0.00006 -0.00238
Rb2 -0.00004 0.00155 -0.00130
Rb3 0.00165 -0.00059 -0.00167
Rb4 -0.00289 -0.01886 0.00548
Ta1 0.00226 -0.00314 0.00212
Ta2 -0.02086 -0.01219 -0.00319
Ta3 -0.51211 0.00933 -0.02910
Ta4 0.06216 0.01480 0.07337
Ta5 0.05492 0.05160 -0.05985
Ta6 0.05903 -0.00972 -0.00526
Ta7 0.01530 0.00404 0.00281
Ta8 0.06618 -0.06102 0.03747
Ta9 0.05584 -0.01693 -0.06614
Ta10 -0.07741 -0.00853 -0.01097
Ta11 0.01725 -0.01548 -0.00189
Ta12 -0.00405 0.00905 0.00187
Au1 -0.00278 -0.00151 0.00052
Au2 -0.00996 -0.01142 -0.00694
Au3 -0.00097 -0.00127 -0.00020
Au4 0.00871 0.01666 0.01099

Ta3 moved by -0.01500 0.00001 0.00000; energy -211735.157707
O1 0.01229 -0.00109 -0.00575
O2 0.00040 -0.00177 -0.00307
O3 -0.00789 -0.00428 -0.00368
O4 0.00247 -0.00037 -0.00083
O5 -0.00368 0.00028 -0.00091
O6 -0.07140 0.08140 0.05368
O7 0.01250 -0.00363 -0.01390
O8 -0.01366 0.00054 -0.01338
O9 -0.13349 0.00829 -0.11657
O10 -0.01135 -0.01523 0.01926
O11 -0.00067 0.01183 0.00907
O12 -0.00046 -0.00164 -0.00014
O13 -0.03788 -0.00645 -0.02368
O14 -0.00270 0.01818 -0.00042
O15 -0.01196 -0.00021 -0.02498
O16 -0.11174 -0.09721 0.04976
O17 0.02775 -0.00246 -0.00398
O18 -0.00188 -0.00138 -0.00221
O19 -0.02667 0.00859 0.00061
O20 -0.00036 -0.00174 -0.00051
O21 0.01428 -0.00310 0.01938
O22 0.02463 0.01032 -0.00714
O23 0.00756 -0.01354 -0.00686
O24 0.01750 -0.00489 0.00285
O25 -0.00361 -0.00284 -0.00189
O26 0.00397 -0.01106 -0.01023
O27 0.02151 -0.00161 0.00782
O28 0.01299 0.01246 -0.00973
O29 -0.01593 -0.00657 0.01621
O30 0.01730 -0.01019 0.00885
O31 0.00162 -0.00099 0.00043
O32 0.01925 -0.00426 0.00101
O33 0.00353 -0.00025 0.00166
O34 -0.00512 0.00067 -0.00264
O35 -0.00175 0.00880 0.00511
O36 -0.02567 -0.00247 0.00755
K1 0.00489 0.00357 0.00875
K2 -0.00546 -0.00668 -0.00091
K3 -0.00279 0.00105 -0.00129
K4 -0.00278 -0.00018 -0.00066
Rb1 0.00403 0.00160 0.00279
Rb2 0.00063 -0.00244 0.00018
Rb3 -0.00253 -0.00257 0.00108
Rb4 0.00252 0.01570 -0.00539
Ta1 -0.00171 0.00338 0.00043
Ta2 0.02254 0.00980 0.00838
Ta3 0.50931 -0.00540 0.01043
Ta4 -0.06369 -0.01245 -0.07976
Ta5 -0.05312 -0.05491 0.06210
Ta6 -0.05857 0.00828 0.00092
Ta7 -0.01535 -0.00182 -0.00471
Ta8 -0.06166 0.06081 -0.03652
Ta9 -0.05787 0.01373 0.06624
Ta10 0.07771 0.00465 0.01305
Ta11 -0.01958 0.01110 0.00629
Ta12 0.00577 -0.00934 0.00102
Au1 0.00346 0.00343 0.00021
Au2 0.00962 0.01097 0.00670
Au3 0.00216 0.00452 0.00192
Au4 -0.00920 -0.01896 -0.01199

Ta3 moved by 0.00710 0.01321 0.00000; energy -211735.157828
O1 -0.01435 0.00579 0.00285
O2 0.00137 -0.00116 -0.00172
O3 0.01213 0.00452 0.01454
O4 -0.00376 -0.00314 0.00274
O5 -0.00124 0.00225 -0.00011
O6 -0.01523 0.09255 0.05360
O7 -0.01974 0.00048 0.01810
O8 0.00329 0.01846 0.01088
O9 0.07341 0.02518 0.06518
O10 0.00824 0.01147 -0.01193
O11 -0.00360 -0.00359 -0.00412
O12 0.00179 -0.00524 0.00361
O13 0.01321 0.04278 0.03457
O14 -0.00051 -0.02341 0.00172
O15 0.01316 -0.00157 0.03364
O16 0.13315 0.16259 -0.07018
O17 -0.01255 0.00649 0.00075
O18 -0.00071 -0.00616 -0.00118
O19 0.01479 0.04033 -0.00458
O20 0.00482 -0.00386 0.00245
O21 0.00957 0.00048 0.01452
O22 0.01313 0.02071 -0.00398
O23 0.00778 -0.00865 -0.00220
O24 -0.00375 0.00586 0.00107
O25 -0.00055 -0.00197 0.00218
O26 0.00102 0.01283 0.00575
O27 -0.00396 0.01007 -0.00346
O28 -0.00598 0.00445 0.00449
O29 0.00696 -0.00027 0.01285
O30 -0.00814 0.00582 -0.00375
O31 -0.00094 0.00081 0.00171
O32 -0.03174 0.00906 -0.00555
O33 0.00090 0.00013 0.00421
O34 -0.00496 -0.00985 0.00944
O35 -0.00023 -0.00372 -0.00201
O36 0.01008 0.03384 -0.01199
K1 -0.00287 -0.00455 0.00188
K2 0.00729 0.00934 0.00187
K3 0.00108 0.00367 0.00117
K4 0.00119 -0.00028 0.00085
Rb1 0.00284 0.01213 0.00593
Rb2 0.00095 0.00103 -0.00201
Rb3 -0.00184 0.00102 -0.00007
Rb4 -0.01518 0.01026 -0.00941
Ta1 -0.00586 0.00568 -0.00682
Ta2 -0.01881 -0.00687 -0.01283
Ta3 -0.22834 -0.43302 0.02112
Ta4 0.03246 -0.00098 0.03882
Ta5 0.08896 0.07047 -0.08289
Ta6 0.02341 -0.03345 0.00445
Ta7 -0.00170 0.00947 -0.00938
Ta8 -0.06197 -0.00064 -0.04555
Ta9 0.00743 -0.09286 -0.02162
Ta10 -0.04770 -0.00603 -0.07055
Ta11 0.01284 -0.01203 -0.00638
Ta12 0.00663 0.01180 -0.00103
Au1 -0.00230 -0.00263 0.00172
Au2 0.00166 0.01457 0.00947
Au3 -0.00044 0.00082 0.00076
Au4 0.00339 -0.00128 0.00638

Ta3 moved by -0.00710 -0.01321 0.00000; energy -211735.157725
O1 0.01027 -0.00573 -0.00530
O2 -0.00119 0.00082 0.00020
O3 -0.01329 -0.00422 -0.01785
O4 0.00438 0.00424 -0.00372
O5 -0.00092 -0.00058 -0.00173
O6 0.00964 -0.08661 -0.05138
O7 0.01862 -0.00127 -0.01714
O8 -0.00346 -0.01869 -0.01180
O9 -0.07302 -0.02544 -0.06165
O10 -0.00808 -0.01127 0.01129
O11 0.00338 0.00184 0.00613
O12 0.00017 0.00072 -0.00340
O13 -0.01066 -0.03577 -0.03799
O14 0.00009 0.02602 -0.00169
O15 -0.01294 -0.00037 -0.03392
O16 -0.14744 -0.17766 0.08081
O17 0.01453 -0.00385 0.00060
O18 0.00056 0.00655 0.00302
O19 -0.01224 -0.04218 0.00462
O20 -0.00398 0.00277 -0.00443
O21 -0.01104 -0.00131 -0.01405
O22 -0.01542 -0.01962 0.00323
O23 -0.00793 0.01090 0.00217
O24 0.00850 -0.00559 0.00221
O25 -0.00445 0.00068 -0.00360
O26 -0.00137 -0.01433 -0.00673
O27 0.00200 -0.00852 0.00023
O28 0.00538 -0.00397 -0.00435
O29 -0.00699 -0.00138 -0.01133
O30 0.00979 -0.00735 0.00472
O31 0.00016 -0.00054 -0.00095
O32 0.02770 -0.00635 0.00351
O33 0.00143 0.00039 -0.00160
O34 0.00662 0.01036 -0.01011
O35 -0.00079 0.00387 0.00337
O36 -0.00540 -0.03292 0.01055
K1 0.00351 0.00920 -0.00163
K2 -0.00683 -0.00895 -0.00169
K3 -0.00124 -0.00382 -0.00101
K4 -0.00131 0.00053 -0.00053
Rb1 -0.00184 -0.01055 -0.00548
Rb2 -0.00035 -0.00193 0.00092
Rb3 0.00097 -0.00420 -0.00052
Rb4 0.01505 -0.01342 0.00957
Ta1 0.00637 -0.00545 0.00941
Ta2 0.02065 0.00453 0.01814
Ta3 0.24291 0.44873 -0.03734
Ta4 -0.03413 0.00308 -0.04566
Ta5 -0.08816 -0.07411 0.08589
Ta6 -0.02302 0.03228 -0.00907
Ta7 0.00166 -0.00742 0.00759
Ta8 0.06679 -0.00078 0.04678
Ta9 -0.00997 0.08987 0.02278
Ta10 0.04786 0.00208 0.07226
Ta11 -0.01525 0.00775 0.01073
Ta12 -0.00497 -0.01209 0.00391
Au1 0.00300 0.00457 -0.00100
Au2 -0.00207 -0.01515 -0.00969
Au3 0.00162 0.00244 0.00098
Au4 -0.00384 -0.00081 -0.00728

Ta3 moved by 0.00002 0.00354 0.01458; energy -211735.157559
O1 0.00171 0.00302 -0.00106
O2 0.00169 -0.00510 -0.00912
O3 -0.01081 0.00343 -0.02041
O4 0.00526 0.00826 -0.00838
O5 0.00256 -0.00372 -0.01158
O6 -0.02208 0.07344 0.09621
O7 0.00253 -0.00080 -0.00603
O8 0.00270 0.00435 -0.01188
O9 0.13626 -0.00541 0.18655
O10 0.01099 0.01767 -0.02590
O11 -0.00342 -0.01167 -0.01122
O12 0.00559 -0.00296 -0.00955
O13 -0.01421 -0.00690 0.03667
O14 -0.00207 0.00575 0.00285
O15 -0.00244 0.00188 -0.00935
O16 -0.02353 -0.02172 0.04346
O17 -0.02175 0.00309 0.00915
O18 -0.00082 -0.00572 -0.00505
O19 -0.01436 0.04064 0.04065
O20 -0.00333 0.00296 -0.00691
O21 0.00953 0.00041 0.02079
O22 0.00515 0.00514 0.01031
O23 0.00516 0.00068 0.01164
O24 -0.00763 0.00498 -0.00147
O25 -0.00367 -0.00127 -0.00916
O26 0.00495 -0.00701 -0.00688
O27 0.02358 0.00267 0.02797
O28 0.01156 0.01337 -0.00693
O29 -0.01432 0.00959 0.02632
O30 -0.01637 0.00684 -0.01348
O31 0.00258 0.00092 -0.00659
O32 0.00291 0.00240 0.00595
O33 -0.00945 0.00136 -0.01638
O34 0.00826 0.01108 -0.00756
O35 0.00024 -0.01085 -0.00681
O36 0.00504 0.01191 0.02798
K1 -0.00806 0.00571 0.02025
K2 0.00055 0.00147 -0.00755
K3 -0.00028 0.00147 -0.00354
K4 0.00104 0.00069 0.00537
Rb1 0.00087 0.00969 0.00285
Rb2 -0.00012 0.00003 0.00592
Rb3 0.00030 0.00012 0.00144
Rb4 0.00227 -0.01227 -0.00717
Ta1 0.00253 -0.00427 0.02578
Ta2 -0.00781 -0.01524 0.03438
Ta3 -0.02544 -0.07800 -0.52516
Ta4 0.07315 0.01141 0.07749
Ta5 -0.01751 -0.01860 0.01109
Ta6 -0.00307 -0.01424 -0.03353
Ta7 -0.01171 0.00016 0.00510
Ta8 -0.02897 -0.00549 -0.10237
Ta9 -0.07901 -0.01166 0.02966
Ta10 -0.00236 -0.06479 0.04658
Ta11 0.00546 -0.01134 0.02455
Ta12 -0.00044 0.00296 0.02671
Au1 0.00220 0.00602 0.00433
Au2 0.00623 0.02027 0.01133
Au3 0.00197 0.00527 0.00327
Au4 0.01019 0.01789 0.00840

Ta3 moved by -0.00002 -0.00354 -0.01458; energy -211735.157659
O1 -0.00587 -0.00293 -0.00131
O2 -0.00151 0.00474 0.00765
O3 0.00971 -0.00318 0.01722
O4 -0.00472 -0.00724 0.00749
O5 -0.00473 0.00546 0.00979
O6 0.01601 -0.06391 -0.09436
O7 -0.00381 0.00008 0.00722
O8 -0.00292 -0.00468 0.01094
O9 -0.12220 0.00597 -0.17151
O10 -0.01088 -0.01742 0.02513
O11 0.00312 0.00999 0.01328
O12 -0.00366 -0.00153 0.00980
O13 0.01429 0.01174 -0.03701
O14 0.00154 -0.00317 -0.00272
O15 0.00282 -0.00379 0.00953
O16 0.02492 0.02276 -0.04399
O17 0.02370 -0.00044 -0.00782
O18 0.00061 0.00608 0.00683
O19 0.01950 -0.04576 -0.04253
O20 0.00419 -0.00405 0.00499
O21 -0.01116 -0.00123 -0.02060
O22 -0.00752 -0.00404 -0.01112
O23 -0.00545 0.00159 -0.01172
O24 0.01236 -0.00470 0.00480
O25 -0.00133 0.00000 0.00779
O26 -0.00539 0.00555 0.00594
O27 -0.02578 -0.00113 -0.03148
O28 -0.01240 -0.01309 0.00719
O29 0.01434 -0.01142 -0.02502
O30 0.01813 -0.00839 0.01455
O31 -0.00339 -0.00067 0.00739
O32 -0.00715 0.00030 -0.00799
O33 0.01187 -0.00085 0.01916
O34 -0.00670 -0.01075 0.00696
O35 -0.00128 0.01112 0.00819
O36 -0.00236 -0.00918 -0.03279
K1 0.00851 -0.00100 -0.01974
K2 -0.00016 -0.00111 0.00781
K3 0.00013 -0.00164 0.00377
K4 -0.00115 -0.00044 -0.00508
Rb1 0.00013 -0.00812 -0.00247
Rb2 0.00072 -0.00092 -0.00708
Rb3 -0.00119 -0.00330 -0.00207
Rb4 -0.00263 0.00925 0.00716
Ta1 -0.00202 0.00456 -0.02336
Ta2 0.00946 0.01275 -0.02930
Ta3 0.01135 0.07550 0.51204
Ta4 -0.07441 -0.00913 -0.08425
Ta5 0.01953 0.01566 -0.00943
Ta6 0.00377 0.01303 0.02902
Ta7 0.01182 0.00197 -0.00683
Ta8 0.03425 0.00424 0.10442
Ta9 0.07773 0.00885 -0.02875
Ta10 0.00265 0.06194 -0.04508
Ta11 -0.00780 0.00703 -0.02046
Ta12 0.00213 -0.00331 -0.02399
Au1 -0.00152 -0.00413 -0.00366
Au2 -0.00664 -0.02114 -0.01164
Au3 -0.00080 -0.00204 -0.00155
Au4 -0.01081 -0.02034 -0.00936

Ta4 moved by 0.01500 -0.00001 0.00000; energy -211735.157510
O1 -0.02493 0.00986 0.00274
O2 -0.00291 0.00255 0.00029
O3 -0.00222 0.00144 -0.00579
O4 0.01943 0.02785 -0.01574
O5 -0.01236 0.00051 0.00910
O6 -0.02043 0.01507 -0.00636
O7 -0.02444 0.01999 0.01145
O8 0.00242 0.00002 0.00064
O9 0.02622 0.00648 0.00394
O10 0.03847 -0.00214 -0.02768
O11 0.11625 -0.16234 -0.03225
O12 -0.00618 -0.00697 0.01154
O13 0.00491 0.00561 -0.01168
O14 -0.00246 0.00361 -0.00006
O15 -0.02428 -0.00985 -0.01691
O16 -0.02357 -0.01917 0.00719
O17 0.06711 0.05028 -0.05675
O18 -0.00204 -0.00026 0.00188
O19 0.00936 -0.00746 -0.01105
O20 0.01162 -0.02032 -0.00080
O21 -0.00112 -0.00155 0.00301
O22 -0.02582 -0.01749 0.01599
O23 -0.00395 -0.00008 0.00183
O24 -0.00057 0.02291 0.00988
O25 0.00069 -0.00510 0.00673
O26 0.00235 0.00017 -0.00054
O27 0.01666 0.00475 0.02617
O28 -0.00025 -0.00217 0.00226
O29 -0.00292 0.00078 0.00190
O30 0.09929 0.01486 0.08010
O31 0.00070 -0.00346 -0.00041
O32 -0.02144 0.02144 0.00027
O33 -0.02091 0.00555 -0.02162
O34 0.00107 0.00282 -0.00154
O35 -0.00276 -0.00072 -0.00059
O36 -0.00494 0.00438 -0.01016
K1 0.02286 0.00011 -0.00240
K2 -0.00299 0.00359 -0.00397
K3 -0.00032 -0.00169 -0.00103
K4 0.00296 0.00381 0.00789
Rb1 0.00383 -0.00915 0.00138
Rb2 -0.00001 -0.00593 -0.00389
Rb3 0.01103 0.01957 0.00179
Rb4 -0.00497 0.00659 0.00224
Ta1 -0.01834 -0.00795 0.00293
Ta2 0.05433 0.06947 -0.03438
Ta3 0.06230 0.00423 0.07285
Ta4 -0.53585 0.12001 0.02700
Ta5 0.04963 0.00221 0.00089
Ta6 0.07080 -0.06034 -0.08263
Ta7 -0.00145 0.00703 -0.00850
Ta8 0.02785 0.00603 -0.00069
Ta9 -0.02509 0.00257 -0.00747
Ta10 0.00215 -0.00778 0.00689
Ta11 0.07408 -0.11255 0.03598
Ta12 0.02042 -0.00386 0.00867
Au1 0.00020 -0.00057 -0.00155
Au2 0.00052 0.00183 0.00049
Au3 -0.00064 0.00005 0.00078
Au4 0.00066 0.00086 -0.00023

Ta4 moved by -0.01500 0.00001 0.00000; energy -211735.157558
O1 0.02093 -0.00979 -0.00516
O2 0.00307 -0.00294 -0.00184
O3 0.00103 -0.00113 0.00244
O4 -0.01877 -0.02666 0.01465
O5 0.01017 0.00116 -0.01098
O6 0.01767 -0.01079 0.00687
O7 0.02313 -0.02061 -0.01044
O8 -0.00258 -0.00030 -0.00162
O9 -0.02823 -0.00593 -0.00607
O10 -0.04074 -0.00048 0.03063
O11 -0.11630 0.16532 0.03542
O12 0.00817 0.00246 -0.01135
O13 -0.00540 -0.00142 0.01118
O14 0.00193 -0.00073 0.00019
O15 0.02436 0.00793 0.01655
O16 0.02489 0.02036 -0.00775
O17 -0.06142 -0.04586 0.05308
O18 0.00187 0.00060 -0.00009
O19 -0.00714 0.00569 0.01109
O20 -0.01074 0.01921 -0.00121
O21 -0.00030 0.00069 -0.00246
O22 0.02350 0.01863 -0.01662
O23 0.00375 0.00222 -0.00186
O24 0.00507 -0.02225 -0.00650
O25 -0.00569 0.00378 -0.00817
O26 -0.00271 -0.00166 -0.00040
O27 -0.01853 -0.00324 -0.02927
O28 -0.00042 0.00260 -0.00207
O29 0.00270 -0.00246 -0.00027
O30 -0.09082 -0.01757 -0.07208
O31 -0.00149 0.00372 0.00115
O32 0.01729 -0.01866 -0.00218
O33 0.02310 -0.00499 0.02404
O34 0.00054 -0.00237 0.00088
O35 0.00174 0.00085 0.00190
O36 0.00937 -0.00254 0.00777
K1 -0.02257 0.00461 0.00274
K2 0.00333 -0.00322 0.00414
K3 0.00017 0.00153 0.00118
K4 -0.00305 -0.00352 -0.00748
Rb1 -0.00275 0.01065 -0.00096
Rb2 0.00062 0.00494 0.00273
Rb3 -0.01183 -0.02245 -0.00236
Rb4 0.00470 -0.00972 -0.00219
Ta1 0.01883 0.00814 -0.00024
Ta2 -0.05267 -0.07206 0.04003
Ta3 -0.06354 -0.00372 -0.07684
Ta4 0.52838 -0.11857 -0.03592
Ta5 -0.04805 -0.00579 0.00153
Ta6 -0.06976 0.05892 0.07683
Ta7 0.00138 -0.00490 0.00671
Ta8 -0.02302 -0.00705 0.00158
Ta9 0.02248 -0.00541 0.00855
Ta10 -0.00178 0.00381 -0.00480
Ta11 -0.07556 0.10714 -0.03070
Ta12 -0.01865 0.00359 -0.00562
Au1 0.00052 0.00253 0.00226
Au2 -0.00084 -0.00242 -0.00076
Au3 0.00185 0.00324 0.00092
Au4 -0.00121 -0.00311 -0.00079

Ta4 moved by 0.00710 0.01321 0.00000; energy -211735.157307
O1 -0.00624 0.01224 -0.00386
O2 0.00253 -0.00541 -0.00557
O3 0.00098 -0.00034 -0.00129
O4 0.00996 0.00536 -0.00101
O5 -0.01232 0.00369 0.01108
O6 -0.01294 0.01450 -0.00047
O7 -0.00669 0.00164 0.00416
O8 0.00136 0.00033 -0.00257
O9 0.02954 0.04609 0.03455
O10 0.03970 0.04888 -0.04421
O11 -0.10103 0.31509 0.06454
O12 -0.00797 -0.00877 0.01018
O13 0.00357 0.00605 -0.00672
O14 -0.00143 -0.01193 0.00075
O15 -0.02481 -0.00962 -0.01850
O16 -0.01397 -0.01077 0.00309
O17 0.02104 0.09004 -0.02624
O18 -0.00078 -0.00067 0.00335
O19 0.00566 -0.00353 -0.00713
O20 0.00982 -0.02386 0.00048
O21 0.00005 -0.00123 0.00433
O22 -0.01287 -0.00191 0.00800
O23 -0.00247 -0.00063 0.00328
O24 0.04266 0.01580 -0.00408
O25 -0.00073 -0.00638 0.00825
O26 0.00091 0.00163 0.00020
O27 0.00971 0.00779 0.01287
O28 -0.00162 -0.00179 0.00154
O29 -0.00133 0.00009 0.00230
O30 0.01923 0.05850 0.02741
O31 -0.00135 -0.00351 0.00148
O32 -0.01046 0.01691 -0.00306
O33 -0.00433 0.00410 -0.00268
O34 -0.00053 -0.00150 -0.00017
O35 -0.00201 0.00084 0.00125
O36 -0.00162 0.00410 -0.00506
K1 0.00621 -0.00608 -0.00040
K2 0.00047 0.00456 -0.00929
K3 -0.00067 -0.00036 -0.00085
K4 0.00325 0.00047 0.00594
Rb1 -0.00663 0.00505 -0.00299
Rb2 -0.00177 0.00856 0.00842
Rb3 0.02385 0.02107 0.00182
Rb4 0.00258 0.01402 0.00800
Ta1 -0.01302 0.01254 -0.00349
Ta2 0.07100 0.07771 -0.04191
Ta3 0.04101 -0.00628 0.04469
Ta4 -0.14137 -0.56412 -0.03734
Ta5 0.02709 0.01470 0.01000
Ta6 0.02306 -0.10010 -0.01461
Ta7 0.00148 0.00755 -0.00943
Ta8 0.01544 0.00284 -0.00406
Ta9 -0.01294 -0.00265 -0.00231
Ta10 -0.00057 -0.00342 0.00344
Ta11 -0.01900 -0.04735 -0.02346
Ta12 0.01166 0.00126 -0.00086
Au1 -0.00046 -0.00155 -0.00119
Au2 0.00028 0.00079 0.00012
Au3 -0.00026 -0.00038 -0.00046
Au4 0.00006 -0.00065 -0.00026

Ta4 moved by -0.00710 -0.01321 0.00000; energy -211735.157299
O1 0.00229 -0.01232 0.00139
O2 -0.00241 0.00508 0.00404
O3 -0.00219 0.00064 -0.00208
O4 -0.00956 -0.00445 0.00005
O5 0.01029 -0.00207 -0.01309
O6 0.01037 -0.01035 0.00095
O7 0.00571 -0.00253 -0.00329
O8 -0.00154 -0.00061 0.00156
O9 -0.02992 -0.04429 -0.03436
O10 -0.04438 -0.05225 0.04916
O11 0.09171 -0.30469 -0.05889
O12 0.01008 0.00432 -0.01019
O13 -0.00410 -0.00188 0.00626
O14 0.00097 0.01462 -0.00058
O15 0.02524 0.00776 0.01837
O16 0.01545 0.01202 -0.00370
O17 -0.01540 -0.08598 0.02309
O18 0.00063 0.00099 -0.00159
O19 -0.00350 0.00177 0.00724
O20 -0.00905 0.02295 -0.00260
O21 -0.00149 0.00039 -0.00386
O22 0.01092 0.00326 -0.00889
O23 0.00227 0.00285 -0.00327
O24 -0.03863 -0.01564 0.00728
O25 -0.00431 0.00512 -0.00982
O26 -0.00130 -0.00314 -0.00115
O27 -0.01179 -0.00633 -0.01627
O28 0.00097 0.00227 -0.00140
O29 0.00115 -0.00178 -0.00070
O30 -0.01678 -0.06033 -0.02559
O31 0.00056 0.00381 -0.00077
O32 0.00661 -0.01445 0.00114
O33 0.00679 -0.00369 0.00536
O34 0.00216 0.00193 -0.00048
O35 0.00101 -0.00072 0.00007
O36 0.00613 -0.00227 0.00274
K1 -0.00568 0.01082 0.00069
K2 -0.00009 -0.00424 0.00944
K3 0.00053 0.00022 0.00101
K4 -0.00337 -0.00027 -0.00562
Rb1 0.00766 -0.00354 0.00340
Rb2 0.00232 -0.00947 -0.00950
Rb3 -0.02436 -0.02400 -0.00241
Rb4 -0.00292 -0.01747 -0.00816
Ta1 0.01377 -0.01240 0.00626
Ta2 -0.07047 -0.08126 0.04833
Ta3 -0.04259 0.00692 -0.04891
Ta4 0.15268 0.55598 0.02679
Ta5 -0.02612 -0.01815 -0.00768
Ta6 -0.02313 0.09994 0.01016
Ta7 -0.00153 -0.00548 0.00780
Ta8 -0.01086 -0.00410 0.00503
Ta9 0.01054 -0.00023 0.00353
Ta10 0.00095 -0.00050 -0.00133
Ta11 0.01639 0.04437 0.02829
Ta12 -0.01016 -0.00143 0.00382
Au1 0.00119 0.00352 0.00189
Au2 -0.00061 -0.00138 -0.00040
Au3 0.00146 0.00369 0.00218
Au4 -0.00060 -0.00161 -0.00075

Ta4 moved by 0.00002 0.00354 0.01458; energy -211735.157844
O1 0.00457 -0.00411 0.02546
O2 0.00097 0.00024 -0.00034
O3 -0.00666 0.00023 -0.01307
O4 0.00133 0.00872 0.00102
O5 0.00490 -0.00060 -0.00868
O6 -0.01726 0.01804 -0.00264
O7 -0.00988 0.00457 0.01816
O8 -0.00253 -0.00194 -0.00992
O9 0.02212 0.03623 0.05394
O10 -0.00753 0.01502 0.02782
O11 -0.07563 0.19166 0.08301
O12 0.00563 0.00208 -0.01233
O13 0.00020 0.00583 -0.02000
O14 -0.00110 -0.00104 0.00516
O15 0.01812 0.00341 0.02213
O16 -0.02253 -0.02194 0.01050
O17 -0.04765 -0.04144 0.08924
O18 -0.00099 0.00043 -0.00435
O19 0.00515 -0.01148 -0.01437
O20 -0.00518 0.01147 0.00074
O21 -0.00758 0.00093 -0.01285
O22 0.00942 0.00752 -0.00820
O23 -0.00045 0.00317 0.00135
O24 0.02480 -0.00696 0.04675
O25 -0.00217 0.00296 -0.00837
O26 0.00288 -0.00911 -0.01061
O27 -0.00631 -0.00300 -0.02356
O28 0.00480 0.00645 -0.00766
O29 0.00332 0.00023 -0.00602
O30 0.04069 0.05114 0.09368
O31 0.00169 -0.00136 -0.00598
O32 0.00747 -0.01333 0.00486
O33 -0.00353 0.00673 -0.00069
O34 0.00565 0.00617 -0.00677
O35 0.00009 -0.00298 -0.00393
O36 -0.00409 0.00393 -0.01458
K1 -0.00394 0.00117 -0.00751
K2 -0.00077 -0.00662 0.00525
K3 -0.00036 0.00091 0.00272
K4 0.00488 0.00278 0.00886
Rb1 -0.00265 0.00175 -0.00563
Rb2 -0.00172 0.00717 0.00518
Rb3 0.00434 0.00003 -0.01032
Rb4 0.00281 0.00956 -0.00205
Ta1 0.00406 -0.00783 0.01296
Ta2 -0.04584 -0.05028 0.02149
Ta3 0.07655 0.00459 0.07983
Ta4 0.05677 -0.21755 -0.44868
Ta5 0.00223 0.01187 -0.03344
Ta6 -0.07508 0.05993 0.02350
Ta7 -0.00092 -0.00307 0.02011
Ta8 0.00502 -0.01395 0.01780
Ta9 -0.00204 0.00091 0.03683
Ta10 0.00125 -0.00625 0.02435
Ta11 0.02967 -0.07553 -0.06898
Ta12 -0.00168 -0.00230 0.01764
Au1 0.00128 0.00472 0.00298
Au2 0.00133 0.00403 0.00225
Au3 0.00107 0.00347 0.00422
Au4 0.00099 0.00266 0.00176

Ta4 moved by -0.00002 -0.00354 -0.01458; energy -211735.157904
O1 -0.00875 0.00419 -0.02816
O2 -0.00081 -0.00058 -0.00116
O3 0.00556 0.00007 0.00988
O4 -0.00080 -0.00773 -0.00199
O5 -0.00710 0.00231 0.00691
O6 0.01477 -0.01400 0.00313
O7 0.00885 -0.00539 -0.01738
O8 0.00240 0.00163 0.00899
O9 -0.02699 -0.03693 -0.05720
O10 0.00593 -0.01625 -0.02747
O11 0.07315 -0.18832 -0.08230
O12 -0.00369 -0.00664 0.01265
O13 -0.00066 -0.00170 0.01972
O14 0.00058 0.00391 -0.00509
O15 -0.01813 -0.00543 -0.02261
O16 0.02415 0.02339 -0.01122
O17 0.05384 0.04620 -0.09108
O18 0.00084 -0.00010 0.00620
O19 -0.00296 0.00982 0.01457
O20 0.00608 -0.01267 -0.00274
O21 0.00621 -0.00178 0.01350
O22 -0.01176 -0.00635 0.00749
O23 0.00027 -0.00105 -0.00143
O24 -0.02062 0.00765 -0.04381
O25 -0.00283 -0.00429 0.00703
O26 -0.00327 0.00768 0.00972
O27 0.00434 0.00455 0.02050
O28 -0.00555 -0.00610 0.00793
O29 -0.00355 -0.00192 0.00768
O30 -0.03260 -0.05337 -0.08802
O31 -0.00253 0.00163 0.00681
O32 -0.01168 0.01617 -0.00685
O33 0.00595 -0.00631 0.00339
O34 -0.00409 -0.00581 0.00619
O35 -0.00112 0.00316 0.00531
O36 0.00856 -0.00214 0.01230
K1 0.00461 0.00350 0.00784
K2 0.00114 0.00706 -0.00511
K3 0.00022 -0.00109 -0.00258
K4 -0.00493 -0.00254 -0.00852
Rb1 0.00373 -0.00026 0.00610
Rb2 0.00229 -0.00803 -0.00633
Rb3 -0.00533 -0.00327 0.00977
Rb4 -0.00315 -0.01287 0.00216
Ta1 -0.00354 0.00813 -0.01051
Ta2 0.04797 0.04827 -0.01637
Ta3 -0.07890 -0.00408 -0.08478
Ta4 -0.05879 0.21640 0.44786
Ta5 -0.00086 -0.01558 0.03630
Ta6 0.07690 -0.06158 -0.02856
Ta7 0.00089 0.00524 -0.02211
Ta8 -0.00032 0.01300 -0.01698
Ta9 -0.00047 -0.00374 -0.03603
Ta10 -0.00095 0.00240 -0.02247
Ta11 -0.03224 0.07202 0.07399
Ta12 0.00335 0.00209 -0.01489
Au1 -0.00056 -0.00280 -0.00230
Au2 -0.00167 -0.00466 -0.00255
Au3 0.00013 -0.00021 -0.00252
Au4 -0.00154 -0.00494 -0.00280

Ta5 moved by 0.01500 -0.00001 0.00000; energy -211735.157559
O1 -0.00393 0.02405 0.00751
O2 -0.00314 -0.00068 0.00103
O3 -0.00090 -0.00097 0.00112
O4 -0.02383 -0.01747 0.01527
O5 0.00699 -0.00550 -0.01185
O6 0.00965 -0.01758 0.00025
O7 0.06602 0.04931 -0.05703
O8 -0.00213 -0.00067 0.00088
O9 -0.02436 -0.00793 -0.01571
O10 -0.02362 -0.01855 0.00667
O11 -0.00272 0.00120 0.00068
O12 0.00602 0.00107 -0.01089
O13 -0.00772 -0.00287 0.01097
O14 0.10825 -0.15197 -0.03560
O15 0.02522 0.00270 0.00098
O16 0.04281 0.00405 -0.03459
O17 -0.02261 0.02129 0.01113
O18 0.00243 0.00052 0.00225
O19 -0.01034 -0.00155 0.01021
O20 -0.01799 0.01239 -0.00763
O21 -0.00212 0.00093 -0.00361
O22 0.01823 0.02774 -0.01565
O23 -0.00262 0.00480 0.00138
O24 -0.02120 0.01007 0.00540
O25 -0.00923 0.00272 -0.00944
O26 -0.00241 -0.00159 -0.00167
O27 -0.02272 0.00603 -0.02354
O28 -0.00008 0.00260 -0.00099
O29 0.00093 -0.00441 0.00003
O30 -0.01818 0.01920 0.00116
O31 -0.00310 0.00183 0.00149
O32 0.09600 0.01700 0.07589
O33 0.01848 0.00419 0.02898
O34 0.00087 -0.00216 0.00189
O35 0.00200 0.00104 0.00062
O36 0.00556 -0.00363 0.00627
K1 -0.00460 0.00990 0.00223
K2 0.00039 -0.00505 -0.00271
K3 0.00294 0.00355 0.00772
K4 -0.00031 -0.00144 -0.00098
Rb1 0.01135 0.02086 0.00196
Rb2 -0.00274 0.00257 -0.00437
Rb3 0.00254 -0.01115 0.00089
Rb4 0.02491 -0.00450 -0.00247
Ta1 0.02490 0.00631 -0.00025
Ta2 0.06062 0.00246 0.07525
Ta3 0.05350 0.07180 -0.03841
Ta4 0.04818 0.00522 -0.00257
Ta5 -0.52813 0.10373 0.04634
Ta6 0.07469 -0.11008 0.02890
Ta7 0.00174 -0.00486 0.00473
Ta8 -0.01636 -0.00920 0.00119
Ta9 0.01814 -0.00482 0.00708
Ta10 -0.00105 0.00395 -0.00652
Ta11 0.06689 -0.06207 -0.07441
Ta12 -0.02264 0.00353 -0.00681
Au1 0.00099 0.00309 0.00098
Au2 -0.00033 -0.00198 -0.00223
Au3 0.00145 0.00363 0.00114
Au4 -0.00159 -0.00262 -0.00054

Ta5 moved by -0.01500 0.00001 0.00000; energy -211735.157502
O1 -0.00001 -0.02437 -0.01010
O2 0.00334 0.00033 -0.00258
O3 -0.00029 0.00127 -0.00448
O4 0.02452 0.01864 -0.01635
O5 -0.00915 0.00717 0.00996
O6 -0.01240 0.02187 0.00024
O7 -0.07123 -0.05187 0.06341
O8 0.00198 0.00038 -0.00189
O9 0.02509 0.00939 0.01796
O10 0.02390 0.01894 -0.00767
O11 0.00249 -0.00318 0.00129
O12 -0.00405 -0.00559 0.01103
O13 0.00720 0.00705 -0.01151
O14 -0.10922 0.15058 0.03459
O15 -0.02258 -0.00381 0.00272
O16 -0.03890 0.00036 0.02994
O17 0.02460 -0.01879 -0.00975
O18 -0.00260 -0.00018 -0.00050
O19 0.01260 -0.00022 -0.01019
O20 0.01887 -0.01350 0.00559
O21 0.00070 -0.00179 0.00415
O22 -0.02052 -0.02661 0.01504
O23 0.00247 -0.00262 -0.00142
O24 0.02576 -0.00975 -0.00219
O25 0.00426 -0.00404 0.00804
O26 0.00204 0.00011 0.00072
O27 0.02090 -0.00455 0.02049
O28 -0.00059 -0.00218 0.00117
O29 -0.00114 0.00274 0.00158
O30 0.01993 -0.02082 -0.00026
O31 0.00233 -0.00156 -0.00076
O32 -0.10730 -0.01299 -0.08525
O33 -0.01624 -0.00366 -0.02653
O34 0.00073 0.00259 -0.00256
O35 -0.00303 -0.00090 0.00069
O36 -0.00110 0.00547 -0.00863
K1 0.00520 -0.00525 -0.00194
K2 -0.00005 0.00550 0.00295
K3 -0.00309 -0.00374 -0.00763
K4 0.00022 0.00170 0.00134
Rb1 -0.01040 -0.01959 -0.00158
Rb2 0.00336 -0.00347 0.00328
Rb3 -0.00347 0.00802 -0.00152
Rb4 -0.02486 0.00128 0.00247
Ta1 -0.02447 -0.00614 0.00297
Ta2 -0.05878 -0.00490 -0.06945
Ta3 -0.05456 -0.07117 0.03460
Ta4 -0.04950 -0.00265 -0.00370
Ta5 0.53696 -0.10705 -0.04083
Ta6 -0.07509 0.10994 -0.03446
Ta7 -0.00180 0.00702 -0.00647
Ta8 0.02114 0.00816 -0.00029
Ta9 -0.02077 0.00200 -0.00599
Ta10 0.00143 -0.00789 0.00867
Ta11 -0.06976 0.05792 0.07985
Ta12 0.02440 -0.00377 0.00988
Au1 -0.00029 -0.00114 -0.00026
Au2 -0.00001 0.00139 0.00197
Au3 -0.00026 -0.00037 0.00059
Au4 0.00104 0.00035 -0.00043

Ta5 moved by 0.00710 0.01321 0.00000; energy -211735.157218
O1 0.04039 0.01394 -0.00834
O2 -0.00202 -0.00121 0.00230
O3 0.00017 -0.00064 0.00254
O4 -0.01193 -0.00248 0.00835
O5 0.00347 -0.00197 -0.00812
O6 0.00779 -0.02165 0.00181
O7 0.01824 0.08740 -0.02306
O8 -0.00084 -0.00104 0.00246
O9 -0.02555 -0.00737 -0.01786
O10 -0.01436 -0.01088 0.00288
O11 -0.00124 -0.01387 0.00164
O12 0.00475 0.00137 -0.00642
O13 -0.00922 -0.00457 0.00988
O14 -0.08431 0.30943 0.06575
O15 0.02610 0.04211 0.02883
O16 0.04898 0.05741 -0.05416
O17 -0.00540 0.00314 0.00423
O18 0.00144 0.00033 -0.00104
O19 -0.01059 0.00189 0.01219
O20 -0.01112 0.01172 -0.00213
O21 0.00089 -0.00099 0.00090
O22 0.00896 0.00620 -0.00139
O23 0.00281 -0.00356 -0.00453
O24 -0.00215 0.01252 -0.00105
O25 -0.00625 0.00241 -0.00464
O26 -0.00169 0.00004 0.00021
O27 -0.00663 0.00482 -0.00575
O28 -0.00165 -0.00133 0.00057
O29 -0.00125 -0.00463 0.00195
O30 -0.00760 0.01494 -0.00202
O31 -0.00168 0.00111 0.00190
O32 0.01764 0.06056 0.02646
O33 0.01189 0.00703 0.01620
O34 -0.00047 -0.00184 0.00123
O35 0.00058 0.00248 0.00132
O36 0.00418 -0.00504 0.00803
K1 0.00267 0.01626 0.00778
K2 -0.00222 0.00863 0.00820
K3 0.00334 0.00021 0.00592
K4 -0.00067 -0.00017 -0.00079
Rb1 0.02368 0.02247 0.00171
Rb2 0.00047 0.00389 -0.01043
Rb3 -0.00739 0.00247 -0.00345
Rb4 0.00669 -0.01065 -0.00078
Ta1 0.01346 0.00349 -0.00331
Ta2 0.04111 -0.00708 0.04862
Ta3 0.07257 0.08173 -0.04661
Ta4 0.02632 0.01761 0.00610
Ta5 -0.16502 -0.56118 -0.01868
Ta6 -0.01737 -0.04717 -0.02692
Ta7 -0.00085 -0.00030 0.00118
Ta8 -0.01123 0.01188 -0.00478
Ta9 0.00942 -0.00028 -0.00214
Ta10 0.00180 0.00456 -0.00784
Ta11 0.02220 -0.10119 -0.01150
Ta12 -0.01095 -0.00132 -0.00151
Au1 0.00083 0.00210 0.00062
Au2 -0.00098 -0.00279 -0.00167
Au3 0.00089 0.00217 0.00111
Au4 -0.00116 -0.00313 -0.00192

Ta5 moved by -0.00710 -0.01321 0.00000; energy -211735.157236
O1 -0.04381 -0.01366 0.00591
O2 0.00223 0.00078 -0.00390
O3 -0.00134 0.00092 -0.00582
O4 0.01225 0.00344 -0.00917
O5 -0.00557 0.00363 0.00615
O6 -0.01044 0.02572 -0.00121
O7 -0.02329 -0.08949 0.02863
O8 0.00066 0.00077 -0.00344
O9 0.02590 0.00878 0.01987
O10 0.01449 0.01121 -0.00383
O11 0.00093 0.01208 0.00027
O12 -0.00273 -0.00587 0.00653
O13 0.00859 0.00870 -0.01022
O14 0.09273 -0.31979 -0.06977
O15 -0.02503 -0.04428 -0.02736
O16 -0.04241 -0.05216 0.04733
O17 0.00706 -0.00036 -0.00271
O18 -0.00159 -0.00001 0.00282
O19 0.01267 -0.00362 -0.01204
O20 0.01181 -0.01270 0.00011
O21 -0.00229 0.00014 -0.00034
O22 -0.01098 -0.00479 0.00064
O23 -0.00292 0.00568 0.00448
O24 0.00668 -0.01203 0.00431
O25 0.00120 -0.00371 0.00316
O26 0.00130 -0.00151 -0.00116
O27 0.00454 -0.00320 0.00243
O28 0.00096 0.00177 -0.00039
O29 0.00105 0.00292 -0.00030
O30 0.00906 -0.01622 0.00291
O31 0.00087 -0.00083 -0.00113
O32 -0.02242 -0.05754 -0.02924
O33 -0.00944 -0.00645 -0.01342
O34 0.00205 0.00222 -0.00185
O35 -0.00158 -0.00232 0.00000
O36 0.00031 0.00682 -0.01026
K1 -0.00202 -0.01134 -0.00729
K2 0.00263 -0.00826 -0.00803
K3 -0.00347 -0.00032 -0.00573
K4 0.00056 0.00041 0.00114
Rb1 -0.02302 -0.02117 -0.00131
Rb2 0.00011 -0.00476 0.00938
Rb3 0.00649 -0.00562 0.00284
Rb4 -0.00689 0.00742 0.00082
Ta1 -0.01277 -0.00309 0.00592
Ta2 -0.03892 0.00450 -0.04257
Ta3 -0.07244 -0.08012 0.04204
Ta4 -0.02700 -0.01519 -0.01225
Ta5 0.15392 0.56864 0.02632
Ta6 0.01809 0.04458 0.02181
Ta7 0.00078 0.00242 -0.00295
Ta8 0.01574 -0.01287 0.00559
Ta9 -0.01177 -0.00264 0.00332
Ta10 -0.00143 -0.00844 0.00981
Ta11 -0.02400 0.09573 0.01562
Ta12 0.01249 0.00110 0.00443
Au1 -0.00012 -0.00015 0.00011
Au2 0.00063 0.00218 0.00142
Au3 0.00030 0.00111 0.00063
Au4 0.00061 0.00084 0.00092

Ta5 moved by 0.00002 0.00354 0.01458; energy -211735.157852
O1 0.02337 -0.01092 0.04233
O2 -0.00036 0.00239 0.00090
O3 -0.00727 0.00123 -0.01468
O4 0.01126 0.00805 -0.00837
O5 0.00292 -0.00967 -0.01556
O6 -0.00680 0.01407 0.00200
O7 -0.05882 -0.04645 0.09541
O8 -0.00090 0.00021 -0.00609
O9 0.01872 0.00488 0.02325
O10 -0.02328 -0.02189 0.01057
O11 -0.00073 -0.00389 0.00647
O12 0.00157 0.00132 -0.01924
O13 0.00460 0.00644 -0.01248
O14 -0.07203 0.19585 0.09099
O15 0.02137 0.03278 0.05152
O16 -0.00724 0.01568 0.02867
O17 -0.00815 0.00606 0.01795
O18 -0.00240 -0.00171 -0.00849
O19 0.00717 -0.00227 -0.00763
O20 -0.01532 0.01529 -0.00389
O21 -0.00686 -0.00021 -0.01108
O22 -0.00002 0.00947 0.00083
O23 0.00073 0.00168 0.00044
O24 0.00937 -0.00410 0.02859
O25 -0.00866 0.00224 -0.01389
O26 0.00041 -0.00377 -0.00516
O27 -0.00573 0.00748 -0.00386
O28 0.00439 0.00611 -0.00617
O29 0.00196 -0.00237 -0.00560
O30 0.01055 -0.01559 0.00654
O31 0.00302 0.00107 -0.00649
O32 0.03405 0.05295 0.08947
O33 -0.00444 -0.00354 -0.02109
O34 0.00589 0.00640 -0.00815
O35 0.00255 -0.00823 -0.00923
O36 0.00253 0.00452 -0.00884
K1 0.00319 0.01261 -0.00227
K2 -0.00205 0.00691 0.00536
K3 0.00490 0.00246 0.00894
K4 -0.00031 0.00112 0.00282
Rb1 0.00505 0.00199 -0.00958
Rb2 -0.00087 -0.00764 0.00479
Rb3 -0.00342 -0.00049 -0.00610
Rb4 -0.00462 -0.00288 -0.00797
Ta1 0.00277 -0.01331 0.01844
Ta2 0.07672 0.00324 0.08392
Ta3 -0.04738 -0.04851 0.01630
Ta4 0.00015 0.01516 -0.03826
Ta5 0.06765 -0.21183 -0.45398
Ta6 0.03056 -0.07468 -0.07376
Ta7 0.00104 -0.00278 0.02203
Ta8 0.00603 -0.00890 0.01211
Ta9 -0.00369 -0.00393 0.01683
Ta10 -0.00079 -0.00585 0.02212
Ta11 -0.07708 0.05872 0.02911
Ta12 0.00027 0.00226 0.03771
Au1 0.00181 0.00523 0.00290
Au2 0.00062 0.00352 0.00258
Au3 0.00183 0.00540 0.00302
Au4 0.00019 0.00059 0.00301

Ta5 moved by -0.00002 -0.00354 -0.01458; energy -211735.157850
O1 -0.02696 0.01062 -0.04437
O2 0.00055 -0.00273 -0.00240
O3 0.00602 -0.00093 0.01122
O4 -0.01054 -0.00690 0.00738
O5 -0.00505 0.01122 0.01349
O6 0.00403 -0.00969 -0.00153
O7 0.05306 0.04351 -0.09113
O8 0.00071 -0.00049 0.00500
O9 -0.01789 -0.00331 -0.02086
O10 0.02325 0.02201 -0.01140
O11 0.00049 0.00192 -0.00445
O12 0.00038 -0.00577 0.01917
O13 -0.00505 -0.00220 0.01180
O14 0.07398 -0.19912 -0.08981
O15 -0.01614 -0.03267 -0.04665
O16 0.01053 -0.01276 -0.03065
O17 0.00986 -0.00335 -0.01634
O18 0.00220 0.00207 0.01020
O19 -0.00489 0.00046 0.00752
O20 0.01594 -0.01616 0.00186
O21 0.00534 -0.00063 0.01146
O22 -0.00214 -0.00813 -0.00158
O23 -0.00088 0.00045 -0.00053
O24 -0.00461 0.00442 -0.02508
O25 0.00364 -0.00351 0.01237
O26 -0.00077 0.00223 0.00413
O27 0.00367 -0.00586 0.00052
O28 -0.00501 -0.00560 0.00627
O29 -0.00211 0.00068 0.00713
O30 -0.00873 0.01390 -0.00555
O31 -0.00378 -0.00079 0.00719
O32 -0.04456 -0.04945 -0.09599
O33 0.00678 0.00402 0.02351
O34 -0.00421 -0.00588 0.00740
O35 -0.00355 0.00830 0.01049
O36 0.00193 -0.00267 0.00637
K1 -0.00253 -0.00780 0.00250
K2 0.00243 -0.00658 -0.00511
K3 -0.00511 -0.00260 -0.00877
K4 0.00020 -0.00085 -0.00245
Rb1 -0.00392 -0.00038 0.00993
Rb2 0.00145 0.00664 -0.00583
Rb3 0.00249 -0.00264 0.00543
Rb4 0.00425 -0.00026 0.00798
Ta1 -0.00221 0.01341 -0.01566
Ta2 -0.07375 -0.00567 -0.07713
Ta3 0.04583 0.04852 -0.01956
Ta4 -0.00125 -0.01248 0.03153
Ta5 -0.06492 0.21279 0.45117
Ta6 -0.02983 0.07257 0.06844
Ta7 -0.00102 0.00482 -0.02356
Ta8 -0.00128 0.00774 -0.01096
Ta9 0.00117 0.00105 -0.01542
Ta10 0.00113 0.00186 -0.01976
Ta11 0.07340 -0.06259 -0.02436
Ta12 0.00138 -0.00252 -0.03436
Au1 -0.00109 -0.00323 -0.00215
Au2 -0.00096 -0.00408 -0.00281
Au3 -0.00063 -0.00210 -0.00126
Au4 -0.00074 -0.00283 -0.00399

Ta6 moved by 0.01500 -0.00001 0.00000; energy -211735.158215
O1 0.06774 0.02355 0.00152
O2 0.00049 -0.00267 -0.00261
O3 -0.00160 -0.00010 0.00014
O4 0.00914 0.00394 0.00337
O5 -0.00289 0.00042 -0.00145
O6 -0.02580 0.00953 0.00054
O7 0.01712 0.00648 -0.01725
O8 -0.01303 0.00631 -0.00738
O9 -0.02959 -0.00056 -0.01419
O10 -0.01600 -0.01410 0.01212
O11 -0.01056 0.01447 0.00609
O12 0.00033 -0.00186 0.00077
O13 -0.01666 0.00885 -0.00041
O14 -0.01064 0.02034 0.00121
O15 -0.01623 -0.00187 -0.01805
O16 -0.02522 -0.00928 0.00843
O17 0.05591 -0.06440 -0.00821
O18 0.00049 0.00017 0.00058
O19 -0.01845 -0.00387 0.00440
O20 -0.00100 -0.00054 0.00012
O21 0.01342 -0.00730 0.02784
O22 0.09466 0.06670 -0.06648
O23 0.00066 -0.01652 -0.00682
O24 0.05935 0.00624 0.02364
O25 -0.00378 -0.00253 -0.00115
O26 0.00162 -0.01372 -0.01314
O27 0.03835 0.02195 0.01894
O28 0.01174 0.01994 -0.01391
O29 -0.01616 -0.00155 0.01517
O30 0.02190 -0.00655 0.01616
O31 0.00097 0.00068 0.00098
O32 0.02476 -0.02768 -0.02305
O33 0.00955 0.00332 0.00331
O34 -0.00136 0.00088 0.00023
O35 -0.00062 0.00172 0.00257
O36 -0.01010 0.00274 0.00384
K1 0.00824 0.00539 0.00532
K2 -0.00222 -0.00880 0.00315
K3 -0.00676 0.00473 -0.00250
K4 -0.00267 0.00023 0.00102
Rb1 0.00031 0.00063 0.00271
Rb2 0.00067 -0.00262 0.00004
Rb3 -0.00620 -0.00160 0.00142
Rb4 0.00883 0.00703 -0.00007
Ta1 -0.00009 0.00563 -0.00031
Ta2 0.01913 0.00489 0.00777
Ta3 0.05822 -0.00484 -0.00428
Ta4 0.06951 -0.01007 -0.07818
Ta5 0.07572 -0.06270 0.04695
Ta6 -0.44185 0.00483 0.04148
Ta7 -0.02090 -0.00875 -0.01092
Ta8 0.06398 0.07476 -0.04158
Ta9 0.05926 -0.02133 0.07991
Ta10 0.01582 -0.01180 -0.00607
Ta11 -0.11659 -0.02374 -0.00552
Ta12 0.00338 -0.00280 0.00243
Au1 0.00198 0.00263 0.00077
Au2 0.00136 0.00272 0.00071
Au3 0.00181 0.00578 0.00187
Au4 0.00055 -0.00332 -0.00404

Ta6 moved by -0.01500 0.00001 0.00000; energy -211735.158220
O1 -0.06995 -0.02326 -0.00078
O2 -0.00030 0.00229 0.00106
O3 0.00042 0.00039 -0.00348
O4 -0.00863 -0.00292 -0.00431
O5 0.00078 0.00123 -0.00048
O6 0.02332 -0.00549 0.00000
O7 -0.01826 -0.00719 0.01824
O8 0.01285 -0.00659 0.00633
O9 0.03039 0.00197 0.01632
O10 0.01641 0.01457 -0.01318
O11 0.01036 -0.01639 -0.00423
O12 0.00166 -0.00262 -0.00069
O13 0.01616 -0.00469 0.00001
O14 0.01011 -0.01760 -0.00108
O15 0.01638 0.00001 0.01780
O16 0.02646 0.01063 -0.00905
O17 -0.05525 0.07098 0.01097
O18 -0.00067 0.00019 0.00120
O19 0.02062 0.00211 -0.00426
O20 0.00177 -0.00047 -0.00215
O21 -0.01495 0.00649 -0.02751
O22 -0.09221 -0.05845 0.06014
O23 -0.00084 0.01884 0.00688
O24 -0.05602 -0.00721 -0.01887
O25 -0.00124 0.00127 -0.00038
O26 -0.00198 0.01214 0.01214
O27 -0.04291 -0.02100 -0.02698
O28 -0.01239 -0.01948 0.01410
O29 0.01603 -0.00013 -0.01362
O30 -0.02034 0.00503 -0.01533
O31 -0.00173 -0.00042 -0.00028
O32 -0.02754 0.02844 0.02066
O33 -0.00722 -0.00281 -0.00067
O34 0.00298 -0.00046 -0.00089
O35 -0.00038 -0.00158 -0.00126
O36 0.01462 -0.00098 -0.00612
K1 -0.00761 -0.00069 -0.00498
K2 0.00262 0.00920 -0.00303
K3 0.00663 -0.00486 0.00268
K4 0.00257 0.00003 -0.00065
Rb1 0.00070 0.00092 -0.00233
Rb2 -0.00008 0.00173 -0.00110
Rb3 0.00536 -0.00155 -0.00201
Rb4 -0.00920 -0.01032 0.00011
Ta1 0.00066 -0.00539 0.00302
Ta2 -0.01748 -0.00751 -0.00218
Ta3 -0.05938 0.00565 0.00036
Ta4 -0.07109 0.01299 0.07288
Ta5 -0.07409 0.05805 -0.04442
Ta6 0.44002 -0.01281 -0.04207
Ta7 0.02092 0.01086 0.00930
Ta8 -0.05973 -0.07616 0.04250
Ta9 -0.06182 0.01854 -0.07896
Ta10 -0.01549 0.00793 0.00817
Ta11 0.11440 0.01940 0.01001
Ta12 -0.00174 0.00256 0.00057
Au1 -0.00127 -0.00067 -0.00004
Au2 -0.00169 -0.00333 -0.00099
Au3 -0.00060 -0.00248 -0.00012
Au4 -0.00112 0.00107 0.00305

Ta6 moved by 0.00710 0.01321 0.00000; energy -211735.158000
O1 0.03008 0.05005 -0.00661
O2 -0.00125 -0.00370 -0.00241
O3 0.00017 -0.00041 0.00366
O4 -0.00105 -0.00436 0.01053
O5 -0.00092 0.00131 -0.00065
O6 -0.03171 0.01198 -0.00157
O7 0.00527 0.00884 0.01109
O8 -0.00852 0.00621 -0.00349
O9 0.00248 0.01207 0.00247
O10 0.00419 0.01199 -0.00426
O11 0.00222 0.00349 -0.00281
O12 0.00335 -0.00391 0.00254
O13 -0.00920 0.00945 0.00204
O14 0.00688 -0.00897 -0.00089
O15 0.00786 0.00718 0.01106
O16 0.01377 0.02061 -0.00710
O17 0.01297 0.07338 -0.01569
O18 0.00295 -0.00288 0.00330
O19 -0.01187 -0.00011 0.00290
O20 -0.00087 -0.00367 -0.00007
O21 0.01544 -0.00984 0.03666
O22 0.11747 0.11981 -0.09480
O23 -0.00375 -0.02391 -0.00791
O24 0.03184 0.04296 0.03475
O25 -0.00305 -0.00359 0.00239
O26 -0.00051 -0.00676 -0.00872
O27 0.02415 0.04150 0.01570
O28 0.01032 0.01688 -0.00906
O29 -0.02229 -0.00524 0.01826
O30 -0.00139 0.02368 -0.00020
O31 -0.00226 0.00095 0.00377
O32 0.00880 0.07926 0.03230
O33 0.01310 0.00512 0.01509
O34 -0.00297 -0.00315 0.00256
O35 0.00140 0.00129 0.00055
O36 -0.00987 0.00449 0.00667
K1 0.00471 0.00228 0.00465
K2 -0.00808 0.00923 -0.00515
K3 0.00014 0.01070 0.01117
K4 -0.00088 -0.00078 0.00209
Rb1 0.00313 0.01187 0.00036
Rb2 -0.00009 0.00101 -0.00099
Rb3 -0.00064 0.01142 0.00956
Rb4 0.00964 0.00697 0.00056
Ta1 0.00643 0.01116 -0.00536
Ta2 -0.00201 -0.00162 -0.00208
Ta3 0.01945 -0.03078 -0.00830
Ta4 -0.01961 -0.07592 0.03357
Ta5 -0.06062 -0.02400 -0.04515
Ta6 -0.20683 -0.42462 0.05764
Ta7 -0.02179 -0.00379 -0.02243
Ta8 0.09704 0.09923 -0.05513
Ta9 0.03948 -0.02503 0.05231
Ta10 0.01338 -0.00852 -0.01203
Ta11 -0.07442 -0.04703 -0.06297
Ta12 -0.00412 0.00383 -0.00411
Au1 0.00092 0.00122 0.00057
Au2 0.00057 0.00228 0.00074
Au3 0.00151 0.00458 0.00149
Au4 -0.00054 -0.00566 -0.00305

Ta6 moved by -0.00710 -0.01321 0.00000; energy -211735.158084
O1 -0.03430 -0.04970 0.00360
O2 0.00143 0.00332 0.00085
O3 -0.00135 0.00070 -0.00697
O4 0.00157 0.00529 -0.01144
O5 -0.00122 0.00035 -0.00122
O6 0.02901 -0.00779 0.00209
O7 -0.00643 -0.00973 -0.01019
O8 0.00834 -0.00643 0.00245
O9 -0.00198 -0.01068 -0.00047
O10 -0.00404 -0.01173 0.00342
O11 -0.00249 -0.00525 0.00477
O12 -0.00138 -0.00059 -0.00239
O13 0.00867 -0.00525 -0.00254
O14 -0.00747 0.01170 0.00102
O15 -0.00766 -0.00914 -0.01130
O16 -0.01252 -0.01939 0.00647
O17 -0.01213 -0.06923 0.01764
O18 -0.00313 0.00323 -0.00150
O19 0.01408 -0.00168 -0.00284
O20 0.00167 0.00259 -0.00194
O21 -0.01694 0.00895 -0.03610
O22 -0.10717 -0.10708 0.08292
O23 0.00348 0.02625 0.00807
O24 -0.02979 -0.04503 -0.02865
O25 -0.00196 0.00231 -0.00386
O26 0.00016 0.00519 0.00778
O27 -0.02630 -0.03915 -0.02013
O28 -0.01097 -0.01641 0.00924
O29 0.02204 0.00361 -0.01658
O30 0.00307 -0.02529 0.00114
O31 0.00147 -0.00068 -0.00302
O32 -0.01029 -0.07914 -0.03524
O33 -0.01078 -0.00461 -0.01249
O34 0.00457 0.00358 -0.00320
O35 -0.00244 -0.00115 0.00079
O36 0.01436 -0.00267 -0.00899
K1 -0.00408 0.00237 -0.00432
K2 0.00838 -0.00883 0.00528
K3 -0.00027 -0.01096 -0.01123
K4 0.00078 0.00103 -0.00174
Rb1 -0.00211 -0.01042 0.00008
Rb2 0.00069 -0.00192 -0.00009
Rb3 -0.00025 -0.01444 -0.01002
Rb4 -0.01007 -0.01018 -0.00050
Ta1 -0.00586 -0.01087 0.00800
Ta2 0.00375 -0.00083 0.00750
Ta3 -0.02036 0.03140 0.00469
Ta4 0.01889 0.07857 -0.04011
Ta5 0.06229 0.02074 0.04783
Ta6 0.19565 0.41358 -0.05166
Ta7 0.02172 0.00593 0.02060
Ta8 -0.09187 -0.10026 0.05551
Ta9 -0.04205 0.02228 -0.05118
Ta10 -0.01298 0.00453 0.01407
Ta11 0.07218 0.04309 0.06761
Ta12 0.00581 -0.00407 0.00704
Au1 -0.00021 0.00073 0.00015
Au2 -0.00090 -0.00287 -0.00101
Au3 -0.00031 -0.00130 0.00024
Au4 -0.00004 0.00343 0.00207

Ta6 moved by 0.00002 0.00354 0.01458; energy -211735.158098
O1 0.02932 0.03428 0.05367
O2 -0.00010 -0.00233 -0.00517
O3 -0.00884 0.00224 -0.01696
O4 0.02129 0.02910 -0.01967
O5 -0.00146 -0.00298 -0.00834
O6 0.00881 -0.00060 0.00905
O7 -0.01876 0.02701 0.01412
O8 -0.01352 0.00620 -0.01127
O9 0.02726 0.00676 0.02927
O10 0.01727 0.01520 -0.01371
O11 0.01068 -0.01550 -0.00346
O12 0.00092 0.00157 -0.01024
O13 -0.01262 0.00960 0.00295
O14 -0.00050 0.00479 0.00703
O15 -0.00412 0.00678 0.00283
O16 -0.00065 -0.00072 0.01095
O17 -0.03415 0.07437 0.03927
O18 -0.00441 0.00166 -0.00367
O19 -0.02104 -0.00465 0.00800
O20 0.00058 -0.00046 -0.00608
O21 -0.00352 0.00348 -0.00916
O22 -0.02739 -0.01333 0.04860
O23 -0.00287 0.01152 0.01129
O24 -0.01962 -0.00714 0.04472
O25 -0.00225 -0.00124 -0.01032
O26 0.00154 -0.01798 -0.01980
O27 0.02416 0.03584 0.05498
O28 0.01083 0.02238 -0.01786
O29 0.00592 -0.00250 -0.00469
O30 0.01034 -0.00444 -0.01580
O31 0.00845 -0.00162 -0.01177
O32 0.01112 0.02703 0.05547
O33 -0.01990 0.00349 -0.03353
O34 0.00466 0.00670 -0.00715
O35 0.00240 -0.00693 -0.00781
O36 0.00612 0.00140 0.00022
K1 0.00702 0.00601 0.00230
K2 0.00176 -0.00286 -0.00766
K3 -0.00146 0.01414 0.00804
K4 -0.00114 0.00218 0.00872
Rb1 -0.00050 0.00038 -0.00553
Rb2 0.00053 -0.00096 0.00504
Rb3 0.00291 0.01121 0.00164
Rb4 -0.00088 -0.00310 -0.00810
Ta1 -0.01182 -0.01232 0.02815
Ta2 -0.00561 -0.00931 0.02517
Ta3 -0.00569 0.00175 -0.03670
Ta4 -0.09245 0.01014 0.03557
Ta5 0.00554 -0.04356 -0.07778
Ta6 0.04531 -0.07564 -0.44933
Ta7 -0.00809 -0.01164 0.02375
Ta8 -0.02983 -0.03615 0.00285
Ta9 0.08026 -0.02492 0.09480
Ta10 0.00425 -0.00812 0.01691
Ta11 -0.01179 -0.08158 0.13422
Ta12 0.01091 -0.00246 0.03160
Au1 0.00230 0.00521 0.00316
Au2 0.00118 0.00356 0.00128
Au3 0.00214 0.00815 0.00416
Au4 -0.00082 0.00087 0.00179

Ta6 moved by -0.00002 -0.00354 -0.01458; energy -211735.158171
O1 -0.02879 -0.03441 -0.04989
O2 0.00028 0.00197 0.00364
O3 0.00762 -0.00194 0.01353
O4 -0.02061 -0.02782 0.01853
O5 -0.00069 0.00465 0.00644
O6 -0.01122 0.00476 -0.00855
O7 0.01747 -0.02761 -0.01299
O8 0.01331 -0.00652 0.01021
O9 -0.02653 -0.00531 -0.02704
O10 -0.01688 -0.01475 0.01272
O11 -0.01082 0.01360 0.00539
O12 0.00104 -0.00606 0.01034
O13 0.01217 -0.00543 -0.00348
O14 -0.00006 -0.00212 -0.00693
O15 0.00439 -0.00868 -0.00290
O16 0.00207 0.00196 -0.01158
O17 0.03372 -0.06909 -0.03804
O18 0.00421 -0.00129 0.00542
O19 0.02329 0.00283 -0.00797
O20 0.00025 -0.00060 0.00409
O21 0.00192 -0.00424 0.00930
O22 0.02618 0.01590 -0.04965
O23 0.00270 -0.00916 -0.01124
O24 0.02270 0.00593 -0.04066
O25 -0.00274 -0.00003 0.00881
O26 -0.00182 0.01638 0.01885
O27 -0.03360 -0.03549 -0.06642
O28 -0.01145 -0.02197 0.01807
O29 -0.00595 0.00085 0.00615
O30 -0.00860 0.00282 0.01683
O31 -0.00920 0.00187 0.01245
O32 -0.01465 -0.02462 -0.05728
O33 0.02210 -0.00294 0.03593
O34 -0.00301 -0.00622 0.00644
O35 -0.00344 0.00708 0.00913
O36 -0.00157 0.00036 -0.00265
K1 -0.00636 -0.00133 -0.00203
K2 -0.00135 0.00320 0.00784
K3 0.00129 -0.01458 -0.00803
K4 0.00104 -0.00191 -0.00836
Rb1 0.00150 0.00114 0.00589
Rb2 0.00006 0.00006 -0.00611
Rb3 -0.00375 -0.01424 -0.00225
Rb4 0.00057 -0.00008 0.00812
Ta1 0.01226 0.01243 -0.02538
Ta2 0.00721 0.00674 -0.01973
Ta3 0.00441 -0.00104 0.03315
Ta4 0.09044 -0.00730 -0.04182
Ta5 -0.00421 0.04011 0.07980
Ta6 -0.03828 0.07464 0.44469
Ta7 0.00819 0.01380 -0.02528
Ta8 0.03374 0.03418 -0.00141
Ta9 -0.08344 0.02235 -0.09419
Ta10 -0.00395 0.00421 -0.01463
Ta11 0.00973 0.07617 -0.12763
Ta12 -0.00913 0.00215 -0.02850
Au1 -0.00160 -0.00324 -0.00242
Au2 -0.00150 -0.00415 -0.00155
Au3 -0.00093 -0.00486 -0.00243
Au4 0.00022 -0.00309 -0.00274

Ta7 moved by 0.01500 -0.00001 0.00000; energy -211735.158012
O1 -0.00169 0.00157 -0.00146
O2 -0.00535 0.00958 0.00804
O3 -0.02426 0.00128 -0.01364
O4 -0.01391 -0.01436 0.00793
O5 0.01102 0.01233 -0.00852
O6 -0.01543 0.01371 -0.00452
O7 -0.00335 0.00078 -0.00073
O8 -0.01613 0.00102 -0.00371
O9 -0.00115 0.00123 0.00243
O10 0.00733 0.00384 0.00090
O11 0.00007 -0.00261 -0.00066
O12 0.03729 0.01877 0.00226
O13 -0.01689 0.00414 0.00558
O14 -0.00029 0.00253 0.00153
O15 0.00818 0.00178 0.00088
O16 -0.00106 0.00147 0.00013
O17 0.00336 0.00131 0.00191
O18 0.02834 -0.00597 -0.00776
O19 -0.00825 -0.00095 0.00890
O20 0.01519 -0.01117 0.00973
O21 0.11961 0.00329 0.11761
O22 0.01124 0.02324 -0.01692
O23 0.00075 -0.00772 -0.01156
O24 0.00226 -0.00025 0.00172
O25 0.02768 -0.01001 0.00960
O26 0.00285 -0.02438 -0.01345
O27 0.01063 -0.00575 0.02071
O28 0.08160 0.04997 -0.02468
O29 -0.02322 0.00228 0.00784
O30 0.00077 -0.00094 0.00080
O31 0.06642 -0.07800 -0.04932
O32 -0.00172 0.00249 0.00003
O33 -0.01215 0.00452 -0.01437
O34 -0.02275 -0.00793 0.00650
O35 -0.00494 0.01466 0.00661
O36 -0.00695 0.00773 -0.00042
K1 0.00103 0.00031 0.00122
K2 -0.00307 -0.00138 -0.01168
K3 0.00188 0.00223 -0.00073
K4 -0.00393 -0.00220 0.00308
Rb1 0.00283 0.00148 0.00045
Rb2 0.00729 0.00270 0.00654
Rb3 -0.00323 -0.00207 -0.00103
Rb4 -0.00082 0.00079 -0.00142
Ta1 0.05752 0.00291 -0.06088
Ta2 -0.07626 -0.01373 0.00349
Ta3 0.01479 -0.00986 -0.01142
Ta4 -0.00194 0.00372 -0.00470
Ta5 0.00243 -0.00362 0.00267
Ta6 -0.02065 -0.01402 -0.00754
Ta7 -0.46844 0.02157 -0.03613
Ta8 0.06238 -0.01955 0.07898
Ta9 0.05010 0.07719 -0.03827
Ta10 0.05313 -0.00690 -0.00047
Ta11 0.01431 0.00421 0.00527
Ta12 0.05614 -0.06635 0.01625
Au1 -0.00070 0.00145 0.00002
Au2 -0.00899 -0.01060 -0.00301
Au3 0.01096 0.02466 0.01153
Au4 -0.00191 -0.00644 -0.00217

Ta7 moved by -0.01500 0.00001 0.00000; energy -211735.158017
O1 -0.00241 -0.00153 -0.00090
O2 0.00556 -0.00995 -0.00955
O3 0.02300 -0.00089 0.01036
O4 0.01447 0.01545 -0.00885
O5 -0.01319 -0.01077 0.00666
O6 0.01285 -0.00957 0.00502
O7 0.00221 -0.00154 0.00174
O8 0.01591 -0.00121 0.00262
O9 0.00174 0.00027 -0.00032
O10 -0.00710 -0.00349 -0.00180
O11 -0.00029 0.00073 0.00262
O12 -0.03664 -0.02276 -0.00413
O13 0.01635 0.00014 -0.00615
O14 -0.00027 0.00027 -0.00138
O15 -0.00794 -0.00372 -0.00105
O16 0.00241 -0.00025 -0.00077
O17 -0.00159 0.00133 -0.00044
O18 -0.02906 0.00686 0.01037
O19 0.01043 -0.00078 -0.00880
O20 -0.01442 0.01021 -0.01165
O21 -0.11548 -0.00432 -0.10664
O22 -0.01359 -0.02227 0.01637
O23 -0.00093 0.00997 0.01166
O24 0.00241 0.00054 0.00162
O25 -0.03150 0.00993 -0.01185
O26 -0.00317 0.02272 0.01238
O27 -0.01249 0.00724 -0.02381
O28 -0.08711 -0.05660 0.02874
O29 0.02322 -0.00399 -0.00645
O30 0.00087 -0.00062 0.00015
O31 -0.06610 0.07472 0.04755
O32 -0.00226 0.00016 -0.00196
O33 0.01451 -0.00406 0.01702
O34 0.02459 0.00829 -0.00722
O35 0.00396 -0.01462 -0.00533
O36 0.01144 -0.00593 -0.00200
K1 -0.00044 0.00435 -0.00096
K2 0.00350 0.00172 0.01192
K3 -0.00204 -0.00237 0.00091
K4 0.00383 0.00249 -0.00272
Rb1 -0.00184 0.00005 -0.00008
Rb2 -0.00676 -0.00367 -0.00771
Rb3 0.00237 -0.00111 0.00043
Rb4 0.00055 -0.00395 0.00145
Ta1 -0.05692 -0.00318 0.06288
Ta2 0.07790 0.01122 0.00172
Ta3 -0.01585 0.01043 0.00791
Ta4 0.00090 -0.00122 -0.00163
Ta5 -0.00111 0.00012 -0.00035
Ta6 0.02117 0.01289 0.00261
Ta7 0.46757 -0.01126 0.02532
Ta8 -0.05817 0.01855 -0.07834
Ta9 -0.05249 -0.07990 0.03951
Ta10 -0.05284 0.00279 0.00300
Ta11 -0.01668 -0.00846 -0.00103
Ta12 -0.05483 0.06711 -0.01344
Au1 0.00142 0.00051 0.00072
Au2 0.00872 0.00991 0.00265
Au3 -0.00974 -0.02124 -0.00977
Au4 0.00136 0.00422 0.00116

Ta7 moved by 0.00710 0.01321 0.00000; energy -211735.158365
O1 0.00015 0.00007 0.00025
O2 0.00297 0.00420 -0.00076
O3 0.00279 0.00628 0.00231
O4 0.00150 0.01209 0.00115
O5 0.00582 0.00066 0.00507
O6 -0.00683 0.00668 -0.00130
O7 -0.00007 0.00056 -0.00017
O8 -0.02102 -0.00290 -0.00656
O9 -0.00050 0.00033 0.00357
O10 -0.00150 -0.00309 0.00716
O11 -0.00036 -0.00298 -0.00001
O12 0.00041 0.04145 -0.01720
O13 -0.01828 0.00221 0.00849
O14 0.00034 0.00171 -0.00046
O15 0.01072 0.00218 0.01055
O16 -0.00175 -0.00204 0.00133
O17 0.00047 0.00215 0.00319
O18 -0.00097 0.04497 0.02344
O19 -0.01549 -0.01420 0.00845
O20 -0.00219 0.01840 0.00245
O21 0.06514 0.02557 0.06958
O22 0.00769 0.01493 -0.00950
O23 -0.00093 -0.00107 -0.00664
O24 0.00273 -0.00062 0.00410
O25 0.01495 0.02093 0.01119
O26 0.00130 -0.03591 -0.01686
O27 0.01000 -0.00927 0.02543
O28 0.08732 0.09271 -0.03410
O29 -0.01305 0.00325 0.00465
O30 -0.00054 -0.00330 0.00026
O31 0.01117 0.07115 0.01333
O32 0.00129 -0.00044 0.00077
O33 0.00718 -0.00011 0.00992
O34 0.00484 0.01360 -0.00154
O35 0.00463 -0.00337 0.00215
O36 -0.00316 0.00355 -0.00027
K1 -0.00021 0.00338 0.00004
K2 -0.00292 -0.00803 -0.00263
K3 0.00008 0.00326 0.00057
K4 -0.00233 0.01426 0.00509
Rb1 0.00112 0.00100 0.00102
Rb2 0.00616 -0.00073 0.00579
Rb3 -0.00082 -0.00158 0.00288
Rb4 0.00066 -0.00013 0.00035
Ta1 -0.02207 -0.07195 0.00459
Ta2 -0.04151 -0.00962 -0.05359
Ta3 0.00927 0.00259 -0.00886
Ta4 0.00407 0.00611 -0.00855
Ta5 -0.00375 -0.00119 -0.00188
Ta6 -0.01824 -0.00716 -0.01627
Ta7 -0.20093 -0.36787 -0.02861
Ta8 0.03162 -0.01628 0.04122
Ta9 0.08408 0.11322 -0.05496
Ta10 0.02080 -0.01940 -0.00421
Ta11 -0.00240 -0.00131 -0.00136
Ta12 -0.03941 -0.01027 -0.03210
Au1 0.00158 0.00738 0.00309
Au2 0.00410 0.02122 0.01157
Au3 0.01483 0.03257 0.01381
Au4 -0.00054 0.00022 -0.00047

Ta7 moved by -0.00710 -0.01321 0.00000; energy -211735.158241
O1 -0.00424 -0.00002 -0.00265
O2 -0.00273 -0.00461 -0.00081
O3 -0.00385 -0.00592 -0.00556
O4 -0.00081 -0.01082 -0.00215
O5 -0.00785 0.00108 -0.00693
O6 0.00422 -0.00257 0.00178
O7 -0.00105 -0.00131 0.00113
O8 0.02091 0.00258 0.00546
O9 0.00109 0.00116 -0.00149
O10 0.00179 0.00351 -0.00806
O11 0.00015 0.00108 0.00196
O12 0.00168 -0.04681 0.01798
O13 0.01779 0.00201 -0.00901
O14 -0.00089 0.00108 0.00060
O15 -0.01044 -0.00408 -0.01069
O16 0.00312 0.00326 -0.00200
O17 0.00130 0.00049 -0.00175
O18 -0.00156 -0.04371 -0.02069
O19 0.01763 0.01234 -0.00845
O20 0.00296 -0.01925 -0.00437
O21 -0.06650 -0.02846 -0.06721
O22 -0.01004 -0.01400 0.00901
O23 0.00073 0.00333 0.00667
O24 0.00193 0.00094 -0.00081
O25 -0.01708 -0.01926 -0.01522
O26 -0.00156 0.03412 0.01562
O27 -0.01183 0.01081 -0.02863
O28 -0.10133 -0.10591 0.04240
O29 0.01299 -0.00491 -0.00314
O30 0.00216 0.00178 0.00071
O31 -0.01152 -0.07188 -0.01334
O32 -0.00527 0.00310 -0.00272
O33 -0.00489 0.00065 -0.00731
O34 -0.00314 -0.01322 0.00090
O35 -0.00564 0.00361 -0.00080
O36 0.00769 -0.00181 -0.00208
K1 0.00079 0.00128 0.00023
K2 0.00334 0.00838 0.00278
K3 -0.00021 -0.00342 -0.00037
K4 0.00231 -0.01416 -0.00485
Rb1 -0.00012 0.00054 -0.00063
Rb2 -0.00563 -0.00015 -0.00695
Rb3 -0.00003 -0.00159 -0.00347
Rb4 -0.00093 -0.00302 -0.00029
Ta1 0.02217 0.07146 -0.00173
Ta2 0.04271 0.00683 0.05843
Ta3 -0.01041 -0.00191 0.00538
Ta4 -0.00510 -0.00360 0.00225
Ta5 0.00503 -0.00232 0.00428
Ta6 0.01884 0.00603 0.01147
Ta7 0.21388 0.38482 0.01893
Ta8 -0.02743 0.01517 -0.04085
Ta9 -0.08711 -0.11610 0.05658
Ta10 -0.02063 0.01552 0.00641
Ta11 0.00004 -0.00305 0.00573
Ta12 0.04111 0.00962 0.03499
Au1 -0.00088 -0.00541 -0.00236
Au2 -0.00424 -0.02179 -0.01173
Au3 -0.01341 -0.02904 -0.01204
Au4 -0.00003 -0.00245 -0.00054

Ta7 moved by 0.00002 0.00354 0.01458; energy -211735.157350
O1 -0.00223 0.00381 -0.01260
O2 0.00819 -0.01128 -0.01286
O3 0.02940 0.00357 0.02962
O4 0.01894 0.02403 -0.00936
O5 -0.00428 0.01850 0.01395
O6 -0.01670 0.01292 -0.00815
O7 0.00143 0.00026 -0.00666
O8 0.00429 0.00086 0.00720
O9 -0.00583 0.00085 -0.00915
O10 0.01277 0.01896 -0.01062
O11 0.00035 -0.00249 -0.00295
O12 -0.00270 0.04027 0.03146
O13 0.00309 0.00348 0.00319
O14 0.00092 -0.00295 -0.00620
O15 -0.01059 0.00123 -0.01865
O16 0.00469 0.00665 -0.00673
O17 0.00641 0.00204 -0.00995
O18 0.00821 0.00193 0.05241
O19 0.00145 -0.00326 -0.00102
O20 0.00188 0.01406 -0.01426
O21 0.12213 0.01383 0.18149
O22 0.01139 0.02765 -0.02268
O23 -0.00160 -0.01022 -0.01997
O24 0.00395 0.00303 -0.00839
O25 -0.00762 0.00747 0.03515
O26 -0.00298 0.01066 0.00955
O27 -0.00036 0.00301 -0.00323
O28 -0.01181 -0.00410 0.04278
O29 -0.02585 0.00288 0.01357
O30 -0.00087 -0.00069 -0.00406
O31 -0.04117 0.11738 0.09713
O32 -0.00592 0.00492 -0.00544
O33 0.00437 0.00118 0.01205
O34 0.00056 0.00065 0.01230
O35 0.00357 0.00847 0.01466
O36 -0.00407 0.00748 0.00177
K1 0.00026 0.00274 0.00362
K2 -0.01196 0.00168 0.02074
K3 0.00046 0.00139 -0.00130
K4 0.00227 0.01072 -0.00263
Rb1 0.00137 0.00210 0.00518
Rb2 0.00644 0.00336 0.00120
Rb3 0.00011 0.00160 0.00954
Rb4 -0.00044 0.00054 0.00590
Ta1 -0.09865 -0.03268 0.04889
Ta2 -0.01263 -0.07233 0.05184
Ta3 0.00386 -0.00915 0.00617
Ta4 -0.00650 -0.00329 0.01804
Ta5 0.00468 -0.00199 0.02309
Ta6 -0.01196 -0.01918 0.02346
Ta7 -0.03596 -0.10964 -0.54649
Ta8 0.08525 -0.02163 0.09395
Ta9 -0.01220 -0.02208 -0.00531
Ta10 -0.00286 -0.01105 -0.03862
Ta11 -0.01019 -0.01339 0.01914
Ta12 -0.00356 -0.03905 -0.09389
Au1 -0.00222 -0.00133 -0.00376
Au2 0.00613 0.01942 0.00712
Au3 -0.00305 -0.00986 -0.00854
Au4 -0.00206 -0.00395 -0.00267

Ta7 moved by -0.00002 -0.00354 -0.01458; energy -211735.157394
O1 -0.00186 -0.00375 0.01020
O2 -0.00808 0.01091 0.01132
O3 -0.03075 -0.00324 -0.03312
O4 -0.01844 -0.02303 0.00842
O5 0.00226 -0.01696 -0.01595
O6 0.01402 -0.00868 0.00863
O7 -0.00255 -0.00103 0.00764
O8 -0.00458 -0.00116 -0.00829
O9 0.00645 0.00065 0.01131
O10 -0.01256 -0.01869 0.00977
O11 -0.00056 0.00060 0.00490
O12 0.00274 -0.04382 -0.03419
O13 -0.00371 0.00071 -0.00360
O14 -0.00145 0.00569 0.00634
O15 0.01088 -0.00319 0.01852
O16 -0.00336 -0.00547 0.00612
O17 -0.00463 0.00066 0.01141
O18 -0.00982 0.00068 -0.04942
O19 0.00067 0.00147 0.00115
O20 -0.00119 -0.01512 0.01229
O21 -0.11013 -0.01528 -0.16716
O22 -0.01376 -0.02653 0.02200
O23 0.00129 0.01254 0.02005
O24 0.00071 -0.00271 0.01170
O25 0.00269 -0.00894 -0.03590
O26 0.00265 -0.01233 -0.01060
O27 -0.00146 -0.00155 0.00027
O28 0.01158 0.00443 -0.04257
O29 0.02572 -0.00455 -0.01201
O30 0.00248 -0.00082 0.00500
O31 0.04695 -0.12553 -0.10201
O32 0.00195 -0.00225 0.00353
O33 -0.00221 -0.00061 -0.00964
O34 0.00104 -0.00022 -0.01300
O35 -0.00466 -0.00827 -0.01337
O36 0.00854 -0.00568 -0.00409
K1 0.00034 0.00191 -0.00335
K2 0.01211 -0.00132 -0.02024
K3 -0.00061 -0.00153 0.00145
K4 -0.00239 -0.01058 0.00304
Rb1 -0.00037 -0.00056 -0.00481
Rb2 -0.00592 -0.00429 -0.00226
Rb3 -0.00097 -0.00479 -0.01020
Rb4 0.00018 -0.00368 -0.00588
Ta1 0.10029 0.03285 -0.04646
Ta2 0.01405 0.07066 -0.04713
Ta3 -0.00488 0.00975 -0.00987
Ta4 0.00546 0.00579 -0.02438
Ta5 -0.00341 -0.00147 -0.02078
Ta6 0.01237 0.01788 -0.02840
Ta7 0.01773 0.11702 0.53810
Ta8 -0.08011 0.02034 -0.09304
Ta9 0.01026 0.02000 0.00607
Ta10 0.00339 0.00710 0.04089
Ta11 0.00795 0.00913 -0.01471
Ta12 0.00543 0.03861 0.09726
Au1 0.00293 0.00331 0.00453
Au2 -0.00645 -0.01994 -0.00747
Au3 0.00424 0.01316 0.01032
Au4 0.00150 0.00173 0.00161

Ta8 moved by 0.01500 -0.00001 0.00000; energy -211735.157799
O1 0.00151 -0.00789 0.01435
O2 0.00343 -0.00111 -0.00052
O3 0.01903 0.00242 0.02871
O4 -0.00111 -0.00419 0.00384
O5 -0.00237 0.00458 0.00009
O6 0.06137 0.00484 0.06803
O7 0.00065 -0.00491 0.00034
O8 -0.01239 0.01683 0.00391
O9 -0.02267 0.00481 -0.01917
O10 -0.00135 0.00151 -0.00156
O11 -0.00519 0.00193 0.00040
O12 -0.00974 0.00782 -0.00912
O13 -0.02265 0.01596 0.00675
O14 -0.00219 0.00463 0.00027
O15 -0.00012 0.00063 -0.00290
O16 0.01835 0.02748 -0.01337
O17 -0.01830 0.00225 0.01432
O18 -0.01225 0.01219 -0.00339
O19 -0.01125 0.01324 0.01143
O20 0.00253 0.00082 -0.00035
O21 0.03860 -0.02360 0.01871
O22 0.04956 0.03253 -0.01631
O23 0.08606 -0.09384 -0.08395
O24 -0.00436 -0.00526 0.01455
O25 0.00113 0.00669 -0.00948
O26 -0.00115 -0.00093 0.00003
O27 -0.02225 -0.00446 -0.01927
O28 -0.02315 -0.01824 0.00463
O29 0.07018 0.06798 -0.02426
O30 -0.00214 -0.00023 0.00162
O31 0.01191 -0.00654 -0.01463
O32 0.00755 -0.01532 0.00064
O33 0.00324 -0.00017 0.00671
O34 -0.01990 -0.01525 0.01351
O35 -0.00131 0.00442 0.00382
O36 0.02229 0.01462 0.00367
K1 -0.00263 0.00096 0.00446
K2 0.01849 -0.00365 -0.00070
K3 0.00050 0.00954 0.00124
K4 -0.00068 0.00199 -0.00058
Rb1 0.00401 0.01091 0.01108
Rb2 0.00218 -0.00020 -0.00180
Rb3 0.00115 -0.00364 -0.00684
Rb4 0.00129 -0.00764 -0.00080
Ta1 -0.02313 0.00118 -0.00696
Ta2 0.00267 -0.00917 0.00701
Ta3 0.06376 -0.10786 -0.00811
Ta4 0.02499 0.00250 -0.00069
Ta5 -0.01814 -0.00701 0.00628
Ta6 0.06219 0.07336 -0.05318
Ta7 0.06031 0.00220 0.08383
Ta8 -0.49971 0.06023 0.07492
Ta9 0.03797 -0.00116 0.00278
Ta10 0.05872 -0.05619 -0.09001
Ta11 -0.00161 0.00533 -0.01188
Ta12 0.01963 0.00063 -0.00662
Au1 -0.00136 -0.00170 -0.00062
Au2 -0.00187 -0.00567 -0.00183
Au3 -0.00105 -0.00043 0.00015
Au4 -0.00924 -0.01074 -0.00318

Ta8 moved by -0.01500 0.00001 0.00000; energy -211735.157746
O1 -0.00556 0.00792 -0.01669
O2 -0.00322 0.00076 -0.00096
O3 -0.02010 -0.00213 -0.03181
O4 0.00173 0.00528 -0.00480
O5 0.00022 -0.00290 -0.00195
O6 -0.05990 -0.00289 -0.06293
O7 -0.00177 0.00413 0.00063
O8 0.01210 -0.01698 -0.00488
O9 0.02312 -0.00324 0.02111
O10 0.00158 -0.00114 0.00064
O11 0.00494 -0.00382 0.00153
O12 0.01166 -0.01226 0.00922
O13 0.02206 -0.01166 -0.00722
O14 0.00161 -0.00185 -0.00015
O15 0.00033 -0.00256 0.00270
O16 -0.01690 -0.02608 0.01261
O17 0.01997 0.00048 -0.01287
O18 0.01200 -0.01180 0.00521
O19 0.01331 -0.01485 -0.01133
O20 -0.00171 -0.00185 -0.00159
O21 -0.04340 0.02399 -0.02372
O22 -0.05559 -0.03734 0.01852
O23 -0.08532 0.09741 0.08505
O24 0.00900 0.00555 -0.01115
O25 -0.00611 -0.00793 0.00799
O26 0.00077 -0.00054 -0.00098
O27 0.02017 0.00601 0.01587
O28 0.02230 0.01852 -0.00433
O29 -0.06535 -0.06594 0.02141
O30 0.00374 -0.00129 -0.00068
O31 -0.01261 0.00677 0.01533
O32 -0.01148 0.01791 -0.00259
O33 -0.00092 0.00069 -0.00408
O34 0.02141 0.01559 -0.01405
O35 0.00025 -0.00428 -0.00248
O36 -0.01812 -0.01252 -0.00594
K1 0.00318 0.00370 -0.00414
K2 -0.01829 0.00407 0.00091
K3 -0.00069 -0.00961 -0.00105
K4 0.00058 -0.00173 0.00091
Rb1 -0.00303 -0.00924 -0.01056
Rb2 -0.00158 -0.00069 0.00070
Rb3 -0.00196 0.00049 0.00622
Rb4 -0.00152 0.00433 0.00081
Ta1 0.02351 -0.00097 0.00946
Ta2 -0.00095 0.00659 -0.00164
Ta3 -0.06403 0.10701 0.00486
Ta4 -0.02588 -0.00002 -0.00550
Ta5 0.01935 0.00346 -0.00383
Ta6 -0.06152 -0.07456 0.04834
Ta7 -0.06026 -0.00003 -0.08560
Ta8 0.50077 -0.05841 -0.07210
Ta9 -0.04021 -0.00175 -0.00161
Ta10 -0.05762 0.05193 0.09084
Ta11 -0.00077 -0.00962 0.01617
Ta12 -0.01782 -0.00086 0.00949
Au1 0.00206 0.00362 0.00134
Au2 0.00155 0.00505 0.00156
Au3 0.00224 0.00367 0.00159
Au4 0.00863 0.00840 0.00216

Ta8 moved by 0.00710 0.01321 0.00000; energy -211735.157520
O1 -0.00077 -0.01211 0.02207
O2 0.00127 -0.00032 -0.00273
O3 0.01315 0.00524 0.01895
O4 -0.00578 -0.00854 0.00562
O5 -0.00101 0.00129 0.00026
O6 -0.00632 0.04230 0.00450
O7 -0.00115 -0.00678 0.00338
O8 -0.00726 0.01829 0.00011
O9 -0.00391 0.00071 -0.00102
O10 -0.00397 -0.00404 0.00309
O11 -0.00450 0.00504 0.00215
O12 -0.00097 -0.00129 0.00057
O13 -0.00677 0.01705 -0.00400
O14 0.00396 -0.00488 -0.00125
O15 0.00408 -0.00108 0.00382
O16 0.01022 0.00367 -0.00076
O17 -0.02243 0.00877 0.01968
O18 -0.00317 0.00383 0.00053
O19 -0.00136 -0.00089 0.00184
O20 0.00307 -0.00314 -0.00192
O21 0.01743 0.01273 0.02332
O22 0.06773 0.10771 -0.01974
O23 -0.05079 0.22218 0.14843
O24 -0.00786 -0.00829 0.01766
O25 0.00008 0.00093 -0.00180
O26 0.00016 -0.00440 -0.00264
O27 -0.02870 -0.00634 -0.02685
O28 -0.00446 -0.00018 -0.00201
O29 0.03331 0.10158 0.00732
O30 0.00010 -0.00003 0.00418
O31 0.00427 -0.00035 -0.00456
O32 0.00756 -0.02221 0.00232
O33 0.00455 -0.00100 0.00856
O34 -0.01305 -0.00807 0.01112
O35 -0.00069 -0.00517 -0.00058
O36 0.02959 0.02000 -0.01229
K1 -0.00145 -0.00059 -0.00069
K2 0.00475 -0.00650 0.00050
K3 0.00690 0.01511 -0.00122
K4 0.00023 0.00049 0.00026
Rb1 0.01277 0.00794 0.01437
Rb2 0.00144 -0.00053 -0.00184
Rb3 -0.00456 -0.00716 0.00061
Rb4 -0.00227 0.00917 0.00428
Ta1 -0.00936 0.00466 -0.00643
Ta2 -0.00118 0.00222 -0.00110
Ta3 -0.02392 -0.02136 -0.01608
Ta4 0.01718 0.00222 -0.01424
Ta5 -0.01572 0.01218 -0.00787
Ta6 0.09517 0.09756 -0.07331
Ta7 0.01196 -0.00503 0.02214
Ta8 -0.17727 -0.51049 -0.09292
Ta9 0.02228 -0.00423 0.01892
Ta10 0.03081 -0.10164 -0.05455
Ta11 0.00347 0.01001 -0.01807
Ta12 0.00685 0.01128 -0.00591
Au1 -0.00172 -0.00015 -0.00007
Au2 -0.00171 0.00104 -0.00040
Au3 0.00015 0.00221 0.00015
Au4 -0.00043 0.00937 0.00615

Ta8 moved by -0.00710 -0.01321 0.00000; energy -211735.157464
O1 -0.00328 0.01233 -0.02477
O2 -0.00106 -0.00004 0.00121
O3 -0.01444 -0.00496 -0.02242
O4 0.00648 0.00976 -0.00670
O5 -0.00113 0.00038 -0.00215
O6 0.00246 -0.03759 -0.00513
O7 0.00001 0.00606 -0.00247
O8 0.00719 -0.01875 -0.00116
O9 0.00454 0.00079 0.00314
O10 0.00427 0.00446 -0.00404
O11 0.00432 -0.00698 -0.00024
O12 0.00295 -0.00321 -0.00045
O13 0.00631 -0.01298 0.00350
O14 -0.00459 0.00775 0.00142
O15 -0.00393 -0.00088 -0.00408
O16 -0.00903 -0.00259 0.00011
O17 0.02451 -0.00616 -0.01850
O18 0.00294 -0.00340 0.00124
O19 0.00356 -0.00090 -0.00185
O20 -0.00228 0.00214 -0.00007
O21 -0.01804 -0.01354 -0.02176
O22 -0.08086 -0.11910 0.02511
O23 0.04554 -0.21431 -0.14126
O24 0.01259 0.00866 -0.01450
O25 -0.00510 -0.00216 0.00026
O26 -0.00052 0.00290 0.00170
O27 0.02711 0.00796 0.02384
O28 0.00363 0.00041 0.00226
O29 -0.02645 -0.09917 -0.01056
O30 0.00154 -0.00152 -0.00330
O31 -0.00501 0.00058 0.00523
O32 -0.01165 0.02509 -0.00439
O33 -0.00230 0.00153 -0.00608
O34 0.01491 0.00868 -0.01196
O35 -0.00036 0.00543 0.00198
O36 -0.02556 -0.01803 0.01015
K1 0.00205 0.00528 0.00097
K2 -0.00438 0.00693 -0.00036
K3 -0.00697 -0.01519 0.00130
K4 -0.00034 -0.00022 0.00008
Rb1 -0.01171 -0.00638 -0.01383
Rb2 -0.00084 -0.00036 0.00078
Rb3 0.00373 0.00404 -0.00121
Rb4 0.00199 -0.01241 -0.00424
Ta1 0.00986 -0.00453 0.00921
Ta2 0.00291 -0.00481 0.00657
Ta3 0.02287 0.02257 0.01278
Ta4 -0.01842 0.00028 0.00812
Ta5 0.01732 -0.01584 0.01042
Ta6 -0.09639 -0.10052 0.06983
Ta7 -0.01155 0.00731 -0.02334
Ta8 0.19259 0.51188 0.08372
Ta9 -0.02499 0.00157 -0.01806
Ta10 -0.03069 0.09818 0.05695
Ta11 -0.00590 -0.01443 0.02272
Ta12 -0.00518 -0.01178 0.00898
Au1 0.00244 0.00211 0.00080
Au2 0.00142 -0.00168 0.00015
Au3 0.00106 0.00103 0.00161
Au4 -0.00016 -0.01167 -0.00724

Ta8 moved by 0.00002 0.00354 0.01458; energy -211735.156775
O1 0.00152 0.00478 -0.00659
O2 0.00229 -0.00874 -0.01580
O3 -0.00379 0.00042 -0.01969
O4 0.00653 0.00905 -0.00897
O5 0.00126 0.00155 -0.00697
O6 -0.00098 0.04443 0.07971
O7 0.00049 -0.00310 -0.00651
O8 0.00566 -0.00685 -0.00014
O9 -0.00451 0.00478 0.00096
O10 0.00554 0.00724 -0.00891
O11 -0.00168 0.00055 -0.00323
O12 -0.00448 0.00563 -0.01317
O13 0.00222 -0.00331 0.01934
O14 0.00268 -0.00079 -0.00015
O15 -0.00631 -0.00105 -0.01176
O16 0.00589 0.01249 0.00090
O17 0.00452 0.00410 -0.00071
O18 -0.01004 0.01358 -0.00087
O19 -0.00436 0.00510 0.01854
O20 -0.00182 -0.00028 -0.01177
O21 0.03311 -0.01027 0.07327
O22 -0.00429 0.02206 0.02619
O23 -0.11579 0.29300 0.27058
O24 0.00152 0.00183 -0.00642
O25 -0.00177 0.00578 -0.01561
O26 -0.00058 0.00009 0.00256
O27 0.01068 -0.00043 0.01643
O28 -0.02101 -0.02002 0.00781
O29 -0.04306 -0.01945 0.05739
O30 -0.00112 0.00088 -0.00536
O31 0.01023 -0.00620 -0.02044
O32 -0.00273 0.00356 0.00162
O33 -0.00742 0.00154 -0.01322
O34 0.00910 0.00802 -0.00595
O35 -0.00134 -0.00281 -0.00208
O36 0.02438 -0.01611 0.01986
K1 0.00224 -0.00143 0.01070
K2 -0.00340 -0.00114 -0.00989
K3 0.00223 -0.00096 -0.00662
K4 0.00065 0.00163 0.00363
Rb1 0.01528 0.01105 0.01266
Rb2 0.00049 0.00029 0.00488
Rb3 -0.00802 -0.00033 0.01252
Rb4 -0.00275 0.01076 0.00404
Ta1 -0.00710 -0.00245 0.03938
Ta2 0.00051 -0.00818 0.02853
Ta3 0.02088 -0.06204 -0.09104
Ta4 -0.00005 -0.00308 0.01191
Ta5 -0.00072 -0.00340 0.01104
Ta6 -0.02240 -0.02210 -0.00379
Ta7 0.07148 0.00352 0.08644
Ta8 0.09167 -0.29282 -0.58351
Ta9 0.00310 0.01608 -0.02653
Ta10 -0.05915 0.01000 0.03655
Ta11 -0.00123 -0.00646 0.02655
Ta12 0.00317 -0.00803 0.01717
Au1 0.00038 0.00249 0.00166
Au2 -0.00309 -0.00487 -0.00309
Au3 -0.00013 -0.00088 0.00126
Au4 0.00543 0.01129 0.00469

Ta8 moved by -0.00002 -0.00354 -0.01458; energy -211735.156837
O1 -0.00559 -0.00477 0.00437
O2 -0.00212 0.00836 0.01423
O3 0.00250 -0.00016 0.01637
O4 -0.00600 -0.00806 0.00806
O5 -0.00341 0.00010 0.00511
O6 0.00155 -0.04143 -0.07627
O7 -0.00165 0.00231 0.00754
O8 -0.00593 0.00665 -0.00091
O9 0.00529 -0.00337 0.00129
O10 -0.00536 -0.00697 0.00809
O11 0.00144 -0.00238 0.00521
O12 0.00652 -0.01021 0.01341
O13 -0.00274 0.00751 -0.02001
O14 -0.00321 0.00353 0.00031
O15 0.00659 -0.00089 0.01168
O16 -0.00461 -0.01140 -0.00150
O17 -0.00286 -0.00136 0.00230
O18 0.00994 -0.01332 0.00267
O19 0.00663 -0.00695 -0.01865
O20 0.00266 -0.00083 0.00981
O21 -0.04029 0.01125 -0.07830
O22 0.00184 -0.02028 -0.02656
O23 0.10682 -0.27017 -0.25797
O24 0.00309 -0.00158 0.00988
O25 -0.00322 -0.00715 0.01427
O26 0.00021 -0.00161 -0.00357
O27 -0.01282 0.00193 -0.01989
O28 0.02052 0.02061 -0.00767
O29 0.04436 0.01879 -0.05590
O30 0.00278 -0.00241 0.00636
O31 -0.01094 0.00645 0.02127
O32 -0.00119 -0.00104 -0.00354
O33 0.00978 -0.00103 0.01589
O34 -0.00751 -0.00760 0.00527
O35 0.00031 0.00297 0.00341
O36 -0.01961 0.01748 -0.02280
K1 -0.00160 0.00602 -0.01040
K2 0.00377 0.00146 0.01009
K3 -0.00239 0.00081 0.00681
K4 -0.00076 -0.00139 -0.00330
Rb1 -0.01402 -0.00935 -0.01214
Rb2 0.00011 -0.00119 -0.00599
Rb3 0.00703 -0.00284 -0.01303
Rb4 0.00247 -0.01384 -0.00399
Ta1 0.00766 0.00277 -0.03690
Ta2 0.00116 0.00579 -0.02330
Ta3 -0.02234 0.06324 0.08782
Ta4 -0.00100 0.00556 -0.01843
Ta5 0.00198 0.00000 -0.00883
Ta6 0.02351 0.02148 -0.00152
Ta7 -0.07260 -0.00124 -0.08922
Ta8 -0.07744 0.26828 0.57534
Ta9 -0.00559 -0.01909 0.02805
Ta10 0.06045 -0.01378 -0.03446
Ta11 -0.00111 0.00225 -0.02239
Ta12 -0.00153 0.00781 -0.01424
Au1 0.00032 -0.00055 -0.00093
Au2 0.00282 0.00428 0.00290
Au3 0.00133 0.00418 0.00048
Au4 -0.00599 -0.01365 -0.00572

Ta9 moved by 0.01500 -0.00001 0.00000; energy -211735.158272
O1 -0.01096 0.00315 -0.01522
O2 -0.00256 0.00205 -0.00047
O3 -0.01897 0.00342 -0.02006
O4 0.00101 0.00389 -0.00354
O5 -0.00193 -0.00852 -0.00308
O6 -0.01756 0.01544 0.00315
O7 -0.00323 0.00319 0.00018
O8 0.03024 -0.00602 0.02208
O9 0.01509 0.00309 0.02266
O10 0.00199 -0.00119 0.00043
O11 0.00351 -0.00365 -0.00003
O12 0.00658 -0.01354 0.00608
O13 0.03529 -0.02356 -0.01625
O14 -0.00229 0.00216 0.00123
O15 -0.00097 -0.00218 0.00069
O16 -0.01648 -0.01233 0.01209
O17 0.01078 -0.00717 -0.01424
O18 0.00397 -0.01818 -0.00540
O19 0.04091 0.01906 -0.01898
O20 -0.00051 -0.00132 0.00083
O21 -0.01976 -0.00603 -0.01566
O22 -0.02409 -0.01685 0.00318
O23 -0.00181 -0.00017 0.00064
O24 0.00500 0.00321 -0.01080
O25 -0.00462 -0.00433 0.00706
O26 0.05672 -0.04973 -0.03536
O27 0.06786 -0.03311 0.05393
O28 0.03878 0.01901 -0.01737
O29 -0.01611 0.01005 0.01336
O30 0.00361 -0.00051 0.00076
O31 -0.01606 0.00036 0.01218
O32 -0.01811 0.01046 -0.00914
O33 -0.00340 0.00162 -0.00541
O34 0.01314 0.01699 -0.00895
O35 -0.00519 -0.00164 -0.00009
O36 -0.01574 0.00583 0.00307
K1 0.00210 0.00279 0.00049
K2 -0.00392 0.00692 0.00292
K3 0.00643 -0.01505 0.00082
K4 0.00692 -0.00389 -0.00750
Rb1 0.00032 -0.00163 -0.00021
Rb2 -0.00310 -0.00232 0.00204
Rb3 0.00008 -0.00001 -0.00048
Rb4 -0.00383 -0.00064 -0.00303
Ta1 0.01864 -0.00259 0.00413
Ta2 -0.00390 0.00754 -0.00119
Ta3 0.05593 -0.02020 -0.07679
Ta4 -0.02420 0.00070 -0.00374
Ta5 0.02002 -0.00020 -0.00167
Ta6 0.06052 0.01299 0.07820
Ta7 0.05108 0.07048 -0.02939
Ta8 0.04122 0.00530 0.00344
Ta9 -0.43255 0.07017 0.00805
Ta10 0.05426 -0.07754 0.01379
Ta11 0.00123 -0.00955 0.01399
Ta12 -0.00381 0.00083 0.00846
Au1 0.01286 0.02273 0.01338
Au2 0.01374 0.02451 0.01221
Au3 -0.00599 -0.00647 -0.00161
Au4 0.00184 0.00219 0.00012

Ta9 moved by -0.01500 0.00001 0.00000; energy -211735.158315
O1 0.00697 -0.00311 0.01291
O2 0.00278 -0.00246 -0.00107
O3 0.01798 -0.00318 0.01695
O4 -0.00038 -0.00281 0.00256
O5 -0.00029 0.01018 0.00117
O6 0.01509 -0.01139 -0.00276
O7 0.00214 -0.00398 0.00077
O8 -0.03290 0.00701 -0.02587
O9 -0.01467 -0.00160 -0.02083
O10 -0.00176 0.00157 -0.00138
O11 -0.00376 0.00178 0.00197
O12 -0.00470 0.00917 -0.00598
O13 -0.03624 0.02961 0.01688
O14 0.00176 0.00062 -0.00110
O15 0.00116 0.00025 -0.00094
O16 0.01802 0.01370 -0.01291
O17 -0.00909 0.00990 0.01574
O18 -0.00427 0.01858 0.00722
O19 -0.04152 -0.02330 0.02161
O20 0.00133 0.00024 -0.00285
O21 0.01861 0.00517 0.01651
O22 0.02215 0.01829 -0.00402
O23 0.00166 0.00230 -0.00071
O24 -0.00036 -0.00292 0.01418
O25 -0.00044 0.00291 -0.00875
O26 -0.05619 0.04688 0.03332
O27 -0.06526 0.03277 -0.04967
O28 -0.03623 -0.01379 0.01475
O29 0.01610 -0.01189 -0.01187
O30 -0.00201 -0.00103 0.00013
O31 0.01545 -0.00018 -0.01156
O32 0.01427 -0.00785 0.00723
O33 0.00574 -0.00112 0.00805
O34 -0.01167 -0.01674 0.00839
O35 0.00424 0.00188 0.00148
O36 0.02035 -0.00409 -0.00544
K1 -0.00152 0.00186 -0.00020
K2 0.00430 -0.00660 -0.00277
K3 -0.00661 0.01480 -0.00066
K4 -0.00707 0.00410 0.00778
Rb1 0.00070 0.00320 0.00062
Rb2 0.00375 0.00145 -0.00316
Rb3 -0.00095 -0.00318 -0.00010
Rb4 0.00361 -0.00252 0.00314
Ta1 -0.01837 0.00291 -0.00150
Ta2 0.00575 -0.01013 0.00675
Ta3 -0.05778 0.02112 0.07465
Ta4 0.02337 0.00178 -0.00243
Ta5 -0.01889 -0.00335 0.00417
Ta6 -0.06059 -0.01448 -0.08339
Ta7 -0.05151 -0.06866 0.02767
Ta8 -0.03698 -0.00632 -0.00257
Ta9 0.42907 -0.07555 -0.01192
Ta10 -0.05456 0.07490 -0.01200
Ta11 -0.00364 0.00532 -0.00965
Ta12 0.00560 -0.00115 -0.00564
Au1 -0.01222 -0.02109 -0.01278
Au2 -0.01416 -0.02541 -0.01263
Au3 0.00711 0.01015 0.00367
Au4 -0.00246 -0.00450 -0.00116

Ta9 moved by 0.00710 0.01321 0.00000; energy -211735.158292
O1 -0.00409 0.00143 -0.00431
O2 -0.00161 0.00254 0.00105
O3 0.00029 0.00291 0.00231
O4 -0.00195 -0.00408 0.00022
O5 -0.00456 -0.00712 -0.00149
O6 -0.01059 0.01738 -0.00122
O7 -0.00120 -0.00030 0.00118
O8 0.00934 0.02550 0.01407
O9 0.00733 0.00821 0.00939
O10 -0.00113 -0.00232 -0.00117
O11 0.00083 0.00010 0.00079
O12 0.00300 -0.01902 0.01063
O13 0.04119 0.02694 -0.00283
O14 -0.00105 -0.00156 -0.00053
O15 -0.00027 -0.00205 0.00171
O16 -0.00471 0.00515 0.00673
O17 0.00331 0.00251 -0.00565
O18 0.00175 -0.02907 -0.00728
O19 0.00709 0.05104 -0.00150
O20 0.00159 -0.00461 0.00147
O21 -0.02661 -0.00865 -0.02194
O22 -0.00376 0.00270 -0.00346
O23 -0.00044 -0.00426 -0.00255
O24 0.00459 0.00191 -0.00067
O25 -0.01519 -0.01982 0.00387
O26 -0.04203 0.15394 0.09022
O27 0.01470 0.02113 0.01232
O28 0.04481 0.07401 -0.03072
O29 -0.00027 -0.00224 0.00311
O30 0.00207 -0.00155 -0.00211
O31 -0.02185 0.00106 0.01985
O32 -0.00530 0.00540 -0.00101
O33 0.00163 -0.00198 0.00141
O34 0.00449 -0.00665 0.00423
O35 0.00122 -0.00626 -0.00343
O36 0.00358 0.01357 -0.00153
K1 0.00109 0.00209 0.00061
K2 0.00326 0.01451 0.01044
K3 -0.00956 0.00555 -0.00420
K4 -0.00269 -0.00748 0.00081
Rb1 -0.00012 0.00104 0.00019
Rb2 -0.00257 -0.00246 -0.00337
Rb3 -0.00014 -0.00110 -0.00035
Rb4 -0.00103 0.00111 -0.00639
Ta1 0.00963 0.00965 -0.00798
Ta2 0.00656 0.01040 0.00130
Ta3 0.01293 -0.09342 -0.02645
Ta4 -0.00823 -0.00210 -0.00064
Ta5 0.00684 0.00183 -0.00315
Ta6 0.01105 -0.00846 0.01759
Ta7 0.09395 0.11201 -0.05275
Ta8 0.02115 -0.00087 0.01864
Ta9 -0.14658 -0.41026 -0.04982
Ta10 -0.03278 -0.01589 -0.03255
Ta11 -0.00238 -0.00021 0.00410
Ta12 -0.00053 0.02299 0.00058
Au1 0.00752 0.00389 0.00754
Au2 0.01935 0.03136 0.01383
Au3 0.00570 0.03327 0.02173
Au4 0.00134 -0.00330 -0.00088

Ta9 moved by -0.00710 -0.01321 0.00000; energy -211735.158395
O1 0.00003 -0.00135 0.00192
O2 0.00179 -0.00290 -0.00256
O3 -0.00149 -0.00266 -0.00568
O4 0.00253 0.00515 -0.00118
O5 0.00239 0.00878 -0.00038
O6 0.00788 -0.01315 0.00167
O7 0.00007 -0.00046 -0.00020
O8 -0.00830 -0.02548 -0.01437
O9 -0.00674 -0.00673 -0.00727
O10 0.00132 0.00262 0.00031
O11 -0.00106 -0.00198 0.00116
O12 -0.00105 0.01446 -0.01039
O13 -0.04147 -0.02198 0.00243
O14 0.00053 0.00429 0.00064
O15 0.00051 0.00010 -0.00184
O16 0.00597 -0.00400 -0.00731
O17 -0.00155 0.00024 0.00718
O18 -0.00192 0.02926 0.00915
O19 -0.00993 -0.05635 0.00528
O20 -0.00078 0.00355 -0.00344
O21 0.02506 0.00772 0.02251
O22 0.00172 -0.00127 0.00269
O23 0.00024 0.00643 0.00248
O24 0.00010 -0.00161 0.00404
O25 0.01022 0.01841 -0.00539
O26 0.04778 -0.15944 -0.09683
O27 -0.01748 -0.01928 -0.01690
O28 -0.03682 -0.06312 0.02411
O29 0.00004 0.00057 -0.00149
O30 -0.00044 -0.00001 0.00305
O31 0.02098 -0.00087 -0.01904
O32 0.00139 -0.00276 -0.00086
O33 0.00072 0.00247 0.00124
O34 -0.00274 0.00715 -0.00491
O35 -0.00217 0.00636 0.00475
O36 0.00084 -0.01178 -0.00083
K1 -0.00051 0.00256 -0.00035
K2 -0.00287 -0.01399 -0.01006
K3 0.00946 -0.00566 0.00436
K4 0.00257 0.00769 -0.00048
Rb1 0.00113 0.00051 0.00019
Rb2 0.00315 0.00155 0.00225
Rb3 -0.00073 -0.00209 -0.00025
Rb4 0.00078 -0.00424 0.00650
Ta1 -0.00906 -0.00941 0.01057
Ta2 -0.00481 -0.01286 0.00398
Ta3 -0.01384 0.09435 0.02293
Ta4 0.00725 0.00461 -0.00573
Ta5 -0.00558 -0.00526 0.00547
Ta6 -0.01117 0.00696 -0.02304
Ta7 -0.09305 -0.10880 0.05027
Ta8 -0.01639 -0.00031 -0.01755
Ta9 0.13354 0.40240 0.06064
Ta10 0.03316 0.01172 0.03483
Ta11 -0.00001 -0.00405 0.00020
Ta12 0.00202 -0.02313 0.00226
Au1 -0.00661 -0.00194 -0.00662
Au2 -0.01983 -0.03207 -0.01414
Au3 -0.00496 -0.03002 -0.01988
Au4 -0.00189 0.00107 -0.00011

Ta9 moved by 0.00002 0.00354 0.01458; energy -211735.157739
O1 -0.00958 0.00367 -0.01925
O2 0.00032 -0.00149 -0.00565
O3 0.00115 0.00777 0.00679
O4 0.00679 0.00813 -0.00838
O5 -0.00447 -0.00700 -0.00497
O6 0.00713 -0.00504 0.00239
O7 0.00152 0.00209 -0.00781
O8 -0.01489 0.02630 0.04085
O9 0.00195 0.00001 -0.01356
O10 0.00673 0.00767 -0.01282
O11 0.00248 -0.00680 -0.00621
O12 0.00048 0.00072 -0.00308
O13 0.02570 0.01152 0.04546
O14 -0.00124 0.00246 -0.00130
O15 -0.00795 -0.00239 -0.01337
O16 0.00946 0.01047 -0.00470
O17 0.00660 -0.00615 -0.01988
O18 -0.00215 0.00447 0.00623
O19 -0.01193 0.00511 0.04041
O20 0.00002 -0.00145 -0.00728
O21 0.01295 -0.00117 0.02093
O22 -0.02166 -0.01918 0.00657
O23 -0.00038 0.00074 0.00241
O24 0.00086 0.00367 -0.01799
O25 -0.00659 -0.00837 -0.00902
O26 -0.06738 0.16590 0.15646
O27 0.06612 -0.02462 0.11075
O28 -0.00736 0.00297 0.03469
O29 -0.00480 -0.00064 0.01817
O30 -0.00217 -0.00195 -0.01222
O31 0.00499 0.00055 -0.00342
O32 -0.01551 0.01266 -0.00768
O33 -0.00548 -0.00122 -0.01005
O34 -0.00015 0.00166 0.00628
O35 0.00113 -0.00039 0.00260
O36 0.01066 0.00350 0.01539
K1 0.00061 0.00328 0.00493
K2 0.00499 0.01263 -0.00086
K3 -0.00278 -0.00248 -0.01250
K4 -0.01102 0.00182 0.00913
Rb1 0.00003 0.00086 0.00273
Rb2 0.00153 -0.00512 0.00942
Rb3 0.00049 -0.00008 0.00370
Rb4 -0.00272 -0.00610 0.00403
Ta1 -0.00699 -0.00080 0.01509
Ta2 0.00351 -0.00202 0.02921
Ta3 -0.06887 -0.01211 0.02804
Ta4 -0.00737 0.00138 0.03390
Ta5 0.00621 -0.00745 0.01809
Ta6 0.07297 0.01106 0.08356
Ta7 -0.01944 -0.01953 -0.00659
Ta8 0.00458 0.01797 -0.02713
Ta9 0.01917 -0.17812 -0.47585
Ta10 -0.00226 -0.04139 -0.09372
Ta11 -0.00076 -0.00794 0.03267
Ta12 0.00780 0.00176 0.00157
Au1 0.01585 0.01857 0.01167
Au2 -0.00455 -0.01130 -0.00973
Au3 0.00587 0.03651 0.01484
Au4 -0.00024 -0.00556 -0.00395

Ta9 moved by -0.00002 -0.00354 -0.01458; energy -211735.157717
O1 0.00548 -0.00357 0.01677
O2 -0.00011 0.00109 0.00408
O3 -0.00242 -0.00747 -0.01024
O4 -0.00613 -0.00695 0.00734
O5 0.00233 0.00870 0.00304
O6 -0.00970 0.00919 -0.00191
O7 -0.00265 -0.00285 0.00878
O8 0.01284 -0.02589 -0.04381
O9 -0.00125 0.00148 0.01559
O10 -0.00643 -0.00724 0.01184
O11 -0.00270 0.00491 0.00816
O12 0.00148 -0.00515 0.00314
O13 -0.02767 -0.00528 -0.04441
O14 0.00069 0.00033 0.00145
O15 0.00813 0.00045 0.01313
O16 -0.00800 -0.00922 0.00401
O17 -0.00493 0.00887 0.02131
O18 0.00190 -0.00412 -0.00449
O19 0.01444 -0.00726 -0.04082
O20 0.00077 0.00041 0.00525
O21 -0.01423 0.00034 -0.02023
O22 0.01940 0.02038 -0.00728
O23 0.00020 0.00141 -0.00243
O24 0.00377 -0.00334 0.02121
O25 0.00158 0.00700 0.00734
O26 0.07417 -0.18089 -0.16456
O27 -0.06016 0.02305 -0.10628
O28 0.00697 -0.00303 -0.03440
O29 0.00454 -0.00104 -0.01652
O30 0.00377 0.00046 0.01317
O31 -0.00564 -0.00032 0.00402
O32 0.01158 -0.01002 0.00581
O33 0.00773 0.00176 0.01254
O34 0.00180 -0.00118 -0.00698
O35 -0.00214 0.00054 -0.00130
O36 -0.00615 -0.00174 -0.01767
K1 -0.00003 0.00138 -0.00464
K2 -0.00457 -0.01214 0.00100
K3 0.00265 0.00229 0.01268
K4 0.01105 -0.00159 -0.00882
Rb1 0.00097 0.00069 -0.00235
Rb2 -0.00096 0.00430 -0.01058
Rb3 -0.00134 -0.00308 -0.00429
Rb4 0.00244 0.00290 -0.00394
Ta1 0.00745 0.00099 -0.01227
Ta2 -0.00180 -0.00059 -0.02368
Ta3 0.06684 0.01288 -0.03143
Ta4 0.00637 0.00112 -0.04004
Ta5 -0.00494 0.00390 -0.01569
Ta6 -0.07221 -0.01252 -0.08823
Ta7 0.01891 0.02114 0.00511
Ta8 0.00006 -0.01892 0.02786
Ta9 -0.03314 0.19072 0.47655
Ta10 0.00281 0.03750 0.09603
Ta11 -0.00157 0.00355 -0.02816
Ta12 -0.00608 -0.00213 0.00154
Au1 -0.01522 -0.01675 -0.01091
Au2 0.00429 0.01082 0.00946
Au3 -0.00495 -0.03357 -0.01282
Au4 -0.00030 0.00330 0.00293

Ta10 moved by 0.01500 -0.00001 0.00000; energy -211735.158015
O1 -0.00219 -0.00047 -0.00103
O2 0.00101 -0.00966 -0.01173
O3 0.11262 0.00162 0.10118
O4 0.01281 0.02296 -0.01725
O5 -0.01022 0.00059 0.00778
O6 0.01320 -0.00835 0.01055
O7 0.00194 -0.00067 0.00171
O8 0.02935 -0.00730 -0.00955
O9 0.00838 0.00364 0.00179
O10 -0.00155 0.00117 -0.00013
O11 -0.00013 0.00048 0.00252
O12 -0.01508 0.00009 0.00587
O13 0.03720 0.02362 0.00283
O14 -0.00023 -0.00008 -0.00142
O15 -0.00140 -0.00034 0.00116
O16 0.00778 0.00431 0.00098
O17 -0.00201 0.00232 -0.00054
O18 -0.01658 0.00091 -0.00212
O19 0.01341 0.01058 -0.00762
O20 -0.01410 0.01142 -0.00598
O21 -0.02421 0.00076 -0.01184
O22 -0.01554 -0.01440 0.00794
O23 -0.00557 0.01060 0.00940
O24 0.00261 0.00172 0.00137
O25 -0.01157 0.00622 0.00005
O26 -0.00457 0.01356 0.00568
O27 -0.01400 0.00531 -0.01701
O28 -0.02424 -0.00762 0.00721
O29 0.06637 -0.07384 -0.04815
O30 0.00103 0.00027 0.00147
O31 -0.02386 0.00344 0.00774
O32 -0.00206 0.00107 -0.00068
O33 0.01262 -0.00615 0.02401
O34 0.08807 0.05922 -0.02953
O35 0.00260 -0.02293 -0.01156
O36 0.03213 -0.00851 0.00892
K1 -0.00039 0.00450 -0.00132
K2 0.00731 0.00285 0.00646
K3 -0.00413 -0.00229 0.00305
K4 0.00184 0.00247 -0.00070
Rb1 -0.00239 0.00030 -0.00067
Rb2 -0.00233 -0.00247 -0.01330
Rb3 0.00188 -0.00088 -0.00016
Rb4 0.00060 -0.00376 0.00106
Ta1 0.06092 -0.01573 0.08071
Ta2 0.01577 -0.01182 -0.00650
Ta3 -0.07806 -0.01225 -0.00110
Ta4 0.00144 -0.00068 -0.00150
Ta5 -0.00059 0.00074 -0.00035
Ta6 0.01590 0.00588 0.00033
Ta7 0.05299 -0.00380 -0.00316
Ta8 0.06050 0.00339 -0.06170
Ta9 0.05331 -0.06860 0.01419
Ta10 -0.46796 0.00546 -0.01344
Ta11 -0.02199 -0.01571 -0.00348
Ta12 0.05210 0.07731 -0.03867
Au1 -0.00834 -0.00855 -0.00243
Au2 -0.00125 0.00034 -0.00042
Au3 -0.00118 -0.00363 -0.00084
Au4 0.00999 0.02140 0.00990

Ta10 moved by -0.01500 0.00001 0.00000; energy -211735.158005
O1 -0.00192 0.00058 -0.00151
O2 -0.00082 0.00918 0.01005
O3 -0.11941 -0.00109 -0.11487
O4 -0.01208 -0.02162 0.01610
O5 0.00810 0.00103 -0.00974
O6 -0.01586 0.01249 -0.01016
O7 -0.00302 -0.00009 -0.00080
O8 -0.02892 0.00646 0.00775
O9 -0.00783 -0.00216 0.00027
O10 0.00181 -0.00080 -0.00080
O11 -0.00007 -0.00239 -0.00059
O12 0.01711 -0.00470 -0.00566
O13 -0.03636 -0.01991 -0.00136
O14 -0.00032 0.00286 0.00154
O15 0.00160 -0.00161 -0.00138
O16 -0.00639 -0.00307 -0.00165
O17 0.00383 0.00033 0.00191
O18 0.01647 -0.00067 0.00399
O19 -0.01118 -0.01224 0.00763
O20 0.01481 -0.01239 0.00394
O21 0.02286 -0.00170 0.01230
O22 0.01338 0.01565 -0.00874
O23 0.00537 -0.00845 -0.00949
O24 0.00206 -0.00136 0.00178
O25 0.00653 -0.00750 -0.00143
O26 0.00417 -0.01495 -0.00659
O27 0.01202 -0.00374 0.01374
O28 0.02331 0.00813 -0.00697
O29 -0.06766 0.07566 0.05234
O30 0.00057 -0.00176 -0.00056
O31 0.02287 -0.00314 -0.00678
O32 -0.00196 0.00166 -0.00129
O33 -0.01040 0.00669 -0.02155
O34 -0.08168 -0.05169 0.02499
O35 -0.00367 0.02324 0.01299
O36 -0.02884 0.00909 -0.01048
K1 0.00098 0.00016 0.00162
K2 -0.00688 -0.00244 -0.00621
K3 0.00398 0.00210 -0.00290
K4 -0.00193 -0.00224 0.00102
Rb1 0.00340 0.00125 0.00107
Rb2 0.00286 0.00157 0.01216
Rb3 -0.00273 -0.00228 -0.00042
Rb4 -0.00087 0.00061 -0.00100
Ta1 -0.05988 0.01591 -0.07774
Ta2 -0.01408 0.00930 0.01186
Ta3 0.07706 0.01281 -0.00227
Ta4 -0.00249 0.00316 -0.00467
Ta5 0.00190 -0.00426 0.00284
Ta6 -0.01542 -0.00721 -0.00487
Ta7 -0.05298 0.00611 0.00098
Ta8 -0.05588 -0.00397 0.06336
Ta9 -0.05551 0.06475 -0.01292
Ta10 0.46928 -0.01763 0.02445
Ta11 0.01959 0.01127 0.00811
Ta12 -0.05057 -0.07770 0.04158
Au1 0.00899 0.01061 0.00324
Au2 0.00091 -0.00093 0.00013
Au3 0.00238 0.00687 0.00257
Au4 -0.01057 -0.02381 -0.01094

Ta10 moved by 0.00710 0.01321 0.00000; energy -211735.158160
O1 -0.00158 -0.00076 0.00142
O2 -0.00081 -0.00251 -0.00709
O3 0.06363 0.02718 0.06279
O4 0.00907 0.01481 -0.00978
O5 -0.01715 -0.01215 0.00779
O6 -0.00372 0.01981 0.00430
O7 -0.00110 0.00069 0.00274
O8 0.00275 0.04769 0.02174
O9 0.01112 0.00366 0.01164
O10 -0.00228 -0.00231 0.00125
O11 0.00037 -0.00023 0.00091
O12 -0.01637 -0.00165 0.00895
O13 0.00009 0.04687 -0.01737
O14 -0.00065 -0.00058 -0.00099
O15 -0.00070 -0.00123 0.00238
O16 -0.00108 -0.00287 0.00728
O17 0.00126 0.00207 0.00034
O18 -0.02188 -0.00278 -0.00508
O19 0.00777 -0.00183 0.00650
O20 -0.00530 0.00427 -0.00256
O21 0.00226 0.00547 0.00383
O22 -0.00052 0.01176 0.00211
O23 0.00238 0.00559 0.00086
O24 0.00449 0.00021 0.00323
O25 -0.00789 0.00203 0.00015
O26 0.00506 -0.00444 0.00093
O27 0.00521 -0.00007 0.00731
O28 0.00350 0.01371 -0.00116
O29 0.01358 0.07004 0.01239
O30 0.00402 -0.00252 0.00231
O31 -0.01349 0.00430 0.00440
O32 -0.00331 -0.00132 -0.00138
O33 0.01222 -0.00967 0.02938
O34 0.10244 0.10964 -0.04286
O35 0.00104 -0.03460 -0.01479
O36 0.01776 0.02142 0.01270
K1 0.00102 0.00367 0.00023
K2 0.00566 -0.00059 0.00566
K3 -0.00264 0.01481 0.00526
K4 0.00007 0.00346 0.00058
Rb1 0.00010 0.00076 0.00335
Rb2 -0.00282 -0.00865 -0.00306
Rb3 0.00016 -0.00132 0.00042
Rb4 -0.00064 -0.00045 0.00003
Ta1 0.02988 -0.01369 0.04263
Ta2 0.01055 0.00038 -0.00443
Ta3 -0.04283 -0.00645 -0.05841
Ta4 -0.00468 0.00162 -0.00660
Ta5 0.00528 0.00312 -0.00393
Ta6 -0.00104 0.00065 -0.00624
Ta7 0.02089 -0.01648 -0.00644
Ta8 -0.01749 -0.07272 -0.00033
Ta9 -0.04264 -0.01052 -0.03404
Ta10 -0.21845 -0.39367 -0.01014
Ta11 -0.01976 -0.00918 -0.01244
Ta12 0.08736 0.11430 -0.05671
Au1 0.00420 0.02278 0.01214
Au2 0.00128 0.00641 0.00274
Au3 0.00044 0.00287 0.00102
Au4 0.01390 0.02916 0.01214

Ta10 moved by -0.00710 -0.01321 0.00000; energy -211735.158306
O1 -0.00251 0.00084 -0.00391
O2 0.00103 0.00202 0.00547
O3 -0.06485 -0.02493 -0.06791
O4 -0.00833 -0.01343 0.00856
O5 0.01507 0.01390 -0.00965
O6 0.00109 -0.01579 -0.00392
O7 0.00001 -0.00145 -0.00180
O8 -0.00041 -0.04925 -0.02379
O9 -0.01062 -0.00221 -0.00962
O10 0.00251 0.00268 -0.00215
O11 -0.00059 -0.00167 0.00104
O12 0.01834 -0.00290 -0.00879
O13 -0.00069 -0.04183 0.01624
O14 0.00010 0.00338 0.00112
O15 0.00090 -0.00071 -0.00257
O16 0.00241 0.00404 -0.00795
O17 0.00054 0.00056 0.00108
O18 0.02165 0.00314 0.00697
O19 -0.00567 0.00000 -0.00652
O20 0.00604 -0.00522 0.00054
O21 -0.00382 -0.00638 -0.00340
O22 -0.00179 -0.01071 -0.00282
O23 -0.00260 -0.00342 -0.00088
O24 0.00017 0.00013 -0.00003
O25 0.00281 -0.00325 -0.00159
O26 -0.00543 0.00284 -0.00191
O27 -0.00714 0.00157 -0.01055
O28 -0.00427 -0.01323 0.00133
O29 -0.01415 -0.07071 -0.01003
O30 -0.00242 0.00103 -0.00138
O31 0.01256 -0.00404 -0.00355
O32 -0.00068 0.00400 -0.00060
O33 -0.01003 0.01015 -0.02682
O34 -0.08740 -0.09529 0.03399
O35 -0.00217 0.03505 0.01639
O36 -0.01623 -0.02269 -0.01242
K1 -0.00044 0.00100 0.00004
K2 -0.00524 0.00091 -0.00542
K3 0.00241 -0.01480 -0.00500
K4 -0.00019 -0.00320 -0.00026
Rb1 0.00089 0.00078 -0.00297
Rb2 0.00335 0.00776 0.00203
Rb3 -0.00101 -0.00185 -0.00101
Rb4 0.00039 -0.00271 0.00003
Ta1 -0.02881 0.01399 -0.03938
Ta2 -0.00878 -0.00300 0.00976
Ta3 0.04226 0.00729 0.05545
Ta4 0.00368 0.00087 0.00035
Ta5 -0.00397 -0.00665 0.00638
Ta6 0.00152 -0.00186 0.00156
Ta7 -0.02074 0.01855 0.00459
Ta8 0.02269 0.07242 0.00107
Ta9 0.04012 0.00805 0.03529
Ta10 0.20552 0.37518 0.02023
Ta11 0.01728 0.00473 0.01695
Ta12 -0.08518 -0.11449 0.05922
Au1 -0.00365 -0.02087 -0.01158
Au2 -0.00161 -0.00701 -0.00302
Au3 0.00077 0.00038 0.00071
Au4 -0.01468 -0.03169 -0.01319

Ta10 moved by 0.00002 0.00354 0.01458; energy -211735.157424
O1 -0.00043 0.00297 -0.01117
O2 -0.00160 -0.01190 -0.01971
O3 0.10581 0.01170 0.16016
O4 0.01283 0.02715 -0.02266
O5 -0.00051 -0.00135 -0.00193
O6 0.00009 0.01653 -0.01255
O7 0.00494 0.00042 -0.01045
O8 0.00956 0.00174 0.04907
O9 -0.01079 0.00312 -0.01765
O10 0.00426 0.00626 -0.00712
O11 0.00085 -0.00571 -0.00580
O12 0.00450 -0.00081 0.00370
O13 -0.00296 0.04471 0.03260
O14 -0.00007 -0.00014 -0.00371
O15 -0.00579 -0.00075 -0.01039
O16 0.01324 0.01974 -0.01014
O17 0.00262 0.00208 -0.00645
O18 0.00430 0.00111 0.00854
O19 -0.00221 0.01648 0.01583
O20 -0.01526 0.01057 -0.00942
O21 0.02946 0.00249 0.03153
O22 0.01775 0.02418 -0.00883
O23 0.00850 -0.00999 -0.01253
O24 0.00220 0.00408 -0.00984
O25 -0.00880 0.00581 0.00196
O26 0.00399 0.00763 0.01365
O27 0.00238 0.00127 0.00952
O28 -0.00106 0.00050 0.01305
O29 -0.04781 0.12399 0.10601
O30 -0.00314 0.00266 -0.00414
O31 -0.02610 0.00407 0.01326
O32 -0.00376 0.00146 -0.00552
O33 0.00164 0.00260 -0.00060
O34 -0.01256 -0.00560 0.04181
O35 -0.00342 0.01110 0.01037
O36 -0.00343 0.00924 0.03409
K1 -0.00013 0.00402 0.00591
K2 0.00613 0.00369 0.00142
K3 0.00223 0.01083 -0.00307
K4 0.00053 0.00159 -0.00120
Rb1 0.00121 0.00413 0.01028
Rb2 -0.01182 0.00155 0.02134
Rb3 0.00024 -0.00024 0.00482
Rb4 -0.00022 -0.00097 0.00354
Ta1 0.08230 -0.01693 0.09460
Ta2 0.00483 -0.01102 0.01107
Ta3 -0.01374 -0.07292 0.04668
Ta4 0.00383 0.00113 0.01929
Ta5 -0.00533 -0.00654 0.02242
Ta6 -0.00905 -0.01182 0.01464
Ta7 -0.00288 -0.00795 -0.04073
Ta8 -0.09877 -0.03470 0.04735
Ta9 -0.00680 -0.03934 -0.09486
Ta10 -0.00730 -0.11617 -0.53424
Ta11 -0.01296 -0.02100 0.02762
Ta12 -0.01041 -0.02078 -0.00417
Au1 0.00635 0.02024 0.00775
Au2 -0.00264 -0.00264 -0.00399
Au3 -0.00112 -0.00136 -0.00099
Au4 -0.00374 -0.01221 -0.01004

Ta10 moved by -0.00002 -0.00354 -0.01458; energy -211735.157384
O1 -0.00366 -0.00289 0.00866
O2 0.00191 0.01135 0.01804
O3 -0.12018 -0.01072 -0.17699
O4 -0.01208 -0.02595 0.02164
O5 -0.00155 0.00304 -0.00007
O6 -0.00266 -0.01228 0.01299
O7 -0.00603 -0.00124 0.01138
O8 -0.00826 -0.00448 -0.05124
O9 0.01130 -0.00161 0.01967
O10 -0.00397 -0.00585 0.00615
O11 -0.00109 0.00388 0.00775
O12 -0.00242 -0.00372 -0.00365
O13 0.00431 -0.04140 -0.03029
O14 -0.00048 0.00292 0.00385
O15 0.00597 -0.00121 0.01012
O16 -0.01184 -0.01842 0.00943
O17 -0.00082 0.00057 0.00786
O18 -0.00433 -0.00076 -0.00669
O19 0.00430 -0.01812 -0.01568
O20 0.01606 -0.01164 0.00741
O21 -0.03071 -0.00338 -0.03084
O22 -0.01987 -0.02286 0.00806
O23 -0.00859 0.01213 0.01248
O24 0.00246 -0.00374 0.01303
O25 0.00378 -0.00709 -0.00344
O26 -0.00428 -0.00919 -0.01458
O27 -0.00417 0.00019 -0.01256
O28 0.00040 -0.00006 -0.01283
O29 0.04095 -0.11726 -0.09849
O30 0.00472 -0.00417 0.00503
O31 0.02524 -0.00381 -0.01246
O32 -0.00024 0.00122 0.00357
O33 0.00054 -0.00203 0.00291
O34 0.01373 0.00614 -0.04242
O35 0.00235 -0.01078 -0.00896
O36 0.00787 -0.00718 -0.03715
K1 0.00071 0.00063 -0.00559
K2 -0.00569 -0.00331 -0.00128
K3 -0.00236 -0.01088 0.00316
K4 -0.00063 -0.00135 0.00156
Rb1 -0.00020 -0.00256 -0.00983
Rb2 0.01263 -0.00245 -0.02274
Rb3 -0.00110 -0.00293 -0.00539
Rb4 -0.00005 -0.00217 -0.00348
Ta1 -0.08215 0.01738 -0.09189
Ta2 -0.00318 0.00849 -0.00553
Ta3 0.01294 0.07260 -0.04957
Ta4 -0.00482 0.00130 -0.02545
Ta5 0.00663 0.00302 -0.01992
Ta6 0.00940 0.01050 -0.01937
Ta7 0.00266 0.01009 0.03881
Ta8 0.10234 0.03366 -0.04617
Ta9 0.00406 0.03668 0.09559
Ta10 0.02578 0.10697 0.54234
Ta11 0.01066 0.01672 -0.02297
Ta12 0.01149 0.01976 0.00758
Au1 -0.00564 -0.01835 -0.00695
Au2 0.00231 0.00203 0.00368
Au3 0.00233 0.00461 0.00276
Au4 0.00320 0.00993 0.00897

Ta11 moved by 0.01500 -0.00001 0.00000; energy -211735.158255
O1 0.05548 0.00570 0.02189
O2 0.00053 -0.01782 -0.00697
O3 0.01358 -0.00607 0.02608
O4 0.08622 0.05638 -0.05084
O5 -0.02027 -0.00221 0.00311
O6 -0.00288 0.00196 0.00136
O7 0.05608 -0.07162 -0.01158
O8 0.00054 -0.00016 -0.00108
O9 -0.01625 -0.00042 -0.01710
O10 -0.02554 -0.00976 0.00837
O11 -0.01045 0.01800 0.00189
O12 -0.01498 0.00468 0.00012
O13 -0.00094 0.00249 0.00027
O14 -0.01032 0.01697 0.00549
O15 -0.02953 -0.00208 -0.01503
O16 -0.01560 -0.01388 0.01215
O17 0.01835 0.00807 -0.01676
O18 -0.01250 0.00649 -0.00594
O19 -0.00067 -0.00122 -0.00060
O20 -0.02385 0.00745 -0.00097
O21 -0.00177 -0.00067 0.00192
O22 0.00809 0.00416 0.00262
O23 0.00050 -0.00151 -0.00190
O24 0.07101 0.02263 0.00373
O25 -0.01408 0.00139 0.00409
O26 -0.00032 0.00083 0.00138
O27 0.00755 0.00375 0.00014
O28 -0.00258 0.00085 0.00066
O29 0.00125 -0.00028 0.00136
O30 0.02741 -0.02723 -0.02054
O31 -0.01603 -0.00021 0.01456
O32 0.01909 -0.00494 0.01466
O33 0.04230 0.01925 0.02809
O34 0.01270 0.01992 -0.01462
O35 0.00134 -0.01287 -0.01140
O36 0.00103 -0.00095 -0.00163
K1 0.00923 0.01024 -0.00003
K2 0.00067 -0.00197 0.00069
K3 -0.00266 0.00002 0.00086
K4 -0.00661 0.00498 -0.00238
Rb1 -0.00509 0.00052 0.00221
Rb2 -0.00196 -0.01013 0.00252
Rb3 -0.00085 -0.00156 0.00220
Rb4 0.00765 0.00176 0.00553
Ta1 0.06108 0.07316 -0.04245
Ta2 0.05842 -0.00657 0.00072
Ta3 0.01791 0.00639 0.00344
Ta4 0.07414 -0.05847 0.04327
Ta5 0.06923 -0.01244 -0.07423
Ta6 -0.11533 -0.02170 -0.00820
Ta7 0.01547 -0.00868 -0.00788
Ta8 0.00192 0.00501 -0.00098
Ta9 0.00119 -0.00408 0.00162
Ta10 -0.02063 -0.01180 -0.00875
Ta11 -0.43440 0.01863 0.02489
Ta12 0.06086 -0.01831 0.08024
Au1 0.00183 0.00406 0.00129
Au2 0.00137 0.00132 0.00024
Au3 0.00116 -0.00040 -0.00228
Au4 0.00088 0.00295 0.00042

Ta11 moved by -0.01500 0.00001 0.00000; energy -211735.158279
O1 -0.05824 -0.00436 -0.02575
O2 -0.00033 0.01728 0.00533
O3 -0.01466 0.00633 -0.02924
O4 -0.09013 -0.06221 0.05490
O5 0.01819 0.00387 -0.00512
O6 0.00023 0.00222 -0.00087
O7 -0.05604 0.06683 0.01108
O8 -0.00069 -0.00014 0.00007
O9 0.01690 0.00182 0.01924
O10 0.02592 0.01001 -0.00933
O11 0.01023 -0.01985 0.00007
O12 0.01697 -0.00918 -0.00007
O13 0.00043 0.00165 -0.00070
O14 0.00976 -0.01417 -0.00528
O15 0.02953 0.00023 0.01479
O16 0.01681 0.01500 -0.01266
O17 -0.01652 -0.00548 0.01816
O18 0.01236 -0.00616 0.00777
O19 0.00284 -0.00054 0.00067
O20 0.02446 -0.00832 -0.00111
O21 0.00035 -0.00017 -0.00139
O22 -0.01024 -0.00288 -0.00340
O23 -0.00068 0.00368 0.00186
O24 -0.06813 -0.02250 -0.00366
O25 0.00903 -0.00264 -0.00561
O26 -0.00006 -0.00232 -0.00233
O27 -0.00950 -0.00222 -0.00339
O28 0.00189 -0.00042 -0.00048
O29 -0.00147 -0.00139 0.00029
O30 -0.02708 0.02768 0.02190
O31 0.01517 0.00049 -0.01375
O32 -0.02305 0.00764 -0.01651
O33 -0.03741 -0.01825 -0.02068
O34 -0.01113 -0.01954 0.01397
O35 -0.00236 0.01310 0.01277
O36 0.00344 0.00274 -0.00064
K1 -0.00854 -0.00546 0.00032
K2 -0.00030 0.00231 -0.00054
K3 0.00251 -0.00018 -0.00073
K4 0.00650 -0.00475 0.00271
Rb1 0.00607 0.00100 -0.00181
Rb2 0.00252 0.00919 -0.00356
Rb3 -0.00002 -0.00162 -0.00278
Rb4 -0.00797 -0.00495 -0.00554
Ta1 -0.06011 -0.07264 0.04510
Ta2 -0.05665 0.00382 0.00507
Ta3 -0.01893 -0.00572 -0.00720
Ta4 -0.07553 0.06214 -0.04964
Ta5 -0.06745 0.00852 0.07579
Ta6 0.11566 0.02049 0.00337
Ta7 -0.01550 0.01074 0.00612
Ta8 0.00276 -0.00609 0.00184
Ta9 -0.00368 0.00124 -0.00048
Ta10 0.02094 0.00789 0.01071
Ta11 0.43431 -0.01621 -0.02402
Ta12 -0.05921 0.01803 -0.07712
Au1 -0.00112 -0.00209 -0.00056
Au2 -0.00170 -0.00192 -0.00053
Au3 0.00006 0.00367 0.00399
Au4 -0.00143 -0.00523 -0.00144

Ta11 moved by 0.00710 0.01321 0.00000; energy -211735.158117
O1 0.02852 0.04340 0.03393
O2 -0.00344 -0.02614 -0.00880
O3 0.01579 -0.00843 0.03521
O4 0.09981 0.10691 -0.07124
O5 -0.01388 0.00147 0.00170
O6 -0.00282 -0.00104 0.00118
O7 0.01179 0.06960 -0.01438
O8 0.00291 -0.00316 0.00224
O9 0.00857 0.00885 0.01236
O10 0.01315 0.01959 -0.00711
O11 0.00752 -0.01118 -0.00022
O12 -0.00793 0.00528 0.00231
O13 0.00216 0.00048 0.00230
O14 0.00210 0.00522 -0.00334
O15 0.00219 0.01074 0.00126
O16 0.00486 0.01290 -0.00417
O17 0.00716 0.00980 0.01060
O18 -0.00801 0.00619 -0.00208
O19 0.00133 -0.00029 0.00021
O20 -0.03046 0.00990 -0.00296
O21 0.00014 -0.00107 0.00564
O22 -0.00252 -0.00416 0.01044
O23 -0.00145 -0.00248 -0.00136
O24 0.03435 0.04872 -0.00179
O25 -0.01382 0.00326 0.00695
O26 0.00178 0.00030 -0.00066
O27 0.01141 0.00564 0.01240
O28 -0.00411 -0.00308 0.00313
O29 -0.00207 -0.00009 0.00423
O30 0.01006 0.07710 0.03420
O31 -0.02207 -0.00372 0.01768
O32 -0.00469 0.02610 -0.00209
O33 0.02495 0.03798 0.01977
O34 0.01132 0.01693 -0.00990
O35 -0.00089 -0.00578 -0.00726
O36 0.00167 -0.00199 0.00206
K1 0.01001 0.01005 0.00075
K2 -0.00023 0.00170 -0.00041
K3 -0.00084 -0.00099 0.00198
K4 0.00028 0.01130 0.01148
Rb1 0.00020 0.01353 0.00970
Rb2 -0.00786 0.00875 -0.00592
Rb3 0.00219 0.01002 -0.00008
Rb4 0.00448 -0.00148 0.00493
Ta1 0.09405 0.09950 -0.05657
Ta2 0.02041 -0.03238 -0.00312
Ta3 -0.00354 -0.00047 -0.00671
Ta4 -0.06203 -0.02127 -0.04949
Ta5 -0.02000 -0.07685 0.03792
Ta6 -0.07353 -0.04565 -0.06822
Ta7 0.01286 -0.00564 -0.01386
Ta8 0.00873 0.01073 -0.00626
Ta9 -0.00667 0.00276 -0.00542
Ta10 -0.02153 -0.00720 -0.02046
Ta11 -0.18585 -0.41046 0.03435
Ta12 0.04135 -0.02228 0.05295
Au1 0.00109 0.00365 0.00120
Au2 0.00033 -0.00005 0.00008
Au3 0.00004 -0.00276 -0.00134
Au4 0.00062 0.00175 0.00005

Ta11 moved by -0.00710 -0.01321 0.00000; energy -211735.158116
O1 -0.03004 -0.04087 -0.03912
O2 0.00372 0.02558 0.00706
O3 -0.01691 0.00879 -0.03861
O4 -0.11171 -0.11801 0.08070
O5 0.01176 0.00021 -0.00363
O6 0.00014 0.00528 -0.00070
O7 -0.01201 -0.07181 0.01479
O8 -0.00307 0.00288 -0.00327
O9 -0.00797 -0.00735 -0.01022
O10 -0.01279 -0.01924 0.00618
O11 -0.00770 0.00935 0.00218
O12 0.00996 -0.00981 -0.00217
O13 -0.00265 0.00369 -0.00280
O14 -0.00260 -0.00256 0.00347
O15 -0.00191 -0.01258 -0.00138
O16 -0.00341 -0.01158 0.00346
O17 -0.00532 -0.00703 -0.00912
O18 0.00785 -0.00591 0.00389
O19 0.00087 -0.00147 -0.00019
O20 0.03130 -0.01092 0.00090
O21 -0.00158 0.00023 -0.00515
O22 0.00039 0.00555 -0.01126
O23 0.00127 0.00463 0.00134
O24 -0.02946 -0.04869 0.00575
O25 0.00881 -0.00456 -0.00843
O26 -0.00214 -0.00179 -0.00032
O27 -0.01336 -0.00412 -0.01562
O28 0.00345 0.00352 -0.00297
O29 0.00187 -0.00159 -0.00262
O30 -0.01093 -0.07609 -0.03232
O31 0.02133 0.00394 -0.01700
O32 0.00063 -0.02331 0.00012
O33 -0.02250 -0.03833 -0.01606
O34 -0.00975 -0.01655 0.00926
O35 -0.00016 0.00600 0.00858
O36 0.00279 0.00380 -0.00439
K1 -0.00927 -0.00534 -0.00049
K2 0.00060 -0.00135 0.00058
K3 0.00069 0.00084 -0.00181
K4 -0.00039 -0.01094 -0.01091
Rb1 0.00083 -0.01215 -0.00944
Rb2 0.00853 -0.00970 0.00487
Rb3 -0.00307 -0.01310 -0.00056
Rb4 -0.00480 -0.00165 -0.00493
Ta1 -0.09405 -0.09944 0.05982
Ta2 -0.01888 0.02984 0.00858
Ta3 0.00243 0.00098 0.00313
Ta4 0.06065 0.02353 0.04299
Ta5 0.02100 0.07318 -0.03522
Ta6 0.07392 0.04403 0.06327
Ta7 -0.01296 0.00781 0.01217
Ta8 -0.00405 -0.01188 0.00721
Ta9 0.00412 -0.00560 0.00663
Ta10 0.02193 0.00327 0.02264
Ta11 0.19528 0.41665 -0.04001
Ta12 -0.03969 0.02197 -0.05001
Au1 -0.00038 -0.00169 -0.00048
Au2 -0.00066 -0.00054 -0.00036
Au3 0.00119 0.00602 0.00304
Au4 -0.00117 -0.00401 -0.00107

Ta11 moved by 0.00002 0.00354 0.01458; energy -211735.158131
O1 -0.02001 -0.00335 0.04117
O2 -0.00208 0.00874 0.00913
O3 -0.00279 0.00343 -0.00961
O4 -0.02000 -0.00884 0.04311
O5 -0.02329 -0.00282 0.00693
O6 -0.00094 0.00227 -0.00523
O7 -0.03580 0.07484 0.04219
O8 -0.00452 0.00106 -0.00468
O9 -0.00346 0.00839 0.00425
O10 -0.00145 -0.00096 0.01087
O11 -0.00101 0.00375 0.00805
O12 -0.01183 0.00556 0.00298
O13 -0.00011 0.00595 -0.01043
O14 0.00943 -0.01294 -0.00466
O15 0.02649 0.00533 0.02797
O16 0.01767 0.01616 -0.01359
O17 -0.01638 0.02768 0.01284
O18 -0.01333 0.00641 -0.01001
O19 0.00086 -0.00463 -0.00739
O20 0.01000 -0.00319 0.00705
O21 -0.00909 0.00193 -0.01485
O22 0.02016 0.02829 -0.01989
O23 0.00012 -0.00105 -0.00440
O24 0.03055 0.03483 0.05210
O25 0.00064 -0.00007 0.00093
O26 0.00278 -0.00775 -0.00908
O27 -0.02155 0.00418 -0.03544
O28 0.00340 0.00668 -0.00639
O29 0.00858 -0.00237 -0.01116
O30 0.01488 0.02200 0.05750
O31 0.00497 -0.00174 -0.00467
O32 0.00702 -0.00149 -0.01748
O33 0.03400 0.03396 0.06889
O34 0.01227 0.02305 -0.01897
O35 0.00114 -0.01743 -0.01838
O36 0.00262 0.00032 -0.01074
K1 -0.00063 0.00098 -0.00779
K2 0.00042 -0.00042 0.00549
K3 -0.00115 0.00194 0.00861
K4 -0.00136 0.01478 0.00820
Rb1 0.00376 0.01298 0.00170
Rb2 0.00173 -0.00376 -0.00842
Rb3 -0.00129 -0.00187 -0.00628
Rb4 0.00617 0.00239 0.00215
Ta1 -0.02796 -0.02966 0.00391
Ta2 -0.00343 -0.00037 -0.03234
Ta3 -0.00757 -0.00794 0.02050
Ta4 0.00601 -0.04316 -0.08150
Ta5 -0.08790 0.00462 0.04112
Ta6 -0.01271 -0.07744 0.12711
Ta7 0.00459 -0.00510 0.01469
Ta8 -0.00945 -0.01331 0.02696
Ta9 0.00843 -0.00396 0.03015
Ta10 -0.00874 -0.01533 0.02489
Ta11 0.02222 -0.08723 -0.44628
Ta12 0.08383 -0.02211 0.09797
Au1 0.00170 0.00495 0.00196
Au2 0.00183 0.00406 0.00256
Au3 0.00030 0.00335 0.00275
Au4 0.00121 0.00544 0.00292

Ta11 moved by -0.00002 -0.00354 -0.01458; energy -211735.158083
O1 0.01743 0.00486 -0.04438
O2 0.00226 -0.00932 -0.01077
O3 0.00178 -0.00321 0.00666
O4 0.01992 0.00895 -0.04387
O5 0.02110 0.00453 -0.00883
O6 -0.00177 0.00196 0.00569
O7 0.03725 -0.07863 -0.04117
O8 0.00440 -0.00138 0.00370
O9 0.00397 -0.00695 -0.00230
O10 0.00164 0.00131 -0.01180
O11 0.00079 -0.00552 -0.00607
O12 0.01377 -0.01006 -0.00281
O13 -0.00037 -0.00180 0.00997
O14 -0.01006 0.01575 0.00480
O15 -0.02643 -0.00724 -0.02831
O16 -0.01645 -0.01502 0.01302
O17 0.01834 -0.02519 -0.01157
O18 0.01321 -0.00604 0.01185
O19 0.00135 0.00286 0.00743
O20 -0.00946 0.00220 -0.00907
O21 0.00769 -0.00279 0.01546
O22 -0.02247 -0.02725 0.01932
O23 -0.00029 0.00319 0.00434
O24 -0.03054 -0.03419 -0.05513
O25 -0.00573 -0.00117 -0.00230
O26 -0.00313 0.00624 0.00812
O27 0.01972 -0.00270 0.03241
O28 -0.00412 -0.00629 0.00661
O29 -0.00882 0.00071 0.01284
O30 -0.01372 -0.02323 -0.05664
O31 -0.00593 0.00199 0.00557
O32 -0.01115 0.00428 0.01541
O33 -0.02406 -0.03237 -0.05778
O34 -0.01072 -0.02260 0.01827
O35 -0.00226 0.01768 0.01969
O36 0.00183 0.00147 0.00845
K1 0.00127 0.00371 0.00810
K2 -0.00006 0.00077 -0.00534
K3 0.00100 -0.00211 -0.00846
K4 0.00129 -0.01424 -0.00771
Rb1 -0.00278 -0.01157 -0.00128
Rb2 -0.00118 0.00288 0.00732
Rb3 0.00044 -0.00128 0.00572
Rb4 -0.00649 -0.00556 -0.00209
Ta1 0.02929 0.03077 -0.00177
Ta2 0.00534 -0.00228 0.03773
Ta3 0.00661 0.00857 -0.02409
Ta4 -0.00704 0.04561 0.07567
Ta5 0.09012 -0.00846 -0.03869
Ta6 0.01288 0.07726 -0.13400
Ta7 -0.00458 0.00718 -0.01662
Ta8 0.01428 0.01236 -0.02613
Ta9 -0.01106 0.00119 -0.02910
Ta10 0.00895 0.01136 -0.02301
Ta11 -0.03178 0.08268 0.45046
Ta12 -0.08149 0.02160 -0.09442
Au1 -0.00100 -0.00300 -0.00124
Au2 -0.00216 -0.00467 -0.00284
Au3 0.00096 -0.00011 -0.00107
Au4 -0.00178 -0.00771 -0.00393

Ta12 moved by 0.01500 -0.00001 0.00000; energy -211735.158332
O1 0.00044 0.00303 -0.01362
O2 -0.00113 -0.00155 0.00001
O3 -0.02014 -0.00566 -0.01823
O4 -0.02258 -0.01754 0.00298
O5 0.03827 0.02049 -0.02218
O6 -0.00220 0.00129 0.00169
O7 0.00967 -0.00909 -0.01449
O8 0.00447 -0.01821 -0.00674
O9 -0.00085 -0.00062 0.00185
O10 -0.01743 -0.01290 0.01227
O11 -0.00228 -0.00053 0.00190
O12 0.03858 -0.03251 -0.01826
O13 0.00524 -0.00957 0.00560
O14 0.00326 -0.00121 -0.00118
O15 0.01470 0.00182 0.02173
O16 0.00262 -0.00078 0.00044
O17 -0.00168 0.00465 0.00052
O18 0.02900 -0.00785 0.02453
O19 0.00017 -0.01071 -0.00213
O20 -0.01588 0.01329 0.00165
O21 -0.01957 0.00314 -0.01846
O22 -0.00043 0.00401 -0.00360
O23 -0.00267 0.00333 0.00026
O24 -0.00676 0.00337 -0.01238
O25 -0.02046 0.00401 0.00324
O26 -0.00490 -0.00270 -0.00130
O27 -0.00568 0.00215 -0.00835
O28 0.01222 0.01742 -0.00839
O29 -0.01570 -0.00066 0.01259
O30 -0.01517 0.00832 -0.00766
O31 -0.01664 0.01159 0.01300
O32 0.00084 0.00165 -0.00073
O33 0.06574 -0.02941 0.04882
O34 0.03781 0.01459 -0.01700
O35 0.05664 -0.04860 -0.03304
O36 0.00014 -0.00276 0.00676
K1 -0.00342 0.00346 -0.00338
K2 -0.00324 -0.00202 0.00324
K3 0.00714 -0.00423 -0.00787
K4 0.00637 -0.01473 0.00106
Rb1 0.00104 0.00231 -0.00002
Rb2 -0.00349 0.00627 0.00220
Rb3 -0.00069 -0.00407 -0.00065
Rb4 0.00173 -0.00114 0.00054
Ta1 0.03936 0.00602 0.00432
Ta2 0.05732 -0.02169 -0.07265
Ta3 -0.00552 0.00955 -0.00542
Ta4 0.01910 0.00315 -0.00625
Ta5 -0.02296 -0.00241 0.00078
Ta6 0.00283 -0.00768 0.00968
Ta7 0.05579 -0.07510 0.01298
Ta8 0.02122 -0.00383 0.00366
Ta9 -0.00602 -0.00031 0.00754
Ta10 0.05169 0.06848 -0.02738
Ta11 0.05912 0.01167 0.08406
Ta12 -0.42628 0.07731 0.01756
Au1 0.01346 0.02579 0.01337
Au2 0.01229 0.02218 0.01240
Au3 0.00257 0.00528 0.00152
Au4 -0.00707 -0.00954 -0.00343

Ta12 moved by -0.01500 0.00001 0.00000; energy -211735.158300
O1 -0.00452 -0.00293 0.01103
O2 0.00130 0.00119 -0.00153
O3 0.01869 0.00596 0.01457
O4 0.02293 0.01843 -0.00385
O5 -0.03782 -0.01655 0.01772
O6 -0.00049 0.00296 -0.00121
O7 -0.01069 0.00825 0.01537
O8 -0.00450 0.01787 0.00569
O9 0.00146 0.00211 0.00029
O10 0.01750 0.01311 -0.01302
O11 0.00205 -0.00136 0.00006
O12 -0.03605 0.02595 0.01718
O13 -0.00564 0.01362 -0.00606
O14 -0.00377 0.00398 0.00133
O15 -0.01433 -0.00375 -0.02169
O16 -0.00123 0.00199 -0.00106
O17 0.00345 -0.00197 0.00093
O18 -0.02692 0.00694 -0.02011
O19 0.00211 0.00895 0.00218
O20 0.01649 -0.01417 -0.00358
O21 0.01795 -0.00393 0.01876
O22 -0.00183 -0.00277 0.00287
O23 0.00247 -0.00116 -0.00030
O24 0.01133 -0.00302 0.01550
O25 0.01530 -0.00524 -0.00469
O26 0.00446 0.00111 0.00028
O27 0.00370 -0.00061 0.00507
O28 -0.01276 -0.01681 0.00847
O29 0.01533 -0.00094 -0.01087
O30 0.01665 -0.00976 0.00856
O31 0.01566 -0.01116 -0.01214
O32 -0.00483 0.00105 -0.00117
O33 -0.06796 0.03161 -0.05370
O34 -0.03939 -0.01892 0.01923
O35 -0.05855 0.05015 0.03543
O36 0.00438 0.00470 -0.00888
K1 0.00397 0.00121 0.00360
K2 0.00357 0.00234 -0.00303
K3 -0.00723 0.00413 0.00811
K4 -0.00642 0.01509 -0.00071
Rb1 -0.00002 -0.00075 0.00040
Rb2 0.00408 -0.00712 -0.00326
Rb3 -0.00018 0.00087 0.00005
Rb4 -0.00198 -0.00199 -0.00049
Ta1 -0.03837 -0.00584 -0.00160
Ta2 -0.05486 0.01885 0.07669
Ta3 0.00431 -0.00890 0.00171
Ta4 -0.01997 -0.00061 -0.00010
Ta5 0.02408 -0.00109 0.00155
Ta6 -0.00229 0.00635 -0.01433
Ta7 -0.05518 0.07595 -0.01439
Ta8 -0.01623 0.00266 -0.00270
Ta9 0.00339 -0.00246 -0.00623
Ta10 -0.05099 -0.07214 0.02947
Ta11 -0.06099 -0.01578 -0.07920
Ta12 0.42934 -0.07457 -0.00951
Au1 -0.01268 -0.02356 -0.01248
Au2 -0.01256 -0.02246 -0.01258
Au3 -0.00129 -0.00195 0.00024
Au4 0.00658 0.00690 0.00211

Ta12 moved by 0.00710 0.01321 0.00000; energy -211735.158359
O1 0.00008 0.00177 -0.00381
O2 -0.00011 -0.00621 -0.00291
O3 -0.02646 -0.00838 -0.02403
O4 -0.00300 0.00177 -0.00338
O5 0.00670 0.05447 -0.00587
O6 -0.00021 -0.00181 0.00213
O7 0.00227 0.00036 -0.00615
O8 0.00213 -0.02876 -0.00879
O9 -0.00021 -0.00046 0.00255
O10 -0.00532 0.00481 0.00647
O11 -0.00068 -0.00447 -0.00017
O12 0.04093 0.02178 -0.00240
O13 0.00156 -0.01492 0.00992
O14 0.00074 0.00226 -0.00033
O15 0.00707 0.00676 0.00827
O16 -0.00053 -0.00190 -0.00127
O17 0.00044 0.00138 0.00122
O18 0.00495 0.02585 0.01289
O19 -0.00238 -0.00906 -0.00062
O20 -0.00826 0.01479 -0.00298
O21 -0.00003 0.00263 0.00421
O22 -0.00325 -0.00394 -0.00006
O23 -0.00180 0.00361 0.00174
O24 0.00017 0.00151 -0.00167
O25 -0.00070 0.01186 -0.00117
O26 0.00152 -0.00713 -0.00468
O27 -0.00068 -0.00146 -0.00180
O28 0.00340 -0.00646 0.00464
O29 -0.02094 -0.00006 0.01980
O30 -0.00263 0.00340 0.00032
O31 -0.00066 -0.00129 0.00262
O32 -0.00074 0.00059 -0.00362
O33 0.02071 0.01965 0.02053
O34 0.03817 0.06289 -0.02589
O35 -0.04958 0.16426 0.09685
O36 -0.01036 -0.01815 0.00295
K1 -0.00062 0.00494 -0.00653
K2 -0.00264 -0.00161 -0.00219
K3 -0.00267 -0.00799 0.00075
K4 -0.00983 0.00571 -0.00440
Rb1 0.00085 0.00119 0.00022
Rb2 0.00362 0.01484 0.01010
Rb3 -0.00106 -0.00139 -0.00031
Rb4 0.00071 -0.00184 0.00066
Ta1 0.01923 0.00120 0.01915
Ta2 0.01340 -0.09503 -0.01950
Ta3 0.00521 0.01222 -0.00242
Ta4 0.00547 0.00520 -0.00727
Ta5 -0.00729 -0.00501 0.00396
Ta6 -0.00088 0.00124 0.00003
Ta7 -0.03256 -0.01293 -0.03489
Ta8 0.01187 0.00910 -0.00789
Ta9 -0.00252 0.02163 0.00018
Ta10 0.09231 0.10848 -0.04941
Ta11 0.01154 -0.00906 0.02474
Ta12 -0.12961 -0.40829 -0.06289
Au1 0.01960 0.03232 0.01481
Au2 0.00649 0.00300 0.00648
Au3 0.00207 -0.00050 0.00041
Au4 0.00495 0.03062 0.02068

Ta12 moved by -0.00710 -0.01321 0.00000; energy -211735.158305
O1 -0.00420 -0.00168 0.00123
O2 0.00033 0.00580 0.00138
O3 0.02540 0.00876 0.02065
O4 0.00342 -0.00087 0.00244
O5 -0.00413 -0.04941 0.00029
O6 -0.00247 0.00604 -0.00170
O7 -0.00334 -0.00122 0.00701
O8 -0.00230 0.02861 0.00769
O9 0.00075 0.00195 -0.00052
O10 0.00568 -0.00437 -0.00746
O11 0.00043 0.00265 0.00215
O12 -0.03907 -0.02711 0.00243
O13 -0.00203 0.01916 -0.01051
O14 -0.00128 0.00051 0.00046
O15 -0.00688 -0.00869 -0.00851
O16 0.00195 0.00318 0.00057
O17 0.00136 0.00126 0.00018
O18 -0.00630 -0.02568 -0.01181
O19 0.00461 0.00730 0.00063
O20 0.00911 -0.01586 0.00099
O21 -0.00138 -0.00343 -0.00364
O22 0.00105 0.00518 -0.00069
O23 0.00163 -0.00148 -0.00182
O24 0.00447 -0.00119 0.00487
O25 -0.00426 -0.01312 -0.00027
O26 -0.00196 0.00568 0.00374
O27 -0.00131 0.00299 -0.00148
O28 -0.00422 0.00682 -0.00445
O29 0.02082 -0.00154 -0.01825
O30 0.00416 -0.00487 0.00053
O31 -0.00010 0.00155 -0.00187
O32 -0.00328 0.00213 0.00166
O33 -0.01757 -0.01926 -0.01675
O34 -0.04520 -0.07273 0.03214
O35 0.04226 -0.15979 -0.08985
O36 0.01479 0.02009 -0.00525
K1 0.00119 -0.00030 0.00676
K2 0.00302 0.00197 0.00239
K3 0.00253 0.00788 -0.00057
K4 0.00968 -0.00551 0.00475
Rb1 0.00016 0.00037 0.00017
Rb2 -0.00306 -0.01591 -0.01140
Rb3 0.00019 -0.00178 -0.00028
Rb4 -0.00098 -0.00130 -0.00058
Ta1 -0.01874 -0.00086 -0.01665
Ta2 -0.01189 0.09213 0.02491
Ta3 -0.00633 -0.01170 -0.00102
Ta4 -0.00646 -0.00279 0.00111
Ta5 0.00855 0.00149 -0.00143
Ta6 0.00141 -0.00255 -0.00463
Ta7 0.03245 0.01529 0.03291
Ta8 -0.00718 -0.01018 0.00889
Ta9 0.00018 -0.02458 0.00112
Ta10 -0.09290 -0.11349 0.05223
Ta11 -0.01331 0.00499 -0.01957
Ta12 0.14224 0.41241 0.05614
Au1 -0.01875 -0.03026 -0.01404
Au2 -0.00702 -0.00359 -0.00697
Au3 -0.00086 0.00375 0.00130
Au4 -0.00505 -0.03283 -0.02175

Ta12 moved by 0.00002 0.00354 0.01458; energy -211735.157770
O1 -0.00360 0.00348 -0.02092
O2 -0.00026 -0.00043 0.00153
O3 0.01308 -0.00014 0.01923
O4 -0.02003 -0.01960 0.00623
O5 -0.01404 0.00757 0.04053
O6 -0.00160 0.00123 -0.00585
O7 0.00607 -0.00844 -0.02002
O8 -0.00237 0.00398 0.00524
O9 -0.00812 -0.00069 -0.01228
O10 0.00876 0.00973 -0.00495
O11 -0.00113 0.00007 -0.00078
O12 0.02599 0.00699 0.04502
O13 -0.00070 0.00528 -0.00358
O14 0.00224 -0.00431 -0.00716
O15 0.00182 -0.00202 -0.01451
O16 0.00717 0.00806 -0.01244
O17 0.00300 0.00342 -0.00727
O18 -0.01385 0.02441 0.04505
O19 -0.00242 -0.00896 -0.00409
O20 0.00890 -0.00773 0.00112
O21 0.00074 0.00758 0.00883
O22 0.00562 0.00800 -0.00848
O23 0.00045 -0.00055 -0.00510
O24 -0.00529 0.00385 -0.01647
O25 0.00621 0.00197 0.01540
O26 0.00141 -0.00094 0.00157
O27 -0.00767 -0.00077 -0.01291
O28 -0.00144 0.00220 0.00688
O29 0.00536 -0.00032 -0.00313
O30 -0.01270 0.01067 -0.00639
O31 -0.00527 0.00054 0.01779
O32 -0.00495 0.00011 -0.01355
O33 0.05917 -0.01811 0.10196
O34 -0.00729 0.00379 0.03429
O35 -0.07531 0.18107 0.16038
O36 -0.00136 -0.00617 -0.00928
K1 -0.00228 -0.00186 0.00435
K2 0.00138 -0.00430 0.00927
K3 -0.01145 0.00182 0.00923
K4 -0.00270 -0.00254 -0.01243
Rb1 0.00150 0.00232 0.00412
Rb2 0.00501 0.01291 -0.00113
Rb3 -0.00099 -0.00168 0.00207
Rb4 0.00025 -0.00049 0.00499
Ta1 0.00270 0.01800 -0.02661
Ta2 -0.06563 -0.01282 0.03258
Ta3 0.00204 -0.00056 0.02448
Ta4 0.00559 -0.00421 0.01392
Ta5 -0.00663 -0.00146 0.03771
Ta6 0.00051 -0.00584 0.02838
Ta7 -0.00141 -0.03802 -0.09651
Ta8 -0.00522 -0.00153 0.01443
Ta9 0.00579 0.00009 0.00066
Ta10 -0.02021 -0.02375 -0.00451
Ta11 0.07095 0.01002 0.09014
Ta12 0.03679 -0.19995 -0.46849
Au1 -0.00391 -0.01019 -0.00991
Au2 0.01562 0.01823 0.01102
Au3 0.00055 -0.00288 -0.00241
Au4 0.00515 0.03381 0.01276

Ta12 moved by -0.00002 -0.00354 -0.01458; energy -211735.157740
O1 -0.00046 -0.00342 0.01849
O2 0.00046 0.00006 -0.00310
O3 -0.01441 0.00041 -0.02276
O4 0.02066 0.02071 -0.00723
O5 0.01169 -0.00547 -0.04207
O6 -0.00107 0.00298 0.00634
O7 -0.00706 0.00762 0.02097
O8 0.00230 -0.00428 -0.00622
O9 0.00873 0.00218 0.01441
O10 -0.00860 -0.00940 0.00407
O11 0.00091 -0.00196 0.00273
O12 -0.02248 -0.01357 -0.04638
O13 0.00022 -0.00119 0.00317
O14 -0.00279 0.00709 0.00729
O15 -0.00172 0.00008 0.01436
O16 -0.00585 -0.00690 0.01185
O17 -0.00120 -0.00078 0.00869
O18 0.01563 -0.02481 -0.04117
O19 0.00462 0.00716 0.00416
O20 -0.00820 0.00675 -0.00313
O21 -0.00208 -0.00844 -0.00820
O22 -0.00790 -0.00687 0.00780
O23 -0.00065 0.00272 0.00508
O24 0.00996 -0.00355 0.01975
O25 -0.01126 -0.00321 -0.01692
O26 -0.00178 -0.00056 -0.00252
O27 0.00578 0.00227 0.00978
O28 0.00073 -0.00181 -0.00666
O29 -0.00569 -0.00133 0.00489
O30 0.01426 -0.01215 0.00725
O31 0.00454 -0.00028 -0.01707
O32 0.00096 0.00255 0.01159
O33 -0.06482 0.02141 -0.10715
O34 0.00856 -0.00296 -0.03503
O35 0.06724 -0.16771 -0.15255
O36 0.00583 0.00806 0.00717
K1 0.00288 0.00656 -0.00410
K2 -0.00100 0.00458 -0.00905
K3 0.01117 -0.00195 -0.00903
K4 0.00259 0.00283 0.01277
Rb1 -0.00050 -0.00078 -0.00373
Rb2 -0.00447 -0.01396 0.00007
Rb3 0.00013 -0.00149 -0.00266
Rb4 -0.00051 -0.00266 -0.00495
Ta1 -0.00208 -0.01789 0.02947
Ta2 0.06826 0.01009 -0.02735
Ta3 -0.00312 0.00123 -0.02817
Ta4 -0.00659 0.00675 -0.02018
Ta5 0.00790 -0.00205 -0.03540
Ta6 -0.00005 0.00465 -0.03318
Ta7 0.00117 0.04009 0.09453
Ta8 0.01003 0.00050 -0.01365
Ta9 -0.00836 -0.00281 0.00039
Ta10 0.02104 0.02035 0.00634
Ta11 -0.07360 -0.01414 -0.08579
Ta12 -0.02386 0.18497 0.47256
Au1 0.00455 0.01203 0.01063
Au2 -0.01586 -0.01868 -0.01134
Au3 0.00065 0.00615 0.00416
Au4 -0.00541 -0.03575 -0.01405

Au1 moved by 0.01500 -0.00001 0.00000; energy -211735.160622
O1 -0.00251 0.00007 -0.00195
O2 0.00024 0.00055 -0.00012
O3 0.00245 -0.00051 0.00138
O4 0.00044 0.00076 -0.00029
O5 0.03852 0.03724 0.01986
O6 -0.00083 0.00214 -0.00029
O7 -0.00067 -0.00073 0.00032
O8 0.04425 0.03764 0.01987
O9 0.00010 0.00086 0.00009
O10 0.00264 0.00181 -0.00226
O11 -0.00016 -0.00044 0.00111
O12 0.00138 -0.00861 0.00175
O13 0.00034 0.00036 -0.00536
O14 -0.00027 0.00118 -0.00015
O15 -0.00050 -0.00162 -0.00180
O16 0.00167 0.00148 -0.00090
O17 0.00091 0.00124 0.00023
O18 0.00114 -0.00038 0.00271
O19 0.00256 0.00055 -0.00126
O20 0.00292 -0.00412 -0.00066
O21 0.00014 -0.00024 0.00115
O22 -0.00101 0.00110 -0.00042
O23 0.00016 0.00103 -0.00038
O24 0.00213 0.00035 0.00099
O25 -0.00073 -0.00198 0.00037
O26 0.00457 0.00127 0.00102
O27 -0.00311 0.00145 -0.00475
O28 -0.00227 -0.00208 0.00106
O29 0.00224 -0.00179 -0.00275
O30 0.00042 -0.00050 0.00046
O31 -0.00040 0.00028 0.00087
O32 -0.00265 0.00164 -0.00118
O33 -0.00059 -0.00051 -0.00001
O34 -0.00196 -0.00394 0.00211
O35 0.00239 0.00177 0.00104
O36 0.00417 0.00093 -0.00284
K1 0.00035 0.00198 0.00243
K2 0.00034 0.00044 0.00015
K3 0.00084 0.00017 0.00025
K4 0.00125 -0.00001 0.00002
Rb1 0.00046 0.00083 0.00043
Rb2 0.00143 0.00347 -0.00336
Rb3 -0.00028 -0.00144 -0.00007
Rb4 -0.00024 -0.00162 0.00042
Ta1 -0.00137 -0.00122 -0.00159
Ta2 -0.00894 0.00637 0.00725
Ta3 -0.00361 -0.00104 0.00046
Ta4 -0.00069 0.00040 -0.00197
Ta5 0.00132 -0.00157 0.00268
Ta6 0.00186 -0.00086 -0.00029
Ta7 -0.00114 0.00300 -0.00402
Ta8 0.00066 -0.00195 0.00086
Ta9 0.01111 0.00000 0.01620
Ta10 -0.00833 0.00695 0.00494
Ta11 0.00032 -0.00212 0.00361
Ta12 0.01406 0.01462 -0.00661
Au1 -0.12074 -0.07727 -0.04033
Au2 -0.00407 -0.00174 -0.00029
Au3 0.00878 -0.00947 0.00046
Au4 0.00852 -0.00614 -0.01067

Au1 moved by -0.01500 0.00001 0.00000; energy -211735.160614
O1 -0.00160 0.00001 -0.00052
O2 -0.00004 -0.00091 -0.00142
O3 -0.00372 0.00082 -0.00479
O4 0.00017 0.00036 -0.00070
O5 -0.04112 -0.03824 -0.02302
O6 -0.00186 0.00209 0.00072
O7 -0.00047 -0.00002 0.00063
O8 -0.04367 -0.03523 -0.01928
O9 0.00048 0.00063 0.00200
O10 -0.00232 -0.00138 0.00132
O11 -0.00006 -0.00146 0.00083
O12 0.00065 0.00394 -0.00152
O13 -0.00087 0.00381 0.00501
O14 -0.00028 0.00161 0.00029
O15 0.00069 -0.00035 0.00152
O16 -0.00031 -0.00025 0.00023
O17 0.00090 0.00139 0.00118
O18 -0.00126 0.00075 -0.00087
O19 -0.00038 -0.00236 0.00130
O20 -0.00208 0.00301 -0.00132
O21 -0.00155 -0.00060 -0.00061
O22 -0.00123 0.00009 -0.00030
O23 -0.00033 0.00110 0.00031
O24 0.00255 -0.00002 0.00225
O25 -0.00421 0.00074 -0.00179
O26 -0.00465 -0.00297 -0.00196
O27 0.00120 0.00007 0.00156
O28 0.00167 0.00253 -0.00088
O29 -0.00247 0.00016 0.00441
O30 0.00121 -0.00103 0.00047
O31 -0.00037 0.00000 -0.00012
O32 -0.00137 0.00106 -0.00079
O33 0.00280 0.00105 0.00255
O34 0.00358 0.00442 -0.00278
O35 -0.00361 -0.00152 0.00053
O36 0.00023 0.00082 0.00051
K1 0.00024 0.00266 -0.00214
K2 0.00002 -0.00010 0.00001
K3 -0.00098 -0.00034 -0.00007
K4 -0.00134 0.00027 0.00032
Rb1 0.00056 0.00072 -0.00004
Rb2 -0.00083 -0.00431 0.00227
Rb3 -0.00059 -0.00172 -0.00052
Rb4 -0.00003 -0.00152 -0.00037
Ta1 0.00188 0.00144 0.00422
Ta2 0.01032 -0.00862 -0.00163
Ta3 0.00262 0.00163 -0.00401
Ta4 -0.00037 0.00209 -0.00428
Ta5 0.00005 -0.00195 -0.00021
Ta6 -0.00140 -0.00039 -0.00441
Ta7 0.00097 -0.00091 0.00223
Ta8 0.00408 0.00093 0.00009
Ta9 -0.01396 -0.00257 -0.01511
Ta10 0.00899 -0.01124 -0.00298
Ta11 -0.00263 -0.00220 0.00085
Ta12 -0.01207 -0.01485 0.00930
Au1 0.12108 0.07950 0.03999
Au2 0.00373 0.00121 -0.00007
Au3 -0.00713 0.01216 0.00137
Au4 -0.00954 0.00404 0.01027

Au1 moved by 0.00710 0.01321 0.00000; energy -211735.159511
O1 -0.00308 0.00030 -0.00323
O2 0.00099 -0.00045 0.00013
O3 0.00536 -0.00123 0.00307
O4 -0.00031 -0.00106 0.00030
O5 0.04990 0.09048 0.04503
O6 -0.00069 0.00215 -0.00095
O7 -0.00081 -0.00130 0.00002
O8 0.05373 0.09470 0.03770
O9 -0.00073 0.00093 -0.00186
O10 0.00434 0.00269 -0.00326
O11 -0.00018 0.00031 0.00094
O12 0.00128 -0.01004 0.00329
O13 0.00028 -0.00017 -0.01006
O14 -0.00036 0.00090 -0.00048
O15 -0.00203 -0.00296 -0.00580
O16 0.00242 0.00268 -0.00217
O17 0.00139 0.00111 -0.00067
O18 0.00223 -0.00028 0.00491
O19 0.00265 0.00213 -0.00384
O20 0.00509 -0.00706 -0.00098
O21 0.00063 -0.00086 0.00171
O22 -0.00053 0.00135 -0.00101
O23 0.00042 0.00047 -0.00080
O24 0.00208 0.00045 0.00003
O25 0.00058 -0.00041 0.00174
O26 -0.00159 0.00407 0.00069
O27 -0.00593 0.00180 -0.00908
O28 -0.00615 -0.00449 0.00144
O29 0.00349 -0.00312 -0.00415
O30 0.00054 -0.00032 -0.00009
O31 0.00012 -0.00019 0.00114
O32 -0.00321 0.00197 -0.00191
O33 -0.00532 -0.00155 -0.00142
O34 -0.00626 -0.01069 0.00468
O35 0.00032 0.00286 0.00358
O36 0.00554 0.00221 -0.00263
K1 0.00052 0.00072 0.00274
K2 0.00051 0.00082 0.00032
K3 0.00044 0.00005 -0.00008
K4 0.00110 -0.00066 -0.00035
Rb1 0.00056 0.00089 0.00054
Rb2 0.00408 0.00677 -0.00674
Rb3 -0.00038 -0.00141 0.00000
Rb4 -0.00042 -0.00158 0.00067
Ta1 -0.00537 0.00350 -0.00489
Ta2 -0.01372 0.02244 0.01823
Ta3 -0.00418 -0.00277 0.00449
Ta4 -0.00196 -0.00096 0.00127
Ta5 0.00284 -0.00155 0.00570
Ta6 0.00246 -0.00128 0.00257
Ta7 -0.00013 0.00816 -0.00598
Ta8 -0.00079 -0.00107 0.00200
Ta9 0.02401 -0.00824 0.02583
Ta10 -0.01231 0.02878 0.01409
Ta11 0.00223 -0.00093 0.00618
Ta12 0.02872 0.02637 -0.01717
Au1 -0.12614 -0.23813 -0.08592
Au2 -0.00327 0.00065 -0.01205
Au3 -0.00591 -0.00010 -0.00126
Au4 0.00091 -0.00783 -0.00618

Au1 moved by -0.00710 -0.01321 0.00000; energy -211735.159475
O1 -0.00102 -0.00022 0.00077
O2 -0.00080 0.00008 -0.00165
O3 -0.00658 0.00160 -0.00643
O4 0.00093 0.00218 -0.00130
O5 -0.05649 -0.09749 -0.05199
O6 -0.00199 0.00207 0.00140
O7 -0.00033 0.00055 0.00094
O8 -0.04958 -0.08745 -0.03346
O9 0.00131 0.00056 0.00395
O10 -0.00406 -0.00229 0.00230
O11 -0.00005 -0.00221 0.00101
O12 0.00073 0.00543 -0.00308
O13 -0.00081 0.00434 0.00961
O14 -0.00019 0.00189 0.00063
O15 0.00222 0.00102 0.00556
O16 -0.00105 -0.00144 0.00151
O17 0.00041 0.00152 0.00209
O18 -0.00239 0.00056 -0.00312
O19 -0.00047 -0.00391 0.00383
O20 -0.00427 0.00598 -0.00100
O21 -0.00205 0.00002 -0.00117
O22 -0.00171 -0.00015 0.00030
O23 -0.00058 0.00165 0.00074
O24 0.00260 -0.00013 0.00322
O25 -0.00560 -0.00090 -0.00320
O26 0.00126 -0.00561 -0.00164
O27 0.00401 -0.00027 0.00589
O28 0.00550 0.00493 -0.00126
O29 -0.00370 0.00144 0.00579
O30 0.00109 -0.00120 0.00101
O31 -0.00089 0.00045 -0.00039
O32 -0.00080 0.00073 -0.00004
O33 0.00758 0.00209 0.00395
O34 0.00789 0.01115 -0.00537
O35 -0.00152 -0.00268 -0.00214
O36 -0.00108 -0.00043 0.00029
K1 0.00006 0.00393 -0.00251
K2 -0.00014 -0.00047 -0.00015
K3 -0.00059 -0.00021 0.00023
K4 -0.00120 0.00091 0.00070
Rb1 0.00045 0.00065 -0.00015
Rb2 -0.00334 -0.00739 0.00548
Rb3 -0.00049 -0.00176 -0.00059
Rb4 0.00015 -0.00156 -0.00062
Ta1 0.00587 -0.00326 0.00753
Ta2 0.01533 -0.02504 -0.01286
Ta3 0.00313 0.00334 -0.00802
Ta4 0.00092 0.00345 -0.00752
Ta5 -0.00150 -0.00198 -0.00328
Ta6 -0.00199 0.00002 -0.00730
Ta7 0.00005 -0.00605 0.00419
Ta8 0.00552 0.00004 -0.00106
Ta9 -0.02647 0.00547 -0.02459
Ta10 0.01275 -0.03256 -0.01187
Ta11 -0.00458 -0.00340 -0.00174
Ta12 -0.02714 -0.02682 0.02010
Au1 0.12684 0.24113 0.08598
Au2 0.00305 -0.00132 0.01222
Au3 0.00725 0.00339 0.00304
Au4 -0.00147 0.00564 0.00522

Au1 moved by 0.00002 0.00354 0.01458; energy -211735.160257
O1 -0.00265 0.00011 -0.00265
O2 0.00022 0.00043 0.00020
O3 0.00254 -0.00079 0.00165
O4 0.00016 -0.00019 -0.00007
O5 0.02110 0.04645 0.04644
O6 -0.00124 0.00202 -0.00054
O7 -0.00056 -0.00085 -0.00004
O8 0.03441 0.06366 0.04740
O9 -0.00078 0.00060 -0.00119
O10 0.00329 0.00158 -0.00195
O11 0.00023 -0.00050 0.00044
O12 0.00095 -0.01120 0.00349
O13 -0.00003 0.00211 -0.00130
O14 -0.00026 0.00116 -0.00045
O15 -0.00174 -0.00187 -0.00344
O16 0.00162 0.00158 -0.00196
O17 0.00166 0.00106 -0.00056
O18 0.00038 -0.00223 0.00383
O19 0.00295 0.00235 0.00021
O20 0.00323 -0.00408 -0.00064
O21 0.00012 -0.00064 0.00142
O22 -0.00051 0.00106 -0.00113
O23 0.00020 0.00073 -0.00074
O24 0.00235 0.00025 0.00040
O25 -0.00061 -0.00094 0.00120
O26 0.00063 0.00176 0.00024
O27 -0.00401 0.00136 -0.00563
O28 -0.00558 -0.00387 0.00104
O29 0.00166 -0.00307 -0.00186
O30 0.00105 -0.00063 0.00026
O31 -0.00028 -0.00043 0.00147
O32 -0.00265 0.00160 -0.00190
O33 -0.00238 -0.00081 0.00013
O34 -0.00423 -0.00974 0.00313
O35 -0.00457 0.00190 0.00490
O36 0.00414 0.00274 -0.00034
K1 0.00179 0.00158 0.00494
K2 0.00018 0.00027 0.00038
K3 0.00004 -0.00021 0.00006
K4 0.00045 -0.00035 -0.00047
Rb1 0.00057 0.00077 0.00050
Rb2 -0.00034 -0.00178 -0.00123
Rb3 -0.00040 -0.00148 -0.00001
Rb4 -0.00023 -0.00145 0.00076
Ta1 -0.00257 0.00131 -0.00332
Ta2 -0.00906 0.01842 0.01458
Ta3 -0.00095 0.00108 0.00327
Ta4 -0.00274 0.00003 0.00071
Ta5 0.00178 -0.00177 0.00477
Ta6 0.00102 -0.00075 0.00148
Ta7 -0.00028 0.00589 -0.00678
Ta8 0.00080 -0.00046 0.00212
Ta9 0.01662 -0.00237 0.01635
Ta10 -0.00474 0.01966 0.00780
Ta11 0.00047 -0.00139 0.00461
Ta12 0.01937 0.01436 -0.01513
Au1 -0.05750 -0.12721 -0.14375
Au2 -0.00070 -0.01367 0.01165
Au3 -0.00005 -0.00178 -0.00147
Au4 -0.01432 -0.00136 0.00674

Au1 moved by -0.00002 -0.00354 -0.01458; energy -211735.160247
O1 -0.00146 -0.00004 0.00019
O2 -0.00002 -0.00079 -0.00174
O3 -0.00378 0.00110 -0.00506
O4 0.00046 0.00130 -0.00093
O5 -0.02535 -0.04875 -0.04943
O6 -0.00145 0.00220 0.00100
O7 -0.00057 0.00009 0.00101
O8 -0.03184 -0.05947 -0.04680
O9 0.00137 0.00089 0.00329
O10 -0.00296 -0.00122 0.00091
O11 -0.00046 -0.00138 0.00153
O12 0.00107 0.00658 -0.00329
O13 -0.00051 0.00207 0.00094
O14 -0.00029 0.00163 0.00060
O15 0.00194 -0.00009 0.00320
O16 -0.00026 -0.00036 0.00130
O17 0.00014 0.00158 0.00199
O18 -0.00052 0.00260 -0.00199
O19 -0.00075 -0.00411 -0.00005
O20 -0.00241 0.00297 -0.00134
O21 -0.00154 -0.00020 -0.00089
O22 -0.00173 0.00013 0.00042
O23 -0.00038 0.00141 0.00069
O24 0.00232 0.00008 0.00285
O25 -0.00438 -0.00032 -0.00264
O26 -0.00094 -0.00333 -0.00125
O27 0.00212 0.00017 0.00247
O28 0.00496 0.00433 -0.00088
O29 -0.00190 0.00141 0.00353
O30 0.00057 -0.00089 0.00067
O31 -0.00050 0.00070 -0.00072
O32 -0.00136 0.00110 -0.00004
O33 0.00459 0.00133 0.00239
O34 0.00585 0.01020 -0.00380
O35 0.00355 -0.00164 -0.00349
O36 0.00032 -0.00091 -0.00191
K1 -0.00127 0.00306 -0.00480
K2 0.00018 0.00006 -0.00021
K3 -0.00019 0.00005 0.00010
K4 -0.00054 0.00060 0.00082
Rb1 0.00044 0.00077 -0.00011
Rb2 0.00096 0.00094 0.00015
Rb3 -0.00047 -0.00169 -0.00058
Rb4 -0.00004 -0.00169 -0.00070
Ta1 0.00309 -0.00107 0.00598
Ta2 0.01058 -0.02095 -0.00907
Ta3 -0.00008 -0.00046 -0.00682
Ta4 0.00170 0.00242 -0.00699
Ta5 -0.00044 -0.00174 -0.00234
Ta6 -0.00055 -0.00050 -0.00622
Ta7 0.00017 -0.00381 0.00500
Ta8 0.00396 -0.00058 -0.00119
Ta9 -0.01920 -0.00033 -0.01531
Ta10 0.00530 -0.02363 -0.00578
Ta11 -0.00278 -0.00294 -0.00015
Ta12 -0.01745 -0.01452 0.01789
Au1 0.05812 0.12894 0.14306
Au2 0.00038 0.01246 -0.01133
Au3 0.00118 0.00512 0.00319
Au4 0.01301 -0.00090 -0.00733

Au2 moved by 0.01500 -0.00001 0.00000; energy -211735.160607
O1 -0.00225 0.00022 -0.00186
O2 0.00034 -0.00021 -0.00112
O3 0.00026 0.00031 -0.00078
O4 0.00044 0.00102 -0.00063
O5 0.00035 0.00228 -0.00202
O6 0.00126 -0.00145 0.00046
O7 -0.00053 -0.00047 0.00002
O8 0.00112 -0.00089 0.00135
O9 -0.00035 0.00020 -0.00058
O10 0.00110 0.00104 -0.00104
O11 -0.00011 -0.00116 0.00074
O12 0.00172 -0.00393 -0.00537
O13 -0.00004 -0.00412 0.00122
O14 -0.00027 0.00187 0.00017
O15 -0.00006 -0.00087 -0.00103
O16 0.00315 0.00220 -0.00215
O17 0.00078 0.00104 0.00053
O18 0.04531 0.03843 0.02018
O19 0.04169 0.03955 0.02200
O20 0.00090 -0.00049 -0.00152
O21 0.00245 -0.00121 0.00335
O22 -0.00105 0.00075 -0.00011
O23 0.00003 0.00162 0.00058
O24 0.00190 0.00022 0.00091
O25 -0.00051 -0.00056 -0.00240
O26 0.00249 0.00096 -0.00015
O27 -0.00269 -0.00002 -0.00291
O28 -0.00308 -0.00411 0.00248
O29 -0.00004 -0.00080 0.00123
O30 0.00018 -0.00047 0.00024
O31 0.00196 -0.00107 -0.00326
O32 -0.00239 0.00163 -0.00096
O33 -0.00104 0.00093 -0.00194
O34 -0.00117 -0.00207 0.00062
O35 0.00410 0.00238 0.00220
O36 0.00390 -0.00060 -0.00016
K1 0.00020 0.00227 0.00053
K2 0.00087 0.00291 -0.00212
K3 0.00114 -0.00024 -0.00007
K4 0.00080 0.00037 0.00033
Rb1 0.00064 0.00092 0.00041
Rb2 0.00045 -0.00016 -0.00045
Rb3 -0.00047 -0.00155 -0.00005
Rb4 0.00010 -0.00187 0.00295
Ta1 -0.00144 -0.00131 0.00178
Ta2 -0.00222 -0.00265 0.00491
Ta3 -0.01016 0.00753 0.00294
Ta4 0.00013 0.00139 -0.00165
Ta5 0.00051 -0.00258 0.00222
Ta6 0.00174 -0.00061 -0.00101
Ta7 -0.00903 0.01072 0.00337
Ta8 0.00066 -0.00138 -0.00234
Ta9 0.01253 0.01330 -0.00742
Ta10 -0.00084 0.00027 -0.00201
Ta11 0.00036 -0.00243 0.00431
Ta12 0.01341 0.00074 0.01747
Au1 -0.00354 -0.00054 0.00022
Au2 -0.12217 -0.08229 -0.04270
Au3 0.00906 -0.00323 -0.00897
Au4 0.00741 -0.01176 -0.00093

Au2 moved by -0.01500 0.00001 0.00000; energy -211735.160609
O1 -0.00186 -0.00015 -0.00059
O2 -0.00016 -0.00014 -0.00041
O3 -0.00146 -0.00002 -0.00258
O4 0.00017 0.00011 -0.00037
O5 -0.00246 -0.00057 0.00013
O6 -0.00397 0.00573 -0.00002
O7 -0.00060 -0.00027 0.00095
O8 -0.00133 0.00058 -0.00241
O9 0.00095 0.00132 0.00275
O10 -0.00085 -0.00068 0.00015
O11 -0.00010 -0.00074 0.00121
O12 0.00029 -0.00056 0.00538
O13 -0.00052 0.00846 -0.00180
O14 -0.00028 0.00093 -0.00001
O15 0.00027 -0.00107 0.00084
O16 -0.00186 -0.00104 0.00153
O17 0.00103 0.00160 0.00091
O18 -0.04625 -0.04090 -0.02001
O19 -0.03900 -0.03859 -0.02071
O20 -0.00008 -0.00057 -0.00045
O21 -0.00379 0.00036 -0.00275
O22 -0.00118 0.00045 -0.00061
O23 -0.00022 0.00051 -0.00063
O24 0.00279 0.00010 0.00235
O25 -0.00443 -0.00066 0.00094
O26 -0.00266 -0.00256 -0.00105
O27 0.00084 0.00152 -0.00026
O28 0.00240 0.00450 -0.00229
O29 -0.00017 -0.00089 0.00038
O30 0.00146 -0.00107 0.00071
O31 -0.00272 0.00129 0.00397
O32 -0.00161 0.00106 -0.00098
O33 0.00332 -0.00042 0.00449
O34 0.00271 0.00249 -0.00127
O35 -0.00541 -0.00204 -0.00090
O36 0.00049 0.00236 -0.00221
K1 0.00040 0.00238 -0.00025
K2 -0.00051 -0.00260 0.00228
K3 -0.00129 0.00008 0.00024
K4 -0.00090 -0.00010 0.00000
Rb1 0.00037 0.00062 -0.00002
Rb2 0.00015 -0.00074 -0.00063
Rb3 -0.00040 -0.00162 -0.00054
Rb4 -0.00037 -0.00125 -0.00289
Ta1 0.00196 0.00149 0.00086
Ta2 0.00385 0.00011 0.00048
Ta3 0.00940 -0.00722 -0.00673
Ta4 -0.00123 0.00111 -0.00467
Ta5 0.00082 -0.00093 0.00019
Ta6 -0.00131 -0.00064 -0.00375
Ta7 0.00867 -0.00824 -0.00498
Ta8 0.00408 0.00033 0.00331
Ta9 -0.01536 -0.01616 0.00887
Ta10 0.00132 -0.00416 0.00416
Ta11 -0.00271 -0.00190 0.00008
Ta12 -0.01142 -0.00125 -0.01440
Au1 0.00426 0.00243 0.00059
Au2 0.12227 0.08144 0.04348
Au3 -0.00743 0.00635 0.01014
Au4 -0.00839 0.01008 -0.00018

Au2 moved by 0.00710 0.01321 0.00000; energy -211735.159423
O1 -0.00230 0.00032 -0.00285
O2 0.00056 -0.00075 -0.00154
O3 0.00070 -0.00032 -0.00027
O4 0.00091 0.00130 -0.00123
O5 0.00043 0.00366 -0.00453
O6 0.00337 -0.00427 0.00008
O7 0.00002 -0.00065 -0.00094
O8 0.00241 -0.00084 0.00381
O9 -0.00194 -0.00104 -0.00462
O10 0.00187 0.00224 -0.00238
O11 -0.00020 -0.00145 0.00033
O12 0.00171 -0.00443 -0.01000
O13 -0.00012 -0.00563 0.00286
O14 -0.00021 0.00252 -0.00011
O15 -0.00089 -0.00084 -0.00304
O16 0.00480 0.00321 -0.00297
O17 0.00064 0.00053 0.00019
O18 0.05301 0.09319 0.03435
O19 0.05783 0.10067 0.05060
O20 0.00104 -0.00050 -0.00226
O21 0.00537 -0.00185 0.00507
O22 -0.00176 -0.00100 0.00046
O23 0.00067 0.00098 0.00098
O24 0.00131 0.00045 -0.00040
O25 0.00071 0.00068 -0.00216
O26 0.00045 0.00216 0.00255
O27 -0.00742 -0.00100 -0.00422
O28 -0.00736 -0.01099 0.00500
O29 0.00039 -0.00121 0.00161
O30 -0.00038 -0.00014 -0.00054
O31 0.00331 -0.00236 -0.00470
O32 -0.00225 0.00179 -0.00147
O33 -0.00403 0.00110 -0.00635
O34 -0.00535 -0.00471 0.00101
O35 -0.00194 0.00494 0.00163
O36 0.00536 0.00109 0.00139
K1 0.00004 0.00229 0.00086
K2 0.00270 0.00528 -0.00484
K3 0.00106 -0.00087 -0.00049
K4 0.00045 0.00024 0.00005
Rb1 0.00056 0.00097 0.00051
Rb2 0.00059 0.00021 -0.00021
Rb3 -0.00037 -0.00150 0.00010
Rb4 0.00028 -0.00319 0.00306
Ta1 -0.00283 -0.00047 0.00300
Ta2 -0.00278 -0.00426 0.00906
Ta3 -0.01497 0.02399 0.01441
Ta4 0.00166 0.00140 0.00150
Ta5 -0.00090 -0.00384 0.00554
Ta6 0.00362 0.00053 0.00149
Ta7 -0.01328 0.03184 0.01249
Ta8 -0.00315 0.00295 -0.00595
Ta9 0.02740 0.02556 -0.01814
Ta10 0.00024 0.00551 -0.00407
Ta11 0.00098 -0.00281 0.00730
Ta12 0.02635 -0.00696 0.02747
Au1 -0.00284 0.00199 -0.01220
Au2 -0.13032 -0.24791 -0.08889
Au3 0.00178 -0.00497 -0.00472
Au4 -0.00699 -0.00284 -0.00271

Au2 moved by -0.00710 -0.01321 0.00000; energy -211735.159438
O1 -0.00180 -0.00025 0.00040
O2 -0.00038 0.00040 0.00001
O3 -0.00189 0.00061 -0.00308
O4 -0.00029 -0.00018 0.00022
O5 -0.00254 -0.00198 0.00267
O6 -0.00606 0.00852 0.00036
O7 -0.00115 -0.00010 0.00190
O8 -0.00258 0.00060 -0.00481
O9 0.00255 0.00252 0.00674
O10 -0.00163 -0.00189 0.00147
O11 -0.00001 -0.00045 0.00161
O12 0.00030 -0.00006 0.01010
O13 -0.00041 0.00992 -0.00341
O14 -0.00034 0.00028 0.00027
O15 0.00110 -0.00110 0.00284
O16 -0.00347 -0.00202 0.00236
O17 0.00117 0.00210 0.00123
O18 -0.05779 -0.10082 -0.03792
O19 -0.05099 -0.09345 -0.04554
O20 -0.00023 -0.00055 0.00028
O21 -0.00676 0.00093 -0.00452
O22 -0.00048 0.00220 -0.00117
O23 -0.00084 0.00117 -0.00105
O24 0.00336 -0.00013 0.00365
O25 -0.00571 -0.00193 0.00071
O26 -0.00066 -0.00370 -0.00363
O27 0.00551 0.00249 0.00104
O28 0.00666 0.01140 -0.00479
O29 -0.00060 -0.00046 0.00000
O30 0.00201 -0.00140 0.00147
O31 -0.00409 0.00263 0.00542
O32 -0.00176 0.00091 -0.00047
O33 0.00631 -0.00059 0.00890
O34 0.00693 0.00513 -0.00166
O35 0.00088 -0.00475 -0.00032
O36 -0.00088 0.00074 -0.00373
K1 0.00056 0.00236 -0.00057
K2 -0.00243 -0.00512 0.00514
K3 -0.00120 0.00071 0.00065
K4 -0.00054 0.00002 0.00030
Rb1 0.00045 0.00057 -0.00011
Rb2 0.00000 -0.00111 -0.00087
Rb3 -0.00050 -0.00167 -0.00070
Rb4 -0.00053 0.00005 -0.00294
Ta1 0.00336 0.00065 -0.00034
Ta2 0.00447 0.00174 -0.00368
Ta3 0.01399 -0.02332 -0.01794
Ta4 -0.00273 0.00111 -0.00776
Ta5 0.00222 0.00032 -0.00313
Ta6 -0.00315 -0.00178 -0.00623
Ta7 0.01316 -0.02987 -0.01436
Ta8 0.00791 -0.00403 0.00690
Ta9 -0.02981 -0.02819 0.01937
Ta10 0.00014 -0.00942 0.00621
Ta11 -0.00333 -0.00151 -0.00287
Ta12 -0.02474 0.00665 -0.02457
Au1 0.00345 0.00004 0.01248
Au2 0.13005 0.24627 0.08945
Au3 -0.00056 0.00818 0.00638
Au4 0.00630 0.00057 0.00165

Au2 moved by 0.00002 0.00354 0.01458; energy -211735.160243
O1 -0.00201 0.00010 -0.00241
O2 0.00032 -0.00044 -0.00145
O3 0.00017 -0.00012 -0.00062
O4 0.00089 0.00105 -0.00125
O5 0.00067 0.00387 -0.00060
O6 0.00144 -0.00125 0.00055
O7 0.00026 -0.00066 -0.00083
O8 0.00033 -0.00277 0.00233
O9 -0.00157 0.00002 -0.00207
O10 0.00102 0.00109 -0.00205
O11 -0.00010 -0.00118 0.00043
O12 0.00121 -0.00222 -0.00090
O13 -0.00053 -0.00646 0.00285
O14 0.00017 0.00175 -0.00053
O15 -0.00092 -0.00115 -0.00233
O16 0.00359 0.00202 -0.00143
O17 0.00087 0.00091 0.00022
O18 0.03376 0.06228 0.04667
O19 0.02558 0.04952 0.04792
O20 0.00046 -0.00060 -0.00182
O21 0.00242 -0.00136 0.00345
O22 -0.00131 -0.00021 0.00012
O23 0.00001 0.00162 0.00092
O24 0.00177 0.00022 0.00026
O25 -0.00077 0.00115 0.00005
O26 -0.00409 0.00099 0.00366
O27 -0.00421 -0.00025 -0.00264
O28 -0.00529 -0.01000 0.00340
O29 0.00005 -0.00145 0.00181
O30 0.00020 -0.00054 -0.00045
O31 0.00140 -0.00215 -0.00223
O32 -0.00168 0.00142 -0.00113
O33 -0.00192 0.00080 -0.00275
O34 -0.00459 -0.00393 0.00055
O35 0.00044 0.00255 0.00135
O36 0.00407 0.00048 0.00071
K1 0.00021 0.00242 0.00088
K2 -0.00016 -0.00076 -0.00084
K3 0.00037 -0.00056 -0.00055
K4 0.00007 0.00001 0.00017
Rb1 0.00052 0.00087 0.00047
Rb2 0.00028 -0.00037 -0.00019
Rb3 -0.00036 -0.00162 0.00001
Rb4 0.00213 -0.00230 0.00644
Ta1 -0.00120 0.00007 0.00302
Ta2 0.00049 -0.00052 0.00763
Ta3 -0.00971 0.01984 0.00995
Ta4 0.00058 0.00123 0.00032
Ta5 -0.00179 -0.00278 0.00511
Ta6 0.00176 0.00020 -0.00023
Ta7 -0.00530 0.02250 0.00606
Ta8 -0.00054 0.00108 -0.00404
Ta9 0.01660 0.01283 -0.01510
Ta10 0.00010 0.00310 -0.00457
Ta11 -0.00042 -0.00226 0.00601
Ta12 0.01831 -0.00124 0.01748
Au1 -0.00011 -0.01160 0.01151
Au2 -0.06157 -0.13184 -0.14334
Au3 -0.01163 0.00116 0.00689
Au4 -0.00076 -0.00460 -0.00284

Au2 moved by -0.00002 -0.00354 -0.01458; energy -211735.160242
O1 -0.00209 -0.00003 -0.00004
O2 -0.00014 0.00007 -0.00008
O3 -0.00136 0.00041 -0.00274
O4 -0.00027 0.00007 0.00025
O5 -0.00280 -0.00220 -0.00143
O6 -0.00414 0.00553 -0.00011
O7 -0.00138 -0.00009 0.00178
O8 -0.00053 0.00247 -0.00339
O9 0.00216 0.00148 0.00421
O10 -0.00078 -0.00073 0.00114
O11 -0.00011 -0.00072 0.00152
O12 0.00081 -0.00228 0.00090
O13 -0.00002 0.01075 -0.00340
O14 -0.00070 0.00102 0.00064
O15 0.00113 -0.00080 0.00211
O16 -0.00232 -0.00079 0.00092
O17 0.00094 0.00173 0.00120
O18 -0.03669 -0.06642 -0.04633
O19 -0.02127 -0.04736 -0.04689
O20 0.00036 -0.00046 -0.00017
O21 -0.00379 0.00050 -0.00285
O22 -0.00092 0.00141 -0.00083
O23 -0.00020 0.00053 -0.00097
O24 0.00291 0.00010 0.00299
O25 -0.00421 -0.00246 -0.00159
O26 0.00373 -0.00261 -0.00471
O27 0.00237 0.00177 -0.00051
O28 0.00461 0.01040 -0.00321
O29 -0.00026 -0.00023 -0.00020
O30 0.00143 -0.00100 0.00138
O31 -0.00215 0.00240 0.00292
O32 -0.00231 0.00126 -0.00081
O33 0.00417 -0.00029 0.00527
O34 0.00613 0.00432 -0.00119
O35 -0.00153 -0.00232 0.00001
O36 0.00037 0.00130 -0.00306
K1 0.00038 0.00223 -0.00060
K2 0.00051 0.00104 0.00100
K3 -0.00052 0.00041 0.00071
K4 -0.00016 0.00025 0.00018
Rb1 0.00049 0.00067 -0.00007
Rb2 0.00032 -0.00052 -0.00089
Rb3 -0.00050 -0.00156 -0.00060
Rb4 -0.00230 -0.00083 -0.00617
Ta1 0.00171 0.00012 -0.00035
Ta2 0.00117 -0.00203 -0.00224
Ta3 0.00884 -0.01925 -0.01363
Ta4 -0.00165 0.00127 -0.00659
Ta5 0.00309 -0.00067 -0.00266
Ta6 -0.00133 -0.00145 -0.00454
Ta7 0.00505 -0.02033 -0.00772
Ta8 0.00529 -0.00217 0.00496
Ta9 -0.01938 -0.01576 0.01649
Ta10 0.00033 -0.00699 0.00669
Ta11 -0.00193 -0.00206 -0.00156
Ta12 -0.01655 0.00087 -0.01436
Au1 0.00081 0.01417 -0.01137
Au2 0.06139 0.13147 0.14429
Au3 0.01352 0.00212 -0.00555
Au4 0.00028 0.00228 0.00184

Au3 moved by 0.01500 -0.00001 0.00000; energy -211735.160471
O1 -0.00243 0.00010 -0.00157
O2 0.00060 -0.00221 -0.00259
O3 0.00147 -0.00003 0.00027
O4 0.00201 0.00195 -0.00116
O5 0.00267 0.00369 0.00134
O6 -0.00074 0.00164 0.00005
O7 -0.00080 -0.00025 0.00050
O8 0.00182 -0.00357 -0.00063
O9 0.00019 0.00080 0.00049
O10 0.00096 0.00130 0.00048
O11 0.00011 -0.00102 0.00086
O12 0.00199 -0.00244 0.00041
O13 0.00434 -0.00088 -0.00102
O14 -0.00041 0.00143 -0.00010
O15 -0.00183 -0.00083 -0.00244
O16 0.00125 0.00112 -0.00102
O17 0.00098 0.00107 0.00038
O18 0.00163 0.00326 0.00275
O19 0.00273 -0.00279 -0.00309
O20 -0.00022 -0.00184 -0.00455
O21 -0.00012 -0.00052 0.00179
O22 -0.00135 0.00025 -0.00013
O23 0.00013 0.00092 -0.00012
O24 0.00244 0.00030 0.00145
O25 0.05206 0.06246 0.02686
O26 0.04690 0.04690 0.02370
O27 -0.00274 0.00031 -0.00322
O28 -0.00323 -0.00299 0.00151
O29 0.00070 -0.00068 0.00072
O30 0.00106 -0.00026 0.00082
O31 -0.00140 -0.00506 0.00067
O32 -0.00245 0.00149 -0.00134
O33 0.00128 0.00037 0.00116
O34 0.00076 -0.00027 0.00004
O35 -0.00125 0.00067 0.00111
O36 0.00278 0.00094 -0.00108
K1 0.00035 0.00236 0.00040
K2 0.00040 0.00038 0.00004
K3 0.00449 -0.00041 0.00523
K4 0.00397 0.00273 -0.00163
Rb1 0.00041 0.00074 0.00041
Rb2 0.00020 -0.00034 -0.00075
Rb3 -0.00023 -0.00130 -0.00011
Rb4 -0.00023 -0.00175 0.00034
Ta1 -0.00843 0.00522 0.00576
Ta2 0.00968 -0.00198 0.01339
Ta3 -0.00208 -0.00004 -0.00028
Ta4 -0.00179 0.00094 -0.00257
Ta5 0.00153 -0.00188 0.00250
Ta6 0.00142 -0.00024 -0.00091
Ta7 0.01039 0.01152 -0.00728
Ta8 0.00070 -0.00017 -0.00036
Ta9 -0.00774 0.00789 0.00368
Ta10 -0.00157 -0.00121 -0.00088
Ta11 -0.00060 -0.00309 0.00207
Ta12 0.00276 0.00049 0.00129
Au1 0.00805 -0.01044 0.00251
Au2 0.00783 -0.00331 -0.01198
Au3 -0.14093 -0.11031 -0.05359
Au4 -0.00051 -0.00111 -0.00060

Au3 moved by -0.01500 0.00001 0.00000; energy -211735.160445
O1 -0.00167 -0.00003 -0.00087
O2 -0.00040 0.00184 0.00106
O3 -0.00263 0.00033 -0.00360
O4 -0.00137 -0.00079 0.00020
O5 -0.00501 -0.00192 -0.00325
O6 -0.00195 0.00259 0.00039
O7 -0.00034 -0.00050 0.00048
O8 -0.00206 0.00330 -0.00044
O9 0.00039 0.00069 0.00159
O10 -0.00068 -0.00090 -0.00145
O11 -0.00032 -0.00088 0.00108
O12 -0.00010 -0.00202 -0.00025
O13 -0.00492 0.00515 0.00054
O14 -0.00015 0.00137 0.00025
O15 0.00200 -0.00112 0.00220
O16 0.00011 0.00012 0.00036
O17 0.00082 0.00156 0.00105
O18 -0.00192 -0.00288 -0.00090
O19 -0.00061 0.00096 0.00313
O20 0.00107 0.00074 0.00246
O21 -0.00125 -0.00033 -0.00120
O22 -0.00088 0.00095 -0.00058
O23 -0.00030 0.00121 0.00005
O24 0.00224 0.00001 0.00182
O25 -0.05780 -0.06704 -0.02979
O26 -0.04707 -0.04590 -0.02342
O27 0.00085 0.00121 0.00011
O28 0.00256 0.00350 -0.00137
O29 -0.00091 -0.00099 0.00088
O30 0.00057 -0.00128 0.00011
O31 0.00067 0.00521 0.00007
O32 -0.00155 0.00121 -0.00059
O33 0.00100 0.00014 0.00140
O34 0.00084 0.00070 -0.00070
O35 0.00027 -0.00052 0.00022
O36 0.00168 0.00086 -0.00127
K1 0.00024 0.00228 -0.00012
K2 -0.00004 -0.00004 0.00013
K3 -0.00454 0.00029 -0.00492
K4 -0.00399 -0.00238 0.00196
Rb1 0.00061 0.00080 -0.00002
Rb2 0.00040 -0.00056 -0.00033
Rb3 -0.00064 -0.00186 -0.00048
Rb4 -0.00004 -0.00138 -0.00028
Ta1 0.00872 -0.00498 -0.00307
Ta2 -0.00777 -0.00071 -0.00781
Ta3 0.00105 0.00061 -0.00328
Ta4 0.00070 0.00156 -0.00369
Ta5 -0.00018 -0.00164 -0.00009
Ta6 -0.00099 -0.00101 -0.00388
Ta7 -0.01029 -0.00939 0.00532
Ta8 0.00398 -0.00090 0.00131
Ta9 0.00535 -0.01121 -0.00281
Ta10 0.00198 -0.00274 0.00303
Ta11 -0.00170 -0.00120 0.00230
Ta12 -0.00110 -0.00076 0.00170
Au1 -0.00786 0.01305 -0.00192
Au2 -0.00867 0.00289 0.01242
Au3 0.14361 0.11385 0.05514
Au4 -0.00004 -0.00114 -0.00042

Au3 moved by 0.00710 0.01321 0.00000; energy -211735.158802
O1 -0.00275 0.00045 -0.00294
O2 0.00153 -0.00421 -0.00381
O3 0.00430 -0.00124 0.00250
O4 0.00431 0.00350 -0.00231
O5 -0.00213 0.00479 0.00048
O6 -0.00008 0.00097 -0.00005
O7 -0.00052 -0.00032 -0.00016
O8 0.00480 -0.00191 0.00109
O9 -0.00005 0.00076 -0.00055
O10 0.00268 0.00437 -0.00177
O11 0.00009 -0.00087 0.00096
O12 -0.00594 -0.00220 0.00094
O13 0.00589 -0.00369 -0.00299
O14 -0.00045 0.00128 -0.00045
O15 -0.00535 -0.00156 -0.00649
O16 0.00186 0.00173 -0.00195
O17 0.00134 0.00064 -0.00084
O18 -0.00006 0.00406 0.00458
O19 0.00475 -0.00120 -0.00258
O20 -0.00018 -0.00326 -0.00740
O21 0.00030 -0.00062 0.00481
O22 -0.00205 -0.00070 0.00010
O23 0.00013 0.00111 -0.00009
O24 0.00244 0.00080 0.00022
O25 0.06351 0.13959 0.05171
O26 0.07761 0.13876 0.05495
O27 -0.00520 -0.00112 -0.00992
O28 -0.00881 -0.01100 0.00474
O29 0.00126 -0.00075 0.00084
O30 0.00103 0.00075 0.00068
O31 -0.00198 -0.00608 0.00165
O32 -0.00369 0.00194 -0.00262
O33 0.00130 0.00095 0.00162
O34 0.00045 -0.00051 0.00063
O35 -0.00229 0.00217 0.00205
O36 0.00311 0.00021 -0.00105
K1 0.00029 0.00228 0.00032
K2 0.00052 0.00055 0.00013
K3 0.00370 -0.00245 0.00371
K4 0.00576 0.00279 -0.00304
Rb1 0.00031 0.00079 0.00073
Rb2 0.00016 0.00043 -0.00113
Rb3 -0.00004 -0.00096 0.00013
Rb4 -0.00037 -0.00191 0.00113
Ta1 -0.01196 0.01717 0.01045
Ta2 0.02075 -0.00997 0.02774
Ta3 -0.00381 0.00070 0.00211
Ta4 -0.00253 -0.00018 -0.00089
Ta5 0.00284 -0.00224 0.00532
Ta6 0.00443 0.00054 0.00396
Ta7 0.02502 0.02585 -0.01921
Ta8 -0.00023 0.00119 -0.00259
Ta9 -0.01158 0.03875 0.02532
Ta10 -0.00526 0.00211 -0.00346
Ta11 -0.00269 -0.00603 0.00455
Ta12 0.00495 -0.00367 -0.00177
Au1 -0.00547 -0.00121 -0.00254
Au2 -0.00050 -0.00601 -0.00524
Au3 -0.16513 -0.32535 -0.13162
Au4 -0.00036 -0.00074 -0.00069

Au3 moved by -0.00710 -0.01321 0.00000; energy -211735.158748
O1 -0.00136 -0.00038 0.00050
O2 -0.00135 0.00386 0.00228
O3 -0.00549 0.00153 -0.00583
O4 -0.00368 -0.00237 0.00130
O5 -0.00005 -0.00308 -0.00234
O6 -0.00260 0.00326 0.00050
O7 -0.00061 -0.00043 0.00112
O8 -0.00500 0.00165 -0.00215
O9 0.00063 0.00073 0.00264
O10 -0.00240 -0.00397 0.00082
O11 -0.00030 -0.00103 0.00098
O12 0.00785 -0.00228 -0.00078
O13 -0.00648 0.00794 0.00249
O14 -0.00011 0.00152 0.00060
O15 0.00556 -0.00039 0.00629
O16 -0.00050 -0.00050 0.00129
O17 0.00046 0.00200 0.00228
O18 -0.00020 -0.00368 -0.00277
O19 -0.00261 -0.00066 0.00260
O20 0.00101 0.00218 0.00537
O21 -0.00169 -0.00032 -0.00418
O22 -0.00019 0.00190 -0.00081
O23 -0.00030 0.00103 0.00002
O24 0.00223 -0.00048 0.00304
O25 -0.07480 -0.15238 -0.05943
O26 -0.07283 -0.12860 -0.04916
O27 0.00335 0.00260 0.00683
O28 0.00821 0.01154 -0.00465
O29 -0.00147 -0.00090 0.00077
O30 0.00061 -0.00229 0.00025
O31 0.00123 0.00626 -0.00091
O32 -0.00032 0.00074 0.00068
O33 0.00097 -0.00043 0.00094
O34 0.00114 0.00094 -0.00129
O35 0.00127 -0.00203 -0.00072
O36 0.00135 0.00160 -0.00129
K1 0.00031 0.00237 -0.00004
K2 -0.00016 -0.00021 0.00003
K3 -0.00376 0.00229 -0.00346
K4 -0.00569 -0.00243 0.00333
Rb1 0.00070 0.00075 -0.00034
Rb2 0.00043 -0.00133 0.00005
Rb3 -0.00083 -0.00221 -0.00072
Rb4 0.00010 -0.00122 -0.00107
Ta1 0.01243 -0.01710 -0.00786
Ta2 -0.01912 0.00737 -0.02238
Ta3 0.00278 -0.00011 -0.00568
Ta4 0.00146 0.00269 -0.00538
Ta5 -0.00150 -0.00128 -0.00291
Ta6 -0.00399 -0.00179 -0.00875
Ta7 -0.02522 -0.02393 0.01739
Ta8 0.00494 -0.00228 0.00354
Ta9 0.00922 -0.04146 -0.02402
Ta10 0.00568 -0.00607 0.00560
Ta11 0.00037 0.00171 -0.00015
Ta12 -0.00324 0.00342 0.00475
Au1 0.00605 0.00316 0.00324
Au2 0.00013 0.00554 0.00507
Au3 0.16757 0.32859 0.13280
Au4 -0.00019 -0.00151 -0.00032

Au3 moved by 0.00002 0.00354 0.01458; energy -211735.160066
O1 -0.00222 0.00035 -0.00279
O2 0.00086 -0.00241 -0.00215
O3 0.00244 -0.00071 0.00146
O4 0.00290 0.00180 -0.00157
O5 -0.00026 0.00344 0.00063
O6 -0.00097 0.00179 -0.00017
O7 0.00003 -0.00066 -0.00036
O8 0.00291 -0.00207 0.00024
O9 -0.00042 0.00059 -0.00068
O10 0.00021 0.00139 0.00165
O11 -0.00016 -0.00050 0.00078
O12 -0.00399 -0.00241 0.00119
O13 0.00190 -0.00135 -0.00008
O14 -0.00015 0.00109 -0.00043
O15 -0.00307 -0.00099 -0.00375
O16 0.00149 0.00133 -0.00142
O17 0.00146 0.00104 -0.00072
O18 -0.00264 0.00063 0.00335
O19 0.00347 0.00206 0.00124
O20 0.00019 -0.00098 -0.00123
O21 0.00021 -0.00103 0.00348
O22 -0.00125 0.00045 -0.00058
O23 -0.00003 0.00120 -0.00038
O24 0.00247 0.00048 0.00008
O25 0.03000 0.07757 0.05887
O26 0.04467 0.07763 0.05744
O27 -0.00367 0.00016 -0.00584
O28 -0.00884 -0.01245 0.00386
O29 0.00052 -0.00041 0.00090
O30 0.00112 -0.00025 -0.00015
O31 -0.00222 -0.00532 0.00173
O32 -0.00289 0.00154 -0.00207
O33 0.00200 0.00048 0.00243
O34 0.00036 -0.00056 0.00065
O35 -0.00146 0.00122 0.00177
O36 0.00265 0.00066 -0.00120
K1 0.00037 0.00222 0.00028
K2 0.00023 0.00026 0.00045
K3 0.00579 -0.00102 0.00491
K4 0.00058 -0.00047 -0.00156
Rb1 0.00048 0.00085 0.00065
Rb2 0.00015 0.00011 -0.00111
Rb3 -0.00032 -0.00143 0.00001
Rb4 -0.00018 -0.00161 0.00090
Ta1 -0.00457 0.01208 0.00629
Ta2 0.01591 -0.00194 0.01651
Ta3 -0.00223 0.00087 0.00138
Ta4 -0.00101 -0.00051 0.00108
Ta5 0.00141 -0.00175 0.00425
Ta6 0.00217 -0.00019 0.00237
Ta7 0.01585 0.01519 -0.01669
Ta8 0.00116 -0.00054 0.00026
Ta9 -0.00570 0.03247 0.01467
Ta10 -0.00270 0.00008 -0.00203
Ta11 -0.00467 -0.00389 0.00493
Ta12 0.00234 -0.00198 -0.00245
Au1 -0.00261 -0.00029 -0.00250
Au2 -0.01091 -0.00260 0.00672
Au3 -0.07883 -0.18957 -0.15532
Au4 -0.00038 -0.00117 -0.00018

Au3 moved by -0.00002 -0.00354 -0.01458; energy -211735.160033
O1 -0.00189 -0.00028 0.00036
O2 -0.00068 0.00204 0.00061
O3 -0.00360 0.00100 -0.00478
O4 -0.00223 -0.00069 0.00050
O5 -0.00192 -0.00171 -0.00247
O6 -0.00173 0.00244 0.00061
O7 -0.00118 -0.00008 0.00134
O8 -0.00312 0.00175 -0.00130
O9 0.00100 0.00091 0.00277
O10 0.00006 -0.00091 -0.00285
O11 -0.00004 -0.00141 0.00116
O12 0.00586 -0.00207 -0.00103
O13 -0.00251 0.00563 -0.00039
O14 -0.00041 0.00171 0.00058
O15 0.00326 -0.00096 0.00355
O16 -0.00014 -0.00011 0.00077
O17 0.00034 0.00160 0.00216
O18 0.00247 -0.00019 -0.00149
O19 -0.00135 -0.00378 -0.00110
O20 0.00065 -0.00009 -0.00085
O21 -0.00159 0.00019 -0.00288
O22 -0.00100 0.00075 -0.00012
O23 -0.00013 0.00093 0.00031
O24 0.00221 -0.00015 0.00319
O25 -0.03780 -0.08363 -0.06127
O26 -0.04225 -0.07368 -0.05717
O27 0.00177 0.00134 0.00272
O28 0.00815 0.01290 -0.00371
O29 -0.00072 -0.00127 0.00070
O30 0.00052 -0.00127 0.00114
O31 0.00146 0.00546 -0.00099
O32 -0.00112 0.00115 0.00014
O33 0.00026 0.00004 0.00013
O34 0.00126 0.00100 -0.00131
O35 0.00044 -0.00108 -0.00045
O36 0.00181 0.00114 -0.00114
K1 0.00023 0.00243 0.00001
K2 0.00014 0.00008 -0.00029
K3 -0.00577 0.00087 -0.00463
K4 -0.00065 0.00076 0.00193
Rb1 0.00053 0.00069 -0.00026
Rb2 0.00045 -0.00101 0.00003
Rb3 -0.00054 -0.00173 -0.00060
Rb4 -0.00009 -0.00153 -0.00085
Ta1 0.00492 -0.01192 -0.00357
Ta2 -0.01419 -0.00074 -0.01088
Ta3 0.00120 -0.00030 -0.00495
Ta4 -0.00012 0.00302 -0.00741
Ta5 -0.00007 -0.00177 -0.00185
Ta6 -0.00172 -0.00106 -0.00716
Ta7 -0.01572 -0.01292 0.01466
Ta8 0.00354 -0.00052 0.00070
Ta9 0.00333 -0.03530 -0.01358
Ta10 0.00309 -0.00404 0.00417
Ta11 0.00238 -0.00049 -0.00057
Ta12 -0.00061 0.00172 0.00542
Au1 0.00337 0.00219 0.00322
Au2 0.00990 0.00199 -0.00659
Au3 0.08041 0.19205 0.15644
Au4 -0.00017 -0.00108 -0.00083

Au4 moved by 0.01500 -0.00001 0.00000; energy -211735.160441
O1 -0.00195 0.00016 -0.00138
O2 0.00032 -0.00031 -0.00086
O3 -0.00002 0.00007 -0.00015
O4 0.00009 0.00022 -0.00029
O5 0.00062 -0.00107 -0.00409
O6 -0.00186 0.00093 -0.00323
O7 -0.00047 -0.00064 0.00016
O8 0.00184 0.00315 0.00136
O9 -0.00169 0.00091 -0.00131
O10 0.00070 0.00068 -0.00117
O11 -0.00026 -0.00092 0.00078
O12 0.00576 -0.00527 -0.00078
O13 0.00077 0.00190 0.00014
O14 -0.00005 0.00132 -0.00004
O15 0.00001 -0.00093 -0.00065
O16 0.00152 0.00167 0.00069
O17 0.00063 0.00146 0.00075
O18 0.00181 -0.00315 0.00095
O19 0.00492 0.00187 0.00231
O20 0.00102 -0.00101 -0.00118
O21 0.00129 -0.00059 0.00215
O22 0.00059 0.00199 -0.00097
O23 0.00047 -0.00086 -0.00208
O24 0.00194 0.00022 0.00130
O25 -0.00194 -0.00056 -0.00062
O26 -0.00103 -0.00016 -0.00003
O27 -0.00098 0.00088 -0.00180
O28 -0.00045 -0.00032 0.00048
O29 -0.00105 -0.00586 0.00101
O30 0.00037 -0.00064 0.00007
O31 0.00039 0.00035 0.00033
O32 -0.00172 0.00180 -0.00058
O33 -0.00058 -0.00023 -0.00034
O34 -0.00204 -0.00306 0.00114
O35 0.04681 0.04634 0.02449
O36 0.05754 0.06658 0.02782
K1 0.00020 0.00214 0.00047
K2 0.00009 0.00023 -0.00010
K3 0.00387 0.00252 -0.00170
K4 0.00431 -0.00017 0.00515
Rb1 0.00071 0.00106 0.00038
Rb2 0.00052 -0.00023 -0.00058
Rb3 -0.00053 -0.00163 -0.00008
Rb4 -0.00007 -0.00154 0.00028
Ta1 -0.00142 0.00038 0.00051
Ta2 -0.00073 -0.00155 0.00421
Ta3 0.00831 -0.00033 0.00908
Ta4 0.00039 0.00112 -0.00180
Ta5 -0.00063 -0.00205 0.00176
Ta6 0.00105 -0.00138 -0.00269
Ta7 -0.00169 0.00166 -0.00287
Ta8 -0.00644 0.00409 0.00520
Ta9 0.00090 -0.00073 0.00045
Ta10 0.01038 0.00872 -0.00502
Ta11 0.00000 -0.00176 0.00369
Ta12 -0.00606 0.00945 0.00480
Au1 0.00966 -0.00262 -0.01324
Au2 0.00799 -0.01242 0.00225
Au3 0.00037 0.00167 0.00075
Au4 -0.14452 -0.11357 -0.05530

Au4 moved by -0.01500 0.00001 0.00000; energy -211735.160457
O1 -0.00216 -0.00008 -0.00109
O2 -0.00014 -0.00005 -0.00066
O3 -0.00122 0.00023 -0.00326
O4 0.00052 0.00089 -0.00072
O5 -0.00268 0.00280 0.00220
O6 -0.00085 0.00333 0.00378
O7 -0.00066 -0.00012 0.00079
O8 -0.00188 -0.00348 -0.00243
O9 0.00230 0.00059 0.00343
O10 -0.00046 -0.00032 0.00026
O11 0.00005 -0.00099 0.00116
O12 -0.00369 0.00066 0.00090
O13 -0.00118 0.00223 -0.00066
O14 -0.00050 0.00147 0.00018
O15 0.00020 -0.00101 0.00046
O16 -0.00019 -0.00049 -0.00129
O17 0.00119 0.00117 0.00066
O18 -0.00190 0.00348 0.00089
O19 -0.00251 -0.00373 -0.00226
O20 -0.00020 -0.00005 -0.00080
O21 -0.00274 -0.00026 -0.00164
O22 -0.00284 -0.00084 0.00021
O23 -0.00065 0.00299 0.00202
O24 0.00274 0.00011 0.00193
O25 -0.00307 -0.00072 -0.00083
O26 0.00063 -0.00134 -0.00094
O27 -0.00094 0.00064 -0.00139
O28 -0.00021 0.00075 -0.00030
O29 0.00080 0.00430 0.00060
O30 0.00125 -0.00089 0.00085
O31 -0.00117 -0.00009 0.00044
O32 -0.00229 0.00090 -0.00136
O33 0.00283 0.00074 0.00280
O34 0.00364 0.00342 -0.00176
O35 -0.04800 -0.04871 -0.02444
O36 -0.05228 -0.06145 -0.02863
K1 0.00040 0.00251 -0.00019
K2 0.00027 0.00011 0.00026
K3 -0.00409 -0.00277 0.00188
K4 -0.00450 0.00039 -0.00495
Rb1 0.00030 0.00048 0.00001
Rb2 0.00007 -0.00066 -0.00050
Rb3 -0.00034 -0.00154 -0.00052
Rb4 -0.00020 -0.00160 -0.00022
Ta1 0.00200 -0.00015 0.00214
Ta2 0.00239 -0.00097 0.00118
Ta3 -0.00958 0.00108 -0.01282
Ta4 -0.00147 0.00138 -0.00446
Ta5 0.00199 -0.00146 0.00065
Ta6 -0.00063 0.00008 -0.00197
Ta7 0.00158 0.00048 0.00107
Ta8 0.01142 -0.00518 -0.00431
Ta9 -0.00341 -0.00209 0.00072
Ta10 -0.01017 -0.01265 0.00734
Ta11 -0.00231 -0.00256 0.00081
Ta12 0.00759 -0.00921 -0.00153
Au1 -0.00840 0.00438 0.01321
Au2 -0.00782 0.01118 -0.00239
Au3 0.00083 0.00161 0.00098
Au4 0.14233 0.11104 0.05451

Au4 moved by 0.00710 0.01321 0.00000; energy -211735.158755
O1 -0.00196 0.00068 -0.00264
O2 0.00029 -0.00004 -0.00084
O3 0.00037 0.00009 0.00275
O4 -0.00060 -0.00072 -0.00006
O5 0.00261 0.00054 -0.00351
O6 -0.00195 -0.00021 -0.00601
O7 -0.00010 -0.00106 -0.00105
O8 0.00005 0.00392 0.00320
O9 -0.00524 0.00025 -0.00526
O10 0.00133 0.00128 -0.00210
O11 -0.00030 -0.00107 0.00040
O12 0.00730 -0.00805 -0.00275
O13 -0.00679 0.00211 0.00063
O14 -0.00010 0.00147 0.00014
O15 -0.00020 -0.00100 -0.00166
O16 0.00323 0.00475 -0.00144
O17 0.00092 0.00143 0.00005
O18 0.00474 -0.00152 0.00251
O19 0.00008 0.00308 0.00144
O20 0.00167 -0.00170 -0.00125
O21 0.00412 -0.00182 0.00435
O22 0.00291 0.00366 -0.00200
O23 0.00153 -0.00284 -0.00344
O24 0.00166 0.00060 -0.00012
O25 -0.00164 -0.00134 -0.00059
O26 -0.00197 0.00132 0.00092
O27 -0.00076 0.00147 -0.00125
O28 -0.00067 -0.00052 0.00105
O29 -0.00169 -0.00689 0.00210
O30 -0.00085 -0.00017 -0.00122
O31 0.00094 0.00015 0.00041
O32 -0.00182 0.00292 -0.00076
O33 -0.00317 -0.00172 -0.00710
O34 -0.00758 -0.01094 0.00441
O35 0.07305 0.12913 0.05131
O36 0.07487 0.15032 0.05758
K1 0.00006 0.00197 0.00125
K2 0.00004 0.00100 -0.00044
K3 0.00560 0.00257 -0.00307
K4 0.00357 -0.00222 0.00369
Rb1 0.00090 0.00141 0.00064
Rb2 0.00061 -0.00008 -0.00046
Rb3 -0.00063 -0.00158 0.00026
Rb4 -0.00016 -0.00160 0.00017
Ta1 -0.00225 0.00169 -0.00185
Ta2 -0.00244 -0.00074 0.00656
Ta3 0.01943 -0.00868 0.02284
Ta4 0.00166 0.00073 0.00106
Ta5 -0.00126 -0.00318 0.00333
Ta6 -0.00132 -0.00448 0.00013
Ta7 -0.00552 0.00522 -0.00534
Ta8 -0.01026 0.01680 0.01041
Ta9 0.00269 -0.00487 -0.00258
Ta10 0.02504 0.02292 -0.01669
Ta11 0.00299 -0.00104 0.00865
Ta12 -0.00970 0.03986 0.02581
Au1 0.00016 -0.00506 -0.00510
Au2 -0.00597 -0.00241 -0.00297
Au3 0.00050 0.00202 0.00068
Au4 -0.16799 -0.32784 -0.13523

Au4 moved by -0.00710 -0.01321 0.00000; energy -211735.158791
O1 -0.00215 -0.00060 0.00018
O2 -0.00011 -0.00033 -0.00069
O3 -0.00159 0.00030 -0.00619
O4 0.00122 0.00183 -0.00095
O5 -0.00468 0.00122 0.00163
O6 -0.00075 0.00446 0.00651
O7 -0.00102 0.00030 0.00200
O8 -0.00011 -0.00424 -0.00423
O9 0.00582 0.00125 0.00735
O10 -0.00108 -0.00092 0.00119
O11 0.00009 -0.00083 0.00154
O12 -0.00523 0.00347 0.00288
O13 0.00637 0.00205 -0.00115
O14 -0.00046 0.00133 0.00001
O15 0.00042 -0.00095 0.00146
O16 -0.00190 -0.00357 0.00082
O17 0.00089 0.00120 0.00137
O18 -0.00486 0.00182 -0.00068
O19 0.00216 -0.00489 -0.00144
O20 -0.00085 0.00064 -0.00073
O21 -0.00555 0.00099 -0.00383
O22 -0.00516 -0.00248 0.00130
O23 -0.00169 0.00496 0.00338
O24 0.00301 -0.00027 0.00336
O25 -0.00337 0.00005 -0.00087
O26 0.00161 -0.00281 -0.00189
O27 -0.00114 0.00005 -0.00194
O28 0.00001 0.00096 -0.00087
O29 0.00146 0.00531 -0.00047
O30 0.00247 -0.00135 0.00215
O31 -0.00171 0.00009 0.00034
O32 -0.00220 -0.00021 -0.00117
O33 0.00539 0.00227 0.00955
O34 0.00912 0.01126 -0.00498
O35 -0.07923 -0.14062 -0.05690
O36 -0.06412 -0.13722 -0.05361
K1 0.00053 0.00268 -0.00097
K2 0.00033 -0.00065 0.00060
K3 -0.00591 -0.00283 0.00329
K4 -0.00375 0.00248 -0.00343
Rb1 0.00011 0.00013 -0.00024
Rb2 -0.00002 -0.00081 -0.00062
Rb3 -0.00024 -0.00159 -0.00086
Rb4 -0.00011 -0.00154 -0.00012
Ta1 0.00281 -0.00145 0.00449
Ta2 0.00410 -0.00179 -0.00115
Ta3 -0.02044 0.00934 -0.02637
Ta4 -0.00272 0.00177 -0.00731
Ta5 0.00260 -0.00034 -0.00091
Ta6 0.00176 0.00322 -0.00483
Ta7 0.00541 -0.00306 0.00354
Ta8 0.01505 -0.01771 -0.00941
Ta9 -0.00524 0.00203 0.00375
Ta10 -0.02453 -0.02664 0.01888
Ta11 -0.00531 -0.00329 -0.00416
Ta12 0.01121 -0.04023 -0.02296
Au1 0.00058 0.00690 0.00573
Au2 0.00578 0.00183 0.00272
Au3 0.00069 0.00124 0.00105
Au4 0.16620 0.32580 0.13486

Au4 moved by 0.00002 0.00354 0.01458; energy -211735.160006
O1 -0.00192 0.00039 -0.00287
O2 0.00013 0.00005 -0.00115
O3 0.00034 -0.00040 0.00147
O4 0.00026 0.00052 -0.00079
O5 0.00132 0.00365 0.00025
O6 -0.00168 0.00164 0.00009
O7 0.00004 -0.00065 -0.00104
O8 -0.00275 0.00022 0.00185
O9 -0.00297 0.00079 -0.00263
O10 0.00098 0.00093 -0.00161
O11 0.00003 -0.00129 0.00040
O12 0.00349 -0.00605 0.00015
O13 -0.00494 0.00187 0.00091
O14 -0.00036 0.00188 -0.00008
O15 -0.00063 -0.00115 -0.00189
O16 0.00074 0.00165 0.00219
O17 0.00155 0.00104 -0.00021
O18 0.00292 -0.00168 0.00175
O19 0.00189 0.00170 0.00160
O20 0.00076 -0.00082 -0.00142
O21 0.00235 -0.00131 0.00352
O22 0.00152 0.00198 -0.00127
O23 0.00081 -0.00119 -0.00158
O24 0.00222 0.00051 -0.00006
O25 -0.00209 -0.00085 -0.00076
O26 -0.00117 0.00043 0.00070
O27 0.00007 0.00098 -0.00033
O28 -0.00083 -0.00060 0.00111
O29 -0.00205 -0.00619 0.00225
O30 -0.00007 -0.00060 -0.00072
O31 0.00023 0.00063 0.00049
O32 -0.00172 0.00200 -0.00174
O33 -0.00155 -0.00035 -0.00308
O34 -0.00751 -0.01227 0.00355
O35 0.04241 0.07439 0.05941
O36 0.03831 0.08426 0.05993
K1 0.00025 0.00229 0.00105
K2 0.00003 0.00071 -0.00045
K3 0.00055 -0.00071 -0.00176
K4 0.00562 -0.00075 0.00493
Rb1 0.00062 0.00093 0.00053
Rb2 0.00033 -0.00038 -0.00013
Rb3 -0.00046 -0.00150 0.00021
Rb4 -0.00007 -0.00168 0.00014
Ta1 -0.00097 -0.00013 0.00123
Ta2 -0.00088 -0.00074 0.00597
Ta3 0.01484 -0.00042 0.01181
Ta4 0.00020 0.00126 0.00009
Ta5 0.00030 -0.00365 0.00562
Ta6 -0.00376 -0.00252 0.00089
Ta7 -0.00292 0.00301 -0.00420
Ta8 -0.00241 0.01233 0.00557
Ta9 0.00012 -0.00318 -0.00350
Ta10 0.01557 0.01178 -0.01439
Ta11 0.00071 -0.00178 0.00718
Ta12 -0.00387 0.03429 0.01504
Au1 -0.01064 -0.00101 0.00760
Au2 -0.00312 -0.00156 -0.00299
Au3 0.00051 0.00158 0.00119
Au4 -0.08069 -0.19428 -0.16004

Au4 moved by -0.00002 -0.00354 -0.01458; energy -211735.160025
O1 -0.00219 -0.00032 0.00039
O2 0.00006 -0.00040 -0.00038
O3 -0.00157 0.00069 -0.00489
O4 0.00036 0.00060 -0.00021
O5 -0.00338 -0.00204 -0.00226
O6 -0.00104 0.00259 0.00045
O7 -0.00116 -0.00010 0.00198
O8 0.00258 -0.00061 -0.00294
O9 0.00358 0.00070 0.00473
O10 -0.00073 -0.00056 0.00069
O11 -0.00024 -0.00061 0.00153
O12 -0.00140 0.00145 -0.00004
O13 0.00456 0.00229 -0.00142
O14 -0.00020 0.00093 0.00022
O15 0.00083 -0.00081 0.00169
O16 0.00059 -0.00055 -0.00254
O17 0.00027 0.00158 0.00162
O18 -0.00304 0.00205 0.00009
O19 0.00036 -0.00353 -0.00162
O20 0.00006 -0.00025 -0.00056
O21 -0.00380 0.00047 -0.00301
O22 -0.00382 -0.00076 0.00065
O23 -0.00098 0.00334 0.00153
O24 0.00246 -0.00019 0.00329
O25 -0.00291 -0.00043 -0.00069
O26 0.00079 -0.00193 -0.00165
O27 -0.00196 0.00053 -0.00286
O28 0.00015 0.00103 -0.00093
O29 0.00183 0.00464 -0.00063
O30 0.00170 -0.00093 0.00163
O31 -0.00102 -0.00036 0.00028
O32 -0.00229 0.00069 -0.00027
O33 0.00381 0.00088 0.00555
O34 0.00913 0.01269 -0.00419
O35 -0.04628 -0.07983 -0.05943
O36 -0.03098 -0.07762 -0.06123
K1 0.00035 0.00236 -0.00077
K2 0.00033 -0.00037 0.00061
K3 -0.00073 0.00052 0.00190
K4 -0.00588 0.00099 -0.00471
Rb1 0.00038 0.00060 -0.00014
Rb2 0.00027 -0.00051 -0.00095
Rb3 -0.00041 -0.00167 -0.00081
Rb4 -0.00020 -0.00146 -0.00009
Ta1 0.00152 0.00035 0.00140
Ta2 0.00254 -0.00178 -0.00056
Ta3 -0.01593 0.00116 -0.01561
Ta4 -0.00128 0.00125 -0.00633
Ta5 0.00111 0.00012 -0.00314
Ta6 0.00416 0.00131 -0.00554
Ta7 0.00284 -0.00087 0.00240
Ta8 0.00732 -0.01332 -0.00470
Ta9 -0.00270 0.00036 0.00468
Ta10 -0.01539 -0.01587 0.01677
Ta11 -0.00304 -0.00254 -0.00269
Ta12 0.00538 -0.03456 -0.01197
Au1 0.01208 0.00297 -0.00731
Au2 0.00274 0.00103 0.00272
Au3 0.00068 0.00169 0.00054
Au4 0.07972 0.19289 0.15968
```

The force constants are Φ(iα, jβ) = −ΔF(jβ)/Δu(iα), with the forces at rest taken off. In the first cell the force on O1 changes by -0.20739 eV/Å along its shift, so its spring that way is 0.20739/0.015 = 13.826 eV/Å² from this one sense. The two senses are averaged, and symmetry supplies the other atoms.

An exact Φ is symmetric, and each row sums to zero over the atoms, since moving the whole crystal costs nothing. The raw one is asymmetric by 0.00085 eV/Å² in root mean square and 0.018 at most, and its sums miss zero by up to 0.00044. Both faults were taken out. That repair, weighted by the masses and applied to a mode's eigenvector, measures the mode's noise, which is taken as no less than the root-mean-square asymmetry divided by the mode's mean mass, weighted by the squared displacements. For the lowest mode its size is 6.06e-05 eV/Å²/amu, which is worth 521.47 × √6.06e-05 = 4.1 cm⁻¹. A mode whose frequency is under its own noise can't be told from zero.

Each site's own block of Φ gives the springs that hold it when all other atoms stand still, and the frequencies at which it would rattle alone:

| Site | Atoms | Principal springs (eV/Å²) | Lone frequencies (cm⁻¹) |
| --- | --- | --- | --- |
| O1 | 1 | 8.17 14.47 16.73 | 373 496 533 |
| O2 | 1 | 3.12 3.43 37.73 | 230 241 801 |
| O3 | 1 | 4.03 4.67 37.41 | 262 282 797 |
| O4 | 1 | 4.24 4.76 35.73 | 269 285 779 |
| O5 | 1 | 5.69 14.37 19.38 | 311 494 574 |
| O6 | 1 | 4.83 16.03 26.26 | 286 522 668 |
| O7 | 1 | 6.16 17.18 24.24 | 324 540 642 |
| O8 | 1 | 6.65 14.56 19.39 | 336 498 574 |
| O9 | 1 | 4.93 6.19 37.45 | 290 324 798 |
| O10 | 1 | 4.15 4.96 36.93 | 266 290 792 |
| O11 | 1 | 2.63 3.85 40.11 | 211 256 826 |
| O12 | 1 | 13.15 13.79 14.46 | 473 484 496 |
| O13 | 1 | 12.72 13.42 13.98 | 465 478 488 |
| O14 | 1 | 2.87 3.59 39.02 | 221 247 814 |
| O15 | 1 | 5.12 5.73 35.95 | 295 312 782 |
| O16 | 1 | 4.37 4.96 36.95 | 273 290 793 |
| O17 | 1 | 6.18 17.08 23.28 | 324 539 629 |
| O18 | 1 | 6.10 14.28 19.56 | 322 493 577 |
| O19 | 1 | 6.02 14.68 19.75 | 320 500 579 |
| O20 | 1 | 5.05 16.20 25.98 | 293 525 665 |
| O21 | 1 | 3.96 4.60 38.09 | 259 280 805 |
| O22 | 1 | 4.37 4.70 37.38 | 272 283 797 |
| O23 | 1 | 2.86 3.36 40.05 | 220 239 825 |
| O24 | 1 | 8.62 15.22 17.34 | 383 509 543 |
| O25 | 1 | 9.01 12.46 23.17 | 391 460 628 |
| O26 | 1 | 4.91 8.16 35.63 | 289 372 778 |
| O27 | 1 | 4.39 5.40 31.09 | 273 303 727 |
| O28 | 1 | 4.23 4.79 31.01 | 268 285 726 |
| O29 | 1 | 4.43 16.55 24.10 | 275 530 640 |
| O30 | 1 | 4.69 16.50 20.32 | 282 530 588 |
| O31 | 1 | 4.44 16.26 24.41 | 275 526 644 |
| O32 | 1 | 4.72 16.61 20.88 | 283 531 596 |
| O33 | 1 | 4.31 5.22 30.96 | 271 298 725 |
| O34 | 1 | 4.31 4.79 31.27 | 271 285 729 |
| O35 | 1 | 5.04 8.25 36.01 | 293 375 782 |
| O36 | 1 | 9.68 12.84 23.22 | 406 467 628 |
| K1 | 1 | 1.58 2.05 4.13 | 105 119 169 |
| K2 | 1 | 1.08 2.53 3.39 | 87 133 153 |
| K3 | 1 | 2.33 3.56 3.80 | 127 157 163 |
| K4 | 1 | 2.25 3.65 3.79 | 125 159 162 |
| Rb1 | 1 | 0.96 1.65 5.53 | 55 73 133 |
| Rb2 | 1 | 1.36 3.54 4.76 | 66 106 123 |
| Rb3 | 1 | 0.91 1.82 5.66 | 54 76 134 |
| Rb4 | 1 | 2.25 2.96 6.14 | 85 97 140 |
| Ta1 | 1 | 29.50 31.50 49.18 | 211 218 272 |
| Ta2 | 1 | 31.21 33.67 38.43 | 217 225 240 |
| Ta3 | 1 | 31.71 33.68 38.58 | 218 225 241 |
| Ta4 | 1 | 29.09 31.37 51.56 | 209 217 278 |
| Ta5 | 1 | 28.97 32.52 50.80 | 209 221 276 |
| Ta6 | 1 | 26.61 31.35 34.78 | 200 217 229 |
| Ta7 | 1 | 28.35 31.25 37.70 | 206 217 238 |
| Ta8 | 1 | 29.05 31.80 50.81 | 209 219 276 |
| Ta9 | 1 | 24.98 29.77 38.90 | 194 212 242 |
| Ta10 | 1 | 29.11 31.34 37.10 | 209 217 236 |
| Ta11 | 1 | 27.28 31.29 33.55 | 202 217 225 |
| Ta12 | 1 | 24.72 29.09 39.56 | 193 209 244 |
| Au1 | 1 | 5.32 5.91 20.76 | 86 90 169 |
| Au2 | 1 | 5.27 5.87 21.38 | 85 90 172 |
| Au3 | 1 | 4.68 5.84 28.42 | 80 90 198 |
| Au4 | 1 | 4.69 5.93 28.61 | 80 90 199 |

#### The modes

Dividing Φ by the square roots of the two masses gives the dynamical matrix, whose eigenvalues are the squared frequencies. Three are the crystal's rigid translations, which leaves 177 optical modes. The matrix was first split by the point group's representations, so that each mode has a label however close two frequencies lie. By symmetry the optical modes are 177A, allowed in both Raman and infrared spectra.

For the highest mode the eigenvalue is 3.3298 eV/Å²/amu, and 521.47 × √3.3298 = 951.6 cm⁻¹. These are transverse frequencies, without the field of a long polar wave. The number of atoms that take part is the inverse of the sum of the squares of their shares of the kinetic energy.

| Mode | cm⁻¹ | THz | Symmetry | Allowed in | Atoms taking part | Kinetic energy and motion |
| --- | --- | --- | --- | --- | --- | --- |
| 1 | 34.1 | 1.02 | A | Raman and infrared | 2.8 | Rb 63%, Ta 18% |
| 2 | 38.5 | 1.15 | A | Raman and infrared | 3.4 | Rb 65%, Ta 17% |
| 3 | 42.6 | 1.28 | A | Raman and infrared | 9.6 | Rb 42%, Ta 27%, Au 19% |
| 4 | 44.2 | 1.33 | A | Raman and infrared | 14.9 | Au 37%, Ta 36% |
| 5 | 48.1 | 1.44 | A | Raman and infrared | 10.6 | Rb 44%, Ta 35% |
| 6 | 50.8 | 1.52 | A | Raman and infrared | 9.7 | Ta 45%, Rb 32% |
| 7 | 52.7 | 1.58 | A | Raman and infrared | 17.5 | Ta 60% |
| 8 | 59.7 | 1.79 | A | Raman and infrared | 6.9 | Rb 49%, Ta 35% |
| 9 | 62.5 | 1.87 | A | Raman and infrared | 14.3 | Au 34%, Rb 29%, Ta 28% |
| 10 | 64.3 | 1.93 | A | Raman and infrared | 5.7 | Rb 63% |
| 11 | 68.3 | 2.05 | A | Raman and infrared | 15.5 | Ta 40%, Au 29%, Rb 21% |
| 12 | 68.4 | 2.05 | A | Raman and infrared | 16.8 | Ta 38%, Au 24%, Rb 20% |
| 13 | 70.6 | 2.12 | A | Raman and infrared | 13.5 | Au 36%, Ta 30%, Rb 22% |
| 14 | 72.6 | 2.18 | A | Raman and infrared | 7.2 | Au 62%, Ta 20% |
| 15 | 74.6 | 2.24 | A | Raman and infrared | 12.6 | Au 49%, Ta 38% |
| 16 | 75.0 | 2.25 | A | Raman and infrared | 15.2 | Au 40%, Ta 38% |
| 17 | 77.1 | 2.31 | A | Raman and infrared | 8.4 | Ta 31%, K 29%, Au 28% |
| 18 | 80.5 | 2.41 | A | Raman and infrared | 14.7 | Ta 32%, Rb 30%, Au 22% |
| 19 | 81.4 | 2.44 | A | Raman and infrared | 5.3 | Au 74% |
| 20 | 83.4 | 2.50 | A | Raman and infrared | 14.1 | Ta 38%, Rb 24%, K 16% |
| 21 | 83.7 | 2.51 | A | Raman and infrared | 15.3 | Ta 37%, Rb 26%, Au 24% |
| 22 | 85.3 | 2.56 | A | Raman and infrared | 9.2 | Rb 56%, Ta 16% |
| 23 | 87.3 | 2.62 | A | Raman and infrared | 14.0 | Rb 30%, Ta 28%, K 16% |
| 24 | 90.4 | 2.71 | A | Raman and infrared | 15.4 | Ta 37%, Au 21%, Rb 18% |
| 25 | 95.0 | 2.85 | A | Raman and infrared | 11.3 | K 37%, Au 22%, Rb 18% |
| 26 | 96.4 | 2.89 | A | Raman and infrared | 10.7 | K 29%, Au 25%, Ta 20% |
| 27 | 98.6 | 2.96 | A | Raman and infrared | 16.7 | Rb 34%, Ta 33% |
| 28 | 99.0 | 2.97 | A | Raman and infrared | 10.0 | Au 34%, Ta 21%, Rb 20% |
| 29 | 99.8 | 2.99 | A | Raman and infrared | 13.1 | Au 44%, Rb 21%, Ta 19% |
| 30 | 102.6 | 3.08 | A | Raman and infrared | 16.4 | Ta 42%, K 25%, Au 18% |
| 31 | 103.0 | 3.09 | A | Raman and infrared | 15.7 | Ta 34%, K 26%, Au 16% |
| 32 | 106.0 | 3.18 | A | Raman and infrared | 14.4 | Au 44%, Ta 28% |
| 33 | 106.8 | 3.20 | A | Raman and infrared | 14.3 | Au 36%, Ta 30%, K 18% |
| 34 | 109.2 | 3.27 | A | Raman and infrared | 12.1 | K 36%, Ta 25%, Rb 21% |
| 35 | 112.1 | 3.36 | A | Raman and infrared | 21.4 | Ta 30%, K 27%, Rb 19% |
| 36 | 114.1 | 3.42 | A | Raman and infrared | 5.7 | K 44%, Ta 20%, Rb 17% |
| 37 | 115.8 | 3.47 | A | Raman and infrared | 22.2 | Ta 44%, O 18% |
| 38 | 120.1 | 3.60 | A | Raman and infrared | 15.7 | Au 38%, Ta 33% |
| 39 | 120.4 | 3.61 | A | Raman and infrared | 24.2 | Ta 47%, O 20% |
| 40 | 121.8 | 3.65 | A | Raman and infrared | 19.7 | Ta 26%, K 22%, Au 19% |
| 41 | 125.5 | 3.76 | A | Raman and infrared | 11.0 | Rb 41%, Ta 27%, O 16% |
| 42 | 127.6 | 3.82 | A | Raman and infrared | 20.5 | K 27%, Ta 27%, O 24% |
| 43 | 128.3 | 3.85 | A | Raman and infrared | 11.3 | K 38%, Ta 22%, O 21% |
| 44 | 130.5 | 3.91 | A | Raman and infrared | 20.0 | Ta 47%, O 37% |
| 45 | 133.9 | 4.01 | A | Raman and infrared | 23.2 | O 34%, Ta 24%, K 20% |
| 46 | 137.9 | 4.13 | A | Raman and infrared | 15.2 | K 34%, Ta 25%, O 19% |
| 47 | 140.6 | 4.22 | A | Raman and infrared | 21.5 | O 44%, K 23%, Ta 21% |
| 48 | 142.3 | 4.27 | A | Raman and infrared | 16.4 | K 37%, O 31%, Ta 17% |
| 49 | 145.7 | 4.37 | A | Raman and infrared | 12.6 | K 44%, Ta 26%, O 19% |
| 50 | 146.5 | 4.39 | A | Raman and infrared | 27.2 | O 41%, Ta 32%, K 19% |
| 51 | 149.0 | 4.47 | A | Raman and infrared | 20.7 | O 35%, Ta 29%, K 19% |
| 52 | 152.2 | 4.56 | A | Raman and infrared | 16.0 | K 31%, Ta 31%, O 22% |
| 53 | 156.7 | 4.70 | A | Raman and infrared | 18.1 | O 38%, Ta 31%, K 28% |
| 54 | 160.0 | 4.80 | A | Raman and infrared | 17.1 | K 31%, O 26%, Ta 24% |
| 55 | 162.1 | 4.86 | A | Raman and infrared | 21.6 | Ta 36%, O 30%, K 21% |
| 56 | 164.7 | 4.94 | A | Raman and infrared | 15.4 | Ta 31%, K 31%, O 29% |
| 57 | 166.0 | 4.98 | A | Raman and infrared | 21.6 | Ta 57%, O 19% |
| 58 | 168.8 | 5.06 | A | Raman and infrared | 17.8 | Ta 45%, K 22%, O 21% |
| 59 | 170.3 | 5.11 | A | Raman and infrared | 21.7 | Ta 46%, O 32% |
| 60 | 171.2 | 5.13 | A | Raman and infrared | 17.5 | Ta 46%, O 30%, K 20% |
| 61 | 173.5 | 5.20 | A | Raman and infrared | 19.6 | Ta 40%, O 27%, K 26% |
| 62 | 175.9 | 5.27 | A | Raman and infrared | 22.3 | Ta 44%, O 37% |
| 63 | 179.3 | 5.37 | A | Raman and infrared | 21.7 | Ta 46%, O 32%, K 16% |
| 64 | 182.5 | 5.47 | A | Raman and infrared | 20.3 | O 53%, Ta 28% |
| 65 | 185.1 | 5.55 | A | Raman and infrared | 24.4 | Ta 52%, O 28% |
| 66 | 186.4 | 5.59 | A | Raman and infrared | 11.4 | O 37%, Ta 31%, K 27% |
| 67 | 189.9 | 5.69 | A | Raman and infrared | 23.1 | O 48%, Ta 38% |
| 68 | 197.0 | 5.90 | A | Raman and infrared | 19.7 | Ta 55%, O 36% |
| 69 | 199.9 | 5.99 | A | Raman and infrared | 25.3 | O 46%, Ta 43% |
| 70 | 200.9 | 6.02 | A | Raman and infrared | 24.6 | O 49%, Ta 44% |
| 71 | 201.2 | 6.03 | A | Raman and infrared | 19.2 | O 53%, Ta 40% |
| 72 | 209.7 | 6.29 | A | Raman and infrared | 28.9 | O 60%, Ta 35% |
| 73 | 214.3 | 6.43 | A | Raman and infrared | 24.2 | O 60%, Ta 36% |
| 74 | 217.9 | 6.53 | A | Raman and infrared | 20.3 | O 75%, Ta 20% |
| 75 | 220.1 | 6.60 | A | Raman and infrared | 20.0 | O 66%, Ta 32% |
| 76 | 223.1 | 6.69 | A | Raman and infrared | 25.3 | O 61%, Ta 34% |
| 77 | 224.1 | 6.72 | A | Raman and infrared | 22.6 | O 61%, Ta 35% |
| 78 | 226.0 | 6.78 | A | Raman and infrared | 27.3 | O 67%, Ta 31% |
| 79 | 228.4 | 6.85 | A | Raman and infrared | 20.8 | Ta 57%, O 41% |
| 80 | 230.8 | 6.92 | A | Raman and infrared | 21.8 | Ta 50%, O 49% |
| 81 | 233.0 | 6.98 | A | Raman and infrared | 24.7 | O 59%, Ta 38% |
| 82 | 235.2 | 7.05 | A | Raman and infrared | 22.5 | O 74%, Ta 22% |
| 83 | 236.4 | 7.09 | A | Raman and infrared | 28.4 | O 72%, Ta 24% |
| 84 | 244.9 | 7.34 | A | Raman and infrared | 17.8 | O 50%, Ta 48% |
| 85 | 245.9 | 7.37 | A | Raman and infrared | 21.4 | O 67%, Ta 29% |
| 86 | 250.3 | 7.50 | A | Raman and infrared | 20.9 | O 68%, Ta 28% |
| 87 | 252.1 | 7.56 | A | Raman and infrared | 26.6 | O 66%, Ta 31% |
| 88 | 254.6 | 7.63 | A | Raman and infrared | 16.5 | O 71%, Ta 28% |
| 89 | 260.4 | 7.81 | A | Raman and infrared | 25.9 | O 66%, Ta 31% |
| 90 | 265.1 | 7.95 | A | Raman and infrared | 16.6 | O 71%, Ta 27% |
| 91 | 266.3 | 7.98 | A | Raman and infrared | 22.1 | O 85% |
| 92 | 268.1 | 8.04 | A | Raman and infrared | 25.9 | O 77%, Ta 20% |
| 93 | 268.9 | 8.06 | A | Raman and infrared | 21.5 | O 74%, Ta 24% |
| 94 | 274.6 | 8.23 | A | Raman and infrared | 16.1 | O 91% |
| 95 | 281.6 | 8.44 | A | Raman and infrared | 20.6 | O 88% |
| 96 | 286.8 | 8.60 | A | Raman and infrared | 23.5 | O 90% |
| 97 | 287.0 | 8.61 | A | Raman and infrared | 17.6 | O 91% |
| 98 | 293.0 | 8.78 | A | Raman and infrared | 18.1 | O 84% |
| 99 | 297.8 | 8.93 | A | Raman and infrared | 15.5 | O 91% |
| 100 | 298.6 | 8.95 | A | Raman and infrared | 19.7 | O 91% |
| 101 | 301.3 | 9.03 | A | Raman and infrared | 23.8 | O 93% |
| 102 | 306.5 | 9.19 | A | Raman and infrared | 25.0 | O 91% |
| 103 | 311.3 | 9.33 | A | Raman and infrared | 29.2 | O 79%, Ta 20% |
| 104 | 315.8 | 9.47 | A | Raman and infrared | 18.8 | O 90% |
| 105 | 322.4 | 9.67 | A | Raman and infrared | 21.3 | O 89% |
| 106 | 323.0 | 9.68 | A | Raman and infrared | 21.0 | O 90% |
| 107 | 325.5 | 9.76 | A | Raman and infrared | 14.0 | O 91% |
| 108 | 341.1 | 10.23 | A | Raman and infrared | 22.0 | O 92% |
| 109 | 344.8 | 10.34 | A | Raman and infrared | 16.0 | O 79%, Ta 19% |
| 110 | 350.6 | 10.51 | A | Raman and infrared | 16.6 | O 86% |
| 111 | 352.0 | 10.55 | A | Raman and infrared | 16.9 | O 96% |
| 112 | 355.2 | 10.65 | A | Raman and infrared | 21.0 | O 94% |
| 113 | 362.0 | 10.85 | A | Raman and infrared | 22.2 | O 94% |
| 114 | 367.3 | 11.01 | A | Raman and infrared | 12.4 | O 95% |
| 115 | 371.1 | 11.13 | A | Raman and infrared | 17.2 | O 94% |
| 116 | 379.5 | 11.38 | A | Raman and infrared | 17.4 | O 92% |
| 117 | 387.0 | 11.60 | A | Raman and infrared | 5.4 | O 91% |
| 118 | 396.6 | 11.89 | A | Raman and infrared | 14.0 | O 91% |
| 119 | 400.2 | 12.00 | A | Raman and infrared | 17.7 | O 95% |
| 120 | 405.2 | 12.15 | A | Raman and infrared | 6.1 | O 88% |
| 121 | 417.7 | 12.52 | A | Raman and infrared | 8.9 | O 91% |
| 122 | 419.4 | 12.57 | A | Raman and infrared | 15.7 | O 96%; stretches Ta–O |
| 123 | 429.8 | 12.89 | A | Raman and infrared | 6.6 | O 96%; stretches Ta–O |
| 124 | 434.3 | 13.02 | A | Raman and infrared | 7.8 | O 98%; stretches Ta–O |
| 125 | 440.0 | 13.19 | A | Raman and infrared | 11.0 | O 94%; stretches Ta–O |
| 126 | 441.8 | 13.25 | A | Raman and infrared | 8.5 | O 96%; stretches Ta–O |
| 127 | 452.0 | 13.55 | A | Raman and infrared | 5.9 | O 97%; stretches Ta–O |
| 128 | 457.9 | 13.73 | A | Raman and infrared | 8.1 | O 98%; stretches Ta–O |
| 129 | 460.3 | 13.80 | A | Raman and infrared | 8.8 | O 95%; stretches Ta–O |
| 130 | 465.6 | 13.96 | A | Raman and infrared | 8.7 | O 95%; stretches Ta–O |
| 131 | 476.0 | 14.27 | A | Raman and infrared | 7.5 | O 94%; stretches Ta–O |
| 132 | 477.3 | 14.31 | A | Raman and infrared | 8.9 | O 96%; stretches Ta–O |
| 133 | 481.8 | 14.44 | A | Raman and infrared | 11.8 | O 96%; stretches Ta–O |
| 134 | 485.9 | 14.57 | A | Raman and infrared | 11.2 | O 95%; stretches Ta–O |
| 135 | 490.2 | 14.70 | A | Raman and infrared | 7.1 | O 96%; stretches Ta–O |
| 136 | 493.8 | 14.80 | A | Raman and infrared | 12.8 | O 96%; stretches Ta–O |
| 137 | 496.0 | 14.87 | A | Raman and infrared | 10.4 | O 95%; stretches Ta–O |
| 138 | 527.6 | 15.82 | A | Raman and infrared | 6.0 | O 95%; stretches Ta–O |
| 139 | 530.5 | 15.91 | A | Raman and infrared | 8.9 | O 96%; stretches Ta–O |
| 140 | 535.8 | 16.06 | A | Raman and infrared | 6.6 | O 97%; stretches Ta–O |
| 141 | 539.6 | 16.18 | A | Raman and infrared | 6.6 | O 97%; stretches Ta–O |
| 142 | 548.3 | 16.44 | A | Raman and infrared | 15.4 | O 93%; stretches Ta–O |
| 143 | 555.9 | 16.66 | A | Raman and infrared | 8.1 | O 97%; stretches Ta–O |
| 144 | 569.9 | 17.09 | A | Raman and infrared | 6.5 | O 97%; stretches Ta–O |
| 145 | 579.5 | 17.37 | A | Raman and infrared | 13.7 | O 96%; stretches Ta–O |
| 146 | 580.3 | 17.40 | A | Raman and infrared | 9.4 | O 96%; stretches Ta–O |
| 147 | 583.5 | 17.49 | A | Raman and infrared | 9.3 | O 95%; stretches Ta–O |
| 148 | 586.8 | 17.59 | A | Raman and infrared | 9.4 | O 97%; stretches Ta–O |
| 149 | 594.5 | 17.82 | A | Raman and infrared | 8.7 | O 97%; stretches Ta–O |
| 150 | 599.0 | 17.96 | A | Raman and infrared | 9.4 | O 97%; stretches Ta–O |
| 151 | 602.1 | 18.05 | A | Raman and infrared | 5.7 | O 96%; stretches Ta–O |
| 152 | 603.9 | 18.11 | A | Raman and infrared | 5.5 | O 98%; stretches Ta–O |
| 153 | 612.1 | 18.35 | A | Raman and infrared | 17.9 | O 97%; stretches Ta–O |
| 154 | 620.5 | 18.60 | A | Raman and infrared | 15.6 | O 98%; stretches Ta–O |
| 155 | 632.7 | 18.97 | A | Raman and infrared | 8.6 | O 97%; stretches Ta–O |
| 156 | 641.9 | 19.24 | A | Raman and infrared | 8.0 | O 98%; stretches Ta–O |
| 157 | 647.5 | 19.41 | A | Raman and infrared | 8.1 | O 98%; stretches Ta–O |
| 158 | 660.6 | 19.80 | A | Raman and infrared | 5.8 | O 98%; stretches Ta–O |
| 159 | 665.8 | 19.96 | A | Raman and infrared | 9.2 | O 97%; stretches Ta–O |
| 160 | 682.4 | 20.46 | A | Raman and infrared | 17.2 | O 97%; stretches Ta–O |
| 161 | 693.2 | 20.78 | A | Raman and infrared | 4.9 | O 96%; stretches Ta–O |
| 162 | 715.8 | 21.46 | A | Raman and infrared | 13.7 | O 96%; stretches Ta–O |
| 163 | 758.3 | 22.73 | A | Raman and infrared | 10.9 | O 95%; stretches Ta–O |
| 164 | 767.2 | 23.00 | A | Raman and infrared | 14.2 | O 95%; stretches Ta–O |
| 165 | 799.6 | 23.97 | A | Raman and infrared | 6.2 | O 92%; stretches Ta–O |
| 166 | 813.1 | 24.38 | A | Raman and infrared | 4.3 | O 94%; stretches Ta–O |
| 167 | 828.6 | 24.84 | A | Raman and infrared | 6.0 | O 95%; stretches Ta–O |
| 168 | 851.7 | 25.53 | A | Raman and infrared | 16.0 | O 97%; stretches Ta–O |
| 169 | 853.9 | 25.60 | A | Raman and infrared | 10.4 | O 95%; stretches Ta–O |
| 170 | 859.6 | 25.77 | A | Raman and infrared | 13.1 | O 99%; stretches Ta–O |
| 171 | 862.3 | 25.85 | A | Raman and infrared | 14.0 | O 97%; stretches Ta–O |
| 172 | 873.0 | 26.17 | A | Raman and infrared | 11.5 | O 98%; stretches Ta–O |
| 173 | 885.2 | 26.54 | A | Raman and infrared | 16.8 | O 98%; stretches Ta–O |
| 174 | 907.5 | 27.21 | A | Raman and infrared | 7.5 | O 97%; stretches Ta–O |
| 175 | 929.0 | 27.85 | A | Raman and infrared | 10.7 | O 99%; stretches Ta–O |
| 176 | 944.1 | 28.30 | A | Raman and infrared | 12.7 | O 98%; stretches Ta–O |
| 177 | 951.6 | 28.53 | A | Raman and infrared | 9.5 | O 97%; stretches Ta–O |

The eigenvectors of the lowest and highest modes follow, weighted by mass and of unit length, with one partner of any degenerate set:

| Atom | 34 cm⁻¹ (A) | 38 cm⁻¹ (A) | 43 cm⁻¹ (A) | 944 cm⁻¹ (A) | 952 cm⁻¹ (A) |
| --- | --- | --- | --- | --- | --- |
| O1 | 0.020 -0.059 -0.032 | -0.003 -0.030 0.003 | 0.006 0.029 0.015 | -0.004 0.025 -0.039 | -0.016 -0.012 -0.031 |
| O2 | -0.022 -0.027 0.038 | -0.086 -0.101 0.081 | -0.016 0.009 -0.051 | -0.064 0.188 0.142 | -0.003 0.004 -0.001 |
| O3 | -0.010 0.020 0.031 | 0.012 0.008 0.007 | 0.011 -0.054 -0.039 | -0.201 0.011 -0.264 | -0.075 0.001 -0.102 |
| O4 | 0.040 -0.039 0.002 | -0.002 -0.090 -0.063 | 0.023 -0.007 -0.007 | -0.207 -0.234 0.142 | 0.050 0.057 -0.036 |
| O5 | 0.006 0.015 -0.003 | 0.006 0.004 -0.018 | 0.009 -0.016 0.013 | -0.002 -0.046 -0.016 | -0.013 0.003 0.010 |
| O6 | -0.005 -0.023 0.020 | 0.044 0.032 0.004 | 0.019 0.068 -0.034 | 0.102 -0.098 0.021 | 0.058 -0.017 0.056 |
| O7 | 0.029 -0.043 -0.010 | 0.026 -0.030 -0.006 | 0.015 0.028 -0.002 | -0.014 -0.029 0.018 | 0.037 0.017 -0.040 |
| O8 | -0.007 0.023 0.012 | 0.006 0.012 -0.007 | 0.021 -0.039 -0.007 | 0.007 -0.034 -0.018 | -0.005 -0.017 -0.023 |
| O9 | 0.020 0.000 0.003 | 0.010 -0.026 -0.014 | 0.008 0.042 0.002 | -0.126 -0.021 -0.148 | 0.232 0.031 0.270 |
| O10 | -0.004 0.040 0.008 | 0.014 -0.045 -0.017 | 0.000 0.044 0.007 | -0.203 -0.218 0.152 | 0.146 0.151 -0.115 |
| O11 | 0.140 0.029 -0.003 | -0.028 -0.034 -0.012 | 0.019 0.045 -0.016 | -0.068 0.170 0.044 | 0.079 -0.190 -0.046 |
| O12 | 0.006 0.011 -0.002 | 0.006 0.010 0.018 | 0.007 -0.016 -0.023 | 0.042 -0.006 0.002 | 0.002 -0.030 0.039 |
| O13 | 0.005 0.010 0.012 | 0.003 0.009 -0.006 | 0.007 -0.008 -0.019 | 0.007 -0.029 0.038 | 0.033 0.008 -0.016 |
| O14 | 0.027 -0.016 -0.025 | 0.078 0.008 -0.005 | 0.029 0.044 -0.031 | 0.050 -0.122 -0.030 | -0.055 0.145 0.038 |
| O15 | 0.017 -0.018 -0.008 | 0.009 -0.017 0.000 | 0.015 0.017 0.003 | 0.184 0.025 0.217 | -0.128 -0.020 -0.152 |
| O16 | 0.021 -0.019 -0.007 | -0.009 0.026 0.007 | -0.004 0.066 0.024 | 0.100 0.102 -0.076 | -0.196 -0.213 0.145 |
| O17 | 0.046 -0.039 -0.011 | 0.005 -0.029 -0.004 | 0.014 0.032 0.009 | 0.067 -0.005 -0.061 | -0.022 -0.039 0.026 |
| O18 | 0.004 0.016 -0.001 | -0.008 0.033 0.008 | 0.009 -0.042 -0.007 | 0.000 -0.039 -0.031 | 0.011 -0.030 -0.009 |
| O19 | 0.010 0.008 -0.008 | 0.015 0.014 -0.005 | -0.018 -0.006 0.017 | -0.020 -0.006 0.014 | 0.005 -0.040 -0.018 |
| O20 | 0.042 0.041 0.002 | -0.021 -0.049 0.026 | 0.031 0.040 -0.035 | 0.042 -0.008 0.048 | 0.031 -0.044 -0.007 |
| O21 | 0.004 0.009 0.015 | -0.010 0.035 0.046 | 0.001 -0.049 -0.048 | -0.228 0.013 -0.301 | -0.208 0.018 -0.271 |
| O22 | 0.020 -0.096 -0.063 | 0.031 0.004 0.032 | 0.021 0.031 0.008 | -0.099 -0.114 0.065 | -0.275 -0.308 0.185 |
| O23 | -0.096 -0.104 0.079 | 0.039 0.007 0.038 | -0.007 0.056 -0.084 | -0.061 0.157 0.122 | -0.094 0.247 0.200 |
| O24 | 0.009 -0.041 -0.006 | 0.010 -0.044 -0.030 | 0.008 0.027 0.007 | 0.007 -0.007 -0.050 | 0.004 0.033 -0.030 |
| O25 | 0.005 0.016 0.008 | 0.012 0.001 0.009 | 0.008 -0.034 -0.010 | -0.024 -0.053 -0.033 | -0.001 -0.025 0.022 |
| O26 | 0.011 0.040 -0.043 | 0.016 0.028 -0.035 | 0.005 -0.082 0.075 | 0.005 -0.049 -0.035 | 0.011 -0.053 -0.038 |
| O27 | -0.006 -0.035 -0.012 | 0.027 0.000 -0.024 | 0.004 0.020 0.025 | -0.002 -0.001 -0.005 | 0.120 -0.001 0.154 |
| O28 | 0.002 0.031 0.021 | -0.011 0.040 0.026 | 0.003 -0.065 -0.034 | 0.098 0.107 -0.059 | 0.069 0.074 -0.041 |
| O29 | -0.020 0.002 0.048 | -0.003 0.014 -0.007 | 0.000 -0.008 -0.069 | 0.046 0.017 -0.033 | 0.081 0.017 -0.063 |
| O30 | 0.033 -0.043 -0.012 | -0.011 -0.048 -0.011 | -0.001 0.018 0.013 | 0.034 0.010 0.037 | -0.049 0.009 -0.043 |
| O31 | -0.014 0.014 0.001 | -0.010 0.005 0.065 | -0.011 -0.026 -0.058 | 0.040 0.031 -0.026 | -0.018 0.015 0.018 |
| O32 | 0.007 -0.056 -0.016 | 0.019 -0.019 -0.013 | 0.012 0.037 0.008 | -0.049 0.024 -0.032 | 0.017 0.025 0.032 |
| O33 | 0.023 -0.019 -0.021 | -0.016 -0.031 -0.010 | 0.004 0.011 0.009 | 0.105 -0.001 0.137 | -0.051 -0.001 -0.068 |
| O34 | -0.013 0.029 0.027 | 0.008 0.027 0.013 | 0.012 -0.045 -0.035 | 0.098 0.105 -0.058 | 0.053 0.057 -0.032 |
| O35 | 0.011 0.021 -0.030 | 0.006 0.040 -0.043 | 0.017 -0.042 0.029 | 0.014 -0.082 -0.056 | 0.001 -0.028 -0.019 |
| O36 | 0.012 -0.002 0.011 | 0.003 0.018 0.005 | 0.005 -0.010 -0.011 | 0.012 -0.056 0.009 | -0.005 -0.043 -0.050 |
| K1 | -0.155 -0.029 -0.005 | 0.033 -0.070 -0.027 | -0.015 0.022 -0.026 | 0.000 -0.004 -0.007 | 0.002 0.003 -0.002 |
| K2 | 0.070 -0.027 -0.002 | -0.103 0.007 0.026 | -0.062 0.001 -0.019 | 0.000 -0.001 0.007 | 0.000 -0.001 -0.008 |
| K3 | 0.024 -0.005 -0.079 | 0.033 0.009 -0.040 | 0.061 -0.038 0.080 | -0.001 -0.002 0.005 | -0.003 -0.007 -0.005 |
| K4 | 0.052 0.002 -0.065 | 0.030 0.008 -0.089 | -0.032 -0.044 0.073 | -0.004 -0.006 -0.004 | 0.001 0.001 0.006 |
| Rb1 | -0.038 -0.090 0.087 | -0.581 0.194 0.392 | -0.383 0.262 0.146 | 0.002 0.000 -0.002 | -0.004 -0.006 -0.004 |
| Rb2 | -0.073 0.014 0.068 | 0.221 -0.062 0.001 | -0.106 0.034 -0.022 | -0.001 -0.003 -0.005 | -0.001 0.000 0.006 |
| Rb3 | -0.652 0.327 0.235 | 0.122 -0.153 -0.047 | -0.261 0.288 -0.045 | -0.002 -0.005 -0.005 | 0.004 0.003 -0.001 |
| Rb4 | 0.067 -0.066 -0.090 | -0.170 -0.016 0.024 | 0.011 0.117 -0.069 | 0.002 -0.002 -0.003 | 0.000 -0.008 -0.005 |
| Ta1 | 0.006 -0.017 0.055 | -0.067 -0.146 0.126 | 0.000 -0.014 -0.089 | 0.042 -0.020 -0.024 | 0.001 -0.005 0.011 |
| Ta2 | 0.024 0.073 -0.008 | 0.019 -0.090 0.006 | 0.073 0.071 -0.008 | -0.004 0.045 -0.053 | -0.004 -0.014 0.036 |
| Ta3 | 0.053 -0.022 0.020 | 0.005 0.028 -0.023 | 0.012 0.163 0.012 | -0.006 0.007 0.030 | -0.017 0.044 -0.058 |
| Ta4 | 0.113 -0.060 -0.012 | -0.023 -0.078 -0.055 | 0.022 0.123 0.010 | 0.028 -0.021 -0.009 | -0.037 0.029 0.004 |
| Ta5 | 0.040 -0.072 -0.072 | 0.042 -0.068 -0.018 | 0.040 0.096 0.005 | -0.023 0.017 0.002 | 0.032 -0.017 -0.010 |
| Ta6 | 0.019 -0.160 -0.082 | 0.051 -0.068 -0.043 | 0.078 0.136 0.049 | 0.012 0.012 0.008 | 0.028 0.036 -0.043 |
| Ta7 | 0.037 0.083 0.040 | -0.006 0.119 0.143 | -0.072 -0.181 -0.118 | 0.017 -0.003 0.061 | 0.024 -0.001 0.041 |
| Ta8 | -0.066 -0.127 0.116 | 0.065 0.040 0.071 | 0.005 0.099 -0.162 | 0.024 -0.021 -0.010 | 0.048 -0.025 -0.039 |
| Ta9 | 0.017 0.058 -0.052 | 0.031 0.028 -0.038 | -0.007 -0.162 0.074 | -0.009 0.001 0.014 | -0.028 0.010 -0.006 |
| Ta10 | -0.034 0.078 0.111 | 0.062 0.072 0.018 | 0.016 -0.133 -0.116 | 0.010 0.001 0.052 | -0.006 0.000 0.035 |
| Ta11 | 0.077 -0.145 -0.068 | -0.043 -0.147 -0.067 | 0.012 0.082 0.023 | 0.017 0.030 -0.031 | 0.001 -0.011 0.025 |
| Ta12 | 0.011 0.006 -0.023 | 0.004 0.077 -0.067 | 0.027 -0.086 0.001 | -0.031 0.013 0.003 | 0.001 0.000 0.016 |
| Au1 | -0.007 0.079 -0.007 | 0.028 0.044 -0.065 | 0.109 -0.142 0.039 | 0.003 0.006 0.003 | 0.001 0.003 0.002 |
| Au2 | 0.029 0.055 -0.036 | 0.005 0.101 -0.026 | -0.006 -0.119 0.057 | 0.002 0.005 0.003 | 0.002 0.005 0.002 |
| Au3 | 0.023 0.107 -0.076 | 0.039 0.066 -0.073 | 0.056 -0.269 0.197 | 0.005 0.012 0.005 | 0.002 0.005 0.003 |
| Au4 | 0.029 0.040 -0.042 | 0.011 0.118 -0.091 | 0.071 -0.123 0.060 | 0.004 0.010 0.006 | 0.004 0.009 0.004 |

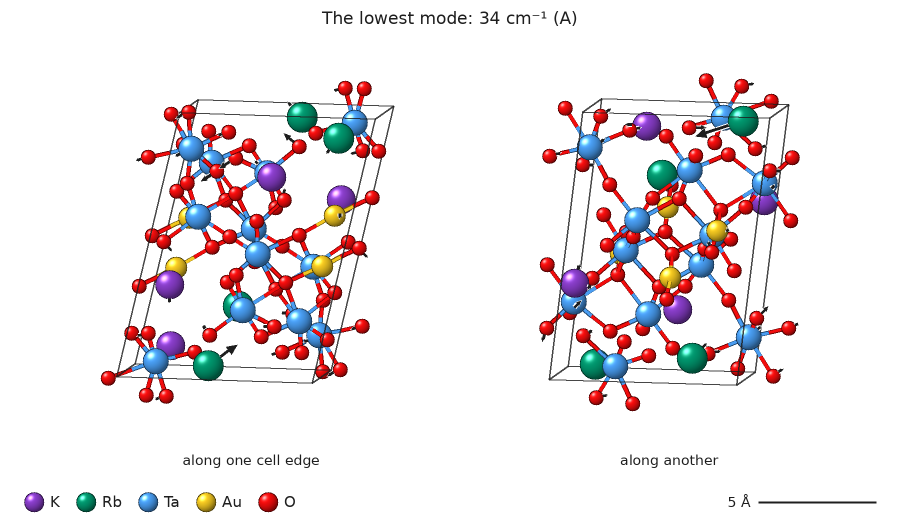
The lowest mode of ordering F1-8 (P1), at 34 cm⁻¹ (A). Its kinetic energy and motion: Rb 63%, Ta 18%. The arrows give the atoms' displacements, much enlarged and seen along two edges of the cell. Those under 15% of the largest are left out.

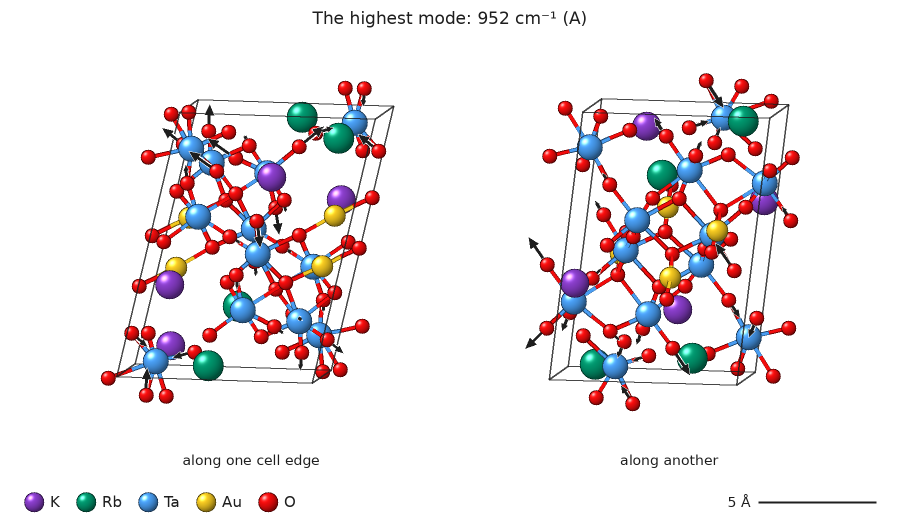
The highest mode of ordering F1-8 (P1), at 952 cm⁻¹ (A). Its kinetic energy and motion: O 97%; stretches Ta–O. The arrows give the atoms' displacements, much enlarged and seen along two edges of the cell. Those under 15% of the largest are left out.

#### Convergence and error bars

To test the settings, a mode was frozen in, by 0.03 Å for the atom that moves most, in both senses. The table has its normal coordinate Q in Å √amu, and the returned forces projected on it, in eV/(Å √amu). The frequency is 521.47 times the root of (F₋ − F₊)/2Q.

| Mode | k-mesh | Cutoff (eV) | Q | F₊ | F₋ | cm⁻¹ |
| --- | --- | --- | --- | --- | --- | --- |
| 214 cm⁻¹ (A) | 3×3×2 | 500 | 0.42504 | -0.071924 | 0.071838 | 214.45 |
| 214 cm⁻¹ (A) | 4×4×3 | 500 | 0.42504 | -0.071924 | 0.071838 | 214.45 |
| 214 cm⁻¹ (A) | 3×3×2 | 650 | 0.42504 | -0.071955 | 0.071825 | 214.46 |
| 952 cm⁻¹ (A) | 3×3×2 | 500 | 0.26530 | -0.878781 | 0.890449 | 952.22 |
| 952 cm⁻¹ (A) | 4×4×3 | 500 | 0.26530 | -0.878780 | 0.890450 | 952.22 |
| 952 cm⁻¹ (A) | 3×3×2 | 650 | 0.26530 | -0.878465 | 0.890265 | 952.09 |

So the mode at 214 cm⁻¹ (A) moves by 0.00 for the finer mesh, 0.01 for the higher cutoff, 0.12 for freezing the mode in place of single atoms and 0.11 for the noise in the force constants, which add in quadrature to ±0.2 cm⁻¹.

So the mode at 952 cm⁻¹ (A) moves by 0.00 for the finer mesh, 0.13 for the higher cutoff, 0.65 for freezing the mode in place of single atoms and 0.06 for the noise in the force constants, which add in quadrature to ±0.7 cm⁻¹.

The error bars are numerical, and rounded up. They leave out the functional's own error, which is usually the larger, and all effects of temperature.

#### Against the learned potential

The search for structures calculated the same modes in its learned interatomic potential, which is neither PET-MAD nor PET-OMat, and returned the frequencies in the last column.

| Place | DFT (cm⁻¹) | Potential (cm⁻¹) |
| --- | --- | --- |
| 1 | 34 | 34 |
| 2 | 38 | 39 |
| 3 | 43 | 42 |
| 4 | 44 | 44 |
| 5 | 48 | 48 |
| 6 | 51 | 51 |
| 7 | 53 | 53 |
| 8 | 60 | 60 |
| 9 | 62 | 63 |
| 10 | 64 | 64 |
| 11 | 68 | 68 |
| 12 | 68 | 69 |
| 13 | 71 | 71 |
| 14 | 73 | 73 |
| 15 | 75 | 75 |
| 16 | 75 | 75 |
| 17 | 77 | 79 |
| 18 | 80 | 81 |
| 19 | 81 | 82 |
| 20 | 83 | 84 |
| 21 | 84 | 85 |
| 22 | 85 | 86 |
| 23 | 87 | 89 |
| 24 | 90 | 91 |
| 25 | 95 | 95 |
| 26 | 96 | 97 |
| 27 | 99 | 99 |
| 28 | 99 | 100 |
| 29 | 100 | 101 |
| 30 | 103 | 103 |
| 31 | 103 | 105 |
| 32 | 106 | 106 |
| 33 | 107 | 107 |
| 34 | 109 | 110 |
| 35 | 112 | 114 |
| 36 | 114 | 115 |
| 37 | 116 | 117 |
| 38 | 120 | 121 |
| 39 | 120 | 122 |
| 40 | 122 | 123 |
| 41 | 125 | 127 |
| 42 | 128 | 129 |
| 43 | 128 | 129 |
| 44 | 131 | 131 |
| 45 | 134 | 136 |
| 46 | 138 | 139 |
| 47 | 141 | 142 |
| 48 | 142 | 144 |
| 49 | 146 | 147 |
| 50 | 147 | 148 |
| 51 | 149 | 150 |
| 52 | 152 | 153 |
| 53 | 157 | 157 |
| 54 | 160 | 160 |
| 55 | 162 | 163 |
| 56 | 165 | 167 |
| 57 | 166 | 169 |
| 58 | 169 | 170 |
| 59 | 170 | 172 |
| 60 | 171 | 174 |
| 61 | 173 | 175 |
| 62 | 176 | 177 |
| 63 | 179 | 181 |
| 64 | 182 | 184 |
| 65 | 185 | 186 |
| 66 | 186 | 188 |
| 67 | 190 | 191 |
| 68 | 197 | 198 |
| 69 | 200 | 200 |
| 70 | 201 | 202 |
| 71 | 201 | 202 |
| 72 | 210 | 211 |
| 73 | 214 | 213 |
| 74 | 218 | 218 |
| 75 | 220 | 220 |
| 76 | 223 | 224 |
| 77 | 224 | 225 |
| 78 | 226 | 227 |
| 79 | 228 | 230 |
| 80 | 231 | 232 |
| 81 | 233 | 234 |
| 82 | 235 | 237 |
| 83 | 236 | 238 |
| 84 | 245 | 246 |
| 85 | 246 | 247 |
| 86 | 250 | 252 |
| 87 | 252 | 255 |
| 88 | 255 | 258 |
| 89 | 260 | 263 |
| 90 | 265 | 268 |
| 91 | 266 | 269 |
| 92 | 268 | 270 |
| 93 | 269 | 271 |
| 94 | 275 | 276 |
| 95 | 282 | 285 |
| 96 | 287 | 289 |
| 97 | 287 | 289 |
| 98 | 293 | 296 |
| 99 | 298 | 301 |
| 100 | 299 | 303 |
| 101 | 301 | 304 |
| 102 | 306 | 309 |
| 103 | 311 | 316 |
| 104 | 316 | 319 |
| 105 | 322 | 325 |
| 106 | 323 | 327 |
| 107 | 325 | 328 |
| 108 | 341 | 343 |
| 109 | 345 | 348 |
| 110 | 351 | 352 |
| 111 | 352 | 353 |
| 112 | 355 | 357 |
| 113 | 362 | 365 |
| 114 | 367 | 373 |
| 115 | 371 | 375 |
| 116 | 380 | 383 |
| 117 | 387 | 391 |
| 118 | 397 | 402 |
| 119 | 400 | 403 |
| 120 | 405 | 413 |
| 121 | 418 | 425 |
| 122 | 419 | 428 |
| 123 | 430 | 438 |
| 124 | 434 | 441 |
| 125 | 440 | 447 |
| 126 | 442 | 451 |
| 127 | 452 | 460 |
| 128 | 458 | 465 |
| 129 | 460 | 466 |
| 130 | 466 | 472 |
| 131 | 476 | 482 |
| 132 | 477 | 483 |
| 133 | 482 | 488 |
| 134 | 486 | 491 |
| 135 | 490 | 494 |
| 136 | 494 | 498 |
| 137 | 496 | 501 |
| 138 | 528 | 532 |
| 139 | 531 | 534 |
| 140 | 536 | 540 |
| 141 | 540 | 544 |
| 142 | 548 | 556 |
| 143 | 556 | 561 |
| 144 | 570 | 573 |
| 145 | 579 | 585 |
| 146 | 580 | 585 |
| 147 | 584 | 591 |
| 148 | 587 | 597 |
| 149 | 594 | 600 |
| 150 | 599 | 606 |
| 151 | 602 | 608 |
| 152 | 604 | 612 |
| 153 | 612 | 614 |
| 154 | 620 | 627 |
| 155 | 633 | 629 |
| 156 | 642 | 634 |
| 157 | 648 | 638 |
| 158 | 661 | 669 |
| 159 | 666 | 672 |
| 160 | 682 | 686 |
| 161 | 693 | 687 |
| 162 | 716 | 722 |
| 163 | 758 | 765 |
| 164 | 767 | 773 |
| 165 | 800 | 803 |
| 166 | 813 | 821 |
| 167 | 829 | 836 |
| 168 | 852 | 858 |
| 169 | 854 | 860 |
| 170 | 860 | 869 |
| 171 | 862 | 870 |
| 172 | 873 | 883 |
| 173 | 885 | 896 |
| 174 | 908 | 910 |
| 175 | 929 | 935 |
| 176 | 944 | 951 |
| 177 | 952 | 958 |

Paired in order of frequency, the learned potential's 177 optical modes differ from DFT's by 4 cm⁻¹ in root mean square, and by 10 at most. Above 100 cm⁻¹ the potential is 0.9% higher at the median. Its lowest is 34 cm⁻¹ and its highest 958. Each method is on its own relaxed cell.

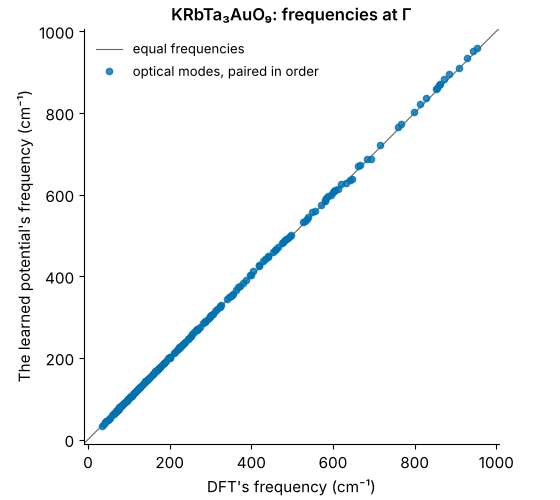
The optical frequencies at Γ of ordering F1-8 (P1), in the learned potential against DFT, paired in order of frequency and not by symmetry. An imaginary frequency is drawn as negative.

```
Our DFT code, r²SCAN+rVV10, a relaxation of the cell and the atoms: 60 atoms (P-1 at rest), 3×3×2 k-points, 500 eV, 9 s on one NVIDIA H100 GPU
Our DFT code, r²SCAN+rVV10, the forces and stress at rest: 60 atoms (P-1 at rest), 3×3×2 k-points, 500 eV, 4 s on one NVIDIA H100 GPU
Our DFT code, r²SCAN+rVV10, the forces of a displaced cell: 60 atoms (P-1 at rest), 3×3×2 k-points, 500 eV, 4 s (median of 180 runs) on one NVIDIA H100 GPU
Our DFT code, r²SCAN+rVV10, the forces of a frozen mode: 60 atoms (P-1 at rest), 3×3×2 k-points, 500 eV, 4 s (median of 4 runs) on one NVIDIA H100 GPU
Our DFT code, r²SCAN+rVV10, the forces of a frozen mode: 60 atoms (P-1 at rest), 4×4×3 k-points, 500 eV, 5 s (median of 4 runs) on one NVIDIA H100 GPU
Our DFT code, r²SCAN+rVV10, the forces of a frozen mode: 60 atoms (P-1 at rest), 3×3×2 k-points, 650 eV, 4 s (median of 4 runs) on one NVIDIA H100 GPU
Our DFT code, r²SCAN+rVV10, a relaxation of the cell and the atoms: 60 atoms (P1 at rest), 3×3×2 k-points, 500 eV, 32 s on one NVIDIA GB200 GPU
Our DFT code, r²SCAN+rVV10, the forces and stress at rest: 60 atoms (P1 at rest), 3×3×2 k-points, 500 eV, 5 s on one NVIDIA GB200 GPU
Our DFT code, r²SCAN+rVV10, the forces of a displaced cell: 60 atoms (P1 at rest), 3×3×2 k-points, 500 eV, 5 s (median of 360 runs) on one NVIDIA GB200 GPU
Our DFT code, r²SCAN+rVV10, the forces of a frozen mode: 60 atoms (P1 at rest), 3×3×2 k-points, 500 eV, 5 s (median of 4 runs) on one NVIDIA GB200 GPU
Our DFT code, r²SCAN+rVV10, the forces of a frozen mode: 60 atoms (P1 at rest), 4×4×3 k-points, 500 eV, 8 s (median of 4 runs) on one NVIDIA GB200 GPU
Our DFT code, r²SCAN+rVV10, the forces of a frozen mode: 60 atoms (P1 at rest), 3×3×2 k-points, 650 eV, 6 s (median of 4 runs) on one NVIDIA GB200 GPU
```

### Limits

Only Γ was calculated, so these modes say nothing of distortions that enlarge the cell. They are harmonic, at 0 K.

## Permittivity and Born charges: polymorph F1 of KRbTa3AuO9

Polymorph F1 of KRbTa3AuO9 has several orderings, and each that is calculated stands for those nearest to it. At 300 K, ordering F1-1 (P-1) stands for 68% and ordering F1-8 (P1) stands for 28% of the polymorph. Orderings that stand for the other 4% weren't taken further.

### Ordering F1-1 (P-1)

#### The electrons' response

A steady field polarises the electrons while the nuclei stay where they are. Density-functional perturbation theory gives that response, local fields included, here in r²SCAN in our DFT code, starting from a mesh of 3×3×2 k-points. The cell is the one that was relaxed for the vibrations, in r²SCAN+rVV10, and the axes are its Cartesian ones. The gap in this run is 2.43 eV.

It returned the following, as our script lays it out, with the sites numbered from 0 in the order O1, O2, O3, O4, O5, O6, O7, O8, O9, O10, O11, O12, O13, O14, O15, O16, O17, O18, O19, O20, O21, O22, O23, O24, O25, O26, O27, O28, O29, O30, O31, O32, O33, O34, O35, O36, K1, K2, K3, K4, Rb1, Rb2, Rb3, Rb4, Ta1, Ta2, Ta3, Ta4, Ta5, Ta6, Ta7, Ta8, Ta9, Ta10, Ta11, Ta12, Au1, Au2, Au3, Au4.

```
  ε∞ (high-frequency dielectric tensor):
        4.009886     0.036722    -0.023557
        0.036722     3.900203     0.018817
       -0.023557     0.018817     3.932561
  Born effective charges Z* (e; rows j = field, columns β = displacement):
    site 0:
         -2.522145     0.275660    -0.009686
          0.089086    -1.579800    -0.604735
          0.153660    -0.573070    -3.238311
    site 1:
         -1.339885     0.508617    -0.310921
          0.616138    -2.743086     1.175893
         -0.252508     0.863007    -2.008047
    site 2:
         -2.798572     0.014598     2.208052
          0.768273    -1.086412    -1.247560
          1.962941    -0.153652    -3.724031
    site 3:
         -3.106331    -2.125472    -1.160921
         -1.641736    -2.954986    -1.220554
         -1.695369    -2.172004    -2.206298
    site 4:
         -2.307646    -0.379573    -0.840415
         -0.445733    -2.261970     0.260620
         -0.523506     0.883442    -1.995035
    site 5:
         -2.684171     1.456213     0.404953
          1.303087    -2.632273     0.172283
          0.548341    -0.204615    -1.954406
    site 6:
         -3.010113     0.708059    -1.390579
          0.272483    -1.912779     0.024158
         -1.188065     0.203286    -2.653536
    site 7:
         -2.203125     0.528076     0.611397
          0.347350    -2.756098     0.539594
          0.559428     0.061386    -1.636121
    site 8:
         -3.108704    -0.380531     2.377200
         -0.134362    -0.862130     0.140331
          2.280005     0.323009    -4.120471
    site 9:
         -2.796565    -1.768443    -1.296131
         -1.265597    -2.193164    -1.004057
         -1.638358    -1.868536    -2.743126
    site 10:
         -1.595987     0.877161    -0.180108
          0.846141    -2.907748     0.408909
         -0.262341     0.548493    -1.383494
    site 11:
         -2.651908     0.379640    -0.284782
          0.302089    -2.315432    -0.494945
         -0.266626    -0.483101    -2.552753
    site 12:
         -2.651908     0.379640    -0.284782
          0.302089    -2.315432    -0.494945
         -0.266626    -0.483101    -2.552753
    site 13:
         -1.595987     0.877161    -0.180108
          0.846141    -2.907748     0.408909
         -0.262341     0.548493    -1.383494
    site 14:
         -3.108704    -0.380531     2.377200
         -0.134362    -0.862130     0.140331
          2.280005     0.323009    -4.120471
    site 15:
         -2.796565    -1.768443    -1.296131
         -1.265597    -2.193164    -1.004057
         -1.638358    -1.868536    -2.743126
    site 16:
         -3.010113     0.708059    -1.390579
          0.272483    -1.912779     0.024158
         -1.188065     0.203286    -2.653536
    site 17:
         -2.203125     0.528076     0.611397
          0.347350    -2.756098     0.539594
          0.559428     0.061386    -1.636121
    site 18:
         -2.307646    -0.379573    -0.840415
         -0.445733    -2.261970     0.260620
         -0.523506     0.883442    -1.995035
    site 19:
         -2.684171     1.456213     0.404953
          1.303087    -2.632273     0.172283
          0.548341    -0.204615    -1.954406
    site 20:
         -2.798572     0.014598     2.208052
          0.768273    -1.086412    -1.247560
          1.962941    -0.153652    -3.724031
    site 21:
         -3.106331    -2.125472    -1.160921
         -1.641736    -2.954986    -1.220554
         -1.695369    -2.172004    -2.206298
    site 22:
         -1.339885     0.508617    -0.310921
          0.616138    -2.743086     1.175893
         -0.252508     0.863007    -2.008047
    site 23:
         -2.522145     0.275660    -0.009686
          0.089086    -1.579800    -0.604735
          0.153660    -0.573070    -3.238311
    site 24:
         -1.895940     0.141923    -0.138598
         -0.455455    -2.458222    -0.070745
          0.190791    -0.033558    -2.297908
    site 25:
         -1.258992    -0.417677     0.209923
          0.479289    -2.672992     1.259446
         -0.325452     1.169111    -1.492921
    site 26:
         -3.428604     0.135223     2.775739
         -0.063442    -1.045430    -0.004174
          2.581863    -0.113907    -4.465056
    site 27:
         -3.443566    -2.670690    -1.382827
         -2.555547    -4.006150    -1.645242
         -1.032042    -1.293828    -1.588106
    site 28:
         -2.783590     0.432624    -1.512719
          0.064782    -2.114212     0.024404
         -1.385444     0.347312    -2.385071
    site 29:
         -2.894907     1.265871     0.714756
          0.746052    -2.069568    -0.086545
          0.851453    -0.217735    -2.189597
    site 30:
         -2.783590     0.432624    -1.512719
          0.064782    -2.114212     0.024404
         -1.385444     0.347312    -2.385071
    site 31:
         -2.894907     1.265871     0.714756
          0.746052    -2.069568    -0.086545
          0.851453    -0.217735    -2.189597
    site 32:
         -3.428604     0.135223     2.775739
         -0.063442    -1.045430    -0.004174
          2.581863    -0.113907    -4.465056
    site 33:
         -3.443566    -2.670690    -1.382827
         -2.555547    -4.006150    -1.645242
         -1.032042    -1.293828    -1.588106
    site 34:
         -1.258992    -0.417677     0.209923
          0.479289    -2.672992     1.259446
         -0.325452     1.169111    -1.492921
    site 35:
         -1.895940     0.141923    -0.138598
         -0.455455    -2.458222    -0.070745
          0.190791    -0.033558    -2.297908
    site 36:
          1.149791    -0.001404    -0.074354
         -0.091645     1.273159    -0.087171
         -0.038881    -0.078972     1.454392
    site 37:
          1.149791    -0.001404    -0.074354
         -0.091645     1.273159    -0.087171
         -0.038881    -0.078972     1.454392
    site 38:
          1.386263     0.155758    -0.125638
         -0.001054     1.329809    -0.088173
         -0.010209    -0.126289     1.118394
    site 39:
          1.386263     0.155758    -0.125638
         -0.001054     1.329809    -0.088173
         -0.010209    -0.126289     1.118394
    site 40:
          1.184009     0.140929    -0.113770
          0.176538     1.627453    -0.307095
         -0.128719    -0.204485     1.343956
    site 41:
          1.085182     0.120582     0.039433
          0.127088     1.525813    -0.010207
          0.035241     0.070222     1.436359
    site 42:
          1.085182     0.120582     0.039433
          0.127088     1.525813    -0.010207
          0.035241     0.070222     1.436359
    site 43:
          1.184009     0.140929    -0.113770
          0.176538     1.627453    -0.307095
         -0.128719    -0.204485     1.343956
    site 44:
          6.707910     0.199805    -0.283097
         -0.969822     5.499039     0.877017
          0.535576     1.105350     6.025138
    site 45:
          5.982799    -0.569077     0.055253
         -0.158983     4.849900    -0.346503
          0.034059     1.050345     6.917730
    site 46:
          5.982799    -0.569077     0.055253
         -0.158983     4.849900    -0.346503
          0.034059     1.050345     6.917730
    site 47:
          7.169738     0.267512     0.219606
         -0.407665     4.118273     0.633433
          0.251088     0.582046     6.570671
    site 48:
          7.169738     0.267512     0.219606
         -0.407665     4.118273     0.633433
          0.251088     0.582046     6.570671
    site 49:
          6.926047    -1.000799    -0.054396
         -0.032276     4.942795     0.955784
         -0.043939     0.991538     7.625066
    site 50:
          6.210226    -0.127816     0.557431
          0.203522     6.587999     1.813795
          0.059084     0.318450     5.559760
    site 51:
          6.707910     0.199805    -0.283097
         -0.969822     5.499039     0.877017
          0.535576     1.105350     6.025138
    site 52:
          7.263305     0.928386    -0.519502
          0.855128     6.024241     0.312246
         -0.686341     0.391402     5.624577
    site 53:
          6.210226    -0.127816     0.557431
          0.203522     6.587999     1.813795
          0.059084     0.318450     5.559760
    site 54:
          6.926047    -1.000799    -0.054396
         -0.032276     4.942795     0.955784
         -0.043939     0.991538     7.625066
    site 55:
          7.263305     0.928386    -0.519502
          0.855128     6.024241     0.312246
         -0.686341     0.391402     5.624577
    site 56:
          0.524992     0.485706    -0.297714
          0.533170     1.411309    -0.697384
         -0.329547    -0.704128     0.494698
    site 57:
          0.524992     0.485706    -0.297714
          0.533170     1.411309    -0.697384
         -0.329547    -0.704128     0.494698
    site 58:
          0.240489     0.419138    -0.197585
          0.493100     1.382660    -0.682820
         -0.236184    -0.680518     0.463546
    site 59:
          0.240489     0.419138    -0.197585
          0.493100     1.382660    -0.682820
         -0.236184    -0.680518     0.463546
  Z* charge neutrality: 0.03133394 e pre-enforcement
  ε∞ is read to err by 0.019350, Z* by 0.040135 e
```

This build chooses its own k-points for the field. Its relative estimates, times the values, put the error of ε∞ at 0.0193 and that of the charges at 0.0401 e.

The principal values of the electronic permittivity ε∞ are 3.877, 3.941 and 4.024, with a mean of 3.948. Their square roots, 1.969, 1.985 and 2.006, are the refractive indices well below the gap and above the vibrations.

#### Born charges

A Born charge Z*(αβ) is the dipole along α that appears for each Å that the atom moves along β, which is also the force along β in a field along α. The charges have to sum to zero over the cell. Our DFT code's raw ones missed that by 0.031 e, which it took off itself. The printed tensors come to the following in e, for one atom of each site:

| Site | Atoms | Mean | Principal values of the symmetric part |
| --- | --- | --- | --- |
| O1 | 2 | -2.447 | -3.44 -2.53 -1.37 |
| O2 | 2 | -2.030 | -3.63 -1.34 -1.12 |
| O3 | 2 | -2.536 | -5.54 -1.19 -0.88 |
| O4 | 2 | -2.756 | -6.15 -1.28 -0.84 |
| O5 | 2 | -2.188 | -2.86 -2.66 -1.04 |
| O6 | 2 | -2.424 | -4.10 -2.03 -1.14 |
| O7 | 2 | -2.525 | -4.22 -1.95 -1.40 |
| O8 | 2 | -2.198 | -3.00 -2.48 -1.12 |
| O9 | 2 | -2.697 | -6.02 -1.24 -0.83 |
| O10 | 2 | -2.578 | -5.54 -1.30 -0.89 |
| O11 | 2 | -1.962 | -3.47 -1.25 -1.17 |
| O12 | 2 | -2.507 | -2.94 -2.86 -1.72 |
| O25 | 2 | -2.217 | -2.51 -2.29 -1.85 |
| O26 | 2 | -1.808 | -3.43 -1.26 -0.73 |
| O27 | 2 | -2.980 | -6.68 -1.22 -1.04 |
| O28 | 2 | -3.013 | -7.02 -1.13 -0.89 |
| O29 | 2 | -2.428 | -4.10 -2.07 -1.12 |
| O30 | 2 | -2.385 | -3.89 -2.00 -1.26 |
| K1 | 2 | 1.292 | 1.11 1.27 1.49 |
| K3 | 2 | 1.278 | 1.07 1.29 1.48 |
| Rb1 | 2 | 1.385 | 1.12 1.20 1.84 |
| Rb2 | 2 | 1.349 | 1.05 1.43 1.57 |
| Ta1 | 2 | 6.077 | 4.66 6.65 6.92 |
| Ta2 | 2 | 5.917 | 4.69 6.09 6.98 |
| Ta4 | 2 | 5.953 | 3.97 6.63 7.26 |
| Ta6 | 2 | 6.498 | 4.53 6.98 7.98 |
| Ta7 | 2 | 6.119 | 4.85 6.22 7.29 |
| Ta9 | 2 | 6.304 | 4.98 6.14 7.80 |
| Au1 | 2 | 0.810 | 0.11 0.29 2.03 |
| Au3 | 2 | 0.696 | 0.07 0.12 1.90 |

The mean Born charges are -2.43 on O (nominally -2), +1.29 on K (nominally +1), +1.37 on Rb (nominally +1), +6.14 on Ta (nominally +5) and +0.75 on Au (nominally +1). A Born charge differs from the ion's own charge because electrons shift along the bonds as their lengths change. The nominal charges are only those assumed for the formula, and needn't be the ions' own.

#### The lattice's part

In a slow field the ions move too, along the modes that were calculated for the vibrations at Γ. A mode with the mass-weighted eigenvector e has the dipole p(α) = Σ Z*(αβ) e(β)/√m, summed over the atoms, and adds 4π(e²/4πε₀) p(α) p(β)/(V ω²) to the permittivity, where e²/4πε₀ = 14.400 eV Å.

For the mode that adds most, at 214 cm⁻¹ (Au), |p|² is 2.39873 e²/amu, ω² is 0.16841 eV/Å²/amu and V is 932.51 Å³. So it adds 4π × 14.400 × 2.39873/(932.51 × 0.16841) = 2.764 to the trace, or 0.921 to the mean. All the real modes that carry a dipole follow.

| cm⁻¹ | Symmetry | Dipole p (e/√amu) | Δε xx | yy | zz | yz | xz | xy | Mean |
| --- | --- | --- | --- | --- | --- | --- | --- | --- | --- |
| 39.1 | Au | -0.1370 0.0609 0.0226 | 0.646 | 0.128 | 0.018 | 0.047 | -0.107 | -0.287 | 0.264 |
| 44.9 | Au | 0.2350 -0.0908 0.0598 | 1.445 | 0.216 | 0.094 | -0.142 | 0.368 | -0.558 | 0.585 |
| 51.8 | Au | 0.0928 -0.0063 0.0031 | 0.170 | 0.001 | 0.000 | 0.000 | 0.006 | -0.012 | 0.057 |
| 57.9 | Au | 0.1435 -0.0444 -0.1138 | 0.324 | 0.031 | 0.204 | 0.079 | -0.257 | -0.100 | 0.186 |
| 67.8 | Au | -0.0387 -0.0455 -0.0943 | 0.017 | 0.024 | 0.102 | 0.049 | 0.042 | 0.020 | 0.048 |
| 69.9 | Au | 0.0822 0.0377 -0.0204 | 0.073 | 0.015 | 0.004 | -0.008 | -0.018 | 0.033 | 0.031 |
| 73.7 | Au | 0.0081 0.0987 0.1272 | 0.001 | 0.095 | 0.157 | 0.122 | 0.010 | 0.008 | 0.084 |
| 75.2 | Au | 0.0425 -0.0597 -0.1790 | 0.017 | 0.033 | 0.299 | 0.100 | -0.071 | -0.024 | 0.116 |
| 82.4 | Au | 0.1836 -0.0496 -0.0610 | 0.262 | 0.019 | 0.029 | 0.024 | -0.087 | -0.071 | 0.103 |
| 83.2 | Au | -0.0375 0.0731 -0.1217 | 0.011 | 0.041 | 0.113 | -0.068 | 0.035 | -0.021 | 0.055 |
| 91.3 | Au | 0.0290 -0.1066 -0.0376 | 0.005 | 0.072 | 0.009 | 0.025 | -0.007 | -0.020 | 0.029 |
| 97.4 | Au | -0.4546 -0.0889 -0.0428 | 1.150 | 0.044 | 0.010 | 0.021 | 0.108 | 0.225 | 0.401 |
| 99.8 | Au | -0.1315 -0.0647 -0.1031 | 0.092 | 0.022 | 0.056 | 0.035 | 0.072 | 0.045 | 0.057 |
| 101.0 | Au | 0.1209 -0.1722 0.0036 | 0.076 | 0.153 | 0.000 | -0.003 | 0.002 | -0.108 | 0.076 |
| 106.5 | Au | -0.0585 0.0222 -0.1830 | 0.016 | 0.002 | 0.156 | -0.019 | 0.050 | -0.006 | 0.058 |
| 108.7 | Au | 0.1807 -0.0337 0.1710 | 0.146 | 0.005 | 0.131 | -0.026 | 0.138 | -0.027 | 0.094 |
| 114.5 | Au | 0.1437 -0.1622 -0.4561 | 0.083 | 0.106 | 0.838 | 0.298 | -0.264 | -0.094 | 0.342 |
| 119.2 | Au | 0.1407 0.0340 -0.2259 | 0.073 | 0.004 | 0.189 | -0.028 | -0.118 | 0.018 | 0.089 |
| 123.7 | Au | -0.0330 0.1525 0.0442 | 0.004 | 0.080 | 0.007 | 0.023 | -0.005 | -0.017 | 0.030 |
| 126.5 | Au | 0.0065 -0.2534 0.0059 | 0.000 | 0.212 | 0.000 | -0.005 | 0.000 | -0.005 | 0.071 |
| 132.0 | Au | -0.0315 -0.1808 -0.0161 | 0.003 | 0.099 | 0.001 | 0.009 | 0.002 | 0.017 | 0.034 |
| 136.9 | Au | 0.1438 0.1893 -0.0686 | 0.058 | 0.101 | 0.013 | -0.037 | -0.028 | 0.077 | 0.057 |
| 144.8 | Au | -0.0283 0.1135 0.0818 | 0.002 | 0.032 | 0.017 | 0.023 | -0.006 | -0.008 | 0.017 |
| 147.5 | Au | -0.0596 -0.0682 0.2392 | 0.009 | 0.011 | 0.139 | -0.040 | -0.035 | 0.010 | 0.053 |
| 160.8 | Au | -0.3230 0.1819 -0.0322 | 0.213 | 0.068 | 0.002 | -0.012 | 0.021 | -0.120 | 0.094 |
| 165.5 | Au | 0.0441 0.0088 0.3068 | 0.004 | 0.000 | 0.181 | 0.005 | 0.026 | 0.001 | 0.062 |
| 169.6 | Au | 0.0448 0.2644 0.0160 | 0.004 | 0.128 | 0.000 | 0.008 | 0.001 | 0.022 | 0.044 |
| 171.8 | Au | 0.1926 -0.1809 -0.1022 | 0.066 | 0.058 | 0.019 | 0.033 | -0.035 | -0.062 | 0.048 |
| 175.2 | Au | 0.3888 -0.2362 -0.1016 | 0.260 | 0.096 | 0.018 | 0.041 | -0.068 | -0.158 | 0.124 |
| 180.6 | Au | -0.3295 -0.0576 0.0762 | 0.176 | 0.005 | 0.009 | -0.007 | -0.041 | 0.031 | 0.063 |
| 184.6 | Au | 0.1527 0.1512 -0.0800 | 0.036 | 0.035 | 0.010 | -0.019 | -0.019 | 0.036 | 0.027 |
| 190.3 | Au | 0.0858 -0.3176 -0.2505 | 0.011 | 0.147 | 0.091 | 0.116 | -0.031 | -0.040 | 0.083 |
| 200.5 | Au | 0.2473 0.2521 -0.2849 | 0.080 | 0.083 | 0.106 | -0.094 | -0.092 | 0.082 | 0.090 |
| 202.7 | Au | -0.0133 -0.0220 0.0140 | 0.000 | 0.001 | 0.000 | 0.000 | 0.000 | 0.000 | 0.000 |
| 214.0 | Au | -1.4383 -0.1955 -0.5401 | 2.384 | 0.044 | 0.336 | 0.122 | 0.895 | 0.324 | 0.921 |
| 219.2 | Au | 0.0791 -0.0281 0.0453 | 0.007 | 0.001 | 0.002 | -0.001 | 0.004 | -0.002 | 0.003 |
| 223.5 | Au | -0.5749 -0.0385 0.1454 | 0.349 | 0.002 | 0.022 | -0.006 | -0.088 | 0.023 | 0.124 |
| 226.7 | Au | -0.9127 0.1725 0.4984 | 0.855 | 0.031 | 0.255 | 0.088 | -0.467 | -0.162 | 0.380 |
| 233.7 | Au | -0.0881 0.3567 0.3831 | 0.007 | 0.123 | 0.142 | 0.132 | -0.033 | -0.030 | 0.091 |
| 237.6 | Au | -0.0165 -0.3234 -0.4505 | 0.000 | 0.098 | 0.190 | 0.136 | 0.007 | 0.005 | 0.096 |
| 245.3 | Au | 0.3164 0.4541 0.5681 | 0.088 | 0.181 | 0.283 | 0.226 | 0.158 | 0.126 | 0.184 |
| 253.2 | Au | -0.2897 -0.3035 -0.9342 | 0.069 | 0.076 | 0.719 | 0.233 | 0.223 | 0.072 | 0.288 |
| 257.2 | Au | 1.2178 -0.4664 -0.5376 | 1.183 | 0.174 | 0.231 | 0.200 | -0.522 | -0.453 | 0.529 |
| 261.4 | Au | -0.7148 -0.0326 -0.2106 | 0.395 | 0.001 | 0.034 | 0.005 | 0.116 | 0.018 | 0.143 |
| 269.4 | Au | -0.2419 0.1342 0.2148 | 0.043 | 0.013 | 0.034 | 0.021 | -0.038 | -0.024 | 0.030 |
| 276.2 | Au | -0.1695 -0.4396 -1.1979 | 0.020 | 0.134 | 0.993 | 0.364 | 0.140 | 0.052 | 0.382 |
| 281.1 | Au | -0.3262 0.4108 0.3418 | 0.071 | 0.113 | 0.078 | 0.094 | -0.074 | -0.089 | 0.087 |
| 287.1 | Au | -0.3666 -0.5252 -1.0589 | 0.086 | 0.177 | 0.718 | 0.356 | 0.249 | 0.123 | 0.327 |
| 299.6 | Au | -0.7071 0.2789 0.1372 | 0.294 | 0.046 | 0.011 | 0.022 | -0.057 | -0.116 | 0.117 |
| 305.2 | Au | -0.7432 -0.1238 -0.5345 | 0.313 | 0.009 | 0.162 | 0.037 | 0.225 | 0.052 | 0.161 |
| 315.4 | Au | -0.1744 0.0902 -0.6082 | 0.016 | 0.004 | 0.196 | -0.029 | 0.056 | -0.008 | 0.072 |
| 327.7 | Au | -0.0912 -0.0726 -0.6408 | 0.004 | 0.003 | 0.202 | 0.023 | 0.029 | 0.003 | 0.069 |
| 340.9 | Au | -0.9619 0.0393 -0.2739 | 0.420 | 0.001 | 0.034 | -0.005 | 0.120 | -0.017 | 0.152 |
| 350.6 | Au | -0.7383 0.8085 1.0315 | 0.234 | 0.281 | 0.457 | 0.358 | -0.327 | -0.256 | 0.324 |
| 355.8 | Au | -0.1102 0.3056 -0.2034 | 0.005 | 0.039 | 0.017 | -0.026 | 0.009 | -0.014 | 0.020 |
| 371.2 | Au | 0.8235 -0.0609 -0.1898 | 0.260 | 0.001 | 0.014 | 0.004 | -0.060 | -0.019 | 0.092 |
| 387.7 | Au | 0.9474 -0.0665 0.2214 | 0.315 | 0.002 | 0.017 | -0.005 | 0.074 | -0.022 | 0.111 |
| 396.0 | Au | 0.1558 -0.0697 -0.1121 | 0.008 | 0.002 | 0.004 | 0.003 | -0.006 | -0.004 | 0.005 |
| 407.3 | Au | 0.2789 -0.3640 0.5300 | 0.025 | 0.042 | 0.089 | -0.061 | 0.047 | -0.032 | 0.052 |
| 429.8 | Au | 0.0785 0.2831 0.4276 | 0.002 | 0.023 | 0.052 | 0.035 | 0.010 | 0.006 | 0.026 |
| 434.2 | Au | 0.1286 1.2966 1.6425 | 0.005 | 0.470 | 0.755 | 0.596 | 0.059 | 0.047 | 0.410 |
| 441.7 | Au | 0.0989 -0.5969 0.7936 | 0.003 | 0.096 | 0.170 | -0.128 | 0.021 | -0.016 | 0.090 |
| 457.4 | Au | 0.1995 0.4410 0.3521 | 0.010 | 0.049 | 0.031 | 0.039 | 0.018 | 0.022 | 0.030 |
| 464.7 | Au | -0.2268 0.0550 -0.4751 | 0.013 | 0.001 | 0.055 | -0.006 | 0.026 | -0.003 | 0.023 |
| 475.2 | Au | -1.6504 -0.9812 0.8258 | 0.637 | 0.225 | 0.159 | -0.189 | -0.319 | 0.378 | 0.340 |
| 486.1 | Au | -0.8298 0.5772 0.0686 | 0.154 | 0.074 | 0.001 | 0.009 | -0.013 | -0.107 | 0.076 |
| 493.6 | Au | 1.5120 -0.2596 0.2793 | 0.495 | 0.015 | 0.017 | -0.016 | 0.091 | -0.085 | 0.176 |
| 529.2 | Au | -0.6969 1.1820 0.2208 | 0.092 | 0.263 | 0.009 | 0.049 | -0.029 | -0.155 | 0.121 |
| 534.5 | Au | 0.1334 0.4604 0.8637 | 0.003 | 0.039 | 0.138 | 0.073 | 0.021 | 0.011 | 0.060 |
| 546.2 | Au | -0.7458 -0.5112 0.7801 | 0.098 | 0.046 | 0.108 | -0.071 | -0.103 | 0.067 | 0.084 |
| 569.6 | Au | -0.1443 0.3100 0.4211 | 0.003 | 0.016 | 0.029 | 0.021 | -0.010 | -0.007 | 0.016 |
| 579.7 | Au | 0.1033 -0.3903 1.4994 | 0.002 | 0.024 | 0.353 | -0.092 | 0.024 | -0.006 | 0.126 |
| 587.7 | Au | 0.4649 0.2047 -0.0483 | 0.033 | 0.006 | 0.000 | -0.002 | -0.003 | 0.015 | 0.013 |
| 598.8 | Au | -1.1694 -0.2868 -1.1517 | 0.201 | 0.012 | 0.195 | 0.049 | 0.198 | 0.049 | 0.136 |
| 601.7 | Au | 0.6335 1.3400 0.5527 | 0.058 | 0.262 | 0.045 | 0.108 | 0.051 | 0.124 | 0.122 |
| 628.3 | Au | -1.0381 0.6157 0.5685 | 0.144 | 0.051 | 0.043 | 0.047 | -0.079 | -0.085 | 0.079 |
| 640.2 | Au | 0.1197 -0.2500 0.2797 | 0.002 | 0.008 | 0.010 | -0.009 | 0.004 | -0.004 | 0.007 |
| 658.5 | Au | -0.4188 -0.6350 0.3222 | 0.021 | 0.049 | 0.013 | -0.025 | -0.016 | 0.032 | 0.028 |
| 682.1 | Au | -1.1668 -0.4487 0.5553 | 0.154 | 0.023 | 0.035 | -0.028 | -0.073 | 0.059 | 0.071 |
| 765.7 | Au | -0.6172 -1.9907 0.9745 | 0.034 | 0.357 | 0.085 | -0.175 | -0.054 | 0.111 | 0.159 |
| 805.5 | Au | -0.2141 -1.1144 0.5876 | 0.004 | 0.101 | 0.028 | -0.053 | -0.010 | 0.019 | 0.044 |
| 813.0 | Au | -0.0725 -0.2623 0.3707 | 0.000 | 0.005 | 0.011 | -0.008 | -0.002 | 0.002 | 0.006 |
| 850.2 | Au | 0.4541 -1.0211 -1.0869 | 0.015 | 0.076 | 0.086 | 0.081 | -0.036 | -0.034 | 0.059 |
| 860.4 | Au | 0.7018 0.3782 1.1355 | 0.035 | 0.010 | 0.092 | 0.031 | 0.057 | 0.019 | 0.046 |
| 884.4 | Au | 0.7324 0.1634 -0.6430 | 0.036 | 0.002 | 0.028 | -0.007 | -0.032 | 0.008 | 0.022 |
| 912.2 | Au | 0.7759 0.0303 0.0599 | 0.038 | 0.000 | 0.000 | 0.000 | 0.003 | 0.001 | 0.013 |
| 941.9 | Au | 0.5692 -0.0718 0.0908 | 0.019 | 0.000 | 0.000 | 0.000 | 0.003 | -0.002 | 0.007 |

With ε∞, the static permittivity is:

```
19.304  -1.061   0.056
-1.061   9.967   3.192
 0.056   3.192  14.745
```

Its principal values are 8.28, 16.29 and 19.45, with a mean of 14.67, of which the lattice gives 73%. It is the value at fixed cell shape, harmonic and at 0 K.

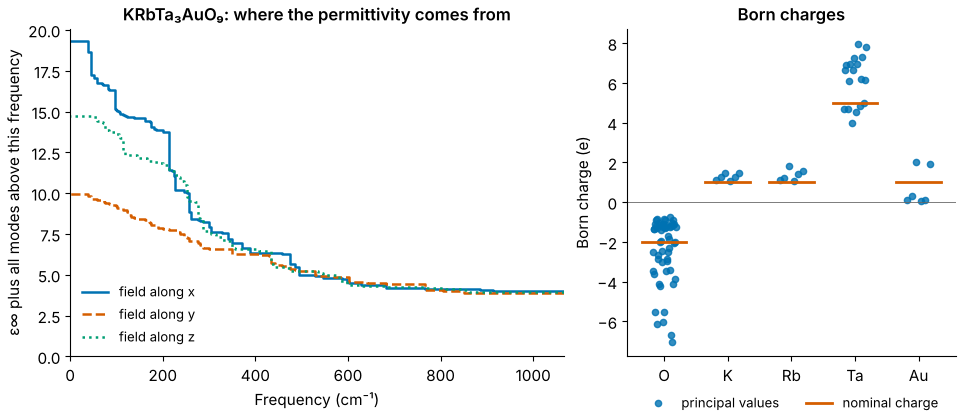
Left: the diagonal entries of the permittivity of ordering F1-1 (P-1), as ε∞ plus what each real polar mode adds, summed from the highest mode down, so that they reach the static values at zero frequency. Right: the three principal values of the Born charge of each site, by element.

#### Longitudinal modes

A long longitudinal wave of polarisation carries its own field, which stiffens it. For a wave along the unit vector q, the dynamical matrix gains 4π(e²/4πε₀) (q·p)(q·p)′/(V q·ε∞·q) between any two polar modes. The table has the polar modes' frequencies in cm⁻¹, in order, without that field and for waves along each axis. A row needn't be one mode throughout, since the field mixes them.

| No field | q along x | q along y | q along z |
| --- | --- | --- | --- |
| 39.1 | 39.6 | 39.4 | 39.2 |
| 44.9 | 46.7 | 45.4 | 45.0 |
| 51.8 | 52.1 | 51.8 | 51.8 |
| 57.9 | 58.5 | 58.0 | 58.3 |
| 67.8 | 67.8 | 67.8 | 68.0 |
| 69.9 | 70.1 | 70.0 | 69.9 |
| 73.7 | 73.7 | 74.0 | 74.0 |
| 75.2 | 75.2 | 75.4 | 76.0 |
| 82.4 | 82.9 | 82.5 | 82.5 |
| 83.2 | 83.3 | 83.4 | 83.6 |
| 91.3 | 91.3 | 91.6 | 91.4 |
| 97.4 | 99.3 | 97.6 | 97.4 |
| 99.8 | 100.5 | 99.9 | 100.0 |
| 101.0 | 102.0 | 101.8 | 101.0 |
| 106.5 | 106.6 | 106.5 | 106.9 |
| 108.7 | 109.3 | 108.7 | 109.0 |
| 114.5 | 114.8 | 115.0 | 117.2 |
| 119.2 | 119.6 | 119.3 | 121.1 |
| 123.7 | 123.7 | 124.0 | 123.8 |
| 126.5 | 126.5 | 127.8 | 126.5 |
| 132.0 | 132.0 | 132.7 | 132.0 |
| 136.9 | 137.1 | 137.8 | 137.0 |
| 144.8 | 144.8 | 145.1 | 144.9 |
| 147.5 | 147.6 | 147.6 | 148.3 |
| 160.8 | 161.5 | 161.3 | 160.8 |
| 165.5 | 165.5 | 165.5 | 166.5 |
| 169.6 | 169.6 | 170.4 | 169.6 |
| 171.8 | 172.0 | 172.4 | 172.0 |
| 175.2 | 176.2 | 176.4 | 175.3 |
| 180.6 | 181.4 | 180.7 | 180.7 |
| 184.6 | 184.7 | 184.9 | 184.6 |
| 190.3 | 190.3 | 191.9 | 190.8 |
| 200.5 | 200.8 | 201.6 | 201.1 |
| 202.7 | 202.7 | 202.7 | 202.7 |
| 214.0 | 219.1 | 214.5 | 215.7 |
| 219.2 | 220.1 | 219.2 | 219.2 |
| 223.5 | 224.5 | 223.5 | 223.6 |
| 226.7 | 233.6 | 227.0 | 228.0 |
| 233.7 | 237.4 | 234.7 | 234.3 |
| 237.6 | 237.7 | 238.8 | 238.7 |
| 245.3 | 246.0 | 247.4 | 246.5 |
| 253.2 | 253.4 | 254.0 | 255.7 |
| 257.2 | 260.3 | 260.5 | 260.3 |
| 261.4 | 269.0 | 261.5 | 262.3 |
| 269.4 | 275.4 | 269.6 | 269.6 |
| 276.2 | 278.2 | 277.7 | 280.3 |
| 281.1 | 283.5 | 282.9 | 282.7 |
| 287.1 | 289.6 | 292.5 | 299.0 |
| 299.6 | 302.2 | 301.4 | 300.9 |
| 305.2 | 314.5 | 305.6 | 309.8 |
| 315.4 | 318.5 | 315.5 | 320.8 |
| 327.7 | 327.8 | 327.7 | 334.0 |
| 340.9 | 346.1 | 340.9 | 341.6 |
| 350.6 | 355.6 | 354.5 | 355.6 |
| 355.8 | 359.3 | 359.7 | 367.5 |
| 371.2 | 377.9 | 371.3 | 372.9 |
| 387.7 | 395.8 | 387.7 | 388.3 |
| 396.0 | 403.2 | 396.1 | 396.1 |
| 407.3 | 410.8 | 408.1 | 409.0 |
| 429.8 | 429.9 | 430.0 | 430.1 |
| 434.2 | 434.4 | 439.8 | 440.2 |
| 441.7 | 441.8 | 449.5 | 455.6 |
| 457.4 | 457.5 | 459.7 | 461.2 |
| 464.7 | 464.9 | 464.7 | 468.7 |
| 475.2 | 482.0 | 481.7 | 486.0 |
| 486.1 | 488.5 | 491.4 | 490.7 |
| 493.6 | 522.5 | 496.2 | 499.0 |
| 529.2 | 534.4 | 533.6 | 529.4 |
| 534.5 | 539.3 | 541.7 | 539.1 |
| 546.2 | 563.4 | 553.4 | 552.8 |
| 569.6 | 570.2 | 570.6 | 570.2 |
| 579.7 | 579.8 | 580.9 | 587.7 |
| 587.7 | 589.0 | 588.0 | 590.9 |
| 598.8 | 601.0 | 598.9 | 601.2 |
| 601.7 | 616.9 | 618.7 | 624.3 |
| 628.3 | 640.0 | 635.8 | 639.0 |
| 640.2 | 651.7 | 642.2 | 654.3 |
| 658.5 | 663.7 | 664.8 | 667.7 |
| 682.1 | 727.7 | 685.0 | 695.4 |
| 765.7 | 775.9 | 790.0 | 777.2 |
| 805.5 | 806.4 | 812.5 | 808.6 |
| 813.0 | 813.1 | 827.9 | 815.2 |
| 850.2 | 851.8 | 859.0 | 854.6 |
| 860.4 | 866.3 | 880.7 | 878.0 |
| 884.4 | 891.6 | 888.2 | 908.4 |
| 912.2 | 922.1 | 912.2 | 912.7 |
| 941.9 | 949.1 | 942.0 | 942.1 |

The Lyddane–Sachs–Teller relation checks the bookkeeping: the product of the squared frequencies with the field, over that without it, has to equal ε(0)/ε∞ along q. Along x the product is 4.814, and 19.304/4.010 = 4.814. Along y the product is 2.555, and 9.967/3.900 = 2.555. Along z the product is 3.750, and 14.745/3.933 = 3.750.

Over all directions the highest polar vibration reaches 949 cm⁻¹, against 942 without the field.

#### Error bars

The response was calculated again on the same structure in HSE06, from a mesh of 2×2×2, to see how much rests on the functional. That run printed:

```
  ε∞ (high-frequency dielectric tensor):
        3.752606     0.015966    -0.014555
        0.015966     3.652288     0.020315
       -0.014555     0.020315     3.692936
  Born effective charges Z* (e; rows j = field, columns β = displacement):
    site 0:
        -2.50467    0.26037   -0.01519
         0.10493   -1.60400   -0.59894
         0.14553   -0.54436   -3.17160
    site 1:
        -1.36298    0.49872   -0.30706
         0.60861   -2.74729    1.17107
        -0.25914    0.88383   -2.03086
    site 2:
        -2.79766    0.02798    2.18381
         0.69356   -1.09905   -1.12569
         1.97240   -0.16007   -3.74669
    site 3:
        -3.08332   -2.08353   -1.14914
        -1.64696   -2.97234   -1.21675
        -1.63152   -2.08312   -2.17357
    site 4:
        -2.30644   -0.37271   -0.81601
        -0.41218   -2.26321    0.27403
        -0.52230    0.86456   -2.02480
    site 5:
        -2.65340    1.42625    0.39848
         1.27541   -2.62252    0.16103
         0.53348   -0.19051   -1.94498
    site 6:
        -2.97096    0.67998   -1.36486
         0.28844   -1.93577    0.02963
        -1.16337    0.20004   -2.61782
    site 7:
        -2.20780    0.51729    0.59330
         0.33875   -2.75482    0.52840
         0.53598    0.06114   -1.65907
    site 8:
        -3.08486   -0.36971    2.33318
        -0.14014   -0.89361    0.13786
         2.23146    0.31856   -4.05162
    site 9:
        -2.78648   -1.74130   -1.28106
        -1.30508   -2.25881   -1.04702
        -1.58221   -1.79409   -2.69335
    site 10:
        -1.61007    0.87255   -0.18314
         0.85725   -2.94785    0.41686
        -0.26158    0.55511   -1.39258
    site 11:
        -2.62358    0.36628   -0.26848
         0.28670   -2.27231   -0.47693
        -0.25298   -0.47533   -2.52383
    site 12:
        -2.62358    0.36628   -0.26848
         0.28670   -2.27231   -0.47693
        -0.25298   -0.47533   -2.52383
    site 13:
        -1.61007    0.87255   -0.18314
         0.85725   -2.94785    0.41686
        -0.26158    0.55511   -1.39258
    site 14:
        -3.08486   -0.36971    2.33318
        -0.14014   -0.89361    0.13786
         2.23146    0.31856   -4.05162
    site 15:
        -2.78648   -1.74130   -1.28106
        -1.30508   -2.25881   -1.04702
        -1.58221   -1.79409   -2.69335
    site 16:
        -2.97096    0.67998   -1.36486
         0.28844   -1.93577    0.02963
        -1.16337    0.20004   -2.61782
    site 17:
        -2.20780    0.51729    0.59330
         0.33875   -2.75482    0.52840
         0.53598    0.06114   -1.65907
    site 18:
        -2.30644   -0.37271   -0.81601
        -0.41218   -2.26321    0.27403
        -0.52230    0.86456   -2.02480
    site 19:
        -2.65340    1.42625    0.39848
         1.27541   -2.62252    0.16103
         0.53348   -0.19051   -1.94498
    site 20:
        -2.79766    0.02798    2.18381
         0.69356   -1.09905   -1.12569
         1.97240   -0.16007   -3.74669
    site 21:
        -3.08332   -2.08353   -1.14914
        -1.64696   -2.97234   -1.21675
        -1.63152   -2.08312   -2.17357
    site 22:
        -1.36298    0.49872   -0.30706
         0.60861   -2.74729    1.17107
        -0.25914    0.88383   -2.03086
    site 23:
        -2.50467    0.26037   -0.01519
         0.10493   -1.60400   -0.59894
         0.14553   -0.54436   -3.17160
    site 24:
        -1.89575    0.14987   -0.13611
        -0.41078   -2.43941   -0.06887
         0.16390   -0.03784   -2.29779
    site 25:
        -1.31459   -0.40665    0.19779
         0.45964   -2.74980    1.27811
        -0.31579    1.19487   -1.55104
    site 26:
        -3.37117    0.13088    2.70302
        -0.04182   -1.06707   -0.01013
         2.52451   -0.10702   -4.39969
    site 27:
        -3.39124   -2.59492   -1.34258
        -2.46157   -3.91492   -1.57849
        -1.03574   -1.29116   -1.61101
    site 28:
        -2.74669    0.41602   -1.47475
         0.07538   -2.09843    0.04981
        -1.36977    0.34194   -2.39333
    site 29:
        -2.85899    1.21536    0.70686
         0.76772   -2.11131   -0.10178
         0.82863   -0.20394   -2.17110
    site 30:
        -2.74669    0.41602   -1.47475
         0.07538   -2.09843    0.04981
        -1.36977    0.34194   -2.39333
    site 31:
        -2.85899    1.21536    0.70686
         0.76772   -2.11131   -0.10178
         0.82863   -0.20394   -2.17110
    site 32:
        -3.37117    0.13088    2.70302
        -0.04182   -1.06707   -0.01013
         2.52451   -0.10702   -4.39969
    site 33:
        -3.39124   -2.59492   -1.34258
        -2.46157   -3.91492   -1.57849
        -1.03574   -1.29116   -1.61101
    site 34:
        -1.31459   -0.40665    0.19779
         0.45964   -2.74980    1.27811
        -0.31579    1.19487   -1.55104
    site 35:
        -1.89575    0.14987   -0.13611
        -0.41078   -2.43941   -0.06887
         0.16390   -0.03784   -2.29779
    site 36:
         1.15510   -0.00269   -0.06755
        -0.08781    1.28406   -0.07951
        -0.03559   -0.07747    1.44292
    site 37:
         1.15510   -0.00269   -0.06755
        -0.08781    1.28406   -0.07951
        -0.03559   -0.07747    1.44292
    site 38:
         1.37425    0.14432   -0.11988
        -0.00724    1.33394   -0.08896
        -0.00911   -0.12588    1.12687
    site 39:
         1.37425    0.14432   -0.11988
        -0.00724    1.33394   -0.08896
        -0.00911   -0.12588    1.12687
    site 40:
         1.19267    0.13846   -0.11308
         0.17427    1.62064   -0.29718
        -0.12926   -0.20105    1.33918
    site 41:
         1.08974    0.11649    0.03867
         0.12152    1.51849   -0.01449
         0.03539    0.07146    1.44665
    site 42:
         1.08974    0.11649    0.03867
         0.12152    1.51849   -0.01449
         0.03539    0.07146    1.44665
    site 43:
         1.19267    0.13846   -0.11308
         0.17427    1.62064   -0.29718
        -0.12926   -0.20105    1.33918
    site 44:
         6.64425    0.16659   -0.26797
        -0.88490    5.50656    0.78953
         0.48889    1.02675    6.02469
    site 45:
         5.96680   -0.52437    0.03836
        -0.14209    4.92316   -0.26188
         0.02531    0.97697    6.83249
    site 46:
         5.96680   -0.52437    0.03836
        -0.14209    4.92316   -0.26188
         0.02531    0.97697    6.83249
    site 47:
         7.08631    0.23210    0.23332
        -0.41128    4.23932    0.64673
         0.24930    0.52571    6.46556
    site 48:
         7.08631    0.23210    0.23332
        -0.41128    4.23932    0.64673
         0.24930    0.52571    6.46556
    site 49:
         6.85164   -0.91916   -0.02973
        -0.07220    5.01913    0.95081
        -0.04143    0.93376    7.47818
    site 50:
         6.18026   -0.12293    0.50037
         0.19111    6.48147    1.62789
         0.06828    0.33335    5.63044
    site 51:
         6.64425    0.16659   -0.26797
        -0.88490    5.50656    0.78953
         0.48889    1.02675    6.02469
    site 52:
         7.16782    0.89603   -0.51305
         0.75892    6.03167    0.23173
        -0.63089    0.34578    5.65012
    site 53:
         6.18026   -0.12293    0.50037
         0.19111    6.48147    1.62789
         0.06828    0.33335    5.63044
    site 54:
         6.85164   -0.91916   -0.02973
        -0.07220    5.01913    0.95081
        -0.04143    0.93376    7.47818
    site 55:
         7.16782    0.89603   -0.51305
         0.75892    6.03167    0.23173
        -0.63089    0.34578    5.65012
    site 56:
         0.56604    0.46959   -0.28686
         0.52104    1.40795   -0.67120
        -0.32129   -0.67850    0.52992
    site 57:
         0.56604    0.46959   -0.28686
         0.52104    1.40795   -0.67120
        -0.32129   -0.67850    0.52992
    site 58:
         0.29578    0.41286   -0.19062
         0.50080    1.38611   -0.65567
        -0.24110   -0.66349    0.48772
    site 59:
         0.29578    0.41286   -0.19062
         0.50080    1.38611   -0.65567
        -0.24110   -0.66349    0.48772
  Z* charge neutrality: 2.128e-5 e pre-enforcement
```

Its mean ε∞ is 3.6993, and its Born charges differ from the first run's by at most 0.186 e.

The mean of ε∞ is 3.95 ± 0.02. Worked out again, it changes by 0.019 with ε∞ raised by the program's estimate of its error. With the field's response in HSE06 instead it is 3.70, which the error bar leaves out.

The mean static permittivity is 14.67 ± 0.13. Worked out again, it changes by 0.036 with every frequency raised by 0.07%, as the tests moved the first frozen mode, with its noise added in quadrature; by 0.113 with the Born charges raised by the program's estimate of their error; by 0.019 with ε∞ raised by the program's estimate of its error. In quadrature those give 0.120. With the field's response in HSE06 instead it is 14.27, which the error bar leaves out.

The error bars are numerical, and rounded up. They leave out the functional's own error, which is usually the larger, and all effects of temperature.

### Ordering F1-8 (P1)

#### The electrons' response

A steady field polarises the electrons while the nuclei stay where they are. Density-functional perturbation theory gives that response, local fields included, here in r²SCAN in our DFT code, starting from a mesh of 3×3×2 k-points. The cell is the one that was relaxed for the vibrations, in r²SCAN+rVV10, and the axes are its Cartesian ones. The gap in this run is 2.43 eV.

It printed the following, with the sites numbered from 0 in the order O1, O2, O3, O4, O5, O6, O7, O8, O9, O10, O11, O12, O13, O14, O15, O16, O17, O18, O19, O20, O21, O22, O23, O24, O25, O26, O27, O28, O29, O30, O31, O32, O33, O34, O35, O36, K1, K2, K3, K4, Rb1, Rb2, Rb3, Rb4, Ta1, Ta2, Ta3, Ta4, Ta5, Ta6, Ta7, Ta8, Ta9, Ta10, Ta11, Ta12, Au1, Au2, Au3, Au4.

```
  ε∞ (high-frequency dielectric tensor):
        3.999324     0.035509     0.023943
        0.035509     3.894549    -0.015648
        0.023943    -0.015648     3.922007
  Born effective charges Z* (e; rows j = field, columns β = displacement):
    site 0:
        -2.51186    0.27225   -0.00047
         0.08597   -1.55693    0.60051
        -0.16506    0.56696   -3.22410
    site 1:
        -1.33626    0.50783    0.31136
         0.61342   -2.72683   -1.16184
         0.25063   -0.84955   -1.98223
    site 2:
        -2.83056    0.01892   -2.21974
         0.78752   -1.07505    1.27230
        -1.97863    0.17294   -3.72733
    site 3:
        -3.08943   -2.10969    1.15682
        -1.63482   -2.95569    1.22779
         1.68443    2.17085   -2.19863
    site 4:
        -2.29077   -0.37207    0.85948
        -0.44932   -2.26985   -0.27742
         0.51439   -0.88703   -1.99890
    site 5:
        -2.69575    1.44011   -0.38776
         1.32089   -2.62258   -0.19022
        -0.53316    0.19195   -1.95477
    site 6:
        -2.96924    0.73497    1.40922
         0.27509   -1.91704   -0.03578
         1.19193   -0.22871   -2.68366
    site 7:
        -2.19913    0.53257   -0.58821
         0.37599   -2.76447   -0.53664
        -0.55214   -0.05261   -1.64433
    site 8:
        -3.12878   -0.39222   -2.38580
        -0.11692   -0.89092   -0.11773
        -2.29770   -0.33898   -4.08624
    site 9:
        -2.78859   -1.77236    1.25828
        -1.28602   -2.21418    0.98012
         1.62773    1.84428   -2.68678
    site 10:
        -1.56794    0.85862    0.19355
         0.80772   -2.96018   -0.45829
         0.27126   -0.59763   -1.39072
    site 11:
        -2.65404    0.39472    0.27647
         0.31264   -2.32596    0.50188
         0.25479    0.48144   -2.55642
    site 12:
        -2.61955    0.40569    0.28331
         0.32082   -2.29087    0.52658
         0.26889    0.50149   -2.55246
    site 13:
        -1.56606    0.83300    0.22597
         0.73654   -2.89688   -0.42961
         0.28299   -0.55389   -1.36771
    site 14:
        -3.08361   -0.40551   -2.33830
        -0.11567   -0.84281   -0.13372
        -2.21094   -0.36102   -4.08517
    site 15:
        -2.83101   -1.78427    1.24550
        -1.27206   -2.24960    0.99060
         1.60652    1.87672   -2.64440
    site 16:
        -2.95021    0.69249    1.36353
         0.25916   -1.90853   -0.06281
         1.15618   -0.25721   -2.62303
    site 17:
        -2.20576    0.52312   -0.63106
         0.35138   -2.76540   -0.59873
        -0.55640   -0.08548   -1.60437
    site 18:
        -2.30739   -0.37748    0.84385
        -0.47742   -2.25758   -0.23742
         0.52692   -0.83085   -2.03089
    site 19:
        -2.70410    1.47111   -0.40515
         1.31861   -2.64770   -0.14292
        -0.56172    0.21776   -1.98993
    site 20:
        -2.81703    0.06074   -2.22975
         0.81467   -1.12148    1.29242
        -2.00781    0.22831   -3.72487
    site 21:
        -3.11106   -2.09482    1.20270
        -1.65540   -2.92948    1.23172
         1.70736    2.14142   -2.22351
    site 22:
        -1.33093    0.53529    0.37241
         0.66885   -2.72409   -1.24897
         0.33161   -0.92142   -2.06385
    site 23:
        -2.58110    0.26488    0.00513
         0.08626   -1.57555    0.60661
        -0.16757    0.56029   -3.24618
    site 24:
        -1.87598    0.12672    0.14947
        -0.48388   -2.47837    0.09742
        -0.17383    0.01675   -2.27347
    site 25:
        -1.26408   -0.41317   -0.20276
         0.48082   -2.66891   -1.28046
         0.33567   -1.17406   -1.51350
    site 26:
        -3.42491    0.16003   -2.76663
        -0.05684   -1.03455    0.03130
        -2.55654    0.15451   -4.42489
    site 27:
        -3.42207   -2.69994    1.37379
        -2.56738   -4.07257    1.66084
         1.03082    1.32706   -1.56815
    site 28:
        -2.77453    0.39827    1.50100
         0.05969   -2.10495   -0.02980
         1.38408   -0.32751   -2.37183
    site 29:
        -2.89280    1.26282   -0.71729
         0.74733   -2.06787    0.07945
        -0.84935    0.19513   -2.17772
    site 30:
        -2.79538    0.44354    1.50826
         0.06882   -2.11817   -0.02303
         1.38729   -0.35587   -2.37725
    site 31:
        -2.92557    1.27580   -0.70603
         0.75884   -2.04158    0.08429
        -0.86980    0.21139   -2.15894
    site 32:
        -3.42963    0.12083   -2.78218
        -0.07069   -1.04651    0.00967
        -2.57872    0.11290   -4.46533
    site 33:
        -3.41979   -2.70041    1.38403
        -2.57687   -4.08342    1.66660
         1.03282    1.31338   -1.58858
    site 34:
        -1.26831   -0.40190   -0.20403
         0.49559   -2.68974   -1.25836
         0.32763   -1.17459   -1.47947
    site 35:
        -1.91145    0.13990    0.15282
        -0.44808   -2.47535    0.08303
        -0.14957    0.02658   -2.29654
    site 36:
         1.15387   -0.00153    0.08074
        -0.08239    1.26706    0.08774
         0.05059    0.07662    1.46157
    site 37:
         1.09933    0.09471   -0.03670
         0.08016    1.48187   -0.00472
        -0.05093   -0.08877    1.35758
    site 38:
         1.38914    0.15558    0.12534
        -0.00434    1.32610    0.09753
         0.00866    0.13097    1.12311
    site 39:
         1.39097    0.15678    0.13108
        -0.00021    1.33200    0.08592
         0.01512    0.12673    1.12044
    site 40:
         1.19695    0.13904    0.11419
         0.17719    1.64224    0.30210
         0.13394    0.21802    1.32745
    site 41:
         1.09083    0.11497   -0.04681
         0.10852    1.53118    0.00588
        -0.04346   -0.07310    1.42505
    site 42:
         1.18453    0.16243    0.09217
         0.20573    1.64473    0.30289
         0.09922    0.20298    1.32960
    site 43:
         1.15906   -0.00490    0.09870
        -0.07139    1.35253    0.10093
         0.05980    0.11088    1.48917
    site 44:
         6.72770    0.18935    0.30704
        -0.99903    5.47098   -0.91318
        -0.48716   -1.13023    6.01354
    site 45:
         5.90176   -0.53492   -0.09257
        -0.14816    4.84733    0.35596
        -0.05059   -0.94589    6.89407
    site 46:
         5.97616   -0.53471   -0.05286
        -0.18967    4.84844    0.31407
        -0.00776   -1.03061    6.82971
    site 47:
         7.10915    0.25763   -0.16033
        -0.35106    4.20986   -0.55158
        -0.20077   -0.53974    6.51198
    site 48:
         7.11751    0.26850   -0.23684
        -0.34880    4.11655   -0.57855
        -0.27707   -0.58735    6.48682
    site 49:
         6.99108   -0.99511   -0.03536
        -0.02596    4.82888   -1.00665
         0.03323   -0.93086    7.63280
    site 50:
         6.24777   -0.10434   -0.57361
         0.18142    6.64571   -1.87237
        -0.03446   -0.32796    5.56717
    site 51:
         6.71900    0.15524    0.33104
        -1.01910    5.52430   -0.82706
        -0.54121   -1.15268    6.04801
    site 52:
         7.23138    0.88564    0.54660
         0.85751    6.02381   -0.31388
         0.63499   -0.48441    5.64734
    site 53:
         6.20389   -0.09216   -0.58645
         0.16849    6.63600   -1.87867
        -0.05897   -0.37419    5.60535
    site 54:
         6.92329   -1.02842    0.06056
        -0.04571    4.94195   -0.96131
         0.06317   -0.99265    7.61980
    site 55:
         7.25403    0.92595    0.56641
         0.89590    6.08977   -0.27113
         0.67203   -0.37775    5.61756
    site 56:
         0.52667    0.48720    0.26535
         0.52733    1.41767    0.71014
         0.29652    0.71880    0.48821
    site 57:
         0.50975    0.49813    0.25186
         0.54504    1.41612    0.70729
         0.29764    0.74440    0.46986
    site 58:
         0.22322    0.43601    0.17205
         0.50875    1.39879    0.69983
         0.21159    0.69877    0.44689
    site 59:
         0.24763    0.41858    0.16659
         0.49448    1.37775    0.68945
         0.21090    0.69234    0.47307
  Z* charge neutrality: 7.744e-2 e pre-enforcement
  solved inside a basis spanned on kpoints, on 4×4×4 k-points, taken by the longest dipole's decay: ε∞ is read to err by 1.9e-2, Z* by 1.2e-1 e
```

From the change between its meshes, our DFT code puts the error of ε∞ at 0.019 and that of the charges at 0.12 e.

The principal values of the electronic permittivity ε∞ are 3.873, 3.929 and 4.014, with a mean of 3.939. Their square roots, 1.968, 1.982 and 2.004, are the refractive indices well below the gap and above the vibrations.

#### Born charges

A Born charge Z*(αβ) is the dipole along α that appears for each Å that the atom moves along β, which is also the force along β in a field along α. The charges have to sum to zero over the cell. Our DFT code's raw ones missed that by 0.077 e, which it took off itself. The printed tensors come to the following in e, for one atom of each site:

| Site | Atoms | Mean | Principal values of the symmetric part |
| --- | --- | --- | --- |
| O1 | 1 | -2.431 | -3.43 -2.51 -1.35 |
| O2 | 1 | -2.015 | -3.60 -1.33 -1.12 |
| O3 | 1 | -2.544 | -5.57 -1.20 -0.86 |
| O4 | 1 | -2.748 | -6.13 -1.28 -0.83 |
| O5 | 1 | -2.187 | -2.86 -2.67 -1.03 |
| O6 | 1 | -2.424 | -4.09 -2.04 -1.15 |
| O7 | 1 | -2.523 | -4.23 -1.95 -1.39 |
| O8 | 1 | -2.203 | -3.02 -2.45 -1.14 |
| O9 | 1 | -2.702 | -6.02 -1.23 -0.86 |
| O10 | 1 | -2.563 | -5.50 -1.30 -0.89 |
| O11 | 1 | -1.973 | -3.51 -1.24 -1.18 |
| O12 | 1 | -2.512 | -2.95 -2.86 -1.73 |
| O13 | 1 | -2.488 | -2.95 -2.84 -1.67 |
| O14 | 1 | -1.944 | -3.41 -1.23 -1.19 |
| O15 | 1 | -2.671 | -5.94 -1.26 -0.81 |
| O16 | 1 | -2.575 | -5.51 -1.31 -0.90 |
| O17 | 1 | -2.494 | -4.15 -1.91 -1.42 |
| O18 | 1 | -2.192 | -3.00 -2.49 -1.08 |
| O19 | 1 | -2.199 | -2.87 -2.65 -1.07 |
| O20 | 1 | -2.447 | -4.14 -2.05 -1.16 |
| O21 | 1 | -2.554 | -5.61 -1.18 -0.87 |
| O22 | 1 | -2.755 | -6.15 -1.26 -0.85 |
| O23 | 1 | -2.040 | -3.73 -1.29 -1.10 |
| O24 | 1 | -2.468 | -3.45 -2.58 -1.37 |
| O25 | 1 | -2.209 | -2.54 -2.26 -1.83 |
| O26 | 1 | -1.815 | -3.45 -1.26 -0.73 |
| O27 | 1 | -2.961 | -6.63 -1.22 -1.03 |
| O28 | 1 | -3.021 | -7.07 -1.12 -0.87 |
| O29 | 1 | -2.417 | -4.07 -2.06 -1.12 |
| O30 | 1 | -2.379 | -3.88 -2.01 -1.25 |
| O31 | 1 | -2.430 | -4.10 -2.07 -1.12 |
| O32 | 1 | -2.375 | -3.91 -1.98 -1.24 |
| O33 | 1 | -2.980 | -6.68 -1.22 -1.04 |
| O34 | 1 | -3.031 | -7.08 -1.12 -0.89 |
| O35 | 1 | -1.813 | -3.45 -1.27 -0.72 |
| O36 | 1 | -2.228 | -2.53 -2.28 -1.87 |
| K1 | 1 | 1.294 | 1.12 1.27 1.50 |
| K2 | 1 | 1.313 | 1.08 1.34 1.52 |
| K3 | 1 | 1.279 | 1.07 1.29 1.48 |
| K4 | 1 | 1.281 | 1.07 1.29 1.49 |
| Rb1 | 1 | 1.389 | 1.12 1.20 1.85 |
| Rb2 | 1 | 1.349 | 1.06 1.42 1.57 |
| Rb3 | 1 | 1.386 | 1.12 1.19 1.85 |
| Rb4 | 1 | 1.334 | 1.12 1.32 1.55 |
| Ta1 | 1 | 6.071 | 4.62 6.62 6.97 |
| Ta2 | 1 | 5.881 | 4.70 6.00 6.94 |
| Ta3 | 1 | 5.885 | 4.68 6.08 6.89 |
| Ta4 | 1 | 5.944 | 4.08 6.58 7.16 |
| Ta5 | 1 | 5.907 | 3.98 6.52 7.22 |
| Ta6 | 1 | 6.484 | 4.43 7.06 7.96 |
| Ta7 | 1 | 6.154 | 4.84 6.25 7.37 |
| Ta8 | 1 | 6.097 | 4.68 6.63 6.98 |
| Ta9 | 1 | 6.301 | 4.96 6.20 7.75 |
| Ta10 | 1 | 6.148 | 4.84 6.21 7.40 |
| Ta11 | 1 | 6.495 | 4.52 6.97 7.99 |
| Ta12 | 1 | 6.320 | 4.99 6.14 7.83 |
| Au1 | 1 | 0.811 | 0.10 0.30 2.03 |
| Au2 | 1 | 0.799 | 0.08 0.28 2.04 |
| Au3 | 1 | 0.690 | 0.02 0.12 1.92 |
| Au4 | 1 | 0.699 | 0.05 0.15 1.90 |

The mean Born charges are -2.43 on O (nominally -2), +1.29 on K (nominally +1), +1.36 on Rb (nominally +1), +6.14 on Ta (nominally +5) and +0.75 on Au (nominally +1). A Born charge differs from the ion's own charge because electrons shift along the bonds as their lengths change. The nominal charges are only those assumed for the formula, and needn't be the ions' own.

#### The lattice's part

In a slow field the ions move too, along the modes that were calculated for the vibrations at Γ. A mode with the mass-weighted eigenvector e has the dipole p(α) = Σ Z*(αβ) e(β)/√m, summed over the atoms, and adds 4π(e²/4πε₀) p(α) p(β)/(V ω²) to the permittivity, where e²/4πε₀ = 14.400 eV Å.

For the mode that adds most, at 214 cm⁻¹ (A), |p|² is 2.08934 e²/amu, ω² is 0.16893 eV/Å²/amu and V is 935.27 Å³. So it adds 4π × 14.400 × 2.08934/(935.27 × 0.16893) = 2.393 to the trace, or 0.798 to the mean. All the real modes that carry a dipole follow.

| cm⁻¹ | Symmetry | Dipole p (e/√amu) | Δε xx | yy | zz | yz | xz | xy | Mean |
| --- | --- | --- | --- | --- | --- | --- | --- | --- | --- |
| 34.1 | A | -0.1742 0.0748 -0.0120 | 1.371 | 0.253 | 0.006 | -0.040 | 0.094 | -0.589 | 0.543 |
| 38.5 | A | -0.0955 0.0321 0.0005 | 0.324 | 0.037 | 0.000 | 0.001 | -0.002 | -0.109 | 0.120 |
| 42.6 | A | -0.1589 0.0623 0.0729 | 0.732 | 0.113 | 0.154 | 0.132 | -0.335 | -0.287 | 0.333 |
| 44.2 | A | 0.0220 -0.0077 -0.0148 | 0.013 | 0.002 | 0.006 | 0.003 | -0.009 | -0.005 | 0.007 |
| 48.1 | A | 0.0234 -0.0204 -0.0083 | 0.012 | 0.009 | 0.002 | 0.004 | -0.004 | -0.011 | 0.008 |
| 50.8 | A | 0.0733 -0.0099 0.0122 | 0.109 | 0.002 | 0.003 | -0.002 | 0.018 | -0.015 | 0.038 |
| 52.7 | A | -0.0349 -0.0211 0.0209 | 0.023 | 0.008 | 0.008 | -0.008 | -0.014 | 0.014 | 0.013 |
| 59.7 | A | 0.1069 -0.0402 0.0909 | 0.169 | 0.024 | 0.122 | -0.054 | 0.144 | -0.063 | 0.105 |
| 62.5 | A | 0.0213 0.0127 0.0029 | 0.006 | 0.002 | 0.000 | 0.000 | 0.001 | 0.004 | 0.003 |
| 64.3 | A | 0.0030 0.0516 -0.1202 | 0.000 | 0.034 | 0.184 | -0.079 | -0.005 | 0.002 | 0.073 |
| 68.3 | A | -0.1158 -0.0305 -0.0196 | 0.151 | 0.010 | 0.004 | 0.007 | 0.026 | 0.040 | 0.055 |
| 68.4 | A | -0.1194 -0.0153 -0.0638 | 0.160 | 0.003 | 0.046 | 0.011 | 0.086 | 0.021 | 0.070 |
| 70.6 | A | 0.0921 0.0180 -0.0417 | 0.089 | 0.003 | 0.018 | -0.008 | -0.040 | 0.017 | 0.037 |
| 72.6 | A | 0.0290 0.0334 -0.0541 | 0.008 | 0.011 | 0.029 | -0.018 | -0.016 | 0.010 | 0.016 |
| 74.6 | A | -0.0811 0.0904 -0.2229 | 0.062 | 0.077 | 0.470 | -0.191 | 0.171 | -0.069 | 0.203 |
| 75.0 | A | 0.0101 -0.0199 0.0076 | 0.001 | 0.004 | 0.001 | -0.001 | 0.001 | -0.002 | 0.002 |
| 77.1 | A | 0.0855 0.0244 -0.0095 | 0.065 | 0.005 | 0.001 | -0.002 | -0.007 | 0.018 | 0.024 |
| 80.5 | A | 0.1833 -0.0439 0.0194 | 0.273 | 0.016 | 0.003 | -0.007 | 0.029 | -0.065 | 0.097 |
| 81.4 | A | 0.0632 0.0050 0.0174 | 0.032 | 0.000 | 0.002 | 0.001 | 0.009 | 0.003 | 0.011 |
| 83.4 | A | -0.1595 0.0411 0.0015 | 0.193 | 0.013 | 0.000 | 0.000 | -0.002 | -0.050 | 0.068 |
| 83.7 | A | -0.0289 0.0272 0.0951 | 0.006 | 0.006 | 0.068 | 0.019 | -0.021 | -0.006 | 0.027 |
| 85.3 | A | -0.0110 -0.0905 0.0275 | 0.001 | 0.059 | 0.005 | -0.018 | -0.002 | 0.007 | 0.022 |
| 87.3 | A | 0.2043 0.0267 -0.0477 | 0.288 | 0.005 | 0.016 | -0.009 | -0.067 | 0.038 | 0.103 |
| 90.4 | A | 0.0094 -0.0186 -0.0454 | 0.001 | 0.002 | 0.013 | 0.005 | -0.003 | -0.001 | 0.005 |
| 95.0 | A | 0.1158 -0.0559 -0.1079 | 0.078 | 0.018 | 0.068 | 0.035 | -0.073 | -0.038 | 0.055 |
| 96.4 | A | 0.2295 0.0745 -0.0608 | 0.298 | 0.031 | 0.021 | -0.026 | -0.079 | 0.097 | 0.117 |
| 98.6 | A | -0.0669 0.0551 -0.0634 | 0.024 | 0.016 | 0.022 | -0.019 | 0.023 | -0.020 | 0.021 |
| 99.0 | A | 0.0734 0.0458 0.0525 | 0.029 | 0.011 | 0.015 | 0.013 | 0.021 | 0.018 | 0.018 |
| 99.8 | A | -0.0003 -0.0519 0.0472 | 0.000 | 0.014 | 0.012 | -0.013 | 0.000 | 0.000 | 0.009 |
| 102.6 | A | -0.1984 0.1141 -0.0521 | 0.197 | 0.065 | 0.014 | -0.030 | 0.052 | -0.113 | 0.092 |
| 103.0 | A | 0.0476 0.1123 -0.0961 | 0.011 | 0.062 | 0.046 | -0.053 | -0.023 | 0.026 | 0.040 |
| 106.0 | A | 0.0047 -0.0095 0.2226 | 0.000 | 0.000 | 0.232 | -0.010 | 0.005 | 0.000 | 0.078 |
| 106.8 | A | -0.1222 0.0295 0.1491 | 0.069 | 0.004 | 0.103 | 0.020 | -0.084 | -0.017 | 0.059 |
| 109.2 | A | 0.1068 -0.0496 -0.0049 | 0.050 | 0.011 | 0.000 | 0.001 | -0.002 | -0.023 | 0.020 |
| 112.1 | A | -0.1594 0.0628 -0.1054 | 0.106 | 0.017 | 0.047 | -0.028 | 0.070 | -0.042 | 0.057 |
| 114.1 | A | -0.1152 0.0642 -0.3329 | 0.054 | 0.017 | 0.448 | -0.086 | 0.155 | -0.030 | 0.173 |
| 115.8 | A | -0.0027 0.0116 0.1726 | 0.000 | 0.001 | 0.117 | 0.008 | -0.002 | 0.000 | 0.039 |
| 120.1 | A | 0.0633 0.0493 0.1187 | 0.015 | 0.009 | 0.051 | 0.021 | 0.027 | 0.011 | 0.025 |
| 120.4 | A | -0.0316 -0.0261 -0.0255 | 0.004 | 0.002 | 0.002 | 0.002 | 0.003 | 0.003 | 0.003 |
| 121.8 | A | -0.1122 0.0889 -0.0515 | 0.045 | 0.028 | 0.009 | -0.016 | 0.020 | -0.035 | 0.027 |
| 125.5 | A | 0.0440 -0.2027 0.0121 | 0.006 | 0.137 | 0.000 | -0.008 | 0.002 | -0.030 | 0.048 |
| 127.6 | A | -0.0167 0.0814 -0.0535 | 0.001 | 0.021 | 0.009 | -0.014 | 0.003 | -0.004 | 0.011 |
| 128.3 | A | 0.0077 0.1749 -0.0944 | 0.000 | 0.098 | 0.029 | -0.053 | -0.002 | 0.004 | 0.042 |
| 130.5 | A | -0.0029 -0.0730 0.0588 | 0.000 | 0.016 | 0.011 | -0.013 | -0.001 | 0.001 | 0.009 |
| 133.9 | A | 0.0729 0.2386 0.0992 | 0.016 | 0.167 | 0.029 | 0.069 | 0.021 | 0.051 | 0.070 |
| 137.9 | A | -0.1765 -0.2687 0.0361 | 0.086 | 0.200 | 0.004 | -0.027 | -0.018 | 0.131 | 0.097 |
| 140.6 | A | 0.0324 -0.0288 0.0448 | 0.003 | 0.002 | 0.005 | -0.003 | 0.004 | -0.002 | 0.003 |
| 142.3 | A | -0.0137 -0.0771 -0.1212 | 0.000 | 0.015 | 0.038 | 0.024 | 0.004 | 0.003 | 0.018 |
| 145.7 | A | 0.0052 0.0895 -0.0187 | 0.000 | 0.020 | 0.001 | -0.004 | 0.000 | 0.001 | 0.007 |
| 146.5 | A | 0.0342 0.1004 -0.1233 | 0.003 | 0.025 | 0.037 | -0.030 | -0.010 | 0.008 | 0.022 |
| 149.0 | A | -0.0397 -0.0228 -0.1702 | 0.004 | 0.001 | 0.069 | 0.009 | 0.016 | 0.002 | 0.025 |
| 152.2 | A | 0.0520 -0.0627 -0.0029 | 0.006 | 0.009 | 0.000 | 0.000 | 0.000 | -0.007 | 0.005 |
| 156.7 | A | -0.0292 -0.0024 -0.0498 | 0.002 | 0.000 | 0.005 | 0.000 | 0.003 | 0.000 | 0.002 |
| 160.0 | A | 0.0920 -0.0613 0.1556 | 0.017 | 0.008 | 0.050 | -0.020 | 0.029 | -0.012 | 0.025 |
| 162.1 | A | -0.2506 0.1889 0.1553 | 0.126 | 0.071 | 0.048 | 0.059 | -0.078 | -0.095 | 0.082 |
| 164.7 | A | 0.0816 -0.0008 0.0765 | 0.013 | 0.000 | 0.011 | 0.000 | 0.012 | 0.000 | 0.008 |
| 166.0 | A | 0.0388 0.0050 0.1074 | 0.003 | 0.000 | 0.022 | 0.001 | 0.008 | 0.000 | 0.008 |
| 168.8 | A | -0.1479 -0.1292 -0.0668 | 0.040 | 0.031 | 0.008 | 0.016 | 0.018 | 0.035 | 0.026 |
| 170.3 | A | -0.0354 0.0702 -0.0719 | 0.002 | 0.009 | 0.009 | -0.009 | 0.005 | -0.005 | 0.007 |
| 171.2 | A | -0.1312 0.3133 -0.1022 | 0.031 | 0.176 | 0.019 | -0.057 | 0.024 | -0.074 | 0.075 |
| 173.5 | A | 0.0831 -0.0979 0.0860 | 0.012 | 0.017 | 0.013 | -0.015 | 0.012 | -0.014 | 0.014 |
| 175.9 | A | -0.4797 0.1008 -0.0265 | 0.391 | 0.017 | 0.001 | -0.005 | 0.022 | -0.082 | 0.137 |
| 179.3 | A | -0.1086 0.0313 -0.0722 | 0.019 | 0.002 | 0.009 | -0.004 | 0.013 | -0.006 | 0.010 |
| 182.5 | A | -0.1029 0.0639 -0.1357 | 0.017 | 0.006 | 0.029 | -0.014 | 0.022 | -0.010 | 0.017 |
| 185.1 | A | 0.0638 0.1986 0.0591 | 0.006 | 0.061 | 0.005 | 0.018 | 0.006 | 0.019 | 0.024 |
| 186.4 | A | -0.0099 0.3034 -0.1578 | 0.000 | 0.139 | 0.038 | -0.072 | 0.002 | -0.005 | 0.059 |
| 189.9 | A | 0.0026 0.0971 -0.0531 | 0.000 | 0.014 | 0.004 | -0.008 | 0.000 | 0.000 | 0.006 |
| 197.0 | A | -0.1737 -0.0760 -0.3141 | 0.041 | 0.008 | 0.134 | 0.032 | 0.074 | 0.018 | 0.061 |
| 199.9 | A | 0.1627 0.0860 0.1850 | 0.035 | 0.010 | 0.045 | 0.021 | 0.040 | 0.018 | 0.030 |
| 200.9 | A | 0.0832 0.0860 0.0093 | 0.009 | 0.010 | 0.000 | 0.001 | 0.001 | 0.009 | 0.006 |
| 201.2 | A | -0.0874 0.0183 -0.0221 | 0.010 | 0.000 | 0.001 | -0.001 | 0.003 | -0.002 | 0.004 |
| 209.7 | A | 0.3160 0.0321 -0.1113 | 0.120 | 0.001 | 0.015 | -0.004 | -0.042 | 0.012 | 0.045 |
| 214.3 | A | -1.3587 -0.1823 0.4583 | 2.114 | 0.038 | 0.241 | -0.096 | -0.713 | 0.284 | 0.798 |
| 217.9 | A | -0.1093 0.0233 -0.1181 | 0.013 | 0.001 | 0.015 | -0.003 | 0.014 | -0.003 | 0.010 |
| 220.1 | A | 0.5171 0.0405 -0.1523 | 0.290 | 0.002 | 0.025 | -0.007 | -0.086 | 0.023 | 0.106 |
| 223.1 | A | -0.7265 -0.0107 -0.2324 | 0.558 | 0.000 | 0.057 | 0.003 | 0.178 | 0.008 | 0.205 |
| 224.1 | A | -0.2567 0.0167 -0.1105 | 0.069 | 0.000 | 0.013 | -0.002 | 0.030 | -0.004 | 0.027 |
| 226.0 | A | 0.5226 -0.1720 0.5020 | 0.281 | 0.030 | 0.260 | -0.089 | 0.270 | -0.093 | 0.190 |
| 228.4 | A | -0.1321 0.0980 -0.1126 | 0.018 | 0.010 | 0.013 | -0.011 | 0.015 | -0.013 | 0.013 |
| 230.8 | A | 0.0351 -0.1975 0.2897 | 0.001 | 0.039 | 0.083 | -0.057 | 0.010 | -0.007 | 0.041 |
| 233.0 | A | -0.3186 0.3320 -0.4309 | 0.098 | 0.107 | 0.180 | -0.139 | 0.133 | -0.103 | 0.128 |
| 235.2 | A | -0.2963 -0.2231 0.3167 | 0.084 | 0.047 | 0.095 | -0.067 | -0.089 | 0.063 | 0.075 |
| 236.4 | A | -0.0433 0.1781 -0.2431 | 0.002 | 0.030 | 0.056 | -0.041 | 0.010 | -0.007 | 0.029 |
| 244.9 | A | -0.2575 -0.4416 0.5093 | 0.058 | 0.171 | 0.227 | -0.197 | -0.115 | 0.100 | 0.152 |
| 245.9 | A | -0.0185 -0.0795 0.1398 | 0.000 | 0.005 | 0.017 | -0.010 | -0.002 | 0.001 | 0.008 |
| 250.3 | A | -0.0114 0.0540 -0.1515 | 0.000 | 0.002 | 0.019 | -0.007 | 0.001 | -0.001 | 0.007 |
| 252.1 | A | 0.0113 0.3572 -0.8379 | 0.000 | 0.106 | 0.581 | -0.248 | -0.008 | 0.003 | 0.229 |
| 254.6 | A | -1.2778 0.4060 -0.3656 | 1.325 | 0.134 | 0.108 | -0.120 | 0.379 | -0.421 | 0.522 |
| 260.4 | A | -0.6766 -0.0774 0.3192 | 0.355 | 0.005 | 0.079 | -0.019 | -0.168 | 0.041 | 0.146 |
| 265.1 | A | 0.0439 -0.1313 0.2768 | 0.001 | 0.013 | 0.057 | -0.027 | 0.009 | -0.004 | 0.024 |
| 266.3 | A | 0.0345 -0.0980 0.1290 | 0.001 | 0.007 | 0.012 | -0.009 | 0.003 | -0.003 | 0.007 |
| 268.1 | A | 0.1623 0.0096 -0.0684 | 0.019 | 0.000 | 0.003 | 0.000 | -0.008 | 0.001 | 0.008 |
| 268.9 | A | -0.1292 -0.0176 0.1322 | 0.012 | 0.000 | 0.013 | -0.002 | -0.012 | 0.002 | 0.008 |
| 274.6 | A | 0.0431 0.3680 -0.9820 | 0.001 | 0.094 | 0.673 | -0.252 | -0.030 | 0.011 | 0.256 |
| 281.6 | A | 0.4345 -0.2599 -0.0155 | 0.125 | 0.045 | 0.000 | 0.003 | -0.004 | -0.075 | 0.057 |
| 286.8 | A | 0.2416 0.6474 -1.2484 | 0.037 | 0.268 | 0.997 | -0.517 | -0.193 | 0.100 | 0.434 |
| 287.0 | A | -0.1280 -0.1786 0.4545 | 0.010 | 0.020 | 0.132 | -0.052 | -0.037 | 0.015 | 0.054 |
| 293.0 | A | -0.0010 0.0533 -0.0027 | 0.000 | 0.002 | 0.000 | 0.000 | 0.000 | 0.000 | 0.001 |
| 297.8 | A | 0.6937 -0.1193 -0.0437 | 0.286 | 0.008 | 0.001 | 0.003 | -0.018 | -0.049 | 0.098 |
| 298.6 | A | -0.3808 0.2048 -0.1193 | 0.086 | 0.025 | 0.008 | -0.014 | 0.027 | -0.046 | 0.040 |
| 301.3 | A | 0.0564 -0.0508 0.0103 | 0.002 | 0.001 | 0.000 | 0.000 | 0.000 | -0.002 | 0.001 |
| 306.5 | A | -0.6406 -0.1833 0.6058 | 0.230 | 0.019 | 0.206 | -0.062 | -0.217 | 0.066 | 0.151 |
| 311.3 | A | 0.1242 -0.0641 -0.2282 | 0.008 | 0.002 | 0.028 | 0.008 | -0.015 | -0.004 | 0.013 |
| 315.8 | A | 0.1515 -0.1089 -0.4771 | 0.012 | 0.006 | 0.120 | 0.027 | -0.038 | -0.009 | 0.046 |
| 322.4 | A | -0.0620 0.0425 -0.2384 | 0.002 | 0.001 | 0.029 | -0.005 | 0.007 | -0.001 | 0.011 |
| 323.0 | A | 0.0518 0.1047 -0.4557 | 0.001 | 0.006 | 0.105 | -0.024 | -0.012 | 0.003 | 0.037 |
| 325.5 | A | 0.1022 0.0551 -0.3380 | 0.005 | 0.002 | 0.057 | -0.009 | -0.017 | 0.003 | 0.021 |
| 341.1 | A | 0.9613 -0.0733 -0.2469 | 0.418 | 0.002 | 0.028 | 0.008 | -0.107 | -0.032 | 0.149 |
| 344.8 | A | -0.2319 0.1835 -0.2321 | 0.024 | 0.015 | 0.024 | -0.019 | 0.024 | -0.019 | 0.021 |
| 350.6 | A | 0.7122 -0.7512 0.9408 | 0.217 | 0.242 | 0.379 | -0.303 | 0.287 | -0.229 | 0.279 |
| 352.0 | A | -0.1106 0.2502 -0.0990 | 0.005 | 0.027 | 0.004 | -0.011 | 0.005 | -0.012 | 0.012 |
| 355.2 | A | 0.0397 -0.1884 -0.3473 | 0.001 | 0.015 | 0.050 | 0.027 | -0.006 | -0.003 | 0.022 |
| 362.0 | A | -0.0067 0.0491 -0.0282 | 0.000 | 0.001 | 0.000 | -0.001 | 0.000 | 0.000 | 0.000 |
| 367.3 | A | 0.1570 -0.0662 -0.0123 | 0.010 | 0.002 | 0.000 | 0.000 | -0.001 | -0.004 | 0.004 |
| 371.1 | A | -0.7974 0.0364 -0.1518 | 0.243 | 0.001 | 0.009 | -0.002 | 0.046 | -0.011 | 0.084 |
| 379.5 | A | 0.0436 -0.0038 0.1092 | 0.001 | 0.000 | 0.004 | 0.000 | 0.002 | 0.000 | 0.002 |
| 387.0 | A | -0.9221 0.0381 0.2283 | 0.299 | 0.001 | 0.018 | 0.003 | -0.074 | -0.012 | 0.106 |
| 396.6 | A | -0.1445 0.0477 -0.0489 | 0.007 | 0.001 | 0.001 | -0.001 | 0.002 | -0.002 | 0.003 |
| 400.2 | A | -0.0286 0.0365 0.1803 | 0.000 | 0.000 | 0.011 | 0.002 | -0.002 | 0.000 | 0.004 |
| 405.2 | A | 0.2678 -0.4214 -0.4633 | 0.023 | 0.057 | 0.069 | 0.063 | -0.040 | -0.036 | 0.050 |
| 417.7 | A | -0.1154 -0.0738 0.0402 | 0.004 | 0.002 | 0.000 | -0.001 | -0.001 | 0.003 | 0.002 |
| 419.4 | A | 0.0311 -0.0776 0.1830 | 0.000 | 0.002 | 0.010 | -0.004 | 0.002 | -0.001 | 0.004 |
| 429.8 | A | 0.0948 0.4547 -0.5449 | 0.003 | 0.059 | 0.085 | -0.071 | -0.015 | 0.012 | 0.049 |
| 434.3 | A | 0.0034 -1.3393 1.3513 | 0.000 | 0.500 | 0.509 | -0.505 | 0.001 | -0.001 | 0.336 |
| 440.0 | A | -0.1250 0.2394 1.1651 | 0.004 | 0.016 | 0.369 | 0.076 | -0.040 | -0.008 | 0.130 |
| 441.8 | A | -0.0737 0.1309 0.4127 | 0.001 | 0.005 | 0.046 | 0.015 | -0.008 | -0.003 | 0.017 |
| 452.0 | A | 0.1017 -0.0004 0.0411 | 0.003 | 0.000 | 0.000 | 0.000 | 0.001 | 0.000 | 0.001 |
| 457.9 | A | -0.1380 -0.4854 0.3003 | 0.005 | 0.059 | 0.023 | -0.037 | -0.010 | 0.017 | 0.029 |
| 460.3 | A | -0.0688 -0.1287 0.4236 | 0.001 | 0.004 | 0.045 | -0.014 | -0.007 | 0.002 | 0.017 |
| 465.6 | A | -0.2667 -0.0365 0.1868 | 0.017 | 0.000 | 0.008 | -0.002 | -0.012 | 0.002 | 0.009 |
| 476.0 | A | 1.0629 0.9174 0.6331 | 0.262 | 0.195 | 0.093 | 0.135 | 0.156 | 0.226 | 0.184 |
| 477.3 | A | -1.1030 -0.5292 -0.2556 | 0.281 | 0.065 | 0.015 | 0.031 | 0.065 | 0.135 | 0.120 |
| 481.8 | A | 0.7011 0.0243 0.2002 | 0.111 | 0.000 | 0.009 | 0.001 | 0.032 | 0.004 | 0.040 |
| 485.9 | A | -1.1680 0.2890 -0.0832 | 0.304 | 0.019 | 0.002 | -0.005 | 0.022 | -0.075 | 0.108 |
| 490.2 | A | -0.3235 0.1798 0.0590 | 0.023 | 0.007 | 0.001 | 0.002 | -0.004 | -0.013 | 0.010 |
| 493.8 | A | 0.6867 -0.1821 -0.3581 | 0.102 | 0.007 | 0.028 | 0.014 | -0.053 | -0.027 | 0.046 |
| 496.0 | A | 0.9065 -0.1451 -0.2818 | 0.176 | 0.005 | 0.017 | 0.009 | -0.055 | -0.028 | 0.066 |
| 527.6 | A | 0.1017 -0.2766 0.2244 | 0.002 | 0.014 | 0.010 | -0.012 | 0.004 | -0.005 | 0.009 |
| 530.5 | A | -0.6443 1.2273 -0.2915 | 0.078 | 0.282 | 0.016 | -0.067 | 0.035 | -0.148 | 0.125 |
| 535.8 | A | 0.3418 0.2694 -0.7030 | 0.021 | 0.013 | 0.091 | -0.035 | -0.044 | 0.017 | 0.042 |
| 539.6 | A | -0.1124 0.0578 -0.1163 | 0.002 | 0.001 | 0.002 | -0.001 | 0.002 | -0.001 | 0.002 |
| 548.3 | A | -0.7834 -0.4326 -0.8635 | 0.107 | 0.033 | 0.130 | 0.065 | 0.118 | 0.059 | 0.090 |
| 555.9 | A | -0.0443 -0.0349 -0.0028 | 0.000 | 0.000 | 0.000 | 0.000 | 0.000 | 0.000 | 0.000 |
| 569.9 | A | 0.0207 0.4167 -0.1908 | 0.000 | 0.028 | 0.006 | -0.013 | -0.001 | 0.001 | 0.011 |
| 579.5 | A | 0.0320 -0.0018 -0.0097 | 0.000 | 0.000 | 0.000 | 0.000 | 0.000 | 0.000 | 0.000 |
| 580.3 | A | 0.0742 -0.3760 -1.5367 | 0.001 | 0.022 | 0.369 | 0.090 | -0.018 | -0.004 | 0.131 |
| 583.5 | A | -0.1804 -0.0074 0.0227 | 0.005 | 0.000 | 0.000 | 0.000 | -0.001 | 0.000 | 0.002 |
| 586.8 | A | 0.4501 -0.0139 0.3985 | 0.031 | 0.000 | 0.024 | -0.001 | 0.027 | -0.001 | 0.018 |
| 594.5 | A | -1.0559 -0.1141 1.0109 | 0.166 | 0.002 | 0.152 | -0.017 | -0.159 | 0.018 | 0.107 |
| 599.0 | A | -0.7862 -1.2944 0.6924 | 0.091 | 0.246 | 0.070 | -0.131 | -0.080 | 0.149 | 0.136 |
| 602.1 | A | 0.1817 0.2649 0.0046 | 0.005 | 0.010 | 0.000 | 0.000 | 0.000 | 0.007 | 0.005 |
| 603.9 | A | 0.1167 0.0381 -0.0594 | 0.002 | 0.000 | 0.001 | 0.000 | -0.001 | 0.001 | 0.001 |
| 612.1 | A | -0.1722 -0.0033 -0.0113 | 0.004 | 0.000 | 0.000 | 0.000 | 0.000 | 0.000 | 0.001 |
| 620.5 | A | -0.2438 0.0541 -0.1142 | 0.008 | 0.000 | 0.002 | -0.001 | 0.004 | -0.002 | 0.003 |
| 632.7 | A | -0.8900 0.7569 -0.5761 | 0.104 | 0.075 | 0.044 | -0.057 | 0.067 | -0.089 | 0.074 |
| 641.9 | A | 0.1336 -0.2650 -0.1891 | 0.002 | 0.009 | 0.005 | 0.006 | -0.003 | -0.005 | 0.005 |
| 647.5 | A | -0.0260 0.2920 0.1885 | 0.000 | 0.011 | 0.004 | 0.007 | -0.001 | -0.001 | 0.005 |
| 660.6 | A | 0.4054 0.5527 0.2799 | 0.020 | 0.037 | 0.009 | 0.019 | 0.014 | 0.027 | 0.022 |
| 665.8 | A | 0.0745 0.0814 -0.0227 | 0.001 | 0.001 | 0.000 | 0.000 | 0.000 | 0.001 | 0.001 |
| 682.4 | A | -1.2440 -0.4237 -0.5935 | 0.175 | 0.020 | 0.040 | 0.028 | 0.083 | 0.060 | 0.078 |
| 693.2 | A | -0.1116 -0.0069 -0.0385 | 0.001 | 0.000 | 0.000 | 0.000 | 0.000 | 0.000 | 0.001 |
| 715.8 | A | 0.0367 -0.0171 -0.0289 | 0.000 | 0.000 | 0.000 | 0.000 | 0.000 | 0.000 | 0.000 |
| 758.3 | A | -0.0747 -0.2098 -0.0877 | 0.001 | 0.004 | 0.001 | 0.002 | 0.001 | 0.001 | 0.002 |
| 767.2 | A | 0.5845 1.9952 0.9466 | 0.031 | 0.356 | 0.080 | 0.169 | 0.049 | 0.104 | 0.155 |
| 799.6 | A | 0.2284 1.0718 0.5246 | 0.004 | 0.095 | 0.023 | 0.046 | 0.010 | 0.020 | 0.040 |
| 813.1 | A | -0.0993 -0.3364 -0.3992 | 0.001 | 0.009 | 0.013 | 0.011 | 0.003 | 0.003 | 0.007 |
| 828.6 | A | 0.1891 0.1387 0.2506 | 0.003 | 0.001 | 0.005 | 0.003 | 0.004 | 0.002 | 0.003 |
| 851.7 | A | 0.4424 -0.7560 0.8263 | 0.014 | 0.041 | 0.050 | -0.045 | 0.027 | -0.024 | 0.035 |
| 853.9 | A | 0.0146 -0.7598 0.7506 | 0.000 | 0.042 | 0.041 | -0.041 | 0.001 | -0.001 | 0.027 |
| 859.6 | A | 0.6402 0.2202 -1.0167 | 0.029 | 0.003 | 0.074 | -0.016 | -0.046 | 0.010 | 0.035 |
| 862.3 | A | -0.0865 -0.1010 0.6263 | 0.001 | 0.001 | 0.028 | -0.004 | -0.004 | 0.001 | 0.010 |
| 873.0 | A | -0.0410 0.0986 -0.0123 | 0.000 | 0.001 | 0.000 | 0.000 | 0.000 | 0.000 | 0.000 |
| 885.2 | A | -0.7893 -0.2684 -0.4366 | 0.042 | 0.005 | 0.013 | 0.008 | 0.023 | 0.014 | 0.020 |
| 907.5 | A | -0.7451 -0.0276 0.0622 | 0.035 | 0.000 | 0.000 | 0.000 | -0.003 | 0.001 | 0.012 |
| 929.0 | A | 0.0306 -0.0196 -0.0153 | 0.000 | 0.000 | 0.000 | 0.000 | 0.000 | 0.000 | 0.000 |
| 944.1 | A | 0.5180 -0.1089 -0.0027 | 0.016 | 0.001 | 0.000 | 0.000 | 0.000 | -0.003 | 0.006 |
| 951.6 | A | 0.2871 -0.0390 -0.1116 | 0.005 | 0.000 | 0.001 | 0.000 | -0.002 | -0.001 | 0.002 |

With ε∞, the static permittivity is:

```
19.749  -1.284   0.007
-1.284  10.107  -3.177
 0.007  -3.177  14.656
```

Its principal values are 8.36, 16.19 and 19.96, with a mean of 14.84, of which the lattice gives 73%. It is the value at fixed cell shape, harmonic and at 0 K.

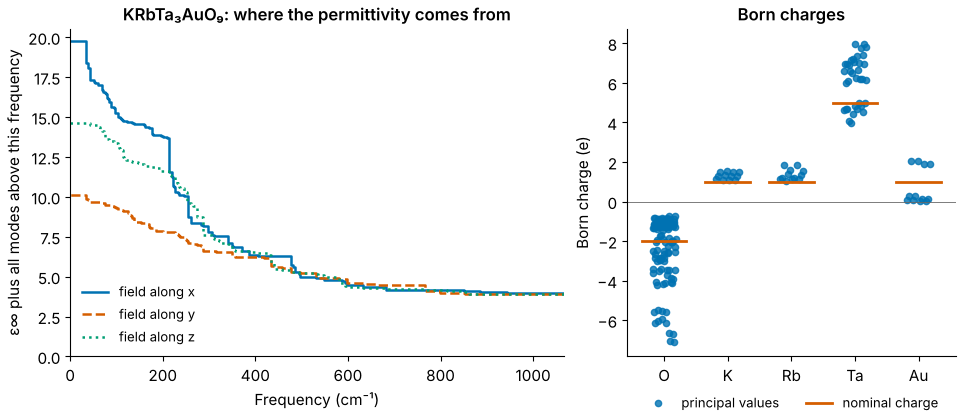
Left: the diagonal entries of the permittivity of ordering F1-8 (P1), as ε∞ plus what each real polar mode adds, summed from the highest mode down, so that they reach the static values at zero frequency. Right: the three principal values of the Born charge of each site, by element.

#### Longitudinal modes

A long longitudinal wave of polarisation carries its own field, which stiffens it. For a wave along the unit vector q, the dynamical matrix gains 4π(e²/4πε₀) (q·p)(q·p)′/(V q·ε∞·q) between any two polar modes. The table has the polar modes' frequencies in cm⁻¹, in order, without that field and for waves along each axis. A row needn't be one mode throughout, since the field mixes them.

| No field | q along x | q along y | q along z |
| --- | --- | --- | --- |
| 34.1 | 35.2 | 34.5 | 34.1 |
| 38.5 | 38.8 | 38.5 | 38.5 |
| 42.6 | 43.6 | 42.9 | 42.8 |
| 44.2 | 44.3 | 44.3 | 44.3 |
| 48.1 | 48.1 | 48.2 | 48.1 |
| 50.8 | 51.0 | 50.8 | 50.8 |
| 52.7 | 52.7 | 52.7 | 52.7 |
| 59.7 | 60.0 | 59.8 | 59.9 |
| 62.5 | 62.5 | 62.5 | 62.5 |
| 64.3 | 64.3 | 64.4 | 64.7 |
| 68.3 | 68.3 | 68.3 | 68.3 |
| 68.4 | 68.9 | 68.5 | 68.5 |
| 70.6 | 70.8 | 70.7 | 70.7 |
| 72.6 | 72.6 | 72.7 | 72.7 |
| 74.6 | 74.7 | 74.8 | 75.0 |
| 75.0 | 75.0 | 75.0 | 75.8 |
| 77.1 | 77.2 | 77.1 | 77.1 |
| 80.5 | 80.9 | 80.5 | 80.5 |
| 81.4 | 81.5 | 81.4 | 81.4 |
| 83.4 | 83.6 | 83.4 | 83.4 |
| 83.7 | 83.9 | 83.7 | 83.9 |
| 85.3 | 85.3 | 85.5 | 85.3 |
| 87.3 | 88.1 | 87.3 | 87.3 |
| 90.4 | 90.4 | 90.4 | 90.4 |
| 95.0 | 95.1 | 95.1 | 95.2 |
| 96.4 | 97.2 | 96.5 | 96.4 |
| 98.6 | 98.7 | 98.7 | 98.6 |
| 99.0 | 99.2 | 99.1 | 99.1 |
| 99.8 | 99.8 | 99.9 | 99.8 |
| 102.6 | 103.0 | 102.8 | 102.7 |
| 103.0 | 103.4 | 103.5 | 103.2 |
| 106.0 | 106.0 | 106.0 | 106.4 |
| 106.8 | 107.0 | 106.8 | 107.4 |
| 109.2 | 109.4 | 109.3 | 109.2 |
| 112.1 | 112.5 | 112.2 | 112.2 |
| 114.1 | 114.3 | 114.2 | 115.2 |
| 115.8 | 115.8 | 115.8 | 117.2 |
| 120.1 | 120.1 | 120.1 | 120.4 |
| 120.4 | 120.4 | 120.4 | 120.5 |
| 121.8 | 122.0 | 121.9 | 121.9 |
| 125.5 | 125.5 | 126.0 | 125.5 |
| 127.6 | 127.6 | 127.7 | 127.6 |
| 128.3 | 128.3 | 128.9 | 128.5 |
| 130.5 | 130.5 | 130.6 | 130.6 |
| 133.9 | 134.0 | 134.8 | 134.1 |
| 137.9 | 138.2 | 139.7 | 137.9 |
| 140.6 | 140.7 | 140.7 | 140.7 |
| 142.3 | 142.3 | 142.5 | 142.5 |
| 145.7 | 145.7 | 145.9 | 145.7 |
| 146.5 | 146.6 | 146.9 | 146.7 |
| 149.0 | 149.0 | 149.0 | 149.4 |
| 152.2 | 152.2 | 152.3 | 152.2 |
| 156.7 | 156.7 | 156.7 | 156.7 |
| 160.0 | 160.1 | 160.1 | 160.3 |
| 162.1 | 162.5 | 162.6 | 162.4 |
| 164.7 | 164.8 | 164.7 | 164.8 |
| 166.0 | 166.0 | 166.0 | 166.2 |
| 168.8 | 168.9 | 169.0 | 168.8 |
| 170.3 | 170.3 | 170.3 | 170.4 |
| 171.2 | 171.3 | 172.7 | 171.3 |
| 173.5 | 173.5 | 173.9 | 173.6 |
| 175.9 | 177.4 | 176.1 | 175.9 |
| 179.3 | 179.4 | 179.3 | 179.3 |
| 182.5 | 182.6 | 182.5 | 182.7 |
| 185.1 | 185.1 | 185.4 | 185.1 |
| 186.4 | 186.4 | 188.3 | 186.7 |
| 189.9 | 189.9 | 190.3 | 190.0 |
| 197.0 | 197.1 | 197.1 | 197.6 |
| 199.9 | 200.0 | 200.0 | 200.2 |
| 200.9 | 200.9 | 201.0 | 200.9 |
| 201.2 | 201.3 | 201.3 | 201.3 |
| 209.7 | 209.8 | 209.7 | 209.7 |
| 214.3 | 217.8 | 214.7 | 215.4 |
| 217.9 | 218.6 | 217.9 | 218.0 |
| 220.1 | 221.3 | 220.1 | 220.2 |
| 223.1 | 224.0 | 223.1 | 223.3 |
| 224.1 | 225.3 | 224.1 | 224.1 |
| 226.0 | 228.3 | 226.3 | 227.2 |
| 228.4 | 230.7 | 228.5 | 228.5 |
| 230.8 | 231.6 | 231.0 | 231.1 |
| 233.0 | 234.3 | 233.8 | 233.8 |
| 235.2 | 236.4 | 235.7 | 235.8 |
| 236.4 | 238.2 | 237.1 | 237.2 |
| 244.9 | 245.4 | 245.9 | 245.7 |
| 245.9 | 245.9 | 246.9 | 246.3 |
| 250.3 | 250.3 | 250.3 | 250.4 |
| 252.1 | 252.1 | 253.0 | 254.1 |
| 254.6 | 259.0 | 257.9 | 257.3 |
| 260.4 | 265.1 | 260.5 | 261.3 |
| 265.1 | 266.3 | 265.3 | 265.5 |
| 266.3 | 267.8 | 266.4 | 266.4 |
| 268.1 | 268.8 | 268.1 | 268.1 |
| 268.9 | 274.6 | 268.9 | 268.9 |
| 274.6 | 276.3 | 276.0 | 278.6 |
| 281.6 | 284.6 | 282.1 | 281.6 |
| 286.8 | 287.0 | 287.0 | 287.0 |
| 287.0 | 288.5 | 292.7 | 293.0 |
| 293.0 | 293.0 | 293.6 | 297.7 |
| 297.8 | 298.4 | 297.9 | 298.4 |
| 298.6 | 301.2 | 299.9 | 301.2 |
| 301.3 | 302.8 | 301.4 | 301.3 |
| 306.5 | 311.1 | 307.2 | 310.3 |
| 311.3 | 314.9 | 311.4 | 312.8 |
| 315.8 | 318.1 | 316.0 | 319.1 |
| 322.4 | 322.5 | 322.4 | 322.5 |
| 323.0 | 323.0 | 323.1 | 324.7 |
| 325.5 | 325.6 | 325.5 | 332.0 |
| 341.1 | 344.4 | 341.1 | 341.6 |
| 344.8 | 346.7 | 345.0 | 345.1 |
| 350.6 | 352.0 | 351.8 | 352.0 |
| 352.0 | 355.2 | 354.7 | 354.6 |
| 355.2 | 359.2 | 358.4 | 362.0 |
| 362.0 | 362.0 | 362.1 | 367.1 |
| 367.3 | 367.4 | 367.4 | 367.4 |
| 371.1 | 377.6 | 371.1 | 372.1 |
| 379.5 | 379.5 | 379.5 | 379.7 |
| 387.0 | 396.2 | 387.0 | 387.6 |
| 396.6 | 400.2 | 396.6 | 396.6 |
| 400.2 | 401.9 | 400.2 | 400.4 |
| 405.2 | 409.0 | 406.3 | 406.7 |
| 417.7 | 418.0 | 417.7 | 417.7 |
| 419.4 | 419.4 | 419.4 | 419.5 |
| 429.8 | 429.9 | 430.2 | 430.3 |
| 434.3 | 434.3 | 439.7 | 437.4 |
| 440.0 | 440.1 | 441.7 | 441.7 |
| 441.8 | 441.9 | 447.9 | 452.0 |
| 452.0 | 452.0 | 452.0 | 456.4 |
| 457.9 | 458.0 | 459.8 | 459.1 |
| 460.3 | 460.3 | 461.0 | 465.0 |
| 465.6 | 465.7 | 465.6 | 469.5 |
| 476.0 | 476.6 | 476.9 | 477.1 |
| 477.3 | 480.2 | 481.8 | 481.4 |
| 481.8 | 483.3 | 484.4 | 485.7 |
| 485.9 | 489.8 | 488.9 | 488.6 |
| 490.2 | 491.9 | 491.6 | 490.3 |
| 493.8 | 494.9 | 494.7 | 495.2 |
| 496.0 | 522.9 | 496.8 | 502.0 |
| 527.6 | 527.6 | 527.7 | 527.8 |
| 530.5 | 534.6 | 535.5 | 531.0 |
| 535.8 | 539.3 | 539.5 | 538.8 |
| 539.6 | 541.3 | 543.6 | 539.9 |
| 548.3 | 555.8 | 553.2 | 554.9 |
| 555.9 | 564.6 | 555.9 | 555.9 |
| 569.9 | 569.9 | 571.6 | 570.0 |
| 579.5 | 579.5 | 579.5 | 579.5 |
| 580.3 | 580.3 | 581.4 | 583.5 |
| 583.5 | 583.7 | 583.5 | 586.1 |
| 586.8 | 587.7 | 586.8 | 590.0 |
| 594.5 | 597.4 | 594.5 | 597.9 |
| 599.0 | 602.0 | 602.0 | 602.1 |
| 602.1 | 603.9 | 603.9 | 603.9 |
| 603.9 | 611.7 | 612.1 | 612.1 |
| 612.1 | 617.9 | 616.2 | 620.3 |
| 620.5 | 622.7 | 620.5 | 627.6 |
| 632.7 | 641.7 | 639.4 | 641.3 |
| 641.9 | 647.5 | 643.9 | 646.7 |
| 647.5 | 651.5 | 649.7 | 656.7 |
| 660.6 | 663.9 | 665.2 | 665.7 |
| 665.8 | 665.9 | 666.6 | 667.4 |
| 682.4 | 693.1 | 685.1 | 693.1 |
| 693.2 | 715.7 | 693.2 | 696.9 |
| 715.8 | 729.9 | 715.8 | 715.8 |
| 758.3 | 758.4 | 758.4 | 758.4 |
| 767.2 | 776.3 | 788.6 | 777.8 |
| 799.6 | 800.8 | 811.8 | 802.8 |
| 813.1 | 813.3 | 825.5 | 815.0 |
| 828.6 | 829.1 | 829.8 | 829.1 |
| 851.7 | 853.1 | 852.8 | 852.7 |
| 853.9 | 853.9 | 859.3 | 856.1 |
| 859.6 | 862.2 | 862.2 | 861.7 |
| 862.3 | 864.8 | 872.7 | 873.0 |
| 873.0 | 873.1 | 879.8 | 881.8 |
| 885.2 | 892.5 | 891.9 | 905.5 |
| 907.5 | 918.2 | 907.5 | 908.5 |
| 929.0 | 929.0 | 929.0 | 929.0 |
| 944.1 | 948.0 | 944.3 | 944.1 |
| 951.6 | 954.7 | 951.6 | 951.8 |

The Lyddane–Sachs–Teller relation checks the bookkeeping: the product of the squared frequencies with the field, over that without it, has to equal ε(0)/ε∞ along q. Along x the product is 4.938, and 19.749/3.999 = 4.938. Along y the product is 2.595, and 10.107/3.895 = 2.595. Along z the product is 3.737, and 14.656/3.922 = 3.737.

Over all directions the highest polar vibration reaches 955 cm⁻¹, against 952 without the field.

#### Error bars

The response was calculated again on the same structure in HSE06, from a mesh of 2×2×2, to see how much rests on the functional. That run printed:

```
  ε∞ (high-frequency dielectric tensor):
        3.740874     0.014021     0.015221
        0.014021     3.643386    -0.017373
        0.015221    -0.017373     3.681775
  Born effective charges Z* (e; rows j = field, columns β = displacement):
    site 0:
        -2.49572    0.25685    0.00396
         0.10118   -1.58215    0.59575
        -0.15810    0.53977   -3.16033
    site 1:
        -1.35982    0.49900    0.30437
         0.60487   -2.73141   -1.15376
         0.25385   -0.86764   -2.00373
    site 2:
        -2.82609    0.03426   -2.19482
         0.71285   -1.09005    1.15168
        -1.98897    0.18200   -3.74940
    site 3:
        -3.06507   -2.06844    1.14312
        -1.63744   -2.97288    1.22568
         1.61594    2.08328   -2.16742
    site 4:
        -2.29181   -0.36574    0.83263
        -0.41374   -2.27161   -0.28667
         0.51376   -0.86782   -2.02924
    site 5:
        -2.66371    1.41495   -0.38333
         1.29430   -2.61480   -0.17657
        -0.51752    0.17923   -1.94441
    site 6:
        -2.92829    0.70712    1.38143
         0.29256   -1.94103   -0.03878
         1.16500   -0.22172   -2.64567
    site 7:
        -2.20053    0.52629   -0.57041
         0.36861   -2.76098   -0.52141
        -0.52893   -0.04996   -1.66781
    site 8:
        -3.10374   -0.37606   -2.34484
        -0.12153   -0.92440   -0.11538
        -2.25079   -0.32835   -4.01751
    site 9:
        -2.77790   -1.74639    1.24455
        -1.32315   -2.28078    1.02292
         1.56679    1.77010   -2.64006
    site 10:
        -1.58008    0.85138    0.19423
         0.82136   -3.00188   -0.46282
         0.26871   -0.60120   -1.39667
    site 11:
        -2.62535    0.38156    0.25894
         0.29859   -2.28136    0.48404
         0.23964    0.47576   -2.52946
    site 12:
        -2.59004    0.39560    0.26676
         0.31011   -2.24736    0.51092
         0.25429    0.49795   -2.52635
    site 13:
        -1.58098    0.82468    0.22319
         0.74770   -2.93076   -0.43091
         0.27845   -0.55304   -1.37281
    site 14:
        -3.06128   -0.38940   -2.29531
        -0.12198   -0.87408   -0.13083
        -2.16560   -0.34915   -4.01747
    site 15:
        -2.81915   -1.75530    1.23079
        -1.30731   -2.31462    1.03294
         1.54709    1.80369   -2.59959
    site 16:
        -2.90906    0.66517    1.33774
         0.27711   -1.93199   -0.06745
         1.13138   -0.25294   -2.58566
    site 17:
        -2.20756    0.51507   -0.61254
         0.34464   -2.76223   -0.58169
        -0.53374   -0.08344   -1.62641
    site 18:
        -2.30482   -0.36962    0.81839
        -0.43965   -2.25614   -0.24563
         0.52492   -0.81028   -2.06039
    site 19:
        -2.67105    1.44279   -0.40078
         1.29057   -2.63615   -0.12942
        -0.54786    0.20577   -1.98228
    site 20:
        -2.81084    0.07465   -2.20575
         0.73613   -1.13375    1.16934
        -2.01877    0.23686   -3.74790
    site 21:
        -3.08599   -2.05656    1.18819
        -1.66010   -2.94956    1.22946
         1.63949    2.05571   -2.19006
    site 22:
        -1.35382    0.52945    0.36679
         0.66229   -2.73807   -1.24564
         0.33635   -0.94277   -2.08792
    site 23:
        -2.56356    0.24675    0.00751
         0.10005   -1.59918    0.59969
        -0.16147    0.53141   -3.17916
    site 24:
        -1.87788    0.13420    0.14475
        -0.43695   -2.45890    0.09509
        -0.14955    0.02323   -2.27696
    site 25:
        -1.31799   -0.39751   -0.18917
         0.46271   -2.74051   -1.29323
         0.32574   -1.20022   -1.56994
    site 26:
        -3.36619    0.15586   -2.69464
        -0.03631   -1.05659    0.03876
        -2.49991    0.15139   -4.36307
    site 27:
        -3.36923   -2.62388    1.33406
        -2.47163   -3.97865    1.59934
         1.03277    1.32761   -1.59285
    site 28:
        -2.73753    0.38340    1.46140
         0.07094   -2.09263   -0.05405
         1.36841   -0.32164   -2.38141
    site 29:
        -2.85604    1.21405   -0.71115
         0.76915   -2.10958    0.09472
        -0.82899    0.18726   -2.15954
    site 30:
        -2.75772    0.42782    1.46894
         0.08024   -2.10499   -0.04729
         1.36956   -0.34872   -2.38528
    site 31:
        -2.88895    1.22873   -0.70095
         0.77966   -2.08246    0.09990
        -0.84870    0.20218   -2.14238
    site 32:
        -3.36946    0.11953   -2.71097
        -0.04972   -1.06795    0.01520
        -2.52110    0.10962   -4.39961
    site 33:
        -3.36539   -2.62270    1.34589
        -2.47874   -3.98937    1.60286
         1.03605    1.31294   -1.61237
    site 34:
        -1.32306   -0.39029   -0.19274
         0.47627   -2.76625   -1.27544
         0.31788   -1.20123   -1.53596
    site 35:
        -1.90915    0.14994    0.14856
        -0.40091   -2.45446    0.08335
        -0.12501    0.03305   -2.29761
    site 36:
         1.15785   -0.00266    0.07396
        -0.07968    1.27805    0.07949
         0.04664    0.07515    1.44895
    site 37:
         1.10117    0.08919   -0.03568
         0.07455    1.47037   -0.00051
        -0.05148   -0.08759    1.36273
    site 38:
         1.37589    0.14341    0.12061
        -0.01114    1.32841    0.09742
         0.00881    0.13004    1.13077
    site 39:
         1.37782    0.14424    0.12620
        -0.00671    1.33475    0.08590
         0.01469    0.12558    1.12797
    site 40:
         1.20333    0.13611    0.11440
         0.17428    1.63388    0.29097
         0.13530    0.21318    1.32168
    site 41:
         1.09336    0.10892   -0.04470
         0.10152    1.52367    0.00970
        -0.04294   -0.07447    1.43442
    site 42:
         1.19065    0.15934    0.09325
         0.20254    1.63733    0.29180
         0.10157    0.19774    1.32356
    site 43:
         1.16390   -0.00668    0.09295
        -0.07043    1.36631    0.09257
         0.05692    0.10839    1.47996
    site 44:
         6.66088    0.15553    0.29202
        -0.91148    5.47747   -0.82651
        -0.43581   -1.05616    6.01301
    site 45:
         5.88940   -0.49163   -0.07161
        -0.13442    4.91908    0.27126
        -0.04266   -0.87705    6.81237
    site 46:
         5.95792   -0.49929   -0.03064
        -0.18051    4.92666    0.23068
        -0.00047   -0.96170    6.75033
    site 47:
         7.02324    0.22765   -0.17327
        -0.35575    4.33078   -0.56480
        -0.19620   -0.48536    6.40778
    site 48:
         7.03752    0.23410   -0.24823
        -0.34900    4.23116   -0.59518
        -0.26992   -0.53931    6.38638
    site 49:
         6.91615   -0.91258   -0.06074
        -0.06284    4.90784   -1.00132
         0.02912   -0.87783    7.48554
    site 50:
         6.21401   -0.10208   -0.51617
         0.17100    6.53758   -1.68664
        -0.04299   -0.34967    5.63654
    site 51:
         6.65043    0.12231    0.31311
        -0.93062    5.53222   -0.73764
        -0.49424   -1.07520    6.04879
    site 52:
         7.13564    0.85241    0.53403
         0.75871    6.02442   -0.24368
         0.57897   -0.43970    5.67335
    site 53:
         6.16840   -0.09299   -0.53288
         0.15640    6.52670   -1.69337
        -0.06965   -0.39220    5.67511
    site 54:
         6.84957   -0.94671    0.03863
        -0.08509    5.01694   -0.95398
         0.06020   -0.93733    7.47117
    site 55:
         7.15693    0.89384    0.55316
         0.79587    6.09231   -0.19684
         0.61440   -0.33228    5.64028
    site 56:
         0.56507    0.46457    0.26651
         0.50883    1.42116    0.67314
         0.29962    0.68522    0.52952
    site 57:
         0.54882    0.47650    0.25271
         0.52679    1.41850    0.66937
         0.29910    0.70667    0.50934
    site 58:
         0.27649    0.42244    0.17401
         0.50898    1.40605    0.66070
         0.23047    0.67051    0.47459
    site 59:
         0.30038    0.40684    0.16955
         0.49546    1.38794    0.65282
         0.22953    0.66469    0.50055
  Z* charge neutrality: 2.068e-5 e pre-enforcement
```

Its mean ε∞ is 3.6887, and its Born charges differ from the first run's by at most 0.186 e.

The mean of ε∞ is 3.94 ± 0.02. Worked out again, it changes by 0.019 with ε∞ raised by the program's estimate of its error. With the field's response in HSE06 instead it is 3.69, which the error bar leaves out.

The mean static permittivity is 14.84 ± 0.35. Worked out again, it changes by 0.034 with every frequency raised by 0.06%, as the tests moved the first frozen mode, with its noise added in quadrature; by 0.345 with the Born charges raised by the program's estimate of their error; by 0.019 with ε∞ raised by the program's estimate of its error. In quadrature those give 0.348. With the field's response in HSE06 instead it is 14.44, which the error bar leaves out.

The error bars are numerical, and rounded up. They leave out the functional's own error, which is usually the larger, and all effects of temperature.

Weighted over these orderings, which stand for 96% of the polymorph, the mean of ε∞ is 3.94 ± 0.02, with a spread among them of 0.00, and that of the static permittivity is 14.7 ± 0.2, with a spread among them of 0.1.

```
Our DFT code, r²SCAN, ε∞ and the Born charges: 60 atoms (P-1 at rest), 3×3×2 k-points, 500 eV, 5 s on one NVIDIA H100 GPU
Our DFT code, HSE06, ε∞ and the Born charges: 60 atoms (P-1 at rest), 2×2×2 k-points, 500 eV, 3.7 min on one NVIDIA H100 GPU
Our DFT code, r²SCAN, ε∞ and the Born charges: 60 atoms (P1 at rest), 3×3×2 k-points, 500 eV, 3.0 min on one NVIDIA GB200 GPU
Our DFT code, HSE06, ε∞ and the Born charges: 60 atoms (P1 at rest), 2×2×2 k-points, 500 eV, 126 s on one NVIDIA GB200 GPU
```

### Limits

The static value is harmonic, at 0 K and fixed cell shape, and leaves out any conduction by ions or electrons.

## Infrared spectrum and reflectivity: polymorph F1 of KRbTa3AuO9

Polymorph F1 of KRbTa3AuO9 has several orderings, and each that is calculated stands for those nearest to it. At 300 K, ordering F1-1 (P-1) stands for 68% and ordering F1-8 (P1) stands for 28% of the polymorph. Orderings that stand for the other 4% weren't taken further.

### Ordering F1-1 (P-1)

#### The lines

A vibration absorbs infrared light if it moves charge. Its dipole p is the sum over the atoms of the Born charge times the mass-weighted eigenvector over the root of the mass. The modes are from r²SCAN+rVV10 and the Born charges from r²SCAN, both in our DFT code. A line's strength, averaged over directions, is 974.88 |p|² in km/mol of cells, with p in e/√amu. For the strongest, at 766 cm⁻¹ (Au), that is 974.88 × 5.29356 = 5160.6 km/mol, or 1290.1 for each of the cell's 4 formula units.

| cm⁻¹ | µm | Symmetry | Strength (km/mol per formula unit) | Share of all (%) | Share along x, y, z (%) | Kinetic energy and motion |
| --- | --- | --- | --- | --- | --- | --- |
| 39.1 | 255.5 | Au | 5.60 | 0.0 | 82 16 2 | Ta 35%, Rb 31%, O 16% |
| 44.9 | 222.7 | Au | 16.3 | 0.1 | 82 12 5 | Rb 57%, Ta 19% |
| 51.8 | 193.1 | Au | 2.11 | 0.0 | 99 0 0 | Ta 44%, Au 23%, Rb 22% |
| 57.9 | 172.7 | Au | 8.66 | 0.1 | 58 6 36 | Rb 66%, Ta 21% |
| 67.8 | 147.6 | Au | 3.04 | 0.0 | 12 17 71 | Rb 75% |
| 69.9 | 143.0 | Au | 2.10 | 0.0 | 79 17 5 | Ta 44%, Au 33% |
| 73.7 | 135.6 | Au | 6.34 | 0.0 | 0 37 62 | Au 57%, Ta 26% |
| 75.2 | 133.0 | Au | 9.12 | 0.1 | 5 10 86 | Au 59%, Ta 32% |
| 82.4 | 121.3 | Au | 9.72 | 0.1 | 85 6 9 | Ta 43%, Au 34% |
| 83.2 | 120.2 | Au | 5.25 | 0.0 | 7 25 69 | Ta 48%, Au 19% |
| 91.3 | 109.5 | Au | 3.32 | 0.0 | 6 83 10 | Rb 48%, Ta 19% |
| 97.4 | 102.7 | Au | 52.8 | 0.3 | 95 4 1 | K 69% |
| 99.8 | 100.2 | Au | 7.82 | 0.0 | 54 13 33 | Au 65% |
| 101.0 | 99.0 | Au | 10.8 | 0.1 | 33 67 0 | Ta 41%, Rb 22%, K 21% |
| 106.5 | 93.9 | Au | 9.12 | 0.1 | 9 1 90 | K 36%, Ta 23%, Rb 18% |
| 108.7 | 92.0 | Au | 15.4 | 0.1 | 52 2 46 | Ta 43%, Rb 24% |
| 114.5 | 87.4 | Au | 62.1 | 0.4 | 8 10 82 | K 49%, Rb 19%, Ta 15% |
| 119.2 | 83.9 | Au | 17.5 | 0.1 | 28 2 71 | Au 40%, Ta 29% |
| 123.7 | 80.8 | Au | 6.41 | 0.0 | 4 88 7 | O 33%, Ta 29%, Au 16% |
| 126.5 | 79.1 | Au | 15.7 | 0.1 | 0 100 0 | Rb 42%, Ta 23%, K 18% |
| 132.0 | 75.8 | Au | 8.28 | 0.1 | 3 96 1 | O 36%, Ta 31% |
| 136.9 | 73.1 | Au | 14.9 | 0.1 | 34 59 8 | Ta 40%, K 27%, O 20% |
| 144.8 | 69.1 | Au | 4.96 | 0.0 | 4 63 33 | K 54%, O 24% |
| 147.5 | 67.8 | Au | 15.9 | 0.1 | 5 7 87 | O 35%, K 33%, Ta 24% |
| 160.8 | 62.2 | Au | 33.7 | 0.2 | 75 24 1 | Ta 58%, O 26% |
| 165.5 | 60.4 | Au | 23.4 | 0.1 | 2 0 98 | O 38%, Ta 35% |
| 169.6 | 59.0 | Au | 17.6 | 0.1 | 3 97 0 | Ta 33%, K 33%, O 23% |
| 171.8 | 58.2 | Au | 19.6 | 0.1 | 46 41 13 | Ta 48%, O 32% |
| 175.2 | 57.1 | Au | 53.0 | 0.3 | 70 26 5 | Ta 46%, O 43% |
| 180.6 | 55.4 | Au | 28.7 | 0.2 | 92 3 5 | Ta 37%, K 34%, O 27% |
| 184.6 | 54.2 | Au | 12.8 | 0.1 | 44 43 12 | Ta 45%, O 34% |
| 190.3 | 52.6 | Au | 41.7 | 0.3 | 4 59 37 | O 52%, Ta 33% |
| 200.5 | 49.9 | Au | 50.2 | 0.3 | 30 31 39 | Ta 49%, O 25%, K 22% |
| 202.7 | 49.3 | Au | 0.209 | 0.0 | 21 56 23 | Ta 46%, O 45% |
| 214.0 | 46.7 | Au | 585 | 3.6 | 86 2 12 | O 53%, Ta 43% |
| 219.2 | 45.6 | Au | 2.22 | 0.0 | 69 9 23 | O 68%, Ta 30% |
| 223.5 | 44.7 | Au | 86.1 | 0.5 | 94 0 6 | O 66%, Ta 31% |
| 226.7 | 44.1 | Au | 271 | 1.7 | 75 3 22 | O 59%, Ta 40% |
| 233.7 | 42.8 | Au | 68.7 | 0.4 | 3 45 52 | O 69%, Ta 28% |
| 237.6 | 42.1 | Au | 75.0 | 0.5 | 0 34 66 | O 85% |
| 245.3 | 40.8 | Au | 153 | 0.9 | 16 33 51 | O 51%, Ta 47% |
| 253.2 | 39.5 | Au | 256 | 1.6 | 8 9 83 | O 64%, Ta 34% |
| 257.2 | 38.9 | Au | 485 | 3.0 | 75 11 15 | O 73%, Ta 25% |
| 261.4 | 38.3 | Au | 136 | 0.8 | 92 0 8 | O 68%, Ta 28% |
| 269.4 | 37.1 | Au | 29.9 | 0.2 | 48 15 38 | O 88% |
| 276.2 | 36.2 | Au | 404 | 2.5 | 2 12 87 | O 90% |
| 281.1 | 35.6 | Au | 95.5 | 0.6 | 27 43 30 | O 88% |
| 287.1 | 34.8 | Au | 373 | 2.3 | 9 18 73 | O 91% |
| 299.6 | 33.4 | Au | 145 | 0.9 | 84 13 3 | O 90% |
| 305.2 | 32.8 | Au | 208 | 1.3 | 65 2 33 | O 91% |
| 315.4 | 31.7 | Au | 99.6 | 0.6 | 7 2 91 | O 92% |
| 327.7 | 30.5 | Au | 103 | 0.6 | 2 1 97 | O 90% |
| 340.9 | 29.3 | Au | 244 | 1.5 | 92 0 7 | O 92% |
| 350.6 | 28.5 | Au | 551 | 3.4 | 24 29 47 | O 86% |
| 355.8 | 28.1 | Au | 35.8 | 0.2 | 8 64 28 | O 94% |
| 371.2 | 26.9 | Au | 175 | 1.1 | 94 1 5 | O 94% |
| 387.7 | 25.8 | Au | 232 | 1.4 | 94 0 5 | O 91% |
| 396.0 | 25.2 | Au | 10.2 | 0.1 | 58 12 30 | O 91% |
| 407.3 | 24.6 | Au | 120 | 0.7 | 16 27 57 | O 88% |
| 429.8 | 23.3 | Au | 65.6 | 0.4 | 2 30 68 | O 97% |
| 434.2 | 23.0 | Au | 1071 | 6.5 | 0 38 61 | O 98%; stretches Ta–O |
| 441.7 | 22.6 | Au | 243 | 1.5 | 1 36 63 | O 94%; stretches Ta–O |
| 457.4 | 21.9 | Au | 87.3 | 0.5 | 11 54 35 | O 99%; stretches Ta–O |
| 464.7 | 21.5 | Au | 68.3 | 0.4 | 18 1 81 | O 94%; stretches Ta–O |
| 475.2 | 21.0 | Au | 1065 | 6.5 | 62 22 16 | O 93%; stretches Ta–O |
| 486.1 | 20.6 | Au | 250 | 1.5 | 67 32 0 | O 94%; stretches Ta–O |
| 493.6 | 20.3 | Au | 593 | 3.6 | 94 3 3 | O 95%; stretches Ta–O |
| 529.2 | 18.9 | Au | 471 | 2.9 | 25 72 3 | O 96%; stretches Ta–O |
| 534.5 | 18.7 | Au | 238 | 1.4 | 2 22 76 | O 97%; stretches Ta–O |
| 546.2 | 18.3 | Au | 348 | 2.1 | 39 18 43 | O 93%; stretches Ta–O |
| 569.6 | 17.6 | Au | 71.7 | 0.4 | 7 33 60 | O 97%; stretches Ta–O |
| 579.7 | 17.3 | Au | 588 | 3.6 | 0 6 93 | O 96%; stretches Ta–O |
| 587.7 | 17.0 | Au | 63.5 | 0.4 | 83 16 1 | O 96%; stretches Ta–O |
| 598.8 | 16.7 | Au | 677 | 4.1 | 49 3 48 | O 97%; stretches Ta–O |
| 601.7 | 16.6 | Au | 610 | 3.7 | 16 72 12 | O 98%; stretches Ta–O |
| 628.3 | 15.9 | Au | 434 | 2.6 | 61 21 18 | O 97%; stretches Ta–O |
| 640.2 | 15.6 | Au | 37.8 | 0.2 | 9 40 50 | O 98%; stretches Ta–O |
| 658.5 | 15.2 | Au | 166 | 1.0 | 26 59 15 | O 98%; stretches Ta–O |
| 682.1 | 14.7 | Au | 456 | 2.8 | 73 11 16 | O 97%; stretches Ta–O |
| 765.7 | 13.1 | Au | 1290 | 7.9 | 7 75 18 | O 94%; stretches Ta–O |
| 805.5 | 12.4 | Au | 398 | 2.4 | 3 76 21 | O 92%; stretches Ta–O |
| 813.0 | 12.3 | Au | 51.6 | 0.3 | 2 33 65 | O 95%; stretches Ta–O |
| 850.2 | 11.8 | Au | 592 | 3.6 | 8 43 49 | O 99%; stretches Ta–O |
| 860.4 | 11.6 | Au | 469 | 2.9 | 26 7 67 | O 99%; stretches Ta–O |
| 884.4 | 11.3 | Au | 238 | 1.5 | 55 3 42 | O 98%; stretches Ta–O |
| 912.2 | 11.0 | Au | 148 | 0.9 | 99 0 1 | O 97%; stretches Ta–O |
| 941.9 | 10.6 | Au | 82.2 | 0.5 | 96 2 2 | O 98%; stretches Ta–O |

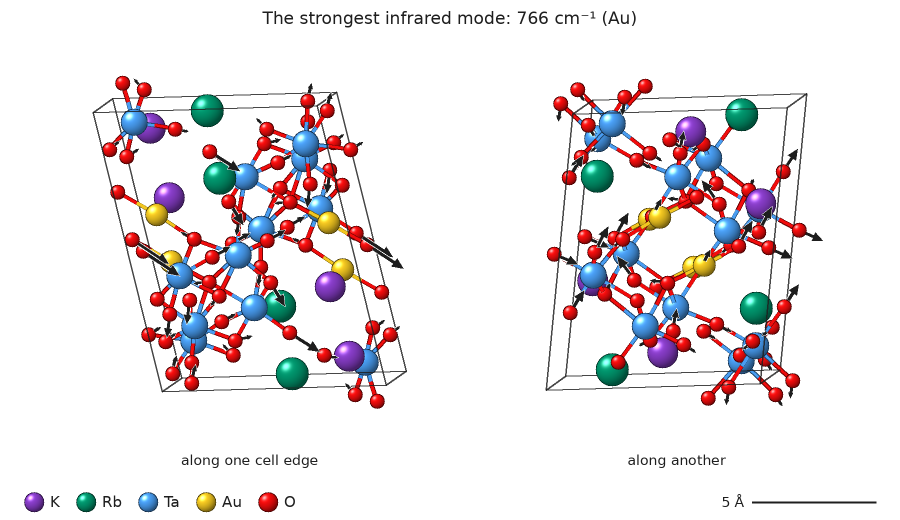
The strongest infrared mode of ordering F1-1 (P-1), at 766 cm⁻¹ (Au). Its kinetic energy and motion: O 94%; stretches Ta–O. The arrows give the atoms' displacements, much enlarged and seen along two edges of the cell. Those under 15% of the largest are left out.

#### The spectrum

A line's oscillator tensor is S(αβ) = 4π(e²/4πε₀) p(α) p(β)/V, with e²/4πε₀ = 14.400 eV Å and V = 932.51 Å³, times 521.47² to put it in cm⁻². With ε∞, from the permittivity's run, in the last row:

| cm⁻¹ | S xx | yy | zz | yz | xz | xy |
| --- | --- | --- | --- | --- | --- | --- |
| 39.1 | 990 | 195 | 27 | 73 | -164 | -440 |
| 44.9 | 2915 | 435 | 189 | -286 | 741 | -1126 |
| 51.8 | 455 | 2 | 1 | -1 | 15 | -31 |
| 57.9 | 1086 | 104 | 684 | 267 | -862 | -336 |
| 67.8 | 79 | 109 | 469 | 226 | 193 | 93 |
| 69.9 | 357 | 75 | 22 | -41 | -88 | 164 |
| 73.7 | 4 | 514 | 854 | 663 | 55 | 42 |
| 75.2 | 95 | 188 | 1690 | 564 | -401 | -134 |
| 82.4 | 1779 | 130 | 196 | 160 | -591 | -481 |
| 83.2 | 74 | 282 | 782 | -469 | 241 | -144 |
| 91.3 | 45 | 600 | 75 | 212 | -58 | -163 |
| 97.4 | 10907 | 417 | 97 | 201 | 1028 | 2133 |
| 99.8 | 912 | 221 | 561 | 352 | 715 | 449 |
| 101.0 | 771 | 1564 | 1 | -33 | 23 | -1098 |
| 106.5 | 180 | 26 | 1768 | -214 | 565 | -68 |
| 108.7 | 1724 | 60 | 1543 | -304 | 1631 | -322 |
| 114.5 | 1089 | 1389 | 10978 | 3904 | -3458 | -1230 |
| 119.2 | 1044 | 61 | 2692 | -405 | -1677 | 252 |
| 123.7 | 58 | 1227 | 103 | 356 | -77 | -266 |
| 126.5 | 2 | 3390 | 2 | -78 | 2 | -87 |
| 132.0 | 52 | 1726 | 14 | 154 | 27 | 300 |
| 136.9 | 1091 | 1891 | 249 | -685 | -521 | 1436 |
| 144.8 | 42 | 679 | 353 | 490 | -122 | -169 |
| 147.5 | 187 | 245 | 3020 | -861 | -752 | 214 |
| 160.8 | 5505 | 1745 | 55 | -309 | 548 | -3100 |
| 165.5 | 103 | 4 | 4968 | 143 | 715 | 21 |
| 169.6 | 106 | 3689 | 14 | 224 | 38 | 625 |
| 171.8 | 1958 | 1727 | 551 | 976 | -1039 | -1839 |
| 175.2 | 7978 | 2944 | 545 | 1267 | -2085 | -4846 |
| 180.6 | 5729 | 175 | 307 | -232 | -1325 | 1002 |
| 184.6 | 1231 | 1206 | 338 | -638 | -645 | 1218 |
| 190.3 | 388 | 5322 | 3312 | 4198 | -1134 | -1438 |
| 200.5 | 3226 | 3354 | 4282 | -3789 | -3717 | 3289 |
| 202.7 | 9 | 26 | 10 | -16 | -10 | 15 |
| 214.0 | 109164 | 2016 | 15395 | 5571 | 40995 | 14835 |
| 219.2 | 330 | 42 | 108 | -67 | 189 | -117 |
| 223.5 | 17443 | 78 | 1116 | -295 | -4412 | 1167 |
| 226.7 | 43957 | 1570 | 13108 | 4536 | -24004 | -8307 |
| 233.7 | 409 | 6713 | 7743 | 7210 | -1780 | -1657 |
| 237.6 | 14 | 5520 | 10710 | 7689 | 392 | 281 |
| 245.3 | 5283 | 10882 | 17030 | 13613 | 9485 | 7582 |
| 253.2 | 4430 | 4860 | 46054 | 14960 | 14284 | 4640 |
| 257.2 | 78252 | 11480 | 15253 | 13233 | -34548 | -29972 |
| 261.4 | 26961 | 56 | 2340 | 362 | 7943 | 1229 |
| 269.4 | 3088 | 951 | 2435 | 1521 | -2742 | -1713 |
| 276.2 | 1516 | 10199 | 75715 | 27789 | 10713 | 3932 |
| 281.1 | 5614 | 8904 | 6166 | 7410 | -5883 | -7070 |
| 287.1 | 7092 | 14556 | 59165 | 29346 | 20484 | 10160 |
| 299.6 | 26384 | 4104 | 993 | 2019 | -5119 | -10406 |
| 305.2 | 29145 | 809 | 15078 | 3493 | 20963 | 4856 |
| 315.4 | 1605 | 429 | 19520 | -2895 | 5598 | -830 |
| 327.7 | 439 | 278 | 21666 | 2454 | 3084 | 349 |
| 340.9 | 48823 | 81 | 3959 | -568 | 13902 | -1993 |
| 350.6 | 28761 | 34493 | 56143 | 44006 | -40184 | -31497 |
| 355.8 | 640 | 4929 | 2183 | -3281 | 1182 | -1777 |
| 371.2 | 35781 | 196 | 1901 | 610 | -8247 | -2648 |
| 387.7 | 47363 | 233 | 2586 | -777 | 11067 | -3324 |
| 396.0 | 1281 | 256 | 663 | 412 | -921 | -573 |
| 407.3 | 4104 | 6990 | 14821 | -10179 | 7799 | -5356 |
| 429.8 | 325 | 4229 | 9647 | 6387 | 1771 | 1172 |
| 434.2 | 873 | 88705 | 142359 | 112374 | 11147 | 8799 |
| 441.7 | 517 | 18798 | 33235 | -24995 | 4144 | -3116 |
| 457.4 | 2100 | 10260 | 6540 | 8192 | 3706 | 4642 |
| 464.7 | 2713 | 160 | 11909 | -1379 | 5685 | -658 |
| 475.2 | 143734 | 50801 | 35981 | -42753 | -71914 | 85451 |
| 486.1 | 36337 | 17582 | 248 | 2090 | -3004 | -25276 |
| 493.6 | 120640 | 3557 | 4117 | -3827 | 22286 | -20716 |
| 529.2 | 25630 | 73728 | 2573 | 13774 | -8121 | -43470 |
| 534.5 | 939 | 11186 | 39367 | 20984 | 6079 | 3241 |
| 546.2 | 29348 | 13790 | 32116 | -21045 | -30701 | 20117 |
| 569.6 | 1098 | 5072 | 9355 | 6888 | -3206 | -2360 |
| 579.7 | 563 | 8038 | 118633 | -30879 | 8171 | -2127 |
| 587.7 | 11407 | 2212 | 123 | -522 | -1185 | 5023 |
| 598.8 | 72156 | 4340 | 69994 | 17429 | 71067 | 17696 |
| 601.7 | 21177 | 94755 | 16119 | 39082 | 18476 | 44795 |
| 628.3 | 56860 | 20005 | 17055 | 18471 | -31140 | -33727 |
| 640.2 | 756 | 3299 | 4129 | -3690 | 1767 | -1579 |
| 658.5 | 9256 | 21280 | 5479 | -10798 | -7122 | 14034 |
| 682.1 | 71838 | 10623 | 16272 | -13148 | -34190 | 27625 |
| 765.7 | 20100 | 209120 | 50108 | -102365 | -31736 | 64833 |
| 805.5 | 2418 | 65529 | 18217 | -34551 | -6637 | 12589 |
| 813.0 | 277 | 3631 | 7253 | -5132 | -1417 | 1003 |
| 850.2 | 10881 | 55016 | 62341 | 58564 | -26045 | -24467 |
| 860.4 | 25987 | 7549 | 68038 | 22663 | 42049 | 14006 |
| 884.4 | 28303 | 1408 | 21815 | -5543 | -24848 | 6313 |
| 912.2 | 31766 | 48 | 189 | 96 | 2452 | 1240 |
| 941.9 | 17094 | 272 | 435 | -344 | 2728 | -2157 |
| ε∞ | 4.010 | 3.900 | 3.933 | 0.019 | -0.024 | 0.037 |

Each line is a damped oscillator, which adds S/(ω₀² − ω² − iγω) to ε∞. A harmonic calculation gives no γ, so for drawing and tabulating the curves it is set to 3 cm⁻¹ plus 2% of ω₀, which is a setting and not a result. The peaks' heights rest on that, and their areas don't. With the complex index N = √ε, the reflectivity at normal incidence is |(N − 1)/(N + 1)|² and the absorption coefficient is 4πω Im N, with ω in cm⁻¹. Where a line is strong enough for its longitudinal frequency to lie well above it compared with the damping, the real part of the permittivity along its polarisation is negative over much of the range between the two, so light of that polarisation is strongly reflected there (a reststrahlen band), with a peak reflectivity that depends on the assumed damping. The permittivity has off-diagonal entries, which mix the polarisations, so these curves from its diagonal are approximate.

| cm⁻¹ | ε xx (real, imaginary) | ε yy (real, imaginary) | ε zz (real, imaginary) | Reflectivity along x, y, z (%) | Mean absorption (cm⁻¹) |
| --- | --- | --- | --- | --- | --- |
| 10 | 19.48, 0.08 | 10.00, 0.02 | 14.79, 0.03 | 39.8 27.0 34.5 | 0.643 |
| 20 | 20.11, 0.21 | 10.13, 0.05 | 14.94, 0.06 | 40.4 27.2 34.7 | 3.21 |
| 30 | 21.89, 0.66 | 10.48, 0.13 | 15.25, 0.11 | 42.0 27.9 35.1 | 13.2 |
| 40 | 22.15, 7.99 | 10.39, 1.48 | 15.80, 0.45 | 43.9 28.0 35.8 | 188 |
| 50 | 14.11, 4.01 | 9.28, 0.47 | 16.01, 0.51 | 34.7 25.6 36.0 | 140 |
| 60 | 13.94, 2.99 | 10.00, 0.44 | 15.20, 1.85 | 34.0 27.0 35.2 | 177 |
| 70 | 17.53, 2.11 | 10.90, 1.11 | 17.47, 2.67 | 38.0 28.8 38.0 | 216 |
| 80 | 21.27, 3.24 | 10.35, 0.95 | 14.04, 2.50 | 41.8 27.8 34.0 | 278 |
| 90 | 22.78, 3.32 | 11.18, 1.63 | 15.29, 1.14 | 43.0 29.4 35.2 | 277 |
| 100 | 6.34, 14.47 | 10.71, 3.96 | 18.35, 2.81 | 43.2 30.2 39.0 | 1297 |
| 110 | 11.51, 4.47 | 10.70, 1.38 | 19.75, 8.63 | 31.8 28.5 42.6 | 832 |
| 120 | 13.13, 2.73 | 11.54, 2.31 | 4.86, 7.80 | 32.8 30.3 31.6 | 1098 |
| 130 | 16.09, 1.06 | 8.09, 4.35 | 10.38, 1.28 | 36.2 26.8 27.9 | 582 |
| 140 | 17.22, 1.45 | 7.01, 2.11 | 13.39, 1.35 | 37.5 21.7 32.7 | 441 |
| 150 | 20.12, 1.41 | 8.63, 1.06 | 12.09, 2.78 | 40.4 24.4 31.4 | 462 |
| 160 | 22.85, 6.52 | 10.71, 2.57 | 15.62, 1.97 | 43.9 29.1 35.8 | 880 |
| 170 | 24.72, 5.41 | 10.26, 5.85 | 13.25, 2.73 | 44.9 31.7 33.0 | 1278 |
| 180 | 20.56, 8.99 | 7.91, 2.53 | 15.65, 1.71 | 43.3 24.1 35.8 | 1228 |
| 190 | 24.46, 4.09 | 8.35, 5.13 | 17.43, 3.88 | 44.4 28.4 38.4 | 1373 |
| 200 | 34.79, 8.29 | 7.93, 3.33 | 18.95, 4.78 | 51.2 25.1 40.1 | 1527 |
| 210 | 56.55, 35.08 | 8.94, 1.54 | 23.10, 6.36 | 62.3 25.3 44.0 | 2769 |
| 220 | 0.93, 31.77 | 10.01, 1.58 | 19.17, 6.71 | 60.4 27.4 41.1 | 4545 |
| 230 | -13.57, 22.35 | 12.44, 3.99 | 19.54, 10.53 | 68.8 32.6 43.5 | 5943 |
| 240 | 5.36, 7.84 | 9.39, 6.10 | 20.24, 12.62 | 31.6 31.1 45.2 | 3753 |
| 250 | 19.64, 15.15 | 7.81, 6.05 | 23.68, 22.10 | 46.5 29.3 51.8 | 4933 |
| 260 | -11.13, 38.88 | 3.99, 5.67 | 4.75, 15.95 | 68.8 25.9 45.9 | 9508 |
| 270 | -9.25, 9.13 | 8.42, 3.71 | 21.30, 16.25 | 67.3 26.4 47.8 | 6353 |
| 280 | -0.02, 6.81 | 6.65, 8.09 | -0.73, 28.33 | 35.9 32.4 59.6 | 8262 |
| 290 | 3.41, 6.64 | 1.28, 5.74 | -13.33, 21.13 | 29.0 29.0 68.7 | 8889 |
| 300 | 5.13, 15.96 | 3.44, 2.90 | -1.93, 7.70 | 45.7 16.0 44.1 | 6736 |
| 310 | -4.61, 8.12 | 4.67, 1.17 | 0.64, 8.04 | 54.2 14.3 37.0 | 6278 |
| 320 | 1.79, 3.39 | 6.23, 0.86 | 0.42, 7.35 | 18.1 18.6 35.9 | 4084 |
| 330 | 7.88, 4.37 | 7.78, 1.04 | -0.06, 8.28 | 26.5 22.6 39.2 | 4121 |
| 340 | 8.59, 16.84 | 10.15, 2.29 | 5.27, 6.06 | 45.7 28.0 27.3 | 5418 |
| 350 | 0.16, 12.77 | 8.22, 10.64 | 2.89, 17.48 | 46.1 37.4 48.9 | 10044 |
| 360 | 1.39, 5.35 | 2.41, 3.28 | -3.74, 4.88 | 27.4 17.0 53.0 | 6898 |
| 370 | 4.44, 11.16 | 4.97, 1.20 | 0.81, 2.43 | 38.8 15.3 15.7 | 4880 |
| 380 | 2.74, 7.11 | 6.60, 0.85 | 3.56, 1.76 | 30.9 19.6 12.3 | 3470 |
| 390 | -3.39, 11.17 | 8.00, 0.96 | 5.75, 2.16 | 51.4 23.0 18.8 | 5484 |
| 400 | -1.45, 3.32 | 9.62, 1.55 | 8.62, 2.93 | 37.9 26.6 25.8 | 3910 |
| 410 | 1.02, 2.26 | 10.15, 2.72 | 8.95, 5.05 | 13.6 28.3 29.0 | 3594 |
| 420 | 3.40, 1.41 | 13.36, 3.62 | 14.24, 6.02 | 10.9 33.6 36.2 | 2895 |
| 430 | 5.61, 1.51 | 16.50, 13.66 | 19.04, 22.45 | 17.5 44.1 51.1 | 7501 |
| 440 | 7.75, 1.81 | -0.37, 13.09 | -8.67, 21.29 | 23.0 47.3 63.5 | 12711 |
| 450 | 10.79, 2.64 | 1.51, 4.96 | -6.66, 7.16 | 29.3 25.6 62.4 | 8711 |
| 460 | 15.19, 5.51 | 4.14, 4.46 | -1.71, 5.58 | 36.9 22.1 40.8 | 6985 |
| 470 | 20.62, 17.28 | 7.36, 6.81 | -0.08, 6.47 | 48.2 30.3 35.2 | 9326 |
| 480 | 1.19, 22.03 | 1.06, 7.76 | -3.53, 5.27 | 54.4 35.4 51.1 | 14660 |
| 490 | 0.04, 22.95 | 0.74, 4.59 | -0.95, 2.47 | 55.9 26.5 32.9 | 12566 |
| 500 | -13.40, 12.40 | 2.73, 2.27 | 0.73, 1.67 | 72.1 12.4 11.1 | 11224 |
| 510 | -7.16, 4.45 | 5.39, 2.18 | 2.79, 1.47 | 71.1 18.0 9.3 | 7853 |
| 520 | -2.54, 3.53 | 8.43, 4.66 | 5.04, 2.16 | 47.5 27.8 17.1 | 6755 |
| 530 | -1.89, 5.50 | 3.36, 11.96 | 6.86, 5.56 | 41.7 41.0 27.4 | 11287 |
| 540 | -0.93, 4.25 | -0.41, 5.34 | 3.46, 6.70 | 34.3 33.8 29.1 | 10747 |
| 550 | -2.48, 4.26 | 0.47, 3.24 | 1.83, 5.56 | 45.6 21.9 27.2 | 10427 |
| 560 | -0.71, 1.99 | 2.47, 1.88 | 4.83, 3.92 | 30.1 10.3 21.1 | 6061 |
| 570 | 1.41, 1.87 | 4.02, 2.29 | 8.21, 7.59 | 9.9 15.0 32.3 | 5857 |
| 580 | 3.62, 2.80 | 5.07, 2.98 | 2.10, 16.14 | 15.9 19.0 48.1 | 9697 |
| 590 | 5.08, 6.01 | 6.83, 4.36 | -1.54, 9.05 | 27.1 25.0 44.5 | 10612 |
| 600 | -0.03, 11.21 | 4.69, 11.16 | -4.30, 11.37 | 44.2 38.7 53.7 | 18005 |
| 610 | -2.70, 4.90 | -2.02, 5.57 | -5.93, 4.53 | 46.5 42.5 65.7 | 16909 |
| 620 | 0.27, 4.40 | 0.40, 2.93 | -3.11, 2.69 | 27.7 20.9 56.6 | 11612 |
| 630 | -2.33, 6.60 | 0.60, 3.20 | -2.61, 2.90 | 44.7 21.0 50.6 | 13498 |
| 640 | -2.62, 2.76 | 1.14, 1.94 | -2.04, 1.76 | 51.4 11.0 52.7 | 10922 |
| 650 | -0.74, 1.90 | 2.28, 1.85 | -1.06, 1.20 | 30.7 9.9 42.8 | 7911 |
| 660 | 0.22, 2.28 | 1.78, 2.61 | -0.45, 1.24 | 18.9 13.9 27.6 | 7713 |
| 670 | 1.55, 2.79 | 1.96, 1.43 | 0.24, 1.06 | 15.3 7.3 12.4 | 5729 |
| 680 | 0.71, 6.44 | 2.57, 1.56 | 0.49, 1.78 | 32.7 9.1 13.6 | 8512 |
| 690 | -3.39, 3.65 | 2.59, 1.05 | -0.05, 1.10 | 54.1 7.2 18.4 | 9036 |
| 700 | -2.22, 1.40 | 3.34, 0.72 | 0.56, 0.58 | 60.1 9.2 4.5 | 6171 |
| 710 | -1.17, 0.77 | 4.11, 0.70 | 1.13, 0.44 | 55.8 11.9 1.1 | 4495 |
| 720 | -0.43, 0.54 | 4.94, 0.84 | 1.63, 0.42 | 40.3 14.8 2.1 | 3311 |
| 730 | 0.15, 0.45 | 5.96, 1.16 | 2.15, 0.47 | 13.7 18.1 4.1 | 2439 |
| 740 | 0.67, 0.45 | 7.38, 1.93 | 2.73, 0.65 | 2.5 22.3 6.7 | 2507 |
| 750 | 1.18, 0.61 | 9.45, 4.08 | 3.45, 1.16 | 1.9 28.5 10.4 | 3863 |
| 760 | 1.49, 1.26 | 9.91, 11.15 | 3.79, 2.86 | 5.9 38.6 16.4 | 8769 |
| 770 | 0.57, 1.38 | -2.15, 12.57 | 1.13, 3.22 | 10.2 49.8 18.8 | 14439 |
| 780 | 0.74, 0.63 | -2.60, 4.99 | 1.28, 1.45 | 3.2 45.9 7.3 | 9596 |
| 790 | 1.17, 0.42 | -0.06, 3.22 | 2.19, 1.11 | 1.0 25.3 6.3 | 6067 |
| 800 | 1.53, 0.43 | 1.28, 4.49 | 2.84, 1.63 | 1.8 24.3 10.0 | 6500 |
| 810 | 1.72, 0.44 | -1.27, 4.54 | 2.35, 1.99 | 2.4 37.0 10.6 | 8473 |
| 820 | 2.03, 0.40 | -0.92, 2.23 | 2.57, 1.44 | 3.5 32.8 8.6 | 6403 |
| 830 | 2.43, 0.49 | 0.38, 1.64 | 3.56, 1.55 | 5.2 13.8 11.7 | 4746 |
| 840 | 2.88, 0.84 | 1.45, 2.27 | 4.65, 2.88 | 7.7 12.4 18.0 | 5886 |
| 850 | 2.98, 1.64 | 0.43, 3.86 | 3.56, 5.84 | 10.4 24.9 26.4 | 10874 |
| 860 | 2.26, 2.21 | -1.05, 2.39 | 0.14, 6.08 | 11.6 34.3 33.5 | 13504 |
| 870 | 1.88, 1.63 | -0.66, 1.15 | -1.32, 3.31 | 8.2 33.6 36.6 | 11326 |
| 880 | 2.12, 1.94 | -0.06, 0.68 | -0.60, 2.29 | 10.1 20.3 28.4 | 9005 |
| 890 | 1.37, 1.78 | 0.34, 0.46 | -0.79, 1.62 | 9.4 7.7 32.5 | 7991 |
| 900 | 1.72, 1.40 | 0.67, 0.32 | -0.32, 0.82 | 6.8 1.8 27.9 | 5505 |
| 910 | 1.61, 2.00 | 0.95, 0.24 | 0.18, 0.49 | 10.5 0.4 12.3 | 4687 |
| 920 | 0.84, 1.44 | 1.17, 0.19 | 0.55, 0.34 | 8.8 0.3 3.1 | 3673 |
| 930 | 1.17, 0.97 | 1.36, 0.16 | 0.84, 0.26 | 4.1 0.7 0.7 | 2436 |
| 940 | 1.22, 1.14 | 1.51, 0.15 | 1.06, 0.21 | 5.2 1.1 0.3 | 2503 |
| 950 | 0.93, 0.75 | 1.64, 0.12 | 1.23, 0.17 | 3.2 1.6 0.4 | 1948 |
| 960 | 1.15, 0.38 | 1.76, 0.10 | 1.39, 0.14 | 0.9 2.0 0.8 | 1096 |
| 970 | 1.38, 0.23 | 1.86, 0.09 | 1.53, 0.11 | 0.9 2.4 1.2 | 726 |
| 980 | 1.57, 0.16 | 1.96, 0.08 | 1.65, 0.10 | 1.3 2.8 1.6 | 546 |
| 990 | 1.71, 0.13 | 2.05, 0.07 | 1.75, 0.09 | 1.8 3.2 2.0 | 440 |
| 1000 | 1.83, 0.10 | 2.13, 0.07 | 1.85, 0.08 | 2.3 3.5 2.3 | 370 |
| 1010 | 1.94, 0.09 | 2.20, 0.06 | 1.93, 0.07 | 2.7 3.8 2.7 | 320 |
| 1020 | 2.03, 0.07 | 2.27, 0.05 | 2.01, 0.06 | 3.1 4.1 3.0 | 282 |
| 1030 | 2.10, 0.06 | 2.33, 0.05 | 2.08, 0.06 | 3.4 4.3 3.3 | 252 |
| 1040 | 2.18, 0.06 | 2.38, 0.05 | 2.15, 0.05 | 3.7 4.6 3.6 | 227 |
| 1050 | 2.24, 0.05 | 2.44, 0.04 | 2.21, 0.05 | 4.0 4.8 3.8 | 207 |
| 1060 | 2.30, 0.05 | 2.49, 0.04 | 2.26, 0.04 | 4.2 5.0 4.1 | 190 |
| 1070 | 2.36, 0.04 | 2.53, 0.04 | 2.32, 0.04 | 4.5 5.2 4.3 | 176 |
| 1080 | 2.41, 0.04 | 2.58, 0.04 | 2.37, 0.04 | 4.7 5.4 4.5 | 163 |
| 1090 | 2.46, 0.04 | 2.62, 0.03 | 2.41, 0.04 | 4.9 5.6 4.7 | 152 |
| 1100 | 2.50, 0.03 | 2.66, 0.03 | 2.46, 0.03 | 5.1 5.7 4.9 | 142 |

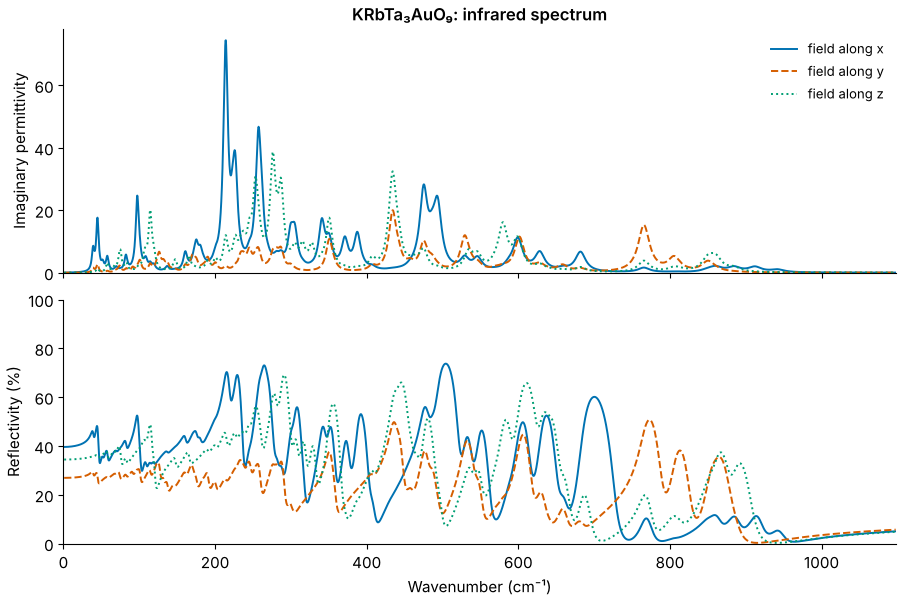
The imaginary permittivity (top) and the reflectivity at normal incidence (bottom) of ordering F1-1 (P-1), for light polarised along each Cartesian axis. Each line has an assumed width of 3 cm⁻¹ plus 2% of its frequency.

Without damping, the widest bands of negative permittivity are 682–727 cm⁻¹ along x; 766–790 cm⁻¹ along y; 885–908 cm⁻¹ along z.

#### Error bars

The whole strength is 16409 ± 174 km/mol per formula unit. Worked out again, it changes by 173.2 with the Born charges raised by the program's estimate of their error. With the field's response in HSE06 instead it is 16139 km/mol per formula unit, which the error bar leaves out.

The error bars are numerical, and rounded up. They leave out the functional's own error, which is usually the larger, and all effects of temperature.

### Ordering F1-8 (P1)

#### The lines

A vibration absorbs infrared light if it moves charge. Its dipole p is the sum over the atoms of the Born charge times the mass-weighted eigenvector over the root of the mass. The modes are from r²SCAN+rVV10 and the Born charges from r²SCAN, both in our DFT code. A line's strength, averaged over directions, is 974.88 |p|² in km/mol of cells, with p in e/√amu. For the strongest, at 767 cm⁻¹ (A), that is 974.88 × 5.21868 = 5087.6 km/mol, or 1271.9 for each of the cell's 4 formula units.

| cm⁻¹ | µm | Symmetry | Strength (km/mol per formula unit) | Share of all (%) | Share along x, y, z (%) | Kinetic energy and motion |
| --- | --- | --- | --- | --- | --- | --- |
| 34.1 | 293.0 | A | 8.80 | 0.1 | 84 16 0 | Rb 63%, Ta 18% |
| 38.5 | 260.0 | A | 2.47 | 0.0 | 90 10 0 | Rb 65%, Ta 17% |
| 42.6 | 234.7 | A | 8.39 | 0.1 | 73 11 15 | Rb 42%, Ta 27%, Au 19% |
| 44.2 | 226.0 | A | 0.186 | 0.0 | 64 8 29 | Au 37%, Ta 36% |
| 48.1 | 207.8 | A | 0.252 | 0.0 | 53 40 7 | Rb 44%, Ta 35% |
| 50.8 | 196.7 | A | 1.37 | 0.0 | 96 2 3 | Ta 45%, Rb 32% |
| 52.7 | 189.7 | A | 0.512 | 0.0 | 58 21 21 | Ta 60% |
| 59.7 | 167.5 | A | 5.20 | 0.0 | 54 8 39 | Rb 49%, Ta 35% |
| 62.5 | 160.0 | A | 0.152 | 0.0 | 73 26 1 | Au 34%, Rb 29%, Ta 28% |
| 64.3 | 155.4 | A | 4.17 | 0.0 | 0 16 84 | Rb 63% |
| 68.3 | 146.5 | A | 3.59 | 0.0 | 91 6 3 | Ta 40%, Au 29%, Rb 21% |
| 68.4 | 146.1 | A | 4.53 | 0.0 | 77 1 22 | Ta 38%, Au 24%, Rb 20% |
| 70.6 | 141.5 | A | 2.57 | 0.0 | 80 3 17 | Au 36%, Ta 30%, Rb 22% |
| 72.6 | 137.7 | A | 1.19 | 0.0 | 17 23 60 | Au 62%, Ta 20% |
| 74.6 | 134.1 | A | 15.7 | 0.1 | 10 13 77 | Au 49%, Ta 38% |
| 75.0 | 133.4 | A | 0.136 | 0.0 | 18 71 10 | Au 40%, Ta 38% |
| 77.1 | 129.7 | A | 1.95 | 0.0 | 91 7 1 | Ta 31%, K 29%, Au 28% |
| 80.5 | 124.3 | A | 8.75 | 0.1 | 94 5 1 | Ta 32%, Rb 30%, Au 22% |
| 81.4 | 122.9 | A | 1.05 | 0.0 | 92 1 7 | Au 74% |
| 83.4 | 120.0 | A | 6.61 | 0.0 | 94 6 0 | Ta 38%, Rb 24%, K 16% |
| 83.7 | 119.5 | A | 2.59 | 0.0 | 8 7 85 | Ta 37%, Rb 26%, Au 24% |
| 85.3 | 117.3 | A | 2.21 | 0.0 | 1 90 8 | Rb 56%, Ta 16% |
| 87.3 | 114.6 | A | 10.9 | 0.1 | 93 2 5 | Rb 30%, Ta 28%, K 16% |
| 90.4 | 110.6 | A | 0.608 | 0.0 | 4 14 83 | Ta 37%, Au 21%, Rb 18% |
| 95.0 | 105.3 | A | 6.87 | 0.0 | 48 11 41 | K 37%, Au 22%, Rb 18% |
| 96.4 | 103.8 | A | 15.1 | 0.1 | 85 9 6 | K 29%, Au 25%, Ta 20% |
| 98.6 | 101.4 | A | 2.81 | 0.0 | 39 26 35 | Rb 34%, Ta 33% |
| 99.0 | 101.0 | A | 2.49 | 0.0 | 53 20 27 | Au 34%, Ta 21%, Rb 20% |
| 99.8 | 100.2 | A | 1.20 | 0.0 | 0 55 45 | Au 44%, Rb 21%, Ta 19% |
| 102.6 | 97.4 | A | 13.4 | 0.1 | 71 24 5 | Ta 42%, K 25%, Au 18% |
| 103.0 | 97.0 | A | 5.87 | 0.0 | 9 52 38 | Ta 34%, K 26%, Au 16% |
| 106.0 | 94.4 | A | 12.1 | 0.1 | 0 0 100 | Au 44%, Ta 28% |
| 106.8 | 93.7 | A | 9.27 | 0.1 | 39 2 58 | Au 36%, Ta 30%, K 18% |
| 109.2 | 91.5 | A | 3.39 | 0.0 | 82 18 0 | K 36%, Ta 25%, Rb 21% |
| 112.1 | 89.2 | A | 9.87 | 0.1 | 63 10 27 | Ta 30%, K 27%, Rb 19% |
| 114.1 | 87.7 | A | 31.3 | 0.2 | 10 3 86 | K 44%, Ta 20%, Rb 17% |
| 115.8 | 86.4 | A | 7.29 | 0.0 | 0 0 100 | Ta 44%, O 18% |
| 120.1 | 83.3 | A | 5.00 | 0.0 | 20 12 69 | Au 38%, Ta 33% |
| 120.4 | 83.1 | A | 0.567 | 0.0 | 43 29 28 | Ta 47%, O 20% |
| 121.8 | 82.1 | A | 5.64 | 0.0 | 54 34 11 | Ta 26%, K 22%, Au 19% |
| 125.5 | 79.7 | A | 10.5 | 0.1 | 4 95 0 | Rb 41%, Ta 27%, O 16% |
| 127.6 | 78.4 | A | 2.38 | 0.0 | 3 68 29 | K 27%, Ta 27%, O 24% |
| 128.3 | 78.0 | A | 9.64 | 0.1 | 0 77 23 | K 38%, Ta 22%, O 21% |
| 130.5 | 76.6 | A | 2.14 | 0.0 | 0 61 39 | Ta 47%, O 37% |
| 133.9 | 74.7 | A | 17.6 | 0.1 | 7 79 14 | O 34%, Ta 24%, K 20% |
| 137.9 | 72.5 | A | 25.5 | 0.2 | 30 69 1 | K 34%, Ta 25%, O 19% |
| 140.6 | 71.1 | A | 0.947 | 0.0 | 27 21 52 | O 44%, K 23%, Ta 21% |
| 142.3 | 70.3 | A | 5.07 | 0.0 | 1 29 71 | K 37%, O 31%, Ta 17% |
| 145.7 | 68.6 | A | 2.04 | 0.0 | 0 96 4 | K 44%, Ta 26%, O 19% |
| 146.5 | 68.2 | A | 6.45 | 0.0 | 4 38 57 | O 41%, Ta 32%, K 19% |
| 149.0 | 67.1 | A | 7.57 | 0.0 | 5 2 93 | O 35%, Ta 29%, K 19% |
| 152.2 | 65.7 | A | 1.62 | 0.0 | 41 59 0 | K 31%, Ta 31%, O 22% |
| 156.7 | 63.8 | A | 0.814 | 0.0 | 26 0 74 | O 38%, Ta 31%, K 28% |
| 160.0 | 62.5 | A | 8.88 | 0.1 | 23 10 66 | K 31%, O 26%, Ta 24% |
| 162.1 | 61.7 | A | 29.9 | 0.2 | 51 29 20 | Ta 36%, O 30%, K 21% |
| 164.7 | 60.7 | A | 3.05 | 0.0 | 53 0 47 | Ta 31%, K 31%, O 29% |
| 166.0 | 60.2 | A | 3.19 | 0.0 | 12 0 88 | Ta 57%, O 19% |
| 168.8 | 59.2 | A | 10.5 | 0.1 | 51 39 10 | Ta 45%, K 22%, O 21% |
| 170.3 | 58.7 | A | 2.77 | 0.0 | 11 43 46 | Ta 46%, O 32% |
| 171.2 | 58.4 | A | 30.7 | 0.2 | 14 78 8 | Ta 46%, O 30%, K 20% |
| 173.5 | 57.6 | A | 5.83 | 0.0 | 29 40 31 | Ta 40%, O 27%, K 26% |
| 175.9 | 56.9 | A | 58.7 | 0.4 | 95 4 0 | Ta 44%, O 37% |
| 179.3 | 55.8 | A | 4.39 | 0.0 | 66 5 29 | Ta 46%, O 32%, K 16% |
| 182.5 | 54.8 | A | 8.06 | 0.0 | 32 12 56 | O 53%, Ta 28% |
| 185.1 | 54.0 | A | 11.5 | 0.1 | 9 84 7 | Ta 52%, O 28% |
| 186.4 | 53.6 | A | 28.5 | 0.2 | 0 79 21 | O 37%, Ta 31%, K 27% |
| 189.9 | 52.6 | A | 2.99 | 0.0 | 0 77 23 | O 48%, Ta 38% |
| 197.0 | 50.8 | A | 32.8 | 0.2 | 22 4 73 | Ta 55%, O 36% |
| 199.9 | 50.0 | A | 16.6 | 0.1 | 39 11 50 | O 46%, Ta 43% |
| 200.9 | 49.8 | A | 3.51 | 0.0 | 48 51 1 | O 49%, Ta 44% |
| 201.2 | 49.7 | A | 2.06 | 0.0 | 90 4 6 | O 53%, Ta 40% |
| 209.7 | 47.7 | A | 27.6 | 0.2 | 88 1 11 | O 60%, Ta 35% |
| 214.3 | 46.7 | A | 509 | 3.1 | 88 2 10 | O 60%, Ta 36% |
| 217.9 | 45.9 | A | 6.44 | 0.0 | 45 2 53 | O 75%, Ta 20% |
| 220.1 | 45.4 | A | 71.2 | 0.4 | 91 1 8 | O 66%, Ta 32% |
| 223.1 | 44.8 | A | 142 | 0.9 | 91 0 9 | O 61%, Ta 34% |
| 224.1 | 44.6 | A | 19.1 | 0.1 | 84 0 16 | O 61%, Ta 35% |
| 226.0 | 44.2 | A | 135 | 0.8 | 49 5 45 | O 67%, Ta 31% |
| 228.4 | 43.8 | A | 9.68 | 0.1 | 44 24 32 | Ta 57%, O 41% |
| 230.8 | 43.3 | A | 30.3 | 0.2 | 1 31 68 | Ta 50%, O 49% |
| 233.0 | 42.9 | A | 96.9 | 0.6 | 26 28 47 | O 59%, Ta 38% |
| 235.2 | 42.5 | A | 58.0 | 0.4 | 37 21 42 | O 74%, Ta 22% |
| 236.4 | 42.3 | A | 22.6 | 0.1 | 2 34 64 | O 72%, Ta 24% |
| 244.9 | 40.8 | A | 127 | 0.8 | 13 37 50 | O 50%, Ta 48% |
| 245.9 | 40.7 | A | 6.38 | 0.0 | 1 24 75 | O 67%, Ta 29% |
| 250.3 | 40.0 | A | 6.34 | 0.0 | 0 11 88 | O 68%, Ta 28% |
| 252.1 | 39.7 | A | 202 | 1.2 | 0 15 85 | O 66%, Ta 31% |
| 254.6 | 39.3 | A | 471 | 2.9 | 85 9 7 | O 71%, Ta 28% |
| 260.4 | 38.4 | A | 138 | 0.8 | 81 1 18 | O 66%, Ta 31% |
| 265.1 | 37.7 | A | 23.3 | 0.1 | 2 18 80 | O 71%, Ta 27% |
| 266.3 | 37.6 | A | 6.69 | 0.0 | 4 35 61 | O 85% |
| 268.1 | 37.3 | A | 7.58 | 0.0 | 85 0 15 | O 77%, Ta 20% |
| 268.9 | 37.2 | A | 8.41 | 0.1 | 48 1 51 | O 74%, Ta 24% |
| 274.6 | 36.4 | A | 268 | 1.6 | 0 12 88 | O 91% |
| 281.6 | 35.5 | A | 62.5 | 0.4 | 74 26 0 | O 88% |
| 286.8 | 34.9 | A | 496 | 3.0 | 3 21 77 | O 90% |
| 287.0 | 34.8 | A | 62.1 | 0.4 | 6 13 81 | O 91% |
| 293.0 | 34.1 | A | 0.694 | 0.0 | 0 100 0 | O 84% |
| 297.8 | 33.6 | A | 121 | 0.7 | 97 3 0 | O 91% |
| 298.6 | 33.5 | A | 49.0 | 0.3 | 72 21 7 | O 91% |
| 301.3 | 33.2 | A | 1.43 | 0.0 | 54 44 2 | O 93% |
| 306.5 | 32.6 | A | 198 | 1.2 | 51 4 45 | O 91% |
| 311.3 | 32.1 | A | 17.5 | 0.1 | 22 6 73 | O 79%, Ta 20% |
| 315.8 | 31.7 | A | 64.0 | 0.4 | 9 5 87 | O 90% |
| 322.4 | 31.0 | A | 15.2 | 0.1 | 6 3 91 | O 89% |
| 323.0 | 31.0 | A | 53.9 | 0.3 | 1 5 94 | O 90% |
| 325.5 | 30.7 | A | 31.1 | 0.2 | 8 2 89 | O 91% |
| 341.1 | 29.3 | A | 241 | 1.5 | 93 1 6 | O 92% |
| 344.8 | 29.0 | A | 34.4 | 0.2 | 38 24 38 | O 79%, Ta 19% |
| 350.6 | 28.5 | A | 477 | 2.9 | 26 29 45 | O 86% |
| 352.0 | 28.4 | A | 20.6 | 0.1 | 14 74 12 | O 96% |
| 355.2 | 28.2 | A | 38.4 | 0.2 | 1 23 76 | O 94% |
| 362.0 | 27.6 | A | 0.793 | 0.0 | 1 74 24 | O 94% |
| 367.3 | 27.2 | A | 7.11 | 0.0 | 84 15 1 | O 95% |
| 371.1 | 26.9 | A | 161 | 1.0 | 96 0 3 | O 94% |
| 379.5 | 26.3 | A | 3.37 | 0.0 | 14 0 86 | O 92% |
| 387.0 | 25.8 | A | 220 | 1.3 | 94 0 6 | O 91% |
| 396.6 | 25.2 | A | 6.23 | 0.0 | 82 9 9 | O 91% |
| 400.2 | 25.0 | A | 8.45 | 0.1 | 2 4 94 | O 95% |
| 405.2 | 24.7 | A | 113 | 0.7 | 15 38 46 | O 88% |
| 417.7 | 23.9 | A | 4.96 | 0.0 | 65 27 8 | O 91% |
| 419.4 | 23.8 | A | 9.86 | 0.1 | 2 15 83 | O 96%; stretches Ta–O |
| 429.8 | 23.3 | A | 125 | 0.8 | 2 40 58 | O 96%; stretches Ta–O |
| 434.3 | 23.0 | A | 882 | 5.4 | 0 50 50 | O 98%; stretches Ta–O |
| 440.0 | 22.7 | A | 349 | 2.1 | 1 4 95 | O 94%; stretches Ta–O |
| 441.8 | 22.6 | A | 47.0 | 0.3 | 3 9 88 | O 96%; stretches Ta–O |
| 452.0 | 22.1 | A | 2.93 | 0.0 | 86 0 14 | O 97%; stretches Ta–O |
| 457.9 | 21.8 | A | 84.0 | 0.5 | 6 68 26 | O 98%; stretches Ta–O |
| 460.3 | 21.7 | A | 48.9 | 0.3 | 2 8 89 | O 95%; stretches Ta–O |
| 465.6 | 21.5 | A | 26.2 | 0.2 | 66 1 33 | O 95%; stretches Ta–O |
| 476.0 | 21.0 | A | 578 | 3.5 | 48 35 17 | O 94%; stretches Ta–O |
| 477.3 | 21.0 | A | 381 | 2.3 | 78 18 4 | O 96%; stretches Ta–O |
| 481.8 | 20.8 | A | 130 | 0.8 | 92 0 8 | O 96%; stretches Ta–O |
| 485.9 | 20.6 | A | 355 | 2.2 | 94 6 0 | O 95%; stretches Ta–O |
| 490.2 | 20.4 | A | 34.2 | 0.2 | 75 23 2 | O 96%; stretches Ta–O |
| 493.8 | 20.3 | A | 154 | 0.9 | 74 5 20 | O 96%; stretches Ta–O |
| 496.0 | 20.2 | A | 225 | 1.4 | 89 2 9 | O 95%; stretches Ta–O |
| 527.6 | 19.0 | A | 33.4 | 0.2 | 8 56 37 | O 95%; stretches Ta–O |
| 530.5 | 18.8 | A | 489 | 3.0 | 21 75 4 | O 96%; stretches Ta–O |
| 535.8 | 18.7 | A | 167 | 1.0 | 17 11 72 | O 97%; stretches Ta–O |
| 539.6 | 18.5 | A | 7.19 | 0.0 | 43 11 46 | O 97%; stretches Ta–O |
| 548.3 | 18.2 | A | 377 | 2.3 | 40 12 48 | O 93%; stretches Ta–O |
| 555.9 | 18.0 | A | 0.778 | 0.0 | 62 38 0 | O 97%; stretches Ta–O |
| 569.9 | 17.5 | A | 51.3 | 0.3 | 0 82 17 | O 97%; stretches Ta–O |
| 579.5 | 17.3 | A | 0.273 | 0.0 | 91 0 8 | O 96%; stretches Ta–O |
| 580.3 | 17.2 | A | 611 | 3.7 | 0 6 94 | O 96%; stretches Ta–O |
| 583.5 | 17.1 | A | 8.07 | 0.0 | 98 0 2 | O 95%; stretches Ta–O |
| 586.8 | 17.0 | A | 88.1 | 0.5 | 56 0 44 | O 97%; stretches Ta–O |
| 594.5 | 16.8 | A | 524 | 3.2 | 52 1 48 | O 97%; stretches Ta–O |
| 599.0 | 16.7 | A | 676 | 4.1 | 22 60 17 | O 97%; stretches Ta–O |
| 602.1 | 16.6 | A | 25.2 | 0.2 | 32 68 0 | O 96%; stretches Ta–O |
| 603.9 | 16.6 | A | 4.53 | 0.0 | 73 8 19 | O 98%; stretches Ta–O |
| 612.1 | 16.3 | A | 7.26 | 0.0 | 100 0 0 | O 97%; stretches Ta–O |
| 620.5 | 16.1 | A | 18.4 | 0.1 | 79 4 17 | O 98%; stretches Ta–O |
| 632.7 | 15.8 | A | 414 | 2.5 | 47 34 20 | O 97%; stretches Ta–O |
| 641.9 | 15.6 | A | 30.2 | 0.2 | 14 57 29 | O 98%; stretches Ta–O |
| 647.5 | 15.4 | A | 29.6 | 0.2 | 1 70 29 | O 98%; stretches Ta–O |
| 660.6 | 15.1 | A | 134 | 0.8 | 30 56 14 | O 98%; stretches Ta–O |
| 665.8 | 15.0 | A | 3.10 | 0.0 | 44 52 4 | O 97%; stretches Ta–O |
| 682.4 | 14.7 | A | 507 | 3.1 | 74 9 17 | O 97%; stretches Ta–O |
| 693.2 | 14.4 | A | 3.41 | 0.0 | 89 0 11 | O 96%; stretches Ta–O |
| 715.8 | 14.0 | A | 0.603 | 0.0 | 54 12 34 | O 96%; stretches Ta–O |
| 758.3 | 13.2 | A | 14.0 | 0.1 | 10 77 13 | O 95%; stretches Ta–O |
| 767.2 | 13.0 | A | 1272 | 7.8 | 7 76 17 | O 95%; stretches Ta–O |
| 799.6 | 12.5 | A | 360 | 2.2 | 4 78 19 | O 92%; stretches Ta–O |
| 813.1 | 12.3 | A | 68.8 | 0.4 | 3 40 56 | O 94%; stretches Ta–O |
| 828.6 | 12.1 | A | 28.7 | 0.2 | 30 16 53 | O 95%; stretches Ta–O |
| 851.7 | 11.7 | A | 353 | 2.2 | 13 39 47 | O 97%; stretches Ta–O |
| 853.9 | 11.7 | A | 278 | 1.7 | 0 51 49 | O 95%; stretches Ta–O |
| 859.6 | 11.6 | A | 364 | 2.2 | 27 3 69 | O 99%; stretches Ta–O |
| 862.3 | 11.6 | A | 99.9 | 0.6 | 2 2 96 | O 97%; stretches Ta–O |
| 873.0 | 11.5 | A | 2.81 | 0.0 | 15 84 1 | O 98%; stretches Ta–O |
| 885.2 | 11.3 | A | 216 | 1.3 | 70 8 22 | O 98%; stretches Ta–O |
| 907.5 | 11.0 | A | 136 | 0.8 | 99 0 1 | O 97%; stretches Ta–O |
| 929.0 | 10.8 | A | 0.379 | 0.0 | 60 25 15 | O 99%; stretches Ta–O |
| 944.1 | 10.6 | A | 68.3 | 0.4 | 96 4 0 | O 98%; stretches Ta–O |
| 951.6 | 10.5 | A | 23.5 | 0.1 | 85 2 13 | O 97%; stretches Ta–O |

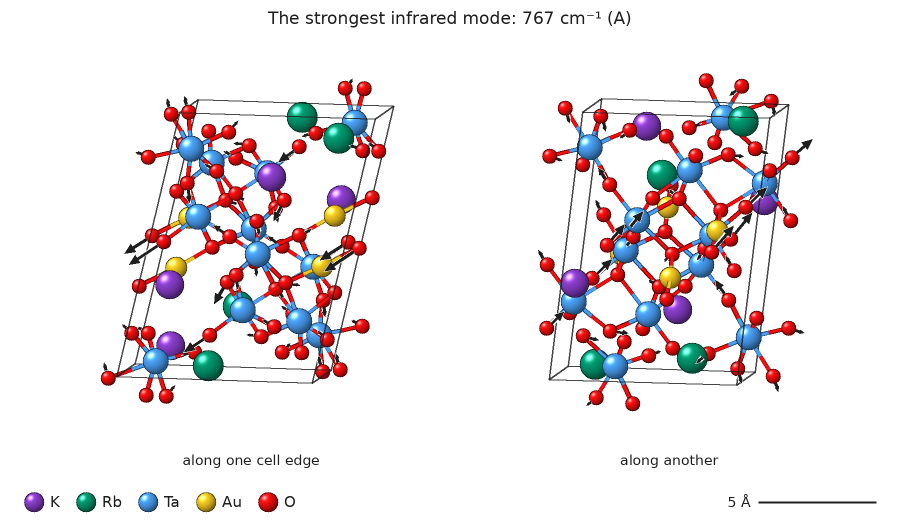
The strongest infrared mode of ordering F1-8 (P1), at 767 cm⁻¹ (A). Its kinetic energy and motion: O 95%; stretches Ta–O. The arrows give the atoms' displacements, much enlarged and seen along two edges of the cell. Those under 15% of the largest are left out.

#### The spectrum

A line's oscillator tensor is S(αβ) = 4π(e²/4πε₀) p(α) p(β)/V, with e²/4πε₀ = 14.400 eV Å and V = 935.27 Å³, times 521.47² to put it in cm⁻². With ε∞, from the permittivity's run, in the last row:

| cm⁻¹ | S xx | yy | zz | yz | xz | xy |
| --- | --- | --- | --- | --- | --- | --- |
| 34.1 | 1597 | 294 | 8 | -47 | 110 | -686 |
| 38.5 | 479 | 54 | 0 | 1 | -2 | -161 |
| 42.6 | 1328 | 204 | 279 | 239 | -609 | -521 |
| 44.2 | 26 | 3 | 11 | 6 | -17 | -9 |
| 48.1 | 29 | 22 | 4 | 9 | -10 | -25 |
| 50.8 | 283 | 5 | 8 | -6 | 47 | -38 |
| 52.7 | 64 | 23 | 23 | -23 | -38 | 39 |
| 59.7 | 602 | 85 | 435 | -192 | 512 | -226 |
| 62.5 | 24 | 8 | 0 | 2 | 3 | 14 |
| 64.3 | 0 | 140 | 760 | -326 | -19 | 8 |
| 68.3 | 705 | 49 | 20 | 31 | 120 | 186 |
| 68.4 | 751 | 12 | 214 | 51 | 401 | 96 |
| 70.6 | 446 | 17 | 92 | -40 | -202 | 87 |
| 72.6 | 44 | 59 | 154 | -95 | -83 | 51 |
| 74.6 | 346 | 430 | 2613 | -1060 | 950 | -386 |
| 75.0 | 5 | 21 | 3 | -8 | 4 | -11 |
| 77.1 | 385 | 31 | 5 | -12 | -43 | 110 |
| 80.5 | 1768 | 101 | 20 | -45 | 187 | -423 |
| 81.4 | 210 | 1 | 16 | 5 | 58 | 17 |
| 83.4 | 1338 | 89 | 0 | 3 | -13 | -345 |
| 83.7 | 44 | 39 | 476 | 136 | -145 | -41 |
| 85.3 | 6 | 431 | 40 | -131 | -16 | 52 |
| 87.3 | 2196 | 38 | 120 | -67 | -513 | 287 |
| 90.4 | 5 | 18 | 108 | 44 | -23 | -9 |
| 95.0 | 705 | 165 | 613 | 317 | -657 | -341 |
| 96.4 | 2771 | 292 | 195 | -239 | -734 | 900 |
| 98.6 | 235 | 160 | 211 | -184 | 223 | -194 |
| 99.0 | 283 | 110 | 145 | 126 | 203 | 177 |
| 99.8 | 0 | 142 | 117 | -129 | -1 | 1 |
| 102.6 | 2071 | 685 | 143 | -313 | 544 | -1191 |
| 103.0 | 119 | 663 | 486 | -568 | -240 | 281 |
| 106.0 | 1 | 5 | 2608 | -112 | 55 | -2 |
| 106.8 | 785 | 46 | 1169 | 231 | -958 | -190 |
| 109.2 | 600 | 129 | 1 | 13 | -27 | -279 |
| 112.1 | 1337 | 207 | 585 | -348 | 884 | -527 |
| 114.1 | 698 | 217 | 5832 | -1125 | 2018 | -389 |
| 115.8 | 0 | 7 | 1566 | 105 | -25 | -2 |
| 120.1 | 211 | 128 | 741 | 308 | 395 | 164 |
| 120.4 | 53 | 36 | 34 | 35 | 42 | 43 |
| 121.8 | 662 | 416 | 139 | -241 | 304 | -525 |
| 125.5 | 102 | 2161 | 8 | -129 | 28 | -469 |
| 127.6 | 15 | 348 | 151 | -229 | 47 | -71 |
| 128.3 | 3 | 1609 | 469 | -869 | -38 | 71 |
| 130.5 | 0 | 280 | 182 | -226 | -9 | 11 |
| 133.9 | 279 | 2995 | 518 | 1246 | 380 | 915 |
| 137.9 | 1639 | 3800 | 69 | -511 | -335 | 2495 |
| 140.6 | 55 | 44 | 105 | -68 | 76 | -49 |
| 142.3 | 10 | 313 | 773 | 492 | 87 | 55 |
| 145.7 | 1 | 421 | 18 | -88 | -5 | 24 |
| 146.5 | 62 | 530 | 800 | -651 | -222 | 181 |
| 149.0 | 83 | 27 | 1525 | 204 | 355 | 47 |
| 152.2 | 142 | 207 | 0 | 10 | -8 | -171 |
| 156.7 | 45 | 0 | 131 | 6 | 77 | 4 |
| 160.0 | 446 | 198 | 1273 | -501 | 753 | -297 |
| 162.1 | 3304 | 1876 | 1269 | 1543 | -2047 | -2490 |
| 164.7 | 350 | 0 | 308 | -3 | 328 | -3 |
| 166.0 | 79 | 1 | 607 | 28 | 219 | 10 |
| 168.8 | 1151 | 878 | 235 | 454 | 520 | 1005 |
| 170.3 | 66 | 260 | 272 | -266 | 134 | -131 |
| 171.2 | 905 | 5163 | 549 | -1684 | 705 | -2162 |
| 173.5 | 364 | 505 | 389 | -443 | 376 | -428 |
| 175.9 | 12105 | 535 | 37 | -141 | 670 | -2544 |
| 179.3 | 621 | 52 | 274 | -119 | 413 | -179 |
| 182.5 | 557 | 215 | 968 | -456 | 734 | -346 |
| 185.1 | 214 | 2075 | 184 | 618 | 198 | 666 |
| 186.4 | 5 | 4842 | 1310 | -2519 | 82 | -158 |
| 189.9 | 0 | 496 | 148 | -271 | -7 | 13 |
| 197.0 | 1587 | 304 | 5191 | 1256 | 2870 | 694 |
| 199.9 | 1393 | 390 | 1800 | 837 | 1583 | 737 |
| 200.9 | 364 | 389 | 5 | 42 | 41 | 376 |
| 201.2 | 402 | 18 | 26 | -21 | 101 | -84 |
| 209.7 | 5255 | 54 | 652 | -188 | -1851 | 534 |
| 214.3 | 97127 | 1749 | 11048 | -4396 | -32758 | 13034 |
| 217.9 | 628 | 29 | 734 | -145 | 679 | -134 |
| 220.1 | 14066 | 86 | 1221 | -324 | -4144 | 1101 |
| 223.1 | 27767 | 6 | 2841 | 131 | 8882 | 409 |
| 224.1 | 3467 | 15 | 642 | -97 | 1492 | -225 |
| 226.0 | 14370 | 1557 | 13259 | -4543 | 13804 | -4730 |
| 228.4 | 918 | 505 | 667 | -581 | 783 | -681 |
| 230.8 | 65 | 2052 | 4416 | -3010 | 534 | -364 |
| 233.0 | 5341 | 5800 | 9768 | -7527 | 7223 | -5566 |
| 235.2 | 4620 | 2619 | 5278 | -3718 | -4938 | 3478 |
| 236.4 | 99 | 1668 | 3109 | -2277 | 554 | -406 |
| 244.9 | 3489 | 10258 | 13647 | -11832 | -6900 | 5982 |
| 245.9 | 18 | 332 | 1028 | -584 | -136 | 77 |
| 250.3 | 7 | 154 | 1208 | -431 | 91 | -32 |
| 252.1 | 7 | 6712 | 36940 | -15746 | -498 | 212 |
| 254.6 | 85906 | 8673 | 7034 | -7811 | 24582 | -27297 |
| 260.4 | 24087 | 316 | 5361 | -1301 | -11363 | 2757 |
| 265.1 | 101 | 907 | 4031 | -1912 | 639 | -303 |
| 266.3 | 62 | 505 | 876 | -665 | 234 | -178 |
| 268.1 | 1386 | 5 | 246 | -34 | -584 | 82 |
| 268.9 | 879 | 16 | 920 | -122 | -899 | 120 |
| 274.6 | 98 | 7124 | 50732 | -19010 | -2227 | 835 |
| 281.6 | 9934 | 3555 | 13 | 212 | -354 | -5942 |
| 286.8 | 3070 | 22053 | 81995 | -42523 | -15867 | 8229 |
| 287.0 | 862 | 1678 | 10870 | -4271 | -3061 | 1203 |
| 293.0 | 0 | 149 | 0 | -8 | 0 | -3 |
| 297.8 | 25321 | 749 | 101 | 275 | -1596 | -4356 |
| 298.6 | 7631 | 2207 | 748 | -1285 | 2390 | -4104 |
| 301.3 | 168 | 136 | 6 | -27 | 30 | -151 |
| 306.5 | 21589 | 1767 | 19305 | -5841 | -20415 | 6177 |
| 311.3 | 812 | 216 | 2740 | 770 | -1491 | -419 |
| 315.8 | 1208 | 623 | 11978 | 2733 | -3803 | -868 |
| 322.4 | 202 | 95 | 2991 | -533 | 777 | -138 |
| 323.0 | 141 | 577 | 10925 | -2511 | -1242 | 285 |
| 325.5 | 549 | 160 | 6012 | -981 | -1817 | 296 |
| 341.1 | 48618 | 283 | 3206 | 952 | -12485 | -3706 |
| 344.8 | 2829 | 1772 | 2834 | -2241 | 2832 | -2239 |
| 350.6 | 26687 | 29691 | 46563 | -37182 | 35251 | -28149 |
| 352.0 | 643 | 3294 | 516 | -1304 | 576 | -1456 |
| 355.2 | 83 | 1867 | 6345 | 3442 | -725 | -393 |
| 362.0 | 2 | 127 | 42 | -73 | 10 | -17 |
| 367.3 | 1296 | 231 | 8 | 43 | -101 | -547 |
| 371.1 | 33450 | 70 | 1213 | -290 | 6370 | -1525 |
| 379.5 | 100 | 1 | 628 | -22 | 251 | -9 |
| 387.0 | 44733 | 76 | 2742 | 457 | -11076 | -1848 |
| 396.6 | 1099 | 120 | 126 | -123 | 372 | -363 |
| 400.2 | 43 | 70 | 1711 | 346 | -271 | -55 |
| 405.2 | 3773 | 9342 | 11293 | 10271 | -6527 | -5937 |
| 417.7 | 701 | 286 | 85 | -156 | -244 | 448 |
| 419.4 | 51 | 317 | 1761 | -747 | 300 | -127 |
| 429.8 | 473 | 10880 | 15620 | -13036 | -2718 | 2269 |
| 434.3 | 1 | 94369 | 96071 | -95216 | 244 | -241 |
| 440.0 | 822 | 3016 | 71418 | 14677 | -7664 | -1575 |
| 441.8 | 286 | 902 | 8960 | 2843 | -1601 | -508 |
| 452.0 | 545 | 0 | 89 | -1 | 220 | -2 |
| 457.9 | 1001 | 12398 | 4743 | -7669 | -2179 | 3524 |
| 460.3 | 249 | 871 | 9440 | -2868 | -1534 | 466 |
| 465.6 | 3741 | 70 | 1835 | -359 | -2620 | 512 |
| 476.0 | 59438 | 44276 | 21089 | 30557 | 35405 | 51300 |
| 477.3 | 64005 | 14737 | 3436 | 7116 | 14830 | 30712 |
| 481.8 | 25862 | 31 | 2108 | 256 | 7384 | 897 |
| 485.9 | 71776 | 4395 | 364 | -1266 | 5115 | -17762 |
| 490.2 | 5506 | 1701 | 183 | 558 | -1004 | -3061 |
| 493.8 | 24811 | 1745 | 6748 | 3432 | -12939 | -6580 |
| 496.0 | 43233 | 1108 | 4177 | 2151 | -13437 | -6920 |
| 527.6 | 545 | 4024 | 2650 | -3265 | 1201 | -1480 |
| 530.5 | 21844 | 79248 | 4469 | -18820 | 9881 | -41606 |
| 535.8 | 6146 | 3819 | 26005 | -9966 | -12643 | 4845 |
| 539.6 | 665 | 176 | 712 | -354 | 688 | -342 |
| 548.3 | 32286 | 9847 | 39229 | 19654 | 35589 | 17830 |
| 555.9 | 103 | 64 | 0 | 5 | 7 | 81 |
| 569.9 | 22 | 9136 | 1916 | -4184 | -208 | 453 |
| 579.5 | 54 | 0 | 5 | 1 | -16 | -3 |
| 580.3 | 290 | 7438 | 124235 | 30398 | -5999 | -1468 |
| 583.5 | 1713 | 3 | 27 | -9 | -215 | 70 |
| 586.8 | 10658 | 10 | 8355 | -290 | 9436 | -328 |
| 594.5 | 58655 | 685 | 53761 | -6067 | -56155 | 6337 |
| 599.0 | 32523 | 88155 | 25220 | -47151 | -28639 | 53545 |
| 602.1 | 1738 | 3691 | 1 | 64 | 44 | 2533 |
| 603.9 | 716 | 77 | 185 | -119 | -364 | 234 |
| 612.1 | 1560 | 1 | 7 | 2 | 102 | 30 |
| 620.5 | 3127 | 154 | 686 | -325 | 1464 | -694 |
| 632.7 | 41676 | 30141 | 17459 | -22940 | 26974 | -35443 |
| 641.9 | 939 | 3694 | 1881 | 2636 | -1329 | -1862 |
| 647.5 | 36 | 4487 | 1870 | 2897 | -258 | -400 |
| 660.6 | 8646 | 16071 | 4121 | 8138 | 5969 | 11787 |
| 665.8 | 292 | 349 | 27 | -97 | -89 | 319 |
| 682.4 | 81420 | 9443 | 18534 | 13229 | 38846 | 27728 |
| 693.2 | 655 | 3 | 78 | 14 | 226 | 41 |
| 715.8 | 71 | 15 | 44 | 26 | -56 | -33 |
| 758.3 | 294 | 2315 | 405 | 968 | 345 | 825 |
| 767.2 | 17975 | 209449 | 47142 | 99367 | 29110 | 61358 |
| 799.6 | 2744 | 60442 | 14479 | 29583 | 6304 | 12879 |
| 813.1 | 519 | 5953 | 8384 | 7064 | 2086 | 1758 |
| 828.6 | 1881 | 1012 | 3304 | 1828 | 2493 | 1379 |
| 851.7 | 10296 | 30066 | 35923 | -32864 | 19232 | -17595 |
| 853.9 | 11 | 30373 | 29642 | -30005 | 576 | -583 |
| 859.6 | 21564 | 2550 | 54379 | -11776 | -34244 | 7416 |
| 862.3 | 394 | 537 | 20638 | -3328 | -2851 | 460 |
| 873.0 | 88 | 511 | 8 | -64 | 27 | -212 |
| 885.2 | 32773 | 3789 | 10029 | 6165 | 18130 | 11144 |
| 907.5 | 29210 | 40 | 204 | -90 | -2439 | 1080 |
| 929.0 | 49 | 20 | 12 | 16 | -25 | -32 |
| 944.1 | 14119 | 623 | 0 | 15 | -72 | -2967 |
| 951.6 | 4336 | 80 | 655 | 229 | -1686 | -588 |
| ε∞ | 3.999 | 3.895 | 3.922 | -0.016 | 0.024 | 0.036 |

Each line is a damped oscillator, which adds S/(ω₀² − ω² − iγω) to ε∞. A harmonic calculation gives no γ, so for drawing and tabulating the curves it is set to 3 cm⁻¹ plus 2% of ω₀, which is a setting and not a result. The peaks' heights rest on that, and their areas don't. With the complex index N = √ε, the reflectivity at normal incidence is |(N − 1)/(N + 1)|² and the absorption coefficient is 4πω Im N, with ω in cm⁻¹. Where a line is strong enough for its longitudinal frequency to lie well above it compared with the damping, the real part of the permittivity along its polarisation is negative over much of the range between the two, so light of that polarisation is strongly reflected there (a reststrahlen band), with a peak reflectivity that depends on the assumed damping. The permittivity has off-diagonal entries, which mix the polarisations, so these curves from its diagonal are approximate.

| cm⁻¹ | ε xx (real, imaginary) | ε yy (real, imaginary) | ε zz (real, imaginary) | Reflectivity along x, y, z (%) | Mean absorption (cm⁻¹) |
| --- | --- | --- | --- | --- | --- |
| 10 | 20.00, 0.11 | 10.16, 0.02 | 14.71, 0.03 | 40.3 27.3 34.4 | 0.830 |
| 20 | 21.02, 0.35 | 10.35, 0.07 | 14.88, 0.06 | 41.2 27.6 34.6 | 4.82 |
| 30 | 25.30, 2.61 | 11.14, 0.48 | 15.25, 0.14 | 44.8 29.1 35.1 | 43.7 |
| 40 | 17.91, 6.24 | 9.91, 0.94 | 16.22, 0.78 | 39.8 27.0 36.3 | 163 |
| 50 | 16.38, 2.54 | 9.74, 0.34 | 15.82, 0.51 | 36.8 26.5 35.8 | 90.5 |
| 60 | 18.12, 3.36 | 10.35, 0.63 | 17.02, 2.67 | 38.9 27.7 37.5 | 204 |
| 70 | 17.41, 5.64 | 10.71, 0.77 | 17.18, 3.18 | 39.1 28.4 37.9 | 342 |
| 80 | 20.02, 8.00 | 10.49, 1.00 | 13.02, 2.09 | 42.4 28.0 32.4 | 443 |
| 90 | 14.70, 4.71 | 10.53, 0.84 | 15.41, 1.62 | 35.8 28.1 35.4 | 355 |
| 100 | 14.07, 6.02 | 11.20, 2.47 | 17.40, 3.48 | 36.0 29.9 38.2 | 656 |
| 110 | 13.93, 4.51 | 10.51, 1.36 | 15.79, 6.73 | 34.8 28.2 38.2 | 753 |
| 120 | 14.54, 2.31 | 12.78, 2.26 | 7.95, 4.43 | 34.5 32.2 26.7 | 691 |
| 130 | 16.49, 1.21 | 10.20, 5.37 | 11.35, 2.02 | 36.7 31.0 29.9 | 688 |
| 140 | 16.79, 2.23 | 5.40, 4.86 | 13.49, 1.82 | 37.2 24.3 33.0 | 870 |
| 150 | 19.74, 1.41 | 7.69, 1.55 | 12.80, 2.78 | 40.1 22.7 32.4 | 517 |
| 160 | 23.34, 4.29 | 10.46, 2.49 | 14.78, 3.20 | 43.6 28.7 35.2 | 830 |
| 170 | 24.47, 6.02 | 10.19, 6.20 | 14.38, 2.34 | 44.9 32.1 34.3 | 1313 |
| 180 | 17.76, 6.67 | 8.68, 2.76 | 16.32, 2.07 | 39.9 25.8 36.6 | 1129 |
| 190 | 25.62, 3.55 | 5.31, 3.35 | 17.61, 2.59 | 45.2 20.4 38.2 | 1076 |
| 200 | 34.65, 8.11 | 7.62, 1.51 | 16.97, 4.99 | 51.1 22.5 38.4 | 1304 |
| 210 | 54.74, 33.56 | 9.48, 1.27 | 22.46, 5.58 | 61.7 26.2 43.3 | 2610 |
| 220 | 1.51, 42.23 | 10.60, 1.75 | 21.34, 8.80 | 64.4 28.5 43.7 | 5266 |
| 230 | -7.50, 17.70 | 12.35, 5.52 | 18.57, 14.26 | 61.4 33.8 45.4 | 5759 |
| 240 | 5.89, 9.28 | 9.68, 5.15 | 17.48, 10.59 | 34.7 30.1 42.2 | 3634 |
| 250 | 23.23, 22.62 | 8.12, 7.45 | 19.79, 22.24 | 52.0 32.0 51.1 | 5845 |
| 260 | -15.44, 28.09 | 4.43, 3.79 | 9.07, 12.39 | 70.3 20.3 40.1 | 8150 |
| 270 | -7.49, 7.21 | 8.20, 3.34 | 20.20, 16.13 | 65.1 25.6 47.3 | 5930 |
| 280 | 1.60, 7.34 | 8.82, 5.82 | 10.98, 20.77 | 33.2 30.0 49.4 | 6046 |
| 290 | 4.48, 6.91 | 0.84, 7.39 | -15.19, 27.30 | 29.4 34.9 70.1 | 9724 |
| 300 | 0.25, 14.41 | 3.14, 2.70 | -2.84, 8.20 | 48.0 14.8 47.8 | 7250 |
| 310 | -3.40, 8.10 | 4.62, 1.50 | -1.23, 9.78 | 49.8 14.7 44.7 | 6710 |
| 320 | 2.15, 3.42 | 6.11, 1.11 | 0.30, 8.99 | 17.8 18.4 39.7 | 4399 |
| 330 | 7.95, 4.30 | 7.55, 1.10 | -0.48, 4.99 | 26.5 22.1 33.3 | 3587 |
| 340 | 9.35, 16.85 | 9.93, 2.45 | 5.66, 5.48 | 45.6 27.8 26.1 | 5224 |
| 350 | -0.39, 12.75 | 7.72, 10.03 | 3.27, 15.73 | 46.9 36.3 46.6 | 9771 |
| 360 | 1.29, 5.30 | 2.84, 2.84 | -3.28, 4.92 | 27.5 15.1 50.2 | 6567 |
| 370 | 3.95, 10.95 | 5.22, 1.15 | 1.12, 2.28 | 38.7 16.0 13.4 | 4732 |
| 380 | 2.76, 7.28 | 6.83, 0.85 | 3.86, 1.89 | 31.3 20.2 13.5 | 3524 |
| 390 | -3.83, 9.66 | 8.33, 1.01 | 5.84, 2.16 | 51.8 23.8 19.1 | 5360 |
| 400 | -1.02, 3.16 | 10.07, 2.10 | 8.54, 3.36 | 33.6 27.8 26.2 | 3965 |
| 410 | 1.22, 1.98 | 9.95, 2.77 | 9.04, 3.96 | 11.0 28.0 27.7 | 3128 |
| 420 | 3.48, 1.45 | 13.50, 4.03 | 14.28, 5.92 | 11.2 34.0 36.2 | 2972 |
| 430 | 5.56, 1.43 | 15.86, 15.01 | 18.81, 20.03 | 17.3 44.9 49.5 | 7405 |
| 440 | 7.72, 1.79 | -2.42, 11.61 | -6.07, 26.58 | 22.9 49.5 62.6 | 13039 |
| 450 | 10.52, 2.52 | 2.20, 4.31 | -8.12, 8.08 | 28.8 21.8 65.7 | 8792 |
| 460 | 14.74, 4.91 | 4.27, 4.80 | -3.38, 5.87 | 36.0 23.2 49.8 | 7557 |
| 470 | 20.84, 13.95 | 7.35, 6.45 | -0.71, 4.63 | 46.3 29.6 33.7 | 8268 |
| 480 | 5.28, 28.60 | -0.12, 8.73 | -1.98, 4.93 | 56.8 40.2 42.0 | 15006 |
| 490 | -6.88, 21.27 | 0.92, 3.58 | -0.10, 3.04 | 61.5 21.4 25.0 | 12836 |
| 500 | -12.11, 11.45 | 2.99, 2.08 | 0.39, 2.29 | 70.8 12.1 17.6 | 11202 |
| 510 | -6.69, 4.21 | 5.48, 2.04 | 2.43, 1.54 | 70.2 18.0 8.7 | 7700 |
| 520 | -2.25, 3.22 | 8.44, 4.25 | 4.64, 2.04 | 45.8 27.2 15.9 | 6382 |
| 530 | -0.64, 5.40 | 4.78, 12.41 | 6.28, 4.53 | 35.0 40.8 24.5 | 10349 |
| 540 | -0.78, 4.50 | -0.81, 5.32 | 4.60, 6.05 | 33.8 35.7 27.0 | 10454 |
| 550 | -1.93, 5.42 | 0.93, 3.22 | 2.71, 6.97 | 41.9 19.6 30.5 | 10606 |
| 560 | -1.00, 2.38 | 2.77, 2.05 | 4.44, 4.10 | 33.6 11.5 21.2 | 6600 |
| 570 | 1.46, 2.04 | 4.10, 2.76 | 8.71, 6.90 | 10.9 16.6 31.6 | 5896 |
| 580 | 3.97, 3.50 | 5.06, 3.17 | 4.23, 17.46 | 18.8 19.5 48.0 | 9981 |
| 590 | 4.46, 8.26 | 7.00, 5.14 | -2.72, 12.16 | 32.7 26.7 50.6 | 12958 |
| 600 | -3.10, 9.10 | 1.51, 10.73 | -7.26, 9.08 | 49.2 40.9 62.1 | 19484 |
| 610 | -2.76, 3.74 | -1.14, 4.03 | -5.55, 3.44 | 48.8 35.5 68.7 | 15372 |
| 620 | -0.42, 2.99 | 1.33, 2.44 | -2.93, 2.15 | 27.6 13.7 59.2 | 10320 |
| 630 | 0.26, 4.91 | 2.35, 3.85 | -1.62, 2.68 | 29.6 19.6 40.8 | 10838 |
| 640 | -1.96, 3.26 | 0.87, 3.00 | -1.94, 1.98 | 42.9 18.6 49.1 | 11508 |
| 650 | -0.38, 1.91 | 1.54, 2.14 | -1.10, 1.29 | 24.9 11.5 42.3 | 8170 |
| 660 | 0.88, 2.34 | 1.82, 2.41 | -0.32, 1.20 | 14.8 12.8 24.7 | 7076 |
| 670 | 2.07, 3.04 | 1.83, 1.48 | 0.34, 1.12 | 16.0 7.4 11.0 | 5761 |
| 680 | 1.30, 7.10 | 2.49, 1.48 | 0.60, 1.93 | 33.1 8.6 13.8 | 8583 |
| 690 | -3.68, 4.30 | 2.58, 1.03 | -0.15, 1.25 | 54.0 7.1 20.5 | 9572 |
| 700 | -2.51, 1.62 | 3.32, 0.71 | 0.46, 0.62 | 60.6 9.1 6.1 | 6597 |
| 710 | -1.37, 0.86 | 4.08, 0.69 | 1.05, 0.46 | 57.6 11.8 1.2 | 4788 |
| 720 | -0.58, 0.58 | 4.90, 0.82 | 1.55, 0.42 | 44.7 14.6 1.8 | 3575 |
| 730 | 0.03, 0.46 | 5.89, 1.12 | 2.06, 0.46 | 19.1 17.9 3.7 | 2603 |
| 740 | 0.56, 0.44 | 7.26, 1.81 | 2.61, 0.60 | 3.6 21.9 6.1 | 2462 |
| 750 | 1.06, 0.55 | 9.26, 3.68 | 3.30, 1.01 | 1.7 27.8 9.6 | 3551 |
| 760 | 1.45, 1.05 | 10.53, 9.76 | 3.82, 2.38 | 4.6 37.0 14.8 | 7571 |
| 770 | 0.75, 1.40 | -0.49, 14.18 | 1.58, 3.40 | 9.0 48.7 18.5 | 14184 |
| 780 | 0.78, 0.67 | -2.73, 5.99 | 1.34, 1.60 | 3.2 46.4 8.2 | 10201 |
| 790 | 1.21, 0.47 | -0.19, 4.27 | 2.21, 1.30 | 1.3 29.7 7.1 | 7040 |
| 800 | 1.48, 0.50 | -0.82, 5.39 | 2.38, 1.74 | 1.9 35.9 9.5 | 8399 |
| 810 | 1.72, 0.42 | -1.65, 3.07 | 2.45, 1.56 | 2.4 40.1 8.8 | 7595 |
| 820 | 2.05, 0.44 | -0.64, 1.80 | 2.80, 1.40 | 3.6 29.3 9.1 | 5802 |
| 830 | 2.36, 0.57 | 0.51, 1.47 | 3.60, 1.63 | 5.1 11.4 12.1 | 4614 |
| 840 | 2.77, 0.81 | 1.55, 1.96 | 4.69, 2.69 | 7.2 10.3 17.5 | 5378 |
| 850 | 2.96, 1.57 | 1.21, 3.77 | 4.41, 5.94 | 10.1 21.3 26.7 | 10096 |
| 860 | 2.22, 2.05 | -1.03, 2.83 | -0.13, 6.96 | 10.8 33.6 36.6 | 14187 |
| 870 | 2.08, 1.53 | -0.68, 1.31 | -2.00, 3.50 | 8.0 32.5 42.8 | 11944 |
| 880 | 2.38, 2.04 | -0.08, 0.84 | -1.11, 1.89 | 10.9 19.7 36.8 | 9499 |
| 890 | 1.42, 2.13 | 0.24, 0.60 | -0.71, 1.24 | 11.6 10.7 33.9 | 8339 |
| 900 | 1.54, 1.80 | 0.57, 0.37 | -0.19, 0.68 | 9.3 3.0 25.2 | 5844 |
| 910 | 0.88, 1.90 | 0.87, 0.27 | 0.27, 0.44 | 11.8 0.6 9.5 | 4844 |
| 920 | 0.82, 1.01 | 1.11, 0.21 | 0.62, 0.31 | 5.6 0.3 2.2 | 3018 |
| 930 | 1.27, 0.75 | 1.31, 0.18 | 0.89, 0.24 | 2.7 0.6 0.5 | 2034 |
| 940 | 1.48, 0.98 | 1.47, 0.17 | 1.11, 0.20 | 4.2 1.0 0.3 | 2152 |
| 950 | 1.11, 0.92 | 1.59, 0.15 | 1.28, 0.18 | 3.9 1.4 0.5 | 2171 |
| 960 | 1.13, 0.49 | 1.71, 0.12 | 1.41, 0.15 | 1.3 1.8 0.8 | 1340 |
| 970 | 1.35, 0.27 | 1.82, 0.10 | 1.54, 0.12 | 0.9 2.2 1.2 | 814 |
| 980 | 1.54, 0.18 | 1.92, 0.09 | 1.66, 0.10 | 1.3 2.6 1.6 | 582 |
| 990 | 1.69, 0.13 | 2.01, 0.08 | 1.76, 0.09 | 1.8 3.0 2.0 | 458 |
| 1000 | 1.82, 0.11 | 2.10, 0.07 | 1.86, 0.08 | 2.2 3.4 2.4 | 380 |
| 1010 | 1.92, 0.09 | 2.17, 0.06 | 1.94, 0.07 | 2.6 3.7 2.7 | 326 |
| 1020 | 2.01, 0.08 | 2.24, 0.06 | 2.02, 0.06 | 3.0 4.0 3.0 | 286 |
| 1030 | 2.10, 0.07 | 2.30, 0.05 | 2.09, 0.06 | 3.4 4.2 3.3 | 255 |
| 1040 | 2.17, 0.06 | 2.36, 0.05 | 2.15, 0.05 | 3.7 4.5 3.6 | 230 |
| 1050 | 2.23, 0.05 | 2.41, 0.04 | 2.21, 0.05 | 3.9 4.7 3.8 | 209 |
| 1060 | 2.29, 0.05 | 2.47, 0.04 | 2.27, 0.04 | 4.2 4.9 4.1 | 192 |
| 1070 | 2.35, 0.04 | 2.51, 0.04 | 2.32, 0.04 | 4.4 5.1 4.3 | 177 |
| 1080 | 2.40, 0.04 | 2.56, 0.04 | 2.37, 0.04 | 4.6 5.3 4.5 | 164 |
| 1090 | 2.45, 0.04 | 2.60, 0.03 | 2.42, 0.04 | 4.9 5.5 4.7 | 153 |
| 1100 | 2.49, 0.03 | 2.64, 0.03 | 2.46, 0.03 | 5.0 5.7 4.9 | 143 |

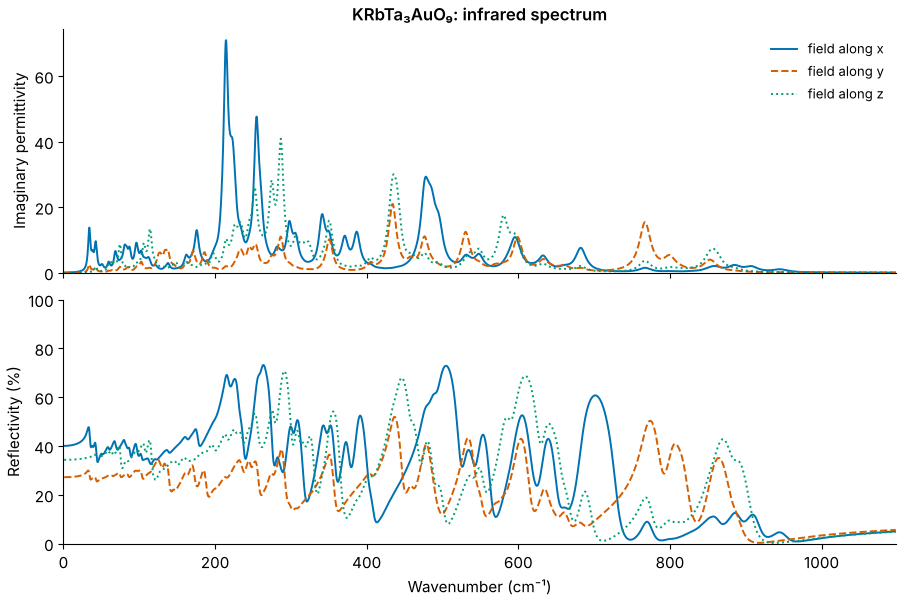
The imaginary permittivity (top) and the reflectivity at normal incidence (bottom) of ordering F1-8 (P1), for light polarised along each Cartesian axis. Each line has an assumed width of 3 cm⁻¹ plus 2% of its frequency.

Without damping, the widest bands of negative permittivity are 683–715 cm⁻¹ along x; 767–788 cm⁻¹ along y; 599–627 cm⁻¹ along z.

#### Error bars

The whole strength is 16410 ± 521 km/mol per formula unit. Worked out again, it changes by 520.0 with the Born charges raised by the program's estimate of their error. With the field's response in HSE06 instead it is 16136 km/mol per formula unit, which the error bar leaves out.

The error bars are numerical, and rounded up. They leave out the functional's own error, which is usually the larger, and all effects of temperature.

### The polymorph's average

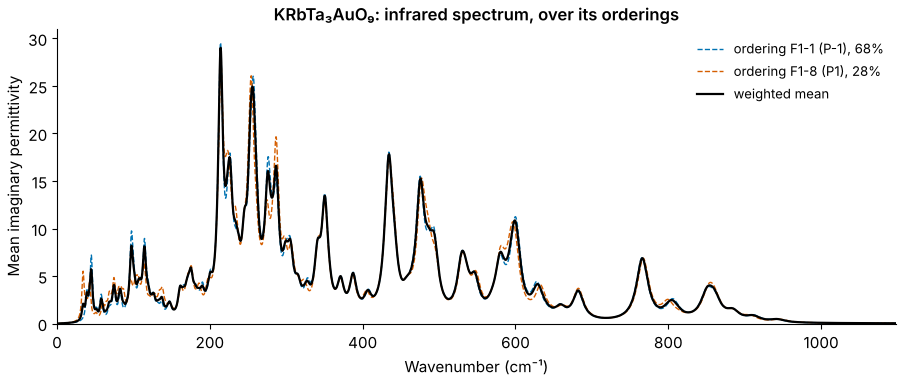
The infrared spectrum of each ordering that was calculated, with the share of the polymorph that it stands for at 300 K, and their mean, weighted by those shares alone. Real disorder would also widen the lines.

### Limits

Widths are assumed. Overtones, combinations, free carriers and the shifts that a powder's grains cause are left out.
